# Simulated properties of Rb9Ca5Sn4H27, polymorph S10 (part 1 of 3)

The nominal charges in Rb9Ca5Sn4H27 are Rb +1, Ca +2, Sn +2 and H -1. A structure search gave the polymorphs and their orderings their names. “The learned potential” is the interatomic potential of that search. PET-MAD and PET-OMat are open learned potentials, and are named wherever they're used. Our DFT code, like VASP, is a plane-wave DFT code. These logs supplement a report on the compound, whose other calculations supply the inputs that aren't derived here.

S10, an ordered state, as relaxed in r²SCAN+rVV10 with no U, in fractional coordinates:
P1; a 5.948, b 9.157, c 17.682, α 102.3, β 90.6, γ 107.6
Rb 0.521 0.339 0.480
Rb 0.643 0.644 0.954
Rb 0.954 0.244 0.922
Rb 0.368 0.058 0.817
Rb 0.126 0.633 0.823
Rb 0.137 0.619 0.130
Rb 0.931 0.154 0.172
Rb 0.833 0.012 0.464
Rb 0.147 0.645 0.391
Ca 0.264 0.933 0.591
Ca 0.913 0.203 0.701
Ca 0.519 0.395 0.711
Ca 0.753 0.772 0.667
Ca 0.151 0.538 0.594
Sn 0.461 0.308 0.053
Sn 0.307 0.961 0.028
Sn 0.532 0.461 0.266
Sn 0.709 0.782 0.244
H 0.823 0.220 0.354
H 0.764 0.318 0.072
H 0.327 0.993 0.476
H 0.065 0.936 0.957
H 0.508 0.849 0.307
H 0.243 0.079 0.336
H 0.816 0.434 0.248
H 0.513 0.311 0.952
H 0.110 0.568 0.968
H 0.526 0.140 0.665
H 0.742 0.333 0.798
H 0.486 0.925 0.947
H 0.193 0.289 0.620
H 0.729 0.148 0.330
H 0.883 0.437 0.671
H 0.228 0.324 0.788
H 0.638 0.655 0.777
H 0.041 0.379 0.474
H 0.285 0.155 0.323
H 0.509 0.536 0.625
H 0.163 0.786 0.689
H 0.623 0.525 0.370
H 0.819 0.002 0.766
H 0.453 0.754 0.569
H 0.957 0.696 0.552
H 0.929 0.984 0.618
H 0.937 0.845 0.322
Rb has 3 to 10 H at 2.75–3.42 Å (uncounted ones from 3.36); Ca has 6 or 7 H at 2.17–2.50 Å; Sn has 2 H at 1.79–1.83 Å; H–H contacts of 0.75 Å.
By those neighbours, the Rb polyhedra share corners, edges and faces with one another and form sheets; the Ca polyhedra share corners, edges and faces with one another and form sheets; no two Sn share an anion. All the bonds between cations and anions together form a three-dimensional network.

A calculation below may use another cell or other axes, or relax the structure again.

## Charges and bonding of Rb9Ca5Sn4H27 in polymorph S10

It is one ordered structure, in space group P1.

Bader's analysis divides space at the surfaces across which the electron density has no gradient, so that each nucleus has a basin. The basins were found in the density of all electrons, rebuilt from the projector-augmented waves, with the weights of Yu and Trinkle in critic2. The smooth valence density was then added up in them, since a grid can't resolve the cusps at the nuclei.

The cell has 45 atoms, and these vectors in Å, which fix the axes x, y and z and all fractional coordinates: a₁ = (5.9485, 0.0133, 0.0094); a₂ = (-2.7893, 8.7219, -0.0237); a₃ = (-0.2106, -3.9885, 17.2245). The density is that of r²SCAN+rVV10 in VASP at 600 eV, on a 3×2×1 mesh of k-points, and is tabulated on a grid of 90×144×256 points.

```
       N       E                     dE             d eps       ncg     rms          rms(c)
DAV:   1    -0.404619313918E+03   -0.40462E+03   -0.79616E+00  2070   0.206E+01    0.434E+01
DAV:   2    -0.404647596726E+03   -0.28283E-01   -0.15935E+00  2370   0.796E+00    0.370E+01
DAV:   3    -0.404717466630E+03   -0.69870E-01   -0.15804E+00  2190   0.107E+01    0.755E+01
DAV:   4    -0.404556717630E+03    0.16075E+00   -0.10158E+00  2235   0.802E+00    0.523E+00
DAV:   5    -0.404586341946E+03   -0.29624E-01   -0.29864E-01  2325   0.215E+00    0.126E+01
DAV:   6    -0.404588089629E+03   -0.17477E-02   -0.67155E-02  2400   0.184E+00    0.495E+00
DAV:   7    -0.404588686147E+03   -0.59652E-03   -0.14041E-02  2370   0.570E-01    0.272E+00
DAV:   8    -0.404588633015E+03    0.53132E-04   -0.44118E-03  2400   0.505E-01    0.639E-01
DAV:   9    -0.404588350400E+03    0.28262E-03   -0.21611E-03  2385   0.455E-01    0.264E+00
DAV:  10    -0.404588208758E+03    0.14164E-03   -0.13515E-03  2400   0.392E-01    0.178E+00
DAV:  11    -0.404588175080E+03    0.33678E-04   -0.47032E-04  2310   0.121E-01    0.131E+00
DAV:  12    -0.404588161001E+03    0.14079E-04   -0.55467E-04  2040   0.777E-02    0.496E-01
DAV:  13    -0.404588167923E+03   -0.69221E-05   -0.14639E-04  1755   0.747E-02    0.499E-01
DAV:  14    -0.404588138679E+03    0.29244E-04   -0.33416E-05  1230   0.493E-02    0.148E-01
DAV:  15    -0.404588142935E+03   -0.42561E-05   -0.11388E-05  1005   0.541E-02
   1 F= -.40458814E+03 E0= -.40458814E+03  d E =-.207753E-22
```

This is critic2's table, with the atoms in order of atomic number. Volumes are in bohr³, each of 0.14818 Å³. The last column has the valence electrons in each basin, and the columns cp, ncp and mult, which label the sites, aren't used. Nor are Pop and Lap, the sums of the whole density and its Laplacian, which the cusps spoil.

```
* Integrated atomic properties
# Integrable properties 1 to 4
# Id   cp   ncp   Name  Z   mult     Volume            Pop             Lap          electrons
  1    1    1      H    1   --   6.09489708E+01  1.00965762E+00 -5.47063413E-01  1.00962650E+00
  2    2    2      H    1   --   8.24306353E+01  1.48304149E+00 -2.33365710E-01  1.48252315E+00
  3    3    3      H    1   --   1.25575952E+02  1.75485543E+00 -7.73730110E-01  1.75488098E+00
  4    4    4      H    1   --   1.03798725E+02  1.48361954E+00  2.37077475E+00  1.48301980E+00
  5    5    5      H    1   --   9.97112384E+01  1.45474893E+00 -7.74176756E-02  1.45415419E+00
  6    6    6      H    1   --   6.47710097E+01  1.00302166E+00 -7.72770670E-03  1.00292356E+00
  7    7    7      H    1   --   9.01715442E+01  1.48242546E+00 -4.97022030E-01  1.48189195E+00
  8    8    8      H    1   --   7.82307987E+01  1.49221006E+00  1.37165178E+00  1.49170712E+00
  9    9    9      H    1   --   1.19137876E+02  1.74553251E+00 -4.18026451E-01  1.74553657E+00
  10   10   10     H    1   --   1.01482618E+02  1.75186545E+00  4.24493818E-01  1.75190265E+00
  11   11   11     H    1   --   9.54560681E+01  1.73478399E+00  1.26722024E-01  1.73481587E+00
  12   12   12     H    1   --   9.82734843E+01  1.48556240E+00 -3.21578072E-02  1.48498533E+00
  13   13   13     H    1   --   9.90725173E+01  1.74073875E+00  2.77369161E-01  1.74078452E+00
  14   14   14     H    1   --   6.20826522E+01  1.02954542E+00 -1.17131042E-01  1.02952561E+00
  15   15   15     H    1   --   9.50789848E+01  1.74364940E+00 -2.85391773E-01  1.74368881E+00
  16   16   16     H    1   --   1.02979249E+02  1.74509618E+00  6.11210279E-01  1.74514227E+00
  17   17   17     H    1   --   1.26648797E+02  1.75971209E+00 -8.43352766E-01  1.75975699E+00
  18   18   18     H    1   --   1.26654856E+02  1.75039133E+00 -3.25685895E+00  1.75042147E+00
  19   19   19     H    1   --   6.96367050E+01  1.04855396E+00 -1.01468985E-01  1.04855388E+00
  20   20   20     H    1   --   7.96097583E+01  1.73314338E+00 -1.86439651E-02  1.73316950E+00
  21   21   21     H    1   --   1.03870190E+02  1.75286137E+00  2.35062794E-01  1.75289891E+00
  22   22   22     H    1   --   9.82716516E+01  1.49587387E+00 -7.14552978E-01  1.49537039E+00
  23   23   23     H    1   --   1.20487414E+02  1.75673307E+00 -1.25815002E-01  1.75676671E+00
  24   24   24     H    1   --   1.12241680E+02  1.75095237E+00 -5.43618369E-01  1.75102463E+00
  25   25   25     H    1   --   1.07370784E+02  1.74342857E+00 -7.39769938E-02  1.74349009E+00
  26   26   26     H    1   --   8.86355490E+01  1.74688530E+00  1.10038672E+00  1.74693381E+00
  27   27   27     H    1   --   8.51083192E+01  1.45626120E+00  2.30211714E-01  1.45566037E+00
  28   28   28     Ca   20  --   1.00166961E+02  1.81797996E+01 -1.50605849E-01  8.53272686E+00
  29   29   29     Ca   20  --   9.55138215E+01  1.81266161E+01  7.65030765E-01  8.54886952E+00
  30   30   30     Ca   20  --   9.50765716E+01  1.93629327E+01 -1.00249775E+00  8.55356206E+00
  31   31   31     Ca   20  --   1.00375908E+02  1.80615628E+01 -3.85747863E-01  8.51511332E+00
  32   32   32     Ca   20  --   9.97141289E+01  1.81481443E+01  1.07711357E-01  8.53403560E+00
  33   33   33     Rb   37  --   2.01365541E+02  4.40069243E+01  4.43299964E+00  8.19132441E+00
  34   34   34     Rb   37  --   2.14010097E+02  3.52023100E+01  3.44530179E-01  8.19732633E+00
  35   35   35     Rb   37  --   1.92555280E+02  3.95638377E+01 -4.52310473E+00  8.21795152E+00
  36   36   36     Rb   37  --   1.90220659E+02  3.62928156E+01  3.05121941E-02  8.21692032E+00
  37   37   37     Rb   37  --   1.92552113E+02  3.54137584E+01  1.12333576E+00  8.22317691E+00
  38   38   38     Rb   37  --   2.12076984E+02  3.50967408E+01 -8.52219382E-01  8.21843767E+00
  39   39   39     Rb   37  --   2.22217014E+02  3.82643659E+01  3.56344899E-01  8.19113243E+00
  40   40   40     Rb   37  --   2.08000448E+02  3.61013561E+01  3.59206618E-01  8.18447026E+00
  41   41   41     Rb   37  --   2.06512837E+02  3.80641446E+01  7.06026718E-01  8.19608856E+00
  42   42   42     Sn   50  --   2.51710517E+02  4.78933193E+01 -4.13542956E-01  1.38689199E+01
  43   43   43     Sn   50  --   2.95980217E+02  4.82588402E+01 -1.38368292E-01  1.37964303E+01
  44   44   44     Sn   50  --   2.62974122E+02  4.86512619E+01  1.10502748E+00  1.37986041E+01
  45   45   45     Sn   50  --   2.93156394E+02  4.81530980E+01  5.47998943E-02  1.38837544E+01
------------------------------------------------------------------------------------------------
  Sum                            6.03191764E+03  6.64976979E+02 -1.24738414E-11  2.14000000E+02
```

critic2 took 7.1 s, reading the grids included, with 16 threads (Intel(R) Xeon(R) Processor).

The basins hold 214.000 of the cell's 214 valence electrons, and fill 893.84 of its 893.84 Å³. An atom's charge is the valence count that the calculation gives it, less the electrons N in its basin. Its radius is that of a sphere of the basin's volume.

| Site | Atoms | Fractional position | Valence | N | Charge (e) | Volume (Å³) | Radius (Å) |
| --- | --- | --- | --- | --- | --- | --- | --- |
| Rb1 | 1 | 0.521 0.339 0.480 | 9 | 8.191 | +0.809 | 29.84 | 1.92 |
| Rb2 | 1 | 0.643 0.644 0.954 | 9 | 8.197 | +0.803 | 31.71 | 1.96 |
| Rb3 | 1 | 0.954 0.244 0.922 | 9 | 8.218 | +0.782 | 28.53 | 1.90 |
| Rb4 | 1 | 0.368 0.058 0.817 | 9 | 8.217 | +0.783 | 28.19 | 1.89 |
| Rb5 | 1 | 0.126 0.633 0.823 | 9 | 8.223 | +0.777 | 28.53 | 1.90 |
| Rb6 | 1 | 0.137 0.619 0.130 | 9 | 8.218 | +0.782 | 31.43 | 1.96 |
| Rb7 | 1 | 0.931 0.154 0.172 | 9 | 8.191 | +0.809 | 32.93 | 1.99 |
| Rb8 | 1 | 0.833 0.012 0.464 | 9 | 8.184 | +0.816 | 30.82 | 1.95 |
| Rb9 | 1 | 0.147 0.645 0.391 | 9 | 8.196 | +0.804 | 30.60 | 1.94 |
| Ca1 | 1 | 0.264 0.933 0.591 | 10 | 8.533 | +1.467 | 14.84 | 1.52 |
| Ca2 | 1 | 0.913 0.203 0.701 | 10 | 8.549 | +1.451 | 14.15 | 1.50 |
| Ca3 | 1 | 0.519 0.395 0.711 | 10 | 8.554 | +1.446 | 14.09 | 1.50 |
| Ca4 | 1 | 0.753 0.772 0.667 | 10 | 8.515 | +1.485 | 14.87 | 1.53 |
| Ca5 | 1 | 0.151 0.538 0.594 | 10 | 8.534 | +1.466 | 14.78 | 1.52 |
| Sn1 | 1 | 0.461 0.308 0.053 | 14 | 13.869 | +0.131 | 37.30 | 2.07 |
| Sn2 | 1 | 0.307 0.961 0.028 | 14 | 13.796 | +0.204 | 43.86 | 2.19 |
| Sn3 | 1 | 0.532 0.461 0.266 | 14 | 13.799 | +0.201 | 38.97 | 2.10 |
| Sn4 | 1 | 0.709 0.782 0.244 | 14 | 13.884 | +0.116 | 43.44 | 2.18 |
| H1 | 1 | 0.823 0.220 0.354 | 1 | 1.010 | -0.010 | 9.03 | 1.29 |
| H2 | 1 | 0.763 0.318 0.072 | 1 | 1.482 | -0.482 | 12.22 | 1.43 |
| H3 | 1 | 0.327 0.993 0.476 | 1 | 1.755 | -0.755 | 18.61 | 1.64 |
| H4 | 1 | 0.065 0.936 0.957 | 1 | 1.483 | -0.483 | 15.38 | 1.54 |
| H5 | 1 | 0.508 0.849 0.307 | 1 | 1.454 | -0.454 | 14.78 | 1.52 |
| H6 | 1 | 0.243 0.079 0.336 | 1 | 1.003 | -0.003 | 9.60 | 1.32 |
| H7 | 1 | 0.816 0.434 0.248 | 1 | 1.482 | -0.482 | 13.36 | 1.47 |
| H8 | 1 | 0.513 0.311 0.952 | 1 | 1.492 | -0.492 | 11.59 | 1.40 |
| H9 | 1 | 0.110 0.568 0.968 | 1 | 1.746 | -0.746 | 17.65 | 1.62 |
| H10 | 1 | 0.526 0.140 0.665 | 1 | 1.752 | -0.752 | 15.04 | 1.53 |
| H11 | 1 | 0.742 0.333 0.798 | 1 | 1.735 | -0.735 | 14.15 | 1.50 |
| H12 | 1 | 0.486 0.925 0.947 | 1 | 1.485 | -0.485 | 14.56 | 1.51 |
| H13 | 1 | 0.193 0.289 0.620 | 1 | 1.741 | -0.741 | 14.68 | 1.52 |
| H14 | 1 | 0.729 0.148 0.330 | 1 | 1.030 | -0.030 | 9.20 | 1.30 |
| H15 | 1 | 0.883 0.437 0.671 | 1 | 1.744 | -0.744 | 14.09 | 1.50 |
| H16 | 1 | 0.228 0.324 0.788 | 1 | 1.745 | -0.745 | 15.26 | 1.54 |
| H17 | 1 | 0.638 0.655 0.777 | 1 | 1.760 | -0.760 | 18.77 | 1.65 |
| H18 | 1 | 0.041 0.379 0.474 | 1 | 1.750 | -0.750 | 18.77 | 1.65 |
| H19 | 1 | 0.285 0.155 0.323 | 1 | 1.049 | -0.049 | 10.32 | 1.35 |
| H20 | 1 | 0.509 0.536 0.625 | 1 | 1.733 | -0.733 | 11.80 | 1.41 |
| H21 | 1 | 0.163 0.786 0.689 | 1 | 1.753 | -0.753 | 15.39 | 1.54 |
| H22 | 1 | 0.623 0.525 0.370 | 1 | 1.495 | -0.495 | 14.56 | 1.51 |
| H23 | 1 | 0.819 0.002 0.766 | 1 | 1.757 | -0.757 | 17.85 | 1.62 |
| H24 | 1 | 0.453 0.754 0.569 | 1 | 1.751 | -0.751 | 16.63 | 1.58 |
| H25 | 1 | 0.957 0.696 0.552 | 1 | 1.744 | -0.744 | 15.91 | 1.56 |
| H26 | 1 | 0.929 0.984 0.618 | 1 | 1.747 | -0.747 | 13.13 | 1.46 |
| H27 | 1 | 0.937 0.845 0.322 | 1 | 1.456 | -0.456 | 12.61 | 1.44 |

For an error bar the charges were found again in r²SCAN with lighter settings: 500 eV, a 2×2×1 mesh, a grid of 72×108×216 points and no rVV10.

```
* Integrated atomic properties
# Integrable properties 1 to 4
# Id   cp   ncp   Name  Z   mult     Volume            Pop             Lap          electrons
  1    1    1      H    1   --   6.12722094E+01  1.01188888E+00  3.07433133E-01  1.01192352E+00
  2    2    2      H    1   --   8.25613175E+01  1.48170940E+00  2.12000112E+00  1.48122040E+00
  3    3    3      H    1   --   1.25465779E+02  1.75710693E+00  2.67757606E+00  1.75716164E+00
  4    4    4      H    1   --   1.03502528E+02  1.48329993E+00  4.73325107E-01  1.48279803E+00
  5    5    5      H    1   --   9.94468192E+01  1.45350269E+00 -2.39931650E-01  1.45312587E+00
  6    6    6      H    1   --   6.40091714E+01  9.96904977E-01  7.85349353E-02  9.96874387E-01
  7    7    7      H    1   --   8.99273665E+01  1.48052888E+00  7.14491138E-01  1.48011166E+00
  8    8    8      H    1   --   7.86985032E+01  1.49423921E+00  6.38608753E-01  1.49380014E+00
  9    9    9      H    1   --   1.19022352E+02  1.74744579E+00 -5.68773618E-01  1.74711382E+00
  10   10   10     H    1   --   1.01269241E+02  1.75114062E+00  2.70233630E-01  1.75115389E+00
  11   11   11     H    1   --   9.53864116E+01  1.73554255E+00 -1.80348384E-02  1.73557996E+00
  12   12   12     H    1   --   9.78851417E+01  1.48510429E+00 -2.47716690E+00  1.48460045E+00
  13   13   13     H    1   --   9.89198853E+01  1.74002611E+00  1.96923340E+00  1.74003817E+00
  14   14   14     H    1   --   6.17489628E+01  1.02579818E+00  5.08785840E-02  1.02580505E+00
  15   15   15     H    1   --   9.48906884E+01  1.74283114E+00  8.76938488E-01  1.74285582E+00
  16   16   16     H    1   --   1.02779085E+02  1.74541811E+00  3.85742061E-01  1.74543591E+00
  17   17   17     H    1   --   1.26930442E+02  1.76169965E+00 -8.49489297E-01  1.76168706E+00
  18   18   18     H    1   --   1.26586319E+02  1.75292048E+00  1.57546497E-01  1.75292145E+00
  19   19   19     H    1   --   7.02802311E+01  1.05322976E+00  2.70731579E-01  1.05331294E+00
  20   20   20     H    1   --   7.93958608E+01  1.73244169E+00 -8.22869137E-01  1.73243207E+00
  21   21   21     H    1   --   1.03759494E+02  1.75268967E+00  4.52262192E-01  1.75267307E+00
  22   22   22     H    1   --   9.88372616E+01  1.49773155E+00 -1.30361648E-01  1.49752097E+00
  23   23   23     H    1   --   1.20324060E+02  1.75754189E+00 -4.64464388E-02  1.75755622E+00
  24   24   24     H    1   --   1.12043083E+02  1.75123841E+00 -5.55797561E-02  1.75126276E+00
  25   25   25     H    1   --   1.07260665E+02  1.74366586E+00  8.32776586E-02  1.74369549E+00
  26   26   26     H    1   --   8.83572004E+01  1.74571719E+00 -1.57412895E-01  1.74573775E+00
  27   27   27     H    1   --   8.49993009E+01  1.45566180E+00 -1.15541469E-01  1.45529680E+00
  28   28   28     Ca   20  --   1.00321279E+02  1.82383082E+01 -1.11215009E+00  8.53317406E+00
  29   29   29     Ca   20  --   9.55949957E+01  1.80470286E+01 -1.05446170E+00  8.54949283E+00
  30   30   30     Ca   20  --   9.51325025E+01  1.75321875E+01  1.58929251E-01  8.55392052E+00
  31   31   31     Ca   20  --   1.00592938E+02  1.83838184E+01 -6.54821716E-01  8.51654865E+00
  32   32   32     Ca   20  --   9.99125263E+01  2.07980633E+01 -4.90389302E-01  8.53531250E+00
  33   33   33     Rb   37  --   2.01566398E+02  3.45295712E+01 -4.24851427E-01  8.18886545E+00
  34   34   34     Rb   37  --   2.14012240E+02  3.45892498E+01  1.39758839E+00  8.19357848E+00
  35   35   35     Rb   37  --   1.92885490E+02  3.46167963E+01  4.03528064E-01  8.21644868E+00
  36   36   36     Rb   37  --   1.90457061E+02  3.45347797E+01  2.93015608E+00  8.21542130E+00
  37   37   37     Rb   37  --   1.92715378E+02  3.54245134E+01 -1.21204229E+00  8.22120728E+00
  38   38   38     Rb   37  --   2.12485772E+02  3.78567124E+01 -9.34138352E-02  8.21606192E+00
  39   39   39     Rb   37  --   2.22376265E+02  3.48774197E+01 -1.29439549E-01  8.18853107E+00
  40   40   40     Rb   37  --   2.08406259E+02  3.64390064E+01 -3.01722773E+00  8.18214026E+00
  41   41   41     Rb   37  --   2.06902050E+02  3.45231224E+01  8.10342091E-01  8.19377444E+00
  42   42   42     Sn   50  --   2.51482891E+02  4.83363875E+01 -2.65689401E+00  1.38720330E+01
  43   43   43     Sn   50  --   2.95532548E+02  5.57756350E+01 -4.50463924E-01  1.37992814E+01
  44   44   44     Sn   50  --   2.62553650E+02  4.71433047E+01 -5.02702300E-01  1.38013468E+01
  45   45   45     Sn   50  --   2.93428019E+02  4.75353760E+01  5.31072973E-02  1.38891670E+01
------------------------------------------------------------------------------------------------
  Sum                            6.03191764E+03  6.51318306E+02 -1.17227617E-11  2.14000001E+02
```

critic2 took 3.4 s, reading the grids included, with 16 threads (Intel(R) Xeon(R) Processor).

Then they were found with those settings in the hybrid HSE06.

```
       N       E                     dE             d eps       ncg     rms          rms(c)
DAV:   1    -0.201910288772E+03   -0.20191E+03   -0.50604E+00  1710   0.103E+01    0.539E+00
DAV:   2    -0.201970205252E+03   -0.59916E-01   -0.36994E-01  2100   0.312E+00    0.142E+01
DAV:   3    -0.201978572784E+03   -0.83675E-02   -0.46534E-02  1380   0.100E+00    0.964E+00
DAV:   4    -0.201980265390E+03   -0.16926E-02   -0.16682E-02  1440   0.625E-01    0.740E+00
DAV:   5    -0.201980713879E+03   -0.44849E-03   -0.58714E-03  1080   0.417E-01    0.576E+00
DAV:   6    -0.201980709814E+03    0.40654E-05   -0.23223E-03  1080   0.454E-01    0.445E+00
DAV:   7    -0.201980646535E+03    0.63279E-04   -0.13743E-03  1080   0.386E-01    0.342E+00
DAV:   8    -0.201980572852E+03    0.73683E-04   -0.64707E-04   885   0.428E-01    0.258E+00
DAV:   9    -0.201980534351E+03    0.38501E-04   -0.47759E-04   765   0.373E-01    0.193E+00
DAV:  10    -0.201980532130E+03    0.22209E-05   -0.44242E-04   720   0.415E-01    0.145E+00
DAV:  11    -0.201980552480E+03   -0.20350E-04   -0.43577E-04   720   0.362E-01    0.108E+00
DAV:  12    -0.201980583346E+03   -0.30866E-04   -0.39636E-04   720   0.386E-01    0.809E-01
DAV:  13    -0.201980618650E+03   -0.35304E-04   -0.37293E-04   720   0.343E-01    0.604E-01
DAV:  14    -0.201980653650E+03   -0.35000E-04   -0.32884E-04   720   0.346E-01
   1 F= -.20198065E+03 E0= -.20198065E+03  d E =-.116478E-22
```

```
* Integrated atomic properties
# Integrable properties 1 to 4
# Id   cp   ncp   Name  Z   mult     Volume            Pop             Lap          electrons
  1    1    1      H    1   --   6.12851213E+01  1.01188294E+00  2.95546280E-01  1.01209336E+00
  2    2    2      H    1   --   8.25219455E+01  1.48061845E+00  2.06323103E+00  1.48012033E+00
  3    3    3      H    1   --   1.25406262E+02  1.75372055E+00  2.32966072E+00  1.75379494E+00
  4    4    4      H    1   --   1.03663168E+02  1.48408472E+00  4.22269985E-01  1.48369870E+00
  5    5    5      H    1   --   9.96166412E+01  1.45426559E+00 -1.94288853E-01  1.45388689E+00
  6    6    6      H    1   --   6.41058066E+01  9.96809181E-01 -1.85405818E-02  9.96975838E-01
  7    7    7      H    1   --   8.99463446E+01  1.48020707E+00  6.71202480E-01  1.47978609E+00
  8    8    8      H    1   --   7.87171472E+01  1.49282009E+00  6.50786411E-01  1.49237831E+00
  9    9    9      H    1   --   1.19000888E+02  1.74317968E+00 -3.94428189E-01  1.74301709E+00
  10   10   10     H    1   --   1.01121755E+02  1.74981600E+00  2.60965696E-01  1.74962984E+00
  11   11   11     H    1   --   9.54007927E+01  1.73412952E+00 -1.09393086E-02  1.73392191E+00
  12   12   12     H    1   --   9.80035940E+01  1.48514350E+00 -2.11561016E+00  1.48472063E+00
  13   13   13     H    1   --   9.89194050E+01  1.74121312E+00  1.75414896E+00  1.74097395E+00
  14   14   14     H    1   --   6.16316732E+01  1.02421046E+00  5.70347384E-02  1.02439920E+00
  15   15   15     H    1   --   9.48207547E+01  1.74240879E+00  8.81712248E-01  1.74217118E+00
  16   16   16     H    1   --   1.02683126E+02  1.74296509E+00  2.00627502E-01  1.74276618E+00
  17   17   17     H    1   --   1.26926889E+02  1.75992874E+00 -6.68731399E-01  1.75980382E+00
  18   18   18     H    1   --   1.26513235E+02  1.75079380E+00  1.36735797E-01  1.75080136E+00
  19   19   19     H    1   --   7.03749492E+01  1.05243513E+00  2.09654243E-01  1.05275717E+00
  20   20   20     H    1   --   7.94853689E+01  1.73369458E+00 -7.03887892E-01  1.73349460E+00
  21   21   21     H    1   --   1.03636328E+02  1.75085764E+00  4.00621889E-01  1.75062381E+00
  22   22   22     H    1   --   9.88159555E+01  1.49668595E+00 -9.49582775E-02  1.49633847E+00
  23   23   23     H    1   --   1.20298062E+02  1.75585665E+00  1.78632147E-02  1.75572130E+00
  24   24   24     H    1   --   1.12013289E+02  1.75146282E+00 -2.00516540E-02  1.75141249E+00
  25   25   25     H    1   --   1.07256563E+02  1.74374388E+00  1.74941367E-01  1.74362826E+00
  26   26   26     H    1   --   8.83683852E+01  1.74541089E+00 -3.19240126E-01  1.74524822E+00
  27   27   27     H    1   --   8.51047591E+01  1.45616775E+00 -1.16266874E-01  1.45570830E+00
  28   28   28     Ca   20  --   1.00412231E+02  1.82384250E+01 -1.06155543E+00  8.53346135E+00
  29   29   29     Ca   20  --   9.56728983E+01  1.80471401E+01 -1.06078879E+00  8.54975003E+00
  30   30   30     Ca   20  --   9.52448152E+01  1.75326354E+01  1.63230352E-01  8.55452860E+00
  31   31   31     Ca   20  --   1.00560183E+02  1.83818757E+01 -6.44869703E-01  8.51476110E+00
  32   32   32     Ca   20  --   9.99471213E+01  2.07967981E+01 -4.58377049E-01  8.53399880E+00
  33   33   33     Rb   37  --   2.01662593E+02  3.45342685E+01 -3.74557270E-01  8.19340684E+00
  34   34   34     Rb   37  --   2.14183768E+02  3.45941444E+01  1.32292393E+00  8.19825429E+00
  35   35   35     Rb   37  --   1.93008193E+02  3.46230155E+01  5.61000020E-01  8.22233109E+00
  36   36   36     Rb   37  --   1.90473032E+02  3.45407901E+01  2.51991726E+00  8.22088554E+00
  37   37   37     Rb   37  --   1.92769514E+02  3.54308815E+01 -1.37821145E+00  8.22710763E+00
  38   38   38     Rb   37  --   2.12625429E+02  3.78638111E+01 -1.75777664E-01  8.22290826E+00
  39   39   39     Rb   37  --   2.22802282E+02  3.48843460E+01 -8.70125602E-02  8.19542532E+00
  40   40   40     Rb   37  --   2.08580976E+02  3.64433599E+01 -2.55325021E+00  8.18645283E+00
  41   41   41     Rb   37  --   2.07068454E+02  3.45278211E+01  7.24728311E-01  8.19830484E+00
  42   42   42     Sn   50  --   2.51352557E+02  4.83318466E+01 -2.73601499E+00  1.38678500E+01
  43   43   43     Sn   50  --   2.94644531E+02  5.57651676E+01 -2.29552293E-01  1.37893688E+01
  44   44   44     Sn   50  --   2.62299274E+02  4.71383498E+01 -4.64500898E-01  1.37973235E+01
  45   45   45     Sn   50  --   2.92971580E+02  4.75291163E+01  6.26091845E-02  1.38840097E+01
------------------------------------------------------------------------------------------------
  Sum                            6.03191764E+03  6.51318305E+02 -6.21067087E-12  2.14000001E+02
```

The error bar is the root of the sum of the squares of the two changes in each element's mean. It covers the settings and the choice between these two functionals, and not the choice of how to divide space.

| Element | First run (e) | Lighter settings (e) | HSE06 (e) | ± |
| --- | --- | --- | --- | --- |
| Rb | +0.796 | +0.798 | +0.793 | 0.006 |
| Ca | +1.463 | +1.462 | +1.463 | 0.001 |
| Sn | +0.163 | +0.160 | +0.165 | 0.007 |
| H | -0.560 | -0.561 | -0.560 | 0.001 |

Hirshfeld's rule divides space otherwise. It shares the density at each point among the atoms in proportion to their free, neutral densities, and usually gives smaller charges. Here it was applied to the smooth valence density of the first run.

```
* Integrated atomic properties
# Integrable properties 1 to 4
# Id   cp   ncp   Name  Z   mult     Volume            Pop             Lap          electrons
  1    1    1      H    1   --   5.92568482E+01  1.00042729E+00 -2.21007976E-02  1.00007199E+00
  2    2    2      H    1   --   5.08186889E+01  1.13896141E+00  2.68977755E-02  1.13248623E+00
  3    3    3      H    1   --   6.13193917E+01  1.25980472E+00 -3.51308064E-01  1.25888725E+00
  4    4    4      H    1   --   5.72882441E+01  1.12496904E+00 -3.68423267E-02  1.11902439E+00
  5    5    5      H    1   --   5.80066797E+01  1.12388651E+00  4.09218182E-03  1.11771634E+00
  6    6    6      H    1   --   6.31382097E+01  1.00133827E+00 -3.73758659E-02  1.00108597E+00
  7    7    7      H    1   --   5.39792557E+01  1.13715685E+00  5.10818684E-03  1.13090025E+00
  8    8    8      H    1   --   4.85718830E+01  1.13915005E+00  7.60000511E-03  1.13294368E+00
  9    9    9      H    1   --   6.46048760E+01  1.31193442E+00 -3.39621768E-01  1.31084713E+00
  10   10   10     H    1   --   4.36268830E+01  1.17832780E+00 -3.06666278E-01  1.17709821E+00
  11   11   11     H    1   --   4.90290650E+01  1.21677721E+00 -3.07213166E-01  1.21558071E+00
  12   12   12     H    1   --   5.57988117E+01  1.12883486E+00 -2.44186299E-02  1.12281137E+00
  13   13   13     H    1   --   4.61182208E+01  1.17486835E+00 -3.44061416E-01  1.17394124E+00
  14   14   14     H    1   --   5.90285571E+01  1.00131118E+00 -3.24864982E-02  1.00091991E+00
  15   15   15     H    1   --   4.26023934E+01  1.17441883E+00 -3.03437091E-01  1.17321623E+00
  16   16   16     H    1   --   4.95379101E+01  1.21013630E+00 -3.18283316E-01  1.20895282E+00
  17   17   17     H    1   --   5.66221461E+01  1.21026274E+00 -3.81613247E-01  1.20944743E+00
  18   18   18     H    1   --   6.11633944E+01  1.25492674E+00 -3.65914294E-01  1.25409478E+00
  19   19   19     H    1   --   6.33532111E+01  1.01488271E+00 -5.48390834E-02  1.01452947E+00
  20   20   20     H    1   --   4.02686053E+01  1.20036201E+00 -2.19922608E-01  1.19882438E+00
  21   21   21     H    1   --   4.77049214E+01  1.18125915E+00 -3.66100670E-01  1.18030580E+00
  22   22   22     H    1   --   5.53664263E+01  1.14618332E+00 -2.52004415E-02  1.14030984E+00
  23   23   23     H    1   --   5.48187257E+01  1.21250884E+00 -3.64632458E-01  1.21160932E+00
  24   24   24     H    1   --   4.92184797E+01  1.18094112E+00 -3.41572929E-01  1.17999640E+00
  25   25   25     H    1   --   4.98960469E+01  1.18432608E+00 -3.43453629E-01  1.18340066E+00
  26   26   26     H    1   --   4.26496379E+01  1.19357984E+00 -2.70091595E-01  1.19224844E+00
  27   27   27     H    1   --   5.25577375E+01  1.13276787E+00  2.50809605E-02  1.12634225E+00
  28   28   28     Ca   20  --   2.23375768E+02  1.93801687E+01  7.61611455E-01  9.73335389E+00
  29   29   29     Ca   20  --   2.06336189E+02  1.93440571E+01  7.20388611E-01  9.76678767E+00
  30   30   30     Ca   20  --   2.06790218E+02  2.05792657E+01  6.84399272E-01  9.77050330E+00
  31   31   31     Ca   20  --   2.21742265E+02  1.92519296E+01  7.04956261E-01  9.70680379E+00
  32   32   32     Ca   20  --   2.18082325E+02  1.93567043E+01  7.81996227E-01  9.74273405E+00
  33   33   33     Rb   37  --   2.61914495E+02  4.44387145E+01  3.12617828E-01  8.62574258E+00
  34   34   34     Rb   37  --   2.88918863E+02  3.56846033E+01  4.75281639E-01  8.67836311E+00
  35   35   35     Rb   37  --   2.57469173E+02  4.00492624E+01  4.34814921E-01  8.70289071E+00
  36   36   36     Rb   37  --   2.43778445E+02  3.67224611E+01  3.02322928E-01  8.64870782E+00
  37   37   37     Rb   37  --   2.47552458E+02  3.58526614E+01  2.97844247E-01  8.66459254E+00
  38   38   38     Rb   37  --   2.97964012E+02  3.56194244E+01  5.61725363E-01  8.73712072E+00
  39   39   39     Rb   37  --   3.16361050E+02  3.87606463E+01  5.78466371E-01  8.68373339E+00
  40   40   40     Rb   37  --   2.68428174E+02  3.65357580E+01  3.54803108E-01  8.62071122E+00
  41   41   41     Rb   37  --   2.78963114E+02  3.85324585E+01  4.43893145E-01  8.66402436E+00
  42   42   42     Sn   50  --   2.48455586E+02  4.80345725E+01 -5.98773372E-01  1.40258994E+01
  43   43   43     Sn   50  --   2.77457127E+02  4.84464702E+01 -5.99584338E-01  1.39991971E+01
  44   44   44     Sn   50  --   2.58304373E+02  4.88499376E+01 -5.41500909E-01  1.40118808E+01
  45   45   45     Sn   50  --   2.73678756E+02  4.83035797E+01 -5.86885691E-01  1.40493612E+01
------------------------------------------------------------------------------------------------
  Sum                            6.03191764E+03  6.64976979E+02 -3.84274390E-10  2.14000000E+02
```

critic2 took 20.9 s, reading the grids included, with 16 threads (Intel(R) Xeon(R) Processor).

| Element | Valence | Mean N | Hirshfeld charge (e) | Bader charge (e) |
| --- | --- | --- | --- | --- |
| Rb | 9 | 8.670 | +0.330 | +0.796 |
| Ca | 10 | 9.744 | +0.256 | +1.463 |
| Sn | 14 | 14.022 | -0.022 | +0.163 |
| H | 1 | 1.154 | -0.154 | -0.560 |

The nominal charges are oxidation states that were assumed with the composition, and not calculated, so they need not be this structure's. Against them the mean Bader charges are Rb +0.80 for +1 (80%), Ca +1.46 for +2 (73%), Sn +0.16 for +2 (8%) and H -0.56 for -1 (56%).

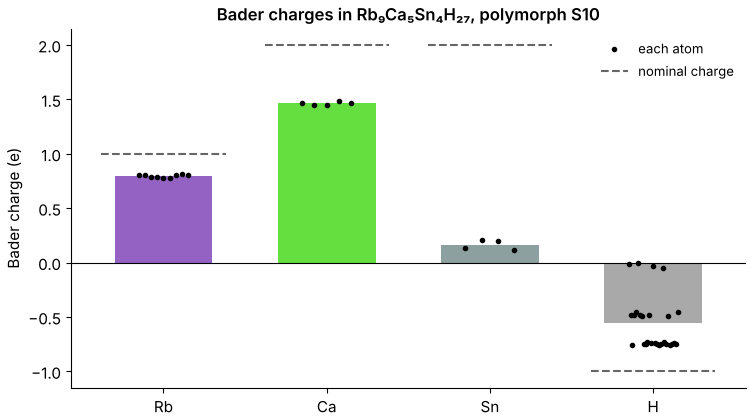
The Bader charge of each atom (dots) and each element's mean (bars), with the assumed nominal charges (dashed).

Neighbours are pairs with no third atom in the sphere that they span, and within 1.2 times either atom's nearest distance, with each distance scaled by the two covalent radii. A contact with under a fifth of the density of the densest one between the same elements is left out, as is one whose line dips twice. Along each pair's straight line the density of all electrons was interpolated, and its least value found. That lies close to the bond critical point of an unbent bond. It is low where closed shells touch, and higher where electrons are shared. Its place divides the distance into two radii.

| Pair | Distance (Å) | In the cell | Least density (e/Å³) | First radius (Å) | Second radius (Å) |
| --- | --- | --- | --- | --- | --- |
| H19–H6 | 0.753 | 1 | 1.803 | 0.38 | 0.38 |
| H1–H14 | 0.754 | 1 | 1.804 | 0.38 | 0.38 |
| Sn4–H27 | 1.794 | 1 | 0.628 | 1.11 | 0.68 |
| Sn1–H2 | 1.798 | 1 | 0.618 | 1.11 | 0.68 |
| Sn4–H5 | 1.800 | 1 | 0.622 | 1.12 | 0.68 |
| Sn3–H7 | 1.803 | 1 | 0.615 | 1.12 | 0.69 |
| Sn2–H12 | 1.817 | 1 | 0.599 | 1.13 | 0.69 |
| Sn2–H4 | 1.819 | 1 | 0.595 | 1.13 | 0.69 |
| Sn1–H8 | 1.820 | 1 | 0.596 | 1.13 | 0.69 |
| Sn3–H22 | 1.831 | 1 | 0.583 | 1.14 | 0.70 |
| Sn3–Sn4 | 2.926 | 1 | 0.325 | 1.46 | 1.46 |
| Sn1–Sn2 | 2.956 | 1 | 0.312 | 1.48 | 1.48 |
| Ca4–H20 | 2.171 | 1 | 0.224 | 1.24 | 0.93 |
| Ca5–H20 | 2.199 | 1 | 0.213 | 1.25 | 0.95 |
| Ca1–H10 | 2.200 | 1 | 0.208 | 1.25 | 0.95 |
| Ca3–H20 | 2.207 | 1 | 0.206 | 1.26 | 0.95 |
| Ca1–H26 | 2.214 | 1 | 0.210 | 1.26 | 0.95 |
| Ca1–H3 | 2.215 | 1 | 0.221 | 1.26 | 0.95 |
| Ca5–H15 | 2.221 | 1 | 0.198 | 1.27 | 0.96 |
| Ca1–H24 | 2.227 | 1 | 0.206 | 1.25 | 0.98 |
| Ca3–H15 | 2.237 | 1 | 0.191 | 1.28 | 0.96 |
| Ca3–H16 | 2.241 | 1 | 0.202 | 1.25 | 0.99 |
| Ca2–H26 | 2.246 | 1 | 0.189 | 1.28 | 0.97 |
| Ca2–H10 | 2.248 | 1 | 0.188 | 1.28 | 0.97 |
| Ca2–H16 | 2.249 | 1 | 0.199 | 1.26 | 0.99 |
| Ca4–H26 | 2.251 | 1 | 0.191 | 1.26 | 0.99 |
| Ca5–H18 | 2.252 | 1 | 0.203 | 1.26 | 0.99 |
| Ca2–H13 | 2.280 | 1 | 0.184 | 1.28 | 1.00 |
| Ca3–H11 | 2.280 | 1 | 0.188 | 1.28 | 1.00 |
| Ca2–H23 | 2.300 | 1 | 0.178 | 1.29 | 1.01 |
| Ca2–H11 | 2.301 | 1 | 0.181 | 1.29 | 1.01 |
| Ca3–H17 | 2.302 | 1 | 0.179 | 1.29 | 1.01 |
| Ca3–H10 | 2.322 | 1 | 0.161 | 1.30 | 1.02 |
| Ca5–H25 | 2.324 | 1 | 0.170 | 1.30 | 1.02 |
| Ca3–H13 | 2.332 | 1 | 0.166 | 1.31 | 1.03 |
| Ca1–H25 | 2.338 | 1 | 0.168 | 1.31 | 1.03 |
| Ca4–H23 | 2.356 | 1 | 0.158 | 1.30 | 1.06 |
| Ca5–H24 | 2.364 | 1 | 0.155 | 1.30 | 1.06 |
| Ca2–H15 | 2.377 | 1 | 0.147 | 1.31 | 1.07 |
| Ca1–H21 | 2.392 | 1 | 0.148 | 1.32 | 1.08 |
| Ca4–H24 | 2.416 | 1 | 0.135 | 1.33 | 1.09 |
| Ca4–H17 | 2.425 | 1 | 0.139 | 1.33 | 1.09 |
| Ca4–H21 | 2.428 | 1 | 0.138 | 1.34 | 1.09 |
| Ca4–H25 | 2.458 | 1 | 0.128 | 1.35 | 1.11 |
| Ca5–H13 | 2.499 | 1 | 0.117 | 1.35 | 1.15 |
| Ca5–H21 | 2.504 | 1 | 0.116 | 1.35 | 1.15 |
| Rb5–H9 | 2.746 | 1 | 0.101 | 1.57 | 1.18 |
| Rb3–H9 | 2.760 | 1 | 0.097 | 1.57 | 1.19 |
| Rb6–H9 | 2.799 | 1 | 0.089 | 1.60 | 1.20 |
| Rb1–H22 | 2.806 | 1 | 0.073 | 1.63 | 1.18 |
| Rb1–H20 | 2.821 | 1 | 0.081 | 1.61 | 1.21 |
| Rb8–H27 | 2.822 | 1 | 0.072 | 1.64 | 1.19 |
| Rb4–H8 | 2.856 | 1 | 0.067 | 1.66 | 1.20 |
| Rb8–H26 | 2.873 | 1 | 0.074 | 1.64 | 1.24 |
| Rb7–H2 | 2.886 | 1 | 0.062 | 1.67 | 1.21 |
| Rb3–H8 | 2.894 | 1 | 0.065 | 1.65 | 1.24 |
| Rb3–H11 | 2.896 | 1 | 0.072 | 1.65 | 1.25 |
| Rb4–H11 | 2.897 | 1 | 0.076 | 1.62 | 1.27 |
| Rb2–H8 | 2.902 | 1 | 0.065 | 1.65 | 1.25 |
| Rb7–H7 | 2.908 | 1 | 0.058 | 1.69 | 1.22 |
| Rb4–H21 | 2.919 | 1 | 0.071 | 1.63 | 1.28 |
| Rb3–H2 | 2.931 | 1 | 0.060 | 1.67 | 1.26 |
| Rb5–H11 | 2.933 | 1 | 0.070 | 1.64 | 1.29 |
| Rb6–H2 | 2.934 | 1 | 0.056 | 1.70 | 1.23 |
| Rb4–H16 | 2.937 | 1 | 0.070 | 1.64 | 1.29 |
| Rb9–H27 | 2.950 | 1 | 0.054 | 1.71 | 1.24 |
| Rb9–H22 | 2.966 | 1 | 0.057 | 1.69 | 1.28 |
| Rb8–H3 | 2.975 | 1 | 0.067 | 1.67 | 1.31 |
| Rb5–H15 | 2.977 | 1 | 0.065 | 1.67 | 1.31 |
| Rb3–H16 | 2.978 | 1 | 0.062 | 1.67 | 1.31 |
| Rb1–H18 | 2.986 | 1 | 0.067 | 1.67 | 1.31 |
| Rb5–H21 | 2.992 | 1 | 0.063 | 1.68 | 1.32 |
| Rb4–H23 | 2.998 | 1 | 0.063 | 1.68 | 1.32 |
| Rb4–H12 | 2.999 | 1 | 0.055 | 1.71 | 1.29 |
| Rb5–H16 | 3.002 | 1 | 0.062 | 1.68 | 1.32 |
| Rb8–H3 | 3.005 | 1 | 0.065 | 1.68 | 1.32 |
| Rb1–H19 | 3.007 | 1 | 0.041 | 1.74 | 1.26 |
| Rb8–H1 | 3.007 | 1 | 0.044 | 1.71 | 1.29 |
| Rb1–H3 | 3.011 | 1 | 0.061 | 1.69 | 1.32 |
| Rb1–H18 | 3.012 | 1 | 0.064 | 1.69 | 1.33 |
| Rb2–H12 | 3.017 | 1 | 0.051 | 1.72 | 1.30 |
| Rb9–H5 | 3.017 | 1 | 0.049 | 1.72 | 1.30 |
| Rb4–H10 | 3.025 | 1 | 0.060 | 1.69 | 1.33 |
| Rb8–H14 | 3.025 | 1 | 0.044 | 1.72 | 1.30 |
| Rb9–H18 | 3.030 | 1 | 0.060 | 1.70 | 1.33 |
| Rb2–H4 | 3.054 | 1 | 0.047 | 1.74 | 1.31 |
| Rb2–H9 | 3.063 | 1 | 0.060 | 1.68 | 1.38 |
| Rb9–H3 | 3.064 | 1 | 0.057 | 1.69 | 1.38 |
| Rb3–H23 | 3.070 | 1 | 0.056 | 1.72 | 1.35 |
| Rb7–H14 | 3.071 | 1 | 0.034 | 1.78 | 1.29 |
| Rb2–H9 | 3.075 | 1 | 0.059 | 1.69 | 1.38 |
| Rb9–H25 | 3.079 | 1 | 0.054 | 1.69 | 1.39 |
| Rb5–H17 | 3.086 | 1 | 0.056 | 1.70 | 1.39 |
| Rb9–H7 | 3.087 | 1 | 0.046 | 1.73 | 1.36 |
| Rb1–H1 | 3.110 | 1 | 0.032 | 1.80 | 1.31 |
| Rb5–H17 | 3.121 | 1 | 0.052 | 1.72 | 1.40 |
| Rb2–H17 | 3.161 | 1 | 0.047 | 1.74 | 1.42 |
| Rb8–H5 | 3.168 | 1 | 0.041 | 1.77 | 1.39 |
| Rb8–H18 | 3.169 | 1 | 0.047 | 1.74 | 1.43 |
| Rb1–H13 | 3.185 | 1 | 0.044 | 1.75 | 1.43 |
| Rb3–H8 | 3.213 | 1 | 0.042 | 1.77 | 1.45 |
| Rb4–H23 | 3.232 | 1 | 0.043 | 1.78 | 1.45 |
| Rb3–Sn1 | 3.608 | 1 | 0.055 | 1.73 | 1.88 |
| Rb6–Sn4 | 3.653 | 1 | 0.052 | 1.72 | 1.94 |
| Rb9–Sn3 | 3.713 | 1 | 0.046 | 1.75 | 1.97 |
| Rb6–Sn4 | 3.723 | 1 | 0.050 | 1.75 | 1.97 |
| Rb7–Sn4 | 3.754 | 1 | 0.063 | 1.69 | 2.06 |
| Rb6–Sn2 | 3.840 | 1 | 0.053 | 1.73 | 2.11 |
| Rb7–Sn1 | 3.887 | 1 | 0.044 | 1.75 | 2.14 |
| Rb7–Sn2 | 3.896 | 1 | 0.036 | 1.79 | 2.10 |
| Rb7–Sn3 | 3.910 | 1 | 0.051 | 1.76 | 2.15 |
| Rb6–Sn1 | 3.928 | 1 | 0.049 | 1.77 | 2.16 |
| Rb6–Sn3 | 4.099 | 1 | 0.033 | 1.84 | 2.25 |
| Rb7–Sn2 | 4.158 | 1 | 0.024 | 1.91 | 2.25 |
| Rb3–Rb4 | 3.663 | 1 | 0.029 | 1.83 | 1.83 |
| Rb3–Rb4 | 3.698 | 1 | 0.027 | 1.85 | 1.85 |
| Rb2–Rb5 | 3.720 | 1 | 0.026 | 1.86 | 1.86 |
| Rb4–Rb5 | 3.753 | 1 | 0.025 | 1.88 | 1.88 |
| Rb2–Rb5 | 3.795 | 1 | 0.023 | 1.90 | 1.90 |
| Rb1–Rb8 | 3.936 | 1 | 0.018 | 1.97 | 1.97 |
| Rb1–Rb8 | 4.236 | 1 | 0.013 | 2.12 | 2.12 |

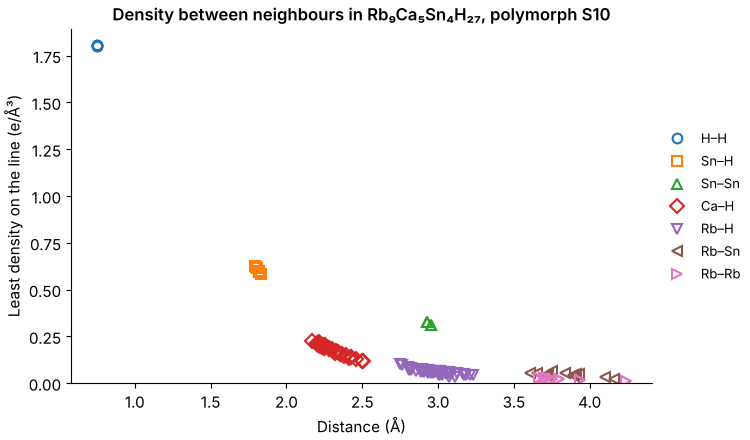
The least electron density on the straight line between each pair of neighbours, against their distance.

This is the density in e/Å³ along the densest contact of each pair of elements, against the share of the way from the first atom to the second.

| Share | H–H, 0.75 Å | Sn–H, 1.79 Å | Sn–Sn, 2.93 Å | Ca–H, 2.17 Å | Rb–H, 2.75 Å | Rb–Sn, 3.75 Å | Rb–Rb, 3.66 Å |
| --- | --- | --- | --- | --- | --- | --- | --- |
| 0.15 | 2.33 | 46.3 | 18.3 | 8.78 | 11.4 | 3.36 | 3.6 |
| 0.20 | 2.17 | 26.3 | 6.78 | 5.57 | 3.6 | 1.68 | 1.81 |
| 0.25 | 2.04 | 17.3 | 2.32 | 3.98 | 2.11 | 0.796 | 0.891 |
| 0.30 | 1.95 | 9.59 | 0.96 | 2.45 | 1.27 | 0.346 | 0.398 |
| 0.35 | 1.88 | 4.92 | 0.539 | 1.38 | 0.718 | 0.152 | 0.171 |
| 0.40 | 1.84 | 2.56 | 0.394 | 0.76 | 0.392 | 0.0802 | 0.0754 |
| 0.45 | 1.81 | 1.44 | 0.338 | 0.435 | 0.218 | 0.0626 | 0.0384 |
| 0.50 | 1.8 | 0.927 | 0.325 | 0.283 | 0.135 | 0.0718 | 0.029 |
| 0.55 | 1.81 | 0.71 | 0.339 | 0.228 | 0.104 | 0.0992 | 0.0381 |
| 0.60 | 1.84 | 0.635 | 0.396 | 0.232 | 0.105 | 0.147 | 0.0746 |
| 0.65 | 1.89 | 0.635 | 0.541 | 0.274 | 0.129 | 0.227 | 0.17 |
| 0.70 | 1.96 | 0.689 | 0.962 | 0.348 | 0.178 | 0.376 | 0.396 |
| 0.75 | 2.06 | 0.798 | 2.32 | 0.466 | 0.257 | 0.738 | 0.891 |
| 0.80 | 2.19 | 0.964 | 6.78 | 0.65 | 0.384 | 2.07 | 1.82 |
| 0.85 | 2.35 | 1.2 | 18.2 | 0.923 | 0.601 | 7.93 | 3.61 |

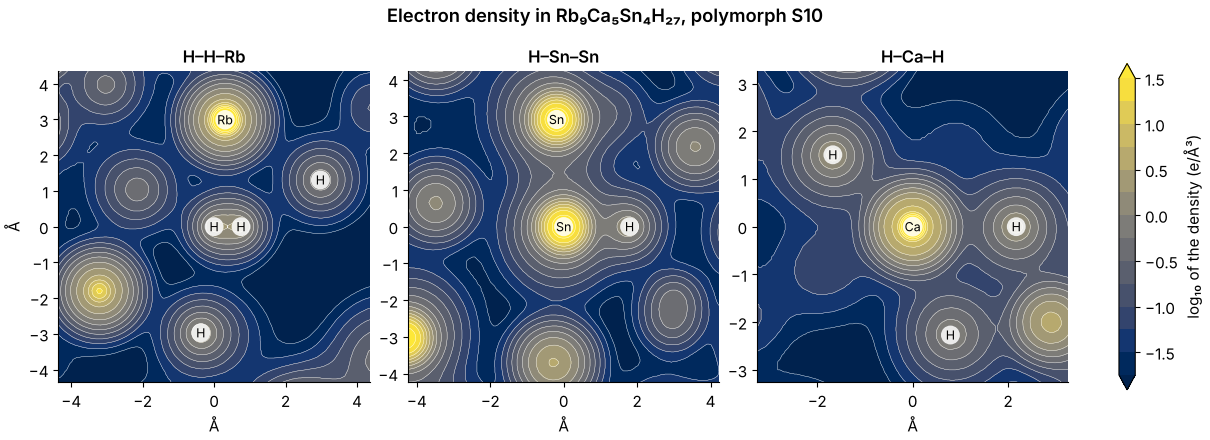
The density of all electrons in planes through H–H–Rb, H–Sn–Sn and H–Ca–H, with contours a quarter of a decade apart. Atoms within 0.35 Å of a plane are labelled.

The electron localisation function, ELF, is near 1 where electrons pair, 0.5 in a uniform gas, and near 0 between closed shells. It was found from the smooth valence orbitals on a grid of 36×56×108 points, so it is only qualitative near a nucleus, and means nothing inside the cores. These are its values along the same lines.

| Share | H–H | Sn–H | Sn–Sn | Ca–H | Rb–H | Rb–Sn | Rb–Rb |
| --- | --- | --- | --- | --- | --- | --- | --- |
| 0.25 | 1.00 | 0.01 | 0.24 | 0.86 | 0.89 | 0.85 | 0.88 |
| 0.30 | 1.00 | 0.05 | 0.35 | 0.85 | 0.88 | 0.69 | 0.79 |
| 0.35 | 1.00 | 0.12 | 0.38 | 0.79 | 0.83 | 0.31 | 0.57 |
| 0.40 | 1.00 | 0.21 | 0.46 | 0.60 | 0.67 | 0.07 | 0.18 |
| 0.45 | 1.00 | 0.28 | 0.63 | 0.31 | 0.35 | 0.06 | 0.02 |
| 0.50 | 1.00 | 0.34 | 0.72 | 0.14 | 0.12 | 0.28 | 0.01 |
| 0.55 | 1.00 | 0.39 | 0.63 | 0.12 | 0.06 | 0.67 | 0.02 |
| 0.60 | 1.00 | 0.49 | 0.47 | 0.26 | 0.17 | 0.78 | 0.18 |
| 0.65 | 1.00 | 0.67 | 0.39 | 0.64 | 0.53 | 0.67 | 0.56 |
| 0.70 | 1.00 | 0.85 | 0.35 | 0.93 | 0.90 | 0.51 | 0.79 |
| 0.75 | 1.00 | 0.95 | 0.24 | 0.99 | 1.00 | 0.45 | 0.88 |

| Pair | Mean ELF where the density is least |
| --- | --- |
| H–H | 1.00 |
| Sn–H | 0.55 |
| Sn–Sn | 0.71 |
| Ca–H | 0.13 |
| Rb–H | 0.04 |
| Rb–Sn | 0.04 |
| Rb–Rb | 0.01 |

Its maxima above 0.6 that lie over 0.45 Å from every nucleus mark bonding pairs, lone pairs, or the closed outer shell of an anion or a cation. One this close to a heavy atom can lie inside its core. In a void with almost no density the function is unreliable. Those over 0.5 Å beyond the nearest atom's covalent radius aren't listed. This is the highest beside each site.

| Nearest site | ELF | Fractional position | Distance (Å) | Next nearest | Its distance (Å) |
| --- | --- | --- | --- | --- | --- |
| Sn4 | 0.90 | 0.750 0.821 0.148 | 1.80 | Rb7 | 2.84 |
| Rb6 | 0.90 | 0.250 0.643 0.111 | 0.75 | H9 | 2.53 |
| Rb1 | 0.90 | 0.556 0.429 0.481 | 0.78 | H22 | 2.31 |
| Rb4 | 0.90 | 0.333 0.071 0.778 | 0.76 | H10 | 2.42 |
| Rb8 | 0.90 | 0.750 0.929 0.463 | 0.77 | H3 | 2.75 |
| Rb7 | 0.90 | 0.972 0.232 0.157 | 0.78 | H2 | 2.34 |
| Rb5 | 0.90 | 0.000 0.607 0.833 | 0.75 | H11 | 2.45 |
| Rb3 | 0.90 | 0.917 0.304 0.907 | 0.73 | H11 | 2.30 |
| Rb9 | 0.90 | 0.028 0.643 0.407 | 0.77 | H22 | 2.34 |
| Rb2 | 0.90 | 0.556 0.571 0.926 | 0.78 | H8 | 2.46 |
| Sn2 | 0.88 | 0.278 0.929 0.120 | 1.73 | Rb6 | 2.75 |
| Ca1 | 0.88 | 0.250 0.911 0.620 | 0.61 | H21 | 1.81 |
| Ca5 | 0.88 | 0.167 0.571 0.630 | 0.64 | H15 | 2.01 |
| Ca4 | 0.87 | 0.667 0.786 0.676 | 0.58 | H20 | 2.17 |
| Ca2 | 0.87 | 0.833 0.179 0.676 | 0.60 | H10 | 1.75 |
| Ca3 | 0.87 | 0.444 0.429 0.713 | 0.61 | H20 | 1.99 |
| Sn3 | 0.86 | 0.278 0.321 0.259 | 1.64 | H19 | 2.09 |
| Sn1 | 0.84 | 0.444 0.482 0.083 | 1.61 | Rb6 | 2.56 |

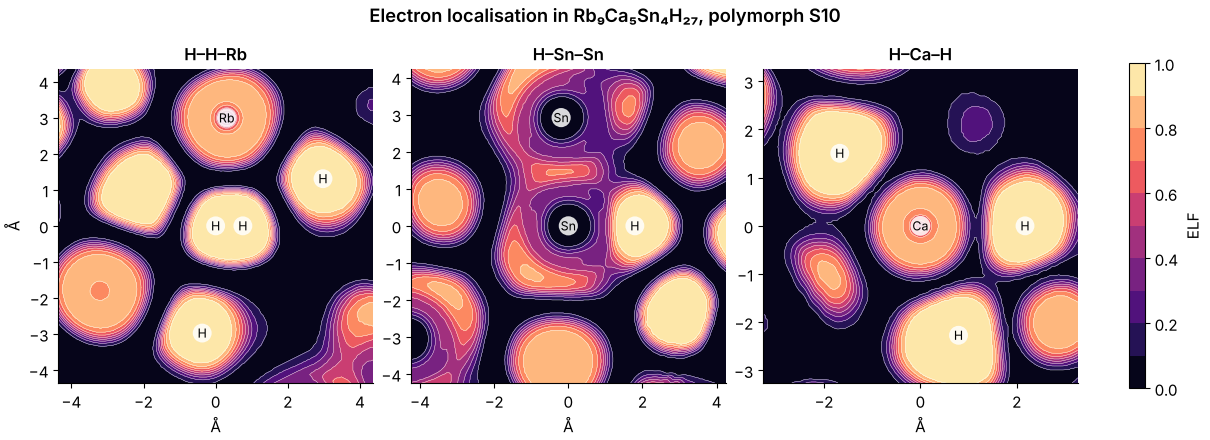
The electron localisation function of the valence electrons in planes through H–H–Rb, H–Sn–Sn and H–Ca–H. Atoms within 0.35 Å of a plane are labelled, and values inside their cores mean nothing. Any specks or ragged edges where the density is low are numerical noise.

VASP averages an electron's electrostatic energy in the smooth density over a small sphere round each nucleus. Between atoms of one element, a lower energy tends to bind the core electrons more tightly. It isn't a core level, which also feels exchange and correlation, and the true shape of the atom's own shells inside its sphere. So calculated core levels can split by more or less. These are VASP's values in eV, with the atoms in order of atomic number.

```
 average (electrostatic) potential at core
       1 -36.5743       2 -34.3824       3 -31.8918       4 -34.2908       5 -34.1330
       6 -36.1140       7 -34.2729       8 -34.1277       9 -31.0698      10 -32.8169
      11 -31.8743      12 -34.2809      13 -32.2039      14 -36.5660      15 -32.6645
      16 -32.2155      17 -32.0123      18 -31.8099      19 -36.1682      20 -32.6295
      21 -32.5032      22 -33.9302      23 -31.9936      24 -32.3379      25 -32.2149
      26 -32.6507      27 -34.1624      28-102.1425      29-101.7568      30-101.7002
      31-102.1509      32-102.0835      33 -60.3805      34 -60.4569      35 -60.1668
      36 -60.4077      37 -60.2416      38 -60.3318      39 -60.7790      40 -60.5101
      41 -60.3521      42 -83.9245      43 -84.0334      44 -83.9294      45 -83.8721
```

| Site | Energy at the core (eV) | Below the element's mean (eV) | Madelung potential of the Bader charges (V) | Of the nominal charges (V) |
| --- | --- | --- | --- | --- |
| Rb1 | -60.380 | -0.02 | -7.31 | -23.30 |
| Rb2 | -60.457 | +0.05 | -6.10 | +1.37 |
| Rb3 | -60.167 | -0.24 | -7.14 | -0.98 |
| Rb4 | -60.408 | 0.00 | -7.19 | -5.86 |
| Rb5 | -60.242 | -0.16 | -7.07 | -5.70 |
| Rb6 | -60.332 | -0.07 | -4.10 | +5.02 |
| Rb7 | -60.779 | +0.38 | -3.90 | -1.31 |
| Rb8 | -60.510 | +0.11 | -7.40 | -22.94 |
| Rb9 | -60.352 | -0.05 | -7.39 | -17.50 |
| Ca1 | -102.142 | +0.18 | -14.46 | -26.09 |
| Ca2 | -101.757 | -0.21 | -14.70 | -22.00 |
| Ca3 | -101.700 | -0.27 | -14.77 | -21.75 |
| Ca4 | -102.151 | +0.18 | -14.69 | -22.83 |
| Ca5 | -102.084 | +0.12 | -14.55 | -26.42 |
| Sn1 | -83.924 | -0.02 | -2.44 | -2.70 |
| Sn2 | -84.033 | +0.09 | -3.05 | -4.09 |
| Sn3 | -83.929 | -0.01 | -3.48 | -16.27 |
| Sn4 | -83.872 | -0.07 | -2.44 | -15.02 |
| H1 | -36.574 | +3.17 | -1.05 | -22.33 |
| H2 | -34.382 | +0.98 | +4.46 | +24.56 |
| H3 | -31.892 | -1.51 | +6.45 | -4.41 |
| H4 | -34.291 | +0.89 | +3.57 | +21.26 |
| H5 | -34.133 | +0.73 | +2.72 | +3.65 |
| H6 | -36.114 | +2.71 | -1.70 | -22.14 |
| H7 | -34.273 | +0.87 | +4.09 | +12.27 |
| H8 | -34.128 | +0.72 | +3.38 | +21.22 |
| H9 | -31.070 | -2.33 | +6.40 | +18.35 |
| H10 | -32.817 | -0.59 | +8.35 | +7.68 |
| H11 | -31.874 | -1.53 | +6.50 | +11.20 |
| H12 | -34.281 | +0.88 | +3.36 | +20.46 |
| H13 | -32.204 | -1.20 | +7.15 | +3.65 |
| H14 | -36.566 | +3.16 | -0.37 | -21.28 |
| H15 | -32.664 | -0.74 | +7.99 | +7.44 |
| H16 | -32.215 | -1.19 | +7.29 | +11.85 |
| H17 | -32.012 | -1.39 | +6.80 | +10.42 |
| H18 | -31.810 | -1.59 | +6.36 | -5.61 |
| H19 | -36.168 | +2.76 | +0.03 | -19.92 |
| H20 | -32.630 | -0.77 | +8.19 | +5.91 |
| H21 | -32.503 | -0.90 | +7.60 | +7.97 |
| H22 | -33.930 | +0.53 | +2.87 | +2.16 |
| H23 | -31.994 | -1.41 | +6.82 | +10.14 |
| H24 | -32.338 | -1.07 | +7.28 | +2.89 |
| H25 | -32.215 | -1.19 | +6.91 | +1.76 |
| H26 | -32.651 | -0.75 | +8.28 | +5.75 |
| H27 | -34.162 | +0.76 | +2.55 | +2.10 |

The Madelung potentials are Ewald sums over point charges at the other nuclei. A higher one binds electrons more tightly, but it leaves out the atom's own charge and the shapes of its neighbours, so it need not follow small shifts. Their energy, E = ½ Σ qV, is -2.76 eV per atom with the Bader charges and -5.58 with the nominal ones.

## Elastic constants of Rb9Ca5Sn4H27, polymorph S10

The elastic tensor says how hard the crystal is to deform in each way, and so whether it is mechanically stable, how stiff a polycrystal or a film of it would be, and how fast sound travels in it. It is found here by straining the cell a little, relaxing the atoms and reading the stress.

### The set-up

The calculations are in VASP, with the projector augmented-wave method, plane waves up to 600 eV and r²SCAN+rVV10. The cell has 45 atoms, and its k-mesh is 4×3×1, centred on Γ. There is no spin polarisation or spin–orbit coupling. Every distorted cell keeps that mesh and the same Fourier grids, of which the finer is 90×144×256, so that the errors of the grids cancel between cells. VASP calculates one fixed geometry at a time, which is called a point, and a quasi-Newton optimiser outside it moves the atoms between points, with a first guess at the curvatures that it corrects as it goes. The first point of a run starts from rough orbitals in PBE.

These settings move the minimum a little, so the cell was relaxed again, from where an earlier relaxation had ended, and then the atoms alone. The points' volumes were 893.84, 876.08, 892.92, 892.92, 892.92, 892.92, 892.92, 892.92, 892.92, 892.92, 892.92, 892.92, 892.92, 892.92, 892.92, 892.92 and 892.92 Å³. The second is a deliberate change, which tests the stress against the energy. A soft crystal's stress depends strongly on where its atoms sit, so the limit on forces is 3 meV/Å, or 6 after eight points. A relaxation that never meets its limits ends by calculating its best geometry again. VASP's input for the last of these points was:

```
ENCUT = 600
PREC = Normal
LASPH = True
GGA_COMPAT = False
LMAXMIX = 6
LREAL = False
ISIF = 2
ALGO = Normal
EDIFF = 2.25e-06
NELM = 100
NELMIN = 14
NBANDS = 148
ISMEAR = 0
SIGMA = 0.03
NGXF = 90
NGYF = 144
NGZF = 256
NGX = 40
NGY = 60
NGZ = 120
AMIX = 0.4
AMIX_MAG = 0.6
BMIX_MAG = 0.3
AMIN = 0.1
METAGGA = R2SCAN
LUSE_VDW = True
IVDW_NL = 2
BPARAM = 11.95
CPARAM = 0.0093
```

At the first point the electrons settled in these cycles, whose columns are the step, the energy in eV, its change, the change of the band energy, the number of evaluations, and the residuals of the orbitals and of the density:

```
DAV:   1    -0.404496035107E+03   -0.40450E+03   -0.12518E+01  3830   0.191E+01    0.153E+02
DAV:   2    -0.404664661292E+03   -0.16863E+00   -0.35914E+00  4190   0.108E+01    0.992E+01
DAV:   3    -0.404566424848E+03    0.98236E-01   -0.68021E-01  4190   0.905E+00    0.171E+01
DAV:   4    -0.404584122240E+03   -0.17697E-01   -0.31710E-01  4170   0.335E+00    0.113E+01
DAV:   5    -0.404611183798E+03   -0.27062E-01   -0.14396E-01  4200   0.277E+00    0.295E+01
DAV:   6    -0.404598457887E+03    0.12726E-01   -0.64733E-02  4130   0.429E+00    0.222E+01
DAV:   7    -0.404588799252E+03    0.96586E-02   -0.25763E-02  4190   0.126E+00    0.866E+00
DAV:   8    -0.404589188170E+03   -0.38892E-03   -0.78972E-03  4200   0.979E-01    0.701E+00
DAV:   9    -0.404588852214E+03    0.33596E-03   -0.47114E-03  4200   0.570E-01    0.340E+00
DAV:  10    -0.404588915711E+03   -0.63497E-04   -0.31047E-03  4200   0.409E-01    0.109E+00
DAV:  11    -0.404589069129E+03   -0.15342E-03   -0.21100E-03  4200   0.291E-01    0.632E-01
DAV:  12    -0.404589123132E+03   -0.54004E-04   -0.10230E-03  4200   0.258E-01    0.545E-01
DAV:  13    -0.404589142960E+03   -0.19828E-04   -0.47456E-04  4200   0.147E-01    0.462E-01
DAV:  14    -0.404589139484E+03    0.34762E-05   -0.23677E-04  4200   0.122E-01    0.314E-01
DAV:  15    -0.404589137768E+03    0.17162E-05   -0.11959E-04  4050   0.909E-02    0.117E-01
DAV:  16    -0.404589142574E+03   -0.48061E-05   -0.67658E-05  3630   0.629E-02    0.122E-01
DAV:  17    -0.404589139781E+03    0.27933E-05   -0.34574E-05  3000   0.517E-02    0.116E-02
DAV:  18    -0.404589143508E+03   -0.37271E-05   -0.17672E-05  2850   0.377E-02    0.120E-02
DAV:  19    -0.404589144810E+03   -0.13020E-05   -0.76476E-06  2160   0.293E-02
```

For each point the next listing has VASP's last cycle, its energy in eV and its stress, and then the largest force. The stress is in kbar, in the order xx, yy, zz, xy, yz, zx, and is positive in compression. Below, stresses are multiplied by −0.1, to be in GPa and positive in tension, and are put in the order xx, yy, zz, yz, xz, xy.

```
point 1
DAV:  19    -0.404589144810E+03   -0.13020E-05   -0.76476E-06  2160   0.293E-02
   1 F= -.40458914E+03 E0= -.40458914E+03  d E =-.307522E-15
  in kB      -1.72605    -1.65948    -1.68495     0.00796    -0.02626     0.00764
  largest force 20.2 meV/Å
point 2
DAV:  24    -0.404574277877E+03    0.19569E-05   -0.55658E-06  2160   0.221E-02
   1 F= -.40457428E+03 E0= -.40457428E+03  d E =-.135019E-15
  in kB       1.22147     1.22722     1.15602     0.03574     0.03501    -0.01946
  largest force 27.8 meV/Å
point 3
DAV:  18    -0.404589318719E+03    0.20743E-05   -0.13924E-05  2550   0.319E-02
   1 F= -.40458932E+03 E0= -.40458932E+03  d E =-.586140E-11
  in kB      -1.54488    -1.54868    -1.54249     0.00493     0.00475     0.00325
  largest force 6.9 meV/Å
point 4
DAV:   5    -0.404589309918E+03    0.48446E-06   -0.13111E-06  1500   0.181E-02
   1 F= -.40458931E+03 E0= -.40458931E+03  d E =-.338537E-40
  in kB      -1.54236    -1.54669    -1.54388     0.00548     0.00451     0.00200
  largest force 4.0 meV/Å
point 5
DAV:   7    -0.404589307264E+03   -0.21508E-05   -0.20145E-05  2360   0.282E-02
   1 F= -.40458931E+03 E0= -.40458931E+03  d E =-.106725E-38
  in kB      -1.53511    -1.55667    -1.52194    -0.01009    -0.01203     0.00352
  largest force 21.0 meV/Å
point 6
DAV:   9    -0.404589304703E+03   -0.13244E-05   -0.14433E-05  2510   0.241E-02
   1 F= -.40458930E+03 E0= -.40458930E+03  d E =-.424098E-37
  in kB      -1.53799    -1.55053    -1.56132     0.00396     0.00187     0.00304
  largest force 6.9 meV/Å
point 7
DAV:   9    -0.404589235780E+03   -0.47956E-06   -0.11810E-05  2600   0.241E-02
   1 F= -.40458924E+03 E0= -.40458924E+03  d E =-.741886E-35
  in kB      -1.52002    -1.53927    -1.51985     0.01220    -0.00419     0.02476
  largest force 14.5 meV/Å
point 8
DAV:  14    -0.404589340123E+03    0.59914E-07   -0.45773E-07  1350   0.244E-02
   1 F= -.40458934E+03 E0= -.40458934E+03  d E =-.202026E-32
  in kB      -1.53712    -1.55251    -1.54998     0.01270    -0.00150     0.01790
  largest force 4.7 meV/Å
point 9
DAV:  14    -0.404589294814E+03    0.32739E-06   -0.11785E-06  1470   0.212E-02
   1 F= -.40458929E+03 E0= -.40458929E+03  d E =-.104799E-31
  in kB      -1.53597    -1.56552    -1.56231    -0.00489    -0.00763     0.01045
  largest force 10.8 meV/Å
point 10
DAV:  14    -0.404589267092E+03   -0.38892E-06   -0.98923E-07  1420   0.183E-02
   1 F= -.40458927E+03 E0= -.40458927E+03  d E =-.346696E-31
  in kB      -1.49827    -1.51258    -1.52621     0.00954     0.00342     0.02316
  largest force 35.0 meV/Å
point 11
DAV:  14    -0.404589131223E+03    0.64316E-07   -0.63029E-07  1470   0.127E-02
   1 F= -.40458913E+03 E0= -.40458913E+03  d E =-.587012E-31
  in kB      -1.54380    -1.53858    -1.54197     0.02213     0.01773     0.04492
  largest force 22.6 meV/Å
point 12
DAV:  14    -0.404589279170E+03   -0.14210E-06   -0.11424E-06  1410   0.145E-02
   1 F= -.40458928E+03 E0= -.40458928E+03  d E =-.136386E-30
  in kB      -1.54280    -1.54212    -1.55988     0.00481     0.00340     0.02534
  largest force 15.8 meV/Å
point 13
DAV:  14    -0.404589301768E+03   -0.53882E-07   -0.50260E-07  1260   0.141E-02
   1 F= -.40458930E+03 E0= -.40458930E+03  d E =-.185497E-30
  in kB      -1.53688    -1.55232    -1.55720     0.00446    -0.01196     0.03816
  largest force 5.7 meV/Å
point 14
DAV:  14    -0.404589336453E+03    0.37260E-06   -0.11165E-06  1300   0.188E-02
   1 F= -.40458934E+03 E0= -.40458934E+03  d E =-.905610E-31
  in kB      -1.50556    -1.52123    -1.51562    -0.00626    -0.01846     0.02725
  largest force 6.4 meV/Å
point 15
DAV:  14    -0.404589263594E+03   -0.17526E-05   -0.45947E-07  1410   0.124E-02
   1 F= -.40458926E+03 E0= -.40458926E+03  d E =-.418157E-31
  in kB      -1.52580    -1.55286    -1.53669    -0.00804     0.00009     0.00817
  largest force 16.8 meV/Å
point 16
DAV:  14    -0.404589338962E+03    0.26423E-07   -0.47936E-07  1260   0.106E-02
   1 F= -.40458934E+03 E0= -.40458934E+03  d E =-.132689E-30
  in kB      -1.54361    -1.56348    -1.54554    -0.00997    -0.02085     0.01087
  largest force 5.2 meV/Å
point 17
DAV:  14    -0.404589339173E+03   -0.17710E-07   -0.15997E-07  1260   0.649E-03
   1 F= -.40458934E+03 E0= -.40458934E+03  d E =-.148391E-30
  in kB      -1.53439    -1.55402    -1.53629    -0.00988    -0.02068     0.01115
  largest force 4.5 meV/Å
```

The last point's cell, and its atoms' positions in Å and forces in eV/Å, follow. The atoms are in the order 27 H, 5 Ca, 9 Rb and 4 Sn.

```
  volume of cell :      892.92
      direct lattice vectors                 reciprocal lattice vectors
     5.945414904  0.000886368  0.000692223     0.168187219  0.053336587  0.014342070
    -2.767070404  8.725656245 -0.000756628    -0.000020206  0.114600477  0.026807214
    -0.190909161 -4.026113275 17.211436209    -0.000006765  0.000002893  0.058101505

 POSITION                                       TOTAL-FORCE (eV/Angst)
 -----------------------------------------------------------------------------------
      4.23404      0.50266      6.08764        -0.000037     -0.000453     -0.000426
      3.64500      2.48266      1.24562        -0.000588      0.000439     -0.000116
     -0.89138      6.74666      8.19024        -0.000318     -0.000360      0.000043
     -2.39484      4.31879     16.47625         0.000392     -0.000562      0.000173
      0.61582      6.17734      5.28424         0.000031      0.000090      0.000462
      1.18502     -0.66583      5.78768         0.000595     -0.000569      0.000283
      3.60481      2.78834      4.26248         0.000299      0.000354      0.000092
      2.00537     -1.12151     16.37835        -0.000318     -0.000112      0.000158
     -1.11042      1.05891     16.66333        -0.000026      0.000414      0.000604
      2.61101     -1.45971     11.44709         0.000234     -0.000180     -0.000305
      3.33127     -0.30305     13.73288         0.000243     -0.000235     -0.000338
      0.14238      4.25585     16.30246         0.000300     -0.000051     -0.000447
      0.22819      0.02598     10.66643         0.000004      0.000069     -0.000121
      3.87743     -0.02829      5.68957         0.000427      0.000400      0.000232
      3.90992      1.11633     11.54205         0.000045      0.000146     -0.000076
      0.30292     -0.34321     13.56779        -0.000005     -0.000028     -0.000353
      1.82900      2.59046     13.37091         0.000039     -0.000340     -0.000216
     -0.89079      1.39573      8.16348        -0.000241     -0.000115     -0.000261
      1.21890      0.04896      5.55130         0.000190      0.000523     -0.000110
      1.42235      2.16264     10.76167         0.000142     -0.000615     -0.000321
     -1.33898      4.08627     11.85069         0.000117     -0.000098      0.000034
      2.17923      3.09802      6.37578         0.000022      0.000010      0.000052
      4.71675     -3.06340     13.17965         0.000265     -0.000328     -0.000184
      0.49644      4.29068      9.78812         0.000433     -0.000414     -0.000312
      3.65976      3.84529      9.50444         0.000255     -0.000308     -0.000071
      2.68003      6.09245     10.64174         0.000398     -0.000658     -0.000038
      3.17400      6.07834      5.53247        -0.000015      0.000075     -0.000326
     -1.12787      5.76683     10.16246        -0.001225      0.000351      0.000535
      4.73236     -1.05119     12.06655        -0.000112      0.002567      0.001424
      1.85300      0.58474     12.24198         0.000942      0.002309      0.001322
      2.20846      4.05504     11.47572        -0.001368      0.000979      0.000459
     -0.70263      2.29986     10.21680        -0.000698      0.000934     -0.000438
      2.06879      1.02526      8.26425         0.000463     -0.001011     -0.001450
      1.85919      1.77363     16.42230        -0.001608      0.004173     -0.000466
      4.81587     -1.58110     15.86575         0.001552     -0.002735     -0.000603
      1.86471     -2.78002     14.05879         0.000906     -0.000503      0.000906
     -1.16143      2.20595     14.16971         0.001133     -0.001593      0.000131
     -0.92676      4.87380      2.24354         0.000566      0.000623     -0.002313
      5.07455      0.65002      2.95342        -0.000882      0.000827      0.002349
      4.83444     -1.75764      7.97489        -0.000513     -0.003455     -0.000018
     -0.98153      4.05956      6.72373        -0.000544      0.001464     -0.000957
      1.87897      2.47593      0.90707        -0.000436     -0.001966     -0.000758
     -0.84574      8.27778      0.47341         0.000714     -0.001571     -0.000728
      1.83784      2.95203      4.58265         0.000106      0.000916      0.000275
      2.00589      5.84675      4.19125        -0.001882      0.000596      0.002220
 -----------------------------------------------------------------------------------
    total drift:                                0.005952     -0.002426     -0.004196
```

This is the unstrained structure of polymorph S10. Reduced by its symmetry, with the conventional cell in Å and degrees and one atom of each site, it is:

```
P1; a 5.945, b 9.154, c 17.677, α 102.4, β 90.6, γ 107.6
Rb 0.521 0.339 0.480
Rb 0.643 0.643 0.954
Rb 0.953 0.244 0.922
Rb 0.367 0.058 0.817
Rb 0.126 0.633 0.823
Rb 0.136 0.619 0.130
Rb 0.931 0.154 0.172
Rb 0.834 0.012 0.463
Rb 0.148 0.645 0.391
Ca 0.264 0.933 0.590
Ca 0.913 0.203 0.701
Ca 0.518 0.395 0.711
Ca 0.752 0.772 0.667
Ca 0.151 0.537 0.594
Sn 0.461 0.308 0.053
Sn 0.306 0.961 0.028
Sn 0.532 0.461 0.266
Sn 0.709 0.782 0.244
H 0.826 0.221 0.354
H 0.763 0.318 0.072
H 0.327 0.993 0.476
H 0.064 0.937 0.957
H 0.509 0.850 0.307
H 0.247 0.079 0.336
H 0.816 0.434 0.248
H 0.512 0.310 0.952
H 0.109 0.568 0.968
H 0.525 0.140 0.665
H 0.741 0.333 0.798
H 0.485 0.925 0.947
H 0.193 0.289 0.620
H 0.732 0.149 0.331
H 0.883 0.437 0.671
H 0.227 0.324 0.788
H 0.638 0.655 0.777
H 0.042 0.379 0.474
H 0.287 0.154 0.323
H 0.509 0.536 0.625
H 0.163 0.786 0.689
H 0.623 0.526 0.370
H 0.819 0.002 0.766
H 0.453 0.754 0.569
H 0.957 0.695 0.552
H 0.928 0.983 0.618
H 0.937 0.845 0.321
Rb has 3 to 10 H at 2.75–3.41 Å; Ca has 6 or 7 H at 2.17–2.50 Å; Sn has 2 H at 1.79–1.83 Å; H–H contacts of 0.75 Å.
```

Tensors and directions refer to the frame that has x along a and y in the plane of a and b. In it the conventional cell's vectors, in Å, are:

```
a = 5.9454 0.0009 0.0007
b = -2.7671 8.7257 -0.0008
c = -0.1909 -4.0261 17.2114
```

### The strained cells

Hooke's law in Voigt's notation is σ = C ε, where the indices 1 to 6 stand for xx, yy, zz, yz, xz and xy, and a shear is the engineering strain, twice the tensor's entry. The symmetry of this cell leaves 21 independent constants. Each strain gives six stresses, and 6 strains fix them all. Each is taken with both signs, and half the difference of the two stresses is used, which cancels the stress at rest and the term of second order. In each run the first point has the atoms carried along by the strain, and the later ones relax them at a fixed cell. The last geometry is calculated again, from its own orbitals, since the stress settles later than the energy. The forces' change between such repeats is their noise, and can take them a little over the limit.

Strain 1 is ε₁ = 1%.

```
point 1
DAV:  23    -0.404574845316E+03    0.12519E-05   -0.14381E-05  2190   0.392E-02
   1 F= -.40457485E+03 E0= -.40457485E+03  d E =-.443515E-32
  in kB      -6.55690    -2.37619    -2.69000     0.04883    -0.14945     0.03004
  largest force 140.8 meV/Å
point 2
DAV:  16    -0.404581808075E+03   -0.90044E-06   -0.63283E-06  2070   0.268E-02
   1 F= -.40458181E+03 E0= -.40458181E+03  d E =-.244690E-30
  in kB      -3.93413    -2.41519    -2.40131    -0.06698     0.03821     0.02390
  largest force 18.7 meV/Å
point 3
DAV:  36    -0.404581253132E+03    0.13779E-05   -0.29915E-05  2110   0.586E-02
   1 F= -.40458125E+03 E0= -.40458125E+03  d E =-.309037E-12
  in kB      -3.76356    -2.46766    -2.39370    -0.00089     0.12997     0.06348
  largest force 28.7 meV/Å
point 4
DAV:  13    -0.404581848495E+03   -0.15408E-05   -0.13086E-05  2090   0.220E-02
   1 F= -.40458185E+03 E0= -.40458185E+03  d E =-.425240E-39
  in kB      -3.98505    -2.39036    -2.36611    -0.03822     0.05788     0.04203
  largest force 20.9 meV/Å
point 5
DAV:  14    -0.404581743961E+03    0.12092E-05   -0.21303E-05  2800   0.258E-02
   1 F= -.40458174E+03 E0= -.40458174E+03  d E =-.327444E-35
  in kB      -4.11301    -2.32448    -2.28057    -0.00477     0.03473     0.06852
  largest force 23.8 meV/Å
point 6
DAV:  14    -0.404582001834E+03   -0.76003E-06   -0.28561E-06  1710   0.201E-02
   1 F= -.40458200E+03 E0= -.40458200E+03  d E =-.142940E-32
  in kB      -4.09845    -2.36787    -2.34197    -0.03658     0.02869     0.05314
  largest force 7.0 meV/Å
point 7
DAV:  14    -0.404581702972E+03   -0.10739E-05   -0.85104E-06  2210   0.239E-02
   1 F= -.40458170E+03 E0= -.40458170E+03  d E =-.304318E-29
  in kB      -4.15163    -2.38539    -2.44271    -0.03011     0.02059     0.05907
  largest force 12.6 meV/Å
point 8
DAV:  14    -0.404581995429E+03   -0.45297E-06   -0.23773E-06  1720   0.170E-02
   1 F= -.40458200E+03 E0= -.40458200E+03  d E =-.941371E-33
  in kB      -4.12734    -2.37582    -2.38168    -0.03343     0.03277     0.04961
  largest force 10.6 meV/Å
point 9
DAV:  14    -0.404582020245E+03   -0.36813E-07   -0.38948E-07  1350   0.103E-02
   1 F= -.40458202E+03 E0= -.40458202E+03  d E =-.463624E-31
  in kB      -4.08171    -2.37395    -2.36142    -0.02515     0.03860     0.05317
  largest force 5.0 meV/Å
point 10
DAV:  14    -0.404582020545E+03   -0.14654E-07   -0.14821E-07  1260   0.655E-03
   1 F= -.40458202E+03 E0= -.40458202E+03  d E =-.149375E-29
  in kB      -4.08307    -2.37584    -2.36311    -0.02515     0.03853     0.05304
  largest force 4.6 meV/Å
```

The last point's cell, positions and forces are:

```
  volume of cell :      901.85
      direct lattice vectors                 reciprocal lattice vectors
     6.004869000  0.000886400  0.000692200     0.166522000  0.053336588  0.014342071
    -2.794741100  8.725656200 -0.000756600    -0.000020007  0.114600478  0.026807214
    -0.192818300 -4.026113300 17.211436200    -0.000006698  0.000002893  0.058101505

 POSITION                                       TOTAL-FORCE (eV/Angst)
 -----------------------------------------------------------------------------------
      4.28110      0.49699      6.10380         0.001653      0.001220      0.002373
      3.66245      2.48448      1.24810         0.000254      0.000488     -0.000089
     -0.90935      6.73676      8.18891        -0.000266     -0.000100     -0.000011
     -2.40528      4.31674     16.46761         0.000597     -0.000537      0.000963
      0.63452      6.17433      5.27834        -0.000035      0.000418     -0.000336
      1.21051     -0.66656      5.80665         0.002764      0.002372     -0.002881
      3.62343      2.78258      4.25949        -0.001090     -0.000235      0.000271
      2.03443     -1.11532     16.37224        -0.000127     -0.000156      0.000127
     -1.12102      1.05468     16.66185        -0.000227      0.000479     -0.000294
      2.64798     -1.44823     11.42393         0.000585     -0.000031      0.000633
      3.36393     -0.30403     13.72592        -0.000084      0.000465      0.000237
      0.13258      4.24991     16.29661         0.000790      0.000171     -0.000035
      0.22124      0.04084     10.68367        -0.000033      0.000338      0.000464
      3.92196     -0.02791      5.70007        -0.001278     -0.001835     -0.002284
      3.93193      1.12185     11.52537         0.000503      0.000421      0.000585
      0.30487     -0.34918     13.55883         0.000349      0.000122      0.000332
      1.85723      2.58502     13.37386        -0.000311      0.000397     -0.000294
     -0.88941      1.39836      8.16797        -0.000054     -0.000077      0.000102
      1.25073      0.04274      5.55522        -0.001930     -0.003050      0.002107
      1.42767      2.16688     10.76567         0.000105      0.000449     -0.000314
     -1.36904      4.08691     11.85669         0.000187      0.000367     -0.000036
      2.20684      3.10056      6.37793        -0.000457     -0.000039      0.000229
      4.74189     -3.06202     13.17189         0.000103      0.000288      0.000173
      0.50191      4.30200      9.80772        -0.000224      0.000491     -0.000394
      3.70690      3.84261      9.50314        -0.000302      0.000525      0.000193
      2.72755      6.09422     10.65116        -0.001000      0.000438     -0.000642
      3.19395      6.08553      5.52492        -0.000171      0.000167     -0.000478
     -1.14108      5.76477     10.16744        -0.000177     -0.000613      0.001639
      4.77310     -1.04626     12.06217        -0.000350      0.000270     -0.004017
      1.87155      0.58262     12.23979         0.000453     -0.000989     -0.000424
      2.24172      4.05214     11.47630        -0.001632     -0.000073     -0.000002
     -0.70308      2.30195     10.22363         0.000264     -0.001149     -0.000328
      2.09494      1.02320      8.27441        -0.001244     -0.001087     -0.000326
      1.87639      1.78328     16.42152         0.000834      0.001017      0.001521
      4.85863     -1.58556     15.86489         0.000035      0.001396     -0.000487
      1.88431     -2.77446     14.05425         0.001197     -0.000194      0.001548
     -1.17384      2.19738     14.16697         0.001063      0.000462      0.000076
     -0.93586      4.87722      2.24095         0.003751      0.000701      0.000943
      5.13213      0.66005      2.95762        -0.000510     -0.000762     -0.003537
      4.87462     -1.78516      7.98181        -0.000540      0.000533      0.000528
     -1.00222      4.05605      6.71444         0.001371     -0.000211     -0.000192
      1.89771      2.47709      0.89719        -0.000993      0.000452      0.000025
     -0.85489      8.27847      0.46741        -0.004097     -0.000320     -0.000356
      1.85753      2.95393      4.58624         0.001493     -0.001039      0.000489
      2.02548      5.84714      4.18403        -0.001219     -0.001949      0.002199
 -----------------------------------------------------------------------------------
    total drift:                                0.002383     -0.001617     -0.003894
```

Strain 1 reversed is ε₁ = −1%.

```
point 1
DAV:  18    -0.404574211101E+03   -0.92080E-06   -0.22144E-05  2760   0.404E-02
   1 F= -.40457421E+03 E0= -.40457421E+03  d E =-.101206E-32
  in kB       3.86755    -0.64714    -0.24753    -0.07313     0.12028    -0.00401
  largest force 152.1 meV/Å
point 2
DAV:  14    -0.404581512132E+03   -0.16510E-05   -0.22339E-05  2370   0.340E-02
   1 F= -.40458151E+03 E0= -.40458151E+03  d E =-.300875E-22
  in kB       0.88612    -0.81691    -0.79461     0.10713    -0.01542     0.06028
  largest force 11.5 meV/Å
point 3
DAV:  15    -0.404581329816E+03   -0.78271E-06   -0.38997E-06  1800   0.173E-02
   1 F= -.40458133E+03 E0= -.40458133E+03  d E =-.384701E-16
  in kB       0.76879    -0.68143    -0.84904     0.05249    -0.05548     0.02392
  largest force 16.3 meV/Å
point 4
DAV:  10    -0.404581574797E+03   -0.19655E-05   -0.18126E-05  2280   0.361E-02
   1 F= -.40458157E+03 E0= -.40458157E+03  d E =-.379607E-15
  in kB       0.91835    -0.68548    -0.74452     0.08204    -0.03235     0.04734
  largest force 9.7 meV/Å
point 5
DAV:  14    -0.404581475076E+03   -0.22656E-06   -0.83463E-07  1470   0.160E-02
   1 F= -.40458148E+03 E0= -.40458148E+03  d E =-.306733E-14
  in kB       0.92900    -0.62786    -0.74742     0.03962    -0.04692     0.04372
  largest force 9.7 meV/Å
point 6
DAV:  14    -0.404581682662E+03   -0.99026E-07   -0.90406E-07  1500   0.145E-02
   1 F= -.40458168E+03 E0= -.40458168E+03  d E =-.925190E-14
  in kB       1.01465    -0.63063    -0.70293     0.01014    -0.05484     0.03545
  largest force 6.3 meV/Å
point 7
DAV:  14    -0.404581768901E+03   -0.20817E-06   -0.21638E-06  1650   0.161E-02
   1 F= -.40458177E+03 E0= -.40458177E+03  d E =-.155691E-13
  in kB       1.09358    -0.68687    -0.63643     0.06262    -0.05547     0.03380
  largest force 7.1 meV/Å
point 8
DAV:  19    -0.404581392958E+03   -0.16380E-05   -0.16222E-06  1600   0.182E-02
   1 F= -.40458139E+03 E0= -.40458139E+03  d E =-.304466E-12
  in kB       1.27269    -0.70913    -0.46147     0.10172    -0.06162     0.05551
  largest force 23.5 meV/Å
point 9
DAV:  14    -0.404581808752E+03   -0.41452E-06   -0.52383E-06  2040   0.223E-02
   1 F= -.40458181E+03 E0= -.40458181E+03  d E =-.787916E-12
  in kB       1.01336    -0.75454    -0.66558     0.06404    -0.05630     0.05034
  largest force 18.8 meV/Å
point 10
DAV:  14    -0.404581806584E+03    0.21342E-06   -0.68957E-07  1470   0.151E-02
   1 F= -.40458181E+03 E0= -.40458181E+03  d E =-.497311E-11
  in kB       1.02199    -0.70673    -0.64542     0.04986    -0.05381     0.05381
  largest force 6.8 meV/Å
point 11
DAV:  14    -0.404581810695E+03    0.10148E-06   -0.10532E-06  1380   0.176E-02
   1 F= -.40458181E+03 E0= -.40458181E+03  d E =-.995010E-11
  in kB       1.05047    -0.69038    -0.64206     0.03674    -0.07369     0.03152
  largest force 9.8 meV/Å
point 12
DAV:  14    -0.404581788897E+03   -0.93812E-06   -0.13078E-06  1500   0.310E-02
   1 F= -.40458179E+03 E0= -.40458179E+03  d E =-.101504E-10
  in kB       1.08384    -0.70825    -0.65533     0.03810    -0.06223     0.01082
  largest force 14.4 meV/Å
point 13
DAV:  16    -0.404580841069E+03   -0.56770E-06   -0.78783E-06  1890   0.265E-02
   1 F= -.40458084E+03 E0= -.40458084E+03  d E =-.258646E-11
  in kB       1.29100    -0.69335    -0.58866     0.05881     0.00964    -0.03579
  largest force 44.3 meV/Å
point 14
DAV:  22    -0.404581769006E+03   -0.17830E-05   -0.37176E-06  1930   0.183E-02
   1 F= -.40458177E+03 E0= -.40458177E+03  d E =-.186140E-40
  in kB       1.12559    -0.67367    -0.60117     0.04725    -0.02823     0.02531
  largest force 9.5 meV/Å
point 15
DAV:  15    -0.404581498916E+03    0.12457E-05   -0.40514E-06  1710   0.182E-02
   1 F= -.40458150E+03 E0= -.40458150E+03  d E =-.645861E-41
  in kB       1.09966    -0.76204    -0.66379     0.04171     0.00064     0.01464
  largest force 26.2 meV/Å
point 16
DAV:  14    -0.404581757760E+03    0.26326E-06   -0.42355E-06  1760   0.186E-02
   1 F= -.40458176E+03 E0= -.40458176E+03  d E =-.185338E-40
  in kB       1.09003    -0.72811    -0.64631     0.04695    -0.03196     0.02470
  largest force 20.7 meV/Å
point 17
DAV:  14    -0.404581748506E+03   -0.15553E-05   -0.15350E-06  1790   0.174E-02
   1 F= -.40458175E+03 E0= -.40458175E+03  d E =-.133575E-40
  in kB       1.11477    -0.69768    -0.62587     0.04444    -0.05826     0.01771
  largest force 12.7 meV/Å
point 18
DAV:  14    -0.404581768810E+03    0.10087E-05   -0.45618E-07  1410   0.992E-03
   1 F= -.40458177E+03 E0= -.40458177E+03  d E =-.601069E-41
  in kB       1.09664    -0.72028    -0.63931     0.03883    -0.06419     0.01928
  largest force 10.9 meV/Å
point 19
DAV:  16    -0.404581676104E+03   -0.20222E-05   -0.41578E-06  1790   0.235E-02
   1 F= -.40458168E+03 E0= -.40458168E+03  d E =-.575655E-40
  in kB       0.99118    -0.64538    -0.72380     0.00873    -0.05471     0.03560
  largest force 8.9 meV/Å
point 20
DAV:  14    -0.404581683660E+03   -0.20045E-07   -0.23739E-07  1260   0.674E-03
   1 F= -.40458168E+03 E0= -.40458168E+03  d E =-.609283E-40
  in kB       1.01935    -0.62491    -0.69687     0.00997    -0.05475     0.03536
  largest force 7.5 meV/Å
```

The last point's cell, positions and forces are:

```
  volume of cell :      883.99
      direct lattice vectors                 reciprocal lattice vectors
     5.885960800  0.000886400  0.000692200     0.169886078  0.053336587  0.014342070
    -2.739399700  8.725656200 -0.000756600    -0.000020411  0.114600478  0.026807214
    -0.189000100 -4.026113300 17.211436200    -0.000006833  0.000002893  0.058101505

 POSITION                                       TOTAL-FORCE (eV/Angst)
 -----------------------------------------------------------------------------------
      4.19575      0.51090      6.07352         0.000662     -0.002494     -0.001093
      3.62471      2.48211      1.24332        -0.001891      0.001196     -0.001616
     -0.87475      6.75084      8.18808        -0.000146      0.000611     -0.000135
     -2.38643      4.32269     16.48542        -0.000317     -0.000769      0.000867
      0.59885      6.17938      5.30801         0.001132      0.001135     -0.000544
      1.17322     -0.67072      5.76630         0.001911     -0.003435     -0.000695
      3.57907      2.79612      4.26382        -0.000851      0.001331      0.000402
      1.97520     -1.12215     16.38461        -0.000977     -0.000390     -0.000924
     -1.10436      1.06855     16.67217        -0.000400      0.000016     -0.000185
      2.57520     -1.46679     11.46302         0.001865     -0.001362      0.001188
      3.29893     -0.30564     13.73651         0.000083     -0.000043      0.000368
      0.14915      4.26155     16.30777        -0.000243      0.000703      0.000144
      0.23466      0.01131     10.64739        -0.000254      0.000856      0.000353
      3.84622     -0.02841      5.68031         0.000047      0.001834      0.000721
      3.89121      1.11392     11.56348         0.000407     -0.000723      0.000969
      0.30108     -0.33769     13.57573         0.000177     -0.000705     -0.000167
      1.80027      2.59637     13.36716        -0.000110     -0.000291      0.000248
     -0.89386      1.39193      8.15816         0.000237      0.000030      0.000383
      1.20827      0.04581      5.53520        -0.001276      0.003821     -0.000449
      1.42188      2.15587     10.75180        -0.000290      0.001244      0.000005
     -1.30498      4.08445     11.84334        -0.000718      0.000165      0.000591
      2.14852      3.09680      6.37381        -0.000610     -0.000211      0.000044
      4.69100     -3.06589     13.18473        -0.001014      0.000300      0.001218
      0.49380      4.27875      9.76744        -0.000231      0.000464     -0.000228
      3.61561      3.84899      9.50395        -0.000369      0.000017      0.000550
      2.63749      6.08936     10.63575        -0.003218     -0.000054     -0.004797
      3.15814      6.07069      5.53171        -0.000886      0.000456     -0.000097
     -1.11215      5.76823     10.15638         0.000223     -0.001538      0.000489
      4.69245     -1.05597     12.06966        -0.001414      0.000528      0.001664
      1.83488      0.58814     12.24410        -0.001294      0.000043     -0.001327
      2.17652      4.05655     11.47382         0.000175      0.000326     -0.000361
     -0.70143      2.29708     10.20943         0.001045     -0.001482     -0.000214
      2.03899      1.01866      8.24570         0.002267      0.001537      0.003658
      1.83442      1.77894     16.44478         0.000848     -0.001708     -0.006509
      4.77326     -1.56817     15.86423        -0.002069     -0.002181     -0.000713
      1.84510     -2.78714     14.06046         0.002107      0.002133      0.004072
     -1.15435      2.21220     14.17562         0.001405     -0.000659     -0.000663
     -0.92823      4.87032      2.25111         0.001215     -0.000120     -0.000006
      5.00497      0.64166      2.95003         0.005576      0.002529      0.000867
      4.79590     -1.73830      7.96710        -0.004011     -0.005796      0.002684
     -0.96712      4.05776      6.73697        -0.000597      0.000599     -0.002195
      1.85766      2.47580      0.91551         0.002137      0.001521      0.001221
     -0.83855      8.27904      0.47953        -0.001651      0.000984     -0.000991
      1.81120      2.95198      4.57990         0.001840     -0.000909     -0.000900
      1.97667      5.84873      4.20177        -0.000522      0.000489      0.002103
 -----------------------------------------------------------------------------------
    total drift:                               -0.004548     -0.001543     -0.000027
```

Strain 2 is ε₂ = 1%.

```
point 1
DAV:  19    -0.404574089317E+03    0.11670E-05   -0.13616E-05  2580   0.361E-02
   1 F= -.40457409E+03 E0= -.40457409E+03  d E =-.578336E-14
  in kB      -2.31394    -6.88682    -2.35774    -0.33288     0.17213    -0.02982
  largest force 223.3 meV/Å
point 2
DAV:  16    -0.404579879923E+03    0.55280E-06   -0.95535E-06  2250   0.265E-02
   1 F= -.40457988E+03 E0= -.40457988E+03  d E =-.608413E-12
  in kB      -2.46988    -4.89121    -2.31900    -0.43964     0.16314    -0.03773
  largest force 19.4 meV/Å
point 3
DAV:  21    -0.404578942083E+03    0.63274E-06   -0.29008E-06  2090   0.153E-02
   1 F= -.40457894E+03 E0= -.40457894E+03  d E =-.589767E-37
  in kB      -2.41802    -4.36986    -2.27564    -0.46324     0.19835    -0.04450
  largest force 31.3 meV/Å
point 4
DAV:   5    -0.404579885845E+03   -0.52327E-06   -0.24801E-06  1890   0.317E-02
   1 F= -.40457989E+03 E0= -.40457989E+03  d E =-.220050E-17
  in kB      -2.37419    -4.76283    -2.25711    -0.44505     0.17062    -0.03524
  largest force 9.9 meV/Å
point 5
DAV:  14    -0.404579981190E+03   -0.55006E-08   -0.54242E-07  1530   0.119E-02
   1 F= -.40457998E+03 E0= -.40457998E+03  d E =-.590918E-12
  in kB      -2.37430    -4.83099    -2.25290    -0.43897     0.15613    -0.04093
  largest force 7.3 meV/Å
point 6
DAV:  14    -0.404580034446E+03   -0.60354E-08   -0.10706E-06  1470   0.451E-02
   1 F= -.40458003E+03 E0= -.40458003E+03  d E =-.273299E-39
  in kB      -2.38174    -4.89121    -2.26925    -0.43040     0.14600    -0.03331
  largest force 4.5 meV/Å
point 7
DAV:  14    -0.404579808797E+03   -0.21462E-06   -0.20152E-06  1680   0.152E-02
   1 F= -.40457981E+03 E0= -.40457981E+03  d E =-.156278E-36
  in kB      -2.37534    -4.94227    -2.29564    -0.40882     0.12749    -0.00894
  largest force 18.3 meV/Å
point 8
DAV:  14    -0.404580039131E+03    0.20175E-06   -0.10500E-06  1490   0.232E-02
   1 F= -.40458004E+03 E0= -.40458004E+03  d E =-.993331E-35
  in kB      -2.30244    -4.81559    -2.20037    -0.43070     0.13921    -0.02737
  largest force 8.3 meV/Å
point 9
DAV:  14    -0.404579948796E+03    0.35365E-07   -0.90604E-07  1440   0.132E-02
   1 F= -.40457995E+03 E0= -.40457995E+03  d E =-.194838E-33
  in kB      -2.35440    -4.87859    -2.27771    -0.41701     0.12955    -0.02428
  largest force 9.5 meV/Å
point 10
DAV:  14    -0.404580023976E+03   -0.36114E-07   -0.61439E-07  1260   0.123E-02
   1 F= -.40458002E+03 E0= -.40458002E+03  d E =-.340721E-32
  in kB      -2.35928    -4.88400    -2.27146    -0.41629     0.14544    -0.02860
  largest force 8.0 meV/Å
point 11
DAV:  14    -0.404580041156E+03    0.20611E-06   -0.15037E-06  1910   0.247E-02
   1 F= -.40458004E+03 E0= -.40458004E+03  d E =-.657804E-31
  in kB      -2.38737    -4.87229    -2.26095    -0.42035     0.14274    -0.02767
  largest force 4.2 meV/Å
point 12
DAV:  14    -0.404580040538E+03   -0.27507E-07   -0.29315E-07  1260   0.855E-03
   1 F= -.40458004E+03 E0= -.40458004E+03  d E =-.357965E-30
  in kB      -2.37049    -4.85774    -2.24488    -0.41860     0.14372    -0.02953
  largest force 6.7 meV/Å
```

The last point's cell, positions and forces are:

```
  volume of cell :      901.85
      direct lattice vectors                 reciprocal lattice vectors
     5.945414900  0.000895300  0.000692200     0.168187218  0.052808502  0.014342070
    -2.767070400  8.812912800 -0.000756600    -0.000020207  0.113465819  0.026807213
    -0.190909200 -4.066374400 17.211436200    -0.000006765  0.000002864  0.058101505

 POSITION                                       TOTAL-FORCE (eV/Angst)
 -----------------------------------------------------------------------------------
      4.22436      0.49763      6.07916        -0.000349      0.000204     -0.000236
      3.64572      2.50823      1.24655        -0.000722     -0.000202     -0.000887
     -0.88725      6.80336      8.19759        -0.000256     -0.000181     -0.000470
     -2.40400      4.36247     16.49899         0.000477      0.000054      0.000538
      0.62608      6.22424      5.29692        -0.000040     -0.000419     -0.000476
      1.17166     -0.67212      5.75541        -0.000154      0.000430     -0.000275
      3.60318      2.81453      4.26687        -0.000275      0.000340     -0.000610
      2.00406     -1.13726     16.37779        -0.000259      0.000259     -0.000520
     -1.11521      1.07284     16.66628        -0.000443     -0.000118     -0.000391
      2.60786     -1.46137     11.42933        -0.000124      0.000155     -0.000282
      3.33329     -0.30604     13.71995        -0.000278      0.000111     -0.000064
      0.13286      4.29764     16.28770        -0.000704      0.000474      0.000206
      0.22386      0.04483     10.66036        -0.000351      0.000400     -0.000115
      3.87448     -0.04357      5.68923        -0.000418      0.000172     -0.000213
      3.91432      1.12389     11.53701        -0.000183      0.000254     -0.000112
      0.30541     -0.34675     13.55569        -0.000146      0.000261      0.000166
      1.83335      2.61042     13.36930        -0.000240      0.000173     -0.000391
     -0.89407      1.42350      8.16537        -0.000220      0.000380     -0.000503
      1.21042      0.04784      5.53617        -0.000279      0.000372     -0.000625
      1.42636      2.19321     10.76115        -0.000307      0.000205     -0.000378
     -1.34126      4.12807     11.86088        -0.000208      0.000190     -0.000208
      2.18306      3.12375      6.38533        -0.000396      0.000150     -0.000334
      4.70626     -3.08223     13.16866        -0.000120      0.000143     -0.000149
      0.49688      4.32938      9.80197        -0.000108     -0.000021     -0.000465
      3.66642      3.88958      9.51360        -0.000171      0.000008     -0.000341
      2.68750      6.15302     10.64132         0.000070     -0.000058     -0.000106
      3.18407      6.12512      5.54040        -0.000271     -0.000099     -0.000492
     -1.11851      5.81268     10.16840         0.000376     -0.000663      0.000587
      4.73399     -1.05699     12.05437        -0.000972      0.000830      0.003548
      1.85486      0.59701     12.23436        -0.000526      0.000506      0.002403
      2.20622      4.10031     11.47622         0.001177      0.000918      0.003538
     -0.70487      2.33078     10.22066        -0.000004     -0.001408      0.003311
      2.06308      1.02128      8.26577         0.001625      0.005062      0.000867
      1.85455      1.78986     16.44508         0.001173     -0.001093     -0.002130
      4.81854     -1.57061     15.85836        -0.002298     -0.006298      0.000723
      1.86404     -2.79731     14.05405        -0.001669     -0.002048      0.000820
     -1.16275      2.22177     14.16652         0.000520      0.002590      0.004592
     -0.92283      4.91644      2.24419         0.004259     -0.002736     -0.000328
      5.07008      0.65041      2.95905         0.003559     -0.000123     -0.005141
      4.84304     -1.76023      7.97711        -0.001393     -0.001696      0.001395
     -0.98219      4.09814      6.73364         0.003875     -0.000169     -0.004252
      1.87992      2.48592      0.90424         0.000041      0.001219     -0.000509
     -0.83628      8.37036      0.47411        -0.001216      0.000413     -0.001728
      1.83757      2.98883      4.59202        -0.001226     -0.000035      0.000057
      2.01323      5.89029      4.20150        -0.000828      0.001093     -0.000021
 -----------------------------------------------------------------------------------
    total drift:                                0.008290     -0.002967      0.007264
```

Strain 2 reversed is ε₂ = −1%.

```
point 1
DAV:  19    -0.404573271890E+03   -0.92543E-06   -0.10162E-05  2190   0.307E-02
   1 F= -.40457327E+03 E0= -.40457327E+03  d E =-.135933E-15
  in kB      -0.64235     4.26509    -0.58020     0.33126    -0.23500     0.05402
  largest force 233.4 meV/Å
point 2
DAV:  22    -0.404579455163E+03   -0.15491E-05   -0.11279E-06  1470   0.172E-02
   1 F= -.40457946E+03 E0= -.40457946E+03  d E =-.142564E-36
  in kB      -0.74223     1.88917    -0.89144     0.53915    -0.21825     0.10643
  largest force 8.6 meV/Å
point 3
DAV:  12    -0.404579559376E+03   -0.15758E-05   -0.10581E-05  2220   0.250E-02
   1 F= -.40457956E+03 E0= -.40457956E+03  d E =-.141460E-34
  in kB      -0.70664     1.96145    -0.79213     0.46574    -0.17785     0.10415
  largest force 7.7 meV/Å
point 4
DAV:   9    -0.404579661772E+03   -0.11680E-05   -0.14428E-05  2570   0.212E-02
   1 F= -.40457966E+03 E0= -.40457966E+03  d E =-.328493E-34
  in kB      -0.68205     1.99573    -0.76304     0.47822    -0.18688     0.09430
  largest force 8.2 meV/Å
point 5
DAV:  14    -0.404579669012E+03   -0.45628E-07   -0.72335E-07  1470   0.135E-02
   1 F= -.40457967E+03 E0= -.40457967E+03  d E =-.234364E-34
  in kB      -0.69147     1.97725    -0.76003     0.48437    -0.18202     0.10687
  largest force 9.3 meV/Å
point 6
DAV:  14    -0.404579687755E+03   -0.36296E-06   -0.62298E-07  1290   0.186E-02
   1 F= -.40457969E+03 E0= -.40457969E+03  d E =-.285199E-33
  in kB      -0.68698     1.97564    -0.75630     0.51041    -0.18566     0.11872
  largest force 5.3 meV/Å
point 7
DAV:  14    -0.404579705988E+03   -0.13970E-08   -0.84431E-07  1380   0.168E-02
   1 F= -.40457971E+03 E0= -.40457971E+03  d E =-.133042E-32
  in kB      -0.71294     1.89689    -0.80632     0.49976    -0.18214     0.12452
  largest force 8.6 meV/Å
point 8
DAV:  14    -0.404579010208E+03   -0.96377E-07   -0.89255E-07  1530   0.149E-02
   1 F= -.40457901E+03 E0= -.40457901E+03  d E =-.206688E-31
  in kB      -0.60759     1.89677    -0.75332     0.45965    -0.18394     0.12731
  largest force 31.5 meV/Å
point 9
DAV:  14    -0.404579698428E+03   -0.22426E-06   -0.30099E-06  1740   0.575E-02
   1 F= -.40457970E+03 E0= -.40457970E+03  d E =-.377047E-32
  in kB      -0.61432     1.98693    -0.70290     0.49482    -0.18693     0.11949
  largest force 6.2 meV/Å
point 10
DAV:  14    -0.404579443448E+03   -0.91393E-06   -0.36887E-06  1800   0.160E-02
   1 F= -.40457944E+03 E0= -.40457944E+03  d E =-.101788E-31
  in kB      -0.70978     1.93149    -0.74240     0.42190    -0.20300     0.10165
  largest force 15.3 meV/Å
point 11
DAV:  15    -0.404579684725E+03   -0.18406E-05   -0.15450E-06  1620   0.512E-02
   1 F= -.40457968E+03 E0= -.40457968E+03  d E =-.876852E-32
  in kB      -0.56226     2.07635    -0.62185     0.46975    -0.19172     0.11762
  largest force 18.1 meV/Å
point 12
DAV:  14    -0.404579632404E+03   -0.11082E-06   -0.36406E-07  1260   0.978E-03
   1 F= -.40457963E+03 E0= -.40457963E+03  d E =-.105974E-31
  in kB      -0.68856     1.98373    -0.71000     0.43697    -0.20123     0.11980
  largest force 10.1 meV/Å
point 13
DAV:  14    -0.404579681126E+03    0.22805E-06   -0.49835E-07  1260   0.111E-02
   1 F= -.40457968E+03 E0= -.40457968E+03  d E =-.153162E-31
  in kB      -0.68309     1.94813    -0.72442     0.45741    -0.19356     0.11982
  largest force 6.0 meV/Å
point 14
DAV:  14    -0.404579704007E+03   -0.76485E-07   -0.76277E-07  1500   0.127E-02
   1 F= -.40457970E+03 E0= -.40457970E+03  d E =-.655501E-12
  in kB      -0.65214     1.94214    -0.72545     0.46818    -0.18850     0.12873
  largest force 4.4 meV/Å
point 15
DAV:  14    -0.404579704759E+03   -0.41349E-07   -0.35175E-07  1470   0.676E-03
   1 F= -.40457970E+03 E0= -.40457970E+03  d E =-.160380E-35
  in kB      -0.67509     1.91963    -0.74775     0.46827    -0.18858     0.12920
  largest force 4.5 meV/Å
```

The last point's cell, positions and forces are:

```
  volume of cell :      883.99
      direct lattice vectors                 reciprocal lattice vectors
     5.945414900  0.000877500  0.000692200     0.168187219  0.053875341  0.014342071
    -2.767070400  8.638399600 -0.000756600    -0.000020206  0.115758059  0.026807214
    -0.190909200 -3.985852200 17.211436200    -0.000006765  0.000002922  0.058101505

 POSITION                                       TOTAL-FORCE (eV/Angst)
 -----------------------------------------------------------------------------------
      4.25985      0.50628      6.10172         0.003540     -0.002175     -0.001611
      3.63989      2.46331      1.24339        -0.000710     -0.000101     -0.000527
     -0.90025      6.68511      8.18023        -0.000490      0.000562     -0.000747
     -2.38775      4.27120     16.45903        -0.001186      0.001805     -0.000367
      0.60583      6.12658      5.28137         0.000889     -0.000594      0.000231
      1.22990     -0.67378      5.82369         0.000753      0.003589     -0.002499
      3.60370      2.76022      4.25957        -0.001372      0.001217      0.000304
      2.00201     -1.10185     16.37740         0.000146      0.000105      0.000469
     -1.10904      1.05349     16.66441        -0.000252      0.000555     -0.000140
      2.61426     -1.45431     11.46282         0.000582     -0.000712     -0.000208
      3.32917     -0.29782     13.74339        -0.000408      0.000185      0.000112
      0.14866      4.21418     16.31229        -0.000332      0.000820      0.000331
      0.23527      0.00616     10.67133        -0.000150      0.000159      0.000145
      3.90636     -0.01560      5.68874        -0.002585      0.000643      0.001746
      3.90519      1.11255     11.54618        -0.000044     -0.000216      0.000531
      0.29933     -0.33734     13.57822        -0.000262      0.000370      0.000078
      1.82155      2.57378     13.37219        -0.000182     -0.000292     -0.000054
     -0.89024      1.36686      8.16242        -0.000480      0.000938      0.001177
      1.25434      0.03147      5.55883         0.000097     -0.003408      0.002353
      1.41684      2.13406     10.75936        -0.000467      0.000357      0.000299
     -1.33888      4.04762     11.83963        -0.000393      0.000554      0.000005
      2.17275      3.06844      6.36768        -0.000417     -0.000461      0.000477
      4.72795     -3.04123     13.18973        -0.000480      0.000256      0.000367
      0.49309      4.25741      9.77315        -0.000369      0.000279      0.000245
      3.65107      3.80588      9.49396        -0.000444      0.000526      0.000138
      2.66882      6.03401     10.64140        -0.000602      0.000210     -0.000120
      3.16528      6.02721      5.52226         0.000487      0.000360      0.000353
     -1.14172      5.72678     10.15734         0.001254     -0.002329     -0.000546
      4.72977     -1.04168     12.07688         0.000507      0.000589     -0.001227
      1.85008      0.57632     12.24993         0.000258      0.000633     -0.001612
      2.20740      4.01310     11.47416        -0.000098     -0.001479     -0.000615
     -0.70275      2.27361     10.21086         0.000646     -0.002205     -0.000990
      2.07119      1.01949      8.26080         0.000195      0.001019      0.000658
      1.85878      1.76889     16.41133        -0.001513      0.000041     -0.000698
      4.81164     -1.58048     15.87038         0.002144     -0.002580      0.000590
      1.86491     -2.76019     14.06291         0.001397      0.000234      0.000955
     -1.16442      2.19070     14.17175         0.000640     -0.000313      0.001135
     -0.93295      4.83117      2.24768        -0.002940     -0.000547     -0.001305
      5.06841      0.64973      2.94377         0.002168      0.000626     -0.000761
      4.82056     -1.77250      7.97234        -0.000169      0.001281     -0.001420
     -0.98437      4.01507      6.71499        -0.001110      0.000761      0.000083
      1.87400      2.46591      0.90744        -0.001460     -0.000261      0.000161
     -0.85292      8.18567      0.47206         0.001641      0.000459      0.001932
      1.83507      2.91090      4.57500         0.001651     -0.000184     -0.000037
      1.99370      5.79968      4.18460        -0.000081     -0.001277      0.000607
 -----------------------------------------------------------------------------------
    total drift:                                0.001030      0.000685     -0.003930
```

Strain 3 is ε₃ = 1%.

```
point 1
DAV:  21    -0.404575625786E+03    0.12704E-05   -0.28163E-06  1860   0.287E-02
   1 F= -.40457563E+03 E0= -.40457563E+03  d E =-.193383E-11
  in kB      -2.75146    -2.47338    -6.41664    -0.07126     0.02548    -0.02661
  largest force 147.5 meV/Å
point 2
DAV:  31    -0.404584079737E+03    0.73379E-05   -0.35462E-05  2420   0.441E-02
   1 F= -.40458408E+03 E0= -.40458408E+03  d E =-.698037E-11
  in kB      -2.59138    -2.49086    -3.61939     0.01637    -0.06048     0.00718
  largest force 14.0 meV/Å
point 3
DAV:  14    -0.404584208406E+03   -0.15857E-05   -0.43688E-06  1930   0.213E-02
   1 F= -.40458421E+03 E0= -.40458421E+03  d E =-.272625E-31
  in kB      -2.31101    -2.25278    -3.21164     0.04838    -0.09357     0.00088
  largest force 13.8 meV/Å
point 4
DAV:  12    -0.404584357324E+03   -0.20823E-06   -0.15587E-05  2330   0.319E-02
   1 F= -.40458436E+03 E0= -.40458436E+03  d E =-.552862E-30
  in kB      -2.34512    -2.27395    -3.43242     0.01494    -0.06174     0.00306
  largest force 6.6 meV/Å
point 5
DAV:  14    -0.404584374614E+03   -0.95764E-06   -0.18822E-06  1620   0.162E-02
   1 F= -.40458437E+03 E0= -.40458437E+03  d E =-.433167E-28
  in kB      -2.37531    -2.30445    -3.50919    -0.02711    -0.06014     0.04808
  largest force 9.5 meV/Å
point 6
DAV:  23    -0.404583508562E+03   -0.20216E-05   -0.14196E-06  1550   0.224E-02
   1 F= -.40458351E+03 E0= -.40458351E+03  d E =-.335138E-31
  in kB      -2.50036    -2.43253    -3.60528    -0.16395    -0.09549     0.16028
  largest force 24.8 meV/Å
point 7
DAV:  32    -0.404584413370E+03   -0.10544E-04   -0.11823E-04  2680   0.829E-02
   1 F= -.40458441E+03 E0= -.40458441E+03  d E =-.683583E-20
  in kB      -2.65071    -2.56240    -3.73178    -0.06429    -0.10192     0.07600
  largest force 32.8 meV/Å
point 8
DAV:  14    -0.404584038181E+03   -0.63189E-06   -0.53518E-06  2040   0.225E-02
   1 F= -.40458404E+03 E0= -.40458404E+03  d E =-.454175E-14
  in kB      -2.41211    -2.35014    -3.20745    -0.14292    -0.14591     0.11977
  largest force 18.7 meV/Å
point 9
DAV:  14    -0.404584397895E+03    0.22588E-06   -0.35548E-06  1780   0.208E-02
   1 F= -.40458440E+03 E0= -.40458440E+03  d E =-.115102E-37
  in kB      -2.34921    -2.29201    -3.33317    -0.06717    -0.09869     0.08450
  largest force 10.5 meV/Å
point 10
DAV:  14    -0.404584408319E+03    0.66419E-07   -0.67580E-07  1380   0.294E-02
   1 F= -.40458441E+03 E0= -.40458441E+03  d E =-.184633E-30
  in kB      -2.35899    -2.31887    -3.29260    -0.08515    -0.12029     0.09173
  largest force 8.5 meV/Å
point 11
DAV:  14    -0.404584469386E+03    0.12321E-06   -0.69178E-07  1470   0.183E-02
   1 F= -.40458447E+03 E0= -.40458447E+03  d E =-.724945E-30
  in kB      -2.38540    -2.34114    -3.31826    -0.03764    -0.10610     0.07323
  largest force 9.3 meV/Å
point 12
DAV:  14    -0.404584498336E+03    0.30548E-06   -0.85337E-07  1320   0.446E-02
   1 F= -.40458450E+03 E0= -.40458450E+03  d E =-.476094E-29
  in kB      -2.32393    -2.28245    -3.29163    -0.02864    -0.08454     0.07044
  largest force 7.2 meV/Å
point 13
DAV:  14    -0.404584492559E+03    0.29497E-06   -0.45666E-06  1490   0.296E-02
   1 F= -.40458449E+03 E0= -.40458449E+03  d E =-.116815E-28
  in kB      -2.35042    -2.32496    -3.31915    -0.03695    -0.08661     0.07952
  largest force 10.4 meV/Å
point 14
DAV:  14    -0.404584365653E+03   -0.12182E-05   -0.54528E-06  1940   0.185E-02
   1 F= -.40458437E+03 E0= -.40458437E+03  d E =-.176338E-28
  in kB      -2.26343    -2.28042    -3.27925    -0.01511    -0.08954     0.07028
  largest force 15.1 meV/Å
point 15
DAV:  14    -0.404584472782E+03   -0.63206E-06   -0.42916E-06  1860   0.188E-02
   1 F= -.40458447E+03 E0= -.40458447E+03  d E =-.437786E-33
  in kB      -2.34559    -2.31082    -3.29739    -0.03322    -0.11359     0.07532
  largest force 5.7 meV/Å
point 16
DAV:  14    -0.404584473913E+03    0.52496E-08   -0.18529E-07  1260   0.103E-02
   1 F= -.40458447E+03 E0= -.40458447E+03  d E =-.773833E-33
  in kB      -2.34110    -2.30730    -3.29288    -0.03230    -0.11348     0.07523
  largest force 5.7 meV/Å
```

The last point's cell, positions and forces are:

```
  volume of cell :      901.85
      direct lattice vectors                 reciprocal lattice vectors
     5.945414900  0.000886400  0.000699100     0.168187219  0.053336588  0.014200070
    -2.767070400  8.725656200 -0.000764200    -0.000020207  0.114600478  0.026541796
    -0.190909200 -4.026113300 17.383550600    -0.000006765  0.000002893  0.057526243

 POSITION                                       TOTAL-FORCE (eV/Angst)
 -----------------------------------------------------------------------------------
      4.26224      0.51236      6.15587         0.000263      0.000278     -0.000066
      3.64088      2.47937      1.22632        -0.000200     -0.000291     -0.000091
     -0.89010      6.74753      8.29677         0.000073      0.000424      0.000197
     -2.41126      4.33115     16.61722        -0.000078      0.000854     -0.000977
      0.61049      6.15614      5.38229         0.000015     -0.000060      0.000549
      1.23009     -0.67221      5.91514         0.000040      0.002834     -0.001457
      3.60579      2.79045      4.28440        -0.000369      0.000034     -0.000019
      1.99966     -1.11563     16.52986         0.000236      0.000355     -0.000528
     -1.11795      1.06895     16.80488        -0.000061     -0.000154     -0.000315
      2.60938     -1.46244     11.56622         0.000187      0.000557     -0.000196
      3.33024     -0.30181     13.85433        -0.000040      0.000233      0.000009
      0.12587      4.26329     16.45219        -0.000392      0.000418     -0.000197
      0.22732      0.02879     10.78439         0.000038      0.000307      0.000260
      3.91662     -0.02253      5.75396         0.000280      0.000145      0.000032
      3.91200      1.11834     11.66261         0.000250      0.000198      0.000072
      0.30243     -0.33878     13.68954         0.000321      0.000447      0.000189
      1.82440      2.59251     13.48800         0.000128      0.000195     -0.000134
     -0.88756      1.39841      8.27394        -0.000030      0.000255      0.000158
      1.24128      0.03457      5.65481         0.000659     -0.002898      0.001490
      1.42579      2.16304     10.87444         0.000323      0.000209     -0.000137
     -1.33969      4.08850     11.96448         0.000282      0.000179      0.000122
      2.18232      3.04287      6.40689         0.000091     -0.000211      0.000092
      4.72097     -3.06229     13.30015         0.000028      0.000254      0.000071
      0.49748      4.28917      9.90275         0.000377      0.000247      0.000165
      3.65877      3.84397      9.61249         0.000287      0.000266      0.000153
      2.67885      6.09529     10.75308         0.000271      0.000237      0.000208
      3.16414      6.06042      5.62548        -0.000269     -0.000009      0.000661
     -1.12745      5.76702     10.27049        -0.001945     -0.000019      0.000333
      4.73294     -1.05033     12.18582        -0.003306     -0.002081     -0.001500
      1.85280      0.58645     12.35837        -0.003128     -0.002150      0.000902
      2.20733      4.05799     11.59004        -0.001342     -0.001731     -0.000451
     -0.70187      2.30036     10.33086        -0.001576     -0.000845     -0.001582
      2.07232      1.03631      8.36820         0.000642      0.000067     -0.000049
      1.84934      1.77856     16.54553        -0.000965      0.003842     -0.000559
      4.81207     -1.57332     16.00491         0.000928      0.000868      0.001120
      1.86454     -2.77596     14.18514        -0.000548     -0.000056      0.001037
     -1.16698      2.20678     14.29332        -0.000615     -0.001116      0.000787
     -0.93446      4.88434      2.23994        -0.000692      0.002128     -0.001226
      5.06077      0.64569      2.96420         0.000347      0.001196     -0.000570
      4.83733     -1.74772      8.07231         0.000710      0.000820     -0.001268
     -0.98891      4.04641      6.79860         0.001636     -0.000220     -0.001129
      1.87316      2.48909      0.88946         0.002669     -0.003548      0.003592
     -0.86722      8.28966      0.44726         0.004453     -0.002922      0.001552
      1.83775      2.93852      4.61175         0.001121      0.001301     -0.000624
      1.99747      5.84530      4.28032        -0.001098     -0.000833     -0.000676
 -----------------------------------------------------------------------------------
    total drift:                               -0.009529     -0.005127      0.000985
```

Strain 3 reversed is ε₃ = −1%.

```
point 1
DAV:  30    -0.404574723398E+03   -0.19375E-05   -0.70205E-06  2130   0.272E-02
   1 F= -.40457472E+03 E0= -.40457472E+03  d E =-.993999E-13
  in kB      -0.23353    -0.56909     3.63483     0.05801    -0.07366     0.04901
  largest force 151.3 meV/Å
point 2
DAV:   5    -0.404583214670E+03   -0.98298E-06   -0.20111E-06  1680   0.222E-02
   1 F= -.40458321E+03 E0= -.40458321E+03  d E =-.267624E-18
  in kB      -0.67887    -0.90141     0.31568    -0.02561     0.09654     0.06198
  largest force 20.6 meV/Å
point 3
DAV:  11    -0.404583269927E+03   -0.18745E-06   -0.22384E-05  2310   0.381E-02
   1 F= -.40458327E+03 E0= -.40458327E+03  d E =-.130231E-12
  in kB      -0.64244    -0.83777     0.37982    -0.01741     0.09406     0.05870
  largest force 13.7 meV/Å
point 4
DAV:   9    -0.404583556851E+03   -0.19604E-05   -0.18374E-05  2440   0.285E-02
   1 F= -.40458356E+03 E0= -.40458356E+03  d E =-.270266E-11
  in kB      -0.63524    -0.77762     0.46964     0.00407     0.09335     0.05965
  largest force 13.8 meV/Å
point 5
DAV:  14    -0.404583550181E+03   -0.11434E-05   -0.34397E-06  1680   0.173E-02
   1 F= -.40458355E+03 E0= -.40458355E+03  d E =-.157272E-39
  in kB      -0.64885    -0.75975     0.44014    -0.00826     0.07774     0.04450
  largest force 9.8 meV/Å
point 6
DAV:  17    -0.404583152877E+03   -0.21912E-06   -0.26763E-06  1800   0.185E-02
   1 F= -.40458315E+03 E0= -.40458315E+03  d E =-.553418E-37
  in kB      -0.68819    -0.72126     0.33745     0.00384     0.08815     0.03797
  largest force 14.4 meV/Å
point 7
DAV:  14    -0.404583586604E+03    0.22703E-06   -0.46389E-06  1980   0.220E-02
   1 F= -.40458359E+03 E0= -.40458359E+03  d E =-.227213E-35
  in kB      -0.65004    -0.74945     0.38166    -0.00363     0.08085     0.04768
  largest force 32.8 meV/Å
point 8
DAV:  14    -0.404583421348E+03   -0.17912E-06   -0.86348E-07  1400   0.159E-02
   1 F= -.40458342E+03 E0= -.40458342E+03  d E =-.161168E-35
  in kB      -0.66860    -0.75163     0.26634    -0.00505     0.08623     0.05193
  largest force 17.1 meV/Å
point 9
DAV:  14    -0.404583562012E+03   -0.79202E-07   -0.67746E-07  1260   0.129E-02
   1 F= -.40458356E+03 E0= -.40458356E+03  d E =-.565508E-35
  in kB      -0.66504    -0.75422     0.34461    -0.00531     0.08645     0.04804
  largest force 6.3 meV/Å
point 10
DAV:  14    -0.404583577678E+03   -0.19354E-07   -0.41099E-07  1260   0.109E-02
   1 F= -.40458358E+03 E0= -.40458358E+03  d E =-.122199E-34
  in kB      -0.66171    -0.76893     0.36118     0.01057     0.08834     0.04524
  largest force 5.2 meV/Å
point 11
DAV:  14    -0.404583577780E+03   -0.12609E-07   -0.13099E-07  1260   0.545E-03
   1 F= -.40458358E+03 E0= -.40458358E+03  d E =-.145971E-34
  in kB      -0.66203    -0.76866     0.36175     0.01058     0.08846     0.04418
  largest force 5.4 meV/Å
```

The last point's cell, positions and forces are:

```
  volume of cell :      883.99
      direct lattice vectors                 reciprocal lattice vectors
     5.945414900  0.000886400  0.000685300     0.168187218  0.053336587  0.014486940
    -2.767070400  8.725656200 -0.000749000    -0.000020207  0.114600478  0.027077994
    -0.190909200 -4.026113300 17.039321800    -0.000006765  0.000002892  0.058688389

 POSITION                                       TOTAL-FORCE (eV/Angst)
 -----------------------------------------------------------------------------------
      4.22307      0.50093      6.01617        -0.000112     -0.002457     -0.000671
      3.63864      2.48851      1.25879         0.000298      0.000105      0.000511
     -0.89072      6.74599      8.08395        -0.000351      0.000311      0.000390
     -2.38938      4.30815     16.33279        -0.000719     -0.000071      0.000081
      0.62433      6.19790      5.21131        -0.000075     -0.000147     -0.000160
      1.18232     -0.66871      5.66635        -0.000382     -0.001024      0.000219
      3.59925      2.79058      4.23446        -0.000542      0.000132      0.000385
      2.00184     -1.12342     16.22071         0.000315      0.000154     -0.000632
     -1.11130      1.05342     16.52656         0.000050     -0.000086     -0.001269
      2.61303     -1.45766     11.32608         0.000136      0.000451      0.000845
      3.33333     -0.30785     13.60804        -0.000236      0.000565      0.000597
      0.14795      4.24622     16.15717         0.001135     -0.000021     -0.000634
      0.22955      0.02285     10.54692         0.000038     -0.000084      0.000789
      3.86130     -0.02901      5.62071         0.000406      0.001700      0.000722
      3.90761      1.11274     11.42064         0.000093      0.000174      0.000772
      0.30277     -0.35033     13.44406         0.000002      0.000616      0.000465
      1.83142      2.58790     13.25486         0.000189      0.000176     -0.000041
     -0.89176      1.39363      8.05321        -0.000033      0.000252      0.000794
      1.22731      0.05041      5.44416        -0.000056      0.000810     -0.000183
      1.42032      2.16064     10.64875        -0.000269      0.000676      0.000470
     -1.33840      4.08190     11.73640        -0.000097      0.000535      0.000410
      2.17716      3.14676      6.34189         0.000515     -0.000074      0.001950
      4.71324     -3.06565     13.05689        -0.000155      0.000194      0.000391
      0.49575      4.28991      9.67448        -0.000119      0.000813      0.000607
      3.66184      3.84434      9.39594        -0.000134      0.000781      0.000613
      2.68219      6.08837     10.52823         0.000010      0.000319      0.000570
      3.18905      6.09472      5.43408         0.001101      0.000299      0.001511
     -1.12726      5.76555     10.05366        -0.000711     -0.002447     -0.002767
      4.73199     -1.05282     11.94525         0.000089      0.000274     -0.002378
      1.85322      0.58280     12.12690         0.000070     -0.001098     -0.001120
      2.20910      4.05184     11.36028         0.000073     -0.000944     -0.000696
     -0.70268      2.29912     10.10451         0.000729     -0.001527     -0.004369
      2.06754      1.01519      8.16146        -0.000119     -0.000880      0.000487
      1.85960      1.78013     16.31602         0.000590     -0.001320     -0.004641
      4.81509     -1.58467     15.72194         0.000383      0.000352      0.000926
      1.86519     -2.78726     13.92998        -0.000134      0.000498      0.000928
     -1.16061      2.20108     14.04696         0.000535      0.000587     -0.000333
     -0.92961      4.86122      2.25089         0.000192      0.000642      0.000411
      5.07603      0.65430      2.93613        -0.000259      0.001404      0.000946
      4.83711     -1.75550      7.87824        -0.001419     -0.004905     -0.000292
     -0.97803      4.07083      6.64990        -0.001571     -0.000957      0.000035
      1.87463      2.46695      0.91804         0.000352     -0.000167      0.003443
     -0.83900      8.26935      0.50049        -0.000028      0.000788      0.001188
      1.83369      2.96420      4.55298         0.000143      0.004995     -0.001958
      2.00368      5.84906      4.11101         0.000076     -0.000396      0.000689
 -----------------------------------------------------------------------------------
    total drift:                                0.001232      0.002501      0.000418
```

Strain 4 is ε₄ = 1.5%.

```
point 1
DAV:  17    -0.404578038736E+03   -0.15200E-05   -0.14851E-05  2490   0.360E-02
   1 F= -.40457804E+03 E0= -.40457804E+03  d E =-.100022E-15
  in kB      -1.69207    -1.17512    -1.39249    -0.06258    -2.63332    -0.07795
  largest force 142.2 meV/Å
point 2
DAV:   5    -0.404585223097E+03   -0.11816E-06   -0.21240E-06  1680   0.220E-02
   1 F= -.40458522E+03 E0= -.40458522E+03  d E =-.422344E-17
  in kB      -1.47962    -1.23508    -1.60506    -0.00705    -0.80637     0.09822
  largest force 20.6 meV/Å
point 3
DAV:  10    -0.404585135385E+03   -0.19117E-05   -0.20153E-05  2500   0.322E-02
   1 F= -.40458514E+03 E0= -.40458514E+03  d E =-.193550E-13
  in kB      -1.51525    -1.31206    -1.65985    -0.01854    -0.82438     0.10335
  largest force 22.8 meV/Å
point 4
DAV:   9    -0.404585526922E+03   -0.15558E-05   -0.20635E-05  2340   0.250E-02
   1 F= -.40458553E+03 E0= -.40458553E+03  d E =-.542531E-12
  in kB      -1.48516    -1.27417    -1.66088     0.00097    -0.90222     0.10575
  largest force 16.9 meV/Å
point 5
DAV:  14    -0.404585415053E+03   -0.17490E-05   -0.10206E-05  2220   0.297E-02
   1 F= -.40458542E+03 E0= -.40458542E+03  d E =-.129457E-10
  in kB      -1.53200    -1.32566    -1.71908     0.02561    -0.87302     0.14159
  largest force 21.9 meV/Å
point 6
DAV:  14    -0.404585559450E+03   -0.73294E-07   -0.65607E-07  1470   0.133E-02
   1 F= -.40458556E+03 E0= -.40458556E+03  d E =-.279204E-37
  in kB      -1.48845    -1.27631    -1.66611     0.00829    -0.85238     0.11795
  largest force 6.5 meV/Å
point 7
DAV:  14    -0.404585542861E+03   -0.54941E-07   -0.57793E-07  1470   0.131E-02
   1 F= -.40458554E+03 E0= -.40458554E+03  d E =-.213580E-33
  in kB      -1.49435    -1.27349    -1.66525     0.01633    -0.83961     0.13142
  largest force 12.7 meV/Å
point 8
DAV:  14    -0.404585500436E+03    0.75765E-07   -0.72743E-07  1430   0.268E-02
   1 F= -.40458550E+03 E0= -.40458550E+03  d E =-.170752E-31
  in kB      -1.51032    -1.30212    -1.66491     0.02264    -0.81676     0.14848
  largest force 4.9 meV/Å
point 9
DAV:  14    -0.404585556113E+03    0.92343E-07   -0.62117E-07  1320   0.134E-02
   1 F= -.40458556E+03 E0= -.40458556E+03  d E =-.240653E-31
  in kB      -1.42493    -1.24252    -1.59134     0.01974    -0.82263     0.14170
  largest force 6.2 meV/Å
point 10
DAV:  14    -0.404585162557E+03    0.80473E-06   -0.72948E-06  2120   0.310E-02
   1 F= -.40458516E+03 E0= -.40458516E+03  d E =-.184578E-31
  in kB      -1.47593    -1.33446    -1.70551    -0.00224    -0.86625     0.10486
  largest force 29.7 meV/Å
point 11
DAV:  14    -0.404585570077E+03   -0.37648E-06   -0.89804E-07  1470   0.316E-02
   1 F= -.40458557E+03 E0= -.40458557E+03  d E =-.976854E-31
  in kB      -1.51330    -1.31924    -1.68645     0.01639    -0.84242     0.13248
  largest force 6.9 meV/Å
point 12
DAV:  14    -0.404585480031E+03   -0.89814E-07   -0.83123E-07  1290   0.137E-02
   1 F= -.40458548E+03 E0= -.40458548E+03  d E =-.142920E-30
  in kB      -1.47448    -1.28157    -1.67339     0.01024    -0.86740     0.11682
  largest force 11.5 meV/Å
point 13
DAV:  14    -0.404585555117E+03    0.53169E-06   -0.59731E-07  1260   0.200E-02
   1 F= -.40458556E+03 E0= -.40458556E+03  d E =-.317198E-30
  in kB      -1.46405    -1.27014    -1.65761     0.00777    -0.85646     0.12459
  largest force 4.5 meV/Å
point 14
DAV:  14    -0.404585555648E+03   -0.33455E-07   -0.17755E-07  1260   0.685E-03
   1 F= -.40458556E+03 E0= -.40458556E+03  d E =-.389257E-30
  in kB      -1.48337    -1.28967    -1.67556     0.00763    -0.85416     0.12602
  largest force 4.1 meV/Å
```

The last point's cell, positions and forces are:

```
  volume of cell :      892.87
      direct lattice vectors                 reciprocal lattice vectors
     5.945414900  0.000891600  0.000698800     0.168187219  0.053232016  0.013942830
    -2.767070400  8.725650500  0.064685800    -0.000020207  0.114405859  0.025949170
    -0.190909200 -3.897027500 17.181240400    -0.000006764 -0.000432893  0.058104752

 POSITION                                       TOTAL-FORCE (eV/Angst)
 -----------------------------------------------------------------------------------
      4.22702      0.54390      6.10612         0.000088     -0.000212      0.000136
      3.64116      2.47492      1.26461        -0.000184      0.000461      0.000179
     -0.90029      6.81528      8.22104        -0.000261     -0.000151     -0.000024
     -2.38428      4.45272     16.49670         0.000342      0.000064      0.000605
      0.61384      6.22054      5.30857         0.000490     -0.000047     -0.000430
      1.18282     -0.62044      5.81562         0.000420     -0.002002     -0.000127
      3.59531      2.82416      4.29052         0.000660     -0.000032      0.000020
      1.99935     -0.99412     16.36889        -0.000030      0.000270     -0.000077
     -1.11148      1.17034     16.67520         0.000024      0.000043      0.000207
      2.61876     -1.35509     11.41172        -0.000360      0.000086      0.000084
      3.34074     -0.22858     13.71979        -0.000101     -0.000069     -0.000012
      0.15335      4.38504     16.35539         0.000215      0.000639      0.000279
      0.23733      0.12859     10.67100        -0.000147     -0.000141     -0.000011
      3.86286      0.01747      5.70906         0.000072      0.000139      0.000144
      3.91533      1.21508     11.55240        -0.000103     -0.000117     -0.000002
      0.30374     -0.26405     13.55916        -0.000156      0.000001      0.000013
      1.83895      2.67385     13.39416         0.000153     -0.000131     -0.000171
     -0.89476      1.47920      8.17543        -0.000124     -0.000258     -0.000013
      1.20457      0.09315      5.57416        -0.000306      0.002493      0.000077
      1.42607      2.25910     10.77890        -0.000150     -0.000340      0.000011
     -1.33029      4.17723     11.87884        -0.000018     -0.000129     -0.000026
      2.17476      3.14867      6.40597        -0.000038     -0.000000      0.000208
      4.71643     -2.98076     13.15105        -0.000116     -0.000171      0.000013
      0.50640      4.39175      9.81071        -0.000087     -0.000177     -0.000006
      3.66483      3.94759      9.52880        -0.000069     -0.000312      0.000077
      2.68720      6.18602     10.68353        -0.000091     -0.000165      0.000048
      3.17225      6.12290      5.54008         0.000462      0.000088      0.000522
     -1.12152      5.85900     10.20415        -0.000143      0.002593      0.001798
      4.73772     -0.96141     12.04877         0.000119      0.000156      0.001017
      1.85890      0.67537     12.25075        -0.000230     -0.000004     -0.000146
      2.21437      4.14437     11.50576         0.000460      0.000650      0.001089
     -0.69649      2.39204     10.22613         0.000020      0.000946      0.001764
      2.06597      1.07090      8.29086        -0.001023     -0.001750      0.000541
      1.86211      1.91813     16.46910         0.000793      0.000927     -0.001936
      4.81319     -1.47290     15.85549         0.001330     -0.000833     -0.001690
      1.86521     -2.68941     14.04156        -0.000585     -0.000652      0.000231
     -1.15305      2.28841     14.17753         0.000545     -0.000476     -0.000305
     -0.93526      4.86360      2.27994         0.002435      0.001062     -0.001357
      5.07982      0.68224      2.98377         0.000383      0.001500      0.000195
      4.82255     -1.75890      7.93739        -0.000175     -0.001714      0.000804
     -0.99284      4.12117      6.74799         0.001366     -0.000461      0.000297
      1.87537      2.46786      0.92558         0.001517     -0.003372     -0.001723
     -0.85186      8.27022      0.54272        -0.002312      0.000702     -0.002977
      1.82926      2.99011      4.61511        -0.001807      0.001821     -0.001012
      1.99593      5.88214      4.20751        -0.003276     -0.000923      0.001687
 -----------------------------------------------------------------------------------
    total drift:                                0.000417     -0.004006     -0.002392
```

Strain 4 reversed is ε₄ = −1.5%.

```
point 1
DAV:  22    -0.404578428087E+03    0.95099E-06   -0.13167E-05  2130   0.300E-02
   1 F= -.40457843E+03 E0= -.40457843E+03  d E =-.156491E-16
  in kB      -1.36420    -1.86234    -1.62212     0.05202     2.58738     0.10123
  largest force 144.1 meV/Å
point 2
DAV:  17    -0.404585016968E+03   -0.20435E-05   -0.14452E-05  2760   0.263E-02
   1 F= -.40458502E+03 E0= -.40458502E+03  d E =-.246342E-13
  in kB      -1.66215    -1.92607    -1.61193     0.03944     0.83856    -0.04180
  largest force 36.3 meV/Å
point 3
DAV:  10    -0.404584842186E+03   -0.15175E-05   -0.21844E-05  2550   0.347E-02
   1 F= -.40458484E+03 E0= -.40458484E+03  d E =-.295547E-13
  in kB      -1.60181    -1.83614    -1.42146     0.03758     0.83643    -0.03927
  largest force 57.2 meV/Å
point 4
DAV:  10    -0.404585470595E+03   -0.15033E-05   -0.12562E-05  2280   0.267E-02
   1 F= -.40458547E+03 E0= -.40458547E+03  d E =-.181835E-11
  in kB      -1.59092    -1.83012    -1.51275     0.07480     0.98555    -0.01863
  largest force 35.0 meV/Å
point 5
DAV:  14    -0.404585387223E+03   -0.78855E-06   -0.77389E-06  1950   0.229E-02
   1 F= -.40458539E+03 E0= -.40458539E+03  d E =-.299867E-11
  in kB      -1.54886    -1.79719    -1.32890     0.05280     0.99394    -0.02903
  largest force 47.3 meV/Å
point 6
DAV:  14    -0.404585598102E+03   -0.10756E-06   -0.84457E-07  1470   0.125E-02
   1 F= -.40458560E+03 E0= -.40458560E+03  d E =-.140671E-13
  in kB      -1.52805    -1.72319    -1.24719     0.02187     0.89262    -0.03401
  largest force 8.3 meV/Å
point 7
DAV:  15    -0.404585679137E+03    0.61310E-06   -0.19039E-06  1520   0.191E-02
   1 F= -.40458568E+03 E0= -.40458568E+03  d E =-.118113E-40
  in kB      -1.62588    -1.78776    -1.38070     0.02274     0.80550    -0.02605
  largest force 12.7 meV/Å
point 8
DAV:  14    -0.404585707769E+03   -0.46522E-07   -0.54952E-07  1470   0.140E-02
   1 F= -.40458571E+03 E0= -.40458571E+03  d E =-.647506E-38
  in kB      -1.60363    -1.78517    -1.39221     0.03311     0.80725    -0.05374
  largest force 18.2 meV/Å
point 9
DAV:  14    -0.404585726568E+03   -0.74044E-07   -0.76288E-07  1420   0.134E-02
   1 F= -.40458573E+03 E0= -.40458573E+03  d E =-.366138E-36
  in kB      -1.56161    -1.77063    -1.34213     0.03292     0.86736    -0.04197
  largest force 8.5 meV/Å
point 10
DAV:  14    -0.404585639932E+03   -0.15326E-06   -0.17349E-06  1680   0.157E-02
   1 F= -.40458564E+03 E0= -.40458564E+03  d E =-.438398E-35
  in kB      -1.53468    -1.79747    -1.30247     0.02415     0.87998    -0.02194
  largest force 11.0 meV/Å
point 11
DAV:  14    -0.404585698909E+03    0.11668E-06   -0.45712E-07  1290   0.148E-02
   1 F= -.40458570E+03 E0= -.40458570E+03  d E =-.796135E-34
  in kB      -1.57858    -1.81846    -1.32372     0.02565     0.84835    -0.00187
  largest force 8.1 meV/Å
point 12
DAV:  14    -0.404585692241E+03    0.20584E-05   -0.51574E-06  1970   0.211E-02
   1 F= -.40458569E+03 E0= -.40458569E+03  d E =-.647851E-33
  in kB      -1.61557    -1.78662    -1.37018     0.03854     0.77794     0.00708
  largest force 19.9 meV/Å
point 13
DAV:  14    -0.404585765158E+03   -0.27598E-06   -0.16704E-06  1780   0.133E-02
   1 F= -.40458577E+03 E0= -.40458577E+03  d E =-.136730E-32
  in kB      -1.56517    -1.79654    -1.33790     0.02532     0.82787    -0.00493
  largest force 6.3 meV/Å
point 14
DAV:  14    -0.404585647549E+03   -0.97334E-07   -0.77766E-07  1470   0.146E-02
   1 F= -.40458565E+03 E0= -.40458565E+03  d E =-.172375E-32
  in kB      -1.57782    -1.84877    -1.36849     0.03497     0.87572    -0.00493
  largest force 11.3 meV/Å
point 15
DAV:  14    -0.404585741623E+03   -0.46060E-07   -0.71919E-07  1260   0.148E-02
   1 F= -.40458574E+03 E0= -.40458574E+03  d E =-.395925E-32
  in kB      -1.55989    -1.80186    -1.34154     0.03297     0.86002    -0.00823
  largest force 10.9 meV/Å
point 16
DAV:  24    -0.404580596411E+03   -0.13382E-05   -0.28254E-06  1940   0.187E-02
   1 F= -.40458060E+03 E0= -.40458060E+03  d E =-.464225E-29
  in kB      -1.49353    -1.38582    -1.11179    -0.04821     0.50046    -0.04173
  largest force 97.6 meV/Å
point 17
DAV:  18    -0.404585777551E+03    0.76709E-06   -0.15397E-05  2670   0.329E-02
   1 F= -.40458578E+03 E0= -.40458578E+03  d E =-.249309E-31
  in kB      -1.54463    -1.74736    -1.31866     0.03026     0.81291    -0.01507
  largest force 5.3 meV/Å
point 18
DAV:  14    -0.404585778890E+03   -0.25124E-07   -0.21772E-07  1260   0.741E-03
   1 F= -.40458578E+03 E0= -.40458578E+03  d E =-.315148E-31
  in kB      -1.56117    -1.76139    -1.33473     0.03095     0.81320    -0.01457
  largest force 3.8 meV/Å
```

The last point's cell, positions and forces are:

```
  volume of cell :      892.87
      direct lattice vectors                 reciprocal lattice vectors
     5.945414900  0.000881200  0.000685600     0.168187218  0.053447159  0.014742924
    -2.767070400  8.725661900 -0.066199000    -0.000020207  0.114807989  0.027668274
    -0.190909200 -4.155199100 17.241632000    -0.000006765  0.000438678  0.058104796

 POSITION                                       TOTAL-FORCE (eV/Angst)
 -----------------------------------------------------------------------------------
      4.27195      0.45810      6.08281         0.000530      0.000570      0.000174
      3.64057      2.49813      1.22645        -0.000074     -0.000112      0.000375
     -0.88988      6.66691      8.15780        -0.000167     -0.000083     -0.000238
     -2.41024      4.18692     16.45879        -0.000055      0.000378      0.000405
      0.62148      6.13306      5.28388        -0.000170     -0.000507      0.000203
      1.22742     -0.72415      5.74320         0.000091     -0.000194      0.000338
      3.60916      2.75675      4.23611        -0.000056     -0.000112      0.000104
      2.00334     -1.24162     16.38742        -0.000042      0.000080      0.000332
     -1.11826      0.95638     16.65422        -0.000091     -0.000400      0.000215
      2.60402     -1.55921     11.47449        -0.000002     -0.000246      0.000229
      3.31896     -0.37820     13.74403        -0.000069     -0.000510      0.000520
      0.12639      4.13274     16.25088        -0.000085      0.000160      0.000537
      0.21580     -0.07305     10.66607        -0.000253     -0.000108      0.000018
      3.92436     -0.07069      5.67352        -0.000299     -0.000858      0.000547
      3.90529      1.02175     11.53819        -0.000106     -0.000279     -0.000032
      0.30099     -0.42098     13.57643        -0.000135     -0.000370      0.000592
      1.81287      2.50836     13.34571        -0.000079     -0.000231      0.000086
     -0.88756      1.31172      8.15291        -0.000251     -0.000283     -0.000342
      1.27518     -0.01179      5.50208         0.000116     -0.000244     -0.000011
      1.42241      2.06468     10.73757        -0.000327     -0.000222     -0.000002
     -1.34810      3.99501     11.82350        -0.000207     -0.000258      0.000035
      2.17848      3.04904      6.34823        -0.000046     -0.000255      0.000067
      4.71390     -3.14527     13.20805         0.000043     -0.000518      0.000334
      0.48800      4.19094      9.76624        -0.000304     -0.000098     -0.000214
      3.65454      3.74403      9.47986        -0.000151     -0.000029     -0.000160
      2.67396      5.99831     10.60376        -0.000216     -0.000287     -0.000220
      3.18241      6.03588      5.51405        -0.000135     -0.000560      0.000084
     -1.13525      5.67194     10.12283        -0.000808      0.002552     -0.002418
      4.72525     -1.13891     12.08432        -0.000101     -0.000412      0.000094
      1.84562      0.49590     12.23213         0.000059     -0.000813      0.000339
      2.20100      3.96491     11.44613         0.001477      0.000289     -0.001618
     -0.70876      2.20565     10.20783        -0.000332      0.002132     -0.003140
      2.06869      0.96578      8.22837         0.000411     -0.000814      0.000821
      1.84733      1.64048     16.37898         0.000258      0.003499      0.001456
      4.81333     -1.68144     15.87639         0.000297      0.001664     -0.000292
      1.86188     -2.86894     14.07510        -0.000268     -0.000390      0.002940
     -1.17365      2.12339     14.16137        -0.001018      0.000748     -0.000444
     -0.92901      4.89041      2.20864         0.000479      0.000572      0.000191
      5.06091      0.62129      2.92278         0.000329     -0.000360     -0.001172
      4.83762     -1.79411      8.01284         0.000805     -0.001622     -0.000078
     -0.97743      3.99098      6.69914         0.000330     -0.001419      0.000284
      1.87442      2.49064      0.88788        -0.000114     -0.000024     -0.001150
     -0.84389      8.29184      0.40573         0.000906     -0.001424      0.000675
      1.84123      2.91508      4.55281        -0.000830      0.001355     -0.000179
      2.00464      5.81317      4.18017         0.000658      0.000044     -0.000286
 -----------------------------------------------------------------------------------
    total drift:                                0.002489      0.002756      0.002101
```

Strain 5 is ε₅ = 1.5%.

```
point 1
DAV:  19    -0.404577096962E+03   -0.30452E-06   -0.17431E-05  2700   0.341E-02
   1 F= -.40457710E+03 E0= -.40457710E+03  d E =-.243102E-14
  in kB      -1.46174    -1.62075    -1.56773    -0.15090    -0.11176    -2.92887
  largest force 139.6 meV/Å
point 2
DAV:  17    -0.404584965684E+03   -0.12597E-05   -0.90165E-06  2100   0.217E-02
   1 F= -.40458497E+03 E0= -.40458497E+03  d E =-.127171E-10
  in kB      -1.56868    -1.73723    -1.64443    -0.00933     0.07962    -0.97133
  largest force 25.1 meV/Å
point 3
DAV:  14    -0.404585340095E+03   -0.21347E-05   -0.11263E-05  2310   0.249E-02
   1 F= -.40458534E+03 E0= -.40458534E+03  d E =-.718395E-39
  in kB      -1.50532    -1.65871    -1.56803    -0.04130     0.05052    -0.91088
  largest force 17.8 meV/Å
point 4
DAV:  11    -0.404585674284E+03   -0.72772E-06   -0.90195E-06  2130   0.198E-02
   1 F= -.40458567E+03 E0= -.40458567E+03  d E =-.164246E-37
  in kB      -1.52839    -1.65076    -1.54671    -0.02907     0.04302    -0.96297
  largest force 14.3 meV/Å
point 5
DAV:  16    -0.404585740667E+03   -0.40236E-07   -0.12691E-06  1520   0.166E-02
   1 F= -.40458574E+03 E0= -.40458574E+03  d E =-.647038E-36
  in kB      -1.56043    -1.71288    -1.55957    -0.03119     0.05568    -0.96066
  largest force 30.2 meV/Å
point 6
DAV:  19    -0.404580192010E+03   -0.12490E-05   -0.82600E-06  1920   0.235E-02
   1 F= -.40458019E+03 E0= -.40458019E+03  d E =-.102745E-36
  in kB      -1.84259    -2.03359    -1.64915    -0.05564     0.12044    -0.73570
  largest force 162.9 meV/Å
point 7
DAV:  49    -0.404586255158E+03    0.56100E-05   -0.83816E-06  1550   0.398E-02
   1 F= -.40458626E+03 E0= -.40458626E+03  d E =-.264583E-12
  in kB      -2.87107    -2.87706    -3.22955    -0.04905     0.07881    -0.88750
  largest force 72.8 meV/Å
point 8
DAV:  14    -0.404583103178E+03    0.28074E-06   -0.46783E-07  1500   0.157E-02
   1 F= -.40458310E+03 E0= -.40458310E+03  d E =-.455144E-17
  in kB      -1.42400    -1.64483    -1.44203    -0.08441     0.07899    -0.71954
  largest force 106.8 meV/Å
point 9
DAV:  16    -0.404585494335E+03   -0.37704E-06   -0.45188E-06  1830   0.216E-02
   1 F= -.40458549E+03 E0= -.40458549E+03  d E =-.365307E-40
  in kB      -1.53274    -1.80122    -1.60545    -0.07538     0.10350    -0.77634
  largest force 23.9 meV/Å
point 10
DAV:  14    -0.404585607164E+03   -0.24688E-06   -0.19244E-06  1680   0.161E-02
   1 F= -.40458561E+03 E0= -.40458561E+03  d E =-.347285E-38
  in kB      -1.51970    -1.66008    -1.57658    -0.04643     0.06449    -0.83476
  largest force 25.3 meV/Å
point 11
DAV:  14    -0.404585620669E+03    0.19441E-06   -0.47278E-07  1290   0.955E-03
   1 F= -.40458562E+03 E0= -.40458562E+03  d E =-.826507E-37
  in kB      -1.51277    -1.67780    -1.55947    -0.05011     0.06486    -0.85204
  largest force 22.2 meV/Å
point 12
DAV:  14    -0.404585711013E+03   -0.73116E-07   -0.54972E-07  1260   0.131E-02
   1 F= -.40458571E+03 E0= -.40458571E+03  d E =-.284947E-35
  in kB      -1.49072    -1.67399    -1.49951    -0.04707     0.06541    -0.83977
  largest force 8.7 meV/Å
point 13
DAV:  14    -0.404585708876E+03   -0.34055E-07   -0.33864E-07  1260   0.913E-03
   1 F= -.40458571E+03 E0= -.40458571E+03  d E =-.217579E-34
  in kB      -1.49990    -1.68562    -1.50996    -0.04745     0.06201    -0.84291
  largest force 10.3 meV/Å
point 14
DAV:  14    -0.404585699552E+03   -0.39701E-07   -0.41815E-07  1260   0.999E-03
   1 F= -.40458570E+03 E0= -.40458570E+03  d E =-.123729E-33
  in kB      -1.49659    -1.68689    -1.51142    -0.04881     0.06250    -0.84178
  largest force 10.3 meV/Å
point 15
DAV:  14    -0.404585707229E+03   -0.20656E-07   -0.25359E-07  1260   0.829E-03
   1 F= -.40458571E+03 E0= -.40458571E+03  d E =-.383634E-33
  in kB      -1.49118    -1.68287    -1.50405    -0.04757     0.06230    -0.84194
  largest force 9.9 meV/Å
point 16
DAV:  14    -0.404585714770E+03   -0.30686E-07   -0.31733E-07  1260   0.118E-02
   1 F= -.40458571E+03 E0= -.40458571E+03  d E =-.103042E-32
  in kB      -1.49467    -1.68031    -1.49242    -0.04601     0.05953    -0.84025
  largest force 7.2 meV/Å
point 17
DAV:  14    -0.404585726620E+03   -0.29089E-07   -0.26473E-07  1260   0.697E-03
   1 F= -.40458573E+03 E0= -.40458573E+03  d E =-.178294E-32
  in kB      -1.49226    -1.68439    -1.49650    -0.04809     0.05947    -0.84055
  largest force 7.6 meV/Å
point 18
DAV:  14    -0.404585713500E+03   -0.21479E-07   -0.27318E-07  1260   0.837E-03
   1 F= -.40458571E+03 E0= -.40458571E+03  d E =-.276050E-32
  in kB      -1.49127    -1.68338    -1.49578    -0.04911     0.06117    -0.84137
  largest force 7.9 meV/Å
point 19
DAV:  14    -0.404585559532E+03    0.20441E-06   -0.12434E-06  1320   0.456E-02
   1 F= -.40458556E+03 E0= -.40458556E+03  d E =-.420812E-32
  in kB      -1.50486    -1.66002    -1.46150    -0.04998     0.03825    -0.88217
  largest force 36.0 meV/Å
point 20
DAV:  14    -0.404585560093E+03   -0.25844E-07   -0.26038E-07  1260   0.814E-03
   1 F= -.40458556E+03 E0= -.40458556E+03  d E =-.542177E-32
  in kB      -1.49264    -1.65028    -1.45123    -0.04888     0.03903    -0.88216
  largest force 36.2 meV/Å
point 21
DAV:   5    -0.404585560722E+03    0.31245E-06   -0.12882E-06  1680   0.184E-02
   1 F= -.40458556E+03 E0= -.40458556E+03  d E =-.775648E-14
  in kB      -1.48871    -1.64662    -1.44700    -0.04846     0.03875    -0.88256
  largest force 36.1 meV/Å
point 22
DAV:  13    -0.404585814984E+03   -0.12039E-05   -0.74619E-06  1980   0.225E-02
   1 F= -.40458581E+03 E0= -.40458581E+03  d E =-.168390E-11
  in kB      -1.55835    -1.79641    -1.55394    -0.06334     0.06185    -0.85681
  largest force 31.5 meV/Å
point 23
DAV:  26    -0.404581787606E+03   -0.53178E-06   -0.19035E-06  1680   0.128E-02
   1 F= -.40458179E+03 E0= -.40458179E+03  d E =-.707705E-36
  in kB      -1.48251    -1.83276    -1.51047    -0.06393     0.04361    -0.81619
  largest force 101.6 meV/Å
point 24
DAV:  24    -0.404585789920E+03   -0.15185E-05   -0.44355E-06  1800   0.201E-02
   1 F= -.40458579E+03 E0= -.40458579E+03  d E =-.245148E-35
  in kB      -1.48655    -1.70734    -1.48508    -0.06513     0.03444    -0.83934
  largest force 20.0 meV/Å
point 25
DAV:  14    -0.404585937917E+03   -0.15294E-07   -0.48401E-07  1320   0.149E-02
   1 F= -.40458594E+03 E0= -.40458594E+03  d E =-.267704E-34
  in kB      -1.48384    -1.71012    -1.48059    -0.04845     0.03648    -0.84590
  largest force 6.5 meV/Å
point 26
DAV:  14    -0.404585842610E+03   -0.26190E-06   -0.12860E-06  1470   0.207E-02
   1 F= -.40458584E+03 E0= -.40458584E+03  d E =-.126625E-33
  in kB      -1.53566    -1.75080    -1.49663    -0.02941     0.05102    -0.82371
  largest force 15.4 meV/Å
point 27
DAV:  14    -0.404585968465E+03   -0.75997E-06   -0.46633E-06  1680   0.355E-02
   1 F= -.40458597E+03 E0= -.40458597E+03  d E =-.446910E-33
  in kB      -1.52695    -1.72975    -1.50356    -0.05354     0.04242    -0.84808
  largest force 13.6 meV/Å
point 28
DAV:  14    -0.404585025388E+03   -0.23042E-06   -0.28476E-06  1730   0.166E-02
   1 F= -.40458503E+03 E0= -.40458503E+03  d E =-.104763E-32
  in kB      -1.51387    -1.68914    -1.52814    -0.07408     0.06310    -0.91680
  largest force 30.8 meV/Å
point 29
DAV:  15    -0.404585892563E+03   -0.84681E-07   -0.79964E-07  1470   0.166E-02
   1 F= -.40458589E+03 E0= -.40458589E+03  d E =-.287698E-32
  in kB      -1.47734    -1.65043    -1.46475    -0.06387     0.04682    -0.87034
  largest force 10.1 meV/Å
point 30
DAV:  14    -0.404585657146E+03   -0.88232E-06   -0.56235E-06  1950   0.242E-02
   1 F= -.40458566E+03 E0= -.40458566E+03  d E =-.706232E-32
  in kB      -1.48062    -1.65799    -1.48077    -0.03742     0.04764    -0.92394
  largest force 12.6 meV/Å
point 31
DAV:  14    -0.404585907150E+03   -0.22934E-07   -0.10063E-06  1440   0.159E-02
   1 F= -.40458591E+03 E0= -.40458591E+03  d E =-.958327E-32
  in kB      -1.51048    -1.69993    -1.50609    -0.05667     0.04490    -0.87231
  largest force 8.4 meV/Å
point 32
DAV:  14    -0.404585942766E+03   -0.62526E-07   -0.10764E-06  1290   0.119E-02
   1 F= -.40458594E+03 E0= -.40458594E+03  d E =-.122000E-31
  in kB      -1.49829    -1.69763    -1.49387    -0.06008     0.04396    -0.86340
  largest force 9.2 meV/Å
point 33
DAV:  14    -0.404585946967E+03    0.23701E-07   -0.69349E-07  1260   0.186E-02
   1 F= -.40458595E+03 E0= -.40458595E+03  d E =-.151397E-31
  in kB      -1.48407    -1.70786    -1.47621    -0.05429     0.03945    -0.85362
  largest force 11.6 meV/Å
point 34
DAV:  14    -0.404585960647E+03   -0.45104E-07   -0.53221E-07  1260   0.112E-02
   1 F= -.40458596E+03 E0= -.40458596E+03  d E =-.146921E-31
  in kB      -1.48504    -1.68397    -1.46846    -0.05309     0.03994    -0.85898
  largest force 7.7 meV/Å
point 35
DAV:  14    -0.404585940788E+03    0.32942E-07   -0.82193E-07  1320   0.151E-02
   1 F= -.40458594E+03 E0= -.40458594E+03  d E =-.281606E-31
  in kB      -1.46052    -1.65175    -1.44583    -0.04385     0.05262    -0.85519
  largest force 7.2 meV/Å
point 36
DAV:  14    -0.404585927460E+03   -0.60974E-06   -0.53078E-07  1290   0.136E-02
   1 F= -.40458593E+03 E0= -.40458593E+03  d E =-.384829E-31
  in kB      -1.49823    -1.69017    -1.50688    -0.04618     0.05421    -0.86051
  largest force 14.2 meV/Å
point 37
DAV:  14    -0.404585933027E+03   -0.54966E-07   -0.47031E-07  1320   0.118E-02
   1 F= -.40458593E+03 E0= -.40458593E+03  d E =-.311745E-31
  in kB      -1.48265    -1.69647    -1.49644    -0.06224     0.02271    -0.85906
  largest force 5.8 meV/Å
point 38
DAV:  14    -0.404585933034E+03   -0.16025E-07   -0.16238E-07  1260   0.675E-03
   1 F= -.40458593E+03 E0= -.40458593E+03  d E =-.326729E-31
  in kB      -1.47826    -1.69083    -1.49112    -0.06186     0.02289    -0.85946
  largest force 5.8 meV/Å
```

The last point's cell, positions and forces are:

```
  volume of cell :      892.87
      direct lattice vectors                 reciprocal lattice vectors
     5.945420100  0.000886400  0.045282800     0.168089108  0.053336588  0.013081402
    -2.767076100  8.725656200 -0.021509600    -0.000221273  0.114600478  0.026808873
    -0.061823400 -4.026113300 17.210004400    -0.000442551  0.000002893  0.058104825

 POSITION                                       TOTAL-FORCE (eV/Angst)
 -----------------------------------------------------------------------------------
      4.34146      0.50237      6.13812         0.000274     -0.000854     -0.000524
      3.59969      2.49378      1.27108        -0.000214     -0.000944     -0.000050
     -0.81268      6.73723      8.17321         0.000539     -0.000177     -0.000074
     -2.29924      4.31272     16.47263         0.000182      0.000604      0.000120
      0.67391      6.17136      5.36725         0.000214     -0.000901     -0.000056
      1.32279     -0.70156      5.83256         0.000649      0.001864     -0.000877
      3.63191      2.79909      4.27910         0.000638      0.000267     -0.000378
      2.09788     -1.11748     16.39223         0.000676     -0.000416      0.000005
     -1.01816      1.06228     16.65251         0.001097      0.000002     -0.000166
      2.71097     -1.44726     11.45654         0.001014     -0.000395     -0.000380
      3.41523     -0.29433     13.75861         0.000753     -0.000357     -0.000134
      0.23814      4.26252     16.28257         0.000098     -0.000634      0.000748
      0.33405      0.03255     10.66749         0.000708     -0.000216     -0.000069
      3.97436     -0.02043      5.73836         0.000173      0.000037     -0.000286
      4.00959      1.12710     11.57816         0.000806     -0.000259      0.000030
      0.39075     -0.33986     13.56652         0.000868     -0.000406     -0.000135
      1.91418      2.59909     13.38502         0.000976     -0.000366     -0.000271
     -0.80841      1.39249      8.16229         0.000462     -0.000248     -0.000341
      1.31308      0.00553      5.57261        -0.000488     -0.001814      0.000913
      1.51598      2.17195     10.77185         0.000820     -0.000308     -0.000153
     -1.25128      4.09656     11.83927         0.000942     -0.000280     -0.000197
      2.20763      3.09119      6.39255         0.000841     -0.000694     -0.000076
      4.80144     -3.05364     13.21383         0.000961     -0.000235     -0.000166
      0.59559      4.30295      9.79032         0.000868     -0.000316     -0.000159
      3.75843      3.85601      9.53356         0.000876     -0.000272      0.000081
      2.77224      6.10007     10.65936         0.000951     -0.000355      0.000039
      3.23873      6.06102      5.48619        -0.000997     -0.000338     -0.000915
     -1.03361      5.77738     10.15405        -0.000253     -0.000187      0.000588
      4.82686     -1.04126     12.09983        -0.002800      0.000513      0.000100
      1.94694      0.59466     12.25444        -0.002868      0.001329      0.001682
      2.29747      4.06463     11.49190        -0.001260     -0.000564      0.000968
     -0.60666      2.30972     10.20836        -0.000635     -0.000538      0.000512
      2.15439      1.00655      8.27797         0.000378     -0.000616      0.001403
      1.95006      1.77501     16.43324        -0.002215      0.003258      0.002733
      4.90764     -1.57738     15.89867        -0.000758      0.003642     -0.001956
      1.95654     -2.77368     14.07056        -0.000499      0.001347     -0.000002
     -1.07024      2.21223     14.15875        -0.001063      0.000263     -0.001379
     -0.94375      4.87933      2.23465        -0.001821     -0.001266     -0.000646
      5.04690      0.64884      2.97571         0.002957     -0.001218      0.002231
      4.92062     -1.79490      8.00121        -0.000338     -0.001690     -0.001654
     -0.94788      4.04630      6.71240         0.000810     -0.000623      0.001040
      1.83665      2.47443      0.91947         0.001880     -0.000550     -0.001634
     -0.87030      8.27827      0.46170         0.000148     -0.000905     -0.000533
      1.86236      2.93561      4.60014        -0.005309      0.002246     -0.000853
      2.00192      5.83560      4.20477        -0.001042      0.003569      0.000874
 -----------------------------------------------------------------------------------
    total drift:                               -0.003859      0.000097     -0.001384
```

Strain 5 reversed is ε₅ = −1.5%.

```
point 1
DAV:  20    -0.404576875847E+03   -0.10653E-05   -0.21467E-05  2490   0.402E-02
   1 F= -.40457688E+03 E0= -.40457688E+03  d E =-.240060E-12
  in kB      -1.45721    -1.43471    -1.40835     0.13130     0.07052     2.95091
  largest force 143.2 meV/Å
point 2
DAV:  18    -0.404584206225E+03   -0.12456E-05   -0.40862E-06  1840   0.220E-02
   1 F= -.40458421E+03 E0= -.40458421E+03  d E =-.645848E-12
  in kB      -1.53236    -1.52873    -1.59364    -0.01448    -0.08865     1.01472
  largest force 29.7 meV/Å
point 3
DAV:  12    -0.404584334811E+03   -0.14771E-05   -0.10297E-05  2100   0.252E-02
   1 F= -.40458433E+03 E0= -.40458433E+03  d E =-.118609E-39
  in kB      -1.58618    -1.45477    -1.50785     0.03022    -0.08549     1.04605
  largest force 20.5 meV/Å
point 4
DAV:  10    -0.404584760569E+03   -0.12410E-05   -0.11875E-05  2220   0.227E-02
   1 F= -.40458476E+03 E0= -.40458476E+03  d E =-.750309E-38
  in kB      -1.53000    -1.42317    -1.45574     0.04383    -0.08994     1.10929
  largest force 9.9 meV/Å
point 5
DAV:  14    -0.404584713330E+03   -0.63247E-06   -0.28464E-06  1680   0.246E-02
   1 F= -.40458471E+03 E0= -.40458471E+03  d E =-.115709E-36
  in kB      -1.54388    -1.47401    -1.52863     0.03710    -0.08157     1.11830
  largest force 20.1 meV/Å
point 6
DAV:  14    -0.404584828970E+03   -0.36632E-06   -0.20287E-06  1460   0.151E-02
   1 F= -.40458483E+03 E0= -.40458483E+03  d E =-.656899E-35
  in kB      -1.56541    -1.49193    -1.53505     0.02385    -0.08522     1.07590
  largest force 10.3 meV/Å
point 7
DAV:  15    -0.404584619080E+03   -0.76114E-06   -0.71180E-06  2010   0.213E-02
   1 F= -.40458462E+03 E0= -.40458462E+03  d E =-.390330E-33
  in kB      -1.60918    -1.45377    -1.52995     0.05830    -0.09365     0.98064
  largest force 24.7 meV/Å
point 8
DAV:  14    -0.404584862578E+03    0.50051E-07   -0.71968E-07  1440   0.139E-02
   1 F= -.40458486E+03 E0= -.40458486E+03  d E =-.141000E-32
  in kB      -1.53153    -1.42709    -1.48808     0.04953    -0.09029     1.04635
  largest force 5.8 meV/Å
point 9
DAV:  14    -0.404584808182E+03   -0.10526E-05   -0.33524E-06  1680   0.173E-02
   1 F= -.40458481E+03 E0= -.40458481E+03  d E =-.916502E-32
  in kB      -1.55463    -1.44660    -1.51718     0.07590    -0.09780     0.97246
  largest force 9.2 meV/Å
point 10
DAV:  14    -0.404584887234E+03   -0.20729E-06   -0.47467E-07  1260   0.144E-02
   1 F= -.40458489E+03 E0= -.40458489E+03  d E =-.187728E-31
  in kB      -1.55328    -1.44887    -1.51940     0.04572    -0.09851     0.99092
  largest force 5.2 meV/Å
point 11
DAV:  14    -0.404584888024E+03   -0.25462E-07   -0.23013E-07  1260   0.870E-03
   1 F= -.40458489E+03 E0= -.40458489E+03  d E =-.657082E-31
  in kB      -1.54535    -1.44006    -1.51145     0.04621    -0.09863     0.99076
  largest force 3.8 meV/Å
```

The last point's cell, positions and forces are:

```
  volume of cell :      892.87
      direct lattice vectors                 reciprocal lattice vectors
     5.945409700  0.000886400 -0.043898400     0.168304251  0.053336587  0.015604353
    -2.767064700  8.725656200  0.019996400     0.000180857  0.114600478  0.026808570
    -0.319995000 -4.026113300 17.212868000     0.000429020  0.000002893  0.058104723

 POSITION                                       TOTAL-FORCE (eV/Angst)
 -----------------------------------------------------------------------------------
      4.16026      0.50313      6.03976        -0.001833     -0.002137     -0.000409
      3.68251      2.47911      1.21868        -0.000295     -0.000053      0.000010
     -0.97684      6.75388      8.20702         0.000313     -0.000052     -0.000077
     -2.49318      4.32261     16.48060        -0.000084      0.000343      0.000227
      0.56003      6.17644      5.21959         0.001378     -0.000375     -0.001543
      1.10657     -0.65106      5.74817        -0.000168      0.003692     -0.000781
      3.57525      2.77798      4.24740         0.000110     -0.000269     -0.000005
      1.90419     -1.12242     16.36344        -0.000085      0.000079      0.000043
     -1.21218      1.06048     16.67529        -0.000187     -0.000033     -0.000037
      2.50930     -1.46708     11.43501         0.000354     -0.000115      0.000008
      3.24397     -0.30875     13.70638         0.000108      0.000029      0.000072
      0.04359      4.25156     16.31842        -0.000090      0.000064     -0.000044
      0.11964      0.02217     10.66624         0.000243      0.000057      0.000102
      3.82020     -0.03664      5.63916         0.001278      0.001771      0.000288
      3.80855      1.11047     11.50815         0.000159     -0.000022      0.000080
      0.21280     -0.34255     13.56905         0.000000      0.000009      0.000071
      1.73712      2.58557     13.35541         0.000145     -0.000064      0.000096
     -0.97680      1.40043      8.16667         0.000235     -0.000012     -0.000196
      1.17564      0.06395      5.51908        -0.000720     -0.003376      0.000757
      1.32702      2.15578     10.74776         0.000167      0.000033      0.000059
     -1.43121      4.07940     11.86239         0.000141     -0.000019      0.000079
      2.14801      3.09983      6.36094         0.000019     -0.000086     -0.000037
      4.62860     -3.06958     13.14546         0.000057      0.000015      0.000126
      0.39379      4.28341      9.78726         0.000177     -0.000099      0.000003
      3.55707      3.83887      9.47538         0.000253     -0.000059      0.000013
      2.58427      6.08781     10.62568         0.000105     -0.000003     -0.000062
      3.10800      6.09239      5.57110        -0.000963     -0.000711     -0.002520
     -1.22684      5.75973     10.17205         0.000108     -0.000019     -0.000205
      4.63540     -1.05671     12.03355        -0.000655     -0.000289      0.000478
      1.75669      0.57897     12.22870        -0.000358      0.000109     -0.000388
      2.11521      4.04895     11.45889        -0.000922     -0.000098      0.000725
     -0.80177      2.29398     10.22487        -0.000172      0.000027      0.000153
      1.97963      1.03679      8.24754        -0.000887      0.000343     -0.000297
      1.76059      1.77787     16.41170         0.001820     -0.000994     -0.000121
      4.72062     -1.58035     15.83210         0.001559      0.000798     -0.000991
      1.77124     -2.78399     14.04635         0.001352     -0.000938      0.000943
     -1.25749      2.20161     14.18076         0.000384      0.000011     -0.000440
     -0.91953      4.87331      2.25293         0.002317     -0.000811     -0.000268
      5.08756      0.64915      2.92299         0.001216     -0.000032      0.000406
      4.74300     -1.73196      7.95087        -0.000755      0.000374      0.000718
     -1.02236      4.06846      6.73476        -0.000374      0.001274      0.000775
      1.91384      2.47808      0.89325        -0.001560     -0.000231      0.000235
     -0.82191      8.27802      0.48318        -0.003198      0.001802     -0.000899
      1.81061      2.96197      4.56753         0.000298     -0.000564      0.000075
      1.99791      5.85355      4.18413        -0.000990      0.000634      0.002776
 -----------------------------------------------------------------------------------
    total drift:                                0.002113      0.002014     -0.004248
```

Strain 6 is ε₆ = 1.5%.

```
point 1
DAV:  22    -0.404578802768E+03   -0.80548E-06   -0.51022E-06  1980   0.295E-02
   1 F= -.40457880E+03 E0= -.40457880E+03  d E =-.117148E-17
  in kB      -1.40813    -2.02719    -1.61441    -2.51698    -0.07558    -0.12917
  largest force 122.1 meV/Å
point 2
DAV:  44    -0.404583660706E+03   -0.92895E-05   -0.61208E-05  2360   0.648E-02
   1 F= -.40458366E+03 E0= -.40458366E+03  d E =-.728397E-18
  in kB      -1.45074    -2.12960    -1.35706    -1.12103    -0.02364     0.04461
  largest force 31.8 meV/Å
point 3
DAV:   5    -0.404583792984E+03   -0.67463E-06   -0.59423E-06  1700   0.238E-02
   1 F= -.40458379E+03 E0= -.40458379E+03  d E =-.357591E-11
  in kB      -1.48638    -2.30932    -1.40458    -1.11358    -0.00431     0.00754
  largest force 23.7 meV/Å
point 4
DAV:  11    -0.404584303454E+03   -0.15820E-05   -0.14348E-05  2340   0.257E-02
   1 F= -.40458430E+03 E0= -.40458430E+03  d E =-.818255E-39
  in kB      -1.51197    -2.26427    -1.47400    -1.25556    -0.00157    -0.01233
  largest force 8.0 meV/Å
point 5
DAV:  14    -0.404584389651E+03   -0.32611E-07   -0.55127E-07  1470   0.124E-02
   1 F= -.40458439E+03 E0= -.40458439E+03  d E =-.118780E-36
  in kB      -1.53974    -2.27724    -1.54166    -1.24884    -0.01702     0.00012
  largest force 5.1 meV/Å
point 6
DAV:  14    -0.404584422582E+03   -0.16982E-07   -0.53106E-07  1380   0.121E-02
   1 F= -.40458442E+03 E0= -.40458442E+03  d E =-.245987E-35
  in kB      -1.56175    -2.28651    -1.54890    -1.20938    -0.01898     0.00278
  largest force 5.4 meV/Å
point 7
DAV:  14    -0.404584400069E+03    0.11849E-05   -0.14032E-06  1470   0.339E-02
   1 F= -.40458440E+03 E0= -.40458440E+03  d E =-.903710E-35
  in kB      -1.61398    -2.30574    -1.58976    -1.13160     0.00033     0.00746
  largest force 25.8 meV/Å
point 8
DAV:  15    -0.404580465710E+03   -0.12321E-05   -0.16583E-05  2190   0.298E-02
   1 F= -.40458047E+03 E0= -.40458047E+03  d E =-.177940E-36
  in kB      -1.82235    -2.35013    -1.77016    -0.71839     0.15682     0.05501
  largest force 43.5 meV/Å
point 9
DAV:  17    -0.404584288401E+03   -0.15153E-05   -0.45786E-06  2060   0.200E-02
   1 F= -.40458429E+03 E0= -.40458429E+03  d E =-.725648E-34
  in kB      -1.57265    -2.25133    -1.55523    -1.12307     0.01567     0.01728
  largest force 12.1 meV/Å
point 10
DAV:  18    -0.404584163645E+03   -0.17798E-05   -0.20644E-06  1610   0.173E-02
   1 F= -.40458416E+03 E0= -.40458416E+03  d E =-.110472E-33
  in kB      -1.56653    -2.25947    -1.61447    -1.10605     0.04493     0.04021
  largest force 14.0 meV/Å
point 11
DAV:  17    -0.404584354306E+03    0.11031E-05   -0.72253E-07  1470   0.225E-02
   1 F= -.40458435E+03 E0= -.40458435E+03  d E =-.491274E-33
  in kB      -1.54848    -2.23638    -1.56253    -1.14178     0.00963     0.01336
  largest force 13.2 meV/Å
point 12
DAV:  14    -0.404584313796E+03   -0.34528E-07   -0.52044E-07  1380   0.174E-02
   1 F= -.40458431E+03 E0= -.40458431E+03  d E =-.890223E-33
  in kB      -1.56949    -2.29330    -1.62737    -1.17713     0.00636     0.00965
  largest force 18.8 meV/Å
point 13
DAV:  15    -0.404584326859E+03   -0.40659E-06   -0.10942E-06  1510   0.168E-02
   1 F= -.40458433E+03 E0= -.40458433E+03  d E =-.219012E-32
  in kB      -1.46706    -2.18617    -1.53581    -1.14953     0.03239     0.03544
  largest force 19.9 meV/Å
point 14
DAV:  14    -0.404584379562E+03   -0.16073E-06   -0.16313E-06  1690   0.142E-02
   1 F= -.40458438E+03 E0= -.40458438E+03  d E =-.198641E-31
  in kB      -1.56016    -2.22953    -1.59535    -1.14522     0.01032     0.03954
  largest force 14.3 meV/Å
point 15
DAV:  14    -0.404584424087E+03    0.21233E-06   -0.76079E-07  1380   0.145E-02
   1 F= -.40458442E+03 E0= -.40458442E+03  d E =-.481946E-32
  in kB      -1.55228    -2.28177    -1.60814    -1.17263     0.00480     0.01386
  largest force 8.0 meV/Å
point 16
DAV:  14    -0.404584351848E+03    0.10020E-06   -0.72434E-07  1470   0.148E-02
   1 F= -.40458435E+03 E0= -.40458435E+03  d E =-.179122E-32
  in kB      -1.53541    -2.29956    -1.57089    -1.20373     0.00238    -0.00799
  largest force 15.2 meV/Å
point 17
DAV:  14    -0.404584442198E+03   -0.13784E-07   -0.53272E-07  1290   0.130E-02
   1 F= -.40458444E+03 E0= -.40458444E+03  d E =-.367664E-32
  in kB      -1.57162    -2.29629    -1.60886    -1.17404     0.01210     0.01916
  largest force 6.9 meV/Å
point 18
DAV:  15    -0.404584396711E+03   -0.18368E-07   -0.12934E-06  1410   0.187E-02
   1 F= -.40458440E+03 E0= -.40458440E+03  d E =-.270429E-31
  in kB      -1.58517    -2.27864    -1.57542    -1.15960     0.00001     0.03410
  largest force 7.1 meV/Å
point 19
DAV:  15    -0.404584386159E+03   -0.60565E-06   -0.10544E-06  1470   0.181E-02
   1 F= -.40458439E+03 E0= -.40458439E+03  d E =-.100978E-31
  in kB      -1.56249    -2.29865    -1.56095    -1.25061    -0.01604    -0.00140
  largest force 5.2 meV/Å
point 20
DAV:  14    -0.404584390135E+03   -0.77845E-07   -0.36490E-07  1260   0.148E-02
   1 F= -.40458439E+03 E0= -.40458439E+03  d E =-.973719E-32
  in kB      -1.54479    -2.28171    -1.54451    -1.24911    -0.01688     0.00061
  largest force 6.9 meV/Å
```

The last point's cell, positions and forces are:

```
  volume of cell :      892.87
      direct lattice vectors                 reciprocal lattice vectors
     5.945421500  0.045477000  0.000692200     0.167796634  0.052078113  0.014342070
    -2.701628000  8.704903200 -0.000756600    -0.000879760  0.114607076  0.026807214
    -0.221105000 -4.027545100 17.211436200    -0.000006787  0.000002944  0.058101505

 POSITION                                       TOTAL-FORCE (eV/Angst)
 -----------------------------------------------------------------------------------
      4.25066      0.52979      6.10303        -0.002633     -0.003497     -0.002592
      3.68100      2.47901      1.24354         0.000019     -0.000431     -0.000487
     -0.86020      6.73493      8.18796        -0.000388     -0.000397      0.000110
     -2.37735      4.32236     16.48578        -0.000470      0.001079      0.000331
      0.65137      6.19281      5.29768        -0.001092      0.001154      0.000780
      1.17424     -0.66083      5.75919        -0.000008      0.000882     -0.001168
      3.63824      2.81616      4.26930         0.000534     -0.001203     -0.000066
      2.01009     -1.11461     16.37945        -0.000510     -0.000203      0.000654
     -1.11790      1.05000     16.66916        -0.000679     -0.000178      0.000041
      2.61324     -1.44300     11.45219         0.000396     -0.000892     -0.000408
      3.33230     -0.27191     13.73838        -0.000275     -0.000136      0.000156
      0.15665      4.22490     16.30203        -0.000670     -0.000223      0.000454
      0.24039      0.02012     10.67638         0.000004     -0.000169      0.000307
      3.89166      0.00716      5.69548         0.002733      0.002981      0.002323
      3.91626      1.16289     11.55140        -0.000981      0.000848     -0.000361
      0.30702     -0.33753     13.57061        -0.000189      0.000046     -0.000687
      1.81297      2.61680     13.36317        -0.000555      0.000248      0.000019
     -0.88146      1.38772      8.16679        -0.000045     -0.000047     -0.000273
      1.22711      0.05406      5.52639         0.000240     -0.001432      0.000000
      1.44614      2.17104     10.74691         0.000239      0.000478     -0.000013
     -1.30942      4.07950     11.84686        -0.000109     -0.000512     -0.000435
      2.20669      3.12568      6.38022        -0.000162     -0.000240      0.000304
      4.72892     -3.02466     13.18035        -0.000103     -0.000165     -0.000057
      0.52024      4.29564      9.78176         0.000217     -0.001155     -0.000173
      3.68863      3.89344      9.50132        -0.000166      0.001252     -0.000150
      2.70576      6.11697     10.63277        -0.000238     -0.000620      0.000835
      3.21326      6.10510      5.50845        -0.000545     -0.000398     -0.000037
     -1.09692      5.77440     10.16934        -0.001282      0.002574      0.003777
      4.73477     -1.00880     12.07228         0.000794     -0.001389     -0.001839
      1.85397      0.60488     12.24695         0.000686      0.001870     -0.000078
      2.23540      4.07343     11.46289         0.000351     -0.000135     -0.000038
     -0.68560      2.29939     10.21800         0.000440      0.000021      0.002308
      2.07307      1.02660      8.25032         0.000432      0.000849      0.000504
      1.86022      1.78737     16.43308         0.000429     -0.001823     -0.001556
      4.82454     -1.54174     15.86499         0.000871     -0.000809      0.000135
      1.88240     -2.77226     14.05747         0.002104      0.000717      0.003800
     -1.17533      2.20373     14.17760         0.001285      0.001944     -0.001004
     -0.90259      4.85852      2.24451         0.001107     -0.000387      0.000209
      5.11734      0.68633      2.96977        -0.000985     -0.000776      0.002959
      4.80025     -1.76256      7.96942        -0.001217     -0.003100     -0.001049
     -0.95361      4.05125      6.72838         0.001304     -0.000043      0.000230
      1.91361      2.48780      0.90895        -0.002035      0.001188     -0.004750
     -0.79323      8.26758      0.47766        -0.000442      0.002428     -0.005911
      1.87039      2.97217      4.58596         0.001434     -0.002090      0.006367
      2.02505      5.86597      4.18451         0.000161      0.001894     -0.003467
 -----------------------------------------------------------------------------------
    total drift:                                0.003250      0.002161     -0.014898
```

Strain 6 reversed is ε₆ = −1.5%.

```
point 1
DAV:  22    -0.404579028408E+03   -0.14321E-05   -0.75307E-06  2380   0.362E-02
   1 F= -.40457903E+03 E0= -.40457903E+03  d E =-.182187E-16
  in kB      -1.62490    -1.06740    -1.46123     2.49037     0.04080     0.15077
  largest force 123.4 meV/Å
point 2
DAV:  32    -0.404583513172E+03    0.76679E-05   -0.10862E-04  2430   0.110E-01
   1 F= -.40458351E+03 E0= -.40458351E+03  d E =-.114798E-14
  in kB      -1.05485    -0.50538    -1.16002     1.09817    -0.03175     0.02442
  largest force 21.6 meV/Å
point 3
DAV:  14    -0.404583995839E+03   -0.11057E-05   -0.94287E-06  2290   0.276E-02
   1 F= -.40458400E+03 E0= -.40458400E+03  d E =-.570395E-11
  in kB      -1.50429    -0.93823    -1.54142     1.16690     0.01250     0.03606
  largest force 18.6 meV/Å
point 4
DAV:  11    -0.404584055658E+03   -0.13415E-05   -0.12952E-05  2310   0.245E-02
   1 F= -.40458406E+03 E0= -.40458406E+03  d E =-.448734E-38
  in kB      -1.51866    -0.91514    -1.50827     1.29266     0.00685     0.09774
  largest force 14.8 meV/Å
point 5
DAV:  14    -0.404584250918E+03   -0.30999E-06   -0.29389E-06  1830   0.171E-02
   1 F= -.40458425E+03 E0= -.40458425E+03  d E =-.127723E-34
  in kB      -1.47201    -0.91094    -1.49242     1.30860     0.00669     0.10041
  largest force 13.5 meV/Å
point 6
DAV:  14    -0.404584234796E+03   -0.18802E-05   -0.92064E-06  2370   0.266E-02
   1 F= -.40458423E+03 E0= -.40458423E+03  d E =-.886117E-33
  in kB      -1.42790    -0.91426    -1.48585     1.20552     0.00023     0.07382
  largest force 18.9 meV/Å
point 7
DAV:  14    -0.404584246584E+03    0.10721E-05   -0.10243E-05  2460   0.317E-02
   1 F= -.40458425E+03 E0= -.40458425E+03  d E =-.477611E-31
  in kB      -1.45670    -0.90850    -1.50125     1.18041     0.01377     0.04594
  largest force 6.6 meV/Å
point 8
DAV:  14    -0.404584007756E+03    0.17663E-05   -0.71841E-06  2040   0.278E-02
   1 F= -.40458401E+03 E0= -.40458401E+03  d E =-.451264E-30
  in kB      -1.45835    -0.92348    -1.51860     1.23302     0.04135     0.01969
  largest force 36.4 meV/Å
point 9
DAV:  14    -0.404584276247E+03    0.12434E-06   -0.57481E-07  1530   0.125E-02
   1 F= -.40458428E+03 E0= -.40458428E+03  d E =-.102362E-38
  in kB      -1.38379    -0.82449    -1.41190     1.22570     0.01751     0.05638
  largest force 14.0 meV/Å
point 10
DAV:  14    -0.404584286436E+03    0.44696E-07   -0.46877E-07  1470   0.106E-02
   1 F= -.40458429E+03 E0= -.40458429E+03  d E =-.400779E-34
  in kB      -1.48291    -0.93704    -1.51340     1.28244     0.02296     0.08463
  largest force 8.7 meV/Å
point 11
DAV:  14    -0.404584319424E+03   -0.17096E-06   -0.49903E-07  1350   0.120E-02
   1 F= -.40458432E+03 E0= -.40458432E+03  d E =-.109439E-31
  in kB      -1.45465    -0.92329    -1.48673     1.24349     0.02200     0.07384
  largest force 2.4 meV/Å
point 12
DAV:  14    -0.404584320055E+03   -0.26012E-07   -0.21293E-07  1260   0.625E-03
   1 F= -.40458432E+03 E0= -.40458432E+03  d E =-.379813E-30
  in kB      -1.45813    -0.92450    -1.48953     1.24317     0.02285     0.07321
  largest force 2.6 meV/Å
```

The last point's cell, positions and forces are:

```
  volume of cell :      892.87
      direct lattice vectors                 reciprocal lattice vectors
     5.945408300 -0.043704200  0.000692200     0.168596725  0.054601062  0.014342071
    -2.832512800  8.746409200 -0.000756600     0.000839344  0.114606773  0.026807214
    -0.160713400 -4.024681500 17.211436200    -0.000006744  0.000002842  0.058101505

 POSITION                                       TOTAL-FORCE (eV/Angst)
 -----------------------------------------------------------------------------------
      4.23383      0.47202      6.07985         0.000393      0.001043      0.000494
      3.60939      2.48987      1.24517        -0.000481      0.000135     -0.000015
     -0.92755      6.75336      8.18938         0.000114      0.000095     -0.000157
     -2.41028      4.31572     16.46558        -0.000187     -0.000538     -0.000327
      0.57974      6.15985      5.27739         0.000337     -0.000607     -0.000285
      1.21814     -0.67828      5.82700         0.000206      0.002259     -0.000755
      3.56548      2.75946      4.25583         0.000122      0.000610     -0.000375
      2.00123     -1.12308     16.37468         0.000050     -0.000122     -0.000112
     -1.10234      1.07515     16.65994        -0.001079     -0.000209      0.000228
      2.60854     -1.47446     11.43953        -0.000129      0.000335     -0.000055
      3.33031     -0.33390     13.72595         0.000051      0.000032     -0.000145
      0.12845      4.28976     16.29910        -0.000031      0.000262      0.000155
      0.21639      0.03138     10.65654         0.000028      0.000384     -0.000245
      3.87844     -0.06279      5.68625        -0.000115     -0.000782     -0.000714
      3.90338      1.07202     11.53395         0.000303     -0.000137     -0.000127
      0.29775     -0.34843     13.56475         0.000108      0.000101     -0.000030
      1.84358      2.56645     13.37944         0.000189      0.000035     -0.000141
     -0.90178      1.40309      8.16061         0.000009      0.000284     -0.000257
      1.22564      0.03324      5.57871         0.000498     -0.001955      0.000873
      1.39660      2.15464     10.77693        -0.000007      0.000035     -0.000174
     -1.36973      4.09417     11.85267         0.000088      0.000121     -0.000105
      2.14474      3.06759      6.37134         0.000189      0.000009     -0.000566
      4.70457     -3.10123     13.17822         0.000080      0.000092     -0.000211
      0.47225      4.28879      9.79299         0.000081      0.000290      0.000012
      3.62910      3.79807      9.50576         0.000110     -0.000347     -0.000149
      2.65338      6.06881     10.65144         0.000590      0.000085      0.000040
      3.13512      6.04912      5.54902        -0.000051      0.000063     -0.000184
     -1.16127      5.76073     10.15496         0.000463     -0.000853     -0.000321
      4.72888     -1.09155     12.06006        -0.000387      0.000978      0.000728
      1.85088      0.56628     12.23880         0.000472      0.000866     -0.000598
      2.17947      4.03836     11.48828         0.000144     -0.000088      0.000877
     -0.72092      2.30177     10.21406         0.000016     -0.000667     -0.000520
      2.06284      1.01708      8.27880         0.001276      0.001491     -0.000838
      1.85309      1.77176     16.42185        -0.000340     -0.000592      0.000285
      4.80967     -1.61228     15.86364        -0.001861      0.000721     -0.000043
      1.84879     -2.78876     14.05864        -0.000134     -0.000330      0.000332
     -1.15136      2.20873     14.16180        -0.001032     -0.000094      0.000460
     -0.95541      4.89214      2.24292        -0.000269     -0.000737     -0.001414
      5.02753      0.61484      2.93493         0.000727     -0.000317     -0.000405
      4.86301     -1.77124      7.97947         0.000928     -0.000549      0.000211
     -1.01531      4.06218      6.71780         0.000915     -0.000608     -0.000694
      1.84521      2.46609      0.90174        -0.001637     -0.000663      0.000921
     -0.89588      8.29122      0.46656        -0.001015     -0.000507      0.000800
      1.79914      2.92871      4.57892         0.000891      0.000340      0.001056
      1.97971      5.82517      4.19735        -0.000620      0.000036      0.002493
 -----------------------------------------------------------------------------------
    total drift:                                0.001893     -0.000264      0.001546
```

### From the stresses to their changes

With a finite basis, VASP's normal stresses carry an offset, which its energies don't, and which falls as one over the volume. It can be read from any strain that changes the volume, provided that both its cells settled and stayed in the same state. Between the two signs, Simpson's rule gives the work per volume as (σ₊ + 4σ₀ + σ₋)·ε/3, and the excess of that over the rise in energy per volume, divided by the change in relative volume, is the offset.

| strain | work (MPa) | rise in energy (MPa) | change in relative volume | offset (GPa) |
| --- | --- | --- | --- | --- |
| 1 | 3.07 | -0.06 | 0.020 | 0.156 |
| 2 | 3.05 | -0.06 | 0.020 | 0.156 |
| 3 | 3.03 | -0.16 | 0.020 | 0.159 |

Their median, 0.156 GPa, times the unstrained volume over the cell's own, is taken off every normal stress from here on. The values span 0.004 GPa. That leaves the unstrained cell with a stress of -0.003 -0.001 -0.003 0.002 -0.001 0.001 GPa.

Strain 1. Less the offset, the relaxed stress is 0.253 0.083 0.081 -0.004 -0.005 0.003 GPa, and the opposite strain's -0.260 -0.095 -0.088 0.005 -0.004 -0.001. Half their difference is 0.257 0.089 0.085 -0.005 -0.001 0.002 GPa. From the first points, with the atoms clamped, it is 0.523 0.088 0.124 0.013 -0.002 -0.006 GPa. The atoms relaxed away from where the strain put them. Taking half the difference between the two signs, the root mean square and the largest shift of each element are, in mÅ: H 16.8 and 27.0; Ca 8.4 and 10.8; Rb 14.3 and 26.1; Sn 8.0 and 9.9.

Strain 2. Less the offset, the relaxed stress is 0.082 0.331 0.070 -0.014 0.003 0.042 GPa, and the opposite strain's -0.090 -0.350 -0.083 0.019 -0.013 -0.047. Half their difference is 0.086 0.340 0.076 -0.017 0.008 0.044 GPa. From the first points, with the atoms clamped, it is 0.085 0.559 0.090 -0.020 0.004 0.033 GPa. The atoms relaxed away from where the strain put them. Taking half the difference between the two signs, the root mean square and the largest shift of each element are, in mÅ: H 17.2 and 45.5; Ca 11.6 and 19.5; Rb 15.0 and 26.4; Sn 15.0 and 18.4.

Strain 3. Less the offset, the relaxed stress is 0.079 0.076 0.174 0.011 -0.008 0.003 GPa, and the opposite strain's -0.092 -0.081 -0.194 -0.009 -0.004 -0.001. Half their difference is 0.086 0.078 0.184 0.010 -0.002 0.002 GPa. From the first points, with the atoms clamped, it is 0.127 0.097 0.504 -0.005 0.004 0.006 GPa. The atoms relaxed away from where the strain put them. Taking half the difference between the two signs, the root mean square and the largest shift of each element are, in mÅ: H 29.0 and 70.7; Ca 6.8 and 11.0; Rb 25.1 and 49.7; Sn 32.5 and 42.9.

Strain 4. Less the offset, the relaxed stress is -0.008 -0.027 0.011 0.085 -0.013 -0.001 GPa, and the opposite strain's 0.000 0.020 -0.023 -0.081 0.001 -0.003. Half their difference is -0.004 -0.024 0.017 0.083 -0.007 0.001 GPa. From the first points, with the atoms clamped, it is 0.016 -0.034 -0.011 0.261 0.009 0.006 GPa. The atoms relaxed away from where the strain put them. Taking half the difference between the two signs, the root mean square and the largest shift of each element are, in mÅ: H 26.1 and 51.3; Ca 14.2 and 19.4; Rb 29.2 and 49.4; Sn 20.4 and 30.6.

Strain 5. Less the offset, the relaxed stress is -0.009 0.013 -0.007 -0.002 0.086 0.006 GPa, and the opposite strain's -0.002 -0.012 -0.005 0.010 -0.099 -0.005. Half their difference is -0.003 0.013 -0.001 -0.006 0.093 0.005 GPa. From the first points, with the atoms clamped, it is 0.000 0.009 0.008 0.009 0.294 0.014 GPa. The atoms relaxed away from where the strain put them. Taking half the difference between the two signs, the root mean square and the largest shift of each element are, in mÅ: H 35.9 and 77.0; Ca 15.9 and 22.6; Rb 29.4 and 44.2; Sn 31.9 and 45.4.

Strain 6. Less the offset, the relaxed stress is -0.002 0.072 -0.002 0.002 0.000 0.125 GPa, and the opposite strain's -0.011 -0.064 -0.007 -0.002 -0.007 -0.124. Half their difference is 0.004 0.068 0.003 0.002 0.004 0.125 GPa. From the first points, with the atoms clamped, it is -0.011 0.048 0.008 0.006 0.014 0.250 GPa. The atoms relaxed away from where the strain put them. Taking half the difference between the two signs, the root mean square and the largest shift of each element are, in mÅ: H 22.1 and 38.0; Ca 13.0 and 20.2; Rb 27.4 and 43.7; Sn 17.5 and 22.8.

### Checks

The energies give a second estimate of each strain's stiffness, ε·Cε/|ε|², which owes nothing to the stresses. It can be much noisier, since the number of plane waves changes in steps with the cell, and so is only a check against gross errors. The sag is the work done on a cell, by the trapezoid rule, less its rise in energy, as a mean over the two signs. It is near zero if the response is linear, and large if the atoms or electrons fell into another state.

| strain | stiffness from the stresses (GPa) | from the energies (GPa) | mean sag (meV/atom) | largest shift of an atom (mÅ) | largest stress that the fit misses (GPa) |
| --- | --- | --- | --- | --- | --- |
| 1 | 25.7 | 26.9 | -0.007 | 29.7 | 0.001 |
| 2 | 34.0 | 34.0 | 0.000 | 59.4 | 0.001 |
| 3 | 18.4 | 19.1 | -0.004 | 83.2 | 0.001 |
| 4 | 5.6 | 5.9 | -0.004 | 76.9 | 0.001 |
| 5 | 6.2 | 6.3 | -0.001 | 107.1 | 0.001 |
| 6 | 8.3 | 7.9 | 0.005 | 48.5 | 0.001 |

To test the k-mesh, strain 1's relaxed cells were calculated again on a 5×3×2 mesh, without relaxing further. Less the offset, the stress came out, in GPa, as:

```
strain 1          0.2559 0.0849 0.0802 -0.0035 -0.0055 0.0028
strain 1 reversed -0.2590 -0.0951 -0.0910 0.0058 -0.0034 -0.0007
```

Divided by the strain's smallest component, 1%, the change in half their difference moves a constant by at most 0.08 GPa.

To test the strain's size, strain 6 was repeated at half of it.

For ε₆ = 0.75%, the points were:

```
point 1
DAV:  20    -0.404586609024E+03   -0.69921E-06   -0.42688E-06  2070   0.274E-02
   1 F= -.40458661E+03 E0= -.40458661E+03  d E =-.819953E-23
  in kB      -1.51473    -1.83412    -1.61582    -1.26165    -0.05019    -0.05957
  largest force 61.7 meV/Å
point 2
DAV:  15    -0.404587784390E+03   -0.14234E-05   -0.14345E-05  2280   0.231E-02
   1 F= -.40458778E+03 E0= -.40458778E+03  d E =-.545170E-16
  in kB      -1.64346    -1.98364    -1.61130    -0.52739    -0.01266     0.05230
  largest force 12.8 meV/Å
point 3
DAV:  11    -0.404587961324E+03   -0.20293E-05   -0.17219E-05  2210   0.267E-02
   1 F= -.40458796E+03 E0= -.40458796E+03  d E =-.266553E-14
  in kB      -1.56429    -1.96233    -1.55427    -0.52579     0.00853     0.01526
  largest force 9.6 meV/Å
point 4
DAV:  10    -0.404588030017E+03   -0.16820E-05   -0.15441E-05  2220   0.298E-02
   1 F= -.40458803E+03 E0= -.40458803E+03  d E =-.104406E-13
  in kB      -1.53719    -1.91017    -1.50980    -0.62137    -0.01532    -0.00586
  largest force 7.9 meV/Å
point 5
DAV:  14    -0.404587988810E+03   -0.14271E-06   -0.89335E-07  1440   0.187E-02
   1 F= -.40458799E+03 E0= -.40458799E+03  d E =-.362852E-13
  in kB      -1.55367    -1.89412    -1.53851    -0.63185    -0.00480    -0.00452
  largest force 5.6 meV/Å
point 6
DAV:  14    -0.404588060991E+03   -0.56581E-06   -0.63233E-07  1260   0.180E-02
   1 F= -.40458806E+03 E0= -.40458806E+03  d E =-.754091E-13
  in kB      -1.55569    -1.91766    -1.55230    -0.60649    -0.00882     0.01956
  largest force 3.4 meV/Å
point 7
DAV:  15    -0.404588032121E+03    0.56385E-06   -0.11456E-06  1470   0.169E-02
   1 F= -.40458803E+03 E0= -.40458803E+03  d E =-.945071E-13
  in kB      -1.56495    -1.95854    -1.57469    -0.58745    -0.01230     0.04347
  largest force 22.9 meV/Å
point 8
DAV:  26    -0.404549001447E+03   -0.58429E-06   -0.15494E-05  2730   0.202E-02
   1 F= -.40454900E+03 E0= -.40454900E+03  d E =-.706222E-15
  in kB      -1.34131    -2.36755    -1.47490    -0.31478    -0.03987     0.47665
  largest force 114.6 meV/Å
point 9
DAV:  54    -0.404586898891E+03   -0.11380E-05   -0.12233E-05  1680   0.185E-02
   1 F= -.40458690E+03 E0= -.40458690E+03  d E =-.782973E-13
  in kB      -1.48920    -1.95352    -1.52183    -0.60199    -0.04182     0.08924
  largest force 26.4 meV/Å
point 10
DAV:  14    -0.404587877066E+03   -0.14439E-05   -0.13173E-05  2430   0.313E-02
   1 F= -.40458788E+03 E0= -.40458788E+03  d E =-.246361E-12
  in kB      -1.55688    -1.96569    -1.57257    -0.60861    -0.02311     0.05147
  largest force 18.8 meV/Å
point 11
DAV:  14    -0.404587988716E+03   -0.49895E-07   -0.13297E-06  1460   0.218E-02
   1 F= -.40458799E+03 E0= -.40458799E+03  d E =-.362315E-12
  in kB      -1.54758    -1.93701    -1.55438    -0.60150    -0.01597     0.04279
  largest force 8.4 meV/Å
point 12
DAV:  14    -0.404588002899E+03   -0.22623E-06   -0.62860E-07  1260   0.205E-02
   1 F= -.40458800E+03 E0= -.40458800E+03  d E =-.784741E-12
  in kB      -1.57729    -1.95718    -1.58328    -0.60161    -0.00349     0.05296
  largest force 7.6 meV/Å
point 13
DAV:  14    -0.404588003024E+03   -0.26703E-06   -0.69650E-07  1290   0.134E-02
   1 F= -.40458800E+03 E0= -.40458800E+03  d E =-.828853E-12
  in kB      -1.52821    -1.91844    -1.54676    -0.62142    -0.00102     0.05715
  largest force 8.6 meV/Å
point 14
DAV:  14    -0.404588003759E+03    0.14401E-05   -0.33437E-06  1430   0.259E-02
   1 F= -.40458800E+03 E0= -.40458800E+03  d E =-.752777E-12
  in kB      -1.53664    -1.92601    -1.54419    -0.59854    -0.00877     0.05279
  largest force 11.4 meV/Å
point 15
DAV:  14    -0.404587991840E+03   -0.79792E-07   -0.67446E-07  1440   0.139E-02
   1 F= -.40458799E+03 E0= -.40458799E+03  d E =-.108181E-11
  in kB      -1.55260    -1.91889    -1.55432    -0.59931    -0.02872     0.02336
  largest force 6.2 meV/Å
point 16
DAV:  14    -0.404588034452E+03   -0.53005E-07   -0.80692E-07  1260   0.189E-02
   1 F= -.40458803E+03 E0= -.40458803E+03  d E =-.180277E-11
  in kB      -1.55662    -1.92604    -1.56308    -0.59552    -0.01861     0.02382
  largest force 7.5 meV/Å
point 17
DAV:  14    -0.404587977203E+03    0.29284E-06   -0.15456E-06  1470   0.559E-02
   1 F= -.40458798E+03 E0= -.40458798E+03  d E =-.420100E-11
  in kB      -1.54621    -1.93812    -1.55115    -0.59447     0.00696     0.04290
  largest force 12.2 meV/Å
point 18
DAV:  14    -0.404587909554E+03   -0.15733E-06   -0.10746E-06  1440   0.166E-02
   1 F= -.40458791E+03 E0= -.40458791E+03  d E =-.128180E-40
  in kB      -1.56289    -1.93933    -1.55694    -0.58986     0.02008     0.07039
  largest force 19.8 meV/Å
point 19
DAV:  14    -0.404588058823E+03   -0.62612E-06   -0.25178E-06  1650   0.184E-02
   1 F= -.40458806E+03 E0= -.40458806E+03  d E =-.419712E-40
  in kB      -1.58002    -1.94567    -1.57725    -0.60789    -0.00671     0.02139
  largest force 6.5 meV/Å
point 20
DAV:  14    -0.404588061494E+03   -0.88949E-08   -0.28565E-07  1260   0.958E-03
   1 F= -.40458806E+03 E0= -.40458806E+03  d E =-.328098E-39
  in kB      -1.54664    -1.91090    -1.54458    -0.60670    -0.00839     0.02147
  largest force 5.2 meV/Å
```

For ε₆ = −0.75%, the points were:

```
point 1
DAV:  19    -0.404586733935E+03   -0.95142E-06   -0.15545E-05  2670   0.447E-02
   1 F= -.40458673E+03 E0= -.40458673E+03  d E =-.106241E-16
  in kB      -1.59328    -1.32275    -1.50203     1.24187     0.00616     0.07979
  largest force 61.0 meV/Å
point 2
DAV:   5    -0.404587842001E+03    0.50486E-06   -0.18623E-06  1680   0.259E-02
   1 F= -.40458784E+03 E0= -.40458784E+03  d E =-.203225E-18
  in kB      -1.50783    -1.23331    -1.63739     0.57445     0.00270     0.01708
  largest force 9.6 meV/Å
point 3
DAV:  11    -0.404587979329E+03    0.76726E-06   -0.84111E-06  2310   0.242E-02
   1 F= -.40458798E+03 E0= -.40458798E+03  d E =-.202493E-15
  in kB      -1.46335    -1.16643    -1.52992     0.60250     0.01557     0.04550
  largest force 15.8 meV/Å
point 4
DAV:  10    -0.404587942473E+03   -0.14661E-05   -0.12281E-05  2130   0.254E-02
   1 F= -.40458794E+03 E0= -.40458794E+03  d E =-.197884E-13
  in kB      -1.51870    -1.24778    -1.59248     0.65952     0.01780     0.08776
  largest force 11.6 meV/Å
point 5
DAV:  14    -0.404588016524E+03   -0.29740E-07   -0.10194E-06  1560   0.121E-02
   1 F= -.40458802E+03 E0= -.40458802E+03  d E =-.479078E-11
  in kB      -1.50458    -1.24736    -1.56367     0.62919    -0.00197     0.06402
  largest force 6.3 meV/Å
point 6
DAV:  14    -0.404588041813E+03    0.16938E-06   -0.11637E-06  1360   0.227E-02
   1 F= -.40458804E+03 E0= -.40458804E+03  d E =-.644045E-38
  in kB      -1.50013    -1.22757    -1.53357     0.62278     0.00582     0.04688
  largest force 9.8 meV/Å
point 7
DAV:  14    -0.404588031911E+03   -0.41478E-06   -0.84051E-07  1260   0.178E-02
   1 F= -.40458803E+03 E0= -.40458803E+03  d E =-.397018E-35
  in kB      -1.48738    -1.22076    -1.51712     0.59698     0.00234     0.05171
  largest force 5.2 meV/Å
point 8
DAV:  14    -0.404588011535E+03   -0.26521E-08   -0.43275E-07  1380   0.115E-02
   1 F= -.40458801E+03 E0= -.40458801E+03  d E =-.316707E-33
  in kB      -1.49542    -1.23878    -1.53773     0.60237     0.00072     0.06860
  largest force 8.8 meV/Å
point 9
DAV:  14    -0.404588033542E+03   -0.17906E-07   -0.52709E-07  1290   0.125E-02
   1 F= -.40458803E+03 E0= -.40458803E+03  d E =-.468794E-32
  in kB      -1.51218    -1.25483    -1.56079     0.62170     0.00261     0.07282
  largest force 8.2 meV/Å
point 10
DAV:  14    -0.404588028093E+03   -0.12085E-07   -0.50768E-07  1350   0.112E-02
   1 F= -.40458803E+03 E0= -.40458803E+03  d E =-.358095E-31
  in kB      -1.51111    -1.25987    -1.52844     0.61365    -0.00555     0.04902
  largest force 4.6 meV/Å
point 11
DAV:  14    -0.404588028363E+03   -0.14901E-07   -0.14183E-07  1260   0.623E-03
   1 F= -.40458803E+03 E0= -.40458803E+03  d E =-.153458E-30
  in kB      -1.50224    -1.25150    -1.51774     0.61312    -0.00571     0.04830
  largest force 5.2 meV/Å
```

Less the offset, the relaxed stress is -0.002 0.035 -0.002 0.001 -0.002 0.061 GPa, and the opposite strain's -0.006 -0.031 -0.005 0.001 -0.005 -0.061. Half their difference is 0.002 0.033 0.001 0.000 0.001 0.061 GPa. Doubled, that is 0.004 0.066 0.003 0.000 0.003 0.122 GPa, against the whole strain's 0.004 0.068 0.003 0.002 0.004 0.125. The difference has a part of 0.0006 GPa that is common to the three normal stresses, and at most 0.0026 GPa besides. The first is read as noise in the pressure, which any strain would have, and over a normal strain of 1% it is 0.06 GPa in a constant. The second holds noise as well as any curvature, and over the whole strain's smallest component, 1.5%, it is 0.18 GPa.

### The tensor

A least-squares fit of a tensor with the crystal's symmetry to all these stresses has 15 to spare. It leaves at most 0.14 GPa unexplained in a constant, and a standard deviation of 0.10 GPa. With the atoms relaxed it is, in GPa:

```
    25.7      8.8      8.5     -0.3     -0.2      0.3
     8.8     34.0      7.7     -1.6      0.8      4.5
     8.5      7.7     18.4      1.1     -0.1      0.2
    -0.3     -1.6      1.1      5.6     -0.4      0.1
    -0.2      0.8     -0.1     -0.4      6.2      0.3
     0.3      4.5      0.2      0.1      0.3      8.3
```

With the atoms clamped it is:

```
    52.3      8.7     12.6      1.2      0.0     -0.7
     8.7     55.9      9.4     -2.2      0.6      3.2
    12.6      9.4     50.4     -0.7      0.5      0.6
     1.2     -2.2     -0.7     17.4      0.6      0.4
     0.0      0.6      0.5      0.6     19.6      0.9
    -0.7      3.2      0.6      0.4      0.9     16.7
```

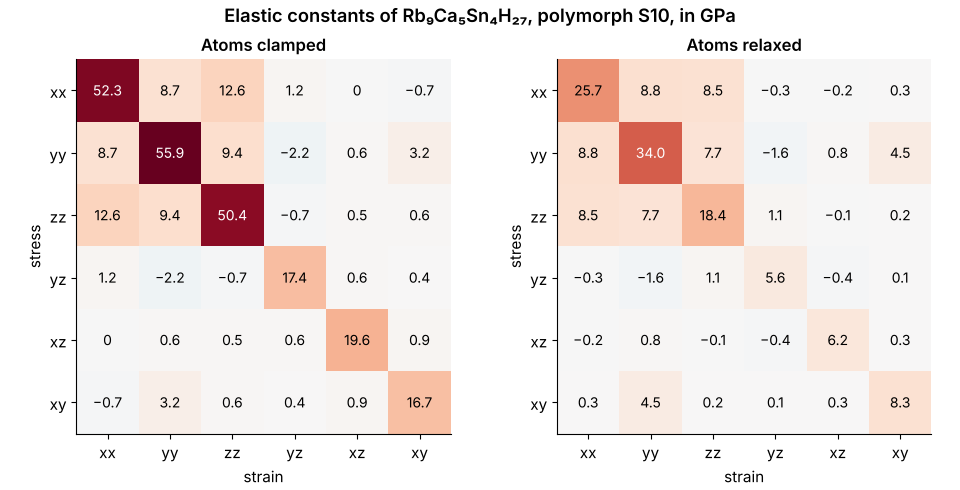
The elastic constants of polymorph S10 in GPa, with the atoms carried along by the strain (left) and after they relax (right). The atoms' own relaxation lowers the six diagonal constants by 39 to 69%.

The error bar of a constant is taken as the root of the summed squares of the fit's scatter, the change with the mesh and the change with the size of the strain, which is √(0.10² + 0.08² + 0.18²) = 0.22 GPa. A constant with an index of 1, 2 or 3 also has the noise in the pressure, which makes √(0.22² + 0.06²) = 0.23 GPa. It covers those alone, as far as the runs here test them. It leaves out the cutoff, the Fourier grids, the limit on forces, the stress left in the unstrained cell, the functional's error and the effect of temperature.

A crystal is mechanically stable if every strain costs energy, which needs all six eigenvalues to be positive in Kelvin's form, where each shear's row and column is multiplied by √2. They are 9.3, 12.2, 13.8, 14.2, 23.3 and 45.4 GPa. It is mechanically stable, since the tensor's least eigenvalue is 9.3 GPa, for a strain in the proportions ε₁ = 0.13, ε₂ = 0.18, ε₃ = −0.39, ε₄ = 1, ε₅ = 0.24, ε₆ = −0.26. This tests uniform strains only. The atoms relax within each strained cell's own size and symmetry, so an unstable vibration need not show.

In 2 of the 15 cells the relaxation stopped above the limit on forces, at up to 8 meV/Å.

### A polycrystal's moduli

The compliance is the tensor's inverse. In 1/TPa it is:

```
   48.18    -8.39   -19.02     4.26     2.39     3.37
   -8.39    37.72   -12.55    12.94    -3.58   -19.90
  -19.02   -12.55    69.37   -18.48     0.58     5.98
    4.26    12.94   -18.48   188.67    11.94    -9.53
    2.39    -3.58     0.58    11.94   163.75    -4.23
    3.37   -19.90     5.98    -9.53    -4.23   131.17
```

Voigt's bound gives every grain the same strain. With A = C₁₁ + C₂₂ + C₃₃ = 78.1, B = C₁₂ + C₁₃ + C₂₃ = 25.0 and D = C₄₄ + C₅₅ + C₆₆ = 20.0 GPa, the bulk modulus is (A + 2B)/9 = 14.2 GPa and the shear modulus (A − B + 3D)/15 = 7.5 GPa. Reuss's bound gives every grain the same stress. The same sums of the compliance are A′ = 155.26, B′ = -39.96 and D′ = 483.59 per TPa, so the bulk modulus is 1/(A′ + 2B′) = 13.3 GPa and the shear modulus 15/(4A′ − 4B′ + 3D′) = 6.7 GPa.

Hill's means of the two bounds are K = 13.8 GPa and G = 7.1 GPa. Young's modulus is then 9KG/(3K + G) = 18.2 GPa, and Poisson's ratio (3K − 2G)/(6K + 2G) = 0.279. The universal index of anisotropy comes from the ratios of the bounds, as 5 × 7.547/6.721 + 14.246/13.274 − 6 = 0.69, where an isotropic solid has 0.

Pugh's ratio K/G is 1.93. The larger it is, the more easily the crystal shears for its resistance to compression.

### How it depends on direction

Written with four indices, C_ijkl is the entry of Voigt's matrix, and S_ijkl is that of the compliance above, halved for each of its two pairs of indices that is a shear. Along a unit vector n, Young's modulus is 1/(S_ijkl n_i n_j n_k n_l), and the linear compressibility, by which a pressure shortens that direction, is S_ijkk n_i n_j. The shear modulus and Poisson's ratio also depend on a second direction at right angles, so the table has their ranges. The squares of the three sound speeds are the eigenvalues of C_ijkl n_j n_l over the density. The directions are those of the conventional cell.

| direction | Young's modulus (GPa) | linear compressibility (1/TPa) | shear modulus (GPa) | Poisson's ratio | sound speeds (km/s) |
| --- | --- | --- | --- | --- | --- |
| [1 0 0] | 20.8 | 20.76 | 6.1 to 7.7 | 0.17 to 0.40 | 1.50, 1.75, 3.06 |
| [0 1 0] | 19.5 | 20.18 | 5.6 to 10.0 | 0.27 to 0.33 | 1.45, 1.88, 3.27 |
| [0 0 1] | 12.8 | 36.97 | 5.9 to 6.9 | 0.22 to 0.30 | 1.49, 1.65, 2.54 |
| [1 1 0] | 32.4 | 13.85 | 5.1 to 7.2 | 0.13 to 0.42 | 1.38, 1.63, 3.69 |
| [1 −1 0] | 17.1 | 24.04 | 6.0 to 9.9 | 0.20 to 0.39 | 1.49, 1.98, 2.89 |
| [1 0 1] | 13.7 | 35.96 | 5.5 to 7.0 | 0.19 to 0.32 | 1.45, 1.62, 2.59 |
| [1 0 −1] | 13.0 | 34.68 | 6.3 to 6.8 | 0.26 to 0.28 | 1.52, 1.72, 2.60 |
| [0 1 1] | 16.3 | 36.15 | 4.8 to 6.3 | 0.12 to 0.29 | 1.35, 1.55, 2.68 |
| [0 1 −1] | 13.1 | 31.50 | 6.1 to 8.2 | 0.21 to 0.37 | 1.51, 1.78, 2.78 |
| [1 1 1] | 15.7 | 35.05 | 5.2 to 6.4 | 0.17 to 0.28 | 1.44, 1.55, 2.68 |
| [1 1 −1] | 12.6 | 29.82 | 6.5 to 8.8 | 0.23 to 0.40 | 1.55, 1.78, 2.85 |
| [1 −1 1] | 14.3 | 31.55 | 5.8 to 7.8 | 0.22 to 0.33 | 1.47, 1.77, 2.75 |
| [1 −1 −1] | 16.9 | 34.32 | 4.8 to 6.7 | 0.09 to 0.33 | 1.34, 1.58, 2.74 |

Over all directions, given as Cartesian unit vectors, Young's modulus runs from 12.1 GPa along (-0.15, -0.43, 0.89) to 33.0 GPa along (0.30, 0.95, -0.07), and the linear compressibility runs from 13.11 per TPa along (0.57, 0.82, 0.03) to 37.82 per TPa along (-0.01, -0.03, 1.00). The shear modulus runs from 4.8 to 11.4 GPa, and Poisson's ratio from 0.07 to 0.55.

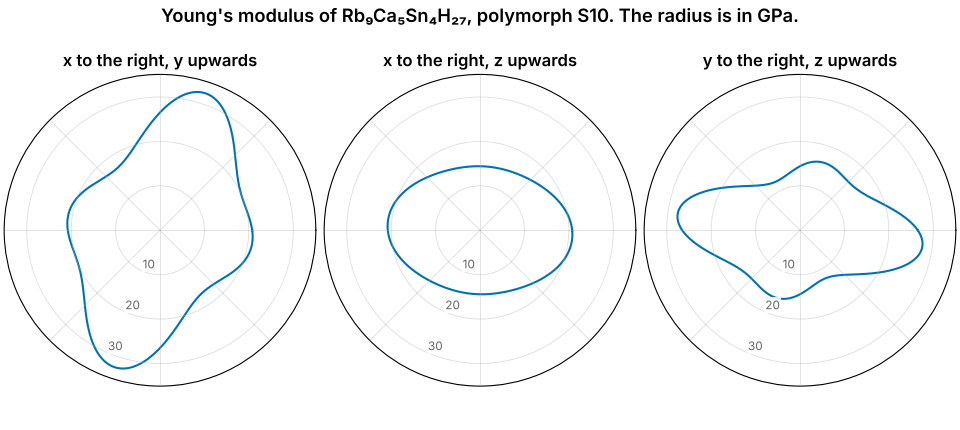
Young's modulus of polymorph S10 along each direction in the three Cartesian planes. An isotropic solid would give three equal circles. Over all directions, in these planes or not, it runs from 12.1 to 33.0 GPa.

### Sound and the Debye temperature

With the standard atomic masses, the cell's 1471.66 u in 892.92 Å³ make a density ρ of 2.737 g/cm³. In a polycrystal the longitudinal speed is √((K + 4G/3)/ρ) = 2.916 km/s and the transverse √(G/ρ) = 1.615 km/s. With these as v_l and v_t, Debye's mean speed is v = [(2/v_t³ + 1/v_l³)/3]^(−1/3) = 1.799 km/s. Averaging the single crystal's own 1/v³ over directions gives 1.770 km/s instead. With 45 atoms in the cell, Debye's wave number is k_D = (6π² N/V)^(1/3) = 1.4397 per Å, and the Debye temperature is ħ k_D v/k_B = 198 K. It governs the lattice's heat capacity at low temperatures, and ignores the optical branches.

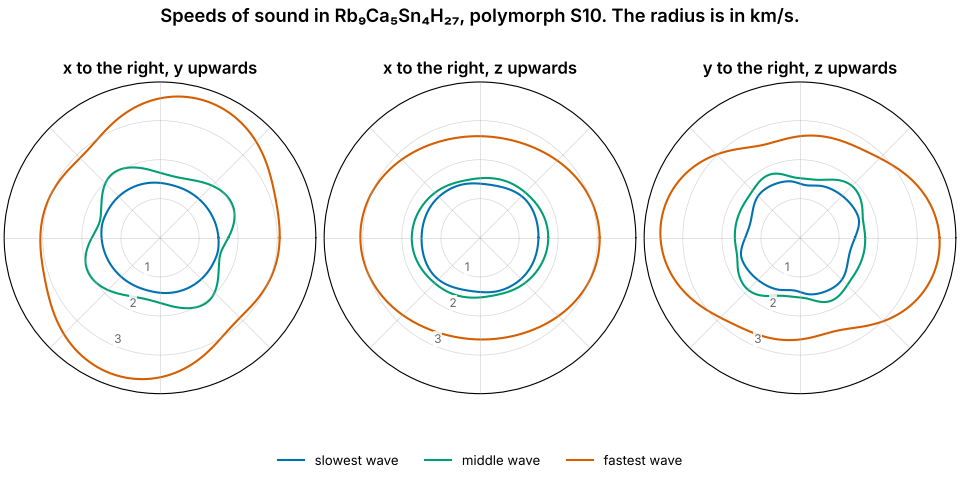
The phase speeds of the three sound waves of polymorph S10 along each direction in the three Cartesian planes. In these planes the slowest falls to 1.33 km/s, and the fastest reaches 3.69 km/s.

For error bars, the working above was repeated on 1,000 tensors. In each, every independent constant was shifted by a Gaussian draw with a standard deviation of 0.22 GPa. The noise in the pressure, 0.06 GPa, was drawn once for all the constants whose indices are both at most 3, and separately for each that has one such index. Half the range that holds the middle 68% of the results gives K = 13.8 ± 0.1 GPa, G = 7.1 ± 0.1 GPa, a Young's modulus of 18.2 ± 0.2 GPa, a Poisson's ratio of 0.279 ± 0.003, a longitudinal speed of 2.92 ± 0.01 km/s, a transverse speed of 1.61 ± 0.01 km/s and a Debye temperature of 198 ± 1 K. These leave out the uncertainty of Hill's mean itself, which the bounds put within ±0.5 GPa for K and ±0.4 GPa for G.

### Films

A film that is held to a substrate has an equal strain e in its plane and no stress on its faces. Its energy per volume is M e², where M is the plane's biaxial modulus, and its strain along the normal is proportional to e. The tensor gives these for the low-index planes:

| plane | biaxial modulus (GPa) | normal strain over e | energy at a misfit of 2% (meV/atom) |
| --- | --- | --- | --- |
| (1 0 0) | 22.5 | -0.75 | 1.1 |
| (0 1 0) | 24.4 | -0.66 | 1.2 |
| (0 0 1) | 30.7 | -0.91 | 1.5 |
| (1 1 0) | 22.3 | -0.66 | 1.1 |
| (1 0 1) | 22.6 | -0.80 | 1.1 |
| (1 0 −1) | 22.7 | -0.76 | 1.1 |
| (1 −1 0) | 30.8 | -0.64 | 1.5 |
| (0 1 1) | 23.3 | -0.84 | 1.2 |
| (0 1 −1) | 26.8 | -0.51 | 1.3 |
| (1 1 1) | 22.0 | -0.73 | 1.1 |
| (1 1 −1) | 22.4 | -0.64 | 1.1 |
| (1 −1 1) | 29.9 | -0.69 | 1.5 |
| (1 −1 −1) | 31.7 | -0.64 | 1.6 |

### How far to trust it

These are the constants of a perfect crystal at 0 K without vibrations. Warming usually softens a crystal, and pores soften a polycrystal much more. No error bar here covers the functional's own error. The cell has no centre of inversion, so a strain may polarise it. These constants are at zero electric field, and the sound speeds leave out the stiffening that such a polarisation would bring.

## Compression and biaxial strain of Rb9Ca5Sn4H27, polymorph S10

The elastic constants hold for small strains. These calculations go further, to see how the crystal stiffens under pressure, which of its bonds give way, and what it would cost to hold it to a substrate. They also follow its gap.

### The set-up

The settings and the unstrained structure are those of the elastic constants: VASP with plane waves up to 600 eV and r²SCAN+rVV10, in a cell of 45 atoms with a 4×3×1 k-mesh. There is no spin polarisation or spin–orbit coupling. Normal stresses first have the finite basis's offset taken off, which the strained cells put at 0.156 GPa, with tension positive, times the unstrained volume over the cell's own. The unstrained cell keeps a stress of -0.003 -0.001 -0.003 0.002 -0.001 0.001 GPa, with tension positive and in the order xx, yy, zz, yz, xz, xy. All pressures, stresses and energies here are counted from the unstrained cell's. A gap is the least over the k-mesh and the two k-points at which an earlier k-mesh had its band edges, so an edge that moved elsewhere, or to another k-point that was equivalent before the strain, would be missed. The k-points are in the calculated cell's reciprocal vectors. A relaxation starts from a guess in the open learned potential PET-OMat, as far as that stays near the start, and DFT takes it to forces under 10 meV/Å, or 20 after eight points. One that doesn't get there may end by repeating its best geometry. For each point the listings have VASP's last cycle, its energy in eV and its stress, and then the largest force. The stress is in kbar, in the order xx, yy, zz, xy, yz, zx, and is positive in compression, so a tenth of the mean of the first three is a pressure in GPa. The unstrained cell's last point was:

```
DAV:  14    -0.404589339173E+03   -0.17710E-07   -0.15997E-07  1260   0.649E-03
   1 F= -.40458934E+03 E0= -.40458934E+03  d E =-.148391E-30
  in kB      -1.53439    -1.55402    -1.53629    -0.00988    -0.02068     0.01115
```

The levels, in eV, are:

```
on the mesh  k = 0.0000 0.0000 0.0000  highest filled 1.2200  lowest empty 3.1665
at an edge   k = 0.0000 0.0000 0.0000  highest filled 1.2198  lowest empty 3.1665
at an edge   k = 0.0000 0.0000 0.5000  highest filled 1.2156  lowest empty 3.1434
```

The gap is 3.1434 − 1.2200 = 1.9234 eV.

### Under pressure

At each pressure the cell and the atoms relax to the least enthalpy, E + PV. The cell keeps its atoms and whatever symmetry it has, so a transition that needs a larger or less symmetric one would not show. Space groups are those found within 0.01 Å.

At a target of 1.00 GPa the points were:

```
point 1
DAV:  22    -0.404397991449E+03   -0.54373E-06   -0.12274E-05  2370   0.253E-02
   1 F= -.40439799E+03 E0= -.40439799E+03  d E =-.117448E-19
  in kB       7.61419     7.88414     7.89165    -0.00935     0.51820    -0.05679
  largest force 341.6 meV/Å
point 2
DAV:  18    -0.404389893468E+03   -0.56863E-06   -0.14291E-05  2360   0.355E-02
   1 F= -.40438989E+03 E0= -.40438989E+03  d E =-.623961E-15
  in kB       8.03311     7.39199     8.11361    -0.29801     0.53229    -0.01835
  largest force 779.3 meV/Å
point 3
DAV:  15    -0.404401557810E+03   -0.16680E-05   -0.13411E-05  2220   0.284E-02
   1 F= -.40440156E+03 E0= -.40440156E+03  d E =-.446363E-13
  in kB       8.30797     8.75788     8.83775     0.00938     0.19237     0.03211
  largest force 116.9 meV/Å
point 4
DAV:  26    -0.404406955483E+03   -0.13787E-05   -0.30256E-06  2300   0.154E-02
   1 F= -.40440696E+03 E0= -.40440696E+03  d E =-.596955E-12
  in kB       8.25561     8.66278     8.45454    -0.03400    -0.03496     0.00231
  largest force 98.7 meV/Å
point 5
DAV:  24    -0.404403577503E+03   -0.18454E-05   -0.47484E-06  2390   0.182E-02
   1 F= -.40440358E+03 E0= -.40440358E+03  d E =-.617615E-11
  in kB       8.33922     8.23285     8.34495    -0.07622     0.17165    -0.02528
  largest force 287.6 meV/Å
point 6
DAV:  22    -0.404409957289E+03   -0.10501E-05   -0.22260E-06  1550   0.196E-02
   1 F= -.40440996E+03 E0= -.40440996E+03  d E =-.130600E-40
  in kB       8.36526     8.50015     8.44960    -0.04771     0.04459     0.01080
  largest force 19.7 meV/Å
point 7
DAV:  14    -0.404412535294E+03   -0.33520E-07   -0.13665E-05  2100   0.279E-02
   1 F= -.40441254E+03 E0= -.40441254E+03  d E =-.241366E-40
  in kB       8.40536     8.27414     8.40271    -0.00009     0.14020     0.05266
  largest force 152.8 meV/Å
point 8
DAV:  13    -0.404411429834E+03   -0.16698E-05   -0.16176E-05  2240   0.291E-02
   1 F= -.40441143E+03 E0= -.40441143E+03  d E =-.665405E-40
  in kB       8.32376     8.41612     8.39013    -0.02704     0.05280     0.01889
  largest force 16.8 meV/Å
point 9
DAV:  15    -0.404412458886E+03   -0.14449E-05   -0.41887E-06  2240   0.172E-02
   1 F= -.40441246E+03 E0= -.40441246E+03  d E =-.227295E-40
  in kB       8.29985     8.36590     8.37663    -0.01152     0.03398     0.01719
  largest force 27.8 meV/Å
point 10
DAV:  11    -0.404412616864E+03   -0.98079E-06   -0.11047E-05  2100   0.257E-02
   1 F= -.40441262E+03 E0= -.40441262E+03  d E =-.137770E-40
  in kB       8.41159     8.32553     8.34336    -0.03785    -0.02966    -0.00691
  largest force 34.5 meV/Å
point 11
DAV:  13    -0.404412920745E+03   -0.18181E-05   -0.13563E-05  2100   0.223E-02
   1 F= -.40441292E+03 E0= -.40441292E+03  d E =-.998409E-11
  in kB       8.48028     8.43764     8.34403    -0.02590    -0.11530    -0.00415
  largest force 52.4 meV/Å
point 12
DAV:  13    -0.404413592521E+03    0.14042E-05   -0.17940E-05  2300   0.670E-02
   1 F= -.40441359E+03 E0= -.40441359E+03  d E =-.467292E-41
  in kB       8.46441     8.35804     8.36137    -0.00504    -0.05057    -0.00019
  largest force 20.9 meV/Å
point 13
DAV:  18    -0.404411942724E+03   -0.80178E-06   -0.72403E-06  2180   0.243E-02
   1 F= -.40441194E+03 E0= -.40441194E+03  d E =-.740391E-41
  in kB       8.47261     8.32123     8.47781     0.00600     0.05841    -0.00201
  largest force 50.4 meV/Å
point 14
DAV:  15    -0.404413370065E+03   -0.96353E-06   -0.62575E-06  1950   0.223E-02
   1 F= -.40441337E+03 E0= -.40441337E+03  d E =-.123839E-40
  in kB       8.36519     8.33749     8.34371     0.01291     0.00685     0.01594
  largest force 6.3 meV/Å
```

The last point's cell, positions and forces are:

```
  volume of cell :      833.44
      direct lattice vectors                 reciprocal lattice vectors
     5.876648640  0.079508241  0.007497706     0.169447480  0.051725964  0.013878411
    -2.620179538  8.546657243  0.136812397    -0.001603882  0.116097282  0.025976217
    -0.223028001 -3.687003092 16.464804261    -0.000063835 -0.000988252  0.060513448

 POSITION                                       TOTAL-FORCE (eV/Angst)
 -----------------------------------------------------------------------------------
      4.29553      0.53000      6.07182         0.002586      0.000853      0.002297
      3.67276      2.27933      1.37670        -0.000062     -0.001038      0.000400
     -0.86064      6.78226      7.79435        -0.000250     -0.000276     -0.000561
     -2.28999      4.44796     15.88865        -0.001056     -0.000919      0.000225
      0.63277      6.33971      4.84049        -0.000050     -0.000484      0.000910
      1.29940     -0.55690      5.37694        -0.003954     -0.004749     -0.000389
      3.61226      2.87385      4.31188        -0.000349     -0.000827     -0.000042
      1.99710     -0.89659     15.80396        -0.000344     -0.002259     -0.000108
     -1.06227      1.16355     16.10412        -0.000073     -0.000753      0.000062
      2.59327     -1.17087     10.99666         0.000749     -0.000399      0.000350
      3.31073     -0.04243     13.27192        -0.000107     -0.000632     -0.000082
      0.23014      4.31235     15.86870         0.001890     -0.001838     -0.001467
      0.30964      0.19947     10.21428         0.001277     -0.001174     -0.000401
      3.90110      0.04447      5.64608        -0.003455     -0.002995     -0.002165
      3.88657      1.42932     11.11809         0.000638      0.000154     -0.000108
      0.30802     -0.13817     13.09981         0.000379     -0.000992     -0.000311
      1.77258      2.82563     12.94190        -0.000112     -0.001772     -0.000738
     -0.84285      1.66125      7.73011        -0.000332     -0.000659     -0.000148
      1.38970      0.16317      5.16922         0.003934      0.003823      0.001124
      1.44357      2.37769     10.31812        -0.000521     -0.000290     -0.000441
     -1.25039      4.24656     11.42373        -0.000494     -0.000524     -0.000440
      2.15914      3.53523      6.33873        -0.000087      0.000189      0.001461
      4.71966     -2.74669     12.66684         0.001115     -0.000581      0.000041
      0.52465      4.51720      9.35989        -0.000394      0.000449     -0.000383
      3.63973      4.16136      9.10732        -0.000700      0.000684     -0.000476
      2.63947      6.27188     10.25142        -0.000855     -0.000154      0.000155
      3.21287      6.33515      4.93068         0.001499      0.000116      0.001793
     -1.09315      5.99041      9.83062        -0.000837      0.001858      0.000545
      4.69088     -0.73514     11.58965        -0.003557      0.004487     -0.001438
      1.83759      0.83598     11.82526        -0.002831      0.003816      0.001130
      2.22347      4.24808     11.07724         0.000040      0.002714     -0.000086
     -0.66225      2.51924      9.77197         0.000569      0.002583      0.001004
      2.06627      1.11135      7.88349        -0.000174      0.000001     -0.000460
      1.87218      1.98047     15.98274         0.001453     -0.001766      0.000754
      4.78834     -1.36476     15.29877        -0.000566     -0.001629     -0.000785
      1.89233     -2.54960     13.53017         0.000095      0.000859      0.001316
     -1.15248      2.38528     13.72478        -0.001286     -0.000662      0.000469
     -0.92145      4.60873      2.29486         0.000324      0.001441      0.000298
      5.17271      0.75523      3.15181         0.000725      0.001630     -0.001078
      2.02628      6.39626      7.55514        -0.000651      0.004400     -0.000511
     -0.93144      4.21945      6.44098        -0.000378     -0.000277      0.000390
      1.90853      2.32042      1.05717         0.001941      0.005983      0.000230
     -0.79322      7.96432      0.72122         0.002648     -0.000365      0.000926
      1.84977      3.09517      4.57522         0.001310     -0.003287     -0.002076
      1.96051      5.86758      3.72206         0.000303     -0.004737     -0.001186
 -----------------------------------------------------------------------------------
    total drift:                               -0.003417      0.027797      0.000129
```

The levels, in eV, are:

```
on the mesh  k = 0.0000 0.0000 0.0000  highest filled 1.6565  lowest empty 3.4249
at an edge   k = 0.0000 0.0000 0.0000  highest filled 1.6563  lowest empty 3.4247
at an edge   k = 0.0000 0.0000 0.5000  highest filled 1.6509  lowest empty 3.4082
```

The gap is 3.4082 − 1.6565 = 1.7517 eV.

At a target of 2.00 GPa the points were:

```
point 1
DAV:  19    -0.404047423800E+03   -0.59882E-06   -0.19252E-05  2310   0.337E-02
   1 F= -.40404742E+03 E0= -.40404742E+03  d E =-.432403E-29
  in kB      17.34180    16.98375    17.53920    -0.26404     0.47503    -0.02136
  largest force 190.1 meV/Å
point 2
DAV:  20    -0.404032595978E+03   -0.20336E-05   -0.13902E-05  2670   0.314E-02
   1 F= -.40403260E+03 E0= -.40403260E+03  d E =-.399634E-29
  in kB      18.03810    18.12709    18.06991    -0.19773     0.18035    -0.16061
  largest force 166.2 meV/Å
point 3
DAV:  16    -0.404024875941E+03   -0.10485E-05   -0.83867E-06  2150   0.258E-02
   1 F= -.40402488E+03 E0= -.40402488E+03  d E =-.171869E-20
  in kB      18.47281    18.81197    18.46627     0.13029     0.12457     0.01454
  largest force 96.1 meV/Å
point 4
DAV:  19    -0.404025328159E+03   -0.22833E-06   -0.24986E-06  1650   0.230E-02
   1 F= -.40402533E+03 E0= -.40402533E+03  d E =-.143864E-17
  in kB      18.51938    18.64236    18.51998     0.07549     0.06994     0.04053
  largest force 42.3 meV/Å
point 5
DAV:  14    -0.404035328934E+03   -0.15043E-05   -0.17194E-05  2160   0.226E-02
   1 F= -.40403533E+03 E0= -.40403533E+03  d E =-.708075E-17
  in kB      18.21236    18.09887    18.20761    -0.02475     0.08027     0.01639
  largest force 64.8 meV/Å
point 6
DAV:  27    -0.404038029524E+03   -0.16936E-05   -0.14103E-05  2160   0.250E-02
   1 F= -.40403803E+03 E0= -.40403803E+03  d E =-.146136E-17
  in kB      18.13592    18.08442    18.15592    -0.03962     0.01611    -0.01501
  largest force 26.6 meV/Å
point 7
DAV:  13    -0.404032070109E+03   -0.18394E-05   -0.12087E-05  2340   0.280E-02
   1 F= -.40403207E+03 E0= -.40403207E+03  d E =-.115005E-16
  in kB      18.26985    18.26871    18.33122    -0.00519    -0.01357     0.01128
  largest force 11.8 meV/Å
point 8
DAV:  16    -0.404023184572E+03   -0.29312E-06   -0.12137E-05  2180   0.233E-02
   1 F= -.40402318E+03 E0= -.40402318E+03  d E =-.138546E-15
  in kB      18.23811    18.24751    18.28821     0.03913    -0.01537     0.02622
  largest force 29.9 meV/Å
point 9
DAV:  12    -0.404018025207E+03   -0.16841E-05   -0.21191E-05  2310   0.316E-02
   1 F= -.40401803E+03 E0= -.40401803E+03  d E =-.662583E-16
  in kB      18.51852    18.50314    18.54780    -0.00588    -0.02676     0.01891
  largest force 12.3 meV/Å
```

The last point's cell, positions and forces are:

```
  volume of cell :      790.97
      direct lattice vectors                 reciprocal lattice vectors
     5.792812716  0.123418274  0.002336627     0.171529344  0.051283800  0.014241786
    -2.516757635  8.374611617  0.155589695    -0.002528059  0.118161383  0.026234383
    -0.266897476 -3.587820276 16.134058807    -0.000000462 -0.001146923  0.061725629

 POSITION                                       TOTAL-FORCE (eV/Angst)
 -----------------------------------------------------------------------------------
      4.20056      0.60100      5.94064        -0.007917     -0.007298     -0.003610
      3.68941      2.17701      1.38078         0.004562     -0.002821      0.003066
     -0.83023      6.73558      7.60681        -0.000252      0.000885     -0.000299
     -2.23625      4.33629     15.60196        -0.003762      0.002210     -0.002555
      0.62953      6.32661      4.66779        -0.002737      0.001199     -0.001412
      1.27202     -0.50907      5.31279        -0.000958     -0.011073      0.003806
      3.61213      2.85689      4.26005        -0.000755     -0.000382      0.000913
      1.95685     -0.89192     15.50947        -0.000005     -0.001640      0.001052
     -1.02596      1.13446     15.81503        -0.001148     -0.005733     -0.002524
      2.54433     -1.15817     10.86465         0.000317     -0.000451      0.000197
      3.25542      0.03160     13.07607        -0.000226      0.000246     -0.000148
      0.27211      4.19784     15.62142         0.001850     -0.000837     -0.002079
      0.35571      0.12081      9.98441        -0.000359     -0.000227     -0.000226
      3.78384      0.13281      5.51424         0.004837      0.006413      0.005273
      3.82879      1.46730     10.89232        -0.000877      0.000019     -0.000493
      0.29509     -0.09558     12.90607        -0.000337     -0.000288      0.000496
      1.69805      2.84949     12.70693        -0.001120      0.000438     -0.001140
     -0.83503      1.62758      7.51862        -0.000489     -0.000580     -0.000900
      1.37773      0.20442      5.08779         0.002407      0.009196     -0.001150
      1.41114      2.36039     10.10137        -0.000781      0.000283     -0.000834
     -1.20544      4.19682     11.18208        -0.001631      0.000356     -0.001016
      2.15468      3.58219      6.24931        -0.000414      0.001154      0.000680
      4.71605     -2.65608     12.44621        -0.000741      0.000718     -0.000950
      0.50429      4.48481      9.11252        -0.000759      0.000488     -0.001363
      3.56734      4.17699      8.89043        -0.000691      0.001246     -0.000428
      2.54957      6.23035     10.01819        -0.000713      0.000871      0.000385
      3.20621      6.33459      4.72159        -0.000689     -0.002508      0.001271
     -1.09252      5.97847      9.63742         0.003045     -0.003664      0.001034
      4.61992     -0.66199     11.39592         0.001343     -0.002614     -0.002900
      1.79493      0.86097     11.62391         0.001814      0.001389     -0.001290
      2.17477      4.23075     10.84371        -0.002912      0.000027      0.000210
     -0.66708      2.51558      9.53873        -0.000645     -0.002860      0.001335
      2.04940      1.15897      7.70759         0.001253     -0.002255     -0.000493
      1.85998      1.92559     15.65178         0.001724      0.012047      0.002107
      4.72595     -1.33450     15.03071         0.002507      0.003649      0.001520
      1.88509     -2.51492     13.29395        -0.001405     -0.000591     -0.001126
     -1.16178      2.39233     13.48982         0.005359      0.000170     -0.000637
     -0.89192      4.44005      2.28924        -0.000121      0.008610      0.001341
      5.16451      0.77058      3.16656         0.003640      0.002047      0.002545
      2.01521      6.36013      7.35646        -0.001305     -0.012157     -0.001469
     -0.88631      4.22601      6.29541        -0.002133     -0.002091      0.000181
      1.92699      2.24083      1.09540        -0.003127     -0.006698     -0.003069
     -0.71918      7.72242      0.78766         0.000942      0.003796      0.004028
      1.85352      3.07983      4.50091         0.001493      0.001244      0.004875
      1.93699      5.80853      3.54774         0.001915      0.008068     -0.004203
 -----------------------------------------------------------------------------------
    total drift:                                0.001045      0.012480      0.002157
```

The levels, in eV, are:

```
on the mesh  k = 0.0000 0.0000 0.0000  highest filled 1.9992  lowest empty 3.6739
at an edge   k = 0.0000 0.0000 0.0000  highest filled 1.9991  lowest empty 3.6738
at an edge   k = 0.0000 0.0000 0.5000  highest filled 1.9931  lowest empty 3.6595
```

The gap is 3.6595 − 1.9992 = 1.6603 eV.

At a target of 4.00 GPa the points were:

```
point 1
DAV:  22    -0.402963157448E+03   -0.18544E-05   -0.70176E-06  2100   0.191E-02
   1 F= -.40296316E+03 E0= -.40296316E+03  d E =-.832712E-14
  in kB      37.97512    35.61504    37.32774    -0.12890     1.47678     0.15178
  largest force 249.3 meV/Å
point 2
DAV:  27    -0.402956271664E+03   -0.99167E-06   -0.36512E-06  1890   0.207E-02
   1 F= -.40295627E+03 E0= -.40295627E+03  d E =-.605880E-19
  in kB      38.75396    37.70494    37.92894     0.15253     0.23440    -0.34033
  largest force 262.1 meV/Å
point 3
DAV:   5    -0.402921565428E+03    0.49029E-07   -0.23795E-06  1710   0.265E-02
   1 F= -.40292157E+03 E0= -.40292157E+03  d E =-.147156E-27
  in kB      38.36434    39.89589    37.75951     0.44773     0.09364    -0.45567
  largest force 299.2 meV/Å
point 4
DAV:  21    -0.402938338638E+03   -0.19143E-05   -0.17839E-05  2630   0.353E-02
   1 F= -.40293834E+03 E0= -.40293834E+03  d E =-.585291E-14
  in kB      38.22792    39.34209    38.10357     0.26629    -0.17717    -0.23635
  largest force 413.8 meV/Å
point 5
DAV:  22    -0.402948515592E+03    0.13777E-05   -0.22578E-06  1710   0.208E-02
   1 F= -.40294852E+03 E0= -.40294852E+03  d E =-.564093E-29
  in kB      38.62389    37.56693    38.67356     0.52342     0.47820     0.05886
  largest force 418.7 meV/Å
point 6
DAV:  18    -0.402918046598E+03   -0.13372E-05   -0.12783E-05  2250   0.283E-02
   1 F= -.40291805E+03 E0= -.40291805E+03  d E =-.426616E-29
  in kB      37.72089    36.38944    37.84742    -0.36728     0.79972     0.11253
  largest force 1032.6 meV/Å
point 7
DAV:   5    -0.402954757955E+03   -0.65549E-06   -0.25545E-06  1680   0.270E-02
   1 F= -.40295476E+03 E0= -.40295476E+03  d E =-.699165E-14
  in kB      38.34153    38.08466    38.20032     0.37692    -0.16893    -0.05715
  largest force 147.5 meV/Å
point 8
DAV:   5    -0.402951306239E+03    0.12558E-05   -0.29729E-06  1680   0.407E-02
   1 F= -.40295131E+03 E0= -.40295131E+03  d E =-.246549E-18
  in kB      38.37103    38.30845    38.22570     0.23148     0.06781     0.04200
  largest force 129.3 meV/Å
point 9
DAV:  25    -0.402923104887E+03   -0.53519E-06   -0.63598E-06  1700   0.185E-02
   1 F= -.40292310E+03 E0= -.40292310E+03  d E =-.722171E-31
  in kB      38.23303    38.61705    38.32493     0.24709     0.00834    -0.20390
  largest force 53.7 meV/Å
point 10
DAV:  16    -0.402931570792E+03   -0.19569E-05   -0.15666E-05  2490   0.310E-02
   1 F= -.40293157E+03 E0= -.40293157E+03  d E =-.753013E-32
  in kB      38.20018    37.77160    38.43505    -0.00738     0.06269     0.03654
  largest force 216.4 meV/Å
point 11
DAV:   5    -0.402941154869E+03   -0.12605E-06   -0.31494E-06  1680   0.330E-02
   1 F= -.40294115E+03 E0= -.40294115E+03  d E =-.611460E-19
  in kB      38.29556    38.06992    38.25054     0.11239     0.01454     0.01235
  largest force 88.3 meV/Å
point 12
DAV:  14    -0.402935758489E+03   -0.19077E-05   -0.15360E-05  2070   0.269E-02
   1 F= -.40293576E+03 E0= -.40293576E+03  d E =-.595076E-39
  in kB      38.10117    38.29821    38.25135    -0.03356    -0.07439     0.01444
  largest force 116.7 meV/Å
point 13
DAV:   5    -0.402935760007E+03    0.36765E-06   -0.26619E-06  1680   0.294E-02
   1 F= -.40293576E+03 E0= -.40293576E+03  d E =-.372853E-14
  in kB      38.12880    38.31134    38.26828    -0.02344    -0.06812     0.01689
  largest force 117.3 meV/Å
point 14
DAV:  18    -0.402919925970E+03   -0.18598E-05   -0.16403E-05  3190   0.485E-02
   1 F= -.40291993E+03 E0= -.40291993E+03  d E =-.172426E-31
  in kB      38.31733    37.35976    37.92670    -0.12487     0.50049     0.11259
  largest force 674.8 meV/Å
point 15
DAV:  11    -0.402929722006E+03   -0.18987E-05   -0.19017E-05  2250   0.252E-02
   1 F= -.40292972E+03 E0= -.40292972E+03  d E =-.103696E-31
  in kB      38.25746    38.17576    38.24400     0.07929    -0.09797    -0.03667
  largest force 45.5 meV/Å
point 16
DAV:   9    -0.402929306748E+03   -0.18988E-05   -0.19478E-05  2160   0.236E-02
   1 F= -.40292931E+03 E0= -.40292931E+03  d E =-.186598E-31
  in kB      38.28589    38.27975    38.28901     0.06457    -0.06741    -0.00514
  largest force 30.6 meV/Å
point 17
DAV:  14    -0.402929307939E+03   -0.20445E-05   -0.10593E-05  2080   0.233E-02
   1 F= -.40292931E+03 E0= -.40292931E+03  d E =-.611895E-30
  in kB      38.27852    38.13614    38.33291    -0.08132     0.03372     0.04833
  largest force 41.8 meV/Å
point 18
DAV:  19    -0.402930379917E+03    0.15499E-05   -0.44391E-06  1860   0.191E-02
   1 F= -.40293038E+03 E0= -.40293038E+03  d E =-.601125E-30
  in kB      38.28798    38.28894    38.29080     0.01839    -0.05103    -0.00374
  largest force 12.2 meV/Å
point 19
DAV:  10    -0.402934425600E+03   -0.15915E-05   -0.17395E-05  1980   0.296E-02
   1 F= -.40293443E+03 E0= -.40293443E+03  d E =-.216219E-29
  in kB      38.19589    38.12313    38.20275    -0.00594    -0.03418    -0.00152
  largest force 21.7 meV/Å
point 20
DAV:  10    -0.402930846081E+03   -0.16955E-05   -0.14164E-05  2220   0.286E-02
   1 F= -.40293085E+03 E0= -.40293085E+03  d E =-.169047E-28
  in kB      38.24010    38.16499    38.23166     0.01761     0.00840     0.00432
  largest force 20.0 meV/Å
point 21
DAV:  11    -0.402925320573E+03   -0.92869E-06   -0.15462E-05  2160   0.416E-02
   1 F= -.40292532E+03 E0= -.40292532E+03  d E =-.209233E-28
  in kB      38.28432    38.24082    38.27234     0.00013    -0.00666     0.01811
  largest force 10.3 meV/Å
```

The last point's cell, positions and forces are:

```
  volume of cell :      731.93
      direct lattice vectors                 reciprocal lattice vectors
     5.650408278  0.190851749 -0.015949639     0.175320826  0.050334718  0.015092353
    -2.347765762  8.121105560  0.188086868    -0.004024288  0.121358793  0.026500241
    -0.364286016 -3.445023651 15.721287756     0.000226013 -0.001400851  0.063306288

 POSITION                                       TOTAL-FORCE (eV/Angst)
 -----------------------------------------------------------------------------------
      4.04095      0.69910      5.76286         0.000437      0.000009     -0.000048
      3.70739      2.01951      1.35084         0.000090     -0.001420      0.000198
      1.56416     -1.48526      7.20576         0.000051     -0.001104     -0.000866
     -2.20394      4.19064     15.23200        -0.001522     -0.000705     -0.001245
      0.62443      6.30393      4.48673         0.001162     -0.000345     -0.001791
      1.21091     -0.44181      5.33161         0.000888      0.001624     -0.001750
      3.59867      2.83596      4.18655         0.000867     -0.000051     -0.000029
      1.85512     -0.87266     15.12367        -0.000103     -0.000289     -0.000527
     -0.99798      1.10911     15.44714        -0.000271     -0.000937     -0.000511
      2.41537     -1.09783     10.65529        -0.000524      0.001428     -0.000926
      3.12939      0.12840     12.81453        -0.000198     -0.000103     -0.000291
      0.28428      4.04958     15.30972        -0.001346      0.001121     -0.001397
      0.30951      0.14731      9.71907         0.000442      0.000696      0.000140
      3.59652      0.25990      5.33136        -0.000490      0.000612      0.000201
      3.68118      1.55841     10.62305        -0.000350      0.000592     -0.000732
      0.24213     -0.04281     12.67001        -0.000305     -0.000115     -0.000127
      1.55762      2.90065     12.41973         0.000082     -0.000021     -0.000504
     -0.80531      1.56160      7.23716        -0.000071     -0.000314      0.000469
      1.32482      0.25069      5.04704        -0.001402     -0.001060     -0.000102
      1.36502      2.34200      9.83297        -0.000337      0.000669      0.000411
     -1.11572      4.10734     10.87670        -0.000474      0.000554     -0.000437
      2.13492      3.60265      6.12826         0.000752     -0.001330      0.002432
      2.30808      5.59839     12.31932         0.000019      0.000737     -0.001041
      0.49996      4.39883      8.79204        -0.000158      0.000640      0.000361
      3.45443      4.17247      8.61188        -0.000138      0.001038      0.000142
      2.43481      6.18031      9.72137        -0.000488      0.000770     -0.000325
      3.19720      6.26698      4.49620         0.000719      0.001305     -0.000817
     -1.05654      5.89175      9.39498         0.006085     -0.007470      0.003774
      4.46549     -0.54417     11.13691        -0.002163      0.001684     -0.003094
      1.68374      0.91605     11.38152         0.003934     -0.000076     -0.000568
      2.10811      4.19172     10.54466        -0.001089      0.001177      0.003206
     -0.66633      2.45994      9.24342         0.001189     -0.001587      0.002492
      2.02946      1.20899      7.52588         0.001605      0.006555     -0.004146
      1.80231      1.86814     15.22829        -0.000867      0.000554     -0.000424
      4.58383     -1.25974     14.66711         0.000319      0.000909      0.000239
      1.84828     -2.46238     12.98054         0.001534     -0.000685     -0.000134
     -1.20489      2.39962     13.18937        -0.001383     -0.000068     -0.001017
     -0.84993      4.21309      2.27261        -0.002058      0.000259     -0.001252
      5.12460      0.81070      3.17385         0.001050     -0.000967      0.003289
      1.99870      6.28304      7.10274        -0.002452     -0.001129     -0.003007
     -0.82034      4.20149      6.11255        -0.001117      0.001078     -0.000383
      1.94984      2.14250      1.12642        -0.002555      0.001827     -0.001325
     -0.62492      7.39546      0.86191         0.004022      0.003288     -0.000282
      1.84659      3.04760      4.39476        -0.001639     -0.003546      0.005242
      1.89440      5.73456      3.35335        -0.001746     -0.005807      0.006504
 -----------------------------------------------------------------------------------
    total drift:                               -0.001590     -0.002111      0.001188
```

The levels, in eV, are:

```
on the mesh  k = 0.0000 0.0000 0.0000  highest filled 2.5205  lowest empty 4.0902
at an edge   k = 0.0000 0.0000 0.0000  highest filled 2.5205  lowest empty 4.0901
at an edge   k = 0.0000 0.0000 0.5000  highest filled 2.5137  lowest empty 4.0771
```

The gap is 4.0771 − 2.5205 = 1.5566 eV.

Together, the points are:

| pressure (GPa) | volume (Å³/atom) | energy (meV/atom) | a, b, c (Å) | space group | gap (eV) | Ca–H (Å) | Rb–H (Å) | Sn–H (Å) |
| --- | --- | --- | --- | --- | --- | --- | --- | --- |
| 0.000 | 19.843 | 0.00 | 5.9454, 9.1539, 17.6771 | P1 | 1.923 | 2.3048 | 3.0389 | 1.8102 |
| 1.000 | 18.521 | 3.91 | 5.8772, 8.9403, 16.8740 | P1 | 1.752 | 2.2901 | 2.9866 | 1.8103 |
| 2.027 | 17.577 | 12.70 | 5.7941, 8.7460, 16.5303 | P1 | 1.660 | 2.2774 | 2.9303 | 1.8085 |
| 4.015 | 16.265 | 36.98 | 5.6537, 8.4558, 16.0984 | P1 | 1.557 | 2.2512 | 2.8501 | 1.8047 |

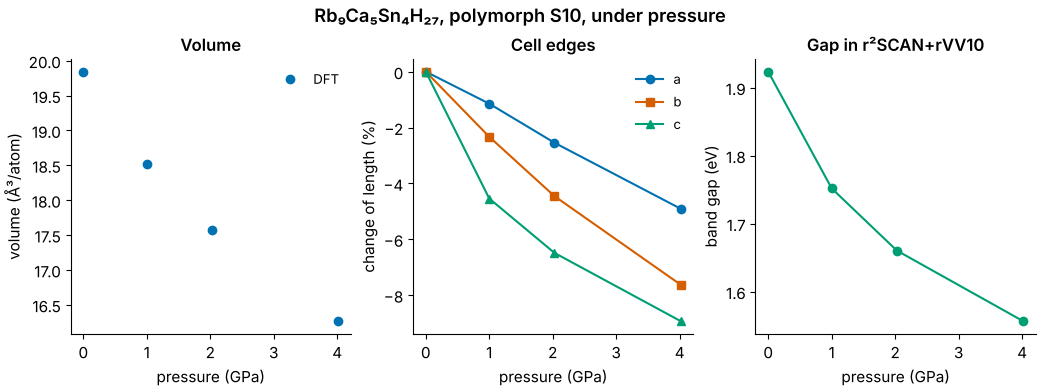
The volume of polymorph S10 against pressure (left), and the change in its cell's edges (middle) and its gap in DFT (right). That is the conventional P1 cell of these runs, whose a, b and c at rest are 5.95, 9.15 and 17.68 Å. At 4.02 GPa the volume is 18.0% smaller than at rest.

### As a strained film

The (0 0 1) planes are the lattice's most widely spaced, with the normal (0.00, 0.00, 1.00), and are the one orientation tried for a film. That plane is stretched or squeezed equally in all directions, as a substrate would hold it, with a positive misfit for a stretch, while the atoms, the thickness and the tilt of the cell's third axis relax. The cell is bulk crystal, with no surface or interface.

At a misfit of -2.0% the points were:

```
point 1
DAV:  28    -0.404440363598E+03   -0.16050E-05   -0.26465E-06  1840   0.192E-02
   1 F= -.40444036E+03 E0= -.40444036E+03  d E =-.193306E-32
  in kB      11.89770    12.82247     3.36144     0.56134    -0.16010     0.06376
  largest force 479.1 meV/Å
point 2
DAV:  44    -0.404512356011E+03    0.17655E-05   -0.48135E-06  1590   0.191E-02
   1 F= -.40451236E+03 E0= -.40451236E+03  d E =-.139785E-16
  in kB       4.97970     7.00178    -0.78441     0.98793    -0.16708     0.05038
  largest force 28.2 meV/Å
point 3
DAV:  23    -0.404516283855E+03    0.84208E-06   -0.12294E-05  2460   0.225E-02
   1 F= -.40451628E+03 E0= -.40451628E+03  d E =-.122046E-13
  in kB       3.86287     5.82780    -1.56834     1.16214    -0.24512    -0.10299
  largest force 126.4 meV/Å
point 4
DAV:  34    -0.404510535945E+03   -0.19874E-05   -0.58220E-06  1890   0.258E-02
   1 F= -.40451054E+03 E0= -.40451054E+03  d E =-.654284E-12
  in kB       2.68721     4.54045    -2.19534     1.31367     0.01134     0.00001
  largest force 117.7 meV/Å
point 5
DAV:  19    -0.404518063245E+03   -0.97874E-06   -0.10599E-05  2360   0.226E-02
   1 F= -.40451806E+03 E0= -.40451806E+03  d E =-.538078E-13
  in kB       3.91993     5.87797    -1.49359     1.24209    -0.01683     0.04350
  largest force 89.3 meV/Å
point 6
DAV:  17    -0.404518424991E+03   -0.39842E-06   -0.48141E-06  1800   0.149E-02
   1 F= -.40451842E+03 E0= -.40451842E+03  d E =-.474793E-13
  in kB       3.77382     5.54020    -1.57783     1.16641     0.01869     0.04820
  largest force 47.1 meV/Å
point 7
DAV:  11    -0.404518820240E+03   -0.16762E-05   -0.14265E-05  2160   0.222E-02
   1 F= -.40451882E+03 E0= -.40451882E+03  d E =-.637604E-13
  in kB       3.78242     5.49949    -1.62087     1.14789    -0.00919     0.02795
  largest force 20.2 meV/Å
point 8
DAV:  15    -0.404518745703E+03    0.67904E-06   -0.71843E-06  1910   0.221E-02
   1 F= -.40451875E+03 E0= -.40451875E+03  d E =-.871519E-13
  in kB       3.83356     5.45216    -1.62565     1.12979    -0.08860    -0.02313
  largest force 69.8 meV/Å
point 9
DAV:  13    -0.404519060565E+03   -0.70020E-06   -0.80484E-06  1920   0.217E-02
   1 F= -.40451906E+03 E0= -.40451906E+03  d E =-.134353E-13
  in kB       3.90045     5.48972    -1.55606     1.08969    -0.09991    -0.01988
  largest force 65.9 meV/Å
point 10
DAV:  11    -0.404519296663E+03   -0.20013E-05   -0.16497E-05  2340   0.258E-02
   1 F= -.40451930E+03 E0= -.40451930E+03  d E =-.292008E-13
  in kB       3.82622     5.57153    -1.56856     1.11333    -0.01241     0.04371
  largest force 22.6 meV/Å
point 11
DAV:  17    -0.404514073251E+03   -0.12787E-05   -0.73749E-06  2130   0.250E-02
   1 F= -.40451407E+03 E0= -.40451407E+03  d E =-.344328E-12
  in kB       4.07803     6.13468    -1.41440     1.09102     0.18954     0.19069
  largest force 206.8 meV/Å
point 12
DAV:  14    -0.404519196408E+03   -0.85984E-06   -0.18026E-05  2310   0.291E-02
   1 F= -.40451920E+03 E0= -.40451920E+03  d E =-.544523E-13
  in kB       3.92967     5.67281    -1.52628     1.11046     0.01230     0.05783
  largest force 41.4 meV/Å
point 13
DAV:  13    -0.404519325115E+03   -0.99826E-07   -0.56873E-06  1990   0.179E-02
   1 F= -.40451933E+03 E0= -.40451933E+03  d E =-.494028E-13
  in kB       3.94573     5.72034    -1.53225     1.08887    -0.00468     0.04586
  largest force 18.1 meV/Å
```

The last point's cell, positions and forces are:

```
  volume of cell :      872.78
      direct lattice vectors                 reciprocal lattice vectors
     5.826505529  0.000869158  0.009877084     0.171597522  0.054482791  0.014046331
    -2.711724404  8.551141135 -0.040212942    -0.000062913  0.117049594  0.026812358
    -0.159985476 -4.016383499 17.533183548    -0.000096811  0.000237765  0.057088290

 POSITION                                       TOTAL-FORCE (eV/Angst)
 -----------------------------------------------------------------------------------
      4.26866      0.50681      6.22109         0.008788      0.011951      0.010424
      3.59241      2.43410      1.20644         0.000451     -0.001149      0.001049
     -0.85822      6.59403      8.33493         0.001420     -0.000105     -0.000097
     -2.36446      4.16975     16.71282         0.000206     -0.000748      0.000511
      0.56715      6.03080      5.46447         0.002018     -0.000758     -0.000296
      1.28534     -0.70587      5.98763         0.002267      0.006740     -0.002529
      3.57089      2.74109      4.30387        -0.000688     -0.000631      0.000242
      1.95827     -1.16263     16.67913         0.000404     -0.000086      0.000061
     -1.08328      1.00579     16.91586         0.000236     -0.000624     -0.000234
      2.56078     -1.52512     11.75055         0.001631      0.000106      0.000588
      3.27284     -0.33124     13.99670         0.000563     -0.000272      0.000172
      0.16752      4.12432     16.56680         0.000634     -0.000273     -0.000278
      0.27256     -0.09003     10.85461         0.000607      0.000086     -0.000218
      3.92613     -0.01091      5.79528        -0.007579     -0.011395     -0.010406
      3.88688      1.05639     11.81164         0.000686     -0.000359      0.000844
      0.31412     -0.35815     13.83264         0.001000      0.000001     -0.000020
      1.76351      2.52617     13.56471         0.001115      0.000015      0.000133
     -0.87080      1.29324      8.34058         0.001686      0.000243     -0.000077
      1.28630     -0.00865      5.70217        -0.000797     -0.007540      0.003556
      1.43558      2.04359     10.93274         0.000329     -0.000124     -0.000635
     -1.25919      3.96537     12.00229         0.000111      0.000093      0.000032
      2.11130      2.93463      6.40528         0.000916     -0.000527     -0.000629
      4.70816     -3.06652     13.44839         0.000536      0.000180      0.000595
      0.50285      4.14692      9.90836         0.000523      0.000451     -0.000438
      3.57097      3.72193      9.67085         0.001645     -0.000036      0.000074
      2.58089      5.92885     10.80503         0.001547     -0.000274     -0.000881
      3.12061      5.91726      5.64904        -0.000212      0.000053     -0.002165
     -1.10454      5.64413     10.31278        -0.008253      0.000013     -0.003483
      4.66721     -1.08778     12.32698        -0.000471     -0.001083      0.002180
      1.82867      0.52872     12.46623         0.001036      0.000692      0.002398
      2.15907      3.93246     11.66126        -0.007929      0.004445     -0.006007
     -0.68066      2.19238     10.38599        -0.004684      0.000074     -0.000588
      2.03984      1.00117      8.39351         0.002737      0.000891      0.001198
      1.82186      1.66724     16.60561        -0.002094      0.002336      0.007636
      4.73940     -1.62242     16.14332        -0.000860     -0.000627     -0.000309
      1.85112     -2.79359     14.31656        -0.000729     -0.000178     -0.000759
     -1.13904      2.14701     14.39953        -0.001010     -0.001331      0.001355
     -0.94517      4.80379      2.23327        -0.002474     -0.003014      0.003082
      4.92658      0.61191      2.95099        -0.002569     -0.000969     -0.000858
      4.74792     -1.77158      8.14274         0.002254      0.000581     -0.004291
     -0.95624      3.91839      6.84441         0.000381      0.000739     -0.000744
      1.82200      2.46736      0.90077         0.001797      0.000926     -0.002339
     -0.86370      8.10472      0.40391         0.000885      0.004857      0.000378
      1.79570      2.83403      4.60369         0.001702     -0.002721     -0.002240
      1.92523      5.73761      4.32714         0.000238     -0.000648      0.004012
 -----------------------------------------------------------------------------------
    total drift:                               -0.018548      0.001325      0.004550
```

The levels, in eV, are:

```
on the mesh  k = 0.0000 0.0000 0.0000  highest filled 1.3351  lowest empty 3.2706
at an edge   k = 0.0000 0.0000 0.0000  highest filled 1.3352  lowest empty 3.2706
at an edge   k = 0.0000 0.0000 0.5000  highest filled 1.3314  lowest empty 3.2480
```

The gap is 3.2480 − 1.3352 = 1.9128 eV.

At a misfit of +2.0% the points were:

```
point 1
DAV:  22    -0.404454490067E+03   -0.88150E-06   -0.96186E-06  2370   0.303E-02
   1 F= -.40445449E+03 E0= -.40445449E+03  d E =-.147914E-21
  in kB     -12.70349   -13.37286    -5.43112    -0.52020     0.10963    -0.03259
  largest force 440.8 meV/Å
point 2
DAV:  19    -0.404516575200E+03    0.22498E-05   -0.17415E-05  2920   0.393E-02
   1 F= -.40451658E+03 E0= -.40451658E+03  d E =-.250729E-26
  in kB      -7.16863    -8.81664    -1.92764    -0.88554     0.09494     0.05351
  largest force 31.1 meV/Å
point 3
DAV:  16    -0.404519788543E+03   -0.14110E-05   -0.12685E-05  2100   0.239E-02
   1 F= -.40451979E+03 E0= -.40451979E+03  d E =-.322301E-23
  in kB      -6.83102    -8.44966    -1.49726    -0.85750     0.04270    -0.01417
  largest force 13.4 meV/Å
point 4
DAV:  13    -0.404520616062E+03   -0.14785E-05   -0.17658E-05  2100   0.291E-02
   1 F= -.40452062E+03 E0= -.40452062E+03  d E =-.654940E-23
  in kB      -6.85537    -8.49121    -1.53748    -0.85812    -0.02719     0.01677
  largest force 14.8 meV/Å
point 5
DAV:  21    -0.404517178453E+03    0.36101E-06   -0.17906E-05  2430   0.304E-02
   1 F= -.40451718E+03 E0= -.40451718E+03  d E =-.263305E-24
  in kB      -6.51787    -8.19594    -1.33523    -0.77271    -0.18734     0.05295
  largest force 113.1 meV/Å
point 6
DAV:  20    -0.404521452832E+03   -0.74811E-06   -0.12027E-05  2580   0.364E-02
   1 F= -.40452145E+03 E0= -.40452145E+03  d E =-.219130E-22
  in kB      -6.81175    -8.43256    -1.55009    -0.82039    -0.04651     0.02237
  largest force 15.8 meV/Å
point 7
DAV:  12    -0.404521861428E+03   -0.12078E-05   -0.21402E-05  2290   0.374E-02
   1 F= -.40452186E+03 E0= -.40452186E+03  d E =-.165865E-22
  in kB      -6.76207    -8.40526    -1.54004    -0.79335    -0.03688     0.02023
  largest force 22.2 meV/Å
point 8
DAV:  15    -0.404522454828E+03   -0.21447E-05   -0.16242E-05  2070   0.234E-02
   1 F= -.40452245E+03 E0= -.40452245E+03  d E =-.592708E-23
  in kB      -6.68269    -8.28659    -1.54938    -0.70208    -0.05082     0.00149
  largest force 47.7 meV/Å
point 9
DAV:  18    -0.404522092745E+03    0.20646E-07   -0.63662E-06  1950   0.271E-02
   1 F= -.40452209E+03 E0= -.40452209E+03  d E =-.606237E-22
  in kB      -6.92992    -8.49523    -1.70474    -0.78442    -0.05056    -0.00208
  largest force 21.4 meV/Å
point 10
DAV:  15    -0.404521518918E+03   -0.20678E-05   -0.33707E-06  1740   0.218E-02
   1 F= -.40452152E+03 E0= -.40452152E+03  d E =-.143926E-21
  in kB      -6.69489    -8.15732    -1.37126    -0.78597    -0.05402    -0.02283
  largest force 34.8 meV/Å
point 11
DAV:   5    -0.404522082716E+03   -0.20213E-07   -0.13330E-06  1680   0.194E-02
   1 F= -.40452208E+03 E0= -.40452208E+03  d E =-.785827E-13
  in kB      -6.70439    -8.26209    -1.40162    -0.78896    -0.04255     0.00442
  largest force 10.9 meV/Å
```

The last point's cell, positions and forces are:

```
  volume of cell :      913.08
      direct lattice vectors                 reciprocal lattice vectors
     6.064323102  0.000904142  0.001547066     0.164887430  0.052220994  0.014308517
    -2.822416815  8.900171445  0.042300588    -0.000023547  0.112222941  0.026716532
    -0.192276163 -4.022621632 16.896875089    -0.000015038 -0.000285727  0.059114347

 POSITION                                       TOTAL-FORCE (eV/Angst)
 -----------------------------------------------------------------------------------
      4.26928      0.49394      6.00284         0.001345      0.003095      0.000595
      3.67555      2.52368      1.29437        -0.002714      0.000541     -0.000347
     -0.92106      6.88663      8.04351        -0.000166      0.000304     -0.001258
     -2.41191      4.47665     16.25223        -0.000293     -0.001321     -0.000590
      0.68541      6.32761      5.15423        -0.000605      0.000136     -0.000484
      1.16203     -0.64499      5.57660        -0.000918     -0.004458      0.000284
      3.62560      2.84505      4.24749         0.000160      0.000781     -0.000431
      2.06508     -1.07688     16.09607        -0.001179     -0.000404      0.000039
     -1.13113      1.12501     16.42133        -0.000498     -0.001067     -0.000471
      2.69131     -1.36402     11.13896        -0.001442     -0.000482     -0.001533
      3.41013     -0.25959     13.47948        -0.000544      0.000220     -0.000150
      0.12879      4.39071     16.05581         0.000954     -0.000242     -0.000839
      0.21624      0.16266     10.49390        -0.000393     -0.000123     -0.000610
      3.90034     -0.03664      5.61524        -0.002042     -0.001126     -0.002353
      3.96817      1.20845     11.30613         0.000162      0.000898     -0.001803
      0.31916     -0.31694     13.31573        -0.000153      0.000423     -0.000493
      1.90803      2.67273     13.18748        -0.000336      0.000329     -0.000450
     -0.89571      1.51952      7.99864        -0.000218     -0.000385     -0.001253
      1.22105      0.08123      5.38348         0.000227      0.005789     -0.001597
      1.44437      2.29794     10.58870        -0.000184     -0.000117     -0.000750
     -1.39416      4.23140     11.71054        -0.000409      0.000078     -0.000592
      2.23022      3.27821      6.36434         0.000205     -0.000086     -0.000201
      4.73635     -3.04300     12.91607        -0.000189      0.000070     -0.001303
      0.51910      4.46122      9.67987        -0.000433      0.000044     -0.001126
      3.77756      4.00108      9.35746        -0.000297      0.000261     -0.001098
      2.80238      6.28034     10.49965         0.000160      0.000136     -0.000732
      3.25364      6.23933      5.36990         0.000359      0.000279     -0.000801
     -1.12487      5.91643     10.02976         0.002189      0.006550      0.001984
      4.82393     -0.99133     11.82014         0.002357     -0.001738      0.004152
      1.90191      0.66358     12.02826         0.001984     -0.002032      0.008125
      2.27906      4.19779     11.30432         0.001451      0.000465      0.002283
     -0.70015      2.42742     10.05480         0.001187      0.001273     -0.002427
      2.10840      1.04140      8.13500        -0.002100     -0.001527     -0.003443
      1.90455      1.88681     16.25192         0.000590      0.002401      0.007431
      4.90704     -1.52326     15.60306         0.001209     -0.000079      0.002113
      1.90833     -2.75112     13.81479         0.000022      0.000487      0.000875
     -1.17174      2.28092     13.95030         0.000418     -0.001181      0.002824
     -0.93292      4.93739      2.26690         0.000337     -0.001334     -0.000422
      5.19839      0.68572      2.95880         0.002224      0.000449      0.002160
      4.92939     -1.82526      7.80085        -0.002581     -0.009893     -0.003875
     -1.01841      4.19432      6.61072        -0.000554      0.000673     -0.001581
      1.91571      2.47193      0.92106         0.003450      0.001785      0.001353
     -0.84756      8.43797      0.55050        -0.001505     -0.001764      0.001730
      1.86697      3.07206      4.58123        -0.001188     -0.000060      0.000525
      2.06227      5.95262      4.05594        -0.000046      0.001952     -0.003460
 -----------------------------------------------------------------------------------
    total drift:                               -0.001207     -0.000702      0.000316
```

The levels, in eV, are:

```
on the mesh  k = 0.0000 0.0000 0.0000  highest filled 1.1179  lowest empty 3.0680
at an edge   k = 0.0000 0.0000 0.0000  highest filled 1.1181  lowest empty 3.0679
at an edge   k = 0.0000 0.0000 0.5000  highest filled 1.1135  lowest empty 3.0437
```

The gap is 3.0437 − 1.1181 = 1.9256 eV.

The stress that the unstrained cell keeps does work on any strain, which would favour one sign. So the strain energy is the energy less V₀ σ₀:ε, where ε is the whole strain of the relaxed cell. Together, the points are:

| misfit (%) | energy (meV/atom) | strain energy (meV/atom) | from the elastic tensor (meV/atom) | mean tension in the plane (GPa) | strain along the normal (%) | space group | gap (eV) |
| --- | --- | --- | --- | --- | --- | --- | --- |
| -2.0 | 1.56 | 1.55 | 1.52 | -0.641 | 1.77 | P1 | 1.913 |
| 0.0 | 0.00 | 0.00 | 0.00 | 0.000 | 0.00 | P1 | 1.923 |
| 2.0 | 1.49 | 1.50 | 1.52 | 0.597 | -1.71 | P1 | 1.926 |

The elastic tensor gives this plane a biaxial modulus M of 30.7 GPa, an energy of M e² per volume, and a strain along the normal of -0.91 e. The strain energies depart from that as the response stops being linear.

A strain can split a band edge or change which band it is, so the gap's slope is given for each side, from the unstrained point and the nearest other. For each 1% by which the misfit rises it is +5 meV when squeezed and +1 meV when stretched.

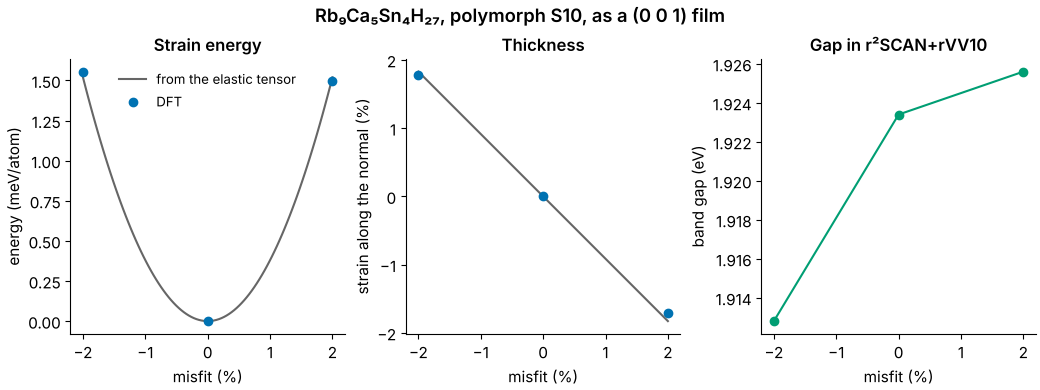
The strain energy of polymorph S10 when its (0 0 1) plane is stretched or squeezed equally in all directions (left), and its strain along the normal (middle) and its gap in DFT (right). The grey lines are what the elastic tensor predicts.

Between 0.00 and 1.00 GPa an atom of Rb moves by 0.66 Å, so the structure has rearranged, and any fits, slopes and changes of lengths use only the points before that.

Too few pressures are left for a fit.

### How far to trust it

These runs follow this polymorph alone, in its own cell and symmetry, so they would miss most transitions. These gaps are those of r²SCAN+rVV10, which are usually too small, so their changes mean more than their sizes.

## Ideal strength of Rb9Ca5Sn4H27, polymorph S10

The ideal strength is the highest stress that a perfect crystal bears before it gives way. A real one fails at its flaws far sooner, but the ideal strength sets the limit, and shows which bonds go first and whether shear or tension is the easier way to fail.

The settings and the unstrained structure are those of the elastic constants: VASP with plane waves up to 600 eV and r²SCAN+rVV10, in a cell of 45 atoms with a 4×3×1 k-mesh. There is no spin polarisation or spin–orbit coupling. A load is applied in steps, each to the last one's relaxed cell. One strain is imposed, and the other five and the atoms relax until those stresses match the unstrained cell's, to forces under 10 meV/Å, or 20 after eight points. A relaxation starts from a guess in the open learned potential PET-OMat, where that stays near the start. That guess could break a bond too soon, so where the stress falls by over 3% straight after its highest, the step is done again without it. A load ends once its stress has fallen by about 2% from its highest, or after twelve steps, or at a step that doesn't settle. So only the first peak is found, which may be a slip or a change of structure rather than a fracture. The first pull is across the most widely spaced planes. The shear slides the most widely spaced planes along their shortest repeat, in one sense only. The cell keeps whatever symmetry the load leaves it, so a weaker way of failing that breaks that symmetry, or needs a larger cell, would be missed. The numbers of k-points and of points in the Fourier grids stay as they were, so along a stretch the k-mesh gets finer and the grids coarser.

For each point the listings have VASP's last cycle, its energy in eV and its stress, and then the largest force. The stress is in kbar, in the order xx, yy, zz, xy, yz, zx, and is positive in compression. In the tables it is multiplied by −0.1 and resolved on the load. It is the true stress, and the strain is the engineering one. Normal stresses first have the finite basis's offset taken off, which is 0.156 GPa, with tension positive, times the unstrained volume over the cell's own. The unstrained cell keeps a stress of -0.003 -0.001 -0.003 0.002 -0.001 0.001 GPa, with tension positive and in the order xx, yy, zz, yz, xz, xy. Indices are the conventional cell's, and Cartesian directions refer to the frame that has x along a and y in the plane of a and b. The unstrained cell's last point was:

```
DAV:  14    -0.404589339173E+03   -0.17710E-07   -0.15997E-07  1260   0.649E-03
   1 F= -.40458934E+03 E0= -.40458934E+03  d E =-.148391E-30
  in kB      -1.53439    -1.55402    -1.53629    -0.00988    -0.02068     0.01115
```

Gaps are followed on the k-mesh alone, whose points are in the calculated cell's reciprocal vectors, so the true one may be smaller.

The levels, in eV, are:

```
on the mesh  k = 0.0000 0.0000 0.0000  highest filled 1.2200  lowest empty 3.1665
```

The gap is 3.1665 − 1.2200 = 1.9465 eV.

### The pull across (0 0 1)

In Cartesian axes the pull is along (0.00, 0.00, 1.00). Each step adds a strain of 4% to the last cell.

Step 1:

```
point 1
DAV:  25    -0.404381549670E+03   -0.22265E-05   -0.11991E-05  2220   0.196E-02
   1 F= -.40438155E+03 E0= -.40438155E+03  d E =-.354477E-32
  in kB      -5.95982    -4.86696   -19.44001    -0.21925     0.15402    -0.13794
  largest force 559.9 meV/Å
point 2
DAV:  21    -0.404516310192E+03   -0.10112E-05   -0.21057E-05  2610   0.335E-02
   1 F= -.40451631E+03 E0= -.40451631E+03  d E =-.307952E-38
  in kB      -1.42387    -1.52817    -7.03020     0.08143    -0.19689     0.08512
  largest force 117.9 meV/Å
point 3
DAV:   5    -0.404523421321E+03    0.10190E-06   -0.22323E-06  1680   0.258E-02
   1 F= -.40452342E+03 E0= -.40452342E+03  d E =-.457827E-17
  in kB      -1.47729    -1.57121    -7.47964    -0.00436    -0.06964    -0.01818
  largest force 35.8 meV/Å
point 4
DAV:  18    -0.404524563539E+03   -0.18192E-05   -0.14090E-05  2840   0.325E-02
   1 F= -.40452456E+03 E0= -.40452456E+03  d E =-.328176E-35
  in kB      -1.50262    -1.57998    -7.50229    -0.02668    -0.00278     0.02896
  largest force 19.3 meV/Å
point 5
DAV:  11    -0.404524914401E+03   -0.90219E-06   -0.12066E-05  2430   0.240E-02
   1 F= -.40452491E+03 E0= -.40452491E+03  d E =-.870865E-34
  in kB      -1.49038    -1.51153    -7.41838    -0.01268     0.03439     0.02760
  largest force 14.3 meV/Å
point 6
DAV:  25    -0.404520285710E+03   -0.33098E-06   -0.55985E-06  2060   0.197E-02
   1 F= -.40452029E+03 E0= -.40452029E+03  d E =-.686448E-32
  in kB      -1.53669    -1.47476    -7.07832     0.07842     0.15567     0.00553
  largest force 111.7 meV/Å
point 7
DAV:  45    -0.404524947633E+03    0.20029E-05   -0.31615E-05  1830   0.657E-02
   1 F= -.40452495E+03 E0= -.40452495E+03  d E =-.124655E-38
  in kB      -1.53684    -1.45721    -7.32778    -0.00319    -0.00338     0.01862
  largest force 37.6 meV/Å
point 8
DAV:  13    -0.404524841777E+03   -0.16701E-05   -0.14251E-05  2220   0.259E-02
   1 F= -.40452484E+03 E0= -.40452484E+03  d E =-.627826E-34
  in kB      -1.52243    -1.51822    -7.03799     0.00708     0.00054     0.01027
  largest force 29.7 meV/Å
point 9
DAV:  16    -0.404525295509E+03   -0.18639E-05   -0.46121E-06  1820   0.213E-02
   1 F= -.40452530E+03 E0= -.40452530E+03  d E =-.296887E-32
  in kB      -1.52111    -1.55465    -7.31158     0.00573     0.02203     0.01041
  largest force 39.1 meV/Å
point 10
DAV:  11    -0.404525347372E+03    0.32684E-06   -0.13175E-05  2220   0.256E-02
   1 F= -.40452535E+03 E0= -.40452535E+03  d E =-.339420E-32
  in kB      -1.53495    -1.55702    -7.32191    -0.00924    -0.00694     0.02219
  largest force 12.7 meV/Å
point 11
DAV:  18    -0.404523390355E+03   -0.40292E-06   -0.12915E-05  2490   0.507E-02
   1 F= -.40452339E+03 E0= -.40452339E+03  d E =-.361427E-33
  in kB      -1.51184    -1.39632    -7.27050    -0.06188    -0.11340     0.03907
  largest force 144.2 meV/Å
point 12
DAV:  14    -0.404525264954E+03   -0.15761E-05   -0.12341E-05  2510   0.281E-02
   1 F= -.40452526E+03 E0= -.40452526E+03  d E =-.308314E-31
  in kB      -1.55467    -1.55188    -7.36541    -0.02328    -0.03282     0.00547
  largest force 24.8 meV/Å
point 13
DAV:  13    -0.404525155472E+03   -0.13016E-06   -0.15128E-05  2280   0.459E-02
   1 F= -.40452516E+03 E0= -.40452516E+03  d E =-.147627E-31
  in kB      -1.44033    -1.43588    -7.30337    -0.02827    -0.01127     0.03703
  largest force 18.2 meV/Å
```

The last point's cell, positions and forces are:

```
  volume of cell :      912.85
      direct lattice vectors                 reciprocal lattice vectors
     5.886965185  0.011663802  0.007933325     0.169742479  0.053441788  0.013689069
    -2.724038342  8.657563249 -0.021231581    -0.000263854  0.115486691  0.026002634
    -0.174609009 -4.032409688 17.907554341    -0.000075511  0.000113248  0.055867119

 POSITION                                       TOTAL-FORCE (eV/Angst)
 -----------------------------------------------------------------------------------
      4.30047      0.52220      6.38215         0.000736      0.001670      0.000862
      3.62669      2.43796      1.17935        -0.002558      0.000101      0.000957
     -0.84882      6.69218      8.59604         0.000551     -0.000056     -0.000853
     -2.40331      4.28974     17.03554        -0.001266      0.000040      0.001992
      0.59379      6.06311      5.64182        -0.000114     -0.001413     -0.001665
      1.29696     -0.68372      6.24704         0.002187     -0.016888      0.006313
      3.61384      2.77800      4.38414        -0.000443      0.000030     -0.002818
      1.98588     -1.12834     17.01571        -0.002396     -0.000217      0.000370
     -1.10204      1.05038     17.21912        -0.002877      0.000746      0.000163
      2.58341     -1.49041     11.96421        -0.002189      0.001078      0.000206
      3.30184     -0.30511     14.24444        -0.001487      0.001165     -0.000819
      0.12879      4.21678     16.88757        -0.002557      0.000192      0.003268
      0.25092     -0.01153     11.12963        -0.001397      0.001749      0.000644
      3.98245     -0.01711      5.96481        -0.000727     -0.000561     -0.003422
      3.90901      1.10943     12.05236        -0.001006      0.001124     -0.000701
      0.31056     -0.33818     14.07427        -0.001409      0.002256      0.000489
      1.79023      2.57884     13.83367        -0.001361      0.000505     -0.001407
     -0.86328      1.35984      8.59301         0.001278      0.000903     -0.000135
      1.27530      0.00677      5.95069        -0.001308      0.014336     -0.006259
      1.44957      2.12006     11.20019         0.000221      0.001030      0.000765
     -1.28886      4.04489     12.28213        -0.000556      0.001163     -0.001663
      2.16842      2.88027      6.50723        -0.001494     -0.000960      0.002290
      4.72543     -3.05420     13.68591        -0.001919      0.001041     -0.000635
      0.51737      4.22935     10.20902        -0.000518      0.000260     -0.000608
      3.62997      3.80662      9.92838        -0.000480      0.000255      0.000072
      2.64516      6.04519     11.07029        -0.000347      0.001698     -0.002026
      3.13507      5.97049      5.86119        -0.000528     -0.000363     -0.005328
     -1.09601      5.72219     10.57676        -0.002235      0.000924      0.002952
      4.70381     -1.05528     12.56483         0.008173     -0.007393      0.006647
      1.84312      0.57322     12.71867         0.004473     -0.004538     -0.005885
      2.19614      4.02232     11.92349        -0.004665     -0.006412      0.000962
     -0.67888      2.25856     10.65688        -0.004334     -0.002016      0.000755
      2.07552      1.04906      8.66047        -0.007163      0.007819     -0.005042
      1.82421      1.73723     16.90205         0.009239      0.001196      0.012352
      4.77598     -1.57644     16.44378         0.009416     -0.004816     -0.008329
      1.85941     -2.77155     14.57761         0.008257     -0.011964     -0.000062
     -1.16034      2.18181     14.66826         0.000189      0.005932     -0.001778
     -0.94354      4.86727      2.21129         0.004630      0.009044      0.011412
      4.98998      0.62819      3.02163         0.005304     -0.001575     -0.003445
      4.80843     -1.74306      8.35087        -0.007249      0.002680      0.003828
     -0.96887      3.96325      7.01544         0.003354      0.002013      0.002855
      1.85380      2.50042      0.86044        -0.002658      0.005718     -0.002381
     -0.88758      8.23879      0.35286         0.003415     -0.006081     -0.003251
      1.83931      2.86910      4.70495        -0.001773     -0.001060     -0.001227
      1.96507      5.79531      4.51193        -0.002407     -0.000354     -0.000416
 -----------------------------------------------------------------------------------
    total drift:                                0.013606      0.008353      0.018616
```

The levels, in eV, are:

```
on the mesh  k = 0.0000 0.0000 0.0000  highest filled 1.0825  lowest empty 3.1111
```

The gap is 3.1111 − 1.0825 = 2.0286 eV.

Step 2:

```
point 1
DAV:  30    -0.404191930707E+03   -0.14132E-05   -0.85093E-07  1500   0.153E-02
   1 F= -.40419193E+03 E0= -.40419193E+03  d E =-.913695E-31
  in kB      -5.64101    -4.62630   -24.22561    -0.18506     0.28987    -0.12656
  largest force 552.4 meV/Å
point 2
DAV:  20    -0.404323205529E+03   -0.16660E-05   -0.20352E-05  2310   0.252E-02
   1 F= -.40432321E+03 E0= -.40432321E+03  d E =-.144094E-33
  in kB      -1.32927    -1.48780   -11.80686     0.12167    -0.15424     0.05241
  largest force 121.5 meV/Å
point 3
DAV:   5    -0.404327075102E+03   -0.95928E-06   -0.62997E-06  1710   0.233E-02
   1 F= -.40432708E+03 E0= -.40432708E+03  d E =-.691620E-30
  in kB      -1.39165    -1.43860   -13.28503     0.00442    -0.03865    -0.02331
  largest force 22.7 meV/Å
point 4
DAV:  35    -0.404328120107E+03    0.64907E-05   -0.64408E-05  2640   0.882E-02
   1 F= -.40432812E+03 E0= -.40432812E+03  d E =-.130181E-11
  in kB      -1.39965    -1.42332   -13.13510    -0.04119    -0.01547     0.01652
  largest force 50.4 meV/Å
point 5
DAV:  34    -0.404311668641E+03   -0.19101E-05   -0.37991E-06  1820   0.190E-02
   1 F= -.40431167E+03 E0= -.40431167E+03  d E =-.148214E-27
  in kB      -2.11161    -2.06606   -12.71643    -0.12433     0.00360     0.18902
  largest force 104.2 meV/Å
point 6
DAV:  28    -0.404328007498E+03   -0.46856E-06   -0.75976E-06  1950   0.285E-02
   1 F= -.40432801E+03 E0= -.40432801E+03  d E =-.268150E-31
  in kB      -1.59831    -1.59867   -12.76515    -0.02756    -0.02751     0.03908
  largest force 21.5 meV/Å
point 7
DAV:  14    -0.404328408596E+03    0.14231E-05   -0.15573E-05  2760   0.289E-02
   1 F= -.40432841E+03 E0= -.40432841E+03  d E =-.128639E-31
  in kB      -1.56834    -1.58011   -12.83537    -0.02426    -0.01431     0.03578
  largest force 20.5 meV/Å
point 8
DAV:  19    -0.404326189610E+03   -0.80479E-06   -0.22448E-05  3050   0.239E-02
   1 F= -.40432619E+03 E0= -.40432619E+03  d E =-.215156E-32
  in kB      -1.43732    -1.46690   -13.09628    -0.00073     0.00719     0.02243
  largest force 17.3 meV/Å
point 9
DAV:  17    -0.404327694457E+03   -0.55711E-06   -0.99782E-06  2460   0.171E-02
   1 F= -.40432769E+03 E0= -.40432769E+03  d E =-.661944E-33
  in kB      -1.45392    -1.48583   -13.02812    -0.01260    -0.02418     0.01607
  largest force 16.3 meV/Å
point 10
DAV:  33    -0.404324953661E+03   -0.27714E-05   -0.37750E-05  2490   0.469E-02
   1 F= -.40432495E+03 E0= -.40432495E+03  d E =-.381500E-18
  in kB      -1.38557    -1.42082   -12.48964    -0.01069    -0.16436    -0.01855
  largest force 40.5 meV/Å
point 11
DAV:   5    -0.404328515866E+03   -0.50703E-06   -0.11645E-06  1680   0.156E-02
   1 F= -.40432852E+03 E0= -.40432852E+03  d E =-.241695E-15
  in kB      -1.54365    -1.58101   -12.89084    -0.01585    -0.04653     0.01115
  largest force 5.7 meV/Å
```

The last point's cell, positions and forces are:

```
  volume of cell :      935.73
      direct lattice vectors                 reciprocal lattice vectors
     5.840115033  0.027491806  0.008060409     0.170960562  0.053299609  0.013069620
    -2.678979102  8.594373771 -0.005890868    -0.000581168  0.116191022  0.024786562
    -0.184767415 -3.972278090 18.616364103    -0.000074205  0.000013690  0.053718366

 POSITION                                       TOTAL-FORCE (eV/Angst)
 -----------------------------------------------------------------------------------
      4.32819      0.56254      6.73250         0.001841      0.002785      0.002734
      3.63489      2.41971      1.12552         0.000619      0.000025     -0.000628
      1.84901     -1.91789      9.04635         0.000217      0.000585      0.000304
     -2.41433      4.33498     17.68448         0.001174     -0.000339     -0.000418
      0.57246      6.01423      5.93750         0.000437      0.000314      0.000712
      1.34279     -0.64654      6.66011         0.001026     -0.001885      0.001956
      3.63396      2.79273      4.57804         0.001118      0.000114      0.000228
      1.96663     -1.05169     17.67577         0.001130     -0.000602     -0.001034
     -1.10477      1.10953     17.79733         0.000004      0.000610     -0.001189
      2.54191     -1.49381     12.48333         0.000105      0.000194      0.000801
      3.27035     -0.28832     14.75593         0.000002      0.000930      0.001285
      0.11619      4.25311     17.52337        -0.000557      0.000192      0.000153
      0.25375     -0.02083     11.60885        -0.000149      0.000227      0.000660
      4.04647      0.03687      6.27495        -0.000596     -0.002597     -0.002103
      3.89195      1.13167     12.56852         0.000226      0.000873      0.000687
      0.30262     -0.32152     14.58478         0.000086      0.000521      0.000781
      1.73977      2.59270     14.31480         0.000313     -0.000136      0.003294
     -0.86389      1.36567      9.03506         0.000143      0.000220     -0.000107
      1.30427      0.03319      6.34290         0.000331      0.001999     -0.000887
      1.45267      2.10786     11.65937         0.000035      0.000294      0.000601
     -1.26329      4.03099     12.74255        -0.000096      0.000141      0.000489
      2.15006      2.77424      6.69294        -0.000244      0.000176      0.000417
      2.03889      5.56706     14.17692        -0.000039      0.000972      0.000686
      0.51257      4.20514     10.65727        -0.000203      0.000327      0.001104
      3.58510      3.81031     10.38246         0.000412      0.000086      0.000617
      2.59598      6.03281     11.53023         0.000591     -0.000012      0.001128
      3.10232      5.94475      6.19283        -0.000353      0.000569      0.000117
     -1.08891      5.71473     11.03503         0.000460      0.000329     -0.000600
      4.66803     -1.03609     13.06503         0.000657     -0.003509      0.000041
      1.82083      0.58566     13.21078        -0.001871     -0.004434     -0.003058
      2.16731      4.01666     12.39449        -0.000616     -0.000289     -0.000305
     -0.68246      2.24684     11.11913        -0.001203      0.000401     -0.001275
      2.05021      1.12244      9.06389        -0.000046      0.000224     -0.002855
      1.80092      1.80057     17.48977        -0.000377     -0.000290     -0.005081
      4.74204     -1.50672     17.02744        -0.000238     -0.000797      0.002741
      1.85500     -2.74740     15.09499        -0.000537      0.001711      0.002043
     -1.17238      2.18005     15.17797        -0.000021      0.000215      0.002195
     -0.93558      4.86440      2.21719        -0.000751      0.000647      0.001562
      4.96800      0.65819      3.11517        -0.000826     -0.000303      0.002773
      4.75559     -1.71712      8.72331         0.000027      0.000351     -0.003174
     -0.95642      3.92473      7.32900         0.000332      0.000826     -0.003316
      1.85862      2.52805      0.81654         0.000640     -0.001099      0.001795
     -0.88361      8.20705      0.28412        -0.001015     -0.000786     -0.002663
      1.85363      2.85712      4.88461        -0.001615     -0.003160     -0.002303
      1.95850      5.79578      4.81628        -0.000575      0.003380     -0.000910
 -----------------------------------------------------------------------------------
    total drift:                                0.001230     -0.001773     -0.002654
```

The levels, in eV, are:

```
on the mesh  k = 0.0000 0.0000 0.0000  highest filled 0.9380  lowest empty 3.0646
on the mesh  k = 0.5000 0.0000 0.0000  highest filled 0.8689  lowest empty 3.0539
```

The gap is 3.0539 − 0.9380 = 2.1159 eV.

Step 3:

```
point 1
DAV:  22    -0.403869025910E+03   -0.42820E-06   -0.13141E-05  2160   0.233E-02
   1 F= -.40386903E+03 E0= -.40386903E+03  d E =-.345590E-35
  in kB      -5.57308    -4.67088   -28.73451    -0.13647     0.33683    -0.16580
  largest force 541.9 meV/Å
point 2
DAV:   5    -0.404002462210E+03   -0.10081E-05   -0.25472E-06  1800   0.247E-02
   1 F= -.40400246E+03 E0= -.40400246E+03  d E =-.399341E-18
  in kB      -1.23888    -1.29869   -15.97462     0.06620    -0.10897     0.01467
  largest force 128.1 meV/Å
point 3
DAV:  17    -0.404007979100E+03   -0.17962E-05   -0.33195E-06  1980   0.166E-02
   1 F= -.40400798E+03 E0= -.40400798E+03  d E =-.367648E-12
  in kB      -1.22457    -1.53941   -17.43316     0.02992     0.06187     0.02278
  largest force 37.0 meV/Å
point 4
DAV:  23    -0.404009673190E+03   -0.16735E-05   -0.33757E-06  2080   0.181E-02
   1 F= -.40400967E+03 E0= -.40400967E+03  d E =-.157296E-39
  in kB      -1.51598    -1.45352   -17.78607    -0.02570    -0.01204     0.01572
  largest force 42.9 meV/Å
point 5
DAV:  16    -0.404010286483E+03   -0.10383E-05   -0.10602E-05  2030   0.245E-02
   1 F= -.40401029E+03 E0= -.40401029E+03  d E =-.645783E-40
  in kB      -1.47470    -1.43815   -17.14867    -0.03053    -0.06165     0.04947
  largest force 26.2 meV/Å
point 6
DAV:  20    -0.404011133494E+03   -0.61154E-07   -0.14192E-06  1700   0.123E-02
   1 F= -.40401113E+03 E0= -.40401113E+03  d E =-.124970E-39
  in kB      -1.43869    -1.50591   -16.76836    -0.04087    -0.08767    -0.00655
  largest force 32.1 meV/Å
point 7
DAV:  11    -0.404011575552E+03    0.16590E-05   -0.11972E-05  2250   0.270E-02
   1 F= -.40401158E+03 E0= -.40401158E+03  d E =-.102864E-40
  in kB      -1.42676    -1.48328   -17.02551    -0.02000    -0.04552     0.00355
  largest force 10.4 meV/Å
point 8
DAV:  10    -0.404011436739E+03   -0.16144E-05   -0.18796E-05  2100   0.344E-02
   1 F= -.40401144E+03 E0= -.40401144E+03  d E =-.102004E-39
  in kB      -1.48170    -1.50827   -17.22075    -0.00110    -0.05567    -0.00469
  largest force 14.9 meV/Å
point 9
DAV:  12    -0.404011569069E+03   -0.20274E-05   -0.93096E-06  1890   0.216E-02
   1 F= -.40401157E+03 E0= -.40401157E+03  d E =-.708594E-40
  in kB      -1.43917    -1.46404   -17.05166    -0.00710    -0.08344    -0.01062
  largest force 9.4 meV/Å
```

The last point's cell, positions and forces are:

```
  volume of cell :      960.56
      direct lattice vectors                 reciprocal lattice vectors
     5.799600152  0.040511701  0.020553301     0.172012284  0.053155850  0.011876347
    -2.641045884  8.536838048  0.042896360    -0.000897344  0.116745732  0.023094416
    -0.152641668 -3.826071732 19.335434733    -0.000180856 -0.000315509  0.051654656

 POSITION                                       TOTAL-FORCE (eV/Angst)
 -----------------------------------------------------------------------------------
      4.36158      0.61291      7.18289         0.000924     -0.000167     -0.000349
      3.61756      2.41714      1.11203         0.000348      0.000946      0.000199
      1.86279     -1.81395      9.48762         0.000522      0.001726      0.000952
     -2.37443      4.49179     18.35346         0.002162      0.000660     -0.000377
      0.55038      6.01370      6.20841        -0.000321      0.001174      0.000512
      1.38856     -0.57438      7.09681         0.000893      0.001323      0.001158
      3.67655      2.82410      4.85976        -0.000400      0.001555     -0.000287
      1.98333     -0.85468     18.38390         0.000147      0.000372      0.001555
     -1.07244      1.26454     18.35681         0.000817      0.000948      0.000295
      2.54055     -1.45006     13.00548         0.000392      0.001771      0.000345
      3.27315     -0.23340     15.27597         0.000798      0.001872      0.000215
      0.15857      4.41756     18.22849         0.001467      0.000836      0.000604
      0.29478      0.01234     12.09300         0.001263      0.001905      0.000599
      4.09294      0.12504      6.67854         0.000541      0.003767      0.000894
      3.90929      1.19185     13.08941         0.000742      0.001636      0.000246
      0.32396     -0.26938     15.09550         0.000479      0.001603      0.000147
      1.73219      2.64010     14.82061         0.000948      0.001878      0.000505
     -0.83254      1.42564      9.48538         0.000926      0.001933      0.000741
      1.33938      0.09413      6.75965         0.000685      0.001555      0.000698
      1.48376      2.14651     12.14111        -0.000033      0.002308      0.000781
     -1.21157      4.05980     13.23000         0.000247      0.001583      0.000243
      2.12958      2.73852      6.93789         0.000134      0.000497     -0.000588
      2.09351      5.56901     14.72650         0.000374      0.001469     -0.000389
      0.54425      4.24470     11.14743         0.000437      0.002041      0.000495
      3.57896      3.87329     10.87751         0.000571      0.001944      0.000509
      2.58920      6.06939     12.04524         0.000533      0.002363      0.000500
      3.06346      5.96298      6.58131        -0.000580      0.000855     -0.000777
     -1.04901      5.76279     11.53568         0.000536     -0.003460     -0.004695
      4.66800     -0.97709     13.57745        -0.001830     -0.005009     -0.003356
      1.83229      0.63933     13.71320        -0.002300     -0.004591      0.000988
      2.17095      4.05762     12.89938         0.001307     -0.002685      0.002879
     -0.65349      2.29133     11.59050         0.000612     -0.001833     -0.002298
      2.06238      1.22098      9.49573         0.000746     -0.004333      0.003977
      1.80955      1.97774     18.10386         0.001912     -0.004221     -0.004190
      4.72799     -1.35603     17.64901        -0.001893      0.000014     -0.000450
      1.87163     -2.67744     15.61271         0.000089      0.001712      0.005384
     -1.15197      2.21380     15.67304         0.002466      0.000166     -0.001503
     -0.95736      4.87450      2.22207        -0.004153     -0.005002     -0.001835
      4.97826      0.73300      3.27789        -0.002979     -0.001334      0.001214
      4.74611     -1.67537      9.13411         0.000287     -0.009125     -0.002034
     -0.92598      3.92769      7.62292        -0.001163     -0.002471      0.000938
      1.84127      2.56312      0.79806        -0.003081      0.001054     -0.000343
     -0.89440      8.19552      0.24990        -0.002075      0.000102     -0.002771
      1.88747      2.88748      5.12458        -0.002180     -0.000193      0.001324
      1.98590      5.83245      5.14632        -0.001318      0.000857     -0.002655
 -----------------------------------------------------------------------------------
    total drift:                               -0.015299     -0.050350     -0.003349
```

The levels, in eV, are:

```
on the mesh  k = 0.0000 0.0000 0.0000  highest filled 0.7659  lowest empty 2.9807
on the mesh  k = 0.5000 0.0000 0.0000  highest filled 0.7320  lowest empty 2.8733
```

The gap is 2.8733 − 0.7659 = 2.1074 eV.

Step 4:

```
point 1
DAV:  19    -0.403451304798E+03   -0.12358E-05   -0.12327E-05  2296   0.333E-02
   1 F= -.40345130E+03 E0= -.40345130E+03  d E =-.444933E-38
  in kB      -5.30325    -4.42699   -31.87545    -0.12295     0.41102    -0.22622
  largest force 529.1 meV/Å
point 2
DAV:  28    -0.403595215589E+03   -0.69319E-06   -0.55136E-06  1976   0.234E-02
   1 F= -.40359522E+03 E0= -.40359522E+03  d E =-.621319E-24
  in kB      -1.51635    -1.41017   -19.59912     0.09455     0.21500     0.05089
  largest force 127.9 meV/Å
point 3
DAV:   5    -0.403607324740E+03    0.77865E-06   -0.28437E-06  1624   0.224E-02
   1 F= -.40360732E+03 E0= -.40360732E+03  d E =-.308877E-30
  in kB      -1.42673    -1.39661   -19.95991     0.07246     0.22443     0.05453
  largest force 57.8 meV/Å
point 4
DAV:   5    -0.403607318271E+03   -0.23200E-06   -0.24926E-06  1752   0.249E-02
   1 F= -.40360732E+03 E0= -.40360732E+03  d E =-.249713E-19
  in kB      -1.42917    -1.40076   -19.96089     0.07281     0.22507     0.05419
  largest force 55.9 meV/Å
point 5
DAV:  27    -0.403614451968E+03   -0.14336E-05   -0.79142E-06  1792   0.197E-02
   1 F= -.40361445E+03 E0= -.40361445E+03  d E =-.177401E-11
  in kB      -1.34888    -1.34768   -19.35322    -0.05995     0.20832     0.08689
  largest force 39.2 meV/Å
point 6
DAV:   5    -0.403625743103E+03   -0.54747E-06   -0.30391E-06  1648   0.254E-02
   1 F= -.40362574E+03 E0= -.40362574E+03  d E =-.895923E-22
  in kB      -1.68881    -1.50435   -18.03119    -0.14670     0.18482     0.16437
  largest force 118.2 meV/Å
point 7
DAV:  18    -0.403625742147E+03   -0.11095E-05   -0.15976E-05  2512   0.373E-02
   1 F= -.40362574E+03 E0= -.40362574E+03  d E =-.705006E-30
  in kB      -1.67071    -1.48574   -18.01296    -0.14619     0.18496     0.16373
  largest force 118.3 meV/Å
point 8
DAV:   5    -0.403634029604E+03   -0.54315E-07   -0.27964E-06  1648   0.289E-02
   1 F= -.40363403E+03 E0= -.40363403E+03  d E =-.214299E-31
  in kB      -1.49028    -1.44127   -17.98732    -0.05371     0.19494     0.10955
  largest force 36.6 meV/Å
point 9
DAV:  25    -0.403647275364E+03   -0.17513E-05   -0.13532E-05  1848   0.215E-02
   1 F= -.40364728E+03 E0= -.40364728E+03  d E =-.397095E-23
  in kB      -1.34514    -1.29849   -17.32714    -0.00579     0.17279    -0.00017
  largest force 101.2 meV/Å
point 10
DAV:  33    -0.403665797869E+03   -0.88996E-07   -0.68678E-06  2016   0.224E-02
   1 F= -.40366580E+03 E0= -.40366580E+03  d E =-.401472E-23
  in kB      -1.36177    -1.26247   -16.42576     0.01380     0.07326    -0.19389
  largest force 87.8 meV/Å
point 11
DAV:  26    -0.403685243022E+03   -0.18563E-05   -0.97028E-06  1928   0.182E-02
   1 F= -.40368524E+03 E0= -.40368524E+03  d E =-.442222E-32
  in kB      -1.31280    -0.99191   -15.13082     0.03424     0.00400    -0.15440
  largest force 244.8 meV/Å
point 12
DAV:  33    -0.403713660785E+03   -0.11456E-05   -0.12137E-05  2032   0.291E-02
   1 F= -.40371366E+03 E0= -.40371366E+03  d E =-.840855E-38
  in kB      -1.30430    -1.26561   -14.24502    -0.18135    -0.03761    -0.21078
  largest force 116.9 meV/Å
point 13
DAV:  45    -0.403728784663E+03    0.47468E-07   -0.47378E-06  1456   0.185E-02
   1 F= -.40372878E+03 E0= -.40372878E+03  d E =-.188208E-34
  in kB      -1.16223    -1.34708   -13.24413    -0.16697     0.38662     0.16207
  largest force 413.2 meV/Å
point 14
DAV:  37    -0.403740036413E+03   -0.26119E-06   -0.16064E-06  1408   0.210E-02
   1 F= -.40374004E+03 E0= -.40374004E+03  d E =-.127487E-30
  in kB      -1.66705    -0.82763   -11.72409    -0.34836    -1.02162     0.11021
  largest force 822.0 meV/Å
point 15
DAV:   5    -0.403748944913E+03   -0.33923E-06   -0.48068E-06  1792   0.338E-02
   1 F= -.40374894E+03 E0= -.40374894E+03  d E =-.564345E-20
  in kB      -2.48171    -2.17070   -12.62317     0.27133    -0.85610    -0.23652
  largest force 249.9 meV/Å
point 16
DAV:  22    -0.403748946264E+03   -0.29612E-06   -0.69481E-06  2000   0.336E-02
   1 F= -.40374895E+03 E0= -.40374895E+03  d E =-.315679E-29
  in kB      -2.35375    -2.03174   -12.50351     0.27380    -0.85046    -0.23916
  largest force 249.6 meV/Å
point 17
DAV:  21    -0.403783604171E+03   -0.12659E-05   -0.62385E-06  2160   0.205E-02
   1 F= -.40378360E+03 E0= -.40378360E+03  d E =-.160446E-34
  in kB      -1.57480    -2.26607   -13.26907    -0.01217     0.62611    -0.10325
  largest force 919.2 meV/Å
point 18
DAV:  16    -0.403777661272E+03   -0.12408E-05   -0.16226E-05  2256   0.277E-02
   1 F= -.40377766E+03 E0= -.40377766E+03  d E =-.876583E-34
  in kB      -0.74260    -0.89038   -12.02840    -0.33769     0.12995     0.22556
  largest force 476.0 meV/Å
point 19
DAV:  18    -0.403796171028E+03   -0.21679E-05   -0.12946E-05  2216   0.269E-02
   1 F= -.40379617E+03 E0= -.40379617E+03  d E =-.320197E-17
  in kB      -1.65548    -1.77936   -12.67694     0.05548    -0.20281     0.06828
  largest force 301.3 meV/Å
point 20
DAV:  22    -0.403815663157E+03   -0.13769E-05   -0.59064E-06  2016   0.264E-02
   1 F= -.40381566E+03 E0= -.40381566E+03  d E =-.168042E-14
  in kB      -2.00622    -1.65607   -13.03170     0.00818     0.16220    -0.08681
  largest force 229.0 meV/Å
point 21
DAV:   5    -0.403828111440E+03   -0.17192E-06   -0.20634E-06  1688   0.231E-02
   1 F= -.40382811E+03 E0= -.40382811E+03  d E =-.161610E-15
  in kB      -1.41832    -1.20839   -12.68148    -0.16999     0.44193    -0.06609
  largest force 300.6 meV/Å
```

The last point's cell, positions and forces are:

```
  volume of cell :      980.69
      direct lattice vectors                 reciprocal lattice vectors
     5.697503118  0.001624756  0.074389396     0.175418364  0.053811892  0.006262901
    -2.654386114  8.582317318  0.606322873    -0.000219833  0.115439277  0.014315756
     0.046458369 -2.464102459 19.870722761    -0.000650000 -0.003723896  0.049865027

 POSITION                                       TOTAL-FORCE (eV/Angst)
 -----------------------------------------------------------------------------------
      4.42706      1.07667      8.00149         0.032070      0.034182      0.052769
      3.63440      3.19212      1.59106        -0.016489     -0.004123     -0.004460
      1.92438     -1.07136      9.89999        -0.016945      0.010562     -0.001728
      0.62989     -2.04391     19.25407         0.007977      0.001982     -0.004454
      0.06915      6.22398      5.87519         0.050186     -0.004790     -0.018600
      1.41088     -0.19664      7.53079        -0.006072      0.244673     -0.138938
      3.66827      3.19391      5.20956        -0.016101      0.008056     -0.006783
      2.21123      1.23711     19.40436         0.003659      0.002436     -0.011535
     -0.76881      3.53002     18.47367         0.001894      0.000656     -0.014650
      2.69451     -1.05080     13.75010        -0.005747     -0.016309     -0.014205
      3.47510      0.38548     15.81249         0.000947      0.001359     -0.001271
      3.19854     -2.00056     19.09173        -0.003829     -0.003222     -0.004335
      0.82341      0.17583     12.58311        -0.055873      0.127218      0.032529
      4.07524      0.73910      7.43383        -0.032386     -0.037011     -0.054278
      4.05243      1.61161     13.33318        -0.003737     -0.010221     -0.004890
      0.50532      0.31879     15.61494         0.001785      0.000760     -0.000637
      1.96853      3.15341     15.36374         0.003345     -0.001684     -0.004590
     -0.73991      2.45830      9.91995         0.002927     -0.002590      0.018482
      1.34942      0.40808      7.07631         0.016507     -0.259731      0.150503
      1.34255      2.80704     12.80011        -0.004469      0.003052      0.002536
     -1.21017      4.69289     13.85005        -0.003533      0.007927     -0.010414
      2.05754      3.01447      7.21706         0.003153      0.005807      0.006063
      2.21842      6.01451     15.75335         0.004968     -0.019164     -0.009522
      0.54274      5.14951     11.95280        -0.002745     -0.004282      0.002512
      3.41873      4.79099     11.63919        -0.000935      0.003513     -0.003753
      2.46215      6.76135     13.02376         0.005917     -0.000221     -0.012854
      2.19868      6.22031      7.37287        -0.038132     -0.000746     -0.049711
     -1.02772      6.67637     12.57457         0.035002     -0.108576     -0.025269
      4.80773     -0.49395     14.14952         0.011391     -0.000461      0.008806
      2.01805      1.17949     14.23067         0.019737      0.000588      0.014580
      2.06327      4.73544     13.69733        -0.015406     -0.015208     -0.008835
     -0.69876      3.26761     12.02955         0.019422     -0.019152     -0.003388
      2.05577      1.69834     10.06267        -0.005155      0.000015     -0.002663
      2.07339      4.09563     18.86511        -0.001791     -0.005133      0.002068
      4.88864      0.44468     18.53605        -0.000195      0.011068      0.007832
     -0.65763      6.50299     16.91787         0.005483      0.009403      0.007110
     -0.87702      2.87603     15.84869        -0.003004     -0.009224      0.017471
     -0.87169      5.39067      3.12841        -0.008054      0.004112     -0.003280
      4.88130      1.13738      3.41538        -0.001609      0.006848      0.003480
      2.04661      6.94149     10.21643        -0.000403     -0.009194     -0.012310
     -0.97776      4.35073      7.77262        -0.001698      0.012445     -0.007576
      1.85751      3.19065      1.24630         0.004372     -0.001311      0.016211
      1.95050      0.28532      0.55896        -0.005382      0.022063      0.003926
      1.86362      3.22014      5.41064         0.012331      0.007024     -0.002419
      1.85418      6.19117      5.59552         0.006616      0.006604      0.090472
 -----------------------------------------------------------------------------------
    total drift:                                0.000691      0.000816      0.002728
```

The levels, in eV, are:

```
on the mesh  k = 0.2500 0.3333 0.0000  highest filled 0.4203  lowest empty 2.8459
on the mesh  k = 0.0000 0.3333 0.0000  highest filled 0.3904  lowest empty 2.7404
```

The gap is 2.7404 − 0.4203 = 2.3201 eV.

The table follows the longest of each kind of bond that the unstrained crystal has, which are the contacts within 1.2 times an atom's nearest distance and under 1 Å longer than the sum of the covalent radii, or else under 1.1 times that sum, counting only a cation's distances to anions. Together, the steps are:

| strain (%) | stress (GPa) | energy (meV/atom) | volume (Å³/atom) | space group | gap on the mesh (eV) | longest Ca–H (Å) | longest Rb–H (Å) | longest Sn–H (Å) |
| --- | --- | --- | --- | --- | --- | --- | --- | --- |
| 0.00 | -0.003 | 0.00 | 19.843 | P1 | 1.946 | 2.503 | 3.410 | 1.831 |
| 4.00 | 0.577 | 1.43 | 20.286 | P1 | 2.029 | 2.498 | 3.704 | 1.832 |
| 8.16 | 1.140 | 5.80 | 20.794 | P1 | 2.116 | 2.502 | 3.945 | 1.834 |
| 12.49 | 1.560 | 12.84 | 21.346 | P1 | 2.107 | 2.519 | 4.158 | 1.835 |
| 17.18 | 1.126 | 16.92 | 21.793 | P1 | 2.320 | 3.490 | 5.529 | 1.828 |

At step 4 the atoms were still moving when the relaxation stopped, with a force of 301 meV/Å, so that row is no relaxed state. In the relaxed steps the other five stresses stay within 0.010 GPa of the unstrained cell's. The first step's rise in stress over its strain is 14.5 GPa, where the elastic tensor, calculated separately, gives 14.4 for a very small one. The work of a step is the mean of stress times volume at its two ends, times its logarithmic strain, summed over the components. Up to step 3 that comes to 12.8 meV per atom, against a rise in energy of 12.8.

The stress was at its highest in the last relaxed step, and the next step did not settle, so that stress, 1.56 GPa at a strain of 12.5%, is only a lower bound on this path's strength.

### The shear on (0 0 −1) along [1 0 0]

In Cartesian axes the plane's normal is (0.00, 0.00, -1.00), and the side that it faces slides along (1.00, 0.00, 0.00). Each step adds a strain of 5.3% to the last cell.

Step 1:

```
point 1
DAV:  26    -0.404433886646E+03   -0.53813E-06   -0.44274E-06  2060   0.278E-02
   1 F= -.40443389E+03 E0= -.40443389E+03  d E =-.305475E-31
  in kB      -1.37724    -1.23419    -0.78639     0.47452     0.32677    10.44533
  largest force 502.8 meV/Å
point 2
DAV:  25    -0.404517226697E+03   -0.13245E-05   -0.13415E-06  1590   0.175E-02
   1 F= -.40451723E+03 E0= -.40451723E+03  d E =-.112089E-34
  in kB      -1.28527    -1.81103    -1.96506    -0.09007    -0.32831     3.41276
  largest force 626.3 meV/Å
point 3
DAV:  13    -0.404520557719E+03   -0.10981E-05   -0.11453E-05  2160   0.306E-02
   1 F= -.40452056E+03 E0= -.40452056E+03  d E =-.240565E-33
  in kB      -1.33942    -1.35059    -1.24003     0.02997     0.11691     2.71797
  largest force 203.3 meV/Å
point 4
DAV:   5    -0.404530059636E+03   -0.10749E-06   -0.16028E-06  1590   0.236E-02
   1 F= -.40453006E+03 E0= -.40453006E+03  d E =-.678564E-12
  in kB      -1.69837    -1.20705    -1.34372     0.12858     0.04245     4.30838
  largest force 375.6 meV/Å
point 5
DAV:  24    -0.404533599911E+03   -0.15702E-05   -0.25273E-06  1770   0.222E-02
   1 F= -.40453360E+03 E0= -.40453360E+03  d E =-.288196E-36
  in kB      -1.81895    -1.95354    -1.85708    -0.06175    -0.01913     4.11982
  largest force 228.5 meV/Å
point 6
DAV:  18    -0.404533724196E+03   -0.85891E-06   -0.28041E-06  1720   0.182E-02
   1 F= -.40453372E+03 E0= -.40453372E+03  d E =-.112135E-35
  in kB      -1.52776    -1.50863    -1.67231    -0.02156    -0.12847     3.53282
  largest force 204.7 meV/Å
point 7
DAV:  15    -0.404535440900E+03   -0.20104E-05   -0.11334E-05  2270   0.273E-02
   1 F= -.40453544E+03 E0= -.40453544E+03  d E =-.105406E-33
  in kB      -1.44011    -1.45350    -1.44283    -0.01812    -0.01432     3.39723
  largest force 121.7 meV/Å
point 8
DAV:  12    -0.404536603732E+03   -0.14263E-05   -0.13687E-05  2310   0.264E-02
   1 F= -.40453660E+03 E0= -.40453660E+03  d E =-.564600E-33
  in kB      -1.48764    -1.50160    -1.43650    -0.03174     0.01579     3.63008
  largest force 57.6 meV/Å
point 9
DAV:  16    -0.404536696233E+03    0.18717E-05   -0.20038E-05  2610   0.403E-02
   1 F= -.40453670E+03 E0= -.40453670E+03  d E =-.632387E-32
  in kB      -1.76950    -1.78400    -1.75885    -0.01271    -0.05205     3.59748
  largest force 125.1 meV/Å
point 10
DAV:  12    -0.404537144376E+03   -0.15623E-05   -0.11856E-05  2220   0.262E-02
   1 F= -.40453714E+03 E0= -.40453714E+03  d E =-.501735E-32
  in kB      -1.49255    -1.45552    -1.51935     0.01480    -0.01285     3.51518
  largest force 22.0 meV/Å
point 11
DAV:  12    -0.404537275491E+03   -0.11192E-05   -0.82903E-06  1920   0.220E-02
   1 F= -.40453728E+03 E0= -.40453728E+03  d E =-.204911E-31
  in kB      -1.47216    -1.54997    -1.48156    -0.04023    -0.01402     3.43840
  largest force 18.1 meV/Å
```

The last point's cell, positions and forces are:

```
  volume of cell :      894.33
      direct lattice vectors                 reciprocal lattice vectors
     5.939264994  0.004237278  0.000691317     0.168330274  0.053265661  0.023422151
    -2.759288241  8.731192740 -0.025659857    -0.000084901  0.114584658  0.027085169
    -1.109964760 -4.079267511 17.253989781    -0.000006871  0.000168274  0.057996952

 POSITION                                       TOTAL-FORCE (eV/Angst)
 -----------------------------------------------------------------------------------
      3.82878      0.48644      6.02521        -0.000847      0.004182      0.001988
      3.74044      2.47185      1.23387        -0.001493     -0.000420     -0.001008
     -1.39548      6.75089      8.23598         0.000375     -0.000203     -0.000887
     -3.20668      4.30698     16.43645         0.002156      0.002592      0.001795
      0.32066      6.15156      5.11511        -0.012538      0.002648      0.005875
      0.78136     -0.63916      5.74282         0.001948      0.017490     -0.004190
      3.38029      2.72270      4.29780         0.003308     -0.000458     -0.000911
      1.20201     -1.16642     16.40965         0.001822      0.000533     -0.001976
     -1.92191      1.02916     16.69146         0.000214     -0.000307     -0.000423
      1.93392     -1.52249     11.51056        -0.000434     -0.000113     -0.000642
      2.64971     -0.34389     13.75244        -0.000786      0.000301     -0.000316
     -0.66832      4.19961     16.37764         0.004848     -0.000867     -0.004940
     -0.44281     -0.01707     10.69216         0.001905      0.000570     -0.001508
      3.55236     -0.07927      5.61268         0.000495     -0.005216     -0.003030
      3.23841      1.06639     11.54121        -0.000605     -0.000342      0.000028
     -0.38060     -0.36388     13.60355        -0.001538     -0.000902      0.000209
      1.14230      2.55064     13.37767        -0.000239      0.000183     -0.000207
     -1.40570      1.38765      8.16875         0.000586     -0.001876     -0.000050
      0.91411      0.07117      5.52521        -0.002586     -0.016807      0.002956
      0.79811      2.11101     10.76851        -0.000875      0.000000      0.000252
     -1.97904      4.03622     11.86654        -0.000718     -0.000176     -0.000585
      1.89436      3.05816      6.37454        -0.000604      0.000009      0.000133
      4.05033     -3.10894     13.21279        -0.000010      0.000270     -0.000247
     -0.12836      4.23051      9.81116         0.000458      0.000527     -0.000369
      3.03741      3.79251      9.51064         0.000061     -0.000020      0.000883
      2.05178      6.05305     10.65070        -0.000665     -0.000011     -0.000818
      2.82021      6.09254      5.72027         0.000903     -0.002390      0.004518
     -1.74465      5.71272     10.16846         0.005493      0.000204     -0.002964
      4.06024     -1.09830     12.09693        -0.002124     -0.001403      0.004787
      1.18117      0.53677     12.26199        -0.000127      0.000245      0.000407
      1.57023      4.01051     11.48410        -0.000602     -0.001550      0.000346
     -1.32461      2.25008     10.24356         0.000274      0.001731      0.001025
      1.53773      1.05121      8.28420         0.000433      0.000998     -0.000709
      1.06619      1.73509     16.42635        -0.000115      0.001017      0.001000
      4.04412     -1.61036     15.90177         0.001081      0.001459     -0.000227
      1.15297     -2.82247     14.09247         0.000431     -0.000476      0.000881
     -1.88172      2.16730     14.19392        -0.000065     -0.000131     -0.000116
     -0.96613      4.88845      2.22969         0.002180      0.000366     -0.000530
      5.00644      0.61423      2.96315        -0.002298      0.000410     -0.001229
      4.30839     -1.67637      8.02237        -0.000858     -0.003101      0.000177
     -1.29801      4.05657      6.74230        -0.001050      0.000024      0.000283
      1.97246      2.50479      0.89899        -0.001066     -0.001198      0.002927
     -0.79876      8.30563      0.45182        -0.004425     -0.002656      0.003592
      1.61524      2.95440      4.57129        -0.004848     -0.000074      0.001263
      1.86171      5.84257      4.22982         0.012546      0.004938     -0.007443
 -----------------------------------------------------------------------------------
    total drift:                               -0.001580      0.001921     -0.001595
```

The levels, in eV, are:

```
on the mesh  k = 0.0000 0.0000 0.0000  highest filled 1.2120  lowest empty 3.2032
```

The gap is 3.2032 − 1.2120 = 1.9912 eV.

Step 2:

```
point 1
DAV:  26    -0.404283730049E+03   -0.17497E-05   -0.70265E-06  2340   0.267E-02
   1 F= -.40428373E+03 E0= -.40428373E+03  d E =-.213873E-35
  in kB      -1.22772    -1.07943    -0.34735     0.33697     0.30382    13.59250
  largest force 491.4 meV/Å
point 2
DAV:  36    -0.404362379917E+03    0.11296E-07   -0.32474E-06  1910   0.230E-02
   1 F= -.40436238E+03 E0= -.40436238E+03  d E =-.389314E-39
  in kB      -1.44735    -2.16088    -2.02184    -0.09075    -0.51809     6.64027
  largest force 796.5 meV/Å
point 3
DAV:  16    -0.404367488652E+03   -0.61738E-06   -0.11196E-06  1680   0.181E-02
   1 F= -.40436749E+03 E0= -.40436749E+03  d E =-.631292E-37
  in kB      -1.46819    -1.50059    -1.34054    -0.07631     0.17778     5.51614
  largest force 272.0 meV/Å
point 4
DAV:   5    -0.404378513202E+03   -0.64206E-06   -0.16674E-06  1680   0.254E-02
   1 F= -.40437851E+03 E0= -.40437851E+03  d E =-.312309E-16
  in kB      -1.53910    -0.99833    -1.20332     0.09120     0.02113     7.07318
  largest force 269.5 meV/Å
point 5
DAV:  41    -0.404383226832E+03   -0.55943E-05   -0.45190E-05  2310   0.793E-02
   1 F= -.40438323E+03 E0= -.40438323E+03  d E =-.743441E-12
  in kB      -1.42909    -1.65651    -1.42146    -0.07590    -0.01261     6.99940
  largest force 192.9 meV/Å
point 6
DAV:  24    -0.404385808665E+03   -0.20310E-06   -0.43574E-06  1840   0.246E-02
   1 F= -.40438581E+03 E0= -.40438581E+03  d E =-.155010E-36
  in kB      -1.70693    -1.80789    -1.78384    -0.04131     0.01503     6.66383
  largest force 59.6 meV/Å
point 7
DAV:  14    -0.404387080398E+03   -0.19731E-05   -0.17152E-05  2190   0.257E-02
   1 F= -.40438708E+03 E0= -.40438708E+03  d E =-.707334E-33
  in kB      -1.56083    -1.82982    -1.60550    -0.08469    -0.13868     6.37672
  largest force 203.6 meV/Å
point 8
DAV:  14    -0.404386739118E+03    0.12581E-05   -0.56791E-06  2100   0.254E-02
   1 F= -.40438674E+03 E0= -.40438674E+03  d E =-.698996E-34
  in kB      -1.42690    -1.21691    -1.36687     0.00676     0.11433     6.36002
  largest force 230.6 meV/Å
point 9
DAV:  14    -0.404388325973E+03    0.14387E-05   -0.14078E-05  2390   0.379E-02
   1 F= -.40438833E+03 E0= -.40438833E+03  d E =-.331971E-32
  in kB      -1.64367    -1.57094    -1.60534    -0.01920    -0.02296     6.57865
  largest force 21.3 meV/Å
point 10
DAV:  16    -0.404388115655E+03   -0.19337E-05   -0.46019E-06  1870   0.235E-02
   1 F= -.40438812E+03 E0= -.40438812E+03  d E =-.569389E-33
  in kB      -1.64394    -1.41909    -1.63503     0.00347     0.03488     6.56447
  largest force 110.0 meV/Å
point 11
DAV:  13    -0.404388593533E+03   -0.17571E-05   -0.11219E-05  1980   0.230E-02
   1 F= -.40438859E+03 E0= -.40438859E+03  d E =-.134604E-32
  in kB      -1.52927    -1.57222    -1.55663    -0.04131    -0.02153     6.35112
  largest force 44.9 meV/Å
point 12
DAV:  13    -0.404388899399E+03   -0.22432E-05   -0.14651E-05  2200   0.229E-02
   1 F= -.40438890E+03 E0= -.40438890E+03  d E =-.234757E-31
  in kB      -1.41364    -1.67179    -1.47149    -0.05716    -0.06985     6.35881
  largest force 116.9 meV/Å
point 13
DAV:  17    -0.404388874729E+03   -0.16415E-06   -0.46518E-06  1830   0.159E-02
   1 F= -.40438887E+03 E0= -.40438887E+03  d E =-.454289E-32
  in kB      -1.39005    -1.61996    -1.43890    -0.04917    -0.07376     6.39000
  largest force 126.9 meV/Å
point 14
DAV:  11    -0.404389570762E+03   -0.32721E-06   -0.10853E-05  2160   0.208E-02
   1 F= -.40438957E+03 E0= -.40438957E+03  d E =-.727437E-32
  in kB      -1.58642    -1.58143    -1.55323    -0.02242    -0.01773     6.48310
  largest force 24.9 meV/Å
point 15
DAV:  16    -0.404387114358E+03    0.85037E-06   -0.47653E-06  2090   0.241E-02
   1 F= -.40438711E+03 E0= -.40438711E+03  d E =-.505327E-34
  in kB      -1.77223    -1.18841    -1.59558    -0.01013     0.12385     6.75665
  largest force 286.4 meV/Å
point 16
DAV:  15    -0.404390123629E+03    0.12578E-05   -0.39134E-06  2000   0.272E-02
   1 F= -.40439012E+03 E0= -.40439012E+03  d E =-.165755E-32
  in kB      -1.58944    -1.53140    -1.57818    -0.02143    -0.00805     6.50065
  largest force 39.6 meV/Å
point 17
DAV:   5    -0.404389449527E+03    0.15540E-06   -0.14957E-06  1680   0.295E-02
   1 F= -.40438945E+03 E0= -.40438945E+03  d E =-.262975E-14
  in kB      -1.56410    -1.49447    -1.59550    -0.05056    -0.00631     6.52531
  largest force 71.2 meV/Å
point 18
DAV:  15    -0.404390872501E+03   -0.16283E-05   -0.36974E-06  2270   0.192E-02
   1 F= -.40439087E+03 E0= -.40439087E+03  d E =-.358395E-38
  in kB      -1.54744    -1.40658    -1.52099    -0.01899    -0.00806     6.42245
  largest force 75.9 meV/Å
```

The last point's cell, positions and forces are:

```
  volume of cell :      897.66
      direct lattice vectors                 reciprocal lattice vectors
     5.933256689  0.002589905  0.000679577     0.168514481  0.053394006  0.032439382
    -2.757592026  8.736346016 -0.054696465    -0.000053164  0.114618753  0.027345250
    -2.026990655 -4.138017389 17.340731103    -0.000006772  0.000359440  0.057752677

 POSITION                                       TOTAL-FORCE (eV/Angst)
 -----------------------------------------------------------------------------------
      3.69678      0.47225      5.90999         0.005907      0.063728      0.040756
      3.81256      2.47539      1.22280         0.001786     -0.003591      0.001443
      0.81401     -1.97931      8.36634        -0.000270      0.002259      0.000036
     -4.03956      4.32102     16.41757        -0.000552     -0.005618     -0.001608
      0.06286      6.12122      5.03191         0.022683     -0.004857     -0.012655
      0.71055     -0.71624      5.78396        -0.004045     -0.014345      0.005526
      3.11086      2.61879      4.37416        -0.003547     -0.000607      0.001892
      0.37932     -1.20543     16.48554        -0.003004     -0.003860      0.004363
     -2.75002      1.00838     16.74091        -0.000088     -0.000128     -0.000073
      1.21728     -1.58014     11.60090         0.000248     -0.000017      0.002043
      1.93082     -0.37806     13.80382         0.000709     -0.000682      0.001078
     -1.50388      4.15022     16.48875        -0.007644     -0.000732      0.006933
     -1.14904     -0.05044     10.74918         0.000040     -0.001389      0.001984
      3.60849     -0.15877      5.51344        -0.002996     -0.063618     -0.036291
      2.53193      1.02140     11.57602         0.002143     -0.000871     -0.000378
     -1.09914     -0.37849     13.66752         0.001887      0.000727      0.000127
      0.42088      2.51592     13.41167        -0.000380      0.000566      0.000243
     -1.97500      1.37753      8.21565        -0.003833     -0.000376      0.001487
      0.89673     -0.03168      5.53125         0.005667      0.014558     -0.004257
      0.12900      2.06674     10.80679         0.000315     -0.000514     -0.000029
     -2.66241      3.99817     11.90844         0.000449      0.000516      0.000239
      1.54379      2.99395      6.39757        -0.000457      0.000647     -0.000280
      3.34879     -3.14886     13.27387        -0.000630      0.000061      0.001784
     -0.79783      4.17696      9.85946        -0.001653     -0.000739     -0.000333
      2.36276      3.73843      9.55206         0.000455     -0.000924     -0.000663
      1.37537      6.01899     10.67445        -0.000963     -0.000191      0.001249
      2.47857      6.07560      5.89648        -0.003204      0.000590     -0.012624
     -2.40727      5.66635     10.19372         0.005402     -0.002980      0.003243
      3.35137     -1.14267     12.15575         0.002588      0.002675     -0.011369
      0.47539      0.49441     12.30769        -0.009821     -0.002715      0.002351
      0.88933      3.97235     11.51791         0.001828      0.000355      0.004117
     -1.99087      2.20830     10.29948         0.002927     -0.000039      0.004734
      0.94811      1.06759      8.33981        -0.004595     -0.000881     -0.004016
      0.25974      1.69113     16.43565        -0.004706     -0.002620     -0.002991
      3.24155     -1.63713     15.97246         0.002407      0.004242      0.001876
      0.40713     -2.85632     14.15781        -0.002142     -0.001069      0.001089
     -2.63073      2.13552     14.23715         0.004313      0.005069      0.004811
     -1.01171      4.93088      2.19702        -0.001721     -0.000901      0.002674
      4.90830      0.54503      2.93995         0.001670      0.004353     -0.006577
      3.73685     -1.62073      8.06344        -0.005573     -0.001238     -0.005444
     -1.65257      4.01819      6.79488        -0.004956      0.007377     -0.004183
      2.04334      2.54657      0.89181         0.004738      0.005907     -0.006898
     -0.78754      8.34880      0.40995         0.011629      0.004777     -0.011054
      1.35200      2.93365      4.58468         0.005144      0.004559     -0.003120
      1.69798      5.82111      4.30712        -0.018152     -0.007466      0.028764
 -----------------------------------------------------------------------------------
    total drift:                                0.023068     -0.000367     -0.000150
```

The levels, in eV, are:

```
on the mesh  k = 0.0000 0.0000 0.0000  highest filled 1.1707  lowest empty 3.2663
```

The gap is 3.2663 − 1.1707 = 2.0956 eV.

The table follows the longest of each kind of bond that the unstrained crystal has, which are the contacts within 1.2 times an atom's nearest distance and under 1 Å longer than the sum of the covalent radii, or else under 1.1 times that sum, counting only a cation's distances to anions. Together, the steps are:

| strain (%) | stress (GPa) | energy (meV/atom) | volume (Å³/atom) | space group | gap on the mesh (eV) | longest Ca–H (Å) | longest Rb–H (Å) | longest Sn–H (Å) |
| --- | --- | --- | --- | --- | --- | --- | --- | --- |
| 0.00 | 0.001 | 0.00 | 19.843 | P1 | 1.946 | 2.503 | 3.410 | 1.831 |
| 5.33 | 0.344 | 1.16 | 19.874 | P1 | 1.991 | 2.501 | 3.532 | 1.828 |
| 10.66 | 0.642 | 4.41 | 19.948 | P1 | 2.096 | 2.499 | 4.071 | 1.826 |

At step 2 the atoms were still moving when the relaxation stopped, with a force of 76 meV/Å, so that row is no relaxed state. In the relaxed steps the other five stresses stay within 0.006 GPa of the unstrained cell's. The first step's rise in stress over its strain is 6.4 GPa, where the elastic tensor, calculated separately, gives 6.1 for a very small one. The work of a step is the mean of stress times volume at its two ends, times its logarithmic strain, summed over the components. Up to step 1 that comes to 1.1 meV per atom, against a rise in energy of 1.2.

The stress was at its highest in the last relaxed step, and the next step did not settle, so that stress, 0.34 GPa at a strain of 5.3%, is only a lower bound on this path's strength.

### All the loads

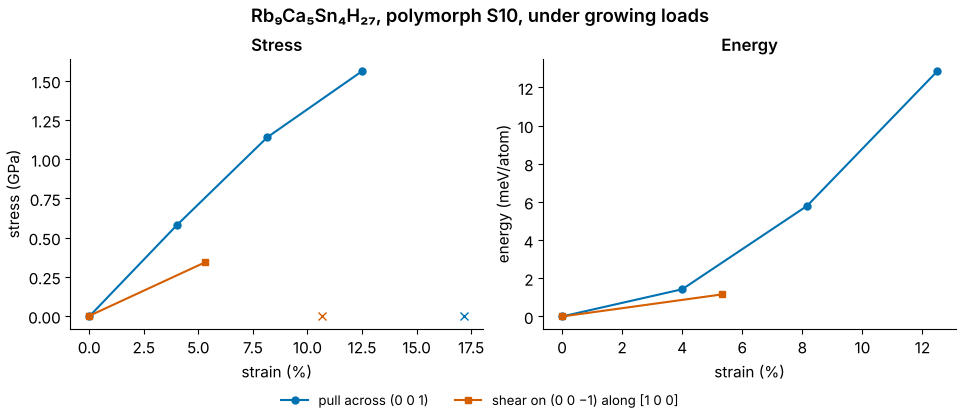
The stress (left) and the energy (right) of polymorph S10 along each load, with the other strains and the atoms relaxed at every step. A curve that ends without a peak gives only a lower bound on its strength. A cross at zero stress marks the strain of a further step, which isn't drawn since its atoms didn't settle.

In the pull across (0 0 1), the atoms were still moving when the last step stopped, with a force of 301 meV/Å. By then one Rb–H contact had come from 3.60 Å at rest to a bond's 2.91, so the structure may have been changing into another. In the shear on (0 0 −1) along [1 0 0], the atoms were still moving when the last step stopped, with a force of 76 meV/Å. These strengths are for a perfect crystal at 0 K, with its symmetry kept, and along these loads alone. The weakest direction may be another, and vibrations and flaws would lower them all. Their ranges come from the steps' size alone, and leave out the k-mesh and the functional's error.

## Vibrations at the zone centre, in DFT: polymorph S10 of Rb9Ca5Sn4H27

### The relaxed cell

Frequencies are curvatures of the energy at its minimum, and a low one moves a lot with a small error in the structure. So the cell and the atoms were relaxed again with the settings that give the forces: r²SCAN+rVV10 in our DFT code, with projector-augmented waves up to 500 eV and a mesh of 5×4×2 k-points through Γ. All the runs here are without spin polarisation or spin–orbit coupling. Our DFT code's steps follow, between which the energy can also shift slightly as the basis follows the cell. The aim was forces under 0.004 eV/Å and stresses under 0.01 GPa.

| Step | Energy above the lowest (meV/atom) | Largest force component (eV/Å) | Pressure (GPa) |
| --- | --- | --- | --- |
| 1 | 0.026 | 0.0346 | -0.052 |
| 2 | 0.005 | 0.0063 | -0.003 |
| 3 | 0.003 | 0.0065 | 0.001 |
| 4 | 0.000 | 0.0046 | 0.001 |
| 5 | 0.000 | 0.0027 | 0.000 |
| 6 | 0.009 | 0.0027 | 0.000 |

The volume went from 19.863 to 19.800 Å³ per atom. The total energy at rest is -1404.0676 eV per atom, which compares only with runs of the same build and settings. The space group is P1 and the point group 1. The gap on this mesh is 1.92 eV. The primitive cell that it returned, averaged over that symmetry, has these vectors, as rows in Å. They fix the Cartesian axes x, y and z of every tensor below:

```
 5.9405   0.0017   0.0030
-2.7636   8.7217  -0.0031
-0.1845  -4.0269  17.1962
```

| Atom | Fractional coordinates in the primitive cell |
| --- | --- |
| H1 | 0.82605 0.22042 0.35315 |
| H2 | 0.76271 0.31802 0.07238 |
| H3 | 0.32778 0.99273 0.47555 |
| H4 | 0.06342 0.93660 0.95744 |
| H5 | 0.50915 0.84976 0.30789 |
| H6 | 0.24718 0.07873 0.33604 |
| H7 | 0.81627 0.43402 0.24742 |
| H8 | 0.51189 0.31055 0.95155 |
| H9 | 0.10817 0.56828 0.96836 |
| H10 | 0.52555 0.13947 0.66532 |
| H11 | 0.74128 0.33348 0.79814 |
| H12 | 0.48455 0.92459 0.94729 |
| H13 | 0.19342 0.28852 0.61963 |
| H14 | 0.73185 0.14891 0.33016 |
| H15 | 0.88372 0.43750 0.67094 |
| H16 | 0.22746 0.32462 0.78861 |
| H17 | 0.63724 0.65562 0.77704 |
| H18 | 0.04139 0.37823 0.47409 |
| H19 | 0.28699 0.15423 0.32225 |
| H20 | 0.50950 0.53598 0.62508 |
| H21 | 0.16326 0.78612 0.68855 |
| H22 | 0.62312 0.52581 0.37040 |
| H23 | 0.81977 0.00225 0.76594 |
| H24 | 0.45288 0.75379 0.56843 |
| H25 | 0.95725 0.69538 0.55208 |
| H26 | 0.92782 0.98333 0.61811 |
| H27 | 0.93800 0.84452 0.32101 |
| Ca1 | 0.26385 0.93348 0.59030 |
| Ca2 | 0.91332 0.20299 0.70120 |
| Ca3 | 0.51878 0.39536 0.71145 |
| Ca4 | 0.75226 0.77238 0.66676 |
| Ca5 | 0.15122 0.53735 0.59349 |
| Rb1 | 0.52107 0.33866 0.47985 |
| Rb2 | 0.64227 0.64393 0.95455 |
| Rb3 | 0.95339 0.24433 0.92187 |
| Rb4 | 0.36734 0.05819 0.81700 |
| Rb5 | 0.12517 0.63287 0.82354 |
| Rb6 | 0.13535 0.61879 0.13045 |
| Rb7 | 0.93021 0.15350 0.17147 |
| Rb8 | 0.83418 0.01224 0.46306 |
| Rb9 | 0.14757 0.64521 0.39055 |
| Sn1 | 0.46042 0.30796 0.05265 |
| Sn2 | 0.30574 0.96153 0.02760 |
| Sn3 | 0.53228 0.46121 0.26620 |
| Sn4 | 0.70821 0.78245 0.24369 |

### Displaced cells and force constants

Each atom that symmetry doesn't relate to an earlier one was moved by 0.015 Å, in as many directions as its site's symmetry needs, and in both senses unless symmetry turns one into the other. That takes 270 cells, where there would be 270 without symmetry. Our DFT code returned these energies in eV (at zero smearing) and forces along x, y and z in eV/Å, with the shifts in Å:

```
at rest; energy -63183.040754
H1 0.00106 0.00218 0.00261
H2 -0.00101 0.00029 0.00083
H3 -0.00028 0.00007 0.00034
H4 0.00100 -0.00011 -0.00028
H5 0.00086 0.00057 0.00021
H6 0.00036 0.00038 -0.00052
H7 -0.00101 -0.00020 0.00013
H8 -0.00036 0.00023 0.00061
H9 -0.00034 0.00020 0.00002
H10 0.00028 -0.00003 -0.00012
H11 -0.00013 0.00012 0.00034
H12 -0.00163 0.00020 0.00022
H13 0.00000 0.00040 -0.00056
H14 -0.00023 -0.00179 -0.00094
H15 -0.00081 0.00041 -0.00017
H16 -0.00012 0.00005 0.00058
H17 -0.00055 -0.00022 -0.00019
H18 0.00004 0.00049 0.00013
H19 0.00039 -0.00043 0.00060
H20 0.00031 0.00018 -0.00033
H21 -0.00010 0.00001 -0.00078
H22 0.00047 -0.00024 -0.00070
H23 0.00018 0.00017 0.00029
H24 0.00016 -0.00047 -0.00020
H25 0.00002 -0.00003 -0.00004
H26 -0.00022 -0.00001 -0.00064
H27 -0.00077 -0.00011 0.00017
Ca1 0.00008 0.00098 0.00134
Ca2 0.00227 -0.00047 -0.00046
Ca3 -0.00269 -0.00194 0.00081
Ca4 0.00110 0.00228 -0.00027
Ca5 -0.00008 -0.00135 -0.00055
Rb1 0.00042 -0.00041 -0.00028
Rb2 -0.00006 0.00027 -0.00050
Rb3 -0.00058 0.00015 -0.00059
Rb4 0.00009 0.00053 -0.00080
Rb5 0.00028 -0.00027 -0.00004
Rb6 0.00168 0.00056 0.00063
Rb7 0.00005 0.00124 -0.00111
Rb8 -0.00034 -0.00041 0.00068
Rb9 0.00002 -0.00043 0.00103
Sn1 0.00252 -0.00092 -0.00124
Sn2 -0.00081 -0.00084 0.00162
Sn3 -0.00197 -0.00018 0.00079
Sn4 0.00045 -0.00112 -0.00266

H1 moved by 0.01500 0.00000 0.00001; energy -63183.039852
H1 -0.12205 -0.16047 -0.11449
H2 -0.00106 0.00032 0.00077
H3 -0.00030 0.00014 0.00035
H4 0.00097 -0.00011 -0.00036
H5 0.00060 0.00080 0.00030
H6 0.00053 -0.00029 -0.00031
H7 -0.00131 -0.00008 0.00000
H8 -0.00035 0.00025 0.00053
H9 -0.00034 0.00019 -0.00006
H10 0.00027 -0.00002 -0.00017
H11 -0.00013 0.00014 0.00023
H12 -0.00160 0.00020 0.00013
H13 -0.00009 0.00050 -0.00073
H14 0.12019 0.16249 0.11824
H15 -0.00078 0.00045 -0.00031
H16 -0.00012 0.00006 0.00048
H17 -0.00054 -0.00023 -0.00029
H18 0.00088 0.00009 -0.00113
H19 0.00093 -0.00001 0.00045
H20 0.00024 0.00017 -0.00040
H21 -0.00008 -0.00005 -0.00085
H22 0.00025 -0.00005 -0.00064
H23 0.00018 0.00016 0.00021
H24 0.00011 -0.00058 -0.00021
H25 0.00009 -0.00021 -0.00009
H26 -0.00019 -0.00004 -0.00059
H27 -0.00068 -0.00006 0.00018
Ca1 0.00007 0.00102 0.00132
Ca2 0.00226 -0.00056 -0.00033
Ca3 -0.00268 -0.00196 0.00097
Ca4 0.00109 0.00233 -0.00015
Ca5 0.00004 -0.00105 0.00003
Rb1 0.00225 -0.00049 -0.00167
Rb2 -0.00006 0.00028 -0.00041
Rb3 -0.00058 0.00013 -0.00048
Rb4 0.00009 0.00053 -0.00068
Rb5 0.00029 -0.00026 0.00009
Rb6 0.00168 0.00053 0.00067
Rb7 -0.00003 0.00102 -0.00129
Rb8 -0.00040 -0.00130 0.00100
Rb9 -0.00015 -0.00035 0.00074
Sn1 0.00257 -0.00095 -0.00115
Sn2 -0.00081 -0.00081 0.00168
Sn3 -0.00155 -0.00070 0.00126
Sn4 0.00027 -0.00121 -0.00285

H1 moved by -0.01500 0.00000 -0.00001; energy -63183.039849
H1 0.11841 0.17041 0.12383
H2 -0.00097 0.00026 0.00088
H3 -0.00026 0.00000 0.00033
H4 0.00103 -0.00011 -0.00021
H5 0.00111 0.00033 0.00013
H6 0.00019 0.00104 -0.00074
H7 -0.00072 -0.00032 0.00025
H8 -0.00036 0.00022 0.00070
H9 -0.00034 0.00021 0.00010
H10 0.00030 -0.00005 -0.00008
H11 -0.00013 0.00010 0.00044
H12 -0.00166 0.00021 0.00031
H13 0.00008 0.00031 -0.00039
H14 -0.11491 -0.17162 -0.12427
H15 -0.00084 0.00037 -0.00004
H16 -0.00013 0.00003 0.00068
H17 -0.00055 -0.00022 -0.00009
H18 -0.00076 0.00088 0.00136
H19 -0.00015 -0.00086 0.00075
H20 0.00039 0.00019 -0.00026
H21 -0.00012 0.00007 -0.00070
H22 0.00069 -0.00044 -0.00076
H23 0.00019 0.00017 0.00036
H24 0.00021 -0.00037 -0.00019
H25 -0.00006 0.00014 0.00000
H26 -0.00025 0.00002 -0.00068
H27 -0.00087 -0.00015 0.00017
Ca1 0.00009 0.00095 0.00136
Ca2 0.00228 -0.00038 -0.00059
Ca3 -0.00270 -0.00192 0.00066
Ca4 0.00110 0.00223 -0.00038
Ca5 -0.00019 -0.00164 -0.00111
Rb1 -0.00142 -0.00032 0.00116
Rb2 -0.00005 0.00025 -0.00060
Rb3 -0.00058 0.00017 -0.00071
Rb4 0.00009 0.00054 -0.00091
Rb5 0.00028 -0.00029 -0.00017
Rb6 0.00168 0.00059 0.00059
Rb7 0.00012 0.00146 -0.00094
Rb8 -0.00029 0.00048 0.00036
Rb9 0.00018 -0.00052 0.00132
Sn1 0.00247 -0.00088 -0.00133
Sn2 -0.00081 -0.00087 0.00155
Sn3 -0.00238 0.00032 0.00033
Sn4 0.00061 -0.00100 -0.00247

H1 moved by -0.00453 0.01430 -0.00001; energy -63183.039655
H1 -0.11577 -0.19287 -0.12909
H2 -0.00104 0.00032 0.00080
H3 -0.00028 -0.00011 0.00046
H4 0.00099 -0.00009 -0.00033
H5 0.00065 0.00124 0.00097
H6 0.00020 0.00093 -0.00071
H7 -0.00133 0.00042 -0.00005
H8 -0.00038 0.00026 0.00064
H9 -0.00033 0.00019 0.00001
H10 0.00028 -0.00002 -0.00011
H11 -0.00013 0.00013 0.00031
H12 -0.00161 0.00023 0.00017
H13 -0.00007 0.00047 -0.00065
H14 0.11889 0.18645 0.13133
H15 -0.00079 0.00043 -0.00022
H16 -0.00012 0.00006 0.00055
H17 -0.00054 -0.00022 -0.00022
H18 -0.00052 0.00164 -0.00049
H19 0.00017 -0.00084 0.00076
H20 0.00027 0.00020 -0.00030
H21 -0.00009 -0.00003 -0.00081
H22 0.00073 -0.00046 -0.00055
H23 0.00018 0.00016 0.00026
H24 0.00014 -0.00055 -0.00023
H25 0.00004 -0.00011 -0.00011
H26 -0.00022 -0.00003 -0.00061
H27 -0.00079 -0.00046 0.00012
Ca1 0.00010 0.00107 0.00128
Ca2 0.00226 -0.00051 -0.00043
Ca3 -0.00268 -0.00194 0.00085
Ca4 0.00108 0.00229 -0.00022
Ca5 -0.00002 -0.00116 -0.00020
Rb1 -0.00027 -0.00091 -0.00007
Rb2 -0.00006 0.00029 -0.00047
Rb3 -0.00059 0.00013 -0.00056
Rb4 0.00009 0.00053 -0.00076
Rb5 0.00029 -0.00026 0.00000
Rb6 0.00166 0.00061 0.00059
Rb7 -0.00018 0.00116 -0.00068
Rb8 -0.00059 0.00196 -0.00091
Rb9 0.00020 0.00033 0.00113
Sn1 0.00261 -0.00093 -0.00122
Sn2 -0.00083 -0.00088 0.00168
Sn3 -0.00231 0.00013 0.00053
Sn4 0.00072 0.00077 -0.00241

H1 moved by 0.00453 -0.01430 0.00001; energy -63183.039623
H1 0.12678 0.19577 0.14055
H2 -0.00098 0.00026 0.00086
H3 -0.00028 0.00025 0.00022
H4 0.00102 -0.00012 -0.00023
H5 0.00106 -0.00013 -0.00055
H6 0.00052 -0.00016 -0.00034
H7 -0.00068 -0.00081 0.00031
H8 -0.00033 0.00020 0.00060
H9 -0.00034 0.00021 0.00004
H10 0.00029 -0.00005 -0.00013
H11 -0.00013 0.00011 0.00037
H12 -0.00165 0.00018 0.00028
H13 0.00006 0.00034 -0.00047
H14 -0.12824 -0.18858 -0.13956
H15 -0.00083 0.00039 -0.00012
H16 -0.00012 0.00004 0.00061
H17 -0.00055 -0.00022 -0.00016
H18 0.00059 -0.00063 0.00075
H19 0.00061 -0.00002 0.00044
H20 0.00036 0.00017 -0.00034
H21 -0.00011 0.00005 -0.00074
H22 0.00021 -0.00002 -0.00086
H23 0.00018 0.00017 0.00031
H24 0.00018 -0.00039 -0.00017
H25 -0.00001 0.00005 0.00002
H26 -0.00022 0.00002 -0.00066
H27 -0.00076 0.00025 0.00023
Ca1 0.00006 0.00090 0.00140
Ca2 0.00229 -0.00043 -0.00049
Ca3 -0.00270 -0.00194 0.00078
Ca4 0.00111 0.00226 -0.00032
Ca5 -0.00013 -0.00154 -0.00089
Rb1 0.00111 0.00008 -0.00047
Rb2 -0.00006 0.00024 -0.00054
Rb3 -0.00058 0.00017 -0.00063
Rb4 0.00009 0.00054 -0.00083
Rb5 0.00028 -0.00028 -0.00008
Rb6 0.00170 0.00052 0.00067
Rb7 0.00027 0.00131 -0.00153
Rb8 -0.00008 -0.00282 0.00233
Rb9 -0.00015 -0.00118 0.00094
Sn1 0.00243 -0.00090 -0.00126
Sn2 -0.00080 -0.00080 0.00156
Sn3 -0.00164 -0.00051 0.00105
Sn4 0.00016 -0.00296 -0.00290

H1 moved by -0.00016 -0.00342 0.01460; energy -63183.040270
H1 -0.07592 -0.11130 -0.09638
H2 -0.00104 0.00029 0.00078
H3 -0.00039 -0.00003 0.00074
H4 0.00097 -0.00011 -0.00036
H5 0.00089 -0.00001 -0.00008
H6 0.00025 0.00054 -0.00053
H7 -0.00113 -0.00009 0.00013
H8 -0.00033 0.00024 0.00049
H9 -0.00034 0.00019 -0.00009
H10 0.00027 0.00002 -0.00012
H11 -0.00012 0.00015 0.00021
H12 -0.00159 0.00020 0.00013
H13 -0.00015 0.00061 -0.00083
H14 0.07888 0.11529 0.09748
H15 -0.00075 0.00049 -0.00038
H16 -0.00012 0.00008 0.00045
H17 -0.00054 -0.00023 -0.00031
H18 -0.00099 -0.00077 -0.00176
H19 0.00023 -0.00061 0.00071
H20 0.00018 0.00017 -0.00040
H21 -0.00006 -0.00013 -0.00087
H22 0.00035 -0.00017 -0.00047
H23 0.00018 0.00016 0.00021
H24 0.00009 -0.00074 -0.00019
H25 0.00013 -0.00040 -0.00010
H26 -0.00019 -0.00007 -0.00048
H27 -0.00079 -0.00023 0.00008
Ca1 0.00008 0.00116 0.00109
Ca2 0.00224 -0.00064 -0.00032
Ca3 -0.00268 -0.00199 0.00101
Ca4 0.00108 0.00239 -0.00013
Ca5 0.00005 -0.00085 0.00043
Rb1 -0.00049 -0.00067 -0.00016
Rb2 -0.00006 0.00027 -0.00038
Rb3 -0.00058 0.00014 -0.00047
Rb4 0.00009 0.00053 -0.00068
Rb5 0.00029 -0.00025 0.00013
Rb6 0.00169 0.00056 0.00076
Rb7 0.00026 0.00166 -0.00007
Rb8 -0.00020 -0.00270 0.00123
Rb9 -0.00005 -0.00043 0.00043
Sn1 0.00249 -0.00093 -0.00117
Sn2 -0.00080 -0.00084 0.00167
Sn3 -0.00148 -0.00072 0.00057
Sn4 0.00013 -0.00021 -0.00198

H1 moved by 0.00016 0.00342 -0.01460; energy -63183.040244
H1 0.07793 0.11711 0.09483
H2 -0.00099 0.00029 0.00087
H3 -0.00017 0.00017 -0.00005
H4 0.00104 -0.00011 -0.00020
H5 0.00082 0.00113 0.00050
H6 0.00047 0.00023 -0.00052
H7 -0.00088 -0.00031 0.00013
H8 -0.00038 0.00023 0.00073
H9 -0.00034 0.00021 0.00014
H10 0.00030 -0.00009 -0.00012
H11 -0.00013 0.00009 0.00046
H12 -0.00166 0.00021 0.00031
H13 0.00014 0.00021 -0.00030
H14 -0.07917 -0.12008 -0.09253
H15 -0.00087 0.00033 0.00003
H16 -0.00013 0.00002 0.00070
H17 -0.00055 -0.00021 -0.00007
H18 0.00100 0.00166 0.00194
H19 0.00056 -0.00025 0.00049
H20 0.00045 0.00019 -0.00025
H21 -0.00013 0.00015 -0.00069
H22 0.00058 -0.00031 -0.00094
H23 0.00019 0.00017 0.00035
H24 0.00023 -0.00021 -0.00021
H25 -0.00009 0.00033 0.00001
H26 -0.00025 0.00005 -0.00079
H27 -0.00075 0.00001 0.00026
Ca1 0.00007 0.00081 0.00158
Ca2 0.00230 -0.00030 -0.00059
Ca3 -0.00271 -0.00189 0.00062
Ca4 0.00111 0.00216 -0.00040
Ca5 -0.00020 -0.00183 -0.00149
Rb1 0.00129 -0.00013 -0.00038
Rb2 -0.00005 0.00026 -0.00062
Rb3 -0.00058 0.00016 -0.00071
Rb4 0.00009 0.00053 -0.00091
Rb5 0.00028 -0.00029 -0.00020
Rb6 0.00167 0.00057 0.00051
Rb7 -0.00014 0.00080 -0.00223
Rb8 -0.00044 0.00176 0.00018
Rb9 0.00008 -0.00044 0.00162
Sn1 0.00255 -0.00090 -0.00132
Sn2 -0.00082 -0.00084 0.00157
Sn3 -0.00246 0.00034 0.00102
Sn4 0.00076 -0.00199 -0.00332

H2 moved by 0.01500 0.00000 0.00001; energy -63183.039776
H1 0.00101 0.00213 0.00257
H2 -0.12802 -0.00278 -0.02406
H3 -0.00028 0.00006 0.00050
H4 0.00074 0.00059 -0.00017
H5 0.00089 0.00067 0.00023
H6 0.00038 0.00040 -0.00052
H7 -0.00189 -0.00010 0.00094
H8 0.00045 -0.00003 -0.00060
H9 0.00109 0.00056 -0.00031
H10 0.00029 -0.00002 0.00001
H11 -0.00016 0.00008 0.00058
H12 -0.00204 0.00070 0.00044
H13 0.00000 0.00040 -0.00042
H14 -0.00020 -0.00176 -0.00088
H15 -0.00082 0.00039 -0.00004
H16 -0.00002 0.00014 0.00064
H17 -0.00054 -0.00023 -0.00001
H18 0.00004 0.00050 0.00033
H19 0.00039 -0.00044 0.00061
H20 0.00033 0.00018 -0.00019
H21 -0.00010 0.00002 -0.00062
H22 0.00003 -0.00031 -0.00064
H23 0.00015 0.00011 0.00035
H24 0.00018 -0.00047 -0.00006
H25 0.00000 -0.00002 0.00011
H26 -0.00023 0.00000 -0.00052
H27 -0.00077 -0.00008 0.00014
Ca1 0.00008 0.00098 0.00108
Ca2 0.00233 -0.00050 -0.00063
Ca3 -0.00275 -0.00194 0.00055
Ca4 0.00109 0.00231 -0.00051
Ca5 -0.00007 -0.00135 -0.00081
Rb1 0.00043 -0.00041 -0.00049
Rb2 0.00047 0.00052 -0.00042
Rb3 -0.00036 0.00027 -0.00279
Rb4 0.00013 0.00047 -0.00137
Rb5 0.00030 -0.00035 -0.00032
Rb6 0.00160 0.00186 0.00210
Rb7 0.00060 -0.00021 0.00116
Rb8 -0.00035 -0.00040 0.00044
Rb9 -0.00004 -0.00048 0.00072
Sn1 0.12511 0.00256 0.02323
Sn2 0.00072 -0.00255 0.00150
Sn3 -0.00051 -0.00012 0.00082
Sn4 0.00031 -0.00133 -0.00269

H2 moved by -0.01500 0.00000 -0.00001; energy -63183.039766
H1 0.00110 0.00222 0.00265
H2 0.13418 0.00345 0.02771
H3 -0.00028 0.00007 0.00018
H4 0.00128 -0.00082 -0.00039
H5 0.00082 0.00046 0.00019
H6 0.00035 0.00036 -0.00053
H7 -0.00013 -0.00030 -0.00069
H8 -0.00116 0.00050 0.00185
H9 -0.00177 -0.00013 0.00035
H10 0.00028 -0.00005 -0.00025
H11 -0.00010 0.00016 0.00010
H12 -0.00122 -0.00029 0.00000
H13 0.00000 0.00041 -0.00070
H14 -0.00026 -0.00181 -0.00100
H15 -0.00080 0.00043 -0.00030
H16 -0.00022 -0.00004 0.00052
H17 -0.00056 -0.00022 -0.00037
H18 0.00004 0.00048 -0.00008
H19 0.00040 -0.00042 0.00058
H20 0.00030 0.00019 -0.00046
H21 -0.00010 0.00001 -0.00093
H22 0.00090 -0.00018 -0.00078
H23 0.00022 0.00022 0.00021
H24 0.00015 -0.00047 -0.00033
H25 0.00003 -0.00004 -0.00019
H26 -0.00021 -0.00001 -0.00075
H27 -0.00078 -0.00013 0.00020
Ca1 0.00007 0.00099 0.00160
Ca2 0.00221 -0.00044 -0.00029
Ca3 -0.00264 -0.00194 0.00107
Ca4 0.00110 0.00225 -0.00003
Ca5 -0.00008 -0.00135 -0.00028
Rb1 0.00041 -0.00041 -0.00006
Rb2 -0.00059 0.00002 -0.00059
Rb3 -0.00078 0.00003 0.00152
Rb4 0.00004 0.00060 -0.00023
Rb5 0.00027 -0.00020 0.00024
Rb6 0.00179 -0.00069 -0.00081
Rb7 -0.00047 0.00262 -0.00332
Rb8 -0.00033 -0.00041 0.00091
Rb9 0.00008 -0.00037 0.00134
Sn1 -0.12832 -0.00449 -0.02771
Sn2 -0.00237 0.00088 0.00173
Sn3 -0.00344 -0.00025 0.00078
Sn4 0.00058 -0.00091 -0.00264

H2 moved by -0.00453 0.01430 -0.00001; energy -63183.040584
H1 0.00110 0.00223 0.00263
H2 0.03543 -0.01305 0.01074
H3 -0.00028 0.00008 0.00026
H4 0.00174 0.00376 0.00063
H5 0.00085 0.00047 0.00020
H6 0.00035 0.00033 -0.00053
H7 -0.00071 -0.00033 -0.00008
H8 -0.00364 0.00091 0.00053
H9 -0.00111 0.00118 -0.00083
H10 0.00027 -0.00008 -0.00019
H11 -0.00011 0.00008 0.00015
H12 -0.00155 -0.00148 0.00011
H13 0.00000 0.00041 -0.00067
H14 -0.00026 -0.00183 -0.00099
H15 -0.00081 0.00043 -0.00027
H16 -0.00015 -0.00002 0.00039
H17 -0.00052 -0.00014 -0.00024
H18 0.00003 0.00048 0.00000
H19 0.00040 -0.00040 0.00060
H20 0.00030 0.00020 -0.00040
H21 -0.00010 0.00005 -0.00085
H22 0.00064 -0.00032 -0.00108
H23 0.00021 0.00009 0.00024
H24 0.00016 -0.00047 -0.00028
H25 0.00001 -0.00004 -0.00013
H26 -0.00021 -0.00003 -0.00070
H27 -0.00074 -0.00014 0.00021
Ca1 0.00007 0.00101 0.00147
Ca2 0.00227 -0.00040 -0.00029
Ca3 -0.00268 -0.00198 0.00102
Ca4 0.00110 0.00226 -0.00016
Ca5 -0.00008 -0.00137 -0.00038
Rb1 0.00041 -0.00043 -0.00014
Rb2 -0.00033 -0.00076 -0.00017
Rb3 -0.00064 0.00119 0.00052
Rb4 0.00021 0.00088 -0.00064
Rb5 0.00041 -0.00051 0.00003
Rb6 0.00329 0.00308 0.00085
Rb7 -0.00150 0.00411 -0.00374
Rb8 -0.00033 -0.00042 0.00079
Rb9 0.00005 -0.00035 0.00113
Sn1 -0.03751 0.00409 -0.01177
Sn2 0.00607 -0.00158 0.00364
Sn3 -0.00253 -0.00020 0.00117
Sn4 0.00044 -0.00099 -0.00281

H2 moved by 0.00453 -0.01430 0.00001; energy -63183.040563
H1 0.00101 0.00212 0.00259
H2 -0.03778 0.01421 -0.00927
H3 -0.00028 0.00005 0.00042
H4 0.00025 -0.00395 -0.00123
H5 0.00086 0.00066 0.00022
H6 0.00038 0.00043 -0.00052
H7 -0.00130 -0.00006 0.00034
H8 0.00291 -0.00047 0.00066
H9 0.00045 -0.00076 0.00088
H10 0.00029 0.00001 -0.00005
H11 -0.00014 0.00016 0.00053
H12 -0.00172 0.00188 0.00033
H13 0.00000 0.00039 -0.00046
H14 -0.00021 -0.00174 -0.00089
H15 -0.00081 0.00039 -0.00008
H16 -0.00009 0.00012 0.00076
H17 -0.00057 -0.00030 -0.00014
H18 0.00004 0.00050 0.00025
H19 0.00039 -0.00046 0.00060
H20 0.00032 0.00017 -0.00025
H21 -0.00010 -0.00002 -0.00070
H22 0.00030 -0.00016 -0.00034
H23 0.00016 0.00024 0.00033
H24 0.00017 -0.00047 -0.00012
H25 0.00002 -0.00002 0.00005
H26 -0.00023 0.00001 -0.00057
H27 -0.00081 -0.00007 0.00013
Ca1 0.00009 0.00096 0.00121
Ca2 0.00228 -0.00054 -0.00064
Ca3 -0.00270 -0.00190 0.00060
Ca4 0.00109 0.00229 -0.00037
Ca5 -0.00007 -0.00133 -0.00072
Rb1 0.00044 -0.00039 -0.00042
Rb2 0.00023 0.00129 -0.00084
Rb3 -0.00054 -0.00090 -0.00171
Rb4 -0.00004 0.00019 -0.00095
Rb5 0.00016 -0.00004 -0.00012
Rb6 0.00012 -0.00189 0.00047
Rb7 0.00170 -0.00175 0.00166
Rb8 -0.00035 -0.00039 0.00056
Rb9 -0.00001 -0.00051 0.00094
Sn1 0.04270 -0.00641 0.00930
Sn2 -0.00763 -0.00013 -0.00037
Sn3 -0.00140 -0.00017 0.00042
Sn4 0.00045 -0.00125 -0.00252

H2 moved by -0.00016 -0.00342 0.01460; energy -63183.040553
H1 0.00100 0.00213 0.00255
H2 -0.02444 0.00614 -0.02715
H3 -0.00028 0.00007 0.00063
H4 0.00084 -0.00012 -0.00109
H5 0.00084 0.00065 0.00019
H6 0.00037 0.00039 -0.00052
H7 -0.00184 0.00003 0.00171
H8 0.01183 0.00030 0.00474
H9 -0.00070 -0.00059 -0.00014
H10 0.00030 0.00000 0.00011
H11 -0.00015 0.00004 0.00068
H12 -0.00135 0.00026 -0.00031
H13 0.00001 0.00037 -0.00025
H14 -0.00019 -0.00175 -0.00086
H15 -0.00084 0.00033 0.00003
H16 -0.00012 -0.00017 0.00115
H17 -0.00056 -0.00030 -0.00007
H18 0.00004 0.00049 0.00049
H19 0.00040 -0.00041 0.00061
H20 0.00035 0.00015 -0.00013
H21 -0.00010 0.00006 -0.00055
H22 -0.00009 -0.00023 -0.00080
H23 0.00020 0.00035 0.00060
H24 0.00019 -0.00046 0.00004
H25 -0.00001 -0.00001 0.00022
H26 -0.00025 0.00002 -0.00041
H27 -0.00077 -0.00004 0.00015
Ca1 0.00009 0.00094 0.00087
Ca2 0.00222 -0.00048 -0.00105
Ca3 -0.00266 -0.00177 0.00034
Ca4 0.00110 0.00222 -0.00064
Ca5 -0.00008 -0.00131 -0.00100
Rb1 0.00044 -0.00038 -0.00068
Rb2 -0.00026 0.00117 -0.00039
Rb3 -0.00112 -0.00015 0.00300
Rb4 0.00019 0.00006 -0.00127
Rb5 0.00026 -0.00006 -0.00010
Rb6 0.00213 0.00083 0.00182
Rb7 0.00164 -0.00112 0.00188
Rb8 -0.00035 -0.00040 0.00028
Rb9 -0.00005 -0.00052 0.00061
Sn1 0.01305 -0.00489 0.01388
Sn2 -0.00131 -0.00012 0.00239
Sn3 -0.00035 -0.00035 0.00116
Sn4 0.00041 -0.00136 -0.00273

H2 moved by 0.00016 0.00342 -0.01460; energy -63183.040532
H1 0.00111 0.00223 0.00267
H2 0.02172 -0.00537 0.02852
H3 -0.00028 0.00007 0.00005
H4 0.00116 -0.00009 0.00052
H5 0.00087 0.00048 0.00023
H6 0.00036 0.00037 -0.00053
H7 -0.00018 -0.00043 -0.00141
H8 -0.01264 0.00019 -0.00365
H9 0.00003 0.00098 0.00019
H10 0.00027 -0.00007 -0.00036
H11 -0.00010 0.00020 0.00000
H12 -0.00191 0.00016 0.00075
H13 -0.00001 0.00044 -0.00087
H14 -0.00028 -0.00182 -0.00102
H15 -0.00079 0.00049 -0.00037
H16 -0.00012 0.00027 0.00001
H17 -0.00053 -0.00014 -0.00030
H18 0.00003 0.00049 -0.00024
H19 0.00039 -0.00045 0.00058
H20 0.00028 0.00021 -0.00052
H21 -0.00010 -0.00003 -0.00101
H22 0.00102 -0.00025 -0.00059
H23 0.00016 -0.00002 -0.00003
H24 0.00013 -0.00048 -0.00044
H25 0.00004 -0.00005 -0.00031
H26 -0.00019 -0.00004 -0.00086
H27 -0.00078 -0.00017 0.00019
Ca1 0.00007 0.00103 0.00181
Ca2 0.00233 -0.00046 0.00012
Ca3 -0.00273 -0.00211 0.00128
Ca4 0.00109 0.00233 0.00010
Ca5 -0.00007 -0.00138 -0.00010
Rb1 0.00040 -0.00043 0.00013
Rb2 0.00015 -0.00065 -0.00061
Rb3 0.00006 0.00044 -0.00439
Rb4 -0.00001 0.00101 -0.00033
Rb5 0.00031 -0.00049 0.00002
Rb6 0.00122 0.00029 -0.00055
Rb7 -0.00145 0.00347 -0.00401
Rb8 -0.00033 -0.00041 0.00107
Rb9 0.00009 -0.00034 0.00145
Sn1 -0.00742 0.00300 -0.01590
Sn2 -0.00030 -0.00157 0.00085
Sn3 -0.00357 -0.00002 0.00044
Sn4 0.00049 -0.00087 -0.00259

H3 moved by 0.01500 0.00000 0.00001; energy -63183.040635
H1 0.00104 0.00218 0.00249
H2 -0.00102 0.00029 0.00083
H3 -0.01560 -0.00050 0.00455
H4 0.00101 -0.00012 -0.00027
H5 0.00136 0.00040 -0.00054
H6 0.00059 0.00042 -0.00088
H7 -0.00105 -0.00025 0.00011
H8 -0.00036 0.00023 0.00063
H9 -0.00033 0.00020 0.00002
H10 -0.00035 -0.00047 0.00112
H11 -0.00006 0.00020 0.00044
H12 -0.00163 0.00021 0.00022
H13 0.00027 -0.00027 -0.00150
H14 -0.00023 -0.00182 -0.00080
H15 -0.00062 0.00051 -0.00004
H16 -0.00017 0.00009 0.00049
H17 -0.00054 -0.00020 -0.00018
H18 0.00029 0.00053 0.00011
H19 0.00026 -0.00050 0.00096
H20 0.00039 -0.00009 -0.00015
H21 -0.00009 0.00025 -0.00095
H22 0.00051 -0.00019 -0.00080
H23 0.00031 0.00019 0.00019
H24 -0.00023 -0.00187 0.00161
H25 0.00001 0.00104 -0.00094
H26 0.00068 0.00029 -0.00157
H27 -0.00023 -0.00005 0.00091
Ca1 0.00610 0.00275 -0.00207
Ca2 0.00144 -0.00061 -0.00078
Ca3 -0.00229 -0.00222 0.00074
Ca4 0.00042 0.00215 -0.00030
Ca5 0.00042 -0.00096 -0.00071
Rb1 0.00157 -0.00010 -0.00030
Rb2 -0.00005 0.00026 -0.00051
Rb3 -0.00059 0.00015 -0.00059
Rb4 0.00014 0.00059 -0.00084
Rb5 0.00027 -0.00027 -0.00002
Rb6 0.00168 0.00056 0.00064
Rb7 0.00000 0.00124 -0.00112
Rb8 0.00534 -0.00061 0.00044
Rb9 0.00155 -0.00058 0.00093
Sn1 0.00252 -0.00091 -0.00126
Sn2 -0.00079 -0.00084 0.00162
Sn3 -0.00186 -0.00016 0.00091
Sn4 -0.00008 -0.00116 -0.00282

H3 moved by -0.01500 0.00000 -0.00001; energy -63183.040644
H1 0.00107 0.00218 0.00273
H2 -0.00101 0.00029 0.00083
H3 0.01493 0.00050 -0.00361
H4 0.00100 -0.00010 -0.00030
H5 0.00035 0.00073 0.00097
H6 0.00013 0.00034 -0.00016
H7 -0.00097 -0.00015 0.00015
H8 -0.00035 0.00024 0.00060
H9 -0.00034 0.00020 0.00002
H10 0.00091 0.00039 -0.00137
H11 -0.00019 0.00004 0.00024
H12 -0.00163 0.00020 0.00022
H13 -0.00026 0.00108 0.00038
H14 -0.00023 -0.00175 -0.00108
H15 -0.00101 0.00031 -0.00030
H16 -0.00008 0.00000 0.00066
H17 -0.00056 -0.00024 -0.00021
H18 -0.00022 0.00047 0.00014
H19 0.00053 -0.00036 0.00024
H20 0.00024 0.00046 -0.00051
H21 -0.00010 -0.00021 -0.00061
H22 0.00043 -0.00029 -0.00061
H23 0.00005 0.00014 0.00039
H24 0.00054 0.00093 -0.00200
H25 0.00004 -0.00110 0.00086
H26 -0.00110 -0.00032 0.00033
H27 -0.00132 -0.00016 -0.00057
Ca1 -0.00588 -0.00069 0.00453
Ca2 0.00310 -0.00034 -0.00016
Ca3 -0.00310 -0.00166 0.00089
Ca4 0.00177 0.00241 -0.00024
Ca5 -0.00057 -0.00174 -0.00039
Rb1 -0.00073 -0.00073 -0.00025
Rb2 -0.00006 0.00027 -0.00050
Rb3 -0.00058 0.00014 -0.00059
Rb4 0.00003 0.00048 -0.00074
Rb5 0.00029 -0.00028 -0.00006
Rb6 0.00169 0.00056 0.00063
Rb7 0.00010 0.00123 -0.00110
Rb8 -0.00597 -0.00015 0.00087
Rb9 -0.00151 -0.00028 0.00114
Sn1 0.00251 -0.00092 -0.00123
Sn2 -0.00083 -0.00084 0.00162
Sn3 -0.00208 -0.00021 0.00068
Sn4 0.00098 -0.00108 -0.00251

H3 moved by -0.00453 0.01430 -0.00001; energy -63183.040589
H1 0.00112 0.00202 0.00251
H2 -0.00102 0.00030 0.00083
H3 0.00389 -0.02195 0.01285
H4 0.00099 -0.00011 -0.00033
H5 0.00053 0.00037 0.00063
H6 0.00049 0.00129 -0.00023
H7 -0.00091 -0.00010 0.00025
H8 -0.00035 0.00023 0.00059
H9 -0.00034 0.00021 0.00001
H10 -0.00003 -0.00176 0.00047
H11 -0.00010 0.00007 0.00050
H12 -0.00161 0.00020 0.00017
H13 -0.00093 0.00121 0.00143
H14 -0.00029 -0.00162 -0.00083
H15 -0.00093 0.00096 0.00009
H16 -0.00012 -0.00003 0.00089
H17 -0.00052 0.00006 -0.00025
H18 -0.00011 0.00222 0.00024
H19 0.00008 -0.00072 -0.00026
H20 0.00000 0.00141 -0.00004
H21 -0.00002 0.00073 -0.00141
H22 0.00053 0.00020 -0.00089
H23 0.00021 -0.00014 0.00012
H24 -0.00068 0.00189 -0.00283
H25 0.00091 0.00196 -0.00095
H26 0.00048 -0.00112 -0.00055
H27 -0.00068 -0.00029 0.00015
Ca1 -0.00050 0.01283 -0.00956
Ca2 0.00247 0.00046 -0.00085
Ca3 -0.00304 -0.00235 -0.00025
Ca4 0.00135 0.00190 0.00101
Ca5 0.00004 -0.00450 -0.00094
Rb1 -0.00019 0.00131 -0.00030
Rb2 -0.00006 0.00024 -0.00050
Rb3 -0.00058 0.00019 -0.00058
Rb4 0.00011 0.00075 -0.00055
Rb5 0.00030 -0.00047 -0.00001
Rb6 0.00169 0.00059 0.00057
Rb7 0.00014 0.00110 -0.00077
Rb8 -0.00201 0.00308 0.00056
Rb9 -0.00059 0.00029 0.00052
Sn1 0.00252 -0.00091 -0.00123
Sn2 -0.00082 -0.00084 0.00165
Sn3 -0.00207 -0.00004 0.00071
Sn4 0.00066 -0.00112 -0.00267

H3 moved by 0.00453 -0.01430 0.00001; energy -63183.040586
H1 0.00099 0.00234 0.00271
H2 -0.00101 0.00028 0.00083
H3 -0.00436 0.02189 -0.01226
H4 0.00102 -0.00011 -0.00024
H5 0.00118 0.00077 -0.00020
H6 0.00023 -0.00052 -0.00082
H7 -0.00111 -0.00030 0.00000
H8 -0.00036 0.00024 0.00063
H9 -0.00033 0.00018 0.00003
H10 0.00061 0.00169 -0.00073
H11 -0.00015 0.00016 0.00018
H12 -0.00164 0.00021 0.00027
H13 0.00093 -0.00040 -0.00254
H14 -0.00018 -0.00195 -0.00105
H15 -0.00070 -0.00014 -0.00044
H16 -0.00013 0.00013 0.00027
H17 -0.00057 -0.00050 -0.00013
H18 0.00018 -0.00124 0.00001
H19 0.00071 -0.00013 0.00144
H20 0.00063 -0.00104 -0.00060
H21 -0.00018 -0.00068 -0.00015
H22 0.00040 -0.00068 -0.00053
H23 0.00016 0.00047 0.00044
H24 0.00100 -0.00283 0.00247
H25 -0.00088 -0.00201 0.00088
H26 -0.00091 0.00110 -0.00074
H27 -0.00086 0.00008 0.00021
Ca1 0.00059 -0.01084 0.01241
Ca2 0.00208 -0.00139 -0.00007
Ca3 -0.00235 -0.00152 0.00187
Ca4 0.00083 0.00264 -0.00156
Ca5 -0.00018 0.00181 -0.00017
Rb1 0.00105 -0.00183 -0.00025
Rb2 -0.00005 0.00030 -0.00051
Rb3 -0.00059 0.00011 -0.00060
Rb4 0.00007 0.00031 -0.00104
Rb5 0.00027 -0.00008 -0.00007
Rb6 0.00167 0.00053 0.00069
Rb7 -0.00004 0.00138 -0.00145
Rb8 0.00128 -0.00390 0.00078
Rb9 0.00063 -0.00130 0.00146
Sn1 0.00252 -0.00092 -0.00126
Sn2 -0.00081 -0.00084 0.00159
Sn3 -0.00187 -0.00034 0.00088
Sn4 0.00024 -0.00111 -0.00266

H3 moved by -0.00016 -0.00342 0.01460; energy -63183.040377
H1 0.00105 0.00234 0.00306
H2 -0.00085 0.00026 0.00111
H3 0.00413 0.01994 -0.04756
H4 0.00130 -0.00016 0.00045
H5 -0.00010 0.00092 0.00155
H6 -0.00013 0.00019 -0.00132
H7 -0.00114 -0.00010 0.00015
H8 -0.00060 0.00017 0.00163
H9 -0.00032 0.00031 0.00101
H10 0.00091 0.00139 0.00222
H11 -0.00006 0.00036 0.00151
H12 -0.00191 0.00022 0.00108
H13 -0.00069 0.00139 -0.00064
H14 -0.00011 -0.00181 -0.00143
H15 -0.00085 0.00055 -0.00010
H16 -0.00013 0.00020 0.00145
H17 -0.00063 -0.00031 0.00055
H18 0.00009 -0.00014 -0.00190
H19 0.00106 -0.00073 0.00183
H20 0.00054 -0.00022 -0.00068
H21 -0.00021 -0.00230 0.00059
H22 0.00059 -0.00006 -0.00104
H23 0.00028 0.00015 0.00131
H24 0.00130 -0.00271 -0.00095
H25 -0.00076 -0.00201 -0.00138
H26 -0.00221 0.00027 -0.00029
H27 -0.00002 0.00006 0.00122
Ca1 -0.00268 -0.01308 0.03773
Ca2 0.00169 -0.00125 -0.00177
Ca3 -0.00247 -0.00296 -0.00021
Ca4 0.00119 0.00327 -0.00112
Ca5 0.00002 -0.00026 0.00130
Rb1 0.00042 -0.00087 0.00308
Rb2 -0.00003 0.00020 -0.00159
Rb3 -0.00060 0.00021 -0.00168
Rb4 0.00011 0.00059 -0.00238
Rb5 0.00022 -0.00029 -0.00118
Rb6 0.00165 0.00036 -0.00029
Rb7 -0.00005 0.00152 -0.00206
Rb8 -0.00044 -0.00136 0.00550
Rb9 -0.00002 -0.00058 0.00410
Sn1 0.00276 -0.00078 -0.00182
Sn2 -0.00089 -0.00085 0.00118
Sn3 -0.00202 -0.00069 0.00131
Sn4 0.00058 -0.00136 -0.00354

H3 moved by 0.00016 0.00342 -0.01460; energy -63183.040378
H1 0.00107 0.00201 0.00216
H2 -0.00118 0.00033 0.00054
H3 -0.00440 -0.01879 0.04643
H4 0.00071 -0.00006 -0.00102
H5 0.00182 0.00021 -0.00113
H6 0.00086 0.00057 0.00029
H7 -0.00087 -0.00031 0.00011
H8 -0.00011 0.00030 -0.00041
H9 -0.00036 0.00008 -0.00096
H10 -0.00034 -0.00144 -0.00247
H11 -0.00019 -0.00012 -0.00083
H12 -0.00135 0.00019 -0.00063
H13 0.00069 -0.00059 -0.00049
H14 -0.00036 -0.00176 -0.00044
H15 -0.00078 0.00027 -0.00025
H16 -0.00012 -0.00010 -0.00030
H17 -0.00047 -0.00013 -0.00094
H18 -0.00001 0.00112 0.00216
H19 -0.00029 -0.00010 -0.00067
H20 0.00009 0.00058 0.00003
H21 0.00001 0.00229 -0.00214
H22 0.00035 -0.00043 -0.00036
H23 0.00009 0.00018 -0.00074
H24 -0.00097 0.00178 0.00052
H25 0.00078 0.00195 0.00127
H26 0.00175 -0.00028 -0.00100
H27 -0.00153 -0.00027 -0.00087
Ca1 0.00256 0.01404 -0.03312
Ca2 0.00285 0.00030 0.00085
Ca3 -0.00292 -0.00092 0.00185
Ca4 0.00101 0.00129 0.00060
Ca5 -0.00017 -0.00243 -0.00239
Rb1 0.00042 0.00007 -0.00364
Rb2 -0.00008 0.00033 0.00058
Rb3 -0.00056 0.00009 0.00049
Rb4 0.00007 0.00047 0.00079
Rb5 0.00035 -0.00025 0.00110
Rb6 0.00171 0.00077 0.00155
Rb7 0.00015 0.00094 -0.00016
Rb8 -0.00024 0.00055 -0.00415
Rb9 0.00006 -0.00031 -0.00207
Sn1 0.00227 -0.00106 -0.00067
Sn2 -0.00074 -0.00083 0.00205
Sn3 -0.00193 0.00032 0.00027
Sn4 0.00031 -0.00087 -0.00179

H4 moved by 0.01500 0.00000 0.00001; energy -63183.040156
H1 0.00103 0.00215 0.00257
H2 -0.00128 0.00099 0.00083
H3 -0.00028 0.00005 0.00064
H4 -0.08111 0.00110 -0.05649
H5 0.00079 0.00060 0.00034
H6 0.00035 0.00034 -0.00053
H7 -0.00101 -0.00019 0.00020
H8 -0.00026 0.00055 -0.00005
H9 -0.00044 -0.00018 -0.00062
H10 0.00032 -0.00002 0.00003
H11 -0.00005 0.00010 0.00041
H12 0.00975 -0.00014 0.00516
H13 0.00001 0.00040 -0.00034
H14 -0.00021 -0.00178 -0.00090
H15 -0.00084 0.00039 -0.00002
H16 -0.00017 0.00004 0.00065
H17 -0.00033 0.00001 0.00030
H18 0.00004 0.00051 0.00043
H19 0.00041 -0.00038 0.00061
H20 0.00035 0.00022 -0.00005
H21 -0.00014 0.00000 -0.00056
H22 0.00049 -0.00029 -0.00052
H23 0.00041 -0.00006 0.00091
H24 0.00020 -0.00048 0.00005
H25 -0.00001 -0.00002 0.00023
H26 -0.00027 -0.00005 -0.00036
H27 -0.00069 -0.00015 0.00044
Ca1 0.00009 0.00101 0.00091
Ca2 0.00227 -0.00028 -0.00081
Ca3 -0.00269 -0.00213 0.00051
Ca4 0.00111 0.00225 -0.00091
Ca5 -0.00011 -0.00136 -0.00098
Rb1 0.00043 -0.00041 -0.00064
Rb2 0.00039 0.00086 0.00021
Rb3 -0.00064 0.00059 -0.00002
Rb4 0.00080 0.00066 -0.00058
Rb5 0.00099 -0.00035 0.00002
Rb6 0.00183 0.00091 0.00090
Rb7 -0.00076 0.00101 -0.00055
Rb8 -0.00034 -0.00042 0.00029
Rb9 0.00001 -0.00040 0.00071
Sn1 0.00347 -0.00130 -0.00047
Sn2 0.06743 -0.00313 0.05005
Sn3 -0.00199 -0.00010 0.00079
Sn4 0.00066 -0.00113 -0.00274

H4 moved by -0.01500 0.00000 -0.00001; energy -63183.040140
H1 0.00109 0.00220 0.00265
H2 -0.00075 -0.00041 0.00083
H3 -0.00028 0.00008 0.00004
H4 0.08039 -0.00109 0.05263
H5 0.00092 0.00053 0.00009
H6 0.00038 0.00042 -0.00052
H7 -0.00101 -0.00021 0.00006
H8 -0.00046 -0.00009 0.00129
H9 -0.00024 0.00059 0.00067
H10 0.00024 -0.00005 -0.00027
H11 -0.00020 0.00013 0.00026
H12 -0.01274 0.00054 -0.00469
H13 -0.00001 0.00041 -0.00078
H14 -0.00025 -0.00179 -0.00098
H15 -0.00078 0.00043 -0.00032
H16 -0.00007 0.00006 0.00050
H17 -0.00077 -0.00045 -0.00069
H18 0.00003 0.00047 -0.00018
H19 0.00037 -0.00048 0.00059
H20 0.00028 0.00014 -0.00060
H21 -0.00005 0.00002 -0.00099
H22 0.00045 -0.00020 -0.00089
H23 -0.00004 0.00039 -0.00034
H24 0.00012 -0.00046 -0.00045
H25 0.00004 -0.00004 -0.00032
H26 -0.00016 0.00003 -0.00091
H27 -0.00086 -0.00006 -0.00009
Ca1 0.00006 0.00096 0.00177
Ca2 0.00227 -0.00066 -0.00011
Ca3 -0.00270 -0.00175 0.00112
Ca4 0.00108 0.00230 0.00038
Ca5 -0.00004 -0.00133 -0.00011
Rb1 0.00041 -0.00040 0.00009
Rb2 -0.00054 -0.00038 -0.00122
Rb3 -0.00054 -0.00028 -0.00117
Rb4 -0.00061 0.00040 -0.00101
Rb5 -0.00042 -0.00020 -0.00010
Rb6 0.00153 0.00022 0.00036
Rb7 0.00086 0.00145 -0.00169
Rb8 -0.00034 -0.00039 0.00107
Rb9 0.00003 -0.00046 0.00136
Sn1 0.00156 -0.00053 -0.00202
Sn2 -0.06654 0.00128 -0.04349
Sn3 -0.00195 -0.00027 0.00080
Sn4 0.00023 -0.00110 -0.00259

H4 moved by -0.00453 0.01430 -0.00001; energy -63183.040588
H1 0.00106 0.00220 0.00263
H2 -0.00025 0.00415 0.00178
H3 -0.00029 0.00007 0.00020
H4 0.02661 -0.01446 0.01694
H5 0.00086 0.00060 0.00021
H6 0.00038 0.00040 -0.00052
H7 -0.00111 -0.00021 0.00023
H8 -0.00047 -0.00099 0.00051
H9 -0.00032 0.00072 -0.00031
H10 0.00027 0.00003 -0.00026
H11 -0.00020 0.00044 0.00021
H12 -0.00483 0.00024 -0.00170
H13 0.00000 0.00044 -0.00067
H14 -0.00023 -0.00178 -0.00094
H15 -0.00078 0.00050 -0.00018
H16 -0.00011 0.00036 0.00042
H17 -0.00057 -0.00033 -0.00006
H18 0.00003 0.00048 0.00002
H19 0.00039 -0.00043 0.00059
H20 0.00029 0.00018 -0.00036
H21 -0.00008 -0.00011 -0.00084
H22 0.00046 -0.00009 -0.00073
H23 0.00010 0.00013 -0.00020
H24 0.00015 -0.00048 -0.00030
H25 0.00003 -0.00005 -0.00015
H26 -0.00019 -0.00001 -0.00080
H27 -0.00085 0.00021 -0.00018
Ca1 0.00008 0.00100 0.00158
Ca2 0.00227 -0.00071 -0.00016
Ca3 -0.00268 -0.00214 0.00084
Ca4 0.00110 0.00252 -0.00007
Ca5 -0.00007 -0.00134 -0.00045
Rb1 0.00042 -0.00039 -0.00014
Rb2 0.00088 0.00154 -0.00067
Rb3 -0.00088 0.00011 -0.00040
Rb4 -0.00010 0.00078 -0.00037
Rb5 0.00013 -0.00017 -0.00046
Rb6 0.00117 0.00005 0.00023
Rb7 0.00046 0.00206 -0.00188
Rb8 -0.00035 -0.00039 0.00086
Rb9 0.00003 -0.00048 0.00114
Sn1 0.00874 -0.00247 0.00284
Sn2 -0.02975 0.00939 -0.01662
Sn3 -0.00185 -0.00013 0.00062
Sn4 0.00005 -0.00145 -0.00240

H4 moved by 0.00453 -0.01430 0.00001; energy -63183.040602
H1 0.00105 0.00216 0.00259
H2 -0.00175 -0.00357 -0.00012
H3 -0.00027 0.00007 0.00048
H4 -0.02427 0.01382 -0.01733
H5 0.00085 0.00053 0.00021
H6 0.00035 0.00036 -0.00053
H7 -0.00091 -0.00020 0.00003
H8 -0.00024 0.00146 0.00073
H9 -0.00033 -0.00036 0.00038
H10 0.00030 -0.00010 0.00001
H11 -0.00006 -0.00020 0.00047
H12 0.00157 0.00021 0.00214
H13 0.00000 0.00037 -0.00045
H14 -0.00023 -0.00179 -0.00094
H15 -0.00085 0.00032 -0.00017
H16 -0.00014 -0.00026 0.00073
H17 -0.00053 -0.00011 -0.00033
H18 0.00004 0.00050 0.00023
H19 0.00040 -0.00043 0.00061
H20 0.00033 0.00019 -0.00030
H21 -0.00012 0.00014 -0.00071
H22 0.00048 -0.00039 -0.00068
H23 0.00026 0.00020 0.00076
H24 0.00018 -0.00046 -0.00011
H25 0.00001 -0.00002 0.00005
H26 -0.00025 -0.00001 -0.00048
H27 -0.00070 -0.00042 0.00053
Ca1 0.00008 0.00096 0.00111
Ca2 0.00227 -0.00023 -0.00075
Ca3 -0.00271 -0.00174 0.00079
Ca4 0.00109 0.00204 -0.00045
Ca5 -0.00008 -0.00135 -0.00064
Rb1 0.00043 -0.00042 -0.00040
Rb2 -0.00102 -0.00105 -0.00035
Rb3 -0.00032 0.00026 -0.00082
Rb4 0.00027 0.00028 -0.00123
Rb5 0.00044 -0.00040 0.00036
Rb6 0.00219 0.00107 0.00104
Rb7 -0.00036 0.00042 -0.00035
Rb8 -0.00033 -0.00042 0.00050
Rb9 0.00001 -0.00038 0.00093
Sn1 -0.00374 0.00067 -0.00534
Sn2 0.02785 -0.01069 0.01973
Sn3 -0.00209 -0.00024 0.00098
Sn4 0.00084 -0.00078 -0.00292

H4 moved by -0.00016 -0.00342 0.01460; energy -63183.040311
H1 0.00099 0.00210 0.00251
H2 -0.00107 0.00029 0.00003
H3 -0.00026 0.00003 0.00107
H4 -0.05281 0.00374 -0.06026
H5 0.00076 0.00063 0.00040
H6 0.00033 0.00030 -0.00053
H7 -0.00103 -0.00018 0.00022
H8 -0.00016 0.00111 -0.00085
H9 -0.00087 0.00072 -0.00124
H10 0.00030 -0.00012 0.00039
H11 -0.00008 -0.00001 0.00029
H12 -0.00865 -0.00001 -0.00540
H13 0.00001 0.00038 -0.00005
H14 -0.00020 -0.00177 -0.00085
H15 -0.00082 0.00041 0.00025
H16 -0.00018 0.00001 0.00065
H17 -0.00024 0.00021 0.00046
H18 0.00005 0.00056 0.00087
H19 0.00043 -0.00033 0.00063
H20 0.00038 0.00025 0.00022
H21 -0.00015 0.00006 -0.00005
H22 0.00055 -0.00033 -0.00023
H23 0.00050 -0.00021 0.00124
H24 0.00022 -0.00048 0.00040
H25 -0.00002 0.00000 0.00063
H26 -0.00029 -0.00007 -0.00005
H27 -0.00058 -0.00035 0.00090
Ca1 0.00009 0.00107 0.00017
Ca2 0.00231 -0.00013 -0.00123
Ca3 -0.00269 -0.00216 0.00018
Ca4 0.00102 0.00218 -0.00166
Ca5 -0.00009 -0.00144 -0.00165
Rb1 0.00044 -0.00042 -0.00115
Rb2 -0.00145 -0.00077 0.00139
Rb3 -0.00089 0.00121 0.00081
Rb4 0.00048 0.00169 -0.00119
Rb5 0.00081 -0.00152 -0.00057
Rb6 0.00214 0.00122 0.00129
Rb7 -0.00084 0.00013 -0.00181
Rb8 -0.00033 -0.00043 -0.00027
Rb9 0.00001 -0.00038 0.00026
Sn1 0.00192 -0.00293 -0.00045
Sn2 0.06101 -0.00316 0.06625
Sn3 -0.00216 -0.00017 0.00097
Sn4 0.00113 -0.00090 -0.00298

H4 moved by 0.00016 0.00342 -0.01460; energy -63183.040325
H1 0.00113 0.00226 0.00271
H2 -0.00096 0.00029 0.00163
H3 -0.00029 0.00011 -0.00040
H4 0.05217 -0.00418 0.05846
H5 0.00096 0.00051 0.00002
H6 0.00040 0.00046 -0.00051
H7 -0.00098 -0.00022 0.00004
H8 -0.00055 -0.00065 0.00209
H9 0.00018 -0.00030 0.00131
H10 0.00027 0.00006 -0.00064
H11 -0.00017 0.00025 0.00040
H12 0.00523 0.00039 0.00585
H13 -0.00001 0.00043 -0.00108
H14 -0.00027 -0.00181 -0.00103
H15 -0.00080 0.00041 -0.00060
H16 -0.00006 0.00009 0.00050
H17 -0.00086 -0.00066 -0.00084
H18 0.00003 0.00042 -0.00062
H19 0.00035 -0.00053 0.00057
H20 0.00025 0.00012 -0.00088
H21 -0.00004 -0.00003 -0.00152
H22 0.00039 -0.00015 -0.00118
H23 -0.00014 0.00055 -0.00068
H24 0.00010 -0.00046 -0.00080
H25 0.00005 -0.00006 -0.00073
H26 -0.00015 0.00006 -0.00123
H27 -0.00097 0.00014 -0.00056
Ca1 0.00007 0.00090 0.00252
Ca2 0.00223 -0.00082 0.00031
Ca3 -0.00270 -0.00172 0.00145
Ca4 0.00117 0.00238 0.00114
Ca5 -0.00006 -0.00126 0.00056
Rb1 0.00040 -0.00039 0.00061
Rb2 0.00133 0.00131 -0.00242
Rb3 -0.00028 -0.00091 -0.00203
Rb4 -0.00027 -0.00059 -0.00047
Rb5 -0.00024 0.00097 0.00045
Rb6 0.00122 -0.00011 -0.00002
Rb7 0.00093 0.00235 -0.00041
Rb8 -0.00035 -0.00038 0.00163
Rb9 0.00003 -0.00048 0.00182
Sn1 0.00310 0.00107 -0.00204
Sn2 -0.05983 0.00169 -0.06165
Sn3 -0.00178 -0.00020 0.00063
Sn4 -0.00023 -0.00133 -0.00234

H5 moved by 0.01500 0.00000 0.00001; energy -63183.040083
H1 0.00080 0.00188 0.00258
H2 -0.00098 0.00030 0.00081
H3 0.00023 -0.00011 -0.00067
H4 0.00093 -0.00012 -0.00039
H5 -0.09089 0.01832 0.06011
H6 -0.00008 0.00028 -0.00042
H7 -0.00138 -0.00053 0.00027
H8 -0.00037 0.00026 0.00055
H9 -0.00034 0.00008 -0.00015
H10 0.00027 -0.00008 -0.00036
H11 -0.00013 0.00012 0.00008
H12 -0.00156 0.00019 0.00004
H13 0.00001 0.00039 -0.00078
H14 0.00018 -0.00135 -0.00084
H15 -0.00079 0.00043 -0.00035
H16 -0.00012 0.00005 0.00035
H17 -0.00054 -0.00020 -0.00045
H18 -0.00002 0.00061 -0.00009
H19 0.00106 -0.00038 0.00049
H20 0.00028 0.00021 -0.00049
H21 -0.00009 0.00005 -0.00104
H22 0.00059 -0.00040 -0.00009
H23 0.00018 0.00014 0.00004
H24 0.00009 -0.00040 -0.00042
H25 0.00013 0.00002 -0.00029
H26 -0.00015 -0.00003 -0.00083
H27 0.00946 -0.00205 -0.00511
Ca1 0.00002 0.00089 0.00193
Ca2 0.00227 -0.00045 -0.00009
Ca3 -0.00268 -0.00192 0.00119
Ca4 0.00109 0.00224 0.00012
Ca5 -0.00006 -0.00142 -0.00018
Rb1 0.00037 -0.00013 -0.00017
Rb2 -0.00004 0.00032 -0.00001
Rb3 -0.00058 0.00011 -0.00034
Rb4 0.00009 0.00051 -0.00047
Rb5 0.00030 -0.00025 0.00029
Rb6 0.00053 0.00041 -0.00051
Rb7 0.00028 0.00108 -0.00159
Rb8 0.00071 -0.00047 0.00074
Rb9 0.00058 0.00037 -0.00010
Sn1 0.00243 -0.00129 -0.00132
Sn2 -0.00062 -0.00075 0.00163
Sn3 -0.00163 -0.00010 0.00047
Sn4 0.08020 -0.01682 -0.05411

H5 moved by -0.01500 0.00000 -0.00001; energy -63183.040074
H1 0.00131 0.00247 0.00264
H2 -0.00105 0.00028 0.00084
H3 -0.00079 0.00025 0.00137
H4 0.00107 -0.00009 -0.00018
H5 0.08936 -0.01608 -0.05618
H6 0.00081 0.00048 -0.00063
H7 -0.00064 0.00014 -0.00001
H8 -0.00034 0.00021 0.00068
H9 -0.00033 0.00032 0.00019
H10 0.00030 0.00002 0.00012
H11 -0.00012 0.00012 0.00060
H12 -0.00170 0.00022 0.00041
H13 -0.00002 0.00042 -0.00034
H14 -0.00065 -0.00222 -0.00105
H15 -0.00083 0.00039 0.00000
H16 -0.00013 0.00005 0.00081
H17 -0.00056 -0.00024 0.00007
H18 0.00010 0.00037 0.00034
H19 -0.00029 -0.00046 0.00072
H20 0.00035 0.00016 -0.00016
H21 -0.00011 -0.00003 -0.00052
H22 0.00034 -0.00008 -0.00132
H23 0.00018 0.00019 0.00053
H24 0.00024 -0.00054 0.00003
H25 -0.00010 -0.00008 0.00021
H26 -0.00029 0.00001 -0.00044
H27 -0.01073 0.00179 0.00543
Ca1 0.00014 0.00108 0.00074
Ca2 0.00227 -0.00048 -0.00084
Ca3 -0.00271 -0.00196 0.00044
Ca4 0.00110 0.00231 -0.00066
Ca5 -0.00009 -0.00128 -0.00092
Rb1 0.00047 -0.00069 -0.00038
Rb2 -0.00007 0.00022 -0.00100
Rb3 -0.00058 0.00019 -0.00085
Rb4 0.00009 0.00055 -0.00112
Rb5 0.00027 -0.00030 -0.00037
Rb6 0.00284 0.00072 0.00178
Rb7 -0.00018 0.00139 -0.00063
Rb8 -0.00138 -0.00034 0.00061
Rb9 -0.00057 -0.00128 0.00220
Sn1 0.00261 -0.00054 -0.00117
Sn2 -0.00100 -0.00093 0.00160
Sn3 -0.00233 -0.00027 0.00113
Sn4 -0.07627 0.01354 0.04525

H5 moved by -0.00453 0.01430 -0.00001; energy -63183.040497
H1 0.00136 0.00305 0.00225
H2 -0.00093 0.00022 0.00091
H3 -0.00059 -0.00013 0.00094
H4 0.00105 -0.00006 -0.00018
H5 0.04423 -0.02227 -0.03151
H6 0.00062 0.00064 -0.00068
H7 -0.00163 0.00403 -0.00021
H8 -0.00039 0.00036 0.00084
H9 -0.00029 0.00023 0.00020
H10 0.00029 -0.00002 0.00003
H11 -0.00012 0.00011 0.00051
H12 -0.00162 0.00053 0.00014
H13 0.00000 0.00045 -0.00038
H14 -0.00040 -0.00171 -0.00046
H15 -0.00083 0.00041 -0.00007
H16 -0.00012 0.00004 0.00073
H17 -0.00055 -0.00022 -0.00007
H18 0.00013 0.00082 0.00032
H19 -0.00009 -0.00038 0.00091
H20 0.00033 0.00020 -0.00023
H21 -0.00010 -0.00002 -0.00067
H22 0.00052 -0.00123 -0.00099
H23 0.00018 0.00017 0.00044
H24 0.00018 -0.00055 -0.00019
H25 0.00000 -0.00006 -0.00009
H26 -0.00024 -0.00007 -0.00043
H27 -0.00262 0.00040 0.00054
Ca1 0.00006 0.00123 0.00106
Ca2 0.00228 -0.00049 -0.00074
Ca3 -0.00271 -0.00196 0.00058
Ca4 0.00109 0.00232 -0.00042
Ca5 -0.00006 -0.00146 -0.00067
Rb1 0.00050 -0.00089 -0.00045
Rb2 -0.00003 0.00039 -0.00053
Rb3 -0.00060 0.00015 -0.00081
Rb4 0.00009 0.00053 -0.00101
Rb5 0.00028 -0.00028 -0.00021
Rb6 0.00185 0.00129 0.00029
Rb7 0.00014 0.00055 -0.00072
Rb8 -0.00065 0.00018 0.00057
Rb9 0.00102 0.00117 0.00100
Sn1 0.00262 -0.00056 -0.00124
Sn2 -0.00071 -0.00137 0.00189
Sn3 -0.00877 -0.00085 0.00571
Sn4 -0.03479 0.01509 0.02310

H5 moved by 0.00453 -0.01430 0.00001; energy -63183.040491
H1 0.00076 0.00137 0.00299
H2 -0.00110 0.00036 0.00075
H3 0.00003 0.00026 -0.00025
H4 0.00095 -0.00016 -0.00038
H5 -0.04298 0.02281 0.03250
H6 0.00011 0.00013 -0.00037
H7 -0.00036 -0.00446 0.00048
H8 -0.00032 0.00011 0.00039
H9 -0.00039 0.00017 -0.00015
H10 0.00028 -0.00005 -0.00027
H11 -0.00013 0.00013 0.00017
H12 -0.00164 -0.00012 0.00030
H13 0.00000 0.00036 -0.00074
H14 -0.00008 -0.00188 -0.00142
H15 -0.00080 0.00041 -0.00028
H16 -0.00012 0.00006 0.00043
H17 -0.00055 -0.00022 -0.00031
H18 -0.00005 0.00017 -0.00006
H19 0.00086 -0.00047 0.00029
H20 0.00029 0.00017 -0.00042
H21 -0.00010 0.00005 -0.00088
H22 0.00041 0.00076 -0.00044
H23 0.00018 0.00016 0.00014
H24 0.00015 -0.00039 -0.00021
H25 0.00003 0.00000 0.00000
H26 -0.00020 0.00005 -0.00084
H27 0.00107 -0.00060 -0.00019
Ca1 0.00010 0.00075 0.00162
Ca2 0.00226 -0.00045 -0.00019
Ca3 -0.00267 -0.00192 0.00104
Ca4 0.00110 0.00224 -0.00012
Ca5 -0.00009 -0.00124 -0.00043
Rb1 0.00035 0.00007 -0.00010
Rb2 -0.00009 0.00015 -0.00048
Rb3 -0.00056 0.00015 -0.00038
Rb4 0.00009 0.00053 -0.00058
Rb5 0.00029 -0.00027 0.00013
Rb6 0.00152 -0.00017 0.00097
Rb7 -0.00005 0.00190 -0.00148
Rb8 -0.00004 -0.00098 0.00077
Rb9 -0.00101 -0.00205 0.00109
Sn1 0.00242 -0.00127 -0.00125
Sn2 -0.00091 -0.00031 0.00134
Sn3 0.00488 0.00038 -0.00415
Sn4 0.03613 -0.01666 -0.02901

H5 moved by -0.00016 -0.00342 0.01460; energy -63183.040362
H1 0.00109 0.00281 0.00260
H2 -0.00102 0.00030 0.00079
H3 -0.00099 0.00033 0.00167
H4 0.00112 -0.00008 -0.00009
H5 0.05350 -0.00984 -0.05538
H6 0.00067 0.00053 -0.00062
H7 -0.00077 -0.00127 -0.00059
H8 -0.00031 0.00011 0.00070
H9 -0.00038 0.00035 0.00069
H10 0.00030 0.00007 0.00043
H11 -0.00012 0.00015 0.00096
H12 -0.00182 0.00001 0.00083
H13 0.00003 0.00051 0.00003
H14 -0.00021 -0.00230 -0.00083
H15 -0.00086 0.00038 0.00024
H16 -0.00013 0.00006 0.00114
H17 -0.00057 -0.00027 0.00044
H18 0.00015 0.00062 0.00047
H19 0.00018 -0.00063 0.00067
H20 0.00041 0.00013 0.00006
H21 -0.00011 -0.00008 -0.00022
H22 0.00013 0.00021 -0.00229
H23 0.00017 0.00020 0.00090
H24 0.00022 -0.00069 0.00033
H25 -0.00009 -0.00019 0.00039
H26 -0.00028 -0.00009 0.00005
H27 0.00619 -0.00210 -0.00467
Ca1 0.00013 0.00125 0.00003
Ca2 0.00231 -0.00056 -0.00146
Ca3 -0.00276 -0.00201 -0.00009
Ca4 0.00109 0.00244 -0.00119
Ca5 -0.00005 -0.00126 -0.00129
Rb1 0.00055 -0.00091 -0.00041
Rb2 -0.00011 0.00012 -0.00168
Rb3 -0.00058 0.00018 -0.00119
Rb4 0.00008 0.00060 -0.00153
Rb5 0.00025 -0.00033 -0.00084
Rb6 0.00211 -0.00034 0.00065
Rb7 -0.00035 0.00176 -0.00005
Rb8 -0.00055 -0.00060 0.00011
Rb9 -0.00045 -0.00081 0.00243
Sn1 0.00279 -0.00040 -0.00099
Sn2 -0.00143 -0.00055 0.00136
Sn3 0.00000 -0.00097 0.00100
Sn4 -0.05953 0.01316 0.05642

H5 moved by 0.00016 0.00342 -0.01460; energy -63183.040358
H1 0.00102 0.00155 0.00262
H2 -0.00101 0.00028 0.00087
H3 0.00042 -0.00018 -0.00098
H4 0.00089 -0.00014 -0.00047
H5 -0.05379 0.01178 0.05633
H6 0.00006 0.00024 -0.00043
H7 -0.00124 0.00087 0.00085
H8 -0.00040 0.00036 0.00054
H9 -0.00030 0.00005 -0.00064
H10 0.00027 -0.00014 -0.00066
H11 -0.00014 0.00009 -0.00028
H12 -0.00144 0.00040 -0.00038
H13 -0.00003 0.00030 -0.00115
H14 -0.00027 -0.00127 -0.00105
H15 -0.00076 0.00044 -0.00058
H16 -0.00012 0.00003 0.00002
H17 -0.00052 -0.00017 -0.00082
H18 -0.00008 0.00036 -0.00023
H19 0.00061 -0.00023 0.00053
H20 0.00022 0.00023 -0.00071
H21 -0.00008 0.00010 -0.00133
H22 0.00080 -0.00070 0.00086
H23 0.00020 0.00013 -0.00032
H24 0.00010 -0.00026 -0.00072
H25 0.00012 0.00012 -0.00048
H26 -0.00016 0.00008 -0.00131
H27 -0.00787 0.00194 0.00500
Ca1 0.00003 0.00072 0.00264
Ca2 0.00223 -0.00038 0.00052
Ca3 -0.00263 -0.00187 0.00171
Ca4 0.00110 0.00212 0.00064
Ca5 -0.00009 -0.00143 0.00019
Rb1 0.00029 0.00009 -0.00013
Rb2 0.00000 0.00041 0.00067
Rb3 -0.00058 0.00012 0.00000
Rb4 0.00010 0.00047 -0.00006
Rb5 0.00032 -0.00022 0.00075
Rb6 0.00126 0.00146 0.00060
Rb7 0.00045 0.00072 -0.00218
Rb8 -0.00010 -0.00018 0.00134
Rb9 0.00043 -0.00011 -0.00031
Sn1 0.00225 -0.00142 -0.00149
Sn2 -0.00019 -0.00113 0.00187
Sn3 -0.00396 0.00064 0.00061
Sn4 0.06259 -0.01626 -0.06241

H6 moved by 0.01500 0.00000 0.00001; energy -63183.040714
H1 0.00123 0.00207 0.00247
H2 -0.00100 0.00028 0.00083
H3 -0.00004 0.00027 -0.00011
H4 0.00099 -0.00010 -0.00031
H5 0.00040 0.00070 0.00056
H6 -0.00559 -0.01392 0.00531
H7 -0.00117 -0.00045 0.00011
H8 -0.00035 0.00025 0.00059
H9 -0.00034 0.00019 -0.00001
H10 0.00028 -0.00005 -0.00018
H11 -0.00013 0.00012 0.00030
H12 -0.00162 0.00020 0.00019
H13 0.00001 0.00040 -0.00060
H14 0.00041 -0.00148 -0.00088
H15 -0.00081 0.00041 -0.00020
H16 -0.00012 0.00005 0.00054
H17 -0.00054 -0.00022 -0.00023
H18 0.00017 0.00046 0.00001
H19 0.00542 0.01217 -0.00364
H20 0.00029 0.00020 -0.00032
H21 -0.00009 0.00003 -0.00081
H22 0.00047 -0.00031 -0.00068
H23 0.00018 0.00017 0.00025
H24 0.00014 -0.00044 -0.00021
H25 0.00004 -0.00001 -0.00004
H26 -0.00018 -0.00001 -0.00065
H27 -0.00104 -0.00008 -0.00043
Ca1 0.00005 0.00090 0.00146
Ca2 0.00228 -0.00047 -0.00041
Ca3 -0.00269 -0.00192 0.00087
Ca4 0.00109 0.00227 -0.00022
Ca5 -0.00006 -0.00133 -0.00050
Rb1 0.00071 0.00004 0.00000
Rb2 -0.00006 0.00028 -0.00044
Rb3 -0.00058 0.00015 -0.00056
Rb4 0.00009 0.00053 -0.00074
Rb5 0.00029 -0.00027 0.00001
Rb6 0.00169 0.00059 0.00067
Rb7 -0.00035 0.00125 -0.00173
Rb8 0.00038 -0.00027 -0.00001
Rb9 -0.00005 -0.00053 0.00092
Sn1 0.00251 -0.00094 -0.00122
Sn2 -0.00082 -0.00085 0.00163
Sn3 -0.00276 0.00046 0.00076
Sn4 0.00130 -0.00079 -0.00236

H6 moved by -0.01500 0.00000 -0.00001; energy -63183.040697
H1 0.00089 0.00229 0.00275
H2 -0.00103 0.00030 0.00083
H3 -0.00050 -0.00015 0.00080
H4 0.00102 -0.00012 -0.00025
H5 0.00130 0.00044 -0.00013
H6 0.00747 0.02388 -0.00948
H7 -0.00085 0.00004 0.00015
H8 -0.00036 0.00022 0.00064
H9 -0.00034 0.00021 0.00007
H10 0.00029 -0.00002 -0.00006
H11 -0.00013 0.00012 0.00038
H12 -0.00164 0.00021 0.00025
H13 -0.00001 0.00041 -0.00052
H14 -0.00086 -0.00208 -0.00100
H15 -0.00082 0.00041 -0.00014
H16 -0.00012 0.00005 0.00062
H17 -0.00055 -0.00022 -0.00015
H18 -0.00010 0.00052 0.00024
H19 -0.00579 -0.02222 0.00787
H20 0.00034 0.00017 -0.00033
H21 -0.00010 -0.00001 -0.00074
H22 0.00047 -0.00017 -0.00074
H23 0.00019 0.00017 0.00032
H24 0.00019 -0.00050 -0.00018
H25 -0.00001 -0.00005 -0.00004
H26 -0.00026 0.00000 -0.00062
H27 -0.00052 -0.00013 0.00078
Ca1 0.00011 0.00107 0.00121
Ca2 0.00226 -0.00047 -0.00052
Ca3 -0.00269 -0.00196 0.00075
Ca4 0.00110 0.00229 -0.00032
Ca5 -0.00009 -0.00137 -0.00060
Rb1 0.00012 -0.00086 -0.00054
Rb2 -0.00005 0.00026 -0.00057
Rb3 -0.00058 0.00015 -0.00063
Rb4 0.00009 0.00054 -0.00085
Rb5 0.00028 -0.00028 -0.00009
Rb6 0.00167 0.00054 0.00059
Rb7 0.00045 0.00122 -0.00048
Rb8 -0.00105 -0.00055 0.00138
Rb9 0.00009 -0.00033 0.00116
Sn1 0.00252 -0.00089 -0.00127
Sn2 -0.00080 -0.00083 0.00160
Sn3 -0.00119 -0.00088 0.00086
Sn4 -0.00041 -0.00143 -0.00297

H6 moved by -0.00453 0.01430 -0.00001; energy -63183.037691
H1 0.00037 0.00255 0.00288
H2 -0.00100 0.00025 0.00083
H3 -0.00031 0.00091 0.00051
H4 0.00097 -0.00010 -0.00035
H5 0.00090 0.00075 0.00030
H6 -0.01965 -0.44010 0.14563
H7 -0.00059 0.00001 0.00029
H8 -0.00028 0.00021 0.00041
H9 -0.00035 0.00019 -0.00014
H10 0.00028 -0.00001 -0.00020
H11 -0.00012 0.00014 0.00017
H12 -0.00160 0.00018 0.00018
H13 0.00000 0.00047 -0.00076
H14 0.00010 -0.00212 -0.00114
H15 -0.00081 0.00043 -0.00033
H16 -0.00012 0.00006 0.00043
H17 -0.00055 -0.00022 -0.00035
H18 0.00013 0.00008 -0.00023
H19 0.01969 0.43305 -0.14396
H20 0.00033 0.00010 -0.00057
H21 -0.00010 -0.00002 -0.00087
H22 0.00047 -0.00094 -0.00020
H23 0.00018 0.00015 0.00016
H24 0.00016 -0.00053 -0.00021
H25 0.00001 -0.00017 -0.00006
H26 -0.00022 0.00000 -0.00072
H27 -0.00089 0.00121 0.00008
Ca1 0.00011 0.00100 0.00134
Ca2 0.00224 -0.00053 -0.00023
Ca3 -0.00267 -0.00200 0.00111
Ca4 0.00111 0.00234 -0.00009
Ca5 -0.00009 -0.00114 -0.00021
Rb1 0.00069 0.00054 0.00078
Rb2 -0.00006 0.00024 -0.00030
Rb3 -0.00057 0.00016 -0.00044
Rb4 0.00009 0.00054 -0.00063
Rb5 0.00029 -0.00026 0.00015
Rb6 0.00170 0.00056 0.00082
Rb7 -0.00017 0.00166 -0.00191
Rb8 -0.00077 -0.00144 0.00116
Rb9 -0.00002 0.00023 0.00057
Sn1 0.00238 -0.00084 -0.00115
Sn2 -0.00082 -0.00080 0.00161
Sn3 -0.00173 0.00375 -0.00198
Sn4 0.00126 -0.00055 -0.00237

H6 moved by 0.00453 -0.01430 0.00001; energy -63183.037830
H1 0.00175 0.00180 0.00234
H2 -0.00103 0.00033 0.00083
H3 -0.00025 -0.00079 0.00017
H4 0.00104 -0.00012 -0.00021
H5 0.00081 0.00037 0.00012
H6 0.01284 0.40773 -0.13004
H7 -0.00143 -0.00042 -0.00003
H8 -0.00044 0.00026 0.00082
H9 -0.00033 0.00021 0.00019
H10 0.00029 -0.00006 -0.00004
H11 -0.00013 0.00010 0.00051
H12 -0.00166 0.00023 0.00027
H13 0.00000 0.00034 -0.00036
H14 -0.00059 -0.00145 -0.00074
H15 -0.00081 0.00039 -0.00001
H16 -0.00012 0.00003 0.00073
H17 -0.00054 -0.00022 -0.00002
H18 -0.00006 0.00091 0.00048
H19 -0.01141 -0.40066 0.12851
H20 0.00030 0.00027 -0.00008
H21 -0.00010 0.00005 -0.00068
H22 0.00046 0.00047 -0.00123
H23 0.00018 0.00018 0.00042
H24 0.00016 -0.00041 -0.00018
H25 0.00002 0.00011 -0.00003
H26 -0.00022 -0.00002 -0.00055
H27 -0.00061 -0.00141 0.00027
Ca1 0.00005 0.00097 0.00134
Ca2 0.00230 -0.00041 -0.00070
Ca3 -0.00272 -0.00188 0.00051
Ca4 0.00108 0.00222 -0.00045
Ca5 -0.00006 -0.00156 -0.00089
Rb1 0.00015 -0.00138 -0.00136
Rb2 -0.00005 0.00029 -0.00071
Rb3 -0.00059 0.00014 -0.00075
Rb4 0.00009 0.00053 -0.00097
Rb5 0.00028 -0.00028 -0.00023
Rb6 0.00166 0.00056 0.00044
Rb7 0.00028 0.00081 -0.00030
Rb8 0.00011 0.00064 0.00018
Rb9 0.00006 -0.00109 0.00151
Sn1 0.00265 -0.00100 -0.00134
Sn2 -0.00080 -0.00088 0.00162
Sn3 -0.00221 -0.00420 0.00362
Sn4 -0.00039 -0.00169 -0.00298

H6 moved by -0.00016 -0.00342 0.01460; energy -63183.039679
H1 0.00142 0.00197 0.00253
H2 -0.00102 0.00030 0.00083
H3 -0.00065 0.00005 -0.00045
H4 0.00101 -0.00011 -0.00027
H5 0.00099 0.00038 0.00003
H6 0.01178 0.24149 -0.09054
H7 -0.00118 -0.00017 0.00001
H8 -0.00041 0.00024 0.00075
H9 -0.00033 0.00020 0.00008
H10 0.00028 -0.00010 -0.00017
H11 -0.00013 0.00009 0.00041
H12 -0.00164 0.00023 0.00024
H13 0.00003 0.00028 -0.00044
H14 -0.00051 -0.00160 -0.00078
H15 -0.00080 0.00038 -0.00005
H16 -0.00013 0.00003 0.00065
H17 -0.00054 -0.00022 -0.00010
H18 -0.00019 0.00075 0.00058
H19 -0.00937 -0.23853 0.08914
H20 0.00026 0.00030 -0.00008
H21 -0.00010 0.00010 -0.00075
H22 0.00031 0.00001 -0.00121
H23 0.00018 0.00018 0.00033
H24 0.00014 -0.00029 -0.00024
H25 0.00005 0.00022 -0.00002
H26 -0.00018 0.00000 -0.00066
H27 -0.00100 -0.00085 0.00009
Ca1 -0.00003 0.00079 0.00166
Ca2 0.00231 -0.00038 -0.00055
Ca3 -0.00271 -0.00184 0.00063
Ca4 0.00108 0.00216 -0.00034
Ca5 -0.00008 -0.00160 -0.00092
Rb1 0.00068 0.00036 -0.00008
Rb2 -0.00005 0.00029 -0.00059
Rb3 -0.00059 0.00015 -0.00066
Rb4 0.00008 0.00052 -0.00086
Rb5 0.00028 -0.00028 -0.00013
Rb6 0.00164 0.00068 0.00063
Rb7 -0.00036 0.00108 -0.00107
Rb8 -0.00086 0.00007 0.00081
Rb9 0.00000 -0.00084 0.00114
Sn1 0.00260 -0.00099 -0.00131
Sn2 -0.00080 -0.00086 0.00160
Sn3 -0.00157 -0.00363 0.00242
Sn4 0.00012 -0.00102 -0.00230

H6 moved by 0.00016 0.00342 -0.01460; energy -63183.039718
H1 0.00070 0.00238 0.00269
H2 -0.00101 0.00028 0.00083
H3 0.00007 0.00011 0.00109
H4 0.00100 -0.00011 -0.00029
H5 0.00073 0.00075 0.00038
H6 -0.01135 -0.24951 0.08316
H7 -0.00084 -0.00024 0.00024
H8 -0.00030 0.00023 0.00048
H9 -0.00034 0.00020 -0.00004
H10 0.00029 0.00002 -0.00008
H11 -0.00012 0.00015 0.00026
H12 -0.00162 0.00018 0.00021
H13 -0.00003 0.00052 -0.00068
H14 0.00004 -0.00196 -0.00109
H15 -0.00082 0.00044 -0.00030
H16 -0.00012 0.00007 0.00051
H17 -0.00056 -0.00023 -0.00028
H18 0.00026 0.00023 -0.00032
H19 0.01050 0.24643 -0.08166
H20 0.00037 0.00007 -0.00057
H21 -0.00010 -0.00008 -0.00080
H22 0.00062 -0.00049 -0.00021
H23 0.00019 0.00015 0.00024
H24 0.00019 -0.00064 -0.00016
H25 -0.00002 -0.00027 -0.00006
H26 -0.00025 -0.00002 -0.00061
H27 -0.00056 0.00062 0.00023
Ca1 0.00018 0.00117 0.00104
Ca2 0.00224 -0.00056 -0.00038
Ca3 -0.00268 -0.00204 0.00099
Ca4 0.00111 0.00239 -0.00019
Ca5 -0.00007 -0.00110 -0.00018
Rb1 0.00019 -0.00112 -0.00043
Rb2 -0.00006 0.00025 -0.00041
Rb3 -0.00058 0.00015 -0.00052
Rb4 0.00009 0.00054 -0.00073
Rb5 0.00028 -0.00027 0.00005
Rb6 0.00172 0.00045 0.00063
Rb7 0.00046 0.00139 -0.00114
Rb8 0.00016 -0.00087 0.00054
Rb9 0.00004 -0.00002 0.00092
Sn1 0.00244 -0.00084 -0.00118
Sn2 -0.00082 -0.00082 0.00163
Sn3 -0.00238 0.00320 -0.00080
Sn4 0.00077 -0.00120 -0.00299

H7 moved by 0.01500 0.00000 0.00001; energy -63183.039820
H1 0.00076 0.00175 0.00237
H2 -0.00190 0.00032 -0.00002
H3 -0.00032 0.00017 0.00022
H4 0.00100 -0.00021 -0.00033
H5 0.00049 -0.00022 0.00026
H6 0.00020 0.00076 -0.00061
H7 -0.12221 0.01463 0.02307
H8 -0.00075 0.00035 0.00048
H9 -0.00036 0.00023 -0.00019
H10 0.00028 -0.00004 -0.00022
H11 -0.00013 0.00013 0.00020
H12 -0.00160 0.00022 0.00014
H13 0.00000 0.00042 -0.00070
H14 0.00001 -0.00196 -0.00042
H15 -0.00081 0.00043 -0.00028
H16 -0.00012 0.00006 0.00044
H17 -0.00055 -0.00021 -0.00031
H18 0.00031 0.00057 -0.00003
H19 0.00056 -0.00094 0.00066
H20 0.00031 0.00018 -0.00044
H21 -0.00011 0.00000 -0.00090
H22 0.00084 0.00044 0.00026
H23 0.00018 0.00015 0.00016
H24 0.00018 -0.00048 -0.00025
H25 -0.00001 -0.00004 -0.00020
H26 -0.00020 -0.00001 -0.00073
H27 -0.00121 -0.00048 0.00019
Ca1 0.00010 0.00098 0.00149
Ca2 0.00226 -0.00048 -0.00026
Ca3 -0.00269 -0.00196 0.00102
Ca4 0.00108 0.00229 -0.00007
Ca5 -0.00006 -0.00131 -0.00032
Rb1 0.00081 -0.00061 0.00004
Rb2 -0.00006 0.00024 -0.00046
Rb3 -0.00067 0.00014 -0.00032
Rb4 0.00008 0.00054 -0.00062
Rb5 0.00029 -0.00027 0.00011
Rb6 0.00113 0.00010 0.00041
Rb7 0.00036 -0.00014 -0.00251
Rb8 -0.00040 -0.00029 0.00084
Rb9 -0.00057 -0.00026 0.00195
Sn1 0.00393 -0.00117 -0.00107
Sn2 -0.00094 -0.00061 0.00169
Sn3 0.11849 -0.01328 -0.02171
Sn4 0.00198 -0.00012 -0.00302

H7 moved by -0.01500 0.00000 -0.00001; energy -63183.039810
H1 0.00135 0.00262 0.00284
H2 -0.00014 0.00026 0.00169
H3 -0.00024 -0.00002 0.00046
H4 0.00100 -0.00001 -0.00023
H5 0.00123 0.00135 0.00016
H6 0.00053 -0.00001 -0.00043
H7 0.12819 -0.01594 -0.02461
H8 0.00003 0.00012 0.00076
H9 -0.00032 0.00017 0.00024
H10 0.00029 -0.00003 -0.00002
H11 -0.00012 0.00011 0.00048
H12 -0.00166 0.00019 0.00031
H13 0.00000 0.00039 -0.00043
H14 -0.00048 -0.00162 -0.00146
H15 -0.00082 0.00039 -0.00006
H16 -0.00013 0.00004 0.00072
H17 -0.00055 -0.00023 -0.00007
H18 -0.00024 0.00041 0.00028
H19 0.00022 0.00008 0.00054
H20 0.00032 0.00019 -0.00021
H21 -0.00009 0.00002 -0.00065
H22 0.00011 -0.00093 -0.00170
H23 0.00018 0.00018 0.00041
H24 0.00015 -0.00046 -0.00015
H25 0.00004 -0.00002 0.00012
H26 -0.00024 0.00000 -0.00054
H27 -0.00034 0.00026 0.00016
Ca1 0.00005 0.00099 0.00119
Ca2 0.00228 -0.00046 -0.00067
Ca3 -0.00270 -0.00192 0.00060
Ca4 0.00111 0.00227 -0.00047
Ca5 -0.00009 -0.00138 -0.00078
Rb1 0.00003 -0.00021 -0.00058
Rb2 -0.00006 0.00029 -0.00055
Rb3 -0.00050 0.00016 -0.00087
Rb4 0.00009 0.00052 -0.00097
Rb5 0.00028 -0.00028 -0.00019
Rb6 0.00225 0.00103 0.00085
Rb7 -0.00023 0.00255 0.00025
Rb8 -0.00028 -0.00052 0.00051
Rb9 0.00064 -0.00058 0.00016
Sn1 0.00110 -0.00067 -0.00143
Sn2 -0.00068 -0.00106 0.00154
Sn3 -0.13048 0.01389 0.02512
Sn4 -0.00110 -0.00213 -0.00230

H7 moved by -0.00453 0.01430 -0.00001; energy -63183.040494
H1 0.00126 0.00295 0.00295
H2 -0.00065 0.00018 0.00128
H3 -0.00032 0.00012 0.00050
H4 0.00101 -0.00008 -0.00025
H5 0.00064 0.00496 0.00012
H6 0.00018 0.00041 -0.00044
H7 0.05153 -0.01997 -0.01115
H8 -0.00019 0.00021 0.00042
H9 -0.00033 0.00020 -0.00009
H10 0.00028 -0.00001 -0.00009
H11 -0.00012 0.00012 0.00035
H12 -0.00167 0.00019 0.00030
H13 -0.00002 0.00044 -0.00057
H14 -0.00050 -0.00174 -0.00167
H15 -0.00081 0.00041 -0.00018
H16 -0.00013 0.00004 0.00059
H17 -0.00055 -0.00022 -0.00017
H18 0.00007 0.00046 -0.00019
H19 0.00054 -0.00063 0.00060
H20 0.00031 0.00016 -0.00033
H21 -0.00009 -0.00001 -0.00074
H22 -0.00045 0.00016 -0.00024
H23 0.00018 0.00017 0.00033
H24 0.00015 -0.00051 -0.00011
H25 0.00003 -0.00010 0.00004
H26 -0.00022 0.00000 -0.00058
H27 -0.00068 -0.00143 0.00041
Ca1 0.00009 0.00097 0.00122
Ca2 0.00227 -0.00050 -0.00050
Ca3 -0.00269 -0.00195 0.00080
Ca4 0.00110 0.00230 -0.00035
Ca5 -0.00007 -0.00122 -0.00049
Rb1 0.00040 -0.00041 -0.00013
Rb2 -0.00005 0.00020 -0.00046
Rb3 -0.00056 0.00022 -0.00070
Rb4 0.00009 0.00054 -0.00086
Rb5 0.00028 -0.00029 -0.00007
Rb6 0.00198 0.00155 0.00069
Rb7 -0.00155 0.00410 0.00058
Rb8 -0.00046 -0.00077 0.00040
Rb9 0.00027 0.00089 0.00124
Sn1 0.00184 -0.00085 -0.00101
Sn2 -0.00074 -0.00089 0.00151
Sn3 -0.04391 0.01065 0.00764
Sn4 -0.00775 -0.00099 -0.00061

H7 moved by 0.00453 -0.01430 0.00001; energy -63183.040488
H1 0.00085 0.00138 0.00228
H2 -0.00138 0.00041 0.00037
H3 -0.00024 0.00001 0.00018
H4 0.00100 -0.00014 -0.00032
H5 0.00106 -0.00380 0.00032
H6 0.00055 0.00036 -0.00061
H7 -0.05318 0.02039 0.01141
H8 -0.00052 0.00026 0.00080
H9 -0.00035 0.00020 0.00014
H10 0.00028 -0.00006 -0.00016
H11 -0.00013 0.00012 0.00032
H12 -0.00159 0.00022 0.00014
H13 0.00001 0.00037 -0.00055
H14 0.00004 -0.00185 -0.00019
H15 -0.00081 0.00041 -0.00016
H16 -0.00012 0.00005 0.00056
H17 -0.00055 -0.00022 -0.00021
H18 0.00001 0.00052 0.00044
H19 0.00025 -0.00024 0.00060
H20 0.00032 0.00021 -0.00032
H21 -0.00010 0.00003 -0.00082
H22 0.00141 -0.00064 -0.00116
H23 0.00018 0.00016 0.00024
H24 0.00018 -0.00043 -0.00029
H25 0.00000 0.00004 -0.00013
H26 -0.00022 -0.00001 -0.00069
H27 -0.00087 0.00121 -0.00006
Ca1 0.00007 0.00100 0.00147
Ca2 0.00227 -0.00044 -0.00042
Ca3 -0.00269 -0.00193 0.00083
Ca4 0.00109 0.00225 -0.00019
Ca5 -0.00008 -0.00148 -0.00061
Rb1 0.00045 -0.00041 -0.00043
Rb2 -0.00006 0.00034 -0.00055
Rb3 -0.00061 0.00008 -0.00049
Rb4 0.00008 0.00052 -0.00073
Rb5 0.00028 -0.00026 -0.00001
Rb6 0.00138 -0.00042 0.00055
Rb7 0.00177 -0.00178 -0.00293
Rb8 -0.00022 -0.00004 0.00095
Rb9 -0.00024 -0.00175 0.00084
Sn1 0.00321 -0.00098 -0.00146
Sn2 -0.00088 -0.00078 0.00173
Sn3 0.03950 -0.01176 -0.00596
Sn4 0.00859 -0.00115 -0.00473

H7 moved by -0.00016 -0.00342 0.01460; energy -63183.040581
H1 0.00091 0.00180 0.00250
H2 -0.00024 0.00036 0.00235
H3 -0.00029 0.00017 0.00036
H4 0.00107 0.00001 -0.00016
H5 0.00107 -0.00073 -0.00055
H6 0.00040 0.00050 -0.00061
H7 0.01973 -0.00086 -0.02379
H8 0.00018 0.00032 0.00068
H9 -0.00036 0.00017 0.00045
H10 0.00030 -0.00001 0.00009
H11 -0.00011 0.00010 0.00067
H12 -0.00167 0.00024 0.00037
H13 0.00001 0.00034 -0.00028
H14 0.00000 -0.00198 -0.00048
H15 -0.00083 0.00035 0.00009
H16 -0.00013 0.00003 0.00089
H17 -0.00055 -0.00025 0.00012
H18 -0.00011 0.00025 0.00058
H19 0.00039 -0.00044 0.00066
H20 0.00035 0.00016 -0.00004
H21 -0.00012 0.00004 -0.00048
H22 -0.01155 0.00133 0.00324
H23 0.00018 0.00022 0.00058
H24 0.00018 -0.00038 0.00020
H25 0.00002 0.00005 0.00028
H26 -0.00025 0.00004 -0.00045
H27 -0.00107 0.00027 -0.00046
Ca1 0.00012 0.00081 0.00090
Ca2 0.00229 -0.00045 -0.00092
Ca3 -0.00271 -0.00189 0.00032
Ca4 0.00107 0.00225 -0.00079
Ca5 -0.00004 -0.00129 -0.00122
Rb1 0.00044 0.00007 -0.00074
Rb2 -0.00006 0.00034 -0.00076
Rb3 -0.00048 0.00014 -0.00105
Rb4 0.00009 0.00051 -0.00119
Rb5 0.00027 -0.00027 -0.00042
Rb6 0.00184 0.00060 0.00123
Rb7 -0.00055 0.00188 0.00033
Rb8 -0.00035 -0.00042 0.00071
Rb9 -0.00010 -0.00064 0.00272
Sn1 0.00107 -0.00094 -0.00120
Sn2 -0.00075 -0.00107 0.00160
Sn3 -0.01279 -0.00128 0.01634
Sn4 0.00314 -0.00047 -0.00264

H7 moved by 0.00016 0.00342 -0.01460; energy -63183.040574
H1 0.00120 0.00254 0.00272
H2 -0.00180 0.00023 -0.00073
H3 -0.00027 -0.00003 0.00032
H4 0.00094 -0.00023 -0.00040
H5 0.00064 0.00185 0.00099
H6 0.00033 0.00026 -0.00043
H7 -0.02231 0.00037 0.02440
H8 -0.00090 0.00014 0.00053
H9 -0.00031 0.00023 -0.00040
H10 0.00027 -0.00006 -0.00034
H11 -0.00014 0.00014 0.00001
H12 -0.00159 0.00017 0.00008
H13 -0.00002 0.00047 -0.00085
H14 -0.00047 -0.00160 -0.00139
H15 -0.00079 0.00047 -0.00043
H16 -0.00011 0.00007 0.00027
H17 -0.00054 -0.00019 -0.00050
H18 0.00018 0.00073 -0.00033
H19 0.00040 -0.00042 0.00054
H20 0.00028 0.00021 -0.00061
H21 -0.00008 -0.00002 -0.00108
H22 0.01239 -0.00175 -0.00453
H23 0.00018 0.00011 -0.00001
H24 0.00014 -0.00056 -0.00060
H25 0.00001 -0.00011 -0.00037
H26 -0.00019 -0.00006 -0.00083
H27 -0.00048 -0.00049 0.00080
Ca1 0.00003 0.00116 0.00178
Ca2 0.00225 -0.00049 0.00000
Ca3 -0.00268 -0.00199 0.00130
Ca4 0.00112 0.00231 0.00026
Ca5 -0.00011 -0.00140 0.00013
Rb1 0.00041 -0.00088 0.00019
Rb2 -0.00005 0.00019 -0.00025
Rb3 -0.00069 0.00016 -0.00014
Rb4 0.00008 0.00055 -0.00040
Rb5 0.00030 -0.00027 0.00034
Rb6 0.00153 0.00056 -0.00002
Rb7 0.00064 0.00059 -0.00255
Rb8 -0.00033 -0.00039 0.00064
Rb9 0.00016 -0.00018 -0.00058
Sn1 0.00399 -0.00089 -0.00129
Sn2 -0.00088 -0.00061 0.00163
Sn3 0.00945 0.00088 -0.01518
Sn4 -0.00222 -0.00175 -0.00269

H8 moved by 0.01500 0.00000 0.00001; energy -63183.040569
H1 0.00106 0.00215 0.00263
H2 -0.00020 -0.00289 0.01267
H3 -0.00029 0.00007 0.00009
H4 0.00111 -0.00020 -0.00009
H5 0.00084 0.00053 0.00025
H6 0.00036 0.00046 -0.00056
H7 -0.00140 -0.00015 0.00069
H8 -0.02439 -0.00402 0.01922
H9 0.00078 0.00090 0.00015
H10 0.00025 -0.00010 -0.00038
H11 0.00005 0.00027 -0.00066
H12 -0.00197 0.00008 0.00131
H13 0.00000 0.00044 -0.00082
H14 -0.00024 -0.00179 -0.00096
H15 -0.00078 0.00051 -0.00044
H16 0.00003 0.00012 0.00056
H17 -0.00057 -0.00014 -0.00039
H18 0.00004 0.00053 -0.00020
H19 0.00038 -0.00054 0.00061
H20 0.00028 0.00021 -0.00055
H21 -0.00008 -0.00002 -0.00103
H22 -0.00055 -0.00078 -0.00198
H23 0.00023 0.00002 -0.00004
H24 0.00015 -0.00049 -0.00046
H25 0.00001 -0.00006 -0.00037
H26 -0.00018 -0.00005 -0.00087
H27 -0.00074 -0.00020 0.00027
Ca1 0.00007 0.00106 0.00178
Ca2 0.00210 -0.00044 0.00011
Ca3 -0.00248 -0.00205 0.00127
Ca4 0.00109 0.00231 0.00015
Ca5 -0.00007 -0.00140 -0.00007
Rb1 0.00042 -0.00056 0.00017
Rb2 0.00052 -0.00066 -0.00067
Rb3 0.00264 -0.00033 -0.00115
Rb4 0.00037 0.00128 0.00019
Rb5 0.00013 -0.00048 0.00018
Rb6 0.00134 0.00041 -0.00039
Rb7 -0.00056 0.00107 -0.00168
Rb8 -0.00035 -0.00036 0.00099
Rb9 -0.00007 -0.00028 0.00128
Sn1 0.02090 0.00728 -0.02934
Sn2 -0.00065 -0.00121 0.00059
Sn3 0.00007 0.00050 0.00060
Sn4 0.00034 -0.00101 -0.00264

H8 moved by -0.01500 0.00000 -0.00001; energy -63183.040583
H1 0.00105 0.00221 0.00259
H2 -0.00179 0.00347 -0.01100
H3 -0.00027 0.00006 0.00058
H4 0.00091 -0.00002 -0.00046
H5 0.00087 0.00060 0.00018
H6 0.00036 0.00030 -0.00049
H7 -0.00062 -0.00025 -0.00043
H8 0.02308 0.00445 -0.01748
H9 -0.00146 -0.00048 -0.00009
H10 0.00032 0.00003 0.00013
H11 -0.00031 -0.00002 0.00133
H12 -0.00130 0.00034 -0.00085
H13 0.00000 0.00037 -0.00031
H14 -0.00023 -0.00178 -0.00092
H15 -0.00084 0.00031 0.00009
H16 -0.00028 -0.00001 0.00058
H17 -0.00052 -0.00030 0.00001
H18 0.00004 0.00045 0.00045
H19 0.00040 -0.00032 0.00058
H20 0.00035 0.00015 -0.00010
H21 -0.00012 0.00004 -0.00053
H22 0.00148 0.00029 0.00056
H23 0.00014 0.00031 0.00061
H24 0.00018 -0.00045 0.00006
H25 0.00003 -0.00001 0.00028
H26 -0.00025 0.00003 -0.00041
H27 -0.00080 -0.00002 0.00008
Ca1 0.00008 0.00091 0.00091
Ca2 0.00244 -0.00050 -0.00102
Ca3 -0.00291 -0.00184 0.00036
Ca4 0.00110 0.00225 -0.00068
Ca5 -0.00008 -0.00130 -0.00101
Rb1 0.00042 -0.00026 -0.00071
Rb2 -0.00063 0.00117 -0.00035
Rb3 -0.00359 0.00055 -0.00013
Rb4 -0.00019 -0.00018 -0.00174
Rb5 0.00044 -0.00008 -0.00026
Rb6 0.00202 0.00072 0.00165
Rb7 0.00065 0.00139 -0.00053
Rb8 -0.00033 -0.00045 0.00037
Rb9 0.00011 -0.00057 0.00079
Sn1 -0.01550 -0.00903 0.02641
Sn2 -0.00097 -0.00047 0.00263
Sn3 -0.00400 -0.00086 0.00097
Sn4 0.00055 -0.00123 -0.00268

H8 moved by -0.00453 0.01430 -0.00001; energy -63183.040594
H1 0.00107 0.00222 0.00262
H2 -0.00150 0.00188 -0.00254
H3 -0.00028 0.00006 0.00034
H4 0.00128 -0.00121 0.00027
H5 0.00088 0.00071 0.00011
H6 0.00038 0.00033 -0.00051
H7 -0.00078 -0.00020 0.00006
H8 0.00275 -0.02191 0.01809
H9 -0.00020 0.00102 0.00096
H10 0.00026 -0.00013 -0.00006
H11 0.00019 -0.00006 -0.00005
H12 -0.00189 -0.00135 0.00055
H13 0.00000 0.00039 -0.00057
H14 -0.00024 -0.00180 -0.00094
H15 -0.00080 0.00044 -0.00018
H16 -0.00038 -0.00012 0.00020
H17 -0.00055 -0.00006 -0.00020
H18 0.00004 0.00045 0.00017
H19 0.00039 -0.00037 0.00057
H20 0.00031 0.00022 -0.00028
H21 -0.00008 0.00015 -0.00056
H22 0.00114 -0.00004 0.00081
H23 0.00015 0.00012 0.00054
H24 0.00015 -0.00044 -0.00009
H25 0.00005 0.00000 0.00011
H26 -0.00022 -0.00004 -0.00056
H27 -0.00087 -0.00008 -0.00003
Ca1 0.00007 0.00099 0.00113
Ca2 0.00230 -0.00024 -0.00054
Ca3 -0.00272 -0.00200 0.00106
Ca4 0.00107 0.00216 -0.00049
Ca5 -0.00005 -0.00141 -0.00071
Rb1 0.00043 -0.00027 -0.00036
Rb2 -0.00031 0.00461 -0.00061
Rb3 -0.00223 0.00156 -0.00079
Rb4 0.00013 0.00273 0.00139
Rb5 0.00028 -0.00066 -0.00013
Rb6 0.00163 0.00022 0.00149
Rb7 0.00009 0.00188 -0.00049
Rb8 -0.00034 -0.00042 0.00071
Rb9 0.00006 -0.00058 0.00102
Sn1 0.00052 0.00781 -0.01247
Sn2 0.00035 0.00538 -0.00564
Sn3 -0.00289 -0.00038 -0.00077
Sn4 0.00035 -0.00155 -0.00263

H8 moved by 0.00453 -0.01430 0.00001; energy -63183.040588
H1 0.00104 0.00213 0.00260
H2 -0.00052 -0.00128 0.00422
H3 -0.00028 0.00008 0.00033
H4 0.00074 0.00100 -0.00082
H5 0.00083 0.00042 0.00031
H6 0.00035 0.00043 -0.00054
H7 -0.00124 -0.00020 0.00020
H8 -0.00350 0.02162 -0.01621
H9 -0.00048 -0.00059 -0.00090
H10 0.00031 0.00006 -0.00019
H11 -0.00044 0.00030 0.00072
H12 -0.00137 0.00174 -0.00010
H13 0.00000 0.00042 -0.00056
H14 -0.00023 -0.00177 -0.00094
H15 -0.00082 0.00038 -0.00017
H16 0.00013 0.00021 0.00094
H17 -0.00055 -0.00038 -0.00019
H18 0.00003 0.00053 0.00007
H19 0.00040 -0.00049 0.00062
H20 0.00031 0.00015 -0.00038
H21 -0.00012 -0.00012 -0.00100
H22 -0.00021 -0.00045 -0.00223
H23 0.00021 0.00021 0.00003
H24 0.00017 -0.00050 -0.00031
H25 -0.00002 -0.00006 -0.00021
H26 -0.00022 0.00002 -0.00072
H27 -0.00068 -0.00013 0.00038
Ca1 0.00009 0.00098 0.00156
Ca2 0.00224 -0.00070 -0.00037
Ca3 -0.00267 -0.00189 0.00058
Ca4 0.00112 0.00240 -0.00004
Ca5 -0.00010 -0.00129 -0.00038
Rb1 0.00041 -0.00055 -0.00018
Rb2 0.00019 -0.00373 -0.00041
Rb3 0.00111 -0.00124 -0.00042
Rb4 0.00003 -0.00168 -0.00306
Rb5 0.00028 0.00010 0.00006
Rb6 0.00173 0.00090 -0.00024
Rb7 0.00000 0.00059 -0.00173
Rb8 -0.00034 -0.00039 0.00065
Rb9 -0.00003 -0.00028 0.00105
Sn1 0.00452 -0.00918 0.00943
Sn2 -0.00197 -0.00713 0.00887
Sn3 -0.00104 0.00002 0.00236
Sn4 0.00054 -0.00068 -0.00269

H8 moved by -0.00016 -0.00342 0.01460; energy -63183.039788
H1 0.00097 0.00217 0.00248
H2 -0.00214 -0.00028 0.00481
H3 -0.00027 0.00005 0.00137
H4 0.00028 -0.00015 -0.00197
H5 0.00078 0.00075 0.00036
H6 0.00034 0.00016 -0.00044
H7 -0.00117 -0.00044 0.00012
H8 0.01957 0.02997 -0.12690
H9 -0.00037 -0.00117 -0.00177
H10 0.00032 0.00011 0.00084
H11 -0.00124 -0.00038 0.00284
H12 -0.00078 -0.00010 -0.00222
H13 0.00002 0.00026 0.00060
H14 -0.00017 -0.00176 -0.00078
H15 -0.00095 -0.00003 0.00069
H16 0.00063 -0.00040 0.00239
H17 -0.00054 -0.00063 0.00012
H18 0.00005 0.00042 0.00135
H19 0.00044 -0.00014 0.00059
H20 0.00043 0.00002 0.00040
H21 -0.00003 0.00044 0.00026
H22 0.00179 0.00122 0.00252
H23 0.00011 0.00068 0.00092
H24 0.00021 -0.00043 0.00073
H25 0.00004 0.00005 0.00109
H26 -0.00031 0.00020 0.00019
H27 -0.00072 0.00024 0.00023
Ca1 0.00009 0.00074 -0.00048
Ca2 0.00236 -0.00073 -0.00235
Ca3 -0.00285 -0.00097 -0.00139
Ca4 0.00106 0.00208 -0.00159
Ca5 -0.00006 -0.00114 -0.00223
Rb1 0.00046 -0.00003 -0.00184
Rb2 -0.00003 0.00052 0.00103
Rb3 -0.00187 -0.00096 0.00226
Rb4 0.00019 0.00120 0.00183
Rb5 0.00035 0.00050 0.00008
Rb6 0.00181 -0.00033 0.00203
Rb7 0.00058 0.00273 -0.00091
Rb8 -0.00034 -0.00055 -0.00066
Rb9 0.00009 -0.00079 -0.00014
Sn1 -0.01450 -0.02979 0.11126
Sn2 -0.00109 -0.00002 0.00376
Sn3 -0.00413 -0.00185 0.00132
Sn4 0.00058 -0.00142 -0.00280

H8 moved by 0.00016 0.00342 -0.01460; energy -63183.039810
H1 0.00114 0.00219 0.00274
H2 0.00015 0.00083 -0.00301
H3 -0.00029 0.00008 -0.00070
H4 0.00173 -0.00006 0.00141
H5 0.00093 0.00039 0.00006
H6 0.00039 0.00060 -0.00061
H7 -0.00085 0.00004 0.00015
H8 -0.01875 -0.02749 0.12083
H9 -0.00031 0.00157 0.00183
H10 0.00025 -0.00017 -0.00109
H11 0.00101 0.00062 -0.00219
H12 -0.00247 0.00052 0.00267
H13 -0.00002 0.00055 -0.00173
H14 -0.00030 -0.00181 -0.00110
H15 -0.00068 0.00085 -0.00103
H16 -0.00089 0.00051 -0.00125
H17 -0.00056 0.00019 -0.00049
H18 0.00003 0.00056 -0.00110
H19 0.00034 -0.00071 0.00060
H20 0.00020 0.00034 -0.00105
H21 -0.00016 -0.00042 -0.00181
H22 -0.00085 -0.00170 -0.00391
H23 0.00026 -0.00035 -0.00034
H24 0.00012 -0.00051 -0.00113
H25 -0.00001 -0.00011 -0.00118
H26 -0.00012 -0.00021 -0.00146
H27 -0.00083 -0.00045 0.00011
Ca1 0.00006 0.00123 0.00317
Ca2 0.00218 -0.00021 0.00142
Ca3 -0.00254 -0.00292 0.00303
Ca4 0.00113 0.00248 0.00105
Ca5 -0.00009 -0.00155 0.00114
Rb1 0.00038 -0.00079 0.00129
Rb2 -0.00008 0.00002 -0.00204
Rb3 0.00068 0.00126 -0.00347
Rb4 -0.00003 -0.00025 -0.00357
Rb5 0.00022 -0.00105 -0.00017
Rb6 0.00155 0.00145 -0.00075
Rb7 -0.00049 -0.00025 -0.00130
Rb8 -0.00034 -0.00026 0.00202
Rb9 -0.00005 -0.00007 0.00221
Sn1 0.01800 0.02605 -0.10642
Sn2 -0.00054 -0.00163 -0.00051
Sn3 0.00020 0.00148 0.00022
Sn4 0.00031 -0.00082 -0.00252

H9 moved by 0.01500 0.00000 0.00001; energy -63183.040689
H1 0.00106 0.00218 0.00261
H2 0.00042 -0.00008 0.00038
H3 -0.00027 0.00006 0.00036
H4 0.00091 -0.00013 -0.00083
H5 0.00085 0.00061 0.00018
H6 0.00036 0.00037 -0.00052
H7 -0.00103 -0.00020 0.00011
H8 0.00077 0.00073 0.00072
H9 -0.00832 -0.00030 -0.00060
H10 0.00032 0.00000 -0.00002
H11 -0.00006 0.00063 0.00143
H12 -0.00170 0.00016 0.00067
H13 0.00000 0.00041 -0.00064
H14 -0.00023 -0.00178 -0.00094
H15 -0.00081 0.00036 -0.00014
H16 -0.00012 -0.00036 -0.00039
H17 -0.00044 -0.00021 -0.00020
H18 0.00003 0.00049 0.00015
H19 0.00039 -0.00042 0.00059
H20 0.00030 0.00018 -0.00030
H21 -0.00002 -0.00001 -0.00075
H22 0.00055 -0.00019 -0.00056
H23 0.00015 0.00016 0.00028
H24 0.00016 -0.00047 -0.00018
H25 0.00002 -0.00003 -0.00001
H26 -0.00022 0.00000 -0.00063
H27 -0.00079 -0.00010 0.00016
Ca1 0.00006 0.00100 0.00133
Ca2 0.00272 -0.00048 -0.00053
Ca3 -0.00318 -0.00192 0.00080
Ca4 0.00112 0.00228 -0.00027
Ca5 -0.00006 -0.00138 -0.00062
Rb1 0.00042 -0.00039 -0.00031
Rb2 0.00215 0.00037 -0.00041
Rb3 0.00086 -0.00007 -0.00072
Rb4 0.00004 0.00055 -0.00075
Rb5 0.00096 -0.00019 0.00016
Rb6 0.00324 0.00043 0.00060
Rb7 0.00013 0.00127 -0.00109
Rb8 -0.00033 -0.00040 0.00066
Rb9 0.00002 -0.00045 0.00102
Sn1 0.00127 -0.00029 -0.00020
Sn2 0.00001 -0.00098 0.00143
Sn3 -0.00218 -0.00023 0.00063
Sn4 0.00048 -0.00117 -0.00266

H9 moved by -0.01500 0.00000 -0.00001; energy -63183.040699
H1 0.00106 0.00218 0.00261
H2 -0.00244 0.00066 0.00128
H3 -0.00029 0.00007 0.00032
H4 0.00110 -0.00007 0.00026
H5 0.00086 0.00052 0.00024
H6 0.00036 0.00039 -0.00053
H7 -0.00099 -0.00020 0.00015
H8 -0.00148 -0.00028 0.00052
H9 0.00764 0.00056 0.00066
H10 0.00025 -0.00007 -0.00023
H11 -0.00019 -0.00039 -0.00075
H12 -0.00157 0.00026 -0.00023
H13 0.00000 0.00040 -0.00049
H14 -0.00023 -0.00179 -0.00094
H15 -0.00081 0.00047 -0.00020
H16 -0.00014 0.00046 0.00155
H17 -0.00065 -0.00023 -0.00020
H18 0.00004 0.00049 0.00010
H19 0.00039 -0.00044 0.00060
H20 0.00033 0.00019 -0.00036
H21 -0.00017 0.00003 -0.00079
H22 0.00039 -0.00029 -0.00085
H23 0.00022 0.00017 0.00029
H24 0.00016 -0.00047 -0.00022
H25 0.00001 -0.00003 -0.00007
H26 -0.00022 -0.00001 -0.00064
H27 -0.00076 -0.00011 0.00019
Ca1 0.00010 0.00098 0.00135
Ca2 0.00182 -0.00046 -0.00040
Ca3 -0.00221 -0.00195 0.00083
Ca4 0.00107 0.00227 -0.00026
Ca5 -0.00009 -0.00132 -0.00048
Rb1 0.00043 -0.00042 -0.00024
Rb2 -0.00225 0.00028 -0.00064
Rb3 -0.00203 0.00043 -0.00046
Rb4 0.00013 0.00052 -0.00083
Rb5 -0.00040 -0.00039 -0.00016
Rb6 0.00013 0.00070 0.00062
Rb7 -0.00003 0.00120 -0.00113
Rb8 -0.00035 -0.00041 0.00069
Rb9 0.00002 -0.00041 0.00105
Sn1 0.00376 -0.00156 -0.00231
Sn2 -0.00163 -0.00070 0.00178
Sn3 -0.00177 -0.00014 0.00096
Sn4 0.00042 -0.00106 -0.00267

H9 moved by -0.00453 0.01430 -0.00001; energy -63183.040615
H1 0.00105 0.00217 0.00260
H2 -0.00111 0.00148 0.00045
H3 -0.00028 0.00009 0.00045
H4 0.00066 0.00034 0.00048
H5 0.00074 0.00054 0.00037
H6 0.00035 0.00037 -0.00053
H7 -0.00097 -0.00019 0.00011
H8 -0.00003 0.00109 -0.00052
H9 0.00171 -0.01909 0.00173
H10 0.00034 -0.00004 0.00010
H11 0.00030 -0.00049 0.00097
H12 -0.00123 0.00079 0.00067
H13 0.00003 0.00030 -0.00030
H14 -0.00023 -0.00179 -0.00094
H15 -0.00098 -0.00001 -0.00031
H16 -0.00038 -0.00031 0.00182
H17 -0.00056 -0.00027 -0.00069
H18 0.00005 0.00047 0.00020
H19 0.00040 -0.00043 0.00061
H20 0.00036 0.00010 -0.00039
H21 -0.00022 0.00043 -0.00105
H22 0.00039 -0.00037 -0.00077
H23 0.00022 0.00068 0.00112
H24 0.00019 -0.00042 -0.00017
H25 -0.00001 0.00000 -0.00005
H26 -0.00028 0.00009 -0.00042
H27 -0.00071 -0.00013 0.00045
Ca1 0.00008 0.00077 0.00120
Ca2 0.00211 -0.00024 -0.00129
Ca3 -0.00255 -0.00112 0.00062
Ca4 0.00115 0.00179 -0.00023
Ca5 -0.00014 -0.00121 -0.00030
Rb1 0.00044 -0.00041 -0.00037
Rb2 -0.00073 0.00365 -0.00059
Rb3 -0.00083 0.00976 0.00211
Rb4 0.00005 -0.00032 -0.00104
Rb5 0.00021 0.00310 -0.00517
Rb6 0.00117 0.00230 0.00046
Rb7 0.00010 0.00073 -0.00127
Rb8 -0.00034 -0.00041 0.00054
Rb9 0.00001 -0.00040 0.00098
Sn1 0.00193 0.00085 -0.00197
Sn2 -0.00119 -0.00326 0.00234
Sn3 -0.00181 0.00003 0.00078
Sn4 0.00052 -0.00104 -0.00277

H9 moved by 0.00453 -0.01430 0.00001; energy -63183.040604
H1 0.00106 0.00219 0.00262
H2 -0.00090 -0.00089 0.00121
H3 -0.00028 0.00005 0.00023
H4 0.00134 -0.00053 -0.00103
H5 0.00097 0.00059 0.00006
H6 0.00037 0.00039 -0.00052
H7 -0.00105 -0.00021 0.00015
H8 -0.00067 -0.00062 0.00174
H9 -0.00230 0.02002 -0.00137
H10 0.00023 -0.00003 -0.00034
H11 -0.00055 0.00075 -0.00028
H12 -0.00202 -0.00038 -0.00023
H13 -0.00003 0.00051 -0.00083
H14 -0.00024 -0.00178 -0.00095
H15 -0.00064 0.00083 -0.00003
H16 0.00013 0.00042 -0.00066
H17 -0.00053 -0.00018 0.00031
H18 0.00003 0.00051 0.00006
H19 0.00039 -0.00043 0.00059
H20 0.00027 0.00026 -0.00026
H21 0.00002 -0.00041 -0.00050
H22 0.00055 -0.00012 -0.00063
H23 0.00015 -0.00035 -0.00056
H24 0.00013 -0.00052 -0.00022
H25 0.00004 -0.00007 -0.00004
H26 -0.00015 -0.00011 -0.00085
H27 -0.00084 -0.00009 -0.00010
Ca1 0.00008 0.00120 0.00148
Ca2 0.00243 -0.00071 0.00036
Ca3 -0.00284 -0.00276 0.00100
Ca4 0.00104 0.00277 -0.00031
Ca5 -0.00001 -0.00149 -0.00080
Rb1 0.00040 -0.00041 -0.00019
Rb2 0.00054 -0.00309 -0.00042
Rb3 -0.00036 -0.01003 -0.00347
Rb4 0.00013 0.00138 -0.00054
Rb5 0.00038 -0.00365 0.00500
Rb6 0.00219 -0.00117 0.00078
Rb7 -0.00001 0.00174 -0.00096
Rb8 -0.00034 -0.00040 0.00081
Rb9 0.00003 -0.00046 0.00108
Sn1 0.00308 -0.00261 -0.00051
Sn2 -0.00044 0.00147 0.00086
Sn3 -0.00214 -0.00040 0.00081
Sn4 0.00037 -0.00120 -0.00255

H9 moved by -0.00016 -0.00342 0.01460; energy -63183.040528
H1 0.00098 0.00214 0.00249
H2 -0.00143 -0.00094 0.00056
H3 -0.00028 0.00005 0.00129
H4 0.00047 -0.00076 -0.00183
H5 0.00072 0.00069 0.00087
H6 0.00033 0.00020 -0.00051
H7 -0.00123 -0.00039 0.00051
H8 -0.00041 0.00097 -0.00070
H9 -0.00075 0.00614 -0.02953
H10 0.00037 0.00032 0.00037
H11 0.00040 0.00138 0.00109
H12 -0.00119 -0.00065 -0.00167
H13 -0.00002 0.00043 0.00023
H14 -0.00018 -0.00180 -0.00080
H15 -0.00066 0.00072 0.00076
H16 -0.00057 0.00138 0.00139
H17 -0.00056 -0.00063 0.00029
H18 0.00004 0.00053 0.00111
H19 0.00044 -0.00025 0.00064
H20 0.00035 0.00009 0.00038
H21 0.00002 -0.00098 0.00049
H22 0.00065 -0.00027 0.00023
H23 0.00019 0.00015 -0.00003
H24 0.00018 -0.00056 0.00055
H25 0.00001 -0.00005 0.00085
H26 -0.00021 0.00002 -0.00015
H27 -0.00054 -0.00002 0.00083
Ca1 0.00015 0.00114 0.00003
Ca2 0.00228 -0.00131 -0.00143
Ca3 -0.00266 -0.00233 -0.00061
Ca4 0.00093 0.00285 -0.00137
Ca5 0.00001 -0.00133 -0.00240
Rb1 0.00044 -0.00038 -0.00142
Rb2 -0.00010 -0.00068 0.00352
Rb3 -0.00068 -0.00031 0.00265
Rb4 0.00011 0.00089 0.00023
Rb5 0.00020 -0.00492 0.01156
Rb6 0.00170 -0.00035 0.01032
Rb7 0.00003 0.00162 -0.00120
Rb8 -0.00036 -0.00050 -0.00051
Rb9 0.00002 -0.00029 -0.00023
Sn1 0.00314 -0.00085 -0.00005
Sn2 -0.00064 0.00024 0.00432
Sn3 -0.00196 -0.00012 0.00000
Sn4 0.00027 -0.00130 -0.00314

H9 moved by 0.00016 0.00342 -0.01460; energy -63183.040528
H1 0.00113 0.00222 0.00274
H2 -0.00061 0.00152 0.00110
H3 -0.00028 0.00008 -0.00061
H4 0.00154 0.00054 0.00126
H5 0.00100 0.00044 -0.00044
H6 0.00040 0.00056 -0.00054
H7 -0.00079 -0.00002 -0.00025
H8 -0.00030 -0.00050 0.00192
H9 0.00009 -0.00606 0.02961
H10 0.00020 -0.00039 -0.00061
H11 -0.00065 -0.00115 -0.00040
H12 -0.00207 0.00106 0.00211
H13 0.00002 0.00038 -0.00135
H14 -0.00029 -0.00177 -0.00108
H15 -0.00097 0.00009 -0.00111
H16 0.00032 -0.00129 -0.00023
H17 -0.00053 0.00019 -0.00067
H18 0.00003 0.00045 -0.00086
H19 0.00035 -0.00060 0.00055
H20 0.00028 0.00028 -0.00103
H21 -0.00022 0.00102 -0.00205
H22 0.00029 -0.00022 -0.00165
H23 0.00017 0.00019 0.00061
H24 0.00014 -0.00038 -0.00095
H25 0.00002 -0.00001 -0.00094
H26 -0.00023 -0.00003 -0.00112
H27 -0.00101 -0.00019 -0.00049
Ca1 0.00001 0.00082 0.00265
Ca2 0.00226 0.00038 0.00049
Ca3 -0.00273 -0.00155 0.00223
Ca4 0.00127 0.00170 0.00084
Ca5 -0.00016 -0.00137 0.00131
Rb1 0.00040 -0.00043 0.00087
Rb2 -0.00001 0.00121 -0.00453
Rb3 -0.00048 0.00066 -0.00383
Rb4 0.00006 0.00016 -0.00184
Rb5 0.00036 0.00469 -0.01228
Rb6 0.00167 0.00144 -0.00844
Rb7 0.00007 0.00086 -0.00102
Rb8 -0.00032 -0.00031 0.00186
Rb9 0.00002 -0.00056 0.00230
Sn1 0.00190 -0.00099 -0.00241
Sn2 -0.00098 -0.00192 -0.00110
Sn3 -0.00198 -0.00025 0.00159
Sn4 0.00062 -0.00094 -0.00219

H10 moved by 0.01500 0.00000 0.00001; energy -63183.040379
H1 0.00104 0.00217 0.00259
H2 -0.00101 0.00028 0.00084
H3 -0.00091 -0.00046 0.00086
H4 0.00104 -0.00011 -0.00027
H5 0.00084 0.00057 0.00023
H6 0.00035 0.00037 -0.00053
H7 -0.00101 -0.00020 0.00014
H8 -0.00039 0.00019 0.00065
H9 -0.00030 0.00027 0.00013
H10 -0.05054 -0.01051 -0.01912
H11 -0.00102 0.00102 0.00168
H12 -0.00166 0.00024 0.00015
H13 0.00507 -0.00247 -0.00041
H14 -0.00022 -0.00177 -0.00093
H15 -0.00010 0.00284 0.00022
H16 0.00234 -0.00013 0.00096
H17 -0.00070 -0.00105 -0.00078
H18 0.00017 0.00046 0.00026
H19 0.00040 -0.00043 0.00061
H20 0.00016 -0.00023 -0.00014
H21 0.00005 0.00104 -0.00102
H22 0.00049 -0.00024 -0.00065
H23 0.00158 -0.00116 0.00154
H24 -0.00083 -0.00083 -0.00071
H25 0.00073 0.00056 -0.00012
H26 0.00459 -0.00090 -0.00050
H27 -0.00076 -0.00012 0.00015
Ca1 0.01002 0.01160 0.01080
Ca2 0.02386 0.00320 0.00612
Ca3 0.00459 -0.00564 -0.00026
Ca4 0.00012 0.00430 0.00006
Ca5 -0.00058 -0.00097 -0.00062
Rb1 0.00084 -0.00039 -0.00041
Rb2 -0.00001 0.00019 -0.00061
Rb3 -0.00065 0.00016 -0.00072
Rb4 0.00128 0.00055 -0.00085
Rb5 0.00019 -0.00031 0.00003
Rb6 0.00168 0.00055 0.00059
Rb7 0.00005 0.00125 -0.00114
Rb8 -0.00103 -0.00040 0.00188
Rb9 0.00005 -0.00048 0.00091
Sn1 0.00253 -0.00091 -0.00128
Sn2 -0.00083 -0.00081 0.00157
Sn3 -0.00199 -0.00019 0.00077
Sn4 0.00046 -0.00112 -0.00266

H10 moved by -0.01500 0.00000 -0.00001; energy -63183.040379
H1 0.00107 0.00219 0.00263
H2 -0.00102 0.00030 0.00082
H3 0.00036 0.00061 -0.00016
H4 0.00096 -0.00010 -0.00029
H5 0.00087 0.00056 0.00020
H6 0.00037 0.00039 -0.00051
H7 -0.00100 -0.00020 0.00012
H8 -0.00032 0.00027 0.00058
H9 -0.00037 0.00013 -0.00008
H10 0.04937 0.01021 0.01853
H11 0.00073 -0.00082 -0.00105
H12 -0.00160 0.00017 0.00029
H13 -0.00509 0.00334 -0.00075
H14 -0.00024 -0.00180 -0.00095
H15 -0.00155 -0.00203 -0.00058
H16 -0.00258 0.00027 0.00024
H17 -0.00040 0.00060 0.00040
H18 -0.00010 0.00052 -0.00001
H19 0.00038 -0.00043 0.00059
H20 0.00048 0.00059 -0.00051
H21 -0.00024 -0.00101 -0.00054
H22 0.00045 -0.00024 -0.00076
H23 -0.00124 0.00148 -0.00097
H24 0.00115 -0.00011 0.00032
H25 -0.00070 -0.00062 0.00004
H26 -0.00504 0.00087 -0.00079
H27 -0.00079 -0.00009 0.00019
Ca1 -0.00983 -0.00989 -0.00831
Ca2 -0.01751 -0.00377 -0.00649
Ca3 -0.01000 0.00185 0.00191
Ca4 0.00208 0.00028 -0.00060
Ca5 0.00043 -0.00174 -0.00047
Rb1 0.00000 -0.00042 -0.00015
Rb2 -0.00010 0.00034 -0.00040
Rb3 -0.00052 0.00014 -0.00048
Rb4 -0.00112 0.00050 -0.00072
Rb5 0.00038 -0.00024 -0.00011
Rb6 0.00168 0.00057 0.00067
Rb7 0.00005 0.00123 -0.00108
Rb8 0.00035 -0.00041 -0.00052
Rb9 -0.00001 -0.00039 0.00115
Sn1 0.00251 -0.00092 -0.00121
Sn2 -0.00079 -0.00087 0.00167
Sn3 -0.00196 -0.00018 0.00082
Sn4 0.00044 -0.00112 -0.00266

H10 moved by -0.00453 0.01430 -0.00001; energy -63183.040427
H1 0.00108 0.00220 0.00267
H2 -0.00100 0.00026 0.00085
H3 -0.00049 -0.00162 0.00114
H4 0.00101 -0.00004 -0.00036
H5 0.00081 0.00057 0.00031
H6 0.00035 0.00040 -0.00057
H7 -0.00101 -0.00018 0.00016
H8 -0.00041 0.00013 0.00071
H9 -0.00031 0.00018 0.00035
H10 0.00601 -0.04396 -0.01790
H11 0.00117 -0.00050 0.00242
H12 -0.00165 0.00028 0.00018
H13 -0.00371 0.00179 -0.00157
H14 -0.00024 -0.00181 -0.00099
H15 0.00134 0.00383 0.00091
H16 -0.00144 -0.00106 0.00142
H17 -0.00028 0.00243 0.00063
H18 0.00005 0.00102 -0.00036
H19 0.00040 -0.00046 0.00064
H20 -0.00030 0.00238 -0.00146
H21 0.00076 0.00295 -0.00104
H22 0.00049 -0.00014 -0.00062
H23 -0.00249 0.00018 -0.00175
H24 0.00003 0.00226 0.00101
H25 0.00040 0.00187 0.00006
H26 -0.00166 -0.00083 -0.00102
H27 -0.00074 -0.00010 0.00028
Ca1 0.00663 0.01641 0.01156
Ca2 -0.00092 0.00727 -0.00114
Ca3 -0.00824 0.01324 0.00474
Ca4 0.00297 -0.00320 0.00043
Ca5 -0.00017 -0.00512 0.00051
Rb1 0.00045 -0.00133 0.00130
Rb2 -0.00003 0.00010 -0.00088
Rb3 -0.00062 0.00072 -0.00064
Rb4 -0.00031 0.00226 -0.00012
Rb5 0.00035 -0.00102 -0.00024
Rb6 0.00168 0.00055 0.00052
Rb7 0.00005 0.00125 -0.00115
Rb8 -0.00018 0.00051 0.00014
Rb9 -0.00001 -0.00066 0.00060
Sn1 0.00254 -0.00090 -0.00133
Sn2 -0.00081 -0.00083 0.00159
Sn3 -0.00199 -0.00019 0.00076
Sn4 0.00045 -0.00112 -0.00273

H10 moved by 0.00453 -0.01430 0.00001; energy -63183.040437
H1 0.00103 0.00216 0.00255
H2 -0.00103 0.00032 0.00081
H3 -0.00005 0.00177 -0.00045
H4 0.00100 -0.00018 -0.00021
H5 0.00090 0.00056 0.00012
H6 0.00037 0.00036 -0.00047
H7 -0.00100 -0.00022 0.00010
H8 -0.00030 0.00034 0.00051
H9 -0.00036 0.00021 -0.00030
H10 -0.00448 0.04286 0.01748
H11 -0.00143 0.00069 -0.00178
H12 -0.00161 0.00013 0.00026
H13 0.00370 -0.00101 0.00045
H14 -0.00022 -0.00176 -0.00089
H15 -0.00295 -0.00301 -0.00125
H16 0.00119 0.00113 -0.00027
H17 -0.00081 -0.00285 -0.00100
H18 0.00002 -0.00005 0.00061
H19 0.00038 -0.00040 0.00056
H20 0.00092 -0.00202 0.00080
H21 -0.00096 -0.00293 -0.00052
H22 0.00045 -0.00034 -0.00079
H23 0.00289 0.00017 0.00234
H24 0.00028 -0.00321 -0.00143
H25 -0.00036 -0.00192 -0.00014
H26 0.00125 0.00084 -0.00024
H27 -0.00081 -0.00011 0.00007
Ca1 -0.00680 -0.01464 -0.00920
Ca2 0.00528 -0.00821 0.00017
Ca3 0.00238 -0.01588 -0.00258
Ca4 -0.00082 0.00779 -0.00096
Ca5 0.00002 0.00244 -0.00161
Rb1 0.00039 0.00053 -0.00184
Rb2 -0.00008 0.00043 -0.00013
Rb3 -0.00054 -0.00043 -0.00055
Rb4 0.00048 -0.00122 -0.00144
Rb5 0.00022 0.00047 0.00015
Rb6 0.00169 0.00057 0.00075
Rb7 0.00005 0.00122 -0.00107
Rb8 -0.00050 -0.00132 0.00121
Rb9 0.00005 -0.00020 0.00147
Sn1 0.00249 -0.00093 -0.00116
Sn2 -0.00081 -0.00085 0.00164
Sn3 -0.00195 -0.00018 0.00083
Sn4 0.00045 -0.00111 -0.00259

H10 moved by -0.00016 -0.00342 0.01460; energy -63183.040570
H1 0.00101 0.00217 0.00260
H2 -0.00089 0.00027 0.00105
H3 0.00102 0.00150 0.00269
H4 0.00115 -0.00022 0.00023
H5 0.00063 0.00065 0.00075
H6 0.00031 0.00027 -0.00058
H7 -0.00111 -0.00020 0.00034
H8 -0.00058 0.00025 0.00154
H9 -0.00025 0.00045 0.00049
H10 -0.01502 -0.01246 -0.02822
H11 0.00181 0.00403 0.00303
H12 -0.00173 0.00011 0.00080
H13 0.00245 -0.00070 -0.00291
H14 -0.00021 -0.00182 -0.00090
H15 -0.00155 -0.00148 -0.00313
H16 -0.00101 0.00129 0.00044
H17 -0.00054 -0.00022 -0.00086
H18 -0.00014 0.00008 0.00035
H19 0.00045 -0.00031 0.00067
H20 0.00012 0.00015 -0.00140
H21 -0.00051 -0.00112 -0.00252
H22 0.00072 -0.00018 0.00016
H23 0.00202 -0.00068 0.00015
H24 -0.00030 0.00036 -0.00094
H25 0.00061 0.00107 -0.00056
H26 -0.00124 0.00042 -0.00285
H27 -0.00054 -0.00002 0.00088
Ca1 0.00552 0.00822 0.01589
Ca2 0.00776 -0.00153 0.00948
Ca3 -0.00336 -0.00256 0.00912
Ca4 0.00057 0.00329 0.00262
Ca5 0.00024 -0.00019 0.00044
Rb1 0.00007 0.00141 -0.00182
Rb2 0.00003 0.00011 -0.00096
Rb3 -0.00065 0.00011 -0.00134
Rb4 0.00028 0.00080 0.00019
Rb5 0.00027 -0.00033 0.00047
Rb6 0.00165 0.00053 0.00006
Rb7 0.00008 0.00128 -0.00175
Rb8 0.00073 -0.00076 -0.00120
Rb9 0.00002 -0.00071 0.00047
Sn1 0.00275 -0.00089 -0.00174
Sn2 -0.00085 -0.00094 0.00146
Sn3 -0.00223 -0.00032 0.00037
Sn4 0.00044 -0.00120 -0.00301

H10 moved by 0.00016 0.00342 -0.01460; energy -63183.040574
H1 0.00110 0.00219 0.00262
H2 -0.00114 0.00032 0.00061
H3 -0.00160 -0.00139 -0.00203
H4 0.00086 0.00000 -0.00079
H5 0.00108 0.00049 -0.00032
H6 0.00042 0.00049 -0.00047
H7 -0.00091 -0.00020 -0.00008
H8 -0.00013 0.00022 -0.00032
H9 -0.00043 -0.00005 -0.00044
H10 0.01582 0.01280 0.02784
H11 -0.00205 -0.00377 -0.00236
H12 -0.00153 0.00029 -0.00036
H13 -0.00244 0.00150 0.00182
H14 -0.00026 -0.00175 -0.00098
H15 -0.00008 0.00228 0.00281
H16 0.00076 -0.00119 0.00070
H17 -0.00056 -0.00024 0.00047
H18 0.00022 0.00091 -0.00009
H19 0.00033 -0.00055 0.00052
H20 0.00051 0.00021 0.00076
H21 0.00031 0.00115 0.00097
H22 0.00022 -0.00031 -0.00157
H23 -0.00165 0.00101 0.00042
H24 0.00063 -0.00129 0.00055
H25 -0.00058 -0.00113 0.00048
H26 0.00080 -0.00044 0.00160
H27 -0.00100 -0.00020 -0.00054
Ca1 -0.00550 -0.00650 -0.01321
Ca2 -0.00326 0.00061 -0.01047
Ca3 -0.00201 -0.00135 -0.00754
Ca4 0.00162 0.00126 -0.00316
Ca5 -0.00039 -0.00251 -0.00156
Rb1 0.00077 -0.00225 0.00128
Rb2 -0.00014 0.00043 -0.00004
Rb3 -0.00051 0.00018 0.00016
Rb4 -0.00017 0.00016 -0.00156
Rb5 0.00030 -0.00021 -0.00054
Rb6 0.00171 0.00059 0.00121
Rb7 0.00002 0.00119 -0.00047
Rb8 -0.00143 -0.00005 0.00256
Rb9 0.00002 -0.00014 0.00159
Sn1 0.00228 -0.00094 -0.00075
Sn2 -0.00077 -0.00074 0.00178
Sn3 -0.00171 -0.00005 0.00122
Sn4 0.00045 -0.00103 -0.00231

H11 moved by 0.01500 0.00000 0.00001; energy -63183.040456
H1 0.00106 0.00218 0.00261
H2 -0.00105 0.00029 0.00080
H3 -0.00021 0.00012 0.00042
H4 0.00108 -0.00016 -0.00025
H5 0.00085 0.00057 0.00023
H6 0.00036 0.00038 -0.00053
H7 -0.00101 -0.00019 0.00015
H8 -0.00017 0.00062 -0.00044
H9 -0.00028 0.00067 0.00068
H10 -0.00058 0.00106 0.00213
H11 -0.03959 0.00707 -0.00293
H12 -0.00165 0.00024 0.00029
H13 0.00146 0.00123 -0.00047
H14 -0.00024 -0.00179 -0.00094
H15 -0.00187 0.00160 -0.00221
H16 0.00847 0.00018 0.00069
H17 -0.00024 -0.00199 0.00006
H18 0.00007 0.00049 0.00008
H19 0.00039 -0.00043 0.00060
H20 0.00028 -0.00098 0.00071
H21 0.00005 0.00016 -0.00076
H22 0.00044 -0.00029 -0.00076
H23 0.00044 -0.00163 -0.00006
H24 0.00018 -0.00059 -0.00017
H25 0.00007 -0.00008 -0.00008
H26 0.00022 -0.00118 -0.00144
H27 -0.00076 -0.00011 0.00019
Ca1 -0.00038 0.00076 0.00139
Ca2 0.01355 -0.00301 -0.00781
Ca3 0.01096 -0.00602 0.00899
Ca4 0.00151 0.00298 -0.00026
Ca5 -0.00059 -0.00147 -0.00055
Rb1 0.00047 -0.00038 -0.00030
Rb2 -0.00017 0.00103 0.00045
Rb3 0.00140 -0.00060 0.00033
Rb4 0.00196 0.00131 -0.00071
Rb5 0.00189 0.00013 -0.00013
Rb6 0.00168 0.00054 0.00053
Rb7 0.00003 0.00124 -0.00119
Rb8 -0.00028 -0.00042 0.00072
Rb9 0.00001 -0.00043 0.00103
Sn1 0.00243 -0.00092 -0.00073
Sn2 -0.00079 -0.00090 0.00153
Sn3 -0.00191 -0.00013 0.00076
Sn4 0.00044 -0.00113 -0.00268

H11 moved by -0.01500 0.00000 -0.00001; energy -63183.040459
H1 0.00106 0.00218 0.00261
H2 -0.00098 0.00029 0.00086
H3 -0.00034 0.00002 0.00026
H4 0.00093 -0.00006 -0.00032
H5 0.00086 0.00056 0.00020
H6 0.00036 0.00038 -0.00052
H7 -0.00100 -0.00021 0.00012
H8 -0.00053 -0.00016 0.00167
H9 -0.00041 -0.00027 -0.00063
H10 0.00117 -0.00111 -0.00233
H11 0.03941 -0.00688 0.00448
H12 -0.00161 0.00017 0.00015
H13 -0.00146 -0.00042 -0.00066
H14 -0.00023 -0.00178 -0.00094
H15 0.00023 -0.00081 0.00191
H16 -0.00871 -0.00009 0.00042
H17 -0.00085 0.00155 -0.00044
H18 0.00000 0.00049 0.00017
H19 0.00039 -0.00043 0.00059
H20 0.00035 0.00136 -0.00137
H21 -0.00024 -0.00014 -0.00080
H22 0.00050 -0.00019 -0.00065
H23 -0.00009 0.00196 0.00063
H24 0.00014 -0.00035 -0.00023
H25 -0.00004 0.00002 -0.00001
H26 -0.00065 0.00115 0.00016
H27 -0.00078 -0.00010 0.00016
Ca1 0.00053 0.00121 0.00129
Ca2 -0.00867 0.00187 0.00642
Ca3 -0.01680 0.00245 -0.00790
Ca4 0.00068 0.00158 -0.00027
Ca5 0.00045 -0.00122 -0.00055
Rb1 0.00037 -0.00043 -0.00026
Rb2 0.00005 -0.00049 -0.00146
Rb3 -0.00253 0.00087 -0.00146
Rb4 -0.00183 -0.00032 -0.00086
Rb5 -0.00128 -0.00062 0.00007
Rb6 0.00168 0.00058 0.00073
Rb7 0.00006 0.00123 -0.00104
Rb8 -0.00040 -0.00039 0.00063
Rb9 0.00003 -0.00043 0.00103
Sn1 0.00260 -0.00091 -0.00176
Sn2 -0.00083 -0.00078 0.00170
Sn3 -0.00203 -0.00024 0.00082
Sn4 0.00046 -0.00110 -0.00265

H11 moved by -0.00453 0.01430 -0.00001; energy -63183.040504
H1 0.00107 0.00219 0.00265
H2 -0.00104 0.00024 0.00074
H3 -0.00023 0.00003 0.00055
H4 0.00097 0.00022 -0.00035
H5 0.00085 0.00055 0.00023
H6 0.00036 0.00040 -0.00054
H7 -0.00100 -0.00020 0.00011
H8 -0.00027 -0.00002 0.00041
H9 0.00013 -0.00041 0.00096
H10 0.00143 -0.00066 0.00298
H11 0.01850 -0.02928 0.00519
H12 -0.00163 0.00054 0.00025
H13 -0.00119 -0.00169 -0.00093
H14 -0.00025 -0.00180 -0.00097
H15 0.00014 0.00064 -0.00372
H16 -0.00278 -0.00284 0.00052
H17 -0.00177 0.00313 -0.00149
H18 0.00007 0.00046 -0.00015
H19 0.00039 -0.00045 0.00061
H20 0.00002 0.00087 -0.00132
H21 -0.00022 0.00129 -0.00071
H22 0.00042 -0.00026 -0.00084
H23 -0.00137 0.00359 0.00176
H24 0.00017 0.00019 -0.00012
H25 0.00007 0.00055 -0.00009
H26 -0.00057 0.00058 0.00016
H27 -0.00077 -0.00011 0.00020
Ca1 -0.00015 0.00043 0.00067
Ca2 -0.00290 0.00982 0.00461
Ca3 -0.01072 0.01002 -0.00607
Ca4 0.00088 -0.00065 -0.00023
Ca5 -0.00022 -0.00201 0.00019
Rb1 0.00049 -0.00025 -0.00002
Rb2 0.00072 -0.00035 -0.00267
Rb3 -0.00210 0.00299 -0.00128
Rb4 0.00040 0.00272 -0.00058
Rb5 0.00037 0.00167 -0.00033
Rb6 0.00169 0.00069 0.00055
Rb7 0.00005 0.00116 -0.00102
Rb8 -0.00029 -0.00028 0.00054
Rb9 0.00002 -0.00050 0.00107
Sn1 0.00252 -0.00093 -0.00120
Sn2 -0.00080 -0.00104 0.00152
Sn3 -0.00191 -0.00016 0.00086
Sn4 0.00044 -0.00108 -0.00266

H11 moved by 0.00453 -0.01430 0.00001; energy -63183.040500
H1 0.00104 0.00217 0.00258
H2 -0.00098 0.00035 0.00091
H3 -0.00033 0.00010 0.00014
H4 0.00104 -0.00044 -0.00022
H5 0.00086 0.00058 0.00019
H6 0.00037 0.00036 -0.00050
H7 -0.00102 -0.00020 0.00015
H8 -0.00044 0.00049 0.00081
H9 -0.00080 0.00080 -0.00092
H10 -0.00085 0.00062 -0.00318
H11 -0.01867 0.02948 -0.00398
H12 -0.00163 -0.00013 0.00020
H13 0.00118 0.00250 -0.00019
H14 -0.00022 -0.00177 -0.00091
H15 -0.00177 0.00014 0.00340
H16 0.00252 0.00295 0.00065
H17 0.00066 -0.00355 0.00108
H18 0.00000 0.00052 0.00040
H19 0.00039 -0.00041 0.00059
H20 0.00061 -0.00052 0.00067
H21 0.00003 -0.00127 -0.00086
H22 0.00052 -0.00023 -0.00057
H23 0.00175 -0.00328 -0.00122
H24 0.00015 -0.00113 -0.00028
H25 -0.00003 -0.00061 0.00000
H26 0.00014 -0.00058 -0.00142
H27 -0.00077 -0.00010 0.00015
Ca1 0.00030 0.00152 0.00201
Ca2 0.00767 -0.01085 -0.00582
Ca3 0.00497 -0.01372 0.00729
Ca4 0.00131 0.00521 -0.00028
Ca5 0.00007 -0.00067 -0.00128
Rb1 0.00035 -0.00056 -0.00053
Rb2 -0.00083 0.00090 0.00166
Rb3 0.00099 -0.00274 0.00019
Rb4 -0.00032 -0.00182 -0.00099
Rb5 0.00027 -0.00207 0.00028
Rb6 0.00167 0.00044 0.00071
Rb7 0.00005 0.00132 -0.00121
Rb8 -0.00039 -0.00053 0.00081
Rb9 0.00002 -0.00036 0.00100
Sn1 0.00251 -0.00090 -0.00128
Sn2 -0.00082 -0.00064 0.00171
Sn3 -0.00203 -0.00021 0.00073
Sn4 0.00045 -0.00116 -0.00266

H11 moved by -0.00016 -0.00342 0.01460; energy -63183.040443
H1 0.00095 0.00211 0.00246
H2 -0.00077 0.00018 0.00117
H3 -0.00020 0.00027 0.00150
H4 0.00108 -0.00029 -0.00035
H5 0.00060 0.00066 0.00085
H6 0.00032 0.00019 -0.00049
H7 -0.00115 -0.00023 0.00046
H8 -0.00136 -0.00044 0.00310
H9 0.00061 0.00129 0.00073
H10 0.00141 0.00259 0.00228
H11 -0.00486 0.01013 -0.04048
H12 -0.00162 0.00002 0.00002
H13 0.00010 0.00057 0.00055
H14 -0.00016 -0.00177 -0.00077
H15 -0.00181 -0.00286 0.00350
H16 -0.00044 0.00070 -0.00378
H17 -0.00040 -0.00094 -0.00249
H18 -0.00002 0.00035 0.00140
H19 0.00044 -0.00022 0.00063
H20 0.00042 -0.00100 0.00006
H21 -0.00017 -0.00040 -0.00179
H22 0.00094 -0.00005 0.00083
H23 0.00043 -0.00003 -0.00243
H24 0.00014 -0.00051 0.00018
H25 0.00003 -0.00019 0.00041
H26 -0.00026 0.00137 -0.00030
H27 -0.00053 -0.00001 0.00095
Ca1 -0.00009 -0.00022 0.00106
Ca2 -0.00217 -0.00096 0.01377
Ca3 0.00370 -0.00714 0.01632
Ca4 0.00105 0.00311 0.00125
Ca5 0.00021 0.00007 -0.00120
Rb1 0.00037 -0.00014 -0.00187
Rb2 0.00092 -0.00140 -0.00082
Rb3 0.00107 -0.00129 0.00359
Rb4 -0.00070 -0.00075 0.00286
Rb5 0.00056 -0.00031 0.00372
Rb6 0.00164 0.00039 -0.00021
Rb7 0.00012 0.00146 -0.00195
Rb8 -0.00030 -0.00068 -0.00081
Rb9 0.00003 -0.00044 -0.00012
Sn1 0.00282 -0.00082 -0.00253
Sn2 -0.00092 -0.00072 0.00177
Sn3 -0.00250 -0.00043 0.00005
Sn4 0.00046 -0.00122 -0.00306

H11 moved by 0.00016 0.00342 -0.01460; energy -63183.040431
H1 0.00116 0.00224 0.00276
H2 -0.00126 0.00040 0.00049
H3 -0.00036 -0.00013 -0.00082
H4 0.00093 0.00007 -0.00022
H5 0.00111 0.00047 -0.00042
H6 0.00041 0.00057 -0.00056
H7 -0.00087 -0.00017 -0.00020
H8 0.00065 0.00090 -0.00186
H9 -0.00128 -0.00088 -0.00069
H10 -0.00084 -0.00267 -0.00250
H11 0.00468 -0.00983 0.04171
H12 -0.00164 0.00039 0.00041
H13 -0.00010 0.00023 -0.00166
H14 -0.00031 -0.00180 -0.00111
H15 0.00019 0.00371 -0.00388
H16 0.00018 -0.00060 0.00496
H17 -0.00068 0.00048 0.00212
H18 0.00009 0.00063 -0.00115
H19 0.00034 -0.00064 0.00057
H20 0.00022 0.00137 -0.00071
H21 -0.00002 0.00043 0.00025
H22 0.00000 -0.00043 -0.00223
H23 -0.00008 0.00039 0.00301
H24 0.00018 -0.00043 -0.00057
H25 0.00000 0.00013 -0.00049
H26 -0.00018 -0.00139 -0.00097
H27 -0.00102 -0.00020 -0.00060
Ca1 0.00024 0.00219 0.00160
Ca2 0.00710 -0.00019 -0.01507
Ca3 -0.00966 0.00360 -0.01516
Ca4 0.00114 0.00144 -0.00180
Ca5 -0.00036 -0.00276 0.00008
Rb1 0.00048 -0.00068 0.00132
Rb2 -0.00103 0.00193 -0.00015
Rb3 -0.00208 0.00145 -0.00455
Rb4 0.00085 0.00178 -0.00444
Rb5 0.00000 -0.00025 -0.00380
Rb6 0.00172 0.00074 0.00147
Rb7 -0.00002 0.00101 -0.00028
Rb8 -0.00039 -0.00013 0.00216
Rb9 0.00001 -0.00042 0.00218
Sn1 0.00221 -0.00102 0.00004
Sn2 -0.00070 -0.00095 0.00147
Sn3 -0.00144 0.00006 0.00153
Sn4 0.00044 -0.00101 -0.00226

H12 moved by 0.01500 0.00000 0.00001; energy -63183.040237
H1 0.00109 0.00221 0.00265
H2 -0.00143 0.00026 0.00110
H3 -0.00028 0.00008 0.00005
H4 0.01212 0.00010 -0.00721
H5 0.00093 0.00060 0.00003
H6 0.00037 0.00041 -0.00052
H7 -0.00098 -0.00023 0.00008
H8 -0.00069 -0.00015 0.00140
H9 -0.00040 0.00060 0.00057
H10 0.00025 -0.00006 -0.00023
H11 -0.00015 0.00011 0.00035
H12 -0.06713 0.00227 0.05255
H13 -0.00001 0.00041 -0.00077
H14 -0.00026 -0.00179 -0.00099
H15 -0.00077 0.00041 -0.00031
H16 -0.00012 0.00008 0.00054
H17 -0.00029 -0.00055 -0.00083
H18 0.00003 0.00047 -0.00017
H19 0.00038 -0.00047 0.00059
H20 0.00027 0.00014 -0.00061
H21 -0.00008 0.00002 -0.00097
H22 0.00046 -0.00016 -0.00089
H23 0.00037 0.00042 -0.00026
H24 0.00012 -0.00046 -0.00044
H25 0.00005 -0.00004 -0.00031
H26 -0.00017 0.00004 -0.00090
H27 -0.00085 -0.00009 -0.00004
Ca1 0.00005 0.00095 0.00176
Ca2 0.00229 -0.00067 -0.00017
Ca3 -0.00270 -0.00168 0.00111
Ca4 0.00101 0.00225 0.00035
Ca5 -0.00003 -0.00132 -0.00013
Rb1 0.00041 -0.00040 0.00007
Rb2 0.00072 -0.00075 -0.00109
Rb3 -0.00113 -0.00088 -0.00104
Rb4 0.00114 -0.00019 -0.00037
Rb5 0.00101 -0.00007 -0.00005
Rb6 0.00180 0.00020 0.00039
Rb7 -0.00058 0.00163 -0.00112
Rb8 -0.00033 -0.00040 0.00105
Rb9 0.00002 -0.00045 0.00135
Sn1 0.00257 -0.00074 -0.00164
Sn2 0.05232 -0.00075 -0.04316
Sn3 -0.00197 -0.00027 0.00083
Sn4 0.00054 -0.00108 -0.00257

H12 moved by -0.01500 0.00000 -0.00001; energy -63183.040278
H1 0.00102 0.00215 0.00257
H2 -0.00061 0.00034 0.00056
H3 -0.00028 0.00005 0.00062
H4 -0.01038 -0.00031 0.00671
H5 0.00078 0.00053 0.00040
H6 0.00035 0.00035 -0.00052
H7 -0.00104 -0.00017 0.00018
H8 -0.00003 0.00060 -0.00015
H9 -0.00027 -0.00019 -0.00052
H10 0.00031 -0.00001 -0.00001
H11 -0.00011 0.00012 0.00033
H12 0.06533 -0.00179 -0.05488
H13 0.00001 0.00040 -0.00036
H14 -0.00021 -0.00178 -0.00090
H15 -0.00086 0.00041 -0.00004
H16 -0.00012 0.00002 0.00062
H17 -0.00080 0.00010 0.00044
H18 0.00004 0.00052 0.00042
H19 0.00041 -0.00039 0.00061
H20 0.00036 0.00023 -0.00005
H21 -0.00011 0.00001 -0.00058
H22 0.00048 -0.00032 -0.00052
H23 0.00000 -0.00008 0.00082
H24 0.00020 -0.00048 0.00004
H25 -0.00002 -0.00002 0.00022
H26 -0.00027 -0.00006 -0.00037
H27 -0.00070 -0.00012 0.00039
Ca1 0.00010 0.00102 0.00093
Ca2 0.00225 -0.00027 -0.00075
Ca3 -0.00269 -0.00220 0.00052
Ca4 0.00118 0.00230 -0.00088
Ca5 -0.00011 -0.00137 -0.00096
Rb1 0.00043 -0.00042 -0.00062
Rb2 -0.00079 0.00123 0.00009
Rb3 -0.00003 0.00116 -0.00015
Rb4 -0.00096 0.00126 -0.00122
Rb5 -0.00044 -0.00049 -0.00004
Rb6 0.00156 0.00093 0.00087
Rb7 0.00066 0.00084 -0.00112
Rb8 -0.00035 -0.00042 0.00030
Rb9 0.00002 -0.00041 0.00072
Sn1 0.00247 -0.00112 -0.00086
Sn2 -0.05518 -0.00090 0.04914
Sn3 -0.00197 -0.00011 0.00076
Sn4 0.00036 -0.00115 -0.00275

H12 moved by -0.00453 0.01430 -0.00001; energy -63183.040608
H1 0.00104 0.00219 0.00260
H2 -0.00042 -0.00123 0.00044
H3 -0.00028 0.00006 0.00044
H4 -0.00272 -0.00027 0.00160
H5 0.00082 0.00088 0.00015
H6 0.00036 0.00034 -0.00050
H7 -0.00100 -0.00020 0.00018
H8 -0.00038 -0.00124 -0.00029
H9 -0.00038 0.00063 -0.00084
H10 0.00033 0.00006 -0.00016
H11 -0.00009 0.00047 0.00024
H12 0.02004 -0.01463 -0.01495
H13 0.00000 0.00043 -0.00048
H14 -0.00022 -0.00179 -0.00091
H15 -0.00080 0.00052 0.00001
H16 -0.00017 0.00038 0.00056
H17 -0.00072 -0.00013 0.00038
H18 0.00004 0.00049 0.00026
H19 0.00040 -0.00038 0.00059
H20 0.00033 0.00020 -0.00013
H21 -0.00010 -0.00016 -0.00066
H22 0.00062 -0.00019 -0.00027
H23 0.00014 -0.00003 0.00028
H24 0.00018 -0.00050 -0.00009
H25 0.00001 -0.00005 0.00009
H26 -0.00023 -0.00004 -0.00058
H27 -0.00076 0.00008 0.00035
Ca1 0.00010 0.00103 0.00124
Ca2 0.00227 -0.00060 -0.00045
Ca3 -0.00269 -0.00235 0.00058
Ca4 0.00114 0.00254 -0.00059
Ca5 -0.00009 -0.00133 -0.00082
Rb1 0.00043 -0.00038 -0.00043
Rb2 -0.00150 0.00171 -0.00021
Rb3 -0.00067 -0.00002 -0.00008
Rb4 -0.00094 0.00215 -0.00181
Rb5 0.00009 0.00000 -0.00028
Rb6 0.00202 0.00012 0.00036
Rb7 0.00009 0.00202 -0.00117
Rb8 -0.00034 -0.00041 0.00056
Rb9 0.00002 -0.00046 0.00089
Sn1 -0.00294 0.00410 0.00496
Sn2 -0.01161 0.00747 0.01155
Sn3 -0.00215 0.00012 -0.00016
Sn4 0.00073 -0.00162 -0.00244

H12 moved by 0.00453 -0.01430 0.00001; energy -63183.040584
H1 0.00107 0.00216 0.00262
H2 -0.00161 0.00180 0.00122
H3 -0.00028 0.00007 0.00024
H4 0.00473 0.00003 -0.00217
H5 0.00090 0.00025 0.00027
H6 0.00037 0.00042 -0.00054
H7 -0.00101 -0.00020 0.00008
H8 -0.00034 0.00171 0.00153
H9 -0.00032 -0.00027 0.00090
H10 0.00024 -0.00013 -0.00009
H11 -0.00016 -0.00023 0.00044
H12 -0.02382 0.01556 0.01585
H13 0.00000 0.00038 -0.00065
H14 -0.00025 -0.00178 -0.00097
H15 -0.00082 0.00030 -0.00036
H16 -0.00008 -0.00029 0.00059
H17 -0.00038 -0.00032 -0.00077
H18 0.00003 0.00049 -0.00002
H19 0.00038 -0.00048 0.00060
H20 0.00030 0.00016 -0.00052
H21 -0.00010 0.00019 -0.00089
H22 0.00032 -0.00029 -0.00115
H23 0.00022 0.00036 0.00029
H24 0.00015 -0.00044 -0.00031
H25 0.00002 -0.00002 -0.00018
H26 -0.00021 0.00003 -0.00070
H27 -0.00079 -0.00029 -0.00001
Ca1 0.00006 0.00094 0.00145
Ca2 0.00227 -0.00034 -0.00047
Ca3 -0.00270 -0.00152 0.00105
Ca4 0.00105 0.00201 0.00006
Ca5 -0.00006 -0.00136 -0.00027
Rb1 0.00042 -0.00044 -0.00011
Rb2 0.00151 -0.00135 -0.00080
Rb3 -0.00049 0.00033 -0.00112
Rb4 0.00109 -0.00105 0.00015
Rb5 0.00047 -0.00057 0.00020
Rb6 0.00134 0.00100 0.00089
Rb7 0.00000 0.00045 -0.00105
Rb8 -0.00034 -0.00040 0.00079
Rb9 0.00002 -0.00040 0.00119
Sn1 0.00795 -0.00588 -0.00742
Sn2 0.01048 -0.00951 -0.00872
Sn3 -0.00179 -0.00049 0.00175
Sn4 0.00017 -0.00061 -0.00288

H12 moved by -0.00016 -0.00342 0.01460; energy -63183.040173
H1 0.00097 0.00209 0.00250
H2 -0.00091 0.00062 0.00036
H3 -0.00028 0.00002 0.00118
H4 0.00584 -0.00054 -0.00585
H5 0.00068 0.00035 0.00081
H6 0.00033 0.00033 -0.00052
H7 -0.00110 -0.00015 0.00028
H8 0.00073 0.00128 -0.00151
H9 0.00012 0.00067 -0.00155
H10 0.00021 -0.00011 0.00046
H11 -0.00006 0.00009 0.00019
H12 0.05260 0.00423 -0.07865
H13 0.00001 0.00038 0.00000
H14 -0.00019 -0.00177 -0.00083
H15 -0.00083 0.00046 0.00035
H16 -0.00003 -0.00019 0.00049
H17 -0.00098 0.00035 0.00065
H18 0.00005 0.00057 0.00097
H19 0.00043 -0.00036 0.00063
H20 0.00040 0.00025 0.00029
H21 -0.00006 0.00009 0.00006
H22 0.00050 -0.00039 -0.00024
H23 -0.00014 -0.00022 0.00109
H24 0.00023 -0.00049 0.00047
H25 -0.00003 0.00000 0.00072
H26 -0.00028 -0.00009 0.00001
H27 -0.00057 -0.00008 0.00062
Ca1 0.00010 0.00109 -0.00003
Ca2 0.00226 -0.00012 -0.00125
Ca3 -0.00275 -0.00217 0.00007
Ca4 0.00117 0.00225 -0.00170
Ca5 -0.00007 -0.00146 -0.00179
Rb1 0.00044 -0.00044 -0.00126
Rb2 0.00134 -0.00117 0.00163
Rb3 0.00009 0.00157 0.00093
Rb4 0.00078 0.00016 0.00131
Rb5 -0.00031 -0.00134 -0.00011
Rb6 0.00130 0.00158 0.00130
Rb7 0.00125 -0.00005 -0.00160
Rb8 -0.00036 -0.00043 -0.00040
Rb9 0.00002 -0.00036 0.00014
Sn1 0.00261 -0.00276 -0.00079
Sn2 -0.06343 -0.00267 0.08280
Sn3 -0.00201 -0.00011 0.00082
Sn4 -0.00009 -0.00097 -0.00304

H12 moved by 0.00016 0.00342 -0.01460; energy -63183.040178
H1 0.00114 0.00227 0.00273
H2 -0.00112 -0.00003 0.00130
H3 -0.00028 0.00012 -0.00051
H4 -0.00367 0.00030 0.00527
H5 0.00103 0.00078 -0.00039
H6 0.00039 0.00043 -0.00052
H7 -0.00092 -0.00026 -0.00002
H8 -0.00144 -0.00081 0.00274
H9 -0.00078 -0.00025 0.00161
H10 0.00036 0.00005 -0.00071
H11 -0.00019 0.00016 0.00050
H12 -0.05255 -0.00428 0.07666
H13 -0.00001 0.00043 -0.00113
H14 -0.00027 -0.00181 -0.00105
H15 -0.00079 0.00036 -0.00069
H16 -0.00022 0.00029 0.00067
H17 -0.00011 -0.00080 -0.00104
H18 0.00003 0.00041 -0.00072
H19 0.00035 -0.00050 0.00056
H20 0.00023 0.00011 -0.00094
H21 -0.00014 -0.00007 -0.00162
H22 0.00043 -0.00009 -0.00118
H23 0.00051 0.00056 -0.00053
H24 0.00010 -0.00045 -0.00088
H25 0.00006 -0.00007 -0.00082
H26 -0.00016 0.00007 -0.00129
H27 -0.00098 -0.00013 -0.00028
Ca1 0.00005 0.00088 0.00273
Ca2 0.00228 -0.00083 0.00033
Ca3 -0.00264 -0.00171 0.00155
Ca4 0.00102 0.00231 0.00118
Ca5 -0.00008 -0.00123 0.00070
Rb1 0.00040 -0.00037 0.00072
Rb2 -0.00145 0.00171 -0.00267
Rb3 -0.00126 -0.00128 -0.00215
Rb4 -0.00069 0.00104 -0.00308
Rb5 0.00086 0.00077 -0.00002
Rb6 0.00206 -0.00046 -0.00003
Rb7 -0.00115 0.00252 -0.00061
Rb8 -0.00032 -0.00038 0.00177
Rb9 0.00002 -0.00050 0.00193
Sn1 0.00244 0.00087 -0.00171
Sn2 0.05839 0.00139 -0.07686
Sn3 -0.00193 -0.00027 0.00078
Sn4 0.00098 -0.00127 -0.00228

H13 moved by 0.01500 0.00000 0.00001; energy -63183.040464
H1 0.00097 0.00208 0.00244
H2 -0.00101 0.00029 0.00084
H3 -0.00001 -0.00083 -0.00058
H4 0.00101 -0.00011 -0.00027
H5 0.00087 0.00057 0.00024
H6 0.00037 0.00038 -0.00050
H7 -0.00101 -0.00022 0.00014
H8 -0.00036 0.00023 0.00063
H9 -0.00033 0.00023 0.00001
H10 0.00537 -0.00232 0.00193
H11 0.00133 -0.00067 0.00027
H12 -0.00164 0.00020 0.00024
H13 -0.03867 -0.01160 -0.00007
H14 -0.00014 -0.00169 -0.00079
H15 0.00629 -0.00271 -0.00341
H16 -0.00167 -0.00011 0.00081
H17 -0.00023 0.00067 0.00014
H18 -0.00016 -0.00082 0.00201
H19 0.00038 -0.00043 0.00057
H20 0.00131 0.00510 0.00094
H21 -0.00024 -0.00071 -0.00087
H22 0.00045 -0.00015 -0.00081
H23 0.00025 0.00128 0.00011
H24 -0.00027 -0.00078 -0.00040
H25 0.00036 -0.00054 0.00001
H26 -0.00133 0.00121 -0.00119
H27 -0.00079 -0.00010 0.00024
Ca1 0.00021 0.00624 0.00218
Ca2 0.01419 0.00333 -0.00736
Ca3 0.00663 0.00023 0.00639
Ca4 0.00003 0.00240 -0.00033
Ca5 0.00590 0.00171 -0.00129
Rb1 0.00035 -0.00085 0.00072
Rb2 -0.00006 0.00027 -0.00058
Rb3 -0.00057 0.00016 -0.00052
Rb4 0.00008 0.00073 -0.00108
Rb5 0.00032 -0.00015 0.00051
Rb6 0.00168 0.00057 0.00061
Rb7 0.00006 0.00123 -0.00117
Rb8 -0.00013 -0.00114 -0.00027
Rb9 0.00003 -0.00019 0.00101
Sn1 0.00252 -0.00091 -0.00126
Sn2 -0.00081 -0.00084 0.00161
Sn3 -0.00198 -0.00013 0.00085
Sn4 0.00044 -0.00110 -0.00270

H13 moved by -0.01500 0.00000 -0.00001; energy -63183.040464
H1 0.00114 0.00227 0.00278
H2 -0.00102 0.00029 0.00082
H3 -0.00055 0.00096 0.00125
H4 0.00100 -0.00011 -0.00030
H5 0.00084 0.00056 0.00018
H6 0.00036 0.00038 -0.00055
H7 -0.00101 -0.00018 0.00012
H8 -0.00035 0.00023 0.00059
H9 -0.00034 0.00017 0.00003
H10 -0.00478 0.00222 -0.00213
H11 -0.00158 0.00090 0.00040
H12 -0.00162 0.00021 0.00021
H13 0.03859 0.01242 -0.00201
H14 -0.00032 -0.00188 -0.00109
H15 -0.00794 0.00358 0.00312
H16 0.00142 0.00023 0.00028
H17 -0.00087 -0.00110 -0.00053
H18 0.00025 0.00181 -0.00175
H19 0.00041 -0.00043 0.00063
H20 -0.00075 -0.00477 -0.00157
H21 0.00004 0.00074 -0.00069
H22 0.00049 -0.00033 -0.00060
H23 0.00013 -0.00096 0.00046
H24 0.00060 -0.00017 0.00000
H25 -0.00033 0.00047 -0.00010
H26 0.00093 -0.00118 -0.00008
H27 -0.00075 -0.00012 0.00011
Ca1 -0.00001 -0.00425 0.00050
Ca2 -0.01004 -0.00463 0.00688
Ca3 -0.01150 -0.00391 -0.00422
Ca4 0.00217 0.00216 -0.00019
Ca5 -0.00615 -0.00430 0.00016
Rb1 0.00054 0.00004 -0.00130
Rb2 -0.00005 0.00027 -0.00043
Rb3 -0.00060 0.00013 -0.00067
Rb4 0.00010 0.00033 -0.00051
Rb5 0.00023 -0.00039 -0.00059
Rb6 0.00168 0.00056 0.00066
Rb7 0.00004 0.00124 -0.00106
Rb8 -0.00056 0.00032 0.00162
Rb9 0.00001 -0.00067 0.00106
Sn1 0.00251 -0.00092 -0.00122
Sn2 -0.00081 -0.00084 0.00162
Sn3 -0.00196 -0.00024 0.00074
Sn4 0.00045 -0.00113 -0.00263

H13 moved by -0.00453 0.01430 -0.00001; energy -63183.040569
H1 0.00117 0.00230 0.00288
H2 -0.00102 0.00030 0.00079
H3 -0.00100 0.00094 0.00171
H4 0.00099 -0.00008 -0.00031
H5 0.00083 0.00060 0.00031
H6 0.00035 0.00044 -0.00063
H7 -0.00099 -0.00016 0.00007
H8 -0.00032 0.00023 0.00047
H9 -0.00033 0.00009 0.00002
H10 -0.00399 0.00118 -0.00171
H11 0.00022 -0.00148 0.00010
H12 -0.00162 0.00024 0.00020
H13 0.00041 -0.02623 0.00595
H14 -0.00033 -0.00192 -0.00117
H15 -0.00663 0.00079 0.00188
H16 0.00024 -0.00199 -0.00040
H17 -0.00053 -0.00021 0.00054
H18 -0.00052 0.00044 -0.00216
H19 0.00040 -0.00049 0.00066
H20 0.00486 0.00584 0.00013
H21 -0.00045 0.00202 -0.00038
H22 0.00040 -0.00022 -0.00097
H23 0.00008 0.00095 -0.00031
H24 0.00047 0.00214 -0.00012
H25 -0.00097 0.00265 -0.00044
H26 0.00244 0.00672 -0.00136
H27 -0.00076 -0.00005 0.00029
Ca1 0.00420 -0.00893 -0.00098
Ca2 0.00359 0.01078 -0.00290
Ca3 -0.00391 0.00771 -0.00077
Ca4 0.00110 -0.00208 -0.00068
Ca5 0.00103 -0.00139 0.00215
Rb1 -0.00007 0.00133 0.00068
Rb2 -0.00005 0.00036 -0.00051
Rb3 -0.00059 0.00014 -0.00034
Rb4 0.00012 -0.00007 0.00002
Rb5 0.00038 -0.00051 -0.00126
Rb6 0.00168 0.00054 0.00067
Rb7 0.00003 0.00126 -0.00100
Rb8 -0.00114 -0.00006 -0.00108
Rb9 0.00001 -0.00101 0.00123
Sn1 0.00248 -0.00091 -0.00116
Sn2 -0.00081 -0.00082 0.00160
Sn3 -0.00190 -0.00023 0.00098
Sn4 0.00045 -0.00115 -0.00272

H13 moved by 0.00453 -0.01430 0.00001; energy -63183.040561
H1 0.00094 0.00206 0.00234
H2 -0.00100 0.00028 0.00086
H3 0.00045 -0.00080 -0.00104
H4 0.00101 -0.00014 -0.00026
H5 0.00088 0.00053 0.00011
H6 0.00037 0.00032 -0.00041
H7 -0.00102 -0.00024 0.00019
H8 -0.00039 0.00024 0.00076
H9 -0.00034 0.00031 0.00002
H10 0.00462 -0.00124 0.00148
H11 -0.00048 0.00173 0.00057
H12 -0.00164 0.00017 0.00024
H13 -0.00004 0.02640 -0.00686
H14 -0.00014 -0.00165 -0.00072
H15 0.00499 0.00000 -0.00222
H16 -0.00049 0.00210 0.00152
H17 -0.00057 -0.00025 -0.00092
H18 0.00060 0.00050 0.00241
H19 0.00038 -0.00037 0.00053
H20 -0.00419 -0.00549 -0.00079
H21 0.00025 -0.00199 -0.00116
H22 0.00054 -0.00027 -0.00045
H23 0.00028 -0.00060 0.00089
H24 -0.00013 -0.00308 -0.00028
H25 0.00098 -0.00271 0.00034
H26 -0.00293 -0.00679 0.00009
H27 -0.00079 -0.00016 0.00005
Ca1 -0.00409 0.01094 0.00369
Ca2 0.00090 -0.01173 0.00197
Ca3 -0.00151 -0.01163 0.00232
Ca4 0.00109 0.00666 0.00011
Ca5 -0.00144 -0.00058 -0.00336
Rb1 0.00092 -0.00214 -0.00124
Rb2 -0.00006 0.00017 -0.00050
Rb3 -0.00057 0.00015 -0.00084
Rb4 0.00005 0.00113 -0.00162
Rb5 0.00018 -0.00003 0.00118
Rb6 0.00168 0.00059 0.00060
Rb7 0.00007 0.00121 -0.00122
Rb8 0.00046 -0.00078 0.00243
Rb9 0.00003 0.00015 0.00084
Sn1 0.00256 -0.00092 -0.00133
Sn2 -0.00082 -0.00086 0.00163
Sn3 -0.00204 -0.00013 0.00061
Sn4 0.00045 -0.00109 -0.00260

H13 moved by -0.00016 -0.00342 0.01460; energy -63183.040479
H1 0.00087 0.00201 0.00226
H2 -0.00088 0.00022 0.00113
H3 -0.00105 0.00167 0.00041
H4 0.00122 -0.00016 0.00023
H5 0.00064 0.00067 0.00080
H6 0.00033 0.00015 -0.00043
H7 -0.00114 -0.00026 0.00041
H8 -0.00061 0.00015 0.00179
H9 -0.00042 0.00047 0.00087
H10 0.00105 -0.00110 -0.00252
H11 -0.00024 0.00022 0.00142
H12 -0.00183 0.00022 0.00079
H13 0.00421 0.01460 -0.03359
H14 -0.00010 -0.00166 -0.00062
H15 -0.00197 0.00202 -0.00338
H16 0.00016 -0.00069 0.00609
H17 -0.00063 0.00123 -0.00070
H18 0.00177 -0.00293 0.00276
H19 0.00042 -0.00018 0.00058
H20 -0.00093 -0.00179 -0.00442
H21 0.00011 -0.00034 -0.00210
H22 0.00088 -0.00029 0.00047
H23 0.00042 -0.00157 0.00001
H24 -0.00022 -0.00113 -0.00126
H25 0.00056 -0.00090 -0.00096
H26 -0.00031 -0.00059 -0.00347
H27 -0.00058 -0.00004 0.00082
Ca1 0.00041 0.00084 0.00584
Ca2 -0.00468 -0.00597 0.01501
Ca3 0.00050 -0.00368 0.01300
Ca4 0.00116 0.00266 0.00201
Ca5 -0.00135 -0.00059 0.00775
Rb1 0.00173 0.00021 -0.00046
Rb2 -0.00013 -0.00006 -0.00147
Rb3 -0.00045 0.00055 -0.00184
Rb4 -0.00007 0.00153 -0.00136
Rb5 0.00062 -0.00153 -0.00080
Rb6 0.00164 0.00053 -0.00011
Rb7 0.00010 0.00129 -0.00197
Rb8 -0.00137 -0.00247 -0.00016
Rb9 0.00004 -0.00008 0.00058
Sn1 0.00284 -0.00088 -0.00189
Sn2 -0.00087 -0.00087 0.00132
Sn3 -0.00233 -0.00029 0.00014
Sn4 0.00048 -0.00118 -0.00300

H13 moved by 0.00016 0.00342 -0.01460; energy -63183.040501
H1 0.00124 0.00235 0.00296
H2 -0.00115 0.00036 0.00053
H3 0.00049 -0.00154 0.00028
H4 0.00079 -0.00006 -0.00080
H5 0.00107 0.00046 -0.00038
H6 0.00040 0.00061 -0.00062
H7 -0.00087 -0.00014 -0.00015
H8 -0.00010 0.00031 -0.00056
H9 -0.00026 -0.00007 -0.00082
H10 -0.00050 0.00105 0.00224
H11 -0.00002 0.00002 -0.00075
H12 -0.00143 0.00019 -0.00035
H13 -0.00399 -0.01363 0.03200
H14 -0.00037 -0.00191 -0.00126
H15 0.00041 -0.00123 0.00299
H16 -0.00041 0.00078 -0.00487
H17 -0.00046 -0.00167 0.00031
H18 -0.00173 0.00395 -0.00253
H19 0.00037 -0.00067 0.00062
H20 0.00152 0.00208 0.00378
H21 -0.00031 0.00037 0.00055
H22 0.00006 -0.00020 -0.00188
H23 -0.00006 0.00190 0.00055
H24 0.00055 0.00019 0.00087
H25 -0.00053 0.00084 0.00089
H26 -0.00012 0.00063 0.00218
H27 -0.00096 -0.00017 -0.00047
Ca1 -0.00022 0.00110 -0.00318
Ca2 0.00867 0.00465 -0.01550
Ca3 -0.00555 -0.00011 -0.01108
Ca4 0.00103 0.00190 -0.00253
Ca5 0.00113 -0.00196 -0.00894
Rb1 -0.00084 -0.00099 -0.00019
Rb2 0.00002 0.00059 0.00047
Rb3 -0.00072 -0.00025 0.00065
Rb4 0.00024 -0.00046 -0.00023
Rb5 -0.00005 0.00098 0.00073
Rb6 0.00172 0.00059 0.00138
Rb7 0.00000 0.00118 -0.00025
Rb8 0.00069 0.00166 0.00148
Rb9 0.00000 -0.00078 0.00148
Sn1 0.00219 -0.00095 -0.00060
Sn2 -0.00075 -0.00081 0.00192
Sn3 -0.00161 -0.00008 0.00144
Sn4 0.00042 -0.00105 -0.00233

H14 moved by 0.01500 0.00000 0.00001; energy -63183.039865
H1 0.11573 0.17196 0.12635
H2 -0.00098 0.00028 0.00087
H3 -0.00028 0.00001 0.00045
H4 0.00102 -0.00010 -0.00025
H5 0.00127 0.00052 0.00023
H6 0.00099 0.00093 -0.00066
H7 -0.00076 -0.00041 0.00032
H8 -0.00036 0.00022 0.00068
H9 -0.00034 0.00020 0.00008
H10 0.00029 -0.00004 -0.00010
H11 -0.00013 0.00011 0.00041
H12 -0.00165 0.00021 0.00026
H13 0.00009 0.00033 -0.00044
H14 -0.11712 -0.17236 -0.12721
H15 -0.00085 0.00037 -0.00008
H16 -0.00012 0.00004 0.00064
H17 -0.00055 -0.00022 -0.00013
H18 -0.00009 0.00140 0.00224
H19 0.00109 -0.00075 0.00073
H20 0.00040 0.00015 -0.00035
H21 -0.00012 0.00006 -0.00072
H22 0.00067 -0.00025 -0.00066
H23 0.00018 0.00017 0.00033
H24 0.00021 -0.00038 -0.00020
H25 -0.00006 0.00011 -0.00002
H26 -0.00024 0.00001 -0.00066
H27 -0.00082 -0.00011 0.00019
Ca1 0.00008 0.00094 0.00138
Ca2 0.00229 -0.00041 -0.00054
Ca3 -0.00270 -0.00193 0.00073
Ca4 0.00111 0.00226 -0.00034
Ca5 -0.00020 -0.00158 -0.00104
Rb1 -0.00008 -0.00052 0.00008
Rb2 -0.00006 0.00026 -0.00057
Rb3 -0.00058 0.00016 -0.00067
Rb4 0.00009 0.00053 -0.00087
Rb5 0.00028 -0.00028 -0.00013
Rb6 0.00168 0.00060 0.00059
Rb7 0.00044 0.00163 -0.00196
Rb8 -0.00002 -0.00049 0.00138
Rb9 0.00011 -0.00045 0.00126
Sn1 0.00249 -0.00090 -0.00131
Sn2 -0.00082 -0.00087 0.00156
Sn3 -0.00228 -0.00028 0.00060
Sn4 0.00070 -0.00112 -0.00246

H14 moved by -0.01500 0.00000 -0.00001; energy -63183.039843
H1 -0.11937 -0.16203 -0.11697
H2 -0.00104 0.00030 0.00078
H3 -0.00028 0.00013 0.00023
H4 0.00098 -0.00012 -0.00032
H5 0.00044 0.00060 0.00018
H6 -0.00028 -0.00019 -0.00038
H7 -0.00126 0.00001 -0.00007
H8 -0.00035 0.00024 0.00055
H9 -0.00034 0.00020 -0.00003
H10 0.00027 -0.00003 -0.00014
H11 -0.00013 0.00013 0.00027
H12 -0.00161 0.00020 0.00018
H13 -0.00009 0.00048 -0.00068
H14 0.12253 0.16325 0.12120
H15 -0.00077 0.00045 -0.00027
H16 -0.00012 0.00006 0.00051
H17 -0.00054 -0.00022 -0.00025
H18 0.00015 -0.00044 -0.00202
H19 -0.00033 -0.00010 0.00046
H20 0.00022 0.00021 -0.00030
H21 -0.00008 -0.00004 -0.00083
H22 0.00027 -0.00023 -0.00075
H23 0.00018 0.00016 0.00024
H24 0.00011 -0.00056 -0.00020
H25 0.00009 -0.00018 -0.00007
H26 -0.00019 -0.00003 -0.00061
H27 -0.00073 -0.00009 0.00017
Ca1 0.00008 0.00103 0.00130
Ca2 0.00225 -0.00053 -0.00038
Ca3 -0.00269 -0.00195 0.00089
Ca4 0.00108 0.00230 -0.00019
Ca5 0.00005 -0.00110 -0.00004
Rb1 0.00092 -0.00028 -0.00061
Rb2 -0.00006 0.00027 -0.00043
Rb3 -0.00058 0.00014 -0.00052
Rb4 0.00009 0.00053 -0.00072
Rb5 0.00029 -0.00027 0.00005
Rb6 0.00168 0.00053 0.00068
Rb7 -0.00037 0.00084 -0.00027
Rb8 -0.00068 -0.00033 -0.00003
Rb9 -0.00007 -0.00041 0.00080
Sn1 0.00255 -0.00093 -0.00118
Sn2 -0.00081 -0.00081 0.00167
Sn3 -0.00164 -0.00009 0.00100
Sn4 0.00017 -0.00111 -0.00287

H14 moved by -0.00453 0.01430 -0.00001; energy -63183.039666
H1 0.12916 0.18902 0.14185
H2 -0.00100 0.00026 0.00084
H3 -0.00031 0.00024 0.00032
H4 0.00100 -0.00010 -0.00027
H5 0.00114 0.00079 -0.00023
H6 0.00046 -0.00002 -0.00036
H7 -0.00124 -0.00013 -0.00012
H8 -0.00036 0.00022 0.00062
H9 -0.00034 0.00020 -0.00001
H10 0.00030 -0.00005 -0.00016
H11 -0.00013 0.00011 0.00033
H12 -0.00163 0.00020 0.00023
H13 0.00006 0.00032 -0.00050
H14 -0.12837 -0.19032 -0.13952
H15 -0.00083 0.00038 -0.00014
H16 -0.00012 0.00004 0.00057
H17 -0.00055 -0.00021 -0.00020
H18 0.00085 0.00026 0.00160
H19 0.00024 -0.00002 0.00051
H20 0.00036 0.00018 -0.00035
H21 -0.00012 0.00007 -0.00078
H22 0.00040 -0.00035 -0.00073
H23 0.00019 0.00017 0.00025
H24 0.00020 -0.00036 -0.00020
H25 -0.00003 0.00009 -0.00002
H26 -0.00025 0.00004 -0.00081
H27 -0.00050 -0.00012 0.00035
Ca1 0.00011 0.00088 0.00149
Ca2 0.00227 -0.00039 -0.00041
Ca3 -0.00270 -0.00192 0.00083
Ca4 0.00110 0.00222 -0.00026
Ca5 -0.00012 -0.00155 -0.00090
Rb1 0.00051 0.00020 0.00019
Rb2 -0.00005 0.00026 -0.00046
Rb3 -0.00058 0.00016 -0.00059
Rb4 0.00009 0.00053 -0.00077
Rb5 0.00028 -0.00028 -0.00003
Rb6 0.00168 0.00060 0.00074
Rb7 0.00031 0.00127 -0.00170
Rb8 -0.00116 0.00005 -0.00064
Rb9 -0.00001 -0.00067 0.00091
Sn1 0.00247 -0.00093 -0.00126
Sn2 -0.00079 -0.00085 0.00159
Sn3 -0.00170 0.00066 0.00057
Sn4 -0.00031 -0.00113 -0.00235

H14 moved by 0.00453 -0.01430 0.00001; energy -63183.039695
H1 -0.11808 -0.18603 -0.13017
H2 -0.00103 0.00033 0.00082
H3 -0.00025 -0.00011 0.00037
H4 0.00100 -0.00011 -0.00029
H5 0.00056 0.00034 0.00069
H6 0.00027 0.00080 -0.00069
H7 -0.00077 -0.00025 0.00038
H8 -0.00035 0.00024 0.00061
H9 -0.00034 0.00020 0.00006
H10 0.00027 -0.00001 -0.00008
H11 -0.00013 0.00013 0.00035
H12 -0.00163 0.00021 0.00022
H13 -0.00006 0.00049 -0.00062
H14 0.11893 0.18818 0.13106
H15 -0.00079 0.00044 -0.00020
H16 -0.00012 0.00006 0.00059
H17 -0.00055 -0.00023 -0.00017
H18 -0.00078 0.00072 -0.00136
H19 0.00054 -0.00086 0.00069
H20 0.00027 0.00019 -0.00030
H21 -0.00008 -0.00004 -0.00077
H22 0.00053 -0.00013 -0.00069
H23 0.00018 0.00016 0.00032
H24 0.00013 -0.00058 -0.00019
H25 0.00006 -0.00015 -0.00007
H26 -0.00019 -0.00006 -0.00046
H27 -0.00105 -0.00011 0.00000
Ca1 0.00005 0.00109 0.00118
Ca2 0.00227 -0.00055 -0.00052
Ca3 -0.00269 -0.00195 0.00079
Ca4 0.00109 0.00234 -0.00028
Ca5 -0.00003 -0.00114 -0.00019
Rb1 0.00034 -0.00103 -0.00075
Rb2 -0.00006 0.00027 -0.00055
Rb3 -0.00058 0.00014 -0.00060
Rb4 0.00009 0.00053 -0.00082
Rb5 0.00028 -0.00027 -0.00005
Rb6 0.00168 0.00052 0.00052
Rb7 -0.00022 0.00118 -0.00049
Rb8 0.00050 -0.00090 0.00208
Rb9 0.00005 -0.00021 0.00116
Sn1 0.00257 -0.00090 -0.00123
Sn2 -0.00083 -0.00083 0.00164
Sn3 -0.00225 -0.00106 0.00104
Sn4 0.00123 -0.00105 -0.00298

H14 moved by -0.00016 -0.00342 0.01460; energy -63183.040216
H1 0.07957 0.11974 0.09400
H2 -0.00096 0.00027 0.00090
H3 -0.00014 0.00019 -0.00012
H4 0.00104 -0.00010 -0.00020
H5 0.00085 0.00102 0.00055
H6 0.00034 0.00025 -0.00044
H7 -0.00047 -0.00079 0.00049
H8 -0.00037 0.00023 0.00077
H9 -0.00034 0.00021 0.00017
H10 0.00029 -0.00008 -0.00009
H11 -0.00013 0.00009 0.00050
H12 -0.00167 0.00022 0.00033
H13 0.00012 0.00025 -0.00031
H14 -0.08147 -0.11960 -0.10075
H15 -0.00086 0.00033 0.00004
H16 -0.00013 0.00003 0.00073
H17 -0.00055 -0.00021 -0.00004
H18 0.00160 0.00252 0.00304
H19 0.00064 -0.00026 0.00051
H20 0.00042 0.00021 -0.00018
H21 -0.00012 0.00013 -0.00067
H22 0.00052 -0.00016 -0.00092
H23 0.00018 0.00018 0.00040
H24 0.00021 -0.00025 -0.00020
H25 -0.00007 0.00027 -0.00001
H26 -0.00023 0.00000 -0.00061
H27 -0.00076 -0.00007 0.00024
Ca1 0.00002 0.00087 0.00150
Ca2 0.00232 -0.00036 -0.00067
Ca3 -0.00271 -0.00188 0.00057
Ca4 0.00110 0.00220 -0.00044
Ca5 -0.00014 -0.00177 -0.00140
Rb1 0.00071 -0.00005 0.00044
Rb2 -0.00005 0.00027 -0.00065
Rb3 -0.00058 0.00017 -0.00077
Rb4 0.00009 0.00053 -0.00096
Rb5 0.00028 -0.00029 -0.00024
Rb6 0.00169 0.00061 0.00048
Rb7 -0.00125 0.00011 0.00066
Rb8 0.00080 -0.00105 0.00316
Rb9 0.00006 -0.00041 0.00166
Sn1 0.00251 -0.00089 -0.00139
Sn2 -0.00083 -0.00090 0.00154
Sn3 -0.00252 -0.00032 0.00147
Sn4 0.00098 -0.00144 -0.00308

H14 moved by 0.00016 0.00342 -0.01460; energy -63183.040196
H1 -0.07767 -0.11423 -0.09567
H2 -0.00107 0.00031 0.00076
H3 -0.00042 -0.00005 0.00080
H4 0.00097 -0.00012 -0.00037
H5 0.00086 0.00008 -0.00013
H6 0.00038 0.00052 -0.00061
H7 -0.00155 0.00039 -0.00024
H8 -0.00034 0.00024 0.00046
H9 -0.00034 0.00019 -0.00013
H10 0.00028 0.00001 -0.00016
H11 -0.00012 0.00015 0.00018
H12 -0.00159 0.00019 0.00011
H13 -0.00012 0.00056 -0.00082
H14 0.08112 0.11491 0.10584
H15 -0.00076 0.00049 -0.00038
H16 -0.00012 0.00007 0.00042
H17 -0.00054 -0.00023 -0.00035
H18 -0.00153 -0.00155 -0.00281
H19 0.00014 -0.00061 0.00069
H20 0.00020 0.00016 -0.00047
H21 -0.00007 -0.00010 -0.00088
H22 0.00041 -0.00032 -0.00049
H23 0.00019 0.00015 0.00017
H24 0.00011 -0.00069 -0.00019
H25 0.00010 -0.00033 -0.00008
H26 -0.00021 -0.00002 -0.00066
H27 -0.00078 -0.00014 0.00010
Ca1 0.00013 0.00110 0.00118
Ca2 0.00223 -0.00058 -0.00025
Ca3 -0.00268 -0.00200 0.00106
Ca4 0.00109 0.00236 -0.00009
Ca5 -0.00001 -0.00091 0.00032
Rb1 0.00011 -0.00075 -0.00098
Rb2 -0.00006 0.00027 -0.00035
Rb3 -0.00058 0.00013 -0.00042
Rb4 0.00009 0.00053 -0.00063
Rb5 0.00029 -0.00025 0.00016
Rb6 0.00168 0.00052 0.00079
Rb7 0.00144 0.00240 -0.00303
Rb8 -0.00142 0.00015 -0.00173
Rb9 -0.00002 -0.00045 0.00040
Sn1 0.00253 -0.00095 -0.00110
Sn2 -0.00079 -0.00078 0.00170
Sn3 -0.00141 -0.00006 0.00011
Sn4 -0.00012 -0.00076 -0.00222

H15 moved by 0.01500 0.00000 0.00001; energy -63183.040318
H1 0.00109 0.00221 0.00268
H2 -0.00103 0.00029 0.00080
H3 -0.00008 0.00001 0.00029
H4 0.00097 -0.00008 -0.00029
H5 0.00087 0.00056 0.00016
H6 0.00037 0.00038 -0.00051
H7 -0.00100 -0.00020 0.00011
H8 -0.00032 0.00025 0.00048
H9 -0.00034 0.00002 0.00014
H10 0.00102 0.00246 -0.00029
H11 -0.00116 0.00081 -0.00056
H12 -0.00158 0.00023 0.00021
H13 0.00713 -0.00347 -0.00264
H14 -0.00027 -0.00181 -0.00100
H15 -0.05704 -0.01169 0.02260
H16 0.00209 0.00042 0.00000
H17 0.00065 -0.00147 -0.00124
H18 -0.00032 -0.00016 -0.00060
H19 0.00039 -0.00043 0.00060
H20 0.00639 -0.00160 0.00031
H21 -0.00064 0.00097 -0.00067
H22 0.00044 -0.00027 -0.00075
H23 -0.00004 -0.00054 0.00081
H24 0.00091 0.00019 0.00027
H25 -0.00085 -0.00014 0.00023
H26 -0.00034 -0.00059 -0.00057
H27 -0.00079 -0.00011 0.00012
Ca1 -0.00064 0.00131 0.00122
Ca2 0.00949 -0.00238 -0.00116
Ca3 0.01842 0.00241 -0.00586
Ca4 0.00052 0.00706 -0.00050
Ca5 0.01346 0.00699 -0.01174
Rb1 -0.00027 -0.00063 -0.00176
Rb2 -0.00007 0.00029 -0.00037
Rb3 -0.00055 0.00012 -0.00045
Rb4 -0.00003 0.00044 -0.00079
Rb5 0.00129 0.00025 0.00049
Rb6 0.00168 0.00056 0.00068
Rb7 0.00004 0.00123 -0.00104
Rb8 -0.00009 -0.00034 0.00080
Rb9 0.00004 -0.00050 0.00115
Sn1 0.00250 -0.00091 -0.00116
Sn2 -0.00081 -0.00084 0.00161
Sn3 -0.00194 -0.00018 0.00081
Sn4 0.00044 -0.00112 -0.00263

H15 moved by -0.01500 0.00000 -0.00001; energy -63183.040336
H1 0.00102 0.00215 0.00254
H2 -0.00100 0.00029 0.00085
H3 -0.00047 0.00013 0.00039
H4 0.00103 -0.00013 -0.00028
H5 0.00084 0.00057 0.00027
H6 0.00036 0.00038 -0.00053
H7 -0.00101 -0.00020 0.00015
H8 -0.00039 0.00021 0.00075
H9 -0.00033 0.00038 -0.00009
H10 -0.00042 -0.00251 0.00004
H11 0.00094 -0.00053 0.00119
H12 -0.00167 0.00018 0.00024
H13 -0.00710 0.00421 0.00145
H14 -0.00020 -0.00176 -0.00088
H15 0.05679 0.01268 -0.02304
H16 -0.00235 -0.00036 0.00118
H17 -0.00172 0.00104 0.00086
H18 0.00038 0.00113 0.00086
H19 0.00039 -0.00043 0.00060
H20 -0.00577 0.00197 -0.00097
H21 0.00042 -0.00096 -0.00089
H22 0.00050 -0.00022 -0.00066
H23 0.00041 0.00088 -0.00024
H24 -0.00058 -0.00113 -0.00067
H25 0.00088 0.00007 -0.00031
H26 -0.00010 0.00058 -0.00070
H27 -0.00076 -0.00010 0.00023
Ca1 0.00079 0.00067 0.00146
Ca2 -0.00489 0.00134 0.00026
Ca3 -0.02548 -0.00674 0.00810
Ca4 0.00163 -0.00250 -0.00003
Ca5 -0.01337 -0.00928 0.01019
Rb1 0.00109 -0.00018 0.00120
Rb2 -0.00005 0.00024 -0.00064
Rb3 -0.00062 0.00018 -0.00074
Rb4 0.00020 0.00063 -0.00080
Rb5 -0.00072 -0.00079 -0.00054
Rb6 0.00168 0.00056 0.00058
Rb7 0.00006 0.00124 -0.00118
Rb8 -0.00059 -0.00048 0.00055
Rb9 0.00000 -0.00036 0.00092
Sn1 0.00254 -0.00092 -0.00133
Sn2 -0.00081 -0.00084 0.00162
Sn3 -0.00200 -0.00019 0.00078
Sn4 0.00045 -0.00112 -0.00270

H15 moved by -0.00453 0.01430 -0.00001; energy -63183.040524
H1 0.00109 0.00220 0.00268
H2 -0.00103 0.00031 0.00076
H3 -0.00025 0.00067 0.00063
H4 0.00100 -0.00003 -0.00026
H5 0.00087 0.00058 0.00020
H6 0.00036 0.00040 -0.00055
H7 -0.00099 -0.00020 0.00008
H8 -0.00027 0.00029 0.00024
H9 -0.00039 -0.00019 0.00019
H10 0.00238 0.00337 -0.00091
H11 0.00134 0.00055 -0.00247
H12 -0.00165 0.00031 0.00030
H13 -0.00515 0.00103 0.00149
H14 -0.00026 -0.00182 -0.00101
H15 0.00440 -0.03118 0.00866
H16 -0.00136 -0.00067 -0.00038
H17 -0.00268 -0.00049 0.00137
H18 -0.00020 -0.00076 -0.00057
H19 0.00039 -0.00045 0.00061
H20 -0.00355 -0.00045 -0.00028
H21 0.00114 0.00490 -0.00081
H22 0.00040 -0.00030 -0.00096
H23 0.00020 0.00282 -0.00031
H24 0.00030 0.00077 -0.00054
H25 0.00018 0.00200 -0.00110
H26 -0.00100 0.00222 0.00021
H27 -0.00079 -0.00008 0.00017
Ca1 -0.00004 -0.00268 0.00089
Ca2 -0.00107 0.00804 -0.00060
Ca3 -0.00558 0.00569 0.00094
Ca4 0.00544 -0.00695 -0.00066
Ca5 0.00499 0.00980 -0.00603
Rb1 0.00049 0.00091 0.00002
Rb2 -0.00011 0.00063 -0.00055
Rb3 -0.00054 0.00001 -0.00008
Rb4 0.00011 -0.00044 -0.00072
Rb5 0.00020 0.00205 -0.00039
Rb6 0.00169 0.00058 0.00069
Rb7 0.00004 0.00122 -0.00103
Rb8 -0.00029 -0.00098 -0.00012
Rb9 0.00000 -0.00059 0.00143
Sn1 0.00245 -0.00093 -0.00103
Sn2 -0.00079 -0.00086 0.00152
Sn3 -0.00190 -0.00018 0.00093
Sn4 0.00044 -0.00112 -0.00264

H15 moved by 0.00453 -0.01430 0.00001; energy -63183.040499
H1 0.00103 0.00215 0.00254
H2 -0.00100 0.00028 0.00090
H3 -0.00031 -0.00053 0.00005
H4 0.00101 -0.00019 -0.00030
H5 0.00084 0.00055 0.00023
H6 0.00036 0.00036 -0.00050
H7 -0.00102 -0.00021 0.00018
H8 -0.00044 0.00018 0.00099
H9 -0.00029 0.00059 -0.00014
H10 -0.00183 -0.00344 0.00067
H11 -0.00159 -0.00027 0.00313
H12 -0.00161 0.00010 0.00014
H13 0.00514 -0.00019 -0.00260
H14 -0.00020 -0.00175 -0.00087
H15 -0.00676 0.03314 -0.00918
H16 0.00113 0.00081 0.00153
H17 0.00156 0.00003 -0.00174
H18 0.00027 0.00174 0.00083
H19 0.00039 -0.00041 0.00059
H20 0.00414 0.00079 -0.00037
H21 -0.00131 -0.00484 -0.00074
H22 0.00054 -0.00018 -0.00045
H23 0.00015 -0.00250 0.00090
H24 0.00002 -0.00173 0.00013
H25 -0.00014 -0.00206 0.00099
H26 0.00057 -0.00224 -0.00150
H27 -0.00075 -0.00013 0.00018
Ca1 0.00020 0.00463 0.00180
Ca2 0.00606 -0.01015 -0.00004
Ca3 0.00038 -0.00955 0.00063
Ca4 -0.00318 0.01143 0.00013
Ca5 -0.00504 -0.01249 0.00488
Rb1 0.00035 -0.00172 -0.00059
Rb2 0.00000 -0.00009 -0.00046
Rb3 -0.00062 0.00028 -0.00111
Rb4 0.00006 0.00150 -0.00087
Rb5 0.00037 -0.00258 0.00033
Rb6 0.00168 0.00054 0.00057
Rb7 0.00006 0.00125 -0.00119
Rb8 -0.00039 0.00017 0.00148
Rb9 0.00004 -0.00027 0.00064
Sn1 0.00259 -0.00090 -0.00146
Sn2 -0.00083 -0.00082 0.00172
Sn3 -0.00205 -0.00019 0.00066
Sn4 0.00045 -0.00111 -0.00268

H15 moved by -0.00016 -0.00342 0.01460; energy -63183.040443
H1 0.00092 0.00208 0.00236
H2 -0.00088 0.00023 0.00104
H3 -0.00018 0.00024 0.00043
H4 0.00115 -0.00009 0.00014
H5 0.00068 0.00062 0.00064
H6 0.00033 0.00020 -0.00043
H7 -0.00112 -0.00025 0.00039
H8 -0.00064 0.00013 0.00155
H9 -0.00030 0.00017 0.00088
H10 0.00012 0.00019 -0.00259
H11 -0.00241 -0.00433 0.00376
H12 -0.00176 0.00032 0.00076
H13 -0.00256 0.00168 -0.00383
H14 -0.00013 -0.00171 -0.00069
H15 0.02445 0.02499 -0.03619
H16 0.00064 -0.00088 0.00077
H17 -0.00161 0.00100 -0.00100
H18 -0.00075 0.00073 0.00228
H19 0.00043 -0.00024 0.00058
H20 0.00318 -0.00050 -0.00305
H21 -0.00001 -0.00026 -0.00266
H22 0.00078 -0.00021 0.00041
H23 0.00023 -0.00075 -0.00046
H24 -0.00045 -0.00245 -0.00073
H25 0.00027 -0.00227 0.00004
H26 0.00029 -0.00080 -0.00199
H27 -0.00060 -0.00008 0.00069
Ca1 -0.00005 0.00152 0.00273
Ca2 0.00295 -0.00293 0.00816
Ca3 -0.01110 -0.00638 0.01232
Ca4 0.00052 0.00478 0.00402
Ca5 -0.01278 -0.01198 0.01770
Rb1 -0.00089 -0.00093 -0.00267
Rb2 0.00001 0.00009 -0.00130
Rb3 -0.00070 0.00050 -0.00115
Rb4 0.00011 0.00078 -0.00029
Rb5 0.00019 -0.00078 0.00197
Rb6 0.00165 0.00055 0.00001
Rb7 0.00009 0.00127 -0.00180
Rb8 -0.00018 -0.00100 0.00016
Rb9 0.00004 -0.00010 0.00020
Sn1 0.00275 -0.00091 -0.00170
Sn2 -0.00084 -0.00084 0.00129
Sn3 -0.00230 -0.00025 0.00018
Sn4 0.00045 -0.00116 -0.00292

H15 moved by 0.00016 0.00342 -0.01460; energy -63183.040448
H1 0.00120 0.00228 0.00287
H2 -0.00115 0.00035 0.00062
H3 -0.00038 -0.00010 0.00026
H4 0.00085 -0.00013 -0.00071
H5 0.00103 0.00052 -0.00021
H6 0.00039 0.00056 -0.00061
H7 -0.00090 -0.00016 -0.00013
H8 -0.00007 0.00033 -0.00032
H9 -0.00038 0.00023 -0.00083
H10 0.00046 -0.00023 0.00235
H11 0.00213 0.00452 -0.00306
H12 -0.00150 0.00009 -0.00031
H13 0.00251 -0.00083 0.00275
H14 -0.00034 -0.00186 -0.00119
H15 -0.02675 -0.02467 0.03616
H16 -0.00087 0.00099 0.00037
H17 0.00052 -0.00145 0.00061
H18 0.00084 0.00025 -0.00205
H19 0.00036 -0.00062 0.00061
H20 -0.00254 0.00085 0.00243
H21 -0.00020 0.00025 0.00112
H22 0.00016 -0.00027 -0.00182
H23 0.00014 0.00109 0.00103
H24 0.00078 0.00153 0.00034
H25 -0.00024 0.00223 -0.00012
H26 -0.00073 0.00079 0.00073
H27 -0.00095 -0.00013 -0.00034
Ca1 0.00021 0.00044 -0.00008
Ca2 0.00164 0.00181 -0.00907
Ca3 0.00560 0.00248 -0.01075
Ca4 0.00166 -0.00021 -0.00459
Ca5 0.01336 0.00986 -0.01929
Rb1 0.00175 0.00012 0.00212
Rb2 -0.00013 0.00044 0.00030
Rb3 -0.00047 -0.00021 -0.00003
Rb4 0.00006 0.00028 -0.00129
Rb5 0.00043 0.00029 -0.00189
Rb6 0.00171 0.00058 0.00126
Rb7 0.00001 0.00121 -0.00042
Rb8 -0.00051 0.00020 0.00119
Rb9 0.00000 -0.00077 0.00187
Sn1 0.00229 -0.00093 -0.00078
Sn2 -0.00078 -0.00084 0.00194
Sn3 -0.00164 -0.00011 0.00141
Sn4 0.00044 -0.00107 -0.00240

H16 moved by 0.01500 0.00000 0.00001; energy -63183.040388
H1 0.00106 0.00218 0.00262
H2 -0.00092 0.00029 0.00083
H3 -0.00032 0.00006 0.00034
H4 0.00095 -0.00011 -0.00035
H5 0.00086 0.00056 0.00021
H6 0.00036 0.00038 -0.00052
H7 -0.00100 -0.00020 0.00012
H8 -0.00020 0.00002 0.00135
H9 -0.00032 -0.00006 -0.00049
H10 0.00274 -0.00064 -0.00114
H11 0.00846 0.00006 0.00008
H12 -0.00163 0.00016 0.00031
H13 -0.00154 0.00030 -0.00027
H14 -0.00024 -0.00179 -0.00094
H15 0.00140 -0.00019 0.00049
H16 -0.04870 -0.01508 0.00226
H17 -0.00037 0.00142 -0.00013
H18 0.00002 0.00046 0.00010
H19 0.00039 -0.00043 0.00060
H20 -0.00012 0.00091 -0.00115
H21 -0.00019 -0.00018 -0.00081
H22 0.00048 -0.00021 -0.00069
H23 0.00061 0.00195 0.00036
H24 0.00014 -0.00030 -0.00023
H25 -0.00002 0.00008 -0.00005
H26 -0.00082 0.00072 -0.00006
H27 -0.00078 -0.00010 0.00017
Ca1 0.00029 0.00120 0.00175
Ca2 0.01749 0.00481 0.01142
Ca3 0.01482 0.00618 -0.01141
Ca4 0.00084 0.00144 -0.00028
Ca5 0.00017 -0.00107 -0.00086
Rb1 0.00041 -0.00038 -0.00019
Rb2 -0.00023 -0.00031 -0.00124
Rb3 0.00067 0.00032 -0.00071
Rb4 0.00188 -0.00016 -0.00081
Rb5 0.00167 -0.00022 -0.00006
Rb6 0.00168 0.00058 0.00071
Rb7 0.00006 0.00123 -0.00106
Rb8 -0.00038 -0.00041 0.00057
Rb9 0.00003 -0.00045 0.00105
Sn1 0.00261 -0.00089 -0.00166
Sn2 -0.00075 -0.00080 0.00167
Sn3 -0.00201 -0.00021 0.00082
Sn4 0.00045 -0.00111 -0.00266

H16 moved by -0.01500 0.00000 -0.00001; energy -63183.040392
H1 0.00105 0.00218 0.00261
H2 -0.00111 0.00029 0.00083
H3 -0.00024 0.00008 0.00034
H4 0.00106 -0.00011 -0.00022
H5 0.00085 0.00057 0.00022
H6 0.00036 0.00038 -0.00052
H7 -0.00101 -0.00020 0.00014
H8 -0.00051 0.00045 -0.00012
H9 -0.00035 0.00046 0.00054
H10 -0.00217 0.00057 0.00090
H11 -0.00872 0.00018 0.00057
H12 -0.00163 0.00025 0.00013
H13 0.00155 0.00051 -0.00079
H14 -0.00023 -0.00178 -0.00094
H15 -0.00303 0.00101 -0.00083
H16 0.04839 0.01509 0.00005
H17 -0.00075 -0.00187 -0.00025
H18 0.00005 0.00052 0.00015
H19 0.00039 -0.00043 0.00060
H20 0.00073 -0.00054 0.00049
H21 0.00000 0.00021 -0.00074
H22 0.00045 -0.00027 -0.00072
H23 -0.00022 -0.00162 0.00022
H24 0.00019 -0.00064 -0.00017
H25 0.00005 -0.00015 -0.00003
H26 0.00040 -0.00075 -0.00121
H27 -0.00077 -0.00011 0.00018
Ca1 -0.00012 0.00076 0.00093
Ca2 -0.01347 -0.00607 -0.01298
Ca3 -0.01962 -0.00959 0.01240
Ca4 0.00136 0.00311 -0.00026
Ca5 -0.00032 -0.00161 -0.00024
Rb1 0.00044 -0.00044 -0.00036
Rb2 0.00012 0.00085 0.00024
Rb3 -0.00186 -0.00004 -0.00044
Rb4 -0.00166 0.00115 -0.00076
Rb5 -0.00114 -0.00028 0.00000
Rb6 0.00168 0.00054 0.00056
Rb7 0.00004 0.00124 -0.00116
Rb8 -0.00030 -0.00041 0.00078
Rb9 0.00001 -0.00041 0.00102
Sn1 0.00242 -0.00094 -0.00083
Sn2 -0.00087 -0.00088 0.00157
Sn3 -0.00194 -0.00016 0.00077
Sn4 0.00044 -0.00112 -0.00267

H16 moved by -0.00453 0.01430 -0.00001; energy -63183.040612
H1 0.00107 0.00219 0.00264
H2 -0.00096 0.00025 0.00060
H3 -0.00022 0.00001 0.00047
H4 0.00101 0.00020 -0.00022
H5 0.00086 0.00056 0.00023
H6 0.00036 0.00040 -0.00054
H7 -0.00100 -0.00020 0.00011
H8 -0.00034 0.00016 -0.00009
H9 -0.00073 -0.00021 0.00137
H10 -0.00063 -0.00100 0.00113
H11 -0.00259 -0.00272 0.00038
H12 -0.00160 0.00056 0.00004
H13 0.00031 -0.00167 -0.00183
H14 -0.00024 -0.00180 -0.00097
H15 -0.00112 -0.00004 -0.00143
H16 0.00012 -0.01991 0.00327
H17 0.00122 0.00237 -0.00124
H18 0.00003 0.00056 -0.00010
H19 0.00039 -0.00045 0.00061
H20 0.00035 0.00059 -0.00104
H21 -0.00012 0.00150 -0.00074
H22 0.00042 -0.00027 -0.00083
H23 0.00233 0.00272 0.00164
H24 0.00018 0.00001 -0.00012
H25 0.00001 0.00038 0.00001
H26 -0.00007 0.00025 0.00016
H27 -0.00077 -0.00011 0.00020
Ca1 0.00012 0.00021 -0.00030
Ca2 0.00247 0.00759 0.00105
Ca3 -0.00112 0.00668 -0.00213
Ca4 0.00111 -0.00028 -0.00025
Ca5 0.00015 -0.00254 0.00109
Rb1 0.00042 -0.00036 -0.00006
Rb2 -0.00059 0.00014 -0.00202
Rb3 -0.00062 0.00247 -0.00022
Rb4 -0.00124 0.00279 -0.00068
Rb5 -0.00049 0.00106 -0.00009
Rb6 0.00169 0.00065 0.00051
Rb7 0.00005 0.00118 -0.00106
Rb8 -0.00027 -0.00027 0.00062
Rb9 0.00002 -0.00047 0.00104
Sn1 0.00237 -0.00094 -0.00084
Sn2 -0.00085 -0.00101 0.00147
Sn3 -0.00191 -0.00014 0.00084
Sn4 0.00045 -0.00109 -0.00266

H16 moved by 0.00453 -0.01430 0.00001; energy -63183.040609
H1 0.00104 0.00217 0.00258
H2 -0.00107 0.00034 0.00105
H3 -0.00034 0.00013 0.00021
H4 0.00100 -0.00042 -0.00033
H5 0.00085 0.00057 0.00020
H6 0.00036 0.00037 -0.00051
H7 -0.00102 -0.00020 0.00015
H8 -0.00037 0.00032 0.00131
H9 0.00006 0.00060 -0.00132
H10 0.00123 0.00094 -0.00138
H11 0.00234 0.00295 0.00030
H12 -0.00165 -0.00015 0.00041
H13 -0.00031 0.00246 0.00075
H14 -0.00023 -0.00177 -0.00091
H15 -0.00053 0.00085 0.00108
H16 -0.00046 0.02009 -0.00244
H17 -0.00230 -0.00281 0.00085
H18 0.00005 0.00042 0.00036
H19 0.00039 -0.00041 0.00059
H20 0.00028 -0.00023 0.00039
H21 -0.00008 -0.00148 -0.00083
H22 0.00051 -0.00022 -0.00058
H23 -0.00198 -0.00238 -0.00108
H24 0.00014 -0.00095 -0.00028
H25 0.00002 -0.00044 -0.00010
H26 -0.00038 -0.00026 -0.00143
H27 -0.00077 -0.00010 0.00015
Ca1 0.00003 0.00175 0.00300
Ca2 0.00214 -0.00846 -0.00187
Ca3 -0.00429 -0.01065 0.00381
Ca4 0.00108 0.00483 -0.00027
Ca5 -0.00031 -0.00015 -0.00216
Rb1 0.00043 -0.00046 -0.00050
Rb2 0.00048 0.00041 0.00102
Rb3 -0.00055 -0.00218 -0.00095
Rb4 0.00159 -0.00203 -0.00085
Rb5 0.00092 -0.00135 0.00007
Rb6 0.00168 0.00048 0.00075
Rb7 0.00005 0.00129 -0.00117
Rb8 -0.00041 -0.00055 0.00073
Rb9 0.00002 -0.00039 0.00102
Sn1 0.00267 -0.00089 -0.00164
Sn2 -0.00077 -0.00067 0.00176
Sn3 -0.00203 -0.00023 0.00075
Sn4 0.00045 -0.00114 -0.00266

H16 moved by -0.00016 -0.00342 0.01460; energy -63183.040452
H1 0.00096 0.00211 0.00246
H2 -0.00098 0.00013 0.00141
H3 -0.00037 0.00037 0.00125
H4 0.00108 -0.00032 -0.00025
H5 0.00063 0.00065 0.00079
H6 0.00033 0.00021 -0.00049
H7 -0.00114 -0.00023 0.00044
H8 -0.00038 -0.00011 0.00246
H9 -0.00120 0.00129 0.00077
H10 0.00065 0.00122 -0.00023
H11 -0.00011 0.00078 -0.00402
H12 -0.00167 0.00009 0.00016
H13 0.00031 0.00001 0.00497
H14 -0.00017 -0.00177 -0.00078
H15 -0.00149 -0.00059 0.00000
H16 0.00483 0.00934 -0.03957
H17 -0.00067 -0.00098 -0.00245
H18 0.00019 0.00007 0.00134
H19 0.00044 -0.00024 0.00062
H20 0.00033 -0.00102 -0.00007
H21 -0.00016 -0.00032 -0.00167
H22 0.00084 -0.00013 0.00057
H23 -0.00040 -0.00021 -0.00248
H24 0.00014 -0.00062 0.00001
H25 0.00007 -0.00014 0.00022
H26 -0.00027 0.00110 -0.00051
H27 -0.00056 -0.00003 0.00086
Ca1 0.00052 -0.00069 0.00087
Ca2 0.00915 0.00096 0.01668
Ca3 -0.01221 -0.00962 0.01883
Ca4 0.00111 0.00291 0.00109
Ca5 -0.00072 0.00117 -0.00161
Rb1 0.00066 -0.00008 -0.00169
Rb2 -0.00095 -0.00124 -0.00103
Rb3 -0.00138 -0.00075 0.00189
Rb4 0.00068 -0.00039 0.00241
Rb5 0.00036 -0.00060 0.00315
Rb6 0.00164 0.00041 -0.00016
Rb7 0.00007 0.00141 -0.00189
Rb8 -0.00049 -0.00081 -0.00068
Rb9 0.00002 -0.00040 0.00008
Sn1 0.00307 -0.00067 -0.00251
Sn2 -0.00084 -0.00077 0.00166
Sn3 -0.00235 -0.00034 0.00012
Sn4 0.00046 -0.00121 -0.00302

H16 moved by 0.00016 0.00342 -0.01460; energy -63183.040434
H1 0.00116 0.00225 0.00276
H2 -0.00105 0.00045 0.00025
H3 -0.00018 -0.00024 -0.00057
H4 0.00093 0.00010 -0.00032
H5 0.00108 0.00048 -0.00036
H6 0.00040 0.00055 -0.00056
H7 -0.00087 -0.00017 -0.00017
H8 -0.00033 0.00057 -0.00122
H9 0.00051 -0.00088 -0.00073
H10 -0.00009 -0.00129 0.00000
H11 -0.00014 -0.00054 0.00470
H12 -0.00159 0.00031 0.00028
H13 -0.00031 0.00080 -0.00615
H14 -0.00030 -0.00180 -0.00110
H15 -0.00012 0.00141 -0.00034
H16 -0.00525 -0.00922 0.04113
H17 -0.00043 0.00052 0.00207
H18 -0.00012 0.00091 -0.00108
H19 0.00035 -0.00062 0.00058
H20 0.00030 0.00139 -0.00058
H21 -0.00003 0.00035 0.00013
H22 0.00010 -0.00035 -0.00197
H23 0.00079 0.00056 0.00306
H24 0.00018 -0.00032 -0.00041
H25 -0.00004 0.00008 -0.00030
H26 -0.00017 -0.00111 -0.00075
H27 -0.00099 -0.00018 -0.00051
Ca1 -0.00036 0.00267 0.00180
Ca2 -0.00499 -0.00212 -0.01786
Ca3 0.00746 0.00610 -0.01758
Ca4 0.00108 0.00164 -0.00164
Ca5 0.00058 -0.00389 0.00051
Rb1 0.00018 -0.00074 0.00113
Rb2 0.00084 0.00176 0.00004
Rb3 0.00009 0.00093 -0.00287
Rb4 -0.00047 0.00141 -0.00398
Rb5 0.00021 0.00005 -0.00322
Rb6 0.00172 0.00071 0.00143
Rb7 0.00003 0.00106 -0.00034
Rb8 -0.00019 0.00000 0.00203
Rb9 0.00002 -0.00046 0.00199
Sn1 0.00197 -0.00116 0.00001
Sn2 -0.00078 -0.00091 0.00158
Sn3 -0.00160 -0.00003 0.00147
Sn4 0.00044 -0.00102 -0.00231

H17 moved by 0.01500 0.00000 0.00001; energy -63183.040648
H1 0.00106 0.00218 0.00262
H2 -0.00101 0.00032 0.00082
H3 -0.00027 0.00010 0.00026
H4 0.00122 -0.00006 0.00005
H5 0.00086 0.00057 0.00019
H6 0.00037 0.00038 -0.00051
H7 -0.00101 -0.00020 0.00012
H8 -0.00038 0.00023 0.00062
H9 -0.00023 0.00021 0.00002
H10 0.00013 0.00020 -0.00006
H11 0.00017 -0.00106 0.00021
H12 -0.00137 0.00011 -0.00024
H13 0.00033 0.00053 -0.00062
H14 -0.00024 -0.00179 -0.00094
H15 0.00037 -0.00145 -0.00170
H16 0.00007 0.00195 0.00090
H17 -0.01362 -0.00108 0.00090
H18 0.00009 0.00053 0.00006
H19 0.00039 -0.00042 0.00060
H20 -0.00235 0.00072 0.00290
H21 0.00291 0.00039 -0.00120
H22 0.00047 -0.00025 -0.00071
H23 -0.00087 0.00036 0.00035
H24 0.00011 -0.00063 -0.00046
H25 0.00005 -0.00009 -0.00004
H26 -0.00005 0.00020 -0.00067
H27 -0.00078 -0.00011 0.00015
Ca1 0.00017 0.00101 0.00135
Ca2 0.00153 -0.00030 -0.00093
Ca3 0.00409 -0.00212 0.00141
Ca4 0.00665 0.00303 -0.00010
Ca5 -0.00221 -0.00179 -0.00244
Rb1 0.00048 -0.00047 -0.00024
Rb2 0.00098 0.00031 -0.00052
Rb3 -0.00068 0.00011 -0.00061
Rb4 -0.00082 0.00100 -0.00076
Rb5 0.00206 -0.00050 -0.00074
Rb6 0.00170 0.00056 0.00065
Rb7 0.00003 0.00124 -0.00110
Rb8 -0.00034 -0.00040 0.00078
Rb9 0.00002 -0.00041 0.00107
Sn1 0.00256 -0.00097 -0.00124
Sn2 -0.00110 -0.00081 0.00167
Sn3 -0.00197 -0.00019 0.00080
Sn4 0.00046 -0.00111 -0.00265

H17 moved by -0.01500 0.00000 -0.00001; energy -63183.040664
H1 0.00105 0.00217 0.00261
H2 -0.00102 0.00026 0.00084
H3 -0.00029 0.00004 0.00042
H4 0.00079 -0.00016 -0.00061
H5 0.00085 0.00057 0.00024
H6 0.00036 0.00038 -0.00053
H7 -0.00101 -0.00020 0.00014
H8 -0.00033 0.00024 0.00061
H9 -0.00044 0.00018 0.00004
H10 0.00043 -0.00026 -0.00018
H11 -0.00044 0.00130 0.00046
H12 -0.00188 0.00030 0.00069
H13 -0.00032 0.00028 -0.00050
H14 -0.00023 -0.00178 -0.00094
H15 -0.00200 0.00224 0.00133
H16 -0.00030 -0.00187 0.00025
H17 0.01249 0.00059 -0.00152
H18 -0.00002 0.00045 0.00019
H19 0.00039 -0.00043 0.00060
H20 0.00301 -0.00035 -0.00351
H21 -0.00312 -0.00034 -0.00038
H22 0.00047 -0.00024 -0.00070
H23 0.00123 -0.00006 0.00023
H24 0.00022 -0.00032 0.00006
H25 -0.00003 0.00003 -0.00005
H26 -0.00039 -0.00023 -0.00060
H27 -0.00077 -0.00010 0.00020
Ca1 -0.00001 0.00095 0.00134
Ca2 0.00302 -0.00062 0.00001
Ca3 -0.00946 -0.00166 0.00029
Ca4 -0.00444 0.00156 -0.00043
Ca5 0.00206 -0.00089 0.00139
Rb1 0.00037 -0.00034 -0.00032
Rb2 -0.00110 0.00023 -0.00049
Rb3 -0.00048 0.00019 -0.00058
Rb4 0.00100 0.00004 -0.00083
Rb5 -0.00149 -0.00008 0.00075
Rb6 0.00167 0.00057 0.00062
Rb7 0.00007 0.00123 -0.00112
Rb8 -0.00034 -0.00041 0.00057
Rb9 0.00002 -0.00045 0.00100
Sn1 0.00247 -0.00086 -0.00125
Sn2 -0.00052 -0.00087 0.00157
Sn3 -0.00197 -0.00018 0.00079
Sn4 0.00044 -0.00112 -0.00268

H17 moved by -0.00453 0.01430 -0.00001; energy -63183.040484
H1 0.00105 0.00217 0.00260
H2 -0.00102 0.00036 0.00077
H3 -0.00026 0.00035 0.00035
H4 0.00115 -0.00017 0.00004
H5 0.00087 0.00057 0.00017
H6 0.00036 0.00038 -0.00052
H7 -0.00100 -0.00020 0.00010
H8 -0.00027 0.00042 0.00026
H9 -0.00036 0.00015 -0.00038
H10 -0.00045 0.00228 0.00042
H11 -0.00191 0.00327 0.00032
H12 -0.00202 0.00023 0.00092
H13 0.00074 0.00066 0.00094
H14 -0.00023 -0.00178 -0.00093
H15 -0.00236 0.00034 0.00132
H16 0.00138 0.00257 0.00049
H17 0.00258 -0.03680 -0.00534
H18 0.00007 0.00020 0.00029
H19 0.00039 -0.00043 0.00059
H20 0.00155 -0.00199 -0.00040
H21 -0.00045 -0.00013 -0.00149
H22 0.00043 -0.00029 -0.00085
H23 0.00104 0.00584 -0.00080
H24 -0.00032 -0.00074 -0.00098
H25 0.00053 -0.00039 -0.00091
H26 -0.00014 0.00145 -0.00114
H27 -0.00079 -0.00010 0.00012
Ca1 -0.00026 -0.00069 0.00176
Ca2 0.00254 -0.00346 -0.00090
Ca3 -0.00449 0.01588 0.00708
Ca4 -0.00036 0.00972 -0.00176
Ca5 0.00039 0.00105 -0.00006
Rb1 0.00044 -0.00019 -0.00058
Rb2 -0.00036 0.00155 0.00027
Rb3 -0.00057 -0.00091 -0.00058
Rb4 0.00074 -0.00191 -0.00133
Rb5 -0.00028 0.00310 0.00008
Rb6 0.00168 0.00058 0.00079
Rb7 0.00005 0.00118 -0.00113
Rb8 -0.00034 -0.00069 0.00061
Rb9 0.00002 -0.00041 0.00125
Sn1 0.00244 -0.00097 -0.00097
Sn2 -0.00073 -0.00079 0.00130
Sn3 -0.00193 -0.00016 0.00086
Sn4 0.00045 -0.00113 -0.00264

H17 moved by 0.00453 -0.01430 0.00001; energy -63183.040481
H1 0.00106 0.00218 0.00262
H2 -0.00101 0.00022 0.00089
H3 -0.00030 -0.00021 0.00033
H4 0.00085 -0.00005 -0.00060
H5 0.00084 0.00056 0.00026
H6 0.00036 0.00038 -0.00053
H7 -0.00101 -0.00020 0.00016
H8 -0.00044 0.00005 0.00097
H9 -0.00032 0.00025 0.00043
H10 0.00103 -0.00236 -0.00067
H11 0.00166 -0.00304 0.00035
H12 -0.00124 0.00018 -0.00048
H13 -0.00075 0.00016 -0.00208
H14 -0.00024 -0.00180 -0.00095
H15 0.00074 0.00051 -0.00166
H16 -0.00164 -0.00246 0.00067
H17 -0.00373 0.03712 0.00579
H18 0.00000 0.00078 -0.00004
H19 0.00039 -0.00043 0.00060
H20 -0.00092 0.00238 -0.00015
H21 0.00024 0.00014 -0.00006
H22 0.00051 -0.00019 -0.00056
H23 -0.00065 -0.00546 0.00135
H24 0.00065 -0.00021 0.00058
H25 -0.00050 0.00031 0.00082
H26 -0.00030 -0.00148 -0.00014
H27 -0.00076 -0.00011 0.00022
Ca1 0.00042 0.00267 0.00093
Ca2 0.00200 0.00251 -0.00002
Ca3 -0.00094 -0.02080 -0.00609
Ca4 0.00263 -0.00491 0.00097
Ca5 -0.00055 -0.00374 -0.00105
Rb1 0.00040 -0.00063 0.00003
Rb2 0.00025 -0.00103 -0.00127
Rb3 -0.00060 0.00121 -0.00062
Rb4 -0.00055 0.00297 -0.00027
Rb5 0.00086 -0.00366 -0.00015
Rb6 0.00168 0.00054 0.00047
Rb7 0.00004 0.00130 -0.00109
Rb8 -0.00034 -0.00012 0.00074
Rb9 0.00002 -0.00045 0.00082
Sn1 0.00259 -0.00086 -0.00152
Sn2 -0.00089 -0.00089 0.00194
Sn3 -0.00202 -0.00021 0.00073
Sn4 0.00045 -0.00110 -0.00268

H17 moved by -0.00016 -0.00342 0.01460; energy -63183.040535
H1 0.00096 0.00212 0.00248
H2 -0.00084 0.00028 0.00096
H3 -0.00027 -0.00005 0.00108
H4 0.00143 0.00019 0.00034
H5 0.00060 0.00060 0.00087
H6 0.00033 0.00020 -0.00047
H7 -0.00113 -0.00022 0.00044
H8 -0.00057 0.00012 0.00099
H9 -0.00035 -0.00030 0.00048
H10 -0.00010 0.00005 -0.00078
H11 0.00052 -0.00177 -0.00225
H12 -0.00218 0.00060 0.00102
H13 0.00012 0.00119 -0.00121
H14 -0.00018 -0.00178 -0.00079
H15 -0.00157 0.00185 -0.00092
H16 -0.00044 -0.00175 -0.00194
H17 0.00091 0.00315 -0.02906
H18 0.00009 0.00077 0.00111
H19 0.00044 -0.00023 0.00062
H20 0.00072 0.00256 0.00651
H21 -0.00071 -0.00065 -0.00157
H22 0.00081 -0.00021 0.00062
H23 -0.00002 -0.00096 -0.00224
H24 0.00086 -0.00102 0.00087
H25 -0.00069 -0.00040 0.00116
H26 -0.00048 -0.00199 -0.00088
H27 -0.00052 -0.00008 0.00098
Ca1 0.00030 0.00207 0.00112
Ca2 0.00212 -0.00018 0.00230
Ca3 -0.00232 -0.00158 0.01292
Ca4 0.00193 0.00267 0.00966
Ca5 -0.00166 -0.00218 -0.00195
Rb1 0.00050 -0.00067 -0.00139
Rb2 -0.00005 0.00059 -0.00009
Rb3 -0.00061 0.00043 -0.00003
Rb4 0.00015 0.00036 0.00106
Rb5 0.00054 -0.00151 0.00446
Rb6 0.00164 0.00072 -0.00032
Rb7 0.00009 0.00115 -0.00196
Rb8 -0.00036 -0.00037 -0.00037
Rb9 0.00001 -0.00034 -0.00021
Sn1 0.00268 -0.00119 -0.00144
Sn2 -0.00085 -0.00089 0.00079
Sn3 -0.00231 -0.00023 0.00006
Sn4 0.00046 -0.00111 -0.00303

H17 moved by 0.00016 0.00342 -0.01460; energy -63183.040536
H1 0.00115 0.00224 0.00274
H2 -0.00119 0.00030 0.00070
H3 -0.00029 0.00019 -0.00039
H4 0.00058 -0.00041 -0.00091
H5 0.00111 0.00053 -0.00044
H6 0.00040 0.00056 -0.00057
H7 -0.00088 -0.00019 -0.00018
H8 -0.00014 0.00034 0.00024
H9 -0.00033 0.00070 -0.00044
H10 0.00066 -0.00010 0.00054
H11 -0.00077 0.00202 0.00291
H12 -0.00108 -0.00019 -0.00058
H13 -0.00012 -0.00037 0.00011
H14 -0.00029 -0.00179 -0.00109
H15 -0.00007 -0.00103 0.00059
H16 0.00020 0.00186 0.00308
H17 -0.00213 -0.00405 0.02914
H18 -0.00002 0.00021 -0.00085
H19 0.00035 -0.00062 0.00057
H20 -0.00009 -0.00222 -0.00722
H21 0.00052 0.00067 0.00003
H22 0.00013 -0.00028 -0.00203
H23 0.00038 0.00126 0.00283
H24 -0.00053 0.00008 -0.00127
H25 0.00073 0.00033 -0.00125
H26 0.00005 0.00200 -0.00038
H27 -0.00102 -0.00013 -0.00062
Ca1 -0.00015 -0.00011 0.00155
Ca2 0.00243 -0.00077 -0.00323
Ca3 -0.00307 -0.00231 -0.01124
Ca4 0.00040 0.00241 -0.01091
Ca5 0.00151 -0.00050 0.00083
Rb1 0.00034 -0.00015 0.00083
Rb2 -0.00006 -0.00010 -0.00072
Rb3 -0.00056 -0.00013 -0.00115
Rb4 0.00002 0.00071 -0.00264
Rb5 0.00003 0.00096 -0.00451
Rb6 0.00172 0.00041 0.00158
Rb7 0.00001 0.00132 -0.00026
Rb8 -0.00032 -0.00045 0.00172
Rb9 0.00004 -0.00052 0.00227
Sn1 0.00235 -0.00065 -0.00105
Sn2 -0.00077 -0.00079 0.00245
Sn3 -0.00164 -0.00013 0.00153
Sn4 0.00043 -0.00112 -0.00229

H18 moved by 0.01500 0.00000 0.00001; energy -63183.040635
H1 0.00187 0.00185 0.00152
H2 -0.00101 0.00029 0.00083
H3 -0.00002 -0.00002 0.00037
H4 0.00101 -0.00011 -0.00027
H5 0.00080 0.00064 0.00035
H6 0.00050 0.00052 -0.00072
H7 -0.00073 -0.00008 0.00001
H8 -0.00036 0.00024 0.00063
H9 -0.00034 0.00021 0.00003
H10 0.00042 0.00002 -0.00029
H11 -0.00009 0.00017 0.00030
H12 -0.00163 0.00021 0.00023
H13 -0.00022 -0.00025 0.00107
H14 -0.00035 -0.00097 0.00086
H15 -0.00116 0.00006 -0.00107
H16 -0.00014 0.00004 0.00073
H17 -0.00049 -0.00017 -0.00012
H18 -0.01587 0.00172 -0.00413
H19 0.00037 -0.00057 0.00068
H20 0.00070 0.00031 0.00030
H21 -0.00039 0.00027 -0.00078
H22 0.00116 -0.00043 -0.00087
H23 0.00019 0.00015 0.00028
H24 0.00015 0.00037 0.00073
H25 -0.00010 -0.00200 -0.00157
H26 -0.00016 -0.00023 -0.00082
H27 -0.00088 -0.00008 0.00015
Ca1 0.00054 0.00134 0.00150
Ca2 0.00273 -0.00066 -0.00014
Ca3 -0.00325 -0.00201 0.00078
Ca4 0.00050 0.00222 -0.00003
Ca5 0.00623 -0.00053 0.00143
Rb1 0.00568 -0.00086 0.00024
Rb2 -0.00006 0.00026 -0.00052
Rb3 -0.00058 0.00016 -0.00062
Rb4 0.00008 0.00054 -0.00083
Rb5 0.00033 -0.00027 -0.00003
Rb6 0.00167 0.00056 0.00063
Rb7 0.00019 0.00132 -0.00123
Rb8 0.00082 -0.00058 0.00076
Rb9 0.00161 -0.00055 0.00100
Sn1 0.00252 -0.00092 -0.00123
Sn2 -0.00082 -0.00084 0.00161
Sn3 -0.00204 -0.00035 0.00093
Sn4 0.00062 -0.00098 -0.00268

H18 moved by -0.01500 0.00000 -0.00001; energy -63183.040634
H1 0.00023 0.00250 0.00370
H2 -0.00101 0.00030 0.00082
H3 -0.00054 0.00013 0.00031
H4 0.00100 -0.00011 -0.00029
H5 0.00091 0.00049 0.00008
H6 0.00023 0.00024 -0.00033
H7 -0.00128 -0.00032 0.00024
H8 -0.00035 0.00023 0.00060
H9 -0.00033 0.00019 0.00002
H10 0.00014 -0.00009 0.00005
H11 -0.00016 0.00007 0.00038
H12 -0.00162 0.00020 0.00021
H13 0.00019 0.00106 -0.00221
H14 -0.00010 -0.00260 -0.00274
H15 -0.00046 0.00077 0.00073
H16 -0.00011 0.00006 0.00042
H17 -0.00060 -0.00027 -0.00026
H18 0.01599 -0.00058 0.00455
H19 0.00041 -0.00029 0.00051
H20 -0.00009 0.00006 -0.00093
H21 0.00020 -0.00026 -0.00077
H22 -0.00022 -0.00005 -0.00055
H23 0.00018 0.00018 0.00029
H24 0.00016 -0.00132 -0.00113
H25 0.00015 0.00195 0.00148
H26 -0.00027 0.00021 -0.00045
H27 -0.00066 -0.00013 0.00020
Ca1 -0.00038 0.00064 0.00117
Ca2 0.00181 -0.00028 -0.00078
Ca3 -0.00213 -0.00187 0.00083
Ca4 0.00168 0.00232 -0.00051
Ca5 -0.00643 -0.00224 -0.00271
Rb1 -0.00482 -0.00003 -0.00077
Rb2 -0.00005 0.00027 -0.00048
Rb3 -0.00059 0.00014 -0.00056
Rb4 0.00010 0.00052 -0.00076
Rb5 0.00023 -0.00028 -0.00005
Rb6 0.00169 0.00057 0.00063
Rb7 -0.00009 0.00115 -0.00099
Rb8 -0.00151 -0.00023 0.00059
Rb9 -0.00157 -0.00031 0.00106
Sn1 0.00251 -0.00091 -0.00125
Sn2 -0.00080 -0.00084 0.00162
Sn3 -0.00190 -0.00002 0.00068
Sn4 0.00028 -0.00126 -0.00265

H18 moved by -0.00453 0.01430 -0.00001; energy -63183.040606
H1 0.00044 0.00329 0.00198
H2 -0.00100 0.00029 0.00083
H3 -0.00033 0.00183 0.00012
H4 0.00102 -0.00011 -0.00022
H5 0.00099 0.00091 0.00038
H6 0.00029 -0.00008 -0.00031
H7 -0.00101 -0.00025 -0.00007
H8 -0.00032 0.00020 0.00053
H9 -0.00033 0.00018 0.00006
H10 0.00022 0.00048 -0.00035
H11 -0.00014 0.00007 0.00020
H12 -0.00165 0.00020 0.00029
H13 -0.00119 0.00018 -0.00454
H14 0.00067 -0.00198 0.00053
H15 -0.00132 -0.00092 -0.00002
H16 -0.00015 0.00011 0.00013
H17 -0.00052 -0.00051 0.00000
H18 0.00592 -0.01930 -0.00873
H19 0.00039 0.00011 0.00054
H20 0.00108 -0.00072 -0.00017
H21 -0.00014 0.00042 -0.00013
H22 0.00009 -0.00033 -0.00155
H23 0.00014 0.00052 0.00037
H24 0.00084 0.00097 0.00067
H25 -0.00143 0.00309 0.00265
H26 -0.00045 0.00119 -0.00081
H27 -0.00093 0.00023 0.00051
Ca1 0.00001 -0.00205 0.00156
Ca2 0.00174 -0.00113 0.00072
Ca3 -0.00205 -0.00109 0.00125
Ca4 0.00142 0.00208 -0.00168
Ca5 -0.00152 0.00981 0.00720
Rb1 -0.00125 0.00357 -0.00017
Rb2 -0.00005 0.00028 -0.00055
Rb3 -0.00059 0.00012 -0.00059
Rb4 0.00009 0.00033 -0.00083
Rb5 0.00026 -0.00007 -0.00023
Rb6 0.00168 0.00045 0.00066
Rb7 0.00009 0.00150 -0.00157
Rb8 -0.00074 -0.00169 0.00088
Rb9 -0.00044 0.00088 0.00137
Sn1 0.00245 -0.00083 -0.00125
Sn2 -0.00080 -0.00082 0.00157
Sn3 -0.00187 -0.00023 0.00158
Sn4 0.00039 -0.00116 -0.00280

H18 moved by 0.00453 -0.01430 0.00001; energy -63183.040592
H1 0.00168 0.00106 0.00323
H2 -0.00102 0.00030 0.00083
H3 -0.00023 -0.00169 0.00056
H4 0.00098 -0.00011 -0.00034
H5 0.00072 0.00022 0.00004
H6 0.00043 0.00084 -0.00074
H7 -0.00100 -0.00016 0.00033
H8 -0.00039 0.00027 0.00070
H9 -0.00034 0.00022 -0.00001
H10 0.00035 -0.00054 0.00011
H11 -0.00011 0.00017 0.00047
H12 -0.00161 0.00021 0.00015
H13 0.00119 0.00064 0.00342
H14 -0.00115 -0.00158 -0.00241
H15 -0.00030 0.00175 -0.00034
H16 -0.00010 -0.00001 0.00102
H17 -0.00057 0.00007 -0.00038
H18 -0.00592 0.02029 0.00895
H19 0.00040 -0.00097 0.00066
H20 -0.00046 0.00108 -0.00050
H21 -0.00005 -0.00041 -0.00142
H22 0.00085 -0.00016 0.00014
H23 0.00023 -0.00018 0.00020
H24 -0.00052 -0.00192 -0.00106
H25 0.00145 -0.00315 -0.00269
H26 0.00002 -0.00121 -0.00045
H27 -0.00062 -0.00044 -0.00017
Ca1 0.00015 0.00401 0.00110
Ca2 0.00280 0.00018 -0.00165
Ca3 -0.00334 -0.00280 0.00039
Ca4 0.00077 0.00249 0.00114
Ca5 0.00140 -0.01252 -0.00817
Rb1 0.00215 -0.00438 -0.00038
Rb2 -0.00006 0.00025 -0.00046
Rb3 -0.00057 0.00018 -0.00060
Rb4 0.00008 0.00073 -0.00076
Rb5 0.00031 -0.00047 0.00015
Rb6 0.00168 0.00067 0.00061
Rb7 0.00001 0.00097 -0.00066
Rb8 0.00005 0.00070 0.00046
Rb9 0.00047 -0.00156 0.00060
Sn1 0.00259 -0.00100 -0.00123
Sn2 -0.00082 -0.00086 0.00166
Sn3 -0.00207 -0.00014 0.00000
Sn4 0.00051 -0.00107 -0.00252

H18 moved by -0.00016 -0.00342 0.01460; energy -63183.040488
H1 -0.00006 0.00094 0.00076
H2 -0.00082 0.00023 0.00118
H3 -0.00030 -0.00023 -0.00161
H4 0.00130 -0.00012 0.00045
H5 0.00062 0.00061 0.00054
H6 0.00026 0.00008 -0.00020
H7 -0.00118 -0.00056 0.00055
H8 -0.00068 0.00019 0.00185
H9 -0.00032 0.00028 0.00102
H10 0.00042 -0.00062 0.00006
H11 -0.00017 -0.00017 0.00158
H12 -0.00191 0.00026 0.00106
H13 0.00214 -0.00124 0.00251
H14 0.00161 0.00033 0.00199
H15 -0.00137 -0.00018 0.00180
H16 -0.00014 -0.00021 0.00182
H17 -0.00062 -0.00001 0.00077
H18 -0.00434 -0.00560 -0.03793
H19 0.00047 -0.00024 0.00030
H20 0.00180 0.00041 -0.00011
H21 -0.00068 0.00146 -0.00030
H22 0.00093 -0.00025 -0.00015
H23 0.00019 0.00010 0.00097
H24 0.00063 0.00074 -0.00180
H25 -0.00028 0.00121 -0.00199
H26 -0.00033 -0.00031 -0.00100
H27 -0.00061 -0.00028 0.00025
Ca1 -0.00022 0.00146 0.00310
Ca2 0.00266 0.00106 -0.00225
Ca3 -0.00290 -0.00173 -0.00089
Ca4 0.00107 0.00150 -0.00050
Ca5 0.00157 0.00397 0.02592
Rb1 -0.00020 -0.00098 0.00475
Rb2 -0.00004 0.00023 -0.00158
Rb3 -0.00060 0.00027 -0.00172
Rb4 0.00007 0.00060 -0.00191
Rb5 0.00023 -0.00049 -0.00155
Rb6 0.00165 0.00065 -0.00025
Rb7 0.00026 0.00117 -0.00273
Rb8 -0.00017 -0.00072 0.00448
Rb9 0.00003 -0.00120 0.00416
Sn1 0.00280 -0.00091 -0.00193
Sn2 -0.00087 -0.00092 0.00116
Sn3 -0.00250 0.00020 0.00033
Sn4 0.00059 -0.00097 -0.00296

H18 moved by 0.00016 0.00342 -0.01460; energy -63183.040491
H1 0.00220 0.00346 0.00449
H2 -0.00121 0.00035 0.00048
H3 -0.00026 0.00037 0.00229
H4 0.00071 -0.00010 -0.00101
H5 0.00109 0.00052 -0.00011
H6 0.00047 0.00068 -0.00085
H7 -0.00083 0.00017 -0.00029
H8 -0.00003 0.00027 -0.00062
H9 -0.00036 0.00012 -0.00097
H10 0.00015 0.00055 -0.00030
H11 -0.00008 0.00041 -0.00091
H12 -0.00135 0.00015 -0.00062
H13 -0.00212 0.00205 -0.00362
H14 -0.00213 -0.00398 -0.00393
H15 -0.00025 0.00100 -0.00215
H16 -0.00010 0.00030 -0.00067
H17 -0.00048 -0.00043 -0.00116
H18 0.00427 0.00588 0.03725
H19 0.00032 -0.00062 0.00090
H20 -0.00117 -0.00004 -0.00055
H21 0.00047 -0.00142 -0.00126
H22 0.00000 -0.00023 -0.00125
H23 0.00018 0.00023 -0.00041
H24 -0.00030 -0.00169 0.00138
H25 0.00032 -0.00130 0.00187
H26 -0.00011 0.00029 -0.00028
H27 -0.00094 0.00007 0.00010
Ca1 0.00038 0.00052 -0.00041
Ca2 0.00188 -0.00199 0.00132
Ca3 -0.00249 -0.00215 0.00252
Ca4 0.00112 0.00305 -0.00001
Ca5 -0.00157 -0.00605 -0.02592
Rb1 0.00104 0.00016 -0.00532
Rb2 -0.00007 0.00030 0.00057
Rb3 -0.00057 0.00003 0.00053
Rb4 0.00010 0.00046 0.00033
Rb5 0.00034 -0.00005 0.00147
Rb6 0.00171 0.00048 0.00152
Rb7 -0.00016 0.00131 0.00052
Rb8 -0.00051 -0.00009 -0.00314
Rb9 0.00001 0.00049 -0.00218
Sn1 0.00223 -0.00092 -0.00055
Sn2 -0.00075 -0.00076 0.00208
Sn3 -0.00144 -0.00058 0.00125
Sn4 0.00031 -0.00127 -0.00236

H19 moved by 0.01500 0.00000 0.00001; energy -63183.040691
H1 0.00160 0.00213 0.00244
H2 -0.00102 0.00029 0.00084
H3 -0.00042 -0.00030 0.00095
H4 0.00102 -0.00011 -0.00024
H5 0.00153 0.00028 -0.00006
H6 0.00654 0.02289 -0.00805
H7 -0.00083 0.00001 0.00017
H8 -0.00036 0.00022 0.00066
H9 -0.00034 0.00021 0.00007
H10 0.00029 -0.00002 -0.00006
H11 -0.00013 0.00012 0.00039
H12 -0.00164 0.00021 0.00027
H13 -0.00002 0.00041 -0.00054
H14 0.00049 -0.00172 -0.00066
H15 -0.00081 0.00041 -0.00014
H16 -0.00012 0.00005 0.00062
H17 -0.00055 -0.00022 -0.00014
H18 0.00001 0.00048 0.00020
H19 -0.00899 -0.02422 0.00498
H20 0.00031 0.00019 -0.00027
H21 -0.00010 -0.00001 -0.00074
H22 0.00052 -0.00026 -0.00073
H23 0.00019 0.00017 0.00033
H24 0.00019 -0.00051 -0.00019
H25 0.00000 -0.00005 -0.00005
H26 -0.00025 0.00000 -0.00062
H27 -0.00002 0.00125 0.00088
Ca1 0.00012 0.00107 0.00121
Ca2 0.00226 -0.00047 -0.00053
Ca3 -0.00269 -0.00194 0.00073
Ca4 0.00109 0.00228 -0.00032
Ca5 -0.00007 -0.00136 -0.00058
Rb1 0.00054 -0.00043 0.00058
Rb2 -0.00005 0.00026 -0.00056
Rb3 -0.00058 0.00015 -0.00064
Rb4 0.00009 0.00054 -0.00086
Rb5 0.00028 -0.00028 -0.00010
Rb6 0.00168 0.00058 0.00059
Rb7 0.00061 0.00123 -0.00041
Rb8 -0.00087 -0.00057 0.00124
Rb9 0.00006 -0.00036 0.00118
Sn1 0.00252 -0.00089 -0.00131
Sn2 -0.00080 -0.00085 0.00160
Sn3 -0.00116 -0.00018 0.00077
Sn4 -0.00012 -0.00068 -0.00291

H19 moved by -0.01500 0.00000 -0.00001; energy -63183.040685
H1 0.00052 0.00224 0.00279
H2 -0.00101 0.00029 0.00082
H3 -0.00014 0.00044 -0.00027
H4 0.00098 -0.00011 -0.00032
H5 0.00018 0.00085 0.00049
H6 -0.00466 -0.01285 0.00390
H7 -0.00117 -0.00041 0.00009
H8 -0.00035 0.00024 0.00056
H9 -0.00034 0.00019 -0.00002
H10 0.00027 -0.00005 -0.00019
H11 -0.00013 0.00012 0.00029
H12 -0.00161 0.00020 0.00018
H13 0.00001 0.00040 -0.00059
H14 -0.00093 -0.00186 -0.00122
H15 -0.00081 0.00041 -0.00021
H16 -0.00012 0.00005 0.00053
H17 -0.00055 -0.00022 -0.00024
H18 0.00006 0.00050 0.00005
H19 0.00859 0.01407 -0.00067
H20 0.00032 0.00017 -0.00038
H21 -0.00009 0.00003 -0.00082
H22 0.00041 -0.00022 -0.00068
H23 0.00018 0.00016 0.00024
H24 0.00014 -0.00043 -0.00021
H25 0.00003 -0.00002 -0.00004
H26 -0.00018 -0.00001 -0.00066
H27 -0.00153 -0.00146 -0.00054
Ca1 0.00004 0.00090 0.00147
Ca2 0.00228 -0.00047 -0.00040
Ca3 -0.00269 -0.00193 0.00089
Ca4 0.00110 0.00228 -0.00021
Ca5 -0.00008 -0.00133 -0.00052
Rb1 0.00030 -0.00038 -0.00112
Rb2 -0.00006 0.00027 -0.00045
Rb3 -0.00058 0.00015 -0.00055
Rb4 0.00009 0.00053 -0.00073
Rb5 0.00029 -0.00027 0.00002
Rb6 0.00168 0.00055 0.00068
Rb7 -0.00051 0.00124 -0.00184
Rb8 0.00020 -0.00025 0.00011
Rb9 -0.00002 -0.00050 0.00089
Sn1 0.00251 -0.00094 -0.00117
Sn2 -0.00082 -0.00083 0.00164
Sn3 -0.00280 -0.00021 0.00082
Sn4 0.00103 -0.00154 -0.00242

H19 moved by -0.00453 0.01430 -0.00001; energy -63183.037868
H1 0.00130 0.00191 0.00242
H2 -0.00102 0.00032 0.00085
H3 -0.00030 -0.00015 -0.00022
H4 0.00105 -0.00010 -0.00019
H5 0.00070 0.00070 0.00011
H6 0.01152 0.40033 -0.12927
H7 -0.00156 -0.00063 0.00002
H8 -0.00046 0.00027 0.00089
H9 -0.00033 0.00020 0.00019
H10 0.00028 -0.00006 -0.00003
H11 -0.00013 0.00010 0.00053
H12 -0.00166 0.00024 0.00029
H13 0.00000 0.00034 -0.00034
H14 -0.00077 -0.00148 -0.00078
H15 -0.00081 0.00039 0.00000
H16 -0.00012 0.00003 0.00075
H17 -0.00054 -0.00022 -0.00001
H18 -0.00010 0.00100 0.00041
H19 -0.01164 -0.40161 0.12780
H20 0.00028 0.00028 -0.00005
H21 -0.00010 0.00005 -0.00067
H22 0.00030 -0.00008 -0.00126
H23 0.00018 0.00018 0.00043
H24 0.00016 -0.00041 -0.00020
H25 0.00003 0.00013 -0.00003
H26 -0.00021 -0.00003 -0.00053
H27 0.00055 0.00060 0.00051
Ca1 0.00002 0.00099 0.00135
Ca2 0.00230 -0.00041 -0.00073
Ca3 -0.00272 -0.00188 0.00048
Ca4 0.00108 0.00222 -0.00046
Ca5 -0.00006 -0.00159 -0.00092
Rb1 0.00069 -0.00076 0.00022
Rb2 -0.00005 0.00030 -0.00068
Rb3 -0.00060 0.00014 -0.00077
Rb4 0.00009 0.00053 -0.00099
Rb5 0.00028 -0.00029 -0.00025
Rb6 0.00167 0.00069 0.00051
Rb7 0.00041 0.00069 -0.00030
Rb8 0.00007 0.00058 0.00021
Rb9 -0.00003 -0.00053 0.00148
Sn1 0.00266 -0.00100 -0.00140
Sn2 -0.00080 -0.00092 0.00160
Sn3 -0.00154 -0.00027 0.00233
Sn4 -0.00006 -0.00079 -0.00330

H19 moved by 0.00453 -0.01430 0.00001; energy -63183.037736
H1 0.00082 0.00244 0.00279
H2 -0.00101 0.00027 0.00081
H3 -0.00025 0.00027 0.00092
H4 0.00096 -0.00012 -0.00037
H5 0.00103 0.00042 0.00030
H6 -0.01829 -0.43296 0.14492
H7 -0.00049 0.00019 0.00024
H8 -0.00026 0.00020 0.00035
H9 -0.00035 0.00020 -0.00013
H10 0.00028 0.00000 -0.00021
H11 -0.00012 0.00014 0.00016
H12 -0.00160 0.00017 0.00016
H13 0.00000 0.00047 -0.00077
H14 0.00028 -0.00208 -0.00110
H15 -0.00081 0.00043 -0.00034
H16 -0.00012 0.00007 0.00041
H17 -0.00055 -0.00022 -0.00036
H18 0.00016 0.00000 -0.00015
H19 0.01996 0.43432 -0.14343
H20 0.00035 0.00008 -0.00059
H21 -0.00010 -0.00003 -0.00087
H22 0.00064 -0.00037 -0.00018
H23 0.00019 0.00015 0.00015
H24 0.00016 -0.00053 -0.00020
H25 0.00000 -0.00019 -0.00006
H26 -0.00023 0.00001 -0.00074
H27 -0.00211 -0.00084 -0.00019
Ca1 0.00013 0.00098 0.00132
Ca2 0.00224 -0.00053 -0.00020
Ca3 -0.00267 -0.00200 0.00113
Ca4 0.00111 0.00234 -0.00009
Ca5 -0.00009 -0.00111 -0.00019
Rb1 0.00015 -0.00008 -0.00080
Rb2 -0.00006 0.00023 -0.00034
Rb3 -0.00057 0.00015 -0.00043
Rb4 0.00009 0.00054 -0.00062
Rb5 0.00029 -0.00026 0.00016
Rb6 0.00170 0.00044 0.00075
Rb7 -0.00030 0.00177 -0.00189
Rb8 -0.00074 -0.00136 0.00113
Rb9 0.00007 -0.00032 0.00061
Sn1 0.00238 -0.00084 -0.00110
Sn2 -0.00082 -0.00076 0.00163
Sn3 -0.00241 -0.00025 -0.00057
Sn4 0.00093 -0.00142 -0.00201

H19 moved by -0.00016 -0.00342 0.01460; energy -63183.039712
H1 0.00081 0.00236 0.00281
H2 -0.00100 0.00029 0.00084
H3 0.00010 -0.00061 0.00151
H4 0.00100 -0.00012 -0.00028
H5 0.00073 0.00084 0.00039
H6 -0.00940 -0.24554 0.08195
H7 -0.00084 -0.00010 0.00022
H8 -0.00032 0.00021 0.00054
H9 -0.00034 0.00021 0.00003
H10 0.00029 0.00002 -0.00007
H11 -0.00012 0.00014 0.00032
H12 -0.00163 0.00019 0.00024
H13 -0.00003 0.00048 -0.00062
H14 -0.00005 -0.00191 -0.00110
H15 -0.00081 0.00043 -0.00023
H16 -0.00012 0.00006 0.00056
H17 -0.00055 -0.00023 -0.00021
H18 0.00016 0.00034 -0.00025
H19 0.00779 0.24442 -0.08527
H20 0.00032 0.00014 -0.00042
H21 -0.00010 -0.00006 -0.00077
H22 0.00070 -0.00021 -0.00024
H23 0.00019 0.00016 0.00029
H24 0.00019 -0.00060 -0.00017
H25 -0.00001 -0.00019 -0.00006
H26 -0.00026 0.00000 -0.00062
H27 -0.00065 0.00025 0.00016
Ca1 0.00018 0.00116 0.00104
Ca2 0.00224 -0.00052 -0.00045
Ca3 -0.00269 -0.00199 0.00087
Ca4 0.00109 0.00234 -0.00026
Ca5 -0.00006 -0.00120 -0.00033
Rb1 0.00131 0.00007 0.00264
Rb2 -0.00006 0.00024 -0.00050
Rb3 -0.00058 0.00015 -0.00058
Rb4 0.00009 0.00054 -0.00080
Rb5 0.00028 -0.00027 -0.00002
Rb6 0.00171 0.00041 0.00054
Rb7 0.00033 0.00154 -0.00121
Rb8 -0.00001 -0.00060 0.00084
Rb9 0.00008 -0.00034 0.00111
Sn1 0.00247 -0.00084 -0.00123
Sn2 -0.00081 -0.00080 0.00157
Sn3 -0.00244 0.00029 0.00021
Sn4 0.00082 -0.00111 -0.00297

H19 moved by 0.00016 0.00342 -0.01460; energy -63183.039671
H1 0.00131 0.00199 0.00241
H2 -0.00103 0.00030 0.00082
H3 -0.00065 0.00074 -0.00081
H4 0.00100 -0.00010 -0.00028
H5 0.00099 0.00029 0.00003
H6 0.00973 0.23753 -0.08930
H7 -0.00119 -0.00030 0.00004
H8 -0.00040 0.00026 0.00070
H9 -0.00033 0.00019 0.00002
H10 0.00028 -0.00008 -0.00018
H11 -0.00013 0.00010 0.00036
H12 -0.00163 0.00022 0.00021
H13 0.00003 0.00033 -0.00050
H14 -0.00044 -0.00165 -0.00077
H15 -0.00082 0.00039 -0.00012
H16 -0.00012 0.00004 0.00060
H17 -0.00054 -0.00022 -0.00017
H18 -0.00008 0.00064 0.00051
H19 -0.00661 -0.23642 0.09272
H20 0.00031 0.00023 -0.00023
H21 -0.00010 0.00008 -0.00079
H22 0.00023 -0.00029 -0.00119
H23 0.00018 0.00017 0.00029
H24 0.00014 -0.00034 -0.00023
H25 0.00004 0.00013 -0.00002
H26 -0.00017 -0.00001 -0.00065
H27 -0.00090 -0.00048 0.00018
Ca1 -0.00002 0.00081 0.00164
Ca2 0.00230 -0.00042 -0.00048
Ca3 -0.00270 -0.00189 0.00075
Ca4 0.00110 0.00222 -0.00028
Ca5 -0.00009 -0.00150 -0.00077
Rb1 -0.00043 -0.00085 -0.00312
Rb2 -0.00005 0.00029 -0.00051
Rb3 -0.00059 0.00015 -0.00061
Rb4 0.00009 0.00052 -0.00080
Rb5 0.00028 -0.00028 -0.00006
Rb6 0.00166 0.00072 0.00072
Rb7 -0.00026 0.00093 -0.00102
Rb8 -0.00066 -0.00020 0.00050
Rb9 -0.00004 -0.00051 0.00096
Sn1 0.00257 -0.00099 -0.00126
Sn2 -0.00081 -0.00088 0.00166
Sn3 -0.00149 -0.00077 0.00139
Sn4 0.00006 -0.00110 -0.00235

H20 moved by 0.01500 0.00000 0.00001; energy -63183.040379
H1 0.00098 0.00211 0.00246
H2 -0.00100 0.00029 0.00086
H3 -0.00020 -0.00023 0.00050
H4 0.00104 -0.00012 -0.00021
H5 0.00082 0.00057 0.00031
H6 0.00034 0.00039 -0.00058
H7 -0.00101 -0.00021 0.00017
H8 -0.00039 0.00022 0.00073
H9 -0.00035 0.00024 0.00008
H10 0.00012 -0.00072 -0.00049
H11 -0.00017 -0.00021 0.00036
H12 -0.00167 0.00021 0.00031
H13 0.00106 0.00550 -0.00064
H14 -0.00015 -0.00171 -0.00081
H15 0.00530 -0.00175 0.00237
H16 -0.00055 -0.00005 0.00056
H17 -0.00324 0.00023 0.00028
H18 0.00044 0.00142 0.00186
H19 0.00039 -0.00047 0.00059
H20 -0.04992 -0.00752 -0.01982
H21 0.00163 -0.00100 -0.00133
H22 0.00048 -0.00017 -0.00066
H23 0.00001 0.00060 0.00100
H24 0.00040 -0.00359 0.00128
H25 0.00302 0.00095 -0.00096
H26 0.00025 0.00092 -0.00145
H27 -0.00075 -0.00010 0.00028
Ca1 -0.00017 0.00066 0.00140
Ca2 0.00140 0.00042 0.00040
Ca3 0.00527 -0.00524 0.00436
Ca4 0.00966 0.01385 0.00445
Ca5 0.02456 -0.00305 0.00675
Rb1 0.00185 -0.00106 -0.00183
Rb2 -0.00007 0.00025 -0.00062
Rb3 -0.00059 0.00015 -0.00075
Rb4 0.00011 0.00073 -0.00068
Rb5 -0.00038 -0.00053 0.00066
Rb6 0.00168 0.00056 0.00054
Rb7 0.00006 0.00124 -0.00123
Rb8 -0.00034 -0.00040 0.00044
Rb9 -0.00012 -0.00034 0.00076
Sn1 0.00255 -0.00091 -0.00131
Sn2 -0.00082 -0.00084 0.00158
Sn3 -0.00202 -0.00017 0.00078
Sn4 0.00046 -0.00111 -0.00273

H20 moved by -0.01500 0.00000 -0.00001; energy -63183.040359
H1 0.00113 0.00225 0.00277
H2 -0.00103 0.00030 0.00079
H3 -0.00035 0.00037 0.00018
H4 0.00097 -0.00010 -0.00035
H5 0.00089 0.00056 0.00011
H6 0.00038 0.00037 -0.00047
H7 -0.00100 -0.00020 0.00009
H8 -0.00032 0.00024 0.00050
H9 -0.00033 0.00015 -0.00003
H10 0.00044 0.00065 0.00025
H11 -0.00010 0.00044 0.00031
H12 -0.00159 0.00020 0.00014
H13 -0.00100 -0.00465 -0.00051
H14 -0.00033 -0.00186 -0.00108
H15 -0.00686 0.00247 -0.00264
H16 0.00031 0.00015 0.00059
H17 0.00212 -0.00067 -0.00071
H18 -0.00035 -0.00045 -0.00164
H19 0.00040 -0.00039 0.00060
H20 0.05270 0.00756 0.01984
H21 -0.00184 0.00105 -0.00021
H22 0.00045 -0.00032 -0.00075
H23 0.00036 -0.00028 -0.00042
H24 -0.00002 0.00258 -0.00167
H25 -0.00299 -0.00094 0.00085
H26 -0.00069 -0.00093 0.00018
H27 -0.00080 -0.00011 0.00007
Ca1 0.00032 0.00130 0.00128
Ca2 0.00313 -0.00133 -0.00133
Ca3 -0.01066 0.00143 -0.00280
Ca4 -0.00753 -0.00909 -0.00493
Ca5 -0.02692 0.00046 -0.00848
Rb1 -0.00101 0.00025 0.00128
Rb2 -0.00004 0.00029 -0.00038
Rb3 -0.00058 0.00015 -0.00044
Rb4 0.00006 0.00034 -0.00091
Rb5 0.00094 -0.00001 -0.00075
Rb6 0.00168 0.00057 0.00072
Rb7 0.00004 0.00123 -0.00099
Rb8 -0.00034 -0.00042 0.00091
Rb9 0.00016 -0.00052 0.00131
Sn1 0.00249 -0.00092 -0.00118
Sn2 -0.00080 -0.00084 0.00166
Sn3 -0.00193 -0.00020 0.00081
Sn4 0.00044 -0.00112 -0.00259

H20 moved by -0.00453 0.01430 -0.00001; energy -63183.040276
H1 0.00107 0.00221 0.00265
H2 -0.00102 0.00031 0.00079
H3 -0.00057 0.00130 0.00016
H4 0.00103 -0.00010 -0.00024
H5 0.00089 0.00059 0.00014
H6 0.00038 0.00030 -0.00041
H7 -0.00101 -0.00023 0.00009
H8 -0.00032 0.00028 0.00044
H9 -0.00034 0.00011 -0.00010
H10 -0.00006 0.00225 0.00044
H11 -0.00123 0.00056 -0.00076
H12 -0.00166 0.00021 0.00027
H13 0.00437 0.00604 -0.00071
H14 -0.00029 -0.00182 -0.00096
H15 -0.00434 -0.00010 -0.00187
H16 0.00069 0.00071 -0.00044
H17 0.00076 -0.00238 0.00148
H18 0.00004 -0.00065 -0.00038
H19 0.00040 -0.00031 0.00058
H20 0.00831 -0.06421 0.01004
H21 -0.00007 0.00017 -0.00020
H22 0.00046 -0.00044 -0.00079
H23 -0.00018 0.00193 0.00159
H24 -0.00290 0.00574 -0.00380
H25 -0.00010 -0.00077 -0.00062
H26 -0.00011 0.00250 -0.00090
H27 -0.00081 -0.00009 0.00009
Ca1 0.00107 -0.00207 0.00086
Ca2 0.00207 -0.00312 -0.00028
Ca3 -0.00679 0.01707 -0.01084
Ca4 0.00756 0.02657 0.00735
Ca5 -0.00849 0.00772 -0.00367
Rb1 -0.00027 0.00208 0.00150
Rb2 -0.00005 0.00049 -0.00040
Rb3 -0.00058 -0.00016 -0.00039
Rb4 0.00005 -0.00035 -0.00098
Rb5 0.00054 0.00057 -0.00036
Rb6 0.00168 0.00057 0.00070
Rb7 0.00004 0.00123 -0.00110
Rb8 -0.00059 -0.00134 0.00060
Rb9 0.00018 -0.00026 0.00175
Sn1 0.00248 -0.00094 -0.00113
Sn2 -0.00081 -0.00084 0.00157
Sn3 -0.00194 -0.00021 0.00083
Sn4 0.00044 -0.00113 -0.00259

H20 moved by 0.00453 -0.01430 0.00001; energy -63183.040274
H1 0.00104 0.00214 0.00257
H2 -0.00100 0.00027 0.00087
H3 0.00000 -0.00116 0.00051
H4 0.00098 -0.00012 -0.00033
H5 0.00082 0.00054 0.00029
H6 0.00034 0.00046 -0.00063
H7 -0.00100 -0.00018 0.00017
H8 -0.00040 0.00019 0.00080
H9 -0.00034 0.00029 0.00015
H10 0.00063 -0.00232 -0.00069
H11 0.00099 -0.00032 0.00144
H12 -0.00160 0.00020 0.00018
H13 -0.00441 -0.00521 -0.00041
H14 -0.00018 -0.00175 -0.00092
H15 0.00274 0.00095 0.00154
H16 -0.00094 -0.00061 0.00160
H17 -0.00188 0.00194 -0.00195
H18 0.00004 0.00164 0.00064
H19 0.00038 -0.00054 0.00062
H20 -0.00833 0.06448 -0.01182
H21 -0.00012 -0.00016 -0.00136
H22 0.00047 -0.00005 -0.00062
H23 0.00055 -0.00160 -0.00101
H24 0.00320 -0.00663 0.00334
H25 0.00012 0.00066 0.00053
H26 -0.00033 -0.00252 -0.00037
H27 -0.00074 -0.00012 0.00026
Ca1 -0.00091 0.00405 0.00183
Ca2 0.00246 0.00216 -0.00064
Ca3 0.00159 -0.02173 0.01338
Ca4 -0.00476 -0.02108 -0.00746
Ca5 0.00827 -0.01050 0.00254
Rb1 0.00113 -0.00291 -0.00215
Rb2 -0.00006 0.00004 -0.00060
Rb3 -0.00058 0.00046 -0.00080
Rb4 0.00013 0.00142 -0.00062
Rb5 0.00002 -0.00112 0.00029
Rb6 0.00168 0.00055 0.00056
Rb7 0.00006 0.00124 -0.00112
Rb8 -0.00009 0.00053 0.00075
Rb9 -0.00014 -0.00059 0.00032
Sn1 0.00256 -0.00089 -0.00136
Sn2 -0.00081 -0.00084 0.00166
Sn3 -0.00201 -0.00016 0.00076
Sn4 0.00045 -0.00111 -0.00274

H20 moved by -0.00016 -0.00342 0.01460; energy -63183.040411
H1 0.00099 0.00218 0.00254
H2 -0.00088 0.00025 0.00103
H3 -0.00004 0.00014 0.00010
H4 0.00126 -0.00006 0.00027
H5 0.00068 0.00060 0.00061
H6 0.00036 0.00015 -0.00036
H7 -0.00112 -0.00023 0.00041
H8 -0.00058 0.00021 0.00137
H9 -0.00031 0.00016 0.00074
H10 0.00056 -0.00162 -0.00157
H11 0.00116 -0.00065 0.00083
H12 -0.00189 0.00032 0.00084
H13 0.00011 -0.00046 -0.00441
H14 -0.00025 -0.00182 -0.00081
H15 0.00014 0.00097 -0.00267
H16 -0.00109 -0.00109 0.00084
H17 0.00249 0.00112 0.00649
H18 0.00060 0.00105 0.00042
H19 0.00044 -0.00016 0.00058
H20 -0.01692 0.02188 -0.04186
H21 -0.00027 0.00052 -0.00256
H22 0.00078 -0.00029 0.00058
H23 0.00044 0.00022 -0.00065
H24 0.00285 -0.00601 -0.00123
H25 -0.00125 -0.00210 -0.00062
H26 -0.00008 -0.00010 -0.00231
H27 -0.00060 -0.00009 0.00065
Ca1 -0.00045 0.00239 0.00370
Ca2 0.00238 0.00045 0.00124
Ca3 -0.00006 -0.01642 0.02187
Ca4 0.00176 0.00277 0.01009
Ca5 0.00733 -0.00423 0.00788
Rb1 -0.00059 0.00092 0.00457
Rb2 -0.00003 0.00045 -0.00157
Rb3 -0.00059 0.00034 -0.00117
Rb4 0.00013 0.00058 -0.00081
Rb5 0.00098 -0.00031 -0.00094
Rb6 0.00165 0.00060 -0.00001
Rb7 0.00008 0.00122 -0.00181
Rb8 -0.00013 -0.00045 0.00084
Rb9 -0.00008 -0.00013 0.00014
Sn1 0.00276 -0.00098 -0.00162
Sn2 -0.00087 -0.00087 0.00121
Sn3 -0.00231 -0.00025 0.00003
Sn4 0.00045 -0.00115 -0.00288

H20 moved by 0.00016 0.00342 -0.01460; energy -63183.040426
H1 0.00112 0.00218 0.00269
H2 -0.00114 0.00033 0.00063
H3 -0.00052 -0.00001 0.00059
H4 0.00075 -0.00016 -0.00083
H5 0.00103 0.00053 -0.00019
H6 0.00036 0.00061 -0.00069
H7 -0.00089 -0.00017 -0.00015
H8 -0.00013 0.00026 -0.00014
H9 -0.00037 0.00024 -0.00069
H10 0.00001 0.00155 0.00131
H11 -0.00140 0.00089 -0.00015
H12 -0.00137 0.00009 -0.00040
H13 -0.00007 0.00135 0.00328
H14 -0.00022 -0.00175 -0.00107
H15 -0.00180 -0.00012 0.00228
H16 0.00083 0.00118 0.00032
H17 -0.00355 -0.00155 -0.00681
H18 -0.00054 -0.00007 -0.00016
H19 0.00034 -0.00070 0.00062
H20 0.01714 -0.02023 0.04062
H21 0.00007 -0.00050 0.00101
H22 0.00016 -0.00019 -0.00200
H23 -0.00007 0.00010 0.00120
H24 -0.00254 0.00510 0.00088
H25 0.00130 0.00204 0.00054
H26 -0.00036 0.00008 0.00104
H27 -0.00095 -0.00012 -0.00030
Ca1 0.00061 -0.00041 -0.00102
Ca2 0.00216 -0.00139 -0.00215
Ca3 -0.00500 0.01143 -0.01941
Ca4 0.00037 0.00163 -0.01074
Ca5 -0.00745 0.00154 -0.00892
Rb1 0.00151 -0.00189 -0.00540
Rb2 -0.00008 0.00008 0.00057
Rb3 -0.00057 -0.00004 -0.00002
Rb4 0.00005 0.00049 -0.00078
Rb5 -0.00040 -0.00025 0.00086
Rb6 0.00171 0.00053 0.00128
Rb7 0.00002 0.00125 -0.00041
Rb8 -0.00055 -0.00035 0.00050
Rb9 0.00012 -0.00074 0.00192
Sn1 0.00228 -0.00085 -0.00086
Sn2 -0.00075 -0.00081 0.00202
Sn3 -0.00163 -0.00011 0.00156
Sn4 0.00044 -0.00108 -0.00244

H21 moved by 0.01500 0.00000 0.00001; energy -63183.040570
H1 0.00107 0.00219 0.00265
H2 -0.00101 0.00029 0.00083
H3 -0.00028 0.00015 0.00026
H4 0.00096 -0.00010 -0.00034
H5 0.00086 0.00057 0.00020
H6 0.00037 0.00038 -0.00052
H7 -0.00101 -0.00020 0.00011
H8 -0.00033 0.00026 0.00069
H9 -0.00026 0.00010 0.00012
H10 0.00043 0.00091 -0.00032
H11 0.00002 0.00004 0.00024
H12 -0.00161 0.00021 0.00026
H13 -0.00014 -0.00001 -0.00045
H14 -0.00025 -0.00181 -0.00097
H15 -0.00134 0.00154 0.00018
H16 -0.00022 -0.00001 0.00050
H17 0.00247 0.00036 -0.00064
H18 -0.00026 0.00035 -0.00050
H19 0.00039 -0.00043 0.00060
H20 0.00205 0.00075 -0.00036
H21 -0.02424 -0.00130 -0.00119
H22 0.00052 -0.00024 -0.00069
H23 0.00343 -0.00073 -0.00025
H24 0.00330 -0.00019 -0.00562
H25 -0.00010 0.00011 0.00495
H26 0.00091 -0.00163 0.00109
H27 -0.00077 -0.00010 0.00020
Ca1 0.00694 0.00154 0.00003
Ca2 0.00165 0.00020 -0.00029
Ca3 -0.00319 -0.00210 0.00074
Ca4 -0.00006 0.00083 0.00038
Ca5 0.00574 -0.00053 -0.00056
Rb1 0.00022 -0.00036 -0.00029
Rb2 -0.00005 0.00026 -0.00045
Rb3 -0.00057 0.00022 -0.00047
Rb4 0.00132 0.00107 -0.00015
Rb5 0.00133 -0.00047 0.00036
Rb6 0.00168 0.00056 0.00064
Rb7 0.00005 0.00124 -0.00109
Rb8 -0.00054 -0.00048 0.00060
Rb9 0.00032 -0.00040 0.00102
Sn1 0.00253 -0.00090 -0.00125
Sn2 -0.00077 -0.00084 0.00163
Sn3 -0.00195 -0.00019 0.00081
Sn4 0.00043 -0.00112 -0.00266

H21 moved by -0.01500 0.00000 -0.00001; energy -63183.040567
H1 0.00104 0.00217 0.00257
H2 -0.00101 0.00029 0.00083
H3 -0.00029 -0.00002 0.00044
H4 0.00105 -0.00012 -0.00023
H5 0.00085 0.00056 0.00023
H6 0.00036 0.00038 -0.00052
H7 -0.00100 -0.00020 0.00015
H8 -0.00038 0.00021 0.00054
H9 -0.00041 0.00030 -0.00008
H10 0.00013 -0.00098 0.00007
H11 -0.00027 0.00020 0.00043
H12 -0.00165 0.00020 0.00018
H13 0.00014 0.00082 -0.00068
H14 -0.00022 -0.00176 -0.00091
H15 -0.00027 -0.00070 -0.00053
H16 -0.00003 0.00010 0.00066
H17 -0.00355 -0.00083 0.00029
H18 0.00033 0.00063 0.00075
H19 0.00040 -0.00043 0.00060
H20 -0.00142 -0.00041 -0.00032
H21 0.02514 0.00140 -0.00019
H22 0.00042 -0.00024 -0.00072
H23 -0.00304 0.00109 0.00085
H24 -0.00299 -0.00075 0.00513
H25 0.00018 -0.00016 -0.00497
H26 -0.00133 0.00163 -0.00237
H27 -0.00077 -0.00011 0.00015
Ca1 -0.00677 0.00041 0.00267
Ca2 0.00289 -0.00116 -0.00062
Ca3 -0.00220 -0.00175 0.00088
Ca4 0.00103 0.00370 -0.00105
Ca5 -0.00583 -0.00222 -0.00057
Rb1 0.00062 -0.00045 -0.00026
Rb2 -0.00007 0.00028 -0.00056
Rb3 -0.00060 0.00008 -0.00072
Rb4 -0.00115 -0.00002 -0.00145
Rb5 -0.00077 -0.00007 -0.00045
Rb6 0.00168 0.00056 0.00062
Rb7 0.00005 0.00123 -0.00114
Rb8 -0.00014 -0.00033 0.00075
Rb9 -0.00027 -0.00046 0.00104
Sn1 0.00250 -0.00093 -0.00124
Sn2 -0.00085 -0.00084 0.00161
Sn3 -0.00199 -0.00018 0.00078
Sn4 0.00046 -0.00112 -0.00266

H21 moved by -0.00453 0.01430 -0.00001; energy -63183.040544
H1 0.00100 0.00212 0.00245
H2 -0.00101 0.00033 0.00088
H3 -0.00006 0.00082 -0.00170
H4 0.00101 -0.00024 -0.00025
H5 0.00089 0.00054 0.00012
H6 0.00038 0.00035 -0.00044
H7 -0.00101 -0.00022 0.00016
H8 -0.00039 0.00035 0.00104
H9 -0.00038 0.00065 -0.00089
H10 0.00122 0.00293 -0.00040
H11 -0.00003 0.00147 0.00027
H12 -0.00163 0.00003 0.00024
H13 -0.00065 0.00232 -0.00053
H14 -0.00018 -0.00171 -0.00080
H15 0.00026 0.00521 0.00069
H16 -0.00028 0.00150 0.00061
H17 -0.00110 -0.00042 -0.00070
H18 0.00038 0.00103 0.00183
H19 0.00037 -0.00039 0.00054
H20 -0.00118 -0.00013 0.00013
H21 0.00599 -0.02748 0.00244
H22 0.00051 -0.00026 -0.00052
H23 -0.00172 0.00059 0.00100
H24 -0.00058 -0.00278 0.00093
H25 0.00042 -0.00288 0.00045
H26 -0.00307 0.00145 -0.00271
H27 -0.00081 -0.00014 0.00005
Ca1 -0.00185 0.00926 -0.00029
Ca2 0.00285 -0.00459 -0.00057
Ca3 -0.00313 -0.00506 0.00105
Ca4 0.00244 0.01194 -0.00050
Ca5 -0.00011 0.00207 -0.00283
Rb1 0.00045 -0.00083 -0.00062
Rb2 -0.00007 0.00018 -0.00012
Rb3 -0.00062 -0.00035 -0.00103
Rb4 0.00001 0.00280 0.00012
Rb5 0.00008 0.00150 -0.00010
Rb6 0.00168 0.00056 0.00071
Rb7 0.00006 0.00122 -0.00115
Rb8 -0.00031 -0.00065 0.00098
Rb9 -0.00001 -0.00010 0.00105
Sn1 0.00256 -0.00090 -0.00138
Sn2 -0.00082 -0.00079 0.00172
Sn3 -0.00203 -0.00016 0.00068
Sn4 0.00046 -0.00110 -0.00261

H21 moved by 0.00453 -0.01430 0.00001; energy -63183.040542
H1 0.00112 0.00224 0.00277
H2 -0.00102 0.00026 0.00078
H3 -0.00050 -0.00068 0.00237
H4 0.00100 0.00002 -0.00031
H5 0.00082 0.00059 0.00030
H6 0.00035 0.00041 -0.00060
H7 -0.00100 -0.00018 0.00010
H8 -0.00032 0.00011 0.00019
H9 -0.00030 -0.00025 0.00094
H10 -0.00064 -0.00299 0.00016
H11 -0.00023 -0.00123 0.00041
H12 -0.00163 0.00038 0.00020
H13 0.00065 -0.00151 -0.00059
H14 -0.00029 -0.00186 -0.00108
H15 -0.00190 -0.00442 -0.00104
H16 0.00003 -0.00140 0.00055
H17 0.00003 -0.00001 0.00032
H18 -0.00031 -0.00004 -0.00160
H19 0.00041 -0.00046 0.00066
H20 0.00183 0.00051 -0.00079
H21 -0.00636 0.02759 -0.00354
H22 0.00042 -0.00022 -0.00089
H23 0.00207 -0.00028 -0.00043
H24 0.00088 0.00184 -0.00126
H25 -0.00037 0.00282 -0.00043
H26 0.00260 -0.00146 0.00141
H27 -0.00074 -0.00007 0.00030
Ca1 0.00207 -0.00691 0.00260
Ca2 0.00170 0.00365 -0.00036
Ca3 -0.00226 0.00118 0.00056
Ca4 -0.00028 -0.00739 -0.00005
Ca5 0.00010 -0.00518 0.00141
Rb1 0.00039 0.00001 0.00008
Rb2 -0.00004 0.00035 -0.00089
Rb3 -0.00055 0.00065 -0.00016
Rb4 0.00019 -0.00168 -0.00163
Rb5 0.00049 -0.00211 0.00011
Rb6 0.00168 0.00056 0.00055
Rb7 0.00004 0.00125 -0.00107
Rb8 -0.00037 -0.00016 0.00037
Rb9 0.00005 -0.00076 0.00102
Sn1 0.00247 -0.00093 -0.00110
Sn2 -0.00080 -0.00089 0.00151
Sn3 -0.00191 -0.00020 0.00091
Sn4 0.00044 -0.00113 -0.00272

H21 moved by -0.00016 -0.00342 0.01460; energy -63183.040451
H1 0.00099 0.00213 0.00254
H2 -0.00087 0.00025 0.00104
H3 -0.00050 -0.00081 0.00203
H4 0.00122 -0.00008 0.00045
H5 0.00059 0.00060 0.00080
H6 0.00032 0.00028 -0.00054
H7 -0.00112 -0.00019 0.00042
H8 -0.00059 0.00035 0.00157
H9 -0.00032 -0.00018 0.00145
H10 -0.00018 -0.00117 -0.00186
H11 -0.00014 -0.00011 -0.00065
H12 -0.00182 0.00030 0.00106
H13 0.00008 0.00035 -0.00182
H14 -0.00019 -0.00179 -0.00086
H15 -0.00092 -0.00082 -0.00230
H16 -0.00011 -0.00026 -0.00032
H17 -0.00106 -0.00108 -0.00105
H18 -0.00003 0.00103 0.00041
H19 0.00044 -0.00032 0.00065
H20 -0.00002 0.00064 -0.00212
H21 -0.00010 0.00940 -0.03847
H22 0.00084 -0.00006 0.00059
H23 -0.00058 0.00109 -0.00120
H24 -0.00226 -0.00013 0.00161
H25 0.00258 0.00106 0.00619
H26 0.00119 -0.00094 -0.00183
H27 -0.00051 -0.00008 0.00088
Ca1 -0.00001 -0.00181 0.01151
Ca2 0.00204 0.00020 0.00221
Ca3 -0.00240 -0.00071 0.00336
Ca4 0.00105 -0.00003 0.01037
Ca5 0.00050 -0.00504 0.00655
Rb1 0.00041 -0.00082 -0.00038
Rb2 -0.00003 0.00050 -0.00127
Rb3 -0.00063 0.00009 -0.00108
Rb4 0.00037 0.00157 0.00285
Rb5 0.00028 -0.00168 0.00234
Rb6 0.00165 0.00059 -0.00009
Rb7 0.00008 0.00122 -0.00184
Rb8 -0.00042 0.00017 0.00016
Rb9 0.00009 -0.00049 0.00003
Sn1 0.00281 -0.00093 -0.00162
Sn2 -0.00088 -0.00089 0.00114
Sn3 -0.00229 -0.00026 0.00010
Sn4 0.00045 -0.00117 -0.00304

H21 moved by 0.00016 0.00342 -0.01460; energy -63183.040471
H1 0.00112 0.00222 0.00268
H2 -0.00116 0.00033 0.00062
H3 -0.00006 0.00095 -0.00136
H4 0.00079 -0.00014 -0.00102
H5 0.00112 0.00053 -0.00037
H6 0.00040 0.00048 -0.00050
H7 -0.00089 -0.00021 -0.00016
H8 -0.00012 0.00012 -0.00034
H9 -0.00036 0.00057 -0.00139
H10 0.00075 0.00109 0.00163
H11 -0.00011 0.00035 0.00131
H12 -0.00143 0.00011 -0.00062
H13 -0.00008 0.00046 0.00070
H14 -0.00028 -0.00178 -0.00102
H15 -0.00071 0.00167 0.00195
H16 -0.00014 0.00035 0.00147
H17 -0.00004 0.00064 0.00064
H18 0.00010 -0.00005 -0.00014
H19 0.00035 -0.00054 0.00055
H20 0.00064 -0.00026 0.00148
H21 -0.00030 -0.00979 0.03728
H22 0.00010 -0.00042 -0.00200
H23 0.00095 -0.00077 0.00175
H24 0.00260 -0.00082 -0.00200
H25 -0.00258 -0.00114 -0.00632
H26 -0.00163 0.00090 0.00057
H27 -0.00103 -0.00013 -0.00053
Ca1 0.00025 0.00440 -0.00941
Ca2 0.00250 -0.00114 -0.00312
Ca3 -0.00300 -0.00317 -0.00171
Ca4 0.00120 0.00457 -0.01088
Ca5 -0.00060 0.00224 -0.00776
Rb1 0.00044 0.00001 -0.00018
Rb2 -0.00008 0.00003 0.00026
Rb3 -0.00054 0.00021 -0.00011
Rb4 -0.00018 -0.00040 -0.00434
Rb5 0.00031 0.00095 -0.00221
Rb6 0.00172 0.00054 0.00136
Rb7 0.00002 0.00125 -0.00039
Rb8 -0.00026 -0.00099 0.00119
Rb9 -0.00005 -0.00037 0.00202
Sn1 0.00222 -0.00091 -0.00087
Sn2 -0.00074 -0.00079 0.00209
Sn3 -0.00166 -0.00011 0.00149
Sn4 0.00044 -0.00107 -0.00229

H22 moved by 0.01500 0.00000 0.00001; energy -63183.040598
H1 0.00084 0.00239 0.00254
H2 -0.00145 0.00033 0.00026
H3 -0.00024 0.00015 0.00048
H4 0.00102 -0.00011 -0.00020
H5 0.00098 0.00066 -0.00011
H6 0.00036 0.00039 -0.00068
H7 -0.00062 -0.00106 -0.01236
H8 -0.00138 0.00063 0.00206
H9 -0.00026 0.00014 0.00020
H10 0.00031 -0.00001 0.00015
H11 -0.00016 0.00006 0.00081
H12 -0.00164 0.00036 0.00029
H13 -0.00002 0.00033 -0.00016
H14 -0.00003 -0.00179 -0.00088
H15 -0.00084 0.00032 0.00013
H16 -0.00011 0.00001 0.00095
H17 -0.00055 -0.00026 0.00015
H18 0.00073 0.00030 0.00057
H19 0.00045 -0.00059 0.00080
H20 0.00033 0.00018 0.00000
H21 -0.00004 0.00008 -0.00038
H22 -0.02139 -0.00301 -0.01977
H23 0.00017 0.00024 0.00063
H24 0.00027 -0.00046 -0.00006
H25 0.00012 0.00014 0.00069
H26 -0.00028 0.00006 -0.00039
H27 -0.00108 -0.00016 -0.00089
Ca1 -0.00004 0.00079 0.00077
Ca2 0.00232 -0.00045 -0.00102
Ca3 -0.00275 -0.00185 0.00021
Ca4 0.00121 0.00223 -0.00088
Ca5 -0.00033 -0.00136 -0.00116
Rb1 0.00071 0.00034 -0.00122
Rb2 -0.00003 0.00054 -0.00068
Rb3 -0.00072 0.00009 -0.00097
Rb4 0.00006 0.00043 -0.00124
Rb5 0.00027 -0.00025 -0.00044
Rb6 0.00103 0.00082 0.00126
Rb7 -0.00043 0.00107 -0.00036
Rb8 -0.00024 -0.00038 0.00059
Rb9 0.00165 0.00023 0.00148
Sn1 0.00451 -0.00186 -0.00092
Sn2 -0.00101 -0.00099 0.00154
Sn3 0.01755 0.00175 0.03020
Sn4 0.00074 -0.00044 -0.00198

H22 moved by -0.01500 0.00000 -0.00001; energy -63183.040586
H1 0.00127 0.00198 0.00268
H2 -0.00058 0.00025 0.00139
H3 -0.00032 -0.00001 0.00020
H4 0.00099 -0.00011 -0.00036
H5 0.00073 0.00047 0.00053
H6 0.00036 0.00038 -0.00036
H7 -0.00136 0.00065 0.01262
H8 0.00066 -0.00015 -0.00081
H9 -0.00042 0.00026 -0.00015
H10 0.00026 -0.00006 -0.00039
H11 -0.00010 0.00018 -0.00012
H12 -0.00162 0.00005 0.00015
H13 0.00002 0.00048 -0.00096
H14 -0.00043 -0.00178 -0.00100
H15 -0.00078 0.00049 -0.00047
H16 -0.00014 0.00009 0.00021
H17 -0.00055 -0.00018 -0.00053
H18 -0.00065 0.00067 -0.00031
H19 0.00034 -0.00027 0.00039
H20 0.00030 0.00018 -0.00064
H21 -0.00015 -0.00005 -0.00117
H22 0.02178 0.00236 0.01799
H23 0.00019 0.00009 -0.00005
H24 0.00006 -0.00047 -0.00033
H25 -0.00009 -0.00020 -0.00077
H26 -0.00015 -0.00007 -0.00088
H27 -0.00047 -0.00005 0.00122
Ca1 0.00020 0.00118 0.00190
Ca2 0.00222 -0.00049 0.00009
Ca3 -0.00264 -0.00202 0.00141
Ca4 0.00098 0.00232 0.00033
Ca5 0.00018 -0.00133 0.00004
Rb1 0.00014 -0.00111 0.00064
Rb2 -0.00008 -0.00001 -0.00034
Rb3 -0.00044 0.00021 -0.00023
Rb4 0.00011 0.00063 -0.00036
Rb5 0.00029 -0.00029 0.00035
Rb6 0.00232 0.00031 0.00000
Rb7 0.00052 0.00139 -0.00186
Rb8 -0.00044 -0.00043 0.00077
Rb9 -0.00144 -0.00099 0.00064
Sn1 0.00053 0.00001 -0.00154
Sn2 -0.00061 -0.00069 0.00169
Sn3 -0.02114 -0.00205 -0.02830
Sn4 0.00016 -0.00179 -0.00333

H22 moved by -0.00453 0.01430 -0.00001; energy -63183.040634
H1 0.00131 0.00195 0.00267
H2 -0.00095 0.00018 0.00099
H3 -0.00024 0.00049 0.00058
H4 0.00095 0.00003 -0.00036
H5 0.00066 -0.00051 0.00050
H6 0.00030 -0.00034 -0.00040
H7 -0.00046 0.00069 0.00555
H8 -0.00056 0.00016 0.00162
H9 -0.00031 0.00011 -0.00007
H10 0.00028 0.00006 -0.00011
H11 -0.00016 0.00011 0.00038
H12 -0.00155 0.00024 0.00008
H13 0.00009 0.00048 -0.00071
H14 -0.00030 -0.00190 -0.00091
H15 -0.00083 0.00037 -0.00025
H16 -0.00010 0.00004 0.00058
H17 -0.00055 -0.00026 -0.00027
H18 -0.00035 0.00040 -0.00005
H19 0.00036 -0.00025 0.00061
H20 0.00038 0.00001 -0.00051
H21 -0.00011 -0.00002 -0.00072
H22 0.00439 -0.01497 0.00093
H23 0.00018 0.00021 0.00029
H24 0.00005 -0.00052 0.00014
H25 0.00010 -0.00028 0.00012
H26 -0.00020 0.00004 -0.00055
H27 -0.00058 -0.00125 0.00027
Ca1 0.00013 0.00078 0.00114
Ca2 0.00226 -0.00061 -0.00047
Ca3 -0.00269 -0.00193 0.00097
Ca4 0.00107 0.00237 -0.00039
Ca5 -0.00003 -0.00088 -0.00038
Rb1 0.00027 0.00365 -0.00411
Rb2 -0.00006 0.00055 -0.00032
Rb3 -0.00058 0.00008 -0.00061
Rb4 0.00008 0.00042 -0.00080
Rb5 0.00029 -0.00022 0.00005
Rb6 0.00183 0.00132 0.00085
Rb7 0.00020 0.00070 -0.00109
Rb8 -0.00029 -0.00141 0.00023
Rb9 0.00091 0.00063 0.00079
Sn1 0.00255 -0.00107 -0.00236
Sn2 -0.00070 -0.00124 0.00161
Sn3 -0.00674 0.00875 0.00453
Sn4 -0.00030 0.00284 -0.01001

H22 moved by 0.00453 -0.01430 0.00001; energy -63183.040645
H1 0.00080 0.00240 0.00255
H2 -0.00108 0.00040 0.00067
H3 -0.00032 -0.00036 0.00009
H4 0.00105 -0.00025 -0.00020
H5 0.00105 0.00164 -0.00009
H6 0.00043 0.00111 -0.00065
H7 -0.00153 -0.00104 -0.00531
H8 -0.00015 0.00031 -0.00038
H9 -0.00036 0.00029 0.00013
H10 0.00029 -0.00013 -0.00013
H11 -0.00009 0.00013 0.00031
H12 -0.00171 0.00018 0.00037
H13 -0.00009 0.00033 -0.00041
H14 -0.00016 -0.00168 -0.00097
H15 -0.00080 0.00045 -0.00009
H16 -0.00014 0.00005 0.00059
H17 -0.00054 -0.00018 -0.00011
H18 0.00043 0.00058 0.00031
H19 0.00043 -0.00062 0.00059
H20 0.00025 0.00036 -0.00014
H21 -0.00008 0.00005 -0.00083
H22 -0.00355 0.01450 -0.00328
H23 0.00019 0.00012 0.00029
H24 0.00027 -0.00042 -0.00053
H25 -0.00007 0.00022 -0.00020
H26 -0.00024 -0.00005 -0.00071
H27 -0.00097 0.00106 0.00005
Ca1 0.00003 0.00119 0.00153
Ca2 0.00228 -0.00033 -0.00046
Ca3 -0.00269 -0.00195 0.00064
Ca4 0.00112 0.00218 -0.00016
Ca5 -0.00012 -0.00182 -0.00073
Rb1 0.00055 -0.00458 0.00371
Rb2 -0.00005 -0.00002 -0.00069
Rb3 -0.00059 0.00021 -0.00058
Rb4 0.00009 0.00064 -0.00080
Rb5 0.00028 -0.00033 -0.00014
Rb6 0.00152 -0.00020 0.00041
Rb7 -0.00011 0.00177 -0.00113
Rb8 -0.00040 0.00060 0.00112
Rb9 -0.00090 -0.00149 0.00130
Sn1 0.00249 -0.00077 -0.00010
Sn2 -0.00093 -0.00044 0.00163
Sn3 0.00290 -0.00912 -0.00217
Sn4 0.00121 -0.00502 0.00470

H22 moved by -0.00016 -0.00342 0.01460; energy -63183.039913
H1 0.00108 0.00239 0.00288
H2 -0.00093 -0.00004 0.00065
H3 -0.00039 -0.00026 -0.00013
H4 0.00120 -0.00011 0.00022
H5 0.00149 0.00072 -0.00142
H6 0.00041 0.00109 -0.00092
H7 -0.00019 0.00042 0.00388
H8 -0.00146 0.00139 0.00373
H9 -0.00021 0.00020 0.00098
H10 0.00033 0.00004 0.00074
H11 -0.00017 -0.00003 0.00179
H12 -0.00183 0.00057 0.00082
H13 -0.00012 0.00009 0.00055
H14 -0.00019 -0.00177 -0.00117
H15 -0.00085 0.00016 0.00087
H16 -0.00011 -0.00006 0.00180
H17 -0.00055 -0.00036 0.00110
H18 -0.00008 -0.00039 0.00046
H19 0.00037 -0.00102 0.00092
H20 0.00034 0.00015 0.00097
H21 -0.00009 0.00021 0.00053
H22 -0.01632 0.00042 -0.11363
H23 0.00017 0.00040 0.00147
H24 -0.00004 -0.00001 0.00119
H25 0.00071 0.00051 0.00179
H26 -0.00036 0.00029 0.00006
H27 -0.00152 0.00013 -0.00207
Ca1 0.00006 0.00014 0.00006
Ca2 0.00237 -0.00040 -0.00226
Ca3 -0.00279 -0.00162 -0.00133
Ca4 0.00112 0.00204 -0.00258
Ca5 0.00006 -0.00094 -0.00306
Rb1 0.00052 -0.00447 0.00466
Rb2 0.00000 0.00072 -0.00141
Rb3 -0.00070 0.00007 -0.00202
Rb4 0.00005 0.00036 -0.00234
Rb5 0.00023 -0.00028 -0.00153
Rb6 0.00124 0.00160 0.00077
Rb7 -0.00029 0.00016 -0.00037
Rb8 -0.00045 -0.00111 0.00136
Rb9 0.00063 -0.00171 0.00432
Sn1 0.00460 -0.00286 0.00009
Sn2 -0.00115 -0.00102 0.00139
Sn3 0.01261 0.00553 0.09451
Sn4 0.00120 -0.00137 0.00170

H22 moved by 0.00016 0.00342 -0.01460; energy -63183.039903
H1 0.00104 0.00196 0.00234
H2 -0.00111 0.00063 0.00100
H3 -0.00017 0.00039 0.00079
H4 0.00081 -0.00011 -0.00078
H5 0.00022 0.00040 0.00184
H6 0.00031 -0.00033 -0.00013
H7 -0.00178 -0.00085 -0.00374
H8 0.00075 -0.00091 -0.00250
H9 -0.00047 0.00020 -0.00092
H10 0.00023 -0.00011 -0.00098
H11 -0.00009 0.00026 -0.00110
H12 -0.00143 -0.00016 -0.00037
H13 0.00012 0.00071 -0.00167
H14 -0.00028 -0.00180 -0.00071
H15 -0.00078 0.00066 -0.00121
H16 -0.00013 0.00016 -0.00063
H17 -0.00054 -0.00008 -0.00147
H18 0.00015 0.00136 -0.00022
H19 0.00041 0.00016 0.00027
H20 0.00029 0.00022 -0.00161
H21 -0.00011 -0.00019 -0.00207
H22 0.01870 0.00036 0.11841
H23 0.00020 -0.00007 -0.00089
H24 0.00036 -0.00092 -0.00158
H25 -0.00067 -0.00057 -0.00186
H26 -0.00008 -0.00030 -0.00133
H27 -0.00002 -0.00037 0.00242
Ca1 0.00009 0.00183 0.00262
Ca2 0.00217 -0.00054 0.00132
Ca3 -0.00260 -0.00226 0.00294
Ca4 0.00108 0.00251 0.00203
Ca5 -0.00021 -0.00175 0.00194
Rb1 0.00031 0.00336 -0.00497
Rb2 -0.00011 -0.00019 0.00039
Rb3 -0.00047 0.00023 0.00082
Rb4 0.00012 0.00070 0.00074
Rb5 0.00033 -0.00027 0.00144
Rb6 0.00212 -0.00048 0.00048
Rb7 0.00040 0.00232 -0.00186
Rb8 -0.00023 0.00030 0.00001
Rb9 -0.00062 0.00084 -0.00222
Sn1 0.00045 0.00102 -0.00254
Sn2 -0.00048 -0.00066 0.00185
Sn3 -0.01798 -0.00681 -0.09923
Sn4 -0.00031 -0.00084 -0.00709

H23 moved by 0.01500 0.00000 0.00001; energy -63183.040655
H1 0.00105 0.00218 0.00260
H2 -0.00105 0.00031 0.00085
H3 -0.00015 0.00014 0.00046
H4 0.00123 -0.00012 0.00005
H5 0.00086 0.00056 0.00020
H6 0.00036 0.00038 -0.00053
H7 -0.00101 -0.00020 0.00013
H8 -0.00031 0.00022 0.00054
H9 -0.00037 0.00022 0.00004
H10 0.00170 -0.00240 0.00121
H11 0.00015 -0.00143 0.00024
H12 -0.00145 0.00022 -0.00010
H13 0.00005 0.00032 -0.00033
H14 -0.00023 -0.00178 -0.00094
H15 -0.00103 0.00036 -0.00014
H16 0.00029 0.00245 0.00053
H17 -0.00160 0.00034 -0.00028
H18 0.00004 0.00044 0.00012
H19 0.00040 -0.00043 0.00060
H20 0.00014 -0.00025 -0.00016
H21 0.00314 -0.00097 -0.00177
H22 0.00046 -0.00025 -0.00072
H23 -0.01340 0.00181 0.00481
H24 0.00018 -0.00026 0.00002
H25 0.00016 -0.00030 -0.00004
H26 -0.00206 0.00039 -0.00405
H27 -0.00077 -0.00011 0.00016
Ca1 -0.00282 0.00056 0.00120
Ca2 0.00982 -0.00064 -0.00088
Ca3 -0.00361 -0.00159 0.00110
Ca4 0.00712 0.00293 -0.00175
Ca5 -0.00014 -0.00100 -0.00029
Rb1 0.00042 -0.00030 -0.00038
Rb2 -0.00009 0.00028 -0.00047
Rb3 0.00047 0.00018 -0.00059
Rb4 0.00089 0.00001 -0.00119
Rb5 -0.00032 -0.00007 -0.00006
Rb6 0.00169 0.00056 0.00063
Rb7 0.00003 0.00123 -0.00112
Rb8 -0.00026 -0.00048 0.00072
Rb9 0.00001 -0.00043 0.00101
Sn1 0.00253 -0.00096 -0.00123
Sn2 -0.00101 -0.00082 0.00165
Sn3 -0.00196 -0.00018 0.00080
Sn4 0.00046 -0.00111 -0.00265

H23 moved by -0.01500 0.00000 -0.00001; energy -63183.040648
H1 0.00106 0.00218 0.00262
H2 -0.00098 0.00028 0.00081
H3 -0.00041 0.00000 0.00022
H4 0.00078 -0.00009 -0.00061
H5 0.00085 0.00057 0.00023
H6 0.00037 0.00038 -0.00052
H7 -0.00101 -0.00020 0.00013
H8 -0.00040 0.00025 0.00070
H9 -0.00031 0.00017 0.00001
H10 -0.00113 0.00236 -0.00148
H11 -0.00039 0.00167 0.00043
H12 -0.00181 0.00019 0.00055
H13 -0.00006 0.00049 -0.00079
H14 -0.00024 -0.00179 -0.00094
H15 -0.00058 0.00045 -0.00021
H16 -0.00055 -0.00233 0.00063
H17 0.00051 -0.00076 -0.00010
H18 0.00003 0.00054 0.00013
H19 0.00039 -0.00043 0.00060
H20 0.00050 0.00062 -0.00049
H21 -0.00333 0.00096 0.00019
H22 0.00048 -0.00023 -0.00069
H23 0.01397 -0.00147 -0.00448
H24 0.00016 -0.00068 -0.00042
H25 -0.00014 0.00023 -0.00005
H26 0.00157 -0.00042 0.00280
H27 -0.00078 -0.00010 0.00019
Ca1 0.00299 0.00140 0.00154
Ca2 -0.00529 -0.00038 0.00002
Ca3 -0.00178 -0.00230 0.00052
Ca4 -0.00495 0.00164 0.00126
Ca5 -0.00001 -0.00168 -0.00080
Rb1 0.00042 -0.00051 -0.00018
Rb2 -0.00003 0.00025 -0.00053
Rb3 -0.00164 0.00012 -0.00061
Rb4 -0.00087 0.00109 -0.00030
Rb5 0.00089 -0.00046 -0.00002
Rb6 0.00168 0.00056 0.00063
Rb7 0.00007 0.00124 -0.00111
Rb8 -0.00043 -0.00034 0.00063
Rb9 0.00004 -0.00043 0.00105
Sn1 0.00251 -0.00087 -0.00127
Sn2 -0.00061 -0.00086 0.00158
Sn3 -0.00198 -0.00019 0.00079
Sn4 0.00043 -0.00112 -0.00267

H23 moved by -0.00453 0.01430 -0.00001; energy -63183.040441
H1 0.00105 0.00218 0.00260
H2 -0.00105 0.00019 0.00098
H3 -0.00029 -0.00025 0.00022
H4 0.00072 -0.00021 -0.00078
H5 0.00084 0.00057 0.00025
H6 0.00036 0.00037 -0.00051
H7 -0.00103 -0.00020 0.00018
H8 -0.00051 0.00015 0.00112
H9 -0.00033 0.00070 0.00012
H10 -0.00140 0.00028 -0.00146
H11 -0.00192 0.00349 0.00082
H12 -0.00145 0.00008 -0.00009
H13 0.00106 0.00154 -0.00207
H14 -0.00023 -0.00179 -0.00093
H15 -0.00142 0.00287 -0.00052
H16 0.00146 0.00241 0.00096
H17 -0.00004 0.00531 0.00009
H18 0.00002 0.00085 0.00014
H19 0.00039 -0.00041 0.00060
H20 0.00078 0.00222 0.00013
H21 -0.00193 0.00047 0.00045
H22 0.00054 -0.00017 -0.00045
H23 0.00586 -0.04215 0.00075
H24 0.00080 -0.00081 0.00083
H25 -0.00058 -0.00028 0.00091
H26 0.00075 -0.00207 -0.00065
H27 -0.00075 -0.00010 0.00021
Ca1 0.00060 0.00343 0.00131
Ca2 0.00025 0.01754 -0.00730
Ca3 -0.00239 -0.00514 0.00120
Ca4 -0.00149 0.01212 0.00440
Ca5 -0.00025 -0.00345 -0.00100
Rb1 0.00039 -0.00079 -0.00016
Rb2 -0.00005 -0.00059 -0.00022
Rb3 -0.00085 0.00146 -0.00139
Rb4 -0.00021 0.00421 -0.00063
Rb5 0.00061 -0.00229 0.00058
Rb6 0.00167 0.00045 0.00049
Rb7 0.00006 0.00134 -0.00116
Rb8 -0.00034 -0.00016 0.00085
Rb9 0.00002 -0.00042 0.00075
Sn1 0.00264 -0.00076 -0.00152
Sn2 -0.00072 -0.00080 0.00192
Sn3 -0.00205 -0.00022 0.00066
Sn4 0.00044 -0.00114 -0.00269

H23 moved by 0.00453 -0.01430 0.00001; energy -63183.040440
H1 0.00106 0.00218 0.00262
H2 -0.00097 0.00039 0.00067
H3 -0.00027 0.00039 0.00046
H4 0.00129 0.00000 0.00022
H5 0.00088 0.00056 0.00017
H6 0.00036 0.00039 -0.00053
H7 -0.00099 -0.00020 0.00008
H8 -0.00020 0.00032 0.00011
H9 -0.00034 -0.00031 -0.00007
H10 0.00197 -0.00037 0.00122
H11 0.00166 -0.00323 -0.00014
H12 -0.00181 0.00033 0.00053
H13 -0.00104 -0.00073 0.00092
H14 -0.00024 -0.00179 -0.00095
H15 -0.00020 -0.00204 0.00018
H16 -0.00170 -0.00233 0.00020
H17 -0.00107 -0.00579 -0.00048
H18 0.00005 0.00013 0.00011
H19 0.00039 -0.00044 0.00060
H20 -0.00016 -0.00185 -0.00078
H21 0.00176 -0.00043 -0.00202
H22 0.00040 -0.00031 -0.00096
H23 -0.00555 0.04194 0.00087
H24 -0.00048 -0.00011 -0.00123
H25 0.00062 0.00023 -0.00100
H26 -0.00121 0.00204 -0.00052
H27 -0.00079 -0.00011 0.00014
Ca1 -0.00043 -0.00147 0.00135
Ca2 0.00433 -0.01743 0.00575
Ca3 -0.00299 0.00127 0.00043
Ca4 0.00372 -0.00805 -0.00546
Ca5 0.00010 0.00074 -0.00009
Rb1 0.00045 -0.00002 -0.00039
Rb2 -0.00006 0.00113 -0.00079
Rb3 -0.00031 -0.00114 0.00023
Rb4 0.00038 -0.00315 -0.00095
Rb5 -0.00006 0.00175 -0.00067
Rb6 0.00169 0.00068 0.00077
Rb7 0.00004 0.00113 -0.00106
Rb8 -0.00034 -0.00065 0.00050
Rb9 0.00002 -0.00044 0.00132
Sn1 0.00239 -0.00107 -0.00097
Sn2 -0.00090 -0.00088 0.00132
Sn3 -0.00189 -0.00015 0.00093
Sn4 0.00045 -0.00109 -0.00263

H23 moved by -0.00016 -0.00342 0.01460; energy -63183.040498
H1 0.00099 0.00213 0.00253
H2 -0.00093 0.00029 0.00110
H3 -0.00038 -0.00005 0.00133
H4 0.00166 -0.00038 0.00071
H5 0.00062 0.00064 0.00083
H6 0.00033 0.00024 -0.00052
H7 -0.00113 -0.00019 0.00042
H8 -0.00064 0.00041 0.00116
H9 -0.00034 0.00094 -0.00013
H10 0.00179 -0.00161 -0.00043
H11 -0.00005 0.00085 -0.00216
H12 -0.00222 0.00006 0.00108
H13 -0.00043 -0.00052 -0.00065
H14 -0.00019 -0.00180 -0.00083
H15 -0.00014 -0.00063 -0.00094
H16 -0.00047 0.00068 -0.00195
H17 -0.00053 -0.00267 -0.00305
H18 0.00004 0.00049 0.00083
H19 0.00044 -0.00027 0.00064
H20 0.00091 0.00128 -0.00101
H21 -0.00046 0.00055 -0.00233
H22 0.00078 -0.00015 0.00045
H23 0.00444 0.01123 -0.03259
H24 0.00061 0.00029 0.00065
H25 -0.00037 0.00069 0.00056
H26 -0.00274 -0.00115 0.00580
H27 -0.00054 -0.00004 0.00095
Ca1 0.00048 0.00045 0.00023
Ca2 0.00152 -0.00899 0.01422
Ca3 -0.00260 -0.00091 0.00374
Ca4 -0.00056 0.00127 0.01144
Ca5 -0.00014 -0.00158 -0.00037
Rb1 0.00048 -0.00029 -0.00122
Rb2 -0.00005 0.00091 -0.00054
Rb3 -0.00041 -0.00052 0.00148
Rb4 -0.00123 -0.00001 0.00348
Rb5 0.00016 0.00078 0.00126
Rb6 0.00165 0.00052 -0.00007
Rb7 0.00007 0.00122 -0.00198
Rb8 -0.00044 -0.00028 -0.00068
Rb9 0.00003 -0.00051 -0.00007
Sn1 0.00281 -0.00103 -0.00153
Sn2 -0.00098 -0.00086 0.00101
Sn3 -0.00228 -0.00027 0.00018
Sn4 0.00046 -0.00119 -0.00306

H23 moved by 0.00016 0.00342 -0.01460; energy -63183.040488
H1 0.00113 0.00222 0.00269
H2 -0.00109 0.00029 0.00055
H3 -0.00018 0.00019 -0.00065
H4 0.00035 0.00016 -0.00127
H5 0.00109 0.00049 -0.00040
H6 0.00040 0.00052 -0.00053
H7 -0.00089 -0.00021 -0.00016
H8 -0.00007 0.00006 0.00007
H9 -0.00034 -0.00053 0.00017
H10 -0.00122 0.00154 0.00019
H11 -0.00019 -0.00063 0.00284
H12 -0.00105 0.00035 -0.00064
H13 0.00042 0.00133 -0.00047
H14 -0.00028 -0.00177 -0.00105
H15 -0.00149 0.00145 0.00059
H16 0.00022 -0.00061 0.00310
H17 -0.00057 0.00224 0.00265
H18 0.00004 0.00049 -0.00058
H19 0.00035 -0.00059 0.00056
H20 -0.00028 -0.00091 0.00036
H21 0.00026 -0.00051 0.00080
H22 0.00015 -0.00034 -0.00186
H23 -0.00417 -0.01134 0.03350
H24 -0.00028 -0.00123 -0.00104
H25 0.00040 -0.00075 -0.00064
H26 0.00234 0.00115 -0.00714
H27 -0.00100 -0.00018 -0.00060
Ca1 -0.00032 0.00153 0.00243
Ca2 0.00304 0.00867 -0.01540
Ca3 -0.00278 -0.00297 -0.00213
Ca4 0.00281 0.00302 -0.01220
Ca5 -0.00001 -0.00112 -0.00074
Rb1 0.00036 -0.00053 0.00067
Rb2 -0.00007 -0.00037 -0.00046
Rb3 -0.00075 0.00089 -0.00250
Rb4 0.00140 0.00108 -0.00504
Rb5 0.00040 -0.00133 -0.00133
Rb6 0.00172 0.00061 0.00133
Rb7 0.00003 0.00125 -0.00025
Rb8 -0.00023 -0.00053 0.00202
Rb9 0.00001 -0.00035 0.00213
Sn1 0.00222 -0.00081 -0.00095
Sn2 -0.00065 -0.00082 0.00222
Sn3 -0.00166 -0.00010 0.00141
Sn4 0.00044 -0.00104 -0.00227

H24 moved by 0.01500 0.00000 0.00001; energy -63183.040422
H1 0.00101 0.00214 0.00253
H2 -0.00100 0.00029 0.00086
H3 -0.00066 -0.00094 0.00127
H4 0.00104 -0.00011 -0.00022
H5 0.00078 0.00056 0.00027
H6 0.00034 0.00037 -0.00055
H7 -0.00099 -0.00021 0.00015
H8 -0.00037 0.00022 0.00066
H9 -0.00034 0.00023 0.00005
H10 -0.00069 -0.00048 -0.00071
H11 -0.00010 0.00014 0.00032
H12 -0.00167 0.00021 0.00029
H13 -0.00043 0.00059 -0.00093
H14 -0.00019 -0.00173 -0.00088
H15 -0.00007 0.00079 -0.00072
H16 -0.00015 0.00006 0.00056
H17 -0.00060 -0.00075 0.00040
H18 0.00004 0.00121 0.00077
H19 0.00042 -0.00042 0.00062
H20 0.00050 -0.00293 0.00171
H21 0.00307 0.00024 -0.00318
H22 0.00057 -0.00032 -0.00092
H23 0.00019 0.00084 0.00091
H24 -0.04434 0.01137 -0.00045
H25 0.00767 0.00047 -0.00103
H26 0.00414 0.00161 0.00051
H27 -0.00069 -0.00013 0.00022
Ca1 0.01780 -0.01029 -0.00163
Ca2 0.00254 -0.00160 -0.00074
Ca3 -0.00304 -0.00136 0.00083
Ca4 0.00618 0.00151 0.00232
Ca5 0.00760 0.00051 -0.00056
Rb1 0.00020 0.00053 0.00019
Rb2 -0.00006 0.00029 -0.00062
Rb3 -0.00058 0.00011 -0.00071
Rb4 0.00008 0.00060 -0.00073
Rb5 0.00031 -0.00032 0.00008
Rb6 0.00168 0.00056 0.00054
Rb7 0.00005 0.00124 -0.00122
Rb8 -0.00063 -0.00156 0.00162
Rb9 0.00018 -0.00047 -0.00037
Sn1 0.00252 -0.00091 -0.00129
Sn2 -0.00082 -0.00084 0.00157
Sn3 -0.00196 -0.00020 0.00094
Sn4 0.00046 -0.00113 -0.00271

H24 moved by -0.01500 0.00000 -0.00001; energy -63183.040416
H1 0.00111 0.00222 0.00269
H2 -0.00103 0.00029 0.00080
H3 0.00012 0.00107 -0.00059
H4 0.00096 -0.00011 -0.00035
H5 0.00093 0.00057 0.00015
H6 0.00039 0.00039 -0.00049
H7 -0.00102 -0.00019 0.00011
H8 -0.00034 0.00025 0.00057
H9 -0.00034 0.00017 0.00000
H10 0.00128 0.00040 0.00047
H11 -0.00015 0.00010 0.00036
H12 -0.00159 0.00020 0.00016
H13 0.00043 0.00023 -0.00020
H14 -0.00028 -0.00184 -0.00100
H15 -0.00156 0.00003 0.00036
H16 -0.00010 0.00004 0.00060
H17 -0.00050 0.00030 -0.00078
H18 0.00004 -0.00022 -0.00052
H19 0.00037 -0.00043 0.00057
H20 0.00008 0.00334 -0.00237
H21 -0.00322 -0.00022 0.00163
H22 0.00036 -0.00016 -0.00049
H23 0.00017 -0.00051 -0.00033
H24 0.04498 -0.01280 -0.00061
H25 -0.00766 -0.00055 0.00096
H26 -0.00457 -0.00161 -0.00177
H27 -0.00086 -0.00008 0.00013
Ca1 -0.01828 0.01300 0.00450
Ca2 0.00201 0.00066 -0.00018
Ca3 -0.00234 -0.00252 0.00081
Ca4 -0.00357 0.00298 -0.00244
Ca5 -0.00788 -0.00344 -0.00050
Rb1 0.00065 -0.00134 -0.00074
Rb2 -0.00005 0.00024 -0.00038
Rb3 -0.00059 0.00018 -0.00048
Rb4 0.00009 0.00047 -0.00085
Rb5 0.00026 -0.00022 -0.00016
Rb6 0.00168 0.00056 0.00073
Rb7 0.00004 0.00123 -0.00101
Rb8 -0.00003 0.00075 -0.00027
Rb9 -0.00016 -0.00039 0.00244
Sn1 0.00251 -0.00092 -0.00120
Sn2 -0.00080 -0.00084 0.00166
Sn3 -0.00198 -0.00017 0.00065
Sn4 0.00044 -0.00111 -0.00262

H24 moved by -0.00453 0.01430 -0.00001; energy -63183.040358
H1 0.00097 0.00208 0.00235
H2 -0.00102 0.00029 0.00082
H3 -0.00150 0.00231 -0.00171
H4 0.00098 -0.00013 -0.00032
H5 0.00095 0.00051 -0.00003
H6 0.00040 0.00034 -0.00035
H7 -0.00102 -0.00024 0.00020
H8 -0.00037 0.00026 0.00065
H9 -0.00034 0.00024 -0.00006
H10 0.00024 0.00273 0.00148
H11 -0.00024 0.00074 0.00045
H12 -0.00161 0.00018 0.00018
H13 -0.00017 0.00287 -0.00052
H14 -0.00016 -0.00166 -0.00071
H15 -0.00041 0.00175 -0.00160
H16 0.00005 0.00058 0.00056
H17 -0.00068 -0.00037 -0.00099
H18 0.00084 0.00197 0.00152
H19 0.00035 -0.00038 0.00047
H20 -0.00268 0.00636 -0.00515
H21 -0.00075 -0.00228 -0.00025
H22 0.00044 -0.00027 -0.00020
H23 0.00038 -0.00033 0.00077
H24 0.02590 -0.04674 0.00159
H25 -0.00139 -0.00272 -0.00002
H26 0.00026 0.00000 0.00130
H27 -0.00085 -0.00020 -0.00013
Ca1 -0.01886 0.02398 0.00532
Ca2 0.00165 -0.00317 -0.00193
Ca3 -0.00244 -0.00453 0.00175
Ca4 0.00013 0.01155 -0.00143
Ca5 -0.00048 0.00832 -0.00166
Rb1 0.00131 -0.00301 -0.00159
Rb2 -0.00005 0.00024 -0.00036
Rb3 -0.00059 0.00009 -0.00062
Rb4 0.00014 0.00059 -0.00146
Rb5 0.00024 -0.00021 0.00027
Rb6 0.00168 0.00061 0.00070
Rb7 0.00007 0.00118 -0.00110
Rb8 -0.00139 -0.00181 0.00231
Rb9 -0.00009 0.00125 0.00113
Sn1 0.00253 -0.00096 -0.00124
Sn2 -0.00081 -0.00085 0.00166
Sn3 -0.00208 -0.00010 0.00041
Sn4 0.00045 -0.00106 -0.00249

H24 moved by 0.00453 -0.01430 0.00001; energy -63183.040378
H1 0.00114 0.00228 0.00287
H2 -0.00101 0.00029 0.00083
H3 0.00094 -0.00217 0.00237
H4 0.00102 -0.00009 -0.00025
H5 0.00076 0.00062 0.00045
H6 0.00032 0.00042 -0.00069
H7 -0.00099 -0.00016 0.00006
H8 -0.00034 0.00020 0.00058
H9 -0.00034 0.00016 0.00011
H10 0.00033 -0.00279 -0.00171
H11 -0.00001 -0.00050 0.00023
H12 -0.00165 0.00023 0.00026
H13 0.00016 -0.00206 -0.00061
H14 -0.00031 -0.00191 -0.00117
H15 -0.00122 -0.00092 0.00127
H16 -0.00030 -0.00048 0.00060
H17 -0.00042 -0.00006 0.00060
H18 -0.00077 -0.00099 -0.00128
H19 0.00044 -0.00048 0.00073
H20 0.00333 -0.00604 0.00456
H21 0.00062 0.00230 -0.00134
H22 0.00049 -0.00022 -0.00121
H23 -0.00001 0.00065 -0.00021
H24 -0.02415 0.04534 -0.00245
H25 0.00147 0.00266 -0.00007
H26 -0.00073 -0.00005 -0.00256
H27 -0.00070 -0.00001 0.00048
Ca1 0.01778 -0.02099 -0.00236
Ca2 0.00288 0.00223 0.00099
Ca3 -0.00295 0.00062 -0.00012
Ca4 0.00210 -0.00698 0.00093
Ca5 0.00003 -0.01154 0.00067
Rb1 -0.00047 0.00220 0.00105
Rb2 -0.00006 0.00029 -0.00065
Rb3 -0.00058 0.00021 -0.00057
Rb4 0.00004 0.00048 -0.00013
Rb5 0.00033 -0.00034 -0.00035
Rb6 0.00168 0.00051 0.00056
Rb7 0.00003 0.00129 -0.00112
Rb8 0.00071 0.00101 -0.00095
Rb9 0.00013 -0.00210 0.00092
Sn1 0.00250 -0.00088 -0.00125
Sn2 -0.00081 -0.00082 0.00157
Sn3 -0.00186 -0.00027 0.00118
Sn4 0.00044 -0.00117 -0.00284

H24 moved by -0.00016 -0.00342 0.01460; energy -63183.040586
H1 0.00107 0.00218 0.00268
H2 -0.00088 0.00025 0.00106
H3 0.00179 -0.00252 -0.00045
H4 0.00124 -0.00013 0.00032
H5 0.00062 0.00052 0.00077
H6 0.00034 0.00037 -0.00060
H7 -0.00105 -0.00012 0.00053
H8 -0.00061 0.00026 0.00154
H9 -0.00032 0.00022 0.00080
H10 -0.00013 0.00043 -0.00096
H11 -0.00007 0.00006 0.00071
H12 -0.00186 0.00025 0.00091
H13 -0.00012 -0.00018 -0.00161
H14 -0.00025 -0.00182 -0.00101
H15 -0.00051 -0.00014 -0.00037
H16 -0.00019 0.00000 0.00081
H17 -0.00077 -0.00102 0.00081
H18 0.00075 0.00124 -0.00156
H19 0.00041 -0.00044 0.00066
H20 0.00246 -0.00423 -0.00115
H21 -0.00546 0.00000 0.00092
H22 0.00060 0.00015 0.00066
H23 0.00035 0.00135 0.00123
H24 -0.00225 0.01176 -0.02027
H25 0.00146 0.00099 -0.00404
H26 0.00038 0.00081 -0.00248
H27 -0.00054 -0.00015 0.00077
Ca1 0.00051 -0.00175 0.01047
Ca2 0.00201 -0.00111 0.00014
Ca3 -0.00251 -0.00092 0.00075
Ca4 0.00211 -0.00048 0.00890
Ca5 -0.00071 -0.00407 0.00949
Rb1 0.00087 -0.00122 0.00096
Rb2 -0.00004 0.00035 -0.00135
Rb3 -0.00060 0.00010 -0.00144
Rb4 0.00017 -0.00009 -0.00199
Rb5 0.00022 0.00012 -0.00111
Rb6 0.00165 0.00059 -0.00006
Rb7 0.00008 0.00119 -0.00170
Rb8 0.00103 0.00160 0.00094
Rb9 -0.00126 -0.00119 -0.00111
Sn1 0.00280 -0.00095 -0.00167
Sn2 -0.00087 -0.00088 0.00124
Sn3 -0.00237 -0.00024 -0.00005
Sn4 0.00047 -0.00115 -0.00304

H24 moved by 0.00016 0.00342 -0.01460; energy -63183.040589
H1 0.00104 0.00218 0.00254
H2 -0.00115 0.00033 0.00060
H3 -0.00237 0.00268 0.00116
H4 0.00076 -0.00009 -0.00088
H5 0.00109 0.00062 -0.00035
H6 0.00038 0.00039 -0.00044
H7 -0.00096 -0.00029 -0.00027
H8 -0.00010 0.00020 -0.00032
H9 -0.00036 0.00018 -0.00075
H10 0.00069 -0.00050 0.00070
H11 -0.00018 0.00017 -0.00004
H12 -0.00139 0.00016 -0.00047
H13 0.00012 0.00099 0.00048
H14 -0.00022 -0.00175 -0.00087
H15 -0.00111 0.00096 0.00001
H16 -0.00005 0.00010 0.00034
H17 -0.00033 0.00057 -0.00120
H18 -0.00068 -0.00026 0.00183
H19 0.00037 -0.00042 0.00054
H20 -0.00182 0.00460 0.00045
H21 0.00521 0.00003 -0.00246
H22 0.00034 -0.00064 -0.00208
H23 0.00002 -0.00102 -0.00066
H24 0.00216 -0.01243 0.01968
H25 -0.00139 -0.00105 0.00396
H26 -0.00083 -0.00083 0.00119
H27 -0.00101 -0.00006 -0.00042
Ca1 -0.00020 0.00359 -0.00783
Ca2 0.00253 0.00017 -0.00105
Ca3 -0.00287 -0.00296 0.00089
Ca4 0.00048 0.00497 -0.00907
Ca5 0.00049 0.00127 -0.01059
Rb1 -0.00002 0.00040 -0.00153
Rb2 -0.00007 0.00019 0.00035
Rb3 -0.00056 0.00020 0.00026
Rb4 0.00001 0.00114 0.00040
Rb5 0.00035 -0.00066 0.00103
Rb6 0.00171 0.00054 0.00133
Rb7 0.00002 0.00128 -0.00052
Rb8 -0.00172 -0.00241 0.00038
Rb9 0.00128 0.00034 0.00312
Sn1 0.00223 -0.00088 -0.00081
Sn2 -0.00075 -0.00080 0.00200
Sn3 -0.00157 -0.00013 0.00165
Sn4 0.00042 -0.00109 -0.00228

H25 moved by 0.01500 0.00000 0.00001; energy -63183.040496
H1 0.00113 0.00223 0.00274
H2 -0.00103 0.00028 0.00081
H3 -0.00030 0.00100 -0.00023
H4 0.00098 -0.00011 -0.00032
H5 0.00097 0.00058 0.00011
H6 0.00039 0.00038 -0.00048
H7 -0.00103 -0.00020 0.00013
H8 -0.00037 0.00026 0.00065
H9 -0.00033 0.00018 0.00001
H10 0.00100 0.00059 0.00064
H11 -0.00007 0.00019 0.00037
H12 -0.00160 0.00021 0.00018
H13 0.00035 -0.00052 -0.00021
H14 -0.00031 -0.00185 -0.00105
H15 -0.00168 0.00031 0.00005
H16 -0.00016 0.00003 0.00063
H17 -0.00051 0.00033 -0.00079
H18 -0.00010 -0.00106 -0.00055
H19 0.00038 -0.00042 0.00058
H20 0.00332 0.00102 -0.00140
H21 -0.00027 0.00038 0.00193
H22 0.00057 -0.00012 0.00004
H23 0.00034 -0.00041 -0.00025
H24 0.00784 0.00047 0.00159
H25 -0.03450 0.00314 -0.00364
H26 -0.00022 -0.00275 -0.00241
H27 -0.00087 -0.00009 0.00010
Ca1 0.00865 0.00444 0.00232
Ca2 0.00188 -0.00011 -0.00053
Ca3 -0.00251 -0.00275 0.00082
Ca4 0.00497 0.00215 -0.00061
Ca5 0.01083 -0.00562 0.00218
Rb1 0.00020 -0.00186 -0.00095
Rb2 -0.00005 0.00026 -0.00041
Rb3 -0.00059 0.00017 -0.00053
Rb4 0.00013 0.00050 -0.00087
Rb5 0.00028 -0.00022 -0.00013
Rb6 0.00167 0.00058 0.00074
Rb7 0.00004 0.00122 -0.00100
Rb8 -0.00057 0.00072 0.00006
Rb9 0.00098 -0.00050 0.00144
Sn1 0.00256 -0.00096 -0.00121
Sn2 -0.00081 -0.00084 0.00165
Sn3 -0.00201 -0.00015 0.00039
Sn4 0.00043 -0.00109 -0.00257

H25 moved by -0.01500 0.00000 -0.00001; energy -63183.040496
H1 0.00098 0.00213 0.00249
H2 -0.00100 0.00030 0.00085
H3 -0.00027 -0.00087 0.00091
H4 0.00103 -0.00011 -0.00025
H5 0.00074 0.00055 0.00032
H6 0.00034 0.00038 -0.00056
H7 -0.00098 -0.00020 0.00013
H8 -0.00034 0.00020 0.00058
H9 -0.00034 0.00022 0.00003
H10 -0.00043 -0.00066 -0.00089
H11 -0.00018 0.00005 0.00031
H12 -0.00166 0.00020 0.00027
H13 -0.00035 0.00131 -0.00092
H14 -0.00016 -0.00172 -0.00083
H15 0.00005 0.00052 -0.00040
H16 -0.00009 0.00007 0.00053
H17 -0.00059 -0.00078 0.00041
H18 0.00015 0.00204 0.00080
H19 0.00041 -0.00044 0.00062
H20 -0.00269 -0.00066 0.00076
H21 0.00002 -0.00037 -0.00355
H22 0.00037 -0.00036 -0.00145
H23 0.00003 0.00075 0.00082
H24 -0.00749 -0.00139 -0.00194
H25 0.03433 -0.00300 0.00300
H26 -0.00019 0.00270 0.00113
H27 -0.00068 -0.00012 0.00025
Ca1 -0.00839 -0.00223 0.00043
Ca2 0.00266 -0.00083 -0.00039
Ca3 -0.00288 -0.00113 0.00080
Ca4 -0.00304 0.00243 0.00038
Ca5 -0.01057 0.00249 -0.00306
Rb1 0.00062 0.00103 0.00039
Rb2 -0.00006 0.00028 -0.00059
Rb3 -0.00058 0.00013 -0.00066
Rb4 0.00005 0.00057 -0.00072
Rb5 0.00028 -0.00033 0.00005
Rb6 0.00169 0.00055 0.00053
Rb7 0.00006 0.00125 -0.00122
Rb8 -0.00012 -0.00153 0.00129
Rb9 -0.00093 -0.00035 0.00061
Sn1 0.00248 -0.00088 -0.00128
Sn2 -0.00081 -0.00083 0.00159
Sn3 -0.00194 -0.00022 0.00120
Sn4 0.00047 -0.00114 -0.00275

H25 moved by -0.00453 0.01430 -0.00001; energy -63183.040459
H1 0.00087 0.00203 0.00219
H2 -0.00100 0.00029 0.00085
H3 0.00075 0.00209 -0.00087
H4 0.00102 -0.00012 -0.00025
H5 0.00087 0.00054 0.00009
H6 0.00037 0.00025 -0.00033
H7 -0.00101 -0.00028 0.00019
H8 -0.00038 0.00025 0.00069
H9 -0.00034 0.00024 0.00002
H10 0.00063 0.00185 0.00122
H11 -0.00019 0.00066 0.00030
H12 -0.00165 0.00019 0.00026
H13 -0.00059 0.00320 -0.00093
H14 -0.00008 -0.00160 -0.00058
H15 -0.00065 0.00244 -0.00197
H16 0.00000 0.00050 0.00057
H17 -0.00062 -0.00075 -0.00046
H18 -0.00180 0.00348 0.00212
H19 0.00038 -0.00028 0.00048
H20 0.00032 -0.00049 -0.00211
H21 0.00005 -0.00292 -0.00123
H22 0.00060 -0.00048 -0.00044
H23 -0.00012 0.00000 0.00107
H24 -0.00168 -0.00329 -0.00033
H25 0.01282 -0.03700 -0.00205
H26 -0.00220 0.00456 0.00367
H27 -0.00084 -0.00015 -0.00009
Ca1 0.00159 0.01231 0.00331
Ca2 0.00258 -0.00294 -0.00118
Ca3 -0.00285 -0.00365 0.00188
Ca4 0.00019 0.01141 -0.00020
Ca5 -0.00819 0.01185 -0.00345
Rb1 -0.00094 -0.00222 -0.00150
Rb2 -0.00006 0.00027 -0.00049
Rb3 -0.00058 0.00008 -0.00070
Rb4 0.00001 0.00060 -0.00115
Rb5 0.00030 -0.00021 0.00034
Rb6 0.00168 0.00059 0.00061
Rb7 0.00007 0.00121 -0.00127
Rb8 0.00078 -0.00320 0.00236
Rb9 -0.00025 0.00174 0.00103
Sn1 0.00253 -0.00094 -0.00129
Sn2 -0.00082 -0.00085 0.00161
Sn3 -0.00205 -0.00017 0.00056
Sn4 0.00048 -0.00109 -0.00252

H25 moved by 0.00453 -0.01430 0.00001; energy -63183.040458
H1 0.00125 0.00233 0.00304
H2 -0.00102 0.00030 0.00080
H3 -0.00130 -0.00196 0.00155
H4 0.00099 -0.00010 -0.00032
H5 0.00084 0.00059 0.00034
H6 0.00035 0.00051 -0.00072
H7 -0.00100 -0.00012 0.00007
H8 -0.00033 0.00022 0.00054
H9 -0.00034 0.00016 0.00003
H10 -0.00006 -0.00192 -0.00145
H11 -0.00006 -0.00043 0.00038
H12 -0.00161 0.00022 0.00018
H13 0.00059 -0.00240 -0.00019
H14 -0.00039 -0.00197 -0.00131
H15 -0.00097 -0.00162 0.00164
H16 -0.00024 -0.00040 0.00059
H17 -0.00048 0.00032 0.00007
H18 0.00189 -0.00251 -0.00189
H19 0.00040 -0.00058 0.00071
H20 0.00033 0.00088 0.00147
H21 -0.00029 0.00293 -0.00042
H22 0.00034 0.00000 -0.00096
H23 0.00048 0.00032 -0.00050
H24 0.00197 0.00233 -0.00009
H25 -0.01384 0.03720 0.00142
H26 0.00175 -0.00454 -0.00488
H27 -0.00071 -0.00006 0.00044
Ca1 -0.00111 -0.00983 -0.00045
Ca2 0.00197 0.00201 0.00024
Ca3 -0.00253 -0.00023 -0.00027
Ca4 0.00198 -0.00684 -0.00031
Ca5 0.00885 -0.01533 0.00274
Rb1 0.00178 0.00138 0.00095
Rb2 -0.00005 0.00027 -0.00051
Rb3 -0.00059 0.00022 -0.00049
Rb4 0.00016 0.00047 -0.00044
Rb5 0.00027 -0.00035 -0.00042
Rb6 0.00168 0.00053 0.00066
Rb7 0.00002 0.00126 -0.00095
Rb8 -0.00145 0.00239 -0.00099
Rb9 0.00029 -0.00260 0.00104
Sn1 0.00250 -0.00090 -0.00120
Sn2 -0.00081 -0.00082 0.00163
Sn3 -0.00189 -0.00020 0.00103
Sn4 0.00041 -0.00114 -0.00281

H25 moved by -0.00016 -0.00342 0.01460; energy -63183.040539
H1 0.00105 0.00213 0.00263
H2 -0.00087 0.00025 0.00108
H3 -0.00140 -0.00170 -0.00092
H4 0.00127 -0.00012 0.00039
H5 0.00060 0.00045 0.00066
H6 0.00036 0.00040 -0.00056
H7 -0.00116 -0.00014 0.00044
H8 -0.00066 0.00029 0.00174
H9 -0.00031 0.00019 0.00092
H10 0.00006 -0.00047 -0.00102
H11 -0.00015 -0.00008 0.00078
H12 -0.00188 0.00026 0.00100
H13 0.00016 -0.00057 -0.00152
H14 -0.00024 -0.00179 -0.00097
H15 -0.00051 -0.00105 0.00009
H16 -0.00016 0.00000 0.00085
H17 -0.00053 -0.00102 0.00092
H18 -0.00100 0.00216 -0.00170
H19 0.00039 -0.00045 0.00061
H20 -0.00082 -0.00059 -0.00061
H21 0.00472 0.00268 0.00589
H22 0.00114 0.00020 0.00109
H23 0.00024 0.00123 0.00097
H24 -0.00102 -0.00016 -0.00440
H25 -0.00350 0.00586 -0.02805
H26 -0.00030 0.00099 -0.00284
H27 -0.00048 -0.00023 0.00081
Ca1 -0.00043 -0.00098 0.01078
Ca2 0.00227 -0.00041 0.00019
Ca3 -0.00248 -0.00063 0.00072
Ca4 0.00191 0.00029 0.00662
Ca5 0.00353 -0.00611 0.00977
Rb1 -0.00008 -0.00094 0.00177
Rb2 -0.00004 0.00037 -0.00144
Rb3 -0.00061 0.00010 -0.00152
Rb4 0.00012 0.00007 -0.00154
Rb5 0.00027 0.00009 -0.00114
Rb6 0.00163 0.00063 -0.00015
Rb7 0.00008 0.00114 -0.00175
Rb8 -0.00130 0.00141 0.00127
Rb9 -0.00002 -0.00063 0.00187
Sn1 0.00288 -0.00099 -0.00172
Sn2 -0.00088 -0.00089 0.00120
Sn3 -0.00228 -0.00018 -0.00014
Sn4 0.00042 -0.00109 -0.00303

H25 moved by 0.00016 0.00342 -0.01460; energy -63183.040542
H1 0.00106 0.00223 0.00259
H2 -0.00116 0.00034 0.00057
H3 0.00085 0.00185 0.00163
H4 0.00074 -0.00009 -0.00096
H5 0.00111 0.00068 -0.00023
H6 0.00037 0.00036 -0.00049
H7 -0.00086 -0.00026 -0.00018
H8 -0.00005 0.00018 -0.00051
H9 -0.00037 0.00020 -0.00087
H10 0.00050 0.00038 0.00075
H11 -0.00010 0.00031 -0.00011
H12 -0.00137 0.00015 -0.00055
H13 -0.00017 0.00138 0.00039
H14 -0.00023 -0.00178 -0.00090
H15 -0.00110 0.00187 -0.00044
H16 -0.00009 0.00010 0.00030
H17 -0.00056 0.00058 -0.00131
H18 0.00107 -0.00117 0.00198
H19 0.00040 -0.00040 0.00059
H20 0.00144 0.00096 -0.00006
H21 -0.00486 -0.00262 -0.00739
H22 -0.00020 -0.00068 -0.00251
H23 0.00013 -0.00089 -0.00040
H24 0.00131 -0.00079 0.00399
H25 0.00361 -0.00577 0.02776
H26 -0.00012 -0.00105 0.00154
H27 -0.00107 0.00002 -0.00046
Ca1 0.00054 0.00291 -0.00814
Ca2 0.00227 -0.00053 -0.00109
Ca3 -0.00291 -0.00324 0.00092
Ca4 -0.00004 0.00430 -0.00671
Ca5 -0.00351 0.00324 -0.01087
Rb1 0.00092 0.00011 -0.00234
Rb2 -0.00008 0.00017 0.00044
Rb3 -0.00055 0.00020 0.00034
Rb4 0.00005 0.00099 -0.00004
Rb5 0.00030 -0.00064 0.00107
Rb6 0.00173 0.00049 0.00142
Rb7 0.00002 0.00134 -0.00048
Rb8 0.00063 -0.00223 0.00006
Rb9 0.00015 -0.00021 0.00000
Sn1 0.00215 -0.00084 -0.00076
Sn2 -0.00074 -0.00079 0.00204
Sn3 -0.00166 -0.00019 0.00173
Sn4 0.00047 -0.00114 -0.00229

H26 moved by 0.01500 0.00000 0.00001; energy -63183.040387
H1 0.00109 0.00219 0.00265
H2 -0.00103 0.00029 0.00080
H3 0.00060 0.00109 -0.00146
H4 0.00095 -0.00009 -0.00035
H5 0.00093 0.00057 0.00016
H6 0.00040 0.00039 -0.00048
H7 -0.00099 -0.00020 0.00010
H8 -0.00032 0.00024 0.00052
H9 -0.00034 0.00013 0.00002
H10 0.00508 -0.00001 -0.00110
H11 0.00032 -0.00011 0.00024
H12 -0.00158 0.00021 0.00016
H13 -0.00114 0.00285 -0.00011
H14 -0.00026 -0.00182 -0.00096
H15 -0.00093 -0.00045 0.00015
H16 -0.00073 0.00002 0.00052
H17 -0.00038 -0.00008 -0.00043
H18 0.00009 0.00026 -0.00004
H19 0.00036 -0.00043 0.00055
H20 0.00079 0.00045 -0.00011
H21 0.00101 -0.00261 0.00007
H22 0.00040 -0.00024 -0.00085
H23 -0.00161 0.00062 -0.00225
H24 0.00451 0.00138 0.00090
H25 -0.00003 -0.00208 -0.00062
H26 -0.04912 0.00453 0.01703
H27 -0.00085 -0.00004 0.00022
Ca1 0.02687 -0.00307 -0.00523
Ca2 0.00974 -0.00513 -0.00605
Ca3 -0.00331 -0.00208 0.00009
Ca4 0.00760 0.00698 -0.00238
Ca5 -0.00047 -0.00169 -0.00008
Rb1 0.00037 -0.00040 -0.00022
Rb2 -0.00006 0.00027 -0.00041
Rb3 -0.00058 0.00020 -0.00038
Rb4 -0.00056 0.00040 -0.00195
Rb5 0.00032 -0.00009 -0.00025
Rb6 0.00169 0.00056 0.00071
Rb7 0.00005 0.00124 -0.00102
Rb8 0.00107 -0.00091 0.00191
Rb9 -0.00012 -0.00031 0.00124
Sn1 0.00248 -0.00090 -0.00119
Sn2 -0.00079 -0.00084 0.00165
Sn3 -0.00194 -0.00016 0.00087
Sn4 0.00041 -0.00111 -0.00264

H26 moved by -0.01500 0.00000 -0.00001; energy -63183.040404
H1 0.00102 0.00217 0.00258
H2 -0.00100 0.00029 0.00086
H3 -0.00118 -0.00094 0.00211
H4 0.00106 -0.00012 -0.00021
H5 0.00078 0.00056 0.00027
H6 0.00033 0.00037 -0.00056
H7 -0.00103 -0.00020 0.00016
H8 -0.00039 0.00022 0.00071
H9 -0.00033 0.00027 0.00003
H10 -0.00455 0.00000 0.00090
H11 -0.00056 0.00035 0.00043
H12 -0.00168 0.00020 0.00028
H13 0.00112 -0.00207 -0.00103
H14 -0.00021 -0.00175 -0.00092
H15 -0.00069 0.00127 -0.00049
H16 0.00049 0.00008 0.00064
H17 -0.00072 -0.00035 0.00004
H18 -0.00002 0.00072 0.00029
H19 0.00043 -0.00043 0.00065
H20 -0.00015 -0.00008 -0.00053
H21 -0.00122 0.00263 -0.00162
H22 0.00053 -0.00024 -0.00056
H23 0.00202 -0.00028 0.00279
H24 -0.00420 -0.00242 -0.00132
H25 0.00001 0.00207 0.00055
H26 0.04653 -0.00431 -0.01777
H27 -0.00070 -0.00017 0.00013
Ca1 -0.02453 0.00473 0.00737
Ca2 -0.00519 0.00425 0.00518
Ca3 -0.00207 -0.00183 0.00153
Ca4 -0.00539 -0.00241 0.00182
Ca5 0.00033 -0.00100 -0.00102
Rb1 0.00047 -0.00041 -0.00033
Rb2 -0.00005 0.00027 -0.00060
Rb3 -0.00059 0.00010 -0.00081
Rb4 0.00074 0.00067 0.00035
Rb5 0.00025 -0.00045 0.00017
Rb6 0.00168 0.00056 0.00056
Rb7 0.00005 0.00123 -0.00120
Rb8 -0.00175 0.00010 -0.00056
Rb9 0.00017 -0.00055 0.00083
Sn1 0.00255 -0.00093 -0.00130
Sn2 -0.00083 -0.00084 0.00158
Sn3 -0.00200 -0.00021 0.00072
Sn4 0.00048 -0.00113 -0.00268

H26 moved by -0.00453 0.01430 -0.00001; energy -63183.040308
H1 0.00102 0.00214 0.00253
H2 -0.00100 0.00027 0.00087
H3 -0.00027 -0.00126 0.00092
H4 0.00098 -0.00013 -0.00033
H5 0.00081 0.00050 0.00013
H6 0.00035 0.00038 -0.00052
H7 -0.00102 -0.00020 0.00019
H8 -0.00041 0.00019 0.00084
H9 -0.00033 0.00032 0.00008
H10 -0.00203 -0.00114 0.00034
H11 -0.00137 0.00041 0.00177
H12 -0.00160 0.00019 0.00016
H13 0.00149 0.00679 0.00039
H14 -0.00021 -0.00172 -0.00091
H15 -0.00133 0.00273 -0.00057
H16 0.00077 0.00053 0.00180
H17 -0.00040 0.00126 -0.00170
H18 -0.00019 0.00169 0.00014
H19 0.00041 -0.00045 0.00061
H20 0.00105 0.00289 0.00019
H21 -0.00198 0.00177 -0.00172
H22 0.00055 -0.00017 -0.00036
H23 0.00114 -0.00190 -0.00058
H24 0.00039 -0.00051 0.00040
H25 -0.00257 0.00431 0.00196
H26 0.01866 -0.05653 -0.01083
H27 -0.00072 -0.00022 0.00000
Ca1 -0.00965 0.01014 0.00373
Ca2 -0.00323 0.01796 0.00998
Ca3 -0.00345 -0.00417 0.00024
Ca4 0.00174 0.01964 -0.00559
Ca5 0.00117 -0.00517 0.00008
Rb1 0.00015 -0.00138 0.00003
Rb2 -0.00005 0.00003 -0.00055
Rb3 -0.00057 0.00040 -0.00088
Rb4 0.00029 0.00143 -0.00037
Rb5 0.00030 -0.00108 0.00010
Rb6 0.00168 0.00057 0.00059
Rb7 0.00005 0.00122 -0.00112
Rb8 -0.00095 0.00159 -0.00061
Rb9 0.00014 -0.00030 0.00032
Sn1 0.00257 -0.00092 -0.00137
Sn2 -0.00082 -0.00084 0.00167
Sn3 -0.00203 -0.00017 0.00058
Sn4 0.00047 -0.00111 -0.00261

H26 moved by 0.00453 -0.01430 0.00001; energy -63183.040306
H1 0.00110 0.00222 0.00269
H2 -0.00102 0.00031 0.00079
H3 -0.00031 0.00139 -0.00023
H4 0.00102 -0.00009 -0.00023
H5 0.00090 0.00063 0.00030
H6 0.00038 0.00038 -0.00052
H7 -0.00100 -0.00020 0.00007
H8 -0.00030 0.00028 0.00039
H9 -0.00034 0.00008 -0.00002
H10 0.00257 0.00106 -0.00057
H11 0.00111 -0.00018 -0.00108
H12 -0.00166 0.00023 0.00029
H13 -0.00147 -0.00596 -0.00150
H14 -0.00026 -0.00186 -0.00097
H15 -0.00029 -0.00191 0.00023
H16 -0.00100 -0.00044 -0.00064
H17 -0.00070 -0.00171 0.00134
H18 0.00027 -0.00071 0.00010
H19 0.00038 -0.00041 0.00058
H20 -0.00043 -0.00253 -0.00085
H21 0.00180 -0.00174 0.00017
H22 0.00039 -0.00031 -0.00105
H23 -0.00073 0.00224 0.00106
H24 -0.00005 -0.00038 -0.00080
H25 0.00262 -0.00440 -0.00208
H26 -0.01867 0.05668 0.00841
H27 -0.00083 0.00001 0.00034
Ca1 0.00999 -0.00809 -0.00111
Ca2 0.00742 -0.01812 -0.01007
Ca3 -0.00194 0.00031 0.00139
Ca4 0.00012 -0.01612 0.00552
Ca5 -0.00132 0.00246 -0.00117
Rb1 0.00070 0.00056 -0.00057
Rb2 -0.00006 0.00050 -0.00046
Rb3 -0.00059 -0.00010 -0.00030
Rb4 -0.00011 -0.00036 -0.00122
Rb5 0.00026 0.00053 -0.00019
Rb6 0.00169 0.00055 0.00067
Rb7 0.00005 0.00125 -0.00110
Rb8 0.00026 -0.00240 0.00192
Rb9 -0.00010 -0.00056 0.00175
Sn1 0.00246 -0.00091 -0.00112
Sn2 -0.00081 -0.00084 0.00156
Sn3 -0.00191 -0.00020 0.00101
Sn4 0.00043 -0.00113 -0.00271

H26 moved by -0.00016 -0.00342 0.01460; energy -63183.040459
H1 0.00111 0.00223 0.00279
H2 -0.00090 0.00026 0.00105
H3 -0.00127 0.00010 0.00065
H4 0.00128 -0.00019 0.00031
H5 0.00067 0.00073 0.00095
H6 0.00035 0.00029 -0.00057
H7 -0.00110 -0.00018 0.00031
H8 -0.00057 0.00025 0.00139
H9 -0.00033 0.00040 0.00055
H10 0.00058 -0.00013 -0.00246
H11 -0.00064 0.00063 0.00045
H12 -0.00190 0.00019 0.00088
H13 -0.00080 -0.00225 -0.00386
H14 -0.00026 -0.00198 -0.00097
H15 -0.00061 0.00082 -0.00125
H16 0.00028 0.00092 0.00064
H17 -0.00063 -0.00110 -0.00019
H18 -0.00009 -0.00001 -0.00027
H19 0.00041 -0.00031 0.00064
H20 -0.00070 -0.00101 -0.00228
H21 0.00194 -0.00176 -0.00218
H22 0.00069 -0.00010 -0.00004
H23 -0.00325 -0.00051 0.00690
H24 0.00087 0.00173 -0.00171
H25 -0.00109 0.00293 -0.00177
H26 0.01647 0.00878 -0.03752
H27 -0.00062 0.00010 0.00112
Ca1 -0.00711 0.00021 0.00980
Ca2 -0.00090 0.00321 0.01303
Ca3 -0.00231 -0.00212 0.00248
Ca4 -0.00076 -0.00730 0.01369
Ca5 -0.00030 -0.00108 0.00166
Rb1 0.00039 0.00022 0.00004
Rb2 -0.00005 0.00034 -0.00114
Rb3 -0.00059 -0.00020 -0.00149
Rb4 -0.00074 0.00027 -0.00219
Rb5 0.00024 -0.00005 -0.00027
Rb6 0.00165 0.00051 0.00000
Rb7 0.00008 0.00130 -0.00178
Rb8 0.00028 -0.00194 0.00514
Rb9 0.00014 -0.00091 0.00049
Sn1 0.00275 -0.00090 -0.00164
Sn2 -0.00087 -0.00086 0.00127
Sn3 -0.00220 -0.00030 0.00051
Sn4 0.00044 -0.00121 -0.00315

H26 moved by 0.00016 0.00342 -0.01460; energy -63183.040477
H1 0.00100 0.00213 0.00243
H2 -0.00113 0.00032 0.00061
H3 0.00073 0.00003 0.00004
H4 0.00073 -0.00003 -0.00087
H5 0.00104 0.00040 -0.00053
H6 0.00037 0.00047 -0.00047
H7 -0.00092 -0.00022 -0.00005
H8 -0.00014 0.00021 -0.00017
H9 -0.00034 0.00000 -0.00050
H10 0.00000 0.00005 0.00220
H11 0.00040 -0.00039 0.00021
H12 -0.00136 0.00022 -0.00044
H13 0.00080 0.00303 0.00275
H14 -0.00020 -0.00158 -0.00091
H15 -0.00101 0.00000 0.00090
H16 -0.00052 -0.00083 0.00050
H17 -0.00047 0.00067 -0.00021
H18 0.00017 0.00100 0.00054
H19 0.00037 -0.00055 0.00056
H20 0.00132 0.00137 0.00162
H21 -0.00214 0.00179 0.00061
H22 0.00025 -0.00038 -0.00136
H23 0.00357 0.00083 -0.00626
H24 -0.00053 -0.00264 0.00133
H25 0.00111 -0.00297 0.00172
H26 -0.01642 -0.00865 0.03629
H27 -0.00092 -0.00031 -0.00078
Ca1 0.00717 0.00177 -0.00705
Ca2 0.00532 -0.00390 -0.01386
Ca3 -0.00307 -0.00175 -0.00085
Ca4 0.00283 0.01134 -0.01411
Ca5 0.00015 -0.00162 -0.00276
Rb1 0.00045 -0.00104 -0.00060
Rb2 -0.00006 0.00019 0.00013
Rb3 -0.00058 0.00049 0.00030
Rb4 0.00090 0.00079 0.00060
Rb5 0.00033 -0.00049 0.00020
Rb6 0.00171 0.00062 0.00126
Rb7 0.00002 0.00117 -0.00044
Rb8 -0.00105 0.00127 -0.00419
Rb9 -0.00010 0.00005 0.00157
Sn1 0.00228 -0.00094 -0.00084
Sn2 -0.00075 -0.00082 0.00197
Sn3 -0.00174 -0.00007 0.00108
Sn4 0.00046 -0.00102 -0.00217

H27 moved by 0.01500 0.00000 0.00001; energy -63183.040200
H1 0.00115 0.00220 0.00260
H2 -0.00101 0.00033 0.00084
H3 0.00027 0.00034 0.00119
H4 0.00109 -0.00016 -0.00009
H5 0.01081 0.00183 0.00779
H6 0.00010 0.00014 -0.00081
H7 -0.00144 -0.00024 -0.00019
H8 -0.00033 0.00015 0.00065
H9 -0.00036 0.00027 0.00028
H10 0.00030 0.00001 0.00013
H11 -0.00012 0.00012 0.00059
H12 -0.00170 0.00020 0.00043
H13 -0.00002 0.00041 -0.00036
H14 -0.00028 -0.00151 -0.00087
H15 -0.00083 0.00039 0.00000
H16 -0.00013 0.00005 0.00080
H17 -0.00056 -0.00024 0.00006
H18 -0.00008 0.00029 0.00025
H19 0.00115 0.00123 0.00112
H20 0.00034 0.00016 -0.00015
H21 -0.00010 -0.00003 -0.00052
H22 0.00016 -0.00013 -0.00146
H23 0.00019 0.00019 0.00053
H24 0.00025 -0.00053 0.00003
H25 -0.00008 -0.00013 0.00024
H26 -0.00029 0.00003 -0.00047
H27 -0.07282 -0.00906 -0.05892
Ca1 0.00012 0.00105 0.00065
Ca2 0.00226 -0.00048 -0.00083
Ca3 -0.00270 -0.00196 0.00044
Ca4 0.00110 0.00229 -0.00067
Ca5 -0.00009 -0.00124 -0.00094
Rb1 0.00029 -0.00062 -0.00038
Rb2 -0.00005 0.00022 -0.00089
Rb3 -0.00058 0.00017 -0.00085
Rb4 0.00009 0.00055 -0.00111
Rb5 0.00027 -0.00030 -0.00037
Rb6 0.00081 0.00062 0.00162
Rb7 0.00030 0.00141 -0.00072
Rb8 0.00126 -0.00112 -0.00096
Rb9 0.00113 -0.00172 0.00228
Sn1 0.00252 -0.00056 -0.00126
Sn2 -0.00075 -0.00088 0.00160
Sn3 -0.00152 0.00010 0.00147
Sn4 0.05988 0.00617 0.04720

H27 moved by -0.01500 0.00000 -0.00001; energy -63183.040215
H1 0.00097 0.00216 0.00263
H2 -0.00102 0.00025 0.00081
H3 -0.00082 -0.00020 -0.00050
H4 0.00092 -0.00006 -0.00047
H5 -0.00937 -0.00070 -0.00744
H6 0.00062 0.00059 -0.00024
H7 -0.00058 -0.00017 0.00044
H8 -0.00038 0.00032 0.00058
H9 -0.00032 0.00014 -0.00024
H10 0.00027 -0.00008 -0.00037
H11 -0.00014 0.00012 0.00008
H12 -0.00155 0.00021 0.00001
H13 0.00002 0.00040 -0.00076
H14 -0.00019 -0.00206 -0.00102
H15 -0.00080 0.00043 -0.00035
H16 -0.00012 0.00005 0.00035
H17 -0.00054 -0.00020 -0.00044
H18 0.00015 0.00069 0.00000
H19 -0.00036 -0.00204 0.00009
H20 0.00029 0.00021 -0.00050
H21 -0.00010 0.00005 -0.00103
H22 0.00077 -0.00034 0.00004
H23 0.00018 0.00014 0.00004
H24 0.00008 -0.00041 -0.00043
H25 0.00011 0.00007 -0.00032
H26 -0.00015 -0.00005 -0.00080
H27 0.07289 0.00941 0.06228
Ca1 0.00004 0.00092 0.00202
Ca2 0.00228 -0.00046 -0.00010
Ca3 -0.00269 -0.00192 0.00118
Ca4 0.00109 0.00226 0.00013
Ca5 -0.00006 -0.00145 -0.00016
Rb1 0.00055 -0.00020 -0.00018
Rb2 -0.00006 0.00032 -0.00012
Rb3 -0.00058 0.00012 -0.00034
Rb4 0.00008 0.00051 -0.00048
Rb5 0.00030 -0.00025 0.00028
Rb6 0.00253 0.00050 -0.00033
Rb7 -0.00020 0.00106 -0.00149
Rb8 -0.00192 0.00031 0.00232
Rb9 -0.00103 0.00079 -0.00017
Sn1 0.00252 -0.00126 -0.00123
Sn2 -0.00087 -0.00080 0.00163
Sn3 -0.00242 -0.00046 0.00012
Sn4 -0.06040 -0.00893 -0.05554

H27 moved by -0.00453 0.01430 -0.00001; energy -63183.040629
H1 0.00107 0.00183 0.00242
H2 -0.00099 0.00025 0.00088
H3 -0.00039 -0.00018 0.00021
H4 0.00094 0.00021 -0.00051
H5 -0.00403 0.00008 -0.00409
H6 0.00047 0.00177 -0.00084
H7 -0.00123 -0.00163 0.00026
H8 -0.00045 0.00026 0.00094
H9 -0.00033 0.00016 0.00003
H10 0.00027 -0.00005 -0.00011
H11 -0.00013 0.00011 0.00035
H12 -0.00159 0.00039 0.00023
H13 0.00001 0.00046 -0.00055
H14 -0.00023 -0.00187 -0.00092
H15 -0.00081 0.00044 -0.00019
H16 -0.00012 0.00004 0.00059
H17 -0.00055 -0.00021 -0.00024
H18 0.00010 0.00090 0.00000
H19 0.00147 0.00023 0.00108
H20 0.00031 0.00021 -0.00036
H21 -0.00009 -0.00001 -0.00084
H22 0.00051 -0.00146 -0.00051
H23 0.00017 0.00016 0.00028
H24 0.00011 -0.00056 -0.00033
H25 0.00006 -0.00004 -0.00026
H26 -0.00014 -0.00012 -0.00050
H27 0.01206 -0.01378 0.00460
Ca1 0.00007 0.00121 0.00144
Ca2 0.00227 -0.00051 -0.00055
Ca3 -0.00270 -0.00195 0.00082
Ca4 0.00109 0.00233 -0.00015
Ca5 -0.00005 -0.00148 -0.00036
Rb1 0.00046 -0.00080 -0.00013
Rb2 -0.00006 0.00045 -0.00021
Rb3 -0.00059 0.00013 -0.00064
Rb4 0.00008 0.00051 -0.00082
Rb5 0.00028 -0.00026 0.00001
Rb6 0.00216 0.00121 -0.00005
Rb7 -0.00009 0.00049 -0.00118
Rb8 -0.00179 0.00054 0.00305
Rb9 -0.00169 0.00214 0.00012
Sn1 0.00267 -0.00064 -0.00187
Sn2 -0.00112 -0.00153 0.00191
Sn3 0.00334 0.00564 0.00528
Sn4 -0.01078 0.00491 -0.00826

H27 moved by 0.00453 -0.01430 0.00001; energy -63183.040623
H1 0.00104 0.00253 0.00280
H2 -0.00104 0.00033 0.00078
H3 -0.00017 0.00032 0.00047
H4 0.00107 -0.00043 -0.00005
H5 0.00572 0.00101 0.00454
H6 0.00026 -0.00100 -0.00020
H7 -0.00079 0.00122 0.00000
H8 -0.00026 0.00021 0.00029
H9 -0.00035 0.00024 0.00002
H10 0.00030 -0.00002 -0.00013
H11 -0.00012 0.00013 0.00033
H12 -0.00167 0.00002 0.00022
H13 -0.00002 0.00035 -0.00057
H14 -0.00024 -0.00169 -0.00095
H15 -0.00081 0.00038 -0.00015
H16 -0.00013 0.00005 0.00057
H17 -0.00055 -0.00023 -0.00014
H18 -0.00002 0.00008 0.00025
H19 -0.00065 -0.00105 0.00012
H20 0.00032 0.00016 -0.00029
H21 -0.00011 0.00003 -0.00071
H22 0.00042 0.00095 -0.00090
H23 0.00019 0.00017 0.00029
H24 0.00021 -0.00038 -0.00006
H25 -0.00003 -0.00002 0.00017
H26 -0.00030 0.00010 -0.00076
H27 -0.01440 0.01370 -0.00510
Ca1 0.00008 0.00076 0.00124
Ca2 0.00227 -0.00043 -0.00038
Ca3 -0.00268 -0.00192 0.00079
Ca4 0.00110 0.00222 -0.00039
Ca5 -0.00010 -0.00122 -0.00075
Rb1 0.00039 -0.00002 -0.00042
Rb2 -0.00005 0.00008 -0.00081
Rb3 -0.00057 0.00017 -0.00055
Rb4 0.00010 0.00056 -0.00077
Rb5 0.00029 -0.00029 -0.00009
Rb6 0.00119 -0.00009 0.00132
Rb7 0.00019 0.00196 -0.00102
Rb8 0.00110 -0.00136 -0.00165
Rb9 0.00185 -0.00312 0.00203
Sn1 0.00237 -0.00119 -0.00062
Sn2 -0.00050 -0.00015 0.00133
Sn3 -0.00727 -0.00604 -0.00365
Sn4 0.01235 -0.00708 0.00356

H27 moved by -0.00016 -0.00342 0.01460; energy -63183.040189
H1 0.00105 0.00221 0.00256
H2 -0.00105 0.00033 0.00081
H3 0.00043 0.00031 0.00141
H4 0.00127 -0.00046 0.00042
H5 -0.00387 -0.00066 -0.00456
H6 -0.00023 -0.00022 -0.00056
H7 -0.00091 0.00039 -0.00045
H8 -0.00024 0.00005 0.00055
H9 -0.00035 0.00048 0.00073
H10 0.00027 0.00007 0.00059
H11 -0.00011 0.00015 0.00110
H12 -0.00184 0.00027 0.00068
H13 0.00006 0.00053 0.00010
H14 -0.00022 -0.00160 -0.00084
H15 -0.00086 0.00039 0.00033
H16 -0.00013 0.00007 0.00125
H17 -0.00057 -0.00028 0.00059
H18 0.00001 0.00075 0.00030
H19 0.00076 -0.00014 0.00057
H20 0.00041 0.00013 0.00014
H21 -0.00008 -0.00010 -0.00010
H22 -0.00055 -0.00019 -0.00300
H23 0.00017 0.00020 0.00106
H24 0.00021 -0.00074 0.00034
H25 -0.00006 -0.00032 0.00055
H26 -0.00019 -0.00015 0.00024
H27 -0.05534 -0.00937 -0.08014
Ca1 0.00003 0.00133 -0.00036
Ca2 0.00229 -0.00061 -0.00181
Ca3 -0.00275 -0.00205 -0.00028
Ca4 0.00113 0.00250 -0.00140
Ca5 -0.00010 -0.00124 -0.00140
Rb1 0.00036 -0.00096 -0.00038
Rb2 0.00001 0.00000 -0.00199
Rb3 -0.00058 0.00023 -0.00131
Rb4 0.00010 0.00063 -0.00172
Rb5 0.00025 -0.00036 -0.00103
Rb6 0.00089 -0.00056 0.00091
Rb7 0.00045 0.00191 0.00023
Rb8 -0.00225 0.00140 0.00500
Rb9 0.00051 -0.00058 0.00237
Sn1 0.00264 -0.00013 -0.00087
Sn2 -0.00038 -0.00050 0.00128
Sn3 -0.00318 -0.00306 0.00101
Sn4 0.06254 0.00994 0.07710

H27 moved by 0.00016 0.00342 -0.01460; energy -63183.040175
H1 0.00107 0.00215 0.00267
H2 -0.00098 0.00025 0.00085
H3 -0.00098 -0.00017 -0.00072
H4 0.00074 0.00025 -0.00099
H5 0.00572 0.00183 0.00500
H6 0.00095 0.00097 -0.00048
H7 -0.00111 -0.00080 0.00070
H8 -0.00047 0.00041 0.00068
H9 -0.00032 -0.00008 -0.00067
H10 0.00030 -0.00014 -0.00083
H11 -0.00014 0.00008 -0.00042
H12 -0.00142 0.00013 -0.00023
H13 -0.00006 0.00028 -0.00122
H14 -0.00025 -0.00197 -0.00105
H15 -0.00076 0.00043 -0.00067
H16 -0.00011 0.00003 -0.00009
H17 -0.00053 -0.00016 -0.00097
H18 0.00006 0.00023 -0.00006
H19 0.00001 -0.00072 0.00062
H20 0.00022 0.00024 -0.00078
H21 -0.00012 0.00012 -0.00145
H22 0.00148 -0.00032 0.00157
H23 0.00019 0.00013 -0.00048
H24 0.00011 -0.00020 -0.00073
H25 0.00009 0.00025 -0.00063
H26 -0.00025 0.00013 -0.00150
H27 0.05685 0.01005 0.08233
Ca1 0.00012 0.00065 0.00302
Ca2 0.00225 -0.00033 0.00087
Ca3 -0.00264 -0.00183 0.00190
Ca4 0.00106 0.00206 0.00085
Ca5 -0.00005 -0.00145 0.00030
Rb1 0.00049 0.00014 -0.00015
Rb2 -0.00012 0.00053 0.00098
Rb3 -0.00059 0.00006 0.00012
Rb4 0.00008 0.00043 0.00012
Rb5 0.00031 -0.00019 0.00094
Rb6 0.00247 0.00168 0.00034
Rb7 -0.00036 0.00057 -0.00247
Rb8 0.00145 -0.00210 -0.00338
Rb9 -0.00042 -0.00033 -0.00027
Sn1 0.00240 -0.00169 -0.00162
Sn2 -0.00125 -0.00118 0.00196
Sn3 -0.00072 0.00275 0.00060
Sn4 -0.06479 -0.01318 -0.08457

Ca1 moved by 0.01500 0.00000 0.00001; energy -63183.040003
H1 0.00105 0.00220 0.00262
H2 -0.00101 0.00029 0.00084
H3 0.00567 0.00135 -0.00187
H4 0.00102 -0.00010 -0.00027
H5 0.00079 0.00053 0.00025
H6 0.00033 0.00040 -0.00062
H7 -0.00098 -0.00018 0.00018
H8 -0.00036 0.00022 0.00063
H9 -0.00036 0.00019 0.00009
H10 0.01019 0.01030 0.00815
H11 -0.00057 -0.00026 0.00008
H12 -0.00165 0.00022 0.00025
H13 0.00008 0.00476 0.00078
H14 -0.00023 -0.00175 -0.00099
H15 -0.00153 0.00006 -0.00039
H16 0.00008 0.00016 0.00106
H17 -0.00046 -0.00054 -0.00004
H18 0.00049 0.00055 -0.00016
H19 0.00043 -0.00047 0.00069
H20 0.00007 0.00114 -0.00063
H21 0.00675 0.00017 -0.00083
H22 0.00035 -0.00023 -0.00072
H23 -0.00272 -0.00022 0.00056
H24 0.01857 -0.01442 -0.00289
H25 0.00846 0.00397 0.00049
H26 0.02431 -0.00202 -0.00794
H27 -0.00074 -0.00010 0.00013
Ca1 -0.09982 -0.00551 0.00730
Ca2 0.01112 0.00089 -0.00059
Ca3 -0.00443 -0.00094 0.00061
Ca4 0.01919 0.00715 -0.00476
Ca5 -0.00221 -0.00563 -0.00016
Rb1 0.00040 0.00012 -0.00035
Rb2 -0.00008 0.00027 -0.00058
Rb3 -0.00057 0.00017 -0.00062
Rb4 -0.00125 0.00064 -0.00014
Rb5 0.00037 -0.00040 -0.00017
Rb6 0.00168 0.00056 0.00059
Rb7 0.00004 0.00124 -0.00113
Rb8 0.00906 -0.00085 0.00163
Rb9 -0.00171 -0.00084 0.00049
Sn1 0.00252 -0.00091 -0.00126
Sn2 -0.00081 -0.00083 0.00158
Sn3 -0.00200 -0.00022 0.00077
Sn4 0.00046 -0.00113 -0.00268

Ca1 moved by -0.01500 0.00000 -0.00001; energy -63183.039991
H1 0.00106 0.00216 0.00260
H2 -0.00102 0.00030 0.00082
H3 -0.00631 -0.00130 0.00273
H4 0.00099 -0.00012 -0.00029
H5 0.00092 0.00061 0.00018
H6 0.00039 0.00035 -0.00042
H7 -0.00103 -0.00022 0.00008
H8 -0.00035 0.00024 0.00060
H9 -0.00032 0.00020 -0.00004
H10 -0.00966 -0.01010 -0.00817
H11 0.00033 0.00050 0.00061
H12 -0.00160 0.00019 0.00019
H13 -0.00013 -0.00400 -0.00192
H14 -0.00024 -0.00182 -0.00089
H15 -0.00009 0.00076 0.00005
H16 -0.00033 -0.00006 0.00010
H17 -0.00064 0.00012 -0.00035
H18 -0.00042 0.00041 0.00041
H19 0.00035 -0.00038 0.00050
H20 0.00056 -0.00078 0.00000
H21 -0.00695 -0.00006 -0.00078
H22 0.00059 -0.00025 -0.00069
H23 0.00309 0.00054 -0.00003
H24 -0.01751 0.01255 0.00230
H25 -0.00858 -0.00426 -0.00063
H26 -0.02709 0.00231 0.00720
H27 -0.00081 -0.00011 0.00022
Ca1 0.10206 0.00818 -0.00538
Ca2 -0.00664 -0.00170 -0.00021
Ca3 -0.00094 -0.00299 0.00099
Ca4 -0.01711 -0.00293 0.00437
Ca5 0.00205 0.00301 -0.00096
Rb1 0.00044 -0.00093 -0.00019
Rb2 -0.00003 0.00026 -0.00043
Rb3 -0.00060 0.00013 -0.00057
Rb4 0.00143 0.00043 -0.00148
Rb5 0.00020 -0.00015 0.00009
Rb6 0.00168 0.00057 0.00068
Rb7 0.00006 0.00123 -0.00109
Rb8 -0.00973 0.00011 -0.00041
Rb9 0.00175 -0.00001 0.00161
Sn1 0.00252 -0.00092 -0.00123
Sn2 -0.00081 -0.00085 0.00165
Sn3 -0.00194 -0.00015 0.00082
Sn4 0.00043 -0.00110 -0.00264

Ca1 moved by -0.00453 0.01430 -0.00001; energy -63183.040041
H1 0.00109 0.00227 0.00280
H2 -0.00102 0.00031 0.00079
H3 -0.00041 0.01202 -0.00944
H4 0.00103 -0.00008 -0.00019
H5 0.00079 0.00079 0.00051
H6 0.00029 0.00036 -0.00068
H7 -0.00102 -0.00023 -0.00006
H8 -0.00028 0.00026 0.00038
H9 -0.00032 -0.00001 0.00011
H10 0.00767 0.01576 0.00928
H11 -0.00020 -0.00037 -0.00091
H12 -0.00166 0.00023 0.00032
H13 0.00501 -0.00932 -0.00303
H14 -0.00028 -0.00191 -0.00106
H15 -0.00027 -0.00304 -0.00042
H16 0.00003 -0.00068 -0.00139
H17 -0.00054 -0.00180 0.00044
H18 0.00024 -0.00246 0.00000
H19 0.00046 -0.00038 0.00075
H20 0.00008 -0.00328 0.00041
H21 -0.00165 0.00804 -0.00171
H22 0.00032 -0.00051 -0.00159
H23 0.00066 0.00260 0.00021
H24 -0.01579 0.02203 0.00217
H25 0.00049 0.01055 0.00068
H26 -0.01185 0.00855 0.00274
H27 -0.00073 0.00014 0.00058
Ca1 0.02351 -0.09280 -0.00074
Ca2 -0.00302 -0.00057 0.00473
Ca3 -0.00040 0.00498 0.00533
Ca4 0.00183 0.00457 -0.00639
Ca5 -0.00363 0.02366 -0.00215
Rb1 0.00130 0.00489 -0.00207
Rb2 -0.00004 0.00050 -0.00049
Rb3 -0.00062 -0.00009 -0.00035
Rb4 0.00057 -0.00161 -0.00036
Rb5 0.00020 0.00092 -0.00046
Rb6 0.00169 0.00047 0.00066
Rb7 0.00003 0.00137 -0.00118
Rb8 -0.00415 -0.00281 -0.00304
Rb9 0.00037 -0.00009 0.00582
Sn1 0.00242 -0.00084 -0.00111
Sn2 -0.00081 -0.00080 0.00153
Sn3 -0.00182 -0.00036 0.00139
Sn4 0.00045 -0.00122 -0.00280

Ca1 moved by 0.00453 -0.01430 0.00001; energy -63183.040001
H1 0.00102 0.00208 0.00242
H2 -0.00101 0.00027 0.00087
H3 -0.00008 -0.01189 0.00991
H4 0.00098 -0.00014 -0.00037
H5 0.00092 0.00034 -0.00008
H6 0.00043 0.00040 -0.00036
H7 -0.00099 -0.00017 0.00032
H8 -0.00043 0.00020 0.00085
H9 -0.00035 0.00041 -0.00006
H10 -0.00680 -0.01562 -0.00921
H11 -0.00005 0.00063 0.00159
H12 -0.00160 0.00018 0.00012
H13 -0.00493 0.01002 0.00184
H14 -0.00019 -0.00165 -0.00082
H15 -0.00133 0.00386 0.00005
H16 -0.00027 0.00078 0.00252
H17 -0.00055 0.00135 -0.00082
H18 -0.00015 0.00344 0.00027
H19 0.00032 -0.00047 0.00045
H20 0.00053 0.00361 -0.00105
H21 0.00142 -0.00840 0.00047
H22 0.00062 0.00003 0.00019
H23 -0.00029 -0.00227 0.00037
H24 0.01733 -0.02405 -0.00281
H25 -0.00072 -0.01112 -0.00089
H26 0.01111 -0.00864 -0.00394
H27 -0.00082 -0.00035 -0.00023
Ca1 -0.02445 0.09710 0.00330
Ca2 0.00742 -0.00044 -0.00560
Ca3 -0.00492 -0.00880 -0.00360
Ca4 0.00045 0.00005 0.00583
Ca5 0.00352 -0.02676 0.00106
Rb1 -0.00044 -0.00566 0.00148
Rb2 -0.00007 0.00004 -0.00052
Rb3 -0.00055 0.00039 -0.00084
Rb4 -0.00039 0.00267 -0.00126
Rb5 0.00036 -0.00147 0.00039
Rb6 0.00167 0.00066 0.00060
Rb7 0.00007 0.00110 -0.00104
Rb8 0.00345 0.00194 0.00439
Rb9 -0.00034 -0.00074 -0.00378
Sn1 0.00261 -0.00099 -0.00138
Sn2 -0.00081 -0.00088 0.00171
Sn3 -0.00212 -0.00001 0.00020
Sn4 0.00045 -0.00101 -0.00252

Ca1 moved by -0.00016 -0.00342 0.01460; energy -63183.040024
H1 0.00103 0.00208 0.00230
H2 -0.00126 0.00034 0.00038
H3 -0.00381 -0.01459 0.03438
H4 0.00058 -0.00001 -0.00146
H5 0.00146 0.00041 -0.00118
H6 0.00051 0.00042 -0.00016
H7 -0.00086 -0.00028 -0.00028
H8 0.00005 0.00014 -0.00117
H9 -0.00035 0.00010 -0.00134
H10 0.00710 0.00905 0.01479
H11 -0.00002 -0.00040 0.00024
H12 -0.00122 0.00022 -0.00118
H13 -0.00039 0.00025 0.00393
H14 -0.00019 -0.00159 -0.00071
H15 -0.00099 0.00076 0.00119
H16 0.00023 -0.00135 0.00019
H17 -0.00056 0.00061 -0.00046
H18 0.00011 0.00147 0.00200
H19 0.00024 -0.00046 0.00025
H20 0.00044 0.00045 0.00178
H21 -0.00165 -0.00422 0.00983
H22 -0.00003 -0.00055 -0.00187
H23 0.00015 -0.00046 -0.00084
H24 -0.00044 -0.00180 0.00924
H25 0.00010 -0.00071 0.00972
H26 -0.00566 -0.00134 0.00762
H27 -0.00145 -0.00027 -0.00164
Ca1 0.00878 0.02370 -0.09508
Ca2 0.00003 0.00438 -0.00192
Ca3 -0.00274 -0.00034 -0.00078
Ca4 -0.00478 -0.00718 -0.00335
Ca5 0.00122 -0.00678 -0.00763
Rb1 0.00013 -0.00337 -0.00116
Rb2 -0.00007 0.00020 0.00086
Rb3 -0.00057 0.00042 0.00106
Rb4 0.00072 0.00189 0.00780
Rb5 0.00033 -0.00101 0.00129
Rb6 0.00174 0.00066 0.00194
Rb7 0.00002 0.00113 0.00018
Rb8 0.00207 -0.00340 0.00365
Rb9 -0.00027 0.00400 0.00626
Sn1 0.00203 -0.00100 -0.00040
Sn2 -0.00071 -0.00077 0.00225
Sn3 -0.00150 0.00008 0.00124
Sn4 0.00047 -0.00089 -0.00176

Ca1 moved by 0.00016 0.00342 -0.01460; energy -63183.039983
H1 0.00108 0.00227 0.00292
H2 -0.00077 0.00024 0.00128
H3 0.00355 0.01582 -0.03568
H4 0.00143 -0.00021 0.00089
H5 0.00025 0.00072 0.00161
H6 0.00022 0.00034 -0.00089
H7 -0.00115 -0.00012 0.00054
H8 -0.00076 0.00032 0.00239
H9 -0.00032 0.00030 0.00140
H10 -0.00639 -0.00886 -0.01508
H11 -0.00023 0.00063 0.00046
H12 -0.00204 0.00019 0.00162
H13 0.00037 0.00059 -0.00505
H14 -0.00029 -0.00199 -0.00117
H15 -0.00063 0.00006 -0.00153
H16 -0.00047 0.00142 0.00098
H17 -0.00055 -0.00105 0.00009
H18 -0.00004 -0.00049 -0.00177
H19 0.00054 -0.00040 0.00094
H20 0.00019 -0.00008 -0.00242
H21 0.00133 0.00349 -0.01071
H22 0.00097 0.00007 0.00045
H23 0.00023 0.00079 0.00140
H24 0.00061 0.00104 -0.00962
H25 -0.00003 0.00072 -0.00979
H26 0.00535 0.00135 -0.00900
H27 -0.00009 0.00006 0.00200
Ca1 -0.00889 -0.02263 0.09935
Ca2 0.00448 -0.00526 0.00090
Ca3 -0.00263 -0.00354 0.00235
Ca4 0.00697 0.01166 0.00271
Ca5 -0.00138 0.00412 0.00652
Rb1 0.00071 0.00258 0.00062
Rb2 -0.00004 0.00033 -0.00188
Rb3 -0.00060 -0.00011 -0.00225
Rb4 -0.00054 -0.00080 -0.00928
Rb5 0.00024 0.00046 -0.00138
Rb6 0.00162 0.00047 -0.00068
Rb7 0.00008 0.00134 -0.00239
Rb8 -0.00278 0.00263 -0.00229
Rb9 0.00032 -0.00492 -0.00424
Sn1 0.00300 -0.00083 -0.00208
Sn2 -0.00091 -0.00091 0.00098
Sn3 -0.00244 -0.00045 0.00035
Sn4 0.00043 -0.00135 -0.00356

Ca2 moved by 0.01500 0.00000 0.00001; energy -63183.039866
H1 0.00104 0.00216 0.00257
H2 -0.00096 0.00030 0.00078
H3 -0.00111 0.00001 -0.00027
H4 0.00101 -0.00011 -0.00025
H5 0.00085 0.00058 0.00026
H6 0.00037 0.00035 -0.00049
H7 -0.00101 -0.00021 0.00015
H8 -0.00052 0.00021 0.00070
H9 0.00011 0.00017 0.00004
H10 0.01999 0.00310 0.00631
H11 0.01082 -0.00181 -0.00457
H12 -0.00161 0.00021 0.00021
H13 0.01232 0.00586 -0.00629
H14 -0.00022 -0.00178 -0.00089
H15 0.00636 -0.00102 0.00023
H16 0.01565 0.00532 0.00953
H17 -0.00129 -0.00019 -0.00035
H18 0.00050 0.00008 0.00043
H19 0.00038 -0.00040 0.00058
H20 -0.00055 -0.00030 -0.00032
H21 -0.00071 0.00043 -0.00092
H22 0.00052 -0.00024 -0.00060
H23 0.00773 0.00046 -0.00037
H24 0.00043 -0.00103 -0.00059
H25 -0.00037 0.00016 0.00000
H26 0.00723 -0.00324 -0.00453
H27 -0.00078 -0.00011 0.00019
Ca1 0.00895 -0.00174 -0.00154
Ca2 -0.12040 -0.00436 0.00378
Ca3 0.03129 -0.00388 0.00052
Ca4 -0.00047 0.00119 -0.00016
Ca5 -0.00191 0.00124 -0.00143
Rb1 0.00122 -0.00077 0.00005
Rb2 0.00044 0.00025 -0.00048
Rb3 -0.00191 0.00012 -0.00032
Rb4 0.00738 0.00123 -0.00152
Rb5 -0.00112 -0.00004 0.00000
Rb6 0.00168 0.00057 0.00060
Rb7 0.00007 0.00124 -0.00117
Rb8 -0.00153 -0.00059 0.00067
Rb9 0.00006 -0.00033 0.00101
Sn1 0.00247 -0.00095 -0.00124
Sn2 -0.00083 -0.00086 0.00163
Sn3 -0.00201 -0.00019 0.00074
Sn4 0.00046 -0.00111 -0.00268

Ca2 moved by -0.01500 0.00000 -0.00001; energy -63183.039791
H1 0.00107 0.00220 0.00265
H2 -0.00107 0.00028 0.00088
H3 0.00056 0.00013 0.00097
H4 0.00100 -0.00011 -0.00032
H5 0.00086 0.00055 0.00017
H6 0.00036 0.00041 -0.00055
H7 -0.00100 -0.00020 0.00011
H8 -0.00019 0.00025 0.00053
H9 -0.00079 0.00023 0.00002
H10 -0.02138 -0.00351 -0.00703
H11 -0.01141 0.00224 0.00564
H12 -0.00165 0.00020 0.00023
H13 -0.01191 -0.00465 0.00469
H14 -0.00025 -0.00179 -0.00099
H15 -0.00802 0.00189 -0.00059
H16 -0.01531 -0.00485 -0.00773
H17 0.00020 -0.00028 -0.00004
H18 -0.00043 0.00090 -0.00018
H19 0.00040 -0.00046 0.00062
H20 0.00118 0.00066 -0.00031
H21 0.00053 -0.00038 -0.00063
H22 0.00042 -0.00024 -0.00081
H23 -0.00737 -0.00004 0.00090
H24 -0.00011 0.00010 0.00020
H25 0.00041 -0.00023 -0.00008
H26 -0.00770 0.00318 0.00318
H27 -0.00077 -0.00011 0.00016
Ca1 -0.00882 0.00359 0.00408
Ca2 0.12641 0.00238 -0.00469
Ca3 -0.03677 0.00053 0.00117
Ca4 0.00268 0.00340 -0.00038
Ca5 0.00176 -0.00397 0.00032
Rb1 -0.00038 -0.00004 -0.00061
Rb2 -0.00056 0.00028 -0.00053
Rb3 0.00075 0.00019 -0.00090
Rb4 -0.00723 -0.00024 0.00005
Rb5 0.00169 -0.00053 -0.00009
Rb6 0.00168 0.00056 0.00066
Rb7 0.00003 0.00123 -0.00106
Rb8 0.00086 -0.00022 0.00068
Rb9 -0.00002 -0.00053 0.00106
Sn1 0.00257 -0.00089 -0.00125
Sn2 -0.00079 -0.00081 0.00160
Sn3 -0.00193 -0.00018 0.00085
Sn4 0.00044 -0.00112 -0.00264

Ca2 moved by -0.00453 0.01430 -0.00001; energy -63183.039909
H1 0.00098 0.00212 0.00244
H2 -0.00106 0.00035 0.00085
H3 -0.00016 0.00097 -0.00003
H4 0.00119 -0.00029 0.00000
H5 0.00087 0.00055 0.00011
H6 0.00036 0.00033 -0.00046
H7 -0.00101 -0.00023 0.00014
H8 -0.00028 0.00048 0.00040
H9 -0.00049 0.00044 -0.00075
H10 -0.00255 0.00775 -0.00106
H11 -0.00592 0.01040 0.00386
H12 -0.00183 0.00001 0.00052
H13 0.00013 0.01128 -0.00116
H14 -0.00018 -0.00169 -0.00082
H15 -0.00500 0.01000 -0.00079
H16 0.00033 0.00813 0.00174
H17 -0.00017 -0.00317 -0.00055
H18 -0.00029 -0.00010 0.00136
H19 0.00039 -0.00038 0.00056
H20 0.00141 -0.00204 0.00004
H21 0.00073 -0.00401 -0.00098
H22 0.00047 -0.00037 -0.00069
H23 -0.00223 0.01697 -0.00381
H24 -0.00099 -0.00334 -0.00142
H25 0.00048 -0.00246 -0.00054
H26 -0.00676 0.01719 0.00748
H27 -0.00078 -0.00015 0.00002
Ca1 -0.00136 0.00211 0.00695
Ca2 0.03660 -0.10533 -0.00953
Ca3 -0.01562 0.00212 0.00197
Ca4 -0.00041 0.02156 0.00282
Ca5 0.00267 0.00833 -0.00526
Rb1 -0.00008 -0.00012 -0.00168
Rb2 -0.00022 0.00083 0.00002
Rb3 -0.00019 -0.00189 -0.00215
Rb4 -0.00171 0.00095 -0.00472
Rb5 0.00098 0.00583 0.00420
Rb6 0.00168 0.00059 0.00073
Rb7 0.00005 0.00117 -0.00119
Rb8 -0.00021 -0.00170 0.00144
Rb9 0.00002 -0.00009 0.00132
Sn1 0.00253 -0.00096 -0.00109
Sn2 -0.00083 -0.00089 0.00152
Sn3 -0.00196 -0.00015 0.00076
Sn4 0.00046 -0.00111 -0.00259

Ca2 moved by 0.00453 -0.01430 0.00001; energy -63183.039940
H1 0.00113 0.00224 0.00278
H2 -0.00096 0.00024 0.00081
H3 -0.00040 -0.00084 0.00070
H4 0.00082 0.00007 -0.00057
H5 0.00084 0.00058 0.00032
H6 0.00037 0.00043 -0.00059
H7 -0.00100 -0.00017 0.00012
H8 -0.00043 -0.00001 0.00084
H9 -0.00019 -0.00004 0.00079
H10 0.00330 -0.00784 0.00087
H11 0.00544 -0.01002 -0.00292
H12 -0.00143 0.00040 -0.00008
H13 -0.00013 -0.01046 0.00001
H14 -0.00028 -0.00188 -0.00106
H15 0.00291 -0.00794 0.00016
H16 -0.00067 -0.00813 -0.00069
H17 -0.00093 0.00272 0.00016
H18 0.00036 0.00108 -0.00110
H19 0.00039 -0.00048 0.00063
H20 -0.00079 0.00242 -0.00068
H21 -0.00094 0.00407 -0.00056
H22 0.00047 -0.00011 -0.00071
H23 0.00258 -0.01777 0.00494
H24 0.00132 0.00240 0.00104
H25 -0.00044 0.00239 0.00046
H26 0.00671 -0.01800 -0.00951
H27 -0.00076 -0.00006 0.00032
Ca1 0.00154 -0.00014 -0.00437
Ca2 -0.03162 0.10518 0.00903
Ca3 0.00996 -0.00602 -0.00034
Ca4 0.00262 -0.01735 -0.00343
Ca5 -0.00281 -0.01092 0.00407
Rb1 0.00092 -0.00070 0.00112
Rb2 0.00011 -0.00031 -0.00104
Rb3 -0.00097 0.00220 0.00094
Rb4 0.00193 0.00014 0.00316
Rb5 -0.00040 -0.00633 -0.00421
Rb6 0.00168 0.00054 0.00054
Rb7 0.00005 0.00130 -0.00104
Rb8 -0.00047 0.00089 -0.00007
Rb9 0.00002 -0.00077 0.00074
Sn1 0.00251 -0.00087 -0.00141
Sn2 -0.00079 -0.00079 0.00172
Sn3 -0.00198 -0.00022 0.00083
Sn4 0.00044 -0.00113 -0.00274

Ca2 moved by -0.00016 -0.00342 0.01460; energy -63183.040024
H1 0.00120 0.00227 0.00281
H2 -0.00117 0.00040 0.00027
H3 -0.00054 -0.00063 -0.00096
H4 0.00062 0.00013 -0.00108
H5 0.00122 0.00040 -0.00079
H6 0.00042 0.00066 -0.00057
H7 -0.00081 -0.00017 -0.00033
H8 0.00019 0.00026 -0.00120
H9 -0.00041 -0.00073 -0.00095
H10 0.00542 -0.00089 0.00992
H11 -0.00684 0.00111 0.01525
H12 -0.00130 0.00035 -0.00061
H13 -0.00767 -0.00708 0.01387
H14 -0.00033 -0.00178 -0.00118
H15 -0.00118 -0.00202 0.00836
H16 0.01056 0.00306 0.01834
H17 -0.00103 -0.00011 0.00253
H18 0.00038 0.00195 -0.00167
H19 0.00033 -0.00073 0.00056
H20 0.00096 0.00121 0.00139
H21 -0.00009 0.00089 0.00195
H22 -0.00008 -0.00039 -0.00256
H23 -0.00031 -0.01116 0.01475
H24 0.00014 -0.00132 0.00034
H25 -0.00013 -0.00022 0.00053
H26 -0.00463 0.00443 0.01295
H27 -0.00113 -0.00029 -0.00118
Ca1 -0.00050 0.00614 0.00006
Ca2 0.00810 0.01671 -0.09566
Ca3 -0.00297 -0.00118 -0.01144
Ca4 0.00160 0.00030 -0.00693
Ca5 -0.00107 -0.00947 0.00039
Rb1 0.00077 -0.00149 0.00167
Rb2 -0.00014 0.00079 0.00043
Rb3 -0.00043 -0.00076 0.00847
Rb4 -0.00099 -0.00326 0.00054
Rb5 0.00030 0.00271 -0.00105
Rb6 0.00174 0.00070 0.00183
Rb7 -0.00001 0.00109 0.00020
Rb8 -0.00058 0.00130 0.00689
Rb9 0.00001 -0.00038 0.00238
Sn1 0.00196 -0.00101 -0.00030
Sn2 -0.00069 -0.00084 0.00203
Sn3 -0.00140 0.00003 0.00175
Sn4 0.00047 -0.00098 -0.00203

Ca2 moved by 0.00016 0.00342 -0.01460; energy -63183.040037
H1 0.00091 0.00209 0.00241
H2 -0.00085 0.00018 0.00139
H3 -0.00002 0.00078 0.00162
H4 0.00139 -0.00034 0.00052
H5 0.00049 0.00073 0.00122
H6 0.00031 0.00011 -0.00048
H7 -0.00121 -0.00023 0.00058
H8 -0.00090 0.00020 0.00243
H9 -0.00027 0.00111 0.00100
H10 -0.00481 0.00083 -0.01012
H11 0.00615 -0.00061 -0.01413
H12 -0.00196 0.00006 0.00106
H13 0.00827 0.00835 -0.01548
H14 -0.00014 -0.00180 -0.00071
H15 -0.00048 0.00303 -0.00878
H16 -0.01037 -0.00272 -0.01690
H17 -0.00006 -0.00033 -0.00290
H18 -0.00032 -0.00101 0.00192
H19 0.00046 -0.00012 0.00064
H20 -0.00034 -0.00084 -0.00205
H21 -0.00011 -0.00087 -0.00349
H22 0.00101 -0.00010 0.00114
H23 0.00067 0.01078 -0.01388
H24 0.00018 0.00038 -0.00075
H25 0.00016 0.00015 -0.00063
H26 0.00434 -0.00469 -0.01437
H27 -0.00042 0.00008 0.00153
Ca1 0.00065 -0.00420 0.00268
Ca2 -0.00437 -0.01781 0.09430
Ca3 -0.00239 -0.00278 0.01306
Ca4 0.00059 0.00429 0.00640
Ca5 0.00096 0.00689 -0.00147
Rb1 0.00005 0.00069 -0.00221
Rb2 0.00003 -0.00026 -0.00146
Rb3 -0.00073 0.00105 -0.00951
Rb4 0.00115 0.00429 -0.00216
Rb5 0.00027 -0.00325 0.00093
Rb6 0.00162 0.00043 -0.00057
Rb7 0.00011 0.00138 -0.00242
Rb8 -0.00009 -0.00215 -0.00562
Rb9 0.00003 -0.00048 -0.00030
Sn1 0.00307 -0.00082 -0.00219
Sn2 -0.00093 -0.00084 0.00120
Sn3 -0.00254 -0.00040 -0.00016
Sn4 0.00043 -0.00125 -0.00329

Ca3 moved by 0.01500 0.00000 0.00001; energy -63183.039764
H1 0.00107 0.00219 0.00263
H2 -0.00107 0.00029 0.00087
H3 0.00012 -0.00017 0.00052
H4 0.00101 -0.00009 -0.00027
H5 0.00087 0.00055 0.00014
H6 0.00036 0.00040 -0.00054
H7 -0.00100 -0.00020 0.00011
H8 -0.00014 0.00027 0.00047
H9 -0.00082 0.00020 0.00005
H10 0.00758 -0.00330 -0.00150
H11 0.01399 -0.00387 0.00669
H12 -0.00163 0.00020 0.00016
H13 0.00881 0.00192 0.00276
H14 -0.00024 -0.00179 -0.00096
H15 0.02204 0.00446 -0.00789
H16 0.01677 0.00692 -0.00737
H17 0.00622 0.00002 0.00032
H18 -0.00053 0.00099 0.00002
H19 0.00039 -0.00046 0.00060
H20 0.00830 -0.00173 0.00187
H21 -0.00060 -0.00062 -0.00061
H22 0.00042 -0.00026 -0.00081
H23 -0.00073 0.00020 0.00037
H24 -0.00019 -0.00031 0.00002
H25 0.00020 -0.00014 0.00016
H26 -0.00084 -0.00099 -0.00047
H27 -0.00078 -0.00012 0.00011
Ca1 -0.00167 0.00281 0.00169
Ca2 0.03635 -0.00336 -0.00104
Ca3 -0.12951 -0.00182 0.00027
Ca4 -0.00128 0.00559 -0.00099
Ca5 0.00838 -0.00655 0.00490
Rb1 -0.00091 -0.00050 -0.00093
Rb2 -0.00089 0.00030 -0.00049
Rb3 0.00009 0.00021 -0.00083
Rb4 -0.00123 0.00050 -0.00065
Rb5 0.00889 0.00006 0.00038
Rb6 0.00168 0.00058 0.00068
Rb7 0.00003 0.00122 -0.00105
Rb8 0.00018 -0.00018 0.00094
Rb9 0.00002 -0.00044 0.00106
Sn1 0.00258 -0.00090 -0.00123
Sn2 -0.00081 -0.00085 0.00162
Sn3 -0.00192 -0.00016 0.00084
Sn4 0.00044 -0.00111 -0.00262

Ca3 moved by -0.01500 0.00000 -0.00001; energy -63183.039850
H1 0.00104 0.00216 0.00259
H2 -0.00096 0.00030 0.00079
H3 -0.00068 0.00030 0.00016
H4 0.00100 -0.00013 -0.00030
H5 0.00084 0.00058 0.00028
H6 0.00036 0.00036 -0.00051
H7 -0.00101 -0.00020 0.00015
H8 -0.00057 0.00019 0.00076
H9 0.00015 0.00020 -0.00001
H10 -0.00701 0.00320 0.00124
H11 -0.01378 0.00379 -0.00554
H12 -0.00162 0.00020 0.00028
H13 -0.00932 -0.00132 -0.00442
H14 -0.00023 -0.00178 -0.00092
H15 -0.02185 -0.00320 0.00700
H16 -0.01768 -0.00732 0.00912
H17 -0.00732 -0.00057 -0.00076
H18 0.00059 0.00000 0.00023
H19 0.00039 -0.00040 0.00060
H20 -0.00763 0.00201 -0.00250
H21 0.00039 0.00062 -0.00093
H22 0.00052 -0.00022 -0.00060
H23 0.00109 0.00015 0.00019
H24 0.00051 -0.00062 -0.00042
H25 -0.00017 0.00008 -0.00024
H26 0.00040 0.00099 -0.00078
H27 -0.00077 -0.00009 0.00024
Ca1 0.00183 -0.00083 0.00098
Ca2 -0.03171 0.00191 0.00007
Ca3 0.12298 -0.00095 0.00149
Ca4 0.00342 -0.00105 0.00046
Ca5 -0.00854 0.00393 -0.00615
Rb1 0.00174 -0.00032 0.00038
Rb2 0.00077 0.00023 -0.00052
Rb3 -0.00125 0.00008 -0.00037
Rb4 0.00140 0.00059 -0.00095
Rb5 -0.00830 -0.00053 -0.00032
Rb6 0.00168 0.00055 0.00059
Rb7 0.00007 0.00125 -0.00118
Rb8 -0.00085 -0.00063 0.00041
Rb9 0.00002 -0.00042 0.00101
Sn1 0.00246 -0.00094 -0.00126
Sn2 -0.00081 -0.00083 0.00161
Sn3 -0.00202 -0.00021 0.00075
Sn4 0.00045 -0.00112 -0.00270

Ca3 moved by -0.00453 0.01430 -0.00001; energy -63183.039831
H1 0.00103 0.00217 0.00255
H2 -0.00100 0.00025 0.00097
H3 -0.00067 -0.00036 -0.00083
H4 0.00082 -0.00037 -0.00056
H5 0.00087 0.00056 0.00016
H6 0.00038 0.00032 -0.00043
H7 -0.00103 -0.00022 0.00018
H8 -0.00052 0.00013 0.00159
H9 -0.00018 0.00103 -0.00017
H10 -0.00524 0.01373 0.00255
H11 -0.00818 0.01177 -0.00415
H12 -0.00138 -0.00013 -0.00007
H13 -0.00074 0.01023 -0.00095
H14 -0.00023 -0.00177 -0.00087
H15 -0.00319 0.00825 -0.00007
H16 0.00221 0.00900 -0.00199
H17 -0.00281 0.01853 0.00456
H18 0.00014 0.00118 0.00055
H19 0.00039 -0.00036 0.00056
H20 -0.00540 0.01955 -0.01077
H21 -0.00011 -0.00298 -0.00036
H22 0.00056 -0.00020 -0.00035
H23 0.00080 -0.00293 0.00054
H24 0.00082 -0.00291 0.00018
H25 -0.00082 -0.00196 0.00072
H26 -0.00014 -0.00199 -0.00139
H27 -0.00079 -0.00012 0.00008
Ca1 0.00159 0.00761 0.00447
Ca2 -0.00998 0.00374 0.00126
Ca3 0.03465 -0.11706 0.01745
Ca4 0.00397 0.02065 -0.00499
Ca5 -0.00570 0.00064 -0.00786
Rb1 0.00072 -0.00191 -0.00050
Rb2 0.00021 -0.00088 0.00073
Rb3 -0.00072 0.00059 -0.00142
Rb4 0.00046 0.00846 -0.00514
Rb5 -0.00203 -0.00055 0.00388
Rb6 0.00168 0.00047 0.00066
Rb7 0.00007 0.00132 -0.00116
Rb8 -0.00074 -0.00033 0.00137
Rb9 0.00001 -0.00017 0.00078
Sn1 0.00265 -0.00076 -0.00181
Sn2 -0.00080 -0.00087 0.00209
Sn3 -0.00210 -0.00023 0.00060
Sn4 0.00045 -0.00114 -0.00263

Ca3 moved by 0.00453 -0.01430 0.00001; energy -63183.039865
H1 0.00108 0.00219 0.00267
H2 -0.00103 0.00033 0.00068
H3 0.00011 0.00049 0.00152
H4 0.00119 0.00015 -0.00001
H5 0.00084 0.00057 0.00026
H6 0.00034 0.00044 -0.00062
H7 -0.00099 -0.00018 0.00008
H8 -0.00019 0.00033 -0.00036
H9 -0.00050 -0.00062 0.00022
H10 0.00633 -0.01509 -0.00331
H11 0.00829 -0.01173 0.00519
H12 -0.00188 0.00054 0.00050
H13 0.00080 -0.00938 -0.00015
H14 -0.00024 -0.00180 -0.00101
H15 0.00135 -0.00744 -0.00020
H16 -0.00241 -0.00879 0.00309
H17 0.00173 -0.01784 -0.00438
H18 -0.00007 -0.00019 -0.00030
H19 0.00040 -0.00050 0.00063
H20 0.00578 -0.01837 0.00928
H21 -0.00007 0.00299 -0.00118
H22 0.00037 -0.00028 -0.00106
H23 -0.00043 0.00328 0.00003
H24 -0.00050 0.00199 -0.00057
H25 0.00084 0.00189 -0.00079
H26 -0.00028 0.00197 0.00014
H27 -0.00076 -0.00009 0.00027
Ca1 -0.00141 -0.00569 -0.00185
Ca2 0.01479 -0.00466 -0.00220
Ca3 -0.04085 0.11237 -0.01526
Ca4 -0.00172 -0.01578 0.00435
Ca5 0.00550 -0.00332 0.00662
Rb1 0.00012 0.00110 -0.00003
Rb2 -0.00032 0.00141 -0.00174
Rb3 -0.00045 -0.00029 0.00023
Rb4 -0.00030 -0.00748 0.00362
Rb5 0.00255 -0.00003 -0.00393
Rb6 0.00169 0.00065 0.00061
Rb7 0.00003 0.00115 -0.00107
Rb8 0.00006 -0.00047 -0.00002
Rb9 0.00003 -0.00070 0.00128
Sn1 0.00238 -0.00107 -0.00068
Sn2 -0.00082 -0.00080 0.00114
Sn3 -0.00184 -0.00014 0.00099
Sn4 0.00044 -0.00110 -0.00269

Ca3 moved by -0.00016 -0.00342 0.01460; energy -63183.039988
H1 0.00121 0.00227 0.00284
H2 -0.00126 0.00044 0.00035
H3 -0.00029 -0.00091 -0.00069
H4 0.00075 -0.00012 -0.00087
H5 0.00122 0.00045 -0.00070
H6 0.00042 0.00071 -0.00065
H7 -0.00080 -0.00015 -0.00036
H8 0.00011 0.00065 -0.00174
H9 -0.00035 -0.00019 -0.00140
H10 -0.00002 0.00022 0.00842
H11 0.00925 -0.00678 0.01606
H12 -0.00140 0.00013 -0.00048
H13 0.00441 -0.00205 0.01117
H14 -0.00032 -0.00179 -0.00120
H15 -0.00881 -0.00375 0.01143
H16 -0.01406 -0.00957 0.01858
H17 -0.00004 0.00231 0.01237
H18 0.00003 0.00072 -0.00158
H19 0.00032 -0.00080 0.00058
H20 0.00428 -0.01489 0.01948
H21 -0.00012 0.00101 0.00170
H22 -0.00013 -0.00026 -0.00292
H23 0.00039 0.00138 0.00327
H24 0.00004 0.00107 -0.00016
H25 0.00021 0.00153 -0.00009
H26 -0.00089 -0.00027 0.00100
H27 -0.00113 -0.00020 -0.00092
Ca1 -0.00032 0.00374 0.00006
Ca2 0.00210 -0.00013 -0.01283
Ca3 -0.00144 0.04173 -0.09638
Ca4 0.00035 -0.00587 -0.00500
Ca5 0.00422 -0.00739 0.00210
Rb1 0.00011 -0.00135 0.00678
Rb2 -0.00005 0.00218 0.00385
Rb3 -0.00062 -0.00098 0.00063
Rb4 0.00011 -0.00564 -0.00033
Rb5 0.00070 0.00381 -0.00097
Rb6 0.00174 0.00060 0.00188
Rb7 -0.00002 0.00114 0.00016
Rb8 -0.00024 0.00033 0.00217
Rb9 0.00003 -0.00062 0.00255
Sn1 0.00193 -0.00101 0.00010
Sn2 -0.00072 -0.00075 0.00194
Sn3 -0.00133 0.00006 0.00196
Sn4 0.00043 -0.00101 -0.00215

Ca3 moved by 0.00016 0.00342 -0.01460; energy -63183.039947
H1 0.00090 0.00209 0.00239
H2 -0.00076 0.00015 0.00131
H3 -0.00027 0.00106 0.00136
H4 0.00126 -0.00010 0.00031
H5 0.00049 0.00068 0.00112
H6 0.00031 0.00005 -0.00040
H7 -0.00122 -0.00026 0.00062
H8 -0.00082 -0.00016 0.00294
H9 -0.00033 0.00059 0.00145
H10 0.00054 -0.00022 -0.00863
H11 -0.00883 0.00663 -0.01484
H12 -0.00186 0.00027 0.00092
H13 -0.00477 0.00278 -0.01264
H14 -0.00015 -0.00178 -0.00068
H15 0.00732 0.00462 -0.01177
H16 0.01309 0.00927 -0.01702
H17 -0.00108 -0.00273 -0.01280
H18 0.00004 0.00026 0.00181
H19 0.00047 -0.00006 0.00061
H20 -0.00403 0.01639 -0.02103
H21 -0.00007 -0.00098 -0.00325
H22 0.00107 -0.00022 0.00151
H23 -0.00003 -0.00106 -0.00268
H24 0.00028 -0.00199 -0.00025
H25 -0.00018 -0.00161 -0.00001
H26 0.00045 0.00024 -0.00227
H27 -0.00042 -0.00001 0.00126
Ca1 0.00048 -0.00178 0.00266
Ca2 0.00243 -0.00071 0.01190
Ca3 -0.00314 -0.04622 0.09845
Ca4 0.00182 0.01045 0.00446
Ca5 -0.00439 0.00477 -0.00319
Rb1 0.00074 0.00056 -0.00743
Rb2 -0.00006 -0.00161 -0.00479
Rb3 -0.00055 0.00127 -0.00183
Rb4 0.00006 0.00664 -0.00128
Rb5 -0.00013 -0.00435 0.00081
Rb6 0.00162 0.00053 -0.00062
Rb7 0.00012 0.00134 -0.00238
Rb8 -0.00043 -0.00115 -0.00080
Rb9 0.00001 -0.00024 -0.00047
Sn1 0.00309 -0.00083 -0.00257
Sn2 -0.00090 -0.00093 0.00129
Sn3 -0.00261 -0.00043 -0.00038
Sn4 0.00046 -0.00122 -0.00318

Ca4 moved by 0.01500 0.00000 0.00001; energy -63183.040251
H1 0.00105 0.00216 0.00260
H2 -0.00102 0.00029 0.00083
H3 -0.00095 0.00013 0.00045
H4 0.00102 -0.00010 -0.00036
H5 0.00085 0.00056 0.00021
H6 0.00036 0.00040 -0.00053
H7 -0.00103 -0.00021 0.00011
H8 -0.00036 0.00020 0.00057
H9 -0.00032 0.00026 -0.00014
H10 -0.00069 0.00162 -0.00028
H11 0.00029 0.00002 0.00028
H12 -0.00172 0.00023 0.00030
H13 -0.00107 0.00007 -0.00059
H14 -0.00022 -0.00178 -0.00093
H15 -0.00135 0.00478 0.00026
H16 -0.00038 -0.00002 0.00057
H17 0.00500 -0.00003 0.00070
H18 -0.00055 0.00065 0.00013
H19 0.00039 -0.00045 0.00059
H20 0.00896 0.00931 0.00259
H21 0.00005 0.00127 -0.00053
H22 0.00058 -0.00023 -0.00068
H23 0.00626 -0.00066 -0.00156
H24 0.00481 0.00005 0.00060
H25 0.00414 0.00030 0.00101
H26 0.00626 0.00285 -0.00172
H27 -0.00076 -0.00011 0.00021
Ca1 0.01828 0.00756 -0.00312
Ca2 0.00071 -0.00258 -0.00045
Ca3 -0.00504 0.00034 0.00055
Ca4 -0.06841 -0.02597 -0.00073
Ca5 0.01835 0.00155 0.00002
Rb1 -0.00028 -0.00042 -0.00025
Rb2 -0.00006 0.00034 -0.00070
Rb3 -0.00054 0.00017 -0.00062
Rb4 0.00300 0.00060 -0.00100
Rb5 0.00278 -0.00096 0.00139
Rb6 0.00168 0.00057 0.00060
Rb7 0.00005 0.00122 -0.00112
Rb8 -0.00100 -0.00065 0.00089
Rb9 0.00063 -0.00028 0.00138
Sn1 0.00252 -0.00094 -0.00124
Sn2 -0.00078 -0.00084 0.00157
Sn3 -0.00192 -0.00017 0.00082
Sn4 0.00044 -0.00110 -0.00267

Ca4 moved by -0.01500 0.00000 -0.00001; energy -63183.040226
H1 0.00106 0.00219 0.00263
H2 -0.00101 0.00029 0.00083
H3 0.00039 0.00001 0.00025
H4 0.00099 -0.00012 -0.00021
H5 0.00086 0.00057 0.00022
H6 0.00036 0.00037 -0.00051
H7 -0.00099 -0.00020 0.00015
H8 -0.00035 0.00026 0.00066
H9 -0.00036 0.00014 0.00018
H10 0.00126 -0.00173 0.00003
H11 -0.00054 0.00021 0.00040
H12 -0.00154 0.00018 0.00014
H13 0.00106 0.00074 -0.00054
H14 -0.00025 -0.00179 -0.00095
H15 -0.00024 -0.00391 -0.00060
H16 0.00014 0.00012 0.00058
H17 -0.00609 -0.00042 -0.00110
H18 0.00062 0.00034 0.00012
H19 0.00040 -0.00041 0.00061
H20 -0.00824 -0.00908 -0.00333
H21 0.00114 -0.00123 -0.00095
H22 0.00035 -0.00025 -0.00073
H23 -0.00582 0.00097 0.00214
H24 -0.00493 -0.00098 -0.00143
H25 -0.00387 -0.00037 -0.00125
H26 -0.00672 -0.00296 0.00046
H27 -0.00078 -0.00010 0.00014
Ca1 -0.01801 -0.00538 0.00553
Ca2 0.00386 0.00158 -0.00046
Ca3 -0.00034 -0.00414 0.00107
Ca4 0.06903 0.03074 0.00117
Ca5 -0.01845 -0.00447 -0.00136
Rb1 0.00113 -0.00039 -0.00030
Rb2 -0.00006 0.00019 -0.00031
Rb3 -0.00062 0.00013 -0.00057
Rb4 -0.00282 0.00050 -0.00053
Rb5 -0.00221 0.00038 -0.00142
Rb6 0.00169 0.00055 0.00066
Rb7 0.00005 0.00125 -0.00110
Rb8 0.00032 -0.00016 0.00046
Rb9 -0.00059 -0.00058 0.00069
Sn1 0.00252 -0.00089 -0.00124
Sn2 -0.00085 -0.00084 0.00167
Sn3 -0.00202 -0.00020 0.00077
Sn4 0.00046 -0.00113 -0.00265

Ca4 moved by -0.00453 0.01430 -0.00001; energy -63183.040023
H1 0.00111 0.00221 0.00274
H2 -0.00099 0.00029 0.00077
H3 -0.00020 -0.00036 0.00118
H4 0.00098 0.00012 -0.00030
H5 0.00083 0.00060 0.00038
H6 0.00035 0.00043 -0.00062
H7 -0.00099 -0.00017 0.00011
H8 -0.00032 0.00013 0.00040
H9 -0.00034 -0.00031 0.00052
H10 0.00254 -0.00546 -0.00020
H11 0.00042 -0.00256 0.00053
H12 -0.00162 0.00045 0.00023
H13 0.00043 -0.00383 -0.00118
H14 -0.00026 -0.00186 -0.00104
H15 0.00386 -0.00859 0.00037
H16 -0.00084 -0.00274 0.00053
H17 -0.00156 0.00714 0.00154
H18 0.00017 0.00021 -0.00068
H19 0.00039 -0.00049 0.00064
H20 0.00834 0.02418 0.00563
H21 -0.00127 0.00887 -0.00095
H22 0.00039 -0.00016 -0.00092
H23 -0.00104 0.01094 0.00262
H24 -0.00203 0.00842 -0.00109
H25 -0.00131 0.00894 -0.00025
H26 0.00248 0.01898 -0.00509
H27 -0.00076 -0.00004 0.00039
Ca1 -0.00067 0.00277 -0.00568
Ca2 0.00172 0.01942 0.00209
Ca3 0.00110 0.01648 -0.00252
Ca4 -0.00499 -0.10584 -0.00318
Ca5 -0.00625 -0.00066 0.00564
Rb1 0.00086 0.00114 0.00162
Rb2 -0.00005 0.00050 -0.00124
Rb3 -0.00064 0.00093 0.00012
Rb4 -0.00009 0.00098 0.00222
Rb5 -0.00126 0.00012 -0.00308
Rb6 0.00168 0.00059 0.00053
Rb7 0.00005 0.00124 -0.00109
Rb8 -0.00018 0.00081 -0.00103
Rb9 -0.00019 -0.00077 0.00084
Sn1 0.00246 -0.00094 -0.00114
Sn2 -0.00080 -0.00082 0.00147
Sn3 -0.00194 -0.00019 0.00093
Sn4 0.00044 -0.00112 -0.00277

Ca4 moved by 0.00453 -0.01430 0.00001; energy -63183.039970
H1 0.00100 0.00214 0.00249
H2 -0.00104 0.00030 0.00089
H3 -0.00035 0.00050 -0.00049
H4 0.00103 -0.00034 -0.00026
H5 0.00088 0.00053 0.00005
H6 0.00037 0.00033 -0.00043
H7 -0.00102 -0.00023 0.00015
H8 -0.00039 0.00034 0.00082
H9 -0.00033 0.00071 -0.00048
H10 -0.00189 0.00533 -0.00004
H11 -0.00067 0.00281 0.00011
H12 -0.00163 -0.00004 0.00022
H13 -0.00045 0.00463 0.00009
H14 -0.00021 -0.00171 -0.00084
H15 -0.00559 0.00953 -0.00073
H16 0.00059 0.00284 0.00061
H17 0.00040 -0.00783 -0.00172
H18 -0.00010 0.00075 0.00094
H19 0.00039 -0.00037 0.00055
H20 -0.00833 -0.02484 -0.00671
H21 0.00114 -0.00884 -0.00060
H22 0.00055 -0.00032 -0.00049
H23 0.00139 -0.01011 -0.00161
H24 0.00232 -0.00935 0.00064
H25 0.00138 -0.00902 0.00011
H26 -0.00255 -0.01787 0.00338
H27 -0.00079 -0.00017 -0.00005
Ca1 0.00068 -0.00088 0.00829
Ca2 0.00289 -0.02007 -0.00294
Ca3 -0.00665 -0.02061 0.00423
Ca4 0.00753 0.10997 0.00294
Ca5 0.00630 -0.00197 -0.00680
Rb1 -0.00003 -0.00196 -0.00220
Rb2 -0.00006 0.00004 0.00024
Rb3 -0.00052 -0.00063 -0.00130
Rb4 0.00025 0.00007 -0.00378
Rb5 0.00185 -0.00065 0.00303
Rb6 0.00168 0.00053 0.00073
Rb7 0.00005 0.00123 -0.00113
Rb8 -0.00050 -0.00162 0.00236
Rb9 0.00023 -0.00009 0.00124
Sn1 0.00257 -0.00090 -0.00135
Sn2 -0.00082 -0.00086 0.00176
Sn3 -0.00200 -0.00018 0.00066
Sn4 0.00045 -0.00111 -0.00255

Ca4 moved by -0.00016 -0.00342 0.01460; energy -63183.040184
H1 0.00116 0.00226 0.00274
H2 -0.00126 0.00033 0.00048
H3 -0.00027 0.00147 -0.00043
H4 0.00038 -0.00017 -0.00169
H5 0.00124 0.00053 -0.00074
H6 0.00041 0.00057 -0.00053
H7 -0.00082 -0.00023 -0.00039
H8 0.00005 0.00016 -0.00067
H9 -0.00034 0.00036 -0.00118
H10 0.00016 0.00193 0.00299
H11 -0.00029 0.00079 0.00183
H12 -0.00102 0.00000 -0.00125
H13 -0.00009 0.00102 0.00176
H14 -0.00030 -0.00178 -0.00110
H15 -0.00212 0.00174 0.00387
H16 0.00006 0.00073 0.00196
H17 -0.00070 -0.00369 0.00969
H18 0.00029 -0.00082 -0.00025
H19 0.00034 -0.00062 0.00055
H20 0.00219 0.00265 0.01058
H21 0.00091 -0.00222 0.00988
H22 -0.00011 -0.00056 -0.00303
H23 -0.00153 0.00243 0.01294
H24 0.00238 -0.00307 0.00862
H25 -0.00029 -0.00230 0.00630
H26 -0.00333 -0.01068 0.01278
H27 -0.00117 -0.00012 -0.00101
Ca1 -0.00567 -0.00762 -0.00147
Ca2 0.00266 -0.00181 -0.00699
Ca3 -0.00413 -0.01158 -0.00428
Ca4 0.00739 0.02679 -0.07085
Ca5 -0.00021 0.00528 -0.00744
Rb1 0.00065 0.00198 0.00103
Rb2 -0.00008 -0.00046 0.00136
Rb3 -0.00060 0.00058 0.00055
Rb4 0.00028 0.00378 0.00012
Rb5 0.00195 -0.00340 0.00262
Rb6 0.00174 0.00048 0.00186
Rb7 -0.00001 0.00131 0.00014
Rb8 -0.00031 -0.00291 0.00315
Rb9 -0.00004 -0.00043 0.00363
Sn1 0.00206 -0.00077 -0.00067
Sn2 -0.00065 -0.00077 0.00256
Sn3 -0.00140 -0.00011 0.00206
Sn4 0.00044 -0.00106 -0.00206

Ca4 moved by 0.00016 0.00342 -0.01460; energy -63183.040208
H1 0.00096 0.00210 0.00248
H2 -0.00077 0.00026 0.00118
H3 -0.00029 -0.00133 0.00110
H4 0.00163 -0.00005 0.00111
H5 0.00047 0.00060 0.00117
H6 0.00031 0.00020 -0.00052
H7 -0.00120 -0.00018 0.00065
H8 -0.00076 0.00031 0.00190
H9 -0.00033 0.00004 0.00123
H10 0.00041 -0.00199 -0.00324
H11 0.00003 -0.00055 -0.00114
H12 -0.00223 0.00040 0.00169
H13 0.00009 -0.00021 -0.00289
H14 -0.00017 -0.00179 -0.00078
H15 0.00051 -0.00093 -0.00419
H16 -0.00030 -0.00063 -0.00080
H17 -0.00055 0.00262 -0.00932
H18 -0.00021 0.00180 0.00049
H19 0.00045 -0.00024 0.00065
H20 -0.00151 -0.00213 -0.01113
H21 -0.00114 0.00223 -0.01144
H22 0.00104 0.00008 0.00163
H23 0.00184 -0.00181 -0.01210
H24 -0.00248 0.00220 -0.00942
H25 0.00070 0.00223 -0.00688
H26 0.00304 0.01124 -0.01422
H27 -0.00038 -0.00009 0.00136
Ca1 0.00589 0.00962 0.00421
Ca2 0.00189 0.00084 0.00604
Ca3 -0.00126 0.00765 0.00588
Ca4 -0.00519 -0.02266 0.07020
Ca5 0.00004 -0.00795 0.00640
Rb1 0.00019 -0.00282 -0.00158
Rb2 -0.00003 0.00098 -0.00237
Rb3 -0.00057 -0.00027 -0.00174
Rb4 -0.00010 -0.00268 -0.00172
Rb5 -0.00136 0.00280 -0.00268
Rb6 0.00162 0.00064 -0.00060
Rb7 0.00010 0.00116 -0.00236
Rb8 -0.00037 0.00214 -0.00182
Rb9 0.00008 -0.00043 -0.00155
Sn1 0.00298 -0.00107 -0.00182
Sn2 -0.00097 -0.00091 0.00068
Sn3 -0.00254 -0.00026 -0.00047
Sn4 0.00046 -0.00118 -0.00326

Ca5 moved by 0.01500 0.00000 0.00001; energy -63183.039965
H1 0.00118 0.00227 0.00277
H2 -0.00101 0.00029 0.00082
H3 0.00021 0.00035 0.00051
H4 0.00097 -0.00012 -0.00030
H5 0.00087 0.00059 0.00024
H6 0.00037 0.00037 -0.00053
H7 -0.00099 -0.00019 0.00016
H8 -0.00036 0.00026 0.00063
H9 -0.00033 0.00014 0.00010
H10 -0.00022 -0.00030 0.00013
H11 -0.00065 -0.00020 0.00055
H12 -0.00159 0.00020 0.00023
H13 0.00610 0.00361 -0.00101
H14 -0.00036 -0.00188 -0.00103
H15 0.01248 0.00968 -0.01096
H16 0.00013 0.00037 -0.00001
H17 -0.00270 -0.00040 -0.00191
H18 0.00640 0.00100 0.00199
H19 0.00040 -0.00041 0.00062
H20 0.02723 -0.00052 0.00771
H21 0.00567 0.00174 0.00025
H22 0.00022 -0.00028 -0.00057
H23 0.00012 -0.00005 0.00017
H24 0.00801 0.00182 -0.00022
H25 0.01049 -0.00528 0.00229
H26 -0.00062 0.00117 -0.00059
H27 -0.00079 -0.00008 0.00015
Ca1 -0.00205 -0.00346 0.00161
Ca2 0.00044 0.00185 -0.00100
Ca3 0.00582 -0.00520 0.00465
Ca4 0.01952 0.00169 -0.00029
Ca5 -0.10543 -0.00606 -0.00340
Rb1 0.01154 -0.00114 -0.00143
Rb2 -0.00004 0.00022 -0.00035
Rb3 -0.00062 0.00011 -0.00053
Rb4 0.00010 0.00035 -0.00071
Rb5 -0.00079 -0.00009 -0.00069
Rb6 0.00168 0.00055 0.00066
Rb7 0.00005 0.00125 -0.00107
Rb8 -0.00014 -0.00025 0.00045
Rb9 -0.00143 -0.00089 0.00144
Sn1 0.00251 -0.00090 -0.00123
Sn2 -0.00080 -0.00084 0.00164
Sn3 -0.00205 -0.00023 0.00067
Sn4 0.00046 -0.00113 -0.00264

Ca5 moved by -0.01500 0.00000 -0.00001; energy -63183.039979
H1 0.00094 0.00209 0.00246
H2 -0.00101 0.00029 0.00084
H3 -0.00077 -0.00019 0.00017
H4 0.00104 -0.00010 -0.00027
H5 0.00084 0.00054 0.00019
H6 0.00035 0.00039 -0.00052
H7 -0.00102 -0.00022 0.00010
H8 -0.00036 0.00021 0.00060
H9 -0.00035 0.00026 -0.00005
H10 0.00079 0.00023 -0.00038
H11 0.00039 0.00043 0.00013
H12 -0.00167 0.00021 0.00022
H13 -0.00595 -0.00281 -0.00010
H14 -0.00012 -0.00170 -0.00086
H15 -0.01434 -0.00934 0.01113
H16 -0.00037 -0.00027 0.00117
H17 0.00158 -0.00003 0.00148
H18 -0.00626 0.00003 -0.00162
H19 0.00039 -0.00044 0.00058
H20 -0.02425 0.00075 -0.00775
H21 -0.00590 -0.00171 -0.00181
H22 0.00072 -0.00021 -0.00082
H23 0.00025 0.00036 0.00040
H24 -0.00748 -0.00256 -0.00018
H25 -0.01092 0.00580 -0.00259
H26 0.00018 -0.00119 -0.00067
H27 -0.00076 -0.00013 0.00020
Ca1 0.00221 0.00537 0.00106
Ca2 0.00410 -0.00273 0.00006
Ca3 -0.01111 0.00119 -0.00288
Ca4 -0.01728 0.00319 -0.00008
Ca5 0.10309 0.00308 0.00109
Rb1 -0.01070 0.00023 0.00074
Rb2 -0.00007 0.00031 -0.00066
Rb3 -0.00054 0.00019 -0.00067
Rb4 0.00007 0.00071 -0.00088
Rb5 0.00136 -0.00046 0.00059
Rb6 0.00168 0.00058 0.00060
Rb7 0.00005 0.00122 -0.00115
Rb8 -0.00053 -0.00057 0.00091
Rb9 0.00147 0.00002 0.00065
Sn1 0.00253 -0.00094 -0.00126
Sn2 -0.00082 -0.00084 0.00159
Sn3 -0.00190 -0.00014 0.00091
Sn4 0.00043 -0.00110 -0.00268

Ca5 moved by -0.00453 0.01430 -0.00001; energy -63183.040058
H1 0.00130 0.00243 0.00312
H2 -0.00101 0.00027 0.00086
H3 -0.00006 -0.00305 0.00065
H4 0.00100 -0.00011 -0.00037
H5 0.00078 0.00043 0.00026
H6 0.00038 0.00060 -0.00072
H7 -0.00098 -0.00007 0.00021
H8 -0.00041 0.00015 0.00079
H9 -0.00037 0.00035 0.00005
H10 0.00080 -0.00362 0.00008
H11 -0.00009 -0.00050 0.00149
H12 -0.00162 0.00023 0.00011
H13 0.00120 -0.00044 0.00048
H14 -0.00043 -0.00204 -0.00141
H15 0.00288 0.01114 -0.00424
H16 0.00005 -0.00116 0.00297
H17 -0.00033 0.00209 0.00003
H18 -0.00109 0.01176 0.00708
H19 0.00038 -0.00068 0.00068
H20 -0.00908 0.00897 -0.00348
H21 -0.00112 0.00357 -0.00363
H22 0.00053 0.00023 -0.00024
H23 0.00053 -0.00176 -0.00037
H24 -0.00016 0.00965 -0.00036
H25 -0.00747 0.01442 -0.00266
H26 -0.00043 -0.00428 -0.00131
H27 -0.00067 -0.00021 0.00026
Ca1 -0.00343 0.02646 0.00147
Ca2 0.00530 0.00919 -0.00580
Ca3 -0.01020 -0.00058 -0.00620
Ca4 -0.00165 0.00408 0.00665
Ca5 0.02725 -0.08769 0.00540
Rb1 -0.00410 -0.00273 0.00395
Rb2 -0.00008 0.00004 -0.00073
Rb3 -0.00053 0.00053 -0.00082
Rb4 0.00013 0.00193 -0.00028
Rb5 0.00068 -0.00225 -0.00004
Rb6 0.00167 0.00058 0.00055
Rb7 0.00002 0.00119 -0.00091
Rb8 0.00019 0.00385 0.00176
Rb9 0.00000 0.00002 -0.00346
Sn1 0.00260 -0.00095 -0.00135
Sn2 -0.00082 -0.00083 0.00165
Sn3 -0.00200 -0.00016 0.00056
Sn4 0.00043 -0.00109 -0.00275

Ca5 moved by 0.00453 -0.01430 0.00001; energy -63183.040102
H1 0.00082 0.00193 0.00212
H2 -0.00101 0.00031 0.00080
H3 -0.00050 0.00319 0.00004
H4 0.00101 -0.00011 -0.00020
H5 0.00093 0.00070 0.00017
H6 0.00034 0.00016 -0.00033
H7 -0.00104 -0.00034 0.00005
H8 -0.00030 0.00031 0.00044
H9 -0.00030 0.00005 0.00000
H10 -0.00023 0.00354 -0.00033
H11 -0.00017 0.00073 -0.00082
H12 -0.00164 0.00018 0.00033
H13 -0.00088 0.00049 -0.00142
H14 -0.00005 -0.00154 -0.00049
H15 -0.00453 -0.01032 0.00394
H16 -0.00030 0.00126 -0.00183
H17 -0.00076 -0.00253 -0.00040
H18 0.00112 -0.01079 -0.00699
H19 0.00041 -0.00018 0.00052
H20 0.00982 -0.00857 0.00286
H21 0.00077 -0.00315 0.00229
H22 0.00040 -0.00072 -0.00117
H23 -0.00017 0.00210 0.00094
H24 0.00075 -0.01008 -0.00011
H25 0.00675 -0.01366 0.00227
H26 -0.00001 0.00428 0.00004
H27 -0.00088 0.00000 0.00009
Ca1 0.00353 -0.02403 0.00120
Ca2 -0.00078 -0.01025 0.00497
Ca3 0.00491 -0.00332 0.00790
Ca4 0.00374 0.00049 -0.00716
Ca5 -0.02707 0.08364 -0.00653
Rb1 0.00499 0.00196 -0.00453
Rb2 -0.00003 0.00049 -0.00028
Rb3 -0.00064 -0.00023 -0.00036
Rb4 0.00004 -0.00086 -0.00130
Rb5 -0.00012 0.00170 -0.00006
Rb6 0.00169 0.00055 0.00072
Rb7 0.00007 0.00128 -0.00131
Rb8 -0.00088 -0.00470 -0.00043
Rb9 0.00004 -0.00089 0.00550
Sn1 0.00243 -0.00089 -0.00114
Sn2 -0.00080 -0.00084 0.00158
Sn3 -0.00194 -0.00022 0.00103
Sn4 0.00047 -0.00114 -0.00258

Ca5 moved by -0.00016 -0.00342 0.01460; energy -63183.040033
H1 0.00154 0.00264 0.00358
H2 -0.00127 0.00039 0.00039
H3 -0.00053 0.00034 0.00198
H4 0.00059 -0.00015 -0.00138
H5 0.00123 0.00059 -0.00054
H6 0.00041 0.00069 -0.00076
H7 -0.00079 -0.00010 -0.00053
H8 0.00011 0.00023 -0.00111
H9 -0.00040 0.00040 -0.00179
H10 0.00013 0.00190 0.00106
H11 -0.00009 0.00104 -0.00041
H12 -0.00123 0.00004 -0.00103
H13 -0.00145 0.00281 0.00823
H14 -0.00066 -0.00224 -0.00181
H15 -0.01384 -0.01221 0.01823
H16 -0.00050 0.00189 -0.00064
H17 -0.00231 -0.00084 -0.00153
H18 0.00171 0.00592 0.02565
H19 0.00037 -0.00075 0.00071
H20 0.00783 -0.00269 0.00803
H21 -0.00039 -0.00303 0.00658
H22 -0.00011 -0.00036 -0.00333
H23 0.00035 0.00026 0.00056
H24 -0.00037 -0.00413 0.00957
H25 0.00329 -0.00520 0.01012
H26 0.00032 0.00170 0.00192
H27 -0.00117 0.00000 -0.00068
Ca1 0.00148 -0.00621 -0.00611
Ca2 0.00082 -0.00807 0.00060
Ca3 0.00387 -0.00773 0.00353
Ca4 0.00088 0.00847 -0.00734
Ca5 0.00045 0.02544 -0.09250
Rb1 -0.00143 0.00436 -0.00050
Rb2 -0.00009 0.00017 0.00122
Rb3 -0.00058 -0.00012 0.00078
Rb4 0.00015 0.00087 0.00014
Rb5 -0.00065 -0.00067 0.00776
Rb6 0.00174 0.00049 0.00194
Rb7 -0.00005 0.00130 0.00033
Rb8 -0.00053 0.00005 -0.00074
Rb9 0.00070 -0.00468 0.00769
Sn1 0.00199 -0.00086 -0.00042
Sn2 -0.00071 -0.00075 0.00235
Sn3 -0.00121 -0.00017 0.00238
Sn4 0.00041 -0.00106 -0.00220

Ca5 moved by 0.00016 0.00342 -0.01460; energy -63183.040038
H1 0.00058 0.00172 0.00166
H2 -0.00076 0.00019 0.00127
H3 -0.00003 -0.00022 -0.00132
H4 0.00142 -0.00007 0.00081
H5 0.00048 0.00054 0.00096
H6 0.00032 0.00007 -0.00029
H7 -0.00122 -0.00030 0.00079
H8 -0.00083 0.00024 0.00235
H9 -0.00028 0.00000 0.00183
H10 0.00044 -0.00197 -0.00129
H11 -0.00016 -0.00080 0.00111
H12 -0.00203 0.00037 0.00148
H13 0.00147 -0.00207 -0.00928
H14 0.00019 -0.00134 -0.00008
H15 0.01151 0.01240 -0.01811
H16 0.00024 -0.00175 0.00180
H17 0.00117 0.00040 0.00115
H18 -0.00178 -0.00560 -0.02655
H19 0.00042 -0.00011 0.00049
H20 -0.00724 0.00304 -0.00878
H21 0.00011 0.00319 -0.00796
H22 0.00105 -0.00012 0.00194
H23 0.00001 0.00007 0.00003
H24 0.00076 0.00334 -0.01001
H25 -0.00342 0.00528 -0.01024
H26 -0.00076 -0.00171 -0.00319
H27 -0.00037 -0.00021 0.00102
Ca1 -0.00132 0.00816 0.00885
Ca2 0.00367 0.00702 -0.00155
Ca3 -0.00911 0.00377 -0.00195
Ca4 0.00130 -0.00392 0.00671
Ca5 0.00047 -0.02702 0.09200
Rb1 0.00229 -0.00522 0.00000
Rb2 -0.00002 0.00036 -0.00222
Rb3 -0.00058 0.00041 -0.00198
Rb4 0.00002 0.00019 -0.00175
Rb5 0.00119 0.00011 -0.00773
Rb6 0.00162 0.00063 -0.00068
Rb7 0.00015 0.00117 -0.00255
Rb8 -0.00015 -0.00085 0.00211
Rb9 -0.00068 0.00389 -0.00573
Sn1 0.00304 -0.00098 -0.00207
Sn2 -0.00092 -0.00093 0.00088
Sn3 -0.00274 -0.00020 -0.00080
Sn4 0.00048 -0.00117 -0.00312

Rb1 moved by 0.01500 0.00000 0.00001; energy -63183.040573
H1 0.00291 0.00202 0.00165
H2 -0.00100 0.00028 0.00084
H3 0.00087 -0.00022 0.00029
H4 0.00101 -0.00011 -0.00026
H5 0.00081 0.00063 0.00036
H6 0.00066 0.00076 -0.00018
H7 -0.00061 -0.00010 0.00017
H8 -0.00036 0.00024 0.00066
H9 -0.00034 0.00022 0.00005
H10 0.00070 0.00013 -0.00044
H11 -0.00008 0.00021 0.00030
H12 -0.00164 0.00021 0.00024
H13 -0.00013 -0.00015 0.00064
H14 -0.00073 -0.00185 -0.00065
H15 -0.00148 0.00027 -0.00157
H16 -0.00014 0.00004 0.00082
H17 -0.00049 -0.00018 -0.00010
H18 0.00527 0.00043 -0.00047
H19 0.00052 -0.00011 0.00157
H20 0.00175 -0.00010 -0.00145
H21 -0.00030 -0.00002 -0.00080
H22 0.00075 -0.00032 -0.00059
H23 0.00018 0.00013 0.00034
H24 -0.00007 0.00039 0.00045
H25 -0.00018 -0.00153 -0.00091
H26 -0.00027 -0.00031 -0.00074
H27 -0.00091 -0.00011 0.00011
Ca1 0.00006 0.00190 0.00125
Ca2 0.00307 -0.00074 -0.00014
Ca3 -0.00402 -0.00205 0.00044
Ca4 0.00039 0.00252 0.00002
Ca5 0.01105 -0.00256 -0.00258
Rb1 -0.02451 0.00201 0.00355
Rb2 -0.00006 0.00026 -0.00054
Rb3 -0.00057 0.00016 -0.00066
Rb4 0.00007 0.00055 -0.00085
Rb5 0.00034 -0.00028 -0.00003
Rb6 0.00168 0.00058 0.00061
Rb7 0.00025 0.00127 -0.00124
Rb8 0.00365 -0.00122 0.00068
Rb9 0.00181 -0.00010 0.00093
Sn1 0.00252 -0.00092 -0.00125
Sn2 -0.00082 -0.00084 0.00161
Sn3 -0.00233 -0.00039 0.00044
Sn4 0.00073 -0.00098 -0.00257

Rb1 moved by -0.01500 0.00000 -0.00001; energy -63183.040561
H1 -0.00076 0.00232 0.00351
H2 -0.00102 0.00030 0.00081
H3 -0.00143 0.00036 0.00039
H4 0.00099 -0.00011 -0.00030
H5 0.00090 0.00050 0.00007
H6 0.00007 0.00000 -0.00087
H7 -0.00140 -0.00030 0.00009
H8 -0.00035 0.00022 0.00057
H9 -0.00033 0.00018 0.00000
H10 -0.00013 -0.00020 0.00020
H11 -0.00018 0.00003 0.00038
H12 -0.00162 0.00020 0.00020
H13 0.00006 0.00095 -0.00174
H14 0.00028 -0.00171 -0.00122
H15 -0.00013 0.00055 0.00123
H16 -0.00011 0.00006 0.00033
H17 -0.00060 -0.00026 -0.00028
H18 -0.00524 0.00067 0.00075
H19 0.00028 -0.00076 -0.00037
H20 -0.00112 0.00047 0.00080
H21 0.00011 0.00004 -0.00075
H22 0.00019 -0.00020 -0.00079
H23 0.00019 0.00020 0.00023
H24 0.00038 -0.00133 -0.00085
H25 0.00023 0.00146 0.00082
H26 -0.00017 0.00030 -0.00054
H27 -0.00064 -0.00010 0.00024
Ca1 0.00010 0.00008 0.00143
Ca2 0.00147 -0.00019 -0.00077
Ca3 -0.00136 -0.00183 0.00116
Ca4 0.00180 0.00202 -0.00056
Ca5 -0.01119 -0.00007 0.00158
Rb1 0.02534 -0.00293 -0.00418
Rb2 -0.00005 0.00028 -0.00046
Rb3 -0.00059 0.00014 -0.00053
Rb4 0.00010 0.00051 -0.00074
Rb5 0.00023 -0.00027 -0.00005
Rb6 0.00168 0.00055 0.00065
Rb7 -0.00015 0.00120 -0.00099
Rb8 -0.00433 0.00035 0.00066
Rb9 -0.00177 -0.00074 0.00113
Sn1 0.00251 -0.00091 -0.00124
Sn2 -0.00080 -0.00084 0.00163
Sn3 -0.00161 0.00002 0.00116
Sn4 0.00017 -0.00125 -0.00276

Rb1 moved by -0.00453 0.01430 -0.00001; energy -63183.040586
H1 0.00042 0.00171 0.00250
H2 -0.00102 0.00027 0.00084
H3 -0.00034 0.00167 0.00029
H4 0.00099 -0.00009 -0.00030
H5 0.00113 0.00015 -0.00040
H6 0.00070 0.00136 0.00035
H7 -0.00132 -0.00029 0.00057
H8 -0.00050 0.00032 0.00099
H9 -0.00032 0.00020 0.00005
H10 0.00017 -0.00101 0.00154
H11 -0.00012 0.00026 0.00065
H12 -0.00162 0.00023 0.00019
H13 -0.00040 0.00216 0.00004
H14 -0.00019 -0.00119 -0.00056
H15 -0.00081 0.00170 0.00003
H16 -0.00009 0.00011 0.00084
H17 -0.00063 -0.00003 -0.00042
H18 -0.00198 0.00437 0.00064
H19 0.00033 -0.00088 0.00068
H20 -0.00076 0.00258 0.00196
H21 0.00001 -0.00038 -0.00127
H22 0.00108 0.00418 -0.00365
H23 0.00028 -0.00018 0.00030
H24 0.00113 -0.00306 -0.00174
H25 -0.00130 -0.00180 -0.00083
H26 -0.00020 -0.00088 -0.00022
H27 -0.00093 -0.00055 -0.00044
Ca1 0.00057 0.00612 -0.00026
Ca2 0.00168 -0.00020 -0.00158
Ca3 -0.00238 -0.00343 -0.00039
Ca4 0.00129 0.00375 0.00237
Ca5 -0.00411 -0.00356 0.00417
Rb1 0.01034 -0.01957 -0.00211
Rb2 -0.00005 0.00030 -0.00049
Rb3 -0.00060 0.00016 -0.00069
Rb4 0.00012 0.00072 -0.00098
Rb5 0.00025 -0.00040 -0.00004
Rb6 0.00166 0.00081 0.00071
Rb7 0.00006 0.00083 -0.00067
Rb8 -0.00225 0.00358 0.00093
Rb9 -0.00035 0.00193 -0.00030
Sn1 0.00273 -0.00114 -0.00133
Sn2 -0.00082 -0.00091 0.00162
Sn3 -0.00220 0.00104 -0.00137
Sn4 0.00031 -0.00095 -0.00224

Rb1 moved by 0.00453 -0.01430 0.00001; energy -63183.040601
H1 0.00169 0.00266 0.00272
H2 -0.00101 0.00031 0.00081
H3 -0.00025 -0.00184 0.00040
H4 0.00101 -0.00012 -0.00027
H5 0.00057 0.00098 0.00084
H6 0.00002 -0.00060 -0.00142
H7 -0.00070 -0.00011 -0.00031
H8 -0.00021 0.00014 0.00024
H9 -0.00035 0.00020 0.00000
H10 0.00040 0.00094 -0.00180
H11 -0.00014 -0.00002 0.00002
H12 -0.00164 0.00018 0.00025
H13 0.00040 -0.00137 -0.00116
H14 -0.00026 -0.00238 -0.00133
H15 -0.00080 -0.00088 -0.00037
H16 -0.00016 -0.00001 0.00032
H17 -0.00047 -0.00041 0.00005
H18 0.00198 -0.00340 -0.00039
H19 0.00046 0.00002 0.00053
H20 0.00137 -0.00218 -0.00252
H21 -0.00020 0.00041 -0.00028
H22 -0.00012 -0.00453 0.00204
H23 0.00008 0.00051 0.00026
H24 -0.00079 0.00210 0.00131
H25 0.00133 0.00177 0.00075
H26 -0.00024 0.00087 -0.00106
H27 -0.00061 0.00034 0.00080
Ca1 -0.00044 -0.00419 0.00296
Ca2 0.00287 -0.00073 0.00067
Ca3 -0.00301 -0.00043 0.00199
Ca4 0.00091 0.00080 -0.00287
Ca5 0.00391 0.00080 -0.00526
Rb1 -0.00942 0.01899 0.00168
Rb2 -0.00006 0.00023 -0.00052
Rb3 -0.00057 0.00014 -0.00050
Rb4 0.00005 0.00035 -0.00061
Rb5 0.00031 -0.00015 -0.00004
Rb6 0.00171 0.00032 0.00055
Rb7 0.00004 0.00164 -0.00155
Rb8 0.00163 -0.00442 0.00041
Rb9 0.00037 -0.00279 0.00235
Sn1 0.00230 -0.00069 -0.00116
Sn2 -0.00080 -0.00077 0.00161
Sn3 -0.00173 -0.00139 0.00297
Sn4 0.00058 -0.00128 -0.00309

Rb1 moved by -0.00016 -0.00342 0.01460; energy -63183.040559
H1 -0.00031 0.00206 0.00274
H2 -0.00122 0.00037 0.00044
H3 -0.00039 -0.00037 0.00371
H4 0.00065 -0.00009 -0.00116
H5 0.00089 0.00051 0.00018
H6 0.00052 0.00129 -0.00033
H7 -0.00066 0.00006 -0.00038
H8 0.00010 0.00025 -0.00103
H9 -0.00037 0.00009 -0.00115
H10 0.00015 0.00176 -0.00169
H11 -0.00015 0.00033 -0.00127
H12 -0.00130 0.00014 -0.00077
H13 0.00107 0.00132 -0.00057
H14 0.00014 -0.00134 -0.00022
H15 -0.00221 -0.00004 -0.00255
H16 -0.00004 0.00029 -0.00086
H17 -0.00049 -0.00057 -0.00132
H18 0.00057 -0.00017 0.00515
H19 0.00120 0.00039 0.00352
H20 -0.00112 0.00109 0.00466
H21 -0.00012 -0.00025 -0.00084
H22 -0.00060 -0.00543 0.00364
H23 0.00006 0.00034 -0.00065
H24 0.00041 -0.00113 0.00109
H25 -0.00030 -0.00094 0.00192
H26 -0.00016 0.00056 -0.00033
H27 -0.00082 0.00011 0.00024
Ca1 -0.00012 -0.00218 0.00040
Ca2 0.00268 -0.00184 0.00141
Ca3 -0.00331 -0.00201 0.00817
Ca4 0.00112 0.00386 0.00084
Ca5 -0.00110 0.00329 -0.00085
Rb1 0.00398 0.00306 -0.02578
Rb2 -0.00009 0.00029 0.00077
Rb3 -0.00055 0.00001 0.00078
Rb4 0.00004 0.00032 0.00064
Rb5 0.00036 0.00004 0.00150
Rb6 0.00174 0.00045 0.00156
Rb7 0.00002 0.00130 0.00022
Rb8 -0.00035 -0.00058 -0.00338
Rb9 -0.00014 -0.00241 -0.00044
Sn1 0.00205 -0.00080 -0.00037
Sn2 -0.00074 -0.00075 0.00217
Sn3 -0.00171 -0.00161 0.00257
Sn4 0.00064 -0.00108 -0.00239

Rb1 moved by 0.00016 0.00342 -0.01460; energy -63183.040563
H1 0.00245 0.00227 0.00245
H2 -0.00080 0.00021 0.00122
H3 -0.00017 0.00049 -0.00303
H4 0.00135 -0.00013 0.00059
H5 0.00082 0.00062 0.00025
H6 0.00020 -0.00053 -0.00076
H7 -0.00135 -0.00046 0.00064
H8 -0.00082 0.00022 0.00226
H9 -0.00030 0.00030 0.00120
H10 0.00042 -0.00181 0.00143
H11 -0.00010 -0.00010 0.00195
H12 -0.00196 0.00027 0.00122
H13 -0.00111 -0.00052 -0.00045
H14 -0.00059 -0.00223 -0.00168
H15 0.00056 0.00085 0.00221
H16 -0.00020 -0.00019 0.00201
H17 -0.00060 0.00013 0.00095
H18 -0.00048 0.00114 -0.00490
H19 -0.00046 -0.00134 -0.00243
H20 0.00165 -0.00059 -0.00504
H21 -0.00007 0.00028 -0.00071
H22 0.00155 0.00520 -0.00531
H23 0.00030 0.00000 0.00122
H24 -0.00008 0.00019 -0.00148
H25 0.00034 0.00088 -0.00200
H26 -0.00027 -0.00057 -0.00094
H27 -0.00073 -0.00033 0.00011
Ca1 0.00027 0.00411 0.00226
Ca2 0.00188 0.00090 -0.00234
Ca3 -0.00210 -0.00186 -0.00644
Ca4 0.00106 0.00069 -0.00138
Ca5 0.00094 -0.00596 -0.00029
Rb1 -0.00296 -0.00426 0.02526
Rb2 -0.00003 0.00025 -0.00178
Rb3 -0.00061 0.00029 -0.00197
Rb4 0.00013 0.00074 -0.00223
Rb5 0.00021 -0.00059 -0.00159
Rb6 0.00162 0.00068 -0.00030
Rb7 0.00008 0.00117 -0.00244
Rb8 -0.00034 -0.00020 0.00473
Rb9 0.00018 0.00156 0.00253
Sn1 0.00298 -0.00103 -0.00212
Sn2 -0.00089 -0.00093 0.00107
Sn3 -0.00222 0.00133 -0.00100
Sn4 0.00025 -0.00115 -0.00295

Rb2 moved by 0.01500 0.00000 0.00001; energy -63183.040605
H1 0.00105 0.00218 0.00261
H2 -0.00048 0.00017 0.00060
H3 -0.00027 0.00007 0.00036
H4 0.00149 0.00106 -0.00143
H5 0.00087 0.00060 0.00017
H6 0.00036 0.00038 -0.00052
H7 -0.00101 -0.00020 0.00012
H8 0.00022 0.00016 0.00063
H9 0.00186 0.00016 0.00002
H10 0.00033 0.00001 -0.00003
H11 -0.00023 0.00090 0.00152
H12 -0.00090 -0.00110 0.00136
H13 0.00000 0.00041 -0.00064
H14 -0.00023 -0.00178 -0.00094
H15 -0.00082 0.00035 -0.00011
H16 -0.00030 -0.00056 -0.00049
H17 0.00049 -0.00021 -0.00018
H18 0.00003 0.00050 0.00015
H19 0.00039 -0.00043 0.00060
H20 0.00030 0.00018 -0.00030
H21 -0.00009 0.00000 -0.00075
H22 0.00050 -0.00023 -0.00064
H23 0.00015 0.00016 0.00029
H24 0.00016 -0.00047 -0.00018
H25 0.00002 -0.00003 -0.00002
H26 -0.00022 0.00000 -0.00063
H27 -0.00077 -0.00011 0.00024
Ca1 0.00006 0.00100 0.00133
Ca2 0.00277 -0.00049 -0.00055
Ca3 -0.00352 -0.00192 0.00083
Ca4 0.00109 0.00228 -0.00029
Ca5 -0.00006 -0.00137 -0.00059
Rb1 0.00042 -0.00040 -0.00030
Rb2 -0.01980 0.00040 0.00006
Rb3 0.00123 0.00007 -0.00063
Rb4 0.00008 0.00051 -0.00073
Rb5 0.00816 -0.00009 -0.00060
Rb6 0.00415 0.00052 0.00067
Rb7 0.00012 0.00125 -0.00107
Rb8 -0.00033 -0.00041 0.00065
Rb9 0.00002 -0.00043 0.00101
Sn1 0.00129 -0.00024 -0.00108
Sn2 0.00287 -0.00150 0.00148
Sn3 -0.00205 -0.00017 0.00070
Sn4 0.00060 -0.00115 -0.00268

Rb2 moved by -0.01500 0.00000 -0.00001; energy -63183.040607
H1 0.00106 0.00218 0.00261
H2 -0.00154 0.00042 0.00106
H3 -0.00029 0.00007 0.00032
H4 0.00056 -0.00122 0.00088
H5 0.00084 0.00053 0.00026
H6 0.00037 0.00038 -0.00052
H7 -0.00101 -0.00020 0.00014
H8 -0.00093 0.00032 0.00061
H9 -0.00254 0.00010 0.00006
H10 0.00024 -0.00008 -0.00022
H11 -0.00001 -0.00066 -0.00084
H12 -0.00241 0.00157 -0.00090
H13 0.00000 0.00040 -0.00049
H14 -0.00024 -0.00179 -0.00094
H15 -0.00080 0.00047 -0.00023
H16 0.00005 0.00066 0.00164
H17 -0.00159 -0.00023 -0.00022
H18 0.00004 0.00048 0.00010
H19 0.00039 -0.00043 0.00060
H20 0.00033 0.00018 -0.00036
H21 -0.00011 0.00002 -0.00079
H22 0.00044 -0.00025 -0.00077
H23 0.00021 0.00017 0.00028
H24 0.00016 -0.00047 -0.00022
H25 0.00001 -0.00003 -0.00006
H26 -0.00021 -0.00001 -0.00064
H27 -0.00078 -0.00010 0.00011
Ca1 0.00010 0.00097 0.00135
Ca2 0.00177 -0.00046 -0.00038
Ca3 -0.00186 -0.00196 0.00082
Ca4 0.00109 0.00227 -0.00024
Ca5 -0.00008 -0.00132 -0.00051
Rb1 0.00043 -0.00041 -0.00025
Rb2 0.01970 0.00000 -0.00103
Rb3 -0.00239 0.00021 -0.00057
Rb4 0.00009 0.00056 -0.00086
Rb5 -0.00759 -0.00044 0.00040
Rb6 -0.00079 0.00060 0.00062
Rb7 -0.00002 0.00122 -0.00115
Rb8 -0.00035 -0.00041 0.00070
Rb9 0.00002 -0.00043 0.00106
Sn1 0.00375 -0.00157 -0.00142
Sn2 -0.00450 -0.00006 0.00175
Sn3 -0.00190 -0.00020 0.00089
Sn4 0.00029 -0.00109 -0.00264

Rb2 moved by -0.00453 0.01430 -0.00001; energy -63183.040580
H1 0.00107 0.00221 0.00262
H2 -0.00094 -0.00061 0.00156
H3 -0.00029 0.00004 0.00026
H4 0.00149 0.00107 -0.00059
H5 0.00090 0.00069 0.00012
H6 0.00037 0.00036 -0.00051
H7 -0.00103 -0.00028 0.00019
H8 -0.00140 0.00398 0.00178
H9 -0.00092 0.00356 -0.00009
H10 0.00020 -0.00024 -0.00035
H11 0.00063 -0.00052 -0.00172
H12 -0.00288 0.00193 -0.00125
H13 0.00000 0.00050 -0.00083
H14 -0.00024 -0.00179 -0.00094
H15 -0.00079 0.00079 -0.00028
H16 -0.00062 -0.00008 -0.00065
H17 -0.00083 0.00108 0.00044
H18 0.00003 0.00050 0.00009
H19 0.00039 -0.00040 0.00058
H20 0.00030 0.00041 -0.00010
H21 -0.00011 -0.00007 -0.00057
H22 0.00072 0.00012 -0.00019
H23 0.00021 -0.00069 0.00071
H24 0.00018 -0.00049 -0.00013
H25 0.00000 -0.00003 0.00004
H26 -0.00022 -0.00025 -0.00062
H27 -0.00082 0.00006 -0.00006
Ca1 0.00009 0.00121 0.00133
Ca2 0.00211 0.00010 0.00021
Ca3 -0.00241 -0.00307 0.00241
Ca4 0.00116 0.00252 -0.00091
Ca5 -0.00012 -0.00158 -0.00068
Rb1 0.00042 -0.00037 -0.00024
Rb2 0.00616 -0.02262 0.00414
Rb3 -0.00116 0.00401 -0.00029
Rb4 0.00006 0.00238 -0.00092
Rb5 -0.00199 -0.00308 -0.00137
Rb6 0.00086 -0.00046 -0.00047
Rb7 0.00012 0.00253 -0.00023
Rb8 -0.00034 -0.00039 0.00079
Rb9 0.00004 -0.00051 0.00104
Sn1 0.00350 0.00663 -0.00553
Sn2 -0.00197 0.00261 0.00343
Sn3 -0.00229 -0.00052 0.00044
Sn4 0.00036 -0.00126 -0.00266

Rb2 moved by 0.00453 -0.01430 0.00001; energy -63183.040570
H1 0.00104 0.00215 0.00260
H2 -0.00109 0.00121 0.00008
H3 -0.00027 0.00010 0.00042
H4 0.00058 -0.00121 0.00005
H5 0.00081 0.00044 0.00031
H6 0.00035 0.00040 -0.00054
H7 -0.00098 -0.00012 0.00007
H8 0.00070 -0.00386 -0.00050
H9 0.00032 -0.00319 0.00015
H10 0.00037 0.00016 0.00011
H11 -0.00088 0.00074 0.00241
H12 -0.00053 -0.00133 0.00170
H13 0.00000 0.00031 -0.00029
H14 -0.00023 -0.00178 -0.00094
H15 -0.00084 0.00002 -0.00007
H16 0.00038 0.00017 0.00180
H17 -0.00027 -0.00151 -0.00084
H18 0.00004 0.00048 0.00016
H19 0.00040 -0.00046 0.00061
H20 0.00033 -0.00004 -0.00055
H21 -0.00008 0.00010 -0.00098
H22 0.00021 -0.00061 -0.00123
H23 0.00016 0.00102 -0.00013
H24 0.00014 -0.00045 -0.00027
H25 0.00003 -0.00003 -0.00013
H26 -0.00022 0.00023 -0.00065
H27 -0.00072 -0.00027 0.00041
Ca1 0.00007 0.00076 0.00135
Ca2 0.00244 -0.00104 -0.00114
Ca3 -0.00298 -0.00079 -0.00077
Ca4 0.00103 0.00202 0.00038
Ca5 -0.00003 -0.00112 -0.00041
Rb1 0.00043 -0.00044 -0.00031
Rb2 -0.00616 0.02347 -0.00534
Rb3 0.00002 -0.00373 -0.00091
Rb4 0.00011 -0.00133 -0.00068
Rb5 0.00254 0.00251 0.00133
Rb6 0.00251 0.00161 0.00172
Rb7 -0.00002 -0.00006 -0.00199
Rb8 -0.00034 -0.00042 0.00056
Rb9 0.00000 -0.00035 0.00103
Sn1 0.00150 -0.00871 0.00313
Sn2 0.00028 -0.00424 -0.00018
Sn3 -0.00165 0.00016 0.00115
Sn4 0.00053 -0.00097 -0.00267

Rb2 moved by -0.00016 -0.00342 0.01460; energy -63183.040632
H1 0.00114 0.00223 0.00274
H2 -0.00099 0.00090 0.00087
H3 -0.00028 0.00008 -0.00073
H4 0.00155 -0.00042 0.00181
H5 0.00133 0.00066 -0.00091
H6 0.00042 0.00061 -0.00056
H7 -0.00096 -0.00012 -0.00013
H8 -0.00031 -0.00083 0.00184
H9 -0.00026 -0.00066 0.00406
H10 0.00020 -0.00040 -0.00063
H11 0.00063 -0.00171 -0.00005
H12 -0.00199 0.00005 0.00266
H13 -0.00007 0.00035 -0.00147
H14 -0.00030 -0.00176 -0.00109
H15 -0.00068 0.00032 -0.00095
H16 -0.00071 -0.00165 -0.00001
H17 -0.00058 0.00027 0.00004
H18 0.00002 0.00043 -0.00095
H19 0.00034 -0.00063 0.00056
H20 0.00020 0.00020 -0.00144
H21 -0.00004 0.00044 -0.00150
H22 0.00024 -0.00020 -0.00170
H23 0.00021 0.00067 0.00022
H24 0.00004 -0.00035 -0.00104
H25 0.00011 0.00001 -0.00099
H26 -0.00013 0.00003 -0.00128
H27 -0.00114 0.00004 -0.00123
Ca1 0.00000 0.00092 0.00271
Ca2 0.00229 -0.00005 0.00046
Ca3 -0.00269 -0.00041 0.00502
Ca4 0.00089 0.00140 0.00156
Ca5 0.00009 -0.00147 0.00117
Rb1 0.00038 -0.00041 0.00100
Rb2 0.00064 0.01082 -0.01357
Rb3 -0.00057 -0.00003 -0.00315
Rb4 0.00017 0.00022 -0.00191
Rb5 -0.00037 -0.00107 0.00245
Rb6 0.00176 -0.00044 0.00324
Rb7 0.00007 0.00157 -0.00079
Rb8 -0.00032 -0.00030 0.00199
Rb9 0.00004 -0.00058 0.00217
Sn1 0.00246 -0.00696 0.00037
Sn2 -0.00137 0.00006 -0.00004
Sn3 -0.00179 -0.00011 0.00132
Sn4 0.00032 -0.00171 -0.00215

Rb2 moved by 0.00016 0.00342 -0.01460; energy -63183.040647
H1 0.00097 0.00212 0.00248
H2 -0.00103 -0.00030 0.00079
H3 -0.00028 0.00006 0.00141
H4 0.00046 0.00020 -0.00238
H5 0.00038 0.00047 0.00133
H6 0.00030 0.00015 -0.00048
H7 -0.00106 -0.00028 0.00039
H8 -0.00041 0.00133 -0.00060
H9 -0.00041 0.00106 -0.00403
H10 0.00037 0.00033 0.00039
H11 -0.00089 0.00196 0.00071
H12 -0.00127 0.00036 -0.00221
H13 0.00007 0.00046 0.00034
H14 -0.00017 -0.00181 -0.00079
H15 -0.00094 0.00050 0.00061
H16 0.00047 0.00176 0.00115
H17 -0.00051 -0.00067 -0.00064
H18 0.00006 0.00055 0.00120
H19 0.00045 -0.00023 0.00064
H20 0.00042 0.00017 0.00079
H21 -0.00015 -0.00042 -0.00005
H22 0.00070 -0.00029 0.00030
H23 0.00016 -0.00034 0.00036
H24 0.00028 -0.00059 0.00064
H25 -0.00008 -0.00007 0.00091
H26 -0.00031 -0.00005 0.00001
H27 -0.00041 -0.00025 0.00157
Ca1 0.00015 0.00105 -0.00003
Ca2 0.00225 -0.00088 -0.00138
Ca3 -0.00270 -0.00348 -0.00345
Ca4 0.00130 0.00315 -0.00210
Ca5 -0.00024 -0.00122 -0.00226
Rb1 0.00046 -0.00040 -0.00155
Rb2 -0.00075 -0.01017 0.01284
Rb3 -0.00059 0.00034 0.00196
Rb4 0.00000 0.00085 0.00033
Rb5 0.00095 0.00053 -0.00255
Rb6 0.00160 0.00156 -0.00197
Rb7 0.00003 0.00090 -0.00144
Rb8 -0.00036 -0.00051 -0.00064
Rb9 0.00000 -0.00028 -0.00010
Sn1 0.00256 0.00495 -0.00284
Sn2 -0.00025 -0.00175 0.00326
Sn3 -0.00216 -0.00026 0.00027
Sn4 0.00057 -0.00052 -0.00317

Rb3 moved by 0.01500 0.00000 0.00001; energy -63183.040522
H1 0.00105 0.00217 0.00261
H2 -0.00080 0.00030 0.00025
H3 -0.00028 0.00007 0.00032
H4 0.00096 -0.00043 -0.00066
H5 0.00086 0.00054 0.00021
H6 0.00036 0.00039 -0.00052
H7 -0.00109 -0.00020 0.00024
H8 0.00264 -0.00051 -0.00077
H9 0.00111 0.00039 -0.00001
H10 0.00022 -0.00010 -0.00021
H11 0.00181 -0.00085 0.00170
H12 -0.00219 -0.00006 0.00085
H13 0.00001 0.00040 -0.00043
H14 -0.00023 -0.00178 -0.00094
H15 -0.00078 0.00047 -0.00028
H16 0.00116 0.00043 -0.00010
H17 -0.00065 -0.00023 -0.00022
H18 0.00004 0.00048 0.00011
H19 0.00039 -0.00044 0.00060
H20 0.00031 0.00018 -0.00034
H21 -0.00008 -0.00002 -0.00083
H22 0.00033 -0.00028 -0.00084
H23 0.00124 0.00021 0.00049
H24 0.00017 -0.00047 -0.00022
H25 0.00001 -0.00003 -0.00007
H26 -0.00021 0.00001 -0.00064
H27 -0.00077 -0.00012 0.00017
Ca1 0.00009 0.00096 0.00135
Ca2 0.00094 -0.00048 -0.00030
Ca3 -0.00202 -0.00187 0.00080
Ca4 0.00113 0.00223 -0.00030
Ca5 -0.00011 -0.00131 -0.00054
Rb1 0.00043 -0.00042 -0.00024
Rb2 0.00175 0.00023 -0.00048
Rb3 -0.03029 0.00263 -0.00162
Rb4 0.00862 0.00053 -0.00068
Rb5 -0.00035 -0.00033 0.00002
Rb6 0.00126 0.00062 0.00052
Rb7 -0.00007 0.00117 -0.00113
Rb8 -0.00035 -0.00041 0.00069
Rb9 0.00000 -0.00042 0.00104
Sn1 0.01468 -0.00111 0.00063
Sn2 -0.00007 -0.00129 0.00157
Sn3 -0.00167 -0.00016 0.00088
Sn4 0.00044 -0.00109 -0.00266

Rb3 moved by -0.01500 0.00000 -0.00001; energy -63183.040539
H1 0.00106 0.00218 0.00261
H2 -0.00122 0.00028 0.00145
H3 -0.00027 0.00006 0.00036
H4 0.00106 0.00020 0.00011
H5 0.00085 0.00059 0.00022
H6 0.00036 0.00037 -0.00052
H7 -0.00092 -0.00020 0.00003
H8 -0.00359 0.00102 0.00214
H9 -0.00178 -0.00004 0.00006
H10 0.00035 0.00002 -0.00003
H11 -0.00212 0.00114 -0.00111
H12 -0.00108 0.00047 -0.00040
H13 -0.00002 0.00041 -0.00070
H14 -0.00024 -0.00179 -0.00094
H15 -0.00085 0.00036 -0.00007
H16 -0.00137 -0.00030 0.00120
H17 -0.00045 -0.00021 -0.00016
H18 0.00003 0.00050 0.00014
H19 0.00039 -0.00042 0.00059
H20 0.00032 0.00019 -0.00031
H21 -0.00011 0.00005 -0.00072
H22 0.00061 -0.00020 -0.00057
H23 -0.00087 0.00011 0.00009
H24 0.00016 -0.00047 -0.00018
H25 0.00002 -0.00004 -0.00001
H26 -0.00022 -0.00002 -0.00063
H27 -0.00077 -0.00010 0.00017
Ca1 0.00006 0.00102 0.00133
Ca2 0.00360 -0.00046 -0.00058
Ca3 -0.00336 -0.00201 0.00082
Ca4 0.00106 0.00233 -0.00024
Ca5 -0.00004 -0.00139 -0.00056
Rb1 0.00041 -0.00040 -0.00030
Rb2 -0.00187 0.00032 -0.00052
Rb3 0.02932 -0.00231 0.00022
Rb4 -0.00845 0.00045 -0.00106
Rb5 0.00092 -0.00024 -0.00010
Rb6 0.00210 0.00049 0.00074
Rb7 0.00017 0.00131 -0.00110
Rb8 -0.00033 -0.00040 0.00066
Rb9 0.00004 -0.00044 0.00103
Sn1 -0.00960 -0.00070 -0.00285
Sn2 -0.00155 -0.00039 0.00166
Sn3 -0.00227 -0.00021 0.00071
Sn4 0.00046 -0.00114 -0.00266

Rb3 moved by -0.00453 0.01430 -0.00001; energy -63183.040558
H1 0.00104 0.00215 0.00259
H2 -0.00096 0.00136 0.00097
H3 -0.00027 0.00011 0.00042
H4 0.00146 0.00000 0.00089
H5 0.00082 0.00056 0.00024
H6 0.00036 0.00038 -0.00052
H7 -0.00099 -0.00013 0.00011
H8 -0.00175 0.00172 0.00027
H9 -0.00100 0.01025 0.00195
H10 0.00032 0.00056 0.00000
H11 -0.00146 0.00310 -0.00087
H12 -0.00243 -0.00021 0.00130
H13 0.00001 0.00041 -0.00021
H14 -0.00023 -0.00177 -0.00092
H15 -0.00085 0.00026 0.00018
H16 -0.00033 0.00232 0.00051
H17 -0.00055 -0.00128 -0.00015
H18 0.00004 0.00047 0.00024
H19 0.00040 -0.00043 0.00060
H20 0.00031 -0.00012 -0.00021
H21 -0.00004 -0.00046 -0.00093
H22 0.00045 -0.00031 -0.00076
H23 -0.00011 0.00145 -0.00018
H24 0.00013 -0.00054 -0.00026
H25 0.00004 -0.00010 -0.00010
H26 -0.00018 0.00025 -0.00091
H27 -0.00075 -0.00011 0.00025
Ca1 0.00009 0.00076 0.00155
Ca2 0.00264 -0.00253 -0.00186
Ca3 -0.00283 -0.00151 -0.00018
Ca4 0.00110 0.00308 0.00034
Ca5 -0.00010 -0.00099 -0.00073
Rb1 0.00043 -0.00040 -0.00042
Rb2 -0.00068 0.00414 0.00022
Rb3 0.01077 -0.02437 -0.00251
Rb4 -0.00230 -0.00053 0.00236
Rb5 0.00039 0.00407 -0.00165
Rb6 0.00180 0.00141 0.00229
Rb7 0.00004 0.00106 -0.00225
Rb8 -0.00034 -0.00045 0.00056
Rb9 0.00002 -0.00042 0.00101
Sn1 -0.00144 -0.00252 -0.00093
Sn2 -0.00159 0.00051 -0.00048
Sn3 -0.00197 -0.00009 0.00084
Sn4 0.00049 -0.00114 -0.00267

Rb3 moved by 0.00453 -0.01430 0.00001; energy -63183.040552
H1 0.00108 0.00220 0.00263
H2 -0.00106 -0.00079 0.00068
H3 -0.00029 0.00003 0.00026
H4 0.00060 -0.00030 -0.00145
H5 0.00089 0.00057 0.00018
H6 0.00037 0.00038 -0.00052
H7 -0.00102 -0.00027 0.00015
H8 0.00098 -0.00127 0.00098
H9 0.00035 -0.00925 -0.00171
H10 0.00025 -0.00064 -0.00025
H11 0.00113 -0.00280 0.00143
H12 -0.00083 0.00059 -0.00086
H13 -0.00001 0.00040 -0.00092
H14 -0.00024 -0.00180 -0.00096
H15 -0.00077 0.00057 -0.00052
H16 0.00010 -0.00221 0.00064
H17 -0.00054 0.00085 -0.00022
H18 0.00003 0.00052 0.00001
H19 0.00039 -0.00043 0.00060
H20 0.00031 0.00049 -0.00044
H21 -0.00016 0.00048 -0.00062
H22 0.00048 -0.00017 -0.00064
H23 0.00047 -0.00115 0.00070
H24 0.00020 -0.00040 -0.00014
H25 -0.00001 0.00003 0.00001
H26 -0.00026 -0.00027 -0.00037
H27 -0.00080 -0.00010 0.00009
Ca1 0.00006 0.00121 0.00113
Ca2 0.00190 0.00157 0.00097
Ca3 -0.00255 -0.00239 0.00180
Ca4 0.00109 0.00148 -0.00088
Ca5 -0.00005 -0.00170 -0.00037
Rb1 0.00042 -0.00042 -0.00013
Rb2 0.00054 -0.00359 -0.00121
Rb3 -0.01195 0.02408 0.00128
Rb4 0.00255 0.00163 -0.00397
Rb5 0.00019 -0.00458 0.00153
Rb6 0.00156 -0.00028 -0.00102
Rb7 0.00006 0.00142 0.00003
Rb8 -0.00034 -0.00036 0.00079
Rb9 0.00002 -0.00044 0.00106
Sn1 0.00645 0.00071 -0.00159
Sn2 -0.00001 -0.00222 0.00375
Sn3 -0.00198 -0.00028 0.00075
Sn4 0.00040 -0.00109 -0.00265

Rb3 moved by -0.00016 -0.00342 0.01460; energy -63183.040492
H1 0.00117 0.00226 0.00275
H2 -0.00322 0.00051 0.00473
H3 -0.00028 0.00007 -0.00076
H4 0.00147 0.00027 0.00099
H5 0.00111 0.00043 -0.00042
H6 0.00040 0.00055 -0.00055
H7 -0.00073 -0.00024 -0.00033
H8 -0.00078 -0.00041 0.00360
H9 -0.00043 0.00064 0.00348
H10 0.00017 -0.00026 -0.00092
H11 0.00082 -0.00092 0.00436
H12 -0.00183 0.00072 0.00155
H13 0.00007 0.00068 -0.00183
H14 -0.00031 -0.00181 -0.00113
H15 -0.00066 0.00101 -0.00067
H16 -0.00026 -0.00015 0.00300
H17 -0.00056 0.00005 0.00036
H18 0.00001 0.00050 -0.00103
H19 0.00035 -0.00062 0.00056
H20 0.00016 0.00042 -0.00089
H21 0.00001 -0.00028 -0.00131
H22 0.00013 -0.00035 -0.00214
H23 0.00017 -0.00100 0.00210
H24 0.00006 -0.00051 -0.00105
H25 0.00007 -0.00011 -0.00098
H26 -0.00002 -0.00030 -0.00152
H27 -0.00102 -0.00023 -0.00059
Ca1 0.00005 0.00129 0.00300
Ca2 0.00257 -0.00145 0.00843
Ca3 -0.00294 -0.00297 0.00206
Ca4 0.00107 0.00281 0.00090
Ca5 0.00000 -0.00165 0.00083
Rb1 0.00036 -0.00053 0.00111
Rb2 -0.00009 -0.00035 -0.00316
Rb3 -0.00167 0.00344 -0.03443
Rb4 0.00016 0.00348 -0.00146
Rb5 0.00026 -0.00321 -0.00107
Rb6 0.00179 0.00232 0.00268
Rb7 0.00015 0.00031 0.00118
Rb8 -0.00031 -0.00031 0.00210
Rb9 0.00002 -0.00041 0.00226
Sn1 0.00417 0.00000 0.00261
Sn2 -0.00037 -0.00270 0.00208
Sn3 -0.00178 -0.00012 0.00179
Sn4 0.00048 -0.00087 -0.00227

Rb3 moved by 0.00016 0.00342 -0.01460; energy -63183.040508
H1 0.00094 0.00210 0.00247
H2 0.00105 0.00008 -0.00287
H3 -0.00028 0.00007 0.00144
H4 0.00055 -0.00049 -0.00155
H5 0.00060 0.00070 0.00085
H6 0.00033 0.00021 -0.00049
H7 -0.00128 -0.00016 0.00059
H8 0.00008 0.00087 -0.00237
H9 -0.00025 -0.00027 -0.00345
H10 0.00040 0.00019 0.00067
H11 -0.00121 0.00128 -0.00390
H12 -0.00143 -0.00031 -0.00110
H13 -0.00008 0.00013 0.00071
H14 -0.00016 -0.00176 -0.00076
H15 -0.00096 -0.00019 0.00032
H16 0.00011 0.00034 -0.00205
H17 -0.00054 -0.00049 -0.00075
H18 0.00007 0.00048 0.00128
H19 0.00044 -0.00024 0.00063
H20 0.00047 -0.00005 0.00024
H21 -0.00020 0.00031 -0.00024
H22 0.00081 -0.00013 0.00073
H23 0.00019 0.00128 -0.00167
H24 0.00027 -0.00043 0.00065
H25 -0.00004 0.00004 0.00089
H26 -0.00042 0.00029 0.00025
H27 -0.00052 0.00002 0.00094
Ca1 0.00011 0.00068 -0.00033
Ca2 0.00197 0.00053 -0.00952
Ca3 -0.00245 -0.00091 -0.00043
Ca4 0.00112 0.00175 -0.00144
Ca5 -0.00015 -0.00105 -0.00192
Rb1 0.00049 -0.00029 -0.00166
Rb2 -0.00003 0.00087 0.00215
Rb3 0.00059 -0.00329 0.03361
Rb4 0.00001 -0.00243 -0.00010
Rb5 0.00030 0.00268 0.00100
Rb6 0.00157 -0.00118 -0.00141
Rb7 -0.00005 0.00216 -0.00338
Rb8 -0.00037 -0.00050 -0.00075
Rb9 0.00002 -0.00045 -0.00020
Sn1 0.00094 -0.00180 -0.00499
Sn2 -0.00125 0.00100 0.00116
Sn3 -0.00217 -0.00026 -0.00020
Sn4 0.00042 -0.00136 -0.00306

Rb4 moved by 0.01500 0.00000 0.00001; energy -63183.040590
H1 0.00106 0.00218 0.00261
H2 -0.00097 0.00044 0.00097
H3 -0.00022 0.00011 0.00037
H4 0.00170 -0.00008 0.00013
H5 0.00086 0.00057 0.00020
H6 0.00036 0.00038 -0.00053
H7 -0.00101 -0.00020 0.00014
H8 -0.00007 0.00037 0.00075
H9 -0.00039 0.00014 0.00004
H10 0.00149 -0.00006 0.00011
H11 0.00179 0.00114 -0.00021
H12 -0.00058 -0.00053 0.00083
H13 -0.00002 0.00044 -0.00071
H14 -0.00023 -0.00178 -0.00094
H15 -0.00093 0.00040 -0.00015
H16 0.00162 -0.00083 0.00096
H17 -0.00146 0.00018 -0.00004
H18 0.00003 0.00049 0.00011
H19 0.00039 -0.00043 0.00060
H20 0.00034 0.00015 -0.00029
H21 0.00114 0.00032 -0.00040
H22 0.00044 -0.00026 -0.00075
H23 0.00115 0.00013 -0.00114
H24 0.00016 -0.00042 -0.00011
H25 0.00005 -0.00010 -0.00002
H26 -0.00087 -0.00001 -0.00148
H27 -0.00077 -0.00012 0.00018
Ca1 -0.00126 0.00106 0.00201
Ca2 0.00958 -0.00003 -0.00143
Ca3 -0.00401 -0.00198 0.00083
Ca4 0.00400 0.00301 0.00011
Ca5 -0.00006 -0.00129 -0.00047
Rb1 0.00041 -0.00037 -0.00032
Rb2 -0.00006 0.00024 -0.00042
Rb3 0.00796 0.00037 -0.00032
Rb4 -0.02196 -0.00161 -0.00071
Rb5 -0.00074 0.00030 -0.00002
Rb6 0.00169 0.00058 0.00063
Rb7 -0.00002 0.00121 -0.00114
Rb8 -0.00030 -0.00043 0.00070
Rb9 0.00001 -0.00043 0.00103
Sn1 0.00274 -0.00127 -0.00150
Sn2 -0.00160 -0.00069 0.00162
Sn3 -0.00193 -0.00017 0.00083
Sn4 0.00048 -0.00111 -0.00266

Rb4 moved by -0.01500 0.00000 -0.00001; energy -63183.040588
H1 0.00106 0.00218 0.00261
H2 -0.00105 0.00014 0.00069
H3 -0.00034 0.00003 0.00031
H4 0.00029 -0.00014 -0.00068
H5 0.00085 0.00057 0.00023
H6 0.00036 0.00038 -0.00052
H7 -0.00100 -0.00020 0.00012
H8 -0.00064 0.00008 0.00045
H9 -0.00029 0.00025 0.00001
H10 -0.00091 0.00000 -0.00036
H11 -0.00199 -0.00082 0.00087
H12 -0.00268 0.00093 -0.00036
H13 0.00001 0.00037 -0.00041
H14 -0.00023 -0.00179 -0.00094
H15 -0.00070 0.00042 -0.00020
H16 -0.00192 0.00101 0.00017
H17 0.00036 -0.00059 -0.00033
H18 0.00005 0.00049 0.00014
H19 0.00039 -0.00043 0.00060
H20 0.00029 0.00022 -0.00036
H21 -0.00133 -0.00028 -0.00114
H22 0.00049 -0.00023 -0.00066
H23 -0.00062 0.00019 0.00155
H24 0.00017 -0.00052 -0.00029
H25 -0.00002 0.00003 -0.00006
H26 0.00043 -0.00001 0.00022
H27 -0.00078 -0.00009 0.00017
Ca1 0.00142 0.00091 0.00070
Ca2 -0.00503 -0.00083 0.00042
Ca3 -0.00137 -0.00194 0.00082
Ca4 -0.00181 0.00153 -0.00069
Ca5 -0.00009 -0.00140 -0.00063
Rb1 0.00044 -0.00044 -0.00024
Rb2 -0.00005 0.00029 -0.00059
Rb3 -0.00912 0.00005 -0.00073
Rb4 0.02194 0.00236 -0.00078
Rb5 0.00131 -0.00083 -0.00006
Rb6 0.00167 0.00054 0.00064
Rb7 0.00012 0.00126 -0.00108
Rb8 -0.00038 -0.00038 0.00065
Rb9 0.00003 -0.00043 0.00104
Sn1 0.00229 -0.00056 -0.00100
Sn2 -0.00002 -0.00098 0.00160
Sn3 -0.00201 -0.00020 0.00076
Sn4 0.00042 -0.00113 -0.00266

Rb4 moved by -0.00453 0.01430 -0.00001; energy -63183.040541
H1 0.00105 0.00217 0.00261
H2 -0.00109 0.00057 0.00039
H3 -0.00024 0.00029 0.00044
H4 0.00092 0.00017 0.00078
H5 0.00083 0.00056 0.00028
H6 0.00036 0.00038 -0.00053
H7 -0.00100 -0.00019 0.00011
H8 0.00027 0.00264 0.00190
H9 -0.00031 -0.00063 0.00017
H10 -0.00005 0.00173 0.00052
H11 0.00012 0.00242 -0.00015
H12 -0.00263 0.00178 -0.00002
H13 0.00019 -0.00015 0.00034
H14 -0.00023 -0.00179 -0.00094
H15 -0.00087 -0.00059 -0.00017
H16 -0.00138 0.00270 0.00005
H17 0.00018 -0.00262 -0.00093
H18 0.00005 0.00029 0.00015
H19 0.00040 -0.00043 0.00060
H20 0.00049 -0.00063 -0.00048
H21 0.00004 0.00229 0.00060
H22 0.00038 -0.00038 -0.00089
H23 -0.00058 0.00370 0.00097
H24 0.00022 -0.00041 -0.00081
H25 -0.00003 0.00004 -0.00049
H26 -0.00016 0.00084 -0.00044
H27 -0.00075 -0.00012 0.00027
Ca1 0.00058 -0.00114 0.00198
Ca2 0.00075 0.00003 -0.00373
Ca3 -0.00233 0.00606 -0.00338
Ca4 0.00028 0.00254 0.00287
Ca5 -0.00025 -0.00002 0.00007
Rb1 0.00045 -0.00023 -0.00042
Rb2 -0.00008 0.00213 -0.00039
Rb3 -0.00316 -0.00098 0.00199
Rb4 0.00491 -0.02875 -0.00076
Rb5 0.00119 0.00712 -0.00045
Rb6 0.00170 0.00074 0.00069
Rb7 0.00005 0.00099 -0.00130
Rb8 -0.00032 -0.00054 0.00047
Rb9 0.00002 -0.00041 0.00109
Sn1 0.00214 -0.00099 0.00082
Sn2 -0.00068 -0.00008 -0.00201
Sn3 -0.00184 -0.00002 0.00079
Sn4 0.00043 -0.00110 -0.00268

Rb4 moved by 0.00453 -0.01430 0.00001; energy -63183.040529
H1 0.00106 0.00219 0.00261
H2 -0.00094 0.00001 0.00126
H3 -0.00032 -0.00015 0.00024
H4 0.00109 -0.00039 -0.00134
H5 0.00088 0.00057 0.00015
H6 0.00037 0.00038 -0.00052
H7 -0.00102 -0.00022 0.00015
H8 -0.00096 -0.00213 -0.00058
H9 -0.00036 0.00103 -0.00013
H10 0.00063 -0.00177 -0.00078
H11 -0.00029 -0.00201 0.00080
H12 -0.00061 -0.00142 0.00057
H13 -0.00019 0.00095 -0.00145
H14 -0.00023 -0.00178 -0.00094
H15 -0.00075 0.00141 -0.00017
H16 0.00095 -0.00227 0.00103
H17 -0.00129 0.00219 0.00056
H18 0.00003 0.00069 0.00010
H19 0.00039 -0.00042 0.00059
H20 0.00014 0.00099 -0.00016
H21 -0.00026 -0.00234 -0.00225
H22 0.00056 -0.00010 -0.00052
H23 0.00098 -0.00335 -0.00041
H24 0.00010 -0.00053 0.00041
H25 0.00006 -0.00010 0.00040
H26 -0.00028 -0.00086 -0.00084
H27 -0.00079 -0.00009 0.00008
Ca1 -0.00043 0.00311 0.00074
Ca2 0.00375 -0.00098 0.00280
Ca3 -0.00305 -0.00986 0.00492
Ca4 0.00194 0.00204 -0.00343
Ca5 0.00010 -0.00267 -0.00117
Rb1 0.00040 -0.00059 -0.00013
Rb2 -0.00003 -0.00158 -0.00060
Rb3 0.00193 0.00125 -0.00317
Rb4 -0.00458 0.02941 -0.00076
Rb5 -0.00066 -0.00782 0.00037
Rb6 0.00167 0.00038 0.00058
Rb7 0.00005 0.00148 -0.00093
Rb8 -0.00036 -0.00028 0.00088
Rb9 0.00002 -0.00045 0.00097
Sn1 0.00290 -0.00084 -0.00332
Sn2 -0.00094 -0.00160 0.00526
Sn3 -0.00211 -0.00035 0.00080
Sn4 0.00046 -0.00113 -0.00265

Rb4 moved by -0.00016 -0.00342 0.01460; energy -63183.040473
H1 0.00117 0.00225 0.00275
H2 -0.00156 0.00019 0.00044
H3 -0.00034 0.00025 -0.00122
H4 0.00118 0.00031 -0.00079
H5 0.00118 0.00044 -0.00056
H6 0.00042 0.00057 -0.00054
H7 -0.00084 -0.00022 -0.00026
H8 0.00042 0.00227 0.00368
H9 -0.00030 0.00016 0.00097
H10 0.00024 0.00026 0.00061
H11 -0.00025 -0.00025 0.00420
H12 -0.00104 -0.00104 0.00232
H13 -0.00032 0.00128 -0.00115
H14 -0.00031 -0.00178 -0.00111
H15 -0.00078 0.00073 0.00034
H16 -0.00003 -0.00037 0.00387
H17 -0.00062 -0.00021 0.00170
H18 0.00000 0.00049 -0.00101
H19 0.00033 -0.00064 0.00055
H20 0.00038 0.00023 -0.00034
H21 0.00038 0.00047 0.00265
H22 0.00006 -0.00035 -0.00224
H23 -0.00014 -0.00065 0.00449
H24 0.00021 -0.00115 -0.00141
H25 -0.00005 -0.00043 -0.00079
H26 -0.00129 -0.00013 -0.00200
H27 -0.00109 -0.00023 -0.00081
Ca1 0.00072 0.00215 0.00978
Ca2 0.00126 -0.00487 0.00075
Ca3 -0.00252 -0.00824 0.00125
Ca4 0.00083 0.00513 0.00057
Ca5 0.00005 -0.00111 0.00038
Rb1 0.00036 -0.00066 0.00115
Rb2 0.00002 -0.00028 -0.00168
Rb3 -0.00050 0.00371 -0.00116
Rb4 0.00075 0.00762 -0.03584
Rb5 0.00007 -0.00233 -0.00308
Rb6 0.00175 0.00068 0.00140
Rb7 -0.00001 0.00120 0.00012
Rb8 -0.00041 -0.00039 0.00234
Rb9 0.00004 -0.00036 0.00243
Sn1 0.00231 -0.00052 0.00048
Sn2 -0.00055 -0.00312 0.00725
Sn3 -0.00159 -0.00012 0.00174
Sn4 0.00043 -0.00096 -0.00221

Rb4 moved by 0.00016 0.00342 -0.01460; energy -63183.040500
H1 0.00095 0.00211 0.00248
H2 -0.00048 0.00039 0.00122
H3 -0.00022 -0.00012 0.00190
H4 0.00083 -0.00055 0.00027
H5 0.00054 0.00069 0.00099
H6 0.00031 0.00019 -0.00050
H7 -0.00117 -0.00019 0.00052
H8 -0.00112 -0.00171 -0.00232
H9 -0.00037 0.00024 -0.00091
H10 0.00041 -0.00020 -0.00110
H11 0.00001 0.00051 -0.00353
H12 -0.00218 0.00135 -0.00171
H13 0.00032 -0.00048 0.00003
H14 -0.00016 -0.00179 -0.00078
H15 -0.00084 0.00009 -0.00069
H16 -0.00024 0.00051 -0.00272
H17 -0.00048 -0.00023 -0.00208
H18 0.00007 0.00048 0.00126
H19 0.00045 -0.00022 0.00065
H20 0.00025 0.00013 -0.00031
H21 -0.00061 -0.00056 -0.00432
H22 0.00088 -0.00013 0.00083
H23 0.00050 0.00098 -0.00392
H24 0.00012 0.00022 0.00102
H25 0.00008 0.00037 0.00069
H26 0.00087 0.00012 0.00074
H27 -0.00046 0.00001 0.00115
Ca1 -0.00056 -0.00019 -0.00721
Ca2 0.00328 0.00397 -0.00166
Ca3 -0.00286 0.00442 0.00038
Ca4 0.00138 -0.00060 -0.00109
Ca5 -0.00021 -0.00157 -0.00146
Rb1 0.00048 -0.00015 -0.00170
Rb2 -0.00013 0.00081 0.00066
Rb3 -0.00067 -0.00338 -0.00007
Rb4 -0.00072 -0.00663 0.03417
Rb5 0.00050 0.00180 0.00298
Rb6 0.00161 0.00044 -0.00013
Rb7 0.00011 0.00127 -0.00234
Rb8 -0.00027 -0.00042 -0.00099
Rb9 0.00000 -0.00050 -0.00036
Sn1 0.00274 -0.00128 -0.00293
Sn2 -0.00106 0.00133 -0.00384
Sn3 -0.00235 -0.00025 -0.00015
Sn4 0.00047 -0.00127 -0.00311

Rb5 moved by 0.01500 0.00000 0.00001; energy -63183.040596
H1 0.00106 0.00218 0.00262
H2 -0.00100 0.00043 0.00083
H3 -0.00029 0.00008 0.00028
H4 0.00170 -0.00004 0.00029
H5 0.00087 0.00056 0.00017
H6 0.00037 0.00039 -0.00052
H7 -0.00100 -0.00020 0.00011
H8 -0.00051 0.00019 0.00067
H9 0.00035 0.00035 -0.00004
H10 0.00019 0.00001 -0.00013
H11 0.00143 0.00064 0.00076
H12 -0.00090 0.00024 -0.00036
H13 0.00005 0.00052 -0.00019
H14 -0.00024 -0.00179 -0.00095
H15 0.00019 0.00063 -0.00023
H16 0.00131 -0.00027 0.00059
H17 0.00122 -0.00025 0.00000
H18 0.00009 0.00048 0.00007
H19 0.00039 -0.00043 0.00060
H20 -0.00035 0.00025 0.00040
H21 0.00095 0.00012 -0.00074
H22 0.00046 -0.00024 -0.00076
H23 -0.00042 0.00031 0.00020
H24 0.00019 -0.00051 -0.00027
H25 0.00002 -0.00001 -0.00006
H26 -0.00018 0.00002 -0.00067
H27 -0.00079 -0.00012 0.00014
Ca1 0.00016 0.00093 0.00137
Ca2 0.00086 -0.00017 -0.00039
Ca3 0.00590 -0.00165 0.00136
Ca4 0.00359 0.00144 0.00125
Ca5 -0.00116 -0.00127 -0.00147
Rb1 0.00047 -0.00042 -0.00020
Rb2 0.00782 0.00037 -0.00100
Rb3 -0.00122 0.00006 -0.00065
Rb4 -0.00094 0.00117 -0.00088
Rb5 -0.02138 -0.00185 -0.00236
Rb6 0.00170 0.00057 0.00066
Rb7 0.00002 0.00124 -0.00109
Rb8 -0.00036 -0.00040 0.00074
Rb9 0.00002 -0.00043 0.00109
Sn1 0.00271 -0.00111 -0.00131
Sn2 -0.00184 -0.00069 0.00188
Sn3 -0.00197 -0.00020 0.00085
Sn4 0.00048 -0.00110 -0.00264

Rb5 moved by -0.01500 0.00000 -0.00001; energy -63183.040587
H1 0.00105 0.00217 0.00260
H2 -0.00103 0.00015 0.00082
H3 -0.00027 0.00006 0.00040
H4 0.00029 -0.00017 -0.00083
H5 0.00084 0.00057 0.00025
H6 0.00036 0.00038 -0.00052
H7 -0.00101 -0.00020 0.00015
H8 -0.00020 0.00028 0.00056
H9 -0.00102 0.00009 0.00003
H10 0.00038 -0.00007 -0.00012
H11 -0.00173 -0.00047 -0.00011
H12 -0.00235 0.00018 0.00081
H13 -0.00004 0.00029 -0.00093
H14 -0.00023 -0.00178 -0.00093
H15 -0.00182 0.00018 -0.00012
H16 -0.00151 0.00031 0.00054
H17 -0.00233 -0.00017 -0.00054
H18 -0.00001 0.00050 0.00018
H19 0.00040 -0.00042 0.00060
H20 0.00098 0.00012 -0.00104
H21 -0.00114 -0.00012 -0.00079
H22 0.00048 -0.00025 -0.00065
H23 0.00079 0.00000 0.00038
H24 0.00014 -0.00043 -0.00012
H25 0.00001 -0.00005 -0.00003
H26 -0.00025 -0.00004 -0.00060
H27 -0.00076 -0.00009 0.00021
Ca1 -0.00001 0.00104 0.00131
Ca2 0.00368 -0.00074 -0.00052
Ca3 -0.01129 -0.00230 0.00017
Ca4 -0.00140 0.00312 -0.00181
Ca5 0.00100 -0.00143 0.00039
Rb1 0.00037 -0.00039 -0.00035
Rb2 -0.00793 0.00014 0.00013
Rb3 0.00005 0.00025 -0.00055
Rb4 0.00111 -0.00012 -0.00071
Rb5 0.02199 0.00148 0.00245
Rb6 0.00166 0.00056 0.00061
Rb7 0.00008 0.00123 -0.00113
Rb8 -0.00032 -0.00041 0.00061
Rb9 0.00002 -0.00043 0.00098
Sn1 0.00232 -0.00072 -0.00117
Sn2 0.00022 -0.00100 0.00133
Sn3 -0.00197 -0.00017 0.00073
Sn4 0.00042 -0.00113 -0.00268

Rb5 moved by -0.00453 0.01430 -0.00001; energy -63183.040551
H1 0.00107 0.00219 0.00263
H2 -0.00109 -0.00001 0.00098
H3 -0.00027 -0.00013 0.00030
H4 0.00072 -0.00002 -0.00164
H5 0.00087 0.00057 0.00017
H6 0.00037 0.00039 -0.00053
H7 -0.00100 -0.00022 0.00013
H8 -0.00050 -0.00019 0.00125
H9 -0.00046 0.00357 -0.00383
H10 0.00028 -0.00081 -0.00036
H11 -0.00029 0.00185 0.00063
H12 -0.00165 0.00055 -0.00054
H13 0.00010 0.00017 -0.00194
H14 -0.00024 -0.00179 -0.00096
H15 -0.00063 0.00280 -0.00010
H16 -0.00045 0.00121 0.00050
H17 -0.00130 0.00311 -0.00071
H18 0.00003 0.00070 -0.00002
H19 0.00039 -0.00044 0.00060
H20 0.00027 0.00093 -0.00040
H21 -0.00061 0.00176 -0.00171
H22 0.00049 -0.00018 -0.00068
H23 0.00056 -0.00185 0.00090
H24 0.00011 -0.00041 0.00022
H25 0.00007 0.00005 0.00034
H26 -0.00006 -0.00077 -0.00058
H27 -0.00079 -0.00009 0.00010
Ca1 -0.00007 0.00216 0.00088
Ca2 0.00292 0.00557 0.00384
Ca3 -0.00499 -0.00220 0.00459
Ca4 -0.00031 0.00271 -0.00374
Ca5 0.00043 -0.00329 -0.00108
Rb1 0.00040 -0.00053 -0.00002
Rb2 -0.00226 -0.00250 -0.00176
Rb3 -0.00043 0.00447 -0.00244
Rb4 0.00095 0.00805 -0.00100
Rb5 0.00523 -0.02638 0.00403
Rb6 0.00168 0.00046 0.00047
Rb7 0.00006 0.00145 -0.00090
Rb8 -0.00031 -0.00023 0.00087
Rb9 0.00002 -0.00046 0.00103
Sn1 0.00255 -0.00060 -0.00179
Sn2 -0.00025 -0.00027 0.00418
Sn3 -0.00200 -0.00023 0.00077
Sn4 0.00043 -0.00113 -0.00263

Rb5 moved by 0.00453 -0.01430 0.00001; energy -63183.040560
H1 0.00104 0.00216 0.00259
H2 -0.00094 0.00059 0.00068
H3 -0.00029 0.00026 0.00038
H4 0.00128 -0.00017 0.00110
H5 0.00084 0.00056 0.00025
H6 0.00036 0.00037 -0.00052
H7 -0.00101 -0.00019 0.00013
H8 -0.00021 0.00066 -0.00003
H9 -0.00023 -0.00317 0.00396
H10 0.00029 0.00073 0.00012
H11 -0.00004 -0.00177 0.00002
H12 -0.00161 -0.00012 0.00100
H13 -0.00010 0.00064 0.00083
H14 -0.00023 -0.00178 -0.00092
H15 -0.00101 -0.00200 -0.00026
H16 0.00035 -0.00140 0.00058
H17 0.00017 -0.00355 0.00032
H18 0.00005 0.00028 0.00027
H19 0.00040 -0.00042 0.00060
H20 0.00036 -0.00056 -0.00026
H21 0.00040 -0.00166 0.00007
H22 0.00045 -0.00030 -0.00074
H23 -0.00018 0.00217 -0.00031
H24 0.00022 -0.00053 -0.00061
H25 -0.00004 -0.00011 -0.00043
H26 -0.00038 0.00075 -0.00069
H27 -0.00075 -0.00012 0.00025
Ca1 0.00022 -0.00019 0.00180
Ca2 0.00162 -0.00656 -0.00483
Ca3 -0.00036 -0.00166 -0.00297
Ca4 0.00248 0.00182 0.00317
Ca5 -0.00058 0.00060 0.00002
Rb1 0.00045 -0.00028 -0.00053
Rb2 0.00217 0.00306 0.00074
Rb3 -0.00074 -0.00421 0.00128
Rb4 -0.00074 -0.00684 -0.00060
Rb5 -0.00471 0.02610 -0.00396
Rb6 0.00169 0.00067 0.00080
Rb7 0.00004 0.00102 -0.00132
Rb8 -0.00037 -0.00058 0.00048
Rb9 0.00002 -0.00041 0.00104
Sn1 0.00248 -0.00123 -0.00069
Sn2 -0.00136 -0.00140 -0.00092
Sn3 -0.00194 -0.00014 0.00082
Sn4 0.00046 -0.00110 -0.00269

Rb5 moved by -0.00016 -0.00342 0.01460; energy -63183.040461
H1 0.00118 0.00226 0.00279
H2 -0.00127 0.00034 0.00073
H3 -0.00026 0.00015 -0.00078
H4 0.00107 -0.00053 -0.00059
H5 0.00117 0.00049 -0.00058
H6 0.00041 0.00059 -0.00056
H7 -0.00086 -0.00018 -0.00024
H8 -0.00009 0.00031 0.00058
H9 -0.00021 -0.00593 0.01200
H10 0.00036 -0.00003 0.00040
H11 -0.00032 -0.00069 0.00391
H12 -0.00169 -0.00011 0.00037
H13 0.00050 -0.00062 -0.00127
H14 -0.00032 -0.00180 -0.00114
H15 -0.00047 -0.00043 0.00161
H16 -0.00018 -0.00033 0.00376
H17 -0.00124 -0.00112 0.00435
H18 0.00004 0.00025 -0.00139
H19 0.00034 -0.00065 0.00056
H20 0.00106 -0.00011 -0.00128
H21 0.00031 -0.00030 0.00160
H22 0.00008 -0.00028 -0.00221
H23 0.00012 0.00127 0.00159
H24 0.00029 -0.00013 -0.00128
H25 -0.00008 0.00030 -0.00116
H26 -0.00046 0.00026 -0.00086
H27 -0.00108 -0.00015 -0.00081
Ca1 -0.00002 0.00023 0.00268
Ca2 0.00227 0.00237 -0.00147
Ca3 -0.00251 0.00219 -0.00004
Ca4 0.00259 -0.00042 0.00246
Ca5 -0.00073 -0.00108 0.00730
Rb1 0.00044 -0.00037 0.00121
Rb2 -0.00068 -0.00061 0.00199
Rb3 -0.00051 -0.00250 -0.00156
Rb4 -0.00002 -0.00173 -0.00387
Rb5 -0.00138 0.00956 -0.03795
Rb6 0.00174 0.00041 0.00161
Rb7 0.00000 0.00131 -0.00008
Rb8 -0.00031 -0.00028 0.00206
Rb9 0.00003 -0.00052 0.00241
Sn1 0.00230 -0.00131 -0.00106
Sn2 -0.00046 0.00118 0.00475
Sn3 -0.00161 -0.00017 0.00169
Sn4 0.00044 -0.00108 -0.00220

Rb5 moved by 0.00016 0.00342 -0.01460; energy -63183.040462
H1 0.00093 0.00210 0.00243
H2 -0.00076 0.00024 0.00093
H3 -0.00030 -0.00001 0.00145
H4 0.00093 0.00032 0.00005
H5 0.00054 0.00064 0.00101
H6 0.00031 0.00017 -0.00048
H7 -0.00115 -0.00022 0.00050
H8 -0.00062 0.00016 0.00065
H9 -0.00045 0.00599 -0.01130
H10 0.00021 -0.00004 -0.00065
H11 0.00007 0.00094 -0.00323
H12 -0.00157 0.00054 0.00010
H13 -0.00051 0.00144 0.00015
H14 -0.00015 -0.00177 -0.00074
H15 -0.00122 0.00118 -0.00214
H16 -0.00007 0.00042 -0.00259
H17 0.00016 0.00069 -0.00474
H18 0.00003 0.00074 0.00164
H19 0.00045 -0.00021 0.00063
H20 -0.00045 0.00048 0.00064
H21 -0.00054 0.00050 -0.00339
H22 0.00086 -0.00020 0.00080
H23 0.00024 -0.00094 -0.00102
H24 0.00004 -0.00081 0.00088
H25 0.00011 -0.00037 0.00106
H26 0.00003 -0.00027 -0.00041
H27 -0.00046 -0.00006 0.00115
Ca1 0.00018 0.00173 0.00002
Ca2 0.00226 -0.00330 0.00057
Ca3 -0.00287 -0.00608 0.00172
Ca4 -0.00041 0.00502 -0.00301
Ca5 0.00058 -0.00162 -0.00852
Rb1 0.00041 -0.00045 -0.00175
Rb2 0.00055 0.00114 -0.00298
Rb3 -0.00065 0.00278 0.00036
Rb4 0.00019 0.00277 0.00228
Rb5 0.00206 -0.00993 0.03758
Rb6 0.00163 0.00070 -0.00034
Rb7 0.00009 0.00116 -0.00214
Rb8 -0.00038 -0.00053 -0.00070
Rb9 0.00001 -0.00034 -0.00034
Sn1 0.00273 -0.00053 -0.00141
Sn2 -0.00116 -0.00280 -0.00149
Sn3 -0.00233 -0.00020 -0.00010
Sn4 0.00045 -0.00115 -0.00313

Rb6 moved by 0.01500 0.00000 0.00001; energy -63183.040624
H1 0.00106 0.00216 0.00261
H2 -0.00111 0.00189 0.00166
H3 -0.00028 0.00008 0.00031
H4 0.00115 -0.00060 0.00008
H5 -0.00030 0.00037 0.00059
H6 0.00037 0.00041 -0.00056
H7 -0.00157 -0.00007 0.00033
H8 -0.00070 0.00007 0.00070
H9 0.00122 0.00016 0.00007
H10 0.00028 -0.00004 -0.00015
H11 -0.00012 0.00013 0.00030
H12 -0.00151 0.00060 -0.00008
H13 0.00000 0.00041 -0.00060
H14 -0.00024 -0.00178 -0.00093
H15 -0.00081 0.00042 -0.00020
H16 -0.00012 0.00005 0.00053
H17 -0.00053 -0.00022 -0.00023
H18 0.00003 0.00049 0.00009
H19 0.00039 -0.00045 0.00062
H20 0.00031 0.00018 -0.00036
H21 -0.00010 0.00001 -0.00081
H22 -0.00018 -0.00028 -0.00118
H23 0.00019 0.00016 0.00025
H24 0.00016 -0.00047 -0.00023
H25 0.00001 -0.00004 -0.00009
H26 -0.00021 -0.00001 -0.00067
H27 -0.00163 0.00013 -0.00059
Ca1 0.00008 0.00099 0.00140
Ca2 0.00227 -0.00047 -0.00040
Ca3 -0.00269 -0.00195 0.00088
Ca4 0.00109 0.00228 -0.00020
Ca5 -0.00007 -0.00135 -0.00049
Rb1 0.00042 -0.00044 -0.00022
Rb2 0.00241 0.00019 -0.00044
Rb3 -0.00100 0.00015 -0.00048
Rb4 0.00009 0.00055 -0.00072
Rb5 0.00030 -0.00027 0.00002
Rb6 -0.01900 0.00050 0.00041
Rb7 -0.00015 0.00107 -0.00123
Rb8 -0.00034 -0.00040 0.00070
Rb9 -0.00012 -0.00041 0.00092
Sn1 0.00760 -0.00234 -0.00243
Sn2 -0.00049 -0.00050 0.00147
Sn3 0.00076 -0.00030 0.00109
Sn4 0.01308 -0.00105 -0.00173

Rb6 moved by -0.01500 0.00000 -0.00001; energy -63183.040574
H1 0.00106 0.00220 0.00261
H2 -0.00093 -0.00137 -0.00003
H3 -0.00028 0.00006 0.00037
H4 0.00085 0.00038 -0.00064
H5 0.00201 0.00075 -0.00016
H6 0.00036 0.00035 -0.00049
H7 -0.00045 -0.00035 -0.00005
H8 -0.00002 0.00040 0.00052
H9 -0.00189 0.00024 0.00001
H10 0.00028 -0.00003 -0.00009
H11 -0.00013 0.00011 0.00038
H12 -0.00174 -0.00019 0.00052
H13 0.00000 0.00040 -0.00052
H14 -0.00023 -0.00179 -0.00095
H15 -0.00081 0.00040 -0.00014
H16 -0.00012 0.00005 0.00062
H17 -0.00056 -0.00022 -0.00015
H18 0.00004 0.00049 0.00016
H19 0.00039 -0.00041 0.00058
H20 0.00032 0.00018 -0.00029
H21 -0.00010 0.00002 -0.00074
H22 0.00111 -0.00020 -0.00024
H23 0.00018 0.00017 0.00032
H24 0.00016 -0.00047 -0.00017
H25 0.00002 -0.00003 0.00001
H26 -0.00022 -0.00001 -0.00060
H27 0.00009 -0.00034 0.00094
Ca1 0.00008 0.00098 0.00128
Ca2 0.00227 -0.00047 -0.00052
Ca3 -0.00269 -0.00194 0.00075
Ca4 0.00110 0.00228 -0.00033
Ca5 -0.00008 -0.00134 -0.00061
Rb1 0.00043 -0.00038 -0.00033
Rb2 -0.00252 0.00035 -0.00061
Rb3 -0.00017 0.00016 -0.00070
Rb4 0.00008 0.00052 -0.00087
Rb5 0.00027 -0.00027 -0.00010
Rb6 0.02225 0.00069 0.00056
Rb7 0.00025 0.00141 -0.00100
Rb8 -0.00034 -0.00041 0.00065
Rb9 0.00016 -0.00044 0.00114
Sn1 -0.00247 0.00039 -0.00012
Sn2 -0.00114 -0.00120 0.00179
Sn3 -0.00466 -0.00010 0.00054
Sn4 -0.01218 -0.00102 -0.00327

Rb6 moved by -0.00453 0.01430 -0.00001; energy -63183.040604
H1 0.00103 0.00222 0.00262
H2 0.00018 0.00262 0.00150
H3 -0.00028 0.00009 0.00015
H4 0.00128 -0.00036 0.00017
H5 0.00106 0.00131 -0.00061
H6 0.00038 0.00038 -0.00040
H7 -0.00129 0.00059 0.00030
H8 -0.00040 -0.00011 -0.00038
H9 -0.00093 0.00191 -0.00044
H10 0.00028 -0.00004 -0.00015
H11 -0.00015 0.00024 0.00021
H12 -0.00201 -0.00046 0.00118
H13 0.00000 0.00038 -0.00059
H14 -0.00020 -0.00174 -0.00089
H15 -0.00081 0.00043 -0.00017
H16 -0.00011 0.00014 0.00047
H17 -0.00056 -0.00020 -0.00003
H18 0.00003 0.00038 0.00019
H19 0.00041 -0.00030 0.00047
H20 0.00031 0.00019 -0.00028
H21 -0.00010 0.00001 -0.00074
H22 0.00090 0.00060 0.00065
H23 0.00018 0.00005 0.00023
H24 0.00016 -0.00042 -0.00015
H25 0.00003 0.00001 0.00005
H26 -0.00022 0.00000 -0.00068
H27 -0.00045 0.00049 -0.00053
Ca1 0.00007 0.00089 0.00139
Ca2 0.00227 -0.00044 -0.00035
Ca3 -0.00268 -0.00202 0.00081
Ca4 0.00111 0.00231 -0.00036
Ca5 -0.00009 -0.00133 -0.00063
Rb1 0.00044 -0.00015 -0.00035
Rb2 -0.00084 -0.00076 -0.00175
Rb3 -0.00040 0.00102 0.00128
Rb4 0.00010 0.00071 -0.00066
Rb5 0.00028 -0.00038 -0.00022
Rb6 0.00782 -0.01853 0.00041
Rb7 -0.00009 0.00604 -0.00149
Rb8 -0.00034 -0.00038 0.00091
Rb9 0.00010 -0.00101 0.00068
Sn1 0.00006 0.00192 0.00212
Sn2 -0.00078 0.00681 -0.00335
Sn3 -0.00243 -0.00057 -0.00131
Sn4 -0.00335 -0.00252 0.00072

Rb6 moved by 0.00453 -0.01430 0.00001; energy -63183.040603
H1 0.00108 0.00213 0.00261
H2 -0.00230 -0.00214 0.00011
H3 -0.00028 0.00004 0.00053
H4 0.00072 0.00015 -0.00073
H5 0.00065 -0.00018 0.00106
H6 0.00034 0.00038 -0.00065
H7 -0.00074 -0.00102 -0.00002
H8 -0.00031 0.00057 0.00161
H9 0.00026 -0.00150 0.00054
H10 0.00029 -0.00003 -0.00010
H11 -0.00011 0.00000 0.00047
H12 -0.00125 0.00087 -0.00073
H13 0.00000 0.00043 -0.00054
H14 -0.00027 -0.00184 -0.00100
H15 -0.00081 0.00039 -0.00017
H16 -0.00014 -0.00004 0.00069
H17 -0.00054 -0.00024 -0.00036
H18 0.00004 0.00060 0.00006
H19 0.00038 -0.00056 0.00073
H20 0.00032 0.00018 -0.00037
H21 -0.00010 0.00001 -0.00081
H22 0.00003 -0.00109 -0.00207
H23 0.00019 0.00028 0.00034
H24 0.00017 -0.00052 -0.00025
H25 0.00000 -0.00007 -0.00014
H26 -0.00022 -0.00002 -0.00059
H27 -0.00109 -0.00070 0.00088
Ca1 0.00008 0.00108 0.00129
Ca2 0.00227 -0.00049 -0.00058
Ca3 -0.00271 -0.00186 0.00082
Ca4 0.00108 0.00225 -0.00018
Ca5 -0.00006 -0.00136 -0.00046
Rb1 0.00041 -0.00067 -0.00020
Rb2 0.00072 0.00128 0.00075
Rb3 -0.00077 -0.00072 -0.00248
Rb4 0.00007 0.00035 -0.00093
Rb5 0.00028 -0.00017 0.00014
Rb6 -0.00446 0.01967 0.00102
Rb7 0.00017 -0.00359 -0.00072
Rb8 -0.00034 -0.00043 0.00044
Rb9 -0.00006 0.00015 0.00138
Sn1 0.00513 -0.00384 -0.00467
Sn2 -0.00081 -0.00825 0.00642
Sn3 -0.00146 0.00020 0.00292
Sn4 0.00413 0.00028 -0.00604

Rb6 moved by -0.00016 -0.00342 0.01460; energy -63183.040567
H1 0.00110 0.00214 0.00273
H2 0.00011 0.00023 0.00195
H3 -0.00027 0.00000 -0.00055
H4 0.00118 -0.00034 0.00016
H5 -0.00022 -0.00030 0.00024
H6 0.00040 0.00058 -0.00050
H7 -0.00113 -0.00043 0.00073
H8 -0.00131 0.00091 0.00236
H9 -0.00034 -0.00035 0.00916
H10 0.00025 -0.00016 -0.00072
H11 -0.00022 -0.00002 -0.00050
H12 -0.00178 -0.00001 0.00059
H13 -0.00002 0.00044 -0.00129
H14 -0.00029 -0.00170 -0.00108
H15 -0.00076 0.00048 -0.00078
H16 -0.00005 -0.00008 -0.00021
H17 -0.00053 -0.00006 -0.00113
H18 0.00004 0.00054 -0.00077
H19 0.00035 -0.00060 0.00050
H20 0.00023 0.00022 -0.00097
H21 -0.00009 0.00010 -0.00149
H22 0.00103 -0.00003 -0.00074
H23 0.00018 0.00005 -0.00043
H24 0.00007 -0.00044 -0.00090
H25 0.00012 -0.00003 -0.00085
H26 -0.00014 -0.00003 -0.00126
H27 0.00019 -0.00067 0.00061
Ca1 0.00004 0.00103 0.00264
Ca2 0.00224 -0.00039 0.00073
Ca3 -0.00266 -0.00188 0.00207
Ca4 0.00106 0.00216 0.00095
Ca5 -0.00004 -0.00143 0.00076
Rb1 0.00040 -0.00039 0.00068
Rb2 -0.00005 -0.00059 0.00212
Rb3 -0.00070 0.00159 0.00137
Rb4 0.00008 0.00054 -0.00006
Rb5 0.00030 -0.00041 0.00093
Rb6 0.00185 0.00473 -0.02491
Rb7 0.00019 -0.00034 -0.00335
Rb8 -0.00029 -0.00028 0.00189
Rb9 0.00002 -0.00103 0.00395
Sn1 0.00227 0.00065 -0.00154
Sn2 -0.00103 -0.00582 0.00488
Sn3 -0.00291 -0.00100 0.00228
Sn4 0.00117 0.00237 -0.00025

Rb6 moved by 0.00016 0.00342 -0.01460; energy -63183.040549
H1 0.00101 0.00222 0.00249
H2 -0.00214 0.00036 -0.00028
H3 -0.00029 0.00013 0.00123
H4 0.00082 0.00012 -0.00073
H5 0.00192 0.00142 0.00020
H6 0.00033 0.00018 -0.00054
H7 -0.00092 -0.00002 -0.00041
H8 0.00060 -0.00043 -0.00114
H9 -0.00034 0.00079 -0.00975
H10 0.00032 0.00009 0.00048
H11 -0.00004 0.00026 0.00117
H12 -0.00148 0.00042 -0.00016
H13 0.00002 0.00037 0.00017
H14 -0.00018 -0.00187 -0.00080
H15 -0.00086 0.00034 0.00043
H16 -0.00019 0.00017 0.00137
H17 -0.00056 -0.00038 0.00075
H18 0.00004 0.00044 0.00102
H19 0.00044 -0.00026 0.00069
H20 0.00040 0.00014 0.00032
H21 -0.00011 -0.00007 -0.00007
H22 -0.00009 -0.00047 -0.00066
H23 0.00018 0.00028 0.00100
H24 0.00025 -0.00050 0.00050
H25 -0.00008 -0.00003 0.00076
H26 -0.00029 0.00001 -0.00002
H27 -0.00171 0.00046 -0.00026
Ca1 0.00012 0.00094 0.00005
Ca2 0.00230 -0.00055 -0.00165
Ca3 -0.00273 -0.00200 -0.00044
Ca4 0.00113 0.00239 -0.00149
Ca5 -0.00011 -0.00127 -0.00185
Rb1 0.00044 -0.00043 -0.00123
Rb2 -0.00006 0.00113 -0.00315
Rb3 -0.00046 -0.00130 -0.00258
Rb4 0.00010 0.00052 -0.00153
Rb5 0.00026 -0.00014 -0.00102
Rb6 0.00149 -0.00374 0.02678
Rb7 -0.00009 0.00281 0.00112
Rb8 -0.00039 -0.00053 -0.00054
Rb9 0.00002 0.00016 -0.00185
Sn1 0.00276 -0.00249 -0.00091
Sn2 -0.00058 0.00427 -0.00169
Sn3 -0.00100 0.00062 -0.00066
Sn4 -0.00028 -0.00458 -0.00510

Rb7 moved by 0.01500 0.00000 0.00001; energy -63183.040668
H1 0.00098 0.00192 0.00275
H2 -0.00049 -0.00119 0.00204
H3 -0.00033 0.00015 0.00026
H4 0.00020 0.00007 -0.00116
H5 0.00108 0.00074 -0.00015
H6 -0.00004 0.00002 -0.00103
H7 -0.00073 -0.00182 -0.00085
H8 -0.00096 0.00009 0.00113
H9 -0.00026 0.00029 0.00003
H10 0.00028 -0.00004 -0.00010
H11 -0.00014 0.00011 0.00041
H12 -0.00225 0.00006 0.00142
H13 0.00001 0.00039 -0.00051
H14 0.00018 -0.00138 -0.00221
H15 -0.00082 0.00040 -0.00013
H16 -0.00011 0.00005 0.00060
H17 -0.00057 -0.00022 -0.00015
H18 0.00018 0.00058 0.00036
H19 0.00096 0.00012 0.00105
H20 0.00033 0.00018 -0.00029
H21 -0.00010 0.00003 -0.00074
H22 -0.00001 -0.00023 -0.00106
H23 0.00016 0.00017 0.00031
H24 0.00017 -0.00045 -0.00017
H25 0.00000 -0.00001 -0.00001
H26 -0.00021 -0.00001 -0.00060
H27 -0.00052 -0.00017 0.00058
Ca1 0.00007 0.00096 0.00130
Ca2 0.00229 -0.00047 -0.00053
Ca3 -0.00271 -0.00193 0.00074
Ca4 0.00110 0.00228 -0.00033
Ca5 -0.00007 -0.00137 -0.00066
Rb1 0.00062 -0.00033 -0.00029
Rb2 0.00001 0.00036 -0.00046
Rb3 -0.00070 0.00010 -0.00050
Rb4 0.00002 0.00051 -0.00087
Rb5 0.00025 -0.00028 -0.00009
Rb6 0.00148 0.00036 0.00073
Rb7 -0.01151 0.00114 0.00064
Rb8 -0.00048 -0.00034 0.00061
Rb9 -0.00011 -0.00055 0.00091
Sn1 0.00751 -0.00002 -0.00243
Sn2 0.00222 -0.00147 0.00002
Sn3 0.00334 0.00168 0.00237
Sn4 -0.00032 -0.00047 -0.00294

Rb7 moved by -0.01500 0.00000 -0.00001; energy -63183.040668
H1 0.00113 0.00244 0.00247
H2 -0.00156 0.00183 -0.00044
H3 -0.00023 -0.00001 0.00042
H4 0.00181 -0.00028 0.00061
H5 0.00062 0.00040 0.00058
H6 0.00076 0.00074 -0.00002
H7 -0.00131 0.00148 0.00114
H8 0.00024 0.00037 0.00011
H9 -0.00042 0.00012 0.00002
H10 0.00029 -0.00003 -0.00015
H11 -0.00011 0.00013 0.00027
H12 -0.00101 0.00035 -0.00097
H13 -0.00001 0.00042 -0.00061
H14 -0.00064 -0.00219 0.00035
H15 -0.00080 0.00042 -0.00021
H16 -0.00013 0.00005 0.00056
H17 -0.00053 -0.00022 -0.00023
H18 -0.00011 0.00040 -0.00011
H19 -0.00016 -0.00098 0.00017
H20 0.00030 0.00018 -0.00036
H21 -0.00010 0.00000 -0.00081
H22 0.00094 -0.00025 -0.00035
H23 0.00020 0.00016 0.00026
H24 0.00016 -0.00049 -0.00023
H25 0.00003 -0.00005 -0.00008
H26 -0.00022 -0.00001 -0.00067
H27 -0.00103 -0.00004 -0.00023
Ca1 0.00009 0.00101 0.00137
Ca2 0.00225 -0.00047 -0.00040
Ca3 -0.00268 -0.00195 0.00088
Ca4 0.00109 0.00228 -0.00021
Ca5 -0.00008 -0.00132 -0.00044
Rb1 0.00023 -0.00048 -0.00026
Rb2 -0.00013 0.00017 -0.00054
Rb3 -0.00046 0.00019 -0.00069
Rb4 0.00015 0.00055 -0.00073
Rb5 0.00032 -0.00027 0.00000
Rb6 0.00188 0.00075 0.00054
Rb7 0.01143 0.00103 -0.00274
Rb8 -0.00020 -0.00047 0.00074
Rb9 0.00015 -0.00031 0.00115
Sn1 -0.00240 -0.00171 -0.00017
Sn2 -0.00380 -0.00025 0.00308
Sn3 -0.00719 -0.00194 -0.00068
Sn4 0.00122 -0.00174 -0.00241

Rb7 moved by -0.00453 0.01430 -0.00001; energy -63183.040599
H1 0.00087 0.00211 0.00295
H2 -0.00259 0.00330 -0.00129
H3 -0.00026 -0.00009 0.00062
H4 0.00104 0.00059 -0.00093
H5 0.00064 -0.00021 0.00066
H6 0.00050 0.00092 -0.00042
H7 -0.00246 0.00292 0.00171
H8 -0.00033 0.00087 0.00205
H9 -0.00033 -0.00032 0.00028
H10 0.00029 -0.00001 -0.00008
H11 -0.00012 0.00004 0.00052
H12 -0.00106 0.00115 -0.00118
H13 -0.00001 0.00043 -0.00052
H14 0.00002 -0.00174 -0.00164
H15 -0.00082 0.00039 -0.00016
H16 -0.00013 -0.00001 0.00073
H17 -0.00054 -0.00028 -0.00030
H18 0.00007 0.00076 0.00006
H19 0.00022 -0.00113 0.00064
H20 0.00031 0.00018 -0.00035
H21 -0.00010 0.00000 -0.00081
H22 0.00046 -0.00083 -0.00179
H23 0.00019 0.00027 0.00029
H24 0.00016 -0.00053 -0.00027
H25 0.00000 -0.00007 -0.00016
H26 -0.00022 -0.00003 -0.00059
H27 -0.00069 -0.00076 0.00055
Ca1 0.00009 0.00113 0.00128
Ca2 0.00227 -0.00053 -0.00060
Ca3 -0.00270 -0.00186 0.00075
Ca4 0.00108 0.00228 -0.00018
Ca5 -0.00006 -0.00138 -0.00046
Rb1 0.00039 -0.00083 -0.00030
Rb2 -0.00007 0.00154 0.00011
Rb3 -0.00061 -0.00004 -0.00158
Rb4 0.00008 0.00028 -0.00087
Rb5 0.00030 -0.00006 0.00009
Rb6 0.00158 0.00539 0.00017
Rb7 0.00370 -0.02171 0.00163
Rb8 -0.00027 -0.00026 0.00029
Rb9 -0.00002 0.00046 0.00178
Sn1 0.00182 -0.00066 -0.00414
Sn2 -0.00230 -0.00280 0.00467
Sn3 -0.00202 0.00206 0.00328
Sn4 0.00159 0.00906 -0.00649

Rb7 moved by 0.00453 -0.01430 0.00001; energy -63183.040564
H1 0.00124 0.00224 0.00227
H2 0.00044 -0.00261 0.00281
H3 -0.00030 0.00023 0.00006
H4 0.00097 -0.00081 0.00036
H5 0.00108 0.00135 -0.00024
H6 0.00023 -0.00016 -0.00062
H7 0.00029 -0.00315 -0.00132
H8 -0.00039 -0.00041 -0.00083
H9 -0.00034 0.00072 -0.00023
H10 0.00027 -0.00006 -0.00016
H11 -0.00013 0.00020 0.00016
H12 -0.00219 -0.00075 0.00162
H13 0.00001 0.00038 -0.00061
H14 -0.00049 -0.00182 -0.00025
H15 -0.00081 0.00043 -0.00018
H16 -0.00011 0.00010 0.00043
H17 -0.00056 -0.00016 -0.00008
H18 0.00000 0.00023 0.00020
H19 0.00056 0.00028 0.00055
H20 0.00031 0.00019 -0.00030
H21 -0.00010 0.00003 -0.00074
H22 0.00048 0.00035 0.00038
H23 0.00018 0.00006 0.00028
H24 0.00016 -0.00041 -0.00013
H25 0.00003 0.00001 0.00007
H26 -0.00022 0.00001 -0.00069
H27 -0.00086 0.00056 -0.00021
Ca1 0.00007 0.00084 0.00140
Ca2 0.00227 -0.00041 -0.00033
Ca3 -0.00268 -0.00201 0.00087
Ca4 0.00111 0.00228 -0.00036
Ca5 -0.00009 -0.00131 -0.00064
Rb1 0.00045 0.00001 -0.00025
Rb2 -0.00005 -0.00101 -0.00113
Rb3 -0.00055 0.00033 0.00039
Rb4 0.00009 0.00078 -0.00072
Rb5 0.00027 -0.00049 -0.00018
Rb6 0.00179 -0.00425 0.00108
Rb7 -0.00334 0.02421 -0.00393
Rb8 -0.00041 -0.00055 0.00106
Rb9 0.00006 -0.00133 0.00030
Sn1 0.00321 -0.00117 0.00165
Sn2 0.00072 0.00114 -0.00145
Sn3 -0.00191 -0.00241 -0.00165
Sn4 -0.00076 -0.01166 0.00130

Rb7 moved by -0.00016 -0.00342 0.01460; energy -63183.040595
H1 0.00091 0.00257 0.00372
H2 0.00142 -0.00230 0.00365
H3 -0.00029 0.00045 -0.00059
H4 0.00161 -0.00089 -0.00089
H5 0.00042 0.00098 0.00126
H6 -0.00025 -0.00074 -0.00071
H7 -0.00205 0.00058 0.00159
H8 -0.00087 0.00055 0.00051
H9 -0.00033 0.00017 -0.00016
H10 0.00026 -0.00009 -0.00079
H11 -0.00020 0.00021 -0.00053
H12 -0.00171 -0.00007 -0.00006
H13 -0.00005 0.00049 -0.00142
H14 -0.00117 -0.00270 0.00104
H15 -0.00074 0.00052 -0.00085
H16 -0.00007 0.00013 -0.00022
H17 -0.00054 -0.00022 -0.00102
H18 -0.00010 -0.00009 -0.00163
H19 0.00109 0.00073 0.00071
H20 0.00020 0.00016 -0.00103
H21 -0.00007 -0.00002 -0.00150
H22 0.00124 0.00015 0.00040
H23 0.00018 0.00009 -0.00060
H24 0.00006 -0.00048 -0.00078
H25 0.00012 -0.00016 -0.00068
H26 -0.00013 0.00001 -0.00132
H27 -0.00044 0.00011 0.00142
Ca1 0.00006 0.00087 0.00263
Ca2 0.00222 -0.00055 0.00087
Ca3 -0.00263 -0.00198 0.00209
Ca4 0.00109 0.00230 0.00097
Ca5 -0.00004 -0.00112 0.00093
Rb1 0.00029 0.00010 0.00116
Rb2 -0.00002 0.00087 -0.00012
Rb3 -0.00058 -0.00096 0.00163
Rb4 0.00006 0.00040 0.00042
Rb5 0.00030 -0.00010 0.00102
Rb6 0.00161 -0.00100 -0.00160
Rb7 0.00185 0.01004 -0.01802
Rb8 -0.00035 -0.00120 0.00221
Rb9 0.00005 0.00018 0.00178
Sn1 0.00184 -0.00367 0.00121
Sn2 -0.00273 0.00169 0.00374
Sn3 -0.00144 0.00132 0.00183
Sn4 -0.00008 -0.00732 -0.00225

Rb7 moved by 0.00016 0.00342 -0.01460; energy -63183.040636
H1 0.00115 0.00174 0.00157
H2 -0.00358 0.00300 -0.00209
H3 -0.00027 -0.00031 0.00127
H4 0.00038 0.00069 0.00032
H5 0.00129 0.00016 -0.00082
H6 0.00097 0.00149 -0.00033
H7 0.00003 -0.00097 -0.00134
H8 0.00017 -0.00007 0.00070
H9 -0.00035 0.00023 0.00021
H10 0.00031 0.00002 0.00054
H11 -0.00005 0.00003 0.00120
H12 -0.00154 0.00048 0.00049
H13 0.00005 0.00032 0.00029
H14 0.00067 -0.00086 -0.00277
H15 -0.00088 0.00030 0.00050
H16 -0.00017 -0.00004 0.00137
H17 -0.00056 -0.00022 0.00064
H18 0.00017 0.00106 0.00186
H19 -0.00029 -0.00158 0.00050
H20 0.00043 0.00021 0.00038
H21 -0.00012 0.00004 -0.00005
H22 -0.00030 -0.00063 -0.00180
H23 0.00019 0.00024 0.00117
H24 0.00027 -0.00046 0.00039
H25 -0.00009 0.00009 0.00060
H26 -0.00030 -0.00003 0.00005
H27 -0.00110 -0.00030 -0.00106
Ca1 0.00010 0.00110 0.00006
Ca2 0.00232 -0.00039 -0.00179
Ca3 -0.00276 -0.00189 -0.00047
Ca4 0.00110 0.00226 -0.00150
Ca5 -0.00011 -0.00157 -0.00202
Rb1 0.00055 -0.00091 -0.00171
Rb2 -0.00009 -0.00034 -0.00089
Rb3 -0.00059 0.00128 -0.00284
Rb4 0.00011 0.00067 -0.00200
Rb5 0.00027 -0.00045 -0.00109
Rb6 0.00175 0.00213 0.00287
Rb7 -0.00166 -0.00765 0.01579
Rb8 -0.00033 0.00038 -0.00085
Rb9 -0.00001 -0.00104 0.00028
Sn1 0.00327 0.00189 -0.00374
Sn2 0.00114 -0.00339 -0.00050
Sn3 -0.00250 -0.00169 -0.00026
Sn4 0.00096 0.00497 -0.00311

Rb8 moved by 0.01500 0.00000 0.00001; energy -63183.040565
H1 0.00101 0.00189 0.00266
H2 -0.00102 0.00029 0.00082
H3 0.00537 0.00009 0.00037
H4 0.00100 -0.00012 -0.00028
H5 0.00189 0.00057 -0.00002
H6 0.00108 0.00015 -0.00110
H7 -0.00107 -0.00035 0.00008
H8 -0.00036 0.00023 0.00061
H9 -0.00033 0.00020 0.00000
H10 -0.00041 -0.00009 0.00096
H11 -0.00007 0.00019 0.00040
H12 -0.00162 0.00021 0.00020
H13 0.00023 -0.00036 -0.00179
H14 0.00010 -0.00254 0.00002
H15 -0.00056 0.00054 0.00003
H16 -0.00016 0.00011 0.00044
H17 -0.00055 -0.00022 -0.00021
H18 0.00120 0.00045 0.00031
H19 -0.00014 -0.00017 0.00099
H20 0.00031 -0.00008 -0.00017
H21 -0.00030 -0.00002 -0.00087
H22 0.00057 -0.00015 -0.00080
H23 0.00027 0.00020 0.00019
H24 -0.00014 -0.00166 0.00093
H25 -0.00020 0.00106 -0.00078
H26 0.00119 -0.00020 0.00002
H27 0.00081 -0.00112 -0.00197
Ca1 0.00946 -0.00005 0.00373
Ca2 0.00108 -0.00071 -0.00079
Ca3 -0.00218 -0.00220 0.00086
Ca4 0.00044 0.00224 -0.00026
Ca5 0.00012 -0.00073 -0.00060
Rb1 0.00441 -0.00115 -0.00041
Rb2 -0.00005 0.00027 -0.00048
Rb3 -0.00059 0.00015 -0.00056
Rb4 0.00013 0.00057 -0.00086
Rb5 0.00026 -0.00025 0.00000
Rb6 0.00168 0.00057 0.00068
Rb7 -0.00010 0.00126 -0.00111
Rb8 -0.02481 0.00465 -0.00077
Rb9 0.00248 -0.00065 0.00085
Sn1 0.00252 -0.00092 -0.00126
Sn2 -0.00078 -0.00084 0.00162
Sn3 -0.00162 -0.00009 0.00095
Sn4 -0.00056 -0.00121 -0.00264

Rb8 moved by -0.01500 0.00000 -0.00001; energy -63183.040575
H1 0.00111 0.00246 0.00256
H2 -0.00100 0.00029 0.00084
H3 -0.00595 -0.00004 0.00042
H4 0.00101 -0.00010 -0.00029
H5 -0.00020 0.00055 0.00042
H6 -0.00035 0.00061 0.00004
H7 -0.00094 -0.00006 0.00018
H8 -0.00035 0.00024 0.00062
H9 -0.00034 0.00020 0.00005
H10 0.00097 0.00002 -0.00122
H11 -0.00018 0.00004 0.00027
H12 -0.00164 0.00020 0.00024
H13 -0.00021 0.00118 0.00068
H14 -0.00056 -0.00102 -0.00191
H15 -0.00106 0.00028 -0.00037
H16 -0.00008 -0.00001 0.00072
H17 -0.00054 -0.00022 -0.00017
H18 -0.00112 0.00054 -0.00006
H19 0.00093 -0.00068 0.00021
H20 0.00032 0.00045 -0.00048
H21 0.00010 0.00004 -0.00069
H22 0.00037 -0.00033 -0.00061
H23 0.00010 0.00014 0.00039
H24 0.00045 0.00072 -0.00133
H25 0.00024 -0.00113 0.00069
H26 -0.00163 0.00018 -0.00129
H27 -0.00237 0.00089 0.00227
Ca1 -0.00932 0.00197 -0.00098
Ca2 0.00347 -0.00023 -0.00016
Ca3 -0.00321 -0.00168 0.00077
Ca4 0.00175 0.00232 -0.00028
Ca5 -0.00027 -0.00197 -0.00050
Rb1 -0.00357 0.00040 -0.00013
Rb2 -0.00007 0.00027 -0.00053
Rb3 -0.00058 0.00015 -0.00063
Rb4 0.00004 0.00050 -0.00074
Rb5 0.00030 -0.00030 -0.00008
Rb6 0.00168 0.00056 0.00058
Rb7 0.00019 0.00121 -0.00111
Rb8 0.02415 -0.00533 0.00204
Rb9 -0.00244 -0.00025 0.00121
Sn1 0.00251 -0.00091 -0.00123
Sn2 -0.00084 -0.00084 0.00161
Sn3 -0.00232 -0.00028 0.00064
Sn4 0.00146 -0.00102 -0.00266

Rb8 moved by -0.00453 0.01430 -0.00001; energy -63183.040635
H1 0.00021 0.00441 0.00084
H2 -0.00101 0.00028 0.00083
H3 -0.00219 0.00348 0.00021
H4 0.00099 -0.00010 -0.00031
H5 0.00048 0.00113 0.00021
H6 0.00028 -0.00055 -0.00012
H7 -0.00088 -0.00049 0.00006
H8 -0.00031 0.00023 0.00047
H9 -0.00034 0.00019 -0.00006
H10 0.00050 0.00090 -0.00058
H11 -0.00016 0.00022 0.00008
H12 -0.00162 0.00020 0.00020
H13 -0.00076 0.00079 -0.00218
H14 -0.00041 -0.00107 -0.00173
H15 -0.00082 -0.00018 -0.00096
H16 -0.00011 0.00017 0.00026
H17 -0.00054 -0.00051 -0.00022
H18 -0.00048 -0.00065 -0.00053
H19 0.00040 0.00042 0.00050
H20 0.00033 -0.00067 -0.00064
H21 -0.00011 -0.00025 -0.00025
H22 0.00047 -0.00126 -0.00159
H23 0.00009 0.00038 0.00050
H24 -0.00085 -0.00188 0.00100
H25 0.00115 -0.00281 0.00139
H26 -0.00112 0.00189 -0.00195
H27 -0.00193 0.00094 0.00265
Ca1 -0.00319 -0.00120 -0.00292
Ca2 0.00246 -0.00176 0.00099
Ca3 -0.00264 -0.00173 0.00156
Ca4 0.00106 0.00344 -0.00247
Ca5 0.00003 0.00281 0.00093
Rb1 -0.00156 0.00361 0.00046
Rb2 -0.00006 0.00029 -0.00040
Rb3 -0.00058 0.00010 -0.00052
Rb4 0.00005 0.00038 -0.00079
Rb5 0.00030 -0.00011 0.00011
Rb6 0.00168 0.00059 0.00074
Rb7 0.00016 0.00139 -0.00185
Rb8 0.01179 -0.01263 0.00271
Rb9 -0.00092 0.00239 0.00243
Sn1 0.00243 -0.00087 -0.00119
Sn2 -0.00082 -0.00086 0.00164
Sn3 -0.00203 -0.00033 0.00137
Sn4 0.00059 -0.00071 -0.00087

Rb8 moved by 0.00453 -0.01430 0.00001; energy -63183.040646
H1 0.00186 0.00000 0.00427
H2 -0.00102 0.00030 0.00083
H3 0.00167 -0.00333 0.00047
H4 0.00102 -0.00012 -0.00026
H5 0.00123 0.00001 0.00022
H6 0.00045 0.00131 -0.00092
H7 -0.00114 0.00009 0.00021
H8 -0.00040 0.00024 0.00076
H9 -0.00034 0.00021 0.00011
H10 0.00007 -0.00097 0.00035
H11 -0.00010 0.00002 0.00060
H12 -0.00164 0.00021 0.00024
H13 0.00076 0.00005 0.00106
H14 -0.00006 -0.00244 -0.00017
H15 -0.00081 0.00100 0.00060
H16 -0.00014 -0.00007 0.00090
H17 -0.00055 0.00007 -0.00017
H18 0.00056 0.00181 0.00079
H19 0.00039 -0.00127 0.00070
H20 0.00030 0.00104 -0.00001
H21 -0.00009 0.00027 -0.00131
H22 0.00048 0.00079 0.00020
H23 0.00028 -0.00005 0.00008
H24 0.00117 0.00091 -0.00140
H25 -0.00113 0.00275 -0.00149
H26 0.00069 -0.00191 0.00073
H27 0.00040 -0.00114 -0.00238
Ca1 0.00339 0.00322 0.00560
Ca2 0.00208 0.00080 -0.00193
Ca3 -0.00275 -0.00216 0.00007
Ca4 0.00113 0.00112 0.00196
Ca5 -0.00016 -0.00547 -0.00201
Rb1 0.00234 -0.00439 -0.00100
Rb2 -0.00005 0.00025 -0.00060
Rb3 -0.00058 0.00019 -0.00067
Rb4 0.00012 0.00068 -0.00080
Rb5 0.00027 -0.00044 -0.00019
Rb6 0.00168 0.00054 0.00052
Rb7 -0.00006 0.00108 -0.00038
Rb8 -0.01251 0.01139 -0.00123
Rb9 0.00099 -0.00325 -0.00037
Sn1 0.00260 -0.00096 -0.00130
Sn2 -0.00081 -0.00082 0.00160
Sn3 -0.00192 -0.00003 0.00021
Sn4 0.00031 -0.00151 -0.00445

Rb8 moved by -0.00016 -0.00342 0.01460; energy -63183.040553
H1 0.00155 0.00015 0.00314
H2 -0.00124 0.00034 0.00044
H3 -0.00050 -0.00093 0.00515
H4 0.00063 -0.00005 -0.00122
H5 0.00092 0.00034 -0.00043
H6 -0.00034 0.00091 -0.00038
H7 -0.00087 -0.00035 0.00013
H8 -0.00006 0.00036 -0.00066
H9 -0.00035 0.00006 -0.00117
H10 0.00147 -0.00044 -0.00202
H11 -0.00008 -0.00004 -0.00112
H12 -0.00127 0.00020 -0.00085
H13 -0.00076 -0.00172 -0.00138
H14 0.00046 -0.00299 0.00131
H15 -0.00071 -0.00024 -0.00070
H16 -0.00022 -0.00007 -0.00071
H17 -0.00045 -0.00019 -0.00124
H18 0.00014 0.00104 0.00413
H19 0.00098 -0.00095 0.00070
H20 0.00008 0.00026 -0.00013
H21 -0.00015 0.00036 -0.00134
H22 0.00037 -0.00049 0.00008
H23 0.00024 0.00030 -0.00106
H24 0.00135 0.00193 0.00018
H25 -0.00085 0.00207 0.00064
H26 0.00115 -0.00142 0.00430
H27 -0.00219 0.00157 0.00425
Ca1 0.00108 -0.00189 0.00433
Ca2 0.00232 0.00063 0.00569
Ca3 -0.00250 -0.00118 0.00230
Ca4 0.00137 0.00034 0.00238
Ca5 -0.00034 -0.00134 -0.00208
Rb1 0.00058 -0.00105 -0.00443
Rb2 -0.00008 0.00037 0.00081
Rb3 -0.00057 0.00005 0.00078
Rb4 0.00011 0.00036 0.00083
Rb5 0.00035 -0.00010 0.00135
Rb6 0.00170 0.00081 0.00187
Rb7 -0.00003 0.00079 0.00049
Rb8 -0.00267 0.00372 -0.02747
Rb9 -0.00008 0.00025 -0.00180
Sn1 0.00230 -0.00108 -0.00041
Sn2 -0.00075 -0.00084 0.00217
Sn3 -0.00181 -0.00009 -0.00002
Sn4 -0.00029 0.00025 0.00319

Rb8 moved by 0.00016 0.00342 -0.01460; energy -63183.040530
H1 0.00051 0.00427 0.00200
H2 -0.00079 0.00024 0.00122
H3 -0.00006 0.00107 -0.00448
H4 0.00138 -0.00017 0.00065
H5 0.00078 0.00077 0.00079
H6 0.00109 -0.00015 -0.00067
H7 -0.00114 -0.00005 0.00013
H8 -0.00065 0.00011 0.00188
H9 -0.00032 0.00034 0.00122
H10 -0.00088 0.00036 0.00176
H11 -0.00017 0.00027 0.00180
H12 -0.00199 0.00021 0.00130
H13 0.00076 0.00251 0.00028
H14 -0.00095 -0.00045 -0.00327
H15 -0.00091 0.00105 0.00035
H16 -0.00002 0.00017 0.00186
H17 -0.00065 -0.00025 0.00085
H18 -0.00007 -0.00004 -0.00389
H19 -0.00020 0.00009 0.00049
H20 0.00055 0.00011 -0.00052
H21 -0.00004 -0.00034 -0.00021
H22 0.00056 0.00000 -0.00150
H23 0.00012 0.00003 0.00164
H24 -0.00102 -0.00285 -0.00056
H25 0.00087 -0.00212 -0.00071
H26 -0.00146 0.00127 -0.00516
H27 0.00071 -0.00190 -0.00413
Ca1 -0.00093 0.00384 -0.00165
Ca2 0.00223 -0.00157 -0.00654
Ca3 -0.00289 -0.00270 -0.00068
Ca4 0.00083 0.00421 -0.00288
Ca5 0.00019 -0.00136 0.00098
Rb1 0.00027 0.00020 0.00388
Rb2 -0.00003 0.00016 -0.00182
Rb3 -0.00059 0.00025 -0.00197
Rb4 0.00006 0.00070 -0.00242
Rb5 0.00022 -0.00045 -0.00143
Rb6 0.00166 0.00032 -0.00061
Rb7 0.00013 0.00169 -0.00272
Rb8 0.00181 -0.00434 0.02890
Rb9 0.00012 -0.00110 0.00389
Sn1 0.00273 -0.00076 -0.00208
Sn2 -0.00088 -0.00084 0.00106
Sn3 -0.00213 -0.00027 0.00161
Sn4 0.00121 -0.00254 -0.00865

Rb9 moved by 0.01500 0.00000 0.00001; energy -63183.040610
H1 0.00089 0.00231 0.00257
H2 -0.00107 0.00031 0.00076
H3 0.00125 -0.00008 0.00028
H4 0.00100 -0.00010 -0.00029
H5 0.00145 0.00183 0.00004
H6 0.00029 0.00032 -0.00056
H7 -0.00161 -0.00013 0.00000
H8 -0.00045 0.00025 0.00069
H9 -0.00034 0.00019 0.00002
H10 0.00032 -0.00006 -0.00013
H11 -0.00014 0.00011 0.00035
H12 -0.00163 0.00021 0.00022
H13 0.00001 0.00040 -0.00054
H14 -0.00014 -0.00179 -0.00090
H15 -0.00079 0.00039 -0.00016
H16 -0.00011 0.00005 0.00058
H17 -0.00054 -0.00022 -0.00021
H18 0.00163 0.00052 0.00016
H19 0.00044 -0.00047 0.00065
H20 0.00017 0.00030 -0.00040
H21 0.00020 0.00008 -0.00068
H22 0.00192 0.00115 0.00024
H23 0.00017 0.00016 0.00029
H24 0.00034 -0.00053 -0.00151
H25 0.00095 -0.00002 -0.00009
H26 -0.00037 0.00007 -0.00050
H27 0.00027 -0.00159 0.00028
Ca1 -0.00165 0.00080 0.00096
Ca2 0.00231 -0.00045 -0.00047
Ca3 -0.00269 -0.00195 0.00082
Ca4 0.00171 0.00225 -0.00033
Ca5 -0.00153 -0.00182 0.00002
Rb1 0.00221 -0.00023 -0.00037
Rb2 -0.00006 0.00029 -0.00048
Rb3 -0.00060 0.00014 -0.00059
Rb4 0.00008 0.00053 -0.00078
Rb5 0.00028 -0.00027 -0.00003
Rb6 0.00154 0.00060 0.00064
Rb7 -0.00008 0.00116 -0.00110
Rb8 0.00212 -0.00060 0.00056
Rb9 -0.01915 -0.00047 0.00284
Sn1 0.00270 -0.00095 -0.00119
Sn2 -0.00085 -0.00085 0.00161
Sn3 0.00716 -0.00106 -0.00055
Sn4 0.00238 -0.00077 -0.00272

Rb9 moved by -0.01500 0.00000 -0.00001; energy -63183.040609
H1 0.00122 0.00205 0.00265
H2 -0.00095 0.00027 0.00090
H3 -0.00181 0.00023 0.00040
H4 0.00101 -0.00011 -0.00027
H5 0.00030 -0.00066 0.00034
H6 0.00044 0.00045 -0.00049
H7 -0.00040 -0.00028 0.00025
H8 -0.00026 0.00022 0.00055
H9 -0.00034 0.00021 0.00003
H10 0.00025 -0.00001 -0.00011
H11 -0.00012 0.00012 0.00033
H12 -0.00163 0.00020 0.00022
H13 -0.00001 0.00041 -0.00058
H14 -0.00033 -0.00179 -0.00098
H15 -0.00083 0.00043 -0.00019
H16 -0.00013 0.00005 0.00057
H17 -0.00055 -0.00022 -0.00017
H18 -0.00156 0.00045 0.00009
H19 0.00035 -0.00039 0.00054
H20 0.00046 0.00006 -0.00025
H21 -0.00039 -0.00005 -0.00087
H22 -0.00117 -0.00173 -0.00174
H23 0.00020 0.00018 0.00028
H24 0.00001 -0.00041 0.00113
H25 -0.00096 -0.00005 0.00005
H26 -0.00007 -0.00008 -0.00078
H27 -0.00189 0.00144 0.00001
Ca1 0.00181 0.00114 0.00168
Ca2 0.00223 -0.00048 -0.00046
Ca3 -0.00270 -0.00193 0.00080
Ca4 0.00048 0.00231 -0.00021
Ca5 0.00137 -0.00085 -0.00114
Rb1 -0.00137 -0.00061 -0.00017
Rb2 -0.00005 0.00025 -0.00053
Rb3 -0.00056 0.00015 -0.00060
Rb4 0.00009 0.00053 -0.00082
Rb5 0.00028 -0.00027 -0.00005
Rb6 0.00182 0.00052 0.00063
Rb7 0.00018 0.00132 -0.00112
Rb8 -0.00280 -0.00016 0.00081
Rb9 0.01938 -0.00032 -0.00039
Sn1 0.00233 -0.00089 -0.00130
Sn2 -0.00077 -0.00083 0.00163
Sn3 -0.01108 0.00058 0.00195
Sn4 -0.00148 -0.00143 -0.00262

Rb9 moved by -0.00453 0.01430 -0.00001; energy -63183.040597
H1 0.00119 0.00292 0.00281
H2 -0.00105 0.00035 0.00077
H3 -0.00088 0.00096 0.00046
H4 0.00103 -0.00016 -0.00024
H5 0.00149 0.00206 0.00034
H6 0.00029 0.00103 -0.00077
H7 -0.00067 0.00114 0.00026
H8 -0.00019 0.00012 0.00021
H9 -0.00036 0.00023 0.00016
H10 0.00023 -0.00027 -0.00046
H11 -0.00012 0.00006 0.00031
H12 -0.00165 0.00017 0.00028
H13 0.00022 -0.00010 -0.00034
H14 -0.00028 -0.00202 -0.00100
H15 -0.00089 0.00024 0.00011
H16 -0.00014 0.00000 0.00059
H17 -0.00053 -0.00019 -0.00009
H18 -0.00056 0.00156 -0.00038
H19 0.00045 -0.00050 0.00065
H20 0.00044 0.00034 0.00004
H21 -0.00016 0.00033 -0.00078
H22 0.00060 0.00057 -0.00196
H23 0.00018 0.00018 0.00020
H24 0.00008 0.00121 -0.00016
H25 -0.00034 0.00211 0.00027
H26 -0.00006 0.00014 -0.00111
H27 -0.00237 0.00266 0.00048
Ca1 0.00021 0.00123 0.00586
Ca2 0.00235 -0.00010 -0.00033
Ca3 -0.00271 -0.00168 0.00069
Ca4 0.00106 0.00199 -0.00032
Ca5 -0.00007 -0.00088 -0.00485
Rb1 0.00019 0.00199 -0.00160
Rb2 -0.00006 0.00018 -0.00068
Rb3 -0.00057 0.00017 -0.00057
Rb4 0.00009 0.00055 -0.00073
Rb5 0.00028 -0.00030 -0.00014
Rb6 0.00174 -0.00002 -0.00009
Rb7 -0.00003 0.00212 -0.00033
Rb8 -0.00129 0.00242 0.00203
Rb9 0.00577 -0.01974 0.00036
Sn1 0.00234 -0.00059 -0.00111
Sn2 -0.00082 -0.00073 0.00164
Sn3 -0.00448 -0.00053 0.00463
Sn4 0.00003 -0.00121 -0.00515

Rb9 moved by 0.00453 -0.01430 0.00001; energy -63183.040610
H1 0.00092 0.00143 0.00242
H2 -0.00098 0.00023 0.00088
H3 0.00033 -0.00064 0.00033
H4 0.00098 -0.00006 -0.00033
H5 0.00026 -0.00090 0.00005
H6 0.00043 -0.00027 -0.00027
H7 -0.00134 -0.00154 -0.00001
H8 -0.00052 0.00035 0.00102
H9 -0.00032 0.00017 -0.00012
H10 0.00034 0.00020 0.00021
H11 -0.00013 0.00018 0.00036
H12 -0.00161 0.00024 0.00016
H13 -0.00022 0.00091 -0.00078
H14 -0.00019 -0.00155 -0.00089
H15 -0.00073 0.00058 -0.00045
H16 -0.00010 0.00010 0.00056
H17 -0.00056 -0.00025 -0.00029
H18 0.00063 -0.00079 0.00075
H19 0.00034 -0.00035 0.00055
H20 0.00019 0.00003 -0.00069
H21 -0.00004 -0.00030 -0.00077
H22 0.00036 -0.00106 0.00054
H23 0.00018 0.00015 0.00037
H24 0.00025 -0.00215 -0.00023
H25 0.00038 -0.00217 -0.00036
H26 -0.00038 -0.00015 -0.00017
H27 0.00068 -0.00275 -0.00022
Ca1 -0.00004 0.00073 -0.00317
Ca2 0.00219 -0.00084 -0.00060
Ca3 -0.00268 -0.00220 0.00094
Ca4 0.00113 0.00256 -0.00022
Ca5 -0.00009 -0.00181 0.00376
Rb1 0.00066 -0.00281 0.00107
Rb2 -0.00005 0.00035 -0.00033
Rb3 -0.00060 0.00013 -0.00062
Rb4 0.00008 0.00051 -0.00086
Rb5 0.00029 -0.00025 0.00006
Rb6 0.00162 0.00114 0.00135
Rb7 0.00012 0.00035 -0.00191
Rb8 0.00058 -0.00323 -0.00065
Rb9 -0.00574 0.01874 0.00160
Sn1 0.00270 -0.00124 -0.00138
Sn2 -0.00080 -0.00095 0.00160
Sn3 0.00063 0.00017 -0.00305
Sn4 0.00084 -0.00102 -0.00017

Rb9 moved by -0.00016 -0.00342 0.01460; energy -63183.040573
H1 0.00076 0.00200 0.00197
H2 -0.00130 0.00028 0.00042
H3 -0.00036 -0.00061 0.00330
H4 0.00068 -0.00009 -0.00107
H5 -0.00042 -0.00026 0.00143
H6 0.00027 -0.00029 -0.00047
H7 -0.00019 -0.00006 0.00184
H8 -0.00015 0.00032 -0.00045
H9 -0.00035 0.00014 -0.00128
H10 0.00018 -0.00046 -0.00071
H11 -0.00013 0.00017 -0.00080
H12 -0.00132 0.00016 -0.00070
H13 -0.00008 0.00072 -0.00102
H14 -0.00001 -0.00179 -0.00031
H15 -0.00068 0.00089 -0.00097
H16 -0.00011 0.00007 -0.00038
H17 -0.00052 0.00000 -0.00140
H18 0.00002 0.00054 0.00356
H19 0.00052 0.00008 0.00077
H20 0.00003 0.00078 -0.00115
H21 -0.00012 -0.00006 -0.00177
H22 0.00073 -0.00068 0.00275
H23 0.00016 -0.00014 -0.00087
H24 -0.00120 -0.00120 -0.00229
H25 0.00039 -0.00043 0.00096
H26 -0.00005 -0.00072 -0.00123
H27 0.00066 -0.00120 0.00125
Ca1 -0.00037 0.00569 0.00667
Ca2 0.00222 -0.00027 0.00092
Ca3 -0.00267 -0.00225 0.00229
Ca4 0.00139 0.00225 0.00232
Ca5 0.00043 -0.00591 0.00616
Rb1 0.00023 -0.00239 -0.00176
Rb2 -0.00008 0.00028 0.00067
Rb3 -0.00058 0.00012 0.00062
Rb4 0.00008 0.00059 0.00059
Rb5 0.00034 -0.00026 0.00136
Rb6 0.00157 0.00031 0.00359
Rb7 -0.00004 0.00175 -0.00039
Rb8 -0.00049 0.00031 -0.00217
Rb9 0.00185 0.00409 -0.02503
Sn1 0.00241 -0.00115 -0.00049
Sn2 -0.00074 -0.00073 0.00205
Sn3 -0.00309 0.00186 0.00156
Sn4 0.00010 -0.00244 -0.00036

Rb9 moved by 0.00016 0.00342 -0.01460; energy -63183.040541
H1 0.00136 0.00236 0.00325
H2 -0.00073 0.00030 0.00123
H3 -0.00020 0.00076 -0.00261
H4 0.00133 -0.00012 0.00051
H5 0.00220 0.00145 -0.00105
H6 0.00045 0.00105 -0.00057
H7 -0.00187 -0.00037 -0.00165
H8 -0.00056 0.00014 0.00168
H9 -0.00033 0.00026 0.00134
H10 0.00039 0.00039 0.00047
H11 -0.00013 0.00007 0.00148
H12 -0.00194 0.00025 0.00114
H13 0.00007 0.00009 -0.00010
H14 -0.00046 -0.00178 -0.00157
H15 -0.00094 -0.00007 0.00062
H16 -0.00014 0.00003 0.00153
H17 -0.00058 -0.00045 0.00102
H18 0.00006 0.00034 -0.00322
H19 0.00027 -0.00094 0.00043
H20 0.00060 -0.00041 0.00049
H21 -0.00008 0.00008 0.00023
H22 0.00023 0.00020 -0.00417
H23 0.00020 0.00047 0.00144
H24 0.00152 0.00025 0.00194
H25 -0.00043 0.00034 -0.00084
H26 -0.00039 0.00070 -0.00004
H27 -0.00227 0.00103 -0.00094
Ca1 0.00051 -0.00367 -0.00394
Ca2 0.00232 -0.00067 -0.00184
Ca3 -0.00272 -0.00163 -0.00066
Ca4 0.00081 0.00231 -0.00285
Ca5 -0.00058 0.00314 -0.00715
Rb1 0.00061 0.00156 0.00120
Rb2 -0.00004 0.00025 -0.00168
Rb3 -0.00059 0.00018 -0.00181
Rb4 0.00009 0.00048 -0.00218
Rb5 0.00023 -0.00029 -0.00144
Rb6 0.00179 0.00082 -0.00236
Rb7 0.00014 0.00072 -0.00184
Rb8 -0.00019 -0.00113 0.00350
Rb9 -0.00176 -0.00485 0.02682
Sn1 0.00262 -0.00068 -0.00199
Sn2 -0.00088 -0.00094 0.00119
Sn3 -0.00081 -0.00227 0.00002
Sn4 0.00081 0.00025 -0.00498

Sn1 moved by 0.01500 0.00000 0.00001; energy -63183.039469
H1 0.00111 0.00229 0.00261
H2 0.12988 -0.00165 0.01313
H3 -0.00028 0.00007 0.00059
H4 0.00195 0.00674 0.00070
H5 0.00077 0.00065 0.00051
H6 0.00036 0.00024 -0.00047
H7 0.00041 -0.00048 -0.00141
H8 0.01767 0.00381 -0.01459
H9 -0.00158 -0.00079 0.00043
H10 0.00029 0.00000 0.00013
H11 -0.00021 0.00010 0.00065
H12 -0.00158 -0.00549 -0.00104
H13 0.00000 0.00036 -0.00024
H14 -0.00026 -0.00185 -0.00097
H15 -0.00083 0.00033 0.00005
H16 -0.00003 -0.00008 0.00112
H17 -0.00050 -0.00028 -0.00004
H18 0.00004 0.00042 0.00040
H19 0.00040 -0.00028 0.00058
H20 0.00034 0.00015 -0.00008
H21 -0.00009 0.00006 -0.00046
H22 0.00245 0.00042 0.00162
H23 0.00019 0.00030 0.00062
H24 0.00017 -0.00045 0.00010
H25 0.00006 0.00000 0.00034
H26 -0.00025 0.00003 -0.00039
H27 -0.00078 0.00005 0.00034
Ca1 0.00008 0.00089 0.00082
Ca2 0.00222 -0.00047 -0.00104
Ca3 -0.00263 -0.00178 0.00025
Ca4 0.00109 0.00222 -0.00076
Ca5 -0.00009 -0.00126 -0.00107
Rb1 0.00042 -0.00018 -0.00070
Rb2 -0.00128 0.00091 -0.00040
Rb3 0.01153 -0.00015 0.00096
Rb4 0.00031 0.00020 -0.00109
Rb5 0.00048 -0.00017 -0.00024
Rb6 0.00668 -0.00044 0.00024
Rb7 0.00497 0.00203 -0.00155
Rb8 -0.00033 -0.00049 0.00043
Rb9 0.00020 -0.00056 0.00089
Sn1 -0.17516 -0.00353 -0.00021
Sn2 0.00825 -0.00021 0.00274
Sn3 -0.00707 -0.00051 -0.00086
Sn4 0.00063 -0.00114 -0.00264

Sn1 moved by -0.01500 0.00000 -0.00001; energy -63183.039433
H1 0.00101 0.00207 0.00262
H2 -0.12356 0.00224 -0.00977
H3 -0.00028 0.00007 0.00009
H4 0.00004 -0.00695 -0.00131
H5 0.00094 0.00049 -0.00008
H6 0.00037 0.00052 -0.00057
H7 -0.00243 0.00006 0.00169
H8 -0.01872 -0.00350 0.01654
H9 0.00091 0.00119 -0.00036
H10 0.00027 -0.00006 -0.00037
H11 -0.00004 0.00014 0.00003
H12 -0.00168 0.00590 0.00146
H13 0.00000 0.00045 -0.00088
H14 -0.00020 -0.00173 -0.00091
H15 -0.00079 0.00049 -0.00039
H16 -0.00022 0.00018 0.00004
H17 -0.00059 -0.00016 -0.00034
H18 0.00004 0.00056 -0.00015
H19 0.00039 -0.00058 0.00061
H20 0.00029 0.00022 -0.00056
H21 -0.00011 -0.00004 -0.00109
H22 -0.00153 -0.00090 -0.00299
H23 0.00017 0.00003 -0.00004
H24 0.00016 -0.00049 -0.00049
H25 -0.00002 -0.00006 -0.00042
H26 -0.00018 -0.00005 -0.00088
H27 -0.00077 -0.00026 0.00002
Ca1 0.00008 0.00108 0.00186
Ca2 0.00232 -0.00047 0.00011
Ca3 -0.00276 -0.00210 0.00137
Ca4 0.00110 0.00233 0.00021
Ca5 -0.00006 -0.00143 -0.00003
Rb1 0.00042 -0.00063 0.00015
Rb2 0.00117 -0.00041 -0.00058
Rb3 -0.01275 0.00043 -0.00249
Rb4 -0.00013 0.00086 -0.00050
Rb5 0.00009 -0.00037 0.00015
Rb6 -0.00339 0.00168 0.00113
Rb7 -0.00494 0.00035 -0.00057
Rb8 -0.00035 -0.00032 0.00092
Rb9 -0.00017 -0.00030 0.00117
Sn1 0.17236 0.00162 -0.00455
Sn2 -0.00985 -0.00124 0.00061
Sn3 0.00317 0.00015 0.00228
Sn4 0.00026 -0.00110 -0.00269

Sn1 moved by -0.00453 0.01430 -0.00001; energy -63183.040035
H1 0.00101 0.00212 0.00259
H2 -0.03605 0.00740 -0.00494
H3 -0.00028 0.00008 0.00040
H4 0.00037 -0.00383 -0.00292
H5 0.00053 0.00078 0.00067
H6 0.00034 0.00049 -0.00059
H7 -0.00168 -0.00013 0.00057
H8 0.00187 0.00987 -0.01909
H9 0.00066 0.00243 0.00045
H10 0.00028 -0.00003 -0.00017
H11 -0.00011 0.00011 0.00033
H12 -0.00145 0.00687 -0.00003
H13 0.00000 0.00042 -0.00062
H14 -0.00021 -0.00178 -0.00091
H15 -0.00080 0.00042 -0.00023
H16 -0.00013 0.00007 0.00065
H17 -0.00061 -0.00027 -0.00052
H18 0.00003 0.00059 0.00007
H19 0.00041 -0.00054 0.00066
H20 0.00031 0.00017 -0.00047
H21 -0.00009 0.00002 -0.00087
H22 -0.00102 -0.00085 -0.00340
H23 0.00014 0.00026 0.00011
H24 0.00017 -0.00051 -0.00033
H25 -0.00003 -0.00007 -0.00024
H26 -0.00019 -0.00002 -0.00069
H27 -0.00044 0.00023 0.00098
Ca1 0.00009 0.00109 0.00143
Ca2 0.00226 -0.00052 -0.00039
Ca3 -0.00269 -0.00183 0.00093
Ca4 0.00107 0.00227 0.00001
Ca5 -0.00005 -0.00140 -0.00034
Rb1 0.00042 -0.00070 -0.00009
Rb2 0.00097 0.00806 -0.00461
Rb3 -0.00446 -0.00145 -0.00063
Rb4 -0.00032 0.00046 -0.00038
Rb5 0.00004 -0.00005 -0.00031
Rb6 -0.00120 0.00337 0.00291
Rb7 -0.00064 0.00151 -0.00353
Rb8 -0.00034 -0.00034 0.00060
Rb9 -0.00007 -0.00008 0.00092
Sn1 0.05267 -0.08182 0.01725
Sn2 -0.01205 0.04657 0.01362
Sn3 0.00051 0.00153 0.00355
Sn4 0.00076 -0.00101 -0.00244

Sn1 moved by 0.00453 -0.01430 0.00001; energy -63183.040073
H1 0.00111 0.00224 0.00263
H2 0.03374 -0.00641 0.00667
H3 -0.00028 0.00006 0.00028
H4 0.00169 0.00368 0.00241
H5 0.00119 0.00034 -0.00026
H6 0.00038 0.00026 -0.00045
H7 -0.00034 -0.00027 -0.00030
H8 -0.00272 -0.00984 0.02087
H9 -0.00130 -0.00201 -0.00037
H10 0.00029 -0.00004 -0.00007
H11 -0.00014 0.00013 0.00033
H12 -0.00178 -0.00666 0.00040
H13 0.00000 0.00039 -0.00050
H14 -0.00026 -0.00179 -0.00097
H15 -0.00082 0.00040 -0.00011
H16 -0.00012 0.00003 0.00050
H17 -0.00048 -0.00017 0.00014
H18 0.00004 0.00039 0.00019
H19 0.00037 -0.00031 0.00053
H20 0.00032 0.00020 -0.00018
H21 -0.00011 0.00000 -0.00067
H22 0.00196 0.00041 0.00201
H23 0.00023 0.00006 0.00046
H24 0.00015 -0.00043 -0.00007
H25 0.00006 0.00001 0.00015
H26 -0.00024 0.00000 -0.00058
H27 -0.00111 -0.00043 -0.00064
Ca1 0.00007 0.00088 0.00125
Ca2 0.00228 -0.00041 -0.00053
Ca3 -0.00269 -0.00205 0.00069
Ca4 0.00112 0.00229 -0.00056
Ca5 -0.00010 -0.00130 -0.00076
Rb1 0.00043 -0.00012 -0.00047
Rb2 -0.00104 -0.00729 0.00341
Rb3 0.00326 0.00172 -0.00056
Rb4 0.00049 0.00062 -0.00121
Rb5 0.00053 -0.00050 0.00021
Rb6 0.00444 -0.00220 -0.00156
Rb7 0.00074 0.00099 0.00137
Rb8 -0.00034 -0.00048 0.00075
Rb9 0.00011 -0.00079 0.00115
Sn1 -0.04735 0.08228 -0.01979
Sn2 0.01051 -0.05068 -0.01094
Sn3 -0.00446 -0.00198 -0.00197
Sn4 0.00015 -0.00121 -0.00288

Sn1 moved by -0.00016 -0.00342 0.01460; energy -63183.039599
H1 0.00115 0.00223 0.00270
H2 0.02129 -0.00406 0.01551
H3 -0.00029 0.00008 -0.00028
H4 0.00184 0.00463 0.00211
H5 0.00087 0.00049 0.00033
H6 0.00039 0.00047 -0.00055
H7 -0.00079 0.00010 0.00028
H8 -0.02870 -0.02132 0.10685
H9 0.00054 -0.00064 0.00099
H10 0.00025 -0.00014 -0.00065
H11 0.00038 0.00032 -0.00093
H12 -0.00206 0.00526 0.00230
H13 -0.00002 0.00048 -0.00121
H14 -0.00030 -0.00181 -0.00110
H15 -0.00073 0.00066 -0.00058
H16 -0.00054 0.00034 -0.00069
H17 -0.00053 0.00008 -0.00026
H18 0.00005 0.00046 -0.00059
H19 0.00032 -0.00059 0.00056
H20 0.00025 0.00028 -0.00068
H21 -0.00010 -0.00014 -0.00119
H22 0.00096 -0.00123 0.00084
H23 0.00021 -0.00015 -0.00006
H24 0.00012 -0.00047 -0.00063
H25 0.00006 -0.00006 -0.00053
H26 -0.00016 -0.00012 -0.00107
H27 -0.00087 -0.00085 0.00019
Ca1 0.00006 0.00110 0.00225
Ca2 0.00228 -0.00029 0.00057
Ca3 -0.00268 -0.00256 0.00204
Ca4 0.00110 0.00239 0.00032
Ca5 -0.00006 -0.00145 0.00026
Rb1 0.00042 -0.00045 0.00058
Rb2 -0.00003 -0.00594 0.00101
Rb3 0.00099 0.00142 0.00324
Rb4 -0.00007 0.00261 0.00129
Rb5 0.00026 -0.00092 0.00008
Rb6 0.00082 0.00308 0.00050
Rb7 -0.00132 -0.00223 0.00120
Rb8 -0.00035 -0.00036 0.00157
Rb9 0.00008 -0.00034 0.00187
Sn1 0.00663 0.03743 -0.14687
Sn2 0.00004 -0.01850 0.00854
Sn3 -0.00163 0.00163 0.00294
Sn4 -0.00010 -0.00096 -0.00302

Sn1 moved by 0.00016 0.00342 -0.01460; energy -63183.039587
H1 0.00096 0.00213 0.00252
H2 -0.02399 0.00474 -0.01432
H3 -0.00027 0.00006 0.00094
H4 0.00017 -0.00487 -0.00267
H5 0.00084 0.00064 0.00011
H6 0.00033 0.00029 -0.00049
H7 -0.00122 -0.00048 0.00001
H8 0.02982 0.02357 -0.11312
H9 -0.00124 0.00110 -0.00094
H10 0.00032 0.00007 0.00040
H11 -0.00063 -0.00008 0.00158
H12 -0.00120 -0.00484 -0.00183
H13 0.00002 0.00033 0.00007
H14 -0.00017 -0.00176 -0.00078
H15 -0.00089 0.00016 0.00022
H16 0.00029 -0.00024 0.00183
H17 -0.00056 -0.00052 -0.00013
H18 0.00003 0.00052 0.00082
H19 0.00046 -0.00027 0.00064
H20 0.00038 0.00008 0.00001
H21 -0.00009 0.00016 -0.00038
H22 -0.00002 0.00070 -0.00222
H23 0.00015 0.00047 0.00062
H24 0.00021 -0.00047 0.00022
H25 -0.00002 -0.00001 0.00042
H26 -0.00027 0.00010 -0.00021
H27 -0.00068 0.00062 0.00016
Ca1 0.00010 0.00087 0.00046
Ca2 0.00226 -0.00065 -0.00146
Ca3 -0.00270 -0.00133 -0.00039
Ca4 0.00109 0.00216 -0.00083
Ca5 -0.00009 -0.00125 -0.00133
Rb1 0.00042 -0.00037 -0.00111
Rb2 -0.00008 0.00658 -0.00207
Rb3 -0.00224 -0.00113 -0.00453
Rb4 0.00025 -0.00155 -0.00292
Rb5 0.00031 0.00036 -0.00016
Rb6 0.00255 -0.00199 0.00069
Rb7 0.00138 0.00465 -0.00343
Rb8 -0.00033 -0.00045 -0.00020
Rb9 -0.00004 -0.00051 0.00022
Sn1 -0.00263 -0.04142 0.15257
Sn2 -0.00169 0.01702 -0.00537
Sn3 -0.00225 -0.00193 -0.00131
Sn4 0.00097 -0.00127 -0.00231

Sn2 moved by 0.01500 0.00000 0.00001; energy -63183.039702
H1 0.00106 0.00216 0.00261
H2 0.00054 0.00797 0.00213
H3 -0.00026 0.00007 0.00026
H4 0.06672 -0.00898 0.05871
H5 0.00104 0.00073 -0.00038
H6 0.00036 0.00036 -0.00052
H7 -0.00114 -0.00016 0.00020
H8 -0.00020 0.00148 0.00064
H9 0.00048 0.00006 0.00019
H10 0.00026 -0.00004 -0.00017
H11 -0.00011 0.00013 0.00023
H12 0.05274 0.00565 -0.06184
H13 0.00000 0.00041 -0.00063
H14 -0.00024 -0.00176 -0.00096
H15 -0.00081 0.00043 -0.00020
H16 -0.00006 0.00003 0.00054
H17 -0.00084 -0.00023 -0.00024
H18 0.00003 0.00050 0.00007
H19 0.00040 -0.00042 0.00060
H20 0.00031 0.00018 -0.00039
H21 -0.00006 0.00002 -0.00085
H22 0.00027 -0.00018 -0.00104
H23 -0.00002 0.00020 0.00012
H24 0.00016 -0.00047 -0.00026
H25 0.00002 -0.00004 -0.00012
H26 -0.00020 -0.00001 -0.00070
H27 -0.00071 -0.00041 0.00055
Ca1 0.00008 0.00099 0.00145
Ca2 0.00225 -0.00050 -0.00034
Ca3 -0.00269 -0.00193 0.00091
Ca4 0.00113 0.00230 -0.00010
Ca5 -0.00007 -0.00135 -0.00044
Rb1 0.00041 -0.00042 -0.00020
Rb2 0.00364 0.00022 -0.00108
Rb3 0.00016 -0.00045 -0.00029
Rb4 -0.00071 0.00039 -0.00056
Rb5 -0.00075 -0.00001 0.00038
Rb6 0.00201 0.00071 0.00042
Rb7 0.00304 0.00063 -0.00314
Rb8 -0.00031 -0.00040 0.00075
Rb9 -0.00002 -0.00045 0.00110
Sn1 0.01156 -0.00998 -0.00236
Sn2 -0.13929 0.00406 0.00594
Sn3 -0.00170 -0.00055 0.00161
Sn4 0.00151 -0.00094 -0.00262

Sn2 moved by -0.01500 0.00000 -0.00001; energy -63183.039719
H1 0.00105 0.00219 0.00261
H2 -0.00254 -0.00738 -0.00046
H3 -0.00030 0.00007 0.00042
H4 -0.06725 0.00897 -0.06272
H5 0.00066 0.00040 0.00081
H6 0.00037 0.00040 -0.00053
H7 -0.00088 -0.00024 0.00006
H8 -0.00051 -0.00105 0.00060
H9 -0.00115 0.00033 -0.00011
H10 0.00030 -0.00003 -0.00008
H11 -0.00015 0.00010 0.00045
H12 -0.05477 -0.00521 0.05948
H13 0.00000 0.00040 -0.00050
H14 -0.00023 -0.00181 -0.00092
H15 -0.00081 0.00039 -0.00015
H16 -0.00018 0.00007 0.00061
H17 -0.00026 -0.00021 -0.00015
H18 0.00004 0.00048 0.00018
H19 0.00039 -0.00044 0.00060
H20 0.00032 0.00018 -0.00027
H21 -0.00013 0.00001 -0.00071
H22 0.00067 -0.00030 -0.00038
H23 0.00039 0.00014 0.00045
H24 0.00017 -0.00047 -0.00014
H25 0.00001 -0.00003 0.00003
H26 -0.00023 -0.00001 -0.00057
H27 -0.00083 0.00019 -0.00020
Ca1 0.00008 0.00098 0.00124
Ca2 0.00229 -0.00044 -0.00058
Ca3 -0.00269 -0.00195 0.00072
Ca4 0.00106 0.00225 -0.00043
Ca5 -0.00008 -0.00134 -0.00065
Rb1 0.00043 -0.00040 -0.00035
Rb2 -0.00374 0.00024 0.00000
Rb3 -0.00132 0.00075 -0.00093
Rb4 0.00088 0.00064 -0.00101
Rb5 0.00132 -0.00052 -0.00044
Rb6 0.00135 0.00047 0.00083
Rb7 -0.00297 0.00189 0.00106
Rb8 -0.00037 -0.00041 0.00061
Rb9 0.00006 -0.00041 0.00097
Sn1 -0.00654 0.00791 -0.00014
Sn2 0.13897 -0.00572 0.00341
Sn3 -0.00224 0.00018 -0.00001
Sn4 -0.00061 -0.00129 -0.00270

Sn2 moved by -0.00453 0.01430 -0.00001; energy -63183.040057
H1 0.00108 0.00215 0.00261
H2 -0.00315 -0.00329 0.00083
H3 -0.00029 0.00007 0.00036
H4 -0.02119 0.01180 -0.01869
H5 0.00088 0.00002 0.00056
H6 0.00035 0.00042 -0.00054
H7 -0.00076 -0.00020 -0.00012
H8 -0.00074 0.00609 0.00282
H9 -0.00072 -0.00212 0.00049
H10 0.00032 -0.00001 -0.00020
H11 -0.00019 -0.00010 0.00044
H12 -0.01797 0.00724 0.01874
H13 0.00000 0.00042 -0.00056
H14 -0.00026 -0.00181 -0.00100
H15 -0.00081 0.00038 -0.00017
H16 -0.00010 -0.00010 0.00063
H17 -0.00043 -0.00016 -0.00021
H18 0.00004 0.00051 0.00007
H19 0.00038 -0.00052 0.00062
H20 0.00032 0.00018 -0.00034
H21 -0.00011 0.00006 -0.00079
H22 0.00038 -0.00070 -0.00088
H23 0.00026 0.00020 0.00032
H24 0.00016 -0.00049 -0.00022
H25 0.00001 -0.00005 -0.00008
H26 -0.00022 -0.00001 -0.00064
H27 -0.00083 -0.00072 0.00022
Ca1 0.00009 0.00102 0.00139
Ca2 0.00225 -0.00052 -0.00052
Ca3 -0.00270 -0.00198 0.00086
Ca4 0.00108 0.00229 -0.00024
Ca5 -0.00008 -0.00134 -0.00049
Rb1 0.00042 -0.00047 -0.00022
Rb2 -0.00182 0.00346 0.00125
Rb3 -0.00125 0.00155 -0.00224
Rb4 0.00047 0.00136 -0.00285
Rb5 0.00074 0.00027 0.00191
Rb6 0.00190 0.00806 -0.00238
Rb7 -0.00147 -0.00074 0.00152
Rb8 -0.00035 -0.00042 0.00065
Rb9 0.00002 -0.00032 0.00114
Sn1 0.00030 0.05183 -0.00674
Sn2 0.04591 -0.08282 0.00424
Sn3 -0.00200 -0.00033 0.00149
Sn4 0.00005 -0.00019 -0.00302

Sn2 moved by 0.00453 -0.01430 0.00001; energy -63183.040085
H1 0.00103 0.00220 0.00262
H2 0.00105 0.00384 0.00081
H3 -0.00027 0.00007 0.00033
H4 0.02348 -0.01237 0.01840
H5 0.00083 0.00112 -0.00014
H6 0.00037 0.00034 -0.00051
H7 -0.00126 -0.00020 0.00037
H8 0.00006 -0.00544 -0.00161
H9 0.00005 0.00261 -0.00040
H10 0.00025 -0.00005 -0.00004
H11 -0.00006 0.00034 0.00025
H12 0.01435 -0.00651 -0.01786
H13 0.00000 0.00039 -0.00056
H14 -0.00021 -0.00176 -0.00089
H15 -0.00081 0.00044 -0.00017
H16 -0.00015 0.00020 0.00054
H17 -0.00066 -0.00029 -0.00017
H18 0.00003 0.00048 0.00019
H19 0.00040 -0.00034 0.00058
H20 0.00031 0.00018 -0.00031
H21 -0.00009 -0.00004 -0.00076
H22 0.00055 0.00023 -0.00053
H23 0.00010 0.00013 0.00024
H24 0.00016 -0.00045 -0.00017
H25 0.00002 -0.00002 -0.00001
H26 -0.00022 -0.00001 -0.00063
H27 -0.00071 0.00051 0.00012
Ca1 0.00007 0.00094 0.00129
Ca2 0.00229 -0.00043 -0.00042
Ca3 -0.00269 -0.00190 0.00076
Ca4 0.00111 0.00227 -0.00029
Ca5 -0.00007 -0.00136 -0.00061
Rb1 0.00042 -0.00034 -0.00033
Rb2 0.00179 -0.00295 -0.00233
Rb3 0.00005 -0.00128 0.00101
Rb4 -0.00029 -0.00031 0.00126
Rb5 -0.00017 -0.00079 -0.00203
Rb6 0.00144 -0.00713 0.00380
Rb7 0.00151 0.00319 -0.00370
Rb8 -0.00033 -0.00039 0.00070
Rb9 0.00002 -0.00055 0.00093
Sn1 0.00481 -0.05113 0.00452
Sn2 -0.04748 0.07865 -0.00205
Sn3 -0.00194 -0.00004 0.00011
Sn4 0.00084 -0.00205 -0.00230

Sn2 moved by -0.00016 -0.00342 0.01460; energy -63183.039531
H1 0.00111 0.00227 0.00268
H2 -0.00074 0.00253 0.00196
H3 -0.00028 0.00010 -0.00009
H4 0.04510 -0.00645 0.06193
H5 0.00085 0.00097 -0.00001
H6 0.00038 0.00037 -0.00053
H7 -0.00099 -0.00029 0.00015
H8 -0.00126 -0.00895 0.00039
H9 -0.00048 0.00144 0.00278
H10 0.00023 -0.00008 -0.00028
H11 -0.00019 0.00004 0.00044
H12 -0.04568 -0.00587 0.07796
H13 0.00000 0.00038 -0.00087
H14 -0.00028 -0.00183 -0.00102
H15 -0.00081 0.00031 -0.00053
H16 -0.00009 -0.00004 0.00057
H17 -0.00050 -0.00055 -0.00109
H18 0.00003 0.00044 -0.00033
H19 0.00038 -0.00043 0.00054
H20 0.00027 0.00013 -0.00074
H21 -0.00009 0.00011 -0.00122
H22 0.00043 -0.00017 -0.00088
H23 0.00021 0.00047 -0.00025
H24 0.00012 -0.00044 -0.00057
H25 0.00005 -0.00003 -0.00046
H26 -0.00018 0.00006 -0.00097
H27 -0.00078 0.00036 -0.00015
Ca1 0.00004 0.00087 0.00194
Ca2 0.00229 -0.00056 -0.00006
Ca3 -0.00269 -0.00145 0.00124
Ca4 0.00105 0.00211 0.00062
Ca5 -0.00005 -0.00130 0.00018
Rb1 0.00041 -0.00039 0.00027
Rb2 -0.00006 0.00132 -0.00212
Rb3 -0.00054 -0.00231 -0.00029
Rb4 0.00008 -0.00331 0.00425
Rb5 0.00052 0.00224 0.00320
Rb6 0.00144 -0.00637 0.00349
Rb7 -0.00135 0.00444 0.00116
Rb8 -0.00033 -0.00038 0.00124
Rb9 0.00001 -0.00044 0.00144
Sn1 0.00333 0.00020 0.01018
Sn2 0.00056 0.02200 -0.16339
Sn3 -0.00179 0.00014 -0.00043
Sn4 0.00026 -0.00169 -0.00237

Sn2 moved by 0.00016 0.00342 -0.01460; energy -63183.039458
H1 0.00100 0.00209 0.00254
H2 -0.00127 -0.00193 -0.00030
H3 -0.00028 0.00004 0.00076
H4 -0.04549 0.00611 -0.06384
H5 0.00086 0.00016 0.00043
H6 0.00035 0.00039 -0.00051
H7 -0.00103 -0.00011 0.00011
H8 0.00056 0.00946 0.00082
H9 -0.00019 -0.00112 -0.00272
H10 0.00034 0.00001 0.00002
H11 -0.00006 0.00019 0.00023
H12 0.04544 0.00603 -0.08019
H13 0.00000 0.00043 -0.00027
H14 -0.00019 -0.00174 -0.00086
H15 -0.00081 0.00051 0.00017
H16 -0.00016 0.00014 0.00058
H17 -0.00059 0.00010 0.00070
H18 0.00004 0.00054 0.00057
H19 0.00041 -0.00043 0.00065
H20 0.00036 0.00024 0.00008
H21 -0.00011 -0.00009 -0.00034
H22 0.00051 -0.00031 -0.00055
H23 0.00015 -0.00014 0.00080
H24 0.00021 -0.00050 0.00016
H25 -0.00002 -0.00004 0.00036
H26 -0.00025 -0.00008 -0.00031
H27 -0.00077 -0.00057 0.00048
Ca1 0.00011 0.00110 0.00076
Ca2 0.00225 -0.00039 -0.00085
Ca3 -0.00270 -0.00244 0.00040
Ca4 0.00114 0.00245 -0.00114
Ca5 -0.00010 -0.00139 -0.00126
Rb1 0.00043 -0.00043 -0.00080
Rb2 -0.00005 -0.00075 0.00111
Rb3 -0.00064 0.00261 -0.00092
Rb4 0.00011 0.00449 -0.00605
Rb5 0.00004 -0.00284 -0.00329
Rb6 0.00191 0.00735 -0.00222
Rb7 0.00141 -0.00192 -0.00339
Rb8 -0.00035 -0.00043 0.00012
Rb9 0.00003 -0.00042 0.00064
Sn1 0.00169 -0.00241 -0.01264
Sn2 -0.00278 -0.02293 0.17087
Sn3 -0.00215 -0.00052 0.00203
Sn4 0.00063 -0.00054 -0.00295

Sn3 moved by 0.01500 0.00000 0.00001; energy -63183.039430
H1 0.00148 0.00195 0.00307
H2 0.00045 0.00018 0.00247
H3 -0.00017 0.00000 0.00027
H4 0.00098 0.00001 -0.00046
H5 0.00120 -0.00649 0.00062
H6 -0.00042 0.00039 -0.00011
H7 0.12753 -0.00493 -0.01178
H8 0.00168 -0.00008 -0.00168
H9 -0.00054 0.00031 0.00006
H10 0.00027 -0.00006 -0.00040
H11 -0.00006 0.00020 -0.00019
H12 -0.00163 0.00001 0.00014
H13 -0.00001 0.00048 -0.00091
H14 -0.00056 -0.00160 -0.00148
H15 -0.00078 0.00050 -0.00049
H16 -0.00016 0.00010 0.00020
H17 -0.00055 -0.00017 -0.00053
H18 -0.00003 0.00058 -0.00040
H19 0.00122 0.00029 0.00028
H20 0.00027 0.00021 -0.00067
H21 -0.00008 -0.00004 -0.00111
H22 0.01965 0.00081 0.01517
H23 0.00019 0.00008 -0.00005
H24 0.00017 -0.00058 -0.00064
H25 -0.00002 -0.00013 -0.00038
H26 -0.00019 -0.00006 -0.00089
H27 -0.00033 0.00561 0.00026
Ca1 0.00005 0.00113 0.00186
Ca2 0.00223 -0.00047 0.00012
Ca3 -0.00264 -0.00206 0.00145
Ca4 0.00114 0.00232 0.00033
Ca5 -0.00015 -0.00140 0.00023
Rb1 0.00007 -0.00077 -0.00011
Rb2 -0.00013 -0.00010 -0.00040
Rb3 -0.00029 0.00025 -0.00037
Rb4 0.00013 0.00069 -0.00036
Rb5 0.00029 -0.00031 0.00032
Rb6 0.00438 0.00094 -0.00028
Rb7 0.00528 0.00280 -0.00017
Rb8 0.00001 -0.00035 0.00086
Rb9 0.00913 -0.00015 0.00014
Sn1 -0.00261 0.00006 -0.00067
Sn2 -0.00054 -0.00078 0.00182
Sn3 -0.17586 -0.00048 -0.00173
Sn4 0.00997 0.00115 -0.00342

Sn3 moved by -0.01500 0.00000 -0.00001; energy -63183.039527
H1 0.00065 0.00240 0.00216
H2 -0.00248 0.00043 -0.00081
H3 -0.00039 0.00014 0.00040
H4 0.00103 -0.00023 -0.00011
H5 0.00050 0.00761 -0.00016
H6 0.00114 0.00038 -0.00093
H7 -0.12141 0.00375 0.01046
H8 -0.00240 0.00056 0.00287
H9 -0.00013 0.00009 -0.00001
H10 0.00030 -0.00001 0.00015
H11 -0.00019 0.00004 0.00086
H12 -0.00163 0.00039 0.00030
H13 0.00001 0.00033 -0.00021
H14 0.00009 -0.00197 -0.00041
H15 -0.00084 0.00032 0.00014
H16 -0.00009 0.00000 0.00095
H17 -0.00055 -0.00027 0.00014
H18 0.00011 0.00041 0.00064
H19 -0.00042 -0.00114 0.00091
H20 0.00036 0.00016 0.00002
H21 -0.00012 0.00007 -0.00044
H22 -0.01905 -0.00137 -0.01724
H23 0.00017 0.00025 0.00062
H24 0.00015 -0.00036 0.00024
H25 0.00005 0.00006 0.00029
H26 -0.00025 0.00004 -0.00038
H27 -0.00122 -0.00581 0.00011
Ca1 0.00011 0.00084 0.00083
Ca2 0.00231 -0.00047 -0.00104
Ca3 -0.00274 -0.00182 0.00018
Ca4 0.00105 0.00223 -0.00087
Ca5 0.00000 -0.00129 -0.00132
Rb1 0.00078 -0.00005 -0.00045
Rb2 0.00002 0.00063 -0.00061
Rb3 -0.00088 0.00005 -0.00082
Rb4 0.00005 0.00038 -0.00123
Rb5 0.00028 -0.00024 -0.00040
Rb6 -0.00104 0.00024 0.00147
Rb7 -0.00525 -0.00043 -0.00214
Rb8 -0.00069 -0.00046 0.00050
Rb9 -0.00911 -0.00058 0.00217
Sn1 0.00764 -0.00192 -0.00166
Sn2 -0.00109 -0.00089 0.00142
Sn3 0.16428 0.00121 0.00533
Sn4 -0.00907 -0.00371 -0.00193

Sn3 moved by -0.00453 0.01430 -0.00001; energy -63183.040007
H1 0.00045 0.00241 0.00200
H2 -0.00140 0.00034 0.00017
H3 -0.00029 0.00025 -0.00010
H4 0.00110 -0.00006 -0.00020
H5 0.00083 0.00213 -0.00083
H6 0.00122 0.00452 -0.00299
H7 -0.05129 0.00856 0.00385
H8 -0.00032 0.00033 -0.00033
H9 -0.00031 0.00037 0.00012
H10 0.00028 -0.00003 -0.00017
H11 -0.00010 0.00014 0.00027
H12 -0.00171 0.00054 0.00039
H13 0.00005 0.00035 -0.00057
H14 -0.00022 -0.00102 -0.00071
H15 -0.00081 0.00039 -0.00014
H16 -0.00014 0.00007 0.00055
H17 -0.00055 -0.00021 -0.00013
H18 -0.00010 0.00036 0.00064
H19 0.00017 -0.00067 0.00122
H20 0.00034 0.00016 -0.00029
H21 -0.00011 0.00005 -0.00074
H22 -0.00369 0.00891 0.00222
H23 0.00018 0.00015 0.00030
H24 0.00015 -0.00036 -0.00010
H25 0.00006 0.00002 0.00008
H26 -0.00021 0.00003 -0.00067
H27 -0.00064 0.00414 -0.00132
Ca1 0.00006 0.00075 0.00140
Ca2 0.00228 -0.00044 -0.00043
Ca3 -0.00269 -0.00195 0.00085
Ca4 0.00110 0.00226 -0.00038
Ca5 -0.00009 -0.00131 -0.00077
Rb1 0.00034 0.00086 -0.00148
Rb2 -0.00002 0.00004 -0.00054
Rb3 -0.00065 0.00023 -0.00057
Rb4 0.00009 0.00066 -0.00082
Rb5 0.00027 -0.00031 -0.00014
Rb6 0.00075 0.00003 -0.00001
Rb7 0.00019 0.00355 0.00073
Rb8 -0.00035 -0.00054 0.00069
Rb9 -0.00357 -0.00111 0.00323
Sn1 0.00374 0.00046 0.00074
Sn2 -0.00124 -0.00111 0.00181
Sn3 0.04832 -0.09007 -0.00346
Sn4 0.00855 0.05613 -0.00336

Sn3 moved by 0.00453 -0.01430 0.00001; energy -63183.040010
H1 0.00167 0.00194 0.00325
H2 -0.00063 0.00025 0.00148
H3 -0.00027 -0.00011 0.00077
H4 0.00091 -0.00016 -0.00036
H5 0.00088 -0.00094 0.00126
H6 -0.00053 -0.00382 0.00198
H7 0.04973 -0.00826 -0.00379
H8 -0.00039 0.00012 0.00154
H9 -0.00036 0.00003 -0.00008
H10 0.00029 -0.00003 -0.00007
H11 -0.00016 0.00010 0.00041
H12 -0.00155 -0.00014 0.00006
H13 -0.00006 0.00046 -0.00055
H14 -0.00023 -0.00257 -0.00116
H15 -0.00081 0.00043 -0.00020
H16 -0.00010 0.00003 0.00061
H17 -0.00054 -0.00023 -0.00025
H18 0.00017 0.00061 -0.00039
H19 0.00063 -0.00023 -0.00001
H20 0.00029 0.00021 -0.00035
H21 -0.00009 -0.00002 -0.00081
H22 0.00440 -0.00945 -0.00450
H23 0.00018 0.00018 0.00027
H24 0.00018 -0.00058 -0.00030
H25 -0.00003 -0.00008 -0.00016
H26 -0.00023 -0.00005 -0.00060
H27 -0.00090 -0.00426 0.00164
Ca1 0.00010 0.00121 0.00128
Ca2 0.00226 -0.00050 -0.00050
Ca3 -0.00270 -0.00193 0.00077
Ca4 0.00109 0.00229 -0.00016
Ca5 -0.00006 -0.00138 -0.00034
Rb1 0.00051 -0.00167 0.00096
Rb2 -0.00009 0.00049 -0.00047
Rb3 -0.00052 0.00007 -0.00062
Rb4 0.00009 0.00041 -0.00077
Rb5 0.00030 -0.00024 0.00006
Rb6 0.00257 0.00107 0.00124
Rb7 -0.00007 -0.00104 -0.00296
Rb8 -0.00032 -0.00027 0.00068
Rb9 0.00350 0.00022 -0.00113
Sn1 0.00129 -0.00226 -0.00322
Sn2 -0.00038 -0.00057 0.00141
Sn3 -0.05277 0.08638 0.00635
Sn4 -0.00725 -0.05571 -0.00227

Sn3 moved by -0.00016 -0.00342 0.01460; energy -63183.039749
H1 0.00162 0.00202 0.00248
H2 -0.00103 0.00067 0.00128
H3 -0.00018 -0.00002 0.00096
H4 0.00098 -0.00031 -0.00016
H5 0.00052 0.00571 0.00175
H6 0.00017 -0.00353 0.00097
H7 -0.02234 -0.00212 0.01581
H8 -0.00071 -0.00139 0.00118
H9 -0.00049 0.00009 -0.00080
H10 0.00026 -0.00007 -0.00051
H11 -0.00017 0.00016 -0.00032
H12 -0.00158 -0.00081 -0.00001
H13 0.00004 0.00062 -0.00112
H14 -0.00040 -0.00229 -0.00034
H15 -0.00080 0.00055 -0.00072
H16 -0.00009 0.00009 -0.00003
H17 -0.00054 -0.00016 -0.00088
H18 0.00019 0.00135 -0.00020
H19 0.00036 0.00104 0.00024
H20 0.00030 0.00022 -0.00105
H21 -0.00008 -0.00010 -0.00147
H22 0.02913 0.01048 0.10051
H23 0.00019 0.00004 -0.00033
H24 0.00031 -0.00083 -0.00111
H25 -0.00038 -0.00040 -0.00105
H26 -0.00015 -0.00021 -0.00093
H27 -0.00020 0.00316 0.00182
Ca1 0.00006 0.00163 0.00185
Ca2 0.00222 -0.00053 0.00040
Ca3 -0.00265 -0.00211 0.00186
Ca4 0.00112 0.00243 0.00099
Ca5 -0.00019 -0.00163 0.00094
Rb1 0.00012 -0.00302 0.00126
Rb2 -0.00015 -0.00004 -0.00008
Rb3 -0.00051 0.00020 0.00038
Rb4 0.00012 0.00049 0.00010
Rb5 0.00034 -0.00027 0.00084
Rb6 0.00194 -0.00140 0.00185
Rb7 0.00107 0.00355 0.00017
Rb8 -0.00021 0.00026 -0.00001
Rb9 -0.00114 0.00326 0.00220
Sn1 0.00115 0.00098 0.00088
Sn2 0.00005 0.00016 0.00056
Sn3 -0.00391 0.01423 -0.13633
Sn4 -0.00437 -0.03213 0.00618

Sn3 moved by 0.00016 0.00342 -0.01460; energy -63183.039758
H1 0.00050 0.00234 0.00275
H2 -0.00100 -0.00011 0.00034
H3 -0.00038 0.00016 -0.00027
H4 0.00103 0.00010 -0.00040
H5 0.00121 -0.00458 -0.00137
H6 0.00055 0.00422 -0.00202
H7 0.01962 0.00173 -0.01511
H8 0.00001 0.00192 0.00004
H9 -0.00018 0.00032 0.00087
H10 0.00031 0.00001 0.00029
H11 -0.00009 0.00007 0.00102
H12 -0.00168 0.00125 0.00046
H13 -0.00004 0.00019 0.00002
H14 -0.00006 -0.00129 -0.00154
H15 -0.00082 0.00027 0.00040
H16 -0.00016 0.00001 0.00121
H17 -0.00056 -0.00029 0.00052
H18 -0.00012 -0.00038 0.00048
H19 0.00044 -0.00188 0.00097
H20 0.00033 0.00015 0.00042
H21 -0.00011 0.00013 -0.00006
H22 -0.02649 -0.00991 -0.09538
H23 0.00018 0.00030 0.00092
H24 0.00002 -0.00011 0.00073
H25 0.00042 0.00034 0.00100
H26 -0.00029 0.00019 -0.00033
H27 -0.00137 -0.00342 -0.00153
Ca1 0.00009 0.00033 0.00079
Ca2 0.00232 -0.00041 -0.00136
Ca3 -0.00273 -0.00176 -0.00027
Ca4 0.00107 0.00213 -0.00156
Ca5 0.00003 -0.00106 -0.00208
Rb1 0.00072 0.00218 -0.00177
Rb2 0.00004 0.00057 -0.00095
Rb3 -0.00066 0.00010 -0.00160
Rb4 0.00005 0.00057 -0.00173
Rb5 0.00022 -0.00028 -0.00095
Rb6 0.00141 0.00256 -0.00058
Rb7 -0.00096 -0.00106 -0.00231
Rb8 -0.00047 -0.00108 0.00135
Rb9 0.00112 -0.00409 -0.00010
Sn1 0.00395 -0.00288 -0.00340
Sn2 -0.00169 -0.00187 0.00270
Sn3 -0.00102 -0.01581 0.13072
Sn4 0.00525 0.03013 -0.01131

Sn4 moved by 0.01500 0.00000 0.00001; energy -63183.039532
H1 0.00089 0.00243 0.00235
H2 -0.00114 0.00025 0.00078
H3 -0.00081 0.00012 0.00049
H4 0.00121 -0.00046 0.00033
H5 0.07757 -0.01134 -0.06272
H6 0.00122 0.00152 -0.00058
H7 0.00055 -0.00829 0.00100
H8 -0.00046 0.00010 0.00072
H9 -0.00031 0.00029 -0.00013
H10 0.00030 -0.00003 -0.00013
H11 -0.00013 0.00011 0.00035
H12 -0.00153 0.00053 -0.00025
H13 -0.00001 0.00040 -0.00053
H14 0.00003 -0.00251 -0.00054
H15 -0.00082 0.00040 -0.00017
H16 -0.00012 0.00005 0.00059
H17 -0.00054 -0.00022 -0.00017
H18 0.00021 0.00049 0.00027
H19 -0.00018 -0.00112 0.00082
H20 0.00032 0.00018 -0.00032
H21 -0.00011 0.00002 -0.00077
H22 0.00076 -0.00094 -0.00010
H23 0.00020 0.00016 0.00029
H24 0.00017 -0.00046 -0.00017
H25 -0.00001 0.00000 -0.00006
H26 -0.00025 0.00000 -0.00064
H27 0.06006 0.00710 0.06942
Ca1 0.00009 0.00099 0.00136
Ca2 0.00228 -0.00045 -0.00044
Ca3 -0.00270 -0.00194 0.00079
Ca4 0.00108 0.00227 -0.00028
Ca5 -0.00006 -0.00136 -0.00059
Rb1 0.00071 -0.00046 -0.00008
Rb2 0.00010 0.00022 -0.00064
Rb3 -0.00059 0.00019 -0.00056
Rb4 0.00012 0.00052 -0.00082
Rb5 0.00031 -0.00028 -0.00005
Rb6 0.01431 0.00055 0.00135
Rb7 -0.00073 0.00220 -0.00141
Rb8 -0.00135 -0.00058 -0.00016
Rb9 0.00195 -0.00025 0.00076
Sn1 0.00270 -0.00054 -0.00171
Sn2 0.00025 -0.00092 0.00142
Sn3 0.00756 0.01124 -0.00141
Sn4 -0.16310 -0.00017 -0.00768

Sn4 moved by -0.01500 0.00000 -0.00001; energy -63183.039511
H1 0.00123 0.00194 0.00288
H2 -0.00088 0.00033 0.00088
H3 0.00025 0.00002 0.00020
H4 0.00079 0.00024 -0.00091
H5 -0.07892 0.01351 0.06682
H6 -0.00049 -0.00076 -0.00046
H7 -0.00253 0.00787 -0.00075
H8 -0.00025 0.00037 0.00051
H9 -0.00037 0.00011 0.00018
H10 0.00027 -0.00004 -0.00011
H11 -0.00012 0.00013 0.00033
H12 -0.00172 -0.00012 0.00069
H13 0.00000 0.00041 -0.00059
H14 -0.00050 -0.00107 -0.00134
H15 -0.00081 0.00042 -0.00018
H16 -0.00013 0.00005 0.00057
H17 -0.00056 -0.00022 -0.00020
H18 -0.00013 0.00050 -0.00002
H19 0.00097 0.00028 0.00038
H20 0.00031 0.00018 -0.00033
H21 -0.00008 0.00001 -0.00078
H22 0.00018 0.00047 -0.00133
H23 0.00017 0.00017 0.00028
H24 0.00015 -0.00048 -0.00023
H25 0.00004 -0.00006 -0.00002
H26 -0.00019 -0.00002 -0.00063
H27 -0.06020 -0.00680 -0.06599
Ca1 0.00006 0.00098 0.00132
Ca2 0.00226 -0.00049 -0.00049
Ca3 -0.00269 -0.00194 0.00082
Ca4 0.00111 0.00229 -0.00026
Ca5 -0.00009 -0.00133 -0.00051
Rb1 0.00014 -0.00036 -0.00046
Rb2 -0.00021 0.00031 -0.00037
Rb3 -0.00057 0.00011 -0.00064
Rb4 0.00006 0.00054 -0.00078
Rb5 0.00025 -0.00027 -0.00004
Rb6 -0.01095 0.00039 -0.00045
Rb7 0.00081 0.00022 -0.00079
Rb8 0.00067 -0.00024 0.00147
Rb9 -0.00191 -0.00063 0.00136
Sn1 0.00233 -0.00129 -0.00078
Sn2 -0.00188 -0.00077 0.00181
Sn3 -0.01148 -0.01138 0.00299
Sn4 0.16561 -0.00360 -0.00407

Sn4 moved by -0.00453 0.01430 -0.00001; energy -63183.039957
H1 0.00101 0.00398 0.00402
H2 -0.00118 0.00037 0.00062
H3 -0.00016 0.00004 0.00006
H4 0.00093 -0.00034 -0.00034
H5 -0.03750 0.01527 0.03690
H6 0.00041 0.00070 -0.00026
H7 -0.00051 0.00259 0.00059
H8 -0.00022 -0.00013 0.00020
H9 -0.00040 0.00024 -0.00009
H10 0.00028 -0.00004 -0.00020
H11 -0.00014 0.00016 0.00025
H12 -0.00163 -0.00039 0.00040
H13 0.00002 0.00038 -0.00064
H14 -0.00032 -0.00161 -0.00141
H15 -0.00081 0.00041 -0.00022
H16 -0.00012 0.00008 0.00049
H17 -0.00055 -0.00023 -0.00019
H18 0.00012 0.00049 0.00023
H19 0.00098 0.00023 0.00064
H20 0.00031 0.00018 -0.00037
H21 -0.00009 0.00003 -0.00082
H22 0.00102 0.00406 -0.00018
H23 0.00018 0.00014 0.00021
H24 0.00015 -0.00042 -0.00023
H25 0.00005 -0.00001 -0.00001
H26 -0.00020 0.00000 -0.00072
H27 -0.01207 0.00603 -0.00733
Ca1 0.00006 0.00088 0.00153
Ca2 0.00227 -0.00046 -0.00034
Ca3 -0.00269 -0.00196 0.00091
Ca4 0.00111 0.00228 -0.00021
Ca5 -0.00009 -0.00132 -0.00048
Rb1 0.00046 -0.00020 -0.00024
Rb2 -0.00013 0.00012 -0.00108
Rb3 -0.00056 0.00012 -0.00037
Rb4 0.00009 0.00055 -0.00064
Rb5 0.00029 -0.00029 -0.00001
Rb6 -0.00210 -0.00086 0.00341
Rb7 0.00092 0.01165 -0.00462
Rb8 -0.00013 0.00002 0.00236
Rb9 -0.00024 -0.00047 -0.00018
Sn1 0.00244 -0.00095 -0.00094
Sn2 -0.00096 0.00017 0.00133
Sn3 -0.00268 0.05174 -0.01547
Sn4 0.05236 -0.09321 -0.01660

Sn4 moved by 0.00453 -0.01430 0.00001; energy -63183.039979
H1 0.00111 0.00046 0.00126
H2 -0.00085 0.00021 0.00104
H3 -0.00040 0.00010 0.00064
H4 0.00108 0.00012 -0.00022
H5 0.03869 -0.01482 -0.03596
H6 0.00031 0.00005 -0.00079
H7 -0.00149 -0.00306 -0.00034
H8 -0.00049 0.00060 0.00104
H9 -0.00027 0.00016 0.00013
H10 0.00029 -0.00003 -0.00004
H11 -0.00012 0.00008 0.00044
H12 -0.00163 0.00079 0.00005
H13 -0.00002 0.00043 -0.00048
H14 -0.00015 -0.00197 -0.00049
H15 -0.00081 0.00041 -0.00013
H16 -0.00013 0.00002 0.00067
H17 -0.00055 -0.00021 -0.00019
H18 -0.00004 0.00050 0.00002
H19 -0.00019 -0.00108 0.00056
H20 0.00031 0.00019 -0.00028
H21 -0.00010 0.00000 -0.00073
H22 -0.00009 -0.00464 -0.00123
H23 0.00018 0.00019 0.00037
H24 0.00018 -0.00052 -0.00017
H25 -0.00002 -0.00006 -0.00008
H26 -0.00024 -0.00002 -0.00055
H27 0.00990 -0.00633 0.00694
Ca1 0.00010 0.00110 0.00114
Ca2 0.00227 -0.00047 -0.00060
Ca3 -0.00270 -0.00192 0.00071
Ca4 0.00108 0.00228 -0.00033
Ca5 -0.00006 -0.00138 -0.00062
Rb1 0.00038 -0.00063 -0.00030
Rb2 0.00002 0.00040 0.00008
Rb3 -0.00061 0.00018 -0.00082
Rb4 0.00009 0.00051 -0.00096
Rb5 0.00028 -0.00026 -0.00007
Rb6 0.00556 0.00199 -0.00220
Rb7 -0.00076 -0.00887 0.00227
Rb8 -0.00056 -0.00084 -0.00103
Rb9 0.00030 -0.00036 0.00227
Sn1 0.00259 -0.00091 -0.00156
Sn2 -0.00065 -0.00184 0.00188
Sn3 -0.00155 -0.05474 0.01761
Sn4 -0.05023 0.09417 0.01106

Sn4 moved by -0.00016 -0.00342 0.01460; energy -63183.039509
H1 0.00089 0.00193 0.00302
H2 -0.00099 0.00012 0.00078
H3 -0.00042 0.00002 -0.00049
H4 0.00093 0.00021 -0.00058
H5 -0.04579 0.00968 0.05869
H6 0.00058 0.00062 -0.00015
H7 -0.00161 0.00179 0.00044
H8 -0.00036 0.00037 0.00058
H9 -0.00032 0.00007 -0.00044
H10 0.00028 -0.00011 -0.00047
H11 -0.00014 0.00011 -0.00004
H12 -0.00155 0.00056 -0.00010
H13 -0.00004 0.00034 -0.00090
H14 -0.00003 -0.00139 -0.00121
H15 -0.00078 0.00044 -0.00041
H16 -0.00012 0.00004 0.00025
H17 -0.00053 -0.00019 -0.00055
H18 -0.00001 0.00034 -0.00025
H19 0.00006 -0.00126 0.00009
H20 0.00024 0.00024 -0.00052
H21 -0.00010 0.00006 -0.00113
H22 0.00099 -0.00860 0.00184
H23 0.00019 0.00014 -0.00010
H24 0.00012 -0.00032 -0.00053
H25 0.00010 0.00013 -0.00038
H26 -0.00020 0.00004 -0.00109
H27 0.04825 0.00811 0.08100
Ca1 0.00006 0.00086 0.00215
Ca2 0.00225 -0.00040 0.00015
Ca3 -0.00266 -0.00190 0.00131
Ca4 0.00108 0.00216 0.00029
Ca5 -0.00005 -0.00143 -0.00012
Rb1 0.00048 0.00001 0.00010
Rb2 -0.00007 0.00030 0.00014
Rb3 -0.00059 0.00014 -0.00026
Rb4 0.00008 0.00051 -0.00039
Rb5 0.00030 -0.00023 0.00042
Rb6 0.00229 0.00455 0.00320
Rb7 -0.00034 -0.00531 -0.00077
Rb8 -0.00030 0.00138 0.00676
Rb9 -0.00013 -0.00300 0.00308
Sn1 0.00255 -0.00071 -0.00158
Sn2 -0.00083 -0.00143 0.00190
Sn3 -0.00336 -0.01462 0.01342
Sn4 -0.00042 0.00559 -0.16714

Sn4 moved by 0.00016 0.00342 -0.01460; energy -63183.039592
H1 0.00121 0.00244 0.00221
H2 -0.00104 0.00046 0.00088
H3 -0.00015 0.00012 0.00118
H4 0.00107 -0.00044 0.00002
H5 0.04568 -0.00779 -0.05767
H6 0.00015 0.00015 -0.00091
H7 -0.00041 -0.00218 -0.00017
H8 -0.00035 0.00010 0.00066
H9 -0.00036 0.00033 0.00048
H10 0.00028 0.00004 0.00023
H11 -0.00012 0.00013 0.00072
H12 -0.00170 -0.00016 0.00055
H13 0.00004 0.00047 -0.00022
H14 -0.00043 -0.00219 -0.00069
H15 -0.00085 0.00038 0.00007
H16 -0.00013 0.00005 0.00092
H17 -0.00056 -0.00025 0.00018
H18 0.00008 0.00064 0.00050
H19 0.00072 0.00040 0.00112
H20 0.00039 0.00013 -0.00012
H21 -0.00010 -0.00004 -0.00042
H22 -0.00002 0.00797 -0.00319
H23 0.00018 0.00019 0.00067
H24 0.00021 -0.00062 0.00014
H25 -0.00007 -0.00020 0.00030
H26 -0.00023 -0.00006 -0.00018
H27 -0.04700 -0.00744 -0.07856
Ca1 0.00009 0.00111 0.00052
Ca2 0.00229 -0.00054 -0.00108
Ca3 -0.00273 -0.00198 0.00031
Ca4 0.00111 0.00239 -0.00083
Ca5 -0.00010 -0.00126 -0.00098
Rb1 0.00036 -0.00083 -0.00064
Rb2 -0.00004 0.00023 -0.00117
Rb3 -0.00058 0.00016 -0.00093
Rb4 0.00009 0.00055 -0.00121
Rb5 0.00027 -0.00031 -0.00051
Rb6 0.00106 -0.00349 -0.00191
Rb7 0.00045 0.00788 -0.00143
Rb8 -0.00038 -0.00211 -0.00525
Rb9 0.00016 0.00212 -0.00098
Sn1 0.00249 -0.00111 -0.00091
Sn2 -0.00079 -0.00025 0.00133
Sn3 -0.00060 0.01426 -0.01196
Sn4 0.00033 -0.00945 0.15894
```

The force constants are Φ(iα, jβ) = −ΔF(jβ)/Δu(iα), with the forces at rest taken off. In the first cell the force on H1 changes by -0.12321 eV/Å along its shift, so its spring that way is 0.12321/0.015 = 8.214 eV/Å² from this one sense. The two senses are averaged, and symmetry supplies the other atoms.

An exact Φ is symmetric, and each row sums to zero over the atoms, since moving the whole crystal costs nothing. The raw one is asymmetric by 0.0008 eV/Å² in root mean square and 0.032 at most, and its sums miss zero by up to 0.00015. Both faults were taken out. That repair, weighted by the masses and applied to a mode's eigenvector, measures the mode's noise, which is taken as no less than the root-mean-square asymmetry divided by the mode's mean mass, weighted by the squared displacements. For the lowest mode its size is 0.000136 eV/Å²/amu, which is worth 521.47 × √0.000136 = 6.1 cm⁻¹. A mode whose frequency is under its own noise can't be told from zero.

Each site's own block of Φ gives the springs that hold it when all other atoms stand still, and the frequencies at which it would rattle alone:

| Site | Atoms | Principal springs (eV/Å²) | Lone frequencies (cm⁻¹) |
| --- | --- | --- | --- |
| H1 | 1 | 0.61 0.77 33.14 | 407 456 2990 |
| H2 | 1 | 0.94 1.55 9.15 | 504 647 1571 |
| H3 | 1 | 0.93 1.12 3.50 | 500 551 971 |
| H4 | 1 | 0.96 1.05 8.43 | 510 532 1508 |
| H5 | 1 | 0.86 1.07 9.31 | 483 538 1585 |
| H6 | 1 | 0.33 0.47 33.32 | 297 357 2998 |
| H7 | 1 | 0.94 1.35 8.85 | 503 603 1545 |
| H8 | 1 | 1.24 1.36 8.69 | 579 606 1531 |
| H9 | 1 | 0.53 1.36 2.02 | 378 607 738 |
| H10 | 1 | 0.91 2.63 5.36 | 495 843 1202 |
| H11 | 1 | 1.67 2.49 3.14 | 671 819 921 |
| H12 | 1 | 0.95 1.30 8.45 | 505 592 1510 |
| H13 | 1 | 1.34 2.19 3.27 | 602 768 940 |
| H14 | 1 | 0.37 0.88 33.51 | 315 487 3007 |
| H15 | 1 | 1.02 2.18 5.30 | 524 767 1196 |
| H16 | 1 | 1.20 2.70 3.76 | 569 854 1008 |
| H17 | 1 | 0.86 1.90 2.79 | 482 716 867 |
| H18 | 1 | 0.86 1.23 3.07 | 483 576 910 |
| H19 | 1 | 0.38 0.87 32.82 | 322 484 2976 |
| H20 | 1 | 1.62 4.37 4.85 | 660 1086 1144 |
| H21 | 1 | 1.61 1.93 2.61 | 660 721 839 |
| H22 | 1 | 1.00 1.29 8.26 | 518 589 1493 |
| H23 | 1 | 0.84 2.30 2.92 | 475 788 888 |
| H24 | 1 | 1.32 2.18 3.78 | 596 766 1010 |
| H25 | 1 | 1.76 2.37 2.65 | 689 800 846 |
| H26 | 1 | 1.69 3.54 4.41 | 674 978 1091 |
| H27 | 1 | 0.93 1.35 9.55 | 501 604 1605 |
| Ca1 | 1 | 6.10 6.72 7.35 | 203 214 223 |
| Ca2 | 1 | 6.28 7.71 8.30 | 206 229 237 |
| Ca3 | 1 | 5.83 8.42 8.61 | 199 239 242 |
| Ca4 | 1 | 3.76 4.87 8.97 | 160 182 247 |
| Ca5 | 1 | 5.70 6.52 7.05 | 197 210 219 |
| Rb1 | 1 | 1.23 1.48 2.00 | 63 69 80 |
| Rb2 | 1 | 0.69 1.32 1.74 | 47 65 74 |
| Rb3 | 1 | 1.54 2.05 2.40 | 70 81 87 |
| Rb4 | 1 | 1.44 2.10 2.40 | 68 82 87 |
| Rb5 | 1 | 1.38 1.85 2.62 | 66 77 91 |
| Rb6 | 1 | 1.34 1.38 1.78 | 65 66 75 |
| Rb7 | 1 | 0.72 1.05 1.70 | 48 58 73 |
| Rb8 | 1 | 0.62 1.68 1.97 | 44 73 79 |
| Rb9 | 1 | 1.26 1.35 1.80 | 63 65 76 |
| Sn1 | 1 | 5.39 10.30 11.62 | 111 154 163 |
| Sn2 | 1 | 5.50 9.30 11.40 | 112 146 162 |
| Sn3 | 1 | 6.13 9.27 11.37 | 119 146 161 |
| Sn4 | 1 | 6.31 10.95 11.61 | 120 158 163 |

### The modes

Dividing Φ by the square roots of the two masses gives the dynamical matrix, whose eigenvalues are the squared frequencies. Three are the crystal's rigid translations, which leaves 132 optical modes. The matrix was first split by the point group's representations, so that each mode has a label however close two frequencies lie. By symmetry the optical modes are 132A, allowed in both Raman and infrared spectra.

For the highest mode the eigenvalue is 65.8963 eV/Å²/amu, and 521.47 × √65.8963 = 4233.1 cm⁻¹. These are transverse frequencies, without the field of a long polar wave. The number of atoms that take part is the inverse of the sum of the squares of their shares of the kinetic energy.

| Mode | cm⁻¹ | THz | Symmetry | Allowed in | Atoms taking part | Kinetic energy and motion |
| --- | --- | --- | --- | --- | --- | --- |
| 1 | 24.1 | 0.72 | A | Raman and infrared | 5.0 | Rb 75%, Sn 21% |
| 2 | 27.0 | 0.81 | A | Raman and infrared | 14.8 | Rb 49%, Ca 25%, Sn 24% |
| 3 | 27.9 | 0.84 | A | Raman and infrared | 8.8 | Rb 64%, Sn 28% |
| 4 | 29.0 | 0.87 | A | Raman and infrared | 10.5 | Sn 47%, Rb 37% |
| 5 | 30.2 | 0.90 | A | Raman and infrared | 8.2 | Sn 47%, Rb 47% |
| 6 | 33.8 | 1.01 | A | Raman and infrared | 4.0 | Rb 67%, Sn 30% |
| 7 | 35.7 | 1.07 | A | Raman and infrared | 7.7 | Rb 57%, Sn 39% |
| 8 | 41.5 | 1.24 | A | Raman and infrared | 10.2 | Rb 70%, Sn 26% |
| 9 | 44.4 | 1.33 | A | Raman and infrared | 8.7 | Rb 72%, Sn 22% |
| 10 | 45.2 | 1.36 | A | Raman and infrared | 8.4 | Rb 51%, Sn 42% |
| 11 | 47.3 | 1.42 | A | Raman and infrared | 6.6 | Rb 49%, Sn 49% |
| 12 | 48.3 | 1.45 | A | Raman and infrared | 9.3 | Rb 50%, Sn 45% |
| 13 | 52.0 | 1.56 | A | Raman and infrared | 8.9 | Rb 84% |
| 14 | 52.7 | 1.58 | A | Raman and infrared | 10.8 | Rb 72%, Sn 23% |
| 15 | 54.9 | 1.65 | A | Raman and infrared | 8.3 | Rb 76%, Sn 18% |
| 16 | 57.1 | 1.71 | A | Raman and infrared | 6.9 | Rb 70%, Sn 25% |
| 17 | 57.7 | 1.73 | A | Raman and infrared | 10.9 | Rb 63%, Sn 29% |
| 18 | 60.8 | 1.82 | A | Raman and infrared | 8.6 | Rb 76%, Sn 16% |
| 19 | 61.0 | 1.83 | A | Raman and infrared | 8.3 | Rb 71%, Sn 23% |
| 20 | 63.2 | 1.90 | A | Raman and infrared | 8.2 | Rb 73%, Sn 23% |
| 21 | 68.1 | 2.04 | A | Raman and infrared | 11.2 | Rb 71%, Sn 26% |
| 22 | 69.6 | 2.09 | A | Raman and infrared | 9.2 | Rb 73%, Sn 20% |
| 23 | 70.2 | 2.10 | A | Raman and infrared | 8.0 | Rb 83% |
| 24 | 71.5 | 2.14 | A | Raman and infrared | 7.4 | Rb 78%, Sn 17% |
| 25 | 72.7 | 2.18 | A | Raman and infrared | 6.8 | Rb 68%, Sn 29% |
| 26 | 73.1 | 2.19 | A | Raman and infrared | 6.8 | Rb 79%, Sn 16% |
| 27 | 76.2 | 2.28 | A | Raman and infrared | 6.3 | Rb 75%, Sn 16% |
| 28 | 77.4 | 2.32 | A | Raman and infrared | 3.5 | Rb 67%, Sn 30% |
| 29 | 80.3 | 2.41 | A | Raman and infrared | 8.4 | Rb 77%, Ca 16% |
| 30 | 81.6 | 2.45 | A | Raman and infrared | 9.1 | Rb 68%, Ca 18% |
| 31 | 83.5 | 2.50 | A | Raman and infrared | 6.6 | Rb 82% |
| 32 | 86.0 | 2.58 | A | Raman and infrared | 9.4 | Rb 66%, Ca 24% |
| 33 | 86.8 | 2.60 | A | Raman and infrared | 8.7 | Rb 58%, Sn 34% |
| 34 | 88.1 | 2.64 | A | Raman and infrared | 6.5 | Rb 84% |
| 35 | 89.4 | 2.68 | A | Raman and infrared | 7.1 | Rb 65%, Sn 26% |
| 36 | 93.6 | 2.81 | A | Raman and infrared | 2.8 | Rb 74%, Sn 24% |
| 37 | 97.4 | 2.92 | A | Raman and infrared | 4.9 | H 80%; shifts H₂ groups |
| 38 | 112.5 | 3.37 | A | Raman and infrared | 4.9 | Ca 83% |
| 39 | 116.7 | 3.50 | A | Raman and infrared | 10.0 | Ca 58%, Rb 37% |
| 40 | 135.1 | 4.05 | A | Raman and infrared | 3.1 | Ca 94% |
| 41 | 138.9 | 4.16 | A | Raman and infrared | 2.3 | Sn 94% |
| 42 | 140.5 | 4.21 | A | Raman and infrared | 4.5 | Ca 90% |
| 43 | 146.4 | 4.39 | A | Raman and infrared | 2.9 | Ca 91% |
| 44 | 149.2 | 4.47 | A | Raman and infrared | 2.5 | Sn 89% |
| 45 | 154.9 | 4.64 | A | Raman and infrared | 2.7 | Ca 91% |
| 46 | 161.6 | 4.85 | A | Raman and infrared | 3.6 | Ca 92% |
| 47 | 176.1 | 5.28 | A | Raman and infrared | 2.7 | H 88%; shifts H₂ groups |
| 48 | 177.3 | 5.32 | A | Raman and infrared | 3.0 | Ca 93% |
| 49 | 195.8 | 5.87 | A | Raman and infrared | 3.5 | H 93%; shifts H₂ groups |
| 50 | 201.1 | 6.03 | A | Raman and infrared | 5.4 | Ca 93% |
| 51 | 204.8 | 6.14 | A | Raman and infrared | 2.6 | H 92% |
| 52 | 207.2 | 6.21 | A | Raman and infrared | 5.1 | Ca 93% |
| 53 | 215.1 | 6.45 | A | Raman and infrared | 4.2 | Ca 96% |
| 54 | 221.0 | 6.62 | A | Raman and infrared | 3.6 | H 98%; shifts H₂ groups |
| 55 | 228.3 | 6.84 | A | Raman and infrared | 4.0 | H 95% |
| 56 | 231.6 | 6.94 | A | Raman and infrared | 2.5 | Ca 90% |
| 57 | 254.2 | 7.62 | A | Raman and infrared | 2.5 | Ca 95% |
| 58 | 291.2 | 8.73 | A | Raman and infrared | 4.2 | H 99%; shifts H₂ groups |
| 59 | 299.7 | 8.99 | A | Raman and infrared | 2.5 | H 99%; shifts H₂ groups |
| 60 | 314.8 | 9.44 | A | Raman and infrared | 4.7 | H 99% |
| 61 | 326.2 | 9.78 | A | Raman and infrared | 5.1 | H 88% |
| 62 | 369.6 | 11.08 | A | Raman and infrared | 1.2 | H 100% |
| 63 | 401.0 | 12.02 | A | Raman and infrared | 4.3 | H 95% |
| 64 | 412.1 | 12.35 | A | Raman and infrared | 3.3 | H 100% |
| 65 | 415.3 | 12.45 | A | Raman and infrared | 3.6 | H 100% |
| 66 | 421.6 | 12.64 | A | Raman and infrared | 8.4 | H 98% |
| 67 | 425.7 | 12.76 | A | Raman and infrared | 10.0 | H 98% |
| 68 | 450.2 | 13.50 | A | Raman and infrared | 3.4 | H 100%; turns H₂ groups |
| 69 | 457.8 | 13.72 | A | Raman and infrared | 5.9 | H 99% |
| 70 | 464.0 | 13.91 | A | Raman and infrared | 4.3 | H 99% |
| 71 | 469.4 | 14.07 | A | Raman and infrared | 6.5 | H 98% |
| 72 | 488.4 | 14.64 | A | Raman and infrared | 7.1 | H 99% |
| 73 | 490.7 | 14.71 | A | Raman and infrared | 5.6 | H 99% |
| 74 | 505.8 | 15.16 | A | Raman and infrared | 2.7 | H 99% |
| 75 | 511.9 | 15.35 | A | Raman and infrared | 7.8 | H 99% |
| 76 | 528.5 | 15.84 | A | Raman and infrared | 9.1 | H 99% |
| 77 | 535.2 | 16.04 | A | Raman and infrared | 4.0 | H 99% |
| 78 | 549.8 | 16.48 | A | Raman and infrared | 3.3 | H 99% |
| 79 | 562.8 | 16.87 | A | Raman and infrared | 3.4 | H 99% |
| 80 | 564.4 | 16.92 | A | Raman and infrared | 7.3 | H 97% |
| 81 | 569.3 | 17.07 | A | Raman and infrared | 5.9 | H 99% |
| 82 | 573.6 | 17.20 | A | Raman and infrared | 7.8 | H 98% |
| 83 | 582.0 | 17.45 | A | Raman and infrared | 5.1 | H 99% |
| 84 | 586.2 | 17.57 | A | Raman and infrared | 9.3 | H 98% |
| 85 | 598.8 | 17.95 | A | Raman and infrared | 4.4 | H 99% |
| 86 | 614.1 | 18.41 | A | Raman and infrared | 4.2 | H 99% |
| 87 | 616.6 | 18.48 | A | Raman and infrared | 3.0 | H 100%; turns H₂ groups |
| 88 | 630.0 | 18.89 | A | Raman and infrared | 11.5 | H 99% |
| 89 | 636.0 | 19.07 | A | Raman and infrared | 6.5 | H 98% |
| 90 | 685.6 | 20.55 | A | Raman and infrared | 6.7 | H 98% |
| 91 | 696.9 | 20.89 | A | Raman and infrared | 6.9 | H 98% |
| 92 | 713.3 | 21.39 | A | Raman and infrared | 4.5 | H 99% |
| 93 | 741.4 | 22.23 | A | Raman and infrared | 9.8 | H 99% |
| 94 | 745.7 | 22.36 | A | Raman and infrared | 8.5 | H 99% |
| 95 | 755.2 | 22.64 | A | Raman and infrared | 12.8 | H 99% |
| 96 | 757.2 | 22.70 | A | Raman and infrared | 5.2 | H 99% |
| 97 | 762.5 | 22.86 | A | Raman and infrared | 11.0 | H 99% |
| 98 | 771.7 | 23.13 | A | Raman and infrared | 4.7 | H 99% |
| 99 | 775.0 | 23.24 | A | Raman and infrared | 8.7 | H 99% |
| 100 | 788.1 | 23.63 | A | Raman and infrared | 4.4 | H 99% |
| 101 | 792.5 | 23.76 | A | Raman and infrared | 5.8 | H 100% |
| 102 | 793.4 | 23.78 | A | Raman and infrared | 7.4 | H 99% |
| 103 | 806.3 | 24.17 | A | Raman and infrared | 10.0 | H 99% |
| 104 | 818.9 | 24.55 | A | Raman and infrared | 10.1 | H 98% |
| 105 | 831.0 | 24.91 | A | Raman and infrared | 7.2 | H 100% |
| 106 | 839.0 | 25.15 | A | Raman and infrared | 4.8 | H 99% |
| 107 | 863.8 | 25.90 | A | Raman and infrared | 7.9 | H 98% |
| 108 | 880.1 | 26.39 | A | Raman and infrared | 5.9 | H 99% |
| 109 | 886.4 | 26.57 | A | Raman and infrared | 4.5 | H 100% |
| 110 | 908.3 | 27.23 | A | Raman and infrared | 5.0 | H 99% |
| 111 | 922.1 | 27.64 | A | Raman and infrared | 5.0 | H 99% |
| 112 | 948.5 | 28.43 | A | Raman and infrared | 6.4 | H 99% |
| 113 | 954.8 | 28.62 | A | Raman and infrared | 9.8 | H 99% |
| 114 | 975.8 | 29.25 | A | Raman and infrared | 6.1 | H 99% |
| 115 | 1012.7 | 30.36 | A | Raman and infrared | 5.2 | H 99% |
| 116 | 1036.0 | 31.06 | A | Raman and infrared | 5.0 | H 99% |
| 117 | 1069.4 | 32.06 | A | Raman and infrared | 5.4 | H 99% |
| 118 | 1119.0 | 33.55 | A | Raman and infrared | 1.8 | H 99% |
| 119 | 1121.9 | 33.63 | A | Raman and infrared | 2.1 | H 99% |
| 120 | 1189.2 | 35.65 | A | Raman and infrared | 1.5 | H 99% |
| 121 | 1207.1 | 36.19 | A | Raman and infrared | 2.9 | H 100% |
| 122 | 1251.3 | 37.51 | A | Raman and infrared | 2.7 | H 99% |
| 123 | 1488.7 | 44.63 | A | Raman and infrared | 1.6 | H 99%; stretches Sn–H |
| 124 | 1499.0 | 44.94 | A | Raman and infrared | 2.1 | H 99%; stretches Sn–H |
| 125 | 1520.8 | 45.59 | A | Raman and infrared | 3.5 | H 99%; stretches Sn–H |
| 126 | 1550.2 | 46.47 | A | Raman and infrared | 1.2 | H 99%; stretches Sn–H |
| 127 | 1557.6 | 46.70 | A | Raman and infrared | 2.6 | H 99%; stretches Sn–H |
| 128 | 1580.6 | 47.38 | A | Raman and infrared | 1.2 | H 99%; stretches Sn–H |
| 129 | 1588.9 | 47.63 | A | Raman and infrared | 1.3 | H 99%; stretches Sn–H |
| 130 | 1617.9 | 48.50 | A | Raman and infrared | 1.4 | H 99%; stretches Sn–H |
| 131 | 4214.4 | 126.34 | A | Raman and infrared | 2.0 | H 100%; stretches H–H |
| 132 | 4233.1 | 126.91 | A | Raman and infrared | 2.0 | H 100%; stretches H–H |

The eigenvectors of the lowest and highest modes follow, weighted by mass and of unit length, with one partner of any degenerate set:

| Atom | 24 cm⁻¹ (A) | 27 cm⁻¹ (A) | 28 cm⁻¹ (A) | 4214 cm⁻¹ (A) | 4233 cm⁻¹ (A) |
| --- | --- | --- | --- | --- | --- |
| H1 | 0.021 -0.023 0.018 | 0.010 -0.002 0.008 | 0.006 0.008 -0.016 | 0.010 0.012 0.009 | 0.336 0.499 0.367 |
| H2 | 0.005 0.013 0.002 | -0.001 0.011 0.001 | -0.017 0.014 -0.007 | 0.000 0.000 0.000 | 0.000 0.000 0.000 |
| H3 | -0.006 -0.017 -0.008 | -0.002 -0.021 0.002 | 0.026 -0.003 0.004 | 0.000 -0.001 -0.001 | 0.000 0.000 0.000 |
| H4 | 0.001 0.023 -0.001 | -0.003 0.016 -0.001 | -0.019 0.013 0.001 | 0.000 0.000 0.000 | 0.000 0.000 0.000 |
| H5 | 0.002 -0.012 0.007 | 0.008 0.011 0.003 | 0.014 -0.015 0.033 | 0.000 0.000 0.000 | 0.001 0.000 -0.001 |
| H6 | 0.017 -0.021 -0.008 | -0.001 0.010 -0.048 | 0.030 -0.013 0.055 | 0.028 0.673 -0.223 | 0.000 -0.017 0.006 |
| H7 | -0.012 -0.015 0.005 | 0.018 0.025 0.004 | 0.004 -0.007 -0.018 | -0.001 0.000 0.000 | 0.001 -0.001 0.000 |
| H8 | 0.007 0.021 0.002 | -0.001 0.012 -0.003 | -0.015 0.013 -0.009 | 0.000 0.000 0.000 | 0.000 0.000 0.000 |
| H9 | 0.004 0.021 0.002 | -0.002 0.003 0.002 | -0.012 0.012 0.004 | 0.000 0.000 0.000 | 0.000 0.000 0.000 |
| H10 | 0.015 0.015 -0.011 | -0.010 -0.038 0.004 | 0.002 -0.011 0.002 | 0.000 0.000 0.000 | 0.000 0.000 0.000 |
| H11 | 0.011 0.008 -0.001 | -0.004 -0.031 -0.008 | 0.008 -0.011 -0.005 | 0.000 0.000 0.000 | 0.000 0.000 0.000 |
| H12 | 0.001 0.016 0.006 | -0.003 0.009 0.011 | -0.018 0.007 0.004 | 0.000 0.000 0.000 | 0.000 0.000 0.000 |
| H13 | 0.014 0.008 0.005 | -0.008 -0.038 -0.010 | 0.006 -0.004 0.000 | 0.000 0.000 0.000 | 0.000 0.000 0.000 |
| H14 | 0.018 -0.016 0.010 | 0.010 0.005 -0.002 | 0.006 0.003 -0.008 | -0.009 -0.012 -0.009 | -0.339 -0.499 -0.372 |
| H15 | 0.015 0.014 0.009 | -0.009 -0.037 -0.011 | 0.001 -0.013 -0.010 | 0.000 0.000 0.000 | 0.000 0.000 0.000 |
| H16 | 0.012 0.010 0.001 | -0.010 -0.032 -0.009 | -0.001 -0.007 -0.002 | 0.000 0.000 0.000 | 0.000 0.000 0.000 |
| H17 | 0.009 0.011 0.000 | -0.006 -0.034 -0.004 | 0.011 -0.009 0.006 | 0.000 0.000 0.000 | 0.000 0.000 0.000 |
| H18 | -0.001 -0.008 0.005 | 0.000 -0.020 -0.012 | 0.024 -0.008 0.001 | 0.000 0.001 0.001 | 0.001 0.001 0.005 |
| H19 | 0.017 -0.023 -0.013 | 0.022 0.013 -0.036 | -0.002 -0.016 0.042 | -0.028 -0.668 0.220 | 0.001 0.017 -0.006 |
| H20 | 0.013 0.007 -0.005 | -0.009 -0.034 -0.005 | 0.008 -0.009 0.011 | 0.000 0.000 0.000 | 0.000 0.000 0.000 |
| H21 | 0.011 0.010 0.001 | -0.007 -0.034 -0.003 | 0.009 -0.011 0.001 | 0.000 0.000 0.000 | 0.000 0.000 0.000 |
| H22 | -0.017 -0.013 0.004 | 0.011 0.022 0.001 | 0.013 -0.037 -0.011 | 0.000 0.001 -0.001 | 0.000 0.000 0.000 |
| H23 | 0.009 0.010 0.001 | -0.006 -0.034 -0.001 | 0.006 -0.008 -0.003 | 0.000 0.000 0.000 | 0.000 0.000 0.000 |
| H24 | 0.012 0.011 -0.001 | -0.009 -0.032 -0.007 | 0.013 -0.017 0.005 | 0.000 0.000 0.000 | 0.000 0.000 0.000 |
| H25 | 0.010 0.010 0.000 | -0.007 -0.032 -0.004 | 0.013 -0.017 -0.001 | 0.000 0.000 0.000 | 0.000 0.001 0.000 |
| H26 | 0.011 0.006 0.005 | -0.009 -0.035 -0.005 | 0.014 -0.009 -0.006 | 0.000 0.000 0.000 | 0.000 0.000 0.000 |
| H27 | 0.005 -0.015 -0.016 | 0.011 0.022 -0.006 | 0.017 -0.026 -0.004 | 0.001 0.000 0.001 | 0.000 0.000 0.000 |
| Ca1 | 0.056 0.040 0.020 | -0.053 -0.197 -0.010 | 0.103 -0.096 -0.023 | 0.000 0.000 0.000 | 0.000 0.000 0.000 |
| Ca2 | 0.078 0.065 -0.001 | -0.052 -0.227 -0.034 | 0.033 -0.069 -0.033 | 0.000 0.000 0.000 | 0.000 0.000 0.000 |
| Ca3 | 0.077 0.068 0.006 | -0.048 -0.220 -0.037 | 0.034 -0.064 0.031 | 0.000 0.000 0.000 | 0.000 0.000 0.000 |
| Ca4 | 0.066 0.043 0.007 | -0.052 -0.215 -0.023 | 0.077 -0.061 0.006 | 0.000 0.000 0.000 | 0.000 0.000 0.000 |
| Ca5 | 0.064 0.034 -0.016 | -0.049 -0.207 -0.043 | 0.089 -0.073 0.024 | 0.000 0.000 0.000 | 0.000 0.000 0.000 |
| Rb1 | -0.010 -0.306 -0.012 | -0.036 -0.113 -0.185 | 0.280 0.030 0.216 | 0.000 0.000 0.000 | 0.000 0.000 0.000 |
| Rb2 | 0.054 0.237 0.064 | -0.033 0.226 0.185 | -0.081 0.196 0.128 | 0.000 0.000 0.000 | 0.000 0.000 0.000 |
| Rb3 | 0.080 0.202 0.007 | -0.047 -0.027 0.002 | -0.100 0.107 -0.027 | 0.000 0.000 0.000 | 0.000 0.000 0.000 |
| Rb4 | 0.102 0.132 0.019 | -0.080 -0.254 0.026 | -0.029 -0.052 -0.013 | 0.000 0.000 0.000 | 0.000 0.000 0.000 |
| Rb5 | 0.098 0.125 -0.009 | -0.053 -0.320 -0.096 | 0.016 -0.087 -0.025 | 0.000 0.000 0.000 | 0.000 0.000 0.000 |
| Rb6 | -0.045 0.120 -0.006 | 0.030 0.152 0.017 | -0.094 0.071 0.039 | 0.000 0.000 0.000 | 0.000 0.000 0.000 |
| Rb7 | -0.093 -0.052 -0.024 | 0.129 0.254 0.116 | -0.253 -0.102 -0.210 | 0.000 0.000 0.000 | 0.000 0.000 0.000 |
| Rb8 | -0.093 -0.631 -0.048 | -0.027 -0.160 0.027 | 0.340 0.338 -0.068 | 0.000 0.000 0.000 | 0.000 0.000 0.000 |
| Rb9 | -0.105 -0.195 -0.022 | 0.124 -0.018 0.016 | 0.148 -0.169 -0.001 | 0.000 0.000 0.000 | 0.000 0.000 0.000 |
| Sn1 | 0.049 0.240 0.016 | -0.007 0.196 -0.018 | -0.184 0.188 -0.085 | 0.000 0.000 0.000 | 0.000 0.000 0.000 |
| Sn2 | -0.032 0.249 0.027 | -0.099 0.184 0.062 | -0.225 0.180 0.016 | 0.000 0.000 0.000 | 0.000 0.000 0.000 |
| Sn3 | -0.133 -0.156 0.023 | 0.184 0.246 -0.008 | 0.045 -0.244 -0.111 | 0.000 0.000 0.000 | 0.000 0.000 0.000 |
| Sn4 | -0.089 -0.171 -0.051 | 0.067 0.241 -0.030 | -0.038 -0.176 0.137 | 0.000 0.000 0.000 | 0.000 0.000 0.000 |

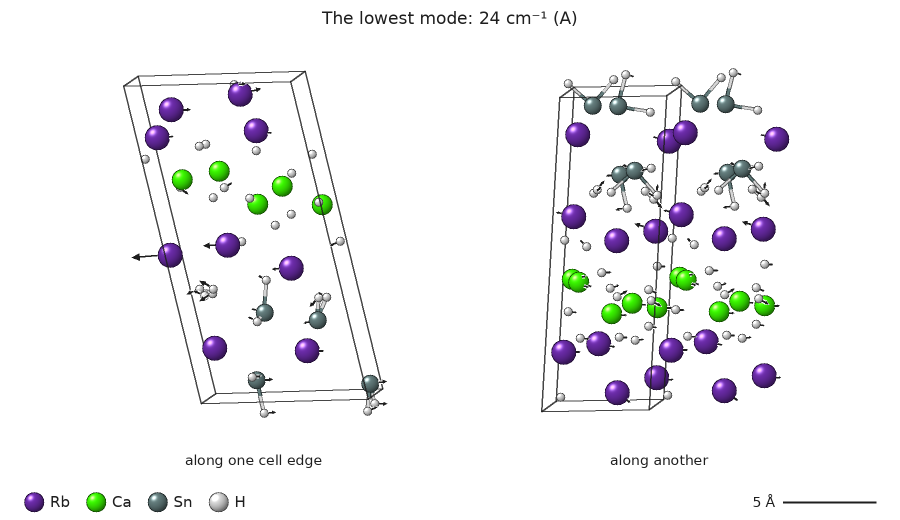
The lowest mode of polymorph S10 of Rb9Ca5Sn4H27, at 24 cm⁻¹ (A). Its kinetic energy and motion: Rb 75%, Sn 21%. The arrows give the atoms' displacements, much enlarged and seen along two edges of the cell. Those under 15% of the largest are left out.

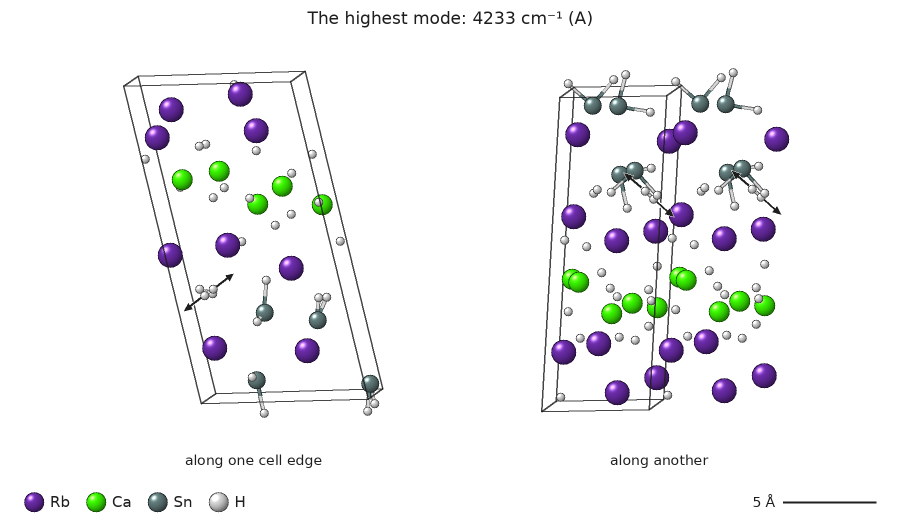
The highest mode of polymorph S10 of Rb9Ca5Sn4H27, at 4233 cm⁻¹ (A). Its kinetic energy and motion: H 100%; stretches H–H. The arrows give the atoms' displacements, much enlarged and seen along two edges of the cell. Those under 15% of the largest are left out.

### Convergence and error bars

To test the settings, a mode was frozen in, by 0.03 Å for the atom that moves most, in both senses. The table has its normal coordinate Q in Å √amu, and the returned forces projected on it, in eV/(Å √amu). The frequency is 521.47 times the root of (F₋ − F₊)/2Q.

| Mode | k-mesh | Cutoff (eV) | Q | F₊ | F₋ | cm⁻¹ |
| --- | --- | --- | --- | --- | --- | --- |
| 24 cm⁻¹ (A) | 5×4×2 | 500 | 0.43360 | -0.000785 | 0.001078 | 24.17 |
| 24 cm⁻¹ (A) | 8×5×3 | 500 | 0.43360 | -0.000785 | 0.001078 | 24.17 |
| 24 cm⁻¹ (A) | 5×4×2 | 650 | 0.43360 | -0.000782 | 0.001081 | 24.16 |
| 4233 cm⁻¹ (A) | 5×4×2 | 500 | 0.04249 | -3.429666 | 2.306905 | 4284.44 |
| 4233 cm⁻¹ (A) | 8×5×3 | 500 | 0.04249 | -3.429670 | 2.306898 | 4284.44 |
| 4233 cm⁻¹ (A) | 5×4×2 | 650 | 0.04249 | -3.425345 | 2.308320 | 4283.36 |

So the mode at 24 cm⁻¹ (A) moves by 0.00 for the finer mesh, 0.01 for the higher cutoff, 0.02 for freezing the mode in place of single atoms and 0.75 for the noise in the force constants, which add in quadrature to ±0.8 cm⁻¹.

So the mode at 4233 cm⁻¹ (A) moves by 0.00 for the finer mesh, 1.09 for the higher cutoff, 51.32 for freezing the mode in place of single atoms and 0.27 for the noise in the force constants, which add in quadrature to ±51.4 cm⁻¹.

A frozen mode moves its atoms further than the force constants' step does, so in a stiff bond the change from freezing it is largely that longer step's anharmonicity, and overstates the error.

The error bars are numerical, and rounded up. They leave out the functional's own error, which is usually the larger, and all effects of temperature.

### Against the learned potential

The search for structures calculated the same modes in its learned interatomic potential, which is neither PET-MAD nor PET-OMat, and returned the frequencies in the last column.

| Place | DFT (cm⁻¹) | Potential (cm⁻¹) |
| --- | --- | --- |
| 1 | 24 | 18 |
| 2 | 27 | 24 |
| 3 | 28 | 26 |
| 4 | 29 | 28 |
| 5 | 30 | 28 |
| 6 | 34 | 30 |
| 7 | 36 | 34 |
| 8 | 42 | 35 |
| 9 | 44 | 41 |
| 10 | 45 | 44 |
| 11 | 47 | 46 |
| 12 | 48 | 47 |
| 13 | 52 | 50 |
| 14 | 53 | 50 |
| 15 | 55 | 55 |
| 16 | 57 | 55 |
| 17 | 58 | 57 |
| 18 | 61 | 60 |
| 19 | 61 | 61 |
| 20 | 63 | 62 |
| 21 | 68 | 67 |
| 22 | 70 | 68 |
| 23 | 70 | 70 |
| 24 | 72 | 71 |
| 25 | 73 | 72 |
| 26 | 73 | 73 |
| 27 | 76 | 75 |
| 28 | 77 | 76 |
| 29 | 80 | 79 |
| 30 | 82 | 80 |
| 31 | 83 | 83 |
| 32 | 86 | 86 |
| 33 | 87 | 87 |
| 34 | 88 | 88 |
| 35 | 89 | 90 |
| 36 | 94 | 92 |
| 37 | 97 | 94 |
| 38 | 113 | 116 |
| 39 | 117 | 118 |
| 40 | 135 | 137 |
| 41 | 139 | 142 |
| 42 | 140 | 143 |
| 43 | 146 | 150 |
| 44 | 149 | 151 |
| 45 | 155 | 157 |
| 46 | 162 | 165 |
| 47 | 176 | 172 |
| 48 | 177 | 181 |
| 49 | 196 | 192 |
| 50 | 201 | 197 |
| 51 | 205 | 206 |
| 52 | 207 | 212 |
| 53 | 215 | 214 |
| 54 | 221 | 220 |
| 55 | 228 | 226 |
| 56 | 232 | 236 |
| 57 | 254 | 262 |
| 58 | 291 | 276 |
| 59 | 300 | 298 |
| 60 | 315 | 309 |
| 61 | 326 | 317 |
| 62 | 370 | 355 |
| 63 | 401 | 396 |
| 64 | 412 | 404 |
| 65 | 415 | 410 |
| 66 | 422 | 416 |
| 67 | 426 | 422 |
| 68 | 450 | 428 |
| 69 | 458 | 442 |
| 70 | 464 | 453 |
| 71 | 469 | 471 |
| 72 | 488 | 486 |
| 73 | 491 | 494 |
| 74 | 506 | 504 |
| 75 | 512 | 512 |
| 76 | 528 | 524 |
| 77 | 535 | 530 |
| 78 | 550 | 550 |
| 79 | 563 | 563 |
| 80 | 564 | 570 |
| 81 | 569 | 570 |
| 82 | 574 | 578 |
| 83 | 582 | 582 |
| 84 | 586 | 592 |
| 85 | 599 | 597 |
| 86 | 614 | 604 |
| 87 | 617 | 625 |
| 88 | 630 | 641 |
| 89 | 636 | 644 |
| 90 | 686 | 700 |
| 91 | 697 | 708 |
| 92 | 713 | 722 |
| 93 | 741 | 753 |
| 94 | 746 | 759 |
| 95 | 755 | 764 |
| 96 | 757 | 768 |
| 97 | 762 | 778 |
| 98 | 772 | 782 |
| 99 | 775 | 791 |
| 100 | 788 | 794 |
| 101 | 792 | 809 |
| 102 | 793 | 813 |
| 103 | 806 | 824 |
| 104 | 819 | 840 |
| 105 | 831 | 854 |
| 106 | 839 | 862 |
| 107 | 864 | 884 |
| 108 | 880 | 903 |
| 109 | 886 | 910 |
| 110 | 908 | 928 |
| 111 | 922 | 946 |
| 112 | 948 | 972 |
| 113 | 955 | 980 |
| 114 | 976 | 1008 |
| 115 | 1013 | 1037 |
| 116 | 1036 | 1064 |
| 117 | 1069 | 1097 |
| 118 | 1119 | 1149 |
| 119 | 1122 | 1162 |
| 120 | 1189 | 1233 |
| 121 | 1207 | 1242 |
| 122 | 1251 | 1287 |
| 123 | 1489 | 1514 |
| 124 | 1499 | 1522 |
| 125 | 1521 | 1540 |
| 126 | 1550 | 1560 |
| 127 | 1558 | 1581 |
| 128 | 1581 | 1591 |
| 129 | 1589 | 1596 |
| 130 | 1618 | 1644 |
| 131 | 4214 | 4261 |
| 132 | 4233 | 4273 |

Paired in order of frequency, the learned potential's 132 optical modes differ from DFT's by 14 cm⁻¹ in root mean square, and by 47 at most. Above 100 cm⁻¹ the potential is 1.4% higher at the median. Its lowest is 18 cm⁻¹ and its highest 4273. Each method is on its own relaxed cell.

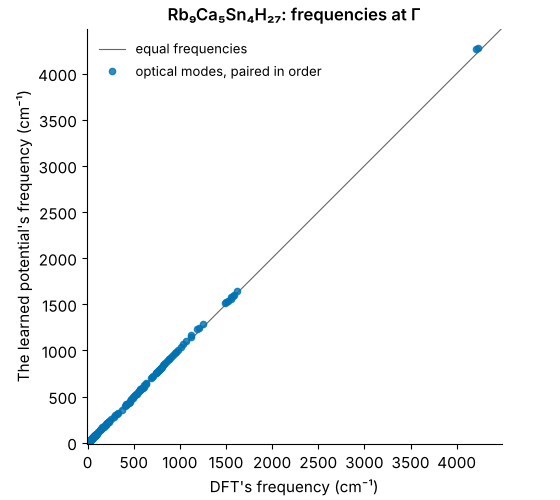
The optical frequencies at Γ of polymorph S10 of Rb9Ca5Sn4H27, in the learned potential against DFT, paired in order of frequency and not by symmetry. An imaginary frequency is drawn as negative.

```
Our DFT code, r²SCAN+rVV10, a relaxation of the cell and the atoms: 45 atoms (P1 at rest), 5×4×2 k-points, 500 eV, 29 s on one NVIDIA GB200 GPU
Our DFT code, r²SCAN+rVV10, the forces and stress at rest: 45 atoms (P1 at rest), 5×4×2 k-points, 500 eV, 5 s on one NVIDIA GB200 GPU
Our DFT code, r²SCAN+rVV10, the forces of a displaced cell: 45 atoms (P1 at rest), 5×4×2 k-points, 500 eV, 5 s (median of 270 runs) on one NVIDIA GB200 GPU
Our DFT code, r²SCAN+rVV10, the forces of a frozen mode: 45 atoms (P1 at rest), 5×4×2 k-points, 500 eV, 5 s (median of 4 runs) on one NVIDIA GB200 GPU
Our DFT code, r²SCAN+rVV10, the forces of a frozen mode: 45 atoms (P1 at rest), 8×5×3 k-points, 500 eV, 8 s (median of 4 runs) on one NVIDIA GB200 GPU
Our DFT code, r²SCAN+rVV10, the forces of a frozen mode: 45 atoms (P1 at rest), 5×4×2 k-points, 650 eV, 6 s (median of 4 runs) on one NVIDIA GB200 GPU
```

### Limits

Only Γ was calculated, so these modes say nothing of distortions that enlarge the cell. They are harmonic, at 0 K.

## Permittivity and Born charges: polymorph S10 of Rb9Ca5Sn4H27

### The electrons' response

A steady field polarises the electrons while the nuclei stay where they are. Density-functional perturbation theory gives that response, local fields included, here in r²SCAN in our DFT code, starting from a mesh of 5×3×2 k-points. The cell is the one that was relaxed for the vibrations, in r²SCAN+rVV10, and the axes are its Cartesian ones. The gap in this run is 1.97 eV.

It printed the following, with the sites numbered from 0 in the order H1, H2, H3, H4, H5, H6, H7, H8, H9, H10, H11, H12, H13, H14, H15, H16, H17, H18, H19, H20, H21, H22, H23, H24, H25, H26, H27, Ca1, Ca2, Ca3, Ca4, Ca5, Rb1, Rb2, Rb3, Rb4, Rb5, Rb6, Rb7, Rb8, Rb9, Sn1, Sn2, Sn3, Sn4.

```
  ε∞ (high-frequency dielectric tensor):
        3.177357     0.024162     0.006182
        0.024162     3.915867     0.039425
        0.006182     0.039425     3.332103
  Born effective charges Z* (e; rows j = field, columns β = displacement):
    site 0:
         0.03979    0.08049    0.09393
         0.11033   -0.15647    0.00139
         0.10385    0.06766    0.14316
    site 1:
        -1.17594    0.04359   -0.00340
        -0.12094   -0.24688    0.03878
        -0.16782    0.05460   -0.29939
    site 2:
        -0.97072   -0.03486    0.04211
        -0.00746   -1.00616    0.01929
        -0.00679    0.02436   -1.12054
    site 3:
        -0.70896    0.06347   -0.47395
        -0.03011   -0.45301   -0.07410
        -0.29035    0.02987   -0.72109
    site 4:
        -0.65911    0.00297    0.43548
         0.15259   -0.38940   -0.25560
         0.27246   -0.07951   -0.68984
    site 5:
         0.06617   -0.02347    0.05215
        -0.01120   -0.23464    0.21402
         0.04360    0.18252   -0.02963
    site 6:
        -1.15492    0.00128    0.01775
         0.20075   -0.27988   -0.05207
         0.14197    0.01499   -0.34175
    site 7:
        -0.43567   -0.02641    0.10827
        -0.04478   -0.54614    0.12651
         0.31556    0.00546   -1.19671
    site 8:
        -0.99884    0.00869   -0.02844
         0.01919   -1.64587   -0.07039
        -0.02510   -0.08750   -0.97098
    site 9:
        -0.98133   -0.02481   -0.05049
        -0.00399   -1.02005   -0.15398
        -0.03337   -0.10889   -0.82742
    site 10:
        -0.93987    0.07881   -0.01435
         0.05005   -0.87749    0.03484
         0.00043    0.04391   -1.10792
    site 11:
        -0.58194   -0.02797    0.45613
         0.03180   -0.61428   -0.09897
         0.27782   -0.04682   -0.82586
    site 12:
        -0.95138    0.04349   -0.00079
         0.04379   -1.04084    0.05208
        -0.02533    0.06289   -0.96514
    site 13:
        -0.03916   -0.05478   -0.06414
        -0.05077    0.11030    0.06530
        -0.06700   -0.00550   -0.16602
    site 14:
        -0.99324   -0.00687    0.06965
        -0.00015   -1.02475    0.12794
         0.06621    0.13673   -0.79221
    site 15:
        -0.96017   -0.07505    0.01676
        -0.03476   -0.89157    0.02450
         0.00355    0.04131   -0.96425
    site 16:
        -0.92908   -0.01873    0.04652
        -0.01653   -1.00607    0.06774
         0.02170    0.07561   -1.03244
    site 17:
        -0.92391   -0.02650   -0.02868
        -0.05552   -0.96663   -0.08261
        -0.01797   -0.03437   -1.17083
    site 18:
        -0.10015    0.02536   -0.05363
         0.00870    0.20491   -0.20513
        -0.05117   -0.20175   -0.03453
    site 19:
        -0.93935    0.01145   -0.15535
        -0.00493   -0.93431    0.05183
        -0.11525    0.03968   -0.83455
    site 20:
        -1.00235    0.04696    0.02493
         0.03095   -0.98099   -0.02012
         0.00424   -0.00558   -0.97151
    site 21:
        -0.42608   -0.00988   -0.13671
        -0.04179   -0.47074   -0.04096
        -0.40244   -0.11035   -1.44898
    site 22:
        -0.90670    0.02375   -0.01708
         0.04286   -1.03561   -0.13097
         0.01230   -0.11174   -1.00232
    site 23:
        -0.99252   -0.00743   -0.09587
        -0.01456   -0.92723    0.00142
        -0.08387    0.02160   -0.89742
    site 24:
        -0.92917    0.02639    0.06354
         0.01734   -0.94678   -0.03600
         0.04246   -0.03677   -1.03967
    site 25:
        -0.94570    0.07901    0.10485
         0.05203   -0.98248   -0.06227
         0.10138   -0.03145   -0.83723
    site 26:
        -0.55549   -0.02116   -0.47113
        -0.13905   -0.52532   -0.25330
        -0.26870   -0.06827   -0.84793
    site 27:
         1.75759   -0.07151   -0.03092
        -0.04385    1.92211    0.08059
        -0.03341    0.03456    1.72605
    site 28:
         1.74398   -0.01897   -0.08053
        -0.02700    1.78631    0.06158
        -0.06420    0.01629    1.58709
    site 29:
         1.74216   -0.00905    0.10029
        -0.01591    1.70078   -0.06955
         0.08593   -0.06159    1.58939
    site 30:
         1.97707   -0.00477   -0.00530
        -0.01022    1.93618    0.03084
        -0.01676   -0.03055    1.61936
    site 31:
         1.77928   -0.13373    0.01791
        -0.15911    1.92908   -0.06865
         0.02109   -0.06412    1.68979
    site 32:
         1.07381    0.04378   -0.05158
         0.03149    1.10519   -0.10013
        -0.03898   -0.08665    1.39250
    site 33:
         1.26283   -0.00837   -0.00370
        -0.02476    1.29364   -0.04813
        -0.02259    0.00838    1.07233
    site 34:
         1.18412   -0.00738    0.00544
         0.00464    0.85018   -0.13932
         0.02078   -0.06150    1.11022
    site 35:
         1.01715    0.01433   -0.00105
         0.02741    0.98206   -0.00166
         0.00682   -0.00189    1.27028
    site 36:
         0.97926    0.01571    0.03877
         0.02609    1.08501    0.18595
         0.04625    0.06948    1.25866
    site 37:
         1.22819    0.06274    0.01952
         0.02758    1.05540   -0.13593
         0.04085    0.00798    0.86857
    site 38:
         1.29533   -0.05674   -0.02991
        -0.01088    1.15515    0.00779
        -0.04507   -0.02720    0.92268
    site 39:
         1.02546    0.04723    0.00583
         0.05305    1.13904    0.13894
         0.01787    0.08618    1.41497
    site 40:
         1.20750    0.00437   -0.00247
         0.00249    0.83148   -0.00343
        -0.00176   -0.01354    1.26102
    site 41:
         0.34089   -0.09293   -0.17168
        -0.03711   -0.51912    0.18756
        -0.34240    0.00611    0.58210
    site 42:
         0.07923    0.01048    0.04342
         0.15903    0.94136    0.04077
         0.07338    0.04945    0.43751
    site 43:
         0.28624    0.06028    0.20440
        -0.02006   -0.17873    0.46136
         0.40464    0.11904    0.77088
    site 44:
         0.11569   -0.03326    0.00352
        -0.16674   -0.12674    0.08224
        -0.00484    0.07689    0.41961
  Z* charge neutrality: 9.339e-2 e pre-enforcement
  solved inside a basis spanned on kpoints, on 8×6×4 k-points, taken by the longest dipole's decay: ε∞ is read to err by 2.4e-2, Z* by 9.6e-2 e
```

From the change between its meshes, our DFT code puts the error of ε∞ at 0.024 and that of the charges at 0.096 e.

The principal values of the electronic permittivity ε∞ are 3.176, 3.330 and 3.919, with a mean of 3.475. Their square roots, 1.782, 1.825 and 1.980, are the refractive indices well below the gap and above the vibrations.

### Born charges

A Born charge Z*(αβ) is the dipole along α that appears for each Å that the atom moves along β, which is also the force along β in a field along α. The charges have to sum to zero over the cell. Our DFT code's raw ones missed that by 0.093 e, which it took off itself. The printed tensors come to the following in e, for one atom of each site:

| Site | Atoms | Mean | Principal values of the symmetric part |
| --- | --- | --- | --- |
| H1 | 1 | 0.009 | -0.20 0.00 0.22 |
| H2 | 1 | -0.574 | -1.19 -0.32 -0.21 |
| H3 | 1 | -1.032 | -1.13 -1.01 -0.96 |
| H4 | 1 | -0.628 | -1.10 -0.46 -0.33 |
| H5 | 1 | -0.579 | -1.07 -0.39 -0.27 |
| H6 | 1 | -0.066 | -0.36 0.05 0.11 |
| H7 | 1 | -0.592 | -1.17 -0.34 -0.27 |
| H8 | 1 | -0.726 | -1.26 -0.54 -0.38 |
| H9 | 1 | -1.205 | -1.66 -1.01 -0.95 |
| H10 | 1 | -0.943 | -1.10 -0.98 -0.76 |
| H11 | 1 | -0.975 | -1.12 -0.98 -0.83 |
| H12 | 1 | -0.674 | -1.10 -0.61 -0.31 |
| H13 | 1 | -0.986 | -1.09 -0.94 -0.93 |
| H14 | 1 | -0.032 | -0.19 -0.04 0.14 |
| H15 | 1 | -0.937 | -1.10 -1.00 -0.72 |
| H16 | 1 | -0.939 | -1.01 -0.95 -0.86 |
| H17 | 1 | -0.989 | -1.10 -0.95 -0.92 |
| H18 | 1 | -1.020 | -1.19 -0.97 -0.90 |
| H19 | 1 | 0.023 | -0.17 -0.08 0.33 |
| H20 | 1 | -0.903 | -1.04 -0.93 -0.74 |
| H21 | 1 | -0.985 | -1.04 -0.97 -0.95 |
| H22 | 1 | -0.782 | -1.52 -0.47 -0.36 |
| H23 | 1 | -0.982 | -1.14 -0.92 -0.88 |
| H24 | 1 | -0.939 | -1.05 -0.93 -0.84 |
| H25 | 1 | -0.972 | -1.07 -0.93 -0.91 |
| H26 | 1 | -0.922 | -1.08 -0.91 -0.77 |
| H27 | 1 | -0.643 | -1.15 -0.48 -0.30 |
| Ca1 | 1 | 1.802 | 1.70 1.74 1.96 |
| Ca2 | 1 | 1.706 | 1.56 1.74 1.82 |
| Ca3 | 1 | 1.677 | 1.53 1.70 1.80 |
| Ca4 | 1 | 1.844 | 1.62 1.93 1.98 |
| Ca5 | 1 | 1.799 | 1.66 1.70 2.03 |
| Rb1 | 1 | 1.190 | 1.05 1.10 1.43 |
| Rb2 | 1 | 1.210 | 1.07 1.26 1.30 |
| Rb3 | 1 | 1.048 | 0.82 1.14 1.19 |
| Rb4 | 1 | 1.090 | 0.97 1.03 1.27 |
| Rb5 | 1 | 1.108 | 0.97 1.02 1.33 |
| Rb6 | 1 | 1.051 | 0.84 1.07 1.24 |
| Rb7 | 1 | 1.124 | 0.92 1.15 1.31 |
| Rb8 | 1 | 1.193 | 1.00 1.12 1.46 |
| Rb9 | 1 | 1.100 | 0.83 1.21 1.26 |
| Sn1 | 1 | 0.135 | -0.53 0.18 0.76 |
| Sn2 | 1 | 0.486 | 0.06 0.44 0.95 |
| Sn3 | 1 | 0.293 | -0.27 0.17 0.98 |
| Sn4 | 1 | 0.136 | -0.17 0.15 0.43 |

The mean Born charges are -0.74 on H (nominally -1), +1.77 on Ca (nominally +2), +1.12 on Rb (nominally +1) and +0.26 on Sn (nominally +2). A Born charge differs from the ion's own charge because electrons shift along the bonds as their lengths change. The nominal charges are only those assumed for the formula, and needn't be the ions' own.

### The lattice's part

In a slow field the ions move too, along the modes that were calculated for the vibrations at Γ. A mode with the mass-weighted eigenvector e has the dipole p(α) = Σ Z*(αβ) e(β)/√m, summed over the atoms, and adds 4π(e²/4πε₀) p(α) p(β)/(V ω²) to the permittivity, where e²/4πε₀ = 14.400 eV Å.

For the mode that adds most, at 24 cm⁻¹ (A), |p|² is 0.00881 e²/amu, ω² is 0.00214 eV/Å²/amu and V is 891.00 Å³. So it adds 4π × 14.400 × 0.00881/(891.00 × 0.00214) = 0.835 to the trace, or 0.278 to the mean. All the real modes that carry a dipole follow.

| cm⁻¹ | Symmetry | Dipole p (e/√amu) | Δε xx | yy | zz | yz | xz | xy | Mean |
| --- | --- | --- | --- | --- | --- | --- | --- | --- | --- |
| 24.1 | A | -0.0251 -0.0902 -0.0071 | 0.060 | 0.770 | 0.005 | 0.060 | 0.017 | 0.214 | 0.278 |
| 27.0 | A | 0.0071 0.0401 0.0358 | 0.004 | 0.122 | 0.097 | 0.109 | 0.019 | 0.022 | 0.074 |
| 27.9 | A | 0.0268 0.0638 0.0132 | 0.051 | 0.289 | 0.012 | 0.060 | 0.025 | 0.121 | 0.117 |
| 29.0 | A | 0.0474 -0.0185 -0.0114 | 0.147 | 0.022 | 0.008 | 0.014 | -0.035 | -0.057 | 0.059 |
| 30.2 | A | -0.0181 0.0579 -0.0348 | 0.020 | 0.203 | 0.073 | -0.122 | 0.038 | -0.064 | 0.099 |
| 33.8 | A | -0.0175 -0.0009 -0.0791 | 0.015 | 0.000 | 0.302 | 0.004 | 0.067 | 0.001 | 0.106 |
| 35.7 | A | -0.0580 -0.0492 -0.0611 | 0.146 | 0.105 | 0.162 | 0.131 | 0.154 | 0.124 | 0.138 |
| 41.5 | A | -0.0342 -0.0768 -0.0702 | 0.037 | 0.189 | 0.158 | 0.173 | 0.077 | 0.084 | 0.128 |
| 44.4 | A | -0.0157 0.0111 0.0981 | 0.007 | 0.003 | 0.270 | 0.031 | -0.043 | -0.005 | 0.093 |
| 45.2 | A | -0.0478 0.0584 -0.0517 | 0.062 | 0.092 | 0.072 | -0.082 | 0.067 | -0.075 | 0.075 |
| 47.3 | A | 0.0250 -0.0009 -0.0573 | 0.015 | 0.000 | 0.081 | 0.001 | -0.035 | -0.001 | 0.032 |
| 48.3 | A | 0.0066 -0.0305 0.0387 | 0.001 | 0.022 | 0.036 | -0.028 | 0.006 | -0.005 | 0.020 |
| 52.0 | A | -0.1194 0.0466 0.1101 | 0.291 | 0.044 | 0.248 | 0.105 | -0.269 | -0.114 | 0.194 |
| 52.7 | A | 0.0160 -0.0281 -0.0105 | 0.005 | 0.016 | 0.002 | 0.006 | -0.003 | -0.009 | 0.008 |
| 54.9 | A | -0.0199 -0.0260 0.0223 | 0.007 | 0.012 | 0.009 | -0.011 | -0.008 | 0.009 | 0.010 |
| 57.1 | A | 0.0188 0.0016 -0.0578 | 0.006 | 0.000 | 0.057 | -0.002 | -0.018 | 0.001 | 0.021 |
| 57.7 | A | -0.0402 -0.0705 -0.0685 | 0.027 | 0.082 | 0.078 | 0.080 | 0.046 | 0.047 | 0.062 |
| 60.8 | A | 0.0259 0.0423 -0.0181 | 0.010 | 0.027 | 0.005 | -0.011 | -0.007 | 0.016 | 0.014 |
| 61.0 | A | 0.0310 0.0470 0.0542 | 0.014 | 0.033 | 0.044 | 0.038 | 0.025 | 0.022 | 0.030 |
| 63.2 | A | -0.0094 -0.0321 -0.0017 | 0.001 | 0.014 | 0.000 | 0.001 | 0.000 | 0.004 | 0.005 |
| 68.1 | A | -0.1057 -0.0324 0.0160 | 0.133 | 0.013 | 0.003 | -0.006 | -0.020 | 0.041 | 0.050 |
| 69.6 | A | -0.1174 0.0455 0.0104 | 0.157 | 0.024 | 0.001 | 0.005 | -0.014 | -0.061 | 0.061 |
| 70.2 | A | -0.0241 0.0054 -0.0918 | 0.007 | 0.000 | 0.094 | -0.006 | 0.025 | -0.001 | 0.034 |
| 71.5 | A | -0.0280 -0.0526 0.0913 | 0.008 | 0.030 | 0.090 | -0.052 | -0.028 | 0.016 | 0.043 |
| 72.7 | A | -0.0530 -0.0191 -0.1355 | 0.029 | 0.004 | 0.192 | 0.027 | 0.075 | 0.011 | 0.075 |
| 73.1 | A | 0.0036 -0.0460 0.0400 | 0.000 | 0.022 | 0.016 | -0.019 | 0.001 | -0.002 | 0.013 |
| 76.2 | A | -0.0644 -0.0932 0.0295 | 0.039 | 0.083 | 0.008 | -0.026 | -0.018 | 0.057 | 0.043 |
| 77.4 | A | -0.1553 0.0305 0.0181 | 0.222 | 0.009 | 0.003 | 0.005 | -0.026 | -0.044 | 0.078 |
| 80.3 | A | 0.0876 0.0894 0.0961 | 0.066 | 0.069 | 0.079 | 0.074 | 0.072 | 0.067 | 0.071 |
| 81.6 | A | -0.0280 0.1342 -0.1013 | 0.007 | 0.149 | 0.085 | -0.113 | 0.024 | -0.031 | 0.080 |
| 83.5 | A | -0.0357 -0.0048 -0.0281 | 0.010 | 0.000 | 0.006 | 0.001 | 0.008 | 0.001 | 0.006 |
| 86.0 | A | -0.0122 0.0177 -0.0388 | 0.001 | 0.002 | 0.011 | -0.005 | 0.004 | -0.002 | 0.005 |
| 86.8 | A | 0.0976 0.0788 -0.0249 | 0.070 | 0.046 | 0.005 | -0.014 | -0.018 | 0.056 | 0.040 |
| 88.1 | A | -0.1248 -0.0104 0.0301 | 0.111 | 0.001 | 0.006 | -0.002 | -0.027 | 0.009 | 0.039 |
| 89.4 | A | -0.0524 -0.1090 0.0289 | 0.019 | 0.082 | 0.006 | -0.022 | -0.010 | 0.039 | 0.036 |
| 93.6 | A | 0.0853 0.0034 0.0089 | 0.046 | 0.000 | 0.000 | 0.000 | 0.005 | 0.002 | 0.015 |
| 97.4 | A | 0.0188 -0.0147 -0.0909 | 0.002 | 0.001 | 0.048 | 0.008 | -0.010 | -0.002 | 0.017 |
| 112.5 | A | -0.2672 0.3245 0.0852 | 0.312 | 0.459 | 0.032 | 0.121 | -0.099 | -0.378 | 0.268 |
| 116.7 | A | -0.0657 0.0523 -0.3466 | 0.018 | 0.011 | 0.488 | -0.074 | 0.092 | -0.014 | 0.172 |
| 135.1 | A | 0.0024 -0.0181 -0.0228 | 0.000 | 0.001 | 0.002 | 0.001 | 0.000 | 0.000 | 0.001 |
| 138.9 | A | -0.0613 -0.1149 0.0386 | 0.011 | 0.038 | 0.004 | -0.013 | -0.007 | 0.020 | 0.018 |
| 140.5 | A | 0.0376 0.0735 -0.0195 | 0.004 | 0.015 | 0.001 | -0.004 | -0.002 | 0.008 | 0.007 |
| 146.4 | A | 0.0009 0.0198 -0.0372 | 0.000 | 0.001 | 0.004 | -0.002 | 0.000 | 0.000 | 0.002 |
| 149.2 | A | 0.0002 0.0215 0.0172 | 0.000 | 0.001 | 0.001 | 0.001 | 0.000 | 0.000 | 0.001 |
| 154.9 | A | -0.0443 0.1233 -0.0006 | 0.005 | 0.035 | 0.000 | 0.000 | 0.000 | -0.013 | 0.013 |
| 161.6 | A | -0.0085 -0.0367 -0.0224 | 0.000 | 0.003 | 0.001 | 0.002 | 0.000 | 0.001 | 0.001 |
| 176.1 | A | 0.0321 0.0256 0.0044 | 0.002 | 0.001 | 0.000 | 0.000 | 0.000 | 0.001 | 0.001 |
| 177.3 | A | 0.0446 -0.0785 0.0156 | 0.003 | 0.011 | 0.000 | -0.002 | 0.001 | -0.006 | 0.005 |
| 195.8 | A | -0.1025 0.0177 0.0855 | 0.015 | 0.000 | 0.011 | 0.002 | -0.013 | -0.003 | 0.009 |
| 201.1 | A | -0.1510 0.1108 -0.0386 | 0.031 | 0.017 | 0.002 | -0.006 | 0.008 | -0.023 | 0.017 |
| 204.8 | A | 0.2600 0.0375 -0.0211 | 0.089 | 0.002 | 0.001 | -0.001 | -0.007 | 0.013 | 0.030 |
| 207.2 | A | -0.0591 -0.0053 -0.0317 | 0.004 | 0.000 | 0.001 | 0.000 | 0.002 | 0.000 | 0.002 |
| 215.1 | A | 0.0233 0.0164 -0.0222 | 0.001 | 0.000 | 0.001 | 0.000 | -0.001 | 0.000 | 0.001 |
| 221.0 | A | -0.0334 -0.0550 -0.0442 | 0.001 | 0.003 | 0.002 | 0.003 | 0.002 | 0.002 | 0.002 |
| 228.3 | A | -0.0874 -0.0072 -0.0416 | 0.008 | 0.000 | 0.002 | 0.000 | 0.004 | 0.001 | 0.003 |
| 231.6 | A | -0.0674 0.1385 -0.0867 | 0.005 | 0.020 | 0.008 | -0.012 | 0.006 | -0.010 | 0.011 |
| 254.2 | A | -0.0145 -0.0157 -0.0069 | 0.000 | 0.000 | 0.000 | 0.000 | 0.000 | 0.000 | 0.000 |
| 291.2 | A | 0.1039 0.0572 -0.2207 | 0.007 | 0.002 | 0.032 | -0.008 | -0.015 | 0.004 | 0.014 |
| 299.7 | A | 0.0180 -0.0855 0.0676 | 0.000 | 0.004 | 0.003 | -0.004 | 0.001 | -0.001 | 0.003 |
| 314.8 | A | 0.1287 -0.0872 -0.1444 | 0.009 | 0.004 | 0.012 | 0.007 | -0.010 | -0.006 | 0.008 |
| 326.2 | A | 0.4124 -0.1483 0.1805 | 0.088 | 0.011 | 0.017 | -0.014 | 0.039 | -0.032 | 0.039 |
| 369.6 | A | 0.9900 -0.1533 0.0209 | 0.396 | 0.010 | 0.000 | -0.001 | 0.008 | -0.061 | 0.135 |
| 401.0 | A | 0.2925 -0.0901 -0.1347 | 0.029 | 0.003 | 0.006 | 0.004 | -0.014 | -0.009 | 0.013 |
| 412.1 | A | 0.0046 0.2358 0.0081 | 0.000 | 0.018 | 0.000 | 0.001 | 0.000 | 0.000 | 0.006 |
| 415.3 | A | 0.0819 0.2767 -0.0911 | 0.002 | 0.025 | 0.003 | -0.008 | -0.002 | 0.007 | 0.010 |
| 421.6 | A | -0.2661 0.5372 -0.1920 | 0.022 | 0.090 | 0.011 | -0.032 | 0.016 | -0.044 | 0.041 |
| 425.7 | A | -0.4220 -0.2345 0.0424 | 0.054 | 0.017 | 0.001 | -0.003 | -0.005 | 0.030 | 0.024 |
| 450.2 | A | 0.4882 0.1720 -0.0920 | 0.065 | 0.008 | 0.002 | -0.004 | -0.012 | 0.023 | 0.025 |
| 457.8 | A | -0.6933 -0.3109 0.1636 | 0.127 | 0.025 | 0.007 | -0.013 | -0.030 | 0.057 | 0.053 |
| 464.0 | A | -0.3727 0.8546 0.2363 | 0.036 | 0.187 | 0.014 | 0.052 | -0.023 | -0.082 | 0.079 |
| 469.4 | A | 0.2713 1.1552 -0.0444 | 0.018 | 0.334 | 0.000 | -0.013 | -0.003 | 0.079 | 0.118 |
| 488.4 | A | 0.7087 -0.2427 0.3892 | 0.116 | 0.014 | 0.035 | -0.022 | 0.064 | -0.040 | 0.055 |
| 490.7 | A | -0.3903 -0.5839 -0.1638 | 0.035 | 0.078 | 0.006 | 0.022 | 0.015 | 0.052 | 0.040 |
| 505.8 | A | 0.0087 -0.3813 0.1280 | 0.000 | 0.031 | 0.004 | -0.011 | 0.000 | -0.001 | 0.012 |
| 511.9 | A | -0.3531 -0.4290 -0.1783 | 0.026 | 0.039 | 0.007 | 0.016 | 0.013 | 0.032 | 0.024 |
| 528.5 | A | -0.3658 0.7238 -0.1109 | 0.026 | 0.104 | 0.002 | -0.016 | 0.008 | -0.052 | 0.044 |
| 535.2 | A | 0.1254 -0.6586 -0.1667 | 0.003 | 0.084 | 0.005 | 0.021 | -0.004 | -0.016 | 0.031 |
| 549.8 | A | -0.4355 0.3546 -0.1248 | 0.035 | 0.023 | 0.003 | -0.008 | 0.010 | -0.028 | 0.020 |
| 562.8 | A | 0.0176 0.2697 -0.1169 | 0.000 | 0.013 | 0.002 | -0.005 | 0.000 | 0.001 | 0.005 |
| 564.4 | A | -1.7001 0.5173 0.1139 | 0.501 | 0.046 | 0.002 | 0.010 | -0.034 | -0.152 | 0.183 |
| 569.3 | A | -0.1346 1.3072 0.5799 | 0.003 | 0.291 | 0.057 | 0.129 | -0.013 | -0.030 | 0.117 |
| 573.6 | A | 0.5800 -0.7385 0.1061 | 0.056 | 0.092 | 0.002 | -0.013 | 0.010 | -0.072 | 0.050 |
| 582.0 | A | -0.2457 0.2794 0.0123 | 0.010 | 0.013 | 0.000 | 0.001 | 0.000 | -0.011 | 0.008 |
| 586.2 | A | -0.8811 -0.1957 0.1002 | 0.125 | 0.006 | 0.002 | -0.003 | -0.014 | 0.028 | 0.044 |
| 598.8 | A | 0.0439 1.1461 0.5249 | 0.000 | 0.202 | 0.042 | 0.093 | 0.004 | 0.008 | 0.082 |
| 614.1 | A | -0.0138 0.8029 -0.0832 | 0.000 | 0.094 | 0.001 | -0.010 | 0.000 | -0.002 | 0.032 |
| 616.6 | A | 0.2645 0.1127 -0.3521 | 0.010 | 0.002 | 0.018 | -0.006 | -0.014 | 0.004 | 0.010 |
| 630.0 | A | -0.4730 -0.1106 0.0644 | 0.031 | 0.002 | 0.001 | -0.001 | -0.004 | 0.007 | 0.011 |
| 636.0 | A | -0.0854 -1.6243 -0.3060 | 0.001 | 0.360 | 0.013 | 0.068 | 0.004 | 0.019 | 0.125 |
| 685.6 | A | 0.8715 -0.2315 1.3410 | 0.089 | 0.006 | 0.211 | -0.036 | 0.137 | -0.024 | 0.102 |
| 696.9 | A | 0.4323 0.5794 -1.7731 | 0.021 | 0.038 | 0.358 | -0.117 | -0.087 | 0.028 | 0.139 |
| 713.3 | A | 0.2672 -0.1147 -0.6272 | 0.008 | 0.001 | 0.043 | 0.008 | -0.018 | -0.003 | 0.017 |
| 741.4 | A | 0.3312 -0.2907 -0.0871 | 0.011 | 0.008 | 0.001 | 0.003 | -0.003 | -0.010 | 0.007 |
| 745.7 | A | 0.4729 0.0214 0.1049 | 0.022 | 0.000 | 0.001 | 0.000 | 0.005 | 0.001 | 0.008 |
| 755.2 | A | -0.4093 -0.1099 -0.8226 | 0.016 | 0.001 | 0.066 | 0.009 | 0.033 | 0.004 | 0.028 |
| 757.2 | A | -0.6468 -0.0975 -0.6514 | 0.040 | 0.001 | 0.041 | 0.006 | 0.041 | 0.006 | 0.027 |
| 762.5 | A | -0.0366 -0.2192 -0.2389 | 0.000 | 0.005 | 0.005 | 0.005 | 0.001 | 0.001 | 0.003 |
| 771.7 | A | -0.3177 0.2448 0.3949 | 0.009 | 0.006 | 0.014 | 0.009 | -0.012 | -0.007 | 0.010 |
| 775.0 | A | 0.4903 0.4497 -0.0231 | 0.022 | 0.019 | 0.000 | -0.001 | -0.001 | 0.020 | 0.014 |
| 788.1 | A | 0.5290 0.0180 -0.5260 | 0.025 | 0.000 | 0.025 | -0.001 | -0.025 | 0.001 | 0.017 |
| 792.5 | A | -0.5159 -0.1594 0.1301 | 0.023 | 0.002 | 0.001 | -0.002 | -0.006 | 0.007 | 0.009 |
| 793.4 | A | -0.0800 -0.3104 0.0634 | 0.001 | 0.008 | 0.000 | -0.002 | 0.000 | 0.002 | 0.003 |
| 806.3 | A | 0.2593 -0.6026 -0.6879 | 0.006 | 0.031 | 0.040 | 0.035 | -0.015 | -0.013 | 0.026 |
| 818.9 | A | 0.9398 0.7860 0.5647 | 0.073 | 0.051 | 0.026 | 0.037 | 0.044 | 0.061 | 0.050 |
| 831.0 | A | -0.1758 0.0989 -0.1797 | 0.002 | 0.001 | 0.003 | -0.001 | 0.003 | -0.001 | 0.002 |
| 839.0 | A | 0.3182 -1.2889 -0.5725 | 0.008 | 0.130 | 0.026 | 0.058 | -0.014 | -0.032 | 0.055 |
| 863.8 | A | -0.7504 -0.7978 1.2170 | 0.042 | 0.047 | 0.110 | -0.072 | -0.068 | 0.044 | 0.066 |
| 880.1 | A | 0.3107 -0.2673 0.4602 | 0.007 | 0.005 | 0.015 | -0.009 | 0.010 | -0.006 | 0.009 |
| 886.4 | A | -0.6213 0.0469 0.5020 | 0.027 | 0.000 | 0.018 | 0.002 | -0.022 | -0.002 | 0.015 |
| 908.3 | A | -0.1542 0.4663 -1.2830 | 0.002 | 0.015 | 0.110 | -0.040 | 0.013 | -0.005 | 0.042 |
| 922.1 | A | 0.3179 0.0686 0.6596 | 0.007 | 0.000 | 0.028 | 0.003 | 0.014 | 0.001 | 0.012 |
| 948.5 | A | -0.1344 0.3320 -0.9517 | 0.001 | 0.007 | 0.056 | -0.019 | 0.008 | -0.003 | 0.021 |
| 954.8 | A | 0.1878 0.2254 1.0813 | 0.002 | 0.003 | 0.071 | 0.015 | 0.012 | 0.003 | 0.025 |
| 975.8 | A | 0.2968 -0.5567 0.0826 | 0.005 | 0.018 | 0.000 | -0.003 | 0.001 | -0.010 | 0.008 |
| 1012.7 | A | 0.3999 0.0161 -0.4159 | 0.009 | 0.000 | 0.009 | 0.000 | -0.009 | 0.000 | 0.006 |
| 1036.0 | A | 0.0495 0.6483 -0.3073 | 0.000 | 0.022 | 0.005 | -0.010 | -0.001 | 0.002 | 0.009 |
| 1069.4 | A | -0.2457 -0.0811 0.1066 | 0.003 | 0.000 | 0.001 | 0.000 | -0.001 | 0.001 | 0.001 |
| 1119.0 | A | 0.7184 -0.0815 -0.2390 | 0.023 | 0.000 | 0.003 | 0.001 | -0.008 | -0.003 | 0.009 |
| 1121.9 | A | 0.5802 0.2094 0.3408 | 0.015 | 0.002 | 0.005 | 0.003 | 0.009 | 0.005 | 0.007 |
| 1189.2 | A | 0.1600 0.3293 0.3138 | 0.001 | 0.004 | 0.004 | 0.004 | 0.002 | 0.002 | 0.003 |
| 1207.1 | A | 0.6158 0.6602 -0.0189 | 0.014 | 0.017 | 0.000 | 0.000 | 0.000 | 0.015 | 0.010 |
| 1251.3 | A | -0.0759 0.1274 0.7947 | 0.000 | 0.001 | 0.022 | 0.004 | -0.002 | 0.000 | 0.008 |
| 1488.7 | A | 0.2320 -0.1313 1.3105 | 0.001 | 0.000 | 0.043 | -0.004 | 0.008 | -0.001 | 0.015 |
| 1499.0 | A | -1.0401 0.0273 0.2135 | 0.027 | 0.000 | 0.001 | 0.000 | -0.005 | -0.001 | 0.009 |
| 1520.8 | A | -0.3183 -0.2041 -0.6575 | 0.002 | 0.001 | 0.010 | 0.003 | 0.005 | 0.002 | 0.005 |
| 1550.2 | A | 0.7433 -0.2404 -0.3292 | 0.013 | 0.001 | 0.002 | 0.002 | -0.006 | -0.004 | 0.006 |
| 1557.6 | A | -0.4127 -0.0739 1.0455 | 0.004 | 0.000 | 0.025 | -0.002 | -0.010 | 0.001 | 0.010 |
| 1580.6 | A | -1.2612 -0.0333 -0.3439 | 0.035 | 0.000 | 0.003 | 0.000 | 0.010 | 0.001 | 0.013 |
| 1588.9 | A | 1.0437 -0.2077 -0.2375 | 0.024 | 0.001 | 0.001 | 0.001 | -0.005 | -0.005 | 0.009 |
| 1617.9 | A | 0.4299 0.4436 0.9137 | 0.004 | 0.004 | 0.018 | 0.009 | 0.008 | 0.004 | 0.009 |
| 4214.4 | A | -0.0474 -0.3899 0.2608 | 0.000 | 0.000 | 0.000 | 0.000 | 0.000 | 0.000 | 0.000 |
| 4233.1 | A | 0.1496 -0.0944 0.1936 | 0.000 | 0.000 | 0.000 | 0.000 | 0.000 | 0.000 | 0.000 |

With ε∞, the static permittivity is:

```
 8.018  -0.087   0.195
-0.087   9.807   0.589
 0.195   0.589   7.997
```

Its principal values are 7.69, 8.15 and 9.98, with a mean of 8.61, of which the lattice gives 60%. It is the value at fixed cell shape, harmonic and at 0 K.

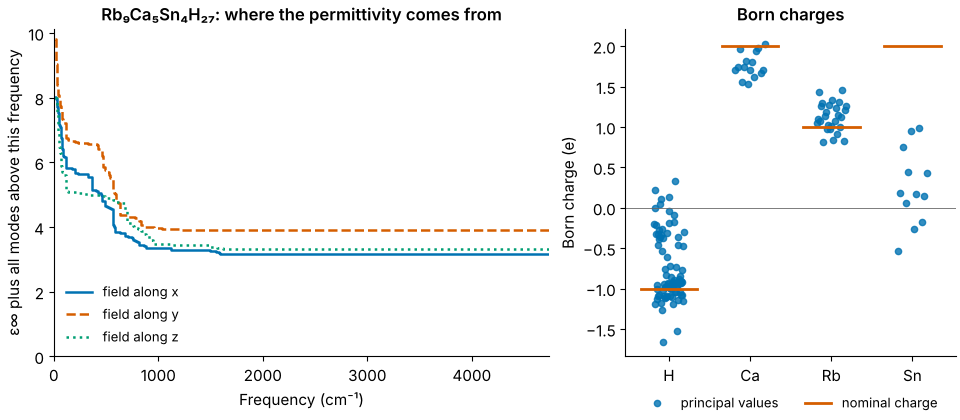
Left: the diagonal entries of the permittivity of polymorph S10 of Rb9Ca5Sn4H27, as ε∞ plus what each real polar mode adds, summed from the highest mode down, so that they reach the static values at zero frequency. Right: the three principal values of the Born charge of each site, by element.

### Longitudinal modes

A long longitudinal wave of polarisation carries its own field, which stiffens it. For a wave along the unit vector q, the dynamical matrix gains 4π(e²/4πε₀) (q·p)(q·p)′/(V q·ε∞·q) between any two polar modes. The table has the polar modes' frequencies in cm⁻¹, in order, without that field and for waves along each axis. A row needn't be one mode throughout, since the field mixes them.

| No field | q along x | q along y | q along z |
| --- | --- | --- | --- |
| 24.1 | 24.2 | 24.9 | 24.2 |
| 27.0 | 27.0 | 27.1 | 27.1 |
| 27.9 | 28.0 | 28.4 | 27.9 |
| 29.0 | 29.3 | 29.1 | 29.0 |
| 30.2 | 30.2 | 30.7 | 30.3 |
| 33.8 | 33.8 | 33.8 | 34.3 |
| 35.7 | 36.0 | 35.9 | 36.1 |
| 41.5 | 41.6 | 42.0 | 41.8 |
| 44.4 | 44.4 | 44.4 | 44.9 |
| 45.2 | 45.4 | 45.5 | 45.6 |
| 47.3 | 47.3 | 47.3 | 47.6 |
| 48.3 | 48.3 | 48.3 | 48.4 |
| 52.0 | 52.7 | 52.1 | 52.7 |
| 52.7 | 53.0 | 52.8 | 53.0 |
| 54.9 | 54.9 | 55.0 | 55.0 |
| 57.1 | 57.1 | 57.1 | 57.2 |
| 57.7 | 57.8 | 58.0 | 58.2 |
| 60.8 | 60.8 | 60.9 | 60.8 |
| 61.0 | 61.1 | 61.2 | 61.3 |
| 63.2 | 63.2 | 63.3 | 63.2 |
| 68.1 | 68.4 | 68.2 | 68.1 |
| 69.6 | 70.1 | 69.6 | 69.6 |
| 70.2 | 70.4 | 70.2 | 70.5 |
| 71.5 | 71.6 | 71.6 | 71.8 |
| 72.7 | 72.8 | 72.7 | 73.1 |
| 73.1 | 73.1 | 73.2 | 74.3 |
| 76.2 | 76.3 | 76.5 | 76.2 |
| 77.4 | 78.6 | 77.5 | 77.4 |
| 80.3 | 80.8 | 80.5 | 80.7 |
| 81.6 | 81.7 | 82.5 | 82.6 |
| 83.5 | 83.5 | 83.5 | 83.6 |
| 86.0 | 86.0 | 86.0 | 86.1 |
| 86.8 | 87.1 | 87.0 | 86.8 |
| 88.1 | 89.0 | 88.1 | 88.2 |
| 89.4 | 89.9 | 90.1 | 89.5 |
| 93.6 | 94.1 | 93.6 | 93.6 |
| 97.4 | 97.4 | 97.4 | 97.8 |
| 112.5 | 115.4 | 116.0 | 112.7 |
| 116.7 | 117.3 | 117.3 | 123.0 |
| 135.1 | 135.1 | 135.2 | 135.2 |
| 138.9 | 139.0 | 139.3 | 139.0 |
| 140.5 | 140.5 | 140.7 | 140.5 |
| 146.4 | 146.4 | 146.4 | 146.4 |
| 149.2 | 149.2 | 149.2 | 149.2 |
| 154.9 | 154.9 | 155.3 | 154.9 |
| 161.6 | 161.6 | 161.7 | 161.6 |
| 176.1 | 176.1 | 176.1 | 176.1 |
| 177.3 | 177.3 | 177.4 | 177.3 |
| 195.8 | 196.0 | 195.8 | 196.0 |
| 201.1 | 201.4 | 201.3 | 201.1 |
| 204.8 | 206.4 | 204.8 | 204.8 |
| 207.2 | 207.4 | 207.2 | 207.2 |
| 215.1 | 215.1 | 215.1 | 215.1 |
| 221.0 | 221.0 | 221.0 | 221.0 |
| 228.3 | 228.5 | 228.3 | 228.4 |
| 231.6 | 231.7 | 232.0 | 231.8 |
| 254.2 | 254.2 | 254.2 | 254.2 |
| 291.2 | 291.3 | 291.2 | 292.1 |
| 299.7 | 299.7 | 299.8 | 299.8 |
| 314.8 | 315.0 | 314.9 | 315.1 |
| 326.2 | 328.1 | 326.5 | 326.8 |
| 369.6 | 380.1 | 369.8 | 369.6 |
| 401.0 | 402.0 | 401.0 | 401.2 |
| 412.1 | 412.1 | 412.4 | 412.1 |
| 415.3 | 415.4 | 415.7 | 415.4 |
| 421.6 | 422.1 | 423.3 | 422.0 |
| 425.7 | 427.6 | 426.3 | 425.8 |
| 450.2 | 451.5 | 450.3 | 450.3 |
| 457.8 | 461.1 | 458.0 | 458.0 |
| 464.0 | 466.1 | 465.5 | 464.6 |
| 469.4 | 470.7 | 479.3 | 469.5 |
| 488.4 | 490.0 | 488.6 | 489.5 |
| 490.7 | 495.6 | 494.2 | 491.2 |
| 505.8 | 505.8 | 506.7 | 505.9 |
| 511.9 | 513.1 | 513.3 | 512.2 |
| 528.5 | 529.4 | 530.7 | 528.6 |
| 535.2 | 535.3 | 538.6 | 535.4 |
| 549.8 | 550.4 | 550.4 | 549.9 |
| 562.8 | 562.8 | 562.9 | 562.8 |
| 564.4 | 569.3 | 565.0 | 564.5 |
| 569.3 | 572.3 | 572.4 | 571.6 |
| 573.6 | 580.4 | 580.7 | 573.8 |
| 582.0 | 582.7 | 584.1 | 582.0 |
| 586.2 | 598.8 | 586.8 | 586.2 |
| 598.8 | 612.0 | 606.9 | 600.7 |
| 614.1 | 614.1 | 616.5 | 614.2 |
| 616.6 | 620.2 | 620.0 | 617.4 |
| 630.0 | 635.6 | 630.1 | 630.1 |
| 636.0 | 638.5 | 677.9 | 636.5 |
| 685.6 | 692.6 | 687.3 | 689.0 |
| 696.9 | 702.4 | 707.7 | 710.8 |
| 713.3 | 714.7 | 714.0 | 727.9 |
| 741.4 | 742.0 | 742.6 | 741.4 |
| 745.7 | 747.5 | 745.7 | 745.8 |
| 755.2 | 755.7 | 755.3 | 756.4 |
| 757.2 | 762.3 | 757.3 | 761.9 |
| 762.5 | 762.9 | 762.9 | 766.6 |
| 771.7 | 772.3 | 772.0 | 774.7 |
| 775.0 | 778.2 | 777.2 | 775.1 |
| 788.1 | 789.9 | 788.1 | 790.8 |
| 792.5 | 793.3 | 792.6 | 792.8 |
| 793.4 | 797.6 | 794.2 | 793.5 |
| 806.3 | 807.0 | 808.5 | 810.2 |
| 818.9 | 829.5 | 823.0 | 822.2 |
| 831.0 | 833.1 | 831.1 | 831.3 |
| 839.0 | 841.9 | 853.9 | 841.5 |
| 863.8 | 871.4 | 877.1 | 873.0 |
| 880.1 | 881.2 | 885.5 | 881.9 |
| 886.4 | 897.1 | 886.9 | 889.0 |
| 908.3 | 909.0 | 913.1 | 917.6 |
| 922.1 | 924.4 | 922.3 | 930.0 |
| 948.5 | 948.7 | 949.8 | 951.2 |
| 954.8 | 955.4 | 955.6 | 975.7 |
| 975.8 | 977.1 | 980.1 | 991.4 |
| 1012.7 | 1014.7 | 1012.7 | 1017.8 |
| 1036.0 | 1036.0 | 1040.7 | 1038.3 |
| 1069.4 | 1069.9 | 1069.4 | 1069.6 |
| 1119.0 | 1120.5 | 1119.1 | 1119.5 |
| 1121.9 | 1128.6 | 1122.3 | 1123.5 |
| 1189.2 | 1189.4 | 1189.9 | 1190.1 |
| 1207.1 | 1210.6 | 1210.6 | 1207.1 |
| 1251.3 | 1251.4 | 1251.4 | 1256.6 |
| 1488.7 | 1488.9 | 1488.8 | 1496.8 |
| 1499.0 | 1504.5 | 1499.0 | 1500.0 |
| 1520.8 | 1521.4 | 1521.0 | 1523.7 |
| 1550.2 | 1552.4 | 1550.5 | 1550.6 |
| 1557.6 | 1558.5 | 1557.6 | 1565.3 |
| 1580.6 | 1584.7 | 1580.6 | 1581.6 |
| 1588.9 | 1603.3 | 1589.1 | 1589.4 |
| 1617.9 | 1620.7 | 1618.9 | 1624.5 |
| 4214.4 | 4214.4 | 4214.6 | 4214.5 |
| 4233.1 | 4233.2 | 4233.1 | 4233.2 |

The Lyddane–Sachs–Teller relation checks the bookkeeping: the product of the squared frequencies with the field, over that without it, has to equal ε(0)/ε∞ along q. Along x the product is 2.523, and 8.018/3.177 = 2.523. Along y the product is 2.504, and 9.807/3.916 = 2.504. Along z the product is 2.400, and 7.997/3.332 = 2.400.

Over all directions the highest polar vibration reaches 4233 cm⁻¹, against 4233 without the field.

### Error bars

The response was calculated again on the same structure in HSE06, from a mesh of 3×2×1, to see how much rests on the functional. That run printed:

```
  ε∞ (high-frequency dielectric tensor):
        3.133775     0.028970     0.006259
        0.028970     3.827654     0.043724
        0.006259     0.043724     3.267930
  Born effective charges Z* (e; rows j = field, columns β = displacement):
    site 0:
         0.03656    0.07180    0.08615
         0.10880   -0.14120    0.00134
         0.09513    0.05960    0.12871
    site 1:
        -1.21268    0.04541   -0.00491
        -0.13413   -0.25320    0.03412
        -0.18145    0.05530   -0.30703
    site 2:
        -0.98130   -0.03361    0.04012
        -0.00997   -1.01088    0.01017
        -0.00479    0.01900   -1.11226
    site 3:
        -0.72609    0.06595   -0.49090
        -0.04258   -0.46366   -0.08529
        -0.30168    0.02790   -0.73720
    site 4:
        -0.67475    0.00563    0.45263
         0.15607   -0.39546   -0.26102
         0.28385   -0.08390   -0.71005
    site 5:
         0.06822   -0.01849    0.04842
        -0.00711   -0.19448    0.19271
         0.04025    0.16420   -0.02261
    site 6:
        -1.19442    0.00157    0.01804
         0.21832   -0.28725   -0.05324
         0.15212    0.01436   -0.34846
    site 7:
        -0.43909   -0.02890    0.11337
        -0.05007   -0.56028    0.14029
         0.32862    0.01798   -1.21499
    site 8:
        -1.01087    0.00829   -0.02858
         0.02018   -1.64023   -0.06657
        -0.02398   -0.08315   -0.97378
    site 9:
        -0.97850   -0.02510   -0.05119
        -0.00404   -1.01667   -0.15300
        -0.03390   -0.11070   -0.82939
    site 10:
        -0.93950    0.07360   -0.01757
         0.04543   -0.88623    0.03726
        -0.00176    0.04522   -1.09984
    site 11:
        -0.59541   -0.02862    0.47224
         0.04132   -0.62456   -0.10722
         0.28938   -0.04639   -0.84853
    site 12:
        -0.95322    0.04187   -0.00079
         0.04297   -1.04484    0.05476
        -0.02410    0.06261   -0.96826
    site 13:
        -0.03381   -0.04843   -0.05721
        -0.05388    0.10662    0.05935
        -0.05739    0.00174   -0.15723
    site 14:
        -0.99138   -0.00444    0.06837
         0.00000   -1.02605    0.12701
         0.06700    0.13657   -0.79718
    site 15:
        -0.95972   -0.07045    0.01972
        -0.03121   -0.89470    0.02885
         0.00529    0.04411   -0.96533
    site 16:
        -0.93791   -0.01894    0.04569
        -0.01751   -1.00666    0.07112
         0.02340    0.07651   -1.04117
    site 17:
        -0.93676   -0.02447   -0.02793
        -0.05264   -0.97783   -0.07301
        -0.01945   -0.02965   -1.16251
    site 18:
        -0.09777    0.01902   -0.04948
         0.00405    0.16662   -0.18715
        -0.04745   -0.18302   -0.03771
    site 19:
        -0.93658    0.01128   -0.15348
        -0.00496   -0.93385    0.05137
        -0.11279    0.03869   -0.83866
    site 20:
        -0.99615    0.04807    0.02470
         0.03066   -0.98696   -0.02028
         0.00485   -0.00646   -0.98031
    site 21:
        -0.43180   -0.00991   -0.14025
        -0.04015   -0.48313   -0.02434
        -0.41848   -0.09969   -1.47459
    site 22:
        -0.91473    0.02495   -0.01461
         0.04074   -1.03332   -0.13630
         0.01440   -0.11326   -1.00800
    site 23:
        -0.99238   -0.01266   -0.09754
        -0.01668   -0.92914    0.00412
        -0.08348    0.02283   -0.90221
    site 24:
        -0.93009    0.02287    0.06596
         0.01616   -0.94941   -0.03680
         0.04224   -0.03775   -1.04633
    site 25:
        -0.93888    0.07744    0.10494
         0.05083   -0.98076   -0.06202
         0.09734   -0.02871   -0.84274
    site 26:
        -0.56844   -0.02479   -0.49060
        -0.14108   -0.53351   -0.25847
        -0.28277   -0.07449   -0.87241
    site 27:
         1.73806   -0.06320   -0.03022
        -0.03699    1.91138    0.07868
        -0.03069    0.03128    1.71499
    site 28:
         1.73946   -0.02374   -0.08335
        -0.02819    1.78179    0.05682
        -0.07462    0.01444    1.57669
    site 29:
         1.74068   -0.01028    0.10419
        -0.01652    1.69915   -0.06796
         0.09284   -0.05954    1.57979
    site 30:
         1.97834   -0.00219   -0.00750
        -0.00667    1.94534    0.02768
        -0.02017   -0.03238    1.64206
    site 31:
         1.77349   -0.13764    0.01384
        -0.16195    1.94085   -0.06812
         0.01870   -0.06018    1.68049
    site 32:
         1.08869    0.04838   -0.05295
         0.03577    1.12343   -0.09906
        -0.04315   -0.08914    1.40620
    site 33:
         1.28555   -0.00836   -0.00564
        -0.02527    1.34226   -0.05660
        -0.02321    0.01318    1.08105
    site 34:
         1.20316   -0.00712    0.00905
         0.00424    0.85798   -0.14184
         0.02151   -0.06680    1.12874
    site 35:
         1.02412    0.01672   -0.00156
         0.02797    0.98278   -0.00416
         0.00746   -0.00681    1.28881
    site 36:
         0.98707    0.01520    0.04253
         0.02671    1.09961    0.18919
         0.04761    0.07566    1.26537
    site 37:
         1.25723    0.05817    0.01786
         0.02917    1.07736   -0.13364
         0.04136    0.01079    0.88939
    site 38:
         1.31961   -0.05207   -0.02849
        -0.00682    1.18547    0.00480
        -0.04691   -0.02810    0.93315
    site 39:
         1.03928    0.04706    0.01179
         0.05208    1.14756    0.14687
         0.02355    0.08582    1.43127
    site 40:
         1.22986    0.00242   -0.00642
         0.00436    0.83816   -0.00349
        -0.00012   -0.01561    1.29169
    site 41:
         0.35629   -0.09066   -0.17909
        -0.03073   -0.52992    0.20325
        -0.33214    0.00139    0.59248
    site 42:
         0.08777    0.01178    0.04484
         0.17161    0.89444    0.04253
         0.07499    0.03886    0.45572
    site 43:
         0.30461    0.05977    0.20966
        -0.03384   -0.17211    0.45840
         0.39307    0.11565    0.77318
    site 44:
         0.11421   -0.03318    0.00613
        -0.17446   -0.14454    0.07889
        -0.00050    0.08204    0.43901
  Z* charge neutrality: 1.166e-5 e pre-enforcement
```

Its mean ε∞ is 3.4098, and its Born charges differ from the first run's by at most 0.049 e. Our DFT code warns that this run's mesh is coarse for a field.

The mean of ε∞ is 3.48 ± 0.03. Worked out again, it changes by 0.024 with ε∞ raised by the program's estimate of its error. With the field's response in HSE06 instead it is 3.41, which the error bar leaves out.

The mean static permittivity is 8.61 ± 0.52. Worked out again, it changes by 0.092 with every frequency raised by 0.11%, as the tests moved the first frozen mode, with its noise added in quadrature; by 0.511 with the Born charges raised by the program's estimate of their error; by 0.024 with ε∞ raised by the program's estimate of its error. In quadrature those give 0.519. With the field's response in HSE06 instead it is 8.64, which the error bar leaves out.

The error bars are numerical, and rounded up. They leave out the functional's own error, which is usually the larger, and all effects of temperature.

```
Our DFT code, r²SCAN, ε∞ and the Born charges: 45 atoms (P1 at rest), 5×3×2 k-points, 500 eV, 108 s on one NVIDIA GB200 GPU
Our DFT code, HSE06, ε∞ and the Born charges: 45 atoms (P1 at rest), 3×2×1 k-points, 500 eV, 67.0 min on 16 CPU threads
```

### Limits

The static value is harmonic, at 0 K and fixed cell shape, and leaves out any conduction by ions or electrons. The gap in r²SCAN is 1.97 eV. Such functionals usually make gaps too narrow, which makes ε∞ too high.

## Raman spectrum: polymorph S10 of Rb9Ca5Sn4H27

### The Raman tensors

A vibration scatters light if it changes the polarisability. The modes are from r²SCAN+rVV10. Third-order perturbation theory in r²SCAN, in our DFT code, gives how a shift of each atom changes the cell's polarisability. It bounds its own error by the change between its k-meshes and by a sum rule.

It returned these slopes of the polarisability in Å², for a shift of each atom along each axis, and 1.1 Å² as the bound on any one's error. They were then made to sum to zero over the atoms, and averaged over the symmetry.

| Atom | Shift | xx | yy | zz | yz | xz | xy |
| --- | --- | --- | --- | --- | --- | --- | --- |
| H1 | x | 1.5403 | 3.8985 | 3.5329 | 1.6221 | 0.3865 | 1.0102 |
| H1 | y | 1.7672 | 10.0527 | 4.7603 | 3.4264 | 0.7947 | -0.2966 |
| H1 | z | 0.5475 | 7.1863 | 5.0348 | 4.2301 | 1.5759 | -0.2223 |
| H2 | x | 9.8368 | 0.0308 | 0.0754 | -1.0558 | 1.4990 | 0.7329 |
| H2 | y | 1.8917 | -2.2701 | 0.0090 | -0.6575 | -0.4673 | 0.1002 |
| H2 | z | 2.1455 | -0.6925 | -0.4461 | -0.5529 | 1.1850 | -0.8413 |
| H3 | x | 0.1665 | 0.3720 | -0.2444 | 0.0476 | -0.4014 | 0.2956 |
| H3 | y | 0.9489 | 0.3890 | 0.0512 | 0.0654 | 0.1327 | -0.1564 |
| H3 | z | -1.6176 | -0.7863 | -2.7448 | 0.1296 | -0.0868 | 0.3358 |
| H4 | x | -5.3504 | -2.5345 | -1.6171 | -0.3504 | -3.1861 | 0.3553 |
| H4 | y | 0.0777 | 2.9082 | -1.3724 | 0.8328 | -0.3544 | -0.0062 |
| H4 | z | -2.3614 | -1.3011 | -3.1942 | -0.7577 | -2.4629 | 0.0449 |
| H5 | x | -5.5183 | -2.5227 | -1.9913 | -2.2046 | 3.1092 | 1.6570 |
| H5 | y | 1.0289 | 1.1434 | 2.9912 | -0.0677 | -1.2400 | 0.1066 |
| H5 | z | 1.9501 | 1.0861 | 1.6114 | 2.9464 | -2.5713 | -1.4173 |
| H6 | x | -0.1598 | -3.8795 | 0.4791 | -0.7047 | -0.3342 | -2.6680 |
| H6 | y | -3.1023 | -27.4368 | -4.2341 | 5.3829 | 0.0374 | -5.7617 |
| H6 | z | 0.2491 | 9.0197 | 2.9743 | -4.0699 | 0.1450 | 1.0756 |
| H7 | x | 9.9192 | -0.8147 | 0.8221 | 0.8254 | -0.9177 | -2.3994 |
| H7 | y | -3.1116 | 1.3777 | 0.1026 | 0.2159 | 0.0891 | -0.1138 |
| H7 | z | -1.4234 | -0.2561 | 0.5651 | -0.2185 | 1.2838 | 0.3416 |
| H8 | x | -0.3084 | 1.5351 | 0.4758 | 0.1698 | -1.8736 | 0.3041 |
| H8 | y | 0.1980 | -0.2974 | 6.4615 | 2.0277 | -0.7174 | 0.1830 |
| H8 | z | 0.5424 | -3.1365 | -11.1783 | 0.6985 | 1.2027 | -0.2321 |
| H9 | x | 0.2021 | 1.8787 | 0.5678 | 0.1945 | -0.0003 | -1.5763 |
| H9 | y | 0.0182 | 8.3300 | 2.0399 | 2.0725 | 0.0334 | 0.3192 |
| H9 | z | 0.3424 | 5.3988 | 0.4947 | 0.1477 | 0.0010 | -0.2094 |
| H10 | x | -0.7589 | -0.0347 | 0.1754 | 0.0253 | -0.2590 | -0.0817 |
| H10 | y | 0.5676 | 0.5830 | 0.6989 | -0.1128 | 0.1349 | -0.0072 |
| H10 | z | 0.2679 | 0.6879 | 1.1815 | 0.5155 | 0.1367 | 0.1580 |
| H11 | x | 0.1496 | 0.3476 | -0.0741 | 0.0246 | 0.6551 | -0.1012 |
| H11 | y | 0.0187 | 0.5466 | 0.1620 | 0.2213 | -0.1665 | -0.0351 |
| H11 | z | 0.5886 | 1.9268 | 2.0850 | 0.0498 | -0.2625 | 0.5439 |
| H12 | x | 4.1924 | 3.3901 | 1.9024 | 0.0916 | -3.0675 | 0.0701 |
| H12 | y | -0.4077 | 0.5650 | -0.2401 | 0.9998 | 0.4103 | -0.0934 |
| H12 | z | -2.0950 | -3.8168 | -3.6343 | -1.2493 | 2.9112 | -0.5119 |
| H13 | x | 0.4518 | 0.6069 | 0.1190 | 0.4590 | 0.4177 | 0.2648 |
| H13 | y | 0.5329 | 0.1360 | 0.0791 | -0.6411 | 0.3869 | 0.4337 |
| H13 | z | -0.7193 | -1.9258 | -1.2668 | 0.0215 | -0.1114 | 0.2677 |
| H14 | x | -2.0411 | -3.0287 | -2.9620 | -0.4816 | -0.6105 | -0.1805 |
| H14 | y | -1.2192 | -11.2862 | -4.5178 | -4.6845 | -0.4805 | 0.4937 |
| H14 | z | -0.7953 | -7.4873 | -4.3867 | -3.6459 | -1.0803 | 0.7411 |
| H15 | x | 0.6750 | 0.0759 | -0.2146 | -0.1155 | -0.5463 | -0.1451 |
| H15 | y | 0.0035 | -0.0749 | -0.3163 | 0.1635 | 0.1957 | -0.0423 |
| H15 | z | 0.0098 | 0.5057 | 1.4886 | -0.0628 | -0.1214 | 0.0886 |
| H16 | x | -0.1203 | -0.1725 | -0.3252 | -0.1135 | 0.1447 | -0.0697 |
| H16 | y | 0.0391 | 0.2825 | 0.0455 | 0.4859 | -0.3163 | 0.0143 |
| H16 | z | 0.8649 | 2.0852 | 2.0011 | 0.2566 | 0.2799 | -0.3157 |
| H17 | x | -0.3239 | -0.3611 | -0.4040 | -0.0841 | 0.2656 | -0.0713 |
| H17 | y | 0.4749 | 0.6055 | 0.6827 | 0.0911 | -0.0476 | 0.0811 |
| H17 | z | 0.6550 | -0.3598 | 1.2434 | 0.2230 | -0.2132 | -0.1550 |
| H18 | x | 0.1862 | 0.0288 | 0.0059 | -0.2608 | -0.0350 | -0.3335 |
| H18 | y | -0.9443 | -0.1418 | -0.7690 | -0.1169 | -0.2045 | -0.1853 |
| H18 | z | -0.8832 | -0.5025 | -2.0397 | 0.3507 | -0.2604 | -0.3596 |
| H19 | x | -0.2371 | 3.4150 | -0.4371 | -0.4582 | 0.4011 | 0.7389 |
| H19 | y | 2.1249 | 28.2442 | 4.3359 | -7.1003 | -0.3187 | 5.5828 |
| H19 | z | -0.3653 | -9.7386 | -1.5197 | 3.1900 | -0.1073 | -1.4771 |
| H20 | x | 0.4439 | -0.2949 | 0.4759 | 0.2397 | -0.5432 | -0.2737 |
| H20 | y | -0.6709 | -0.7412 | -0.6388 | -0.3415 | 0.1780 | 0.2950 |
| H20 | z | -1.7176 | -0.0805 | 0.1400 | -0.0911 | -0.1647 | 0.1843 |
| H21 | x | 0.7924 | 0.6879 | 0.0174 | -0.0495 | -0.3674 | 0.1385 |
| H21 | y | -0.2307 | -0.9481 | -0.5036 | 0.6545 | 0.3744 | -0.1628 |
| H21 | z | -0.5928 | 0.7479 | -0.7442 | 0.5135 | -0.1238 | -0.0591 |
| H22 | x | -0.7258 | 0.3169 | 0.4100 | -0.4249 | 2.2638 | -0.0152 |
| H22 | y | -0.2892 | 2.5731 | -0.5674 | -2.2010 | -0.2377 | 0.0363 |
| H22 | z | -0.9205 | 1.1325 | 14.5182 | 1.7514 | 1.6641 | 0.1834 |
| H23 | x | 0.1659 | 0.2037 | 0.2913 | 0.0686 | 0.3204 | -0.0694 |
| H23 | y | -0.3190 | 0.2720 | -0.2324 | 0.2517 | 0.1260 | 0.0528 |
| H23 | z | 1.0130 | 0.6327 | 1.3450 | 0.5819 | 0.1569 | 0.1706 |
| H24 | x | 1.2238 | 1.2109 | 0.8112 | -0.1487 | 0.3571 | 0.2728 |
| H24 | y | -0.8193 | -1.4104 | -0.2325 | 0.0644 | -0.2790 | 0.4325 |
| H24 | z | -0.5217 | -0.6823 | -1.0964 | 0.6002 | 0.1578 | -0.0706 |
| H25 | x | -0.8373 | -0.5173 | -0.5872 | -0.0385 | 0.0573 | -0.1868 |
| H25 | y | 0.2494 | 0.1027 | -0.0837 | -0.5490 | -0.1231 | -0.2499 |
| H25 | z | 0.3047 | -0.9536 | -0.4435 | 0.8465 | 0.1232 | -0.0583 |
| H26 | x | -0.6252 | -0.3690 | -0.7280 | 0.2073 | -0.3499 | -0.0472 |
| H26 | y | -0.2427 | 0.5127 | 0.2875 | -0.3251 | 0.2529 | 0.0828 |
| H26 | z | -1.1844 | 0.2395 | -0.0283 | 0.6356 | -0.1191 | -0.0065 |
| H27 | x | 4.4355 | 4.1623 | 2.8587 | 1.6564 | 3.4884 | 1.4630 |
| H27 | y | 0.7339 | 2.4951 | 2.5094 | -0.4306 | 0.9554 | 0.4914 |
| H27 | z | 1.9980 | 3.9965 | 3.0672 | 3.8339 | 3.1554 | 0.6972 |
| Ca1 | x | 1.4172 | -0.7490 | 0.0023 | 0.0354 | 0.4935 | 0.0746 |
| Ca1 | y | 1.2867 | 2.8873 | 2.0802 | 0.1484 | -0.2703 | 0.0216 |
| Ca1 | z | 0.4522 | 0.5122 | -0.4311 | -0.7800 | 0.1080 | -0.1732 |
| Ca2 | x | 0.4528 | -0.6650 | 0.4835 | -0.2484 | -0.3549 | -0.1852 |
| Ca2 | y | -0.4414 | -2.9019 | -0.7092 | -0.2004 | -0.2872 | 0.1571 |
| Ca2 | z | -0.1117 | -1.4047 | -2.2319 | -0.8231 | -0.2490 | -0.5646 |
| Ca3 | x | -0.7759 | 0.3450 | -0.7154 | -0.0163 | 0.2663 | -0.0898 |
| Ca3 | y | -0.7420 | 0.2326 | -0.7381 | 0.0349 | -0.3592 | 0.0699 |
| Ca3 | z | 0.8834 | 0.2604 | -0.1092 | -0.6058 | 0.2291 | -0.6044 |
| Ca4 | x | -1.9957 | -0.2285 | -0.1297 | -0.2730 | 0.1308 | 0.7196 |
| Ca4 | y | 0.2380 | 0.4646 | 0.0163 | 0.6667 | -0.2489 | -0.0995 |
| Ca4 | z | 0.6145 | 0.7090 | 0.3258 | -0.4190 | 0.3692 | 0.2997 |
| Ca5 | x | -1.1782 | -0.4103 | 0.4236 | 0.1501 | 0.3603 | -0.1097 |
| Ca5 | y | 0.0003 | 0.6420 | -0.5021 | -0.1979 | 0.0319 | -1.1962 |
| Ca5 | z | 0.2104 | -0.1778 | -1.1455 | -0.6166 | 0.2802 | 0.1964 |
| Rb1 | x | 0.5291 | 0.3739 | -0.0111 | 0.4094 | 0.5304 | -0.3132 |
| Rb1 | y | -0.2208 | -2.9907 | 1.0259 | -0.2347 | -0.0828 | 0.0182 |
| Rb1 | z | 0.1047 | -2.0548 | -1.1186 | 1.4314 | -0.0142 | 0.0733 |
| Rb2 | x | 0.0644 | 0.5302 | 0.2338 | 0.2699 | 0.0278 | 2.4034 |
| Rb2 | y | 2.4849 | 3.9966 | 0.6789 | 1.6982 | -0.0430 | -0.0922 |
| Rb2 | z | 0.2735 | 0.1478 | -1.5746 | -0.7286 | -0.1056 | -0.0314 |
| Rb3 | x | -0.2629 | -0.3959 | 0.7852 | -0.0661 | 1.0903 | -1.4802 |
| Rb3 | y | -1.8901 | -3.6226 | -1.3690 | -0.6837 | 0.2549 | 0.1574 |
| Rb3 | z | 0.6131 | -1.6449 | -3.0670 | -1.2385 | -0.0643 | 0.1596 |
| Rb4 | x | -0.1729 | -0.0309 | -0.8026 | 0.0712 | -0.6350 | 0.0227 |
| Rb4 | y | -0.0050 | -1.6378 | -1.2588 | -0.7350 | 0.0110 | 0.0265 |
| Rb4 | z | -0.1737 | -1.2967 | 0.2820 | -0.7184 | -0.0701 | -0.0954 |
| Rb5 | x | 0.0805 | 0.0978 | 0.3861 | 0.0126 | -0.7245 | -0.1532 |
| Rb5 | y | 0.3277 | 2.4786 | 1.5047 | 0.4887 | 0.1562 | 0.0293 |
| Rb5 | z | -0.1321 | -1.4951 | 0.8148 | 0.0791 | 0.0253 | 0.1264 |
| Rb6 | x | -0.8426 | -0.8171 | -0.6440 | -0.5268 | 1.3505 | -2.7210 |
| Rb6 | y | -1.0243 | -0.9120 | -0.6094 | -0.2215 | -0.1596 | -0.4157 |
| Rb6 | z | 3.5759 | 1.7159 | 1.7158 | 2.1910 | 0.0707 | -0.7498 |
| Rb7 | x | -0.7188 | -0.5042 | -0.9610 | -0.3772 | -1.3682 | 2.4961 |
| Rb7 | y | 0.0706 | -0.6574 | 0.5088 | -0.1572 | -0.0649 | -0.5245 |
| Rb7 | z | -1.9465 | 2.2612 | 0.9805 | 1.3377 | -0.2332 | -0.1274 |
| Rb8 | x | -0.2028 | 0.4624 | -0.1478 | -0.3159 | 0.2080 | 0.1756 |
| Rb8 | y | 0.2066 | 3.4066 | -0.7013 | 0.0410 | 0.1338 | 0.2637 |
| Rb8 | z | 0.9121 | -0.2698 | 0.0745 | -2.0826 | 0.1959 | 0.0661 |
| Rb9 | x | 0.0803 | -0.1527 | 1.1236 | 0.2467 | -1.9694 | 0.1042 |
| Rb9 | y | 0.0285 | -0.1329 | -0.4999 | 0.9848 | 0.2703 | -0.1082 |
| Rb9 | z | -1.2620 | 2.6122 | 2.8502 | -0.6958 | -0.0550 | 0.1678 |
| Sn1 | x | -7.5772 | -5.5418 | 0.0707 | 0.4452 | -1.3782 | 7.1347 |
| Sn1 | y | 0.3679 | 33.6368 | -3.8071 | 1.0508 | 1.0443 | -0.2751 |
| Sn1 | z | -2.9320 | 8.7183 | 23.9000 | 11.2351 | -2.1000 | 1.1491 |
| Sn2 | x | 0.6788 | 1.9496 | -1.2545 | 0.0141 | 6.0820 | -7.5342 |
| Sn2 | y | -2.2053 | -46.6532 | -2.3931 | -9.4055 | 0.1031 | 0.2849 |
| Sn2 | z | 5.8290 | -1.2231 | 2.4820 | -6.0107 | -0.4701 | 0.5940 |
| Sn3 | x | -7.9414 | -1.5827 | -0.3694 | 1.0737 | 2.0662 | -3.2000 |
| Sn3 | y | 2.4437 | -27.1314 | -0.9622 | 7.9844 | -0.0314 | -0.2952 |
| Sn3 | z | 3.0112 | -0.6960 | -24.2313 | -11.9820 | -3.3844 | 0.4042 |
| Sn4 | x | 0.9901 | -0.3126 | -1.9088 | -0.0455 | -7.0496 | 3.5716 |
| Sn4 | y | -0.2446 | 22.3824 | -3.7732 | -0.9897 | 0.3930 | 0.3836 |
| Sn4 | z | -6.2032 | -9.5997 | -4.5438 | -0.4475 | -0.8258 | 0.2129 |

Summing over the atoms with a mode's eigenvector, over the roots of the masses, gives its Raman tensor, in Å²/√amu. A degenerate mode has one for each partner.

| cm⁻¹ | Symmetry | xx | yy | zz | yz | xz | xy |
| --- | --- | --- | --- | --- | --- | --- | --- |
| 24.1 | A | -0.008 | -0.277 | 0.043 | -0.129 | -0.020 | 0.041 |
| 27.0 | A | 0.059 | -0.013 | -0.074 | 0.010 | 0.026 | 0.070 |
| 27.9 | A | 0.008 | -0.183 | -0.026 | -0.094 | 0.080 | -0.145 |
| 29.0 | A | -0.043 | 0.159 | 0.047 | 0.051 | -0.080 | 0.247 |
| 30.2 | A | 0.139 | -0.040 | -0.161 | -0.085 | -0.058 | -0.001 |
| 33.8 | A | -0.276 | -0.026 | -0.072 | 0.315 | -0.001 | -0.032 |
| 35.7 | A | 0.056 | -0.082 | 0.035 | -0.037 | 0.066 | -0.479 |
| 41.5 | A | 0.138 | 0.244 | 0.036 | 0.248 | 0.056 | 0.062 |
| 44.4 | A | 0.059 | 0.527 | 0.014 | 0.225 | 0.051 | -0.150 |
| 45.2 | A | 0.148 | 0.337 | -0.203 | -0.468 | -0.021 | -0.110 |
| 47.3 | A | 0.031 | -0.155 | 0.021 | -0.170 | -0.015 | 0.537 |
| 48.3 | A | -0.077 | 0.112 | -0.387 | 0.049 | -0.075 | 0.270 |
| 52.0 | A | -0.113 | -0.529 | -0.077 | -0.143 | 0.086 | -0.351 |
| 52.7 | A | 0.054 | -0.361 | -0.131 | -0.143 | -0.061 | 0.378 |
| 54.9 | A | 0.088 | -0.196 | 0.085 | 0.042 | -0.004 | 0.029 |
| 57.1 | A | 0.082 | -0.226 | -0.262 | -0.526 | -0.090 | 0.051 |
| 57.7 | A | -0.026 | -0.324 | 0.124 | 0.105 | 0.012 | 0.040 |
| 60.8 | A | -0.062 | -0.285 | 0.137 | 0.101 | -0.033 | -0.115 |
| 61.0 | A | -0.105 | 0.164 | 0.477 | 0.359 | -0.097 | 0.160 |
| 63.2 | A | -0.003 | 0.046 | -0.165 | -0.145 | -0.075 | -0.075 |
| 68.1 | A | 0.191 | 0.227 | 0.299 | 0.555 | -0.062 | 0.156 |
| 69.6 | A | 0.059 | 0.084 | -0.085 | -0.332 | 0.147 | -0.156 |
| 70.2 | A | -0.179 | -0.423 | -0.374 | -0.259 | -0.134 | 0.295 |
| 71.5 | A | 0.066 | 0.374 | 0.333 | 0.713 | 0.114 | -0.153 |
| 72.7 | A | -0.067 | -0.077 | -0.153 | 0.029 | 0.259 | -0.427 |
| 73.1 | A | 0.333 | 0.129 | -0.273 | -0.341 | 0.009 | 0.061 |
| 76.2 | A | -0.207 | -0.588 | 0.104 | 0.116 | 0.138 | 0.033 |
| 77.4 | A | 0.054 | 0.055 | 0.140 | 0.130 | 0.014 | 0.368 |
| 80.3 | A | 0.064 | -0.149 | -0.065 | -0.141 | -0.022 | -0.058 |
| 81.6 | A | -0.048 | 0.125 | 0.142 | 0.343 | 0.043 | -0.038 |
| 83.5 | A | -0.176 | -0.399 | 0.253 | 0.195 | -0.008 | -0.283 |
| 86.0 | A | -0.145 | -0.307 | 0.250 | 0.264 | 0.024 | 0.298 |
| 86.8 | A | 0.153 | -0.112 | -0.784 | -0.624 | 0.044 | -0.167 |
| 88.1 | A | 0.313 | 0.587 | 0.147 | 0.102 | -0.041 | 0.217 |
| 89.4 | A | -0.050 | -0.598 | -1.076 | -0.875 | 0.024 | -0.052 |
| 93.6 | A | 0.005 | 0.352 | 0.496 | 0.353 | 0.125 | -0.482 |
| 97.4 | A | 0.348 | -0.044 | -0.435 | 0.070 | -0.132 | 0.888 |
| 112.5 | A | 0.052 | 0.085 | 0.209 | 0.115 | -0.007 | -0.167 |
| 116.7 | A | 0.013 | 0.228 | -0.119 | 0.273 | 0.085 | 0.083 |
| 135.1 | A | 0.188 | -0.225 | -0.084 | -0.078 | -0.050 | -0.010 |
| 138.9 | A | 0.134 | 4.744 | 0.271 | 0.764 | -0.008 | -0.075 |
| 140.5 | A | 0.071 | 1.166 | 0.118 | 0.094 | -0.015 | -0.052 |
| 146.4 | A | 0.004 | 0.369 | 0.069 | 0.050 | 0.011 | -0.103 |
| 149.2 | A | -0.013 | -3.051 | -0.164 | 0.801 | 0.003 | -0.069 |
| 154.9 | A | 0.178 | 0.828 | 0.483 | -0.089 | 0.080 | -0.042 |
| 161.6 | A | 0.174 | 0.479 | 0.441 | -0.005 | -0.070 | -0.101 |
| 176.1 | A | -0.195 | -2.259 | 1.510 | -0.767 | 0.065 | -0.660 |
| 177.3 | A | -0.198 | 0.058 | -0.136 | 0.138 | -0.025 | 0.144 |
| 195.8 | A | 0.058 | -0.741 | 0.502 | -0.059 | 0.502 | 1.174 |
| 201.1 | A | 0.261 | 0.142 | 0.193 | 0.060 | -0.090 | -0.242 |
| 204.8 | A | 0.137 | 0.358 | -0.098 | 0.326 | 0.454 | 0.120 |
| 207.2 | A | -0.021 | -0.168 | -0.001 | -0.175 | -0.119 | -0.241 |
| 215.1 | A | -0.035 | -0.104 | 0.210 | 0.014 | 0.055 | 0.216 |
| 221.0 | A | -0.517 | 2.065 | -0.032 | 0.866 | -0.159 | 0.614 |
| 228.3 | A | 0.019 | -0.719 | -0.414 | -0.829 | 0.453 | -0.264 |
| 231.6 | A | -0.293 | -0.022 | -0.049 | 0.101 | 0.032 | 0.073 |
| 254.2 | A | 0.206 | 0.103 | 0.335 | 0.084 | -0.015 | -0.024 |
| 291.2 | A | 0.089 | 0.671 | 0.927 | 0.859 | -0.182 | 0.041 |
| 299.7 | A | -0.515 | 0.607 | 0.533 | -1.889 | 0.069 | -0.662 |
| 314.8 | A | 0.667 | -0.383 | 0.952 | -0.969 | -0.711 | -0.365 |
| 326.2 | A | -0.206 | -0.693 | -0.049 | -0.340 | -0.061 | -0.093 |
| 369.6 | A | 0.120 | -1.440 | -0.412 | -0.183 | 0.004 | 1.489 |
| 401.0 | A | 0.441 | 0.380 | 0.364 | 0.207 | -0.012 | 0.076 |
| 412.1 | A | -0.156 | -0.197 | 1.641 | -0.143 | 0.589 | 0.221 |
| 415.3 | A | 1.801 | -1.048 | -1.435 | 0.058 | 0.356 | -0.078 |
| 421.6 | A | -0.148 | -0.106 | 0.033 | 0.372 | 0.315 | 0.084 |
| 425.7 | A | 0.860 | 1.958 | 1.653 | 0.274 | -0.314 | -0.135 |
| 450.2 | A | -0.512 | 2.266 | -0.234 | -0.652 | 0.721 | 1.422 |
| 457.8 | A | -0.108 | 2.158 | -0.051 | 0.100 | 0.164 | 0.458 |
| 464.0 | A | 0.620 | -2.447 | 0.967 | -1.002 | 0.027 | 0.800 |
| 469.4 | A | -0.562 | 2.013 | 0.592 | 1.608 | -0.021 | -0.389 |
| 488.4 | A | 0.948 | 0.294 | 1.654 | 0.293 | 0.401 | 0.334 |
| 490.7 | A | 0.806 | 1.557 | 0.663 | 0.361 | 0.156 | 0.985 |
| 505.8 | A | -0.695 | 1.959 | -3.182 | 0.070 | 0.248 | -0.580 |
| 511.9 | A | -0.276 | -0.045 | 0.035 | 0.196 | 0.484 | -0.085 |
| 528.5 | A | -0.235 | 0.012 | -1.212 | 0.190 | 0.388 | 0.333 |
| 535.2 | A | -0.277 | 2.642 | -2.022 | 0.772 | -0.070 | 0.678 |
| 549.8 | A | 0.632 | 1.298 | 0.136 | 0.288 | -0.389 | -0.136 |
| 562.8 | A | 0.532 | -2.089 | -0.300 | 2.341 | -0.170 | 0.442 |
| 564.4 | A | 0.059 | 1.029 | 0.231 | -0.050 | -0.399 | 0.171 |
| 569.3 | A | -1.191 | -1.107 | -3.173 | -1.351 | -0.074 | -0.275 |
| 573.6 | A | -0.062 | 0.751 | -0.107 | 0.086 | -0.282 | 0.141 |
| 582.0 | A | 0.971 | -0.420 | -1.110 | -2.182 | -0.490 | 0.711 |
| 586.2 | A | 0.627 | 1.887 | 0.349 | 0.105 | -0.102 | -0.081 |
| 598.8 | A | 0.737 | -6.959 | -1.889 | -3.027 | 0.192 | -0.200 |
| 614.1 | A | -0.284 | -5.033 | 1.204 | 0.783 | -0.053 | -0.162 |
| 616.6 | A | 0.247 | -2.145 | -1.530 | -1.407 | -0.795 | 0.516 |
| 630.0 | A | 0.222 | -3.635 | -1.532 | 0.343 | 0.253 | -0.309 |
| 636.0 | A | -0.458 | 0.823 | 0.284 | 0.304 | 0.360 | 0.071 |
| 685.6 | A | -0.374 | -1.046 | 0.705 | -0.540 | -0.193 | 0.215 |
| 696.9 | A | -0.106 | -0.368 | -0.712 | 0.799 | 0.352 | -0.301 |
| 713.3 | A | -0.355 | 3.638 | 1.609 | -0.261 | -0.156 | -0.071 |
| 741.4 | A | 0.405 | -0.368 | -0.328 | -0.448 | 0.131 | 0.696 |
| 745.7 | A | 1.163 | -1.006 | -0.772 | -0.071 | -0.777 | -0.126 |
| 755.2 | A | -0.973 | -0.326 | -0.307 | 0.567 | -1.153 | -0.013 |
| 757.2 | A | 0.827 | -0.470 | -1.294 | -0.899 | 1.906 | -0.317 |
| 762.5 | A | 1.684 | 1.190 | -0.274 | -1.012 | -0.565 | -0.319 |
| 771.7 | A | 2.270 | 0.819 | -0.655 | -0.855 | -0.554 | 0.450 |
| 775.0 | A | -0.282 | 1.743 | -1.161 | -0.486 | 0.091 | -0.218 |
| 788.1 | A | 0.316 | 0.333 | 0.360 | -0.394 | 0.818 | -0.550 |
| 792.5 | A | -1.100 | -0.329 | -0.557 | 0.265 | -0.614 | 0.081 |
| 793.4 | A | -1.103 | -0.770 | 0.431 | 0.378 | 0.697 | -0.536 |
| 806.3 | A | -0.034 | -1.149 | 0.278 | 0.338 | -0.610 | 0.739 |
| 818.9 | A | 0.020 | -0.503 | -0.226 | -0.084 | -0.066 | 0.078 |
| 831.0 | A | -0.444 | -0.306 | 0.133 | -0.367 | -0.014 | 0.288 |
| 839.0 | A | 0.678 | 0.151 | 0.206 | 0.236 | 0.124 | -0.157 |
| 863.8 | A | -0.278 | 0.039 | -1.364 | -0.346 | 0.199 | 0.218 |
| 880.1 | A | 0.171 | 0.926 | 0.173 | -0.259 | -0.250 | -0.452 |
| 886.4 | A | 0.896 | 0.070 | 0.838 | -0.126 | 0.265 | -0.258 |
| 908.3 | A | -0.934 | -0.335 | -0.627 | 0.282 | -0.526 | -0.221 |
| 922.1 | A | -0.361 | -1.068 | -0.693 | -0.049 | -0.351 | -0.326 |
| 948.5 | A | 0.388 | 0.913 | 0.742 | -0.008 | 0.002 | 0.340 |
| 954.8 | A | 0.310 | -0.737 | -0.253 | -0.366 | -0.220 | -0.014 |
| 975.8 | A | 0.628 | 0.364 | 2.333 | 0.043 | -0.098 | 0.170 |
| 1012.7 | A | -2.415 | -2.534 | -3.443 | 0.106 | -0.155 | 0.077 |
| 1036.0 | A | 1.363 | 1.476 | 2.056 | 0.162 | 0.257 | 0.118 |
| 1069.4 | A | 0.471 | 0.727 | -0.022 | 0.130 | 0.149 | 0.011 |
| 1119.0 | A | -0.726 | 0.102 | 0.191 | -0.059 | 0.183 | 0.002 |
| 1121.9 | A | 1.332 | 1.256 | 0.483 | -0.261 | 0.703 | 0.071 |
| 1189.2 | A | 0.689 | 0.652 | 0.118 | 0.089 | 0.037 | -0.065 |
| 1207.1 | A | -0.697 | -0.711 | -0.216 | 0.003 | 0.031 | 0.115 |
| 1251.3 | A | 0.489 | -0.400 | -1.577 | -0.334 | -0.263 | -0.096 |
| 1488.7 | A | 0.707 | 0.267 | -7.448 | -1.021 | -1.414 | 0.062 |
| 1499.0 | A | -0.949 | 1.456 | -1.673 | 0.070 | -5.965 | 0.549 |
| 1520.8 | A | -6.180 | -2.663 | 6.076 | -0.710 | -0.237 | 0.158 |
| 1550.2 | A | -7.785 | 0.643 | -0.867 | -1.121 | 1.956 | 2.461 |
| 1557.6 | A | 3.838 | 4.823 | 15.161 | 0.123 | -0.936 | 0.493 |
| 1580.6 | A | 12.246 | -1.062 | -2.258 | -0.837 | 1.122 | -0.345 |
| 1588.9 | A | 2.772 | 0.905 | 2.661 | 1.963 | -5.634 | -2.312 |
| 1617.9 | A | -6.396 | -7.196 | -8.370 | -4.969 | -3.187 | -0.727 |
| 4214.4 | A | -3.547 | -41.064 | -6.450 | 10.123 | 0.217 | -8.239 |
| 4233.1 | A | 3.278 | 19.393 | 10.415 | 7.379 | 1.945 | -0.142 |

### The lines of a powder

A powder sees only a tensor's mean a and its anisotropy γ, summed in squares over any partners. The activity, here for each primitive cell, is 45a² + 7γ², and the depolarisation ratio is 3γ²/(45a² + 4γ²), which is 0.75 unless the mode keeps the whole symmetry. For the strongest line, at 139 cm⁻¹ (A), a² = 2.9459 and γ² = 22.4047 Å⁴/amu, so 45a² + 7γ² = 289.40. A line's area is the activity times (ν₀ − ν)⁴ (n + 1)/ν, where ν₀ is the laser's 18,797 cm⁻¹ and n is the mode's occupation, here 1.056 at 300 K. These modes include polar ones. Light that is sent straight back makes a wave along its own path, whose field mixes those modes and moves some of their scattering to other frequencies. So the waves were found for 300 directions, and each one's scattering was shared among the modes that it is made of, with a weight of 1/(1 + (Δ/15 cm⁻¹)⁴) for its distance Δ from each. That usually lowers a polar line's activity, and mixing can raise it. The depolarisation ratios are those of the plain tensors. For this line the activity that is seen becomes 291.04. As the share of the light that is sent straight back, this line's is 342 × 10⁻⁹ per cm and steradian.

| cm⁻¹ | Symmetry | a² | γ² | Activity (Å⁴/amu) | Activity seen | Depolarisation | Area (strongest = 100) | Kinetic energy and motion |
| --- | --- | --- | --- | --- | --- | --- | --- | --- |
| 24.1 | A | 0.0065 | 0.145 | 1.31 | 1.49 | 0.50 | 13.4 | Rb 75%, Sn 21% |
| 27.0 | A | 0.0001 | 0.0301 | 0.215 | 0.292 | 0.73 | 2.1 | Rb 49%, Ca 25%, Sn 24% |
| 27.9 | A | 0.0045 | 0.140 | 1.19 | 1.11 | 0.55 | 7.6 | Rb 64%, Sn 28% |
| 29.0 | A | 0.0029 | 0.241 | 1.82 | 1.74 | 0.66 | 11.0 | Sn 47%, Rb 37% |
| 30.2 | A | 0.0004 | 0.100 | 0.719 | 0.791 | 0.72 | 4.6 | Sn 47%, Rb 47% |
| 33.8 | A | 0.0155 | 0.355 | 3.18 | 3.12 | 0.50 | 14.6 | Rb 67%, Sn 30% |
| 35.7 | A | 0 | 0.723 | 5.06 | 5.14 | 0.75 | 21.7 | Rb 57%, Sn 39% |
| 41.5 | A | 0.0193 | 0.238 | 2.54 | 2.87 | 0.39 | 9.1 | Rb 70%, Sn 26% |
| 44.4 | A | 0.0400 | 0.468 | 5.08 | 4.72 | 0.38 | 13.1 | Rb 72%, Sn 22% |
| 45.2 | A | 0.0089 | 0.921 | 6.85 | 6.80 | 0.68 | 18.3 | Rb 51%, Sn 42% |
| 47.3 | A | 0.0012 | 0.985 | 6.95 | 6.87 | 0.74 | 17.0 | Rb 49%, Sn 49% |
| 48.3 | A | 0.0137 | 0.434 | 3.65 | 3.42 | 0.55 | 8.1 | Rb 50%, Sn 45% |
| 52.0 | A | 0.0574 | 0.643 | 7.08 | 6.94 | 0.37 | 14.3 | Rb 84% |
| 52.7 | A | 0.0213 | 0.630 | 5.37 | 5.82 | 0.54 | 11.7 | Rb 72%, Sn 23% |
| 54.9 | A | 0.0001 | 0.0878 | 0.617 | 0.969 | 0.74 | 1.8 | Rb 76%, Sn 18% |
| 57.1 | A | 0.0184 | 0.970 | 7.62 | 6.99 | 0.62 | 12.1 | Rb 70%, Sn 25% |
| 57.7 | A | 0.0057 | 0.194 | 1.61 | 1.94 | 0.56 | 3.3 | Rb 63%, Sn 29% |
| 60.8 | A | 0.0049 | 0.208 | 1.67 | 1.92 | 0.59 | 2.9 | Rb 76%, Sn 16% |
| 61.0 | A | 0.0319 | 0.747 | 6.67 | 6.24 | 0.51 | 9.5 | Rb 71%, Sn 23% |
| 63.2 | A | 0.0016 | 0.134 | 1.01 | 1.12 | 0.66 | 1.6 | Rb 73%, Sn 23% |
| 68.1 | A | 0.0571 | 1.02 | 9.68 | 9.41 | 0.46 | 11.7 | Rb 71%, Sn 26% |
| 69.6 | A | 0.0004 | 0.493 | 3.47 | 3.73 | 0.74 | 4.5 | Rb 73%, Sn 20% |
| 70.2 | A | 0.106 | 0.566 | 8.72 | 7.39 | 0.24 | 8.7 | Rb 83% |
| 71.5 | A | 0.0664 | 1.72 | 15.0 | 16.3 | 0.52 | 18.5 | Rb 78%, Sn 17% |
| 72.7 | A | 0.0098 | 0.757 | 5.74 | 6.12 | 0.65 | 6.7 | Rb 68%, Sn 29% |
| 73.1 | A | 0.0040 | 0.645 | 4.69 | 4.82 | 0.70 | 5.2 | Rb 79%, Sn 16% |
| 76.2 | A | 0.0532 | 0.461 | 5.62 | 4.87 | 0.33 | 4.9 | Rb 75%, Sn 16% |
| 77.4 | A | 0.0068 | 0.465 | 3.57 | 4.02 | 0.64 | 3.9 | Rb 67%, Sn 30% |
| 80.3 | A | 0.0025 | 0.106 | 0.854 | 1.32 | 0.59 | 1.2 | Rb 77%, Ca 16% |
| 81.6 | A | 0.0053 | 0.396 | 3.01 | 2.35 | 0.65 | 2.1 | Rb 68%, Ca 18% |
| 83.5 | A | 0.0115 | 0.684 | 5.31 | 5.33 | 0.63 | 4.5 | Rb 82% |
| 86.0 | A | 0.0045 | 0.723 | 5.27 | 5.68 | 0.70 | 4.6 | Rb 66%, Ca 24% |
| 86.8 | A | 0.0614 | 1.96 | 16.5 | 17.3 | 0.55 | 13.7 | Rb 58%, Sn 34% |
| 88.1 | A | 0.122 | 0.325 | 7.75 | 17.9 | 0.14 | 13.8 | Rb 84% |
| 89.4 | A | 0.330 | 3.10 | 36.6 | 25.1 | 0.34 | 18.9 | Rb 65%, Sn 26% |
| 93.6 | A | 0.0808 | 1.31 | 12.8 | 13.3 | 0.44 | 9.2 | Rb 74%, Sn 24% |
| 97.4 | A | 0.0019 | 2.89 | 20.3 | 19.8 | 0.74 | 12.7 | H 80%; shifts H₂ groups |
| 112.5 | A | 0.0133 | 0.144 | 1.61 | 2.07 | 0.37 | 1.0 | Ca 83% |
| 116.7 | A | 0.0017 | 0.357 | 2.58 | 3.34 | 0.71 | 1.6 | Ca 58%, Rb 37% |
| 135.1 | A | 0.0016 | 0.158 | 1.18 | 1.16 | 0.67 | 0.4 | Ca 94% |
| 138.9 | A | 2.95 | 22.4 | 289 | 291 | 0.30 | 100.0 | Sn 94% |
| 140.5 | A | 0.204 | 1.19 | 17.5 | 14.1 | 0.26 | 4.7 | Ca 90% |
| 146.4 | A | 0.0218 | 0.153 | 2.05 | 1.72 | 0.29 | 0.5 | Ca 91% |
| 149.2 | A | 1.16 | 10.7 | 127 | 127 | 0.34 | 38.7 | Sn 89% |
| 154.9 | A | 0.246 | 0.366 | 13.6 | 13.5 | 0.09 | 3.9 | Ca 91% |
| 161.6 | A | 0.133 | 0.128 | 6.88 | 6.74 | 0.06 | 1.8 | Ca 92% |
| 176.1 | A | 0.0991 | 13.8 | 101 | 101 | 0.69 | 23.2 | H 88%; shifts H₂ groups |
| 177.3 | A | 0.0084 | 0.175 | 1.60 | 1.62 | 0.49 | 0.4 | Ca 93% |
| 195.8 | A | 0.0036 | 6.09 | 42.8 | 43.1 | 0.75 | 8.3 | H 93%; shifts H₂ groups |
| 201.1 | A | 0.0395 | 0.222 | 3.33 | 3.60 | 0.25 | 0.7 | Ca 93% |
| 204.8 | A | 0.0175 | 1.14 | 8.75 | 7.66 | 0.64 | 1.4 | H 92% |
| 207.2 | A | 0.0040 | 0.335 | 2.52 | 3.21 | 0.66 | 0.6 | Ca 93% |
| 215.1 | A | 0.0006 | 0.232 | 1.65 | 1.58 | 0.73 | 0.3 | Ca 96% |
| 221.0 | A | 0.255 | 9.11 | 75.3 | 75.2 | 0.57 | 11.9 | H 98%; shifts H₂ groups |
| 228.3 | A | 0.138 | 3.30 | 29.3 | 29.2 | 0.51 | 4.4 | H 95% |
| 231.6 | A | 0.0147 | 0.117 | 1.48 | 1.47 | 0.31 | 0.2 | Ca 90% |
| 254.2 | A | 0.0461 | 0.0638 | 2.52 | 2.49 | 0.08 | 0.3 | Ca 95% |
| 291.2 | A | 0.316 | 2.87 | 34.3 | 34.1 | 0.34 | 3.5 | H 99%; shifts H₂ groups |
| 299.7 | A | 0.0435 | 13.2 | 94.5 | 95.0 | 0.72 | 9.3 | H 99%; shifts H₂ groups |
| 314.8 | A | 0.170 | 6.22 | 51.1 | 50.7 | 0.57 | 4.6 | H 99% |
| 326.2 | A | 0.0999 | 0.722 | 9.55 | 9.31 | 0.29 | 0.8 | H 88% |
| 369.6 | A | 0.333 | 8.64 | 75.5 | 66.0 | 0.52 | 4.7 | H 100% |
| 401.0 | A | 0.156 | 0.151 | 8.08 | 8.18 | 0.06 | 0.5 | H 95% |
| 412.1 | A | 0.184 | 4.55 | 40.2 | 43.3 | 0.52 | 2.7 | H 100% |
| 415.3 | A | 0.0517 | 9.78 | 70.8 | 66.2 | 0.71 | 4.0 | H 100% |
| 421.6 | A | 0.0054 | 0.761 | 5.57 | 14.5 | 0.69 | 0.9 | H 98% |
| 425.7 | A | 2.22 | 1.54 | 111 | 103 | 0.04 | 6.1 | H 98% |
| 450.2 | A | 0.257 | 15.9 | 123 | 128 | 0.63 | 7.0 | H 100%; turns H₂ groups |
| 457.8 | A | 0.444 | 5.75 | 60.2 | 74.5 | 0.40 | 4.0 | H 99% |
| 464.0 | A | 0.0822 | 15.5 | 112 | 112 | 0.71 | 5.8 | H 99% |
| 469.4 | A | 0.464 | 13.2 | 113 | 95.9 | 0.54 | 4.9 | H 98% |
| 488.4 | A | 0.932 | 2.46 | 59.2 | 53.5 | 0.14 | 2.6 | H 99% |
| 490.7 | A | 1.02 | 4.07 | 74.3 | 65.7 | 0.20 | 3.2 | H 99% |
| 505.8 | A | 0.409 | 21.0 | 166 | 161 | 0.62 | 7.5 | H 99% |
| 511.9 | A | 0.0091 | 0.918 | 6.83 | 13.3 | 0.67 | 0.6 | H 99% |
| 528.5 | A | 0.229 | 2.15 | 25.3 | 33.5 | 0.34 | 1.5 | H 99% |
| 535.2 | A | 0.0131 | 19.8 | 139 | 131 | 0.74 | 5.7 | H 99% |
| 549.8 | A | 0.474 | 1.78 | 33.8 | 32.6 | 0.19 | 1.4 | H 99% |
| 562.8 | A | 0.383 | 22.5 | 175 | 177 | 0.63 | 7.1 | H 99% |
| 564.4 | A | 0.193 | 1.38 | 18.3 | 50.0 | 0.29 | 2.0 | H 97% |
| 569.3 | A | 3.33 | 9.82 | 218 | 118 | 0.16 | 4.7 | H 99% |
| 573.6 | A | 0.0376 | 1.02 | 8.84 | 37.6 | 0.53 | 1.5 | H 98% |
| 582.0 | A | 0.0348 | 19.9 | 141 | 114 | 0.74 | 4.4 | H 99% |
| 586.2 | A | 0.910 | 2.10 | 55.7 | 80.6 | 0.13 | 3.1 | H 98% |
| 598.8 | A | 7.31 | 73.6 | 844 | 656 | 0.35 | 24.4 | H 99% |
| 614.1 | A | 1.88 | 33.8 | 321 | 296 | 0.46 | 10.7 | H 99% |
| 616.6 | A | 1.31 | 13.3 | 152 | 212 | 0.36 | 7.6 | H 100%; turns H₂ groups |
| 630.0 | A | 2.72 | 12.0 | 206 | 165 | 0.21 | 5.7 | H 99% |
| 636.0 | A | 0.0467 | 1.92 | 15.6 | 46.4 | 0.59 | 1.6 | H 98% |
| 685.6 | A | 0.0569 | 3.46 | 26.8 | 20.2 | 0.63 | 0.6 | H 98% |
| 696.9 | A | 0.156 | 2.84 | 26.9 | 39.1 | 0.46 | 1.2 | H 98% |
| 713.3 | A | 2.66 | 12.3 | 205 | 146 | 0.22 | 4.3 | H 99% |
| 741.4 | A | 0.0094 | 2.67 | 19.1 | 21.3 | 0.72 | 0.6 | H 99% |
| 745.7 | A | 0.0420 | 6.12 | 44.7 | 46.0 | 0.70 | 1.3 | H 99% |
| 755.2 | A | 0.287 | 5.39 | 50.6 | 84.3 | 0.47 | 2.3 | H 99% |
| 757.2 | A | 0.0975 | 17.1 | 124 | 90.2 | 0.70 | 2.5 | H 99% |
| 762.5 | A | 0.751 | 7.45 | 85.9 | 90.0 | 0.35 | 2.5 | H 99% |
| 771.7 | A | 0.658 | 10.1 | 101 | 85.5 | 0.43 | 2.3 | H 99% |
| 775.0 | A | 0.0101 | 7.53 | 53.2 | 45.5 | 0.74 | 1.2 | H 99% |
| 788.1 | A | 0.113 | 3.38 | 28.8 | 24.6 | 0.55 | 0.6 | H 99% |
| 792.5 | A | 0.438 | 1.83 | 32.6 | 35.0 | 0.20 | 0.9 | H 100% |
| 793.4 | A | 0.231 | 4.70 | 43.3 | 46.8 | 0.48 | 1.2 | H 99% |
| 806.3 | A | 0.0912 | 4.78 | 37.6 | 28.2 | 0.62 | 0.7 | H 99% |
| 818.9 | A | 0.0558 | 0.257 | 4.31 | 6.22 | 0.22 | 0.2 | H 98% |
| 831.0 | A | 0.0423 | 0.927 | 8.40 | 8.26 | 0.50 | 0.2 | H 100% |
| 839.0 | A | 0.119 | 0.539 | 9.12 | 10.1 | 0.22 | 0.2 | H 99% |
| 863.8 | A | 0.286 | 2.24 | 28.6 | 22.3 | 0.31 | 0.5 | H 98% |
| 880.1 | A | 0.179 | 1.57 | 19.1 | 21.0 | 0.33 | 0.5 | H 99% |
| 886.4 | A | 0.362 | 1.10 | 23.9 | 14.6 | 0.16 | 0.3 | H 100% |
| 908.3 | A | 0.399 | 1.48 | 28.3 | 26.2 | 0.19 | 0.6 | H 99% |
| 922.1 | A | 0.500 | 1.07 | 30.0 | 24.2 | 0.12 | 0.5 | H 99% |
| 948.5 | A | 0.464 | 0.563 | 24.8 | 15.7 | 0.07 | 0.3 | H 99% |
| 954.8 | A | 0.0513 | 1.37 | 11.9 | 13.0 | 0.53 | 0.3 | H 99% |
| 975.8 | A | 1.23 | 3.55 | 80.1 | 88.9 | 0.15 | 1.8 | H 99% |
| 1012.7 | A | 7.82 | 1.07 | 360 | 340 | 0.01 | 6.5 | H 99% |
| 1036.0 | A | 2.66 | 0.733 | 125 | 105 | 0.02 | 1.9 | H 99% |
| 1069.4 | A | 0.154 | 0.552 | 10.8 | 11.0 | 0.18 | 0.2 | H 99% |
| 1119.0 | A | 0.0208 | 0.878 | 7.08 | 18.8 | 0.59 | 0.3 | H 99% |
| 1121.9 | A | 1.05 | 2.36 | 63.7 | 50.2 | 0.13 | 0.8 | H 99% |
| 1189.2 | A | 0.237 | 0.347 | 13.1 | 14.4 | 0.09 | 0.2 | H 99% |
| 1207.1 | A | 0.293 | 0.281 | 15.1 | 13.4 | 0.06 | 0.2 | H 100% |
| 1251.3 | A | 0.246 | 3.79 | 37.6 | 37.3 | 0.43 | 0.5 | H 99% |
| 1488.7 | A | 4.66 | 72.2 | 715 | 670 | 0.43 | 7.7 | H 99%; stretches Sn–H |
| 1499.0 | A | 0.151 | 116 | 817 | 931 | 0.74 | 10.6 | H 99%; stretches Sn–H |
| 1520.8 | A | 0.851 | 121 | 887 | 881 | 0.70 | 9.9 | H 99%; stretches Sn–H |
| 1550.2 | A | 7.13 | 94.0 | 979 | 1084 | 0.40 | 11.8 | H 99%; stretches Sn–H |
| 1557.6 | A | 63.1 | 121 | 3687 | 3535 | 0.11 | 38.4 | H 99%; stretches Sn–H |
| 1580.6 | A | 8.85 | 201 | 1803 | 1742 | 0.50 | 18.5 | H 99%; stretches Sn–H |
| 1588.9 | A | 4.46 | 126 | 1084 | 1052 | 0.54 | 11.1 | H 99%; stretches Sn–H |
| 1617.9 | A | 53.6 | 109 | 3175 | 2872 | 0.11 | 29.6 | H 99%; stretches Sn–H |
| 4214.4 | A | 290 | 1818 | 25764 | 25880 | 0.27 | 53.2 | H 100%; stretches H–H |
| 4233.1 | A | 122 | 370 | 8066 | 8018 | 0.16 | 16.3 | H 100%; stretches H–H |

The Raman tensors are static ones, which hold for a laser well below the crystal's electronic transitions. On its k-mesh, r²SCAN+rVV10 gives a gap of 1.92 eV and a smallest direct gap of 1.93 eV. The r²SCAN run for the field gives a gap of 1.97 eV on its own mesh. HSE06 gives 2.35 eV, on the mesh of its run in a field. The laser's 2.33 eV lies within the range of these gaps, so the light may be absorbed, and the scattering may be resonant or nearly so.

These gaps are only a guide to where absorption starts, since semilocal functionals tend to make gaps too small, a k-mesh can miss the band edges, and excitons are left out. The modes' frequencies and symmetries don't depend on the laser, but the strengths are those of scattering far from resonance, and a spectrum measured with this laser may have different ones.

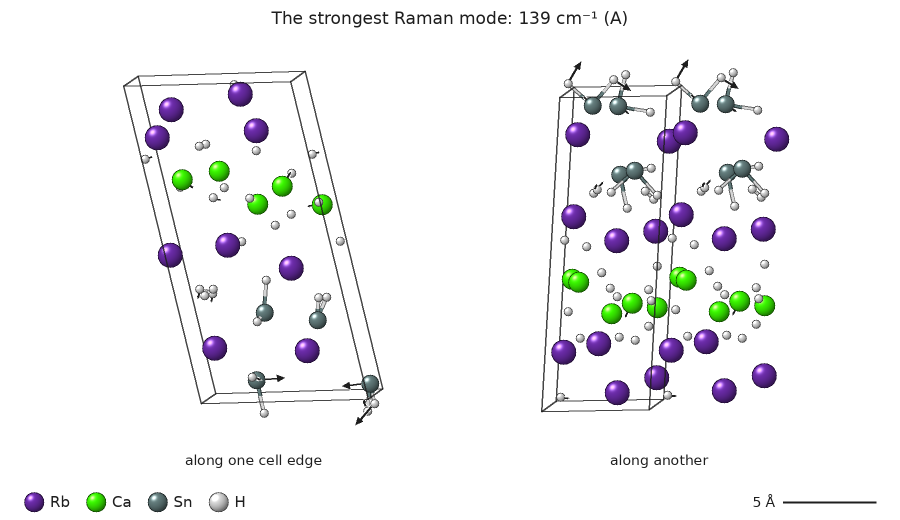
The strongest Raman mode of polymorph S10 of Rb9Ca5Sn4H27, at 139 cm⁻¹ (A). Its kinetic energy and motion: Sn 94%. The arrows give the atoms' displacements, much enlarged and seen along two edges of the cell. Those under 15% of the largest are left out.

With each line a Lorentzian of 6 cm⁻¹, an assumed width, the spectrum's peaks are as follows, in % of the tallest.

| cm⁻¹ | Height |
| --- | --- |
| 29 | 35.4 |
| 35 | 43.4 |
| 46 | 56.7 |
| 52 | 45.3 |
| 71 | 49.1 |
| 88 | 49.1 |
| 116 | 5.5 |
| 139 | 100.0 |
| 149 | 45.5 |
| 176 | 23.5 |
| 196 | 9.3 |
| 221 | 12.3 |
| 228 | 6.3 |
| 254 | 0.8 |
| 292 | 4.5 |
| 300 | 9.3 |
| 315 | 4.9 |
| 326 | 1.3 |
| 370 | 4.6 |
| 402 | 1.1 |
| 415 | 5.8 |
| 426 | 6.6 |
| 450 | 7.6 |
| 458 | 6.1 |
| 464 | 7.7 |
| 469 | 6.6 |
| 490 | 5.3 |
| 506 | 7.5 |
| 535 | 5.9 |
| 550 | 2.3 |
| 563 | 9.6 |
| 569 | 7.3 |
| 582 | 6.6 |
| 599 | 23.7 |
| 615 | 15.8 |
| 630 | 6.6 |
| 686 | 0.9 |
| 697 | 1.4 |
| 713 | 4.2 |
| 746 | 1.9 |
| 756 | 4.8 |
| 762 | 3.6 |
| 772 | 3.2 |
| 793 | 2.3 |
| 806 | 0.9 |
| 819 | 0.3 |
| 831 | 0.3 |
| 839 | 0.3 |
| 864 | 0.6 |
| 880 | 0.6 |
| 886 | 0.5 |
| 908 | 0.6 |
| 922 | 0.6 |
| 949 | 0.4 |
| 954 | 0.4 |
| 976 | 1.7 |
| 1013 | 6.1 |
| 1036 | 1.9 |
| 1069 | 0.2 |
| 1122 | 1.0 |
| 1189 | 0.2 |
| 1207 | 0.2 |
| 1251 | 0.5 |
| 1489 | 8.2 |
| 1499 | 10.8 |
| 1521 | 9.8 |
| 1551 | 16.8 |
| 1558 | 37.7 |
| 1581 | 19.3 |
| 1589 | 13.0 |
| 1618 | 27.7 |
| 4214 | 49.5 |
| 4233 | 16.3 |

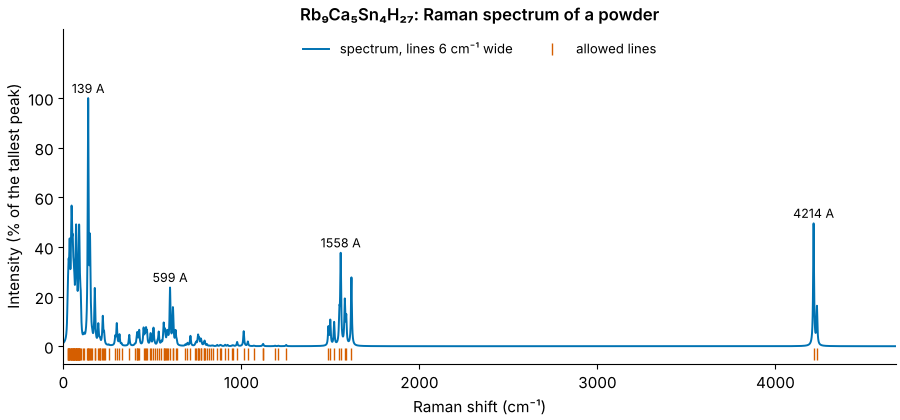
The Stokes Raman spectrum of a powder of polymorph S10 of Rb9Ca5Sn4H27, for a laser at 532 nm and 300 K, with resonance left out, with an assumed width of 6 cm⁻¹. The ticks mark every real line that symmetry allows.

### Error bars

The program's bound of 1.1 Å² is 2% of the largest slope, 46.7 Å². An area goes as a slope's square, so the strongest lines' areas are within about 5%, and weak lines' less well.

The error bars are numerical, and rounded up. They leave out the functional's own error, which is usually the larger, and all effects of temperature.

```
Our DFT code, r²SCAN, the Raman tensors by third-order perturbation theory: 45 atoms (P1 at rest), 4×3×2 k-points, 500 eV, 9.9 min on one NVIDIA GB200 GPU
```

### Limits

The polarisability is the static one. Widths are assumed, and overtones and longitudinal lines are left out.

## The vibrations under pressure: polymorph S10 of Rb9Ca5Sn4H27

The modes are from r²SCAN+rVV10, in our DFT code.

Pressure shortens bonds and usually raises their frequencies, and a mode that falls instead may point to a coming distortion. The elastic constants and the atoms' shifts under strain, from strained cells, gave the cell and the atoms for a small pressure of each sign. Each of those cells then had its force constants calculated as the relaxed one had, by displacements of 0.015 Å in r²SCAN+rVV10, in our DFT code.

### The squeezed cell

Its vectors, as rows in Å, are:

```
 5.9208   0.0074   0.0028
-2.7461   8.6952  -0.0031
-0.1882  -4.0162  17.0936
```

It returned this stress in GPa, positive in tension:

```
-0.1632  -0.0011  -0.0001
-0.0011  -0.1619   0.0000
-0.0001   0.0000  -0.1633
```

So its pressure is +0.1631 GPa from the relaxed cell's -0.0003, at a volume -1.20% from it. The largest force left on an atom is 7.8 meV/Å. Its displaced cells returned these forces in eV/Å, with the shifts in Å:

```
at rest
H1 0.00030 0.00119 0.00193
H2 -0.00137 0.00041 0.00063
H3 -0.00033 0.00010 0.00045
H4 0.00103 -0.00005 -0.00015
H5 0.00107 0.00050 -0.00029
H6 0.00070 0.00734 -0.00268
H7 -0.00138 -0.00026 0.00013
H8 -0.00037 0.00033 0.00081
H9 -0.00020 0.00017 -0.00013
H10 0.00030 -0.00018 -0.00007
H11 -0.00013 0.00015 0.00030
H12 -0.00178 0.00035 0.00037
H13 0.00005 0.00018 -0.00046
H14 0.00061 -0.00096 -0.00025
H15 -0.00075 0.00052 -0.00024
H16 -0.00009 0.00003 0.00063
H17 -0.00052 -0.00026 -0.00015
H18 0.00006 0.00053 0.00018
H19 0.00024 -0.00727 0.00287
H20 0.00044 0.00009 -0.00037
H21 -0.00004 0.00006 -0.00079
H22 0.00032 -0.00045 -0.00203
H23 0.00027 0.00006 0.00002
H24 0.00005 -0.00042 0.00015
H25 0.00007 -0.00002 0.00020
H26 -0.00028 0.00006 -0.00050
H27 -0.00095 -0.00025 -0.00021
Ca1 0.00005 0.00133 0.00146
Ca2 0.00228 -0.00051 -0.00041
Ca3 -0.00281 -0.00182 0.00078
Ca4 0.00086 0.00232 -0.00023
Ca5 -0.00015 -0.00136 -0.00063
Rb1 0.00030 -0.00008 -0.00017
Rb2 0.00009 0.00013 -0.00063
Rb3 -0.00073 0.00020 -0.00057
Rb4 0.00025 0.00047 -0.00095
Rb5 0.00013 -0.00037 -0.00019
Rb6 0.00147 0.00027 0.00037
Rb7 -0.00002 0.00141 -0.00086
Rb8 -0.00014 -0.00065 0.00055
Rb9 -0.00034 -0.00029 0.00090
Sn1 0.00293 -0.00129 -0.00185
Sn2 -0.00078 -0.00078 0.00158
Sn3 -0.00095 0.00106 0.00245
Sn4 0.00024 -0.00201 -0.00195

H1 moved by 0.01500 0.00002 0.00001
H1 -0.12684 -0.16195 -0.11694
H2 -0.00141 0.00044 0.00057
H3 -0.00035 0.00017 0.00047
H4 0.00100 -0.00005 -0.00023
H5 0.00080 0.00072 -0.00021
H6 0.00085 0.00664 -0.00247
H7 -0.00169 -0.00013 0.00001
H8 -0.00037 0.00035 0.00072
H9 -0.00020 0.00017 -0.00022
H10 0.00029 -0.00015 -0.00011
H11 -0.00013 0.00017 0.00018
H12 -0.00175 0.00034 0.00028
H13 -0.00004 0.00028 -0.00064
H14 0.12490 0.16393 0.12096
H15 -0.00072 0.00056 -0.00038
H16 -0.00009 0.00004 0.00052
H17 -0.00052 -0.00026 -0.00026
H18 0.00093 0.00009 -0.00117
H19 0.00079 -0.00685 0.00273
H20 0.00036 0.00008 -0.00045
H21 -0.00002 0.00000 -0.00088
H22 0.00011 -0.00026 -0.00194
H23 0.00026 0.00006 -0.00006
H24 0.00000 -0.00053 0.00014
H25 0.00015 -0.00021 0.00016
H26 -0.00024 0.00002 -0.00045
H27 -0.00085 -0.00020 -0.00020
Ca1 0.00005 0.00137 0.00144
Ca2 0.00226 -0.00060 -0.00027
Ca3 -0.00280 -0.00184 0.00095
Ca4 0.00086 0.00237 -0.00011
Ca5 -0.00002 -0.00104 -0.00001
Rb1 0.00228 -0.00019 -0.00169
Rb2 0.00009 0.00014 -0.00053
Rb3 -0.00074 0.00018 -0.00045
Rb4 0.00024 0.00046 -0.00083
Rb5 0.00013 -0.00035 -0.00005
Rb6 0.00147 0.00024 0.00041
Rb7 -0.00010 0.00118 -0.00114
Rb8 -0.00021 -0.00158 0.00087
Rb9 -0.00050 -0.00020 0.00059
Sn1 0.00298 -0.00133 -0.00175
Sn2 -0.00077 -0.00075 0.00165
Sn3 -0.00050 0.00053 0.00290
Sn4 0.00005 -0.00209 -0.00212

H1 moved by -0.01500 -0.00002 -0.00001
H1 0.12193 0.17032 0.12528
H2 -0.00132 0.00038 0.00068
H3 -0.00031 0.00003 0.00044
H4 0.00106 -0.00004 -0.00007
H5 0.00134 0.00027 -0.00037
H6 0.00054 0.00802 -0.00289
H7 -0.00108 -0.00039 0.00026
H8 -0.00037 0.00031 0.00089
H9 -0.00020 0.00018 -0.00005
H10 0.00031 -0.00020 -0.00002
H11 -0.00013 0.00013 0.00041
H12 -0.00181 0.00036 0.00047
H13 0.00015 0.00008 -0.00028
H14 -0.11817 -0.17180 -0.12598
H15 -0.00078 0.00048 -0.00010
H16 -0.00010 0.00001 0.00073
H17 -0.00052 -0.00025 -0.00005
H18 -0.00076 0.00095 0.00150
H19 -0.00030 -0.00770 0.00300
H20 0.00052 0.00010 -0.00030
H21 -0.00006 0.00012 -0.00071
H22 0.00053 -0.00064 -0.00210
H23 0.00027 0.00007 0.00010
H24 0.00010 -0.00031 0.00015
H25 -0.00001 0.00016 0.00025
H26 -0.00031 0.00009 -0.00055
H27 -0.00105 -0.00029 -0.00021
Ca1 0.00006 0.00129 0.00148
Ca2 0.00229 -0.00042 -0.00055
Ca3 -0.00282 -0.00179 0.00062
Ca4 0.00087 0.00226 -0.00035
Ca5 -0.00028 -0.00168 -0.00122
Rb1 -0.00169 0.00003 0.00139
Rb2 0.00009 0.00011 -0.00073
Rb3 -0.00073 0.00023 -0.00069
Rb4 0.00025 0.00048 -0.00106
Rb5 0.00012 -0.00039 -0.00033
Rb6 0.00147 0.00030 0.00032
Rb7 0.00005 0.00163 -0.00059
Rb8 -0.00008 0.00027 0.00023
Rb9 -0.00018 -0.00039 0.00120
Sn1 0.00287 -0.00125 -0.00194
Sn2 -0.00078 -0.00081 0.00151
Sn3 -0.00139 0.00158 0.00200
Sn4 0.00042 -0.00191 -0.00177

H1 moved by -0.00452 0.01430 -0.00001
H1 -0.11606 -0.18906 -0.12765
H2 -0.00140 0.00044 0.00060
H3 -0.00033 -0.00008 0.00058
H4 0.00102 -0.00003 -0.00021
H5 0.00087 0.00126 0.00051
H6 0.00053 0.00791 -0.00286
H7 -0.00171 0.00038 -0.00006
H8 -0.00040 0.00036 0.00082
H9 -0.00020 0.00016 -0.00016
H10 0.00029 -0.00016 -0.00006
H11 -0.00013 0.00016 0.00026
H12 -0.00176 0.00038 0.00031
H13 -0.00002 0.00024 -0.00056
H14 0.11943 0.18223 0.13004
H15 -0.00073 0.00054 -0.00030
H16 -0.00009 0.00003 0.00059
H17 -0.00052 -0.00026 -0.00019
H18 -0.00055 0.00171 -0.00052
H19 0.00003 -0.00769 0.00302
H20 0.00039 0.00011 -0.00035
H21 -0.00003 0.00002 -0.00083
H22 0.00059 -0.00069 -0.00186
H23 0.00027 0.00006 -0.00001
H24 0.00003 -0.00050 0.00012
H25 0.00010 -0.00011 0.00014
H26 -0.00027 0.00003 -0.00047
H27 -0.00096 -0.00060 -0.00026
Ca1 0.00007 0.00142 0.00140
Ca2 0.00226 -0.00056 -0.00037
Ca3 -0.00280 -0.00182 0.00083
Ca4 0.00085 0.00233 -0.00017
Ca5 -0.00009 -0.00116 -0.00025
Rb1 -0.00050 -0.00059 0.00012
Rb2 0.00009 0.00015 -0.00059
Rb3 -0.00074 0.00018 -0.00052
Rb4 0.00024 0.00046 -0.00091
Rb5 0.00013 -0.00036 -0.00014
Rb6 0.00144 0.00032 0.00033
Rb7 -0.00024 0.00133 -0.00046
Rb8 -0.00041 0.00182 -0.00111
Rb9 -0.00016 0.00048 0.00098
Sn1 0.00302 -0.00131 -0.00182
Sn2 -0.00079 -0.00082 0.00165
Sn3 -0.00132 0.00140 0.00216
Sn4 0.00055 -0.00015 -0.00174

H1 moved by 0.00452 -0.01430 0.00001
H1 0.12524 0.18959 0.13739
H2 -0.00133 0.00038 0.00066
H3 -0.00033 0.00028 0.00032
H4 0.00105 -0.00006 -0.00010
H5 0.00127 -0.00028 -0.00109
H6 0.00086 0.00677 -0.00249
H7 -0.00104 -0.00089 0.00033
H8 -0.00034 0.00030 0.00079
H9 -0.00021 0.00018 -0.00011
H10 0.00031 -0.00019 -0.00007
H11 -0.00013 0.00014 0.00033
H12 -0.00180 0.00032 0.00043
H13 0.00012 0.00011 -0.00036
H14 -0.12677 -0.18230 -0.13653
H15 -0.00077 0.00050 -0.00018
H16 -0.00009 0.00002 0.00067
H17 -0.00052 -0.00025 -0.00012
H18 0.00066 -0.00063 0.00087
H19 0.00045 -0.00685 0.00271
H20 0.00048 0.00007 -0.00039
H21 -0.00004 0.00010 -0.00075
H22 0.00006 -0.00021 -0.00219
H23 0.00027 0.00007 0.00005
H24 0.00007 -0.00034 0.00018
H25 0.00004 0.00007 0.00027
H26 -0.00028 0.00008 -0.00052
H27 -0.00095 0.00011 -0.00015
Ca1 0.00003 0.00124 0.00152
Ca2 0.00229 -0.00046 -0.00045
Ca3 -0.00282 -0.00181 0.00074
Ca4 0.00088 0.00230 -0.00029
Ca5 -0.00021 -0.00157 -0.00100
Rb1 0.00109 0.00041 -0.00045
Rb2 0.00009 0.00010 -0.00067
Rb3 -0.00073 0.00022 -0.00062
Rb4 0.00025 0.00048 -0.00098
Rb5 0.00012 -0.00038 -0.00024
Rb6 0.00149 0.00023 0.00041
Rb7 0.00020 0.00149 -0.00124
Rb8 0.00014 -0.00317 0.00227
Rb9 -0.00051 -0.00104 0.00082
Sn1 0.00283 -0.00128 -0.00188
Sn2 -0.00076 -0.00074 0.00151
Sn3 -0.00058 0.00072 0.00274
Sn4 -0.00008 -0.00383 -0.00215

H1 moved by -0.00016 -0.00343 0.01460
H1 -0.07804 -0.11121 -0.09810
H2 -0.00140 0.00041 0.00058
H3 -0.00045 0.00000 0.00086
H4 0.00100 -0.00004 -0.00024
H5 0.00111 -0.00008 -0.00059
H6 0.00057 0.00750 -0.00268
H7 -0.00151 -0.00016 0.00014
H8 -0.00034 0.00034 0.00068
H9 -0.00020 0.00016 -0.00026
H10 0.00028 -0.00012 -0.00007
H11 -0.00013 0.00019 0.00016
H12 -0.00174 0.00035 0.00027
H13 -0.00010 0.00039 -0.00074
H14 0.08129 0.11527 0.09900
H15 -0.00069 0.00061 -0.00046
H16 -0.00009 0.00006 0.00049
H17 -0.00052 -0.00027 -0.00028
H18 -0.00103 -0.00082 -0.00180
H19 0.00009 -0.00746 0.00299
H20 0.00029 0.00008 -0.00045
H21 0.00000 -0.00009 -0.00089
H22 0.00021 -0.00038 -0.00177
H23 0.00026 0.00005 -0.00005
H24 -0.00002 -0.00070 0.00015
H25 0.00019 -0.00041 0.00015
H26 -0.00024 -0.00001 -0.00034
H27 -0.00097 -0.00037 -0.00029
Ca1 0.00006 0.00151 0.00121
Ca2 0.00224 -0.00069 -0.00026
Ca3 -0.00280 -0.00187 0.00099
Ca4 0.00085 0.00244 -0.00008
Ca5 -0.00001 -0.00084 0.00041
Rb1 -0.00074 -0.00033 0.00001
Rb2 0.00009 0.00013 -0.00050
Rb3 -0.00073 0.00019 -0.00044
Rb4 0.00025 0.00047 -0.00082
Rb5 0.00013 -0.00035 -0.00002
Rb6 0.00148 0.00027 0.00050
Rb7 0.00015 0.00182 0.00036
Rb8 0.00000 -0.00304 0.00112
Rb9 -0.00041 -0.00028 0.00028
Sn1 0.00289 -0.00131 -0.00177
Sn2 -0.00077 -0.00078 0.00164
Sn3 -0.00044 0.00051 0.00223
Sn4 -0.00007 -0.00114 -0.00128

H1 moved by 0.00016 0.00343 -0.01460
H1 0.07861 0.11518 0.09526
H2 -0.00134 0.00041 0.00067
H3 -0.00021 0.00020 0.00005
H4 0.00107 -0.00005 -0.00007
H5 0.00103 0.00107 0.00001
H6 0.00082 0.00718 -0.00268
H7 -0.00124 -0.00037 0.00013
H8 -0.00040 0.00033 0.00093
H9 -0.00020 0.00018 -0.00001
H10 0.00032 -0.00023 -0.00006
H11 -0.00013 0.00012 0.00043
H12 -0.00182 0.00036 0.00047
H13 0.00021 -0.00003 -0.00019
H14 -0.07997 -0.11854 -0.09274
H15 -0.00081 0.00043 -0.00002
H16 -0.00010 0.00000 0.00076
H17 -0.00053 -0.00025 -0.00003
H18 0.00109 0.00178 0.00208
H19 0.00039 -0.00708 0.00275
H20 0.00058 0.00010 -0.00030
H21 -0.00007 0.00020 -0.00070
H22 0.00042 -0.00051 -0.00228
H23 0.00027 0.00007 0.00010
H24 0.00012 -0.00015 0.00014
H25 -0.00004 0.00035 0.00026
H26 -0.00031 0.00012 -0.00065
H27 -0.00093 -0.00013 -0.00013
Ca1 0.00005 0.00116 0.00171
Ca2 0.00231 -0.00034 -0.00056
Ca3 -0.00283 -0.00176 0.00058
Ca4 0.00088 0.00220 -0.00037
Ca5 -0.00029 -0.00187 -0.00161
Rb1 0.00129 0.00018 -0.00035
Rb2 0.00009 0.00013 -0.00076
Rb3 -0.00074 0.00022 -0.00069
Rb4 0.00025 0.00047 -0.00107
Rb5 0.00012 -0.00039 -0.00036
Rb6 0.00146 0.00027 0.00024
Rb7 -0.00017 0.00097 -0.00216
Rb8 -0.00024 0.00161 0.00003
Rb9 -0.00027 -0.00031 0.00150
Sn1 0.00296 -0.00127 -0.00193
Sn2 -0.00078 -0.00078 0.00153
Sn3 -0.00146 0.00161 0.00268
Sn4 0.00055 -0.00286 -0.00260

H2 moved by 0.01500 0.00002 0.00001
H1 0.00025 0.00114 0.00189
H2 -0.12941 -0.00281 -0.02430
H3 -0.00033 0.00010 0.00062
H4 0.00079 0.00065 -0.00003
H5 0.00112 0.00060 -0.00027
H6 0.00071 0.00736 -0.00267
H7 -0.00226 -0.00016 0.00095
H8 0.00049 0.00007 -0.00038
H9 0.00123 0.00053 -0.00046
H10 0.00030 -0.00016 0.00006
H11 -0.00016 0.00011 0.00054
H12 -0.00218 0.00085 0.00058
H13 0.00006 0.00017 -0.00032
H14 0.00064 -0.00093 -0.00019
H15 -0.00076 0.00050 -0.00011
H16 0.00001 0.00012 0.00068
H17 -0.00051 -0.00026 0.00003
H18 0.00006 0.00054 0.00038
H19 0.00024 -0.00728 0.00288
H20 0.00046 0.00009 -0.00024
H21 -0.00004 0.00006 -0.00064
H22 -0.00012 -0.00052 -0.00196
H23 0.00023 0.00001 0.00009
H24 0.00006 -0.00042 0.00028
H25 0.00006 -0.00002 0.00035
H26 -0.00029 0.00006 -0.00038
H27 -0.00095 -0.00022 -0.00024
Ca1 0.00006 0.00133 0.00121
Ca2 0.00233 -0.00055 -0.00058
Ca3 -0.00287 -0.00182 0.00053
Ca4 0.00086 0.00235 -0.00047
Ca5 -0.00015 -0.00136 -0.00089
Rb1 0.00031 -0.00008 -0.00038
Rb2 0.00063 0.00038 -0.00054
Rb3 -0.00041 0.00032 -0.00290
Rb4 0.00029 0.00040 -0.00152
Rb5 0.00014 -0.00045 -0.00047
Rb6 0.00146 0.00173 0.00190
Rb7 0.00067 -0.00024 0.00160
Rb8 -0.00015 -0.00064 0.00032
Rb9 -0.00040 -0.00034 0.00059
Sn1 0.12613 0.00237 0.02250
Sn2 0.00075 -0.00251 0.00147
Sn3 0.00054 0.00113 0.00249
Sn4 0.00011 -0.00222 -0.00197

H2 moved by -0.01500 -0.00002 -0.00001
H1 0.00034 0.00124 0.00197
H2 0.13492 0.00373 0.02754
H3 -0.00033 0.00011 0.00029
H4 0.00129 -0.00075 -0.00028
H5 0.00103 0.00039 -0.00031
H6 0.00068 0.00732 -0.00268
H7 -0.00050 -0.00037 -0.00069
H8 -0.00123 0.00060 0.00201
H9 -0.00164 -0.00016 0.00019
H10 0.00030 -0.00019 -0.00020
H11 -0.00010 0.00020 0.00005
H12 -0.00138 -0.00014 0.00016
H13 0.00005 0.00018 -0.00060
H14 0.00058 -0.00099 -0.00032
H15 -0.00074 0.00054 -0.00037
H16 -0.00019 -0.00006 0.00057
H17 -0.00053 -0.00025 -0.00034
H18 0.00006 0.00052 -0.00002
H19 0.00025 -0.00725 0.00285
H20 0.00042 0.00010 -0.00050
H21 -0.00004 0.00006 -0.00094
H22 0.00076 -0.00038 -0.00210
H23 0.00030 0.00012 -0.00004
H24 0.00004 -0.00042 0.00001
H25 0.00008 -0.00003 0.00006
H26 -0.00026 0.00005 -0.00061
H27 -0.00095 -0.00027 -0.00017
Ca1 0.00005 0.00133 0.00171
Ca2 0.00222 -0.00048 -0.00024
Ca3 -0.00276 -0.00182 0.00104
Ca4 0.00087 0.00229 0.00001
Ca5 -0.00015 -0.00136 -0.00036
Rb1 0.00029 -0.00008 0.00004
Rb2 -0.00045 -0.00011 -0.00073
Rb3 -0.00103 0.00008 0.00168
Rb4 0.00020 0.00054 -0.00037
Rb5 0.00011 -0.00030 0.00008
Rb6 0.00150 -0.00114 -0.00114
Rb7 -0.00068 0.00299 -0.00325
Rb8 -0.00013 -0.00065 0.00077
Rb9 -0.00028 -0.00023 0.00121
Sn1 -0.12858 -0.00507 -0.02818
Sn2 -0.00233 0.00094 0.00169
Sn3 -0.00245 0.00100 0.00243
Sn4 0.00037 -0.00180 -0.00193

H2 moved by -0.00452 0.01430 -0.00001
H1 0.00034 0.00125 0.00195
H2 0.03513 -0.01316 0.01054
H3 -0.00032 0.00012 0.00037
H4 0.00176 0.00382 0.00074
H5 0.00107 0.00040 -0.00030
H6 0.00068 0.00729 -0.00268
H7 -0.00109 -0.00040 -0.00007
H8 -0.00367 0.00100 0.00071
H9 -0.00097 0.00116 -0.00098
H10 0.00029 -0.00022 -0.00014
H11 -0.00011 0.00011 0.00011
H12 -0.00170 -0.00134 0.00026
H13 0.00005 0.00019 -0.00057
H14 0.00058 -0.00100 -0.00031
H15 -0.00075 0.00054 -0.00033
H16 -0.00013 -0.00004 0.00044
H17 -0.00050 -0.00018 -0.00020
H18 0.00006 0.00052 0.00005
H19 0.00025 -0.00723 0.00286
H20 0.00043 0.00011 -0.00045
H21 -0.00004 0.00009 -0.00087
H22 0.00049 -0.00053 -0.00241
H23 0.00029 -0.00001 -0.00002
H24 0.00005 -0.00042 0.00007
H25 0.00007 -0.00003 0.00011
H26 -0.00027 0.00004 -0.00056
H27 -0.00092 -0.00028 -0.00016
Ca1 0.00005 0.00135 0.00159
Ca2 0.00227 -0.00044 -0.00024
Ca3 -0.00280 -0.00186 0.00099
Ca4 0.00087 0.00230 -0.00012
Ca5 -0.00015 -0.00139 -0.00045
Rb1 0.00029 -0.00010 -0.00003
Rb2 -0.00017 -0.00092 -0.00028
Rb3 -0.00083 0.00123 0.00059
Rb4 0.00037 0.00082 -0.00079
Rb5 0.00025 -0.00060 -0.00012
Rb6 0.00316 0.00295 0.00066
Rb7 -0.00174 0.00450 -0.00372
Rb8 -0.00013 -0.00066 0.00065
Rb9 -0.00031 -0.00020 0.00099
Sn1 -0.03703 0.00363 -0.01226
Sn2 0.00612 -0.00154 0.00361
Sn3 -0.00152 0.00105 0.00285
Sn4 0.00024 -0.00189 -0.00211

H2 moved by 0.00452 -0.01430 0.00001
H1 0.00025 0.00114 0.00191
H2 -0.03822 0.01457 -0.00949
H3 -0.00033 0.00008 0.00053
H4 0.00029 -0.00389 -0.00108
H5 0.00108 0.00060 -0.00028
H6 0.00071 0.00739 -0.00267
H7 -0.00167 -0.00013 0.00034
H8 0.00291 -0.00037 0.00086
H9 0.00058 -0.00080 0.00073
H10 0.00031 -0.00013 0.00000
H11 -0.00014 0.00019 0.00049
H12 -0.00187 0.00202 0.00048
H13 0.00005 0.00017 -0.00035
H14 0.00063 -0.00091 -0.00020
H15 -0.00075 0.00050 -0.00014
H16 -0.00006 0.00010 0.00081
H17 -0.00054 -0.00034 -0.00011
H18 0.00007 0.00054 0.00030
H19 0.00024 -0.00730 0.00287
H20 0.00045 0.00007 -0.00030
H21 -0.00004 0.00003 -0.00071
H22 0.00015 -0.00036 -0.00165
H23 0.00024 0.00014 0.00007
H24 0.00005 -0.00042 0.00023
H25 0.00007 -0.00001 0.00029
H26 -0.00028 0.00008 -0.00043
H27 -0.00099 -0.00021 -0.00026
Ca1 0.00006 0.00131 0.00133
Ca2 0.00228 -0.00058 -0.00059
Ca3 -0.00282 -0.00177 0.00057
Ca4 0.00086 0.00233 -0.00034
Ca5 -0.00015 -0.00134 -0.00080
Rb1 0.00032 -0.00006 -0.00031
Rb2 0.00037 0.00117 -0.00097
Rb3 -0.00065 -0.00083 -0.00173
Rb4 0.00012 0.00013 -0.00110
Rb5 0.00000 -0.00014 -0.00027
Rb6 -0.00017 -0.00234 0.00013
Rb7 0.00181 -0.00181 0.00215
Rb8 -0.00014 -0.00064 0.00043
Rb9 -0.00037 -0.00037 0.00081
Sn1 0.04305 -0.00670 0.00859
Sn2 -0.00761 -0.00006 -0.00042
Sn3 -0.00037 0.00107 0.00207
Sn4 0.00025 -0.00213 -0.00179

H2 moved by -0.00016 -0.00343 0.01460
H1 0.00024 0.00114 0.00187
H2 -0.02476 0.00636 -0.02768
H3 -0.00033 0.00010 0.00074
H4 0.00088 -0.00007 -0.00095
H5 0.00106 0.00058 -0.00032
H6 0.00070 0.00736 -0.00267
H7 -0.00222 -0.00002 0.00176
H8 0.01182 0.00041 0.00494
H9 -0.00057 -0.00062 -0.00030
H10 0.00032 -0.00014 0.00017
H11 -0.00016 0.00007 0.00064
H12 -0.00150 0.00041 -0.00016
H13 0.00007 0.00014 -0.00015
H14 0.00066 -0.00092 -0.00017
H15 -0.00077 0.00044 -0.00004
H16 -0.00009 -0.00020 0.00120
H17 -0.00054 -0.00033 -0.00004
H18 0.00007 0.00053 0.00055
H19 0.00025 -0.00725 0.00288
H20 0.00047 0.00006 -0.00017
H21 -0.00004 0.00011 -0.00056
H22 -0.00026 -0.00044 -0.00215
H23 0.00029 0.00026 0.00035
H24 0.00008 -0.00041 0.00039
H25 0.00005 0.00000 0.00047
H26 -0.00031 0.00009 -0.00027
H27 -0.00095 -0.00018 -0.00024
Ca1 0.00007 0.00129 0.00099
Ca2 0.00222 -0.00052 -0.00101
Ca3 -0.00277 -0.00165 0.00031
Ca4 0.00087 0.00226 -0.00060
Ca5 -0.00016 -0.00133 -0.00108
Rb1 0.00032 -0.00006 -0.00058
Rb2 -0.00012 0.00105 -0.00052
Rb3 -0.00135 -0.00008 0.00323
Rb4 0.00035 -0.00001 -0.00142
Rb5 0.00010 -0.00015 -0.00025
Rb6 0.00194 0.00059 0.00155
Rb7 0.00174 -0.00117 0.00232
Rb8 -0.00015 -0.00065 0.00015
Rb9 -0.00042 -0.00038 0.00048
Sn1 0.01332 -0.00523 0.01314
Sn2 -0.00129 -0.00005 0.00235
Sn3 0.00070 0.00090 0.00287
Sn4 0.00021 -0.00225 -0.00202

H2 moved by 0.00016 0.00343 -0.01460
H1 0.00036 0.00125 0.00199
H2 0.02131 -0.00534 0.02865
H3 -0.00033 0.00010 0.00016
H4 0.00119 -0.00002 0.00064
H5 0.00109 0.00041 -0.00026
H6 0.00069 0.00732 -0.00268
H7 -0.00055 -0.00050 -0.00145
H8 -0.01266 0.00027 -0.00346
H9 0.00017 0.00097 0.00004
H10 0.00029 -0.00021 -0.00030
H11 -0.00010 0.00024 -0.00004
H12 -0.00206 0.00030 0.00091
H13 0.00004 0.00021 -0.00077
H14 0.00056 -0.00099 -0.00034
H15 -0.00072 0.00060 -0.00044
H16 -0.00009 0.00025 0.00005
H17 -0.00051 -0.00018 -0.00027
H18 0.00006 0.00052 -0.00019
H19 0.00024 -0.00728 0.00285
H20 0.00040 0.00012 -0.00057
H21 -0.00004 0.00001 -0.00102
H22 0.00089 -0.00045 -0.00189
H23 0.00025 -0.00013 -0.00030
H24 0.00002 -0.00043 -0.00009
H25 0.00009 -0.00004 -0.00006
H26 -0.00025 0.00002 -0.00073
H27 -0.00095 -0.00031 -0.00018
Ca1 0.00004 0.00138 0.00193
Ca2 0.00233 -0.00050 0.00018
Ca3 -0.00285 -0.00199 0.00126
Ca4 0.00086 0.00238 0.00014
Ca5 -0.00015 -0.00140 -0.00017
Rb1 0.00028 -0.00011 0.00023
Rb2 0.00031 -0.00080 -0.00074
Rb3 -0.00002 0.00048 -0.00457
Rb4 0.00014 0.00095 -0.00048
Rb5 0.00015 -0.00059 -0.00014
Rb6 0.00099 -0.00005 -0.00082
Rb7 -0.00168 0.00386 -0.00394
Rb8 -0.00013 -0.00065 0.00094
Rb9 -0.00026 -0.00019 0.00131
Sn1 -0.00686 0.00260 -0.01638
Sn2 -0.00025 -0.00153 0.00081
Sn3 -0.00257 0.00122 0.00205
Sn4 0.00027 -0.00177 -0.00188

H3 moved by 0.01500 0.00002 0.00001
H1 0.00028 0.00119 0.00181
H2 -0.00137 0.00041 0.00063
H3 -0.01610 -0.00051 0.00479
H4 0.00104 -0.00006 -0.00014
H5 0.00158 0.00033 -0.00104
H6 0.00090 0.00737 -0.00303
H7 -0.00142 -0.00032 0.00011
H8 -0.00038 0.00033 0.00082
H9 -0.00020 0.00018 -0.00013
H10 -0.00032 -0.00062 0.00115
H11 -0.00006 0.00023 0.00039
H12 -0.00178 0.00035 0.00037
H13 0.00033 -0.00051 -0.00143
H14 0.00061 -0.00099 -0.00011
H15 -0.00055 0.00062 -0.00011
H16 -0.00014 0.00007 0.00054
H17 -0.00051 -0.00024 -0.00014
H18 0.00032 0.00056 0.00017
H19 0.00012 -0.00732 0.00323
H20 0.00051 -0.00018 -0.00019
H21 -0.00003 0.00031 -0.00097
H22 0.00037 -0.00039 -0.00212
H23 0.00039 0.00009 -0.00007
H24 -0.00034 -0.00184 0.00194
H25 0.00007 0.00105 -0.00069
H26 0.00061 0.00034 -0.00140
H27 -0.00041 -0.00019 0.00052
Ca1 0.00597 0.00314 -0.00206
Ca2 0.00146 -0.00066 -0.00073
Ca3 -0.00241 -0.00209 0.00071
Ca4 0.00020 0.00220 -0.00026
Ca5 0.00033 -0.00098 -0.00079
Rb1 0.00143 0.00027 -0.00020
Rb2 0.00010 0.00012 -0.00063
Rb3 -0.00074 0.00021 -0.00057
Rb4 0.00030 0.00053 -0.00099
Rb5 0.00012 -0.00037 -0.00017
Rb6 0.00147 0.00027 0.00037
Rb7 -0.00008 0.00141 -0.00087
Rb8 0.00611 -0.00087 0.00030
Rb9 0.00118 -0.00042 0.00081
Sn1 0.00293 -0.00129 -0.00186
Sn2 -0.00075 -0.00078 0.00158
Sn3 -0.00083 0.00109 0.00257
Sn4 -0.00029 -0.00205 -0.00210

H3 moved by -0.01500 -0.00002 -0.00001
H1 0.00032 0.00120 0.00205
H2 -0.00136 0.00041 0.00063
H3 0.01532 0.00057 -0.00362
H4 0.00103 -0.00004 -0.00017
H5 0.00056 0.00066 0.00046
H6 0.00048 0.00730 -0.00233
H7 -0.00134 -0.00021 0.00016
H8 -0.00036 0.00033 0.00079
H9 -0.00021 0.00017 -0.00013
H10 0.00091 0.00027 -0.00129
H11 -0.00019 0.00008 0.00020
H12 -0.00178 0.00035 0.00037
H13 -0.00021 0.00086 0.00051
H14 0.00060 -0.00092 -0.00040
H15 -0.00095 0.00042 -0.00037
H16 -0.00005 -0.00002 0.00071
H17 -0.00053 -0.00028 -0.00017
H18 -0.00019 0.00051 0.00019
H19 0.00037 -0.00721 0.00251
H20 0.00037 0.00037 -0.00056
H21 -0.00005 -0.00017 -0.00063
H22 0.00027 -0.00050 -0.00193
H23 0.00015 0.00004 0.00012
H24 0.00042 0.00099 -0.00164
H25 0.00009 -0.00109 0.00110
H26 -0.00114 -0.00024 0.00043
H27 -0.00149 -0.00030 -0.00095
Ca1 -0.00580 -0.00039 0.00476
Ca2 0.00310 -0.00037 -0.00011
Ca3 -0.00322 -0.00154 0.00086
Ca4 0.00153 0.00244 -0.00019
Ca5 -0.00064 -0.00176 -0.00046
Rb1 -0.00083 -0.00045 -0.00015
Rb2 0.00008 0.00013 -0.00063
Rb3 -0.00073 0.00020 -0.00057
Rb4 0.00019 0.00042 -0.00090
Rb5 0.00014 -0.00038 -0.00021
Rb6 0.00147 0.00027 0.00036
Rb7 0.00003 0.00140 -0.00085
Rb8 -0.00633 -0.00038 0.00075
Rb9 -0.00186 -0.00015 0.00099
Sn1 0.00292 -0.00129 -0.00183
Sn2 -0.00080 -0.00078 0.00158
Sn3 -0.00106 0.00104 0.00234
Sn4 0.00078 -0.00197 -0.00180

H3 moved by -0.00452 0.01430 -0.00001
H1 0.00037 0.00103 0.00183
H2 -0.00137 0.00042 0.00063
H3 0.00395 -0.02258 0.01288
H4 0.00102 -0.00005 -0.00020
H5 0.00075 0.00029 0.00011
H6 0.00084 0.00826 -0.00242
H7 -0.00128 -0.00017 0.00027
H8 -0.00037 0.00032 0.00079
H9 -0.00021 0.00019 -0.00014
H10 -0.00004 -0.00189 0.00048
H11 -0.00010 0.00010 0.00046
H12 -0.00177 0.00035 0.00032
H13 -0.00090 0.00098 0.00157
H14 0.00055 -0.00080 -0.00014
H15 -0.00087 0.00107 0.00003
H16 -0.00009 -0.00005 0.00094
H17 -0.00050 0.00003 -0.00021
H18 -0.00009 0.00226 0.00028
H19 -0.00007 -0.00760 0.00204
H20 0.00013 0.00131 -0.00008
H21 0.00004 0.00077 -0.00141
H22 0.00039 0.00001 -0.00221
H23 0.00029 -0.00024 -0.00014
H24 -0.00080 0.00196 -0.00248
H25 0.00096 0.00196 -0.00069
H26 0.00043 -0.00103 -0.00042
H27 -0.00086 -0.00043 -0.00024
Ca1 -0.00046 0.01313 -0.00955
Ca2 0.00248 0.00043 -0.00080
Ca3 -0.00317 -0.00221 -0.00028
Ca4 0.00112 0.00193 0.00105
Ca5 -0.00003 -0.00452 -0.00102
Rb1 -0.00028 0.00204 -0.00015
Rb2 0.00009 0.00010 -0.00063
Rb3 -0.00073 0.00024 -0.00056
Rb4 0.00027 0.00068 -0.00069
Rb5 0.00014 -0.00056 -0.00017
Rb6 0.00148 0.00031 0.00030
Rb7 0.00007 0.00126 -0.00051
Rb8 -0.00196 0.00279 0.00042
Rb9 -0.00094 0.00074 0.00055
Sn1 0.00293 -0.00129 -0.00183
Sn2 -0.00078 -0.00078 0.00161
Sn3 -0.00106 0.00122 0.00236
Sn4 0.00045 -0.00201 -0.00196

H3 moved by 0.00452 -0.01430 0.00001
H1 0.00023 0.00135 0.00203
H2 -0.00136 0.00040 0.00063
H3 -0.00452 0.02258 -0.01205
H4 0.00105 -0.00005 -0.00011
H5 0.00139 0.00071 -0.00069
H6 0.00055 0.00642 -0.00294
H7 -0.00148 -0.00036 0.00000
H8 -0.00038 0.00034 0.00082
H9 -0.00020 0.00016 -0.00012
H10 0.00064 0.00153 -0.00064
H11 -0.00015 0.00020 0.00014
H12 -0.00179 0.00035 0.00042
H13 0.00100 -0.00063 -0.00249
H14 0.00066 -0.00112 -0.00037
H15 -0.00063 -0.00003 -0.00050
H16 -0.00010 0.00010 0.00032
H17 -0.00054 -0.00054 -0.00010
H18 0.00021 -0.00121 0.00007
H19 0.00056 -0.00693 0.00369
H20 0.00075 -0.00113 -0.00065
H21 -0.00011 -0.00063 -0.00018
H22 0.00025 -0.00090 -0.00186
H23 0.00024 0.00037 0.00018
H24 0.00090 -0.00281 0.00281
H25 -0.00082 -0.00199 0.00111
H26 -0.00098 0.00115 -0.00059
H27 -0.00104 -0.00005 -0.00017
Ca1 0.00051 -0.01044 0.01264
Ca2 0.00208 -0.00144 -0.00002
Ca3 -0.00246 -0.00141 0.00184
Ca4 0.00060 0.00270 -0.00152
Ca5 -0.00026 0.00179 -0.00024
Rb1 0.00091 -0.00190 -0.00020
Rb2 0.00010 0.00016 -0.00063
Rb3 -0.00074 0.00016 -0.00058
Rb4 0.00022 0.00026 -0.00120
Rb5 0.00011 -0.00018 -0.00022
Rb6 0.00146 0.00024 0.00043
Rb7 -0.00011 0.00156 -0.00120
Rb8 0.00164 -0.00409 0.00066
Rb9 0.00026 -0.00148 0.00116
Sn1 0.00292 -0.00130 -0.00186
Sn2 -0.00077 -0.00078 0.00155
Sn3 -0.00084 0.00090 0.00255
Sn4 0.00004 -0.00202 -0.00195

H3 moved by -0.00016 -0.00343 0.01460
H1 0.00030 0.00137 0.00240
H2 -0.00121 0.00037 0.00091
H3 0.00420 0.02008 -0.04789
H4 0.00133 -0.00010 0.00059
H5 0.00010 0.00085 0.00106
H6 0.00021 0.00710 -0.00344
H7 -0.00151 -0.00016 0.00015
H8 -0.00061 0.00027 0.00182
H9 -0.00018 0.00029 0.00086
H10 0.00092 0.00125 0.00226
H11 -0.00006 0.00039 0.00147
H12 -0.00206 0.00036 0.00123
H13 -0.00066 0.00120 -0.00051
H14 0.00072 -0.00098 -0.00076
H15 -0.00079 0.00066 -0.00016
H16 -0.00010 0.00017 0.00151
H17 -0.00060 -0.00034 0.00059
H18 0.00011 -0.00010 -0.00185
H19 0.00091 -0.00749 0.00407
H20 0.00067 -0.00030 -0.00073
H21 -0.00013 -0.00227 0.00058
H22 0.00044 -0.00027 -0.00237
H23 0.00036 0.00005 0.00104
H24 0.00118 -0.00268 -0.00061
H25 -0.00070 -0.00200 -0.00113
H26 -0.00226 0.00033 -0.00016
H27 -0.00019 -0.00008 0.00084
Ca1 -0.00279 -0.01289 0.03830
Ca2 0.00171 -0.00127 -0.00174
Ca3 -0.00259 -0.00283 -0.00026
Ca4 0.00097 0.00331 -0.00109
Ca5 -0.00006 -0.00029 0.00124
Rb1 0.00030 -0.00068 0.00314
Rb2 0.00012 0.00006 -0.00172
Rb3 -0.00075 0.00027 -0.00166
Rb4 0.00026 0.00053 -0.00254
Rb5 0.00006 -0.00039 -0.00134
Rb6 0.00144 0.00006 -0.00053
Rb7 -0.00012 0.00170 -0.00180
Rb8 -0.00025 -0.00159 0.00535
Rb9 -0.00037 -0.00029 0.00405
Sn1 0.00317 -0.00115 -0.00243
Sn2 -0.00085 -0.00078 0.00114
Sn3 -0.00100 0.00055 0.00297
Sn4 0.00036 -0.00228 -0.00283

H3 moved by 0.00016 0.00343 -0.01460
H1 0.00030 0.00102 0.00146
H2 -0.00153 0.00045 0.00035
H3 -0.00457 -0.01886 0.04696
H4 0.00074 0.00001 -0.00090
H5 0.00204 0.00014 -0.00164
H6 0.00119 0.00757 -0.00190
H7 -0.00125 -0.00037 0.00012
H8 -0.00013 0.00040 -0.00021
H9 -0.00022 0.00006 -0.00112
H10 -0.00032 -0.00159 -0.00239
H11 -0.00019 -0.00008 -0.00088
H12 -0.00150 0.00034 -0.00048
H13 0.00077 -0.00085 -0.00042
H14 0.00048 -0.00093 0.00025
H15 -0.00071 0.00038 -0.00032
H16 -0.00009 -0.00012 -0.00026
H17 -0.00044 -0.00017 -0.00091
H18 0.00001 0.00115 0.00221
H19 -0.00044 -0.00701 0.00162
H20 0.00021 0.00048 -0.00002
H21 0.00006 0.00236 -0.00216
H22 0.00021 -0.00062 -0.00167
H23 0.00017 0.00007 -0.00100
H24 -0.00108 0.00184 0.00087
H25 0.00084 0.00196 0.00151
H26 0.00169 -0.00021 -0.00085
H27 -0.00172 -0.00041 -0.00125
Ca1 0.00261 0.01454 -0.03342
Ca2 0.00284 0.00025 0.00092
Ca3 -0.00303 -0.00081 0.00183
Ca4 0.00077 0.00134 0.00065
Ca5 -0.00025 -0.00244 -0.00248
Rb1 0.00031 0.00053 -0.00350
Rb2 0.00007 0.00019 0.00047
Rb3 -0.00072 0.00014 0.00052
Rb4 0.00023 0.00041 0.00065
Rb5 0.00019 -0.00035 0.00096
Rb6 0.00150 0.00048 0.00127
Rb7 0.00008 0.00111 0.00009
Rb8 -0.00003 0.00029 -0.00426
Rb9 -0.00030 -0.00031 -0.00228
Sn1 0.00268 -0.00143 -0.00127
Sn2 -0.00070 -0.00078 0.00202
Sn3 -0.00090 0.00158 0.00193
Sn4 0.00012 -0.00175 -0.00107

H4 moved by 0.01500 0.00002 0.00001
H1 0.00027 0.00117 0.00189
H2 -0.00162 0.00111 0.00063
H3 -0.00033 0.00009 0.00075
H4 -0.08090 0.00133 -0.05639
H5 0.00100 0.00053 -0.00017
H6 0.00068 0.00730 -0.00268
H7 -0.00138 -0.00026 0.00020
H8 -0.00027 0.00064 0.00015
H9 -0.00029 -0.00023 -0.00077
H10 0.00034 -0.00016 0.00008
H11 -0.00005 0.00013 0.00038
H12 0.00959 0.00001 0.00533
H13 0.00006 0.00017 -0.00024
H14 0.00063 -0.00095 -0.00021
H15 -0.00078 0.00050 -0.00009
H16 -0.00015 0.00002 0.00070
H17 -0.00030 -0.00003 0.00033
H18 0.00007 0.00055 0.00048
H19 0.00026 -0.00722 0.00288
H20 0.00048 0.00013 -0.00010
H21 -0.00008 0.00005 -0.00058
H22 0.00034 -0.00049 -0.00185
H23 0.00049 -0.00016 0.00065
H24 0.00009 -0.00043 0.00039
H25 0.00004 -0.00001 0.00048
H26 -0.00033 0.00002 -0.00022
H27 -0.00087 -0.00029 0.00005
Ca1 0.00007 0.00136 0.00103
Ca2 0.00228 -0.00032 -0.00076
Ca3 -0.00281 -0.00201 0.00048
Ca4 0.00088 0.00229 -0.00087
Ca5 -0.00019 -0.00138 -0.00106
Rb1 0.00031 -0.00009 -0.00053
Rb2 0.00060 0.00078 0.00007
Rb3 -0.00076 0.00058 0.00002
Rb4 0.00096 0.00061 -0.00074
Rb5 0.00085 -0.00045 -0.00013
Rb6 0.00162 0.00061 0.00064
Rb7 -0.00084 0.00118 -0.00027
Rb8 -0.00014 -0.00066 0.00016
Rb9 -0.00035 -0.00026 0.00058
Sn1 0.00389 -0.00167 -0.00106
Sn2 0.06714 -0.00320 0.04996
Sn3 -0.00097 0.00115 0.00245
Sn4 0.00047 -0.00203 -0.00202

H4 moved by -0.01500 -0.00002 -0.00001
H1 0.00033 0.00122 0.00197
H2 -0.00112 -0.00029 0.00063
H3 -0.00033 0.00011 0.00015
H4 0.08027 -0.00119 0.05280
H5 0.00114 0.00046 -0.00041
H6 0.00071 0.00738 -0.00267
H7 -0.00138 -0.00027 0.00007
H8 -0.00047 0.00002 0.00147
H9 -0.00012 0.00059 0.00051
H10 0.00026 -0.00019 -0.00022
H11 -0.00021 0.00017 0.00022
H12 -0.01288 0.00069 -0.00456
H13 0.00005 0.00019 -0.00068
H14 0.00059 -0.00096 -0.00030
H15 -0.00072 0.00054 -0.00039
H16 -0.00004 0.00004 0.00055
H17 -0.00074 -0.00048 -0.00065
H18 0.00006 0.00050 -0.00013
H19 0.00022 -0.00732 0.00285
H20 0.00040 0.00005 -0.00065
H21 0.00001 0.00007 -0.00101
H22 0.00031 -0.00040 -0.00221
H23 0.00004 0.00030 -0.00061
H24 0.00001 -0.00041 -0.00010
H25 0.00010 -0.00003 -0.00007
H26 -0.00022 0.00010 -0.00077
H27 -0.00103 -0.00020 -0.00047
Ca1 0.00004 0.00130 0.00189
Ca2 0.00228 -0.00071 -0.00006
Ca3 -0.00282 -0.00162 0.00109
Ca4 0.00085 0.00234 0.00042
Ca5 -0.00011 -0.00135 -0.00019
Rb1 0.00029 -0.00008 0.00019
Rb2 -0.00045 -0.00058 -0.00134
Rb3 -0.00073 -0.00017 -0.00116
Rb4 -0.00046 0.00033 -0.00115
Rb5 -0.00059 -0.00029 -0.00025
Rb6 0.00132 -0.00006 0.00009
Rb7 0.00081 0.00162 -0.00146
Rb8 -0.00014 -0.00063 0.00094
Rb9 -0.00033 -0.00031 0.00123
Sn1 0.00196 -0.00091 -0.00264
Sn2 -0.06621 0.00145 -0.04349
Sn3 -0.00093 0.00097 0.00246
Sn4 0.00001 -0.00200 -0.00187

H4 moved by -0.00452 0.01430 -0.00001
H1 0.00030 0.00121 0.00195
H2 -0.00061 0.00426 0.00157
H3 -0.00034 0.00010 0.00031
H4 0.02669 -0.01471 0.01722
H5 0.00108 0.00053 -0.00028
H6 0.00071 0.00736 -0.00267
H7 -0.00148 -0.00027 0.00023
H8 -0.00049 -0.00090 0.00071
H9 -0.00020 0.00070 -0.00047
H10 0.00028 -0.00011 -0.00021
H11 -0.00020 0.00048 0.00016
H12 -0.00498 0.00039 -0.00155
H13 0.00005 0.00021 -0.00058
H14 0.00061 -0.00095 -0.00026
H15 -0.00071 0.00061 -0.00025
H16 -0.00008 0.00035 0.00047
H17 -0.00054 -0.00037 -0.00003
H18 0.00006 0.00052 0.00007
H19 0.00024 -0.00727 0.00285
H20 0.00042 0.00009 -0.00041
H21 -0.00001 -0.00007 -0.00086
H22 0.00031 -0.00029 -0.00206
H23 0.00019 0.00003 -0.00047
H24 0.00003 -0.00043 0.00005
H25 0.00008 -0.00004 0.00010
H26 -0.00025 0.00006 -0.00066
H27 -0.00103 0.00008 -0.00059
Ca1 0.00005 0.00135 0.00170
Ca2 0.00228 -0.00075 -0.00011
Ca3 -0.00280 -0.00201 0.00082
Ca4 0.00087 0.00256 -0.00003
Ca5 -0.00015 -0.00136 -0.00052
Rb1 0.00030 -0.00007 -0.00004
Rb2 0.00105 0.00146 -0.00080
Rb3 -0.00109 0.00027 -0.00040
Rb4 0.00008 0.00074 -0.00054
Rb5 -0.00005 -0.00021 -0.00057
Rb6 0.00095 -0.00022 -0.00005
Rb7 0.00040 0.00224 -0.00166
Rb8 -0.00015 -0.00064 0.00073
Rb9 -0.00033 -0.00034 0.00101
Sn1 0.00915 -0.00283 0.00225
Sn2 -0.02966 0.00946 -0.01675
Sn3 -0.00083 0.00112 0.00228
Sn4 -0.00018 -0.00235 -0.00168

H4 moved by 0.00452 -0.01430 0.00001
H1 0.00029 0.00117 0.00191
H2 -0.00209 -0.00345 -0.00031
H3 -0.00032 0.00010 0.00059
H4 -0.02429 0.01419 -0.01734
H5 0.00107 0.00046 -0.00030
H6 0.00068 0.00731 -0.00268
H7 -0.00128 -0.00026 0.00003
H8 -0.00025 0.00156 0.00092
H9 -0.00018 -0.00039 0.00022
H10 0.00032 -0.00024 0.00007
H11 -0.00005 -0.00017 0.00043
H12 0.00142 0.00035 0.00230
H13 0.00006 0.00014 -0.00035
H14 0.00061 -0.00096 -0.00025
H15 -0.00078 0.00043 -0.00023
H16 -0.00011 -0.00029 0.00078
H17 -0.00050 -0.00014 -0.00029
H18 0.00007 0.00054 0.00028
H19 0.00025 -0.00727 0.00288
H20 0.00046 0.00010 -0.00034
H21 -0.00006 0.00019 -0.00073
H22 0.00033 -0.00060 -0.00200
H23 0.00035 0.00010 0.00051
H24 0.00006 -0.00041 0.00024
H25 0.00006 -0.00001 0.00030
H26 -0.00031 0.00006 -0.00033
H27 -0.00088 -0.00057 0.00017
Ca1 0.00005 0.00131 0.00123
Ca2 0.00228 -0.00027 -0.00071
Ca3 -0.00283 -0.00162 0.00076
Ca4 0.00086 0.00208 -0.00042
Ca5 -0.00015 -0.00137 -0.00072
Rb1 0.00031 -0.00010 -0.00030
Rb2 -0.00089 -0.00125 -0.00048
Rb3 -0.00042 0.00022 -0.00077
Rb4 0.00041 0.00021 -0.00136
Rb5 0.00032 -0.00055 0.00017
Rb6 0.00198 0.00076 0.00078
Rb7 -0.00044 0.00058 -0.00007
Rb8 -0.00013 -0.00066 0.00036
Rb9 -0.00035 -0.00023 0.00080
Sn1 -0.00334 0.00027 -0.00596
Sn2 0.02783 -0.01065 0.01980
Sn3 -0.00107 0.00100 0.00264
Sn4 0.00067 -0.00168 -0.00222

H4 moved by -0.00016 -0.00343 0.01460
H1 0.00022 0.00111 0.00182
H2 -0.00140 0.00040 -0.00017
H3 -0.00031 0.00006 0.00119
H4 -0.05283 0.00406 -0.06050
H5 0.00098 0.00056 -0.00011
H6 0.00066 0.00726 -0.00269
H7 -0.00140 -0.00025 0.00022
H8 -0.00017 0.00121 -0.00066
H9 -0.00072 0.00069 -0.00140
H10 0.00031 -0.00027 0.00045
H11 -0.00008 0.00002 0.00024
H12 -0.00875 0.00014 -0.00525
H13 0.00007 0.00015 0.00006
H14 0.00064 -0.00093 -0.00016
H15 -0.00076 0.00052 0.00019
H16 -0.00016 -0.00001 0.00070
H17 -0.00022 0.00017 0.00050
H18 0.00007 0.00059 0.00093
H19 0.00028 -0.00717 0.00290
H20 0.00051 0.00015 0.00018
H21 -0.00009 0.00010 -0.00005
H22 0.00039 -0.00053 -0.00156
H23 0.00059 -0.00032 0.00099
H24 0.00011 -0.00043 0.00075
H25 0.00003 0.00001 0.00089
H26 -0.00035 -0.00001 0.00010
H27 -0.00075 -0.00051 0.00054
Ca1 0.00006 0.00142 0.00028
Ca2 0.00231 -0.00017 -0.00120
Ca3 -0.00280 -0.00203 0.00014
Ca4 0.00079 0.00222 -0.00164
Ca5 -0.00016 -0.00145 -0.00174
Rb1 0.00032 -0.00010 -0.00106
Rb2 -0.00131 -0.00091 0.00127
Rb3 -0.00102 0.00123 0.00085
Rb4 0.00060 0.00161 -0.00130
Rb5 0.00062 -0.00159 -0.00068
Rb6 0.00193 0.00092 0.00104
Rb7 -0.00091 0.00027 -0.00156
Rb8 -0.00013 -0.00068 -0.00041
Rb9 -0.00035 -0.00024 0.00013
Sn1 0.00232 -0.00332 -0.00103
Sn2 0.06101 -0.00323 0.06645
Sn3 -0.00114 0.00106 0.00264
Sn4 0.00097 -0.00179 -0.00229

H4 moved by 0.00016 0.00343 -0.01460
H1 0.00037 0.00128 0.00204
H2 -0.00133 0.00043 0.00142
H3 -0.00035 0.00014 -0.00030
H4 0.05224 -0.00437 0.05895
H5 0.00116 0.00043 -0.00047
H6 0.00073 0.00742 -0.00267
H7 -0.00136 -0.00028 0.00004
H8 -0.00057 -0.00054 0.00228
H9 0.00031 -0.00032 0.00115
H10 0.00029 -0.00008 -0.00059
H11 -0.00018 0.00029 0.00036
H12 0.00502 0.00053 0.00601
H13 0.00004 0.00020 -0.00099
H14 0.00057 -0.00098 -0.00035
H15 -0.00074 0.00052 -0.00067
H16 -0.00003 0.00006 0.00055
H17 -0.00083 -0.00069 -0.00081
H18 0.00005 0.00046 -0.00058
H19 0.00020 -0.00737 0.00284
H20 0.00037 0.00003 -0.00093
H21 0.00002 0.00001 -0.00154
H22 0.00025 -0.00036 -0.00250
H23 -0.00006 0.00046 -0.00096
H24 -0.00001 -0.00041 -0.00046
H25 0.00011 -0.00005 -0.00049
H26 -0.00020 0.00012 -0.00110
H27 -0.00115 0.00002 -0.00096
Ca1 0.00004 0.00124 0.00266
Ca2 0.00224 -0.00086 0.00038
Ca3 -0.00282 -0.00160 0.00143
Ca4 0.00094 0.00242 0.00120
Ca5 -0.00014 -0.00127 0.00050
Rb1 0.00028 -0.00007 0.00072
Rb2 0.00150 0.00118 -0.00256
Rb3 -0.00045 -0.00082 -0.00202
Rb4 -0.00008 -0.00063 -0.00067
Rb5 -0.00037 0.00084 0.00025
Rb6 0.00101 -0.00038 -0.00030
Rb7 0.00086 0.00254 -0.00015
Rb8 -0.00015 -0.00062 0.00151
Rb9 -0.00033 -0.00034 0.00168
Sn1 0.00352 0.00070 -0.00267
Sn2 -0.05975 0.00188 -0.06190
Sn3 -0.00075 0.00106 0.00227
Sn4 -0.00048 -0.00223 -0.00161

H5 moved by 0.01500 0.00002 0.00001
H1 0.00003 0.00089 0.00190
H2 -0.00132 0.00042 0.00061
H3 0.00018 -0.00007 -0.00057
H4 0.00097 -0.00006 -0.00025
H5 -0.09016 0.01879 0.05959
H6 0.00025 0.00720 -0.00259
H7 -0.00174 -0.00058 0.00027
H8 -0.00039 0.00035 0.00075
H9 -0.00021 0.00005 -0.00030
H10 0.00028 -0.00023 -0.00031
H11 -0.00013 0.00015 0.00004
H12 -0.00171 0.00033 0.00020
H13 0.00007 0.00016 -0.00068
H14 0.00102 -0.00050 -0.00014
H15 -0.00073 0.00054 -0.00041
H16 -0.00009 0.00003 0.00040
H17 -0.00051 -0.00024 -0.00041
H18 0.00000 0.00064 -0.00004
H19 0.00094 -0.00721 0.00276
H20 0.00040 0.00011 -0.00054
H21 -0.00003 0.00010 -0.00105
H22 0.00044 -0.00060 -0.00143
H23 0.00027 0.00004 -0.00022
H24 -0.00003 -0.00035 -0.00007
H25 0.00019 0.00003 -0.00004
H26 -0.00020 0.00004 -0.00068
H27 0.00916 -0.00226 -0.00557
Ca1 -0.00001 0.00124 0.00205
Ca2 0.00227 -0.00050 -0.00004
Ca3 -0.00280 -0.00179 0.00116
Ca4 0.00086 0.00229 0.00016
Ca5 -0.00014 -0.00143 -0.00025
Rb1 0.00025 0.00020 -0.00006
Rb2 0.00010 0.00018 -0.00012
Rb3 -0.00073 0.00017 -0.00032
Rb4 0.00025 0.00045 -0.00063
Rb5 0.00014 -0.00035 0.00014
Rb6 0.00032 0.00009 -0.00082
Rb7 0.00021 0.00125 -0.00134
Rb8 0.00094 -0.00070 0.00067
Rb9 0.00021 0.00049 -0.00022
Sn1 0.00284 -0.00168 -0.00193
Sn2 -0.00058 -0.00069 0.00159
Sn3 -0.00062 0.00113 0.00214
Sn4 0.07954 -0.01812 -0.05337

H5 moved by -0.01500 -0.00002 -0.00001
H1 0.00057 0.00149 0.00197
H2 -0.00141 0.00040 0.00064
H3 -0.00084 0.00028 0.00149
H4 0.00110 -0.00003 -0.00006
H5 0.08912 -0.01665 -0.05669
H6 0.00115 0.00748 -0.00277
H7 -0.00102 0.00006 0.00000
H8 -0.00036 0.00031 0.00087
H9 -0.00020 0.00031 0.00003
H10 0.00032 -0.00013 0.00017
H11 -0.00012 0.00015 0.00056
H12 -0.00185 0.00037 0.00055
H13 0.00004 0.00020 -0.00024
H14 0.00018 -0.00141 -0.00037
H15 -0.00077 0.00050 -0.00006
H16 -0.00010 0.00003 0.00086
H17 -0.00053 -0.00028 0.00010
H18 0.00012 0.00041 0.00039
H19 -0.00047 -0.00731 0.00298
H20 0.00047 0.00007 -0.00020
H21 -0.00005 0.00002 -0.00054
H22 0.00020 -0.00029 -0.00262
H23 0.00027 0.00009 0.00027
H24 0.00013 -0.00049 0.00037
H25 -0.00005 -0.00007 0.00045
H26 -0.00035 0.00008 -0.00031
H27 -0.01079 0.00173 0.00512
Ca1 0.00012 0.00142 0.00087
Ca2 0.00228 -0.00052 -0.00078
Ca3 -0.00283 -0.00184 0.00041
Ca4 0.00087 0.00235 -0.00062
Ca5 -0.00017 -0.00129 -0.00100
Rb1 0.00035 -0.00037 -0.00028
Rb2 0.00008 0.00008 -0.00114
Rb3 -0.00074 0.00024 -0.00082
Rb4 0.00024 0.00049 -0.00127
Rb5 0.00011 -0.00039 -0.00052
Rb6 0.00262 0.00045 0.00156
Rb7 -0.00025 0.00156 -0.00037
Rb8 -0.00121 -0.00060 0.00042
Rb9 -0.00092 -0.00111 0.00205
Sn1 0.00302 -0.00090 -0.00176
Sn2 -0.00098 -0.00088 0.00157
Sn3 -0.00129 0.00100 0.00277
Sn4 -0.07607 0.01302 0.04595

H5 moved by -0.00452 0.01430 -0.00001
H1 0.00060 0.00215 0.00159
H2 -0.00128 0.00034 0.00070
H3 -0.00064 -0.00010 0.00105
H4 0.00109 0.00001 -0.00005
H5 0.04473 -0.02288 -0.03253
H6 0.00095 0.00764 -0.00284
H7 -0.00201 0.00392 -0.00026
H8 -0.00041 0.00047 0.00104
H9 -0.00015 0.00020 0.00005
H10 0.00031 -0.00016 0.00009
H11 -0.00012 0.00014 0.00047
H12 -0.00177 0.00069 0.00029
H13 0.00006 0.00022 -0.00027
H14 0.00047 -0.00086 0.00024
H15 -0.00076 0.00052 -0.00013
H16 -0.00010 0.00002 0.00079
H17 -0.00052 -0.00026 -0.00003
H18 0.00016 0.00087 0.00041
H19 -0.00027 -0.00723 0.00318
H20 0.00046 0.00011 -0.00027
H21 -0.00004 0.00003 -0.00068
H22 0.00038 -0.00144 -0.00228
H23 0.00027 0.00007 0.00018
H24 0.00007 -0.00050 0.00015
H25 0.00005 -0.00005 0.00016
H26 -0.00029 0.00000 -0.00029
H27 -0.00269 0.00028 0.00014
Ca1 0.00003 0.00157 0.00118
Ca2 0.00229 -0.00053 -0.00070
Ca3 -0.00283 -0.00183 0.00054
Ca4 0.00086 0.00236 -0.00038
Ca5 -0.00014 -0.00148 -0.00076
Rb1 0.00039 -0.00058 -0.00036
Rb2 0.00012 0.00026 -0.00067
Rb3 -0.00076 0.00020 -0.00079
Rb4 0.00024 0.00047 -0.00117
Rb5 0.00012 -0.00037 -0.00037
Rb6 0.00162 0.00101 0.00003
Rb7 0.00004 0.00068 -0.00041
Rb8 -0.00044 -0.00004 0.00045
Rb9 0.00065 0.00131 0.00087
Sn1 0.00305 -0.00090 -0.00182
Sn2 -0.00068 -0.00133 0.00188
Sn3 -0.00772 0.00048 0.00738
Sn4 -0.03538 0.01454 0.02420

H5 moved by 0.00452 -0.01430 0.00001
H1 0.00001 0.00030 0.00230
H2 -0.00145 0.00048 0.00056
H3 -0.00002 0.00030 -0.00014
H4 0.00098 -0.00010 -0.00026
H5 -0.04307 0.02329 0.03255
H6 0.00045 0.00705 -0.00252
H7 -0.00072 -0.00447 0.00053
H8 -0.00034 0.00020 0.00058
H9 -0.00025 0.00015 -0.00031
H10 0.00029 -0.00019 -0.00022
H11 -0.00013 0.00016 0.00012
H12 -0.00180 0.00001 0.00046
H13 0.00005 0.00014 -0.00065
H14 0.00074 -0.00107 -0.00075
H15 -0.00074 0.00052 -0.00035
H16 -0.00009 0.00004 0.00047
H17 -0.00052 -0.00026 -0.00027
H18 -0.00003 0.00019 -0.00004
H19 0.00074 -0.00730 0.00256
H20 0.00042 0.00007 -0.00047
H21 -0.00004 0.00009 -0.00090
H22 0.00026 0.00056 -0.00178
H23 0.00027 0.00005 -0.00013
H24 0.00003 -0.00034 0.00014
H25 0.00009 0.00001 0.00024
H26 -0.00026 0.00012 -0.00070
H27 0.00079 -0.00077 -0.00055
Ca1 0.00007 0.00109 0.00174
Ca2 0.00226 -0.00049 -0.00013
Ca3 -0.00279 -0.00180 0.00102
Ca4 0.00087 0.00228 -0.00008
Ca5 -0.00017 -0.00125 -0.00050
Rb1 0.00022 0.00041 0.00001
Rb2 0.00006 0.00000 -0.00060
Rb3 -0.00071 0.00020 -0.00035
Rb4 0.00025 0.00047 -0.00072
Rb5 0.00013 -0.00037 -0.00002
Rb6 0.00133 -0.00047 0.00070
Rb7 -0.00009 0.00211 -0.00128
Rb8 0.00015 -0.00124 0.00062
Rb9 -0.00135 -0.00190 0.00095
Sn1 0.00280 -0.00168 -0.00188
Sn2 -0.00088 -0.00024 0.00128
Sn3 0.00587 0.00155 -0.00250
Sn4 0.03634 -0.01790 -0.02872

H5 moved by -0.00016 -0.00343 0.01460
H1 0.00033 0.00183 0.00191
H2 -0.00137 0.00042 0.00058
H3 -0.00104 0.00034 0.00178
H4 0.00114 -0.00001 0.00002
H5 0.05359 -0.01039 -0.05634
H6 0.00101 0.00750 -0.00276
H7 -0.00115 -0.00139 -0.00056
H8 -0.00032 0.00020 0.00087
H9 -0.00025 0.00033 0.00053
H10 0.00032 -0.00007 0.00048
H11 -0.00012 0.00018 0.00093
H12 -0.00197 0.00015 0.00098
H13 0.00008 0.00029 0.00014
H14 0.00064 -0.00148 -0.00014
H15 -0.00080 0.00049 0.00017
H16 -0.00010 0.00004 0.00119
H17 -0.00055 -0.00031 0.00049
H18 0.00019 0.00066 0.00053
H19 0.00002 -0.00748 0.00292
H20 0.00053 0.00004 0.00001
H21 -0.00005 -0.00003 -0.00023
H22 -0.00001 -0.00002 -0.00362
H23 0.00025 0.00010 0.00064
H24 0.00011 -0.00064 0.00068
H25 -0.00004 -0.00018 0.00064
H26 -0.00033 -0.00003 0.00020
H27 0.00589 -0.00229 -0.00501
Ca1 0.00009 0.00160 0.00015
Ca2 0.00232 -0.00060 -0.00142
Ca3 -0.00288 -0.00189 -0.00013
Ca4 0.00086 0.00248 -0.00115
Ca5 -0.00013 -0.00128 -0.00137
Rb1 0.00044 -0.00060 -0.00031
Rb2 0.00003 -0.00002 -0.00185
Rb3 -0.00073 0.00024 -0.00116
Rb4 0.00023 0.00054 -0.00168
Rb5 0.00009 -0.00043 -0.00100
Rb6 0.00182 -0.00063 0.00047
Rb7 -0.00040 0.00194 0.00022
Rb8 -0.00024 -0.00076 0.00014
Rb9 -0.00080 -0.00066 0.00227
Sn1 0.00321 -0.00076 -0.00158
Sn2 -0.00143 -0.00047 0.00132
Sn3 0.00109 0.00030 0.00263
Sn4 -0.05959 0.01274 0.05741

H5 moved by 0.00016 0.00343 -0.01460
H1 0.00027 0.00055 0.00195
H2 -0.00136 0.00040 0.00067
H3 0.00037 -0.00014 -0.00087
H4 0.00093 -0.00008 -0.00032
H5 -0.05345 0.01221 0.05629
H6 0.00039 0.00717 -0.00259
H7 -0.00160 0.00086 0.00082
H8 -0.00042 0.00046 0.00075
H9 -0.00016 0.00002 -0.00079
H10 0.00029 -0.00028 -0.00061
H11 -0.00014 0.00012 -0.00032
H12 -0.00159 0.00055 -0.00024
H13 0.00003 0.00007 -0.00106
H14 0.00056 -0.00043 -0.00037
H15 -0.00070 0.00055 -0.00065
H16 -0.00009 0.00001 0.00007
H17 -0.00050 -0.00020 -0.00079
H18 -0.00006 0.00039 -0.00018
H19 0.00046 -0.00706 0.00281
H20 0.00034 0.00014 -0.00076
H21 -0.00002 0.00015 -0.00135
H22 0.00065 -0.00088 -0.00046
H23 0.00028 0.00003 -0.00059
H24 -0.00001 -0.00020 -0.00037
H25 0.00018 0.00013 -0.00023
H26 -0.00022 0.00015 -0.00119
H27 -0.00792 0.00185 0.00458
Ca1 0.00001 0.00107 0.00276
Ca2 0.00223 -0.00042 0.00058
Ca3 -0.00275 -0.00174 0.00169
Ca4 0.00087 0.00215 0.00068
Ca5 -0.00017 -0.00145 0.00012
Rb1 0.00017 0.00043 -0.00002
Rb2 0.00015 0.00028 0.00058
Rb3 -0.00074 0.00017 0.00002
Rb4 0.00026 0.00040 -0.00021
Rb5 0.00016 -0.00032 0.00061
Rb6 0.00111 0.00116 0.00025
Rb7 0.00036 0.00088 -0.00194
Rb8 0.00000 -0.00051 0.00105
Rb9 0.00007 0.00003 -0.00042
Sn1 0.00265 -0.00182 -0.00211
Sn2 -0.00012 -0.00110 0.00184
Sn3 -0.00301 0.00187 0.00230
Sn4 0.06224 -0.01765 -0.06198

H6 moved by 0.01500 0.00002 0.00001
H1 0.00046 0.00108 0.00178
H2 -0.00135 0.00040 0.00063
H3 -0.00011 0.00031 0.00001
H4 0.00102 -0.00003 -0.00018
H5 0.00061 0.00062 0.00006
H6 -0.00610 -0.01619 0.00578
H7 -0.00154 -0.00052 0.00011
H8 -0.00037 0.00035 0.00078
H9 -0.00020 0.00016 -0.00017
H10 0.00029 -0.00019 -0.00012
H11 -0.00013 0.00015 0.00025
H12 -0.00177 0.00035 0.00034
H13 0.00006 0.00017 -0.00050
H14 0.00125 -0.00065 -0.00019
H15 -0.00074 0.00052 -0.00027
H16 -0.00009 0.00003 0.00059
H17 -0.00052 -0.00026 -0.00019
H18 0.00020 0.00050 0.00007
H19 0.00621 0.01452 -0.00395
H20 0.00042 0.00010 -0.00037
H21 -0.00003 0.00008 -0.00083
H22 0.00033 -0.00052 -0.00199
H23 0.00026 0.00006 -0.00001
H24 0.00002 -0.00039 0.00013
H25 0.00010 0.00000 0.00020
H26 -0.00024 0.00005 -0.00051
H27 -0.00122 -0.00019 -0.00083
Ca1 0.00002 0.00125 0.00158
Ca2 0.00228 -0.00051 -0.00036
Ca3 -0.00281 -0.00180 0.00084
Ca4 0.00086 0.00231 -0.00018
Ca5 -0.00014 -0.00134 -0.00057
Rb1 0.00061 0.00036 0.00009
Rb2 0.00009 0.00014 -0.00057
Rb3 -0.00074 0.00020 -0.00053
Rb4 0.00024 0.00047 -0.00089
Rb5 0.00013 -0.00037 -0.00014
Rb6 0.00147 0.00029 0.00041
Rb7 -0.00045 0.00142 -0.00153
Rb8 0.00053 -0.00053 -0.00011
Rb9 -0.00041 -0.00039 0.00078
Sn1 0.00292 -0.00132 -0.00182
Sn2 -0.00078 -0.00080 0.00159
Sn3 -0.00178 0.00180 0.00239
Sn4 0.00115 -0.00168 -0.00161

H6 moved by -0.01500 -0.00002 -0.00001
H1 0.00014 0.00132 0.00209
H2 -0.00138 0.00042 0.00062
H3 -0.00053 -0.00012 0.00091
H4 0.00105 -0.00006 -0.00012
H5 0.00152 0.00038 -0.00063
H6 0.00920 0.03990 -0.01404
H7 -0.00122 -0.00001 0.00015
H8 -0.00037 0.00032 0.00083
H9 -0.00020 0.00019 -0.00009
H10 0.00031 -0.00016 -0.00001
H11 -0.00013 0.00015 0.00034
H12 -0.00179 0.00035 0.00040
H13 0.00005 0.00018 -0.00042
H14 -0.00002 -0.00125 -0.00032
H15 -0.00076 0.00052 -0.00021
H16 -0.00009 0.00003 0.00067
H17 -0.00052 -0.00026 -0.00012
H18 -0.00008 0.00056 0.00028
H19 -0.00743 -0.03808 0.01250
H20 0.00046 0.00008 -0.00037
H21 -0.00004 0.00004 -0.00075
H22 0.00031 -0.00037 -0.00208
H23 0.00027 0.00007 0.00006
H24 0.00008 -0.00045 0.00016
H25 0.00005 -0.00004 0.00020
H26 -0.00031 0.00006 -0.00049
H27 -0.00070 -0.00029 0.00042
Ca1 0.00008 0.00142 0.00134
Ca2 0.00227 -0.00051 -0.00047
Ca3 -0.00281 -0.00184 0.00072
Ca4 0.00087 0.00233 -0.00028
Ca5 -0.00016 -0.00139 -0.00068
Rb1 -0.00001 -0.00052 -0.00043
Rb2 0.00009 0.00012 -0.00070
Rb3 -0.00073 0.00021 -0.00061
Rb4 0.00025 0.00048 -0.00100
Rb5 0.00012 -0.00038 -0.00025
Rb6 0.00146 0.00025 0.00032
Rb7 0.00042 0.00140 -0.00019
Rb8 -0.00080 -0.00077 0.00123
Rb9 -0.00027 -0.00018 0.00103
Sn1 0.00293 -0.00127 -0.00187
Sn2 -0.00077 -0.00077 0.00157
Sn3 -0.00012 0.00028 0.00255
Sn4 -0.00067 -0.00233 -0.00229

H6 moved by -0.00452 0.01430 -0.00001
H1 -0.00040 0.00159 0.00221
H2 -0.00135 0.00037 0.00063
H3 -0.00036 0.00095 0.00058
H4 0.00100 -0.00004 -0.00022
H5 0.00107 0.00071 -0.00017
H6 -0.02778 -0.43232 0.13537
H7 -0.00095 -0.00005 0.00030
H8 -0.00029 0.00030 0.00059
H9 -0.00021 0.00017 -0.00030
H10 0.00030 -0.00015 -0.00016
H11 -0.00013 0.00017 0.00012
H12 -0.00175 0.00032 0.00033
H13 0.00005 0.00024 -0.00067
H14 0.00096 -0.00130 -0.00046
H15 -0.00075 0.00054 -0.00041
H16 -0.00009 0.00004 0.00047
H17 -0.00052 -0.00025 -0.00032
H18 0.00016 0.00010 -0.00020
H19 0.02794 0.42495 -0.13352
H20 0.00045 0.00001 -0.00062
H21 -0.00003 0.00002 -0.00089
H22 0.00035 -0.00110 -0.00149
H23 0.00027 0.00005 -0.00011
H24 0.00005 -0.00047 0.00013
H25 0.00006 -0.00016 0.00019
H26 -0.00027 0.00007 -0.00058
H27 -0.00110 0.00114 -0.00033
Ca1 0.00008 0.00133 0.00148
Ca2 0.00225 -0.00057 -0.00017
Ca3 -0.00279 -0.00187 0.00109
Ca4 0.00088 0.00238 -0.00004
Ca5 -0.00016 -0.00115 -0.00028
Rb1 0.00057 0.00087 0.00089
Rb2 0.00009 0.00010 -0.00042
Rb3 -0.00072 0.00021 -0.00041
Rb4 0.00025 0.00047 -0.00077
Rb5 0.00013 -0.00036 0.00001
Rb6 0.00149 0.00027 0.00056
Rb7 -0.00024 0.00188 -0.00168
Rb8 -0.00057 -0.00170 0.00102
Rb9 -0.00038 0.00037 0.00041
Sn1 0.00278 -0.00120 -0.00175
Sn2 -0.00079 -0.00074 0.00157
Sn3 -0.00071 0.00520 -0.00038
Sn4 0.00116 -0.00140 -0.00159

H6 moved by 0.00452 -0.01430 0.00001
H1 0.00101 0.00079 0.00165
H2 -0.00138 0.00045 0.00062
H3 -0.00029 -0.00077 0.00033
H4 0.00107 -0.00006 -0.00009
H5 0.00107 0.00028 -0.00041
H6 0.02072 0.41393 -0.12503
H7 -0.00182 -0.00049 -0.00004
H8 -0.00046 0.00036 0.00103
H9 -0.00019 0.00018 0.00004
H10 0.00031 -0.00020 0.00002
H11 -0.00013 0.00013 0.00048
H12 -0.00181 0.00038 0.00041
H13 0.00006 0.00011 -0.00025
H14 0.00023 -0.00061 -0.00005
H15 -0.00075 0.00050 -0.00007
H16 -0.00009 0.00001 0.00079
H17 -0.00052 -0.00026 0.00002
H18 -0.00004 0.00096 0.00056
H19 -0.01904 -0.40629 0.12355
H20 0.00042 0.00018 -0.00012
H21 -0.00004 0.00010 -0.00069
H22 0.00029 0.00022 -0.00258
H23 0.00027 0.00008 0.00016
H24 0.00005 -0.00037 0.00016
H25 0.00008 0.00012 0.00021
H26 -0.00028 0.00005 -0.00041
H27 -0.00075 -0.00161 -0.00007
Ca1 0.00002 0.00133 0.00145
Ca2 0.00230 -0.00045 -0.00066
Ca3 -0.00283 -0.00176 0.00047
Ca4 0.00085 0.00226 -0.00042
Ca5 -0.00014 -0.00159 -0.00098
Rb1 0.00003 -0.00106 -0.00127
Rb2 0.00010 0.00016 -0.00085
Rb3 -0.00075 0.00019 -0.00073
Rb4 0.00024 0.00047 -0.00113
Rb5 0.00012 -0.00038 -0.00039
Rb6 0.00144 0.00027 0.00017
Rb7 0.00021 0.00093 -0.00001
Rb8 0.00031 0.00042 0.00005
Rb9 -0.00030 -0.00095 0.00140
Sn1 0.00307 -0.00139 -0.00195
Sn2 -0.00076 -0.00082 0.00159
Sn3 -0.00119 -0.00316 0.00534
Sn4 -0.00070 -0.00263 -0.00233

H6 moved by -0.00016 -0.00343 0.01460
H1 0.00066 0.00098 0.00185
H2 -0.00137 0.00042 0.00063
H3 -0.00069 0.00005 -0.00029
H4 0.00104 -0.00005 -0.00014
H5 0.00120 0.00030 -0.00047
H6 0.01636 0.24263 -0.08682
H7 -0.00155 -0.00022 0.00002
H8 -0.00043 0.00034 0.00095
H9 -0.00020 0.00017 -0.00007
H10 0.00030 -0.00023 -0.00010
H11 -0.00013 0.00013 0.00038
H12 -0.00179 0.00038 0.00039
H13 0.00008 0.00006 -0.00034
H14 0.00033 -0.00077 -0.00009
H15 -0.00074 0.00049 -0.00011
H16 -0.00010 0.00001 0.00070
H17 -0.00051 -0.00025 -0.00006
H18 -0.00016 0.00079 0.00063
H19 -0.01374 -0.23929 0.08560
H20 0.00038 0.00021 -0.00012
H21 -0.00004 0.00015 -0.00077
H22 0.00014 -0.00027 -0.00254
H23 0.00026 0.00008 0.00007
H24 0.00003 -0.00025 0.00011
H25 0.00011 0.00022 0.00022
H26 -0.00024 0.00007 -0.00052
H27 -0.00116 -0.00098 -0.00026
Ca1 -0.00005 0.00115 0.00176
Ca2 0.00231 -0.00042 -0.00050
Ca3 -0.00283 -0.00172 0.00060
Ca4 0.00085 0.00220 -0.00030
Ca5 -0.00015 -0.00162 -0.00099
Rb1 0.00055 0.00063 -0.00002
Rb2 0.00009 0.00015 -0.00072
Rb3 -0.00074 0.00020 -0.00064
Rb4 0.00024 0.00046 -0.00102
Rb5 0.00013 -0.00038 -0.00029
Rb6 0.00142 0.00039 0.00037
Rb7 -0.00046 0.00122 -0.00081
Rb8 -0.00065 -0.00018 0.00069
Rb9 -0.00036 -0.00070 0.00102
Sn1 0.00301 -0.00137 -0.00192
Sn2 -0.00077 -0.00080 0.00157
Sn3 -0.00053 -0.00245 0.00399
Sn4 -0.00010 -0.00193 -0.00162

H6 moved by 0.00016 0.00343 -0.01460
H1 -0.00006 0.00140 0.00201
H2 -0.00137 0.00040 0.00062
H3 0.00001 0.00018 0.00116
H4 0.00103 -0.00005 -0.00016
H5 0.00095 0.00069 -0.00013
H6 -0.01543 -0.23577 0.07492
H7 -0.00121 -0.00031 0.00024
H8 -0.00032 0.00032 0.00066
H9 -0.00021 0.00017 -0.00019
H10 0.00031 -0.00012 -0.00004
H11 -0.00013 0.00018 0.00022
H12 -0.00177 0.00032 0.00036
H13 0.00003 0.00029 -0.00058
H14 0.00087 -0.00114 -0.00041
H15 -0.00076 0.00055 -0.00036
H16 -0.00009 0.00005 0.00055
H17 -0.00053 -0.00026 -0.00025
H18 0.00028 0.00027 -0.00026
H19 0.01472 0.23257 -0.07338
H20 0.00049 -0.00002 -0.00061
H21 -0.00004 -0.00003 -0.00082
H22 0.00050 -0.00062 -0.00152
H23 0.00027 0.00005 -0.00002
H24 0.00007 -0.00059 0.00018
H25 0.00004 -0.00026 0.00019
H26 -0.00031 0.00005 -0.00047
H27 -0.00076 0.00047 -0.00018
Ca1 0.00015 0.00150 0.00118
Ca2 0.00224 -0.00060 -0.00032
Ca3 -0.00280 -0.00191 0.00097
Ca4 0.00088 0.00243 -0.00015
Ca5 -0.00015 -0.00111 -0.00026
Rb1 0.00008 -0.00074 -0.00028
Rb2 0.00009 0.00011 -0.00054
Rb3 -0.00073 0.00021 -0.00050
Rb4 0.00025 0.00048 -0.00087
Rb5 0.00013 -0.00037 -0.00010
Rb6 0.00151 0.00015 0.00037
Rb7 0.00041 0.00160 -0.00090
Rb8 0.00036 -0.00111 0.00039
Rb9 -0.00031 0.00012 0.00077
Sn1 0.00284 -0.00122 -0.00178
Sn2 -0.00079 -0.00076 0.00160
Sn3 -0.00137 0.00450 0.00095
Sn4 0.00059 -0.00209 -0.00225

H7 moved by 0.01500 0.00002 0.00001
H1 0.00000 0.00075 0.00168
H2 -0.00225 0.00043 -0.00023
H3 -0.00037 0.00020 0.00034
H4 0.00104 -0.00015 -0.00020
H5 0.00072 -0.00028 -0.00025
H6 0.00053 0.00774 -0.00276
H7 -0.12344 0.01469 0.02266
H8 -0.00077 0.00046 0.00068
H9 -0.00022 0.00021 -0.00035
H10 0.00029 -0.00018 -0.00017
H11 -0.00013 0.00016 0.00016
H12 -0.00175 0.00037 0.00029
H13 0.00005 0.00019 -0.00059
H14 0.00086 -0.00114 0.00028
H15 -0.00074 0.00054 -0.00034
H16 -0.00009 0.00004 0.00049
H17 -0.00052 -0.00025 -0.00027
H18 0.00035 0.00061 0.00004
H19 0.00041 -0.00780 0.00293
H20 0.00043 0.00008 -0.00049
H21 -0.00005 0.00005 -0.00091
H22 0.00075 0.00024 -0.00108
H23 0.00027 0.00005 -0.00010
H24 0.00007 -0.00043 0.00011
H25 0.00004 -0.00003 0.00005
H26 -0.00026 0.00005 -0.00058
H27 -0.00139 -0.00061 -0.00018
Ca1 0.00008 0.00132 0.00160
Ca2 0.00227 -0.00052 -0.00022
Ca3 -0.00281 -0.00183 0.00099
Ca4 0.00085 0.00233 -0.00004
Ca5 -0.00014 -0.00133 -0.00041
Rb1 0.00071 -0.00029 0.00012
Rb2 0.00009 0.00010 -0.00059
Rb3 -0.00082 0.00019 -0.00030
Rb4 0.00024 0.00048 -0.00078
Rb5 0.00013 -0.00037 -0.00005
Rb6 0.00097 -0.00012 0.00007
Rb7 0.00034 -0.00006 -0.00229
Rb8 -0.00020 -0.00052 0.00071
Rb9 -0.00080 -0.00006 0.00196
Sn1 0.00437 -0.00156 -0.00168
Sn2 -0.00091 -0.00055 0.00165
Sn3 0.12003 -0.01219 -0.01963
Sn4 0.00176 -0.00102 -0.00233

H7 moved by -0.01500 -0.00002 -0.00001
H1 0.00060 0.00164 0.00218
H2 -0.00048 0.00038 0.00149
H3 -0.00029 0.00001 0.00056
H4 0.00103 0.00006 -0.00011
H5 0.00143 0.00128 -0.00033
H6 0.00086 0.00693 -0.00259
H7 0.12873 -0.01615 -0.02416
H8 0.00002 0.00021 0.00095
H9 -0.00018 0.00014 0.00008
H10 0.00031 -0.00017 0.00003
H11 -0.00012 0.00014 0.00043
H12 -0.00181 0.00033 0.00046
H13 0.00006 0.00016 -0.00033
H14 0.00035 -0.00077 -0.00079
H15 -0.00075 0.00050 -0.00013
H16 -0.00010 0.00002 0.00076
H17 -0.00052 -0.00026 -0.00004
H18 -0.00023 0.00044 0.00032
H19 0.00007 -0.00673 0.00281
H20 0.00044 0.00010 -0.00026
H21 -0.00003 0.00007 -0.00067
H22 -0.00010 -0.00115 -0.00300
H23 0.00027 0.00008 0.00015
H24 0.00003 -0.00041 0.00019
H25 0.00010 -0.00001 0.00037
H26 -0.00029 0.00006 -0.00041
H27 -0.00052 0.00011 -0.00023
Ca1 0.00002 0.00134 0.00132
Ca2 0.00228 -0.00050 -0.00061
Ca3 -0.00282 -0.00180 0.00058
Ca4 0.00088 0.00230 -0.00042
Ca5 -0.00017 -0.00140 -0.00085
Rb1 -0.00011 0.00013 -0.00046
Rb2 0.00009 0.00015 -0.00067
Rb3 -0.00065 0.00021 -0.00084
Rb4 0.00025 0.00046 -0.00111
Rb5 0.00012 -0.00038 -0.00034
Rb6 0.00198 0.00067 0.00066
Rb7 -0.00035 0.00281 0.00053
Rb8 -0.00007 -0.00077 0.00039
Rb9 0.00016 -0.00050 -0.00011
Sn1 0.00148 -0.00103 -0.00203
Sn2 -0.00065 -0.00101 0.00151
Sn3 -0.13002 0.01531 0.02632
Sn4 -0.00130 -0.00302 -0.00157

H7 moved by -0.00452 0.01430 -0.00001
H1 0.00051 0.00199 0.00227
H2 -0.00100 0.00030 0.00110
H3 -0.00037 0.00015 0.00061
H4 0.00104 -0.00002 -0.00012
H5 0.00086 0.00484 -0.00043
H6 0.00050 0.00736 -0.00258
H7 0.05146 -0.02035 -0.01116
H8 -0.00020 0.00032 0.00061
H9 -0.00019 0.00017 -0.00025
H10 0.00030 -0.00015 -0.00004
H11 -0.00012 0.00015 0.00031
H12 -0.00182 0.00033 0.00045
H13 0.00004 0.00021 -0.00047
H14 0.00033 -0.00089 -0.00100
H15 -0.00075 0.00052 -0.00025
H16 -0.00010 0.00002 0.00064
H17 -0.00052 -0.00026 -0.00013
H18 0.00010 0.00050 -0.00015
H19 0.00039 -0.00747 0.00286
H20 0.00043 0.00006 -0.00037
H21 -0.00003 0.00004 -0.00076
H22 -0.00076 0.00000 -0.00152
H23 0.00027 0.00007 0.00007
H24 0.00004 -0.00046 0.00024
H25 0.00008 -0.00010 0.00029
H26 -0.00028 0.00006 -0.00045
H27 -0.00088 -0.00156 0.00004
Ca1 0.00006 0.00131 0.00134
Ca2 0.00227 -0.00054 -0.00045
Ca3 -0.00281 -0.00183 0.00077
Ca4 0.00087 0.00234 -0.00031
Ca5 -0.00014 -0.00123 -0.00056
Rb1 0.00028 -0.00008 -0.00002
Rb2 0.00009 0.00005 -0.00058
Rb3 -0.00071 0.00028 -0.00067
Rb4 0.00025 0.00048 -0.00101
Rb5 0.00013 -0.00039 -0.00022
Rb6 0.00178 0.00133 0.00037
Rb7 -0.00170 0.00439 0.00091
Rb8 -0.00026 -0.00102 0.00026
Rb9 -0.00010 0.00104 0.00117
Sn1 0.00223 -0.00122 -0.00161
Sn2 -0.00070 -0.00084 0.00148
Sn3 -0.04296 0.01191 0.00924
Sn4 -0.00791 -0.00183 0.00009

H7 moved by 0.00452 -0.01430 0.00001
H1 0.00008 0.00037 0.00160
H2 -0.00173 0.00052 0.00016
H3 -0.00029 0.00005 0.00030
H4 0.00103 -0.00008 -0.00018
H5 0.00127 -0.00382 -0.00012
H6 0.00089 0.00733 -0.00278
H7 -0.05386 0.02065 0.01144
H8 -0.00054 0.00035 0.00099
H9 -0.00021 0.00017 -0.00001
H10 0.00030 -0.00020 -0.00010
H11 -0.00014 0.00015 0.00029
H12 -0.00174 0.00037 0.00029
H13 0.00007 0.00014 -0.00045
H14 0.00090 -0.00104 0.00052
H15 -0.00075 0.00052 -0.00023
H16 -0.00009 0.00003 0.00061
H17 -0.00052 -0.00026 -0.00018
H18 0.00003 0.00056 0.00050
H19 0.00010 -0.00707 0.00288
H20 0.00044 0.00012 -0.00037
H21 -0.00004 0.00008 -0.00083
H22 0.00141 -0.00089 -0.00253
H23 0.00027 0.00006 -0.00002
H24 0.00006 -0.00038 0.00006
H25 0.00006 0.00005 0.00011
H26 -0.00027 0.00005 -0.00055
H27 -0.00103 0.00106 -0.00046
Ca1 0.00004 0.00136 0.00158
Ca2 0.00228 -0.00048 -0.00037
Ca3 -0.00281 -0.00181 0.00080
Ca4 0.00086 0.00229 -0.00015
Ca5 -0.00016 -0.00150 -0.00069
Rb1 0.00033 -0.00008 -0.00033
Rb2 0.00009 0.00020 -0.00068
Rb3 -0.00076 0.00013 -0.00046
Rb4 0.00024 0.00046 -0.00088
Rb5 0.00013 -0.00035 -0.00016
Rb6 0.00116 -0.00078 0.00035
Rb7 0.00178 -0.00174 -0.00276
Rb8 -0.00002 -0.00027 0.00083
Rb9 -0.00059 -0.00163 0.00064
Sn1 0.00363 -0.00136 -0.00207
Sn2 -0.00085 -0.00072 0.00169
Sn3 0.04060 -0.01052 -0.00424
Sn4 0.00834 -0.00210 -0.00400

H7 moved by -0.00016 -0.00343 0.01460
H1 0.00015 0.00079 0.00182
H2 -0.00059 0.00048 0.00219
H3 -0.00034 0.00021 0.00047
H4 0.00110 0.00008 -0.00004
H5 0.00128 -0.00084 -0.00103
H6 0.00074 0.00747 -0.00277
H7 0.01892 -0.00102 -0.02392
H8 0.00018 0.00043 0.00087
H9 -0.00023 0.00014 0.00029
H10 0.00031 -0.00015 0.00015
H11 -0.00012 0.00013 0.00063
H12 -0.00182 0.00038 0.00052
H13 0.00007 0.00011 -0.00018
H14 0.00086 -0.00118 0.00022
H15 -0.00077 0.00046 0.00002
H16 -0.00011 0.00000 0.00094
H17 -0.00053 -0.00029 0.00015
H18 -0.00008 0.00028 0.00062
H19 0.00023 -0.00728 0.00292
H20 0.00048 0.00007 -0.00009
H21 -0.00006 0.00009 -0.00049
H22 -0.01162 0.00115 0.00179
H23 0.00027 0.00012 0.00032
H24 0.00007 -0.00033 0.00056
H25 0.00007 0.00005 0.00052
H26 -0.00030 0.00011 -0.00031
H27 -0.00124 0.00014 -0.00085
Ca1 0.00010 0.00115 0.00102
Ca2 0.00229 -0.00049 -0.00087
Ca3 -0.00283 -0.00176 0.00029
Ca4 0.00084 0.00229 -0.00076
Ca5 -0.00012 -0.00130 -0.00130
Rb1 0.00034 0.00041 -0.00063
Rb2 0.00008 0.00021 -0.00089
Rb3 -0.00063 0.00020 -0.00102
Rb4 0.00025 0.00045 -0.00134
Rb5 0.00011 -0.00037 -0.00057
Rb6 0.00158 0.00020 0.00107
Rb7 -0.00064 0.00209 0.00059
Rb8 -0.00015 -0.00068 0.00059
Rb9 -0.00040 -0.00037 0.00277
Sn1 0.00146 -0.00132 -0.00178
Sn2 -0.00072 -0.00101 0.00156
Sn3 -0.01152 0.00007 0.01787
Sn4 0.00303 -0.00137 -0.00194

H7 moved by 0.00016 0.00343 -0.01460
H1 0.00045 0.00158 0.00204
H2 -0.00215 0.00034 -0.00097
H3 -0.00032 -0.00001 0.00043
H4 0.00097 -0.00017 -0.00027
H5 0.00086 0.00183 0.00046
H6 0.00065 0.00721 -0.00259
H7 -0.02227 0.00040 0.02453
H8 -0.00093 0.00023 0.00073
H9 -0.00018 0.00021 -0.00056
H10 0.00029 -0.00020 -0.00029
H11 -0.00014 0.00017 -0.00004
H12 -0.00174 0.00032 0.00023
H13 0.00004 0.00024 -0.00074
H14 0.00036 -0.00075 -0.00072
H15 -0.00073 0.00058 -0.00050
H16 -0.00008 0.00005 0.00032
H17 -0.00051 -0.00023 -0.00046
H18 0.00020 0.00078 -0.00027
H19 0.00025 -0.00726 0.00281
H20 0.00040 0.00012 -0.00065
H21 -0.00001 0.00003 -0.00110
H22 0.01217 -0.00197 -0.00573
H23 0.00027 0.00001 -0.00028
H24 0.00003 -0.00051 -0.00027
H25 0.00007 -0.00010 -0.00012
H26 -0.00025 0.00001 -0.00069
H27 -0.00066 -0.00064 0.00043
Ca1 0.00000 0.00151 0.00191
Ca2 0.00226 -0.00053 0.00005
Ca3 -0.00280 -0.00187 0.00128
Ca4 0.00089 0.00235 0.00030
Ca5 -0.00019 -0.00143 0.00006
Rb1 0.00027 -0.00057 0.00028
Rb2 0.00010 0.00004 -0.00037
Rb3 -0.00084 0.00021 -0.00011
Rb4 0.00024 0.00049 -0.00054
Rb5 0.00014 -0.00037 0.00019
Rb6 0.00137 0.00039 -0.00039
Rb7 0.00060 0.00071 -0.00231
Rb8 -0.00012 -0.00062 0.00051
Rb9 -0.00025 -0.00016 -0.00089
Sn1 0.00441 -0.00126 -0.00193
Sn2 -0.00084 -0.00055 0.00160
Sn3 0.01024 0.00202 -0.01338
Sn4 -0.00252 -0.00264 -0.00197

H8 moved by 0.01500 0.00002 0.00001
H1 0.00030 0.00116 0.00195
H2 -0.00049 -0.00276 0.01247
H3 -0.00034 0.00010 0.00021
H4 0.00114 -0.00014 0.00004
H5 0.00106 0.00046 -0.00025
H6 0.00070 0.00743 -0.00271
H7 -0.00177 -0.00021 0.00071
H8 -0.02454 -0.00392 0.01937
H9 0.00091 0.00088 -0.00001
H10 0.00026 -0.00024 -0.00032
H11 0.00006 0.00030 -0.00071
H12 -0.00212 0.00022 0.00145
H13 0.00005 0.00021 -0.00072
H14 0.00060 -0.00096 -0.00028
H15 -0.00072 0.00062 -0.00051
H16 0.00006 0.00010 0.00061
H17 -0.00055 -0.00018 -0.00036
H18 0.00006 0.00057 -0.00015
H19 0.00023 -0.00738 0.00288
H20 0.00040 0.00012 -0.00060
H21 -0.00001 0.00003 -0.00105
H22 -0.00072 -0.00102 -0.00333
H23 0.00031 -0.00008 -0.00031
H24 0.00004 -0.00044 -0.00012
H25 0.00006 -0.00005 -0.00013
H26 -0.00024 0.00001 -0.00073
H27 -0.00092 -0.00034 -0.00010
Ca1 0.00005 0.00141 0.00191
Ca2 0.00211 -0.00048 0.00016
Ca3 -0.00260 -0.00192 0.00125
Ca4 0.00086 0.00235 0.00020
Ca5 -0.00015 -0.00142 -0.00014
Rb1 0.00030 -0.00025 0.00027
Rb2 0.00066 -0.00079 -0.00080
Rb3 0.00267 -0.00029 -0.00112
Rb4 0.00050 0.00123 0.00006
Rb5 -0.00003 -0.00057 0.00003
Rb6 0.00113 0.00011 -0.00067
Rb7 -0.00061 0.00124 -0.00145
Rb8 -0.00014 -0.00060 0.00086
Rb9 -0.00044 -0.00014 0.00114
Sn1 0.02114 0.00688 -0.02988
Sn2 -0.00061 -0.00114 0.00056
Sn3 0.00116 0.00176 0.00226
Sn4 0.00014 -0.00189 -0.00194

H8 moved by -0.01500 -0.00002 -0.00001
H1 0.00030 0.00122 0.00191
H2 -0.00221 0.00358 -0.01121
H3 -0.00032 0.00010 0.00069
H4 0.00093 0.00004 -0.00033
H5 0.00109 0.00054 -0.00033
H6 0.00069 0.00725 -0.00264
H7 -0.00099 -0.00032 -0.00044
H8 0.02320 0.00455 -0.01725
H9 -0.00132 -0.00050 -0.00025
H10 0.00034 -0.00011 0.00018
H11 -0.00031 0.00001 0.00129
H12 -0.00145 0.00048 -0.00069
H13 0.00006 0.00015 -0.00020
H14 0.00061 -0.00095 -0.00023
H15 -0.00078 0.00042 0.00002
H16 -0.00025 -0.00004 0.00063
H17 -0.00050 -0.00034 0.00005
H18 0.00006 0.00049 0.00050
H19 0.00025 -0.00715 0.00285
H20 0.00047 0.00006 -0.00015
H21 -0.00006 0.00009 -0.00054
H22 0.00136 0.00012 -0.00073
H23 0.00022 0.00021 0.00035
H24 0.00006 -0.00040 0.00041
H25 0.00008 0.00000 0.00053
H26 -0.00031 0.00010 -0.00027
H27 -0.00099 -0.00016 -0.00031
Ca1 0.00006 0.00125 0.00102
Ca2 0.00244 -0.00054 -0.00098
Ca3 -0.00302 -0.00171 0.00033
Ca4 0.00087 0.00229 -0.00065
Ca5 -0.00015 -0.00131 -0.00110
Rb1 0.00030 0.00008 -0.00061
Rb2 -0.00047 0.00102 -0.00047
Rb3 -0.00393 0.00062 -0.00011
Rb4 -0.00001 -0.00026 -0.00191
Rb5 0.00028 -0.00018 -0.00042
Rb6 0.00180 0.00044 0.00140
Rb7 0.00056 0.00156 -0.00026
Rb8 -0.00013 -0.00070 0.00024
Rb9 -0.00024 -0.00044 0.00066
Sn1 -0.01493 -0.00938 0.02574
Sn2 -0.00095 -0.00043 0.00259
Sn3 -0.00304 0.00038 0.00262
Sn4 0.00034 -0.00214 -0.00196

H8 moved by -0.00452 0.01430 -0.00001
H1 0.00032 0.00124 0.00194
H2 -0.00187 0.00198 -0.00271
H3 -0.00033 0.00009 0.00046
H4 0.00130 -0.00115 0.00039
H5 0.00110 0.00065 -0.00040
H6 0.00071 0.00729 -0.00267
H7 -0.00114 -0.00026 0.00007
H8 0.00277 -0.02201 0.01819
H9 -0.00007 0.00100 0.00080
H10 0.00027 -0.00028 0.00000
H11 0.00020 -0.00003 -0.00010
H12 -0.00205 -0.00119 0.00069
H13 0.00006 0.00016 -0.00046
H14 0.00060 -0.00097 -0.00026
H15 -0.00074 0.00055 -0.00024
H16 -0.00035 -0.00014 0.00025
H17 -0.00052 -0.00009 -0.00016
H18 0.00007 0.00048 0.00022
H19 0.00024 -0.00720 0.00284
H20 0.00044 0.00012 -0.00032
H21 -0.00002 0.00020 -0.00057
H22 0.00101 -0.00023 -0.00045
H23 0.00024 0.00002 0.00028
H24 0.00004 -0.00039 0.00027
H25 0.00011 0.00001 0.00037
H26 -0.00028 0.00003 -0.00042
H27 -0.00105 -0.00022 -0.00042
Ca1 0.00004 0.00133 0.00124
Ca2 0.00230 -0.00028 -0.00050
Ca3 -0.00284 -0.00187 0.00103
Ca4 0.00084 0.00220 -0.00046
Ca5 -0.00013 -0.00142 -0.00079
Rb1 0.00031 0.00006 -0.00027
Rb2 -0.00015 0.00459 -0.00069
Rb3 -0.00245 0.00162 -0.00077
Rb4 0.00030 0.00277 0.00139
Rb5 0.00013 -0.00076 -0.00029
Rb6 0.00141 -0.00006 0.00125
Rb7 0.00002 0.00206 -0.00025
Rb8 -0.00014 -0.00067 0.00058
Rb9 -0.00029 -0.00044 0.00089
Sn1 0.00099 0.00743 -0.01317
Sn2 0.00038 0.00539 -0.00568
Sn3 -0.00190 0.00087 0.00079
Sn4 0.00014 -0.00248 -0.00190

H8 moved by 0.00452 -0.01430 0.00001
H1 0.00028 0.00115 0.00192
H2 -0.00085 -0.00114 0.00399
H3 -0.00033 0.00011 0.00044
H4 0.00077 0.00107 -0.00068
H5 0.00105 0.00034 -0.00018
H6 0.00068 0.00739 -0.00269
H7 -0.00162 -0.00027 0.00021
H8 -0.00355 0.02192 -0.01593
H9 -0.00035 -0.00063 -0.00105
H10 0.00033 -0.00008 -0.00014
H11 -0.00045 0.00033 0.00068
H12 -0.00152 0.00188 0.00006
H13 0.00005 0.00019 -0.00046
H14 0.00062 -0.00094 -0.00025
H15 -0.00076 0.00049 -0.00024
H16 0.00016 0.00019 0.00099
H17 -0.00052 -0.00042 -0.00016
H18 0.00006 0.00057 0.00012
H19 0.00025 -0.00734 0.00289
H20 0.00044 0.00006 -0.00043
H21 -0.00006 -0.00008 -0.00102
H22 -0.00038 -0.00067 -0.00361
H23 0.00030 0.00011 -0.00023
H24 0.00006 -0.00045 0.00002
H25 0.00004 -0.00005 0.00003
H26 -0.00027 0.00008 -0.00058
H27 -0.00086 -0.00028 0.00000
Ca1 0.00006 0.00133 0.00169
Ca2 0.00225 -0.00074 -0.00031
Ca3 -0.00279 -0.00176 0.00056
Ca4 0.00089 0.00244 0.00001
Ca5 -0.00017 -0.00131 -0.00045
Rb1 0.00029 -0.00023 -0.00007
Rb2 0.00033 -0.00398 -0.00057
Rb3 0.00102 -0.00119 -0.00039
Rb4 0.00017 -0.00185 -0.00336
Rb5 0.00013 0.00001 -0.00009
Rb6 0.00152 0.00061 -0.00053
Rb7 -0.00006 0.00074 -0.00147
Rb8 -0.00014 -0.00062 0.00052
Rb9 -0.00039 -0.00013 0.00092
Sn1 0.00487 -0.00955 0.00891
Sn2 -0.00193 -0.00703 0.00883
Sn3 0.00001 0.00126 0.00411
Sn4 0.00035 -0.00154 -0.00200

H8 moved by -0.00016 -0.00343 0.01460
H1 0.00021 0.00117 0.00180
H2 -0.00246 -0.00016 0.00460
H3 -0.00032 0.00009 0.00148
H4 0.00032 -0.00008 -0.00185
H5 0.00101 0.00068 -0.00016
H6 0.00067 0.00711 -0.00259
H7 -0.00154 -0.00051 0.00012
H8 0.01948 0.02999 -0.12753
H9 -0.00022 -0.00120 -0.00192
H10 0.00034 -0.00004 0.00090
H11 -0.00125 -0.00035 0.00282
H12 -0.00094 0.00005 -0.00206
H13 0.00007 0.00004 0.00071
H14 0.00068 -0.00092 -0.00009
H15 -0.00088 0.00008 0.00062
H16 0.00067 -0.00043 0.00246
H17 -0.00051 -0.00066 0.00016
H18 0.00007 0.00045 0.00141
H19 0.00030 -0.00697 0.00286
H20 0.00055 -0.00007 0.00037
H21 0.00003 0.00049 0.00026
H22 0.00166 0.00109 0.00125
H23 0.00019 0.00058 0.00066
H24 0.00009 -0.00037 0.00110
H25 0.00011 0.00006 0.00136
H26 -0.00037 0.00026 0.00033
H27 -0.00091 0.00009 -0.00018
Ca1 0.00007 0.00107 -0.00038
Ca2 0.00236 -0.00076 -0.00231
Ca3 -0.00296 -0.00085 -0.00144
Ca4 0.00083 0.00212 -0.00157
Ca5 -0.00014 -0.00115 -0.00233
Rb1 0.00034 0.00032 -0.00174
Rb2 0.00011 0.00034 0.00089
Rb3 -0.00201 -0.00089 0.00229
Rb4 0.00035 0.00130 0.00185
Rb5 0.00019 0.00039 -0.00007
Rb6 0.00160 -0.00061 0.00178
Rb7 0.00051 0.00290 -0.00063
Rb8 -0.00014 -0.00081 -0.00079
Rb9 -0.00026 -0.00066 -0.00026
Sn1 -0.01402 -0.03025 0.11116
Sn2 -0.00106 0.00002 0.00374
Sn3 -0.00317 -0.00062 0.00300
Sn4 0.00037 -0.00234 -0.00208

H8 moved by 0.00016 0.00343 -0.01460
H1 0.00039 0.00122 0.00207
H2 -0.00023 0.00095 -0.00321
H3 -0.00034 0.00011 -0.00058
H4 0.00175 -0.00001 0.00155
H5 0.00114 0.00032 -0.00042
H6 0.00072 0.00757 -0.00276
H7 -0.00123 -0.00002 0.00016
H8 -0.01870 -0.02731 0.12180
H9 -0.00019 0.00155 0.00167
H10 0.00026 -0.00031 -0.00103
H11 0.00102 0.00066 -0.00224
H12 -0.00262 0.00066 0.00280
H13 0.00004 0.00032 -0.00163
H14 0.00054 -0.00099 -0.00042
H15 -0.00061 0.00096 -0.00110
H16 -0.00087 0.00049 -0.00122
H17 -0.00053 0.00015 -0.00046
H18 0.00005 0.00060 -0.00105
H19 0.00019 -0.00756 0.00287
H20 0.00032 0.00025 -0.00111
H21 -0.00010 -0.00038 -0.00185
H22 -0.00101 -0.00198 -0.00528
H23 0.00034 -0.00045 -0.00061
H24 0.00001 -0.00047 -0.00081
H25 0.00004 -0.00010 -0.00095
H26 -0.00018 -0.00015 -0.00133
H27 -0.00100 -0.00058 -0.00024
Ca1 0.00004 0.00159 0.00330
Ca2 0.00219 -0.00026 0.00148
Ca3 -0.00266 -0.00280 0.00302
Ca4 0.00090 0.00252 0.00111
Ca5 -0.00017 -0.00158 0.00108
Rb1 0.00026 -0.00048 0.00140
Rb2 0.00007 -0.00009 -0.00216
Rb3 0.00052 0.00130 -0.00345
Rb4 0.00013 -0.00048 -0.00389
Rb5 0.00007 -0.00114 -0.00033
Rb6 0.00134 0.00115 -0.00103
Rb7 -0.00056 -0.00008 -0.00107
Rb8 -0.00014 -0.00049 0.00188
Rb9 -0.00041 0.00009 0.00206
Sn1 0.01835 0.02575 -0.10749
Sn2 -0.00051 -0.00155 -0.00057
Sn3 0.00128 0.00275 0.00186
Sn4 0.00011 -0.00169 -0.00182

H9 moved by 0.01500 0.00002 0.00001
H1 0.00030 0.00120 0.00193
H2 0.00007 0.00005 0.00018
H3 -0.00032 0.00010 0.00047
H4 0.00095 -0.00007 -0.00069
H5 0.00107 0.00055 -0.00032
H6 0.00070 0.00733 -0.00267
H7 -0.00140 -0.00026 0.00011
H8 0.00074 0.00082 0.00092
H9 -0.00845 -0.00030 -0.00076
H10 0.00034 -0.00014 0.00004
H11 -0.00006 0.00066 0.00140
H12 -0.00183 0.00030 0.00081
H13 0.00006 0.00018 -0.00053
H14 0.00061 -0.00095 -0.00025
H15 -0.00075 0.00047 -0.00021
H16 -0.00009 -0.00039 -0.00035
H17 -0.00042 -0.00024 -0.00016
H18 0.00006 0.00053 0.00020
H19 0.00024 -0.00726 0.00286
H20 0.00043 0.00008 -0.00034
H21 0.00004 0.00004 -0.00077
H22 0.00040 -0.00039 -0.00187
H23 0.00024 0.00006 0.00002
H24 0.00005 -0.00042 0.00017
H25 0.00008 -0.00002 0.00024
H26 -0.00028 0.00006 -0.00049
H27 -0.00097 -0.00024 -0.00022
Ca1 0.00003 0.00134 0.00144
Ca2 0.00273 -0.00052 -0.00049
Ca3 -0.00330 -0.00180 0.00078
Ca4 0.00089 0.00232 -0.00023
Ca5 -0.00014 -0.00140 -0.00070
Rb1 0.00030 -0.00007 -0.00021
Rb2 0.00264 0.00021 -0.00052
Rb3 0.00070 -0.00001 -0.00069
Rb4 0.00020 0.00048 -0.00090
Rb5 0.00077 -0.00029 0.00001
Rb6 0.00298 0.00014 0.00032
Rb7 0.00007 0.00143 -0.00084
Rb8 -0.00013 -0.00065 0.00053
Rb9 -0.00034 -0.00031 0.00089
Sn1 0.00166 -0.00065 -0.00081
Sn2 0.00006 -0.00094 0.00141
Sn3 -0.00117 0.00102 0.00227
Sn4 0.00028 -0.00207 -0.00194

H9 moved by -0.01500 -0.00002 -0.00001
H1 0.00030 0.00119 0.00193
H2 -0.00279 0.00077 0.00108
H3 -0.00034 0.00010 0.00043
H4 0.00113 0.00000 0.00039
H5 0.00108 0.00045 -0.00026
H6 0.00069 0.00735 -0.00268
H7 -0.00136 -0.00027 0.00016
H8 -0.00149 -0.00018 0.00071
H9 0.00804 0.00051 0.00051
H10 0.00027 -0.00021 -0.00017
H11 -0.00019 -0.00037 -0.00080
H12 -0.00173 0.00041 -0.00007
H13 0.00005 0.00017 -0.00039
H14 0.00061 -0.00096 -0.00026
H15 -0.00074 0.00058 -0.00027
H16 -0.00011 0.00044 0.00160
H17 -0.00062 -0.00027 -0.00016
H18 0.00007 0.00052 0.00015
H19 0.00024 -0.00728 0.00287
H20 0.00045 0.00010 -0.00040
H21 -0.00011 0.00008 -0.00081
H22 0.00024 -0.00050 -0.00218
H23 0.00030 0.00007 0.00003
H24 0.00005 -0.00042 0.00013
H25 0.00007 -0.00002 0.00017
H26 -0.00027 0.00005 -0.00050
H27 -0.00093 -0.00025 -0.00019
Ca1 0.00007 0.00132 0.00148
Ca2 0.00182 -0.00050 -0.00034
Ca3 -0.00233 -0.00183 0.00080
Ca4 0.00084 0.00231 -0.00022
Ca5 -0.00016 -0.00133 -0.00055
Rb1 0.00031 -0.00010 -0.00014
Rb2 -0.00245 0.00016 -0.00078
Rb3 -0.00217 0.00048 -0.00043
Rb4 0.00029 0.00046 -0.00098
Rb5 -0.00052 -0.00049 -0.00030
Rb6 -0.00005 0.00041 0.00036
Rb7 -0.00011 0.00137 -0.00088
Rb8 -0.00014 -0.00065 0.00056
Rb9 -0.00034 -0.00027 0.00092
Sn1 0.00419 -0.00194 -0.00290
Sn2 -0.00161 -0.00062 0.00173
Sn3 -0.00073 0.00111 0.00264
Sn4 0.00021 -0.00195 -0.00196

H9 moved by -0.00452 0.01430 -0.00001
H1 0.00029 0.00118 0.00192
H2 -0.00146 0.00160 0.00024
H3 -0.00033 0.00012 0.00057
H4 0.00067 0.00040 0.00061
H5 0.00095 0.00047 -0.00013
H6 0.00068 0.00733 -0.00268
H7 -0.00134 -0.00025 0.00011
H8 -0.00004 0.00121 -0.00033
H9 0.00196 -0.01925 0.00176
H10 0.00036 -0.00018 0.00015
H11 0.00031 -0.00046 0.00094
H12 -0.00137 0.00092 0.00082
H13 0.00008 0.00007 -0.00019
H14 0.00061 -0.00096 -0.00025
H15 -0.00092 0.00009 -0.00038
H16 -0.00035 -0.00033 0.00187
H17 -0.00053 -0.00030 -0.00065
H18 0.00007 0.00051 0.00025
H19 0.00025 -0.00727 0.00288
H20 0.00049 0.00001 -0.00043
H21 -0.00016 0.00048 -0.00107
H22 0.00024 -0.00058 -0.00210
H23 0.00030 0.00058 0.00087
H24 0.00008 -0.00037 0.00017
H25 0.00005 0.00001 0.00020
H26 -0.00034 0.00016 -0.00028
H27 -0.00088 -0.00026 0.00007
Ca1 0.00006 0.00111 0.00131
Ca2 0.00212 -0.00028 -0.00125
Ca3 -0.00267 -0.00099 0.00059
Ca4 0.00092 0.00183 -0.00019
Ca5 -0.00022 -0.00122 -0.00038
Rb1 0.00032 -0.00008 -0.00027
Rb2 -0.00071 0.00356 -0.00072
Rb3 -0.00097 0.00989 0.00217
Rb4 0.00021 -0.00039 -0.00119
Rb5 0.00006 0.00309 -0.00551
Rb6 0.00097 0.00200 0.00013
Rb7 0.00004 0.00089 -0.00102
Rb8 -0.00014 -0.00065 0.00041
Rb9 -0.00035 -0.00025 0.00085
Sn1 0.00235 0.00047 -0.00258
Sn2 -0.00118 -0.00328 0.00233
Sn3 -0.00077 0.00129 0.00244
Sn4 0.00032 -0.00193 -0.00207

H9 moved by 0.00452 -0.01430 0.00001
H1 0.00030 0.00121 0.00194
H2 -0.00125 -0.00078 0.00101
H3 -0.00033 0.00008 0.00034
H4 0.00139 -0.00047 -0.00090
H5 0.00119 0.00053 -0.00045
H6 0.00071 0.00735 -0.00267
H7 -0.00142 -0.00027 0.00015
H8 -0.00069 -0.00054 0.00193
H9 -0.00228 0.02013 -0.00172
H10 0.00025 -0.00017 -0.00029
H11 -0.00056 0.00078 -0.00033
H12 -0.00218 -0.00021 -0.00007
H13 0.00003 0.00028 -0.00073
H14 0.00060 -0.00095 -0.00026
H15 -0.00058 0.00095 -0.00010
H16 0.00016 0.00039 -0.00061
H17 -0.00051 -0.00022 0.00034
H18 0.00005 0.00054 0.00011
H19 0.00024 -0.00727 0.00286
H20 0.00039 0.00017 -0.00031
H21 0.00008 -0.00037 -0.00051
H22 0.00041 -0.00031 -0.00195
H23 0.00024 -0.00045 -0.00083
H24 0.00002 -0.00047 0.00012
H25 0.00009 -0.00006 0.00021
H26 -0.00021 -0.00004 -0.00071
H27 -0.00103 -0.00023 -0.00049
Ca1 0.00005 0.00155 0.00161
Ca2 0.00244 -0.00075 0.00042
Ca3 -0.00296 -0.00264 0.00097
Ca4 0.00081 0.00281 -0.00027
Ca5 -0.00009 -0.00150 -0.00087
Rb1 0.00028 -0.00008 -0.00008
Rb2 0.00082 -0.00328 -0.00054
Rb3 -0.00053 -0.01006 -0.00348
Rb4 0.00029 0.00133 -0.00069
Rb5 0.00022 -0.00383 0.00502
Rb6 0.00196 -0.00146 0.00057
Rb7 -0.00008 0.00192 -0.00070
Rb8 -0.00013 -0.00064 0.00068
Rb9 -0.00033 -0.00032 0.00095
Sn1 0.00348 -0.00299 -0.00111
Sn2 -0.00039 0.00161 0.00080
Sn3 -0.00113 0.00084 0.00246
Sn4 0.00017 -0.00210 -0.00183

H9 moved by -0.00016 -0.00343 0.01460
H1 0.00022 0.00115 0.00180
H2 -0.00178 -0.00082 0.00035
H3 -0.00033 0.00009 0.00141
H4 0.00051 -0.00069 -0.00171
H5 0.00094 0.00064 0.00037
H6 0.00066 0.00715 -0.00266
H7 -0.00160 -0.00046 0.00052
H8 -0.00042 0.00106 -0.00050
H9 -0.00062 0.00634 -0.03064
H10 0.00038 0.00018 0.00043
H11 0.00040 0.00142 0.00105
H12 -0.00135 -0.00049 -0.00151
H13 0.00004 0.00020 0.00034
H14 0.00067 -0.00097 -0.00010
H15 -0.00060 0.00083 0.00070
H16 -0.00054 0.00136 0.00145
H17 -0.00054 -0.00066 0.00033
H18 0.00007 0.00056 0.00117
H19 0.00029 -0.00709 0.00291
H20 0.00048 -0.00001 0.00034
H21 0.00008 -0.00094 0.00049
H22 0.00049 -0.00046 -0.00109
H23 0.00028 0.00004 -0.00029
H24 0.00007 -0.00051 0.00091
H25 0.00006 -0.00004 0.00110
H26 -0.00026 0.00008 -0.00001
H27 -0.00073 -0.00015 0.00044
Ca1 0.00012 0.00148 0.00014
Ca2 0.00229 -0.00135 -0.00138
Ca3 -0.00278 -0.00221 -0.00065
Ca4 0.00069 0.00289 -0.00135
Ca5 -0.00007 -0.00134 -0.00249
Rb1 0.00032 -0.00005 -0.00132
Rb2 0.00005 -0.00083 0.00337
Rb3 -0.00084 -0.00025 0.00266
Rb4 0.00027 0.00085 0.00007
Rb5 0.00007 -0.00522 0.01172
Rb6 0.00147 -0.00069 0.01073
Rb7 -0.00004 0.00179 -0.00093
Rb8 -0.00016 -0.00074 -0.00065
Rb9 -0.00034 -0.00015 -0.00038
Sn1 0.00354 -0.00120 -0.00064
Sn2 -0.00060 0.00028 0.00431
Sn3 -0.00093 0.00112 0.00163
Sn4 0.00007 -0.00222 -0.00243

H9 moved by 0.00016 0.00343 -0.01460
H1 0.00038 0.00124 0.00206
H2 -0.00096 0.00163 0.00090
H3 -0.00033 0.00011 -0.00051
H4 0.00156 0.00060 0.00139
H5 0.00120 0.00036 -0.00094
H6 0.00073 0.00752 -0.00270
H7 -0.00116 -0.00007 -0.00025
H8 -0.00031 -0.00040 0.00210
H9 0.00024 -0.00633 0.03039
H10 0.00022 -0.00053 -0.00056
H11 -0.00065 -0.00112 -0.00044
H12 -0.00221 0.00120 0.00225
H13 0.00007 0.00015 -0.00126
H14 0.00055 -0.00094 -0.00041
H15 -0.00090 0.00020 -0.00118
H16 0.00035 -0.00131 -0.00019
H17 -0.00050 0.00015 -0.00063
H18 0.00006 0.00049 -0.00081
H19 0.00020 -0.00745 0.00282
H20 0.00040 0.00019 -0.00108
H21 -0.00015 0.00107 -0.00209
H22 0.00014 -0.00044 -0.00297
H23 0.00026 0.00009 0.00035
H24 0.00003 -0.00033 -0.00062
H25 0.00008 0.00000 -0.00070
H26 -0.00029 0.00003 -0.00099
H27 -0.00118 -0.00034 -0.00086
Ca1 -0.00002 0.00118 0.00278
Ca2 0.00227 0.00033 0.00055
Ca3 -0.00285 -0.00142 0.00222
Ca4 0.00104 0.00174 0.00090
Ca5 -0.00024 -0.00138 0.00125
Rb1 0.00029 -0.00011 0.00098
Rb2 0.00013 0.00108 -0.00462
Rb3 -0.00063 0.00071 -0.00378
Rb4 0.00022 0.00008 -0.00198
Rb5 0.00017 0.00481 -0.01275
Rb6 0.00146 0.00120 -0.00935
Rb7 0.00000 0.00102 -0.00078
Rb8 -0.00012 -0.00055 0.00174
Rb9 -0.00034 -0.00042 0.00217
Sn1 0.00231 -0.00140 -0.00303
Sn2 -0.00095 -0.00184 -0.00116
Sn3 -0.00096 0.00100 0.00328
Sn4 0.00042 -0.00181 -0.00147

H10 moved by 0.01500 0.00002 0.00001
H1 0.00028 0.00118 0.00191
H2 -0.00136 0.00040 0.00064
H3 -0.00094 -0.00045 0.00096
H4 0.00107 -0.00005 -0.00014
H5 0.00105 0.00050 -0.00027
H6 0.00069 0.00733 -0.00269
H7 -0.00139 -0.00027 0.00015
H8 -0.00041 0.00029 0.00084
H9 -0.00017 0.00024 -0.00003
H10 -0.05139 -0.01090 -0.01947
H11 -0.00101 0.00106 0.00164
H12 -0.00181 0.00039 0.00030
H13 0.00520 -0.00278 -0.00024
H14 0.00062 -0.00094 -0.00024
H15 -0.00004 0.00293 0.00014
H16 0.00237 -0.00016 0.00103
H17 -0.00067 -0.00109 -0.00074
H18 0.00020 0.00049 0.00031
H19 0.00025 -0.00726 0.00288
H20 0.00027 -0.00032 -0.00019
H21 0.00011 0.00109 -0.00103
H22 0.00034 -0.00044 -0.00197
H23 0.00168 -0.00125 0.00127
H24 -0.00094 -0.00077 -0.00036
H25 0.00079 0.00057 0.00012
H26 0.00455 -0.00088 -0.00040
H27 -0.00094 -0.00026 -0.00023
Ca1 0.01012 0.01220 0.01129
Ca2 0.02445 0.00334 0.00627
Ca3 0.00449 -0.00566 -0.00030
Ca4 -0.00012 0.00441 0.00009
Ca5 -0.00066 -0.00097 -0.00070
Rb1 0.00072 -0.00007 -0.00030
Rb2 0.00014 0.00005 -0.00073
Rb3 -0.00080 0.00022 -0.00069
Rb4 0.00145 0.00053 -0.00107
Rb5 0.00003 -0.00041 -0.00012
Rb6 0.00147 0.00026 0.00033
Rb7 -0.00002 0.00142 -0.00089
Rb8 -0.00082 -0.00064 0.00176
Rb9 -0.00031 -0.00033 0.00078
Sn1 0.00294 -0.00129 -0.00188
Sn2 -0.00080 -0.00075 0.00153
Sn3 -0.00096 0.00106 0.00243
Sn4 0.00025 -0.00201 -0.00195

H10 moved by -0.01500 -0.00002 -0.00001
H1 0.00031 0.00121 0.00195
H2 -0.00137 0.00042 0.00061
H3 0.00029 0.00066 -0.00004
H4 0.00099 -0.00004 -0.00016
H5 0.00109 0.00050 -0.00030
H6 0.00071 0.00735 -0.00267
H7 -0.00137 -0.00026 0.00012
H8 -0.00033 0.00037 0.00077
H9 -0.00024 0.00011 -0.00024
H10 0.05022 0.01031 0.01900
H11 0.00072 -0.00079 -0.00109
H12 -0.00175 0.00031 0.00045
H13 -0.00512 0.00320 -0.00071
H14 0.00060 -0.00097 -0.00027
H15 -0.00148 -0.00191 -0.00063
H16 -0.00255 0.00025 0.00027
H17 -0.00038 0.00057 0.00043
H18 -0.00008 0.00056 0.00004
H19 0.00023 -0.00727 0.00286
H20 0.00061 0.00050 -0.00055
H21 -0.00018 -0.00097 -0.00056
H22 0.00030 -0.00045 -0.00208
H23 -0.00117 0.00137 -0.00123
H24 0.00104 -0.00007 0.00066
H25 -0.00065 -0.00060 0.00029
H26 -0.00511 0.00097 -0.00062
H27 -0.00097 -0.00023 -0.00019
Ca1 -0.00998 -0.00979 -0.00857
Ca2 -0.01805 -0.00398 -0.00654
Ca3 -0.01014 0.00211 0.00190
Ca4 0.00186 0.00025 -0.00055
Ca5 0.00036 -0.00177 -0.00055
Rb1 -0.00012 -0.00008 -0.00005
Rb2 0.00004 0.00020 -0.00053
Rb3 -0.00067 0.00019 -0.00045
Rb4 -0.00097 0.00040 -0.00080
Rb5 0.00022 -0.00034 -0.00026
Rb6 0.00147 0.00028 0.00041
Rb7 -0.00002 0.00140 -0.00083
Rb8 0.00055 -0.00066 -0.00066
Rb9 -0.00037 -0.00024 0.00103
Sn1 0.00291 -0.00129 -0.00182
Sn2 -0.00076 -0.00081 0.00163
Sn3 -0.00093 0.00107 0.00248
Sn4 0.00023 -0.00201 -0.00195

H10 moved by -0.00452 0.01430 -0.00001
H1 0.00032 0.00122 0.00200
H2 -0.00135 0.00038 0.00065
H3 -0.00056 -0.00157 0.00126
H4 0.00104 0.00002 -0.00023
H5 0.00103 0.00050 -0.00019
H6 0.00069 0.00736 -0.00273
H7 -0.00138 -0.00024 0.00016
H8 -0.00042 0.00022 0.00090
H9 -0.00018 0.00016 0.00019
H10 0.00604 -0.04445 -0.01807
H11 0.00116 -0.00045 0.00239
H12 -0.00180 0.00043 0.00033
H13 -0.00372 0.00160 -0.00151
H14 0.00060 -0.00099 -0.00031
H15 0.00139 0.00391 0.00084
H16 -0.00141 -0.00108 0.00147
H17 -0.00026 0.00241 0.00067
H18 0.00007 0.00106 -0.00032
H19 0.00025 -0.00729 0.00291
H20 -0.00017 0.00228 -0.00151
H21 0.00084 0.00303 -0.00104
H22 0.00034 -0.00034 -0.00193
H23 -0.00241 0.00006 -0.00198
H24 -0.00008 0.00228 0.00137
H25 0.00044 0.00186 0.00030
H26 -0.00178 -0.00076 -0.00087
H27 -0.00092 -0.00024 -0.00010
Ca1 0.00683 0.01678 0.01187
Ca2 -0.00091 0.00719 -0.00108
Ca3 -0.00854 0.01377 0.00481
Ca4 0.00279 -0.00326 0.00046
Ca5 -0.00024 -0.00514 0.00043
Rb1 0.00033 -0.00100 0.00139
Rb2 0.00012 -0.00004 -0.00101
Rb3 -0.00077 0.00078 -0.00061
Rb4 -0.00012 0.00223 -0.00034
Rb5 0.00020 -0.00112 -0.00038
Rb6 0.00146 0.00027 0.00025
Rb7 -0.00002 0.00142 -0.00089
Rb8 0.00001 0.00027 0.00000
Rb9 -0.00037 -0.00052 0.00046
Sn1 0.00295 -0.00128 -0.00193
Sn2 -0.00077 -0.00077 0.00155
Sn3 -0.00097 0.00106 0.00241
Sn4 0.00024 -0.00202 -0.00202

H10 moved by 0.00452 -0.01430 0.00001
H1 0.00027 0.00117 0.00187
H2 -0.00138 0.00044 0.00061
H3 -0.00009 0.00179 -0.00034
H4 0.00103 -0.00012 -0.00007
H5 0.00111 0.00050 -0.00039
H6 0.00071 0.00732 -0.00263
H7 -0.00137 -0.00029 0.00011
H8 -0.00032 0.00044 0.00071
H9 -0.00023 0.00019 -0.00045
H10 -0.00447 0.04303 0.01775
H11 -0.00143 0.00071 -0.00183
H12 -0.00176 0.00027 0.00041
H13 0.00382 -0.00127 0.00059
H14 0.00062 -0.00093 -0.00020
H15 -0.00287 -0.00288 -0.00131
H16 0.00122 0.00110 -0.00023
H17 -0.00078 -0.00291 -0.00096
H18 0.00005 -0.00001 0.00067
H19 0.00023 -0.00724 0.00283
H20 0.00104 -0.00210 0.00076
H21 -0.00092 -0.00291 -0.00056
H22 0.00030 -0.00055 -0.00212
H23 0.00298 0.00008 0.00205
H24 0.00017 -0.00314 -0.00109
H25 -0.00029 -0.00190 0.00010
H26 0.00126 0.00090 -0.00012
H27 -0.00099 -0.00025 -0.00032
Ca1 -0.00705 -0.01430 -0.00927
Ca2 0.00528 -0.00821 0.00020
Ca3 0.00243 -0.01614 -0.00269
Ca4 -0.00110 0.00793 -0.00091
Ca5 -0.00007 0.00243 -0.00167
Rb1 0.00027 0.00085 -0.00173
Rb2 0.00006 0.00029 -0.00025
Rb3 -0.00070 -0.00038 -0.00052
Rb4 0.00061 -0.00132 -0.00152
Rb5 0.00006 0.00039 -0.00001
Rb6 0.00147 0.00028 0.00048
Rb7 -0.00002 0.00139 -0.00082
Rb8 -0.00028 -0.00157 0.00108
Rb9 -0.00031 -0.00006 0.00135
Sn1 0.00290 -0.00131 -0.00176
Sn2 -0.00078 -0.00079 0.00161
Sn3 -0.00092 0.00107 0.00250
Sn4 0.00024 -0.00201 -0.00188

H10 moved by -0.00016 -0.00343 0.01460
H1 0.00025 0.00118 0.00191
H2 -0.00124 0.00039 0.00085
H3 0.00095 0.00148 0.00277
H4 0.00118 -0.00016 0.00037
H5 0.00085 0.00058 0.00025
H6 0.00064 0.00722 -0.00273
H7 -0.00147 -0.00027 0.00035
H8 -0.00060 0.00036 0.00174
H9 -0.00011 0.00043 0.00033
H10 -0.01530 -0.01278 -0.02857
H11 0.00180 0.00408 0.00296
H12 -0.00188 0.00026 0.00096
H13 0.00259 -0.00097 -0.00280
H14 0.00063 -0.00099 -0.00021
H15 -0.00148 -0.00137 -0.00319
H16 -0.00099 0.00127 0.00049
H17 -0.00051 -0.00027 -0.00082
H18 -0.00012 0.00011 0.00042
H19 0.00030 -0.00714 0.00294
H20 0.00024 0.00005 -0.00144
H21 -0.00046 -0.00109 -0.00254
H22 0.00057 -0.00037 -0.00116
H23 0.00210 -0.00076 -0.00012
H24 -0.00041 0.00041 -0.00057
H25 0.00066 0.00110 -0.00030
H26 -0.00135 0.00052 -0.00270
H27 -0.00072 -0.00016 0.00049
Ca1 0.00577 0.00880 0.01627
Ca2 0.00788 -0.00153 0.00952
Ca3 -0.00349 -0.00241 0.00907
Ca4 0.00033 0.00334 0.00268
Ca5 0.00016 -0.00018 0.00036
Rb1 -0.00004 0.00172 -0.00175
Rb2 0.00018 -0.00003 -0.00109
Rb3 -0.00080 0.00016 -0.00132
Rb4 0.00038 0.00063 0.00024
Rb5 0.00011 -0.00042 0.00031
Rb6 0.00144 0.00024 -0.00020
Rb7 0.00000 0.00145 -0.00150
Rb8 0.00094 -0.00101 -0.00137
Rb9 -0.00034 -0.00057 0.00034
Sn1 0.00317 -0.00127 -0.00234
Sn2 -0.00082 -0.00088 0.00141
Sn3 -0.00122 0.00092 0.00202
Sn4 0.00023 -0.00210 -0.00230

H10 moved by 0.00016 0.00343 -0.01460
H1 0.00035 0.00121 0.00195
H2 -0.00149 0.00043 0.00041
H3 -0.00163 -0.00131 -0.00188
H4 0.00089 0.00006 -0.00067
H5 0.00129 0.00041 -0.00083
H6 0.00075 0.00745 -0.00263
H7 -0.00128 -0.00026 -0.00008
H8 -0.00014 0.00031 -0.00013
H9 -0.00029 -0.00008 -0.00060
H10 0.01614 0.01286 0.02829
H11 -0.00204 -0.00375 -0.00237
H12 -0.00168 0.00044 -0.00021
H13 -0.00248 0.00131 0.00191
H14 0.00058 -0.00093 -0.00030
H15 -0.00003 0.00239 0.00273
H16 0.00080 -0.00122 0.00074
H17 -0.00053 -0.00026 0.00051
H18 0.00024 0.00095 -0.00006
H19 0.00018 -0.00739 0.00279
H20 0.00064 0.00012 0.00071
H21 0.00038 0.00121 0.00096
H22 0.00007 -0.00052 -0.00289
H23 -0.00156 0.00090 0.00016
H24 0.00051 -0.00125 0.00087
H25 -0.00052 -0.00115 0.00072
H26 0.00080 -0.00040 0.00173
H27 -0.00118 -0.00034 -0.00091
Ca1 -0.00580 -0.00639 -0.01336
Ca2 -0.00338 0.00052 -0.01042
Ca3 -0.00211 -0.00125 -0.00755
Ca4 0.00141 0.00129 -0.00314
Ca5 -0.00047 -0.00255 -0.00162
Rb1 0.00065 -0.00191 0.00141
Rb2 0.00001 0.00029 -0.00016
Rb3 -0.00067 0.00025 0.00019
Rb4 0.00005 0.00020 -0.00190
Rb5 0.00014 -0.00032 -0.00069
Rb6 0.00149 0.00031 0.00093
Rb7 -0.00005 0.00136 -0.00022
Rb8 -0.00123 -0.00028 0.00247
Rb9 -0.00034 -0.00001 0.00146
Sn1 0.00268 -0.00131 -0.00135
Sn2 -0.00073 -0.00068 0.00175
Sn3 -0.00068 0.00121 0.00289
Sn4 0.00025 -0.00192 -0.00160

H11 moved by 0.01500 0.00002 0.00001
H1 0.00030 0.00119 0.00193
H2 -0.00140 0.00041 0.00060
H3 -0.00027 0.00015 0.00053
H4 0.00111 -0.00010 -0.00012
H5 0.00107 0.00050 -0.00028
H6 0.00070 0.00734 -0.00268
H7 -0.00139 -0.00026 0.00015
H8 -0.00018 0.00073 -0.00026
H9 -0.00014 0.00065 0.00052
H10 -0.00055 0.00092 0.00218
H11 -0.04011 0.00729 -0.00317
H12 -0.00180 0.00038 0.00045
H13 0.00150 0.00100 -0.00037
H14 0.00060 -0.00096 -0.00026
H15 -0.00179 0.00171 -0.00228
H16 0.00849 0.00016 0.00076
H17 -0.00021 -0.00202 0.00009
H18 0.00010 0.00052 0.00013
H19 0.00024 -0.00727 0.00287
H20 0.00040 -0.00108 0.00068
H21 0.00011 0.00021 -0.00078
H22 0.00029 -0.00050 -0.00208
H23 0.00053 -0.00171 -0.00031
H24 0.00007 -0.00054 0.00017
H25 0.00013 -0.00008 0.00017
H26 0.00015 -0.00112 -0.00131
H27 -0.00094 -0.00025 -0.00019
Ca1 -0.00040 0.00111 0.00152
Ca2 0.01371 -0.00309 -0.00795
Ca3 0.01114 -0.00603 0.00925
Ca4 0.00128 0.00301 -0.00022
Ca5 -0.00066 -0.00148 -0.00063
Rb1 0.00035 -0.00006 -0.00019
Rb2 -0.00002 0.00089 0.00032
Rb3 0.00132 -0.00062 0.00046
Rb4 0.00211 0.00125 -0.00085
Rb5 0.00174 0.00007 -0.00028
Rb6 0.00147 0.00025 0.00027
Rb7 -0.00004 0.00141 -0.00094
Rb8 -0.00008 -0.00066 0.00059
Rb9 -0.00035 -0.00028 0.00090
Sn1 0.00284 -0.00130 -0.00133
Sn2 -0.00076 -0.00084 0.00149
Sn3 -0.00088 0.00112 0.00242
Sn4 0.00024 -0.00202 -0.00196

H11 moved by -0.01500 -0.00002 -0.00001
H1 0.00030 0.00119 0.00193
H2 -0.00133 0.00041 0.00066
H3 -0.00039 0.00006 0.00037
H4 0.00095 0.00001 -0.00019
H5 0.00108 0.00050 -0.00030
H6 0.00070 0.00734 -0.00268
H7 -0.00137 -0.00027 0.00012
H8 -0.00055 -0.00006 0.00187
H9 -0.00027 -0.00030 -0.00079
H10 0.00117 -0.00125 -0.00227
H11 0.03994 -0.00704 0.00466
H12 -0.00176 0.00032 0.00030
H13 -0.00140 -0.00065 -0.00056
H14 0.00061 -0.00095 -0.00025
H15 0.00028 -0.00070 0.00184
H16 -0.00867 -0.00011 0.00046
H17 -0.00082 0.00151 -0.00040
H18 0.00002 0.00053 0.00022
H19 0.00024 -0.00726 0.00286
H20 0.00048 0.00128 -0.00143
H21 -0.00019 -0.00009 -0.00081
H22 0.00035 -0.00040 -0.00197
H23 -0.00001 0.00184 0.00036
H24 0.00003 -0.00030 0.00012
H25 0.00002 0.00003 0.00024
H26 -0.00069 0.00123 0.00032
H27 -0.00096 -0.00024 -0.00022
Ca1 0.00050 0.00155 0.00141
Ca2 -0.00882 0.00187 0.00665
Ca3 -0.01722 0.00271 -0.00822
Ca4 0.00045 0.00163 -0.00023
Ca5 0.00037 -0.00124 -0.00062
Rb1 0.00025 -0.00011 -0.00016
Rb2 0.00019 -0.00063 -0.00158
Rb3 -0.00275 0.00099 -0.00154
Rb4 -0.00166 -0.00038 -0.00102
Rb5 -0.00144 -0.00075 -0.00008
Rb6 0.00146 0.00029 0.00047
Rb7 -0.00001 0.00140 -0.00078
Rb8 -0.00019 -0.00064 0.00050
Rb9 -0.00033 -0.00029 0.00090
Sn1 0.00302 -0.00129 -0.00237
Sn2 -0.00080 -0.00072 0.00167
Sn3 -0.00102 0.00101 0.00248
Sn4 0.00025 -0.00200 -0.00194

H11 moved by -0.00452 0.01430 -0.00001
H1 0.00032 0.00121 0.00197
H2 -0.00140 0.00036 0.00054
H3 -0.00027 0.00006 0.00066
H4 0.00099 0.00029 -0.00022
H5 0.00107 0.00048 -0.00027
H6 0.00069 0.00736 -0.00270
H7 -0.00137 -0.00027 0.00011
H8 -0.00029 0.00008 0.00059
H9 0.00027 -0.00043 0.00081
H10 0.00145 -0.00079 0.00305
H11 0.01884 -0.02949 0.00534
H12 -0.00178 0.00069 0.00040
H13 -0.00112 -0.00194 -0.00083
H14 0.00060 -0.00097 -0.00029
H15 0.00021 0.00074 -0.00378
H16 -0.00272 -0.00288 0.00056
H17 -0.00173 0.00307 -0.00146
H18 0.00010 0.00049 -0.00010
H19 0.00024 -0.00729 0.00288
H20 0.00015 0.00078 -0.00136
H21 -0.00016 0.00134 -0.00072
H22 0.00027 -0.00046 -0.00216
H23 -0.00127 0.00346 0.00148
H24 0.00006 0.00023 0.00023
H25 0.00012 0.00056 0.00015
H26 -0.00063 0.00064 0.00029
H27 -0.00095 -0.00025 -0.00018
Ca1 -0.00018 0.00079 0.00079
Ca2 -0.00300 0.00983 0.00481
Ca3 -0.01110 0.01027 -0.00633
Ca4 0.00065 -0.00060 -0.00019
Ca5 -0.00029 -0.00202 0.00011
Rb1 0.00037 0.00007 0.00008
Rb2 0.00087 -0.00048 -0.00281
Rb3 -0.00234 0.00313 -0.00138
Rb4 0.00056 0.00265 -0.00072
Rb5 0.00025 0.00161 -0.00048
Rb6 0.00147 0.00040 0.00029
Rb7 -0.00002 0.00132 -0.00076
Rb8 -0.00008 -0.00053 0.00041
Rb9 -0.00034 -0.00035 0.00093
Sn1 0.00293 -0.00130 -0.00180
Sn2 -0.00077 -0.00099 0.00148
Sn3 -0.00089 0.00109 0.00252
Sn4 0.00024 -0.00197 -0.00195

H11 moved by 0.00452 -0.01430 0.00001
H1 0.00028 0.00118 0.00190
H2 -0.00133 0.00046 0.00071
H3 -0.00038 0.00014 0.00025
H4 0.00107 -0.00038 -0.00009
H5 0.00107 0.00051 -0.00031
H6 0.00070 0.00732 -0.00266
H7 -0.00139 -0.00026 0.00016
H8 -0.00045 0.00059 0.00100
H9 -0.00067 0.00078 -0.00108
H10 -0.00084 0.00047 -0.00315
H11 -0.01900 0.02977 -0.00421
H12 -0.00178 0.00001 0.00035
H13 0.00123 0.00229 -0.00009
H14 0.00062 -0.00094 -0.00022
H15 -0.00171 0.00026 0.00333
H16 0.00253 0.00294 0.00070
H17 0.00068 -0.00357 0.00112
H18 0.00003 0.00056 0.00045
H19 0.00024 -0.00725 0.00286
H20 0.00073 -0.00061 0.00062
H21 0.00009 -0.00122 -0.00087
H22 0.00037 -0.00043 -0.00189
H23 0.00183 -0.00335 -0.00147
H24 0.00004 -0.00107 0.00007
H25 0.00002 -0.00061 0.00025
H26 0.00007 -0.00051 -0.00128
H27 -0.00095 -0.00024 -0.00024
Ca1 0.00028 0.00186 0.00213
Ca2 0.00778 -0.01095 -0.00592
Ca3 0.00510 -0.01373 0.00749
Ca4 0.00108 0.00524 -0.00024
Ca5 -0.00001 -0.00070 -0.00136
Rb1 0.00024 -0.00024 -0.00043
Rb2 -0.00069 0.00075 0.00154
Rb3 0.00093 -0.00277 0.00034
Rb4 -0.00016 -0.00187 -0.00114
Rb5 0.00008 -0.00220 0.00013
Rb6 0.00146 0.00014 0.00044
Rb7 -0.00002 0.00149 -0.00096
Rb8 -0.00019 -0.00077 0.00068
Rb9 -0.00034 -0.00022 0.00087
Sn1 0.00292 -0.00128 -0.00189
Sn2 -0.00079 -0.00057 0.00168
Sn3 -0.00101 0.00103 0.00239
Sn4 0.00025 -0.00205 -0.00195

H11 moved by -0.00016 -0.00343 0.01460
H1 0.00018 0.00112 0.00177
H2 -0.00112 0.00030 0.00096
H3 -0.00025 0.00030 0.00162
H4 0.00111 -0.00024 -0.00023
H5 0.00082 0.00060 0.00035
H6 0.00065 0.00714 -0.00264
H7 -0.00151 -0.00029 0.00046
H8 -0.00138 -0.00034 0.00330
H9 0.00075 0.00127 0.00057
H10 0.00142 0.00245 0.00229
H11 -0.00510 0.01035 -0.04107
H12 -0.00177 0.00017 0.00017
H13 0.00015 0.00035 0.00068
H14 0.00068 -0.00094 -0.00007
H15 -0.00175 -0.00274 0.00342
H16 -0.00043 0.00068 -0.00374
H17 -0.00037 -0.00098 -0.00244
H18 0.00001 0.00039 0.00147
H19 0.00030 -0.00705 0.00290
H20 0.00053 -0.00110 0.00004
H21 -0.00011 -0.00036 -0.00180
H22 0.00079 -0.00023 -0.00048
H23 0.00051 -0.00012 -0.00268
H24 0.00003 -0.00046 0.00055
H25 0.00009 -0.00018 0.00067
H26 -0.00031 0.00144 -0.00014
H27 -0.00071 -0.00015 0.00056
Ca1 -0.00011 0.00013 0.00117
Ca2 -0.00235 -0.00094 0.01394
Ca3 0.00390 -0.00717 0.01654
Ca4 0.00083 0.00315 0.00126
Ca5 0.00012 0.00005 -0.00130
Rb1 0.00025 0.00019 -0.00178
Rb2 0.00107 -0.00154 -0.00096
Rb3 0.00105 -0.00136 0.00380
Rb4 -0.00054 -0.00081 0.00272
Rb5 0.00040 -0.00040 0.00357
Rb6 0.00143 0.00010 -0.00046
Rb7 0.00005 0.00163 -0.00169
Rb8 -0.00010 -0.00092 -0.00095
Rb9 -0.00033 -0.00030 -0.00026
Sn1 0.00324 -0.00121 -0.00315
Sn2 -0.00089 -0.00067 0.00173
Sn3 -0.00149 0.00080 0.00169
Sn4 0.00025 -0.00213 -0.00235

H11 moved by 0.00016 0.00343 -0.01460
H1 0.00041 0.00127 0.00209
H2 -0.00161 0.00052 0.00029
H3 -0.00040 -0.00010 -0.00071
H4 0.00095 0.00014 -0.00009
H5 0.00132 0.00040 -0.00093
H6 0.00074 0.00754 -0.00272
H7 -0.00125 -0.00024 -0.00019
H8 0.00064 0.00100 -0.00168
H9 -0.00115 -0.00091 -0.00084
H10 -0.00082 -0.00281 -0.00241
H11 0.00493 -0.00999 0.04222
H12 -0.00179 0.00053 0.00056
H13 -0.00004 -0.00001 -0.00159
H14 0.00053 -0.00097 -0.00044
H15 0.00026 0.00380 -0.00392
H16 0.00023 -0.00063 0.00502
H17 -0.00066 0.00045 0.00215
H18 0.00011 0.00067 -0.00111
H19 0.00019 -0.00749 0.00284
H20 0.00035 0.00128 -0.00078
H21 0.00004 0.00048 0.00022
H22 -0.00015 -0.00066 -0.00357
H23 0.00001 0.00028 0.00274
H24 0.00007 -0.00038 -0.00025
H25 0.00006 0.00014 -0.00026
H26 -0.00025 -0.00133 -0.00085
H27 -0.00120 -0.00034 -0.00098
Ca1 0.00021 0.00254 0.00174
Ca2 0.00729 -0.00030 -0.01514
Ca3 -0.01012 0.00388 -0.01545
Ca4 0.00091 0.00148 -0.00174
Ca5 -0.00042 -0.00278 0.00003
Rb1 0.00036 -0.00036 0.00143
Rb2 -0.00088 0.00179 -0.00028
Rb3 -0.00235 0.00162 -0.00470
Rb4 0.00101 0.00171 -0.00459
Rb5 -0.00016 -0.00035 -0.00395
Rb6 0.00151 0.00045 0.00120
Rb7 -0.00009 0.00118 -0.00003
Rb8 -0.00018 -0.00037 0.00204
Rb9 -0.00035 -0.00028 0.00205
Sn1 0.00260 -0.00138 -0.00055
Sn2 -0.00066 -0.00089 0.00144
Sn3 -0.00041 0.00132 0.00322
Sn4 0.00024 -0.00190 -0.00154

H12 moved by 0.01500 0.00002 0.00001
H1 0.00033 0.00123 0.00198
H2 -0.00177 0.00038 0.00090
H3 -0.00033 0.00012 0.00017
H4 0.01214 0.00015 -0.00703
H5 0.00114 0.00054 -0.00047
H6 0.00071 0.00737 -0.00268
H7 -0.00135 -0.00030 0.00008
H8 -0.00071 -0.00006 0.00158
H9 -0.00025 0.00059 0.00040
H10 0.00027 -0.00020 -0.00018
H11 -0.00014 0.00015 0.00031
H12 -0.06774 0.00252 0.05284
H13 0.00005 0.00018 -0.00067
H14 0.00058 -0.00096 -0.00030
H15 -0.00070 0.00052 -0.00037
H16 -0.00009 0.00005 0.00059
H17 -0.00027 -0.00059 -0.00081
H18 0.00006 0.00050 -0.00012
H19 0.00023 -0.00730 0.00286
H20 0.00040 0.00004 -0.00065
H21 -0.00002 0.00007 -0.00099
H22 0.00031 -0.00036 -0.00221
H23 0.00045 0.00031 -0.00052
H24 0.00001 -0.00041 -0.00009
H25 0.00010 -0.00003 -0.00006
H26 -0.00023 0.00011 -0.00076
H27 -0.00103 -0.00023 -0.00042
Ca1 0.00003 0.00129 0.00188
Ca2 0.00230 -0.00071 -0.00012
Ca3 -0.00282 -0.00155 0.00108
Ca4 0.00078 0.00229 0.00039
Ca5 -0.00011 -0.00134 -0.00021
Rb1 0.00029 -0.00007 0.00017
Rb2 0.00100 -0.00109 -0.00120
Rb3 -0.00127 -0.00081 -0.00101
Rb4 0.00131 -0.00027 -0.00049
Rb5 0.00086 -0.00016 -0.00020
Rb6 0.00158 -0.00009 0.00012
Rb7 -0.00066 0.00180 -0.00090
Rb8 -0.00013 -0.00064 0.00092
Rb9 -0.00034 -0.00031 0.00121
Sn1 0.00297 -0.00110 -0.00224
Sn2 0.05266 -0.00061 -0.04340
Sn3 -0.00095 0.00099 0.00248
Sn4 0.00035 -0.00197 -0.00186

H12 moved by -0.01500 -0.00002 -0.00001
H1 0.00026 0.00116 0.00189
H2 -0.00096 0.00045 0.00036
H3 -0.00033 0.00009 0.00074
H4 -0.01034 -0.00023 0.00679
H5 0.00100 0.00046 -0.00011
H6 0.00069 0.00731 -0.00268
H7 -0.00141 -0.00023 0.00018
H8 -0.00004 0.00071 0.00004
H9 -0.00015 -0.00023 -0.00067
H10 0.00033 -0.00015 0.00004
H11 -0.00011 0.00016 0.00029
H12 0.06565 -0.00174 -0.05488
H13 0.00006 0.00017 -0.00025
H14 0.00063 -0.00095 -0.00021
H15 -0.00080 0.00052 -0.00010
H16 -0.00009 0.00000 0.00067
H17 -0.00078 0.00007 0.00049
H18 0.00007 0.00055 0.00047
H19 0.00026 -0.00723 0.00288
H20 0.00048 0.00014 -0.00009
H21 -0.00005 0.00005 -0.00060
H22 0.00033 -0.00053 -0.00185
H23 0.00009 -0.00018 0.00056
H24 0.00009 -0.00043 0.00039
H25 0.00004 -0.00001 0.00047
H26 -0.00033 0.00001 -0.00024
H27 -0.00088 -0.00026 0.00000
Ca1 0.00008 0.00137 0.00105
Ca2 0.00225 -0.00031 -0.00070
Ca3 -0.00281 -0.00208 0.00049
Ca4 0.00095 0.00234 -0.00084
Ca5 -0.00019 -0.00139 -0.00104
Rb1 0.00031 -0.00009 -0.00051
Rb2 -0.00078 0.00128 -0.00006
Rb3 -0.00019 0.00121 -0.00013
Rb4 -0.00081 0.00121 -0.00139
Rb5 -0.00061 -0.00059 -0.00019
Rb6 0.00135 0.00064 0.00061
Rb7 0.00061 0.00101 -0.00084
Rb8 -0.00015 -0.00066 0.00017
Rb9 -0.00034 -0.00027 0.00059
Sn1 0.00289 -0.00151 -0.00148
Sn2 -0.05547 -0.00093 0.04931
Sn3 -0.00095 0.00114 0.00243
Sn4 0.00014 -0.00205 -0.00204

H12 moved by -0.00452 0.01430 -0.00001
H1 0.00028 0.00121 0.00192
H2 -0.00077 -0.00111 0.00025
H3 -0.00033 0.00009 0.00055
H4 -0.00267 -0.00019 0.00172
H5 0.00103 0.00082 -0.00036
H6 0.00069 0.00730 -0.00266
H7 -0.00137 -0.00027 0.00018
H8 -0.00040 -0.00112 -0.00009
H9 -0.00025 0.00058 -0.00098
H10 0.00035 -0.00008 -0.00011
H11 -0.00009 0.00050 0.00020
H12 0.02007 -0.01482 -0.01467
H13 0.00005 0.00021 -0.00038
H14 0.00062 -0.00096 -0.00022
H15 -0.00074 0.00063 -0.00006
H16 -0.00014 0.00036 0.00061
H17 -0.00069 -0.00017 0.00042
H18 0.00006 0.00053 0.00031
H19 0.00026 -0.00722 0.00286
H20 0.00045 0.00011 -0.00018
H21 -0.00004 -0.00012 -0.00068
H22 0.00047 -0.00039 -0.00159
H23 0.00023 -0.00013 0.00001
H24 0.00006 -0.00045 0.00026
H25 0.00006 -0.00004 0.00033
H26 -0.00029 0.00002 -0.00044
H27 -0.00093 -0.00006 -0.00003
Ca1 0.00007 0.00137 0.00137
Ca2 0.00227 -0.00064 -0.00040
Ca3 -0.00281 -0.00223 0.00055
Ca4 0.00091 0.00258 -0.00054
Ca5 -0.00017 -0.00135 -0.00090
Rb1 0.00031 -0.00005 -0.00032
Rb2 -0.00153 0.00184 -0.00037
Rb3 -0.00082 0.00004 -0.00006
Rb4 -0.00082 0.00213 -0.00203
Rb5 -0.00004 -0.00006 -0.00040
Rb6 0.00181 -0.00015 0.00010
Rb7 0.00002 0.00220 -0.00091
Rb8 -0.00014 -0.00065 0.00044
Rb9 -0.00033 -0.00031 0.00076
Sn1 -0.00255 0.00370 0.00435
Sn2 -0.01157 0.00746 0.01146
Sn3 -0.00114 0.00138 0.00147
Sn4 0.00054 -0.00253 -0.00171

H12 moved by 0.00452 -0.01430 0.00001
H1 0.00031 0.00118 0.00194
H2 -0.00197 0.00192 0.00101
H3 -0.00033 0.00011 0.00035
H4 0.00474 0.00008 -0.00203
H5 0.00111 0.00017 -0.00023
H6 0.00070 0.00738 -0.00270
H7 -0.00139 -0.00026 0.00009
H8 -0.00035 0.00179 0.00172
H9 -0.00017 -0.00027 0.00074
H10 0.00026 -0.00028 -0.00003
H11 -0.00016 -0.00020 0.00040
H12 -0.02417 0.01604 0.01588
H13 0.00006 0.00015 -0.00055
H14 0.00059 -0.00096 -0.00029
H15 -0.00076 0.00041 -0.00042
H16 -0.00005 -0.00031 0.00064
H17 -0.00035 -0.00035 -0.00074
H18 0.00006 0.00053 0.00004
H19 0.00023 -0.00732 0.00287
H20 0.00042 0.00007 -0.00057
H21 -0.00004 0.00024 -0.00091
H22 0.00017 -0.00050 -0.00247
H23 0.00031 0.00026 0.00003
H24 0.00004 -0.00039 0.00003
H25 0.00008 -0.00001 0.00007
H26 -0.00026 0.00009 -0.00056
H27 -0.00097 -0.00043 -0.00039
Ca1 0.00003 0.00129 0.00156
Ca2 0.00228 -0.00038 -0.00042
Ca3 -0.00282 -0.00140 0.00103
Ca4 0.00082 0.00205 0.00010
Ca5 -0.00013 -0.00138 -0.00034
Rb1 0.00030 -0.00011 -0.00001
Rb2 0.00184 -0.00177 -0.00089
Rb3 -0.00065 0.00037 -0.00109
Rb4 0.00128 -0.00116 0.00007
Rb5 0.00029 -0.00070 0.00001
Rb6 0.00113 0.00070 0.00063
Rb7 -0.00007 0.00062 -0.00081
Rb8 -0.00014 -0.00064 0.00066
Rb9 -0.00034 -0.00026 0.00105
Sn1 0.00838 -0.00623 -0.00802
Sn2 0.01051 -0.00938 -0.00871
Sn3 -0.00076 0.00074 0.00344
Sn4 -0.00005 -0.00150 -0.00218

H12 moved by -0.00016 -0.00343 0.01460
H1 0.00021 0.00109 0.00181
H2 -0.00127 0.00074 0.00016
H3 -0.00033 0.00005 0.00129
H4 0.00589 -0.00049 -0.00572
H5 0.00091 0.00027 0.00031
H6 0.00067 0.00730 -0.00268
H7 -0.00147 -0.00021 0.00028
H8 0.00071 0.00137 -0.00130
H9 0.00024 0.00064 -0.00170
H10 0.00022 -0.00026 0.00052
H11 -0.00006 0.00012 0.00014
H12 0.05258 0.00458 -0.07864
H13 0.00007 0.00015 0.00011
H14 0.00065 -0.00093 -0.00014
H15 -0.00077 0.00057 0.00029
H16 0.00000 -0.00021 0.00054
H17 -0.00095 0.00032 0.00071
H18 0.00007 0.00061 0.00102
H19 0.00028 -0.00721 0.00291
H20 0.00052 0.00016 0.00025
H21 0.00000 0.00013 0.00004
H22 0.00035 -0.00059 -0.00157
H23 -0.00005 -0.00032 0.00082
H24 0.00011 -0.00044 0.00083
H25 0.00003 0.00001 0.00098
H26 -0.00034 -0.00003 0.00015
H27 -0.00075 -0.00022 0.00021
Ca1 0.00008 0.00143 0.00008
Ca2 0.00227 -0.00016 -0.00121
Ca3 -0.00287 -0.00205 0.00004
Ca4 0.00094 0.00229 -0.00167
Ca5 -0.00014 -0.00148 -0.00188
Rb1 0.00032 -0.00012 -0.00116
Rb2 0.00151 -0.00134 0.00150
Rb3 -0.00006 0.00162 0.00096
Rb4 0.00101 0.00001 0.00126
Rb5 -0.00044 -0.00140 -0.00023
Rb6 0.00109 0.00128 0.00104
Rb7 0.00118 0.00012 -0.00134
Rb8 -0.00016 -0.00067 -0.00054
Rb9 -0.00034 -0.00022 0.00002
Sn1 0.00301 -0.00312 -0.00136
Sn2 -0.06359 -0.00271 0.08274
Sn3 -0.00098 0.00112 0.00249
Sn4 -0.00033 -0.00185 -0.00234

H12 moved by 0.00016 0.00343 -0.01460
H1 0.00039 0.00129 0.00206
H2 -0.00146 0.00009 0.00110
H3 -0.00033 0.00015 -0.00039
H4 -0.00366 0.00037 0.00540
H5 0.00124 0.00072 -0.00090
H6 0.00072 0.00738 -0.00268
H7 -0.00129 -0.00032 -0.00002
H8 -0.00145 -0.00070 0.00292
H9 -0.00064 -0.00027 0.00145
H10 0.00038 -0.00009 -0.00066
H11 -0.00019 0.00019 0.00046
H12 -0.05281 -0.00433 0.07696
H13 0.00004 0.00020 -0.00103
H14 0.00056 -0.00098 -0.00037
H15 -0.00073 0.00047 -0.00077
H16 -0.00019 0.00027 0.00072
H17 -0.00008 -0.00085 -0.00102
H18 0.00005 0.00044 -0.00068
H19 0.00020 -0.00733 0.00283
H20 0.00036 0.00002 -0.00099
H21 -0.00007 -0.00002 -0.00164
H22 0.00029 -0.00030 -0.00249
H23 0.00059 0.00045 -0.00078
H24 -0.00001 -0.00040 -0.00054
H25 0.00012 -0.00006 -0.00057
H26 -0.00021 0.00014 -0.00115
H27 -0.00115 -0.00027 -0.00064
Ca1 0.00003 0.00123 0.00286
Ca2 0.00229 -0.00086 0.00039
Ca3 -0.00276 -0.00158 0.00153
Ca4 0.00079 0.00235 0.00123
Ca5 -0.00016 -0.00125 0.00064
Rb1 0.00028 -0.00005 0.00083
Rb2 -0.00132 0.00160 -0.00279
Rb3 -0.00141 -0.00122 -0.00213
Rb4 -0.00060 0.00106 -0.00333
Rb5 0.00068 0.00065 -0.00021
Rb6 0.00184 -0.00074 -0.00029
Rb7 -0.00122 0.00269 -0.00036
Rb8 -0.00012 -0.00063 0.00164
Rb9 -0.00034 -0.00036 0.00179
Sn1 0.00286 0.00047 -0.00235
Sn2 0.05860 0.00153 -0.07688
Sn3 -0.00092 0.00100 0.00243
Sn4 0.00082 -0.00217 -0.00155

H13 moved by 0.01500 0.00002 0.00001
H1 0.00021 0.00109 0.00175
H2 -0.00136 0.00041 0.00064
H3 -0.00007 -0.00081 -0.00049
H4 0.00104 -0.00005 -0.00014
H5 0.00109 0.00051 -0.00026
H6 0.00070 0.00734 -0.00265
H7 -0.00138 -0.00028 0.00015
H8 -0.00037 0.00033 0.00082
H9 -0.00020 0.00021 -0.00015
H10 0.00547 -0.00251 0.00207
H11 0.00133 -0.00063 0.00023
H12 -0.00179 0.00035 0.00039
H13 -0.03864 -0.01205 0.00019
H14 0.00070 -0.00086 -0.00010
H15 0.00625 -0.00257 -0.00349
H16 -0.00164 -0.00014 0.00083
H17 -0.00021 0.00063 0.00017
H18 -0.00011 -0.00080 0.00208
H19 0.00023 -0.00727 0.00284
H20 0.00139 0.00495 0.00089
H21 -0.00019 -0.00068 -0.00088
H22 0.00030 -0.00036 -0.00213
H23 0.00034 0.00117 -0.00015
H24 -0.00036 -0.00074 -0.00005
H25 0.00041 -0.00053 0.00026
H26 -0.00136 0.00136 -0.00107
H27 -0.00097 -0.00024 -0.00015
Ca1 0.00025 0.00673 0.00234
Ca2 0.01423 0.00331 -0.00744
Ca3 0.00650 0.00034 0.00637
Ca4 -0.00020 0.00246 -0.00029
Ca5 0.00573 0.00179 -0.00139
Rb1 0.00029 -0.00052 0.00077
Rb2 0.00009 0.00013 -0.00070
Rb3 -0.00072 0.00021 -0.00049
Rb4 0.00024 0.00066 -0.00124
Rb5 0.00016 -0.00025 0.00035
Rb6 0.00147 0.00028 0.00035
Rb7 -0.00001 0.00140 -0.00091
Rb8 0.00006 -0.00138 -0.00041
Rb9 -0.00033 -0.00005 0.00088
Sn1 0.00293 -0.00129 -0.00187
Sn2 -0.00078 -0.00078 0.00158
Sn3 -0.00096 0.00112 0.00251
Sn4 0.00024 -0.00199 -0.00199

H13 moved by -0.01500 -0.00002 -0.00001
H1 0.00039 0.00129 0.00212
H2 -0.00137 0.00041 0.00061
H3 -0.00060 0.00101 0.00139
H4 0.00103 -0.00005 -0.00017
H5 0.00106 0.00049 -0.00032
H6 0.00069 0.00734 -0.00270
H7 -0.00138 -0.00025 0.00012
H8 -0.00037 0.00033 0.00078
H9 -0.00021 0.00014 -0.00012
H10 -0.00485 0.00213 -0.00216
H11 -0.00158 0.00093 0.00036
H12 -0.00177 0.00036 0.00036
H13 0.03867 0.01241 -0.00207
H14 0.00051 -0.00105 -0.00041
H15 -0.00777 0.00367 0.00306
H16 0.00144 0.00021 0.00036
H17 -0.00084 -0.00114 -0.00048
H18 0.00026 0.00186 -0.00172
H19 0.00026 -0.00726 0.00290
H20 -0.00058 -0.00480 -0.00162
H21 0.00012 0.00079 -0.00071
H22 0.00034 -0.00054 -0.00193
H23 0.00021 -0.00105 0.00020
H24 0.00046 -0.00011 0.00034
H25 -0.00027 0.00048 0.00015
H26 0.00084 -0.00120 0.00008
H27 -0.00093 -0.00025 -0.00027
Ca1 -0.00010 -0.00405 0.00058
Ca2 -0.01007 -0.00469 0.00707
Ca3 -0.01162 -0.00378 -0.00427
Ca4 0.00193 0.00218 -0.00015
Ca5 -0.00612 -0.00442 0.00010
Rb1 0.00036 0.00036 -0.00114
Rb2 0.00009 0.00013 -0.00056
Rb3 -0.00075 0.00019 -0.00065
Rb4 0.00026 0.00028 -0.00066
Rb5 0.00008 -0.00048 -0.00073
Rb6 0.00147 0.00027 0.00039
Rb7 -0.00003 0.00141 -0.00080
Rb8 -0.00035 0.00008 0.00150
Rb9 -0.00035 -0.00052 0.00092
Sn1 0.00292 -0.00130 -0.00183
Sn2 -0.00078 -0.00078 0.00158
Sn3 -0.00094 0.00100 0.00240
Sn4 0.00025 -0.00203 -0.00191

H13 moved by -0.00452 0.01430 -0.00001
H1 0.00042 0.00132 0.00221
H2 -0.00137 0.00042 0.00059
H3 -0.00106 0.00098 0.00186
H4 0.00102 -0.00002 -0.00018
H5 0.00105 0.00053 -0.00019
H6 0.00069 0.00740 -0.00279
H7 -0.00136 -0.00022 0.00008
H8 -0.00034 0.00032 0.00066
H9 -0.00020 0.00006 -0.00013
H10 -0.00407 0.00106 -0.00172
H11 0.00022 -0.00147 0.00006
H12 -0.00177 0.00038 0.00035
H13 0.00024 -0.02620 0.00588
H14 0.00050 -0.00110 -0.00049
H15 -0.00654 0.00094 0.00184
H16 0.00027 -0.00200 -0.00029
H17 -0.00050 -0.00022 0.00057
H18 -0.00050 0.00051 -0.00211
H19 0.00025 -0.00732 0.00293
H20 0.00495 0.00578 0.00010
H21 -0.00038 0.00208 -0.00041
H22 0.00025 -0.00042 -0.00228
H23 0.00016 0.00083 -0.00057
H24 0.00033 0.00221 0.00023
H25 -0.00091 0.00268 -0.00019
H26 0.00245 0.00679 -0.00124
H27 -0.00094 -0.00019 -0.00009
Ca1 0.00429 -0.00880 -0.00095
Ca2 0.00362 0.01077 -0.00281
Ca3 -0.00399 0.00790 -0.00073
Ca4 0.00089 -0.00206 -0.00061
Ca5 0.00107 -0.00172 0.00213
Rb1 -0.00020 0.00166 0.00080
Rb2 0.00010 0.00022 -0.00064
Rb3 -0.00074 0.00020 -0.00032
Rb4 0.00028 -0.00013 -0.00012
Rb5 0.00022 -0.00061 -0.00140
Rb6 0.00147 0.00025 0.00040
Rb7 -0.00004 0.00143 -0.00075
Rb8 -0.00095 -0.00029 -0.00122
Rb9 -0.00035 -0.00088 0.00109
Sn1 0.00288 -0.00128 -0.00176
Sn2 -0.00077 -0.00076 0.00157
Sn3 -0.00088 0.00101 0.00264
Sn4 0.00024 -0.00204 -0.00201

H13 moved by 0.00452 -0.01430 0.00001
H1 0.00018 0.00106 0.00165
H2 -0.00136 0.00040 0.00066
H3 0.00041 -0.00077 -0.00097
H4 0.00104 -0.00008 -0.00013
H5 0.00110 0.00047 -0.00039
H6 0.00071 0.00728 -0.00257
H7 -0.00140 -0.00031 0.00019
H8 -0.00040 0.00034 0.00095
H9 -0.00021 0.00028 -0.00014
H10 0.00474 -0.00140 0.00160
H11 -0.00048 0.00179 0.00053
H12 -0.00179 0.00032 0.00039
H13 0.00022 0.02592 -0.00659
H14 0.00071 -0.00081 -0.00002
H15 0.00501 0.00007 -0.00231
H16 -0.00046 0.00207 0.00151
H17 -0.00054 -0.00031 -0.00088
H18 0.00064 0.00051 0.00247
H19 0.00023 -0.00721 0.00280
H20 -0.00404 -0.00562 -0.00085
H21 0.00030 -0.00196 -0.00116
H22 0.00039 -0.00047 -0.00177
H23 0.00038 -0.00068 0.00063
H24 -0.00022 -0.00305 0.00007
H25 0.00103 -0.00272 0.00059
H26 -0.00306 -0.00673 0.00025
H27 -0.00097 -0.00030 -0.00033
Ca1 -0.00423 0.01151 0.00390
Ca2 0.00088 -0.01179 0.00198
Ca3 -0.00167 -0.01157 0.00223
Ca4 0.00084 0.00671 0.00013
Ca5 -0.00163 -0.00029 -0.00349
Rb1 0.00081 -0.00182 -0.00115
Rb2 0.00009 0.00004 -0.00062
Rb3 -0.00073 0.00020 -0.00081
Rb4 0.00021 0.00107 -0.00178
Rb5 0.00003 -0.00012 0.00101
Rb6 0.00146 0.00030 0.00034
Rb7 0.00000 0.00138 -0.00096
Rb8 0.00067 -0.00103 0.00231
Rb9 -0.00033 0.00030 0.00072
Sn1 0.00297 -0.00130 -0.00193
Sn2 -0.00078 -0.00080 0.00160
Sn3 -0.00102 0.00111 0.00227
Sn4 0.00025 -0.00198 -0.00189

H13 moved by -0.00016 -0.00343 0.01460
H1 0.00010 0.00101 0.00157
H2 -0.00123 0.00034 0.00093
H3 -0.00112 0.00174 0.00056
H4 0.00125 -0.00010 0.00037
H5 0.00086 0.00061 0.00031
H6 0.00066 0.00710 -0.00258
H7 -0.00151 -0.00032 0.00042
H8 -0.00063 0.00025 0.00199
H9 -0.00028 0.00045 0.00072
H10 0.00115 -0.00127 -0.00245
H11 -0.00024 0.00026 0.00141
H12 -0.00198 0.00036 0.00095
H13 0.00448 0.01422 -0.03380
H14 0.00075 -0.00083 0.00007
H15 -0.00190 0.00213 -0.00341
H16 0.00017 -0.00065 0.00606
H17 -0.00062 0.00119 -0.00066
H18 0.00179 -0.00288 0.00279
H19 0.00027 -0.00702 0.00285
H20 -0.00081 -0.00189 -0.00444
H21 0.00017 -0.00030 -0.00211
H22 0.00073 -0.00048 -0.00086
H23 0.00052 -0.00167 -0.00024
H24 -0.00033 -0.00108 -0.00091
H25 0.00062 -0.00089 -0.00071
H26 -0.00038 -0.00053 -0.00334
H27 -0.00076 -0.00018 0.00043
Ca1 0.00037 0.00117 0.00610
Ca2 -0.00485 -0.00607 0.01518
Ca3 0.00043 -0.00353 0.01299
Ca4 0.00093 0.00271 0.00204
Ca5 -0.00146 -0.00050 0.00762
Rb1 0.00157 0.00053 -0.00031
Rb2 0.00002 -0.00019 -0.00161
Rb3 -0.00060 0.00060 -0.00182
Rb4 0.00009 0.00147 -0.00153
Rb5 0.00045 -0.00161 -0.00096
Rb6 0.00143 0.00024 -0.00036
Rb7 0.00003 0.00146 -0.00172
Rb8 -0.00118 -0.00270 -0.00028
Rb9 -0.00031 0.00005 0.00046
Sn1 0.00326 -0.00126 -0.00250
Sn2 -0.00084 -0.00080 0.00127
Sn3 -0.00131 0.00094 0.00179
Sn4 0.00027 -0.00209 -0.00229

H13 moved by 0.00016 0.00343 -0.01460
H1 0.00049 0.00137 0.00230
H2 -0.00150 0.00048 0.00032
H3 0.00046 -0.00155 0.00036
H4 0.00081 0.00001 -0.00068
H5 0.00128 0.00038 -0.00089
H6 0.00073 0.00758 -0.00277
H7 -0.00125 -0.00021 -0.00015
H8 -0.00011 0.00041 -0.00038
H9 -0.00013 -0.00010 -0.00099
H10 -0.00057 0.00094 0.00228
H11 -0.00002 0.00005 -0.00082
H12 -0.00158 0.00034 -0.00021
H13 -0.00415 -0.01371 0.03241
H14 0.00047 -0.00109 -0.00059
H15 0.00046 -0.00112 0.00288
H16 -0.00036 0.00070 -0.00474
H17 -0.00042 -0.00170 0.00034
H18 -0.00169 0.00398 -0.00246
H19 0.00022 -0.00752 0.00288
H20 0.00165 0.00199 0.00371
H21 -0.00025 0.00042 0.00052
H22 -0.00009 -0.00041 -0.00320
H23 0.00002 0.00179 0.00028
H24 0.00044 0.00024 0.00122
H25 -0.00048 0.00084 0.00113
H26 -0.00016 0.00070 0.00233
H27 -0.00114 -0.00031 -0.00085
Ca1 -0.00024 0.00146 -0.00320
Ca2 0.00884 0.00466 -0.01556
Ca3 -0.00573 0.00000 -0.01113
Ca4 0.00080 0.00194 -0.00248
Ca5 0.00109 -0.00208 -0.00896
Rb1 -0.00091 -0.00066 -0.00014
Rb2 0.00016 0.00045 0.00035
Rb3 -0.00086 -0.00020 0.00068
Rb4 0.00040 -0.00052 -0.00036
Rb5 -0.00019 0.00086 0.00058
Rb6 0.00150 0.00030 0.00110
Rb7 -0.00007 0.00135 0.00000
Rb8 0.00090 0.00141 0.00133
Rb9 -0.00036 -0.00063 0.00134
Sn1 0.00259 -0.00133 -0.00119
Sn2 -0.00071 -0.00076 0.00189
Sn3 -0.00058 0.00118 0.00312
Sn4 0.00021 -0.00194 -0.00161

H14 moved by 0.01500 0.00002 0.00001
H1 0.11907 0.17197 0.12802
H2 -0.00133 0.00040 0.00067
H3 -0.00033 0.00004 0.00056
H4 0.00105 -0.00004 -0.00011
H5 0.00150 0.00048 -0.00025
H6 0.00132 0.00791 -0.00281
H7 -0.00113 -0.00048 0.00034
H8 -0.00038 0.00032 0.00087
H9 -0.00020 0.00018 -0.00007
H10 0.00031 -0.00018 -0.00005
H11 -0.00013 0.00014 0.00037
H12 -0.00180 0.00036 0.00042
H13 0.00015 0.00010 -0.00034
H14 -0.12053 -0.17259 -0.12895
H15 -0.00079 0.00047 -0.00013
H16 -0.00009 0.00002 0.00070
H17 -0.00053 -0.00026 -0.00009
H18 -0.00004 0.00152 0.00247
H19 0.00096 -0.00761 0.00300
H20 0.00053 0.00006 -0.00040
H21 -0.00006 0.00012 -0.00073
H22 0.00051 -0.00043 -0.00200
H23 0.00027 0.00007 0.00007
H24 0.00010 -0.00032 0.00015
H25 -0.00001 0.00013 0.00023
H26 -0.00030 0.00008 -0.00053
H27 -0.00100 -0.00026 -0.00020
Ca1 0.00005 0.00128 0.00151
Ca2 0.00229 -0.00045 -0.00050
Ca3 -0.00282 -0.00181 0.00070
Ca4 0.00088 0.00230 -0.00031
Ca5 -0.00028 -0.00162 -0.00115
Rb1 -0.00016 -0.00024 0.00010
Rb2 0.00009 0.00012 -0.00071
Rb3 -0.00073 0.00021 -0.00065
Rb4 0.00025 0.00047 -0.00102
Rb5 0.00012 -0.00038 -0.00028
Rb6 0.00147 0.00031 0.00032
Rb7 0.00042 0.00183 -0.00178
Rb8 0.00019 -0.00074 0.00128
Rb9 -0.00025 -0.00032 0.00114
Sn1 0.00289 -0.00128 -0.00192
Sn2 -0.00078 -0.00081 0.00152
Sn3 -0.00128 0.00095 0.00229
Sn4 0.00051 -0.00202 -0.00176

H14 moved by -0.01500 -0.00002 -0.00001
H1 -0.12399 -0.16362 -0.11964
H2 -0.00140 0.00042 0.00058
H3 -0.00033 0.00016 0.00034
H4 0.00101 -0.00005 -0.00019
H5 0.00065 0.00050 -0.00034
H6 0.00005 0.00674 -0.00254
H7 -0.00164 -0.00004 -0.00007
H8 -0.00037 0.00034 0.00074
H9 -0.00020 0.00017 -0.00020
H10 0.00029 -0.00017 -0.00009
H11 -0.00013 0.00017 0.00022
H12 -0.00176 0.00034 0.00033
H13 -0.00004 0.00026 -0.00059
H14 0.12738 0.16475 0.12395
H15 -0.00071 0.00057 -0.00034
H16 -0.00009 0.00004 0.00056
H17 -0.00051 -0.00026 -0.00022
H18 0.00015 -0.00049 -0.00215
H19 -0.00050 -0.00691 0.00273
H20 0.00034 0.00012 -0.00035
H21 -0.00002 0.00000 -0.00085
H22 0.00013 -0.00046 -0.00206
H23 0.00027 0.00006 -0.00003
H24 0.00000 -0.00052 0.00015
H25 0.00015 -0.00018 0.00018
H26 -0.00025 0.00004 -0.00047
H27 -0.00090 -0.00023 -0.00021
Ca1 0.00005 0.00138 0.00141
Ca2 0.00226 -0.00057 -0.00032
Ca3 -0.00281 -0.00182 0.00087
Ca4 0.00085 0.00234 -0.00015
Ca5 -0.00002 -0.00110 -0.00009
Rb1 0.00076 0.00008 -0.00042
Rb2 0.00009 0.00014 -0.00055
Rb3 -0.00074 0.00019 -0.00049
Rb4 0.00025 0.00047 -0.00087
Rb5 0.00013 -0.00036 -0.00010
Rb6 0.00147 0.00024 0.00042
Rb7 -0.00048 0.00099 0.00005
Rb8 -0.00049 -0.00057 -0.00019
Rb9 -0.00043 -0.00026 0.00065
Sn1 0.00296 -0.00131 -0.00178
Sn2 -0.00077 -0.00075 0.00164
Sn3 -0.00060 0.00117 0.00262
Sn4 -0.00005 -0.00200 -0.00214

H14 moved by -0.00452 0.01430 -0.00001
H1 0.12779 0.18260 0.13880
H2 -0.00135 0.00038 0.00064
H3 -0.00036 0.00026 0.00043
H4 0.00103 -0.00004 -0.00014
H5 0.00138 0.00074 -0.00074
H6 0.00079 0.00692 -0.00251
H7 -0.00163 -0.00017 -0.00014
H8 -0.00037 0.00032 0.00082
H9 -0.00020 0.00017 -0.00017
H10 0.00032 -0.00020 -0.00011
H11 -0.00013 0.00014 0.00029
H12 -0.00178 0.00035 0.00038
H13 0.00012 0.00009 -0.00039
H14 -0.12692 -0.18420 -0.13659
H15 -0.00077 0.00049 -0.00020
H16 -0.00010 0.00001 0.00063
H17 -0.00052 -0.00025 -0.00017
H18 0.00094 0.00030 0.00176
H19 0.00007 -0.00684 0.00278
H20 0.00049 0.00008 -0.00039
H21 -0.00006 0.00012 -0.00079
H22 0.00027 -0.00057 -0.00206
H23 0.00027 0.00007 0.00000
H24 0.00009 -0.00031 0.00014
H25 0.00003 0.00010 0.00023
H26 -0.00031 0.00011 -0.00067
H27 -0.00068 -0.00025 -0.00004
Ca1 0.00008 0.00123 0.00161
Ca2 0.00228 -0.00043 -0.00036
Ca3 -0.00282 -0.00180 0.00080
Ca4 0.00087 0.00225 -0.00022
Ca5 -0.00020 -0.00158 -0.00099
Rb1 0.00039 0.00054 0.00033
Rb2 0.00009 0.00012 -0.00059
Rb3 -0.00073 0.00022 -0.00057
Rb4 0.00025 0.00047 -0.00093
Rb5 0.00013 -0.00038 -0.00019
Rb6 0.00147 0.00031 0.00047
Rb7 0.00024 0.00143 -0.00142
Rb8 -0.00099 -0.00014 -0.00082
Rb9 -0.00036 -0.00053 0.00079
Sn1 0.00288 -0.00131 -0.00187
Sn2 -0.00076 -0.00080 0.00155
Sn3 -0.00067 0.00194 0.00220
Sn4 -0.00055 -0.00198 -0.00159

H14 moved by 0.00452 -0.01430 0.00001
H1 -0.11855 -0.18198 -0.12883
H2 -0.00138 0.00045 0.00061
H3 -0.00030 -0.00007 0.00048
H4 0.00103 -0.00005 -0.00017
H5 0.00076 0.00025 0.00019
H6 0.00061 0.00777 -0.00285
H7 -0.00113 -0.00034 0.00040
H8 -0.00037 0.00034 0.00080
H9 -0.00020 0.00018 -0.00010
H10 0.00029 -0.00015 -0.00003
H11 -0.00013 0.00017 0.00031
H12 -0.00178 0.00036 0.00036
H13 -0.00001 0.00026 -0.00053
H14 0.11948 0.18413 0.12985
H15 -0.00073 0.00055 -0.00027
H16 -0.00009 0.00004 0.00063
H17 -0.00052 -0.00027 -0.00014
H18 -0.00082 0.00075 -0.00142
H19 0.00041 -0.00771 0.00296
H20 0.00039 0.00010 -0.00035
H21 -0.00002 0.00000 -0.00079
H22 0.00037 -0.00032 -0.00201
H23 0.00026 0.00006 0.00005
H24 0.00001 -0.00054 0.00015
H25 0.00012 -0.00015 0.00018
H26 -0.00025 0.00000 -0.00032
H27 -0.00123 -0.00025 -0.00038
Ca1 0.00002 0.00144 0.00130
Ca2 0.00227 -0.00059 -0.00047
Ca3 -0.00281 -0.00183 0.00076
Ca4 0.00086 0.00238 -0.00024
Ca5 -0.00010 -0.00114 -0.00025
Rb1 0.00022 -0.00072 -0.00068
Rb2 0.00009 0.00013 -0.00067
Rb3 -0.00074 0.00019 -0.00057
Rb4 0.00024 0.00047 -0.00096
Rb5 0.00013 -0.00037 -0.00020
Rb6 0.00146 0.00023 0.00026
Rb7 -0.00029 0.00136 -0.00026
Rb8 0.00074 -0.00120 0.00199
Rb9 -0.00032 -0.00007 0.00102
Sn1 0.00298 -0.00127 -0.00183
Sn2 -0.00080 -0.00077 0.00161
Sn3 -0.00124 0.00016 0.00272
Sn4 0.00106 -0.00199 -0.00231

H14 moved by -0.00016 -0.00343 0.01460
H1 0.08048 0.11808 0.09423
H2 -0.00131 0.00039 0.00070
H3 -0.00018 0.00023 -0.00002
H4 0.00107 -0.00004 -0.00006
H5 0.00108 0.00097 0.00006
H6 0.00069 0.00721 -0.00259
H7 -0.00082 -0.00087 0.00051
H8 -0.00039 0.00033 0.00096
H9 -0.00020 0.00018 0.00002
H10 0.00031 -0.00022 -0.00003
H11 -0.00013 0.00012 0.00047
H12 -0.00182 0.00037 0.00048
H13 0.00018 0.00001 -0.00020
H14 -0.08232 -0.11816 -0.10149
H15 -0.00080 0.00044 -0.00002
H16 -0.00010 0.00000 0.00079
H17 -0.00052 -0.00025 0.00000
H18 0.00172 0.00268 0.00324
H19 0.00050 -0.00708 0.00278
H20 0.00055 0.00011 -0.00022
H21 -0.00006 0.00018 -0.00068
H22 0.00037 -0.00036 -0.00226
H23 0.00026 0.00008 0.00015
H24 0.00010 -0.00020 0.00014
H25 -0.00002 0.00029 0.00024
H26 -0.00029 0.00007 -0.00047
H27 -0.00094 -0.00020 -0.00015
Ca1 0.00000 0.00122 0.00162
Ca2 0.00232 -0.00040 -0.00063
Ca3 -0.00283 -0.00176 0.00053
Ca4 0.00087 0.00224 -0.00041
Ca5 -0.00022 -0.00181 -0.00151
Rb1 0.00057 0.00032 0.00063
Rb2 0.00009 0.00013 -0.00079
Rb3 -0.00074 0.00022 -0.00075
Rb4 0.00024 0.00047 -0.00112
Rb5 0.00012 -0.00039 -0.00040
Rb6 0.00147 0.00032 0.00022
Rb7 -0.00145 0.00022 0.00111
Rb8 0.00104 -0.00134 0.00309
Rb9 -0.00030 -0.00028 0.00154
Sn1 0.00291 -0.00126 -0.00200
Sn2 -0.00080 -0.00084 0.00150
Sn3 -0.00151 0.00091 0.00315
Sn4 0.00077 -0.00232 -0.00236

H14 moved by 0.00016 0.00343 -0.01460
H1 -0.08003 -0.11442 -0.09720
H2 -0.00142 0.00043 0.00056
H3 -0.00047 -0.00002 0.00093
H4 0.00100 -0.00005 -0.00024
H5 0.00107 0.00000 -0.00064
H6 0.00070 0.00748 -0.00277
H7 -0.00194 0.00035 -0.00025
H8 -0.00035 0.00034 0.00065
H9 -0.00020 0.00017 -0.00029
H10 0.00029 -0.00013 -0.00011
H11 -0.00013 0.00018 0.00013
H12 -0.00174 0.00033 0.00026
H13 -0.00007 0.00034 -0.00072
H14 0.08357 0.11500 0.10790
H15 -0.00070 0.00060 -0.00046
H16 -0.00009 0.00005 0.00047
H17 -0.00052 -0.00026 -0.00032
H18 -0.00160 -0.00164 -0.00291
H19 -0.00002 -0.00746 0.00296
H20 0.00032 0.00007 -0.00052
H21 -0.00001 -0.00006 -0.00091
H22 0.00027 -0.00053 -0.00179
H23 0.00027 0.00005 -0.00010
H24 0.00000 -0.00065 0.00015
H25 0.00016 -0.00034 0.00017
H26 -0.00027 0.00005 -0.00052
H27 -0.00096 -0.00029 -0.00027
Ca1 0.00011 0.00144 0.00130
Ca2 0.00223 -0.00063 -0.00019
Ca3 -0.00280 -0.00188 0.00104
Ca4 0.00086 0.00240 -0.00004
Ca5 -0.00008 -0.00091 0.00027
Rb1 0.00001 -0.00046 -0.00097
Rb2 0.00009 0.00013 -0.00047
Rb3 -0.00073 0.00018 -0.00038
Rb4 0.00025 0.00047 -0.00077
Rb5 0.00013 -0.00035 0.00002
Rb6 0.00146 0.00023 0.00052
Rb7 0.00150 0.00264 -0.00299
Rb8 -0.00126 -0.00005 -0.00192
Rb9 -0.00038 -0.00030 0.00025
Sn1 0.00294 -0.00132 -0.00169
Sn2 -0.00075 -0.00072 0.00167
Sn3 -0.00038 0.00120 0.00175
Sn4 -0.00032 -0.00167 -0.00151

H15 moved by 0.01500 0.00002 0.00001
H1 0.00033 0.00122 0.00200
H2 -0.00138 0.00041 0.00060
H3 -0.00013 0.00004 0.00040
H4 0.00100 -0.00002 -0.00016
H5 0.00109 0.00049 -0.00034
H6 0.00070 0.00734 -0.00267
H7 -0.00137 -0.00026 0.00012
H8 -0.00034 0.00035 0.00067
H9 -0.00021 -0.00001 -0.00002
H10 0.00104 0.00230 -0.00024
H11 -0.00115 0.00085 -0.00061
H12 -0.00173 0.00038 0.00036
H13 0.00709 -0.00370 -0.00254
H14 0.00057 -0.00099 -0.00032
H15 -0.05717 -0.01164 0.02271
H16 0.00213 0.00038 0.00005
H17 0.00069 -0.00150 -0.00120
H18 -0.00030 -0.00013 -0.00053
H19 0.00024 -0.00727 0.00287
H20 0.00656 -0.00169 0.00026
H21 -0.00057 0.00103 -0.00069
H22 0.00029 -0.00047 -0.00207
H23 0.00005 -0.00065 0.00055
H24 0.00080 0.00023 0.00062
H25 -0.00080 -0.00013 0.00048
H26 -0.00041 -0.00052 -0.00043
H27 -0.00097 -0.00025 -0.00026
Ca1 -0.00067 0.00169 0.00135
Ca2 0.00952 -0.00261 -0.00108
Ca3 0.01846 0.00260 -0.00592
Ca4 0.00028 0.00715 -0.00047
Ca5 0.01339 0.00710 -0.01205
Rb1 -0.00038 -0.00031 -0.00165
Rb2 0.00008 0.00015 -0.00049
Rb3 -0.00070 0.00018 -0.00042
Rb4 0.00013 0.00038 -0.00094
Rb5 0.00115 0.00018 0.00039
Rb6 0.00147 0.00027 0.00042
Rb7 -0.00003 0.00140 -0.00079
Rb8 0.00011 -0.00058 0.00066
Rb9 -0.00032 -0.00036 0.00102
Sn1 0.00291 -0.00129 -0.00176
Sn2 -0.00078 -0.00078 0.00158
Sn3 -0.00092 0.00107 0.00247
Sn4 0.00024 -0.00201 -0.00191

H15 moved by -0.01500 -0.00002 -0.00001
H1 0.00026 0.00116 0.00186
H2 -0.00135 0.00041 0.00065
H3 -0.00052 0.00016 0.00051
H4 0.00106 -0.00007 -0.00015
H5 0.00105 0.00051 -0.00024
H6 0.00069 0.00733 -0.00269
H7 -0.00138 -0.00027 0.00015
H8 -0.00040 0.00031 0.00094
H9 -0.00020 0.00035 -0.00025
H10 -0.00041 -0.00263 0.00009
H11 0.00092 -0.00051 0.00116
H12 -0.00183 0.00032 0.00039
H13 -0.00694 0.00399 0.00154
H14 0.00065 -0.00092 -0.00019
H15 0.05707 0.01286 -0.02328
H16 -0.00233 -0.00037 0.00123
H17 -0.00172 0.00100 0.00089
H18 0.00041 0.00117 0.00090
H19 0.00024 -0.00726 0.00286
H20 -0.00570 0.00188 -0.00102
H21 0.00048 -0.00092 -0.00090
H22 0.00035 -0.00042 -0.00198
H23 0.00049 0.00078 -0.00051
H24 -0.00069 -0.00107 -0.00032
H25 0.00093 0.00008 -0.00006
H26 -0.00015 0.00064 -0.00056
H27 -0.00094 -0.00024 -0.00016
Ca1 0.00077 0.00099 0.00157
Ca2 -0.00492 0.00149 0.00028
Ca3 -0.02578 -0.00668 0.00810
Ca4 0.00142 -0.00251 0.00002
Ca5 -0.01346 -0.00943 0.01035
Rb1 0.00097 0.00014 0.00130
Rb2 0.00010 0.00010 -0.00077
Rb3 -0.00077 0.00023 -0.00072
Rb4 0.00036 0.00057 -0.00095
Rb5 -0.00089 -0.00091 -0.00075
Rb6 0.00146 0.00027 0.00032
Rb7 -0.00001 0.00141 -0.00093
Rb8 -0.00039 -0.00072 0.00042
Rb9 -0.00036 -0.00021 0.00078
Sn1 0.00294 -0.00130 -0.00193
Sn2 -0.00078 -0.00078 0.00159
Sn3 -0.00098 0.00106 0.00244
Sn4 0.00025 -0.00201 -0.00198

H15 moved by -0.00452 0.01430 -0.00001
H1 0.00033 0.00122 0.00200
H2 -0.00138 0.00042 0.00056
H3 -0.00030 0.00070 0.00074
H4 0.00103 0.00003 -0.00013
H5 0.00109 0.00051 -0.00030
H6 0.00070 0.00736 -0.00270
H7 -0.00136 -0.00026 0.00008
H8 -0.00028 0.00039 0.00043
H9 -0.00025 -0.00022 0.00004
H10 0.00238 0.00321 -0.00087
H11 0.00134 0.00058 -0.00249
H12 -0.00180 0.00045 0.00045
H13 -0.00504 0.00084 0.00160
H14 0.00057 -0.00099 -0.00033
H15 0.00443 -0.03158 0.00884
H16 -0.00134 -0.00069 -0.00034
H17 -0.00265 -0.00053 0.00140
H18 -0.00018 -0.00073 -0.00051
H19 0.00024 -0.00728 0.00288
H20 -0.00345 -0.00055 -0.00034
H21 0.00123 0.00497 -0.00085
H22 0.00025 -0.00051 -0.00228
H23 0.00029 0.00274 -0.00059
H24 0.00018 0.00081 -0.00020
H25 0.00023 0.00200 -0.00084
H26 -0.00106 0.00229 0.00036
H27 -0.00097 -0.00022 -0.00021
Ca1 -0.00005 -0.00234 0.00101
Ca2 -0.00128 0.00851 -0.00066
Ca3 -0.00564 0.00581 0.00089
Ca4 0.00525 -0.00698 -0.00059
Ca5 0.00503 0.00984 -0.00626
Rb1 0.00036 0.00123 0.00011
Rb2 0.00004 0.00049 -0.00067
Rb3 -0.00069 0.00007 -0.00006
Rb4 0.00027 -0.00051 -0.00088
Rb5 0.00006 0.00197 -0.00050
Rb6 0.00147 0.00029 0.00043
Rb7 -0.00003 0.00139 -0.00078
Rb8 -0.00009 -0.00123 -0.00025
Rb9 -0.00036 -0.00045 0.00130
Sn1 0.00285 -0.00130 -0.00163
Sn2 -0.00075 -0.00080 0.00148
Sn3 -0.00087 0.00107 0.00259
Sn4 0.00024 -0.00201 -0.00193

H15 moved by 0.00452 -0.01430 0.00001
H1 0.00026 0.00117 0.00186
H2 -0.00135 0.00040 0.00070
H3 -0.00036 -0.00049 0.00016
H4 0.00104 -0.00013 -0.00017
H5 0.00106 0.00049 -0.00028
H6 0.00070 0.00732 -0.00265
H7 -0.00139 -0.00027 0.00018
H8 -0.00046 0.00027 0.00118
H9 -0.00015 0.00057 -0.00030
H10 -0.00179 -0.00355 0.00073
H11 -0.00159 -0.00023 0.00307
H12 -0.00176 0.00025 0.00029
H13 0.00514 -0.00046 -0.00251
H14 0.00064 -0.00092 -0.00018
H15 -0.00668 0.03379 -0.00950
H16 0.00116 0.00078 0.00159
H17 0.00159 0.00000 -0.00170
H18 0.00030 0.00178 0.00088
H19 0.00024 -0.00725 0.00286
H20 0.00429 0.00071 -0.00041
H21 -0.00128 -0.00482 -0.00074
H22 0.00039 -0.00038 -0.00177
H23 0.00024 -0.00262 0.00065
H24 -0.00009 -0.00167 0.00049
H25 -0.00008 -0.00204 0.00124
H26 0.00052 -0.00218 -0.00137
H27 -0.00093 -0.00027 -0.00021
Ca1 0.00015 0.00499 0.00192
Ca2 0.00628 -0.01073 0.00013
Ca3 0.00020 -0.00942 0.00063
Ca4 -0.00345 0.01154 0.00014
Ca5 -0.00524 -0.01257 0.00495
Rb1 0.00024 -0.00138 -0.00047
Rb2 0.00015 -0.00023 -0.00059
Rb3 -0.00077 0.00034 -0.00108
Rb4 0.00022 0.00145 -0.00102
Rb5 0.00020 -0.00270 0.00013
Rb6 0.00146 0.00025 0.00031
Rb7 -0.00001 0.00142 -0.00094
Rb8 -0.00018 -0.00007 0.00135
Rb9 -0.00032 -0.00013 0.00051
Sn1 0.00300 -0.00128 -0.00207
Sn2 -0.00080 -0.00076 0.00168
Sn3 -0.00103 0.00106 0.00231
Sn4 0.00025 -0.00201 -0.00197

H15 moved by -0.00016 -0.00343 0.01460
H1 0.00015 0.00108 0.00166
H2 -0.00123 0.00035 0.00084
H3 -0.00023 0.00027 0.00055
H4 0.00118 -0.00003 0.00028
H5 0.00090 0.00055 0.00014
H6 0.00067 0.00715 -0.00259
H7 -0.00149 -0.00031 0.00040
H8 -0.00065 0.00023 0.00175
H9 -0.00016 0.00015 0.00073
H10 0.00012 0.00004 -0.00253
H11 -0.00241 -0.00429 0.00370
H12 -0.00191 0.00047 0.00091
H13 -0.00252 0.00147 -0.00368
H14 0.00072 -0.00088 0.00000
H15 0.02468 0.02553 -0.03684
H16 0.00068 -0.00092 0.00085
H17 -0.00157 0.00096 -0.00097
H18 -0.00071 0.00078 0.00235
H19 0.00028 -0.00707 0.00286
H20 0.00336 -0.00060 -0.00309
H21 0.00005 -0.00023 -0.00268
H22 0.00063 -0.00040 -0.00092
H23 0.00032 -0.00085 -0.00071
H24 -0.00057 -0.00241 -0.00037
H25 0.00034 -0.00225 0.00029
H26 0.00024 -0.00074 -0.00186
H27 -0.00078 -0.00022 0.00031
Ca1 -0.00008 0.00184 0.00284
Ca2 0.00305 -0.00320 0.00824
Ca3 -0.01136 -0.00627 0.01229
Ca4 0.00027 0.00486 0.00407
Ca5 -0.01310 -0.01221 0.01798
Rb1 -0.00099 -0.00060 -0.00257
Rb2 0.00016 -0.00005 -0.00144
Rb3 -0.00084 0.00055 -0.00112
Rb4 0.00027 0.00071 -0.00045
Rb5 0.00007 -0.00082 0.00193
Rb6 0.00144 0.00026 -0.00025
Rb7 0.00002 0.00143 -0.00155
Rb8 0.00002 -0.00124 0.00003
Rb9 -0.00032 0.00004 0.00006
Sn1 0.00316 -0.00129 -0.00231
Sn2 -0.00081 -0.00078 0.00124
Sn3 -0.00128 0.00099 0.00183
Sn4 0.00025 -0.00206 -0.00221

H15 moved by 0.00016 0.00343 -0.01460
H1 0.00045 0.00130 0.00220
H2 -0.00150 0.00047 0.00042
H3 -0.00043 -0.00007 0.00036
H4 0.00088 -0.00006 -0.00059
H5 0.00125 0.00044 -0.00072
H6 0.00073 0.00752 -0.00276
H7 -0.00127 -0.00022 -0.00013
H8 -0.00009 0.00043 -0.00014
H9 -0.00024 0.00020 -0.00099
H10 0.00049 -0.00036 0.00240
H11 0.00213 0.00454 -0.00308
H12 -0.00165 0.00023 -0.00017
H13 0.00258 -0.00108 0.00280
H14 0.00049 -0.00104 -0.00052
H15 -0.02688 -0.02500 0.03670
H16 -0.00085 0.00098 0.00039
H17 0.00054 -0.00148 0.00065
H18 0.00084 0.00027 -0.00201
H19 0.00021 -0.00746 0.00288
H20 -0.00247 0.00077 0.00238
H21 -0.00013 0.00031 0.00110
H22 0.00001 -0.00049 -0.00314
H23 0.00022 0.00099 0.00075
H24 0.00067 0.00159 0.00067
H25 -0.00019 0.00223 0.00012
H26 -0.00079 0.00086 0.00087
H27 -0.00113 -0.00028 -0.00072
Ca1 0.00018 0.00081 0.00006
Ca2 0.00155 0.00200 -0.00905
Ca3 0.00562 0.00262 -0.01078
Ca4 0.00144 -0.00020 -0.00456
Ca5 0.01355 0.01008 -0.01975
Rb1 0.00161 0.00045 0.00223
Rb2 0.00002 0.00030 0.00018
Rb3 -0.00062 -0.00015 -0.00001
Rb4 0.00022 0.00023 -0.00144
Rb5 0.00023 0.00015 -0.00215
Rb6 0.00150 0.00029 0.00098
Rb7 -0.00006 0.00138 -0.00017
Rb8 -0.00030 -0.00005 0.00106
Rb9 -0.00036 -0.00062 0.00174
Sn1 0.00269 -0.00130 -0.00138
Sn2 -0.00074 -0.00078 0.00192
Sn3 -0.00061 0.00114 0.00308
Sn4 0.00024 -0.00196 -0.00168

H16 moved by 0.01500 0.00002 0.00001
H1 0.00030 0.00119 0.00194
H2 -0.00126 0.00041 0.00063
H3 -0.00037 0.00009 0.00045
H4 0.00098 -0.00005 -0.00022
H5 0.00107 0.00050 -0.00029
H6 0.00070 0.00734 -0.00268
H7 -0.00137 -0.00027 0.00012
H8 -0.00022 0.00011 0.00155
H9 -0.00019 -0.00009 -0.00065
H10 0.00276 -0.00078 -0.00110
H11 0.00845 0.00011 0.00003
H12 -0.00178 0.00031 0.00046
H13 -0.00148 0.00006 -0.00020
H14 0.00061 -0.00096 -0.00026
H15 0.00148 -0.00009 0.00043
H16 -0.04931 -0.01547 0.00246
H17 -0.00035 0.00138 -0.00010
H18 0.00005 0.00050 0.00015
H19 0.00024 -0.00727 0.00287
H20 0.00000 0.00082 -0.00120
H21 -0.00014 -0.00013 -0.00082
H22 0.00034 -0.00042 -0.00201
H23 0.00068 0.00184 0.00009
H24 0.00002 -0.00025 0.00012
H25 0.00003 0.00010 0.00020
H26 -0.00088 0.00080 0.00009
H27 -0.00096 -0.00024 -0.00021
Ca1 0.00026 0.00155 0.00187
Ca2 0.01774 0.00491 0.01177
Ca3 0.01502 0.00654 -0.01178
Ca4 0.00060 0.00149 -0.00024
Ca5 0.00009 -0.00109 -0.00094
Rb1 0.00029 -0.00005 -0.00009
Rb2 -0.00008 -0.00046 -0.00137
Rb3 0.00058 0.00042 -0.00076
Rb4 0.00205 -0.00024 -0.00096
Rb5 0.00154 -0.00036 -0.00022
Rb6 0.00147 0.00029 0.00044
Rb7 -0.00001 0.00140 -0.00081
Rb8 -0.00018 -0.00065 0.00044
Rb9 -0.00033 -0.00031 0.00091
Sn1 0.00302 -0.00127 -0.00227
Sn2 -0.00071 -0.00074 0.00163
Sn3 -0.00099 0.00103 0.00248
Sn4 0.00025 -0.00200 -0.00194

H16 moved by -0.01500 -0.00002 -0.00001
H1 0.00029 0.00119 0.00193
H2 -0.00147 0.00041 0.00063
H3 -0.00029 0.00011 0.00046
H4 0.00109 -0.00004 -0.00009
H5 0.00107 0.00050 -0.00028
H6 0.00070 0.00734 -0.00268
H7 -0.00138 -0.00026 0.00015
H8 -0.00053 0.00055 0.00006
H9 -0.00021 0.00044 0.00038
H10 -0.00216 0.00043 0.00097
H11 -0.00871 0.00020 0.00054
H12 -0.00178 0.00040 0.00028
H13 0.00160 0.00028 -0.00066
H14 0.00061 -0.00095 -0.00025
H15 -0.00298 0.00113 -0.00090
H16 0.04905 0.01544 -0.00003
H17 -0.00071 -0.00189 -0.00021
H18 0.00008 0.00055 0.00021
H19 0.00024 -0.00727 0.00287
H20 0.00086 -0.00063 0.00045
H21 0.00007 0.00025 -0.00076
H22 0.00031 -0.00047 -0.00205
H23 -0.00012 -0.00171 -0.00004
H24 0.00008 -0.00059 0.00018
H25 0.00011 -0.00014 0.00021
H26 0.00033 -0.00069 -0.00109
H27 -0.00095 -0.00025 -0.00020
Ca1 -0.00015 0.00111 0.00104
Ca2 -0.01371 -0.00627 -0.01324
Ca3 -0.02005 -0.00970 0.01271
Ca4 0.00113 0.00314 -0.00022
Ca5 -0.00040 -0.00162 -0.00031
Rb1 0.00032 -0.00011 -0.00026
Rb2 0.00027 0.00071 0.00011
Rb3 -0.00207 -0.00003 -0.00033
Rb4 -0.00152 0.00111 -0.00091
Rb5 -0.00132 -0.00034 -0.00015
Rb6 0.00147 0.00025 0.00029
Rb7 -0.00003 0.00141 -0.00091
Rb8 -0.00010 -0.00065 0.00065
Rb9 -0.00035 -0.00027 0.00089
Sn1 0.00283 -0.00132 -0.00142
Sn2 -0.00084 -0.00082 0.00153
Sn3 -0.00091 0.00109 0.00243
Sn4 0.00024 -0.00202 -0.00196

H16 moved by -0.00452 0.01430 -0.00001
H1 0.00031 0.00120 0.00196
H2 -0.00131 0.00037 0.00040
H3 -0.00027 0.00004 0.00058
H4 0.00104 0.00027 -0.00009
H5 0.00107 0.00049 -0.00027
H6 0.00069 0.00735 -0.00269
H7 -0.00137 -0.00027 0.00012
H8 -0.00035 0.00025 0.00009
H9 -0.00060 -0.00024 0.00121
H10 -0.00062 -0.00114 0.00119
H11 -0.00257 -0.00271 0.00035
H12 -0.00176 0.00071 0.00020
H13 0.00035 -0.00188 -0.00166
H14 0.00060 -0.00097 -0.00028
H15 -0.00108 0.00008 -0.00152
H16 -0.00003 -0.02015 0.00336
H17 0.00124 0.00235 -0.00121
H18 0.00006 0.00059 -0.00005
H19 0.00024 -0.00729 0.00288
H20 0.00047 0.00050 -0.00109
H21 -0.00006 0.00155 -0.00075
H22 0.00027 -0.00047 -0.00215
H23 0.00242 0.00264 0.00137
H24 0.00007 0.00005 0.00022
H25 0.00006 0.00039 0.00026
H26 -0.00013 0.00031 0.00028
H27 -0.00095 -0.00025 -0.00018
Ca1 0.00009 0.00056 -0.00019
Ca2 0.00256 0.00755 0.00121
Ca3 -0.00107 0.00684 -0.00229
Ca4 0.00088 -0.00023 -0.00021
Ca5 0.00007 -0.00254 0.00102
Rb1 0.00030 -0.00003 0.00004
Rb2 -0.00044 0.00000 -0.00216
Rb3 -0.00074 0.00256 -0.00024
Rb4 -0.00110 0.00275 -0.00083
Rb5 -0.00070 0.00104 -0.00024
Rb6 0.00147 0.00036 0.00025
Rb7 -0.00002 0.00135 -0.00080
Rb8 -0.00007 -0.00051 0.00049
Rb9 -0.00034 -0.00033 0.00091
Sn1 0.00277 -0.00132 -0.00143
Sn2 -0.00082 -0.00096 0.00143
Sn3 -0.00088 0.00111 0.00250
Sn4 0.00024 -0.00198 -0.00195

H16 moved by 0.00452 -0.01430 0.00001
H1 0.00028 0.00118 0.00190
H2 -0.00142 0.00045 0.00086
H3 -0.00039 0.00016 0.00032
H4 0.00103 -0.00036 -0.00021
H5 0.00107 0.00051 -0.00030
H6 0.00070 0.00732 -0.00266
H7 -0.00139 -0.00026 0.00015
H8 -0.00039 0.00041 0.00151
H9 0.00020 0.00058 -0.00148
H10 0.00125 0.00080 -0.00133
H11 0.00232 0.00300 0.00025
H12 -0.00181 -0.00001 0.00056
H13 -0.00024 0.00222 0.00078
H14 0.00062 -0.00094 -0.00023
H15 -0.00045 0.00095 0.00103
H16 -0.00024 0.02028 -0.00244
H17 -0.00226 -0.00287 0.00089
H18 0.00007 0.00046 0.00041
H19 0.00024 -0.00725 0.00286
H20 0.00041 -0.00033 0.00035
H21 -0.00001 -0.00143 -0.00085
H22 0.00037 -0.00042 -0.00190
H23 -0.00191 -0.00251 -0.00133
H24 0.00003 -0.00089 0.00007
H25 0.00008 -0.00043 0.00015
H26 -0.00043 -0.00019 -0.00128
H27 -0.00095 -0.00024 -0.00023
Ca1 0.00001 0.00209 0.00313
Ca2 0.00206 -0.00850 -0.00193
Ca3 -0.00457 -0.01057 0.00391
Ca4 0.00085 0.00487 -0.00023
Ca5 -0.00038 -0.00018 -0.00225
Rb1 0.00031 -0.00013 -0.00039
Rb2 0.00063 0.00027 0.00090
Rb3 -0.00074 -0.00217 -0.00088
Rb4 0.00177 -0.00211 -0.00100
Rb5 0.00081 -0.00152 -0.00009
Rb6 0.00146 0.00018 0.00049
Rb7 -0.00002 0.00146 -0.00092
Rb8 -0.00021 -0.00079 0.00060
Rb9 -0.00034 -0.00025 0.00089
Sn1 0.00308 -0.00127 -0.00225
Sn2 -0.00074 -0.00060 0.00172
Sn3 -0.00101 0.00102 0.00241
Sn4 0.00024 -0.00204 -0.00195

H16 moved by -0.00016 -0.00343 0.01460
H1 0.00019 0.00112 0.00177
H2 -0.00133 0.00025 0.00122
H3 -0.00042 0.00040 0.00137
H4 0.00111 -0.00026 -0.00012
H5 0.00085 0.00059 0.00029
H6 0.00066 0.00716 -0.00264
H7 -0.00151 -0.00029 0.00044
H8 -0.00040 -0.00002 0.00266
H9 -0.00106 0.00126 0.00062
H10 0.00068 0.00110 -0.00017
H11 -0.00010 0.00081 -0.00408
H12 -0.00183 0.00024 0.00031
H13 0.00034 -0.00017 0.00499
H14 0.00068 -0.00093 -0.00008
H15 -0.00143 -0.00050 -0.00004
H16 0.00510 0.00950 -0.04010
H17 -0.00064 -0.00103 -0.00240
H18 0.00021 0.00012 0.00139
H19 0.00029 -0.00707 0.00289
H20 0.00047 -0.00111 -0.00009
H21 -0.00010 -0.00027 -0.00168
H22 0.00069 -0.00031 -0.00074
H23 -0.00032 -0.00031 -0.00273
H24 0.00003 -0.00057 0.00038
H25 0.00012 -0.00012 0.00048
H26 -0.00033 0.00116 -0.00036
H27 -0.00073 -0.00016 0.00048
Ca1 0.00049 -0.00037 0.00096
Ca2 0.00941 0.00106 0.01692
Ca3 -0.01272 -0.00972 0.01908
Ca4 0.00088 0.00296 0.00111
Ca5 -0.00079 0.00114 -0.00172
Rb1 0.00054 0.00025 -0.00159
Rb2 -0.00081 -0.00137 -0.00117
Rb3 -0.00164 -0.00081 0.00208
Rb4 0.00084 -0.00046 0.00226
Rb5 0.00020 -0.00068 0.00301
Rb6 0.00143 0.00012 -0.00042
Rb7 0.00000 0.00158 -0.00164
Rb8 -0.00029 -0.00105 -0.00081
Rb9 -0.00033 -0.00026 -0.00006
Sn1 0.00349 -0.00105 -0.00313
Sn2 -0.00081 -0.00071 0.00162
Sn3 -0.00134 0.00090 0.00176
Sn4 0.00025 -0.00211 -0.00231

H16 moved by 0.00016 0.00343 -0.01460
H1 0.00040 0.00127 0.00209
H2 -0.00140 0.00057 0.00004
H3 -0.00023 -0.00021 -0.00046
H4 0.00096 0.00016 -0.00019
H5 0.00129 0.00040 -0.00087
H6 0.00073 0.00752 -0.00271
H7 -0.00125 -0.00024 -0.00017
H8 -0.00034 0.00068 -0.00104
H9 0.00065 -0.00091 -0.00089
H10 -0.00009 -0.00144 0.00004
H11 -0.00015 -0.00051 0.00467
H12 -0.00173 0.00046 0.00043
H13 -0.00023 0.00052 -0.00597
H14 0.00054 -0.00098 -0.00043
H15 -0.00006 0.00153 -0.00044
H16 -0.00546 -0.00942 0.04176
H17 -0.00041 0.00050 0.00210
H18 -0.00009 0.00094 -0.00104
H19 0.00020 -0.00746 0.00284
H20 0.00041 0.00129 -0.00065
H21 0.00003 0.00040 0.00010
H22 -0.00005 -0.00058 -0.00330
H23 0.00087 0.00046 0.00279
H24 0.00007 -0.00027 -0.00008
H25 0.00002 0.00008 -0.00007
H26 -0.00022 -0.00104 -0.00062
H27 -0.00117 -0.00033 -0.00089
Ca1 -0.00039 0.00304 0.00195
Ca2 -0.00525 -0.00231 -0.01799
Ca3 0.00774 0.00646 -0.01788
Ca4 0.00085 0.00167 -0.00158
Ca5 0.00049 -0.00389 0.00047
Rb1 0.00007 -0.00042 0.00125
Rb2 0.00099 0.00162 -0.00008
Rb3 0.00004 0.00109 -0.00301
Rb4 -0.00032 0.00135 -0.00413
Rb5 0.00005 -0.00006 -0.00338
Rb6 0.00151 0.00042 0.00115
Rb7 -0.00004 0.00123 -0.00008
Rb8 0.00001 -0.00025 0.00190
Rb9 -0.00034 -0.00031 0.00185
Sn1 0.00236 -0.00154 -0.00057
Sn2 -0.00075 -0.00085 0.00155
Sn3 -0.00056 0.00123 0.00315
Sn4 0.00024 -0.00191 -0.00159

H17 moved by 0.01500 0.00002 0.00001
H1 0.00030 0.00120 0.00194
H2 -0.00136 0.00044 0.00062
H3 -0.00032 0.00013 0.00038
H4 0.00125 0.00000 0.00018
H5 0.00108 0.00050 -0.00031
H6 0.00070 0.00734 -0.00267
H7 -0.00138 -0.00027 0.00013
H8 -0.00040 0.00032 0.00081
H9 -0.00010 0.00019 -0.00014
H10 0.00015 0.00006 0.00000
H11 0.00017 -0.00101 0.00017
H12 -0.00153 0.00026 -0.00009
H13 0.00037 0.00030 -0.00053
H14 0.00060 -0.00096 -0.00026
H15 0.00045 -0.00134 -0.00175
H16 0.00009 0.00191 0.00095
H17 -0.01380 -0.00120 0.00109
H18 0.00011 0.00057 0.00012
H19 0.00024 -0.00726 0.00286
H20 -0.00222 0.00062 0.00280
H21 0.00301 0.00040 -0.00117
H22 0.00032 -0.00045 -0.00203
H23 -0.00079 0.00031 0.00007
H24 -0.00001 -0.00058 -0.00011
H25 0.00011 -0.00008 0.00022
H26 -0.00010 0.00027 -0.00053
H27 -0.00096 -0.00025 -0.00023
Ca1 0.00015 0.00138 0.00145
Ca2 0.00155 -0.00036 -0.00088
Ca3 0.00390 -0.00201 0.00138
Ca4 0.00636 0.00313 -0.00014
Ca5 -0.00227 -0.00183 -0.00254
Rb1 0.00036 -0.00015 -0.00013
Rb2 0.00112 0.00017 -0.00065
Rb3 -0.00083 0.00017 -0.00059
Rb4 -0.00069 0.00098 -0.00090
Rb5 0.00219 -0.00060 -0.00092
Rb6 0.00148 0.00027 0.00038
Rb7 -0.00004 0.00141 -0.00085
Rb8 -0.00014 -0.00064 0.00065
Rb9 -0.00034 -0.00027 0.00094
Sn1 0.00297 -0.00135 -0.00184
Sn2 -0.00107 -0.00075 0.00163
Sn3 -0.00095 0.00106 0.00246
Sn4 0.00025 -0.00201 -0.00193

H17 moved by -0.01500 -0.00002 -0.00001
H1 0.00029 0.00119 0.00193
H2 -0.00137 0.00038 0.00064
H3 -0.00034 0.00008 0.00053
H4 0.00082 -0.00009 -0.00048
H5 0.00106 0.00050 -0.00026
H6 0.00069 0.00734 -0.00269
H7 -0.00138 -0.00026 0.00014
H8 -0.00035 0.00034 0.00080
H9 -0.00030 0.00015 -0.00011
H10 0.00044 -0.00040 -0.00013
H11 -0.00044 0.00132 0.00042
H12 -0.00203 0.00045 0.00084
H13 -0.00025 0.00006 -0.00039
H14 0.00061 -0.00095 -0.00025
H15 -0.00196 0.00235 0.00125
H16 -0.00026 -0.00187 0.00030
H17 0.01273 0.00064 -0.00163
H18 0.00001 0.00048 0.00024
H19 0.00024 -0.00727 0.00287
H20 0.00313 -0.00044 -0.00350
H21 -0.00309 -0.00025 -0.00045
H22 0.00032 -0.00044 -0.00202
H23 0.00132 -0.00021 -0.00002
H24 0.00012 -0.00027 0.00041
H25 0.00002 0.00004 0.00019
H26 -0.00046 -0.00016 -0.00046
H27 -0.00094 -0.00024 -0.00018
Ca1 -0.00004 0.00127 0.00148
Ca2 0.00301 -0.00065 0.00005
Ca3 -0.00951 -0.00152 0.00026
Ca4 -0.00462 0.00153 -0.00031
Ca5 0.00196 -0.00089 0.00134
Rb1 0.00025 -0.00002 -0.00022
Rb2 -0.00093 0.00009 -0.00062
Rb3 -0.00064 0.00024 -0.00055
Rb4 0.00117 -0.00006 -0.00099
Rb5 -0.00194 -0.00018 0.00063
Rb6 0.00145 0.00028 0.00035
Rb7 0.00000 0.00140 -0.00087
Rb8 -0.00013 -0.00065 0.00044
Rb9 -0.00034 -0.00030 0.00086
Sn1 0.00288 -0.00123 -0.00185
Sn2 -0.00048 -0.00081 0.00153
Sn3 -0.00095 0.00107 0.00244
Sn4 0.00023 -0.00202 -0.00196

H17 moved by -0.00452 0.01430 -0.00001
H1 0.00029 0.00119 0.00192
H2 -0.00137 0.00048 0.00057
H3 -0.00031 0.00038 0.00046
H4 0.00118 -0.00011 0.00016
H5 0.00109 0.00050 -0.00033
H6 0.00070 0.00734 -0.00267
H7 -0.00137 -0.00026 0.00011
H8 -0.00029 0.00052 0.00045
H9 -0.00022 0.00013 -0.00054
H10 -0.00045 0.00216 0.00047
H11 -0.00190 0.00328 0.00027
H12 -0.00217 0.00037 0.00108
H13 0.00080 0.00045 0.00105
H14 0.00061 -0.00095 -0.00025
H15 -0.00230 0.00045 0.00125
H16 0.00140 0.00256 0.00053
H17 0.00261 -0.03738 -0.00527
H18 0.00010 0.00024 0.00034
H19 0.00024 -0.00727 0.00286
H20 0.00167 -0.00206 -0.00040
H21 -0.00044 -0.00008 -0.00152
H22 0.00028 -0.00050 -0.00218
H23 0.00117 0.00577 -0.00108
H24 -0.00043 -0.00069 -0.00063
H25 0.00059 -0.00038 -0.00068
H26 -0.00021 0.00151 -0.00100
H27 -0.00097 -0.00024 -0.00026
Ca1 -0.00029 -0.00036 0.00189
Ca2 0.00254 -0.00350 -0.00084
Ca3 -0.00461 0.01635 0.00725
Ca4 -0.00050 0.00994 -0.00194
Ca5 0.00029 0.00103 -0.00013
Rb1 0.00033 0.00014 -0.00048
Rb2 -0.00021 0.00140 0.00014
Rb3 -0.00072 -0.00086 -0.00056
Rb4 0.00094 -0.00200 -0.00150
Rb5 -0.00052 0.00299 -0.00007
Rb6 0.00147 0.00029 0.00053
Rb7 -0.00002 0.00135 -0.00088
Rb8 -0.00014 -0.00094 0.00048
Rb9 -0.00034 -0.00027 0.00112
Sn1 0.00285 -0.00134 -0.00157
Sn2 -0.00070 -0.00072 0.00126
Sn3 -0.00090 0.00109 0.00253
Sn4 0.00024 -0.00203 -0.00193

H17 moved by 0.00452 -0.01430 0.00001
H1 0.00030 0.00120 0.00195
H2 -0.00136 0.00034 0.00068
H3 -0.00035 -0.00018 0.00045
H4 0.00088 0.00001 -0.00047
H5 0.00106 0.00049 -0.00025
H6 0.00070 0.00734 -0.00268
H7 -0.00139 -0.00027 0.00016
H8 -0.00045 0.00015 0.00116
H9 -0.00018 0.00022 0.00027
H10 0.00105 -0.00252 -0.00061
H11 0.00165 -0.00300 0.00033
H12 -0.00139 0.00033 -0.00033
H13 -0.00070 -0.00009 -0.00199
H14 0.00060 -0.00097 -0.00026
H15 0.00081 0.00062 -0.00172
H16 -0.00160 -0.00249 0.00073
H17 -0.00371 0.03765 0.00580
H18 0.00003 0.00081 0.00002
H19 0.00024 -0.00726 0.00287
H20 -0.00079 0.00226 -0.00024
H21 0.00035 0.00018 -0.00007
H22 0.00036 -0.00039 -0.00188
H23 -0.00061 -0.00559 0.00111
H24 0.00053 -0.00016 0.00092
H25 -0.00045 0.00033 0.00108
H26 -0.00035 -0.00141 0.00000
H27 -0.00094 -0.00025 -0.00016
Ca1 0.00039 0.00303 0.00104
Ca2 0.00201 0.00247 0.00003
Ca3 -0.00106 -0.02104 -0.00634
Ca4 0.00231 -0.00505 0.00122
Ca5 -0.00061 -0.00376 -0.00113
Rb1 0.00028 -0.00030 0.00013
Rb2 0.00039 -0.00115 -0.00139
Rb3 -0.00075 0.00127 -0.00058
Rb4 -0.00043 0.00293 -0.00040
Rb5 0.00078 -0.00375 -0.00031
Rb6 0.00147 0.00025 0.00021
Rb7 -0.00003 0.00147 -0.00084
Rb8 -0.00014 -0.00036 0.00061
Rb9 -0.00033 -0.00031 0.00068
Sn1 0.00300 -0.00124 -0.00212
Sn2 -0.00086 -0.00084 0.00190
Sn3 -0.00100 0.00104 0.00238
Sn4 0.00025 -0.00200 -0.00197

H17 moved by -0.00016 -0.00343 0.01460
H1 0.00020 0.00113 0.00179
H2 -0.00119 0.00040 0.00076
H3 -0.00032 -0.00002 0.00120
H4 0.00146 0.00025 0.00047
H5 0.00082 0.00054 0.00037
H6 0.00066 0.00715 -0.00263
H7 -0.00150 -0.00028 0.00045
H8 -0.00058 0.00023 0.00118
H9 -0.00021 -0.00032 0.00033
H10 -0.00008 -0.00009 -0.00072
H11 0.00051 -0.00174 -0.00228
H12 -0.00234 0.00075 0.00119
H13 0.00017 0.00095 -0.00110
H14 0.00067 -0.00095 -0.00009
H15 -0.00150 0.00195 -0.00099
H16 -0.00041 -0.00178 -0.00188
H17 0.00110 0.00335 -0.02933
H18 0.00011 0.00081 0.00117
H19 0.00029 -0.00707 0.00290
H20 0.00079 0.00248 0.00641
H21 -0.00061 -0.00060 -0.00157
H22 0.00066 -0.00040 -0.00069
H23 0.00005 -0.00104 -0.00251
H24 0.00074 -0.00097 0.00124
H25 -0.00064 -0.00039 0.00144
H26 -0.00054 -0.00195 -0.00074
H27 -0.00070 -0.00022 0.00059
Ca1 0.00028 0.00242 0.00123
Ca2 0.00212 -0.00022 0.00234
Ca3 -0.00244 -0.00140 0.01289
Ca4 0.00162 0.00246 0.01003
Ca5 -0.00172 -0.00221 -0.00207
Rb1 0.00038 -0.00033 -0.00129
Rb2 0.00010 0.00045 -0.00023
Rb3 -0.00076 0.00048 -0.00002
Rb4 0.00031 0.00029 0.00092
Rb5 0.00033 -0.00163 0.00433
Rb6 0.00142 0.00043 -0.00057
Rb7 0.00002 0.00131 -0.00171
Rb8 -0.00016 -0.00061 -0.00051
Rb9 -0.00035 -0.00020 -0.00034
Sn1 0.00310 -0.00157 -0.00204
Sn2 -0.00081 -0.00083 0.00073
Sn3 -0.00129 0.00100 0.00170
Sn4 0.00025 -0.00201 -0.00232

H17 moved by 0.00016 0.00343 -0.01460
H1 0.00040 0.00126 0.00207
H2 -0.00154 0.00042 0.00050
H3 -0.00034 0.00022 -0.00029
H4 0.00061 -0.00034 -0.00078
H5 0.00133 0.00046 -0.00095
H6 0.00073 0.00752 -0.00273
H7 -0.00126 -0.00025 -0.00018
H8 -0.00016 0.00044 0.00043
H9 -0.00020 0.00067 -0.00060
H10 0.00068 -0.00024 0.00059
H11 -0.00077 0.00205 0.00286
H12 -0.00122 -0.00005 -0.00045
H13 -0.00005 -0.00059 0.00020
H14 0.00055 -0.00096 -0.00041
H15 -0.00001 -0.00091 0.00053
H16 0.00023 0.00185 0.00312
H17 -0.00227 -0.00433 0.02950
H18 0.00001 0.00025 -0.00081
H19 0.00019 -0.00746 0.00284
H20 0.00008 -0.00232 -0.00721
H21 0.00054 0.00071 0.00000
H22 -0.00002 -0.00050 -0.00336
H23 0.00048 0.00114 0.00257
H24 -0.00064 0.00012 -0.00094
H25 0.00079 0.00034 -0.00103
H26 -0.00001 0.00209 -0.00025
H27 -0.00120 -0.00027 -0.00101
Ca1 -0.00018 0.00024 0.00168
Ca2 0.00243 -0.00081 -0.00318
Ca3 -0.00319 -0.00224 -0.01126
Ca4 0.00025 0.00270 -0.01121
Ca5 0.00142 -0.00051 0.00080
Rb1 0.00023 0.00017 0.00094
Rb2 0.00009 -0.00024 -0.00083
Rb3 -0.00071 -0.00007 -0.00111
Rb4 0.00018 0.00066 -0.00280
Rb5 -0.00007 0.00088 -0.00468
Rb6 0.00151 0.00012 0.00130
Rb7 -0.00006 0.00150 -0.00001
Rb8 -0.00012 -0.00069 0.00160
Rb9 -0.00032 -0.00038 0.00214
Sn1 0.00275 -0.00102 -0.00165
Sn2 -0.00075 -0.00073 0.00243
Sn3 -0.00061 0.00112 0.00321
Sn4 0.00023 -0.00202 -0.00158

H18 moved by 0.01500 0.00002 0.00001
H1 0.00113 0.00082 0.00076
H2 -0.00137 0.00041 0.00063
H3 -0.00007 0.00002 0.00049
H4 0.00104 -0.00005 -0.00014
H5 0.00101 0.00058 -0.00014
H6 0.00084 0.00749 -0.00287
H7 -0.00109 -0.00014 0.00002
H8 -0.00037 0.00033 0.00082
H9 -0.00021 0.00018 -0.00013
H10 0.00044 -0.00012 -0.00024
H11 -0.00009 0.00020 0.00026
H12 -0.00179 0.00035 0.00038
H13 -0.00014 -0.00048 0.00116
H14 0.00052 -0.00007 0.00167
H15 -0.00110 0.00016 -0.00112
H16 -0.00011 0.00002 0.00078
H17 -0.00047 -0.00021 -0.00009
H18 -0.01627 0.00165 -0.00426
H19 0.00022 -0.00741 0.00294
H20 0.00083 0.00022 0.00024
H21 -0.00033 0.00033 -0.00079
H22 0.00101 -0.00064 -0.00219
H23 0.00027 0.00005 0.00002
H24 0.00005 0.00042 0.00107
H25 -0.00006 -0.00197 -0.00130
H26 -0.00022 -0.00016 -0.00068
H27 -0.00107 -0.00022 -0.00023
Ca1 0.00050 0.00169 0.00163
Ca2 0.00273 -0.00071 -0.00009
Ca3 -0.00336 -0.00189 0.00076
Ca4 0.00029 0.00227 0.00001
Ca5 0.00607 -0.00051 0.00144
Rb1 0.00602 -0.00054 0.00038
Rb2 0.00009 0.00012 -0.00065
Rb3 -0.00073 0.00021 -0.00060
Rb4 0.00023 0.00048 -0.00098
Rb5 0.00017 -0.00036 -0.00018
Rb6 0.00146 0.00027 0.00037
Rb7 0.00014 0.00150 -0.00098
Rb8 0.00101 -0.00083 0.00064
Rb9 0.00125 -0.00041 0.00087
Sn1 0.00292 -0.00129 -0.00184
Sn2 -0.00078 -0.00078 0.00158
Sn3 -0.00104 0.00090 0.00257
Sn4 0.00043 -0.00187 -0.00197

H18 moved by -0.01500 -0.00002 -0.00001
H1 -0.00056 0.00156 0.00310
H2 -0.00137 0.00041 0.00062
H3 -0.00059 0.00016 0.00042
H4 0.00103 -0.00004 -0.00016
H5 0.00113 0.00041 -0.00043
H6 0.00056 0.00719 -0.00249
H7 -0.00167 -0.00039 0.00025
H8 -0.00037 0.00033 0.00079
H9 -0.00020 0.00017 -0.00014
H10 0.00016 -0.00023 0.00010
H11 -0.00017 0.00011 0.00034
H12 -0.00177 0.00035 0.00036
H13 0.00023 0.00084 -0.00209
H14 0.00071 -0.00185 -0.00218
H15 -0.00039 0.00089 0.00065
H16 -0.00008 0.00004 0.00048
H17 -0.00057 -0.00031 -0.00022
H18 0.01644 -0.00043 0.00478
H19 0.00027 -0.00713 0.00279
H20 0.00003 -0.00003 -0.00097
H21 0.00026 -0.00022 -0.00080
H22 -0.00037 -0.00024 -0.00188
H23 0.00026 0.00008 0.00003
H24 0.00004 -0.00126 -0.00077
H25 0.00022 0.00193 0.00171
H26 -0.00033 0.00028 -0.00031
H27 -0.00084 -0.00027 -0.00018
Ca1 -0.00039 0.00099 0.00129
Ca2 0.00182 -0.00031 -0.00073
Ca3 -0.00226 -0.00174 0.00080
Ca4 0.00144 0.00236 -0.00046
Ca5 -0.00642 -0.00230 -0.00288
Rb1 -0.00539 0.00030 -0.00071
Rb2 0.00010 0.00013 -0.00061
Rb3 -0.00074 0.00020 -0.00054
Rb4 0.00026 0.00046 -0.00091
Rb5 0.00008 -0.00038 -0.00020
Rb6 0.00148 0.00028 0.00037
Rb7 -0.00018 0.00131 -0.00074
Rb8 -0.00129 -0.00046 0.00045
Rb9 -0.00192 -0.00018 0.00093
Sn1 0.00292 -0.00129 -0.00186
Sn2 -0.00077 -0.00078 0.00159
Sn3 -0.00086 0.00123 0.00236
Sn4 0.00006 -0.00215 -0.00193

H18 moved by -0.00452 0.01430 -0.00001
H1 -0.00036 0.00234 0.00124
H2 -0.00136 0.00040 0.00063
H3 -0.00038 0.00186 0.00024
H4 0.00105 -0.00005 -0.00009
H5 0.00120 0.00085 -0.00011
H6 0.00063 0.00686 -0.00247
H7 -0.00138 -0.00031 -0.00008
H8 -0.00033 0.00030 0.00072
H9 -0.00020 0.00016 -0.00010
H10 0.00023 0.00034 -0.00030
H11 -0.00014 0.00010 0.00016
H12 -0.00180 0.00034 0.00045
H13 -0.00116 -0.00002 -0.00442
H14 0.00159 -0.00114 0.00131
H15 -0.00126 -0.00082 -0.00008
H16 -0.00012 0.00008 0.00019
H17 -0.00049 -0.00055 0.00003
H18 0.00597 -0.01944 -0.00885
H19 0.00025 -0.00672 0.00282
H20 0.00122 -0.00081 -0.00021
H21 -0.00008 0.00047 -0.00016
H22 -0.00007 -0.00053 -0.00288
H23 0.00022 0.00041 0.00010
H24 0.00073 0.00103 0.00100
H25 -0.00134 0.00309 0.00286
H26 -0.00051 0.00125 -0.00067
H27 -0.00111 0.00009 0.00013
Ca1 -0.00001 -0.00170 0.00168
Ca2 0.00175 -0.00116 0.00077
Ca3 -0.00218 -0.00095 0.00122
Ca4 0.00118 0.00211 -0.00163
Ca5 -0.00153 0.00982 0.00729
Rb1 -0.00150 0.00389 -0.00008
Rb2 0.00010 0.00014 -0.00068
Rb3 -0.00074 0.00018 -0.00056
Rb4 0.00025 0.00027 -0.00097
Rb5 0.00010 -0.00017 -0.00039
Rb6 0.00147 0.00016 0.00040
Rb7 0.00002 0.00168 -0.00133
Rb8 -0.00053 -0.00195 0.00077
Rb9 -0.00080 0.00109 0.00120
Sn1 0.00285 -0.00120 -0.00186
Sn2 -0.00077 -0.00076 0.00154
Sn3 -0.00084 0.00103 0.00329
Sn4 0.00019 -0.00207 -0.00211

H18 moved by 0.00452 -0.01430 0.00001
H1 0.00096 0.00003 0.00261
H2 -0.00138 0.00042 0.00063
H3 -0.00027 -0.00166 0.00067
H4 0.00101 -0.00004 -0.00021
H5 0.00094 0.00015 -0.00047
H6 0.00077 0.00782 -0.00288
H7 -0.00137 -0.00022 0.00035
H8 -0.00041 0.00037 0.00089
H9 -0.00021 0.00019 -0.00016
H10 0.00038 -0.00068 0.00017
H11 -0.00011 0.00020 0.00043
H12 -0.00176 0.00036 0.00030
H13 0.00127 0.00039 0.00351
H14 -0.00038 -0.00076 -0.00182
H15 -0.00024 0.00186 -0.00042
H16 -0.00007 -0.00003 0.00107
H17 -0.00055 0.00003 -0.00035
H18 -0.00592 0.02050 0.00917
H19 0.00024 -0.00782 0.00291
H20 -0.00035 0.00098 -0.00054
H21 0.00001 -0.00037 -0.00143
H22 0.00071 -0.00036 -0.00117
H23 0.00031 -0.00028 -0.00006
H24 -0.00063 -0.00188 -0.00070
H25 0.00147 -0.00313 -0.00241
H26 -0.00004 -0.00113 -0.00031
H27 -0.00080 -0.00058 -0.00055
Ca1 0.00011 0.00436 0.00122
Ca2 0.00280 0.00013 -0.00160
Ca3 -0.00344 -0.00268 0.00036
Ca4 0.00055 0.00253 0.00117
Ca5 0.00125 -0.01256 -0.00841
Rb1 0.00217 -0.00406 -0.00027
Rb2 0.00009 0.00012 -0.00058
Rb3 -0.00073 0.00023 -0.00058
Rb4 0.00024 0.00067 -0.00092
Rb5 0.00015 -0.00057 0.00000
Rb6 0.00146 0.00039 0.00034
Rb7 -0.00006 0.00113 -0.00039
Rb8 0.00025 0.00048 0.00031
Rb9 0.00012 -0.00148 0.00051
Sn1 0.00300 -0.00138 -0.00184
Sn2 -0.00079 -0.00080 0.00163
Sn3 -0.00107 0.00110 0.00162
Sn4 0.00030 -0.00196 -0.00179

H18 moved by -0.00016 -0.00343 0.01460
H1 -0.00090 -0.00015 -0.00001
H2 -0.00117 0.00035 0.00098
H3 -0.00035 -0.00021 -0.00151
H4 0.00133 -0.00006 0.00059
H5 0.00084 0.00057 0.00005
H6 0.00060 0.00702 -0.00237
H7 -0.00154 -0.00064 0.00055
H8 -0.00070 0.00029 0.00204
H9 -0.00018 0.00026 0.00087
H10 0.00044 -0.00076 0.00013
H11 -0.00017 -0.00014 0.00155
H12 -0.00206 0.00040 0.00121
H13 0.00222 -0.00147 0.00260
H14 0.00260 0.00131 0.00283
H15 -0.00129 -0.00006 0.00175
H16 -0.00011 -0.00023 0.00188
H17 -0.00059 -0.00005 0.00081
H18 -0.00445 -0.00572 -0.03814
H19 0.00031 -0.00707 0.00258
H20 0.00192 0.00031 -0.00016
H21 -0.00062 0.00152 -0.00029
H22 0.00079 -0.00045 -0.00153
H23 0.00028 0.00000 0.00072
H24 0.00051 0.00079 -0.00147
H25 -0.00023 0.00122 -0.00173
H26 -0.00039 -0.00024 -0.00085
H27 -0.00078 -0.00041 -0.00013
Ca1 -0.00026 0.00184 0.00322
Ca2 0.00266 0.00101 -0.00222
Ca3 -0.00301 -0.00162 -0.00094
Ca4 0.00085 0.00154 -0.00047
Ca5 0.00157 0.00410 0.02606
Rb1 -0.00037 -0.00065 0.00484
Rb2 0.00011 0.00009 -0.00171
Rb3 -0.00075 0.00032 -0.00170
Rb4 0.00023 0.00054 -0.00207
Rb5 0.00007 -0.00059 -0.00171
Rb6 0.00144 0.00036 -0.00050
Rb7 0.00020 0.00134 -0.00251
Rb8 0.00005 -0.00097 0.00437
Rb9 -0.00033 -0.00115 0.00407
Sn1 0.00322 -0.00129 -0.00255
Sn2 -0.00084 -0.00086 0.00111
Sn3 -0.00150 0.00147 0.00203
Sn4 0.00039 -0.00188 -0.00227

H18 moved by 0.00016 0.00343 -0.01460
H1 0.00152 0.00258 0.00390
H2 -0.00156 0.00047 0.00027
H3 -0.00031 0.00042 0.00242
H4 0.00074 -0.00003 -0.00090
H5 0.00131 0.00043 -0.00063
H6 0.00080 0.00765 -0.00299
H7 -0.00122 0.00011 -0.00028
H8 -0.00005 0.00037 -0.00043
H9 -0.00023 0.00009 -0.00113
H10 0.00016 0.00041 -0.00027
H11 -0.00008 0.00044 -0.00096
H12 -0.00150 0.00030 -0.00047
H13 -0.00209 0.00182 -0.00350
H14 -0.00144 -0.00330 -0.00340
H15 -0.00021 0.00110 -0.00222
H16 -0.00007 0.00028 -0.00062
H17 -0.00045 -0.00047 -0.00113
H18 0.00443 0.00607 0.03755
H19 0.00017 -0.00746 0.00315
H20 -0.00104 -0.00013 -0.00060
H21 0.00054 -0.00139 -0.00130
H22 -0.00014 -0.00044 -0.00252
H23 0.00026 0.00013 -0.00068
H24 -0.00041 -0.00163 0.00174
H25 0.00038 -0.00130 0.00211
H26 -0.00016 0.00035 -0.00015
H27 -0.00112 -0.00008 -0.00029
Ca1 0.00036 0.00084 -0.00029
Ca2 0.00190 -0.00202 0.00140
Ca3 -0.00262 -0.00202 0.00252
Ca4 0.00088 0.00309 0.00004
Ca5 -0.00172 -0.00621 -0.02620
Rb1 0.00098 0.00048 -0.00521
Rb2 0.00007 0.00016 0.00045
Rb3 -0.00072 0.00008 0.00056
Rb4 0.00026 0.00040 0.00019
Rb5 0.00018 -0.00015 0.00132
Rb6 0.00150 0.00019 0.00124
Rb7 -0.00024 0.00148 0.00080
Rb8 -0.00032 -0.00033 -0.00329
Rb9 -0.00035 0.00072 -0.00236
Sn1 0.00263 -0.00130 -0.00114
Sn2 -0.00072 -0.00070 0.00205
Sn3 -0.00040 0.00065 0.00287
Sn4 0.00010 -0.00215 -0.00162

H19 moved by 0.01500 0.00002 0.00001
H1 0.00085 0.00115 0.00178
H2 -0.00137 0.00041 0.00064
H3 -0.00045 -0.00027 0.00106
H4 0.00105 -0.00004 -0.00011
H5 0.00178 0.00019 -0.00058
H6 0.00837 0.03887 -0.01257
H7 -0.00120 -0.00006 0.00018
H8 -0.00038 0.00032 0.00086
H9 -0.00020 0.00018 -0.00009
H10 0.00031 -0.00016 0.00000
H11 -0.00013 0.00015 0.00035
H12 -0.00180 0.00036 0.00041
H13 0.00004 0.00018 -0.00043
H14 0.00135 -0.00091 0.00003
H15 -0.00075 0.00052 -0.00020
H16 -0.00009 0.00003 0.00067
H17 -0.00052 -0.00026 -0.00010
H18 0.00004 0.00052 0.00024
H19 -0.01086 -0.04022 0.00947
H20 0.00043 0.00010 -0.00032
H21 -0.00004 0.00004 -0.00075
H22 0.00037 -0.00046 -0.00207
H23 0.00027 0.00007 0.00007
H24 0.00008 -0.00046 0.00016
H25 0.00005 -0.00004 0.00020
H26 -0.00031 0.00006 -0.00047
H27 -0.00017 0.00119 0.00052
Ca1 0.00009 0.00142 0.00133
Ca2 0.00227 -0.00051 -0.00048
Ca3 -0.00281 -0.00182 0.00070
Ca4 0.00086 0.00232 -0.00028
Ca5 -0.00015 -0.00138 -0.00065
Rb1 0.00041 -0.00011 0.00070
Rb2 0.00009 0.00012 -0.00069
Rb3 -0.00073 0.00021 -0.00062
Rb4 0.00025 0.00047 -0.00101
Rb5 0.00012 -0.00038 -0.00025
Rb6 0.00147 0.00029 0.00032
Rb7 0.00064 0.00140 -0.00005
Rb8 -0.00064 -0.00080 0.00110
Rb9 -0.00030 -0.00020 0.00105
Sn1 0.00293 -0.00127 -0.00192
Sn2 -0.00077 -0.00079 0.00156
Sn3 -0.00009 0.00107 0.00246
Sn4 -0.00036 -0.00153 -0.00220

H19 moved by -0.01500 -0.00002 -0.00001
H1 -0.00024 0.00125 0.00210
H2 -0.00136 0.00041 0.00062
H3 -0.00021 0.00047 -0.00015
H4 0.00101 -0.00005 -0.00019
H5 0.00037 0.00080 0.00000
H6 -0.00527 -0.01507 0.00433
H7 -0.00155 -0.00047 0.00009
H8 -0.00036 0.00034 0.00075
H9 -0.00020 0.00017 -0.00018
H10 0.00029 -0.00019 -0.00013
H11 -0.00013 0.00015 0.00024
H12 -0.00176 0.00034 0.00033
H13 0.00007 0.00017 -0.00049
H14 -0.00011 -0.00101 -0.00054
H15 -0.00075 0.00052 -0.00027
H16 -0.00009 0.00003 0.00058
H17 -0.00052 -0.00026 -0.00021
H18 0.00009 0.00053 0.00010
H19 0.00960 0.01654 -0.00084
H20 0.00044 0.00008 -0.00043
H21 -0.00003 0.00008 -0.00083
H22 0.00027 -0.00043 -0.00199
H23 0.00026 0.00006 -0.00002
H24 0.00002 -0.00038 0.00014
H25 0.00009 -0.00001 0.00021
H26 -0.00024 0.00005 -0.00052
H27 -0.00173 -0.00169 -0.00094
Ca1 0.00001 0.00124 0.00159
Ca2 0.00228 -0.00051 -0.00034
Ca3 -0.00281 -0.00181 0.00087
Ca4 0.00087 0.00232 -0.00017
Ca5 -0.00016 -0.00135 -0.00059
Rb1 0.00019 -0.00004 -0.00103
Rb2 0.00009 0.00013 -0.00057
Rb3 -0.00074 0.00020 -0.00052
Rb4 0.00024 0.00047 -0.00088
Rb5 0.00013 -0.00037 -0.00013
Rb6 0.00146 0.00025 0.00041
Rb7 -0.00068 0.00142 -0.00169
Rb8 0.00037 -0.00050 -0.00001
Rb9 -0.00038 -0.00037 0.00075
Sn1 0.00292 -0.00132 -0.00177
Sn2 -0.00078 -0.00077 0.00160
Sn3 -0.00182 0.00104 0.00245
Sn4 0.00085 -0.00248 -0.00170

H19 moved by -0.00452 0.01430 -0.00001
H1 0.00054 0.00091 0.00173
H2 -0.00138 0.00044 0.00064
H3 -0.00034 -0.00015 -0.00004
H4 0.00108 -0.00003 -0.00006
H5 0.00091 0.00064 -0.00041
H6 0.01934 0.40608 -0.12414
H7 -0.00196 -0.00071 0.00002
H8 -0.00048 0.00037 0.00110
H9 -0.00019 0.00018 0.00004
H10 0.00030 -0.00020 0.00004
H11 -0.00013 0.00013 0.00050
H12 -0.00181 0.00039 0.00043
H13 0.00006 0.00012 -0.00023
H14 0.00004 -0.00064 -0.00008
H15 -0.00075 0.00050 -0.00006
H16 -0.00009 0.00001 0.00080
H17 -0.00052 -0.00026 0.00003
H18 -0.00007 0.00105 0.00047
H19 -0.01932 -0.40724 0.12279
H20 0.00040 0.00019 -0.00009
H21 -0.00004 0.00010 -0.00069
H22 0.00013 -0.00034 -0.00260
H23 0.00026 0.00008 0.00017
H24 0.00005 -0.00037 0.00014
H25 0.00009 0.00013 0.00021
H26 -0.00027 0.00004 -0.00038
H27 0.00048 0.00055 0.00016
Ca1 0.00000 0.00136 0.00145
Ca2 0.00230 -0.00045 -0.00069
Ca3 -0.00284 -0.00176 0.00044
Ca4 0.00085 0.00226 -0.00042
Ca5 -0.00014 -0.00161 -0.00100
Rb1 0.00056 -0.00048 0.00029
Rb2 0.00010 0.00017 -0.00081
Rb3 -0.00075 0.00020 -0.00075
Rb4 0.00024 0.00046 -0.00114
Rb5 0.00012 -0.00038 -0.00040
Rb6 0.00145 0.00041 0.00024
Rb7 0.00033 0.00082 -0.00005
Rb8 0.00029 0.00034 0.00007
Rb9 -0.00040 -0.00037 0.00135
Sn1 0.00308 -0.00139 -0.00200
Sn2 -0.00077 -0.00087 0.00157
Sn3 -0.00047 0.00100 0.00399
Sn4 -0.00031 -0.00166 -0.00263

H19 moved by 0.00452 -0.01430 0.00001
H1 0.00006 0.00147 0.00213
H2 -0.00135 0.00038 0.00061
H3 -0.00031 0.00033 0.00096
H4 0.00099 -0.00006 -0.00024
H5 0.00125 0.00035 -0.00019
H6 -0.02636 -0.42475 0.13454
H7 -0.00083 0.00014 0.00024
H8 -0.00027 0.00030 0.00053
H9 -0.00021 0.00017 -0.00029
H10 0.00030 -0.00015 -0.00016
H11 -0.00012 0.00017 0.00011
H12 -0.00175 0.00031 0.00032
H13 0.00005 0.00024 -0.00068
H14 0.00115 -0.00126 -0.00042
H15 -0.00075 0.00054 -0.00041
H16 -0.00009 0.00005 0.00046
H17 -0.00053 -0.00026 -0.00033
H18 0.00019 0.00002 -0.00011
H19 0.02828 0.42624 -0.13294
H20 0.00047 -0.00001 -0.00064
H21 -0.00004 0.00002 -0.00089
H22 0.00051 -0.00052 -0.00148
H23 0.00027 0.00005 -0.00012
H24 0.00005 -0.00047 0.00015
H25 0.00006 -0.00017 0.00020
H26 -0.00028 0.00008 -0.00060
H27 -0.00240 -0.00107 -0.00060
Ca1 0.00010 0.00131 0.00146
Ca2 0.00225 -0.00057 -0.00015
Ca3 -0.00279 -0.00188 0.00111
Ca4 0.00088 0.00238 -0.00005
Ca5 -0.00017 -0.00112 -0.00027
Rb1 0.00004 0.00029 -0.00067
Rb2 0.00009 0.00009 -0.00046
Rb3 -0.00072 0.00021 -0.00040
Rb4 0.00025 0.00048 -0.00076
Rb5 0.00013 -0.00036 0.00001
Rb6 0.00148 0.00014 0.00049
Rb7 -0.00036 0.00197 -0.00164
Rb8 -0.00054 -0.00162 0.00101
Rb9 -0.00028 -0.00020 0.00047
Sn1 0.00278 -0.00121 -0.00170
Sn2 -0.00079 -0.00069 0.00159
Sn3 -0.00144 0.00097 0.00108
Sn4 0.00076 -0.00234 -0.00125

H19 moved by -0.00016 -0.00343 0.01460
H1 0.00007 0.00138 0.00213
H2 -0.00135 0.00040 0.00064
H3 0.00004 -0.00055 0.00159
H4 0.00103 -0.00006 -0.00015
H5 0.00095 0.00077 -0.00012
H6 -0.01343 -0.23162 0.07377
H7 -0.00120 -0.00017 0.00022
H8 -0.00033 0.00030 0.00073
H9 -0.00021 0.00018 -0.00013
H10 0.00031 -0.00013 -0.00001
H11 -0.00012 0.00017 0.00028
H12 -0.00178 0.00033 0.00039
H13 0.00003 0.00025 -0.00052
H14 0.00080 -0.00108 -0.00041
H15 -0.00075 0.00053 -0.00029
H16 -0.00009 0.00004 0.00061
H17 -0.00052 -0.00026 -0.00017
H18 0.00017 0.00038 -0.00019
H19 0.01190 0.23054 -0.07711
H20 0.00044 0.00005 -0.00046
H21 -0.00004 -0.00001 -0.00078
H22 0.00057 -0.00034 -0.00157
H23 0.00027 0.00006 0.00003
H24 0.00007 -0.00055 0.00018
H25 0.00005 -0.00018 0.00019
H26 -0.00032 0.00006 -0.00048
H27 -0.00086 0.00008 -0.00028
Ca1 0.00015 0.00150 0.00117
Ca2 0.00225 -0.00056 -0.00040
Ca3 -0.00281 -0.00186 0.00084
Ca4 0.00086 0.00237 -0.00023
Ca5 -0.00014 -0.00122 -0.00041
Rb1 0.00121 0.00043 0.00282
Rb2 0.00009 0.00010 -0.00063
Rb3 -0.00073 0.00021 -0.00056
Rb4 0.00025 0.00048 -0.00095
Rb5 0.00013 -0.00037 -0.00018
Rb6 0.00149 0.00010 0.00028
Rb7 0.00035 0.00173 -0.00088
Rb8 0.00020 -0.00083 0.00069
Rb9 -0.00027 -0.00021 0.00097
Sn1 0.00287 -0.00121 -0.00183
Sn2 -0.00078 -0.00073 0.00153
Sn3 -0.00144 0.00150 0.00196
Sn4 0.00063 -0.00201 -0.00225

H19 moved by 0.00016 0.00343 -0.01460
H1 0.00054 0.00100 0.00173
H2 -0.00139 0.00042 0.00062
H3 -0.00069 0.00074 -0.00066
H4 0.00103 -0.00003 -0.00016
H5 0.00120 0.00022 -0.00047
H6 0.01428 0.23847 -0.08563
H7 -0.00156 -0.00036 0.00005
H8 -0.00041 0.00036 0.00089
H9 -0.00020 0.00017 -0.00014
H10 0.00029 -0.00022 -0.00012
H11 -0.00013 0.00014 0.00031
H12 -0.00178 0.00037 0.00035
H13 0.00008 0.00011 -0.00040
H14 0.00040 -0.00083 -0.00009
H15 -0.00075 0.00050 -0.00019
H16 -0.00009 0.00001 0.00064
H17 -0.00052 -0.00025 -0.00013
H18 -0.00004 0.00068 0.00054
H19 -0.01086 -0.23717 0.08930
H20 0.00043 0.00014 -0.00029
H21 -0.00004 0.00013 -0.00080
H22 0.00006 -0.00057 -0.00250
H23 0.00026 0.00007 0.00002
H24 0.00003 -0.00029 0.00011
H25 0.00009 0.00013 0.00022
H26 -0.00023 0.00005 -0.00051
H27 -0.00105 -0.00058 -0.00015
Ca1 -0.00005 0.00117 0.00175
Ca2 0.00230 -0.00046 -0.00043
Ca3 -0.00282 -0.00177 0.00073
Ca4 0.00087 0.00226 -0.00023
Ca5 -0.00017 -0.00151 -0.00084
Rb1 -0.00057 -0.00056 -0.00309
Rb2 0.00009 0.00015 -0.00063
Rb3 -0.00074 0.00020 -0.00058
Rb4 0.00024 0.00046 -0.00094
Rb5 0.00013 -0.00037 -0.00021
Rb6 0.00144 0.00045 0.00046
Rb7 -0.00042 0.00108 -0.00085
Rb8 -0.00046 -0.00046 0.00039
Rb9 -0.00041 -0.00036 0.00083
Sn1 0.00298 -0.00137 -0.00186
Sn2 -0.00077 -0.00083 0.00163
Sn3 -0.00045 0.00052 0.00296
Sn4 -0.00015 -0.00200 -0.00165

H20 moved by 0.01500 0.00002 0.00001
H1 0.00022 0.00112 0.00177
H2 -0.00135 0.00041 0.00066
H3 -0.00026 -0.00020 0.00062
H4 0.00107 -0.00006 -0.00008
H5 0.00104 0.00051 -0.00019
H6 0.00068 0.00735 -0.00273
H7 -0.00138 -0.00027 0.00017
H8 -0.00040 0.00032 0.00092
H9 -0.00021 0.00022 -0.00008
H10 0.00013 -0.00086 -0.00043
H11 -0.00018 -0.00017 0.00031
H12 -0.00182 0.00036 0.00046
H13 0.00107 0.00522 -0.00055
H14 0.00070 -0.00087 -0.00012
H15 0.00542 -0.00165 0.00237
H16 -0.00052 -0.00008 0.00062
H17 -0.00321 0.00019 0.00026
H18 0.00047 0.00146 0.00191
H19 0.00024 -0.00730 0.00286
H20 -0.05014 -0.00770 -0.02007
H21 0.00170 -0.00097 -0.00136
H22 0.00033 -0.00037 -0.00198
H23 0.00010 0.00049 0.00076
H24 0.00029 -0.00349 0.00161
H25 0.00306 0.00097 -0.00071
H26 0.00020 0.00098 -0.00132
H27 -0.00093 -0.00024 -0.00011
Ca1 -0.00018 0.00100 0.00151
Ca2 0.00141 0.00038 0.00044
Ca3 0.00513 -0.00514 0.00439
Ca4 0.00938 0.01408 0.00454
Ca5 0.02488 -0.00311 0.00685
Rb1 0.00172 -0.00075 -0.00178
Rb2 0.00008 0.00011 -0.00075
Rb3 -0.00074 0.00020 -0.00073
Rb4 0.00027 0.00066 -0.00083
Rb5 -0.00054 -0.00063 0.00050
Rb6 0.00146 0.00027 0.00028
Rb7 -0.00001 0.00141 -0.00098
Rb8 -0.00014 -0.00063 0.00031
Rb9 -0.00048 -0.00020 0.00062
Sn1 0.00296 -0.00129 -0.00191
Sn2 -0.00078 -0.00078 0.00154
Sn3 -0.00100 0.00108 0.00244
Sn4 0.00025 -0.00201 -0.00202

H20 moved by -0.01500 -0.00002 -0.00001
H1 0.00038 0.00127 0.00210
H2 -0.00138 0.00041 0.00059
H3 -0.00040 0.00041 0.00029
H4 0.00100 -0.00004 -0.00022
H5 0.00111 0.00049 -0.00039
H6 0.00072 0.00733 -0.00262
H7 -0.00137 -0.00026 0.00010
H8 -0.00034 0.00034 0.00069
H9 -0.00019 0.00013 -0.00018
H10 0.00047 0.00051 0.00030
H11 -0.00009 0.00047 0.00028
H12 -0.00174 0.00035 0.00029
H13 -0.00090 -0.00484 -0.00040
H14 0.00051 -0.00104 -0.00040
H15 -0.00685 0.00259 -0.00276
H16 0.00033 0.00013 0.00063
H17 0.00214 -0.00070 -0.00062
H18 -0.00033 -0.00043 -0.00158
H19 0.00025 -0.00723 0.00287
H20 0.05318 0.00755 0.02000
H21 -0.00178 0.00111 -0.00022
H22 0.00031 -0.00052 -0.00207
H23 0.00043 -0.00037 -0.00070
H24 -0.00014 0.00259 -0.00130
H25 -0.00292 -0.00094 0.00110
H26 -0.00076 -0.00086 0.00033
H27 -0.00098 -0.00025 -0.00031
Ca1 0.00028 0.00166 0.00141
Ca2 0.00313 -0.00137 -0.00127
Ca3 -0.01076 0.00158 -0.00290
Ca4 -0.00772 -0.00924 -0.00494
Ca5 -0.02741 0.00049 -0.00873
Rb1 -0.00112 0.00059 0.00143
Rb2 0.00010 0.00015 -0.00051
Rb3 -0.00073 0.00021 -0.00041
Rb4 0.00022 0.00028 -0.00106
Rb5 0.00079 -0.00011 -0.00090
Rb6 0.00147 0.00028 0.00046
Rb7 -0.00004 0.00140 -0.00074
Rb8 -0.00014 -0.00066 0.00078
Rb9 -0.00020 -0.00038 0.00118
Sn1 0.00290 -0.00130 -0.00178
Sn2 -0.00077 -0.00078 0.00162
Sn3 -0.00090 0.00105 0.00247
Sn4 0.00023 -0.00201 -0.00188

H20 moved by -0.00452 0.01430 -0.00001
H1 0.00031 0.00123 0.00198
H2 -0.00138 0.00043 0.00059
H3 -0.00062 0.00133 0.00028
H4 0.00106 -0.00004 -0.00011
H5 0.00111 0.00052 -0.00036
H6 0.00071 0.00725 -0.00257
H7 -0.00138 -0.00029 0.00009
H8 -0.00033 0.00038 0.00062
H9 -0.00020 0.00008 -0.00026
H10 -0.00004 0.00210 0.00049
H11 -0.00123 0.00059 -0.00080
H12 -0.00181 0.00035 0.00042
H13 0.00438 0.00584 -0.00060
H14 0.00055 -0.00100 -0.00028
H15 -0.00429 0.00001 -0.00196
H16 0.00072 0.00069 -0.00039
H17 0.00078 -0.00240 0.00155
H18 0.00007 -0.00061 -0.00033
H19 0.00026 -0.00715 0.00285
H20 0.00847 -0.06477 0.01007
H21 -0.00002 0.00023 -0.00022
H22 0.00032 -0.00064 -0.00213
H23 -0.00010 0.00183 0.00134
H24 -0.00299 0.00573 -0.00344
H25 -0.00003 -0.00074 -0.00038
H26 -0.00017 0.00257 -0.00078
H27 -0.00099 -0.00023 -0.00029
Ca1 0.00105 -0.00176 0.00098
Ca2 0.00208 -0.00314 -0.00022
Ca3 -0.00694 0.01737 -0.01117
Ca4 0.00748 0.02693 0.00757
Ca5 -0.00868 0.00765 -0.00378
Rb1 -0.00039 0.00243 0.00167
Rb2 0.00010 0.00036 -0.00053
Rb3 -0.00074 -0.00010 -0.00036
Rb4 0.00021 -0.00041 -0.00113
Rb5 0.00038 0.00047 -0.00052
Rb6 0.00147 0.00028 0.00044
Rb7 -0.00003 0.00140 -0.00085
Rb8 -0.00039 -0.00159 0.00047
Rb9 -0.00018 -0.00012 0.00162
Sn1 0.00288 -0.00131 -0.00174
Sn2 -0.00078 -0.00078 0.00154
Sn3 -0.00091 0.00104 0.00250
Sn4 0.00024 -0.00202 -0.00188

H20 moved by 0.00452 -0.01430 0.00001
H1 0.00028 0.00116 0.00189
H2 -0.00136 0.00039 0.00066
H3 -0.00005 -0.00113 0.00062
H4 0.00101 -0.00006 -0.00020
H5 0.00104 0.00048 -0.00022
H6 0.00068 0.00742 -0.00279
H7 -0.00137 -0.00024 0.00018
H8 -0.00041 0.00029 0.00099
H9 -0.00020 0.00027 0.00000
H10 0.00064 -0.00245 -0.00063
H11 0.00099 -0.00028 0.00140
H12 -0.00175 0.00035 0.00033
H13 -0.00431 -0.00547 -0.00031
H14 0.00067 -0.00091 -0.00023
H15 0.00281 0.00106 0.00150
H16 -0.00092 -0.00063 0.00165
H17 -0.00185 0.00188 -0.00195
H18 0.00007 0.00167 0.00069
H19 0.00023 -0.00738 0.00289
H20 -0.00824 0.06484 -0.01197
H21 -0.00004 -0.00013 -0.00137
H22 0.00033 -0.00025 -0.00192
H23 0.00063 -0.00170 -0.00129
H24 0.00307 -0.00652 0.00368
H25 0.00016 0.00066 0.00079
H26 -0.00039 -0.00246 -0.00022
H27 -0.00092 -0.00026 -0.00013
Ca1 -0.00095 0.00443 0.00195
Ca2 0.00245 0.00210 -0.00059
Ca3 0.00149 -0.02177 0.01366
Ca4 -0.00514 -0.02135 -0.00759
Ca5 0.00831 -0.01048 0.00250
Rb1 0.00101 -0.00261 -0.00211
Rb2 0.00009 -0.00010 -0.00073
Rb3 -0.00073 0.00051 -0.00078
Rb4 0.00028 0.00136 -0.00077
Rb5 -0.00013 -0.00121 0.00014
Rb6 0.00146 0.00026 0.00030
Rb7 -0.00001 0.00141 -0.00087
Rb8 0.00011 0.00029 0.00062
Rb9 -0.00049 -0.00045 0.00018
Sn1 0.00297 -0.00127 -0.00196
Sn2 -0.00078 -0.00078 0.00163
Sn3 -0.00099 0.00109 0.00240
Sn4 0.00025 -0.00200 -0.00202

H20 moved by -0.00016 -0.00343 0.01460
H1 0.00023 0.00119 0.00185
H2 -0.00124 0.00037 0.00083
H3 -0.00009 0.00017 0.00021
H4 0.00129 0.00000 0.00040
H5 0.00090 0.00054 0.00011
H6 0.00069 0.00710 -0.00252
H7 -0.00149 -0.00030 0.00041
H8 -0.00060 0.00031 0.00157
H9 -0.00017 0.00014 0.00059
H10 0.00058 -0.00177 -0.00151
H11 0.00117 -0.00062 0.00082
H12 -0.00204 0.00046 0.00100
H13 0.00018 -0.00068 -0.00428
H14 0.00059 -0.00098 -0.00012
H15 0.00020 0.00107 -0.00272
H16 -0.00106 -0.00111 0.00091
H17 0.00246 0.00111 0.00647
H18 0.00062 0.00108 0.00047
H19 0.00029 -0.00700 0.00286
H20 -0.01698 0.02200 -0.04244
H21 -0.00023 0.00056 -0.00257
H22 0.00063 -0.00048 -0.00074
H23 0.00053 0.00011 -0.00092
H24 0.00274 -0.00596 -0.00084
H25 -0.00120 -0.00211 -0.00036
H26 -0.00013 -0.00002 -0.00218
H27 -0.00077 -0.00023 0.00027
Ca1 -0.00047 0.00273 0.00383
Ca2 0.00238 0.00043 0.00128
Ca3 -0.00012 -0.01662 0.02221
Ca4 0.00152 0.00285 0.01015
Ca5 0.00744 -0.00424 0.00781
Rb1 -0.00072 0.00130 0.00477
Rb2 0.00012 0.00031 -0.00171
Rb3 -0.00075 0.00039 -0.00116
Rb4 0.00029 0.00051 -0.00097
Rb5 0.00082 -0.00041 -0.00111
Rb6 0.00144 0.00031 -0.00027
Rb7 0.00001 0.00139 -0.00156
Rb8 0.00007 -0.00069 0.00070
Rb9 -0.00044 0.00001 0.00001
Sn1 0.00318 -0.00136 -0.00223
Sn2 -0.00084 -0.00081 0.00117
Sn3 -0.00129 0.00098 0.00167
Sn4 0.00025 -0.00206 -0.00217

H20 moved by 0.00016 0.00343 -0.01460
H1 0.00037 0.00120 0.00201
H2 -0.00149 0.00045 0.00043
H3 -0.00057 0.00002 0.00070
H4 0.00078 -0.00010 -0.00071
H5 0.00124 0.00046 -0.00069
H6 0.00070 0.00757 -0.00284
H7 -0.00127 -0.00023 -0.00015
H8 -0.00014 0.00035 0.00004
H9 -0.00023 0.00021 -0.00086
H10 0.00003 0.00141 0.00136
H11 -0.00142 0.00092 -0.00022
H12 -0.00152 0.00024 -0.00025
H13 -0.00002 0.00112 0.00335
H14 0.00063 -0.00093 -0.00039
H15 -0.00173 0.00000 0.00221
H16 0.00087 0.00116 0.00034
H17 -0.00347 -0.00161 -0.00672
H18 -0.00050 -0.00002 -0.00011
H19 0.00019 -0.00754 0.00288
H20 0.01744 -0.02051 0.04109
H21 0.00015 -0.00045 0.00098
H22 0.00001 -0.00041 -0.00331
H23 0.00000 0.00000 0.00094
H24 -0.00265 0.00514 0.00119
H25 0.00135 0.00207 0.00079
H26 -0.00042 0.00013 0.00119
H27 -0.00113 -0.00026 -0.00068
Ca1 0.00058 -0.00006 -0.00092
Ca2 0.00216 -0.00145 -0.00209
Ca3 -0.00518 0.01187 -0.01979
Ca4 0.00015 0.00162 -0.01072
Ca5 -0.00772 0.00151 -0.00899
Rb1 0.00140 -0.00162 -0.00540
Rb2 0.00006 -0.00006 0.00045
Rb3 -0.00072 0.00002 0.00002
Rb4 0.00020 0.00043 -0.00091
Rb5 -0.00056 -0.00034 0.00073
Rb6 0.00150 0.00024 0.00101
Rb7 -0.00005 0.00142 -0.00016
Rb8 -0.00035 -0.00060 0.00038
Rb9 -0.00023 -0.00059 0.00179
Sn1 0.00267 -0.00122 -0.00146
Sn2 -0.00072 -0.00075 0.00199
Sn3 -0.00060 0.00114 0.00324
Sn4 0.00024 -0.00197 -0.00172

H21 moved by 0.01500 0.00002 0.00001
H1 0.00032 0.00121 0.00197
H2 -0.00137 0.00041 0.00063
H3 -0.00032 0.00018 0.00038
H4 0.00099 -0.00004 -0.00021
H5 0.00108 0.00050 -0.00030
H6 0.00070 0.00734 -0.00268
H7 -0.00139 -0.00026 0.00011
H8 -0.00035 0.00036 0.00088
H9 -0.00012 0.00008 -0.00004
H10 0.00044 0.00080 -0.00028
H11 0.00002 0.00007 0.00020
H12 -0.00176 0.00036 0.00041
H13 -0.00010 -0.00023 -0.00035
H14 0.00059 -0.00098 -0.00029
H15 -0.00127 0.00169 0.00012
H16 -0.00020 -0.00003 0.00055
H17 0.00254 0.00028 -0.00057
H18 -0.00023 0.00039 -0.00045
H19 0.00024 -0.00727 0.00287
H20 0.00217 0.00064 -0.00043
H21 -0.02390 -0.00119 -0.00117
H22 0.00038 -0.00045 -0.00201
H23 0.00353 -0.00085 -0.00054
H24 0.00313 -0.00015 -0.00531
H25 0.00000 0.00010 0.00525
H26 0.00085 -0.00154 0.00122
H27 -0.00095 -0.00024 -0.00018
Ca1 0.00690 0.00191 0.00016
Ca2 0.00165 0.00017 -0.00025
Ca3 -0.00333 -0.00196 0.00072
Ca4 -0.00067 0.00083 0.00043
Ca5 0.00575 -0.00066 -0.00073
Rb1 0.00010 -0.00004 -0.00019
Rb2 0.00010 0.00012 -0.00058
Rb3 -0.00072 0.00027 -0.00045
Rb4 0.00147 0.00104 -0.00027
Rb5 0.00117 -0.00055 0.00021
Rb6 0.00147 0.00027 0.00038
Rb7 -0.00002 0.00141 -0.00083
Rb8 -0.00034 -0.00072 0.00047
Rb9 -0.00004 -0.00026 0.00089
Sn1 0.00294 -0.00128 -0.00185
Sn2 -0.00074 -0.00078 0.00159
Sn3 -0.00093 0.00106 0.00247
Sn4 0.00023 -0.00201 -0.00195

H21 moved by -0.01500 -0.00002 -0.00001
H1 0.00028 0.00118 0.00189
H2 -0.00136 0.00041 0.00063
H3 -0.00034 0.00001 0.00054
H4 0.00108 -0.00006 -0.00010
H5 0.00106 0.00049 -0.00028
H6 0.00069 0.00733 -0.00268
H7 -0.00137 -0.00027 0.00016
H8 -0.00039 0.00030 0.00073
H9 -0.00028 0.00027 -0.00023
H10 0.00015 -0.00115 0.00013
H11 -0.00028 0.00024 0.00039
H12 -0.00180 0.00035 0.00033
H13 0.00021 0.00058 -0.00058
H14 0.00063 -0.00093 -0.00022
H15 -0.00021 -0.00063 -0.00060
H16 0.00001 0.00008 0.00071
H17 -0.00356 -0.00082 0.00029
H18 0.00036 0.00067 0.00081
H19 0.00025 -0.00727 0.00287
H20 -0.00130 -0.00048 -0.00034
H21 0.02491 0.00138 -0.00025
H22 0.00026 -0.00045 -0.00204
H23 -0.00298 0.00101 0.00061
H24 -0.00304 -0.00069 0.00551
H25 0.00019 -0.00014 -0.00478
H26 -0.00139 0.00167 -0.00222
H27 -0.00095 -0.00025 -0.00023
Ca1 -0.00678 0.00073 0.00278
Ca2 0.00291 -0.00121 -0.00057
Ca3 -0.00231 -0.00165 0.00085
Ca4 0.00118 0.00378 -0.00102
Ca5 -0.00600 -0.00212 -0.00055
Rb1 0.00051 -0.00013 -0.00016
Rb2 0.00008 0.00014 -0.00068
Rb3 -0.00075 0.00014 -0.00069
Rb4 -0.00099 -0.00011 -0.00163
Rb5 -0.00092 -0.00018 -0.00060
Rb6 0.00147 0.00027 0.00036
Rb7 -0.00002 0.00140 -0.00088
Rb8 0.00006 -0.00057 0.00062
Rb9 -0.00063 -0.00032 0.00091
Sn1 0.00291 -0.00130 -0.00184
Sn2 -0.00081 -0.00078 0.00157
Sn3 -0.00097 0.00107 0.00244
Sn4 0.00026 -0.00201 -0.00195

H21 moved by -0.00452 0.01430 -0.00001
H1 0.00023 0.00113 0.00176
H2 -0.00136 0.00044 0.00068
H3 -0.00010 0.00085 -0.00161
H4 0.00104 -0.00018 -0.00012
H5 0.00111 0.00048 -0.00038
H6 0.00071 0.00731 -0.00260
H7 -0.00138 -0.00029 0.00016
H8 -0.00041 0.00046 0.00124
H9 -0.00024 0.00063 -0.00105
H10 0.00124 0.00282 -0.00035
H11 -0.00003 0.00150 0.00023
H12 -0.00178 0.00018 0.00039
H13 -0.00060 0.00210 -0.00043
H14 0.00067 -0.00088 -0.00011
H15 0.00033 0.00535 0.00061
H16 -0.00025 0.00147 0.00066
H17 -0.00112 -0.00044 -0.00068
H18 0.00041 0.00107 0.00190
H19 0.00022 -0.00723 0.00281
H20 -0.00106 -0.00021 0.00009
H21 0.00603 -0.02799 0.00234
H22 0.00037 -0.00046 -0.00184
H23 -0.00167 0.00049 0.00076
H24 -0.00066 -0.00273 0.00125
H25 0.00046 -0.00287 0.00066
H26 -0.00311 0.00147 -0.00253
H27 -0.00099 -0.00028 -0.00033
Ca1 -0.00184 0.00975 -0.00033
Ca2 0.00286 -0.00466 -0.00052
Ca3 -0.00324 -0.00496 0.00103
Ca4 0.00230 0.01201 -0.00045
Ca5 -0.00029 0.00231 -0.00270
Rb1 0.00034 -0.00050 -0.00052
Rb2 0.00007 0.00004 -0.00024
Rb3 -0.00077 -0.00030 -0.00101
Rb4 0.00019 0.00279 0.00004
Rb5 -0.00007 0.00143 -0.00029
Rb6 0.00146 0.00027 0.00045
Rb7 -0.00001 0.00139 -0.00090
Rb8 -0.00011 -0.00088 0.00085
Rb9 -0.00037 0.00004 0.00092
Sn1 0.00297 -0.00127 -0.00199
Sn2 -0.00079 -0.00072 0.00169
Sn3 -0.00101 0.00108 0.00234
Sn4 0.00025 -0.00200 -0.00190

H21 moved by 0.00452 -0.01430 0.00001
H1 0.00036 0.00126 0.00210
H2 -0.00137 0.00037 0.00057
H3 -0.00056 -0.00065 0.00250
H4 0.00103 0.00008 -0.00018
H5 0.00103 0.00052 -0.00020
H6 0.00068 0.00737 -0.00276
H7 -0.00137 -0.00024 0.00010
H8 -0.00033 0.00021 0.00037
H9 -0.00016 -0.00028 0.00078
H10 -0.00063 -0.00316 0.00021
H11 -0.00023 -0.00120 0.00037
H12 -0.00178 0.00053 0.00035
H13 0.00071 -0.00175 -0.00049
H14 0.00055 -0.00104 -0.00040
H15 -0.00184 -0.00434 -0.00110
H16 0.00006 -0.00142 0.00060
H17 0.00010 -0.00005 0.00037
H18 -0.00029 -0.00002 -0.00157
H19 0.00026 -0.00730 0.00293
H20 0.00196 0.00040 -0.00084
H21 -0.00628 0.02818 -0.00345
H22 0.00028 -0.00043 -0.00221
H23 0.00218 -0.00038 -0.00071
H24 0.00074 0.00189 -0.00089
H25 -0.00030 0.00283 -0.00015
H26 0.00252 -0.00136 0.00151
H27 -0.00092 -0.00021 -0.00008
Ca1 0.00200 -0.00670 0.00287
Ca2 0.00170 0.00363 -0.00032
Ca3 -0.00239 0.00133 0.00053
Ca4 -0.00060 -0.00738 -0.00001
Ca5 0.00013 -0.00546 0.00112
Rb1 0.00027 0.00033 0.00018
Rb2 0.00011 0.00021 -0.00102
Rb3 -0.00070 0.00070 -0.00013
Rb4 0.00032 -0.00179 -0.00185
Rb5 0.00033 -0.00224 0.00000
Rb6 0.00147 0.00027 0.00029
Rb7 -0.00004 0.00142 -0.00082
Rb8 -0.00017 -0.00040 0.00024
Rb9 -0.00031 -0.00061 0.00088
Sn1 0.00288 -0.00131 -0.00171
Sn2 -0.00077 -0.00084 0.00147
Sn3 -0.00089 0.00104 0.00257
Sn4 0.00023 -0.00203 -0.00200

H21 moved by -0.00016 -0.00343 0.01460
H1 0.00023 0.00114 0.00186
H2 -0.00122 0.00037 0.00084
H3 -0.00055 -0.00077 0.00215
H4 0.00124 -0.00002 0.00059
H5 0.00081 0.00054 0.00030
H6 0.00066 0.00723 -0.00270
H7 -0.00149 -0.00026 0.00043
H8 -0.00061 0.00045 0.00178
H9 -0.00018 -0.00021 0.00131
H10 -0.00016 -0.00129 -0.00181
H11 -0.00015 -0.00008 -0.00067
H12 -0.00197 0.00045 0.00121
H13 0.00014 0.00011 -0.00171
H14 0.00065 -0.00095 -0.00017
H15 -0.00086 -0.00074 -0.00237
H16 -0.00008 -0.00028 -0.00026
H17 -0.00098 -0.00110 -0.00099
H18 0.00001 0.00106 0.00047
H19 0.00029 -0.00716 0.00292
H20 0.00011 0.00054 -0.00217
H21 -0.00002 0.00950 -0.03897
H22 0.00069 -0.00025 -0.00071
H23 -0.00053 0.00100 -0.00144
H24 -0.00236 -0.00008 0.00203
H25 0.00265 0.00105 0.00640
H26 0.00112 -0.00084 -0.00169
H27 -0.00069 -0.00022 0.00049
Ca1 -0.00005 -0.00164 0.01175
Ca2 0.00205 0.00016 0.00225
Ca3 -0.00252 -0.00058 0.00332
Ca4 0.00079 0.00001 0.01042
Ca5 0.00036 -0.00494 0.00657
Rb1 0.00029 -0.00050 -0.00029
Rb2 0.00012 0.00036 -0.00141
Rb3 -0.00078 0.00014 -0.00107
Rb4 0.00055 0.00159 0.00278
Rb5 0.00012 -0.00184 0.00225
Rb6 0.00143 0.00030 -0.00034
Rb7 0.00001 0.00138 -0.00158
Rb8 -0.00022 -0.00007 0.00002
Rb9 -0.00027 -0.00034 -0.00007
Sn1 0.00323 -0.00131 -0.00222
Sn2 -0.00085 -0.00082 0.00109
Sn3 -0.00127 0.00098 0.00173
Sn4 0.00024 -0.00207 -0.00233

H21 moved by 0.00016 0.00343 -0.01460
H1 0.00036 0.00124 0.00201
H2 -0.00151 0.00045 0.00042
H3 -0.00011 0.00097 -0.00126
H4 0.00082 -0.00007 -0.00089
H5 0.00133 0.00046 -0.00088
H6 0.00074 0.00745 -0.00266
H7 -0.00127 -0.00027 -0.00016
H8 -0.00013 0.00021 -0.00017
H9 -0.00023 0.00055 -0.00156
H10 0.00077 0.00093 0.00168
H11 -0.00011 0.00038 0.00126
H12 -0.00159 0.00025 -0.00047
H13 -0.00003 0.00025 0.00079
H14 0.00056 -0.00096 -0.00034
H15 -0.00064 0.00181 0.00189
H16 -0.00011 0.00033 0.00150
H17 -0.00007 0.00059 0.00067
H18 0.00012 0.00000 -0.00010
H19 0.00020 -0.00738 0.00281
H20 0.00077 -0.00034 0.00143
H21 -0.00026 -0.00980 0.03775
H22 -0.00005 -0.00065 -0.00334
H23 0.00106 -0.00088 0.00147
H24 0.00247 -0.00077 -0.00172
H25 -0.00254 -0.00111 -0.00603
H26 -0.00167 0.00094 0.00072
H27 -0.00121 -0.00027 -0.00091
Ca1 0.00023 0.00493 -0.00941
Ca2 0.00250 -0.00118 -0.00306
Ca3 -0.00311 -0.00306 -0.00173
Ca4 0.00099 0.00462 -0.01085
Ca5 -0.00062 0.00210 -0.00794
Rb1 0.00031 0.00033 -0.00007
Rb2 0.00007 -0.00011 0.00015
Rb3 -0.00069 0.00027 -0.00007
Rb4 -0.00004 -0.00054 -0.00456
Rb5 0.00015 0.00092 -0.00242
Rb6 0.00150 0.00025 0.00108
Rb7 -0.00005 0.00143 -0.00014
Rb8 -0.00006 -0.00123 0.00106
Rb9 -0.00041 -0.00023 0.00186
Sn1 0.00262 -0.00128 -0.00147
Sn2 -0.00071 -0.00074 0.00207
Sn3 -0.00062 0.00115 0.00318
Sn4 0.00024 -0.00196 -0.00157

H22 moved by 0.01500 0.00002 0.00001
H1 0.00009 0.00141 0.00187
H2 -0.00180 0.00045 0.00004
H3 -0.00028 0.00019 0.00059
H4 0.00105 -0.00005 -0.00008
H5 0.00119 0.00060 -0.00061
H6 0.00070 0.00737 -0.00286
H7 -0.00093 -0.00127 -0.01231
H8 -0.00141 0.00074 0.00227
H9 -0.00012 0.00011 0.00004
H10 0.00032 -0.00015 0.00020
H11 -0.00016 0.00009 0.00077
H12 -0.00179 0.00051 0.00044
H13 0.00004 0.00010 -0.00006
H14 0.00079 -0.00095 -0.00020
H15 -0.00078 0.00043 0.00006
H16 -0.00008 -0.00002 0.00100
H17 -0.00052 -0.00030 0.00019
H18 0.00075 0.00033 0.00062
H19 0.00029 -0.00745 0.00309
H20 0.00045 0.00009 -0.00005
H21 0.00002 0.00013 -0.00039
H22 -0.02178 -0.00352 -0.02082
H23 0.00026 0.00014 0.00037
H24 0.00016 -0.00042 0.00027
H25 0.00018 0.00015 0.00096
H26 -0.00034 0.00013 -0.00025
H27 -0.00125 -0.00029 -0.00126
Ca1 -0.00007 0.00113 0.00089
Ca2 0.00233 -0.00049 -0.00098
Ca3 -0.00286 -0.00173 0.00018
Ca4 0.00098 0.00227 -0.00084
Ca5 -0.00042 -0.00137 -0.00124
Rb1 0.00057 0.00068 -0.00109
Rb2 0.00012 0.00041 -0.00079
Rb3 -0.00088 0.00014 -0.00094
Rb4 0.00022 0.00037 -0.00139
Rb5 0.00012 -0.00035 -0.00059
Rb6 0.00082 0.00053 0.00102
Rb7 -0.00049 0.00125 -0.00011
Rb8 -0.00002 -0.00064 0.00046
Rb9 0.00156 0.00038 0.00133
Sn1 0.00498 -0.00225 -0.00150
Sn2 -0.00098 -0.00094 0.00151
Sn3 0.01842 0.00342 0.03144
Sn4 0.00057 -0.00134 -0.00126

H22 moved by -0.01500 -0.00002 -0.00001
H1 0.00051 0.00098 0.00199
H2 -0.00093 0.00037 0.00121
H3 -0.00038 0.00002 0.00031
H4 0.00102 -0.00004 -0.00023
H5 0.00096 0.00040 0.00002
H6 0.00069 0.00731 -0.00250
H7 -0.00179 0.00074 0.01258
H8 0.00067 -0.00006 -0.00064
H9 -0.00028 0.00024 -0.00030
H10 0.00028 -0.00020 -0.00033
H11 -0.00010 0.00021 -0.00017
H12 -0.00177 0.00020 0.00031
H13 0.00007 0.00025 -0.00086
H14 0.00042 -0.00096 -0.00031
H15 -0.00072 0.00060 -0.00053
H16 -0.00011 0.00007 0.00026
H17 -0.00052 -0.00021 -0.00049
H18 -0.00063 0.00071 -0.00026
H19 0.00020 -0.00709 0.00265
H20 0.00042 0.00009 -0.00069
H21 -0.00009 -0.00001 -0.00118
H22 0.02187 0.00244 0.01638
H23 0.00028 -0.00001 -0.00031
H24 -0.00006 -0.00042 0.00003
H25 -0.00004 -0.00020 -0.00054
H26 -0.00021 -0.00001 -0.00074
H27 -0.00066 -0.00021 0.00083
Ca1 0.00018 0.00153 0.00202
Ca2 0.00223 -0.00053 0.00014
Ca3 -0.00276 -0.00190 0.00138
Ca4 0.00075 0.00236 0.00037
Ca5 0.00012 -0.00135 -0.00003
Rb1 0.00004 -0.00080 0.00072
Rb2 0.00006 -0.00015 -0.00047
Rb3 -0.00059 0.00027 -0.00021
Rb4 0.00027 0.00057 -0.00051
Rb5 0.00014 -0.00039 0.00019
Rb6 0.00210 0.00003 -0.00029
Rb7 0.00045 0.00155 -0.00161
Rb8 -0.00026 -0.00066 0.00064
Rb9 -0.00207 -0.00085 0.00052
Sn1 0.00089 -0.00035 -0.00217
Sn2 -0.00058 -0.00063 0.00166
Sn3 -0.01996 -0.00123 -0.02621
Sn4 -0.00008 -0.00268 -0.00262

H22 moved by -0.00452 0.01430 -0.00001
H1 0.00054 0.00095 0.00197
H2 -0.00130 0.00029 0.00078
H3 -0.00030 0.00055 0.00069
H4 0.00098 0.00010 -0.00022
H5 0.00089 -0.00058 -0.00003
H6 0.00063 0.00665 -0.00262
H7 -0.00084 0.00072 0.00556
H8 -0.00060 0.00027 0.00188
H9 -0.00017 0.00008 -0.00022
H10 0.00030 -0.00008 -0.00005
H11 -0.00017 0.00014 0.00036
H12 -0.00170 0.00039 0.00024
H13 0.00014 0.00025 -0.00060
H14 0.00056 -0.00108 -0.00022
H15 -0.00077 0.00047 -0.00030
H16 -0.00007 0.00002 0.00065
H17 -0.00053 -0.00030 -0.00022
H18 -0.00033 0.00044 0.00001
H19 0.00021 -0.00713 0.00294
H20 0.00051 -0.00008 -0.00054
H21 -0.00005 0.00003 -0.00072
H22 0.00404 -0.01560 -0.00186
H23 0.00026 0.00011 0.00005
H24 -0.00007 -0.00047 0.00052
H25 0.00017 -0.00028 0.00039
H26 -0.00026 0.00011 -0.00040
H27 -0.00076 -0.00136 -0.00016
Ca1 0.00010 0.00110 0.00123
Ca2 0.00226 -0.00065 -0.00045
Ca3 -0.00281 -0.00180 0.00092
Ca4 0.00084 0.00242 -0.00038
Ca5 -0.00010 -0.00088 -0.00048
Rb1 0.00016 0.00423 -0.00409
Rb2 0.00009 0.00043 -0.00047
Rb3 -0.00074 0.00013 -0.00061
Rb4 0.00024 0.00035 -0.00098
Rb5 0.00013 -0.00031 -0.00012
Rb6 0.00160 0.00107 0.00056
Rb7 0.00013 0.00087 -0.00083
Rb8 -0.00009 -0.00172 0.00008
Rb9 0.00047 0.00079 0.00069
Sn1 0.00300 -0.00148 -0.00298
Sn2 -0.00066 -0.00121 0.00157
Sn3 -0.00544 0.01025 0.00770
Sn4 -0.00050 0.00181 -0.00926

H22 moved by 0.00452 -0.01430 0.00001
H1 0.00005 0.00144 0.00189
H2 -0.00143 0.00053 0.00047
H3 -0.00036 -0.00035 0.00021
H4 0.00108 -0.00019 -0.00008
H5 0.00126 0.00158 -0.00057
H6 0.00077 0.00803 -0.00275
H7 -0.00190 -0.00120 -0.00531
H8 -0.00015 0.00040 -0.00026
H9 -0.00023 0.00027 -0.00004
H10 0.00030 -0.00027 -0.00008
H11 -0.00009 0.00017 0.00024
H12 -0.00186 0.00032 0.00051
H13 -0.00004 0.00010 -0.00031
H14 0.00066 -0.00083 -0.00029
H15 -0.00073 0.00057 -0.00017
H16 -0.00012 0.00003 0.00062
H17 -0.00052 -0.00022 -0.00009
H18 0.00046 0.00061 0.00035
H19 0.00027 -0.00741 0.00281
H20 0.00037 0.00027 -0.00020
H21 -0.00002 0.00010 -0.00086
H22 -0.00347 0.01470 -0.00313
H23 0.00027 0.00002 0.00001
H24 0.00017 -0.00037 -0.00022
H25 -0.00003 0.00024 0.00002
H26 -0.00029 0.00001 -0.00059
H27 -0.00114 0.00089 -0.00028
Ca1 0.00001 0.00156 0.00168
Ca2 0.00229 -0.00037 -0.00039
Ca3 -0.00281 -0.00183 0.00064
Ca4 0.00089 0.00222 -0.00009
Ca5 -0.00020 -0.00185 -0.00078
Rb1 0.00042 -0.00452 0.00391
Rb2 0.00009 -0.00018 -0.00080
Rb3 -0.00074 0.00027 -0.00054
Rb4 0.00025 0.00059 -0.00092
Rb5 0.00012 -0.00043 -0.00028
Rb6 0.00133 -0.00052 0.00017
Rb7 -0.00017 0.00194 -0.00089
Rb8 -0.00019 0.00041 0.00101
Rb9 -0.00118 -0.00137 0.00113
Sn1 0.00287 -0.00112 -0.00069
Sn2 -0.00089 -0.00035 0.00159
Sn3 0.00364 -0.00808 -0.00203
Sn4 0.00100 -0.00579 0.00537

H22 moved by -0.00016 -0.00343 0.01460
H1 0.00034 0.00143 0.00223
H2 -0.00128 0.00006 0.00042
H3 -0.00044 -0.00023 -0.00002
H4 0.00122 -0.00006 0.00034
H5 0.00169 0.00067 -0.00192
H6 0.00076 0.00807 -0.00305
H7 -0.00059 0.00039 0.00377
H8 -0.00150 0.00153 0.00396
H9 -0.00007 0.00017 0.00081
H10 0.00035 -0.00009 0.00080
H11 -0.00017 0.00000 0.00175
H12 -0.00198 0.00072 0.00096
H13 -0.00007 -0.00013 0.00064
H14 0.00063 -0.00094 -0.00051
H15 -0.00079 0.00026 0.00080
H16 -0.00008 -0.00009 0.00185
H17 -0.00053 -0.00040 0.00113
H18 -0.00005 -0.00036 0.00045
H19 0.00021 -0.00787 0.00316
H20 0.00047 0.00004 0.00091
H21 -0.00002 0.00026 0.00053
H22 -0.01613 -0.00098 -0.11436
H23 0.00025 0.00031 0.00122
H24 -0.00018 0.00005 0.00158
H25 0.00080 0.00051 0.00209
H26 -0.00042 0.00036 0.00021
H27 -0.00169 0.00000 -0.00239
Ca1 0.00004 0.00046 0.00016
Ca2 0.00238 -0.00045 -0.00222
Ca3 -0.00291 -0.00149 -0.00135
Ca4 0.00088 0.00209 -0.00257
Ca5 -0.00001 -0.00090 -0.00314
Rb1 0.00040 -0.00431 0.00478
Rb2 0.00015 0.00060 -0.00152
Rb3 -0.00086 0.00011 -0.00200
Rb4 0.00021 0.00030 -0.00249
Rb5 0.00007 -0.00037 -0.00169
Rb6 0.00102 0.00130 0.00056
Rb7 -0.00037 0.00033 -0.00010
Rb8 -0.00026 -0.00144 0.00123
Rb9 0.00024 -0.00150 0.00419
Sn1 0.00508 -0.00330 -0.00039
Sn2 -0.00112 -0.00094 0.00135
Sn3 0.01330 0.00808 0.09530
Sn4 0.00101 -0.00226 0.00253

H22 moved by 0.00016 0.00343 -0.01460
H1 0.00026 0.00095 0.00164
H2 -0.00146 0.00076 0.00083
H3 -0.00022 0.00042 0.00091
H4 0.00085 -0.00004 -0.00064
H5 0.00046 0.00031 0.00134
H6 0.00064 0.00661 -0.00231
H7 -0.00212 -0.00094 -0.00362
H8 0.00076 -0.00086 -0.00236
H9 -0.00033 0.00018 -0.00107
H10 0.00025 -0.00026 -0.00093
H11 -0.00008 0.00030 -0.00115
H12 -0.00158 -0.00002 -0.00021
H13 0.00017 0.00048 -0.00156
H14 0.00058 -0.00097 -0.00001
H15 -0.00071 0.00078 -0.00127
H16 -0.00011 0.00014 -0.00059
H17 -0.00051 -0.00011 -0.00143
H18 0.00017 0.00141 -0.00011
H19 0.00028 -0.00667 0.00258
H20 0.00041 0.00014 -0.00165
H21 -0.00005 -0.00014 -0.00210
H22 0.01817 0.00147 0.11642
H23 0.00028 -0.00018 -0.00116
H24 0.00027 -0.00088 -0.00128
H25 -0.00065 -0.00055 -0.00167
H26 -0.00014 -0.00024 -0.00120
H27 -0.00021 -0.00052 0.00198
Ca1 0.00006 0.00220 0.00276
Ca2 0.00218 -0.00057 0.00138
Ca3 -0.00272 -0.00214 0.00290
Ca4 0.00085 0.00254 0.00210
Ca5 -0.00029 -0.00183 0.00187
Rb1 0.00019 0.00385 -0.00490
Rb2 0.00003 -0.00034 0.00025
Rb3 -0.00061 0.00029 0.00085
Rb4 0.00028 0.00064 0.00059
Rb5 0.00018 -0.00037 0.00129
Rb6 0.00191 -0.00076 0.00017
Rb7 0.00033 0.00249 -0.00162
Rb8 -0.00002 0.00015 -0.00011
Rb9 -0.00095 0.00091 -0.00236
Sn1 0.00078 0.00069 -0.00327
Sn2 -0.00043 -0.00062 0.00181
Sn3 -0.01659 -0.00698 -0.09662
Sn4 -0.00054 -0.00173 -0.00649

H23 moved by 0.01500 0.00002 0.00001
H1 0.00029 0.00119 0.00193
H2 -0.00140 0.00042 0.00065
H3 -0.00021 0.00017 0.00057
H4 0.00126 -0.00006 0.00018
H5 0.00107 0.00050 -0.00031
H6 0.00069 0.00734 -0.00268
H7 -0.00138 -0.00026 0.00013
H8 -0.00032 0.00032 0.00073
H9 -0.00023 0.00020 -0.00012
H10 0.00173 -0.00253 0.00126
H11 0.00015 -0.00138 0.00019
H12 -0.00160 0.00036 0.00005
H13 0.00012 0.00008 -0.00023
H14 0.00061 -0.00095 -0.00026
H15 -0.00097 0.00047 -0.00020
H16 0.00030 0.00243 0.00058
H17 -0.00158 0.00036 -0.00024
H18 0.00007 0.00048 0.00018
H19 0.00025 -0.00727 0.00287
H20 0.00028 -0.00034 -0.00020
H21 0.00322 -0.00095 -0.00182
H22 0.00031 -0.00046 -0.00204
H23 -0.01341 0.00163 0.00437
H24 0.00007 -0.00022 0.00034
H25 0.00020 -0.00029 0.00021
H26 -0.00219 0.00045 -0.00384
H27 -0.00095 -0.00025 -0.00022
Ca1 -0.00283 0.00089 0.00142
Ca2 0.00975 -0.00069 -0.00081
Ca3 -0.00371 -0.00149 0.00107
Ca4 0.00682 0.00302 -0.00170
Ca5 -0.00022 -0.00099 -0.00036
Rb1 0.00030 0.00002 -0.00028
Rb2 0.00006 0.00014 -0.00060
Rb3 0.00031 0.00024 -0.00055
Rb4 0.00132 -0.00005 -0.00132
Rb5 -0.00049 -0.00013 -0.00022
Rb6 0.00147 0.00027 0.00037
Rb7 -0.00004 0.00140 -0.00086
Rb8 -0.00006 -0.00072 0.00058
Rb9 -0.00035 -0.00029 0.00088
Sn1 0.00293 -0.00134 -0.00183
Sn2 -0.00098 -0.00076 0.00162
Sn3 -0.00094 0.00107 0.00246
Sn4 0.00026 -0.00201 -0.00194

H23 moved by -0.01500 -0.00002 -0.00001
H1 0.00030 0.00119 0.00194
H2 -0.00133 0.00040 0.00060
H3 -0.00045 0.00003 0.00034
H4 0.00081 -0.00003 -0.00048
H5 0.00107 0.00050 -0.00027
H6 0.00070 0.00734 -0.00268
H7 -0.00138 -0.00026 0.00013
H8 -0.00042 0.00035 0.00089
H9 -0.00017 0.00015 -0.00015
H10 -0.00112 0.00222 -0.00142
H11 -0.00039 0.00169 0.00039
H12 -0.00196 0.00034 0.00069
H13 -0.00002 0.00027 -0.00069
H14 0.00061 -0.00096 -0.00025
H15 -0.00052 0.00055 -0.00027
H16 -0.00050 -0.00236 0.00067
H17 0.00054 -0.00085 -0.00007
H18 0.00006 0.00057 0.00018
H19 0.00024 -0.00727 0.00286
H20 0.00060 0.00053 -0.00054
H21 -0.00329 0.00104 0.00021
H22 0.00033 -0.00044 -0.00201
H23 0.01414 -0.00149 -0.00457
H24 0.00004 -0.00062 -0.00005
H25 -0.00007 0.00024 0.00020
H26 0.00158 -0.00034 0.00287
H27 -0.00096 -0.00024 -0.00020
Ca1 0.00294 0.00177 0.00156
Ca2 -0.00521 -0.00042 0.00006
Ca3 -0.00192 -0.00216 0.00050
Ca4 -0.00511 0.00164 0.00128
Ca5 -0.00009 -0.00172 -0.00088
Rb1 0.00030 -0.00019 -0.00007
Rb2 0.00012 0.00011 -0.00066
Rb3 -0.00178 0.00016 -0.00059
Rb4 -0.00097 0.00103 -0.00046
Rb5 0.00075 -0.00059 -0.00016
Rb6 0.00146 0.00027 0.00037
Rb7 0.00000 0.00141 -0.00085
Rb8 -0.00022 -0.00058 0.00050
Rb9 -0.00032 -0.00028 0.00092
Sn1 0.00292 -0.00125 -0.00187
Sn2 -0.00057 -0.00080 0.00155
Sn3 -0.00096 0.00106 0.00245
Sn4 0.00023 -0.00201 -0.00196

H23 moved by -0.00452 0.01430 -0.00001
H1 0.00029 0.00119 0.00192
H2 -0.00141 0.00031 0.00079
H3 -0.00034 -0.00021 0.00034
H4 0.00075 -0.00015 -0.00066
H5 0.00105 0.00050 -0.00025
H6 0.00070 0.00732 -0.00267
H7 -0.00140 -0.00027 0.00019
H8 -0.00053 0.00025 0.00131
H9 -0.00020 0.00068 -0.00004
H10 -0.00138 0.00012 -0.00139
H11 -0.00191 0.00349 0.00079
H12 -0.00160 0.00023 0.00006
H13 0.00110 0.00129 -0.00197
H14 0.00061 -0.00096 -0.00024
H15 -0.00137 0.00300 -0.00058
H16 0.00148 0.00240 0.00102
H17 0.00003 0.00530 0.00015
H18 0.00004 0.00088 0.00019
H19 0.00024 -0.00725 0.00287
H20 0.00090 0.00212 0.00008
H21 -0.00189 0.00052 0.00046
H22 0.00039 -0.00037 -0.00177
H23 0.00593 -0.04277 0.00043
H24 0.00068 -0.00077 0.00118
H25 -0.00052 -0.00028 0.00116
H26 0.00070 -0.00199 -0.00054
H27 -0.00093 -0.00024 -0.00017
Ca1 0.00056 0.00378 0.00142
Ca2 0.00026 0.01782 -0.00748
Ca3 -0.00252 -0.00501 0.00117
Ca4 -0.00165 0.01229 0.00461
Ca5 -0.00032 -0.00346 -0.00108
Rb1 0.00027 -0.00046 -0.00006
Rb2 0.00010 -0.00073 -0.00035
Rb3 -0.00100 0.00157 -0.00127
Rb4 -0.00013 0.00415 -0.00078
Rb5 0.00049 -0.00241 0.00045
Rb6 0.00146 0.00016 0.00023
Rb7 -0.00001 0.00152 -0.00091
Rb8 -0.00013 -0.00040 0.00072
Rb9 -0.00034 -0.00027 0.00062
Sn1 0.00305 -0.00114 -0.00213
Sn2 -0.00069 -0.00075 0.00188
Sn3 -0.00103 0.00102 0.00231
Sn4 0.00024 -0.00204 -0.00198

H23 moved by 0.00452 -0.01430 0.00001
H1 0.00030 0.00120 0.00194
H2 -0.00132 0.00051 0.00047
H3 -0.00032 0.00041 0.00057
H4 0.00132 0.00006 0.00036
H5 0.00109 0.00049 -0.00033
H6 0.00070 0.00735 -0.00269
H7 -0.00136 -0.00026 0.00008
H8 -0.00022 0.00042 0.00030
H9 -0.00021 -0.00034 -0.00022
H10 0.00198 -0.00050 0.00126
H11 0.00165 -0.00317 -0.00019
H12 -0.00196 0.00047 0.00068
H13 -0.00098 -0.00094 0.00103
H14 0.00060 -0.00096 -0.00027
H15 -0.00013 -0.00195 0.00010
H16 -0.00166 -0.00237 0.00024
H17 -0.00109 -0.00585 -0.00047
H18 0.00008 0.00017 0.00016
H19 0.00024 -0.00728 0.00287
H20 -0.00002 -0.00193 -0.00083
H21 0.00184 -0.00039 -0.00205
H22 0.00025 -0.00052 -0.00228
H23 -0.00544 0.04234 0.00067
H24 -0.00058 -0.00006 -0.00089
H25 0.00067 0.00025 -0.00075
H26 -0.00128 0.00208 -0.00034
H27 -0.00097 -0.00025 -0.00024
Ca1 -0.00045 -0.00112 0.00149
Ca2 0.00433 -0.01779 0.00603
Ca3 -0.00310 0.00139 0.00041
Ca4 0.00341 -0.00813 -0.00558
Ca5 0.00002 0.00072 -0.00016
Rb1 0.00034 0.00030 -0.00028
Rb2 0.00009 0.00099 -0.00092
Rb3 -0.00047 -0.00115 0.00015
Rb4 0.00062 -0.00320 -0.00109
Rb5 -0.00025 0.00167 -0.00084
Rb6 0.00148 0.00039 0.00051
Rb7 -0.00003 0.00130 -0.00081
Rb8 -0.00014 -0.00090 0.00037
Rb9 -0.00033 -0.00030 0.00118
Sn1 0.00280 -0.00145 -0.00157
Sn2 -0.00087 -0.00081 0.00128
Sn3 -0.00086 0.00110 0.00260
Sn4 0.00025 -0.00199 -0.00192

H23 moved by -0.00016 -0.00343 0.01460
H1 0.00022 0.00114 0.00184
H2 -0.00129 0.00041 0.00090
H3 -0.00043 -0.00002 0.00145
H4 0.00170 -0.00033 0.00086
H5 0.00084 0.00058 0.00033
H6 0.00066 0.00719 -0.00267
H7 -0.00150 -0.00026 0.00042
H8 -0.00066 0.00051 0.00136
H9 -0.00020 0.00092 -0.00028
H10 0.00181 -0.00173 -0.00038
H11 -0.00005 0.00087 -0.00220
H12 -0.00236 0.00020 0.00123
H13 -0.00037 -0.00075 -0.00053
H14 0.00065 -0.00097 -0.00014
H15 -0.00007 -0.00054 -0.00100
H16 -0.00044 0.00064 -0.00189
H17 -0.00052 -0.00275 -0.00303
H18 0.00006 0.00053 0.00089
H19 0.00029 -0.00711 0.00291
H20 0.00105 0.00120 -0.00105
H21 -0.00042 0.00061 -0.00232
H22 0.00064 -0.00034 -0.00086
H23 0.00437 0.01116 -0.03342
H24 0.00050 0.00032 0.00100
H25 -0.00032 0.00069 0.00083
H26 -0.00270 -0.00110 0.00598
H27 -0.00072 -0.00017 0.00057
Ca1 0.00051 0.00081 0.00032
Ca2 0.00153 -0.00929 0.01441
Ca3 -0.00273 -0.00079 0.00369
Ca4 -0.00080 0.00141 0.01163
Ca5 -0.00021 -0.00159 -0.00047
Rb1 0.00036 0.00004 -0.00113
Rb2 0.00010 0.00077 -0.00067
Rb3 -0.00055 -0.00034 0.00173
Rb4 -0.00104 -0.00006 0.00336
Rb5 -0.00001 0.00070 0.00110
Rb6 0.00143 0.00023 -0.00033
Rb7 0.00000 0.00139 -0.00173
Rb8 -0.00024 -0.00053 -0.00081
Rb9 -0.00033 -0.00037 -0.00020
Sn1 0.00323 -0.00141 -0.00214
Sn2 -0.00095 -0.00079 0.00097
Sn3 -0.00127 0.00097 0.00181
Sn4 0.00025 -0.00209 -0.00235

H23 moved by 0.00016 0.00343 -0.01460
H1 0.00037 0.00125 0.00202
H2 -0.00144 0.00041 0.00035
H3 -0.00023 0.00022 -0.00054
H4 0.00037 0.00023 -0.00116
H5 0.00130 0.00042 -0.00091
H6 0.00073 0.00749 -0.00268
H7 -0.00126 -0.00027 -0.00015
H8 -0.00008 0.00015 0.00025
H9 -0.00020 -0.00057 0.00001
H10 -0.00120 0.00138 0.00025
H11 -0.00020 -0.00059 0.00279
H12 -0.00120 0.00050 -0.00048
H13 0.00048 0.00110 -0.00038
H14 0.00056 -0.00094 -0.00037
H15 -0.00144 0.00158 0.00052
H16 0.00025 -0.00062 0.00315
H17 -0.00052 0.00224 0.00271
H18 0.00006 0.00053 -0.00054
H19 0.00020 -0.00743 0.00283
H20 -0.00018 -0.00102 0.00031
H21 0.00034 -0.00048 0.00076
H22 0.00001 -0.00056 -0.00319
H23 -0.00392 -0.01147 0.03381
H24 -0.00039 -0.00117 -0.00070
H25 0.00046 -0.00074 -0.00041
H26 0.00219 0.00123 -0.00705
H27 -0.00118 -0.00032 -0.00098
Ca1 -0.00040 0.00186 0.00258
Ca2 0.00304 0.00889 -0.01549
Ca3 -0.00290 -0.00285 -0.00214
Ca4 0.00259 0.00296 -0.01231
Ca5 -0.00009 -0.00114 -0.00079
Rb1 0.00024 -0.00020 0.00078
Rb2 0.00008 -0.00051 -0.00058
Rb3 -0.00091 0.00082 -0.00270
Rb4 0.00153 0.00100 -0.00522
Rb5 0.00027 -0.00144 -0.00147
Rb6 0.00150 0.00032 0.00106
Rb7 -0.00004 0.00142 0.00001
Rb8 -0.00004 -0.00077 0.00189
Rb9 -0.00035 -0.00020 0.00200
Sn1 0.00262 -0.00117 -0.00155
Sn2 -0.00060 -0.00077 0.00219
Sn3 -0.00063 0.00115 0.00309
Sn4 0.00024 -0.00193 -0.00155

H24 moved by 0.01500 0.00002 0.00001
H1 0.00025 0.00115 0.00185
H2 -0.00135 0.00041 0.00066
H3 -0.00070 -0.00091 0.00137
H4 0.00107 -0.00005 -0.00009
H5 0.00099 0.00049 -0.00023
H6 0.00067 0.00733 -0.00270
H7 -0.00136 -0.00027 0.00016
H8 -0.00038 0.00032 0.00085
H9 -0.00020 0.00020 -0.00011
H10 -0.00068 -0.00062 -0.00065
H11 -0.00011 0.00017 0.00028
H12 -0.00182 0.00035 0.00044
H13 -0.00035 0.00034 -0.00083
H14 0.00066 -0.00090 -0.00019
H15 0.00000 0.00090 -0.00079
H16 -0.00012 0.00004 0.00061
H17 -0.00059 -0.00078 0.00043
H18 0.00007 0.00125 0.00082
H19 0.00027 -0.00726 0.00289
H20 0.00063 -0.00299 0.00165
H21 0.00307 0.00030 -0.00318
H22 0.00043 -0.00054 -0.00228
H23 0.00028 0.00073 0.00064
H24 -0.04439 0.01119 0.00010
H25 0.00777 0.00049 -0.00080
H26 0.00406 0.00168 0.00067
H27 -0.00087 -0.00027 -0.00016
Ca1 0.01766 -0.00986 -0.00161
Ca2 0.00254 -0.00162 -0.00069
Ca3 -0.00315 -0.00125 0.00080
Ca4 0.00589 0.00158 0.00229
Ca5 0.00756 0.00060 -0.00066
Rb1 0.00009 0.00085 0.00029
Rb2 0.00009 0.00015 -0.00075
Rb3 -0.00073 0.00017 -0.00068
Rb4 0.00024 0.00053 -0.00088
Rb5 0.00015 -0.00042 -0.00008
Rb6 0.00147 0.00027 0.00027
Rb7 -0.00002 0.00141 -0.00097
Rb8 -0.00041 -0.00179 0.00149
Rb9 -0.00014 -0.00033 -0.00050
Sn1 0.00293 -0.00128 -0.00189
Sn2 -0.00078 -0.00078 0.00153
Sn3 -0.00094 0.00105 0.00262
Sn4 0.00025 -0.00202 -0.00200

H24 moved by -0.01500 -0.00002 -0.00001
H1 0.00035 0.00123 0.00202
H2 -0.00138 0.00041 0.00060
H3 0.00006 0.00110 -0.00047
H4 0.00099 -0.00004 -0.00022
H5 0.00115 0.00051 -0.00035
H6 0.00072 0.00735 -0.00265
H7 -0.00140 -0.00026 0.00011
H8 -0.00036 0.00035 0.00077
H9 -0.00020 0.00014 -0.00016
H10 0.00130 0.00026 0.00052
H11 -0.00015 0.00013 0.00031
H12 -0.00174 0.00035 0.00031
H13 0.00047 0.00002 -0.00010
H14 0.00056 -0.00101 -0.00032
H15 -0.00150 0.00014 0.00030
H16 -0.00007 0.00002 0.00065
H17 -0.00046 0.00026 -0.00074
H18 0.00006 -0.00019 -0.00047
H19 0.00022 -0.00728 0.00284
H20 0.00020 0.00322 -0.00241
H21 -0.00310 -0.00018 0.00160
H22 0.00021 -0.00035 -0.00178
H23 0.00025 -0.00060 -0.00059
H24 0.04481 -0.01252 -0.00047
H25 -0.00765 -0.00055 0.00123
H26 -0.00461 -0.00155 -0.00166
H27 -0.00104 -0.00022 -0.00025
Ca1 -0.01819 0.01326 0.00473
Ca2 0.00202 0.00061 -0.00014
Ca3 -0.00247 -0.00239 0.00077
Ca4 -0.00375 0.00300 -0.00233
Ca5 -0.00800 -0.00356 -0.00055
Rb1 0.00052 -0.00101 -0.00064
Rb2 0.00009 0.00011 -0.00051
Rb3 -0.00074 0.00024 -0.00046
Rb4 0.00024 0.00041 -0.00100
Rb5 0.00010 -0.00033 -0.00030
Rb6 0.00147 0.00028 0.00047
Rb7 -0.00003 0.00140 -0.00075
Rb8 0.00016 0.00050 -0.00041
Rb9 -0.00055 -0.00025 0.00230
Sn1 0.00292 -0.00130 -0.00180
Sn2 -0.00077 -0.00078 0.00163
Sn3 -0.00096 0.00108 0.00229
Sn4 0.00023 -0.00200 -0.00190

H24 moved by -0.00452 0.01430 -0.00001
H1 0.00021 0.00109 0.00166
H2 -0.00137 0.00041 0.00062
H3 -0.00157 0.00236 -0.00160
H4 0.00101 -0.00006 -0.00019
H5 0.00116 0.00044 -0.00053
H6 0.00074 0.00730 -0.00251
H7 -0.00139 -0.00031 0.00021
H8 -0.00038 0.00036 0.00084
H9 -0.00020 0.00021 -0.00021
H10 0.00026 0.00256 0.00154
H11 -0.00025 0.00077 0.00041
H12 -0.00176 0.00033 0.00033
H13 -0.00013 0.00266 -0.00040
H14 0.00069 -0.00083 -0.00002
H15 -0.00036 0.00185 -0.00168
H16 0.00008 0.00055 0.00062
H17 -0.00065 -0.00041 -0.00095
H18 0.00086 0.00202 0.00158
H19 0.00020 -0.00723 0.00274
H20 -0.00252 0.00621 -0.00519
H21 -0.00067 -0.00224 -0.00028
H22 0.00029 -0.00047 -0.00151
H23 0.00045 -0.00043 0.00050
H24 0.02556 -0.04676 0.00179
H25 -0.00135 -0.00272 0.00023
H26 0.00024 0.00006 0.00145
H27 -0.00103 -0.00034 -0.00052
Ca1 -0.01878 0.02429 0.00557
Ca2 0.00168 -0.00318 -0.00189
Ca3 -0.00257 -0.00438 0.00171
Ca4 -0.00007 0.01158 -0.00136
Ca5 -0.00046 0.00839 -0.00177
Rb1 0.00119 -0.00271 -0.00149
Rb2 0.00009 0.00010 -0.00048
Rb3 -0.00074 0.00015 -0.00059
Rb4 0.00029 0.00054 -0.00161
Rb5 0.00008 -0.00031 0.00012
Rb6 0.00147 0.00032 0.00044
Rb7 0.00000 0.00134 -0.00084
Rb8 -0.00121 -0.00204 0.00221
Rb9 -0.00045 0.00144 0.00102
Sn1 0.00294 -0.00133 -0.00185
Sn2 -0.00077 -0.00080 0.00163
Sn3 -0.00106 0.00114 0.00206
Sn4 0.00025 -0.00195 -0.00177

H24 moved by 0.00452 -0.01430 0.00001
H1 0.00039 0.00130 0.00220
H2 -0.00136 0.00041 0.00063
H3 0.00090 -0.00216 0.00249
H4 0.00105 -0.00003 -0.00012
H5 0.00098 0.00055 -0.00005
H6 0.00066 0.00738 -0.00284
H7 -0.00136 -0.00022 0.00006
H8 -0.00036 0.00030 0.00077
H9 -0.00020 0.00014 -0.00005
H10 0.00034 -0.00291 -0.00166
H11 -0.00001 -0.00046 0.00019
H12 -0.00180 0.00037 0.00041
H13 0.00023 -0.00231 -0.00052
H14 0.00053 -0.00108 -0.00049
H15 -0.00115 -0.00080 0.00122
H16 -0.00027 -0.00050 0.00064
H17 -0.00039 -0.00009 0.00063
H18 -0.00074 -0.00096 -0.00122
H19 0.00029 -0.00731 0.00299
H20 0.00342 -0.00608 0.00452
H21 0.00066 0.00235 -0.00135
H22 0.00035 -0.00042 -0.00254
H23 0.00008 0.00055 -0.00046
H24 -0.02403 0.04546 -0.00196
H25 0.00153 0.00268 0.00017
H26 -0.00082 0.00002 -0.00243
H27 -0.00087 -0.00015 0.00010
Ca1 0.01765 -0.02060 -0.00236
Ca2 0.00286 0.00216 0.00105
Ca3 -0.00305 0.00072 -0.00014
Ca4 0.00183 -0.00694 0.00094
Ca5 -0.00014 -0.01164 0.00063
Rb1 -0.00060 0.00255 0.00116
Rb2 0.00009 0.00015 -0.00078
Rb3 -0.00073 0.00026 -0.00055
Rb4 0.00020 0.00041 -0.00028
Rb5 0.00017 -0.00044 -0.00050
Rb6 0.00147 0.00022 0.00030
Rb7 -0.00004 0.00147 -0.00087
Rb8 0.00093 0.00076 -0.00111
Rb9 -0.00023 -0.00202 0.00077
Sn1 0.00291 -0.00125 -0.00185
Sn2 -0.00078 -0.00076 0.00154
Sn3 -0.00084 0.00098 0.00285
Sn4 0.00024 -0.00207 -0.00213

H24 moved by -0.00016 -0.00343 0.01460
H1 0.00032 0.00119 0.00200
H2 -0.00123 0.00037 0.00086
H3 0.00174 -0.00249 -0.00035
H4 0.00128 -0.00007 0.00046
H5 0.00084 0.00045 0.00027
H6 0.00068 0.00733 -0.00276
H7 -0.00142 -0.00017 0.00055
H8 -0.00063 0.00037 0.00175
H9 -0.00018 0.00019 0.00066
H10 -0.00011 0.00030 -0.00088
H11 -0.00008 0.00009 0.00069
H12 -0.00202 0.00040 0.00106
H13 -0.00006 -0.00041 -0.00150
H14 0.00059 -0.00100 -0.00032
H15 -0.00044 -0.00003 -0.00042
H16 -0.00016 -0.00003 0.00088
H17 -0.00074 -0.00105 0.00087
H18 0.00076 0.00126 -0.00153
H19 0.00026 -0.00728 0.00293
H20 0.00256 -0.00431 -0.00114
H21 -0.00543 0.00003 0.00096
H22 0.00044 -0.00002 -0.00060
H23 0.00041 0.00125 0.00097
H24 -0.00212 0.01179 -0.02022
H25 0.00149 0.00100 -0.00380
H26 0.00033 0.00089 -0.00232
H27 -0.00071 -0.00029 0.00038
Ca1 0.00035 -0.00130 0.01061
Ca2 0.00202 -0.00114 0.00015
Ca3 -0.00263 -0.00080 0.00070
Ca4 0.00185 -0.00044 0.00886
Ca5 -0.00084 -0.00414 0.00944
Rb1 0.00074 -0.00089 0.00107
Rb2 0.00011 0.00021 -0.00149
Rb3 -0.00076 0.00015 -0.00143
Rb4 0.00032 -0.00015 -0.00216
Rb5 0.00006 0.00002 -0.00128
Rb6 0.00144 0.00030 -0.00032
Rb7 0.00001 0.00135 -0.00145
Rb8 0.00125 0.00135 0.00084
Rb9 -0.00156 -0.00106 -0.00109
Sn1 0.00323 -0.00133 -0.00229
Sn2 -0.00084 -0.00082 0.00119
Sn3 -0.00137 0.00100 0.00155
Sn4 0.00026 -0.00204 -0.00233

H24 moved by 0.00016 0.00343 -0.01460
H1 0.00028 0.00119 0.00186
H2 -0.00150 0.00045 0.00040
H3 -0.00242 0.00272 0.00128
H4 0.00079 -0.00003 -0.00076
H5 0.00130 0.00055 -0.00085
H6 0.00072 0.00735 -0.00260
H7 -0.00134 -0.00036 -0.00028
H8 -0.00011 0.00030 -0.00014
H9 -0.00022 0.00015 -0.00093
H10 0.00071 -0.00066 0.00073
H11 -0.00018 0.00021 -0.00010
H12 -0.00154 0.00030 -0.00032
H13 0.00017 0.00077 0.00058
H14 0.00063 -0.00092 -0.00018
H15 -0.00105 0.00108 -0.00007
H16 -0.00002 0.00008 0.00037
H17 -0.00030 0.00053 -0.00118
H18 -0.00064 -0.00020 0.00190
H19 0.00023 -0.00726 0.00281
H20 -0.00168 0.00449 0.00035
H21 0.00529 0.00010 -0.00255
H22 0.00020 -0.00087 -0.00346
H23 0.00013 -0.00111 -0.00092
H24 0.00181 -0.01235 0.02034
H25 -0.00132 -0.00104 0.00422
H26 -0.00089 -0.00078 0.00130
H27 -0.00119 -0.00020 -0.00080
Ca1 -0.00010 0.00384 -0.00773
Ca2 0.00253 0.00012 -0.00096
Ca3 -0.00299 -0.00283 0.00089
Ca4 0.00028 0.00501 -0.00894
Ca5 0.00047 0.00129 -0.01069
Rb1 -0.00013 0.00072 -0.00144
Rb2 0.00007 0.00005 0.00023
Rb3 -0.00071 0.00025 0.00029
Rb4 0.00017 0.00108 0.00027
Rb5 0.00019 -0.00076 0.00090
Rb6 0.00149 0.00024 0.00106
Rb7 -0.00005 0.00146 -0.00027
Rb8 -0.00153 -0.00264 0.00022
Rb9 0.00086 0.00050 0.00282
Sn1 0.00262 -0.00125 -0.00141
Sn2 -0.00071 -0.00074 0.00197
Sn3 -0.00052 0.00113 0.00337
Sn4 0.00022 -0.00198 -0.00156

H25 moved by 0.01500 0.00002 0.00001
H1 0.00038 0.00125 0.00206
H2 -0.00138 0.00040 0.00060
H3 -0.00034 0.00103 -0.00012
H4 0.00100 -0.00005 -0.00019
H5 0.00119 0.00052 -0.00040
H6 0.00072 0.00734 -0.00264
H7 -0.00141 -0.00026 0.00014
H8 -0.00038 0.00036 0.00085
H9 -0.00020 0.00015 -0.00014
H10 0.00102 0.00043 0.00069
H11 -0.00007 0.00022 0.00033
H12 -0.00175 0.00035 0.00033
H13 0.00039 -0.00074 -0.00011
H14 0.00053 -0.00103 -0.00036
H15 -0.00162 0.00041 -0.00001
H16 -0.00013 0.00001 0.00068
H17 -0.00048 0.00030 -0.00075
H18 -0.00009 -0.00099 -0.00049
H19 0.00023 -0.00726 0.00285
H20 0.00343 0.00093 -0.00145
H21 -0.00016 0.00042 0.00193
H22 0.00043 -0.00031 -0.00124
H23 0.00040 -0.00051 -0.00051
H24 0.00777 0.00051 0.00192
H25 -0.03495 0.00329 -0.00318
H26 -0.00026 -0.00268 -0.00228
H27 -0.00105 -0.00023 -0.00029
Ca1 0.00863 0.00486 0.00246
Ca2 0.00190 -0.00016 -0.00049
Ca3 -0.00263 -0.00262 0.00079
Ca4 0.00493 0.00215 -0.00082
Ca5 0.01094 -0.00585 0.00220
Rb1 0.00007 -0.00153 -0.00084
Rb2 0.00009 0.00012 -0.00054
Rb3 -0.00074 0.00023 -0.00051
Rb4 0.00028 0.00044 -0.00102
Rb5 0.00013 -0.00032 -0.00028
Rb6 0.00146 0.00029 0.00048
Rb7 -0.00003 0.00139 -0.00075
Rb8 -0.00036 0.00048 -0.00009
Rb9 0.00067 -0.00035 0.00121
Sn1 0.00297 -0.00133 -0.00181
Sn2 -0.00078 -0.00079 0.00161
Sn3 -0.00098 0.00109 0.00203
Sn4 0.00022 -0.00198 -0.00186

H25 moved by -0.01500 -0.00002 -0.00001
H1 0.00022 0.00114 0.00180
H2 -0.00135 0.00042 0.00065
H3 -0.00032 -0.00083 0.00103
H4 0.00106 -0.00005 -0.00011
H5 0.00096 0.00048 -0.00018
H6 0.00067 0.00734 -0.00272
H7 -0.00135 -0.00027 0.00013
H8 -0.00036 0.00030 0.00076
H9 -0.00021 0.00020 -0.00012
H10 -0.00042 -0.00079 -0.00083
H11 -0.00018 0.00008 0.00026
H12 -0.00181 0.00035 0.00042
H13 -0.00028 0.00107 -0.00081
H14 0.00069 -0.00088 -0.00015
H15 0.00011 0.00063 -0.00047
H16 -0.00006 0.00005 0.00058
H17 -0.00057 -0.00082 0.00045
H18 0.00019 0.00205 0.00085
H19 0.00026 -0.00728 0.00289
H20 -0.00256 -0.00076 0.00071
H21 0.00003 -0.00031 -0.00358
H22 0.00021 -0.00058 -0.00281
H23 0.00013 0.00065 0.00056
H24 -0.00765 -0.00133 -0.00157
H25 0.03489 -0.00313 0.00303
H26 -0.00027 0.00277 0.00127
H27 -0.00086 -0.00026 -0.00013
Ca1 -0.00841 -0.00195 0.00053
Ca2 0.00266 -0.00087 -0.00034
Ca3 -0.00300 -0.00101 0.00077
Ca4 -0.00346 0.00251 0.00067
Ca5 -0.01084 0.00268 -0.00323
Rb1 0.00051 0.00135 0.00049
Rb2 0.00009 0.00014 -0.00072
Rb3 -0.00073 0.00018 -0.00063
Rb4 0.00021 0.00050 -0.00087
Rb5 0.00012 -0.00043 -0.00011
Rb6 0.00148 0.00025 0.00026
Rb7 -0.00001 0.00142 -0.00097
Rb8 0.00007 -0.00177 0.00118
Rb9 -0.00133 -0.00022 0.00057
Sn1 0.00288 -0.00125 -0.00188
Sn2 -0.00078 -0.00077 0.00155
Sn3 -0.00092 0.00103 0.00288
Sn4 0.00026 -0.00204 -0.00204

H25 moved by -0.00452 0.01430 -0.00001
H1 0.00010 0.00103 0.00149
H2 -0.00136 0.00041 0.00065
H3 0.00069 0.00211 -0.00077
H4 0.00105 -0.00006 -0.00012
H5 0.00108 0.00048 -0.00041
H6 0.00071 0.00721 -0.00249
H7 -0.00138 -0.00034 0.00019
H8 -0.00039 0.00034 0.00088
H9 -0.00020 0.00022 -0.00014
H10 0.00064 0.00170 0.00130
H11 -0.00020 0.00070 0.00027
H12 -0.00180 0.00033 0.00041
H13 -0.00053 0.00299 -0.00082
H14 0.00078 -0.00076 0.00012
H15 -0.00059 0.00254 -0.00203
H16 0.00003 0.00048 0.00062
H17 -0.00059 -0.00079 -0.00042
H18 -0.00175 0.00350 0.00217
H19 0.00023 -0.00712 0.00276
H20 0.00046 -0.00056 -0.00218
H21 0.00009 -0.00287 -0.00127
H22 0.00045 -0.00069 -0.00179
H23 -0.00003 -0.00011 0.00080
H24 -0.00179 -0.00325 0.00002
H25 0.01317 -0.03732 -0.00186
H26 -0.00229 0.00463 0.00384
H27 -0.00102 -0.00029 -0.00047
Ca1 0.00161 0.01271 0.00343
Ca2 0.00257 -0.00296 -0.00113
Ca3 -0.00296 -0.00354 0.00186
Ca4 -0.00011 0.01152 -0.00005
Ca5 -0.00854 0.01210 -0.00366
Rb1 -0.00106 -0.00192 -0.00141
Rb2 0.00009 0.00013 -0.00062
Rb3 -0.00073 0.00014 -0.00068
Rb4 0.00017 0.00054 -0.00130
Rb5 0.00014 -0.00031 0.00018
Rb6 0.00147 0.00030 0.00035
Rb7 0.00000 0.00138 -0.00102
Rb8 0.00100 -0.00344 0.00227
Rb9 -0.00061 0.00189 0.00092
Sn1 0.00294 -0.00131 -0.00189
Sn2 -0.00078 -0.00080 0.00157
Sn3 -0.00103 0.00107 0.00223
Sn4 0.00028 -0.00199 -0.00180

H25 moved by 0.00452 -0.01430 0.00001
H1 0.00050 0.00136 0.00238
H2 -0.00138 0.00041 0.00060
H3 -0.00134 -0.00192 0.00167
H4 0.00102 -0.00003 -0.00019
H5 0.00106 0.00052 -0.00017
H6 0.00069 0.00747 -0.00287
H7 -0.00138 -0.00019 0.00008
H8 -0.00035 0.00032 0.00073
H9 -0.00020 0.00013 -0.00013
H10 -0.00004 -0.00205 -0.00143
H11 -0.00006 -0.00039 0.00034
H12 -0.00176 0.00037 0.00033
H13 0.00065 -0.00264 -0.00010
H14 0.00043 -0.00115 -0.00064
H15 -0.00091 -0.00150 0.00157
H16 -0.00022 -0.00042 0.00064
H17 -0.00045 0.00029 0.00011
H18 0.00189 -0.00246 -0.00184
H19 0.00025 -0.00741 0.00298
H20 0.00044 0.00077 0.00144
H21 -0.00021 0.00297 -0.00041
H22 0.00019 -0.00020 -0.00226
H23 0.00056 0.00023 -0.00076
H24 0.00185 0.00239 0.00026
H25 -0.01409 0.03755 0.00171
H26 0.00172 -0.00448 -0.00478
H27 -0.00089 -0.00020 0.00005
Ca1 -0.00117 -0.00953 -0.00033
Ca2 0.00199 0.00195 0.00030
Ca3 -0.00266 -0.00010 -0.00031
Ca4 0.00182 -0.00687 -0.00038
Ca5 0.00905 -0.01562 0.00280
Rb1 0.00167 0.00174 0.00107
Rb2 0.00009 0.00013 -0.00064
Rb3 -0.00074 0.00027 -0.00046
Rb4 0.00032 0.00041 -0.00059
Rb5 0.00011 -0.00044 -0.00057
Rb6 0.00147 0.00024 0.00039
Rb7 -0.00005 0.00143 -0.00069
Rb8 -0.00127 0.00215 -0.00117
Rb9 -0.00007 -0.00247 0.00089
Sn1 0.00291 -0.00127 -0.00180
Sn2 -0.00077 -0.00077 0.00159
Sn3 -0.00087 0.00106 0.00268
Sn4 0.00021 -0.00203 -0.00209

H25 moved by -0.00016 -0.00343 0.01460
H1 0.00030 0.00114 0.00195
H2 -0.00122 0.00037 0.00088
H3 -0.00144 -0.00165 -0.00080
H4 0.00130 -0.00007 0.00053
H5 0.00082 0.00039 0.00015
H6 0.00069 0.00736 -0.00271
H7 -0.00153 -0.00020 0.00045
H8 -0.00069 0.00040 0.00195
H9 -0.00017 0.00017 0.00077
H10 0.00007 -0.00061 -0.00096
H11 -0.00015 -0.00005 0.00075
H12 -0.00203 0.00041 0.00115
H13 0.00022 -0.00080 -0.00141
H14 0.00060 -0.00096 -0.00029
H15 -0.00045 -0.00093 0.00003
H16 -0.00013 -0.00003 0.00091
H17 -0.00049 -0.00107 0.00098
H18 -0.00096 0.00217 -0.00165
H19 0.00024 -0.00730 0.00288
H20 -0.00070 -0.00069 -0.00065
H21 0.00484 0.00270 0.00583
H22 0.00101 0.00002 -0.00017
H23 0.00033 0.00113 0.00072
H24 -0.00116 -0.00011 -0.00406
H25 -0.00326 0.00598 -0.02832
H26 -0.00037 0.00107 -0.00270
H27 -0.00066 -0.00037 0.00042
Ca1 -0.00044 -0.00064 0.01089
Ca2 0.00227 -0.00046 0.00022
Ca3 -0.00260 -0.00049 0.00067
Ca4 0.00144 0.00037 0.00692
Ca5 0.00357 -0.00624 0.00970
Rb1 -0.00020 -0.00061 0.00185
Rb2 0.00011 0.00023 -0.00158
Rb3 -0.00077 0.00015 -0.00151
Rb4 0.00029 0.00001 -0.00170
Rb5 0.00011 -0.00001 -0.00131
Rb6 0.00142 0.00035 -0.00041
Rb7 0.00001 0.00130 -0.00148
Rb8 -0.00112 0.00119 0.00113
Rb9 -0.00050 -0.00052 0.00202
Sn1 0.00331 -0.00138 -0.00233
Sn2 -0.00085 -0.00083 0.00115
Sn3 -0.00127 0.00106 0.00147
Sn4 0.00021 -0.00199 -0.00232

H25 moved by 0.00016 0.00343 -0.01460
H1 0.00030 0.00124 0.00191
H2 -0.00151 0.00045 0.00037
H3 0.00079 0.00186 0.00174
H4 0.00077 -0.00003 -0.00084
H5 0.00132 0.00061 -0.00073
H6 0.00070 0.00731 -0.00264
H7 -0.00123 -0.00033 -0.00018
H8 -0.00005 0.00027 -0.00034
H9 -0.00023 0.00018 -0.00104
H10 0.00053 0.00024 0.00081
H11 -0.00011 0.00035 -0.00017
H12 -0.00152 0.00029 -0.00041
H13 -0.00011 0.00116 0.00049
H14 0.00061 -0.00095 -0.00022
H15 -0.00104 0.00197 -0.00051
H16 -0.00006 0.00008 0.00034
H17 -0.00055 0.00055 -0.00129
H18 0.00107 -0.00110 0.00203
H19 0.00025 -0.00724 0.00285
H20 0.00156 0.00088 -0.00011
H21 -0.00485 -0.00255 -0.00737
H22 -0.00037 -0.00092 -0.00389
H23 0.00021 -0.00100 -0.00068
H24 0.00121 -0.00074 0.00435
H25 0.00348 -0.00587 0.02853
H26 -0.00017 -0.00099 0.00168
H27 -0.00125 -0.00012 -0.00083
Ca1 0.00050 0.00326 -0.00800
Ca2 0.00228 -0.00056 -0.00103
Ca3 -0.00302 -0.00313 0.00091
Ca4 -0.00004 0.00430 -0.00691
Ca5 -0.00370 0.00334 -0.01096
Rb1 0.00080 0.00043 -0.00222
Rb2 0.00007 0.00003 0.00032
Rb3 -0.00070 0.00026 0.00037
Rb4 0.00021 0.00093 -0.00018
Rb5 0.00014 -0.00073 0.00093
Rb6 0.00152 0.00020 0.00115
Rb7 -0.00005 0.00151 -0.00023
Rb8 0.00085 -0.00249 -0.00007
Rb9 -0.00007 -0.00004 -0.00044
Sn1 0.00254 -0.00121 -0.00136
Sn2 -0.00070 -0.00073 0.00202
Sn3 -0.00063 0.00106 0.00344
Sn4 0.00027 -0.00204 -0.00157

H26 moved by 0.01500 0.00002 0.00001
H1 0.00033 0.00121 0.00197
H2 -0.00138 0.00041 0.00060
H3 0.00054 0.00112 -0.00135
H4 0.00098 -0.00003 -0.00022
H5 0.00115 0.00050 -0.00034
H6 0.00073 0.00736 -0.00264
H7 -0.00136 -0.00026 0.00011
H8 -0.00034 0.00034 0.00071
H9 -0.00021 0.00010 -0.00014
H10 0.00512 -0.00022 -0.00111
H11 0.00030 -0.00008 0.00021
H12 -0.00173 0.00035 0.00031
H13 -0.00105 0.00271 0.00000
H14 0.00058 -0.00100 -0.00027
H15 -0.00087 -0.00034 0.00008
H16 -0.00070 -0.00001 0.00056
H17 -0.00034 -0.00012 -0.00040
H18 0.00011 0.00030 0.00001
H19 0.00021 -0.00727 0.00282
H20 0.00092 0.00036 -0.00015
H21 0.00108 -0.00254 0.00005
H22 0.00026 -0.00045 -0.00217
H23 -0.00160 0.00051 -0.00241
H24 0.00438 0.00146 0.00127
H25 0.00005 -0.00209 -0.00038
H26 -0.04944 0.00437 0.01725
H27 -0.00103 -0.00018 -0.00016
Ca1 0.02718 -0.00265 -0.00519
Ca2 0.00976 -0.00527 -0.00612
Ca3 -0.00343 -0.00191 0.00007
Ca4 0.00731 0.00723 -0.00241
Ca5 -0.00053 -0.00172 -0.00015
Rb1 0.00025 -0.00007 -0.00011
Rb2 0.00009 0.00013 -0.00053
Rb3 -0.00073 0.00024 -0.00035
Rb4 -0.00040 0.00033 -0.00208
Rb5 0.00016 -0.00019 -0.00040
Rb6 0.00147 0.00027 0.00044
Rb7 -0.00002 0.00141 -0.00077
Rb8 0.00127 -0.00117 0.00190
Rb9 -0.00049 -0.00016 0.00111
Sn1 0.00289 -0.00128 -0.00179
Sn2 -0.00076 -0.00078 0.00162
Sn3 -0.00092 0.00108 0.00253
Sn4 0.00021 -0.00200 -0.00193

H26 moved by -0.01500 -0.00002 -0.00001
H1 0.00026 0.00118 0.00189
H2 -0.00135 0.00041 0.00066
H3 -0.00121 -0.00090 0.00222
H4 0.00109 -0.00006 -0.00008
H5 0.00100 0.00049 -0.00023
H6 0.00066 0.00732 -0.00271
H7 -0.00140 -0.00027 0.00016
H8 -0.00041 0.00032 0.00090
H9 -0.00020 0.00024 -0.00013
H10 -0.00455 -0.00007 0.00103
H11 -0.00054 0.00039 0.00038
H12 -0.00183 0.00035 0.00043
H13 0.00114 -0.00239 -0.00094
H14 0.00063 -0.00092 -0.00023
H15 -0.00062 0.00138 -0.00056
H16 0.00051 0.00006 0.00070
H17 -0.00070 -0.00038 0.00008
H18 0.00001 0.00075 0.00035
H19 0.00028 -0.00726 0.00291
H20 -0.00004 -0.00018 -0.00058
H21 -0.00116 0.00265 -0.00163
H22 0.00039 -0.00044 -0.00188
H23 0.00218 -0.00037 0.00243
H24 -0.00429 -0.00240 -0.00099
H25 0.00004 0.00210 0.00080
H26 0.04671 -0.00402 -0.01769
H27 -0.00088 -0.00031 -0.00026
Ca1 -0.02486 0.00502 0.00757
Ca2 -0.00520 0.00430 0.00534
Ca3 -0.00218 -0.00176 0.00150
Ca4 -0.00556 -0.00257 0.00192
Ca5 0.00023 -0.00099 -0.00110
Rb1 0.00036 -0.00009 -0.00023
Rb2 0.00010 0.00013 -0.00072
Rb3 -0.00074 0.00016 -0.00079
Rb4 0.00090 0.00061 0.00018
Rb5 0.00009 -0.00055 0.00001
Rb6 0.00146 0.00027 0.00029
Rb7 -0.00003 0.00140 -0.00094
Rb8 -0.00155 -0.00012 -0.00081
Rb9 -0.00019 -0.00041 0.00070
Sn1 0.00296 -0.00131 -0.00191
Sn2 -0.00079 -0.00078 0.00155
Sn3 -0.00098 0.00104 0.00238
Sn4 0.00028 -0.00202 -0.00197

H26 moved by -0.00452 0.01430 -0.00001
H1 0.00026 0.00116 0.00185
H2 -0.00136 0.00039 0.00066
H3 -0.00032 -0.00121 0.00103
H4 0.00101 -0.00006 -0.00020
H5 0.00103 0.00043 -0.00038
H6 0.00068 0.00734 -0.00268
H7 -0.00139 -0.00026 0.00019
H8 -0.00042 0.00029 0.00103
H9 -0.00020 0.00030 -0.00008
H10 -0.00204 -0.00127 0.00044
H11 -0.00138 0.00044 0.00173
H12 -0.00175 0.00033 0.00031
H13 0.00161 0.00656 0.00050
H14 0.00063 -0.00089 -0.00022
H15 -0.00127 0.00284 -0.00064
H16 0.00080 0.00051 0.00185
H17 -0.00037 0.00123 -0.00169
H18 -0.00016 0.00172 0.00020
H19 0.00026 -0.00728 0.00288
H20 0.00117 0.00280 0.00015
H21 -0.00190 0.00177 -0.00172
H22 0.00040 -0.00038 -0.00167
H23 0.00124 -0.00198 -0.00089
H24 0.00029 -0.00047 0.00076
H25 -0.00252 0.00433 0.00223
H26 0.01848 -0.05753 -0.01078
H27 -0.00089 -0.00036 -0.00038
Ca1 -0.00969 0.01042 0.00387
Ca2 -0.00328 0.01838 0.01052
Ca3 -0.00354 -0.00406 0.00021
Ca4 0.00164 0.02031 -0.00583
Ca5 0.00109 -0.00517 0.00000
Rb1 0.00003 -0.00105 0.00013
Rb2 0.00010 -0.00011 -0.00068
Rb3 -0.00072 0.00046 -0.00087
Rb4 0.00045 0.00136 -0.00052
Rb5 0.00015 -0.00118 -0.00005
Rb6 0.00146 0.00029 0.00033
Rb7 -0.00002 0.00139 -0.00087
Rb8 -0.00077 0.00137 -0.00090
Rb9 -0.00022 -0.00016 0.00019
Sn1 0.00298 -0.00130 -0.00197
Sn2 -0.00078 -0.00078 0.00164
Sn3 -0.00101 0.00108 0.00223
Sn4 0.00026 -0.00200 -0.00190

H26 moved by 0.00452 -0.01430 0.00001
H1 0.00034 0.00123 0.00201
H2 -0.00137 0.00043 0.00059
H3 -0.00035 0.00140 -0.00012
H4 0.00106 -0.00003 -0.00010
H5 0.00111 0.00057 -0.00020
H6 0.00071 0.00734 -0.00268
H7 -0.00137 -0.00027 0.00008
H8 -0.00032 0.00037 0.00058
H9 -0.00021 0.00005 -0.00018
H10 0.00262 0.00090 -0.00056
H11 0.00111 -0.00014 -0.00112
H12 -0.00181 0.00037 0.00044
H13 -0.00147 -0.00619 -0.00140
H14 0.00058 -0.00103 -0.00029
H15 -0.00023 -0.00180 0.00016
H16 -0.00098 -0.00046 -0.00059
H17 -0.00067 -0.00175 0.00140
H18 0.00029 -0.00067 0.00015
H19 0.00023 -0.00725 0.00285
H20 -0.00029 -0.00262 -0.00091
H21 0.00184 -0.00165 0.00013
H22 0.00024 -0.00052 -0.00238
H23 -0.00066 0.00212 0.00084
H24 -0.00017 -0.00032 -0.00046
H25 0.00269 -0.00440 -0.00185
H26 -0.01860 0.05782 0.00860
H27 -0.00101 -0.00013 -0.00003
Ca1 0.00997 -0.00767 -0.00099
Ca2 0.00749 -0.01861 -0.01050
Ca3 -0.00208 0.00044 0.00136
Ca4 -0.00026 -0.01673 0.00585
Ca5 -0.00139 0.00242 -0.00124
Rb1 0.00058 0.00089 -0.00047
Rb2 0.00008 0.00037 -0.00059
Rb3 -0.00075 -0.00005 -0.00027
Rb4 0.00005 -0.00042 -0.00136
Rb5 0.00011 0.00043 -0.00034
Rb6 0.00147 0.00026 0.00041
Rb7 -0.00002 0.00143 -0.00085
Rb8 0.00048 -0.00267 0.00195
Rb9 -0.00045 -0.00042 0.00161
Sn1 0.00287 -0.00129 -0.00172
Sn2 -0.00077 -0.00078 0.00152
Sn3 -0.00089 0.00105 0.00268
Sn4 0.00023 -0.00202 -0.00200

H26 moved by -0.00016 -0.00343 0.01460
H1 0.00035 0.00124 0.00211
H2 -0.00125 0.00038 0.00084
H3 -0.00129 0.00013 0.00076
H4 0.00131 -0.00013 0.00045
H5 0.00089 0.00067 0.00046
H6 0.00069 0.00724 -0.00273
H7 -0.00146 -0.00024 0.00032
H8 -0.00059 0.00036 0.00159
H9 -0.00020 0.00038 0.00040
H10 0.00058 -0.00027 -0.00240
H11 -0.00065 0.00065 0.00043
H12 -0.00205 0.00033 0.00103
H13 -0.00079 -0.00252 -0.00378
H14 0.00057 -0.00116 -0.00028
H15 -0.00055 0.00094 -0.00132
H16 0.00031 0.00089 0.00070
H17 -0.00061 -0.00114 -0.00014
H18 -0.00007 0.00002 -0.00022
H19 0.00026 -0.00714 0.00291
H20 -0.00058 -0.00112 -0.00234
H21 0.00199 -0.00167 -0.00219
H22 0.00054 -0.00029 -0.00135
H23 -0.00309 -0.00061 0.00668
H24 0.00077 0.00179 -0.00133
H25 -0.00104 0.00297 -0.00152
H26 0.01653 0.00908 -0.03823
H27 -0.00081 -0.00004 0.00074
Ca1 -0.00725 0.00055 0.00986
Ca2 -0.00095 0.00350 0.01335
Ca3 -0.00243 -0.00198 0.00245
Ca4 -0.00108 -0.00773 0.01391
Ca5 -0.00038 -0.00109 0.00157
Rb1 0.00027 0.00055 0.00013
Rb2 0.00010 0.00020 -0.00127
Rb3 -0.00074 -0.00014 -0.00146
Rb4 -0.00058 0.00021 -0.00233
Rb5 0.00008 -0.00015 -0.00043
Rb6 0.00144 0.00021 -0.00025
Rb7 0.00001 0.00147 -0.00153
Rb8 0.00057 -0.00231 0.00540
Rb9 -0.00021 -0.00077 0.00035
Sn1 0.00317 -0.00128 -0.00225
Sn2 -0.00084 -0.00080 0.00122
Sn3 -0.00119 0.00094 0.00215
Sn4 0.00023 -0.00211 -0.00244

H26 moved by 0.00016 0.00343 -0.01460
H1 0.00024 0.00115 0.00175
H2 -0.00148 0.00044 0.00041
H3 0.00064 0.00006 0.00016
H4 0.00076 0.00003 -0.00075
H5 0.00125 0.00033 -0.00105
H6 0.00071 0.00743 -0.00263
H7 -0.00129 -0.00029 -0.00005
H8 -0.00015 0.00031 0.00002
H9 -0.00021 -0.00003 -0.00067
H10 0.00004 -0.00010 0.00225
H11 0.00041 -0.00035 0.00015
H12 -0.00151 0.00037 -0.00029
H13 0.00089 0.00284 0.00288
H14 0.00064 -0.00075 -0.00023
H15 -0.00094 0.00010 0.00084
H16 -0.00050 -0.00084 0.00055
H17 -0.00043 0.00063 -0.00019
H18 0.00019 0.00104 0.00058
H19 0.00022 -0.00739 0.00282
H20 0.00145 0.00130 0.00159
H21 -0.00207 0.00179 0.00060
H22 0.00010 -0.00060 -0.00270
H23 0.00358 0.00074 -0.00656
H24 -0.00066 -0.00260 0.00165
H25 0.00117 -0.00299 0.00196
H26 -0.01659 -0.00882 0.03729
H27 -0.00110 -0.00045 -0.00116
Ca1 0.00725 0.00212 -0.00687
Ca2 0.00538 -0.00426 -0.01408
Ca3 -0.00319 -0.00164 -0.00087
Ca4 0.00268 0.01184 -0.01425
Ca5 0.00008 -0.00164 -0.00283
Rb1 0.00034 -0.00072 -0.00049
Rb2 0.00008 0.00005 0.00002
Rb3 -0.00073 0.00054 0.00033
Rb4 0.00106 0.00073 0.00045
Rb5 0.00017 -0.00059 0.00006
Rb6 0.00150 0.00033 0.00099
Rb7 -0.00005 0.00134 -0.00019
Rb8 -0.00095 0.00116 -0.00474
Rb9 -0.00046 0.00020 0.00145
Sn1 0.00268 -0.00131 -0.00144
Sn2 -0.00071 -0.00076 0.00194
Sn3 -0.00071 0.00119 0.00275
Sn4 0.00025 -0.00191 -0.00145

H27 moved by 0.01500 0.00002 0.00001
H1 0.00040 0.00122 0.00192
H2 -0.00137 0.00045 0.00064
H3 0.00022 0.00036 0.00131
H4 0.00112 -0.00010 0.00004
H5 0.01090 0.00182 0.00718
H6 0.00044 0.00706 -0.00296
H7 -0.00182 -0.00033 -0.00018
H8 -0.00034 0.00024 0.00083
H9 -0.00022 0.00025 0.00012
H10 0.00032 -0.00013 0.00018
H11 -0.00012 0.00016 0.00055
H12 -0.00186 0.00035 0.00058
H13 0.00003 0.00019 -0.00026
H14 0.00055 -0.00068 -0.00018
H15 -0.00076 0.00049 -0.00006
H16 -0.00010 0.00003 0.00085
H17 -0.00053 -0.00027 0.00010
H18 -0.00005 0.00032 0.00031
H19 0.00102 -0.00548 0.00339
H20 0.00046 0.00006 -0.00019
H21 -0.00004 0.00002 -0.00053
H22 0.00002 -0.00033 -0.00277
H23 0.00027 0.00009 0.00027
H24 0.00014 -0.00048 0.00038
H25 -0.00003 -0.00012 0.00048
H26 -0.00035 0.00010 -0.00034
H27 -0.07380 -0.00978 -0.05938
Ca1 0.00010 0.00139 0.00077
Ca2 0.00227 -0.00052 -0.00078
Ca3 -0.00282 -0.00183 0.00041
Ca4 0.00087 0.00233 -0.00063
Ca5 -0.00017 -0.00126 -0.00103
Rb1 0.00016 -0.00030 -0.00029
Rb2 0.00010 0.00007 -0.00104
Rb3 -0.00073 0.00023 -0.00082
Rb4 0.00025 0.00049 -0.00126
Rb5 0.00011 -0.00040 -0.00052
Rb6 0.00057 0.00038 0.00149
Rb7 0.00025 0.00157 -0.00044
Rb8 0.00150 -0.00135 -0.00114
Rb9 0.00076 -0.00156 0.00214
Sn1 0.00293 -0.00091 -0.00186
Sn2 -0.00070 -0.00083 0.00157
Sn3 -0.00047 0.00138 0.00314
Sn4 0.06052 0.00563 0.04800

H27 moved by -0.01500 -0.00002 -0.00001
H1 0.00020 0.00117 0.00195
H2 -0.00137 0.00037 0.00062
H3 -0.00087 -0.00016 -0.00039
H4 0.00095 0.00001 -0.00035
H5 -0.00903 -0.00083 -0.00784
H6 0.00095 0.00759 -0.00241
H7 -0.00095 -0.00021 0.00045
H8 -0.00041 0.00042 0.00078
H9 -0.00018 0.00010 -0.00038
H10 0.00029 -0.00022 -0.00031
H11 -0.00014 0.00015 0.00004
H12 -0.00171 0.00035 0.00017
H13 0.00008 0.00017 -0.00066
H14 0.00065 -0.00123 -0.00033
H15 -0.00074 0.00054 -0.00041
H16 -0.00009 0.00003 0.00040
H17 -0.00051 -0.00024 -0.00041
H18 0.00018 0.00072 0.00005
H19 -0.00054 -0.00900 0.00235
H20 0.00041 0.00012 -0.00055
H21 -0.00004 0.00010 -0.00105
H22 0.00062 -0.00055 -0.00129
H23 0.00026 0.00004 -0.00022
H24 -0.00003 -0.00036 -0.00009
H25 0.00017 0.00007 -0.00007
H26 -0.00020 0.00002 -0.00066
H27 0.07358 0.00987 0.06201
Ca1 0.00001 0.00127 0.00214
Ca2 0.00228 -0.00050 -0.00005
Ca3 -0.00280 -0.00180 0.00115
Ca4 0.00086 0.00230 0.00017
Ca5 -0.00014 -0.00147 -0.00023
Rb1 0.00044 0.00013 -0.00006
Rb2 0.00008 0.00018 -0.00023
Rb3 -0.00074 0.00018 -0.00032
Rb4 0.00024 0.00045 -0.00063
Rb5 0.00014 -0.00035 0.00013
Rb6 0.00235 0.00017 -0.00073
Rb7 -0.00029 0.00124 -0.00127
Rb8 -0.00175 0.00006 0.00223
Rb9 -0.00138 0.00092 -0.00030
Sn1 0.00293 -0.00166 -0.00184
Sn2 -0.00085 -0.00074 0.00159
Sn3 -0.00142 0.00077 0.00177
Sn4 -0.06151 -0.01021 -0.05495

H27 moved by -0.00452 0.01430 -0.00001
H1 0.00031 0.00084 0.00174
H2 -0.00134 0.00037 0.00068
H3 -0.00044 -0.00015 0.00032
H4 0.00096 0.00028 -0.00040
H5 -0.00384 0.00000 -0.00461
H6 0.00082 0.00881 -0.00298
H7 -0.00160 -0.00168 0.00027
H8 -0.00047 0.00036 0.00113
H9 -0.00019 0.00014 -0.00012
H10 0.00028 -0.00019 -0.00005
H11 -0.00013 0.00014 0.00031
H12 -0.00174 0.00054 0.00038
H13 0.00007 0.00023 -0.00044
H14 0.00061 -0.00104 -0.00023
H15 -0.00075 0.00055 -0.00026
H16 -0.00009 0.00002 0.00064
H17 -0.00052 -0.00025 -0.00021
H18 0.00012 0.00093 0.00006
H19 0.00140 -0.00652 0.00335
H20 0.00043 0.00012 -0.00041
H21 -0.00003 0.00004 -0.00086
H22 0.00037 -0.00163 -0.00182
H23 0.00026 0.00006 0.00002
H24 0.00000 -0.00051 0.00001
H25 0.00012 -0.00004 -0.00001
H26 -0.00019 -0.00005 -0.00036
H27 0.01151 -0.01401 0.00391
Ca1 0.00005 0.00156 0.00156
Ca2 0.00228 -0.00055 -0.00050
Ca3 -0.00282 -0.00183 0.00079
Ca4 0.00086 0.00237 -0.00011
Ca5 -0.00013 -0.00150 -0.00043
Rb1 0.00034 -0.00048 -0.00003
Rb2 0.00008 0.00032 -0.00033
Rb3 -0.00074 0.00018 -0.00062
Rb4 0.00023 0.00045 -0.00098
Rb5 0.00012 -0.00035 -0.00014
Rb6 0.00199 0.00090 -0.00037
Rb7 -0.00014 0.00062 -0.00087
Rb8 -0.00160 0.00026 0.00292
Rb9 -0.00205 0.00228 -0.00003
Sn1 0.00308 -0.00100 -0.00247
Sn2 -0.00110 -0.00149 0.00189
Sn3 0.00435 0.00686 0.00683
Sn4 -0.01073 0.00402 -0.00718

H27 moved by 0.00452 -0.01430 0.00001
H1 0.00028 0.00154 0.00212
H2 -0.00139 0.00045 0.00057
H3 -0.00022 0.00035 0.00059
H4 0.00110 -0.00038 0.00009
H5 0.00596 0.00095 0.00405
H6 0.00057 0.00587 -0.00237
H7 -0.00117 0.00113 -0.00001
H8 -0.00028 0.00030 0.00049
H9 -0.00021 0.00021 -0.00015
H10 0.00032 -0.00016 -0.00008
H11 -0.00012 0.00016 0.00029
H12 -0.00182 0.00016 0.00036
H13 0.00004 0.00012 -0.00047
H14 0.00060 -0.00086 -0.00027
H15 -0.00075 0.00049 -0.00022
H16 -0.00010 0.00003 0.00062
H17 -0.00052 -0.00026 -0.00010
H18 0.00000 0.00012 0.00030
H19 -0.00087 -0.00796 0.00239
H20 0.00044 0.00006 -0.00034
H21 -0.00004 0.00008 -0.00073
H22 0.00026 0.00071 -0.00224
H23 0.00028 0.00007 0.00003
H24 0.00010 -0.00033 0.00029
H25 0.00002 -0.00001 0.00042
H26 -0.00036 0.00017 -0.00063
H27 -0.01421 0.01364 -0.00517
Ca1 0.00006 0.00110 0.00136
Ca2 0.00227 -0.00047 -0.00033
Ca3 -0.00280 -0.00180 0.00077
Ca4 0.00087 0.00226 -0.00035
Ca5 -0.00018 -0.00123 -0.00082
Rb1 0.00026 0.00031 -0.00032
Rb2 0.00010 -0.00006 -0.00093
Rb3 -0.00073 0.00022 -0.00052
Rb4 0.00026 0.00049 -0.00092
Rb5 0.00013 -0.00039 -0.00025
Rb6 0.00093 -0.00037 0.00112
Rb7 0.00010 0.00217 -0.00083
Rb8 0.00131 -0.00157 -0.00178
Rb9 0.00148 -0.00297 0.00192
Sn1 0.00277 -0.00158 -0.00123
Sn2 -0.00045 -0.00007 0.00127
Sn3 -0.00623 -0.00477 -0.00189
Sn4 0.01190 -0.00796 0.00391

H27 moved by -0.00016 -0.00343 0.01460
H1 0.00029 0.00122 0.00189
H2 -0.00140 0.00045 0.00060
H3 0.00037 0.00033 0.00152
H4 0.00130 -0.00042 0.00057
H5 -0.00371 -0.00077 -0.00503
H6 0.00008 0.00667 -0.00270
H7 -0.00127 0.00034 -0.00045
H8 -0.00025 0.00015 0.00072
H9 -0.00022 0.00046 0.00056
H10 0.00028 -0.00007 0.00064
H11 -0.00011 0.00019 0.00105
H12 -0.00199 0.00043 0.00081
H13 0.00011 0.00031 0.00020
H14 0.00061 -0.00078 -0.00016
H15 -0.00080 0.00050 0.00026
H16 -0.00010 0.00005 0.00130
H17 -0.00054 -0.00032 0.00063
H18 0.00003 0.00078 0.00035
H19 0.00061 -0.00698 0.00279
H20 0.00054 0.00004 0.00009
H21 -0.00002 -0.00005 -0.00012
H22 -0.00069 -0.00045 -0.00428
H23 0.00026 0.00010 0.00079
H24 0.00010 -0.00070 0.00068
H25 -0.00001 -0.00031 0.00079
H26 -0.00024 -0.00008 0.00038
H27 -0.05544 -0.00970 -0.07979
Ca1 0.00001 0.00167 -0.00023
Ca2 0.00229 -0.00065 -0.00175
Ca3 -0.00287 -0.00193 -0.00031
Ca4 0.00090 0.00254 -0.00135
Ca5 -0.00018 -0.00126 -0.00148
Rb1 0.00024 -0.00063 -0.00029
Rb2 0.00016 -0.00014 -0.00215
Rb3 -0.00073 0.00029 -0.00128
Rb4 0.00026 0.00057 -0.00186
Rb5 0.00010 -0.00046 -0.00118
Rb6 0.00074 -0.00087 0.00069
Rb7 0.00038 0.00208 0.00050
Rb8 -0.00215 0.00118 0.00499
Rb9 0.00017 -0.00047 0.00224
Sn1 0.00304 -0.00049 -0.00146
Sn2 -0.00030 -0.00041 0.00122
Sn3 -0.00222 -0.00181 0.00268
Sn4 0.06237 0.00942 0.07694

H27 moved by 0.00016 0.00343 -0.01460
H1 0.00030 0.00117 0.00198
H2 -0.00132 0.00036 0.00066
H3 -0.00102 -0.00013 -0.00061
H4 0.00077 0.00033 -0.00088
H5 0.00599 0.00181 0.00446
H6 0.00131 0.00799 -0.00265
H7 -0.00149 -0.00088 0.00072
H8 -0.00049 0.00052 0.00090
H9 -0.00019 -0.00011 -0.00082
H10 0.00032 -0.00028 -0.00077
H11 -0.00015 0.00011 -0.00045
H12 -0.00158 0.00027 -0.00005
H13 0.00000 0.00005 -0.00112
H14 0.00060 -0.00113 -0.00035
H15 -0.00070 0.00054 -0.00074
H16 -0.00009 0.00000 -0.00004
H17 -0.00050 -0.00020 -0.00093
H18 0.00009 0.00027 0.00000
H19 -0.00013 -0.00757 0.00294
H20 0.00034 0.00014 -0.00083
H21 -0.00006 0.00017 -0.00146
H22 0.00132 -0.00047 0.00021
H23 0.00027 0.00003 -0.00074
H24 0.00000 -0.00015 -0.00039
H25 0.00015 0.00026 -0.00038
H26 -0.00031 0.00020 -0.00136
H27 0.05655 0.01011 0.08112
Ca1 0.00009 0.00099 0.00314
Ca2 0.00226 -0.00038 0.00091
Ca3 -0.00276 -0.00170 0.00187
Ca4 0.00083 0.00210 0.00089
Ca5 -0.00013 -0.00146 0.00022
Rb1 0.00037 0.00047 -0.00004
Rb2 0.00002 0.00040 0.00088
Rb3 -0.00074 0.00012 0.00013
Rb4 0.00023 0.00037 -0.00003
Rb5 0.00015 -0.00028 0.00079
Rb6 0.00219 0.00141 0.00003
Rb7 -0.00042 0.00074 -0.00223
Rb8 0.00175 -0.00236 -0.00363
Rb9 -0.00079 -0.00015 -0.00040
Sn1 0.00281 -0.00208 -0.00224
Sn2 -0.00126 -0.00116 0.00194
Sn3 0.00036 0.00400 0.00225
Sn4 -0.06498 -0.01446 -0.08290

Ca1 moved by 0.01500 0.00002 0.00001
H1 0.00029 0.00121 0.00194
H2 -0.00136 0.00040 0.00064
H3 0.00551 0.00142 -0.00184
H4 0.00105 -0.00004 -0.00014
H5 0.00101 0.00046 -0.00026
H6 0.00067 0.00736 -0.00277
H7 -0.00135 -0.00025 0.00019
H8 -0.00037 0.00032 0.00082
H9 -0.00022 0.00017 -0.00006
H10 0.01033 0.01044 0.00858
H11 -0.00057 -0.00023 0.00004
H12 -0.00181 0.00036 0.00040
H13 0.00020 0.00466 0.00090
H14 0.00061 -0.00093 -0.00031
H15 -0.00147 0.00018 -0.00046
H16 0.00011 0.00013 0.00111
H17 -0.00043 -0.00058 0.00000
H18 0.00050 0.00059 -0.00012
H19 0.00028 -0.00731 0.00296
H20 0.00020 0.00106 -0.00067
H21 0.00680 0.00026 -0.00086
H22 0.00019 -0.00044 -0.00204
H23 -0.00261 -0.00032 0.00035
H24 0.01834 -0.01428 -0.00267
H25 0.00851 0.00402 0.00076
H26 0.02455 -0.00188 -0.00789
H27 -0.00091 -0.00024 -0.00024
Ca1 -0.10051 -0.00577 0.00728
Ca2 0.01125 0.00078 -0.00061
Ca3 -0.00456 -0.00080 0.00059
Ca4 0.01904 0.00712 -0.00465
Ca5 -0.00224 -0.00565 -0.00024
Rb1 0.00026 0.00046 -0.00026
Rb2 0.00007 0.00013 -0.00071
Rb3 -0.00072 0.00022 -0.00060
Rb4 -0.00109 0.00059 -0.00026
Rb5 0.00021 -0.00050 -0.00032
Rb6 0.00147 0.00027 0.00032
Rb7 -0.00003 0.00141 -0.00088
Rb8 0.00947 -0.00107 0.00149
Rb9 -0.00210 -0.00071 0.00033
Sn1 0.00293 -0.00128 -0.00187
Sn2 -0.00078 -0.00077 0.00155
Sn3 -0.00098 0.00103 0.00243
Sn4 0.00025 -0.00203 -0.00197

Ca1 moved by -0.01500 -0.00002 -0.00001
H1 0.00031 0.00117 0.00192
H2 -0.00137 0.00042 0.00061
H3 -0.00625 -0.00130 0.00293
H4 0.00102 -0.00005 -0.00017
H5 0.00114 0.00054 -0.00032
H6 0.00073 0.00732 -0.00258
H7 -0.00141 -0.00028 0.00008
H8 -0.00037 0.00034 0.00079
H9 -0.00018 0.00018 -0.00020
H10 -0.00978 -0.01051 -0.00848
H11 0.00033 0.00053 0.00056
H12 -0.00175 0.00034 0.00034
H13 -0.00014 -0.00435 -0.00184
H14 0.00060 -0.00099 -0.00020
H15 -0.00002 0.00086 -0.00002
H16 -0.00030 -0.00008 0.00015
H17 -0.00061 0.00008 -0.00032
H18 -0.00038 0.00044 0.00047
H19 0.00020 -0.00723 0.00277
H20 0.00067 -0.00088 -0.00005
H21 -0.00688 -0.00005 -0.00079
H22 0.00045 -0.00046 -0.00202
H23 0.00316 0.00044 -0.00034
H24 -0.01752 0.01252 0.00277
H25 -0.00852 -0.00430 -0.00041
H26 -0.02748 0.00230 0.00744
H27 -0.00100 -0.00025 -0.00017
Ca1 0.10275 0.00913 -0.00513
Ca2 -0.00676 -0.00168 -0.00009
Ca3 -0.00106 -0.00289 0.00096
Ca4 -0.01742 -0.00283 0.00435
Ca5 0.00193 0.00300 -0.00103
Rb1 0.00033 -0.00062 -0.00007
Rb2 0.00011 0.00012 -0.00055
Rb3 -0.00075 0.00019 -0.00054
Rb4 0.00159 0.00036 -0.00165
Rb5 0.00004 -0.00024 -0.00007
Rb6 0.00146 0.00028 0.00041
Rb7 -0.00001 0.00140 -0.00084
Rb8 -0.00973 -0.00016 -0.00053
Rb9 0.00143 0.00014 0.00150
Sn1 0.00292 -0.00130 -0.00183
Sn2 -0.00077 -0.00079 0.00162
Sn3 -0.00091 0.00110 0.00248
Sn4 0.00023 -0.00200 -0.00193

Ca1 moved by -0.00452 0.01430 -0.00001
H1 0.00034 0.00129 0.00212
H2 -0.00137 0.00043 0.00058
H3 -0.00039 0.01200 -0.00946
H4 0.00105 -0.00002 -0.00006
H5 0.00101 0.00073 0.00001
H6 0.00063 0.00731 -0.00282
H7 -0.00139 -0.00030 -0.00007
H8 -0.00030 0.00036 0.00056
H9 -0.00019 -0.00004 -0.00005
H10 0.00788 0.01563 0.00951
H11 -0.00020 -0.00033 -0.00095
H12 -0.00181 0.00038 0.00047
H13 0.00519 -0.00976 -0.00299
H14 0.00056 -0.00108 -0.00037
H15 -0.00018 -0.00294 -0.00051
H16 0.00006 -0.00070 -0.00136
H17 -0.00050 -0.00184 0.00047
H18 0.00027 -0.00242 0.00009
H19 0.00032 -0.00720 0.00301
H20 0.00019 -0.00341 0.00034
H21 -0.00156 0.00822 -0.00187
H22 0.00017 -0.00074 -0.00294
H23 0.00071 0.00250 -0.00005
H24 -0.01580 0.02204 0.00265
H25 0.00061 0.01061 0.00094
H26 -0.01192 0.00854 0.00288
H27 -0.00091 0.00000 0.00019
Ca1 0.02311 -0.09255 -0.00075
Ca2 -0.00323 -0.00064 0.00494
Ca3 -0.00047 0.00515 0.00542
Ca4 0.00159 0.00480 -0.00645
Ca5 -0.00374 0.02378 -0.00218
Rb1 0.00121 0.00528 -0.00204
Rb2 0.00011 0.00036 -0.00061
Rb3 -0.00077 -0.00004 -0.00031
Rb4 0.00073 -0.00166 -0.00056
Rb5 0.00005 0.00082 -0.00060
Rb6 0.00147 0.00017 0.00041
Rb7 -0.00004 0.00155 -0.00093
Rb8 -0.00400 -0.00318 -0.00319
Rb9 0.00001 0.00011 0.00579
Sn1 0.00282 -0.00121 -0.00171
Sn2 -0.00077 -0.00074 0.00149
Sn3 -0.00079 0.00089 0.00308
Sn4 0.00024 -0.00212 -0.00209

Ca1 moved by 0.00452 -0.01430 0.00001
H1 0.00026 0.00110 0.00174
H2 -0.00136 0.00039 0.00067
H3 -0.00019 -0.01181 0.01016
H4 0.00101 -0.00007 -0.00024
H5 0.00114 0.00027 -0.00059
H6 0.00077 0.00737 -0.00253
H7 -0.00136 -0.00023 0.00034
H8 -0.00045 0.00030 0.00105
H9 -0.00022 0.00039 -0.00021
H10 -0.00698 -0.01577 -0.00933
H11 -0.00006 0.00064 0.00155
H12 -0.00175 0.00032 0.00027
H13 -0.00501 0.01001 0.00201
H14 0.00065 -0.00083 -0.00013
H15 -0.00129 0.00398 0.00001
H16 -0.00024 0.00076 0.00259
H17 -0.00055 0.00132 -0.00079
H18 -0.00014 0.00347 0.00029
H19 0.00017 -0.00733 0.00272
H20 0.00067 0.00356 -0.00107
H21 0.00145 -0.00850 0.00059
H22 0.00047 -0.00016 -0.00110
H23 -0.00018 -0.00237 0.00011
H24 0.01711 -0.02396 -0.00261
H25 -0.00073 -0.01117 -0.00066
H26 0.01107 -0.00850 -0.00381
H27 -0.00100 -0.00049 -0.00061
Ca1 -0.02410 0.09757 0.00356
Ca2 0.00764 -0.00045 -0.00571
Ca3 -0.00510 -0.00872 -0.00375
Ca4 0.00023 -0.00010 0.00597
Ca5 0.00347 -0.02691 0.00093
Rb1 -0.00059 -0.00539 0.00166
Rb2 0.00007 -0.00010 -0.00065
Rb3 -0.00070 0.00044 -0.00082
Rb4 -0.00024 0.00260 -0.00136
Rb5 0.00020 -0.00156 0.00022
Rb6 0.00146 0.00037 0.00033
Rb7 0.00000 0.00126 -0.00078
Rb8 0.00370 0.00182 0.00428
Rb9 -0.00070 -0.00066 -0.00401
Sn1 0.00303 -0.00137 -0.00199
Sn2 -0.00078 -0.00082 0.00167
Sn3 -0.00111 0.00124 0.00182
Sn4 0.00025 -0.00190 -0.00181

Ca1 moved by -0.00016 -0.00343 0.01460
H1 0.00027 0.00110 0.00162
H2 -0.00161 0.00046 0.00018
H3 -0.00396 -0.01469 0.03491
H4 0.00061 0.00006 -0.00135
H5 0.00167 0.00034 -0.00169
H6 0.00084 0.00740 -0.00233
H7 -0.00124 -0.00034 -0.00029
H8 0.00004 0.00023 -0.00100
H9 -0.00022 0.00007 -0.00151
H10 0.00740 0.00917 0.01512
H11 -0.00002 -0.00037 0.00019
H12 -0.00137 0.00037 -0.00103
H13 -0.00033 -0.00001 0.00417
H14 0.00066 -0.00075 -0.00002
H15 -0.00093 0.00088 0.00112
H16 0.00027 -0.00139 0.00021
H17 -0.00055 0.00058 -0.00044
H18 0.00014 0.00151 0.00204
H19 0.00009 -0.00732 0.00252
H20 0.00056 0.00037 0.00175
H21 -0.00158 -0.00437 0.00993
H22 -0.00018 -0.00078 -0.00321
H23 0.00034 -0.00055 -0.00113
H24 -0.00066 -0.00166 0.00961
H25 0.00016 -0.00072 0.00995
H26 -0.00582 -0.00128 0.00770
H27 -0.00163 -0.00041 -0.00202
Ca1 0.00875 0.02398 -0.09626
Ca2 -0.00013 0.00447 -0.00181
Ca3 -0.00283 -0.00017 -0.00079
Ca4 -0.00499 -0.00727 -0.00331
Ca5 0.00114 -0.00679 -0.00771
Rb1 0.00000 -0.00309 -0.00099
Rb2 0.00008 0.00006 0.00075
Rb3 -0.00072 0.00048 0.00110
Rb4 0.00091 0.00180 0.00773
Rb5 0.00017 -0.00111 0.00115
Rb6 0.00152 0.00037 0.00166
Rb7 -0.00005 0.00130 0.00042
Rb8 0.00232 -0.00362 0.00363
Rb9 -0.00066 0.00424 0.00627
Sn1 0.00242 -0.00137 -0.00099
Sn2 -0.00067 -0.00072 0.00223
Sn3 -0.00046 0.00134 0.00294
Sn4 0.00027 -0.00177 -0.00104

Ca1 moved by 0.00016 0.00343 -0.01460
H1 0.00033 0.00129 0.00225
H2 -0.00112 0.00036 0.00108
H3 0.00361 0.01599 -0.03602
H4 0.00146 -0.00015 0.00104
H5 0.00048 0.00065 0.00111
H6 0.00056 0.00728 -0.00302
H7 -0.00151 -0.00019 0.00056
H8 -0.00078 0.00043 0.00260
H9 -0.00019 0.00028 0.00125
H10 -0.00665 -0.00925 -0.01530
H11 -0.00024 0.00066 0.00043
H12 -0.00219 0.00033 0.00178
H13 0.00042 0.00040 -0.00509
H14 0.00055 -0.00116 -0.00049
H15 -0.00057 0.00016 -0.00159
H16 -0.00044 0.00141 0.00106
H17 -0.00050 -0.00109 0.00014
H18 -0.00001 -0.00046 -0.00171
H19 0.00039 -0.00721 0.00321
H20 0.00032 -0.00018 -0.00248
H21 0.00139 0.00373 -0.01085
H22 0.00082 -0.00011 -0.00085
H23 0.00020 0.00067 0.00118
H24 0.00060 0.00100 -0.00929
H25 0.00003 0.00075 -0.00952
H26 0.00540 0.00141 -0.00880
H27 -0.00027 -0.00008 0.00161
Ca1 -0.00894 -0.02223 0.10078
Ca2 0.00465 -0.00543 0.00088
Ca3 -0.00278 -0.00346 0.00230
Ca4 0.00671 0.01183 0.00274
Ca5 -0.00146 0.00409 0.00646
Rb1 0.00061 0.00295 0.00066
Rb2 0.00010 0.00019 -0.00202
Rb3 -0.00075 -0.00006 -0.00224
Rb4 -0.00041 -0.00084 -0.00951
Rb5 0.00008 0.00036 -0.00155
Rb6 0.00141 0.00017 -0.00092
Rb7 0.00001 0.00151 -0.00214
Rb8 -0.00263 0.00236 -0.00253
Rb9 -0.00001 -0.00487 -0.00452
Sn1 0.00343 -0.00122 -0.00270
Sn2 -0.00088 -0.00084 0.00093
Sn3 -0.00144 0.00079 0.00197
Sn4 0.00021 -0.00226 -0.00286

Ca2 moved by 0.01500 0.00002 0.00001
H1 0.00028 0.00117 0.00189
H2 -0.00131 0.00042 0.00057
H3 -0.00114 0.00005 -0.00014
H4 0.00104 -0.00005 -0.00012
H5 0.00107 0.00051 -0.00024
H6 0.00070 0.00731 -0.00265
H7 -0.00138 -0.00027 0.00015
H8 -0.00053 0.00031 0.00089
H9 0.00025 0.00015 -0.00012
H10 0.02056 0.00313 0.00654
H11 0.01097 -0.00183 -0.00482
H12 -0.00176 0.00036 0.00036
H13 0.01241 0.00566 -0.00635
H14 0.00062 -0.00095 -0.00021
H15 0.00645 -0.00112 0.00022
H16 0.01593 0.00546 0.00990
H17 -0.00125 -0.00022 -0.00031
H18 0.00052 0.00012 0.00048
H19 0.00023 -0.00724 0.00285
H20 -0.00042 -0.00038 -0.00036
H21 -0.00066 0.00047 -0.00093
H22 0.00037 -0.00044 -0.00192
H23 0.00775 0.00035 -0.00064
H24 0.00031 -0.00096 -0.00023
H25 -0.00031 0.00016 0.00024
H26 0.00718 -0.00322 -0.00445
H27 -0.00096 -0.00025 -0.00019
Ca1 0.00905 -0.00158 -0.00163
Ca2 -0.12192 -0.00444 0.00389
Ca3 0.03153 -0.00370 0.00050
Ca4 -0.00074 0.00132 -0.00013
Ca5 -0.00197 0.00123 -0.00154
Rb1 0.00109 -0.00044 0.00016
Rb2 0.00059 0.00011 -0.00061
Rb3 -0.00208 0.00018 -0.00029
Rb4 0.00761 0.00118 -0.00165
Rb5 -0.00127 -0.00015 -0.00015
Rb6 0.00147 0.00028 0.00033
Rb7 0.00000 0.00141 -0.00091
Rb8 -0.00132 -0.00083 0.00057
Rb9 -0.00030 -0.00019 0.00088
Sn1 0.00288 -0.00132 -0.00185
Sn2 -0.00080 -0.00081 0.00160
Sn3 -0.00099 0.00106 0.00240
Sn4 0.00026 -0.00201 -0.00197

Ca2 moved by -0.01500 -0.00002 -0.00001
H1 0.00031 0.00121 0.00197
H2 -0.00142 0.00040 0.00068
H3 0.00050 0.00015 0.00106
H4 0.00103 -0.00005 -0.00019
H5 0.00107 0.00048 -0.00034
H6 0.00069 0.00736 -0.00271
H7 -0.00137 -0.00026 0.00012
H8 -0.00021 0.00035 0.00072
H9 -0.00066 0.00020 -0.00014
H10 -0.02194 -0.00384 -0.00715
H11 -0.01156 0.00234 0.00580
H12 -0.00180 0.00035 0.00038
H13 -0.01189 -0.00491 0.00495
H14 0.00059 -0.00096 -0.00030
H15 -0.00799 0.00221 -0.00070
H16 -0.01553 -0.00503 -0.00799
H17 0.00021 -0.00032 -0.00001
H18 -0.00040 0.00094 -0.00012
H19 0.00025 -0.00729 0.00289
H20 0.00130 0.00055 -0.00036
H21 0.00060 -0.00033 -0.00065
H22 0.00027 -0.00045 -0.00213
H23 -0.00722 -0.00014 0.00064
H24 -0.00021 0.00013 0.00054
H25 0.00045 -0.00020 0.00017
H26 -0.00777 0.00329 0.00339
H27 -0.00094 -0.00025 -0.00022
Ca1 -0.00897 0.00412 0.00441
Ca2 0.12798 0.00237 -0.00470
Ca3 -0.03726 0.00061 0.00113
Ca4 0.00248 0.00335 -0.00033
Ca5 0.00167 -0.00399 0.00028
Rb1 -0.00050 0.00028 -0.00051
Rb2 -0.00041 0.00014 -0.00066
Rb3 0.00061 0.00024 -0.00088
Rb4 -0.00715 -0.00031 -0.00012
Rb5 0.00152 -0.00062 -0.00024
Rb6 0.00147 0.00027 0.00040
Rb7 -0.00004 0.00140 -0.00080
Rb8 0.00106 -0.00047 0.00052
Rb9 -0.00038 -0.00038 0.00092
Sn1 0.00297 -0.00126 -0.00185
Sn2 -0.00075 -0.00076 0.00157
Sn3 -0.00091 0.00107 0.00251
Sn4 0.00023 -0.00201 -0.00193

Ca2 moved by -0.00452 0.01430 -0.00001
H1 0.00022 0.00113 0.00175
H2 -0.00142 0.00046 0.00065
H3 -0.00022 0.00100 0.00009
H4 0.00122 -0.00023 0.00013
H5 0.00109 0.00048 -0.00039
H6 0.00069 0.00729 -0.00261
H7 -0.00139 -0.00029 0.00014
H8 -0.00029 0.00058 0.00059
H9 -0.00035 0.00042 -0.00091
H10 -0.00252 0.00757 -0.00101
H11 -0.00601 0.01049 0.00395
H12 -0.00198 0.00015 0.00067
H13 0.00020 0.01107 -0.00106
H14 0.00066 -0.00086 -0.00013
H15 -0.00514 0.01065 -0.00099
H16 0.00044 0.00810 0.00187
H17 -0.00016 -0.00322 -0.00051
H18 -0.00027 -0.00005 0.00140
H19 0.00024 -0.00722 0.00284
H20 0.00153 -0.00212 0.00001
H21 0.00081 -0.00398 -0.00101
H22 0.00032 -0.00058 -0.00203
H23 -0.00214 0.01719 -0.00424
H24 -0.00108 -0.00326 -0.00106
H25 0.00053 -0.00243 -0.00030
H26 -0.00693 0.01769 0.00806
H27 -0.00096 -0.00029 -0.00036
Ca1 -0.00148 0.00247 0.00725
Ca2 0.03703 -0.10711 -0.01001
Ca3 -0.01576 0.00232 0.00194
Ca4 -0.00061 0.02178 0.00295
Ca5 0.00256 0.00832 -0.00536
Rb1 -0.00021 0.00020 -0.00156
Rb2 -0.00007 0.00069 -0.00010
Rb3 -0.00034 -0.00184 -0.00215
Rb4 -0.00156 0.00092 -0.00492
Rb5 0.00081 0.00579 0.00407
Rb6 0.00147 0.00029 0.00046
Rb7 -0.00002 0.00134 -0.00094
Rb8 -0.00002 -0.00192 0.00130
Rb9 -0.00034 0.00005 0.00119
Sn1 0.00294 -0.00134 -0.00169
Sn2 -0.00080 -0.00082 0.00148
Sn3 -0.00094 0.00109 0.00243
Sn4 0.00025 -0.00200 -0.00187

Ca2 moved by 0.00452 -0.01430 0.00001
H1 0.00038 0.00126 0.00211
H2 -0.00131 0.00036 0.00061
H3 -0.00044 -0.00081 0.00081
H4 0.00085 0.00013 -0.00044
H5 0.00106 0.00051 -0.00018
H6 0.00070 0.00739 -0.00274
H7 -0.00137 -0.00024 0.00013
H8 -0.00045 0.00008 0.00102
H9 -0.00005 -0.00006 0.00064
H10 0.00331 -0.00793 0.00092
H11 0.00553 -0.01005 -0.00309
H12 -0.00158 0.00055 0.00007
H13 -0.00008 -0.01072 0.00011
H14 0.00055 -0.00105 -0.00038
H15 0.00316 -0.00835 0.00022
H16 -0.00072 -0.00815 -0.00072
H17 -0.00089 0.00269 0.00019
H18 0.00039 0.00111 -0.00104
H19 0.00024 -0.00731 0.00290
H20 -0.00066 0.00232 -0.00074
H21 -0.00090 0.00413 -0.00057
H22 0.00032 -0.00031 -0.00202
H23 0.00266 -0.01820 0.00486
H24 0.00119 0.00242 0.00138
H25 -0.00038 0.00238 0.00072
H26 0.00676 -0.01838 -0.00982
H27 -0.00095 -0.00020 -0.00006
Ca1 0.00161 0.00020 -0.00443
Ca2 -0.03203 0.10689 0.00963
Ca3 0.00986 -0.00597 -0.00036
Ca4 0.00234 -0.01749 -0.00348
Ca5 -0.00286 -0.01094 0.00402
Rb1 0.00081 -0.00037 0.00121
Rb2 0.00026 -0.00044 -0.00117
Rb3 -0.00113 0.00226 0.00099
Rb4 0.00210 0.00004 0.00307
Rb5 -0.00055 -0.00647 -0.00438
Rb6 0.00147 0.00025 0.00028
Rb7 -0.00002 0.00147 -0.00078
Rb8 -0.00026 0.00062 -0.00019
Rb9 -0.00034 -0.00063 0.00061
Sn1 0.00291 -0.00125 -0.00201
Sn2 -0.00075 -0.00074 0.00168
Sn3 -0.00096 0.00103 0.00248
Sn4 0.00023 -0.00202 -0.00202

Ca2 moved by -0.00016 -0.00343 0.01460
H1 0.00046 0.00130 0.00215
H2 -0.00152 0.00052 0.00006
H3 -0.00058 -0.00060 -0.00087
H4 0.00065 0.00020 -0.00097
H5 0.00143 0.00033 -0.00130
H6 0.00075 0.00762 -0.00272
H7 -0.00118 -0.00024 -0.00032
H8 0.00018 0.00035 -0.00102
H9 -0.00027 -0.00076 -0.00112
H10 0.00549 -0.00100 0.00997
H11 -0.00702 0.00123 0.01533
H12 -0.00145 0.00050 -0.00047
H13 -0.00774 -0.00731 0.01410
H14 0.00051 -0.00096 -0.00050
H15 -0.00104 -0.00213 0.00833
H16 0.01084 0.00322 0.01859
H17 -0.00100 -0.00014 0.00257
H18 0.00041 0.00199 -0.00164
H19 0.00018 -0.00758 0.00282
H20 0.00107 0.00112 0.00133
H21 -0.00003 0.00095 0.00192
H22 -0.00023 -0.00062 -0.00389
H23 -0.00020 -0.01158 0.01461
H24 0.00004 -0.00127 0.00065
H25 -0.00008 -0.00022 0.00076
H26 -0.00478 0.00484 0.01337
H27 -0.00130 -0.00043 -0.00155
Ca1 -0.00059 0.00663 0.00025
Ca2 0.00819 0.01662 -0.09672
Ca3 -0.00311 -0.00108 -0.01153
Ca4 0.00134 0.00033 -0.00687
Ca5 -0.00115 -0.00958 0.00038
Rb1 0.00066 -0.00117 0.00180
Rb2 0.00001 0.00065 0.00032
Rb3 -0.00058 -0.00073 0.00866
Rb4 -0.00084 -0.00338 0.00043
Rb5 0.00014 0.00261 -0.00118
Rb6 0.00153 0.00041 0.00156
Rb7 -0.00008 0.00126 0.00046
Rb8 -0.00036 0.00107 0.00678
Rb9 -0.00035 -0.00024 0.00226
Sn1 0.00234 -0.00138 -0.00089
Sn2 -0.00065 -0.00079 0.00201
Sn3 -0.00036 0.00129 0.00344
Sn4 0.00027 -0.00186 -0.00131

Ca2 moved by 0.00016 0.00343 -0.01460
H1 0.00014 0.00109 0.00172
H2 -0.00121 0.00030 0.00119
H3 -0.00007 0.00081 0.00175
H4 0.00142 -0.00029 0.00066
H5 0.00072 0.00067 0.00073
H6 0.00064 0.00705 -0.00263
H7 -0.00157 -0.00029 0.00059
H8 -0.00092 0.00031 0.00263
H9 -0.00013 0.00109 0.00085
H10 -0.00484 0.00066 -0.01005
H11 0.00632 -0.00066 -0.01430
H12 -0.00211 0.00021 0.00122
H13 0.00847 0.00813 -0.01551
H14 0.00071 -0.00096 -0.00001
H15 -0.00050 0.00336 -0.00887
H16 -0.01058 -0.00291 -0.01704
H17 -0.00004 -0.00037 -0.00286
H18 -0.00029 -0.00098 0.00200
H19 0.00031 -0.00695 0.00291
H20 -0.00020 -0.00093 -0.00208
H21 -0.00003 -0.00083 -0.00350
H22 0.00087 -0.00028 -0.00017
H23 0.00074 0.01099 -0.01426
H24 0.00006 0.00044 -0.00037
H25 0.00022 0.00017 -0.00037
H26 0.00438 -0.00498 -0.01451
H27 -0.00060 -0.00006 0.00114
Ca1 0.00068 -0.00400 0.00273
Ca2 -0.00447 -0.01780 0.09547
Ca3 -0.00249 -0.00263 0.01309
Ca4 0.00039 0.00434 0.00642
Ca5 0.00089 0.00697 -0.00161
Rb1 -0.00007 0.00103 -0.00213
Rb2 0.00018 -0.00040 -0.00159
Rb3 -0.00089 0.00113 -0.00965
Rb4 0.00131 0.00428 -0.00235
Rb5 0.00011 -0.00334 0.00075
Rb6 0.00141 0.00014 -0.00082
Rb7 0.00004 0.00155 -0.00217
Rb8 0.00009 -0.00241 -0.00576
Rb9 -0.00033 -0.00034 -0.00044
Sn1 0.00350 -0.00121 -0.00280
Sn2 -0.00090 -0.00077 0.00115
Sn3 -0.00153 0.00084 0.00147
Sn4 0.00022 -0.00217 -0.00259

Ca3 moved by 0.01500 0.00002 0.00001
H1 0.00031 0.00121 0.00195
H2 -0.00142 0.00040 0.00067
H3 0.00007 -0.00014 0.00062
H4 0.00104 -0.00003 -0.00014
H5 0.00109 0.00048 -0.00036
H6 0.00070 0.00736 -0.00269
H7 -0.00137 -0.00026 0.00012
H8 -0.00016 0.00037 0.00066
H9 -0.00069 0.00018 -0.00011
H10 0.00762 -0.00361 -0.00150
H11 0.01428 -0.00401 0.00696
H12 -0.00179 0.00035 0.00031
H13 0.00886 0.00173 0.00293
H14 0.00060 -0.00096 -0.00027
H15 0.02229 0.00468 -0.00808
H16 0.01711 0.00716 -0.00765
H17 0.00618 -0.00003 0.00035
H18 -0.00049 0.00102 0.00008
H19 0.00024 -0.00729 0.00287
H20 0.00840 -0.00184 0.00187
H21 -0.00055 -0.00056 -0.00063
H22 0.00027 -0.00046 -0.00213
H23 -0.00063 0.00010 0.00010
H24 -0.00029 -0.00027 0.00037
H25 0.00025 -0.00013 0.00040
H26 -0.00090 -0.00090 -0.00033
H27 -0.00096 -0.00026 -0.00027
Ca1 -0.00170 0.00322 0.00185
Ca2 0.03672 -0.00334 -0.00098
Ca3 -0.13077 -0.00188 0.00022
Ca4 -0.00154 0.00568 -0.00095
Ca5 0.00831 -0.00658 0.00492
Rb1 -0.00101 -0.00018 -0.00082
Rb2 -0.00074 0.00016 -0.00062
Rb3 -0.00007 0.00027 -0.00081
Rb4 -0.00107 0.00044 -0.00080
Rb5 0.00880 -0.00004 0.00020
Rb6 0.00147 0.00029 0.00041
Rb7 -0.00004 0.00139 -0.00080
Rb8 0.00038 -0.00043 0.00080
Rb9 -0.00034 -0.00030 0.00092
Sn1 0.00299 -0.00127 -0.00183
Sn2 -0.00078 -0.00079 0.00159
Sn3 -0.00090 0.00109 0.00250
Sn4 0.00024 -0.00200 -0.00191

Ca3 moved by -0.01500 -0.00002 -0.00001
H1 0.00029 0.00118 0.00191
H2 -0.00131 0.00042 0.00059
H3 -0.00073 0.00034 0.00029
H4 0.00103 -0.00007 -0.00017
H5 0.00106 0.00052 -0.00022
H6 0.00070 0.00732 -0.00267
H7 -0.00138 -0.00027 0.00015
H8 -0.00058 0.00029 0.00095
H9 0.00028 0.00018 -0.00017
H10 -0.00702 0.00323 0.00136
H11 -0.01408 0.00400 -0.00588
H12 -0.00177 0.00035 0.00043
H13 -0.00926 -0.00159 -0.00439
H14 0.00061 -0.00095 -0.00024
H15 -0.02196 -0.00319 0.00705
H16 -0.01796 -0.00761 0.00952
H17 -0.00722 -0.00059 -0.00072
H18 0.00061 0.00004 0.00027
H19 0.00024 -0.00724 0.00287
H20 -0.00748 0.00194 -0.00259
H21 0.00047 0.00065 -0.00095
H22 0.00037 -0.00043 -0.00192
H23 0.00116 0.00005 -0.00007
H24 0.00039 -0.00056 -0.00007
H25 -0.00011 0.00008 0.00001
H26 0.00035 0.00103 -0.00064
H27 -0.00094 -0.00023 -0.00015
Ca1 0.00181 -0.00055 0.00106
Ca2 -0.03207 0.00180 0.00011
Ca3 0.12396 -0.00062 0.00146
Ca4 0.00321 -0.00106 0.00050
Ca5 -0.00861 0.00393 -0.00633
Rb1 0.00161 0.00001 0.00047
Rb2 0.00092 0.00009 -0.00065
Rb3 -0.00139 0.00013 -0.00034
Rb4 0.00156 0.00053 -0.00109
Rb5 -0.00852 -0.00063 -0.00045
Rb6 0.00147 0.00026 0.00033
Rb7 0.00000 0.00142 -0.00092
Rb8 -0.00065 -0.00086 0.00029
Rb9 -0.00034 -0.00028 0.00088
Sn1 0.00286 -0.00131 -0.00186
Sn2 -0.00078 -0.00077 0.00158
Sn3 -0.00100 0.00104 0.00240
Sn4 0.00025 -0.00202 -0.00199

Ca3 moved by -0.00452 0.01430 -0.00001
H1 0.00027 0.00118 0.00187
H2 -0.00135 0.00037 0.00077
H3 -0.00071 -0.00031 -0.00070
H4 0.00085 -0.00031 -0.00043
H5 0.00109 0.00050 -0.00034
H6 0.00072 0.00728 -0.00259
H7 -0.00140 -0.00028 0.00019
H8 -0.00053 0.00023 0.00178
H9 -0.00004 0.00101 -0.00033
H10 -0.00537 0.01398 0.00274
H11 -0.00840 0.01194 -0.00440
H12 -0.00153 0.00001 0.00008
H13 -0.00070 0.01005 -0.00083
H14 0.00061 -0.00094 -0.00019
H15 -0.00310 0.00834 -0.00012
H16 0.00238 0.00901 -0.00204
H17 -0.00279 0.01886 0.00476
H18 0.00015 0.00122 0.00060
H19 0.00024 -0.00720 0.00283
H20 -0.00530 0.01962 -0.01111
H21 -0.00002 -0.00296 -0.00037
H22 0.00042 -0.00040 -0.00167
H23 0.00086 -0.00304 0.00028
H24 0.00070 -0.00283 0.00053
H25 -0.00075 -0.00196 0.00098
H26 -0.00015 -0.00193 -0.00124
H27 -0.00097 -0.00026 -0.00031
Ca1 0.00158 0.00799 0.00464
Ca2 -0.01001 0.00377 0.00130
Ca3 0.03468 -0.11846 0.01771
Ca4 0.00375 0.02090 -0.00504
Ca5 -0.00571 0.00059 -0.00804
Rb1 0.00059 -0.00157 -0.00038
Rb2 0.00036 -0.00102 0.00061
Rb3 -0.00086 0.00065 -0.00139
Rb4 0.00061 0.00845 -0.00529
Rb5 -0.00219 -0.00061 0.00380
Rb6 0.00146 0.00018 0.00039
Rb7 0.00000 0.00149 -0.00090
Rb8 -0.00054 -0.00056 0.00125
Rb9 -0.00035 -0.00003 0.00066
Sn1 0.00306 -0.00114 -0.00243
Sn2 -0.00077 -0.00082 0.00206
Sn3 -0.00108 0.00101 0.00226
Sn4 0.00025 -0.00203 -0.00192

Ca3 moved by 0.00452 -0.01430 0.00001
H1 0.00032 0.00121 0.00199
H2 -0.00138 0.00045 0.00048
H3 0.00006 0.00051 0.00161
H4 0.00122 0.00021 0.00012
H5 0.00106 0.00050 -0.00024
H6 0.00068 0.00739 -0.00277
H7 -0.00136 -0.00025 0.00008
H8 -0.00021 0.00043 -0.00017
H9 -0.00036 -0.00065 0.00007
H10 0.00650 -0.01565 -0.00339
H11 0.00851 -0.01183 0.00536
H12 -0.00203 0.00069 0.00066
H13 0.00087 -0.00966 -0.00007
H14 0.00060 -0.00098 -0.00032
H15 0.00139 -0.00731 -0.00028
H16 -0.00252 -0.00884 0.00324
H17 0.00176 -0.01822 -0.00450
H18 -0.00003 -0.00016 -0.00024
H19 0.00025 -0.00733 0.00290
H20 0.00594 -0.01863 0.00951
H21 -0.00004 0.00306 -0.00120
H22 0.00022 -0.00049 -0.00238
H23 -0.00032 0.00318 -0.00024
H24 -0.00060 0.00201 -0.00023
H25 0.00089 0.00191 -0.00055
H26 -0.00039 0.00204 0.00027
H27 -0.00094 -0.00023 -0.00011
Ca1 -0.00145 -0.00537 -0.00178
Ca2 0.01483 -0.00477 -0.00215
Ca3 -0.04113 0.11403 -0.01558
Ca4 -0.00196 -0.01595 0.00448
Ca5 0.00536 -0.00331 0.00665
Rb1 0.00002 0.00140 0.00005
Rb2 -0.00018 0.00127 -0.00187
Rb3 -0.00060 -0.00024 0.00025
Rb4 -0.00012 -0.00759 0.00348
Rb5 0.00240 -0.00017 -0.00414
Rb6 0.00147 0.00036 0.00034
Rb7 -0.00004 0.00132 -0.00081
Rb8 0.00026 -0.00073 -0.00016
Rb9 -0.00033 -0.00055 0.00115
Sn1 0.00279 -0.00144 -0.00127
Sn2 -0.00078 -0.00074 0.00110
Sn3 -0.00082 0.00111 0.00265
Sn4 0.00024 -0.00199 -0.00198

Ca3 moved by -0.00016 -0.00343 0.01460
H1 0.00046 0.00129 0.00218
H2 -0.00162 0.00056 0.00015
H3 -0.00034 -0.00088 -0.00059
H4 0.00078 -0.00005 -0.00075
H5 0.00143 0.00037 -0.00121
H6 0.00075 0.00768 -0.00280
H7 -0.00117 -0.00021 -0.00035
H8 0.00010 0.00074 -0.00157
H9 -0.00021 -0.00022 -0.00157
H10 0.00001 0.00008 0.00845
H11 0.00957 -0.00693 0.01627
H12 -0.00155 0.00028 -0.00033
H13 0.00449 -0.00224 0.01130
H14 0.00052 -0.00097 -0.00053
H15 -0.00879 -0.00367 0.01136
H16 -0.01442 -0.00985 0.01890
H17 -0.00001 0.00238 0.01241
H18 0.00006 0.00075 -0.00156
H19 0.00016 -0.00764 0.00284
H20 0.00449 -0.01530 0.01978
H21 -0.00006 0.00107 0.00168
H22 -0.00028 -0.00050 -0.00425
H23 0.00048 0.00128 0.00299
H24 -0.00007 0.00111 0.00016
H25 0.00026 0.00155 0.00014
H26 -0.00095 -0.00020 0.00113
H27 -0.00131 -0.00034 -0.00130
Ca1 -0.00035 0.00419 0.00021
Ca2 0.00209 -0.00019 -0.01284
Ca3 -0.00152 0.04258 -0.09740
Ca4 0.00011 -0.00598 -0.00489
Ca5 0.00413 -0.00748 0.00214
Rb1 0.00000 -0.00102 0.00686
Rb2 0.00010 0.00205 0.00377
Rb3 -0.00077 -0.00093 0.00065
Rb4 0.00027 -0.00572 -0.00047
Rb5 0.00053 0.00375 -0.00110
Rb6 0.00153 0.00031 0.00161
Rb7 -0.00009 0.00131 0.00041
Rb8 -0.00004 0.00009 0.00205
Rb9 -0.00033 -0.00047 0.00242
Sn1 0.00232 -0.00137 -0.00048
Sn2 -0.00068 -0.00069 0.00192
Sn3 -0.00029 0.00133 0.00364
Sn4 0.00024 -0.00189 -0.00142

Ca3 moved by 0.00016 0.00343 -0.01460
H1 0.00013 0.00109 0.00169
H2 -0.00112 0.00026 0.00111
H3 -0.00031 0.00110 0.00149
H4 0.00129 -0.00004 0.00045
H5 0.00071 0.00062 0.00063
H6 0.00064 0.00699 -0.00255
H7 -0.00158 -0.00032 0.00062
H8 -0.00084 -0.00006 0.00314
H9 -0.00019 0.00057 0.00130
H10 0.00054 -0.00036 -0.00855
H11 -0.00914 0.00684 -0.01513
H12 -0.00201 0.00042 0.00108
H13 -0.00473 0.00251 -0.01257
H14 0.00069 -0.00094 0.00002
H15 0.00744 0.00477 -0.01183
H16 0.01349 0.00950 -0.01724
H17 -0.00105 -0.00289 -0.01277
H18 0.00005 0.00030 0.00189
H19 0.00032 -0.00689 0.00289
H20 -0.00400 0.01664 -0.02145
H21 -0.00001 -0.00094 -0.00326
H22 0.00092 -0.00040 0.00019
H23 0.00006 -0.00116 -0.00293
H24 0.00016 -0.00193 0.00012
H25 -0.00012 -0.00161 0.00026
H26 0.00040 0.00030 -0.00213
H27 -0.00060 -0.00015 0.00088
Ca1 0.00046 -0.00154 0.00274
Ca2 0.00244 -0.00072 0.01201
Ca3 -0.00329 -0.04683 0.09943
Ca4 0.00160 0.01063 0.00443
Ca5 -0.00446 0.00483 -0.00339
Rb1 0.00061 0.00088 -0.00730
Rb2 0.00008 -0.00176 -0.00496
Rb3 -0.00070 0.00132 -0.00180
Rb4 0.00022 0.00659 -0.00145
Rb5 -0.00028 -0.00448 0.00064
Rb6 0.00140 0.00023 -0.00086
Rb7 0.00005 0.00150 -0.00212
Rb8 -0.00023 -0.00139 -0.00094
Rb9 -0.00034 -0.00010 -0.00060
Sn1 0.00352 -0.00121 -0.00319
Sn2 -0.00087 -0.00087 0.00124
Sn3 -0.00160 0.00080 0.00126
Sn4 0.00025 -0.00213 -0.00247

Ca4 moved by 0.01500 0.00002 0.00001
H1 0.00029 0.00118 0.00191
H2 -0.00137 0.00041 0.00063
H3 -0.00099 0.00016 0.00057
H4 0.00105 -0.00004 -0.00023
H5 0.00106 0.00049 -0.00029
H6 0.00070 0.00735 -0.00269
H7 -0.00140 -0.00027 0.00011
H8 -0.00037 0.00030 0.00076
H9 -0.00018 0.00024 -0.00030
H10 -0.00069 0.00152 -0.00023
H11 0.00029 0.00005 0.00024
H12 -0.00187 0.00037 0.00045
H13 -0.00102 -0.00014 -0.00048
H14 0.00062 -0.00095 -0.00025
H15 -0.00130 0.00491 0.00019
H16 -0.00036 -0.00004 0.00062
H17 0.00498 0.00000 0.00067
H18 -0.00051 0.00068 0.00019
H19 0.00024 -0.00729 0.00286
H20 0.00904 0.00937 0.00259
H21 -0.00027 0.00130 -0.00058
H22 0.00044 -0.00044 -0.00201
H23 0.00627 -0.00070 -0.00183
H24 0.00465 0.00012 0.00092
H25 0.00438 0.00030 0.00101
H26 0.00615 0.00306 -0.00164
H27 -0.00095 -0.00025 -0.00017
Ca1 0.01834 0.00791 -0.00297
Ca2 0.00068 -0.00257 -0.00042
Ca3 -0.00518 0.00049 0.00051
Ca4 -0.06840 -0.02652 -0.00028
Ca5 0.01841 0.00156 -0.00007
Rb1 -0.00040 -0.00010 -0.00016
Rb2 0.00009 0.00020 -0.00082
Rb3 -0.00070 0.00022 -0.00059
Rb4 0.00321 0.00050 -0.00121
Rb5 0.00264 -0.00106 0.00126
Rb6 0.00146 0.00029 0.00034
Rb7 -0.00002 0.00139 -0.00087
Rb8 -0.00081 -0.00090 0.00077
Rb9 0.00027 -0.00013 0.00127
Sn1 0.00292 -0.00132 -0.00185
Sn2 -0.00074 -0.00078 0.00153
Sn3 -0.00090 0.00108 0.00248
Sn4 0.00023 -0.00200 -0.00196

Ca4 moved by -0.01500 -0.00002 -0.00001
H1 0.00030 0.00121 0.00195
H2 -0.00136 0.00041 0.00063
H3 0.00033 0.00004 0.00035
H4 0.00102 -0.00006 -0.00008
H5 0.00108 0.00051 -0.00028
H6 0.00070 0.00732 -0.00267
H7 -0.00136 -0.00026 0.00016
H8 -0.00037 0.00036 0.00085
H9 -0.00022 0.00012 0.00003
H10 0.00129 -0.00192 0.00009
H11 -0.00055 0.00025 0.00035
H12 -0.00169 0.00033 0.00029
H13 0.00112 0.00049 -0.00044
H14 0.00059 -0.00096 -0.00026
H15 -0.00016 -0.00382 -0.00066
H16 0.00018 0.00010 0.00063
H17 -0.00600 -0.00053 -0.00100
H18 0.00064 0.00038 0.00017
H19 0.00025 -0.00725 0.00287
H20 -0.00807 -0.00932 -0.00342
H21 0.00158 -0.00116 -0.00094
H22 0.00020 -0.00045 -0.00205
H23 -0.00566 0.00081 0.00187
H24 -0.00499 -0.00095 -0.00106
H25 -0.00400 -0.00035 -0.00076
H26 -0.00673 -0.00304 0.00066
H27 -0.00096 -0.00024 -0.00024
Ca1 -0.01812 -0.00503 0.00562
Ca2 0.00389 0.00148 -0.00040
Ca3 -0.00043 -0.00404 0.00105
Ca4 0.06856 0.03137 0.00082
Ca5 -0.01867 -0.00451 -0.00142
Rb1 0.00100 -0.00006 -0.00019
Rb2 0.00009 0.00006 -0.00044
Rb3 -0.00077 0.00018 -0.00055
Rb4 -0.00272 0.00048 -0.00062
Rb5 -0.00239 0.00028 -0.00159
Rb6 0.00147 0.00026 0.00040
Rb7 -0.00002 0.00142 -0.00085
Rb8 0.00053 -0.00041 0.00032
Rb9 -0.00095 -0.00044 0.00054
Sn1 0.00293 -0.00127 -0.00185
Sn2 -0.00081 -0.00078 0.00163
Sn3 -0.00100 0.00105 0.00242
Sn4 0.00025 -0.00203 -0.00194

Ca4 moved by -0.00452 0.01430 -0.00001
H1 0.00035 0.00123 0.00206
H2 -0.00134 0.00040 0.00057
H3 -0.00024 -0.00033 0.00129
H4 0.00101 0.00018 -0.00017
H5 0.00104 0.00053 -0.00012
H6 0.00069 0.00739 -0.00277
H7 -0.00136 -0.00023 0.00012
H8 -0.00034 0.00023 0.00059
H9 -0.00021 -0.00033 0.00036
H10 0.00263 -0.00570 -0.00016
H11 0.00041 -0.00252 0.00049
H12 -0.00178 0.00060 0.00038
H13 0.00051 -0.00407 -0.00108
H14 0.00058 -0.00103 -0.00035
H15 0.00399 -0.00854 0.00032
H16 -0.00080 -0.00275 0.00058
H17 -0.00145 0.00728 0.00141
H18 0.00019 0.00025 -0.00064
H19 0.00024 -0.00732 0.00291
H20 0.00864 0.02441 0.00573
H21 -0.00114 0.00894 -0.00095
H22 0.00024 -0.00036 -0.00223
H23 -0.00089 0.01096 0.00249
H24 -0.00210 0.00847 -0.00073
H25 -0.00136 0.00901 0.00013
H26 0.00263 0.01971 -0.00523
H27 -0.00094 -0.00019 0.00001
Ca1 -0.00077 0.00329 -0.00566
Ca2 0.00181 0.01958 0.00220
Ca3 0.00102 0.01681 -0.00262
Ca4 -0.00582 -0.10764 -0.00311
Ca5 -0.00644 -0.00059 0.00569
Rb1 0.00074 0.00146 0.00171
Rb2 0.00009 0.00036 -0.00136
Rb3 -0.00080 0.00097 0.00013
Rb4 0.00003 0.00091 0.00212
Rb5 -0.00143 0.00001 -0.00327
Rb6 0.00147 0.00030 0.00027
Rb7 -0.00002 0.00141 -0.00084
Rb8 0.00004 0.00058 -0.00117
Rb9 -0.00054 -0.00062 0.00069
Sn1 0.00287 -0.00131 -0.00174
Sn2 -0.00076 -0.00076 0.00144
Sn3 -0.00092 0.00106 0.00259
Sn4 0.00024 -0.00202 -0.00206

Ca4 moved by 0.00452 -0.01430 0.00001
H1 0.00024 0.00116 0.00180
H2 -0.00139 0.00042 0.00068
H3 -0.00041 0.00055 -0.00038
H4 0.00106 -0.00028 -0.00013
H5 0.00110 0.00047 -0.00046
H6 0.00071 0.00729 -0.00259
H7 -0.00140 -0.00029 0.00015
H8 -0.00040 0.00043 0.00101
H9 -0.00020 0.00068 -0.00063
H10 -0.00195 0.00528 0.00003
H11 -0.00066 0.00283 0.00007
H12 -0.00178 0.00010 0.00036
H13 -0.00042 0.00442 0.00019
H14 0.00063 -0.00088 -0.00016
H15 -0.00559 0.00970 -0.00082
H16 0.00061 0.00281 0.00065
H17 0.00035 -0.00804 -0.00151
H18 -0.00007 0.00079 0.00100
H19 0.00024 -0.00721 0.00283
H20 -0.00839 -0.02526 -0.00691
H21 0.00113 -0.00882 -0.00063
H22 0.00040 -0.00053 -0.00182
H23 0.00141 -0.01033 -0.00201
H24 0.00217 -0.00930 0.00097
H25 0.00153 -0.00907 0.00023
H26 -0.00281 -0.01844 0.00377
H27 -0.00097 -0.00031 -0.00043
Ca1 0.00072 -0.00071 0.00851
Ca2 0.00282 -0.02031 -0.00295
Ca3 -0.00680 -0.02070 0.00428
Ca4 0.00789 0.11183 0.00297
Ca5 0.00634 -0.00207 -0.00701
Rb1 -0.00015 -0.00162 -0.00208
Rb2 0.00009 -0.00010 0.00011
Rb3 -0.00067 -0.00057 -0.00126
Rb4 0.00045 0.00001 -0.00398
Rb5 0.00170 -0.00074 0.00292
Rb6 0.00147 0.00024 0.00047
Rb7 -0.00002 0.00140 -0.00088
Rb8 -0.00031 -0.00187 0.00224
Rb9 -0.00013 0.00005 0.00112
Sn1 0.00298 -0.00127 -0.00195
Sn2 -0.00079 -0.00080 0.00173
Sn3 -0.00098 0.00107 0.00233
Sn4 0.00025 -0.00201 -0.00184

Ca4 moved by -0.00016 -0.00343 0.01460
H1 0.00040 0.00128 0.00207
H2 -0.00161 0.00045 0.00028
H3 -0.00033 0.00150 -0.00032
H4 0.00041 -0.00010 -0.00157
H5 0.00146 0.00045 -0.00125
H6 0.00075 0.00753 -0.00268
H7 -0.00120 -0.00029 -0.00039
H8 0.00004 0.00025 -0.00050
H9 -0.00021 0.00033 -0.00136
H10 0.00015 0.00180 0.00307
H11 -0.00029 0.00083 0.00177
H12 -0.00117 0.00015 -0.00112
H13 -0.00003 0.00082 0.00186
H14 0.00053 -0.00095 -0.00042
H15 -0.00208 0.00189 0.00381
H16 0.00009 0.00070 0.00199
H17 -0.00076 -0.00402 0.01006
H18 0.00031 -0.00078 -0.00021
H19 0.00019 -0.00746 0.00281
H20 0.00231 0.00263 0.01056
H21 0.00099 -0.00218 0.00987
H22 -0.00026 -0.00080 -0.00440
H23 -0.00144 0.00247 0.01284
H24 0.00220 -0.00303 0.00888
H25 -0.00047 -0.00227 0.00679
H26 -0.00349 -0.01109 0.01309
H27 -0.00135 -0.00026 -0.00139
Ca1 -0.00562 -0.00738 -0.00134
Ca2 0.00263 -0.00183 -0.00691
Ca3 -0.00426 -0.01161 -0.00424
Ca4 0.00770 0.02752 -0.07197
Ca5 -0.00031 0.00532 -0.00752
Rb1 0.00053 0.00230 0.00115
Rb2 0.00007 -0.00060 0.00125
Rb3 -0.00075 0.00064 0.00059
Rb4 0.00039 0.00377 0.00003
Rb5 0.00183 -0.00353 0.00256
Rb6 0.00153 0.00019 0.00159
Rb7 -0.00007 0.00149 0.00039
Rb8 -0.00011 -0.00321 0.00309
Rb9 -0.00040 -0.00028 0.00348
Sn1 0.00244 -0.00113 -0.00126
Sn2 -0.00062 -0.00072 0.00254
Sn3 -0.00036 0.00115 0.00377
Sn4 0.00024 -0.00194 -0.00134

Ca4 moved by 0.00016 0.00343 -0.01460
H1 0.00019 0.00111 0.00179
H2 -0.00113 0.00037 0.00098
H3 -0.00033 -0.00130 0.00122
H4 0.00165 0.00001 0.00125
H5 0.00069 0.00054 0.00067
H6 0.00065 0.00715 -0.00267
H7 -0.00156 -0.00024 0.00066
H8 -0.00078 0.00042 0.00212
H9 -0.00020 0.00002 0.00109
H10 0.00046 -0.00214 -0.00321
H11 0.00003 -0.00053 -0.00116
H12 -0.00239 0.00055 0.00185
H13 0.00014 -0.00047 -0.00278
H14 0.00068 -0.00096 -0.00009
H15 0.00059 -0.00086 -0.00426
H16 -0.00027 -0.00065 -0.00072
H17 -0.00044 0.00287 -0.00960
H18 -0.00019 0.00183 0.00055
H19 0.00030 -0.00707 0.00292
H20 -0.00138 -0.00230 -0.01120
H21 -0.00111 0.00228 -0.01146
H22 0.00090 -0.00009 0.00035
H23 0.00192 -0.00204 -0.01252
H24 -0.00252 0.00225 -0.00899
H25 0.00100 0.00222 -0.00688
H26 0.00309 0.01181 -0.01426
H27 -0.00056 -0.00023 0.00097
Ca1 0.00578 0.01009 0.00432
Ca2 0.00193 0.00077 0.00605
Ca3 -0.00138 0.00793 0.00578
Ca4 -0.00596 -0.02333 0.07138
Ca5 -0.00002 -0.00802 0.00633
Rb1 0.00007 -0.00249 -0.00150
Rb2 0.00011 0.00084 -0.00251
Rb3 -0.00072 -0.00022 -0.00174
Rb4 0.00010 -0.00279 -0.00193
Rb5 -0.00155 0.00273 -0.00292
Rb6 0.00140 0.00035 -0.00085
Rb7 0.00003 0.00132 -0.00210
Rb8 -0.00016 0.00196 -0.00203
Rb9 -0.00028 -0.00029 -0.00168
Sn1 0.00341 -0.00145 -0.00243
Sn2 -0.00093 -0.00084 0.00062
Sn3 -0.00154 0.00097 0.00113
Sn4 0.00025 -0.00208 -0.00255

Ca5 moved by 0.01500 0.00002 0.00001
H1 0.00043 0.00130 0.00211
H2 -0.00136 0.00041 0.00062
H3 0.00016 0.00038 0.00062
H4 0.00100 -0.00006 -0.00017
H5 0.00109 0.00052 -0.00026
H6 0.00071 0.00733 -0.00268
H7 -0.00136 -0.00025 0.00017
H8 -0.00037 0.00035 0.00083
H9 -0.00019 0.00011 -0.00006
H10 -0.00021 -0.00043 0.00019
H11 -0.00065 -0.00016 0.00050
H12 -0.00174 0.00034 0.00038
H13 0.00606 0.00346 -0.00092
H14 0.00047 -0.00105 -0.00036
H15 0.01256 0.00991 -0.01126
H16 0.00016 0.00034 0.00005
H17 -0.00265 -0.00045 -0.00187
H18 0.00634 0.00109 0.00214
H19 0.00025 -0.00725 0.00289
H20 0.02777 -0.00063 0.00787
H21 0.00582 0.00170 0.00016
H22 0.00005 -0.00048 -0.00189
H23 0.00020 -0.00015 -0.00009
H24 0.00793 0.00198 0.00010
H25 0.01073 -0.00549 0.00260
H26 -0.00065 0.00124 -0.00045
H27 -0.00097 -0.00022 -0.00023
Ca1 -0.00203 -0.00311 0.00172
Ca2 0.00045 0.00179 -0.00096
Ca3 0.00569 -0.00501 0.00462
Ca4 0.01944 0.00164 -0.00028
Ca5 -0.10630 -0.00608 -0.00345
Rb1 0.01147 -0.00082 -0.00135
Rb2 0.00010 0.00008 -0.00048
Rb3 -0.00077 0.00017 -0.00050
Rb4 0.00026 0.00030 -0.00085
Rb5 -0.00094 -0.00019 -0.00083
Rb6 0.00147 0.00026 0.00040
Rb7 -0.00002 0.00142 -0.00082
Rb8 0.00007 -0.00049 0.00033
Rb9 -0.00183 -0.00076 0.00130
Sn1 0.00291 -0.00127 -0.00183
Sn2 -0.00077 -0.00078 0.00161
Sn3 -0.00103 0.00102 0.00232
Sn4 0.00026 -0.00203 -0.00193

Ca5 moved by -0.01500 -0.00002 -0.00001
H1 0.00017 0.00110 0.00177
H2 -0.00137 0.00041 0.00063
H3 -0.00081 -0.00016 0.00028
H4 0.00107 -0.00004 -0.00014
H5 0.00106 0.00048 -0.00032
H6 0.00069 0.00735 -0.00267
H7 -0.00140 -0.00028 0.00010
H8 -0.00037 0.00031 0.00079
H9 -0.00021 0.00024 -0.00020
H10 0.00081 0.00008 -0.00033
H11 0.00038 0.00046 0.00010
H12 -0.00182 0.00036 0.00037
H13 -0.00579 -0.00312 0.00001
H14 0.00073 -0.00086 -0.00016
H15 -0.01428 -0.00935 0.01130
H16 -0.00034 -0.00029 0.00121
H17 0.00159 -0.00006 0.00151
H18 -0.00615 0.00002 -0.00166
H19 0.00024 -0.00728 0.00285
H20 -0.02451 0.00067 -0.00800
H21 -0.00592 -0.00158 -0.00175
H22 0.00059 -0.00042 -0.00215
H23 0.00033 0.00026 0.00013
H24 -0.00762 -0.00262 0.00019
H25 -0.01105 0.00604 -0.00240
H26 0.00010 -0.00112 -0.00053
H27 -0.00094 -0.00027 -0.00019
Ca1 0.00214 0.00571 0.00119
Ca2 0.00410 -0.00276 0.00013
Ca3 -0.01122 0.00125 -0.00291
Ca4 -0.01766 0.00332 -0.00001
Ca5 0.10377 0.00305 0.00098
Rb1 -0.01087 0.00055 0.00087
Rb2 0.00008 0.00017 -0.00078
Rb3 -0.00070 0.00024 -0.00064
Rb4 0.00023 0.00065 -0.00104
Rb5 0.00119 -0.00056 0.00043
Rb6 0.00146 0.00029 0.00034
Rb7 -0.00002 0.00139 -0.00090
Rb8 -0.00034 -0.00082 0.00077
Rb9 0.00115 0.00017 0.00053
Sn1 0.00294 -0.00131 -0.00186
Sn2 -0.00078 -0.00078 0.00156
Sn3 -0.00087 0.00111 0.00258
Sn4 0.00023 -0.00200 -0.00197

Ca5 moved by -0.00452 0.01430 -0.00001
H1 0.00056 0.00146 0.00246
H2 -0.00137 0.00039 0.00066
H3 -0.00010 -0.00302 0.00075
H4 0.00103 -0.00004 -0.00024
H5 0.00100 0.00035 -0.00025
H6 0.00072 0.00757 -0.00287
H7 -0.00135 -0.00012 0.00022
H8 -0.00042 0.00025 0.00099
H9 -0.00023 0.00032 -0.00011
H10 0.00084 -0.00377 0.00016
H11 -0.00009 -0.00045 0.00146
H12 -0.00177 0.00038 0.00027
H13 0.00139 -0.00096 0.00063
H14 0.00040 -0.00123 -0.00074
H15 0.00306 0.01132 -0.00444
H16 0.00008 -0.00116 0.00301
H17 -0.00033 0.00206 0.00005
H18 -0.00101 0.01182 0.00727
H19 0.00023 -0.00752 0.00294
H20 -0.00910 0.00883 -0.00358
H21 -0.00119 0.00388 -0.00344
H22 0.00039 0.00005 -0.00150
H23 0.00063 -0.00185 -0.00063
H24 -0.00018 0.00978 -0.00001
H25 -0.00768 0.01471 -0.00249
H26 -0.00051 -0.00419 -0.00116
H27 -0.00085 -0.00035 -0.00013
Ca1 -0.00351 0.02693 0.00165
Ca2 0.00529 0.00915 -0.00584
Ca3 -0.01032 -0.00051 -0.00631
Ca4 -0.00188 0.00423 0.00679
Ca5 0.02740 -0.08840 0.00525
Rb1 -0.00425 -0.00243 0.00411
Rb2 0.00007 -0.00009 -0.00085
Rb3 -0.00068 0.00058 -0.00080
Rb4 0.00029 0.00185 -0.00045
Rb5 0.00052 -0.00232 -0.00018
Rb6 0.00146 0.00029 0.00028
Rb7 -0.00005 0.00135 -0.00064
Rb8 0.00040 0.00364 0.00163
Rb9 -0.00035 0.00022 -0.00369
Sn1 0.00302 -0.00133 -0.00195
Sn2 -0.00079 -0.00078 0.00162
Sn3 -0.00098 0.00109 0.00217
Sn4 0.00022 -0.00198 -0.00203

Ca5 moved by 0.00452 -0.01430 0.00001
H1 0.00004 0.00093 0.00141
H2 -0.00137 0.00043 0.00060
H3 -0.00056 0.00322 0.00017
H4 0.00104 -0.00005 -0.00007
H5 0.00114 0.00064 -0.00033
H6 0.00067 0.00711 -0.00248
H7 -0.00141 -0.00040 0.00005
H8 -0.00032 0.00041 0.00062
H9 -0.00017 0.00002 -0.00016
H10 -0.00024 0.00341 -0.00030
H11 -0.00017 0.00075 -0.00087
H12 -0.00179 0.00032 0.00048
H13 -0.00097 0.00057 -0.00137
H14 0.00081 -0.00069 0.00022
H15 -0.00459 -0.01027 0.00401
H16 -0.00027 0.00122 -0.00177
H17 -0.00070 -0.00257 -0.00035
H18 0.00109 -0.01078 -0.00707
H19 0.00026 -0.00701 0.00279
H20 0.01008 -0.00861 0.00286
H21 0.00096 -0.00335 0.00208
H22 0.00025 -0.00094 -0.00255
H23 -0.00010 0.00199 0.00067
H24 0.00056 -0.01012 0.00024
H25 0.00706 -0.01392 0.00259
H26 -0.00005 0.00433 0.00017
H27 -0.00105 -0.00014 -0.00029
Ca1 0.00356 -0.02381 0.00127
Ca2 -0.00076 -0.01030 0.00511
Ca3 0.00480 -0.00314 0.00796
Ca4 0.00351 0.00042 -0.00721
Ca5 -0.02736 0.08427 -0.00653
Rb1 0.00490 0.00231 -0.00448
Rb2 0.00012 0.00035 -0.00041
Rb3 -0.00079 -0.00017 -0.00034
Rb4 0.00020 -0.00091 -0.00144
Rb5 -0.00027 0.00159 -0.00023
Rb6 0.00147 0.00025 0.00045
Rb7 0.00001 0.00146 -0.00107
Rb8 -0.00068 -0.00497 -0.00056
Rb9 -0.00032 -0.00081 0.00547
Sn1 0.00283 -0.00125 -0.00174
Sn2 -0.00077 -0.00078 0.00155
Sn3 -0.00091 0.00103 0.00274
Sn4 0.00026 -0.00205 -0.00187

Ca5 moved by -0.00016 -0.00343 0.01460
H1 0.00082 0.00169 0.00295
H2 -0.00162 0.00051 0.00019
H3 -0.00059 0.00037 0.00211
H4 0.00061 -0.00008 -0.00127
H5 0.00145 0.00051 -0.00104
H6 0.00074 0.00766 -0.00291
H7 -0.00117 -0.00017 -0.00053
H8 0.00011 0.00032 -0.00094
H9 -0.00027 0.00038 -0.00196
H10 0.00014 0.00176 0.00110
H11 -0.00010 0.00107 -0.00048
H12 -0.00138 0.00019 -0.00089
H13 -0.00144 0.00270 0.00828
H14 0.00015 -0.00143 -0.00116
H15 -0.01405 -0.01235 0.01854
H16 -0.00047 0.00188 -0.00063
H17 -0.00230 -0.00088 -0.00154
H18 0.00180 0.00613 0.02592
H19 0.00022 -0.00759 0.00297
H20 0.00812 -0.00277 0.00798
H21 -0.00040 -0.00285 0.00667
H22 -0.00026 -0.00059 -0.00467
H23 0.00044 0.00015 0.00027
H24 -0.00053 -0.00416 0.00993
H25 0.00350 -0.00536 0.01037
H26 0.00027 0.00176 0.00205
H27 -0.00136 -0.00015 -0.00106
Ca1 0.00146 -0.00587 -0.00600
Ca2 0.00080 -0.00815 0.00073
Ca3 0.00386 -0.00768 0.00363
Ca4 0.00062 0.00862 -0.00729
Ca5 0.00044 0.02558 -0.09355
Rb1 -0.00160 0.00474 -0.00035
Rb2 0.00005 0.00003 0.00111
Rb3 -0.00073 -0.00006 0.00083
Rb4 0.00030 0.00082 0.00001
Rb5 -0.00080 -0.00076 0.00762
Rb6 0.00153 0.00020 0.00166
Rb7 -0.00013 0.00147 0.00058
Rb8 -0.00034 -0.00021 -0.00088
Rb9 0.00034 -0.00467 0.00772
Sn1 0.00238 -0.00122 -0.00101
Sn2 -0.00067 -0.00069 0.00234
Sn3 -0.00016 0.00110 0.00408
Sn4 0.00021 -0.00194 -0.00148

Ca5 moved by 0.00016 0.00343 -0.01460
H1 -0.00021 0.00070 0.00093
H2 -0.00111 0.00031 0.00107
H3 -0.00007 -0.00018 -0.00123
H4 0.00145 -0.00001 0.00096
H5 0.00069 0.00048 0.00046
H6 0.00065 0.00702 -0.00245
H7 -0.00159 -0.00036 0.00081
H8 -0.00085 0.00035 0.00256
H9 -0.00014 -0.00002 0.00169
H10 0.00046 -0.00211 -0.00122
H11 -0.00016 -0.00076 0.00110
H12 -0.00218 0.00051 0.00164
H13 0.00156 -0.00241 -0.00913
H14 0.00106 -0.00049 0.00064
H15 0.01182 0.01275 -0.01854
H16 0.00027 -0.00178 0.00188
H17 0.00122 0.00036 0.00123
H18 -0.00183 -0.00574 -0.02671
H19 0.00027 -0.00695 0.00277
H20 -0.00729 0.00293 -0.00883
H21 0.00024 0.00311 -0.00808
H22 0.00090 -0.00030 0.00064
H23 0.00009 -0.00002 -0.00020
H24 0.00070 0.00347 -0.00968
H25 -0.00352 0.00545 -0.00999
H26 -0.00082 -0.00164 -0.00304
H27 -0.00054 -0.00035 0.00064
Ca1 -0.00135 0.00850 0.00898
Ca2 0.00370 0.00702 -0.00158
Ca3 -0.00934 0.00396 -0.00211
Ca4 0.00110 -0.00398 0.00674
Ca5 0.00036 -0.02718 0.09288
Rb1 0.00221 -0.00495 0.00006
Rb2 0.00013 0.00022 -0.00237
Rb3 -0.00074 0.00046 -0.00198
Rb4 0.00019 0.00013 -0.00192
Rb5 0.00103 0.00001 -0.00790
Rb6 0.00141 0.00034 -0.00093
Rb7 0.00008 0.00133 -0.00229
Rb8 0.00006 -0.00108 0.00199
Rb9 -0.00103 0.00418 -0.00603
Sn1 0.00347 -0.00137 -0.00269
Sn2 -0.00089 -0.00087 0.00083
Sn3 -0.00174 0.00103 0.00081
Sn4 0.00027 -0.00208 -0.00242

Rb1 moved by 0.01500 0.00002 0.00001
H1 0.00230 0.00097 0.00083
H2 -0.00135 0.00040 0.00064
H3 0.00080 -0.00016 0.00039
H4 0.00104 -0.00005 -0.00013
H5 0.00102 0.00057 -0.00013
H6 0.00101 0.00772 -0.00235
H7 -0.00097 -0.00016 0.00020
H8 -0.00037 0.00034 0.00085
H9 -0.00021 0.00019 -0.00011
H10 0.00072 -0.00001 -0.00038
H11 -0.00008 0.00024 0.00026
H12 -0.00179 0.00035 0.00039
H13 -0.00002 -0.00037 0.00070
H14 0.00016 -0.00101 0.00002
H15 -0.00142 0.00037 -0.00162
H16 -0.00011 0.00002 0.00087
H17 -0.00047 -0.00022 -0.00006
H18 0.00574 0.00047 -0.00047
H19 0.00036 -0.00696 0.00386
H20 0.00186 -0.00019 -0.00150
H21 -0.00024 0.00003 -0.00082
H22 0.00058 -0.00051 -0.00192
H23 0.00027 0.00003 0.00007
H24 -0.00017 0.00044 0.00080
H25 -0.00014 -0.00152 -0.00067
H26 -0.00033 -0.00025 -0.00060
H27 -0.00109 -0.00025 -0.00028
Ca1 0.00002 0.00227 0.00137
Ca2 0.00307 -0.00079 -0.00009
Ca3 -0.00412 -0.00193 0.00042
Ca4 0.00016 0.00256 0.00006
Ca5 0.01102 -0.00260 -0.00271
Rb1 -0.02535 0.00241 0.00392
Rb2 0.00009 0.00012 -0.00067
Rb3 -0.00072 0.00021 -0.00063
Rb4 0.00023 0.00049 -0.00100
Rb5 0.00018 -0.00038 -0.00018
Rb6 0.00147 0.00029 0.00035
Rb7 0.00019 0.00144 -0.00098
Rb8 0.00388 -0.00149 0.00055
Rb9 0.00146 0.00002 0.00081
Sn1 0.00292 -0.00129 -0.00185
Sn2 -0.00079 -0.00078 0.00157
Sn3 -0.00136 0.00084 0.00209
Sn4 0.00055 -0.00188 -0.00186

Rb1 moved by -0.01500 -0.00002 -0.00001
H1 -0.00167 0.00139 0.00297
H2 -0.00138 0.00042 0.00061
H3 -0.00146 0.00037 0.00051
H4 0.00102 -0.00004 -0.00017
H5 0.00112 0.00043 -0.00044
H6 0.00039 0.00696 -0.00302
H7 -0.00179 -0.00037 0.00007
H8 -0.00037 0.00032 0.00076
H9 -0.00020 0.00016 -0.00015
H10 -0.00012 -0.00034 0.00025
H11 -0.00018 0.00007 0.00033
H12 -0.00177 0.00035 0.00035
H13 0.00006 0.00071 -0.00159
H14 0.00107 -0.00090 -0.00052
H15 -0.00007 0.00067 0.00115
H16 -0.00008 0.00003 0.00039
H17 -0.00057 -0.00030 -0.00024
H18 -0.00566 0.00071 0.00085
H19 0.00014 -0.00758 0.00188
H20 -0.00098 0.00037 0.00076
H21 0.00017 0.00009 -0.00077
H22 0.00006 -0.00042 -0.00211
H23 0.00027 0.00010 -0.00003
H24 0.00026 -0.00129 -0.00050
H25 0.00030 0.00148 0.00107
H26 -0.00022 0.00036 -0.00040
H27 -0.00081 -0.00024 -0.00013
Ca1 0.00009 0.00040 0.00156
Ca2 0.00148 -0.00023 -0.00073
Ca3 -0.00150 -0.00170 0.00112
Ca4 0.00156 0.00206 -0.00052
Ca5 -0.01132 -0.00006 0.00155
Rb1 0.02594 -0.00267 -0.00434
Rb2 0.00010 0.00014 -0.00059
Rb3 -0.00074 0.00020 -0.00051
Rb4 0.00026 0.00045 -0.00089
Rb5 0.00008 -0.00036 -0.00021
Rb6 0.00147 0.00026 0.00039
Rb7 -0.00023 0.00137 -0.00074
Rb8 -0.00415 0.00013 0.00053
Rb9 -0.00214 -0.00058 0.00098
Sn1 0.00293 -0.00129 -0.00185
Sn2 -0.00077 -0.00078 0.00159
Sn3 -0.00054 0.00128 0.00284
Sn4 -0.00006 -0.00214 -0.00205

Rb1 moved by -0.00452 0.01430 -0.00001
H1 -0.00040 0.00072 0.00188
H2 -0.00137 0.00039 0.00064
H3 -0.00034 0.00210 0.00038
H4 0.00102 -0.00003 -0.00017
H5 0.00136 0.00007 -0.00093
H6 0.00101 0.00832 -0.00186
H7 -0.00170 -0.00036 0.00058
H8 -0.00053 0.00043 0.00121
H9 -0.00019 0.00017 -0.00011
H10 0.00018 -0.00115 0.00158
H11 -0.00012 0.00029 0.00061
H12 -0.00177 0.00038 0.00034
H13 -0.00035 0.00194 0.00015
H14 0.00060 -0.00036 0.00017
H15 -0.00076 0.00180 -0.00004
H16 -0.00006 0.00009 0.00090
H17 -0.00060 -0.00007 -0.00038
H18 -0.00209 0.00441 0.00072
H19 0.00018 -0.00776 0.00297
H20 -0.00065 0.00251 0.00198
H21 0.00007 -0.00033 -0.00129
H22 0.00096 0.00424 -0.00507
H23 0.00037 -0.00028 0.00004
H24 0.00102 -0.00304 -0.00139
H25 -0.00123 -0.00182 -0.00059
H26 -0.00025 -0.00082 -0.00008
H27 -0.00111 -0.00071 -0.00083
Ca1 0.00056 0.00653 -0.00016
Ca2 0.00170 -0.00024 -0.00154
Ca3 -0.00251 -0.00328 -0.00041
Ca4 0.00106 0.00377 0.00241
Ca5 -0.00420 -0.00359 0.00415
Rb1 0.01051 -0.02009 -0.00191
Rb2 0.00010 0.00017 -0.00061
Rb3 -0.00075 0.00021 -0.00067
Rb4 0.00028 0.00065 -0.00113
Rb5 0.00010 -0.00050 -0.00019
Rb6 0.00144 0.00053 0.00045
Rb7 -0.00001 0.00098 -0.00041
Rb8 -0.00209 0.00341 0.00079
Rb9 -0.00073 0.00211 -0.00043
Sn1 0.00316 -0.00153 -0.00194
Sn2 -0.00079 -0.00085 0.00159
Sn3 -0.00117 0.00241 0.00012
Sn4 0.00010 -0.00183 -0.00153

Rb1 moved by 0.00452 -0.01430 0.00001
H1 0.00100 0.00166 0.00198
H2 -0.00136 0.00043 0.00061
H3 -0.00035 -0.00222 0.00054
H4 0.00104 -0.00006 -0.00014
H5 0.00078 0.00093 0.00036
H6 0.00037 0.00636 -0.00353
H7 -0.00106 -0.00017 -0.00031
H8 -0.00022 0.00024 0.00040
H9 -0.00022 0.00018 -0.00016
H10 0.00042 0.00079 -0.00174
H11 -0.00014 0.00001 -0.00002
H12 -0.00179 0.00032 0.00040
H13 0.00046 -0.00160 -0.00107
H14 0.00063 -0.00155 -0.00070
H15 -0.00073 -0.00076 -0.00042
H16 -0.00013 -0.00004 0.00036
H17 -0.00044 -0.00044 0.00008
H18 0.00215 -0.00336 -0.00037
H19 0.00031 -0.00678 0.00278
H20 0.00150 -0.00230 -0.00263
H21 -0.00014 0.00046 -0.00030
H22 -0.00029 -0.00498 0.00081
H23 0.00017 0.00041 0.00000
H24 -0.00090 0.00218 0.00166
H25 0.00138 0.00181 0.00100
H26 -0.00031 0.00093 -0.00093
H27 -0.00079 0.00022 0.00042
Ca1 -0.00048 -0.00390 0.00310
Ca2 0.00286 -0.00077 0.00073
Ca3 -0.00312 -0.00033 0.00195
Ca4 0.00068 0.00086 -0.00283
Ca5 0.00384 0.00079 -0.00540
Rb1 -0.00983 0.02017 0.00170
Rb2 0.00009 0.00008 -0.00065
Rb3 -0.00072 0.00020 -0.00047
Rb4 0.00021 0.00029 -0.00075
Rb5 0.00016 -0.00025 -0.00019
Rb6 0.00149 0.00002 0.00028
Rb7 -0.00003 0.00183 -0.00131
Rb8 0.00187 -0.00474 0.00029
Rb9 0.00004 -0.00269 0.00222
Sn1 0.00269 -0.00105 -0.00176
Sn2 -0.00077 -0.00071 0.00158
Sn3 -0.00071 -0.00027 0.00479
Sn4 0.00039 -0.00219 -0.00238

Rb1 moved by -0.00016 -0.00343 0.01460
H1 -0.00118 0.00113 0.00213
H2 -0.00157 0.00049 0.00024
H3 -0.00045 -0.00038 0.00380
H4 0.00068 -0.00003 -0.00104
H5 0.00111 0.00044 -0.00033
H6 0.00084 0.00825 -0.00252
H7 -0.00105 0.00000 -0.00037
H8 0.00010 0.00034 -0.00085
H9 -0.00024 0.00007 -0.00131
H10 0.00017 0.00161 -0.00166
H11 -0.00015 0.00036 -0.00132
H12 -0.00145 0.00029 -0.00063
H13 0.00106 0.00108 -0.00042
H14 0.00091 -0.00050 0.00055
H15 -0.00214 0.00007 -0.00262
H16 -0.00002 0.00026 -0.00082
H17 -0.00046 -0.00060 -0.00129
H18 0.00063 -0.00014 0.00519
H19 0.00107 -0.00646 0.00585
H20 -0.00104 0.00104 0.00471
H21 -0.00006 -0.00020 -0.00087
H22 -0.00073 -0.00578 0.00235
H23 0.00014 0.00023 -0.00093
H24 0.00029 -0.00107 0.00144
H25 -0.00024 -0.00093 0.00216
H26 -0.00022 0.00062 -0.00020
H27 -0.00101 -0.00002 -0.00015
Ca1 -0.00016 -0.00193 0.00057
Ca2 0.00268 -0.00186 0.00149
Ca3 -0.00342 -0.00186 0.00813
Ca4 0.00088 0.00388 0.00090
Ca5 -0.00120 0.00332 -0.00089
Rb1 0.00411 0.00376 -0.02616
Rb2 0.00006 0.00014 0.00065
Rb3 -0.00070 0.00007 0.00081
Rb4 0.00020 0.00027 0.00050
Rb5 0.00020 -0.00006 0.00136
Rb6 0.00153 0.00015 0.00127
Rb7 -0.00005 0.00147 0.00047
Rb8 -0.00014 -0.00086 -0.00353
Rb9 -0.00048 -0.00227 -0.00060
Sn1 0.00244 -0.00116 -0.00096
Sn2 -0.00070 -0.00069 0.00214
Sn3 -0.00071 -0.00060 0.00436
Sn4 0.00045 -0.00196 -0.00162

Rb1 moved by 0.00016 0.00343 -0.01460
H1 0.00181 0.00123 0.00170
H2 -0.00116 0.00033 0.00102
H3 -0.00021 0.00057 -0.00290
H4 0.00138 -0.00007 0.00073
H5 0.00103 0.00055 -0.00025
H6 0.00054 0.00643 -0.00288
H7 -0.00171 -0.00053 0.00064
H8 -0.00084 0.00032 0.00247
H9 -0.00016 0.00028 0.00105
H10 0.00043 -0.00194 0.00151
H11 -0.00011 -0.00006 0.00192
H12 -0.00211 0.00041 0.00137
H13 -0.00100 -0.00073 -0.00039
H14 0.00033 -0.00141 -0.00108
H15 0.00062 0.00097 0.00215
H16 -0.00017 -0.00021 0.00207
H17 -0.00058 0.00009 0.00099
H18 -0.00050 0.00118 -0.00484
H19 -0.00063 -0.00816 -0.00022
H20 0.00182 -0.00073 -0.00518
H21 -0.00001 0.00032 -0.00071
H22 0.00137 0.00515 -0.00664
H23 0.00039 -0.00010 0.00097
H24 -0.00019 0.00023 -0.00114
H25 0.00039 0.00089 -0.00174
H26 -0.00033 -0.00050 -0.00079
H27 -0.00089 -0.00048 -0.00027
Ca1 0.00026 0.00456 0.00233
Ca2 0.00188 0.00084 -0.00232
Ca3 -0.00223 -0.00176 -0.00645
Ca4 0.00084 0.00075 -0.00135
Ca5 0.00089 -0.00603 -0.00041
Rb1 -0.00333 -0.00432 0.02585
Rb2 0.00012 0.00011 -0.00192
Rb3 -0.00077 0.00034 -0.00195
Rb4 0.00029 0.00067 -0.00239
Rb5 0.00005 -0.00068 -0.00175
Rb6 0.00141 0.00040 -0.00054
Rb7 0.00001 0.00133 -0.00219
Rb8 -0.00014 -0.00040 0.00462
Rb9 -0.00020 0.00170 0.00242
Sn1 0.00341 -0.00143 -0.00274
Sn2 -0.00085 -0.00087 0.00102
Sn3 -0.00117 0.00281 0.00052
Sn4 0.00003 -0.00206 -0.00230

Rb2 moved by 0.01500 0.00002 0.00001
H1 0.00030 0.00119 0.00193
H2 -0.00083 0.00030 0.00039
H3 -0.00032 0.00010 0.00048
H4 0.00158 0.00117 -0.00131
H5 0.00108 0.00053 -0.00034
H6 0.00069 0.00733 -0.00268
H7 -0.00138 -0.00026 0.00013
H8 0.00019 0.00027 0.00082
H9 0.00234 0.00011 -0.00013
H10 0.00035 -0.00013 0.00003
H11 -0.00022 0.00093 0.00148
H12 -0.00092 -0.00110 0.00149
H13 0.00005 0.00018 -0.00054
H14 0.00061 -0.00095 -0.00025
H15 -0.00076 0.00046 -0.00018
H16 -0.00028 -0.00059 -0.00044
H17 0.00050 -0.00025 -0.00014
H18 0.00006 0.00053 0.00020
H19 0.00024 -0.00726 0.00287
H20 0.00043 0.00009 -0.00035
H21 -0.00002 0.00004 -0.00077
H22 0.00035 -0.00044 -0.00196
H23 0.00024 0.00006 0.00003
H24 0.00005 -0.00042 0.00017
H25 0.00007 -0.00002 0.00023
H26 -0.00028 0.00006 -0.00049
H27 -0.00094 -0.00025 -0.00014
Ca1 0.00003 0.00134 0.00145
Ca2 0.00277 -0.00053 -0.00050
Ca3 -0.00364 -0.00179 0.00080
Ca4 0.00086 0.00232 -0.00025
Ca5 -0.00014 -0.00139 -0.00067
Rb1 0.00030 -0.00008 -0.00020
Rb2 -0.02050 0.00042 -0.00001
Rb3 0.00108 0.00012 -0.00060
Rb4 0.00025 0.00044 -0.00087
Rb5 0.00809 -0.00017 -0.00079
Rb6 0.00401 0.00022 0.00042
Rb7 0.00005 0.00142 -0.00082
Rb8 -0.00013 -0.00065 0.00052
Rb9 -0.00034 -0.00029 0.00088
Sn1 0.00167 -0.00058 -0.00170
Sn2 0.00309 -0.00153 0.00144
Sn3 -0.00103 0.00108 0.00235
Sn4 0.00041 -0.00204 -0.00197

Rb2 moved by -0.01500 -0.00002 -0.00001
H1 0.00030 0.00119 0.00193
H2 -0.00190 0.00053 0.00087
H3 -0.00034 0.00010 0.00043
H4 0.00053 -0.00120 0.00101
H5 0.00106 0.00046 -0.00023
H6 0.00070 0.00734 -0.00268
H7 -0.00138 -0.00027 0.00014
H8 -0.00094 0.00041 0.00080
H9 -0.00275 0.00010 -0.00010
H10 0.00025 -0.00022 -0.00016
H11 -0.00002 -0.00063 -0.00089
H12 -0.00269 0.00187 -0.00074
H13 0.00006 0.00017 -0.00039
H14 0.00061 -0.00096 -0.00026
H15 -0.00074 0.00058 -0.00029
H16 0.00008 0.00064 0.00170
H17 -0.00155 -0.00026 -0.00018
H18 0.00007 0.00052 0.00016
H19 0.00024 -0.00727 0.00287
H20 0.00045 0.00009 -0.00040
H21 -0.00005 0.00007 -0.00081
H22 0.00029 -0.00045 -0.00209
H23 0.00030 0.00007 0.00001
H24 0.00005 -0.00042 0.00013
H25 0.00007 -0.00002 0.00018
H26 -0.00027 0.00005 -0.00051
H27 -0.00096 -0.00024 -0.00028
Ca1 0.00007 0.00132 0.00147
Ca2 0.00178 -0.00050 -0.00033
Ca3 -0.00198 -0.00183 0.00079
Ca4 0.00086 0.00231 -0.00020
Ca5 -0.00016 -0.00134 -0.00058
Rb1 0.00031 -0.00009 -0.00014
Rb2 0.02069 -0.00031 -0.00122
Rb3 -0.00255 0.00026 -0.00054
Rb4 0.00025 0.00050 -0.00101
Rb5 -0.00782 -0.00055 0.00028
Rb6 -0.00107 0.00031 0.00034
Rb7 -0.00009 0.00139 -0.00090
Rb8 -0.00015 -0.00065 0.00057
Rb9 -0.00034 -0.00028 0.00092
Sn1 0.00419 -0.00198 -0.00200
Sn2 -0.00465 0.00009 0.00172
Sn3 -0.00087 0.00105 0.00256
Sn4 0.00008 -0.00198 -0.00193

Rb2 moved by -0.00452 0.01430 -0.00001
H1 0.00031 0.00122 0.00194
H2 -0.00129 -0.00052 0.00137
H3 -0.00033 0.00007 0.00037
H4 0.00155 0.00120 -0.00044
H5 0.00111 0.00063 -0.00039
H6 0.00071 0.00731 -0.00266
H7 -0.00140 -0.00035 0.00020
H8 -0.00141 0.00419 0.00197
H9 -0.00091 0.00359 -0.00025
H10 0.00021 -0.00038 -0.00030
H11 0.00063 -0.00048 -0.00177
H12 -0.00326 0.00234 -0.00107
H13 0.00006 0.00026 -0.00073
H14 0.00060 -0.00096 -0.00026
H15 -0.00072 0.00090 -0.00034
H16 -0.00059 -0.00011 -0.00060
H17 -0.00080 0.00104 0.00047
H18 0.00006 0.00054 0.00014
H19 0.00024 -0.00723 0.00285
H20 0.00042 0.00031 -0.00015
H21 -0.00005 -0.00002 -0.00059
H22 0.00058 -0.00006 -0.00149
H23 0.00029 -0.00079 0.00045
H24 0.00007 -0.00044 0.00022
H25 0.00006 -0.00003 0.00030
H26 -0.00027 -0.00018 -0.00048
H27 -0.00101 -0.00007 -0.00045
Ca1 0.00006 0.00156 0.00145
Ca2 0.00211 0.00006 0.00026
Ca3 -0.00253 -0.00295 0.00239
Ca4 0.00093 0.00256 -0.00087
Ca5 -0.00019 -0.00159 -0.00076
Rb1 0.00030 -0.00004 -0.00014
Rb2 0.00674 -0.02379 0.00413
Rb3 -0.00133 0.00411 -0.00025
Rb4 0.00022 0.00233 -0.00107
Rb5 -0.00215 -0.00319 -0.00156
Rb6 0.00062 -0.00076 -0.00077
Rb7 0.00005 0.00274 0.00005
Rb8 -0.00014 -0.00063 0.00066
Rb9 -0.00032 -0.00037 0.00090
Sn1 0.00396 0.00659 -0.00623
Sn2 -0.00205 0.00282 0.00338
Sn3 -0.00128 0.00072 0.00207
Sn4 0.00015 -0.00216 -0.00194

Rb2 moved by 0.00452 -0.01430 0.00001
H1 0.00028 0.00116 0.00192
H2 -0.00144 0.00135 -0.00013
H3 -0.00032 0.00013 0.00053
H4 0.00057 -0.00121 0.00016
H5 0.00103 0.00037 -0.00019
H6 0.00069 0.00736 -0.00269
H7 -0.00135 -0.00018 0.00007
H8 0.00067 -0.00388 -0.00031
H9 0.00058 -0.00327 0.00000
H10 0.00039 0.00003 0.00016
H11 -0.00088 0.00077 0.00237
H12 -0.00047 -0.00144 0.00183
H13 0.00005 0.00009 -0.00019
H14 0.00061 -0.00095 -0.00025
H15 -0.00077 0.00013 -0.00014
H16 0.00041 0.00014 0.00185
H17 -0.00025 -0.00154 -0.00080
H18 0.00007 0.00052 0.00022
H19 0.00025 -0.00730 0.00288
H20 0.00046 -0.00013 -0.00060
H21 -0.00003 0.00015 -0.00100
H22 0.00006 -0.00084 -0.00257
H23 0.00024 0.00092 -0.00040
H24 0.00003 -0.00040 0.00008
H25 0.00008 -0.00002 0.00011
H26 -0.00028 0.00030 -0.00051
H27 -0.00090 -0.00042 0.00004
Ca1 0.00004 0.00111 0.00147
Ca2 0.00244 -0.00108 -0.00109
Ca3 -0.00310 -0.00067 -0.00081
Ca4 0.00079 0.00206 0.00041
Ca5 -0.00011 -0.00114 -0.00049
Rb1 0.00031 -0.00012 -0.00021
Rb2 -0.00642 0.02435 -0.00558
Rb3 -0.00012 -0.00371 -0.00090
Rb4 0.00027 -0.00139 -0.00082
Rb5 0.00238 0.00243 0.00120
Rb6 0.00232 0.00133 0.00149
Rb7 -0.00009 0.00007 -0.00176
Rb8 -0.00014 -0.00066 0.00043
Rb9 -0.00036 -0.00021 0.00090
Sn1 0.00185 -0.00943 0.00263
Sn2 0.00043 -0.00433 -0.00021
Sn3 -0.00061 0.00141 0.00284
Sn4 0.00033 -0.00186 -0.00196

Rb2 moved by -0.00016 -0.00343 0.01460
H1 0.00039 0.00125 0.00207
H2 -0.00134 0.00103 0.00067
H3 -0.00033 0.00011 -0.00063
H4 0.00156 -0.00039 0.00195
H5 0.00156 0.00059 -0.00144
H6 0.00076 0.00759 -0.00272
H7 -0.00133 -0.00019 -0.00012
H8 -0.00034 -0.00072 0.00203
H9 -0.00011 -0.00070 0.00387
H10 0.00022 -0.00055 -0.00058
H11 0.00063 -0.00168 -0.00010
H12 -0.00207 0.00011 0.00279
H13 -0.00002 0.00012 -0.00138
H14 0.00053 -0.00094 -0.00041
H15 -0.00062 0.00043 -0.00103
H16 -0.00068 -0.00167 0.00003
H17 -0.00056 0.00023 0.00007
H18 0.00004 0.00047 -0.00091
H19 0.00019 -0.00747 0.00283
H20 0.00033 0.00010 -0.00149
H21 0.00001 0.00049 -0.00152
H22 0.00010 -0.00042 -0.00301
H23 0.00029 0.00057 -0.00005
H24 -0.00007 -0.00030 -0.00071
H25 0.00016 0.00002 -0.00076
H26 -0.00018 0.00010 -0.00115
H27 -0.00134 -0.00010 -0.00164
Ca1 -0.00003 0.00127 0.00285
Ca2 0.00230 -0.00009 0.00052
Ca3 -0.00280 -0.00028 0.00504
Ca4 0.00066 0.00144 0.00161
Ca5 0.00001 -0.00149 0.00111
Rb1 0.00027 -0.00009 0.00111
Rb2 0.00081 0.01106 -0.01380
Rb3 -0.00072 0.00002 -0.00312
Rb4 0.00034 0.00015 -0.00204
Rb5 -0.00057 -0.00120 0.00238
Rb6 0.00157 -0.00075 0.00300
Rb7 0.00000 0.00174 -0.00056
Rb8 -0.00011 -0.00055 0.00187
Rb9 -0.00032 -0.00044 0.00204
Sn1 0.00283 -0.00760 -0.00020
Sn2 -0.00137 0.00017 -0.00012
Sn3 -0.00077 0.00115 0.00300
Sn4 0.00013 -0.00260 -0.00135

Rb2 moved by 0.00016 0.00343 -0.01460
H1 0.00021 0.00113 0.00179
H2 -0.00139 -0.00020 0.00059
H3 -0.00033 0.00009 0.00153
H4 0.00051 0.00028 -0.00226
H5 0.00059 0.00041 0.00086
H6 0.00063 0.00709 -0.00264
H7 -0.00142 -0.00034 0.00039
H8 -0.00041 0.00142 -0.00041
H9 -0.00030 0.00105 -0.00415
H10 0.00038 0.00020 0.00045
H11 -0.00088 0.00200 0.00067
H12 -0.00148 0.00058 -0.00205
H13 0.00013 0.00023 0.00046
H14 0.00068 -0.00098 -0.00010
H15 -0.00088 0.00061 0.00055
H16 0.00049 0.00174 0.00121
H17 -0.00049 -0.00070 -0.00059
H18 0.00008 0.00058 0.00126
H19 0.00030 -0.00706 0.00291
H20 0.00055 0.00008 0.00074
H21 -0.00009 -0.00037 -0.00006
H22 0.00054 -0.00047 -0.00103
H23 0.00024 -0.00044 0.00010
H24 0.00017 -0.00054 0.00100
H25 -0.00002 -0.00006 0.00117
H26 -0.00037 0.00002 0.00016
H27 -0.00057 -0.00039 0.00121
Ca1 0.00013 0.00139 0.00007
Ca2 0.00225 -0.00093 -0.00135
Ca3 -0.00282 -0.00336 -0.00352
Ca4 0.00107 0.00318 -0.00207
Ca5 -0.00031 -0.00124 -0.00236
Rb1 0.00034 -0.00008 -0.00145
Rb2 -0.00062 -0.01069 0.01283
Rb3 -0.00075 0.00040 0.00199
Rb4 0.00015 0.00080 0.00016
Rb5 0.00085 0.00046 -0.00278
Rb6 0.00136 0.00129 -0.00225
Rb7 -0.00004 0.00107 -0.00117
Rb8 -0.00016 -0.00075 -0.00078
Rb9 -0.00035 -0.00014 -0.00024
Sn1 0.00300 0.00483 -0.00347
Sn2 -0.00019 -0.00175 0.00327
Sn3 -0.00113 0.00097 0.00191
Sn4 0.00036 -0.00142 -0.00253

Rb3 moved by 0.01500 0.00002 0.00001
H1 0.00030 0.00119 0.00193
H2 -0.00105 0.00041 -0.00003
H3 -0.00033 0.00010 0.00043
H4 0.00103 -0.00041 -0.00052
H5 0.00107 0.00047 -0.00030
H6 0.00069 0.00735 -0.00268
H7 -0.00146 -0.00026 0.00025
H8 0.00282 -0.00042 -0.00056
H9 0.00123 0.00038 -0.00017
H10 0.00023 -0.00024 -0.00015
H11 0.00188 -0.00089 0.00178
H12 -0.00233 0.00009 0.00100
H13 0.00007 0.00017 -0.00033
H14 0.00061 -0.00095 -0.00026
H15 -0.00071 0.00057 -0.00034
H16 0.00125 0.00046 -0.00015
H17 -0.00062 -0.00027 -0.00018
H18 0.00007 0.00052 0.00016
H19 0.00024 -0.00728 0.00287
H20 0.00043 0.00009 -0.00039
H21 -0.00002 0.00003 -0.00085
H22 0.00017 -0.00049 -0.00217
H23 0.00131 0.00012 0.00024
H24 0.00006 -0.00042 0.00012
H25 0.00006 -0.00002 0.00017
H26 -0.00027 0.00007 -0.00050
H27 -0.00095 -0.00026 -0.00021
Ca1 0.00007 0.00130 0.00147
Ca2 0.00094 -0.00053 -0.00025
Ca3 -0.00215 -0.00175 0.00077
Ca4 0.00090 0.00227 -0.00026
Ca5 -0.00019 -0.00132 -0.00061
Rb1 0.00031 -0.00009 -0.00014
Rb2 0.00191 0.00008 -0.00061
Rb3 -0.03148 0.00276 -0.00168
Rb4 0.00899 0.00046 -0.00084
Rb5 -0.00051 -0.00043 -0.00014
Rb6 0.00104 0.00033 0.00025
Rb7 -0.00015 0.00133 -0.00088
Rb8 -0.00015 -0.00065 0.00056
Rb9 -0.00036 -0.00028 0.00091
Sn1 0.01547 -0.00146 0.00015
Sn2 -0.00002 -0.00125 0.00154
Sn3 -0.00064 0.00109 0.00256
Sn4 0.00023 -0.00199 -0.00195

Rb3 moved by -0.01500 -0.00002 -0.00001
H1 0.00030 0.00120 0.00193
H2 -0.00167 0.00040 0.00133
H3 -0.00032 0.00010 0.00047
H4 0.00106 0.00030 0.00023
H5 0.00107 0.00052 -0.00028
H6 0.00070 0.00733 -0.00268
H7 -0.00129 -0.00027 0.00002
H8 -0.00379 0.00113 0.00233
H9 -0.00163 -0.00009 -0.00010
H10 0.00037 -0.00012 0.00002
H11 -0.00219 0.00125 -0.00126
H12 -0.00124 0.00061 -0.00025
H13 0.00004 0.00018 -0.00059
H14 0.00061 -0.00096 -0.00025
H15 -0.00078 0.00047 -0.00014
H16 -0.00140 -0.00038 0.00135
H17 -0.00043 -0.00024 -0.00012
H18 0.00006 0.00053 0.00020
H19 0.00024 -0.00725 0.00286
H20 0.00044 0.00009 -0.00036
H21 -0.00005 0.00010 -0.00073
H22 0.00047 -0.00040 -0.00189
H23 -0.00078 0.00001 -0.00018
H24 0.00004 -0.00042 0.00017
H25 0.00008 -0.00003 0.00024
H26 -0.00028 0.00004 -0.00049
H27 -0.00095 -0.00024 -0.00021
Ca1 0.00004 0.00136 0.00145
Ca2 0.00362 -0.00050 -0.00053
Ca3 -0.00347 -0.00189 0.00080
Ca4 0.00083 0.00237 -0.00020
Ca5 -0.00011 -0.00141 -0.00064
Rb1 0.00029 -0.00007 -0.00020
Rb2 -0.00173 0.00020 -0.00065
Rb3 0.03021 -0.00233 0.00031
Rb4 -0.00850 0.00039 -0.00120
Rb5 0.00076 -0.00034 -0.00025
Rb6 0.00189 0.00020 0.00048
Rb7 0.00010 0.00148 -0.00085
Rb8 -0.00013 -0.00065 0.00053
Rb9 -0.00032 -0.00030 0.00089
Sn1 -0.00957 -0.00109 -0.00357
Sn2 -0.00154 -0.00031 0.00162
Sn3 -0.00126 0.00104 0.00235
Sn4 0.00025 -0.00204 -0.00195

Rb3 moved by -0.00452 0.01430 -0.00001
H1 0.00028 0.00117 0.00191
H2 -0.00134 0.00146 0.00080
H3 -0.00032 0.00014 0.00053
H4 0.00142 0.00015 0.00101
H5 0.00104 0.00049 -0.00026
H6 0.00069 0.00734 -0.00268
H7 -0.00136 -0.00020 0.00011
H8 -0.00183 0.00183 0.00047
H9 -0.00087 0.01031 0.00183
H10 0.00034 0.00043 0.00005
H11 -0.00155 0.00322 -0.00106
H12 -0.00258 -0.00005 0.00145
H13 0.00006 0.00018 -0.00011
H14 0.00062 -0.00094 -0.00023
H15 -0.00079 0.00036 0.00010
H16 -0.00027 0.00234 0.00049
H17 -0.00053 -0.00132 -0.00012
H18 0.00007 0.00050 0.00029
H19 0.00025 -0.00727 0.00287
H20 0.00044 -0.00022 -0.00026
H21 0.00002 -0.00041 -0.00095
H22 0.00031 -0.00052 -0.00209
H23 -0.00002 0.00140 -0.00031
H24 0.00002 -0.00049 0.00009
H25 0.00009 -0.00009 0.00015
H26 -0.00024 0.00032 -0.00077
H27 -0.00093 -0.00025 -0.00013
Ca1 0.00007 0.00111 0.00167
Ca2 0.00265 -0.00257 -0.00184
Ca3 -0.00294 -0.00138 -0.00021
Ca4 0.00087 0.00311 0.00038
Ca5 -0.00018 -0.00101 -0.00080
Rb1 0.00031 -0.00007 -0.00031
Rb2 -0.00054 0.00404 0.00010
Rb3 0.01100 -0.02475 -0.00246
Rb4 -0.00219 -0.00058 0.00228
Rb5 0.00022 0.00400 -0.00179
Rb6 0.00159 0.00113 0.00205
Rb7 -0.00003 0.00123 -0.00203
Rb8 -0.00014 -0.00069 0.00043
Rb9 -0.00034 -0.00028 0.00088
Sn1 -0.00111 -0.00297 -0.00155
Sn2 -0.00158 0.00065 -0.00054
Sn3 -0.00094 0.00116 0.00251
Sn4 0.00029 -0.00204 -0.00196

Rb3 moved by 0.00452 -0.01430 0.00001
H1 0.00032 0.00122 0.00195
H2 -0.00138 -0.00066 0.00044
H3 -0.00034 0.00006 0.00038
H4 0.00070 -0.00034 -0.00130
H5 0.00111 0.00050 -0.00032
H6 0.00070 0.00733 -0.00268
H7 -0.00140 -0.00033 0.00016
H8 0.00102 -0.00117 0.00116
H9 0.00049 -0.00935 -0.00190
H10 0.00027 -0.00078 -0.00019
H11 0.00121 -0.00284 0.00153
H12 -0.00098 0.00073 -0.00071
H13 0.00005 0.00017 -0.00082
H14 0.00060 -0.00097 -0.00028
H15 -0.00071 0.00068 -0.00058
H16 0.00009 -0.00227 0.00075
H17 -0.00051 0.00082 -0.00017
H18 0.00006 0.00055 0.00006
H19 0.00024 -0.00727 0.00287
H20 0.00044 0.00040 -0.00048
H21 -0.00010 0.00053 -0.00063
H22 0.00034 -0.00037 -0.00196
H23 0.00055 -0.00131 0.00031
H24 0.00008 -0.00035 0.00021
H25 0.00005 0.00004 0.00026
H26 -0.00031 -0.00021 -0.00023
H27 -0.00098 -0.00024 -0.00029
Ca1 0.00004 0.00156 0.00125
Ca2 0.00190 0.00154 0.00105
Ca3 -0.00268 -0.00226 0.00177
Ca4 0.00086 0.00153 -0.00084
Ca5 -0.00013 -0.00172 -0.00045
Rb1 0.00030 -0.00009 -0.00003
Rb2 0.00070 -0.00377 -0.00135
Rb3 -0.01249 0.02456 0.00128
Rb4 0.00276 0.00156 -0.00419
Rb5 0.00004 -0.00472 0.00137
Rb6 0.00135 -0.00059 -0.00130
Rb7 -0.00001 0.00159 0.00032
Rb8 -0.00014 -0.00061 0.00066
Rb9 -0.00034 -0.00030 0.00093
Sn1 0.00694 0.00041 -0.00218
Sn2 0.00005 -0.00224 0.00374
Sn3 -0.00096 0.00096 0.00240
Sn4 0.00020 -0.00198 -0.00194

Rb3 moved by -0.00016 -0.00343 0.01460
H1 0.00042 0.00128 0.00208
H2 -0.00370 0.00064 0.00473
H3 -0.00033 0.00010 -0.00065
H4 0.00153 0.00029 0.00113
H5 0.00132 0.00035 -0.00092
H6 0.00073 0.00751 -0.00271
H7 -0.00111 -0.00030 -0.00033
H8 -0.00079 -0.00031 0.00379
H9 -0.00029 0.00062 0.00330
H10 0.00018 -0.00040 -0.00086
H11 0.00094 -0.00099 0.00449
H12 -0.00198 0.00086 0.00170
H13 0.00013 0.00045 -0.00174
H14 0.00053 -0.00098 -0.00045
H15 -0.00060 0.00112 -0.00073
H16 -0.00032 -0.00025 0.00322
H17 -0.00053 0.00000 0.00039
H18 0.00003 0.00053 -0.00098
H19 0.00019 -0.00746 0.00283
H20 0.00028 0.00033 -0.00095
H21 0.00007 -0.00024 -0.00134
H22 -0.00002 -0.00057 -0.00346
H23 0.00026 -0.00101 0.00205
H24 -0.00005 -0.00046 -0.00071
H25 0.00013 -0.00010 -0.00074
H26 -0.00007 -0.00024 -0.00138
H27 -0.00120 -0.00037 -0.00096
Ca1 0.00002 0.00164 0.00314
Ca2 0.00258 -0.00151 0.00864
Ca3 -0.00306 -0.00284 0.00203
Ca4 0.00084 0.00284 0.00096
Ca5 -0.00008 -0.00167 0.00077
Rb1 0.00024 -0.00021 0.00121
Rb2 0.00006 -0.00049 -0.00328
Rb3 -0.00190 0.00361 -0.03567
Rb4 0.00030 0.00346 -0.00157
Rb5 0.00011 -0.00331 -0.00123
Rb6 0.00157 0.00205 0.00244
Rb7 0.00008 0.00046 0.00148
Rb8 -0.00011 -0.00055 0.00197
Rb9 -0.00034 -0.00026 0.00213
Sn1 0.00472 -0.00033 0.00220
Sn2 -0.00032 -0.00268 0.00206
Sn3 -0.00076 0.00114 0.00349
Sn4 0.00028 -0.00175 -0.00155

Rb3 moved by 0.00016 0.00343 -0.01460
H1 0.00017 0.00110 0.00178
H2 0.00083 0.00019 -0.00327
H3 -0.00033 0.00010 0.00156
H4 0.00055 -0.00039 -0.00143
H5 0.00082 0.00065 0.00034
H6 0.00066 0.00716 -0.00265
H7 -0.00165 -0.00023 0.00060
H8 0.00006 0.00097 -0.00218
H9 -0.00011 -0.00031 -0.00358
H10 0.00042 0.00005 0.00073
H11 -0.00134 0.00142 -0.00412
H12 -0.00159 -0.00016 -0.00095
H13 -0.00003 -0.00010 0.00082
H14 0.00069 -0.00093 -0.00006
H15 -0.00090 -0.00008 0.00025
H16 0.00023 0.00040 -0.00218
H17 -0.00051 -0.00052 -0.00070
H18 0.00009 0.00052 0.00133
H19 0.00029 -0.00707 0.00291
H20 0.00059 -0.00015 0.00021
H21 -0.00014 0.00036 -0.00024
H22 0.00066 -0.00032 -0.00059
H23 0.00026 0.00108 -0.00216
H24 0.00015 -0.00038 0.00101
H25 0.00001 0.00005 0.00115
H26 -0.00048 0.00036 0.00039
H27 -0.00070 -0.00012 0.00055
Ca1 0.00009 0.00102 -0.00022
Ca2 0.00197 0.00051 -0.00963
Ca3 -0.00256 -0.00080 -0.00046
Ca4 0.00089 0.00180 -0.00141
Ca5 -0.00023 -0.00106 -0.00202
Rb1 0.00037 0.00004 -0.00156
Rb2 0.00012 0.00073 0.00202
Rb3 0.00051 -0.00335 0.03490
Rb4 0.00019 -0.00254 -0.00029
Rb5 0.00014 0.00258 0.00085
Rb6 0.00136 -0.00149 -0.00170
Rb7 -0.00012 0.00234 -0.00317
Rb8 -0.00017 -0.00074 -0.00088
Rb9 -0.00034 -0.00031 -0.00032
Sn1 0.00122 -0.00222 -0.00579
Sn2 -0.00123 0.00109 0.00111
Sn3 -0.00115 0.00099 0.00142
Sn4 0.00021 -0.00227 -0.00235

Rb4 moved by 0.01500 0.00002 0.00001
H1 0.00030 0.00119 0.00193
H2 -0.00132 0.00056 0.00077
H3 -0.00027 0.00014 0.00048
H4 0.00174 0.00000 0.00022
H5 0.00107 0.00050 -0.00030
H6 0.00070 0.00734 -0.00268
H7 -0.00138 -0.00026 0.00014
H8 -0.00012 0.00047 0.00095
H9 -0.00025 0.00011 -0.00012
H10 0.00152 -0.00017 0.00011
H11 0.00178 0.00117 -0.00025
H12 -0.00072 -0.00042 0.00104
H13 0.00004 0.00021 -0.00061
H14 0.00061 -0.00095 -0.00026
H15 -0.00087 0.00051 -0.00022
H16 0.00166 -0.00087 0.00101
H17 -0.00145 0.00018 0.00001
H18 0.00005 0.00053 0.00016
H19 0.00024 -0.00727 0.00287
H20 0.00046 0.00006 -0.00033
H21 0.00120 0.00039 -0.00039
H22 0.00030 -0.00046 -0.00207
H23 0.00149 0.00003 -0.00137
H24 0.00005 -0.00037 0.00023
H25 0.00011 -0.00009 0.00023
H26 -0.00093 0.00006 -0.00134
H27 -0.00095 -0.00026 -0.00020
Ca1 -0.00128 0.00142 0.00216
Ca2 0.00966 -0.00006 -0.00139
Ca3 -0.00412 -0.00186 0.00079
Ca4 0.00383 0.00303 0.00010
Ca5 -0.00014 -0.00131 -0.00055
Rb1 0.00029 -0.00005 -0.00021
Rb2 0.00009 0.00010 -0.00054
Rb3 0.00801 0.00043 -0.00030
Rb4 -0.02234 -0.00179 -0.00086
Rb5 -0.00093 0.00026 -0.00018
Rb6 0.00147 0.00029 0.00036
Rb7 -0.00009 0.00138 -0.00089
Rb8 -0.00010 -0.00067 0.00057
Rb9 -0.00035 -0.00028 0.00089
Sn1 0.00314 -0.00165 -0.00211
Sn2 -0.00157 -0.00062 0.00157
Sn3 -0.00091 0.00107 0.00249
Sn4 0.00027 -0.00200 -0.00195

Rb4 moved by -0.01500 -0.00002 -0.00001
H1 0.00030 0.00119 0.00193
H2 -0.00141 0.00026 0.00049
H3 -0.00039 0.00006 0.00042
H4 0.00031 -0.00010 -0.00051
H5 0.00107 0.00050 -0.00028
H6 0.00070 0.00734 -0.00268
H7 -0.00137 -0.00027 0.00013
H8 -0.00063 0.00017 0.00064
H9 -0.00016 0.00022 -0.00015
H10 -0.00090 -0.00017 -0.00026
H11 -0.00198 -0.00079 0.00083
H12 -0.00284 0.00111 -0.00027
H13 0.00006 0.00014 -0.00031
H14 0.00061 -0.00096 -0.00025
H15 -0.00063 0.00053 -0.00026
H16 -0.00191 0.00100 0.00022
H17 0.00041 -0.00066 -0.00031
H18 0.00007 0.00053 0.00019
H19 0.00024 -0.00727 0.00287
H20 0.00041 0.00013 -0.00041
H21 -0.00126 -0.00025 -0.00118
H22 0.00035 -0.00043 -0.00198
H23 -0.00080 0.00009 0.00125
H24 0.00005 -0.00047 0.00006
H25 0.00003 0.00004 0.00018
H26 0.00038 0.00005 0.00036
H27 -0.00096 -0.00023 -0.00022
Ca1 0.00140 0.00125 0.00078
Ca2 -0.00510 -0.00089 0.00048
Ca3 -0.00150 -0.00181 0.00080
Ca4 -0.00210 0.00160 -0.00060
Ca5 -0.00017 -0.00142 -0.00070
Rb1 0.00032 -0.00011 -0.00013
Rb2 0.00009 0.00015 -0.00072
Rb3 -0.00948 0.00010 -0.00069
Rb4 0.02264 0.00241 -0.00093
Rb5 0.00119 -0.00098 -0.00021
Rb6 0.00146 0.00025 0.00037
Rb7 0.00005 0.00143 -0.00083
Rb8 -0.00018 -0.00062 0.00052
Rb9 -0.00033 -0.00029 0.00091
Sn1 0.00271 -0.00093 -0.00160
Sn2 0.00002 -0.00093 0.00158
Sn3 -0.00099 0.00105 0.00241
Sn4 0.00021 -0.00202 -0.00195

Rb4 moved by -0.00452 0.01430 -0.00001
H1 0.00029 0.00119 0.00193
H2 -0.00144 0.00069 0.00019
H3 -0.00029 0.00032 0.00056
H4 0.00095 0.00024 0.00091
H5 0.00105 0.00049 -0.00022
H6 0.00069 0.00734 -0.00269
H7 -0.00137 -0.00025 0.00011
H8 0.00027 0.00284 0.00229
H9 -0.00017 -0.00066 0.00003
H10 0.00000 0.00164 0.00051
H11 0.00012 0.00245 -0.00019
H12 -0.00280 0.00198 0.00003
H13 0.00025 -0.00038 0.00044
H14 0.00061 -0.00096 -0.00025
H15 -0.00080 -0.00048 -0.00025
H16 -0.00137 0.00270 0.00009
H17 0.00025 -0.00268 -0.00092
H18 0.00007 0.00033 0.00020
H19 0.00025 -0.00727 0.00287
H20 0.00062 -0.00072 -0.00053
H21 0.00012 0.00239 0.00067
H22 0.00023 -0.00059 -0.00222
H23 -0.00058 0.00359 0.00071
H24 0.00011 -0.00036 -0.00046
H25 0.00003 0.00005 -0.00024
H26 -0.00022 0.00090 -0.00030
H27 -0.00093 -0.00026 -0.00011
Ca1 0.00057 -0.00079 0.00207
Ca2 0.00075 0.00002 -0.00372
Ca3 -0.00247 0.00624 -0.00341
Ca4 0.00000 0.00257 0.00298
Ca5 -0.00033 -0.00005 0.00000
Rb1 0.00033 0.00010 -0.00032
Rb2 0.00006 0.00199 -0.00053
Rb3 -0.00336 -0.00092 0.00206
Rb4 0.00513 -0.02939 -0.00096
Rb5 0.00108 0.00724 -0.00062
Rb6 0.00148 0.00045 0.00043
Rb7 -0.00002 0.00116 -0.00105
Rb8 -0.00012 -0.00078 0.00034
Rb9 -0.00034 -0.00027 0.00096
Sn1 0.00254 -0.00136 0.00025
Sn2 -0.00065 0.00002 -0.00212
Sn3 -0.00081 0.00123 0.00245
Sn4 0.00023 -0.00200 -0.00196

Rb4 moved by 0.00452 -0.01430 0.00001
H1 0.00030 0.00120 0.00194
H2 -0.00129 0.00013 0.00106
H3 -0.00036 -0.00012 0.00035
H4 0.00112 -0.00034 -0.00121
H5 0.00109 0.00050 -0.00036
H6 0.00070 0.00734 -0.00267
H7 -0.00139 -0.00028 0.00016
H8 -0.00099 -0.00214 -0.00058
H9 -0.00023 0.00102 -0.00031
H10 0.00061 -0.00196 -0.00066
H11 -0.00029 -0.00197 0.00076
H12 -0.00074 -0.00133 0.00081
H13 -0.00013 0.00073 -0.00135
H14 0.00061 -0.00095 -0.00026
H15 -0.00070 0.00153 -0.00023
H16 0.00100 -0.00231 0.00108
H17 -0.00131 0.00218 0.00062
H18 0.00005 0.00072 0.00015
H19 0.00024 -0.00726 0.00286
H20 0.00026 0.00090 -0.00020
H21 -0.00022 -0.00234 -0.00235
H22 0.00041 -0.00030 -0.00183
H23 0.00115 -0.00345 -0.00068
H24 -0.00001 -0.00049 0.00076
H25 0.00011 -0.00010 0.00064
H26 -0.00034 -0.00079 -0.00070
H27 -0.00097 -0.00023 -0.00030
Ca1 -0.00046 0.00346 0.00089
Ca2 0.00377 -0.00106 0.00289
Ca3 -0.00315 -0.00979 0.00490
Ca4 0.00177 0.00209 -0.00345
Ca5 0.00002 -0.00267 -0.00125
Rb1 0.00028 -0.00026 -0.00003
Rb2 0.00013 -0.00172 -0.00071
Rb3 0.00183 0.00130 -0.00320
Rb4 -0.00448 0.02994 -0.00086
Rb5 -0.00087 -0.00814 0.00024
Rb6 0.00145 0.00009 0.00031
Rb7 -0.00002 0.00165 -0.00067
Rb8 -0.00016 -0.00052 0.00075
Rb9 -0.00034 -0.00031 0.00084
Sn1 0.00331 -0.00123 -0.00395
Sn2 -0.00091 -0.00158 0.00530
Sn3 -0.00109 0.00089 0.00246
Sn4 0.00026 -0.00203 -0.00194

Rb4 moved by -0.00016 -0.00343 0.01460
H1 0.00041 0.00127 0.00208
H2 -0.00191 0.00031 0.00024
H3 -0.00039 0.00028 -0.00111
H4 0.00119 0.00035 -0.00061
H5 0.00139 0.00037 -0.00107
H6 0.00075 0.00754 -0.00270
H7 -0.00122 -0.00028 -0.00026
H8 0.00041 0.00250 0.00404
H9 -0.00017 0.00014 0.00080
H10 0.00019 0.00002 0.00085
H11 -0.00025 -0.00021 0.00417
H12 -0.00116 -0.00097 0.00257
H13 -0.00027 0.00106 -0.00107
H14 0.00053 -0.00096 -0.00043
H15 -0.00072 0.00084 0.00027
H16 0.00001 -0.00039 0.00393
H17 -0.00059 -0.00026 0.00175
H18 0.00003 0.00053 -0.00097
H19 0.00018 -0.00748 0.00281
H20 0.00050 0.00014 -0.00040
H21 0.00046 0.00059 0.00271
H22 -0.00008 -0.00057 -0.00356
H23 -0.00004 -0.00075 0.00426
H24 0.00010 -0.00110 -0.00108
H25 0.00000 -0.00042 -0.00055
H26 -0.00132 -0.00006 -0.00185
H27 -0.00126 -0.00037 -0.00118
Ca1 0.00071 0.00245 0.00998
Ca2 0.00129 -0.00497 0.00084
Ca3 -0.00264 -0.00814 0.00123
Ca4 0.00055 0.00521 0.00067
Ca5 -0.00003 -0.00114 0.00032
Rb1 0.00024 -0.00034 0.00127
Rb2 0.00017 -0.00043 -0.00178
Rb3 -0.00067 0.00383 -0.00109
Rb4 0.00094 0.00767 -0.03703
Rb5 -0.00010 -0.00250 -0.00326
Rb6 0.00153 0.00039 0.00113
Rb7 -0.00008 0.00137 0.00038
Rb8 -0.00021 -0.00063 0.00222
Rb9 -0.00032 -0.00021 0.00229
Sn1 0.00270 -0.00084 -0.00006
Sn2 -0.00052 -0.00314 0.00736
Sn3 -0.00056 0.00114 0.00342
Sn4 0.00023 -0.00185 -0.00150

Rb4 moved by 0.00016 0.00343 -0.01460
H1 0.00018 0.00112 0.00179
H2 -0.00083 0.00050 0.00101
H3 -0.00027 -0.00009 0.00202
H4 0.00087 -0.00047 0.00035
H5 0.00076 0.00063 0.00049
H6 0.00064 0.00714 -0.00266
H7 -0.00154 -0.00025 0.00053
H8 -0.00114 -0.00174 -0.00229
H9 -0.00024 0.00021 -0.00106
H10 0.00051 -0.00023 -0.00124
H11 0.00000 0.00054 -0.00358
H12 -0.00236 0.00157 -0.00167
H13 0.00038 -0.00072 0.00016
H14 0.00068 -0.00095 -0.00008
H15 -0.00077 0.00021 -0.00075
H16 -0.00022 0.00050 -0.00268
H17 -0.00045 -0.00026 -0.00205
H18 0.00010 0.00052 0.00132
H19 0.00031 -0.00706 0.00292
H20 0.00037 0.00004 -0.00035
H21 -0.00056 -0.00058 -0.00442
H22 0.00073 -0.00032 -0.00049
H23 0.00057 0.00087 -0.00421
H24 0.00001 0.00027 0.00138
H25 0.00014 0.00038 0.00094
H26 0.00079 0.00017 0.00087
H27 -0.00064 -0.00012 0.00076
Ca1 -0.00060 0.00020 -0.00717
Ca2 0.00326 0.00398 -0.00164
Ca3 -0.00298 0.00456 0.00034
Ca4 0.00120 -0.00060 -0.00111
Ca5 -0.00029 -0.00157 -0.00155
Rb1 0.00036 0.00017 -0.00161
Rb2 0.00002 0.00067 0.00051
Rb3 -0.00080 -0.00339 -0.00009
Rb4 -0.00059 -0.00681 0.03505
Rb5 0.00035 0.00177 0.00285
Rb6 0.00140 0.00015 -0.00039
Rb7 0.00004 0.00144 -0.00209
Rb8 -0.00007 -0.00067 -0.00112
Rb9 -0.00036 -0.00036 -0.00049
Sn1 0.00315 -0.00171 -0.00359
Sn2 -0.00102 0.00147 -0.00401
Sn3 -0.00134 0.00098 0.00149
Sn4 0.00026 -0.00218 -0.00240

Rb5 moved by 0.01500 0.00002 0.00001
H1 0.00030 0.00120 0.00194
H2 -0.00135 0.00055 0.00063
H3 -0.00034 0.00011 0.00039
H4 0.00175 -0.00001 0.00038
H5 0.00109 0.00050 -0.00033
H6 0.00070 0.00734 -0.00268
H7 -0.00137 -0.00026 0.00012
H8 -0.00052 0.00029 0.00085
H9 0.00044 0.00031 -0.00018
H10 0.00021 -0.00013 -0.00007
H11 0.00144 0.00071 0.00073
H12 -0.00104 0.00042 -0.00018
H13 0.00010 0.00029 -0.00011
H14 0.00060 -0.00096 -0.00026
H15 0.00027 0.00077 -0.00025
H16 0.00136 -0.00034 0.00063
H17 0.00154 -0.00028 -0.00001
H18 0.00011 0.00052 0.00012
H19 0.00024 -0.00727 0.00287
H20 -0.00022 0.00016 0.00035
H21 0.00101 0.00017 -0.00076
H22 0.00031 -0.00044 -0.00208
H23 -0.00035 0.00024 -0.00008
H24 0.00007 -0.00046 0.00007
H25 0.00007 -0.00001 0.00019
H26 -0.00024 0.00009 -0.00054
H27 -0.00097 -0.00026 -0.00024
Ca1 0.00014 0.00128 0.00149
Ca2 0.00088 -0.00022 -0.00033
Ca3 0.00584 -0.00152 0.00133
Ca4 0.00338 0.00147 0.00132
Ca5 -0.00122 -0.00129 -0.00155
Rb1 0.00035 -0.00010 -0.00010
Rb2 0.00804 0.00024 -0.00117
Rb3 -0.00137 0.00011 -0.00063
Rb4 -0.00082 0.00116 -0.00103
Rb5 -0.02199 -0.00208 -0.00249
Rb6 0.00149 0.00028 0.00039
Rb7 -0.00005 0.00141 -0.00084
Rb8 -0.00016 -0.00064 0.00061
Rb9 -0.00034 -0.00029 0.00096
Sn1 0.00312 -0.00148 -0.00191
Sn2 -0.00182 -0.00063 0.00186
Sn3 -0.00095 0.00105 0.00252
Sn4 0.00027 -0.00200 -0.00193

Rb5 moved by -0.01500 -0.00002 -0.00001
H1 0.00029 0.00119 0.00192
H2 -0.00138 0.00027 0.00062
H3 -0.00032 0.00009 0.00051
H4 0.00031 -0.00008 -0.00067
H5 0.00106 0.00050 -0.00025
H6 0.00069 0.00733 -0.00268
H7 -0.00138 -0.00027 0.00015
H8 -0.00022 0.00038 0.00076
H9 -0.00084 0.00007 -0.00015
H10 0.00040 -0.00022 -0.00007
H11 -0.00174 -0.00048 -0.00016
H12 -0.00251 0.00030 0.00093
H13 0.00001 0.00006 -0.00082
H14 0.00061 -0.00095 -0.00025
H15 -0.00177 0.00026 -0.00023
H16 -0.00151 0.00033 0.00060
H17 -0.00259 -0.00022 -0.00046
H18 0.00002 0.00054 0.00024
H19 0.00025 -0.00726 0.00287
H20 0.00110 0.00003 -0.00108
H21 -0.00108 -0.00007 -0.00080
H22 0.00033 -0.00045 -0.00197
H23 0.00089 -0.00013 0.00013
H24 0.00003 -0.00038 0.00022
H25 0.00007 -0.00004 0.00022
H26 -0.00031 0.00002 -0.00046
H27 -0.00094 -0.00023 -0.00018
Ca1 -0.00003 0.00139 0.00143
Ca2 0.00367 -0.00077 -0.00047
Ca3 -0.01148 -0.00218 0.00014
Ca4 -0.00165 0.00317 -0.00180
Ca5 0.00091 -0.00144 0.00032
Rb1 0.00025 -0.00007 -0.00025
Rb2 -0.00787 -0.00002 0.00006
Rb3 -0.00010 0.00031 -0.00052
Rb4 0.00130 -0.00024 -0.00086
Rb5 0.02228 0.00152 0.00227
Rb6 0.00145 0.00026 0.00035
Rb7 0.00001 0.00140 -0.00088
Rb8 -0.00012 -0.00066 0.00048
Rb9 -0.00034 -0.00028 0.00085
Sn1 0.00273 -0.00109 -0.00178
Sn2 0.00026 -0.00095 0.00128
Sn3 -0.00095 0.00108 0.00239
Sn4 0.00021 -0.00203 -0.00197

Rb5 moved by -0.00452 0.01430 -0.00001
H1 0.00031 0.00121 0.00195
H2 -0.00144 0.00011 0.00078
H3 -0.00032 -0.00009 0.00041
H4 0.00074 0.00010 -0.00146
H5 0.00109 0.00050 -0.00033
H6 0.00070 0.00735 -0.00268
H7 -0.00138 -0.00028 0.00014
H8 -0.00051 -0.00010 0.00143
H9 -0.00031 0.00363 -0.00418
H10 0.00030 -0.00096 -0.00029
H11 -0.00026 0.00192 0.00060
H12 -0.00180 0.00073 -0.00036
H13 0.00015 -0.00007 -0.00182
H14 0.00060 -0.00096 -0.00027
H15 -0.00055 0.00294 -0.00012
H16 -0.00047 0.00125 0.00057
H17 -0.00136 0.00306 -0.00068
H18 0.00005 0.00073 0.00003
H19 0.00024 -0.00728 0.00287
H20 0.00039 0.00084 -0.00045
H21 -0.00054 0.00184 -0.00179
H22 0.00034 -0.00038 -0.00199
H23 0.00068 -0.00197 0.00065
H24 0.00000 -0.00036 0.00056
H25 0.00012 0.00006 0.00059
H26 -0.00012 -0.00070 -0.00044
H27 -0.00097 -0.00023 -0.00028
Ca1 -0.00010 0.00250 0.00100
Ca2 0.00291 0.00558 0.00391
Ca3 -0.00512 -0.00204 0.00461
Ca4 -0.00054 0.00273 -0.00375
Ca5 0.00035 -0.00329 -0.00115
Rb1 0.00028 -0.00021 0.00008
Rb2 -0.00211 -0.00265 -0.00191
Rb3 -0.00059 0.00456 -0.00240
Rb4 0.00116 0.00822 -0.00116
Rb5 0.00508 -0.02712 0.00382
Rb6 0.00146 0.00017 0.00021
Rb7 -0.00001 0.00162 -0.00064
Rb8 -0.00011 -0.00048 0.00074
Rb9 -0.00034 -0.00031 0.00089
Sn1 0.00296 -0.00097 -0.00239
Sn2 -0.00021 -0.00020 0.00423
Sn3 -0.00098 0.00102 0.00242
Sn4 0.00023 -0.00203 -0.00192

Rb5 moved by 0.00452 -0.01430 0.00001
H1 0.00028 0.00118 0.00191
H2 -0.00129 0.00071 0.00047
H3 -0.00034 0.00029 0.00050
H4 0.00132 -0.00016 0.00118
H5 0.00106 0.00049 -0.00025
H6 0.00069 0.00733 -0.00267
H7 -0.00138 -0.00025 0.00013
H8 -0.00023 0.00076 0.00017
H9 -0.00011 -0.00328 0.00400
H10 0.00030 0.00060 0.00016
H11 -0.00008 -0.00178 -0.00004
H12 -0.00176 -0.00001 0.00113
H13 -0.00005 0.00042 0.00091
H14 0.00061 -0.00095 -0.00024
H15 -0.00097 -0.00191 -0.00037
H16 0.00042 -0.00150 0.00060
H17 0.00029 -0.00357 0.00036
H18 0.00007 0.00032 0.00032
H19 0.00025 -0.00726 0.00287
H20 0.00049 -0.00065 -0.00030
H21 0.00045 -0.00165 0.00011
H22 0.00030 -0.00051 -0.00206
H23 -0.00013 0.00209 -0.00059
H24 0.00010 -0.00048 -0.00026
H25 0.00002 -0.00010 -0.00018
H26 -0.00044 0.00082 -0.00055
H27 -0.00093 -0.00026 -0.00014
Ca1 0.00020 0.00016 0.00192
Ca2 0.00164 -0.00665 -0.00480
Ca3 -0.00046 -0.00158 -0.00305
Ca4 0.00225 0.00188 0.00325
Ca5 -0.00065 0.00056 -0.00007
Rb1 0.00033 0.00004 -0.00042
Rb2 0.00231 0.00293 0.00064
Rb3 -0.00088 -0.00419 0.00129
Rb4 -0.00064 -0.00712 -0.00074
Rb5 -0.00488 0.02665 -0.00406
Rb6 0.00147 0.00037 0.00053
Rb7 -0.00003 0.00119 -0.00108
Rb8 -0.00017 -0.00082 0.00035
Rb9 -0.00034 -0.00026 0.00091
Sn1 0.00289 -0.00161 -0.00130
Sn2 -0.00134 -0.00136 -0.00105
Sn3 -0.00091 0.00111 0.00248
Sn4 0.00026 -0.00199 -0.00198

Rb5 moved by -0.00016 -0.00343 0.01460
H1 0.00043 0.00128 0.00212
H2 -0.00162 0.00046 0.00053
H3 -0.00031 0.00018 -0.00067
H4 0.00110 -0.00044 -0.00042
H5 0.00139 0.00042 -0.00109
H6 0.00075 0.00756 -0.00272
H7 -0.00124 -0.00025 -0.00024
H8 -0.00010 0.00040 0.00077
H9 -0.00007 -0.00616 0.01217
H10 0.00038 -0.00017 0.00045
H11 -0.00033 -0.00067 0.00386
H12 -0.00184 0.00005 0.00055
H13 0.00055 -0.00083 -0.00117
H14 0.00052 -0.00098 -0.00047
H15 -0.00036 -0.00026 0.00165
H16 -0.00014 -0.00036 0.00381
H17 -0.00124 -0.00116 0.00442
H18 0.00007 0.00028 -0.00134
H19 0.00019 -0.00749 0.00283
H20 0.00118 -0.00021 -0.00134
H21 0.00037 -0.00031 0.00165
H22 -0.00007 -0.00050 -0.00353
H23 0.00019 0.00118 0.00132
H24 0.00017 -0.00009 -0.00095
H25 -0.00003 0.00031 -0.00093
H26 -0.00052 0.00032 -0.00074
H27 -0.00126 -0.00030 -0.00119
Ca1 -0.00004 0.00059 0.00281
Ca2 0.00228 0.00233 -0.00140
Ca3 -0.00266 0.00236 -0.00005
Ca4 0.00237 -0.00042 0.00259
Ca5 -0.00080 -0.00108 0.00724
Rb1 0.00032 -0.00005 0.00132
Rb2 -0.00057 -0.00079 0.00194
Rb3 -0.00066 -0.00244 -0.00154
Rb4 0.00013 -0.00187 -0.00404
Rb5 -0.00148 0.00960 -0.03898
Rb6 0.00152 0.00012 0.00133
Rb7 -0.00007 0.00149 0.00017
Rb8 -0.00010 -0.00052 0.00193
Rb9 -0.00033 -0.00038 0.00227
Sn1 0.00270 -0.00169 -0.00165
Sn2 -0.00042 0.00135 0.00485
Sn3 -0.00058 0.00109 0.00338
Sn4 0.00024 -0.00197 -0.00148

Rb5 moved by 0.00016 0.00343 -0.01460
H1 0.00017 0.00110 0.00174
H2 -0.00111 0.00036 0.00072
H3 -0.00035 0.00002 0.00158
H4 0.00097 0.00035 0.00014
H5 0.00075 0.00058 0.00051
H6 0.00065 0.00712 -0.00264
H7 -0.00152 -0.00028 0.00051
H8 -0.00064 0.00026 0.00084
H9 -0.00032 0.00616 -0.01177
H10 0.00023 -0.00019 -0.00059
H11 0.00008 0.00099 -0.00327
H12 -0.00172 0.00066 0.00022
H13 -0.00045 0.00120 0.00026
H14 0.00070 -0.00094 -0.00004
H15 -0.00121 0.00123 -0.00232
H16 -0.00005 0.00041 -0.00254
H17 0.00021 0.00066 -0.00473
H18 0.00006 0.00077 0.00170
H19 0.00030 -0.00704 0.00291
H20 -0.00032 0.00040 0.00061
H21 -0.00048 0.00060 -0.00347
H22 0.00071 -0.00039 -0.00052
H23 0.00034 -0.00106 -0.00128
H24 -0.00007 -0.00076 0.00125
H25 0.00017 -0.00036 0.00133
H26 -0.00003 -0.00021 -0.00026
H27 -0.00064 -0.00020 0.00077
Ca1 0.00015 0.00206 0.00012
Ca2 0.00227 -0.00334 0.00060
Ca3 -0.00296 -0.00600 0.00167
Ca4 -0.00066 0.00510 -0.00307
Ca5 0.00050 -0.00165 -0.00860
Rb1 0.00029 -0.00012 -0.00166
Rb2 0.00074 0.00104 -0.00318
Rb3 -0.00081 0.00283 0.00039
Rb4 0.00036 0.00279 0.00215
Rb5 0.00185 -0.01017 0.03830
Rb6 0.00141 0.00042 -0.00059
Rb7 0.00002 0.00133 -0.00189
Rb8 -0.00017 -0.00077 -0.00084
Rb9 -0.00034 -0.00019 -0.00047
Sn1 0.00315 -0.00091 -0.00203
Sn2 -0.00113 -0.00285 -0.00165
Sn3 -0.00132 0.00104 0.00153
Sn4 0.00024 -0.00205 -0.00242

Rb6 moved by 0.01500 0.00002 0.00001
H1 0.00030 0.00117 0.00193
H2 -0.00140 0.00212 0.00151
H3 -0.00033 0.00011 0.00042
H4 0.00118 -0.00054 0.00021
H5 -0.00008 0.00028 0.00001
H6 0.00070 0.00737 -0.00272
H7 -0.00189 -0.00011 0.00029
H8 -0.00071 0.00017 0.00089
H9 0.00132 0.00014 -0.00010
H10 0.00030 -0.00018 -0.00010
H11 -0.00013 0.00016 0.00026
H12 -0.00166 0.00074 0.00008
H13 0.00005 0.00018 -0.00050
H14 0.00061 -0.00095 -0.00025
H15 -0.00075 0.00053 -0.00027
H16 -0.00009 0.00003 0.00058
H17 -0.00051 -0.00025 -0.00020
H18 0.00005 0.00053 0.00014
H19 0.00025 -0.00728 0.00289
H20 0.00043 0.00009 -0.00040
H21 -0.00004 0.00006 -0.00083
H22 -0.00032 -0.00050 -0.00251
H23 0.00027 0.00006 -0.00002
H24 0.00005 -0.00042 0.00012
H25 0.00006 -0.00003 0.00015
H26 -0.00027 0.00005 -0.00053
H27 -0.00184 0.00003 -0.00090
Ca1 0.00006 0.00134 0.00152
Ca2 0.00228 -0.00051 -0.00035
Ca3 -0.00281 -0.00182 0.00085
Ca4 0.00086 0.00232 -0.00016
Ca5 -0.00015 -0.00137 -0.00056
Rb1 0.00030 -0.00011 -0.00012
Rb2 0.00263 0.00004 -0.00054
Rb3 -0.00116 0.00020 -0.00046
Rb4 0.00025 0.00049 -0.00087
Rb5 0.00014 -0.00037 -0.00014
Rb6 -0.02117 0.00009 0.00002
Rb7 -0.00023 0.00123 -0.00097
Rb8 -0.00013 -0.00065 0.00056
Rb9 -0.00050 -0.00027 0.00078
Sn1 0.00820 -0.00276 -0.00305
Sn2 -0.00047 -0.00042 0.00141
Sn3 0.00197 0.00096 0.00279
Sn4 0.01435 -0.00195 -0.00091

Rb6 moved by -0.01500 -0.00002 -0.00001
H1 0.00030 0.00122 0.00193
H2 -0.00135 -0.00137 -0.00029
H3 -0.00033 0.00009 0.00048
H4 0.00088 0.00044 -0.00052
H5 0.00222 0.00070 -0.00059
H6 0.00069 0.00731 -0.00264
H7 -0.00088 -0.00044 0.00000
H8 -0.00003 0.00050 0.00072
H9 -0.00172 0.00021 -0.00013
H10 0.00030 -0.00017 -0.00004
H11 -0.00013 0.00015 0.00034
H12 -0.00189 -0.00004 0.00066
H13 0.00005 0.00017 -0.00042
H14 0.00061 -0.00096 -0.00026
H15 -0.00075 0.00051 -0.00021
H16 -0.00009 0.00002 0.00067
H17 -0.00054 -0.00026 -0.00011
H18 0.00007 0.00052 0.00021
H19 0.00024 -0.00725 0.00284
H20 0.00044 0.00009 -0.00034
H21 -0.00004 0.00006 -0.00076
H22 0.00096 -0.00039 -0.00156
H23 0.00026 0.00007 0.00006
H24 0.00005 -0.00042 0.00018
H25 0.00008 -0.00002 0.00026
H26 -0.00028 0.00006 -0.00047
H27 -0.00005 -0.00052 0.00049
Ca1 0.00005 0.00132 0.00140
Ca2 0.00227 -0.00051 -0.00047
Ca3 -0.00281 -0.00181 0.00072
Ca4 0.00087 0.00232 -0.00029
Ca5 -0.00016 -0.00136 -0.00068
Rb1 0.00030 -0.00005 -0.00023
Rb2 -0.00245 0.00023 -0.00076
Rb3 -0.00031 0.00021 -0.00067
Rb4 0.00024 0.00045 -0.00102
Rb5 0.00011 -0.00037 -0.00025
Rb6 0.02398 0.00051 0.00038
Rb7 0.00019 0.00159 -0.00075
Rb8 -0.00015 -0.00065 0.00053
Rb9 -0.00018 -0.00030 0.00102
Sn1 -0.00225 0.00005 -0.00071
Sn2 -0.00109 -0.00117 0.00177
Sn3 -0.00383 0.00114 0.00216
Sn4 -0.01385 -0.00189 -0.00263

Rb6 moved by -0.00452 0.01430 -0.00001
H1 0.00027 0.00124 0.00194
H2 -0.00004 0.00291 0.00138
H3 -0.00033 0.00013 0.00026
H4 0.00131 -0.00029 0.00029
H5 0.00124 0.00125 -0.00109
H6 0.00071 0.00733 -0.00255
H7 -0.00161 0.00061 0.00023
H8 -0.00042 0.00000 -0.00018
H9 -0.00079 0.00188 -0.00065
H10 0.00029 -0.00018 -0.00009
H11 -0.00015 0.00027 0.00017
H12 -0.00217 -0.00030 0.00133
H13 0.00006 0.00015 -0.00049
H14 0.00064 -0.00090 -0.00020
H15 -0.00075 0.00054 -0.00024
H16 -0.00008 0.00012 0.00052
H17 -0.00053 -0.00024 0.00001
H18 0.00006 0.00041 0.00024
H19 0.00026 -0.00712 0.00272
H20 0.00044 0.00010 -0.00033
H21 -0.00004 0.00006 -0.00076
H22 0.00075 0.00044 -0.00067
H23 0.00026 -0.00005 -0.00004
H24 0.00005 -0.00037 0.00020
H25 0.00009 0.00001 0.00030
H26 -0.00028 0.00007 -0.00054
H27 -0.00058 0.00034 -0.00096
Ca1 0.00005 0.00123 0.00151
Ca2 0.00228 -0.00049 -0.00029
Ca3 -0.00280 -0.00190 0.00078
Ca4 0.00088 0.00235 -0.00032
Ca5 -0.00017 -0.00134 -0.00071
Rb1 0.00032 0.00019 -0.00025
Rb2 -0.00072 -0.00091 -0.00191
Rb3 -0.00055 0.00109 0.00133
Rb4 0.00026 0.00065 -0.00081
Rb5 0.00013 -0.00047 -0.00038
Rb6 0.00809 -0.01971 0.00017
Rb7 -0.00017 0.00627 -0.00125
Rb8 -0.00014 -0.00064 0.00079
Rb9 -0.00026 -0.00087 0.00054
Sn1 0.00031 0.00167 0.00157
Sn2 -0.00071 0.00715 -0.00355
Sn3 -0.00152 0.00069 0.00024
Sn4 -0.00396 -0.00336 0.00170

Rb6 moved by 0.00452 -0.01430 0.00001
H1 0.00032 0.00115 0.00192
H2 -0.00278 -0.00220 -0.00018
H3 -0.00033 0.00007 0.00064
H4 0.00076 0.00019 -0.00060
H5 0.00090 -0.00025 0.00053
H6 0.00068 0.00734 -0.00281
H7 -0.00116 -0.00116 0.00006
H8 -0.00032 0.00067 0.00179
H9 0.00039 -0.00153 0.00043
H10 0.00031 -0.00017 -0.00004
H11 -0.00011 0.00003 0.00043
H12 -0.00140 0.00100 -0.00058
H13 0.00005 0.00020 -0.00044
H14 0.00057 -0.00101 -0.00031
H15 -0.00075 0.00050 -0.00024
H16 -0.00011 -0.00007 0.00074
H17 -0.00051 -0.00027 -0.00033
H18 0.00007 0.00065 0.00011
H19 0.00022 -0.00741 0.00301
H20 0.00044 0.00008 -0.00042
H21 -0.00004 0.00006 -0.00083
H22 -0.00011 -0.00134 -0.00339
H23 0.00027 0.00018 0.00009
H24 0.00005 -0.00047 0.00010
H25 0.00005 -0.00006 0.00011
H26 -0.00027 0.00004 -0.00045
H27 -0.00132 -0.00083 0.00054
Ca1 0.00006 0.00144 0.00141
Ca2 0.00227 -0.00053 -0.00053
Ca3 -0.00283 -0.00173 0.00079
Ca4 0.00085 0.00228 -0.00014
Ca5 -0.00014 -0.00138 -0.00054
Rb1 0.00029 -0.00035 -0.00009
Rb2 0.00089 0.00115 0.00065
Rb3 -0.00092 -0.00067 -0.00248
Rb4 0.00023 0.00029 -0.00108
Rb5 0.00013 -0.00027 0.00000
Rb6 -0.00515 0.02028 0.00073
Rb7 0.00011 -0.00349 -0.00046
Rb8 -0.00014 -0.00066 0.00030
Rb9 -0.00042 0.00030 0.00125
Sn1 0.00571 -0.00435 -0.00533
Sn2 -0.00082 -0.00846 0.00654
Sn3 -0.00032 0.00143 0.00468
Sn4 0.00432 -0.00067 -0.00559

Rb6 moved by -0.00016 -0.00343 0.01460
H1 0.00035 0.00116 0.00205
H2 -0.00021 0.00040 0.00174
H3 -0.00032 0.00003 -0.00041
H4 0.00122 -0.00029 0.00030
H5 -0.00004 -0.00038 -0.00018
H6 0.00073 0.00755 -0.00266
H7 -0.00159 -0.00059 0.00084
H8 -0.00133 0.00102 0.00256
H9 -0.00021 -0.00044 0.00965
H10 0.00026 -0.00030 -0.00066
H11 -0.00022 0.00001 -0.00053
H12 -0.00193 0.00013 0.00075
H13 0.00003 0.00021 -0.00118
H14 0.00055 -0.00087 -0.00040
H15 -0.00070 0.00059 -0.00083
H16 -0.00002 -0.00009 -0.00015
H17 -0.00051 -0.00009 -0.00109
H18 0.00006 0.00059 -0.00070
H19 0.00019 -0.00744 0.00278
H20 0.00035 0.00013 -0.00101
H21 -0.00003 0.00014 -0.00149
H22 0.00091 -0.00026 -0.00201
H23 0.00027 -0.00005 -0.00069
H24 -0.00004 -0.00039 -0.00055
H25 0.00018 -0.00002 -0.00059
H26 -0.00020 0.00003 -0.00111
H27 0.00013 -0.00083 0.00028
Ca1 0.00001 0.00138 0.00274
Ca2 0.00224 -0.00043 0.00076
Ca3 -0.00278 -0.00176 0.00202
Ca4 0.00083 0.00220 0.00098
Ca5 -0.00012 -0.00145 0.00067
Rb1 0.00028 -0.00006 0.00077
Rb2 0.00011 -0.00075 0.00201
Rb3 -0.00086 0.00166 0.00142
Rb4 0.00024 0.00048 -0.00021
Rb5 0.00014 -0.00051 0.00077
Rb6 0.00158 0.00467 -0.02644
Rb7 0.00013 -0.00021 -0.00307
Rb8 -0.00009 -0.00053 0.00174
Rb9 -0.00033 -0.00090 0.00389
Sn1 0.00266 0.00035 -0.00214
Sn2 -0.00102 -0.00598 0.00494
Sn3 -0.00183 0.00022 0.00402
Sn4 0.00095 0.00167 0.00042

Rb6 moved by 0.00016 0.00343 -0.01460
H1 0.00025 0.00123 0.00181
H2 -0.00252 0.00043 -0.00048
H3 -0.00034 0.00017 0.00132
H4 0.00085 0.00020 -0.00061
H5 0.00217 0.00137 -0.00038
H6 0.00066 0.00713 -0.00270
H7 -0.00121 0.00002 -0.00051
H8 0.00060 -0.00035 -0.00096
H9 -0.00019 0.00083 -0.01058
H10 0.00034 -0.00005 0.00052
H11 -0.00004 0.00029 0.00112
H12 -0.00162 0.00057 -0.00001
H13 0.00008 0.00014 0.00026
H14 0.00067 -0.00104 -0.00011
H15 -0.00080 0.00045 0.00036
H16 -0.00016 0.00015 0.00140
H17 -0.00054 -0.00042 0.00078
H18 0.00006 0.00047 0.00105
H19 0.00029 -0.00709 0.00296
H20 0.00052 0.00005 0.00027
H21 -0.00005 -0.00002 -0.00010
H22 -0.00026 -0.00064 -0.00203
H23 0.00027 0.00018 0.00074
H24 0.00014 -0.00045 0.00084
H25 -0.00003 -0.00002 0.00100
H26 -0.00035 0.00008 0.00012
H27 -0.00201 0.00033 -0.00068
Ca1 0.00010 0.00128 0.00018
Ca2 0.00231 -0.00059 -0.00158
Ca3 -0.00285 -0.00187 -0.00046
Ca4 0.00090 0.00243 -0.00143
Ca5 -0.00019 -0.00128 -0.00191
Rb1 0.00032 -0.00010 -0.00111
Rb2 0.00007 0.00102 -0.00330
Rb3 -0.00061 -0.00126 -0.00257
Rb4 0.00026 0.00046 -0.00168
Rb5 0.00011 -0.00024 -0.00116
Rb6 0.00133 -0.00426 0.02781
Rb7 -0.00017 0.00302 0.00134
Rb8 -0.00019 -0.00077 -0.00065
Rb9 -0.00035 0.00031 -0.00205
Sn1 0.00319 -0.00295 -0.00152
Sn2 -0.00052 0.00456 -0.00183
Sn3 -0.00004 0.00189 0.00092
Sn4 -0.00046 -0.00567 -0.00436

Rb7 moved by 0.01500 0.00002 0.00001
H1 0.00022 0.00094 0.00204
H2 -0.00070 -0.00120 0.00197
H3 -0.00038 0.00018 0.00036
H4 0.00021 0.00013 -0.00102
H5 0.00130 0.00064 -0.00065
H6 0.00026 0.00697 -0.00322
H7 -0.00104 -0.00194 -0.00088
H8 -0.00096 0.00019 0.00132
H9 -0.00012 0.00026 -0.00013
H10 0.00030 -0.00018 -0.00004
H11 -0.00014 0.00014 0.00037
H12 -0.00241 0.00020 0.00156
H13 0.00007 0.00016 -0.00041
H14 0.00106 -0.00054 -0.00165
H15 -0.00076 0.00051 -0.00020
H16 -0.00008 0.00003 0.00065
H17 -0.00054 -0.00026 -0.00012
H18 0.00022 0.00062 0.00043
H19 0.00091 -0.00670 0.00341
H20 0.00045 0.00009 -0.00034
H21 -0.00004 0.00008 -0.00076
H22 -0.00015 -0.00044 -0.00240
H23 0.00025 0.00007 0.00005
H24 0.00006 -0.00040 0.00018
H25 0.00006 0.00000 0.00024
H26 -0.00027 0.00006 -0.00046
H27 -0.00068 -0.00028 0.00020
Ca1 0.00004 0.00131 0.00143
Ca2 0.00229 -0.00051 -0.00048
Ca3 -0.00283 -0.00180 0.00071
Ca4 0.00087 0.00232 -0.00028
Ca5 -0.00015 -0.00139 -0.00074
Rb1 0.00052 0.00000 -0.00018
Rb2 0.00016 0.00023 -0.00059
Rb3 -0.00086 0.00015 -0.00047
Rb4 0.00018 0.00045 -0.00102
Rb5 0.00009 -0.00037 -0.00024
Rb6 0.00126 0.00006 0.00047
Rb7 -0.01248 0.00123 0.00108
Rb8 -0.00029 -0.00058 0.00048
Rb9 -0.00047 -0.00041 0.00078
Sn1 0.00816 -0.00034 -0.00313
Sn2 0.00255 -0.00146 -0.00015
Sn3 0.00451 0.00299 0.00408
Sn4 -0.00063 -0.00120 -0.00227

Rb7 moved by -0.01500 -0.00002 -0.00001
H1 0.00037 0.00144 0.00182
H2 -0.00206 0.00208 -0.00078
H3 -0.00028 0.00002 0.00054
H4 0.00186 -0.00023 0.00073
H5 0.00084 0.00036 0.00007
H6 0.00113 0.00771 -0.00214
H7 -0.00174 0.00148 0.00119
H8 0.00021 0.00047 0.00030
H9 -0.00029 0.00009 -0.00014
H10 0.00030 -0.00017 -0.00009
H11 -0.00011 0.00016 0.00023
H12 -0.00115 0.00050 -0.00082
H13 0.00004 0.00019 -0.00051
H14 0.00016 -0.00137 0.00117
H15 -0.00074 0.00053 -0.00028
H16 -0.00011 0.00003 0.00061
H17 -0.00050 -0.00026 -0.00019
H18 -0.00009 0.00043 -0.00007
H19 -0.00041 -0.00784 0.00234
H20 0.00042 0.00009 -0.00040
H21 -0.00004 0.00004 -0.00083
H22 0.00079 -0.00045 -0.00166
H23 0.00029 0.00006 0.00000
H24 0.00005 -0.00044 0.00012
H25 0.00008 -0.00004 0.00017
H26 -0.00028 0.00006 -0.00053
H27 -0.00122 -0.00020 -0.00061
Ca1 0.00007 0.00135 0.00149
Ca2 0.00226 -0.00051 -0.00035
Ca3 -0.00280 -0.00183 0.00085
Ca4 0.00086 0.00232 -0.00018
Ca5 -0.00015 -0.00134 -0.00051
Rb1 0.00009 -0.00016 -0.00017
Rb2 0.00002 0.00003 -0.00067
Rb3 -0.00061 0.00025 -0.00066
Rb4 0.00031 0.00049 -0.00088
Rb5 0.00016 -0.00037 -0.00015
Rb6 0.00167 0.00047 0.00027
Rb7 0.01225 0.00126 -0.00267
Rb8 0.00001 -0.00071 0.00061
Rb9 -0.00021 -0.00017 0.00102
Sn1 -0.00223 -0.00215 -0.00069
Sn2 -0.00406 -0.00015 0.00317
Sn3 -0.00631 -0.00075 0.00093
Sn4 0.00112 -0.00279 -0.00165

Rb7 moved by -0.00452 0.01430 -0.00001
H1 0.00011 0.00112 0.00227
H2 -0.00318 0.00363 -0.00171
H3 -0.00031 -0.00007 0.00074
H4 0.00107 0.00066 -0.00082
H5 0.00086 -0.00030 0.00015
H6 0.00084 0.00793 -0.00258
H7 -0.00294 0.00297 0.00179
H8 -0.00035 0.00099 0.00225
H9 -0.00020 -0.00036 0.00013
H10 0.00031 -0.00015 -0.00003
H11 -0.00012 0.00007 0.00048
H12 -0.00121 0.00130 -0.00103
H13 0.00004 0.00020 -0.00042
H14 0.00087 -0.00092 -0.00098
H15 -0.00075 0.00050 -0.00023
H16 -0.00010 -0.00003 0.00078
H17 -0.00051 -0.00032 -0.00027
H18 0.00010 0.00081 0.00011
H19 0.00003 -0.00802 0.00289
H20 0.00044 0.00009 -0.00039
H21 -0.00003 0.00004 -0.00083
H22 0.00032 -0.00103 -0.00311
H23 0.00027 0.00017 0.00003
H24 0.00005 -0.00049 0.00007
H25 0.00006 -0.00006 0.00008
H26 -0.00028 0.00004 -0.00045
H27 -0.00088 -0.00095 0.00015
Ca1 0.00006 0.00148 0.00140
Ca2 0.00227 -0.00057 -0.00055
Ca3 -0.00282 -0.00174 0.00073
Ca4 0.00085 0.00232 -0.00013
Ca5 -0.00014 -0.00140 -0.00054
Rb1 0.00027 -0.00052 -0.00020
Rb2 0.00008 0.00143 -0.00001
Rb3 -0.00077 0.00001 -0.00157
Rb4 0.00024 0.00022 -0.00102
Rb5 0.00014 -0.00015 -0.00005
Rb6 0.00136 0.00517 -0.00012
Rb7 0.00386 -0.02286 0.00214
Rb8 -0.00006 -0.00048 0.00014
Rb9 -0.00038 0.00063 0.00165
Sn1 0.00231 -0.00099 -0.00487
Sn2 -0.00242 -0.00273 0.00481
Sn3 -0.00092 0.00339 0.00495
Sn4 0.00154 0.00895 -0.00584

Rb7 moved by 0.00452 -0.01430 0.00001
H1 0.00049 0.00126 0.00158
H2 0.00032 -0.00270 0.00283
H3 -0.00035 0.00027 0.00017
H4 0.00099 -0.00076 0.00052
H5 0.00129 0.00131 -0.00074
H6 0.00056 0.00675 -0.00276
H7 0.00002 -0.00332 -0.00139
H8 -0.00040 -0.00033 -0.00065
H9 -0.00021 0.00071 -0.00039
H10 0.00029 -0.00020 -0.00011
H11 -0.00013 0.00023 0.00012
H12 -0.00235 -0.00061 0.00177
H13 0.00006 0.00015 -0.00050
H14 0.00034 -0.00098 0.00046
H15 -0.00075 0.00053 -0.00025
H16 -0.00008 0.00008 0.00048
H17 -0.00053 -0.00020 -0.00004
H18 0.00002 0.00025 0.00025
H19 0.00045 -0.00652 0.00284
H20 0.00044 0.00009 -0.00035
H21 -0.00004 0.00008 -0.00076
H22 0.00032 0.00014 -0.00094
H23 0.00027 -0.00004 0.00002
H24 0.00005 -0.00035 0.00022
H25 0.00008 0.00001 0.00033
H26 -0.00028 0.00008 -0.00055
H27 -0.00103 0.00048 -0.00058
Ca1 0.00004 0.00118 0.00152
Ca2 0.00228 -0.00045 -0.00028
Ca3 -0.00280 -0.00189 0.00084
Ca4 0.00088 0.00232 -0.00033
Ca5 -0.00017 -0.00133 -0.00072
Rb1 0.00033 0.00036 -0.00015
Rb2 0.00010 -0.00118 -0.00126
Rb3 -0.00070 0.00039 0.00043
Rb4 0.00025 0.00072 -0.00087
Rb5 0.00011 -0.00059 -0.00034
Rb6 0.00159 -0.00461 0.00084
Rb7 -0.00362 0.02571 -0.00393
Rb8 -0.00021 -0.00081 0.00095
Rb9 -0.00030 -0.00121 0.00015
Sn1 0.00354 -0.00159 0.00117
Sn2 0.00091 0.00118 -0.00167
Sn3 -0.00096 -0.00125 -0.00001
Sn4 -0.00113 -0.01337 0.00208

Rb7 moved by -0.00016 -0.00343 0.01460
H1 0.00005 0.00152 0.00320
H2 0.00129 -0.00240 0.00363
H3 -0.00034 0.00048 -0.00047
H4 0.00167 -0.00086 -0.00077
H5 0.00063 0.00099 0.00079
H6 0.00005 0.00617 -0.00287
H7 -0.00243 0.00057 0.00161
H8 -0.00090 0.00064 0.00072
H9 -0.00019 0.00013 -0.00031
H10 0.00027 -0.00023 -0.00073
H11 -0.00021 0.00025 -0.00057
H12 -0.00188 0.00008 0.00010
H13 0.00000 0.00026 -0.00132
H14 -0.00040 -0.00187 0.00195
H15 -0.00068 0.00063 -0.00091
H16 -0.00004 0.00011 -0.00017
H17 -0.00051 -0.00026 -0.00098
H18 -0.00007 -0.00007 -0.00161
H19 0.00105 -0.00607 0.00307
H20 0.00032 0.00006 -0.00108
H21 -0.00001 0.00003 -0.00152
H22 0.00109 -0.00005 -0.00089
H23 0.00026 -0.00001 -0.00086
H24 -0.00005 -0.00043 -0.00043
H25 0.00018 -0.00015 -0.00042
H26 -0.00019 0.00008 -0.00118
H27 -0.00059 0.00005 0.00107
Ca1 0.00003 0.00121 0.00274
Ca2 0.00222 -0.00059 0.00092
Ca3 -0.00275 -0.00186 0.00206
Ca4 0.00086 0.00234 0.00100
Ca5 -0.00012 -0.00112 0.00086
Rb1 0.00017 0.00044 0.00126
Rb2 0.00013 0.00074 -0.00026
Rb3 -0.00073 -0.00094 0.00169
Rb4 0.00022 0.00033 0.00027
Rb5 0.00014 -0.00019 0.00086
Rb6 0.00140 -0.00132 -0.00183
Rb7 0.00199 0.01086 -0.01866
Rb8 -0.00015 -0.00147 0.00209
Rb9 -0.00030 0.00033 0.00163
Sn1 0.00210 -0.00421 0.00075
Sn2 -0.00281 0.00184 0.00377
Sn3 -0.00039 0.00259 0.00350
Sn4 -0.00037 -0.00863 -0.00170

Rb7 moved by 0.00016 0.00343 -0.01460
H1 0.00048 0.00082 0.00073
H2 -0.00416 0.00335 -0.00248
H3 -0.00032 -0.00028 0.00137
H4 0.00038 0.00077 0.00046
H5 0.00151 0.00003 -0.00136
H6 0.00134 0.00850 -0.00248
H7 -0.00033 -0.00109 -0.00135
H8 0.00017 0.00004 0.00087
H9 -0.00021 0.00021 0.00004
H10 0.00033 -0.00013 0.00059
H11 -0.00005 0.00006 0.00116
H12 -0.00166 0.00063 0.00063
H13 0.00011 0.00009 0.00039
H14 0.00158 -0.00004 -0.00230
H15 -0.00082 0.00041 0.00043
H16 -0.00015 -0.00006 0.00142
H17 -0.00053 -0.00025 0.00067
H18 0.00020 0.00112 0.00195
H19 -0.00054 -0.00846 0.00268
H20 0.00056 0.00012 0.00033
H21 -0.00006 0.00009 -0.00007
H22 -0.00045 -0.00085 -0.00314
H23 0.00027 0.00014 0.00091
H24 0.00015 -0.00041 0.00073
H25 -0.00004 0.00010 0.00083
H26 -0.00036 0.00004 0.00019
H27 -0.00131 -0.00052 -0.00148
Ca1 0.00008 0.00145 0.00018
Ca2 0.00233 -0.00043 -0.00174
Ca3 -0.00288 -0.00177 -0.00049
Ca4 0.00087 0.00230 -0.00146
Ca5 -0.00018 -0.00160 -0.00210
Rb1 0.00043 -0.00060 -0.00160
Rb2 0.00005 -0.00049 -0.00100
Rb3 -0.00074 0.00137 -0.00286
Rb4 0.00027 0.00061 -0.00215
Rb5 0.00011 -0.00055 -0.00125
Rb6 0.00153 0.00186 0.00257
Rb7 -0.00193 -0.00813 0.01692
Rb8 -0.00013 0.00016 -0.00099
Rb9 -0.00038 -0.00090 0.00017
Sn1 0.00383 0.00167 -0.00448
Sn2 0.00129 -0.00342 -0.00060
Sn3 -0.00150 -0.00047 0.00138
Sn4 0.00084 0.00450 -0.00224

Rb8 moved by 0.01500 0.00002 0.00001
H1 0.00024 0.00089 0.00198
H2 -0.00137 0.00041 0.00062
H3 0.00588 0.00013 0.00049
H4 0.00103 -0.00006 -0.00015
H5 0.00214 0.00052 -0.00041
H6 0.00136 0.00709 -0.00326
H7 -0.00144 -0.00041 0.00008
H8 -0.00038 0.00033 0.00080
H9 -0.00020 0.00017 -0.00016
H10 -0.00039 -0.00024 0.00102
H11 -0.00007 0.00023 0.00036
H12 -0.00177 0.00036 0.00035
H13 0.00028 -0.00060 -0.00171
H14 0.00096 -0.00175 0.00074
H15 -0.00050 0.00065 -0.00004
H16 -0.00013 0.00009 0.00048
H17 -0.00052 -0.00026 -0.00017
H18 0.00122 0.00049 0.00037
H19 -0.00026 -0.00699 0.00327
H20 0.00044 -0.00018 -0.00022
H21 -0.00023 0.00003 -0.00089
H22 0.00044 -0.00036 -0.00213
H23 0.00035 0.00010 -0.00007
H24 -0.00025 -0.00163 0.00129
H25 -0.00014 0.00110 -0.00054
H26 0.00113 -0.00016 0.00025
H27 0.00067 -0.00127 -0.00246
Ca1 0.00965 0.00030 0.00391
Ca2 0.00109 -0.00076 -0.00072
Ca3 -0.00230 -0.00207 0.00083
Ca4 0.00020 0.00229 -0.00022
Ca5 0.00005 -0.00073 -0.00068
Rb1 0.00432 -0.00085 -0.00031
Rb2 0.00010 0.00013 -0.00060
Rb3 -0.00074 0.00020 -0.00054
Rb4 0.00029 0.00050 -0.00101
Rb5 0.00011 -0.00035 -0.00015
Rb6 0.00148 0.00028 0.00042
Rb7 -0.00017 0.00144 -0.00087
Rb8 -0.02558 0.00445 -0.00110
Rb9 0.00223 -0.00050 0.00072
Sn1 0.00293 -0.00130 -0.00186
Sn2 -0.00074 -0.00078 0.00159
Sn3 -0.00060 0.00116 0.00262
Sn4 -0.00077 -0.00210 -0.00192

Rb8 moved by -0.01500 -0.00002 -0.00001
H1 0.00036 0.00149 0.00188
H2 -0.00136 0.00041 0.00064
H3 -0.00656 -0.00003 0.00054
H4 0.00104 -0.00004 -0.00016
H5 -0.00001 0.00046 -0.00020
H6 0.00004 0.00759 -0.00212
H7 -0.00131 -0.00012 0.00019
H8 -0.00036 0.00034 0.00081
H9 -0.00021 0.00018 -0.00011
H10 0.00098 -0.00012 -0.00117
H11 -0.00019 0.00008 0.00024
H12 -0.00179 0.00035 0.00039
H13 -0.00014 0.00096 0.00080
H14 0.00027 -0.00015 -0.00126
H15 -0.00100 0.00039 -0.00043
H16 -0.00005 -0.00003 0.00077
H17 -0.00052 -0.00026 -0.00014
H18 -0.00109 0.00058 -0.00002
H19 0.00075 -0.00754 0.00247
H20 0.00044 0.00036 -0.00053
H21 0.00016 0.00009 -0.00070
H22 0.00020 -0.00054 -0.00193
H23 0.00018 0.00003 0.00012
H24 0.00033 0.00079 -0.00099
H25 0.00029 -0.00114 0.00095
H26 -0.00169 0.00027 -0.00124
H27 -0.00258 0.00076 0.00199
Ca1 -0.00956 0.00232 -0.00091
Ca2 0.00347 -0.00026 -0.00013
Ca3 -0.00333 -0.00156 0.00074
Ca4 0.00154 0.00235 -0.00024
Ca5 -0.00036 -0.00200 -0.00057
Rb1 -0.00371 0.00075 -0.00002
Rb2 0.00008 0.00013 -0.00066
Rb3 -0.00073 0.00020 -0.00060
Rb4 0.00020 0.00044 -0.00089
Rb5 0.00014 -0.00039 -0.00024
Rb6 0.00146 0.00027 0.00032
Rb7 0.00013 0.00138 -0.00085
Rb8 0.02533 -0.00562 0.00210
Rb9 -0.00291 -0.00011 0.00107
Sn1 0.00292 -0.00129 -0.00183
Sn2 -0.00081 -0.00078 0.00157
Sn3 -0.00130 0.00096 0.00229
Sn4 0.00126 -0.00192 -0.00195

Rb8 moved by -0.00452 0.01430 -0.00001
H1 -0.00059 0.00353 0.00009
H2 -0.00136 0.00040 0.00063
H3 -0.00242 0.00345 0.00033
H4 0.00102 -0.00004 -0.00018
H5 0.00070 0.00108 -0.00024
H6 0.00061 0.00639 -0.00229
H7 -0.00124 -0.00056 0.00005
H8 -0.00032 0.00032 0.00065
H9 -0.00020 0.00017 -0.00022
H10 0.00051 0.00077 -0.00053
H11 -0.00016 0.00025 0.00004
H12 -0.00177 0.00035 0.00036
H13 -0.00071 0.00057 -0.00207
H14 0.00043 -0.00018 -0.00108
H15 -0.00076 -0.00008 -0.00102
H16 -0.00008 0.00015 0.00031
H17 -0.00052 -0.00055 -0.00018
H18 -0.00045 -0.00064 -0.00049
H19 0.00025 -0.00641 0.00278
H20 0.00045 -0.00076 -0.00069
H21 -0.00005 -0.00020 -0.00026
H22 0.00030 -0.00153 -0.00302
H23 0.00018 0.00028 0.00023
H24 -0.00096 -0.00181 0.00134
H25 0.00121 -0.00282 0.00166
H26 -0.00120 0.00198 -0.00197
H27 -0.00211 0.00077 0.00231
Ca1 -0.00325 -0.00098 -0.00282
Ca2 0.00246 -0.00177 0.00106
Ca3 -0.00276 -0.00159 0.00153
Ca4 0.00083 0.00348 -0.00248
Ca5 -0.00006 0.00281 0.00085
Rb1 -0.00172 0.00400 0.00054
Rb2 0.00009 0.00014 -0.00053
Rb3 -0.00073 0.00016 -0.00049
Rb4 0.00021 0.00032 -0.00094
Rb5 0.00014 -0.00021 -0.00004
Rb6 0.00147 0.00028 0.00047
Rb7 0.00009 0.00158 -0.00161
Rb8 0.01233 -0.01290 0.00280
Rb9 -0.00131 0.00255 0.00233
Sn1 0.00283 -0.00124 -0.00179
Sn2 -0.00078 -0.00080 0.00160
Sn3 -0.00099 0.00091 0.00312
Sn4 0.00040 -0.00164 -0.00013

Rb8 moved by 0.00452 -0.01430 0.00001
H1 0.00114 -0.00108 0.00365
H2 -0.00137 0.00042 0.00063
H3 0.00180 -0.00324 0.00058
H4 0.00105 -0.00006 -0.00013
H5 0.00145 -0.00007 -0.00033
H6 0.00078 0.00828 -0.00306
H7 -0.00152 0.00003 0.00023
H8 -0.00042 0.00034 0.00096
H9 -0.00020 0.00018 -0.00005
H10 0.00008 -0.00111 0.00041
H11 -0.00010 0.00006 0.00056
H12 -0.00179 0.00036 0.00039
H13 0.00081 -0.00020 0.00114
H14 0.00079 -0.00167 0.00055
H15 -0.00074 0.00112 0.00053
H16 -0.00011 -0.00009 0.00094
H17 -0.00053 0.00003 -0.00014
H18 0.00059 0.00187 0.00085
H19 0.00024 -0.00812 0.00295
H20 0.00043 0.00094 -0.00006
H21 -0.00002 0.00031 -0.00133
H22 0.00035 0.00065 -0.00101
H23 0.00036 -0.00015 -0.00018
H24 0.00106 0.00094 -0.00104
H25 -0.00107 0.00278 -0.00126
H26 0.00065 -0.00187 0.00102
H27 0.00022 -0.00125 -0.00280
Ca1 0.00340 0.00369 0.00574
Ca2 0.00209 0.00073 -0.00190
Ca3 -0.00287 -0.00205 0.00004
Ca4 0.00089 0.00116 0.00205
Ca5 -0.00023 -0.00551 -0.00208
Rb1 0.00226 -0.00414 -0.00088
Rb2 0.00009 0.00011 -0.00072
Rb3 -0.00074 0.00024 -0.00064
Rb4 0.00028 0.00062 -0.00095
Rb5 0.00011 -0.00054 -0.00034
Rb6 0.00147 0.00026 0.00026
Rb7 -0.00013 0.00123 -0.00011
Rb8 -0.01264 0.01116 -0.00158
Rb9 0.00066 -0.00312 -0.00055
Sn1 0.00302 -0.00135 -0.00191
Sn2 -0.00077 -0.00077 0.00156
Sn3 -0.00091 0.00122 0.00177
Sn4 0.00009 -0.00236 -0.00376

Rb8 moved by -0.00016 -0.00343 0.01460
H1 0.00080 -0.00093 0.00248
H2 -0.00159 0.00045 0.00024
H3 -0.00056 -0.00090 0.00524
H4 0.00066 0.00002 -0.00110
H5 0.00119 0.00030 -0.00079
H6 0.00002 0.00788 -0.00251
H7 -0.00125 -0.00042 0.00014
H8 -0.00008 0.00046 -0.00046
H9 -0.00022 0.00003 -0.00133
H10 0.00150 -0.00058 -0.00200
H11 -0.00008 0.00000 -0.00117
H12 -0.00142 0.00035 -0.00071
H13 -0.00071 -0.00196 -0.00126
H14 0.00133 -0.00221 0.00205
H15 -0.00065 -0.00013 -0.00077
H16 -0.00019 -0.00009 -0.00066
H17 -0.00042 -0.00023 -0.00121
H18 0.00018 0.00110 0.00421
H19 0.00082 -0.00780 0.00293
H20 0.00020 0.00016 -0.00018
H21 -0.00008 0.00041 -0.00137
H22 0.00023 -0.00069 -0.00123
H23 0.00032 0.00020 -0.00132
H24 0.00124 0.00200 0.00057
H25 -0.00081 0.00212 0.00088
H26 0.00121 -0.00150 0.00486
H27 -0.00242 0.00142 0.00398
Ca1 0.00103 -0.00154 0.00456
Ca2 0.00236 0.00058 0.00574
Ca3 -0.00263 -0.00105 0.00229
Ca4 0.00115 0.00036 0.00250
Ca5 -0.00041 -0.00137 -0.00217
Rb1 0.00046 -0.00075 -0.00434
Rb2 0.00007 0.00023 0.00069
Rb3 -0.00072 0.00010 0.00081
Rb4 0.00027 0.00030 0.00068
Rb5 0.00019 -0.00020 0.00121
Rb6 0.00148 0.00052 0.00159
Rb7 -0.00010 0.00093 0.00075
Rb8 -0.00266 0.00366 -0.02877
Rb9 -0.00044 0.00042 -0.00196
Sn1 0.00271 -0.00145 -0.00100
Sn2 -0.00071 -0.00079 0.00214
Sn3 -0.00078 0.00116 0.00162
Sn4 -0.00048 -0.00057 0.00418

Rb8 moved by 0.00016 0.00343 -0.01460
H1 -0.00025 0.00338 0.00130
H2 -0.00114 0.00037 0.00102
H3 -0.00010 0.00110 -0.00435
H4 0.00141 -0.00011 0.00079
H5 0.00094 0.00067 0.00014
H6 0.00139 0.00680 -0.00285
H7 -0.00151 -0.00010 0.00012
H8 -0.00066 0.00021 0.00207
H9 -0.00019 0.00032 0.00107
H10 -0.00087 0.00022 0.00185
H11 -0.00017 0.00030 0.00176
H12 -0.00214 0.00035 0.00145
H13 0.00082 0.00229 0.00037
H14 -0.00014 0.00043 -0.00264
H15 -0.00085 0.00116 0.00029
H16 0.00001 0.00015 0.00192
H17 -0.00062 -0.00029 0.00090
H18 -0.00005 -0.00003 -0.00387
H19 -0.00034 -0.00673 0.00280
H20 0.00067 0.00001 -0.00056
H21 0.00002 -0.00029 -0.00022
H22 0.00041 -0.00020 -0.00283
H23 0.00021 -0.00007 0.00137
H24 -0.00113 -0.00283 -0.00025
H25 0.00094 -0.00215 -0.00046
H26 -0.00163 0.00147 -0.00542
H27 0.00059 -0.00202 -0.00464
Ca1 -0.00093 0.00418 -0.00164
Ca2 0.00221 -0.00159 -0.00649
Ca3 -0.00300 -0.00258 -0.00072
Ca4 0.00059 0.00426 -0.00291
Ca5 0.00010 -0.00136 0.00091
Rb1 0.00015 0.00055 0.00400
Rb2 0.00012 0.00002 -0.00195
Rb3 -0.00075 0.00030 -0.00195
Rb4 0.00022 0.00064 -0.00257
Rb5 0.00006 -0.00055 -0.00159
Rb6 0.00145 0.00002 -0.00085
Rb7 0.00006 0.00188 -0.00248
Rb8 0.00221 -0.00476 0.02994
Rb9 -0.00024 -0.00098 0.00378
Sn1 0.00314 -0.00113 -0.00270
Sn2 -0.00084 -0.00077 0.00102
Sn3 -0.00111 0.00098 0.00328
Sn4 0.00098 -0.00351 -0.00821

Rb9 moved by 0.01500 0.00002 0.00001
H1 0.00014 0.00133 0.00189
H2 -0.00143 0.00042 0.00055
H3 0.00119 -0.00005 0.00040
H4 0.00103 -0.00004 -0.00017
H5 0.00165 0.00175 -0.00046
H6 0.00062 0.00728 -0.00272
H7 -0.00186 -0.00016 0.00007
H8 -0.00047 0.00035 0.00089
H9 -0.00020 0.00017 -0.00014
H10 0.00033 -0.00020 -0.00007
H11 -0.00014 0.00015 0.00031
H12 -0.00178 0.00036 0.00037
H13 0.00007 0.00017 -0.00044
H14 0.00069 -0.00095 -0.00021
H15 -0.00073 0.00050 -0.00022
H16 -0.00009 0.00003 0.00063
H17 -0.00052 -0.00026 -0.00017
H18 0.00165 0.00054 0.00021
H19 0.00028 -0.00732 0.00293
H20 0.00030 0.00021 -0.00045
H21 0.00026 0.00013 -0.00070
H22 0.00204 0.00094 -0.00111
H23 0.00025 0.00006 0.00003
H24 0.00027 -0.00047 -0.00110
H25 0.00105 0.00001 0.00003
H26 -0.00043 0.00013 -0.00036
H27 0.00008 -0.00173 -0.00009
Ca1 -0.00171 0.00114 0.00105
Ca2 0.00231 -0.00050 -0.00042
Ca3 -0.00281 -0.00183 0.00079
Ca4 0.00148 0.00229 -0.00029
Ca5 -0.00165 -0.00184 -0.00007
Rb1 0.00210 0.00007 -0.00026
Rb2 0.00009 0.00015 -0.00061
Rb3 -0.00076 0.00020 -0.00057
Rb4 0.00024 0.00047 -0.00093
Rb5 0.00013 -0.00037 -0.00019
Rb6 0.00131 0.00031 0.00038
Rb7 -0.00015 0.00133 -0.00084
Rb8 0.00244 -0.00084 0.00043
Rb9 -0.02057 -0.00025 0.00291
Sn1 0.00313 -0.00132 -0.00179
Sn2 -0.00082 -0.00079 0.00157
Sn3 0.00879 0.00011 0.00093
Sn4 0.00217 -0.00167 -0.00203

Rb9 moved by -0.01500 -0.00002 -0.00001
H1 0.00046 0.00106 0.00197
H2 -0.00130 0.00039 0.00071
H3 -0.00185 0.00026 0.00050
H4 0.00104 -0.00005 -0.00014
H5 0.00053 -0.00071 -0.00016
H6 0.00077 0.00740 -0.00264
H7 -0.00090 -0.00038 0.00018
H8 -0.00027 0.00031 0.00073
H9 -0.00020 0.00018 -0.00013
H10 0.00027 -0.00015 -0.00006
H11 -0.00012 0.00016 0.00029
H12 -0.00178 0.00035 0.00037
H13 0.00004 0.00018 -0.00048
H14 0.00052 -0.00096 -0.00030
H15 -0.00077 0.00054 -0.00025
H16 -0.00010 0.00002 0.00062
H17 -0.00052 -0.00025 -0.00014
H18 -0.00152 0.00050 0.00014
H19 0.00020 -0.00722 0.00281
H20 0.00058 -0.00003 -0.00029
H21 -0.00033 -0.00001 -0.00088
H22 -0.00158 -0.00194 -0.00305
H23 0.00028 0.00007 0.00002
H24 -0.00014 -0.00037 0.00141
H25 -0.00095 -0.00006 0.00043
H26 -0.00013 -0.00002 -0.00064
H27 -0.00205 0.00129 -0.00039
Ca1 0.00182 0.00150 0.00183
Ca2 0.00224 -0.00052 -0.00041
Ca3 -0.00282 -0.00181 0.00078
Ca4 0.00026 0.00234 -0.00017
Ca5 0.00133 -0.00087 -0.00121
Rb1 -0.00150 -0.00026 -0.00008
Rb2 0.00009 0.00011 -0.00065
Rb3 -0.00071 0.00021 -0.00057
Rb4 0.00025 0.00047 -0.00096
Rb5 0.00013 -0.00037 -0.00020
Rb6 0.00162 0.00024 0.00036
Rb7 0.00011 0.00149 -0.00088
Rb8 -0.00271 -0.00041 0.00068
Rb9 0.02007 -0.00023 -0.00071
Sn1 0.00272 -0.00126 -0.00190
Sn2 -0.00074 -0.00077 0.00159
Sn3 -0.01065 0.00190 0.00378
Sn4 -0.00168 -0.00232 -0.00189

Rb9 moved by -0.00452 0.01430 -0.00001
H1 0.00044 0.00194 0.00215
H2 -0.00140 0.00047 0.00057
H3 -0.00091 0.00131 0.00079
H4 0.00106 -0.00010 -0.00011
H5 0.00168 0.00199 -0.00016
H6 0.00062 0.00798 -0.00292
H7 -0.00102 0.00111 0.00037
H8 -0.00020 0.00022 0.00039
H9 -0.00022 0.00020 0.00001
H10 0.00025 -0.00041 -0.00040
H11 -0.00012 0.00009 0.00027
H12 -0.00180 0.00032 0.00043
H13 0.00028 -0.00034 -0.00025
H14 0.00055 -0.00119 -0.00032
H15 -0.00083 0.00034 0.00004
H16 -0.00011 -0.00002 0.00064
H17 -0.00051 -0.00023 -0.00005
H18 -0.00053 0.00166 -0.00039
H19 0.00031 -0.00731 0.00291
H20 0.00057 0.00024 0.00000
H21 -0.00010 0.00038 -0.00079
H22 0.00037 0.00038 -0.00320
H23 0.00027 0.00008 -0.00006
H24 -0.00005 0.00131 0.00017
H25 -0.00029 0.00213 0.00054
H26 -0.00011 0.00021 -0.00098
H27 -0.00254 0.00252 0.00006
Ca1 0.00018 0.00164 0.00610
Ca2 0.00236 -0.00015 -0.00027
Ca3 -0.00282 -0.00155 0.00066
Ca4 0.00083 0.00203 -0.00028
Ca5 -0.00015 -0.00084 -0.00505
Rb1 0.00005 0.00236 -0.00149
Rb2 0.00009 0.00004 -0.00081
Rb3 -0.00072 0.00022 -0.00054
Rb4 0.00025 0.00049 -0.00087
Rb5 0.00012 -0.00040 -0.00029
Rb6 0.00153 -0.00032 -0.00036
Rb7 -0.00010 0.00232 -0.00006
Rb8 -0.00111 0.00220 0.00193
Rb9 0.00579 -0.02037 -0.00026
Sn1 0.00273 -0.00096 -0.00170
Sn2 -0.00079 -0.00066 0.00160
Sn3 -0.00374 0.00077 0.00646
Sn4 -0.00016 -0.00210 -0.00444

Rb9 moved by 0.00452 -0.01430 0.00001
H1 0.00016 0.00044 0.00172
H2 -0.00133 0.00035 0.00068
H3 0.00026 -0.00092 0.00023
H4 0.00101 0.00000 -0.00019
H5 0.00050 -0.00096 -0.00045
H6 0.00077 0.00669 -0.00244
H7 -0.00173 -0.00163 -0.00011
H8 -0.00054 0.00045 0.00122
H9 -0.00018 0.00015 -0.00027
H10 0.00035 0.00006 0.00026
H11 -0.00014 0.00021 0.00032
H12 -0.00176 0.00038 0.00031
H13 -0.00017 0.00069 -0.00067
H14 0.00066 -0.00071 -0.00020
H15 -0.00067 0.00070 -0.00052
H16 -0.00007 0.00007 0.00062
H17 -0.00054 -0.00028 -0.00025
H18 0.00065 -0.00082 0.00087
H19 0.00018 -0.00721 0.00282
H20 0.00031 -0.00007 -0.00074
H21 0.00002 -0.00026 -0.00079
H22 0.00030 -0.00128 -0.00087
H23 0.00027 0.00005 0.00011
H24 0.00015 -0.00215 0.00013
H25 0.00043 -0.00218 -0.00013
H26 -0.00044 -0.00009 -0.00002
H27 0.00049 -0.00289 -0.00057
Ca1 -0.00006 0.00101 -0.00317
Ca2 0.00220 -0.00088 -0.00055
Ca3 -0.00280 -0.00208 0.00091
Ca4 0.00090 0.00260 -0.00018
Ca5 -0.00016 -0.00188 0.00381
Rb1 0.00057 -0.00253 0.00117
Rb2 0.00009 0.00022 -0.00046
Rb3 -0.00075 0.00019 -0.00060
Rb4 0.00024 0.00045 -0.00102
Rb5 0.00013 -0.00035 -0.00009
Rb6 0.00140 0.00086 0.00110
Rb7 0.00006 0.00050 -0.00167
Rb8 0.00081 -0.00349 -0.00082
Rb9 -0.00648 0.01965 0.00195
Sn1 0.00312 -0.00162 -0.00199
Sn2 -0.00077 -0.00090 0.00156
Sn3 0.00194 0.00137 -0.00157
Sn4 0.00063 -0.00191 0.00054

Rb9 moved by -0.00016 -0.00343 0.01460
H1 -0.00002 0.00099 0.00127
H2 -0.00165 0.00040 0.00023
H3 -0.00040 -0.00049 0.00348
H4 0.00071 -0.00003 -0.00094
H5 -0.00019 -0.00032 0.00091
H6 0.00060 0.00665 -0.00262
H7 -0.00044 -0.00003 0.00202
H8 -0.00017 0.00042 -0.00025
H9 -0.00021 0.00011 -0.00145
H10 0.00019 -0.00061 -0.00067
H11 -0.00013 0.00020 -0.00084
H12 -0.00147 0.00030 -0.00054
H13 -0.00002 0.00048 -0.00091
H14 0.00085 -0.00094 0.00039
H15 -0.00061 0.00101 -0.00104
H16 -0.00008 0.00005 -0.00033
H17 -0.00049 -0.00003 -0.00136
H18 0.00004 0.00052 0.00366
H19 0.00037 -0.00675 0.00304
H20 0.00014 0.00069 -0.00120
H21 -0.00006 0.00000 -0.00176
H22 0.00056 -0.00086 0.00143
H23 0.00025 -0.00024 -0.00113
H24 -0.00130 -0.00114 -0.00177
H25 0.00035 -0.00044 0.00151
H26 -0.00010 -0.00065 -0.00109
H27 0.00047 -0.00136 0.00088
Ca1 -0.00041 0.00612 0.00693
Ca2 0.00223 -0.00031 0.00097
Ca3 -0.00279 -0.00212 0.00227
Ca4 0.00118 0.00228 0.00235
Ca5 0.00035 -0.00604 0.00626
Rb1 0.00013 -0.00207 -0.00168
Rb2 0.00007 0.00014 0.00054
Rb3 -0.00073 0.00018 0.00064
Rb4 0.00024 0.00052 0.00044
Rb5 0.00018 -0.00035 0.00121
Rb6 0.00135 0.00002 0.00340
Rb7 -0.00011 0.00192 -0.00015
Rb8 -0.00029 0.00010 -0.00232
Rb9 0.00168 0.00398 -0.02648
Sn1 0.00282 -0.00153 -0.00109
Sn2 -0.00070 -0.00068 0.00202
Sn3 -0.00228 0.00324 0.00340
Sn4 -0.00011 -0.00333 0.00040

Rb9 moved by 0.00016 0.00343 -0.01460
H1 0.00062 0.00140 0.00260
H2 -0.00108 0.00043 0.00103
H3 -0.00025 0.00070 -0.00256
H4 0.00135 -0.00006 0.00064
H5 0.00240 0.00137 -0.00153
H6 0.00079 0.00803 -0.00273
H7 -0.00237 -0.00054 -0.00183
H8 -0.00057 0.00024 0.00185
H9 -0.00019 0.00024 0.00119
H10 0.00041 0.00026 0.00053
H11 -0.00013 0.00010 0.00144
H12 -0.00209 0.00040 0.00128
H13 0.00013 -0.00013 -0.00001
H14 0.00036 -0.00097 -0.00090
H15 -0.00088 0.00004 0.00056
H16 -0.00011 0.00000 0.00158
H17 -0.00055 -0.00048 0.00105
H18 0.00009 0.00043 -0.00323
H19 0.00012 -0.00778 0.00269
H20 0.00073 -0.00051 0.00045
H21 -0.00002 0.00013 0.00018
H22 0.00009 -0.00002 -0.00548
H23 0.00029 0.00036 0.00117
H24 0.00140 0.00029 0.00212
H25 -0.00028 0.00037 -0.00088
H26 -0.00045 0.00076 0.00010
H27 -0.00244 0.00092 -0.00133
Ca1 0.00051 -0.00340 -0.00395
Ca2 0.00232 -0.00071 -0.00180
Ca3 -0.00283 -0.00151 -0.00070
Ca4 0.00056 0.00235 -0.00280
Ca5 -0.00065 0.00324 -0.00739
Rb1 0.00047 0.00189 0.00133
Rb2 0.00011 0.00011 -0.00180
Rb3 -0.00074 0.00023 -0.00178
Rb4 0.00025 0.00042 -0.00233
Rb5 0.00007 -0.00039 -0.00159
Rb6 0.00159 0.00053 -0.00270
Rb7 0.00007 0.00089 -0.00157
Rb8 0.00002 -0.00141 0.00340
Rb9 -0.00230 -0.00446 0.02798
Sn1 0.00303 -0.00105 -0.00260
Sn2 -0.00085 -0.00088 0.00115
Sn3 0.00043 -0.00117 0.00150
Sn4 0.00060 -0.00065 -0.00431

Sn1 moved by 0.01500 0.00002 0.00001
H1 0.00035 0.00131 0.00193
H2 0.13020 -0.00137 0.01285
H3 -0.00033 0.00010 0.00071
H4 0.00198 0.00681 0.00083
H5 0.00098 0.00060 0.00002
H6 0.00069 0.00718 -0.00263
H7 0.00007 -0.00055 -0.00142
H8 0.01750 0.00391 -0.01436
H9 -0.00146 -0.00081 0.00027
H10 0.00031 -0.00014 0.00019
H11 -0.00021 0.00013 0.00062
H12 -0.00173 -0.00536 -0.00091
H13 0.00006 0.00013 -0.00012
H14 0.00057 -0.00102 -0.00028
H15 -0.00077 0.00044 -0.00001
H16 0.00000 -0.00011 0.00118
H17 -0.00048 -0.00032 0.00001
H18 0.00006 0.00045 0.00046
H19 0.00025 -0.00710 0.00285
H20 0.00047 0.00005 -0.00012
H21 -0.00002 0.00011 -0.00046
H22 0.00235 0.00027 0.00039
H23 0.00028 0.00020 0.00037
H24 0.00005 -0.00040 0.00046
H25 0.00011 0.00001 0.00061
H26 -0.00031 0.00010 -0.00024
H27 -0.00095 -0.00008 -0.00005
Ca1 0.00005 0.00123 0.00092
Ca2 0.00223 -0.00052 -0.00101
Ca3 -0.00275 -0.00165 0.00020
Ca4 0.00086 0.00226 -0.00074
Ca5 -0.00016 -0.00127 -0.00117
Rb1 0.00030 0.00016 -0.00061
Rb2 -0.00117 0.00083 -0.00056
Rb3 0.01176 -0.00007 0.00113
Rb4 0.00046 0.00014 -0.00125
Rb5 0.00032 -0.00027 -0.00041
Rb6 0.00665 -0.00084 -0.00007
Rb7 0.00513 0.00235 -0.00140
Rb8 -0.00013 -0.00075 0.00030
Rb9 -0.00014 -0.00042 0.00076
Sn1 -0.17584 -0.00427 -0.00071
Sn2 0.00825 -0.00011 0.00271
Sn3 -0.00626 0.00074 0.00066
Sn4 0.00041 -0.00208 -0.00189

Sn1 moved by -0.01500 -0.00002 -0.00001
H1 0.00024 0.00108 0.00194
H2 -0.12453 0.00221 -0.00990
H3 -0.00033 0.00010 0.00020
H4 0.00007 -0.00689 -0.00118
H5 0.00116 0.00040 -0.00060
H6 0.00070 0.00750 -0.00273
H7 -0.00283 0.00001 0.00171
H8 -0.01858 -0.00341 0.01669
H9 0.00107 0.00116 -0.00051
H10 0.00029 -0.00021 -0.00032
H11 -0.00004 0.00017 -0.00002
H12 -0.00183 0.00606 0.00162
H13 0.00005 0.00022 -0.00079
H14 0.00064 -0.00089 -0.00023
H15 -0.00073 0.00060 -0.00046
H16 -0.00019 0.00016 0.00008
H17 -0.00056 -0.00019 -0.00031
H18 0.00006 0.00061 -0.00010
H19 0.00023 -0.00743 0.00288
H20 0.00041 0.00013 -0.00062
H21 -0.00005 0.00001 -0.00112
H22 -0.00173 -0.00116 -0.00441
H23 0.00026 -0.00007 -0.00032
H24 0.00005 -0.00044 -0.00016
H25 0.00003 -0.00005 -0.00020
H26 -0.00024 0.00001 -0.00075
H27 -0.00095 -0.00040 -0.00036
Ca1 0.00005 0.00144 0.00200
Ca2 0.00232 -0.00051 0.00018
Ca3 -0.00287 -0.00198 0.00136
Ca4 0.00087 0.00238 0.00028
Ca5 -0.00014 -0.00146 -0.00009
Rb1 0.00030 -0.00032 0.00027
Rb2 0.00135 -0.00061 -0.00068
Rb3 -0.01329 0.00047 -0.00262
Rb4 0.00003 0.00080 -0.00064
Rb5 -0.00007 -0.00047 0.00001
Rb6 -0.00379 0.00151 0.00091
Rb7 -0.00525 0.00037 -0.00020
Rb8 -0.00014 -0.00055 0.00079
Rb9 -0.00054 -0.00015 0.00103
Sn1 0.17382 0.00160 -0.00525
Sn2 -0.00978 -0.00122 0.00058
Sn3 0.00440 0.00140 0.00408
Sn4 0.00008 -0.00196 -0.00201

Sn1 moved by -0.00452 0.01430 -0.00001
H1 0.00024 0.00113 0.00191
H2 -0.03630 0.00744 -0.00508
H3 -0.00033 0.00011 0.00051
H4 0.00041 -0.00374 -0.00279
H5 0.00073 0.00073 0.00019
H6 0.00068 0.00747 -0.00275
H7 -0.00207 -0.00019 0.00058
H8 0.00189 0.00995 -0.01902
H9 0.00082 0.00241 0.00033
H10 0.00030 -0.00017 -0.00012
H11 -0.00011 0.00015 0.00028
H12 -0.00160 0.00700 0.00014
H13 0.00006 0.00020 -0.00053
H14 0.00063 -0.00095 -0.00022
H15 -0.00074 0.00054 -0.00030
H16 -0.00010 0.00005 0.00069
H17 -0.00059 -0.00031 -0.00049
H18 0.00006 0.00064 0.00012
H19 0.00026 -0.00739 0.00293
H20 0.00043 0.00008 -0.00052
H21 -0.00003 0.00007 -0.00090
H22 -0.00119 -0.00111 -0.00482
H23 0.00022 0.00016 -0.00016
H24 0.00006 -0.00046 0.00000
H25 0.00002 -0.00006 -0.00001
H26 -0.00025 0.00004 -0.00056
H27 -0.00060 0.00011 0.00061
Ca1 0.00006 0.00145 0.00157
Ca2 0.00226 -0.00056 -0.00033
Ca3 -0.00281 -0.00171 0.00092
Ca4 0.00084 0.00231 0.00007
Ca5 -0.00013 -0.00142 -0.00040
Rb1 0.00030 -0.00039 0.00003
Rb2 0.00115 0.00825 -0.00490
Rb3 -0.00469 -0.00147 -0.00062
Rb4 -0.00016 0.00041 -0.00047
Rb5 -0.00012 -0.00014 -0.00046
Rb6 -0.00151 0.00324 0.00277
Rb7 -0.00072 0.00169 -0.00338
Rb8 -0.00014 -0.00056 0.00047
Rb9 -0.00043 0.00007 0.00078
Sn1 0.05299 -0.08317 0.01657
Sn2 -0.01198 0.04717 0.01358
Sn3 0.00162 0.00283 0.00547
Sn4 0.00057 -0.00185 -0.00171

Sn1 moved by 0.00452 -0.01430 0.00001
H1 0.00035 0.00125 0.00195
H2 0.03328 -0.00621 0.00640
H3 -0.00033 0.00009 0.00039
H4 0.00171 0.00371 0.00254
H5 0.00142 0.00026 -0.00078
H6 0.00072 0.00720 -0.00261
H7 -0.00069 -0.00034 -0.00029
H8 -0.00276 -0.00972 0.02119
H9 -0.00117 -0.00203 -0.00055
H10 0.00030 -0.00018 -0.00001
H11 -0.00015 0.00016 0.00031
H12 -0.00195 -0.00650 0.00053
H13 0.00005 0.00016 -0.00039
H14 0.00058 -0.00096 -0.00029
H15 -0.00076 0.00050 -0.00017
H16 -0.00009 0.00001 0.00055
H17 -0.00045 -0.00020 0.00018
H18 0.00006 0.00042 0.00024
H19 0.00022 -0.00713 0.00280
H20 0.00044 0.00010 -0.00022
H21 -0.00004 0.00005 -0.00068
H22 0.00184 0.00025 0.00078
H23 0.00032 -0.00004 0.00021
H24 0.00004 -0.00038 0.00029
H25 0.00012 0.00002 0.00042
H26 -0.00030 0.00007 -0.00043
H27 -0.00131 -0.00059 -0.00104
Ca1 0.00005 0.00122 0.00135
Ca2 0.00229 -0.00046 -0.00050
Ca3 -0.00281 -0.00193 0.00065
Ca4 0.00089 0.00233 -0.00054
Ca5 -0.00017 -0.00131 -0.00085
Rb1 0.00030 0.00023 -0.00038
Rb2 -0.00092 -0.00775 0.00344
Rb3 0.00320 0.00185 -0.00052
Rb4 0.00066 0.00055 -0.00141
Rb5 0.00037 -0.00061 0.00006
Rb6 0.00432 -0.00264 -0.00194
Rb7 0.00068 0.00115 0.00173
Rb8 -0.00013 -0.00073 0.00062
Rb9 -0.00025 -0.00066 0.00102
Sn1 -0.04683 0.08290 -0.02032
Sn2 0.01051 -0.05119 -0.01098
Sn3 -0.00352 -0.00079 -0.00056
Sn4 -0.00007 -0.00215 -0.00219

Sn1 moved by -0.00016 -0.00343 0.01460
H1 0.00040 0.00126 0.00203
H2 0.02071 -0.00388 0.01519
H3 -0.00034 0.00011 -0.00017
H4 0.00187 0.00470 0.00227
H5 0.00108 0.00044 -0.00017
H6 0.00073 0.00743 -0.00271
H7 -0.00116 0.00004 0.00032
H8 -0.02863 -0.02125 0.10751
H9 0.00067 -0.00068 0.00084
H10 0.00027 -0.00028 -0.00061
H11 0.00038 0.00036 -0.00099
H12 -0.00221 0.00540 0.00248
H13 0.00004 0.00025 -0.00111
H14 0.00054 -0.00099 -0.00042
H15 -0.00067 0.00078 -0.00065
H16 -0.00051 0.00032 -0.00066
H17 -0.00051 0.00004 -0.00022
H18 0.00007 0.00050 -0.00055
H19 0.00016 -0.00743 0.00282
H20 0.00037 0.00019 -0.00073
H21 -0.00004 -0.00009 -0.00121
H22 0.00085 -0.00143 -0.00034
H23 0.00030 -0.00025 -0.00033
H24 0.00000 -0.00042 -0.00029
H25 0.00011 -0.00005 -0.00028
H26 -0.00022 -0.00005 -0.00094
H27 -0.00105 -0.00099 -0.00018
Ca1 0.00003 0.00145 0.00238
Ca2 0.00228 -0.00033 0.00063
Ca3 -0.00280 -0.00244 0.00203
Ca4 0.00087 0.00244 0.00036
Ca5 -0.00014 -0.00146 0.00020
Rb1 0.00030 -0.00012 0.00070
Rb2 0.00010 -0.00627 0.00092
Rb3 0.00093 0.00151 0.00346
Rb4 0.00008 0.00258 0.00120
Rb5 0.00010 -0.00102 -0.00006
Rb6 0.00059 0.00281 0.00022
Rb7 -0.00149 -0.00223 0.00160
Rb8 -0.00015 -0.00060 0.00146
Rb9 -0.00028 -0.00020 0.00175
Sn1 0.00725 0.03730 -0.14874
Sn2 0.00006 -0.01859 0.00842
Sn3 -0.00064 0.00301 0.00486
Sn4 -0.00033 -0.00186 -0.00227

Sn1 moved by 0.00016 0.00343 -0.01460
H1 0.00020 0.00113 0.00183
H2 -0.02413 0.00480 -0.01440
H3 -0.00032 0.00009 0.00106
H4 0.00020 -0.00482 -0.00257
H5 0.00106 0.00056 -0.00041
H6 0.00067 0.00725 -0.00265
H7 -0.00160 -0.00055 -0.00002
H8 0.02971 0.02370 -0.11345
H9 -0.00110 0.00109 -0.00110
H10 0.00033 -0.00007 0.00045
H11 -0.00063 -0.00005 0.00155
H12 -0.00136 -0.00470 -0.00171
H13 0.00007 0.00010 0.00018
H14 0.00067 -0.00092 -0.00009
H15 -0.00083 0.00027 0.00016
H16 0.00033 -0.00026 0.00190
H17 -0.00054 -0.00055 -0.00010
H18 0.00005 0.00056 0.00088
H19 0.00032 -0.00711 0.00291
H20 0.00050 -0.00001 -0.00003
H21 -0.00003 0.00021 -0.00039
H22 -0.00020 0.00049 -0.00368
H23 0.00024 0.00038 0.00036
H24 0.00010 -0.00042 0.00057
H25 0.00003 0.00000 0.00067
H26 -0.00033 0.00017 -0.00007
H27 -0.00086 0.00048 -0.00023
Ca1 0.00007 0.00122 0.00057
Ca2 0.00226 -0.00069 -0.00142
Ca3 -0.00282 -0.00119 -0.00043
Ca4 0.00086 0.00220 -0.00079
Ca5 -0.00016 -0.00127 -0.00142
Rb1 0.00030 -0.00005 -0.00101
Rb2 0.00009 0.00664 -0.00224
Rb3 -0.00249 -0.00112 -0.00470
Rb4 0.00042 -0.00164 -0.00312
Rb5 0.00015 0.00027 -0.00032
Rb6 0.00235 -0.00229 0.00043
Rb7 0.00140 0.00498 -0.00331
Rb8 -0.00013 -0.00069 -0.00034
Rb9 -0.00040 -0.00037 0.00008
Sn1 -0.00241 -0.04205 0.15325
Sn2 -0.00164 0.01723 -0.00532
Sn3 -0.00120 -0.00081 0.00011
Sn4 0.00080 -0.00216 -0.00164

Sn2 moved by 0.01500 0.00002 0.00001
H1 0.00030 0.00118 0.00194
H2 0.00018 0.00810 0.00192
H3 -0.00030 0.00010 0.00037
H4 0.06645 -0.00901 0.05880
H5 0.00127 0.00066 -0.00092
H6 0.00069 0.00732 -0.00267
H7 -0.00151 -0.00023 0.00020
H8 -0.00021 0.00159 0.00083
H9 0.00064 0.00002 0.00004
H10 0.00028 -0.00018 -0.00011
H11 -0.00011 0.00017 0.00019
H12 0.05291 0.00585 -0.06187
H13 0.00005 0.00018 -0.00053
H14 0.00060 -0.00093 -0.00027
H15 -0.00075 0.00054 -0.00027
H16 -0.00003 0.00000 0.00059
H17 -0.00081 -0.00027 -0.00020
H18 0.00005 0.00053 0.00012
H19 0.00025 -0.00725 0.00287
H20 0.00043 0.00009 -0.00043
H21 0.00000 0.00006 -0.00087
H22 0.00012 -0.00039 -0.00238
H23 0.00006 0.00010 -0.00015
H24 0.00004 -0.00042 0.00008
H25 0.00007 -0.00003 0.00012
H26 -0.00026 0.00006 -0.00056
H27 -0.00088 -0.00057 0.00021
Ca1 0.00005 0.00134 0.00157
Ca2 0.00225 -0.00054 -0.00029
Ca3 -0.00281 -0.00181 0.00088
Ca4 0.00090 0.00234 -0.00006
Ca5 -0.00014 -0.00137 -0.00051
Rb1 0.00029 -0.00010 -0.00010
Rb2 0.00397 0.00001 -0.00125
Rb3 0.00002 -0.00041 -0.00026
Rb4 -0.00055 0.00034 -0.00071
Rb5 -0.00092 -0.00010 0.00024
Rb6 0.00178 0.00046 0.00014
Rb7 0.00326 0.00073 -0.00301
Rb8 -0.00010 -0.00064 0.00062
Rb9 -0.00038 -0.00031 0.00097
Sn1 0.01195 -0.01029 -0.00299
Sn2 -0.13980 0.00421 0.00630
Sn3 -0.00067 0.00067 0.00332
Sn4 0.00136 -0.00183 -0.00192

Sn2 moved by -0.01500 -0.00002 -0.00001
H1 0.00029 0.00121 0.00193
H2 -0.00287 -0.00726 -0.00066
H3 -0.00035 0.00010 0.00053
H4 -0.06689 0.00914 -0.06254
H5 0.00087 0.00033 0.00034
H6 0.00070 0.00736 -0.00269
H7 -0.00125 -0.00030 0.00006
H8 -0.00054 -0.00096 0.00079
H9 -0.00103 0.00032 -0.00027
H10 0.00032 -0.00017 -0.00002
H11 -0.00015 0.00013 0.00041
H12 -0.05522 -0.00512 0.05979
H13 0.00005 0.00017 -0.00040
H14 0.00061 -0.00098 -0.00024
H15 -0.00075 0.00050 -0.00021
H16 -0.00016 0.00005 0.00066
H17 -0.00023 -0.00025 -0.00012
H18 0.00007 0.00052 0.00023
H19 0.00024 -0.00728 0.00287
H20 0.00044 0.00009 -0.00031
H21 -0.00007 0.00006 -0.00072
H22 0.00052 -0.00051 -0.00169
H23 0.00047 0.00004 0.00019
H24 0.00006 -0.00042 0.00021
H25 0.00007 -0.00002 0.00028
H26 -0.00029 0.00006 -0.00043
H27 -0.00103 0.00007 -0.00062
Ca1 0.00005 0.00133 0.00136
Ca2 0.00230 -0.00048 -0.00053
Ca3 -0.00281 -0.00182 0.00069
Ca4 0.00083 0.00229 -0.00039
Ca5 -0.00016 -0.00136 -0.00073
Rb1 0.00031 -0.00007 -0.00024
Rb2 -0.00377 0.00016 -0.00009
Rb3 -0.00149 0.00082 -0.00091
Rb4 0.00104 0.00057 -0.00115
Rb5 0.00117 -0.00063 -0.00061
Rb6 0.00115 0.00014 0.00058
Rb7 -0.00334 0.00213 0.00145
Rb8 -0.00017 -0.00065 0.00048
Rb9 -0.00030 -0.00026 0.00083
Sn1 -0.00611 0.00746 -0.00072
Sn2 0.13951 -0.00577 0.00298
Sn3 -0.00122 0.00145 0.00160
Sn4 -0.00087 -0.00219 -0.00197

Sn2 moved by -0.00452 0.01430 -0.00001
H1 0.00033 0.00117 0.00192
H2 -0.00350 -0.00318 0.00065
H3 -0.00034 0.00010 0.00048
H4 -0.02114 0.01186 -0.01862
H5 0.00110 -0.00007 0.00008
H6 0.00068 0.00738 -0.00269
H7 -0.00112 -0.00026 -0.00011
H8 -0.00076 0.00614 0.00299
H9 -0.00060 -0.00222 0.00030
H10 0.00034 -0.00015 -0.00014
H11 -0.00019 -0.00008 0.00039
H12 -0.01809 0.00733 0.01880
H13 0.00005 0.00019 -0.00046
H14 0.00058 -0.00098 -0.00031
H15 -0.00075 0.00049 -0.00023
H16 -0.00007 -0.00013 0.00067
H17 -0.00041 -0.00019 -0.00018
H18 0.00007 0.00054 0.00012
H19 0.00023 -0.00736 0.00289
H20 0.00044 0.00009 -0.00038
H21 -0.00005 0.00011 -0.00080
H22 0.00023 -0.00094 -0.00220
H23 0.00035 0.00010 0.00008
H24 0.00005 -0.00044 0.00013
H25 0.00006 -0.00004 0.00018
H26 -0.00028 0.00006 -0.00049
H27 -0.00102 -0.00087 -0.00014
Ca1 0.00006 0.00137 0.00150
Ca2 0.00226 -0.00055 -0.00047
Ca3 -0.00282 -0.00186 0.00083
Ca4 0.00085 0.00233 -0.00021
Ca5 -0.00015 -0.00136 -0.00057
Rb1 0.00030 -0.00015 -0.00012
Rb2 -0.00181 0.00347 0.00123
Rb3 -0.00143 0.00168 -0.00223
Rb4 0.00064 0.00134 -0.00307
Rb5 0.00059 0.00018 0.00186
Rb6 0.00171 0.00804 -0.00278
Rb7 -0.00167 -0.00055 0.00190
Rb8 -0.00015 -0.00067 0.00051
Rb9 -0.00034 -0.00017 0.00100
Sn1 0.00071 0.05199 -0.00733
Sn2 0.04616 -0.08364 0.00425
Sn3 -0.00097 0.00094 0.00315
Sn4 -0.00016 -0.00107 -0.00232

Sn2 moved by 0.00452 -0.01430 0.00001
H1 0.00027 0.00121 0.00194
H2 0.00070 0.00397 0.00060
H3 -0.00032 0.00010 0.00043
H4 0.02348 -0.01232 0.01859
H5 0.00104 0.00107 -0.00067
H6 0.00071 0.00730 -0.00266
H7 -0.00164 -0.00026 0.00038
H8 0.00004 -0.00530 -0.00139
H9 0.00020 0.00267 -0.00051
H10 0.00026 -0.00019 0.00001
H11 -0.00006 0.00039 0.00021
H12 0.01417 -0.00631 -0.01761
H13 0.00006 0.00016 -0.00046
H14 0.00063 -0.00092 -0.00020
H15 -0.00075 0.00055 -0.00024
H16 -0.00012 0.00019 0.00059
H17 -0.00063 -0.00033 -0.00014
H18 0.00006 0.00051 0.00023
H19 0.00026 -0.00717 0.00284
H20 0.00043 0.00009 -0.00036
H21 -0.00003 0.00000 -0.00078
H22 0.00041 0.00005 -0.00186
H23 0.00019 0.00004 -0.00003
H24 0.00005 -0.00040 0.00017
H25 0.00008 -0.00001 0.00023
H26 -0.00027 0.00006 -0.00050
H27 -0.00089 0.00039 -0.00028
Ca1 0.00004 0.00129 0.00142
Ca2 0.00229 -0.00047 -0.00036
Ca3 -0.00280 -0.00177 0.00073
Ca4 0.00088 0.00231 -0.00024
Ca5 -0.00015 -0.00137 -0.00068
Rb1 0.00030 -0.00001 -0.00023
Rb2 0.00208 -0.00324 -0.00256
Rb3 -0.00007 -0.00130 0.00106
Rb4 -0.00014 -0.00042 0.00118
Rb5 -0.00034 -0.00091 -0.00229
Rb6 0.00120 -0.00770 0.00368
Rb7 0.00157 0.00334 -0.00358
Rb8 -0.00012 -0.00063 0.00058
Rb9 -0.00034 -0.00041 0.00080
Sn1 0.00521 -0.05203 0.00390
Sn2 -0.04765 0.07957 -0.00214
Sn3 -0.00093 0.00119 0.00176
Sn4 0.00065 -0.00296 -0.00157

Sn2 moved by -0.00016 -0.00343 0.01460
H1 0.00036 0.00129 0.00201
H2 -0.00109 0.00266 0.00176
H3 -0.00033 0.00013 0.00001
H4 0.04510 -0.00654 0.06226
H5 0.00106 0.00093 -0.00052
H6 0.00071 0.00732 -0.00269
H7 -0.00136 -0.00035 0.00015
H8 -0.00126 -0.00884 0.00060
H9 -0.00033 0.00147 0.00267
H10 0.00025 -0.00022 -0.00023
H11 -0.00020 0.00008 0.00040
H12 -0.04605 -0.00579 0.07810
H13 0.00005 0.00015 -0.00077
H14 0.00056 -0.00100 -0.00034
H15 -0.00075 0.00042 -0.00060
H16 -0.00006 -0.00006 0.00062
H17 -0.00048 -0.00058 -0.00107
H18 0.00006 0.00048 -0.00029
H19 0.00023 -0.00726 0.00281
H20 0.00040 0.00003 -0.00080
H21 -0.00003 0.00016 -0.00125
H22 0.00028 -0.00036 -0.00220
H23 0.00030 0.00037 -0.00052
H24 0.00000 -0.00039 -0.00023
H25 0.00010 -0.00002 -0.00022
H26 -0.00024 0.00013 -0.00084
H27 -0.00095 0.00025 -0.00055
Ca1 0.00002 0.00122 0.00208
Ca2 0.00230 -0.00060 0.00000
Ca3 -0.00281 -0.00132 0.00123
Ca4 0.00082 0.00215 0.00069
Ca5 -0.00013 -0.00132 0.00013
Rb1 0.00029 -0.00006 0.00038
Rb2 0.00010 0.00114 -0.00231
Rb3 -0.00068 -0.00230 -0.00025
Rb4 0.00022 -0.00346 0.00424
Rb5 0.00037 0.00223 0.00317
Rb6 0.00120 -0.00690 0.00332
Rb7 -0.00154 0.00476 0.00149
Rb8 -0.00013 -0.00062 0.00113
Rb9 -0.00035 -0.00029 0.00132
Sn1 0.00373 -0.00035 0.00951
Sn2 0.00097 0.02247 -0.16394
Sn3 -0.00077 0.00141 0.00118
Sn4 0.00005 -0.00261 -0.00161

Sn2 moved by 0.00016 0.00343 -0.01460
H1 0.00024 0.00109 0.00186
H2 -0.00163 -0.00182 -0.00050
H3 -0.00033 0.00007 0.00088
H4 -0.04544 0.00633 -0.06393
H5 0.00109 0.00007 -0.00007
H6 0.00068 0.00735 -0.00266
H7 -0.00140 -0.00017 0.00012
H8 0.00054 0.00955 0.00099
H9 -0.00007 -0.00120 -0.00292
H10 0.00036 -0.00013 0.00008
H11 -0.00006 0.00023 0.00019
H12 0.04551 0.00624 -0.08002
H13 0.00006 0.00020 -0.00016
H14 0.00066 -0.00091 -0.00017
H15 -0.00074 0.00062 0.00012
H16 -0.00013 0.00012 0.00063
H17 -0.00057 0.00007 0.00075
H18 0.00007 0.00058 0.00064
H19 0.00026 -0.00727 0.00293
H20 0.00048 0.00015 0.00004
H21 -0.00004 -0.00004 -0.00035
H22 0.00035 -0.00052 -0.00187
H23 0.00024 -0.00024 0.00055
H24 0.00009 -0.00045 0.00052
H25 0.00004 -0.00003 0.00062
H26 -0.00031 -0.00001 -0.00016
H27 -0.00096 -0.00073 0.00012
Ca1 0.00009 0.00144 0.00086
Ca2 0.00225 -0.00043 -0.00081
Ca3 -0.00282 -0.00232 0.00036
Ca4 0.00091 0.00249 -0.00112
Ca5 -0.00017 -0.00141 -0.00136
Rb1 0.00031 -0.00010 -0.00071
Rb2 0.00009 -0.00084 0.00105
Rb3 -0.00080 0.00270 -0.00091
Rb4 0.00028 0.00452 -0.00634
Rb5 -0.00012 -0.00302 -0.00357
Rb6 0.00172 0.00730 -0.00258
Rb7 0.00146 -0.00189 -0.00322
Rb8 -0.00015 -0.00068 -0.00002
Rb9 -0.00033 -0.00028 0.00050
Sn1 0.00211 -0.00261 -0.01318
Sn2 -0.00311 -0.02329 0.17137
Sn3 -0.00112 0.00071 0.00374
Sn4 0.00043 -0.00141 -0.00228

Sn3 moved by 0.01500 0.00002 0.00001
H1 0.00075 0.00094 0.00241
H2 0.00013 0.00029 0.00230
H3 -0.00022 0.00002 0.00039
H4 0.00101 0.00007 -0.00033
H5 0.00141 -0.00652 0.00018
H6 -0.00014 0.00733 -0.00226
H7 0.12771 -0.00503 -0.01149
H8 0.00173 0.00000 -0.00156
H9 -0.00042 0.00029 -0.00009
H10 0.00029 -0.00021 -0.00035
H11 -0.00006 0.00024 -0.00024
H12 -0.00178 0.00015 0.00030
H13 0.00004 0.00025 -0.00082
H14 0.00026 -0.00076 -0.00079
H15 -0.00072 0.00061 -0.00056
H16 -0.00013 0.00008 0.00024
H17 -0.00052 -0.00021 -0.00050
H18 -0.00003 0.00062 -0.00037
H19 0.00111 -0.00648 0.00255
H20 0.00039 0.00012 -0.00072
H21 -0.00001 0.00000 -0.00114
H22 0.01935 0.00083 0.01354
H23 0.00028 -0.00002 -0.00033
H24 0.00006 -0.00053 -0.00032
H25 0.00004 -0.00012 -0.00015
H26 -0.00025 0.00000 -0.00076
H27 -0.00048 0.00546 -0.00018
Ca1 0.00002 0.00149 0.00200
Ca2 0.00223 -0.00051 0.00019
Ca3 -0.00276 -0.00194 0.00143
Ca4 0.00091 0.00236 0.00039
Ca5 -0.00023 -0.00143 0.00018
Rb1 -0.00011 -0.00045 -0.00003
Rb2 0.00001 -0.00025 -0.00054
Rb3 -0.00042 0.00031 -0.00034
Rb4 0.00029 0.00063 -0.00050
Rb5 0.00013 -0.00041 0.00018
Rb6 0.00435 0.00058 -0.00049
Rb7 0.00535 0.00309 0.00014
Rb8 0.00022 -0.00058 0.00074
Rb9 0.00936 -0.00012 -0.00023
Sn1 -0.00241 -0.00029 -0.00129
Sn2 -0.00050 -0.00071 0.00178
Sn3 -0.17594 0.00044 0.00021
Sn4 0.00970 0.00034 -0.00278

Sn3 moved by -0.01500 -0.00002 -0.00001
H1 -0.00014 0.00144 0.00146
H2 -0.00286 0.00055 -0.00104
H3 -0.00044 0.00018 0.00052
H4 0.00105 -0.00017 0.00002
H5 0.00072 0.00751 -0.00073
H6 0.00152 0.00735 -0.00310
H7 -0.12229 0.00370 0.01021
H8 -0.00248 0.00068 0.00313
H9 0.00002 0.00006 -0.00017
H10 0.00032 -0.00014 0.00022
H11 -0.00019 0.00007 0.00084
H12 -0.00178 0.00055 0.00045
H13 0.00006 0.00011 -0.00010
H14 0.00095 -0.00115 0.00028
H15 -0.00078 0.00043 0.00008
H16 -0.00006 -0.00003 0.00101
H17 -0.00052 -0.00031 0.00019
H18 0.00015 0.00044 0.00071
H19 -0.00061 -0.00805 0.00318
H20 0.00049 0.00006 -0.00002
H21 -0.00006 0.00012 -0.00045
H22 -0.01904 -0.00181 -0.01827
H23 0.00026 0.00015 0.00037
H24 0.00004 -0.00031 0.00061
H25 0.00010 0.00007 0.00055
H26 -0.00031 0.00011 -0.00024
H27 -0.00142 -0.00594 -0.00021
Ca1 0.00009 0.00118 0.00092
Ca2 0.00232 -0.00051 -0.00101
Ca3 -0.00287 -0.00170 0.00014
Ca4 0.00081 0.00227 -0.00085
Ca5 -0.00007 -0.00130 -0.00142
Rb1 0.00072 0.00029 -0.00032
Rb2 0.00017 0.00050 -0.00073
Rb3 -0.00105 0.00010 -0.00080
Rb4 0.00020 0.00031 -0.00139
Rb5 0.00012 -0.00033 -0.00056
Rb6 -0.00145 0.00002 0.00115
Rb7 -0.00547 -0.00039 -0.00194
Rb8 -0.00049 -0.00072 0.00036
Rb9 -0.01007 -0.00031 0.00229
Sn1 0.00825 -0.00232 -0.00224
Sn2 -0.00105 -0.00084 0.00139
Sn3 0.16636 0.00280 0.00667
Sn4 -0.00921 -0.00470 -0.00114

Sn3 moved by -0.00452 0.01430 -0.00001
H1 -0.00033 0.00144 0.00130
H2 -0.00175 0.00046 -0.00003
H3 -0.00034 0.00029 0.00000
H4 0.00112 0.00000 -0.00008
H5 0.00103 0.00212 -0.00132
H6 0.00164 0.01172 -0.00515
H7 -0.05187 0.00848 0.00386
H8 -0.00035 0.00044 -0.00014
H9 -0.00018 0.00035 -0.00004
H10 0.00030 -0.00017 -0.00012
H11 -0.00010 0.00017 0.00022
H12 -0.00185 0.00070 0.00052
H13 0.00011 0.00012 -0.00048
H14 0.00061 -0.00017 -0.00003
H15 -0.00075 0.00050 -0.00021
H16 -0.00011 0.00005 0.00059
H17 -0.00053 -0.00025 -0.00010
H18 -0.00007 0.00041 0.00071
H19 0.00000 -0.00750 0.00346
H20 0.00047 0.00006 -0.00035
H21 -0.00005 0.00010 -0.00076
H22 -0.00337 0.00897 0.00244
H23 0.00027 0.00005 0.00003
H24 0.00003 -0.00031 0.00025
H25 0.00011 0.00002 0.00032
H26 -0.00027 0.00010 -0.00053
H27 -0.00081 0.00399 -0.00168
Ca1 0.00003 0.00110 0.00152
Ca2 0.00228 -0.00048 -0.00037
Ca3 -0.00281 -0.00182 0.00084
Ca4 0.00087 0.00230 -0.00033
Ca5 -0.00017 -0.00133 -0.00083
Rb1 0.00022 0.00130 -0.00157
Rb2 0.00013 -0.00010 -0.00066
Rb3 -0.00080 0.00028 -0.00054
Rb4 0.00024 0.00060 -0.00096
Rb5 0.00011 -0.00041 -0.00029
Rb6 0.00048 -0.00022 -0.00031
Rb7 0.00014 0.00378 0.00102
Rb8 -0.00015 -0.00080 0.00055
Rb9 -0.00418 -0.00090 0.00332
Sn1 0.00421 0.00013 0.00028
Sn2 -0.00123 -0.00105 0.00180
Sn3 0.04928 -0.09054 -0.00263
Sn4 0.00836 0.05601 -0.00350

Sn3 moved by 0.00452 -0.01430 0.00001
H1 0.00094 0.00093 0.00259
H2 -0.00098 0.00036 0.00128
H3 -0.00032 -0.00009 0.00089
H4 0.00095 -0.00009 -0.00022
H5 0.00111 -0.00107 0.00073
H6 -0.00029 0.00289 -0.00017
H7 0.04958 -0.00830 -0.00378
H8 -0.00039 0.00021 0.00174
H9 -0.00023 0.00000 -0.00023
H10 0.00030 -0.00018 -0.00001
H11 -0.00016 0.00013 0.00038
H12 -0.00171 -0.00001 0.00022
H13 -0.00001 0.00023 -0.00044
H14 0.00062 -0.00177 -0.00047
H15 -0.00075 0.00054 -0.00026
H16 -0.00007 0.00001 0.00067
H17 -0.00052 -0.00027 -0.00021
H18 0.00020 0.00064 -0.00036
H19 0.00050 -0.00707 0.00230
H20 0.00041 0.00012 -0.00039
H21 -0.00002 0.00002 -0.00082
H22 0.00380 -0.00996 -0.00735
H23 0.00027 0.00008 0.00002
H24 0.00007 -0.00053 0.00005
H25 0.00003 -0.00007 0.00010
H26 -0.00029 0.00002 -0.00046
H27 -0.00109 -0.00439 0.00124
Ca1 0.00007 0.00156 0.00140
Ca2 0.00227 -0.00054 -0.00046
Ca3 -0.00282 -0.00181 0.00073
Ca4 0.00086 0.00233 -0.00013
Ca5 -0.00013 -0.00140 -0.00042
Rb1 0.00039 -0.00147 0.00126
Rb2 0.00005 0.00035 -0.00061
Rb3 -0.00067 0.00013 -0.00060
Rb4 0.00025 0.00034 -0.00093
Rb5 0.00014 -0.00033 -0.00010
Rb6 0.00240 0.00074 0.00102
Rb7 -0.00016 -0.00093 -0.00275
Rb8 -0.00012 -0.00050 0.00055
Rb9 0.00339 0.00030 -0.00147
Sn1 0.00164 -0.00268 -0.00396
Sn2 -0.00032 -0.00052 0.00135
Sn3 -0.05170 0.08937 0.00886
Sn4 -0.00747 -0.05736 -0.00075

Sn3 moved by -0.00016 -0.00343 0.01460
H1 0.00086 0.00099 0.00179
H2 -0.00137 0.00081 0.00113
H3 -0.00022 0.00000 0.00108
H4 0.00101 -0.00025 -0.00001
H5 0.00075 0.00564 0.00121
H6 0.00045 0.00331 -0.00129
H7 -0.02228 -0.00208 0.01567
H8 -0.00072 -0.00138 0.00138
H9 -0.00036 0.00006 -0.00099
H10 0.00028 -0.00022 -0.00047
H11 -0.00017 0.00020 -0.00038
H12 -0.00174 -0.00070 0.00014
H13 0.00009 0.00039 -0.00103
H14 0.00048 -0.00148 0.00037
H15 -0.00073 0.00066 -0.00079
H16 -0.00006 0.00007 0.00000
H17 -0.00051 -0.00019 -0.00086
H18 0.00020 0.00143 -0.00011
H19 0.00024 -0.00579 0.00262
H20 0.00042 0.00014 -0.00111
H21 -0.00002 -0.00006 -0.00151
H22 0.02843 0.01162 0.09822
H23 0.00027 -0.00007 -0.00061
H24 0.00021 -0.00079 -0.00082
H25 -0.00035 -0.00038 -0.00085
H26 -0.00021 -0.00015 -0.00081
H27 -0.00038 0.00292 0.00143
Ca1 0.00003 0.00200 0.00201
Ca2 0.00222 -0.00056 0.00048
Ca3 -0.00277 -0.00199 0.00185
Ca4 0.00089 0.00246 0.00108
Ca5 -0.00027 -0.00170 0.00090
Rb1 0.00000 -0.00290 0.00151
Rb2 -0.00001 -0.00021 -0.00020
Rb3 -0.00065 0.00026 0.00044
Rb4 0.00028 0.00043 -0.00003
Rb5 0.00019 -0.00037 0.00070
Rb6 0.00176 -0.00178 0.00165
Rb7 0.00103 0.00372 0.00042
Rb8 -0.00001 0.00012 -0.00013
Rb9 -0.00166 0.00352 0.00225
Sn1 0.00143 0.00081 0.00053
Sn2 0.00013 0.00023 0.00048
Sn3 -0.00246 0.01513 -0.13445
Sn4 -0.00473 -0.03386 0.00711

Sn3 moved by 0.00016 0.00343 -0.01460
H1 -0.00025 0.00138 0.00207
H2 -0.00137 -0.00001 0.00008
H3 -0.00043 0.00020 -0.00016
H4 0.00106 0.00016 -0.00029
H5 0.00141 -0.00464 -0.00184
H6 0.00094 0.01131 -0.00407
H7 0.01880 0.00157 -0.01497
H8 -0.00001 0.00211 0.00022
H9 -0.00004 0.00029 0.00074
H10 0.00033 -0.00013 0.00035
H11 -0.00009 0.00010 0.00100
H12 -0.00183 0.00143 0.00061
H13 0.00002 -0.00004 0.00013
H14 0.00074 -0.00044 -0.00087
H15 -0.00076 0.00037 0.00034
H16 -0.00013 -0.00002 0.00128
H17 -0.00053 -0.00033 0.00058
H18 -0.00008 -0.00038 0.00049
H19 0.00025 -0.00873 0.00314
H20 0.00046 0.00004 0.00039
H21 -0.00005 0.00018 -0.00005
H22 -0.02613 -0.01135 -0.09582
H23 0.00026 0.00020 0.00068
H24 -0.00011 -0.00005 0.00114
H25 0.00049 0.00034 0.00130
H26 -0.00035 0.00027 -0.00017
H27 -0.00155 -0.00346 -0.00191
Ca1 0.00007 0.00065 0.00087
Ca2 0.00233 -0.00046 -0.00135
Ca3 -0.00286 -0.00164 -0.00032
Ca4 0.00084 0.00217 -0.00158
Ca5 -0.00004 -0.00103 -0.00219
Rb1 0.00061 0.00270 -0.00181
Rb2 0.00020 0.00047 -0.00108
Rb3 -0.00083 0.00014 -0.00161
Rb4 0.00021 0.00051 -0.00190
Rb5 0.00006 -0.00037 -0.00112
Rb6 0.00116 0.00236 -0.00090
Rb7 -0.00106 -0.00089 -0.00207
Rb8 -0.00027 -0.00142 0.00121
Rb9 0.00092 -0.00407 -0.00041
Sn1 0.00450 -0.00346 -0.00428
Sn2 -0.00171 -0.00183 0.00271
Sn3 -0.00037 -0.01437 0.13226
Sn4 0.00520 0.03010 -0.01081

Sn4 moved by 0.01500 0.00002 0.00001
H1 0.00011 0.00147 0.00168
H2 -0.00150 0.00036 0.00058
H3 -0.00086 0.00015 0.00059
H4 0.00126 -0.00042 0.00051
H5 0.07738 -0.01200 -0.06322
H6 0.00161 0.00860 -0.00272
H7 0.00018 -0.00830 0.00111
H8 -0.00047 0.00019 0.00090
H9 -0.00017 0.00027 -0.00028
H10 0.00031 -0.00017 -0.00008
H11 -0.00014 0.00015 0.00030
H12 -0.00167 0.00069 -0.00014
H13 0.00005 0.00017 -0.00043
H14 0.00089 -0.00171 0.00013
H15 -0.00076 0.00051 -0.00024
H16 -0.00009 0.00003 0.00063
H17 -0.00051 -0.00026 -0.00014
H18 0.00025 0.00053 0.00033
H19 -0.00035 -0.00801 0.00309
H20 0.00045 0.00009 -0.00037
H21 -0.00005 0.00006 -0.00079
H22 0.00064 -0.00113 -0.00140
H23 0.00028 0.00006 0.00003
H24 0.00006 -0.00041 0.00017
H25 0.00005 0.00001 0.00018
H26 -0.00031 0.00006 -0.00050
H27 0.06080 0.00746 0.06924
Ca1 0.00006 0.00133 0.00149
Ca2 0.00229 -0.00050 -0.00039
Ca3 -0.00282 -0.00181 0.00077
Ca4 0.00085 0.00231 -0.00024
Ca5 -0.00014 -0.00138 -0.00066
Rb1 0.00061 -0.00014 0.00004
Rb2 0.00026 0.00009 -0.00076
Rb3 -0.00074 0.00025 -0.00053
Rb4 0.00027 0.00046 -0.00096
Rb5 0.00016 -0.00038 -0.00019
Rb6 0.01556 0.00027 0.00108
Rb7 -0.00091 0.00251 -0.00122
Rb8 -0.00115 -0.00081 -0.00027
Rb9 0.00159 -0.00010 0.00063
Sn1 0.00309 -0.00090 -0.00233
Sn2 0.00034 -0.00086 0.00138
Sn3 0.00851 0.01253 0.00008
Sn4 -0.16526 -0.00133 -0.00709

Sn4 moved by -0.01500 -0.00002 -0.00001
H1 0.00048 0.00093 0.00219
H2 -0.00123 0.00045 0.00067
H3 0.00020 0.00005 0.00033
H4 0.00080 0.00033 -0.00082
H5 -0.07825 0.01407 0.06630
H6 -0.00021 0.00608 -0.00263
H7 -0.00290 0.00776 -0.00085
H8 -0.00027 0.00047 0.00071
H9 -0.00023 0.00008 0.00003
H10 0.00029 -0.00018 -0.00005
H11 -0.00012 0.00016 0.00030
H12 -0.00188 0.00001 0.00088
H13 0.00006 0.00018 -0.00049
H14 0.00032 -0.00021 -0.00065
H15 -0.00074 0.00053 -0.00024
H16 -0.00010 0.00003 0.00063
H17 -0.00053 -0.00026 -0.00016
H18 -0.00012 0.00053 0.00003
H19 0.00085 -0.00651 0.00266
H20 0.00043 0.00009 -0.00037
H21 -0.00002 0.00005 -0.00079
H22 0.00000 0.00025 -0.00267
H23 0.00025 0.00007 0.00002
H24 0.00004 -0.00043 0.00012
H25 0.00009 -0.00005 0.00023
H26 -0.00024 0.00005 -0.00048
H27 -0.06122 -0.00741 -0.06653
Ca1 0.00004 0.00133 0.00142
Ca2 0.00226 -0.00053 -0.00045
Ca3 -0.00281 -0.00182 0.00079
Ca4 0.00088 0.00233 -0.00023
Ca5 -0.00017 -0.00135 -0.00059
Rb1 0.00000 -0.00003 -0.00038
Rb2 -0.00008 0.00017 -0.00051
Rb3 -0.00073 0.00016 -0.00062
Rb4 0.00022 0.00048 -0.00093
Rb5 0.00010 -0.00037 -0.00020
Rb6 -0.01264 0.00006 -0.00074
Rb7 0.00085 0.00024 -0.00047
Rb8 0.00087 -0.00049 0.00132
Rb9 -0.00227 -0.00049 0.00123
Sn1 0.00276 -0.00168 -0.00136
Sn2 -0.00190 -0.00071 0.00178
Sn3 -0.01038 -0.01017 0.00481
Sn4 0.16724 -0.00426 -0.00323

Sn4 moved by -0.00452 0.01430 -0.00001
H1 0.00027 0.00296 0.00330
H2 -0.00152 0.00048 0.00042
H3 -0.00020 0.00008 0.00016
H4 0.00095 -0.00028 -0.00021
H5 -0.03748 0.01561 0.03690
H6 0.00073 0.00766 -0.00242
H7 -0.00089 0.00256 0.00057
H8 -0.00022 -0.00006 0.00036
H9 -0.00026 0.00021 -0.00027
H10 0.00030 -0.00018 -0.00015
H11 -0.00014 0.00019 0.00020
H12 -0.00178 -0.00026 0.00057
H13 0.00007 0.00015 -0.00055
H14 0.00051 -0.00073 -0.00069
H15 -0.00075 0.00052 -0.00029
H16 -0.00009 0.00006 0.00053
H17 -0.00052 -0.00027 -0.00015
H18 0.00014 0.00052 0.00026
H19 0.00088 -0.00655 0.00292
H20 0.00044 0.00008 -0.00042
H21 -0.00003 0.00007 -0.00084
H22 0.00085 0.00372 -0.00153
H23 0.00027 0.00004 -0.00006
H24 0.00004 -0.00037 0.00012
H25 0.00010 0.00000 0.00024
H26 -0.00026 0.00007 -0.00059
H27 -0.01211 0.00585 -0.00729
Ca1 0.00003 0.00122 0.00166
Ca2 0.00227 -0.00051 -0.00027
Ca3 -0.00280 -0.00184 0.00089
Ca4 0.00088 0.00232 -0.00016
Ca5 -0.00017 -0.00133 -0.00054
Rb1 0.00034 0.00014 -0.00013
Rb2 0.00001 -0.00002 -0.00121
Rb3 -0.00071 0.00017 -0.00033
Rb4 0.00025 0.00049 -0.00078
Rb5 0.00013 -0.00038 -0.00016
Rb6 -0.00275 -0.00111 0.00334
Rb7 0.00102 0.01263 -0.00456
Rb8 0.00008 -0.00027 0.00229
Rb9 -0.00060 -0.00033 -0.00030
Sn1 0.00282 -0.00129 -0.00153
Sn2 -0.00094 0.00025 0.00128
Sn3 -0.00160 0.05376 -0.01437
Sn4 0.05244 -0.09605 -0.01620

Sn4 moved by 0.00452 -0.01430 0.00001
H1 0.00033 -0.00050 0.00061
H2 -0.00121 0.00034 0.00084
H3 -0.00045 0.00012 0.00076
H4 0.00112 0.00018 -0.00008
H5 0.03908 -0.01530 -0.03693
H6 0.00066 0.00700 -0.00294
H7 -0.00186 -0.00315 -0.00030
H8 -0.00052 0.00072 0.00126
H9 -0.00014 0.00013 0.00000
H10 0.00030 -0.00017 0.00002
H11 -0.00012 0.00011 0.00040
H12 -0.00179 0.00095 0.00019
H13 0.00004 0.00020 -0.00037
H14 0.00070 -0.00119 0.00018
H15 -0.00075 0.00052 -0.00019
H16 -0.00010 0.00000 0.00072
H17 -0.00052 -0.00024 -0.00015
H18 -0.00002 0.00054 0.00009
H19 -0.00039 -0.00797 0.00282
H20 0.00044 0.00010 -0.00032
H21 -0.00004 0.00005 -0.00074
H22 -0.00022 -0.00470 -0.00252
H23 0.00027 0.00009 0.00011
H24 0.00007 -0.00048 0.00017
H25 0.00004 -0.00004 0.00017
H26 -0.00030 0.00004 -0.00040
H27 0.00958 -0.00643 0.00613
Ca1 0.00007 0.00145 0.00125
Ca2 0.00228 -0.00052 -0.00056
Ca3 -0.00282 -0.00180 0.00067
Ca4 0.00085 0.00232 -0.00030
Ca5 -0.00013 -0.00140 -0.00071
Rb1 0.00027 -0.00032 -0.00021
Rb2 0.00017 0.00026 -0.00005
Rb3 -0.00076 0.00024 -0.00081
Rb4 0.00024 0.00045 -0.00112
Rb5 0.00012 -0.00036 -0.00023
Rb6 0.00580 0.00167 -0.00266
Rb7 -0.00099 -0.00949 0.00271
Rb8 -0.00036 -0.00104 -0.00122
Rb9 -0.00006 -0.00022 0.00213
Sn1 0.00303 -0.00132 -0.00218
Sn2 -0.00061 -0.00180 0.00186
Sn3 -0.00060 -0.05428 0.01987
Sn4 -0.05071 0.09522 0.01202

Sn4 moved by -0.00016 -0.00343 0.01460
H1 0.00015 0.00092 0.00233
H2 -0.00134 0.00023 0.00057
H3 -0.00046 0.00005 -0.00038
H4 0.00096 0.00029 -0.00047
H5 -0.04547 0.01003 0.05845
H6 0.00094 0.00764 -0.00231
H7 -0.00200 0.00169 0.00042
H8 -0.00039 0.00049 0.00079
H9 -0.00018 0.00004 -0.00059
H10 0.00030 -0.00025 -0.00041
H11 -0.00014 0.00014 -0.00008
H12 -0.00170 0.00073 0.00004
H13 0.00001 0.00011 -0.00080
H14 0.00079 -0.00053 -0.00051
H15 -0.00072 0.00055 -0.00048
H16 -0.00009 0.00002 0.00029
H17 -0.00051 -0.00023 -0.00052
H18 0.00001 0.00036 -0.00022
H19 -0.00010 -0.00815 0.00236
H20 0.00037 0.00015 -0.00057
H21 -0.00004 0.00011 -0.00115
H22 0.00085 -0.00873 0.00065
H23 0.00027 0.00004 -0.00036
H24 0.00001 -0.00027 -0.00019
H25 0.00015 0.00015 -0.00013
H26 -0.00026 0.00011 -0.00095
H27 0.04801 0.00829 0.07963
Ca1 0.00004 0.00121 0.00228
Ca2 0.00226 -0.00044 0.00020
Ca3 -0.00278 -0.00177 0.00129
Ca4 0.00085 0.00220 0.00033
Ca5 -0.00013 -0.00145 -0.00019
Rb1 0.00036 0.00033 0.00026
Rb2 0.00008 0.00017 0.00010
Rb3 -0.00074 0.00019 -0.00024
Rb4 0.00024 0.00045 -0.00054
Rb5 0.00014 -0.00033 0.00028
Rb6 0.00215 0.00455 0.00293
Rb7 -0.00048 -0.00542 -0.00064
Rb8 -0.00010 0.00118 0.00691
Rb9 -0.00050 -0.00286 0.00299
Sn1 0.00300 -0.00106 -0.00214
Sn2 -0.00080 -0.00140 0.00191
Sn3 -0.00241 -0.01448 0.01525
Sn4 -0.00061 0.00493 -0.16635

Sn4 moved by 0.00016 0.00343 -0.01460
H1 0.00044 0.00148 0.00155
H2 -0.00139 0.00059 0.00069
H3 -0.00020 0.00015 0.00129
H4 0.00110 -0.00039 0.00017
H5 0.04579 -0.00826 -0.05842
H6 0.00045 0.00705 -0.00306
H7 -0.00076 -0.00221 -0.00014
H8 -0.00036 0.00017 0.00083
H9 -0.00022 0.00032 0.00033
H10 0.00030 -0.00010 0.00028
H11 -0.00012 0.00016 0.00068
H12 -0.00185 -0.00004 0.00071
H13 0.00009 0.00024 -0.00012
H14 0.00043 -0.00140 -0.00001
H15 -0.00078 0.00049 0.00001
H16 -0.00010 0.00003 0.00097
H17 -0.00053 -0.00029 0.00022
H18 0.00012 0.00069 0.00058
H19 0.00058 -0.00638 0.00339
H20 0.00051 0.00004 -0.00017
H21 -0.00004 0.00001 -0.00044
H22 -0.00017 0.00769 -0.00463
H23 0.00026 0.00009 0.00041
H24 0.00009 -0.00058 0.00049
H25 -0.00001 -0.00019 0.00055
H26 -0.00029 0.00001 -0.00004
H27 -0.04717 -0.00789 -0.07804
Ca1 0.00007 0.00145 0.00063
Ca2 0.00229 -0.00058 -0.00103
Ca3 -0.00285 -0.00186 0.00027
Ca4 0.00088 0.00243 -0.00079
Ca5 -0.00017 -0.00128 -0.00106
Rb1 0.00025 -0.00050 -0.00059
Rb2 0.00011 0.00009 -0.00138
Rb3 -0.00073 0.00021 -0.00091
Rb4 0.00025 0.00049 -0.00136
Rb5 0.00011 -0.00041 -0.00067
Rb6 0.00077 -0.00407 -0.00216
Rb7 0.00045 0.00834 -0.00105
Rb8 -0.00018 -0.00239 -0.00565
Rb9 -0.00018 0.00227 -0.00115
Sn1 0.00286 -0.00151 -0.00155
Sn2 -0.00075 -0.00017 0.00125
Sn3 0.00050 0.01659 -0.01047
Sn4 0.00016 -0.01057 0.15963
```

### The stretched cell

Its vectors, as rows in Å, are:

```
 5.9601  -0.0040   0.0032
-2.7811   8.7482  -0.0031
-0.1808  -4.0375  17.2989
```

It returned this stress in GPa, positive in tension:

```
 0.1562  -0.0012   0.0000
-0.0012   0.1573   0.0000
 0.0000   0.0000   0.1562
```

So its pressure is -0.1563 GPa from the relaxed cell's -0.0003, at a volume +1.20% from it. The largest force left on an atom is 8.3 meV/Å. Its displaced cells returned these forces in eV/Å, with the shifts in Å:

```
at rest
H1 0.00045 0.00118 0.00199
H2 -0.00133 0.00040 0.00065
H3 -0.00033 0.00009 0.00045
H4 0.00105 -0.00004 -0.00017
H5 0.00108 0.00052 -0.00024
H6 0.00068 0.00762 -0.00318
H7 -0.00134 -0.00028 0.00013
H8 -0.00034 0.00035 0.00079
H9 -0.00020 0.00017 -0.00014
H10 0.00030 -0.00018 -0.00008
H11 -0.00013 0.00016 0.00030
H12 -0.00177 0.00035 0.00038
H13 0.00006 0.00017 -0.00046
H14 0.00044 -0.00094 -0.00030
H15 -0.00074 0.00053 -0.00025
H16 -0.00009 0.00003 0.00062
H17 -0.00052 -0.00025 -0.00016
H18 0.00006 0.00052 0.00016
H19 0.00020 -0.00758 0.00331
H20 0.00045 0.00008 -0.00036
H21 -0.00003 0.00006 -0.00079
H22 0.00033 -0.00037 -0.00199
H23 0.00027 0.00006 0.00003
H24 0.00006 -0.00042 0.00012
H25 0.00006 -0.00002 0.00019
H26 -0.00028 0.00006 -0.00049
H27 -0.00091 -0.00024 -0.00026
Ca1 0.00006 0.00133 0.00145
Ca2 0.00232 -0.00050 -0.00041
Ca3 -0.00285 -0.00182 0.00080
Ca4 0.00086 0.00231 -0.00023
Ca5 -0.00018 -0.00135 -0.00062
Rb1 0.00033 -0.00010 -0.00022
Rb2 0.00009 0.00015 -0.00059
Rb3 -0.00073 0.00019 -0.00058
Rb4 0.00024 0.00048 -0.00096
Rb5 0.00013 -0.00037 -0.00018
Rb6 0.00147 0.00027 0.00040
Rb7 0.00003 0.00143 -0.00085
Rb8 -0.00015 -0.00064 0.00055
Rb9 -0.00030 -0.00029 0.00090
Sn1 0.00286 -0.00124 -0.00183
Sn2 -0.00080 -0.00086 0.00159
Sn3 -0.00105 0.00093 0.00252
Sn4 0.00020 -0.00196 -0.00202

H1 moved by 0.01500 -0.00001 0.00001
H1 -0.11861 -0.16072 -0.11319
H2 -0.00137 0.00042 0.00060
H3 -0.00034 0.00016 0.00045
H4 0.00102 -0.00005 -0.00024
H5 0.00083 0.00075 -0.00015
H6 0.00086 0.00698 -0.00295
H7 -0.00162 -0.00016 0.00000
H8 -0.00033 0.00037 0.00071
H9 -0.00020 0.00016 -0.00021
H10 0.00028 -0.00016 -0.00012
H11 -0.00013 0.00017 0.00020
H12 -0.00174 0.00035 0.00030
H13 -0.00002 0.00026 -0.00062
H14 0.11699 0.16248 0.11673
H15 -0.00071 0.00057 -0.00038
H16 -0.00008 0.00004 0.00053
H17 -0.00052 -0.00025 -0.00025
H18 0.00087 0.00015 -0.00102
H19 0.00073 -0.00716 0.00315
H20 0.00038 0.00007 -0.00043
H21 -0.00001 0.00000 -0.00086
H22 0.00011 -0.00017 -0.00194
H23 0.00027 0.00005 -0.00004
H24 0.00001 -0.00052 0.00011
H25 0.00013 -0.00019 0.00015
H26 -0.00025 0.00003 -0.00045
H27 -0.00082 -0.00019 -0.00025
Ca1 0.00005 0.00137 0.00143
Ca2 0.00230 -0.00059 -0.00029
Ca3 -0.00284 -0.00184 0.00094
Ca4 0.00085 0.00236 -0.00012
Ca5 -0.00007 -0.00108 -0.00009
Rb1 0.00201 -0.00016 -0.00150
Rb2 0.00009 0.00017 -0.00050
Rb3 -0.00074 0.00017 -0.00047
Rb4 0.00024 0.00048 -0.00085
Rb5 0.00014 -0.00036 -0.00006
Rb6 0.00147 0.00024 0.00044
Rb7 -0.00004 0.00122 -0.00094
Rb8 -0.00020 -0.00149 0.00088
Rb9 -0.00047 -0.00022 0.00062
Sn1 0.00290 -0.00127 -0.00174
Sn2 -0.00080 -0.00083 0.00166
Sn3 -0.00067 0.00044 0.00299
Sn4 0.00004 -0.00207 -0.00222

H1 moved by -0.01500 0.00001 -0.00001
H1 0.11354 0.16827 0.12093
H2 -0.00129 0.00037 0.00070
H3 -0.00031 0.00003 0.00045
H4 0.00108 -0.00004 -0.00010
H5 0.00133 0.00028 -0.00033
H6 0.00049 0.00826 -0.00340
H7 -0.00106 -0.00039 0.00025
H8 -0.00034 0.00034 0.00088
H9 -0.00020 0.00017 -0.00006
H10 0.00031 -0.00020 -0.00004
H11 -0.00013 0.00014 0.00040
H12 -0.00180 0.00036 0.00046
H13 0.00014 0.00009 -0.00030
H14 -0.11013 -0.16951 -0.12111
H15 -0.00077 0.00049 -0.00013
H16 -0.00009 0.00001 0.00072
H17 -0.00053 -0.00024 -0.00007
H18 -0.00071 0.00087 0.00132
H19 -0.00034 -0.00800 0.00347
H20 0.00052 0.00008 -0.00030
H21 -0.00005 0.00011 -0.00072
H22 0.00056 -0.00057 -0.00203
H23 0.00027 0.00007 0.00010
H24 0.00010 -0.00033 0.00013
H25 -0.00002 0.00014 0.00023
H26 -0.00031 0.00009 -0.00054
H27 -0.00099 -0.00029 -0.00026
Ca1 0.00007 0.00130 0.00146
Ca2 0.00233 -0.00043 -0.00053
Ca3 -0.00286 -0.00180 0.00066
Ca4 0.00086 0.00227 -0.00033
Ca5 -0.00029 -0.00162 -0.00115
Rb1 -0.00137 -0.00003 0.00111
Rb2 0.00009 0.00014 -0.00068
Rb3 -0.00073 0.00021 -0.00068
Rb4 0.00024 0.00049 -0.00106
Rb5 0.00013 -0.00039 -0.00030
Rb6 0.00147 0.00030 0.00036
Rb7 0.00010 0.00164 -0.00077
Rb8 -0.00011 0.00021 0.00023
Rb9 -0.00013 -0.00037 0.00117
Sn1 0.00281 -0.00121 -0.00191
Sn2 -0.00081 -0.00089 0.00153
Sn3 -0.00143 0.00142 0.00204
Sn4 0.00035 -0.00183 -0.00181

H1 moved by -0.00454 0.01430 -0.00001
H1 -0.11662 -0.19863 -0.13169
H2 -0.00135 0.00042 0.00063
H3 -0.00033 -0.00009 0.00057
H4 0.00104 -0.00003 -0.00021
H5 0.00087 0.00110 0.00049
H6 0.00052 0.00814 -0.00336
H7 -0.00166 0.00033 -0.00003
H8 -0.00037 0.00038 0.00082
H9 -0.00020 0.00016 -0.00015
H10 0.00029 -0.00017 -0.00006
H11 -0.00013 0.00016 0.00028
H12 -0.00175 0.00038 0.00033
H13 0.00000 0.00023 -0.00055
H14 0.11967 0.19229 0.13382
H15 -0.00072 0.00055 -0.00029
H16 -0.00009 0.00003 0.00060
H17 -0.00052 -0.00025 -0.00018
H18 -0.00046 0.00164 -0.00039
H19 -0.00003 -0.00798 0.00348
H20 0.00041 0.00009 -0.00034
H21 -0.00002 0.00002 -0.00082
H22 0.00059 -0.00057 -0.00185
H23 0.00027 0.00006 0.00001
H24 0.00004 -0.00050 0.00009
H25 0.00008 -0.00010 0.00013
H26 -0.00028 0.00004 -0.00046
H27 -0.00092 -0.00060 -0.00030
Ca1 0.00007 0.00142 0.00138
Ca2 0.00230 -0.00055 -0.00039
Ca3 -0.00284 -0.00182 0.00083
Ca4 0.00084 0.00233 -0.00019
Ca5 -0.00013 -0.00118 -0.00030
Rb1 -0.00028 -0.00059 -0.00008
Rb2 0.00009 0.00018 -0.00057
Rb3 -0.00074 0.00017 -0.00054
Rb4 0.00024 0.00048 -0.00093
Rb5 0.00013 -0.00036 -0.00015
Rb6 0.00145 0.00032 0.00036
Rb7 -0.00020 0.00135 -0.00038
Rb8 -0.00039 0.00163 -0.00097
Rb9 -0.00011 0.00047 0.00101
Sn1 0.00294 -0.00125 -0.00182
Sn2 -0.00082 -0.00090 0.00165
Sn3 -0.00135 0.00123 0.00228
Sn4 0.00045 -0.00005 -0.00173

H1 moved by 0.00454 -0.01430 0.00001
H1 0.12673 0.19996 0.14228
H2 -0.00130 0.00037 0.00068
H3 -0.00033 0.00027 0.00033
H4 0.00106 -0.00005 -0.00012
H5 0.00128 -0.00009 -0.00097
H6 0.00083 0.00710 -0.00299
H7 -0.00102 -0.00086 0.00028
H8 -0.00031 0.00033 0.00077
H9 -0.00021 0.00018 -0.00012
H10 0.00030 -0.00019 -0.00009
H11 -0.00013 0.00015 0.00032
H12 -0.00179 0.00033 0.00043
H13 0.00011 0.00011 -0.00038
H14 -0.12797 -0.19314 -0.14112
H15 -0.00075 0.00051 -0.00021
H16 -0.00009 0.00002 0.00065
H17 -0.00053 -0.00025 -0.00014
H18 0.00056 -0.00057 0.00071
H19 0.00042 -0.00718 0.00314
H20 0.00049 0.00006 -0.00038
H21 -0.00004 0.00009 -0.00076
H22 0.00008 -0.00017 -0.00213
H23 0.00027 0.00006 0.00005
H24 0.00008 -0.00035 0.00014
H25 0.00003 0.00005 0.00026
H26 -0.00029 0.00008 -0.00052
H27 -0.00089 0.00012 -0.00020
Ca1 0.00004 0.00125 0.00151
Ca2 0.00233 -0.00046 -0.00043
Ca3 -0.00286 -0.00182 0.00077
Ca4 0.00087 0.00230 -0.00027
Ca5 -0.00022 -0.00152 -0.00094
Rb1 0.00092 0.00038 -0.00034
Rb2 0.00009 0.00013 -0.00062
Rb3 -0.00073 0.00021 -0.00061
Rb4 0.00024 0.00049 -0.00098
Rb5 0.00013 -0.00038 -0.00022
Rb6 0.00149 0.00022 0.00044
Rb7 0.00026 0.00150 -0.00130
Rb8 0.00010 -0.00295 0.00214
Rb9 -0.00047 -0.00103 0.00079
Sn1 0.00277 -0.00122 -0.00184
Sn2 -0.00079 -0.00082 0.00154
Sn3 -0.00075 0.00063 0.00275
Sn4 -0.00006 -0.00383 -0.00229

H1 moved by -0.00015 -0.00341 0.01461
H1 -0.07505 -0.11320 -0.09594
H2 -0.00135 0.00039 0.00061
H3 -0.00044 -0.00001 0.00083
H4 0.00102 -0.00004 -0.00025
H5 0.00112 -0.00006 -0.00052
H6 0.00057 0.00778 -0.00318
H7 -0.00145 -0.00016 0.00013
H8 -0.00031 0.00036 0.00068
H9 -0.00021 0.00016 -0.00025
H10 0.00028 -0.00013 -0.00007
H11 -0.00013 0.00019 0.00018
H12 -0.00174 0.00035 0.00029
H13 -0.00008 0.00037 -0.00072
H14 0.07791 0.11682 0.09724
H15 -0.00068 0.00061 -0.00045
H16 -0.00008 0.00006 0.00051
H17 -0.00052 -0.00026 -0.00028
H18 -0.00091 -0.00066 -0.00164
H19 0.00002 -0.00776 0.00343
H20 0.00032 0.00007 -0.00044
H21 0.00000 -0.00008 -0.00087
H22 0.00021 -0.00028 -0.00177
H23 0.00026 0.00005 -0.00003
H24 -0.00001 -0.00068 0.00012
H25 0.00016 -0.00038 0.00014
H26 -0.00025 0.00000 -0.00034
H27 -0.00093 -0.00035 -0.00035
Ca1 0.00006 0.00151 0.00120
Ca2 0.00228 -0.00067 -0.00028
Ca3 -0.00283 -0.00188 0.00098
Ca4 0.00085 0.00243 -0.00010
Ca5 -0.00006 -0.00088 0.00032
Rb1 -0.00048 -0.00038 -0.00016
Rb2 0.00009 0.00016 -0.00048
Rb3 -0.00073 0.00018 -0.00046
Rb4 0.00024 0.00048 -0.00085
Rb5 0.00014 -0.00035 -0.00003
Rb6 0.00148 0.00026 0.00052
Rb7 0.00027 0.00185 0.00004
Rb8 -0.00002 -0.00284 0.00109
Rb9 -0.00036 -0.00030 0.00032
Sn1 0.00283 -0.00125 -0.00176
Sn2 -0.00080 -0.00086 0.00164
Sn3 -0.00058 0.00042 0.00230
Sn4 -0.00012 -0.00103 -0.00133

H1 moved by 0.00015 0.00341 -0.01461
H1 0.07577 0.11689 0.09309
H2 -0.00130 0.00040 0.00069
H3 -0.00022 0.00019 0.00008
H4 0.00108 -0.00004 -0.00010
H5 0.00104 0.00107 0.00003
H6 0.00078 0.00747 -0.00317
H7 -0.00122 -0.00039 0.00013
H8 -0.00037 0.00035 0.00091
H9 -0.00020 0.00017 -0.00003
H10 0.00031 -0.00023 -0.00008
H11 -0.00013 0.00012 0.00042
H12 -0.00180 0.00036 0.00046
H13 0.00019 -0.00001 -0.00021
H14 -0.07677 -0.11979 -0.09095
H15 -0.00079 0.00045 -0.00006
H16 -0.00009 0.00000 0.00074
H17 -0.00053 -0.00024 -0.00005
H18 0.00096 0.00161 0.00190
H19 0.00037 -0.00741 0.00320
H20 0.00057 0.00009 -0.00029
H21 -0.00006 0.00019 -0.00071
H22 0.00045 -0.00045 -0.00221
H23 0.00027 0.00007 0.00009
H24 0.00012 -0.00017 0.00011
H25 -0.00005 0.00032 0.00024
H26 -0.00031 0.00012 -0.00064
H27 -0.00088 -0.00013 -0.00016
Ca1 0.00005 0.00116 0.00169
Ca2 0.00235 -0.00034 -0.00053
Ca3 -0.00286 -0.00177 0.00062
Ca4 0.00087 0.00220 -0.00035
Ca5 -0.00029 -0.00181 -0.00152
Rb1 0.00109 0.00019 -0.00027
Rb2 0.00009 0.00015 -0.00070
Rb3 -0.00074 0.00020 -0.00069
Rb4 0.00024 0.00048 -0.00106
Rb5 0.00013 -0.00039 -0.00033
Rb6 0.00146 0.00028 0.00028
Rb7 -0.00019 0.00099 -0.00180
Rb8 -0.00024 0.00144 0.00007
Rb9 -0.00023 -0.00028 0.00147
Sn1 0.00289 -0.00122 -0.00190
Sn2 -0.00081 -0.00086 0.00155
Sn3 -0.00152 0.00144 0.00274
Sn4 0.00052 -0.00286 -0.00269

H2 moved by 0.01500 -0.00001 0.00001
H1 0.00041 0.00114 0.00196
H2 -0.12730 -0.00253 -0.02419
H3 -0.00033 0.00009 0.00062
H4 0.00077 0.00066 -0.00008
H5 0.00111 0.00062 -0.00021
H6 0.00069 0.00764 -0.00318
H7 -0.00222 -0.00018 0.00094
H8 0.00040 0.00010 -0.00045
H9 0.00122 0.00053 -0.00047
H10 0.00030 -0.00016 0.00005
H11 -0.00017 0.00012 0.00054
H12 -0.00218 0.00085 0.00060
H13 0.00006 0.00016 -0.00032
H14 0.00047 -0.00091 -0.00023
H15 -0.00075 0.00051 -0.00012
H16 0.00001 0.00011 0.00069
H17 -0.00052 -0.00025 0.00002
H18 0.00006 0.00053 0.00036
H19 0.00019 -0.00759 0.00332
H20 0.00047 0.00007 -0.00023
H21 -0.00003 0.00006 -0.00064
H22 -0.00010 -0.00044 -0.00192
H23 0.00024 0.00001 0.00010
H24 0.00007 -0.00043 0.00025
H25 0.00004 -0.00002 0.00035
H26 -0.00030 0.00007 -0.00037
H27 -0.00090 -0.00021 -0.00028
Ca1 0.00006 0.00133 0.00119
Ca2 0.00237 -0.00054 -0.00058
Ca3 -0.00290 -0.00182 0.00054
Ca4 0.00085 0.00234 -0.00047
Ca5 -0.00018 -0.00135 -0.00089
Rb1 0.00034 -0.00010 -0.00043
Rb2 0.00061 0.00041 -0.00052
Rb3 -0.00060 0.00031 -0.00264
Rb4 0.00028 0.00042 -0.00153
Rb5 0.00014 -0.00045 -0.00046
Rb6 0.00132 0.00141 0.00180
Rb7 0.00045 0.00017 0.00125
Rb8 -0.00016 -0.00064 0.00032
Rb9 -0.00035 -0.00034 0.00059
Sn1 0.12483 0.00205 0.02277
Sn2 0.00074 -0.00257 0.00147
Sn3 0.00039 0.00099 0.00253
Sn4 0.00007 -0.00218 -0.00205

H2 moved by -0.01500 0.00001 -0.00001
H1 0.00049 0.00123 0.00203
H2 0.13279 0.00339 0.02750
H3 -0.00033 0.00010 0.00028
H4 0.00133 -0.00075 -0.00026
H5 0.00105 0.00041 -0.00027
H6 0.00067 0.00761 -0.00318
H7 -0.00046 -0.00038 -0.00069
H8 -0.00108 0.00062 0.00206
H9 -0.00163 -0.00017 0.00019
H10 0.00029 -0.00020 -0.00021
H11 -0.00010 0.00020 0.00006
H12 -0.00136 -0.00014 0.00015
H13 0.00005 0.00018 -0.00060
H14 0.00041 -0.00096 -0.00036
H15 -0.00072 0.00055 -0.00038
H16 -0.00018 -0.00005 0.00056
H17 -0.00053 -0.00024 -0.00034
H18 0.00006 0.00051 -0.00004
H19 0.00020 -0.00758 0.00330
H20 0.00043 0.00008 -0.00050
H21 -0.00003 0.00005 -0.00094
H22 0.00076 -0.00030 -0.00207
H23 0.00030 0.00011 -0.00005
H24 0.00004 -0.00042 -0.00002
H25 0.00007 -0.00003 0.00004
H26 -0.00027 0.00005 -0.00061
H27 -0.00091 -0.00026 -0.00023
Ca1 0.00005 0.00134 0.00170
Ca2 0.00226 -0.00047 -0.00023
Ca3 -0.00280 -0.00182 0.00106
Ca4 0.00086 0.00229 0.00002
Ca5 -0.00018 -0.00135 -0.00036
Rb1 0.00032 -0.00010 0.00000
Rb2 -0.00043 -0.00009 -0.00067
Rb3 -0.00083 0.00007 0.00141
Rb4 0.00020 0.00055 -0.00039
Rb5 0.00012 -0.00030 0.00009
Rb6 0.00164 -0.00083 -0.00097
Rb7 -0.00035 0.00263 -0.00289
Rb8 -0.00014 -0.00064 0.00078
Rb9 -0.00024 -0.00023 0.00121
Sn1 -0.12731 -0.00461 -0.02843
Sn2 -0.00237 0.00085 0.00171
Sn3 -0.00250 0.00088 0.00252
Sn4 0.00033 -0.00175 -0.00199

H2 moved by -0.00454 0.01430 -0.00001
H1 0.00049 0.00123 0.00201
H2 0.03507 -0.01274 0.01057
H3 -0.00032 0.00011 0.00037
H4 0.00179 0.00383 0.00076
H5 0.00108 0.00042 -0.00025
H6 0.00067 0.00758 -0.00318
H7 -0.00104 -0.00041 -0.00009
H8 -0.00361 0.00104 0.00072
H9 -0.00098 0.00113 -0.00099
H10 0.00029 -0.00022 -0.00015
H11 -0.00012 0.00012 0.00011
H12 -0.00169 -0.00133 0.00027
H13 0.00006 0.00018 -0.00057
H14 0.00042 -0.00098 -0.00034
H15 -0.00073 0.00055 -0.00035
H16 -0.00012 -0.00004 0.00044
H17 -0.00050 -0.00017 -0.00021
H18 0.00005 0.00051 0.00004
H19 0.00020 -0.00756 0.00331
H20 0.00044 0.00009 -0.00044
H21 -0.00003 0.00009 -0.00086
H22 0.00050 -0.00044 -0.00235
H23 0.00029 -0.00002 -0.00001
H24 0.00005 -0.00042 0.00004
H25 0.00005 -0.00003 0.00011
H26 -0.00028 0.00004 -0.00056
H27 -0.00087 -0.00027 -0.00022
Ca1 0.00005 0.00135 0.00158
Ca2 0.00231 -0.00044 -0.00023
Ca3 -0.00284 -0.00187 0.00101
Ca4 0.00086 0.00230 -0.00012
Ca5 -0.00018 -0.00137 -0.00045
Rb1 0.00031 -0.00012 -0.00008
Rb2 -0.00020 -0.00086 -0.00027
Rb3 -0.00076 0.00125 0.00050
Rb4 0.00037 0.00082 -0.00081
Rb5 0.00026 -0.00061 -0.00011
Rb6 0.00300 0.00263 0.00054
Rb7 -0.00136 0.00409 -0.00326
Rb8 -0.00014 -0.00065 0.00067
Rb9 -0.00026 -0.00021 0.00100
Sn1 -0.03724 0.00387 -0.01246
Sn2 0.00606 -0.00159 0.00360
Sn3 -0.00160 0.00092 0.00288
Sn4 0.00020 -0.00183 -0.00215

H2 moved by 0.00454 -0.01430 0.00001
H1 0.00041 0.00113 0.00197
H2 -0.03802 0.01411 -0.00943
H3 -0.00033 0.00008 0.00053
H4 0.00029 -0.00389 -0.00113
H5 0.00108 0.00061 -0.00023
H6 0.00069 0.00766 -0.00318
H7 -0.00164 -0.00014 0.00034
H8 0.00292 -0.00036 0.00083
H9 0.00059 -0.00078 0.00073
H10 0.00031 -0.00014 -0.00001
H11 -0.00014 0.00020 0.00049
H12 -0.00186 0.00202 0.00049
H13 0.00006 0.00016 -0.00036
H14 0.00046 -0.00089 -0.00025
H15 -0.00074 0.00051 -0.00016
H16 -0.00006 0.00010 0.00081
H17 -0.00055 -0.00033 -0.00011
H18 0.00006 0.00053 0.00028
H19 0.00020 -0.00760 0.00331
H20 0.00046 0.00006 -0.00029
H21 -0.00003 0.00002 -0.00071
H22 0.00016 -0.00029 -0.00163
H23 0.00025 0.00014 0.00007
H24 0.00006 -0.00042 0.00020
H25 0.00006 -0.00002 0.00028
H26 -0.00029 0.00008 -0.00042
H27 -0.00094 -0.00020 -0.00029
Ca1 0.00006 0.00131 0.00132
Ca2 0.00232 -0.00057 -0.00058
Ca3 -0.00286 -0.00178 0.00059
Ca4 0.00086 0.00233 -0.00033
Ca5 -0.00018 -0.00133 -0.00079
Rb1 0.00034 -0.00008 -0.00036
Rb2 0.00039 0.00116 -0.00091
Rb3 -0.00072 -0.00087 -0.00165
Rb4 0.00012 0.00014 -0.00111
Rb5 0.00000 -0.00014 -0.00027
Rb6 -0.00001 -0.00203 0.00031
Rb7 0.00152 -0.00134 0.00170
Rb8 -0.00015 -0.00063 0.00044
Rb9 -0.00033 -0.00036 0.00080
Sn1 0.04309 -0.00683 0.00882
Sn2 -0.00761 -0.00016 -0.00039
Sn3 -0.00049 0.00094 0.00216
Sn4 0.00020 -0.00210 -0.00189

H2 moved by -0.00015 -0.00341 0.01461
H1 0.00039 0.00114 0.00194
H2 -0.02478 0.00615 -0.02702
H3 -0.00033 0.00009 0.00074
H4 0.00089 -0.00004 -0.00098
H5 0.00106 0.00061 -0.00025
H6 0.00068 0.00763 -0.00317
H7 -0.00217 -0.00006 0.00167
H8 0.01184 0.00040 0.00492
H9 -0.00056 -0.00061 -0.00030
H10 0.00031 -0.00015 0.00016
H11 -0.00016 0.00007 0.00065
H12 -0.00150 0.00040 -0.00014
H13 0.00007 0.00014 -0.00015
H14 0.00049 -0.00090 -0.00022
H15 -0.00076 0.00045 -0.00005
H16 -0.00009 -0.00018 0.00119
H17 -0.00054 -0.00033 -0.00004
H18 0.00006 0.00052 0.00053
H19 0.00020 -0.00756 0.00332
H20 0.00048 0.00004 -0.00017
H21 -0.00003 0.00010 -0.00056
H22 -0.00021 -0.00035 -0.00207
H23 0.00029 0.00024 0.00035
H24 0.00009 -0.00042 0.00035
H25 0.00004 0.00000 0.00046
H26 -0.00032 0.00009 -0.00026
H27 -0.00090 -0.00017 -0.00027
Ca1 0.00007 0.00129 0.00098
Ca2 0.00226 -0.00052 -0.00099
Ca3 -0.00281 -0.00165 0.00033
Ca4 0.00086 0.00226 -0.00060
Ca5 -0.00019 -0.00132 -0.00107
Rb1 0.00034 -0.00008 -0.00062
Rb2 -0.00010 0.00105 -0.00048
Rb3 -0.00120 -0.00012 0.00282
Rb4 0.00034 0.00001 -0.00144
Rb5 0.00010 -0.00015 -0.00025
Rb6 0.00189 0.00049 0.00159
Rb7 0.00146 -0.00071 0.00196
Rb8 -0.00016 -0.00064 0.00015
Rb9 -0.00036 -0.00038 0.00047
Sn1 0.01352 -0.00525 0.01342
Sn2 -0.00128 -0.00015 0.00236
Sn3 0.00054 0.00077 0.00283
Sn4 0.00016 -0.00221 -0.00208

H2 moved by 0.00015 0.00341 -0.01461
H1 0.00050 0.00123 0.00205
H2 0.02147 -0.00518 0.02803
H3 -0.00033 0.00009 0.00016
H4 0.00121 -0.00004 0.00064
H5 0.00110 0.00042 -0.00023
H6 0.00068 0.00762 -0.00318
H7 -0.00052 -0.00049 -0.00138
H8 -0.01262 0.00033 -0.00346
H9 0.00016 0.00094 0.00003
H10 0.00028 -0.00021 -0.00031
H11 -0.00010 0.00024 -0.00004
H12 -0.00205 0.00031 0.00091
H13 0.00004 0.00021 -0.00077
H14 0.00040 -0.00097 -0.00037
H15 -0.00071 0.00061 -0.00045
H16 -0.00009 0.00024 0.00006
H17 -0.00051 -0.00017 -0.00028
H18 0.00005 0.00051 -0.00020
H19 0.00019 -0.00760 0.00330
H20 0.00042 0.00011 -0.00056
H21 -0.00003 0.00001 -0.00102
H22 0.00087 -0.00038 -0.00190
H23 0.00025 -0.00013 -0.00028
H24 0.00003 -0.00043 -0.00012
H25 0.00008 -0.00004 -0.00007
H26 -0.00025 0.00003 -0.00072
H27 -0.00092 -0.00030 -0.00025
Ca1 0.00005 0.00138 0.00191
Ca2 0.00237 -0.00049 0.00017
Ca3 -0.00289 -0.00199 0.00127
Ca4 0.00085 0.00237 0.00014
Ca5 -0.00017 -0.00139 -0.00017
Rb1 0.00031 -0.00012 0.00019
Rb2 0.00029 -0.00075 -0.00070
Rb3 -0.00017 0.00049 -0.00416
Rb4 0.00014 0.00096 -0.00048
Rb5 0.00016 -0.00059 -0.00012
Rb6 0.00104 0.00004 -0.00078
Rb7 -0.00131 0.00345 -0.00357
Rb8 -0.00014 -0.00064 0.00095
Rb9 -0.00023 -0.00020 0.00132
Sn1 -0.00722 0.00272 -0.01662
Sn2 -0.00030 -0.00158 0.00082
Sn3 -0.00262 0.00109 0.00221
Sn4 0.00025 -0.00171 -0.00195

H3 moved by 0.01500 -0.00001 0.00001
H1 0.00043 0.00118 0.00188
H2 -0.00133 0.00040 0.00065
H3 -0.01521 -0.00044 0.00453
H4 0.00105 -0.00005 -0.00016
H5 0.00158 0.00035 -0.00100
H6 0.00093 0.00768 -0.00355
H7 -0.00137 -0.00033 0.00011
H8 -0.00035 0.00035 0.00081
H9 -0.00020 0.00017 -0.00014
H10 -0.00036 -0.00060 0.00119
H11 -0.00006 0.00023 0.00040
H12 -0.00177 0.00035 0.00038
H13 0.00033 -0.00049 -0.00138
H14 0.00044 -0.00097 -0.00016
H15 -0.00054 0.00063 -0.00012
H16 -0.00013 0.00007 0.00054
H17 -0.00051 -0.00022 -0.00015
H18 0.00031 0.00056 0.00015
H19 0.00005 -0.00767 0.00369
H20 0.00053 -0.00020 -0.00019
H21 -0.00003 0.00029 -0.00096
H22 0.00037 -0.00032 -0.00208
H23 0.00040 0.00008 -0.00007
H24 -0.00034 -0.00181 0.00193
H25 0.00004 0.00105 -0.00071
H26 0.00063 0.00037 -0.00146
H27 -0.00036 -0.00019 0.00049
Ca1 0.00619 0.00306 -0.00185
Ca2 0.00147 -0.00063 -0.00073
Ca3 -0.00244 -0.00210 0.00073
Ca4 0.00017 0.00218 -0.00025
Ca5 0.00032 -0.00097 -0.00078
Rb1 0.00149 0.00016 -0.00024
Rb2 0.00010 0.00015 -0.00060
Rb3 -0.00074 0.00020 -0.00058
Rb4 0.00030 0.00054 -0.00101
Rb5 0.00012 -0.00037 -0.00017
Rb6 0.00146 0.00027 0.00041
Rb7 -0.00001 0.00144 -0.00085
Rb8 0.00498 -0.00083 0.00032
Rb9 0.00124 -0.00044 0.00079
Sn1 0.00286 -0.00123 -0.00184
Sn2 -0.00078 -0.00086 0.00159
Sn3 -0.00094 0.00096 0.00263
Sn4 -0.00033 -0.00200 -0.00218

H3 moved by -0.01500 0.00001 -0.00001
H1 0.00047 0.00118 0.00211
H2 -0.00132 0.00039 0.00065
H3 0.01445 0.00049 -0.00337
H4 0.00105 -0.00003 -0.00018
H5 0.00057 0.00068 0.00052
H6 0.00042 0.00757 -0.00281
H7 -0.00130 -0.00023 0.00015
H8 -0.00033 0.00036 0.00078
H9 -0.00021 0.00016 -0.00014
H10 0.00093 0.00023 -0.00135
H11 -0.00020 0.00008 0.00019
H12 -0.00177 0.00035 0.00038
H13 -0.00021 0.00084 0.00046
H14 0.00044 -0.00091 -0.00043
H15 -0.00093 0.00043 -0.00038
H16 -0.00004 -0.00002 0.00071
H17 -0.00053 -0.00027 -0.00018
H18 -0.00020 0.00049 0.00017
H19 0.00035 -0.00749 0.00294
H20 0.00037 0.00035 -0.00054
H21 -0.00003 -0.00016 -0.00063
H22 0.00029 -0.00042 -0.00189
H23 0.00013 0.00003 0.00014
H24 0.00044 0.00096 -0.00169
H25 0.00008 -0.00109 0.00111
H26 -0.00118 -0.00026 0.00051
H27 -0.00145 -0.00029 -0.00101
Ca1 -0.00601 -0.00031 0.00453
Ca2 0.00316 -0.00038 -0.00011
Ca3 -0.00325 -0.00153 0.00087
Ca4 0.00154 0.00246 -0.00020
Ca5 -0.00067 -0.00174 -0.00047
Rb1 -0.00084 -0.00038 -0.00019
Rb2 0.00009 0.00016 -0.00059
Rb3 -0.00073 0.00018 -0.00058
Rb4 0.00018 0.00042 -0.00090
Rb5 0.00014 -0.00037 -0.00020
Rb6 0.00148 0.00027 0.00040
Rb7 0.00008 0.00142 -0.00084
Rb8 -0.00523 -0.00040 0.00075
Rb9 -0.00184 -0.00013 0.00101
Sn1 0.00285 -0.00124 -0.00181
Sn2 -0.00082 -0.00086 0.00159
Sn3 -0.00116 0.00091 0.00240
Sn4 0.00073 -0.00192 -0.00186

H3 moved by -0.00454 0.01430 -0.00001
H1 0.00052 0.00102 0.00190
H2 -0.00133 0.00041 0.00065
H3 0.00374 -0.02131 0.01303
H4 0.00103 -0.00004 -0.00021
H5 0.00074 0.00032 0.00020
H6 0.00080 0.00851 -0.00284
H7 -0.00124 -0.00018 0.00024
H8 -0.00033 0.00035 0.00077
H9 -0.00021 0.00018 -0.00015
H10 0.00000 -0.00192 0.00055
H11 -0.00011 0.00011 0.00046
H12 -0.00176 0.00035 0.00033
H13 -0.00086 0.00098 0.00149
H14 0.00038 -0.00077 -0.00019
H15 -0.00085 0.00108 0.00002
H16 -0.00008 -0.00005 0.00093
H17 -0.00050 0.00004 -0.00022
H18 -0.00009 0.00224 0.00029
H19 -0.00011 -0.00784 0.00242
H20 0.00014 0.00130 -0.00009
H21 0.00006 0.00077 -0.00144
H22 0.00039 0.00005 -0.00219
H23 0.00029 -0.00025 -0.00013
H24 -0.00077 0.00191 -0.00251
H25 0.00096 0.00199 -0.00073
H26 0.00041 -0.00107 -0.00039
H27 -0.00081 -0.00042 -0.00027
Ca1 -0.00058 0.01322 -0.00933
Ca2 0.00251 0.00042 -0.00080
Ca3 -0.00319 -0.00224 -0.00026
Ca4 0.00111 0.00195 0.00106
Ca5 -0.00007 -0.00450 -0.00101
Rb1 -0.00031 0.00123 -0.00029
Rb2 0.00009 0.00012 -0.00059
Rb3 -0.00073 0.00023 -0.00057
Rb4 0.00026 0.00070 -0.00071
Rb5 0.00015 -0.00057 -0.00016
Rb6 0.00148 0.00029 0.00035
Rb7 0.00012 0.00130 -0.00051
Rb8 -0.00167 0.00290 0.00044
Rb9 -0.00092 0.00014 0.00024
Sn1 0.00285 -0.00122 -0.00181
Sn2 -0.00081 -0.00086 0.00162
Sn3 -0.00114 0.00107 0.00245
Sn4 0.00041 -0.00198 -0.00203

H3 moved by 0.00454 -0.01430 0.00001
H1 0.00038 0.00135 0.00210
H2 -0.00132 0.00038 0.00065
H3 -0.00431 0.02130 -0.01223
H4 0.00106 -0.00004 -0.00013
H5 0.00141 0.00072 -0.00067
H6 0.00056 0.00674 -0.00351
H7 -0.00144 -0.00038 0.00001
H8 -0.00035 0.00036 0.00082
H9 -0.00020 0.00015 -0.00013
H10 0.00060 0.00155 -0.00073
H11 -0.00016 0.00020 0.00013
H12 -0.00178 0.00035 0.00043
H13 0.00097 -0.00063 -0.00240
H14 0.00050 -0.00111 -0.00040
H15 -0.00062 -0.00003 -0.00052
H16 -0.00009 0.00011 0.00032
H17 -0.00055 -0.00053 -0.00010
H18 0.00020 -0.00121 0.00003
H19 0.00051 -0.00732 0.00419
H20 0.00076 -0.00115 -0.00063
H21 -0.00012 -0.00064 -0.00015
H22 0.00027 -0.00078 -0.00180
H23 0.00025 0.00037 0.00019
H24 0.00089 -0.00276 0.00279
H25 -0.00085 -0.00202 0.00113
H26 -0.00097 0.00119 -0.00061
H27 -0.00100 -0.00005 -0.00023
Ca1 0.00064 -0.01054 0.01240
Ca2 0.00213 -0.00142 -0.00001
Ca3 -0.00251 -0.00139 0.00186
Ca4 0.00059 0.00267 -0.00152
Ca5 -0.00028 0.00180 -0.00025
Rb1 0.00098 -0.00116 -0.00014
Rb2 0.00010 0.00019 -0.00059
Rb3 -0.00074 0.00015 -0.00059
Rb4 0.00022 0.00026 -0.00120
Rb5 0.00012 -0.00018 -0.00021
Rb6 0.00146 0.00024 0.00046
Rb7 -0.00005 0.00156 -0.00118
Rb8 0.00132 -0.00418 0.00066
Rb9 0.00033 -0.00086 0.00149
Sn1 0.00286 -0.00125 -0.00184
Sn2 -0.00080 -0.00086 0.00156
Sn3 -0.00096 0.00079 0.00259
Sn4 -0.00001 -0.00195 -0.00201

H3 moved by -0.00015 -0.00341 0.01461
H1 0.00043 0.00134 0.00243
H2 -0.00116 0.00036 0.00094
H3 0.00396 0.01985 -0.04700
H4 0.00135 -0.00009 0.00056
H5 0.00013 0.00087 0.00110
H6 0.00019 0.00748 -0.00402
H7 -0.00148 -0.00017 0.00016
H8 -0.00058 0.00029 0.00182
H9 -0.00018 0.00028 0.00084
H10 0.00093 0.00124 0.00229
H11 -0.00006 0.00040 0.00146
H12 -0.00205 0.00037 0.00123
H13 -0.00061 0.00113 -0.00057
H14 0.00057 -0.00097 -0.00077
H15 -0.00077 0.00067 -0.00019
H16 -0.00009 0.00018 0.00149
H17 -0.00061 -0.00034 0.00057
H18 0.00011 -0.00013 -0.00186
H19 0.00087 -0.00796 0.00457
H20 0.00067 -0.00033 -0.00072
H21 -0.00016 -0.00223 0.00058
H22 0.00046 -0.00018 -0.00231
H23 0.00037 0.00005 0.00105
H24 0.00121 -0.00266 -0.00062
H25 -0.00072 -0.00200 -0.00114
H26 -0.00227 0.00034 -0.00014
H27 -0.00016 -0.00007 0.00079
Ca1 -0.00262 -0.01257 0.03739
Ca2 0.00172 -0.00130 -0.00170
Ca3 -0.00261 -0.00285 -0.00021
Ca4 0.00095 0.00331 -0.00107
Ca5 -0.00008 -0.00025 0.00121
Rb1 0.00034 -0.00044 0.00318
Rb2 0.00012 0.00009 -0.00167
Rb3 -0.00075 0.00025 -0.00166
Rb4 0.00026 0.00054 -0.00254
Rb5 0.00007 -0.00039 -0.00131
Rb6 0.00144 0.00007 -0.00054
Rb7 -0.00005 0.00171 -0.00180
Rb8 -0.00024 -0.00160 0.00540
Rb9 -0.00033 -0.00056 0.00389
Sn1 0.00309 -0.00110 -0.00239
Sn2 -0.00088 -0.00087 0.00117
Sn3 -0.00110 0.00044 0.00302
Sn4 0.00035 -0.00219 -0.00289

H3 moved by 0.00015 0.00341 -0.01461
H1 0.00047 0.00103 0.00156
H2 -0.00149 0.00043 0.00037
H3 -0.00433 -0.01866 0.04611
H4 0.00075 0.00001 -0.00090
H5 0.00203 0.00016 -0.00158
H6 0.00118 0.00776 -0.00232
H7 -0.00119 -0.00038 0.00010
H8 -0.00009 0.00042 -0.00023
H9 -0.00022 0.00005 -0.00112
H10 -0.00033 -0.00159 -0.00244
H11 -0.00020 -0.00008 -0.00087
H12 -0.00149 0.00033 -0.00047
H13 0.00072 -0.00079 -0.00037
H14 0.00031 -0.00091 0.00019
H15 -0.00071 0.00038 -0.00032
H16 -0.00008 -0.00012 -0.00024
H17 -0.00044 -0.00016 -0.00090
H18 0.00001 0.00115 0.00219
H19 -0.00049 -0.00717 0.00202
H20 0.00023 0.00048 -0.00002
H21 0.00010 0.00232 -0.00215
H22 0.00021 -0.00056 -0.00166
H23 0.00017 0.00007 -0.00099
H24 -0.00109 0.00182 0.00082
H25 0.00083 0.00196 0.00151
H26 0.00169 -0.00021 -0.00086
H27 -0.00165 -0.00040 -0.00130
Ca1 0.00247 0.01424 -0.03259
Ca2 0.00291 0.00028 0.00089
Ca3 -0.00308 -0.00079 0.00182
Ca4 0.00077 0.00133 0.00063
Ca5 -0.00027 -0.00245 -0.00244
Rb1 0.00031 0.00025 -0.00362
Rb2 0.00007 0.00022 0.00049
Rb3 -0.00072 0.00013 0.00051
Rb4 0.00022 0.00042 0.00062
Rb5 0.00020 -0.00035 0.00095
Rb6 0.00150 0.00047 0.00134
Rb7 0.00012 0.00114 0.00011
Rb8 -0.00006 0.00033 -0.00429
Rb9 -0.00026 -0.00004 -0.00212
Sn1 0.00262 -0.00137 -0.00126
Sn2 -0.00073 -0.00084 0.00202
Sn3 -0.00100 0.00144 0.00199
Sn4 0.00005 -0.00173 -0.00115

H4 moved by 0.01500 -0.00001 0.00001
H1 0.00042 0.00116 0.00196
H2 -0.00161 0.00109 0.00065
H3 -0.00033 0.00008 0.00075
H4 -0.08124 0.00099 -0.05634
H5 0.00101 0.00054 -0.00011
H6 0.00066 0.00759 -0.00318
H7 -0.00134 -0.00027 0.00019
H8 -0.00024 0.00067 0.00012
H9 -0.00031 -0.00020 -0.00078
H10 0.00033 -0.00017 0.00008
H11 -0.00006 0.00014 0.00037
H12 0.00962 0.00001 0.00529
H13 0.00006 0.00016 -0.00024
H14 0.00046 -0.00093 -0.00026
H15 -0.00077 0.00051 -0.00010
H16 -0.00014 0.00002 0.00070
H17 -0.00031 -0.00002 0.00033
H18 0.00006 0.00054 0.00047
H19 0.00022 -0.00753 0.00332
H20 0.00049 0.00011 -0.00009
H21 -0.00007 0.00005 -0.00057
H22 0.00035 -0.00041 -0.00180
H23 0.00049 -0.00016 0.00064
H24 0.00010 -0.00043 0.00036
H25 0.00003 -0.00001 0.00047
H26 -0.00034 0.00002 -0.00022
H27 -0.00083 -0.00027 0.00001
Ca1 0.00007 0.00136 0.00102
Ca2 0.00232 -0.00031 -0.00075
Ca3 -0.00284 -0.00201 0.00050
Ca4 0.00088 0.00229 -0.00087
Ca5 -0.00022 -0.00137 -0.00105
Rb1 0.00034 -0.00011 -0.00058
Rb2 0.00048 0.00069 0.00012
Rb3 -0.00083 0.00069 -0.00001
Rb4 0.00094 0.00061 -0.00073
Rb5 0.00082 -0.00045 -0.00012
Rb6 0.00162 0.00062 0.00066
Rb7 -0.00076 0.00121 -0.00031
Rb8 -0.00015 -0.00065 0.00016
Rb9 -0.00030 -0.00026 0.00057
Sn1 0.00380 -0.00163 -0.00106
Sn2 0.06776 -0.00301 0.05006
Sn3 -0.00108 0.00103 0.00250
Sn4 0.00040 -0.00197 -0.00209

H4 moved by -0.01500 0.00001 -0.00001
H1 0.00048 0.00121 0.00203
H2 -0.00105 -0.00030 0.00066
H3 -0.00033 0.00011 0.00015
H4 0.08058 -0.00086 0.05270
H5 0.00115 0.00049 -0.00037
H6 0.00069 0.00766 -0.00317
H7 -0.00134 -0.00028 0.00006
H8 -0.00044 0.00003 0.00147
H9 -0.00010 0.00054 0.00051
H10 0.00026 -0.00019 -0.00023
H11 -0.00021 0.00017 0.00023
H12 -0.01289 0.00069 -0.00451
H13 0.00005 0.00018 -0.00068
H14 0.00043 -0.00094 -0.00033
H15 -0.00071 0.00055 -0.00040
H16 -0.00004 0.00004 0.00055
H17 -0.00074 -0.00048 -0.00066
H18 0.00005 0.00049 -0.00015
H19 0.00018 -0.00763 0.00330
H20 0.00041 0.00004 -0.00064
H21 0.00002 0.00007 -0.00100
H22 0.00031 -0.00032 -0.00218
H23 0.00004 0.00028 -0.00059
H24 0.00002 -0.00041 -0.00013
H25 0.00008 -0.00003 -0.00008
H26 -0.00023 0.00010 -0.00076
H27 -0.00099 -0.00020 -0.00052
Ca1 0.00004 0.00130 0.00188
Ca2 0.00231 -0.00070 -0.00006
Ca3 -0.00286 -0.00163 0.00111
Ca4 0.00084 0.00234 0.00042
Ca5 -0.00014 -0.00133 -0.00019
Rb1 0.00032 -0.00009 0.00015
Rb2 -0.00033 -0.00043 -0.00131
Rb3 -0.00065 -0.00030 -0.00114
Rb4 -0.00045 0.00036 -0.00119
Rb5 -0.00056 -0.00030 -0.00025
Rb6 0.00132 -0.00007 0.00014
Rb7 0.00083 0.00164 -0.00140
Rb8 -0.00015 -0.00062 0.00095
Rb9 -0.00029 -0.00031 0.00123
Sn1 0.00191 -0.00084 -0.00260
Sn2 -0.06683 0.00114 -0.04355
Sn3 -0.00102 0.00084 0.00253
Sn4 0.00000 -0.00195 -0.00194

H4 moved by -0.00454 0.01430 -0.00001
H1 0.00045 0.00120 0.00201
H2 -0.00055 0.00425 0.00161
H3 -0.00034 0.00009 0.00031
H4 0.02661 -0.01409 0.01691
H5 0.00109 0.00056 -0.00025
H6 0.00069 0.00765 -0.00317
H7 -0.00144 -0.00028 0.00022
H8 -0.00045 -0.00086 0.00069
H9 -0.00018 0.00069 -0.00047
H10 0.00028 -0.00012 -0.00021
H11 -0.00020 0.00047 0.00017
H12 -0.00496 0.00037 -0.00153
H13 0.00005 0.00021 -0.00057
H14 0.00044 -0.00093 -0.00030
H15 -0.00070 0.00062 -0.00026
H16 -0.00007 0.00034 0.00047
H17 -0.00054 -0.00036 -0.00003
H18 0.00005 0.00051 0.00006
H19 0.00019 -0.00758 0.00330
H20 0.00043 0.00007 -0.00039
H21 -0.00001 -0.00007 -0.00085
H22 0.00032 -0.00022 -0.00201
H23 0.00019 0.00002 -0.00045
H24 0.00004 -0.00044 0.00002
H25 0.00007 -0.00004 0.00009
H26 -0.00025 0.00006 -0.00065
H27 -0.00098 0.00006 -0.00059
Ca1 0.00006 0.00135 0.00168
Ca2 0.00232 -0.00074 -0.00012
Ca3 -0.00283 -0.00202 0.00083
Ca4 0.00086 0.00255 -0.00004
Ca5 -0.00018 -0.00135 -0.00053
Rb1 0.00032 -0.00009 -0.00008
Rb2 0.00101 0.00137 -0.00076
Rb3 -0.00098 0.00006 -0.00036
Rb4 0.00004 0.00072 -0.00052
Rb5 0.00001 -0.00031 -0.00064
Rb6 0.00095 -0.00026 0.00001
Rb7 0.00044 0.00225 -0.00159
Rb8 -0.00015 -0.00063 0.00073
Rb9 -0.00029 -0.00034 0.00101
Sn1 0.00907 -0.00281 0.00224
Sn2 -0.02978 0.00935 -0.01655
Sn3 -0.00093 0.00099 0.00234
Sn4 -0.00017 -0.00229 -0.00177

H4 moved by 0.00454 -0.01430 0.00001
H1 0.00044 0.00116 0.00198
H2 -0.00207 -0.00347 -0.00031
H3 -0.00032 0.00009 0.00059
H4 -0.02417 0.01360 -0.01706
H5 0.00107 0.00047 -0.00024
H6 0.00067 0.00760 -0.00318
H7 -0.00124 -0.00027 0.00003
H8 -0.00023 0.00157 0.00092
H9 -0.00021 -0.00039 0.00021
H10 0.00031 -0.00024 0.00005
H11 -0.00007 -0.00016 0.00043
H12 0.00142 0.00037 0.00229
H13 0.00006 0.00014 -0.00036
H14 0.00044 -0.00094 -0.00029
H15 -0.00077 0.00044 -0.00024
H16 -0.00010 -0.00028 0.00077
H17 -0.00051 -0.00014 -0.00030
H18 0.00006 0.00053 0.00026
H19 0.00020 -0.00758 0.00332
H20 0.00047 0.00008 -0.00034
H21 -0.00005 0.00018 -0.00073
H22 0.00034 -0.00051 -0.00197
H23 0.00035 0.00010 0.00050
H24 0.00007 -0.00041 0.00021
H25 0.00005 -0.00001 0.00029
H26 -0.00032 0.00006 -0.00034
H27 -0.00084 -0.00054 0.00008
Ca1 0.00006 0.00131 0.00122
Ca2 0.00232 -0.00027 -0.00070
Ca3 -0.00286 -0.00163 0.00078
Ca4 0.00085 0.00208 -0.00041
Ca5 -0.00018 -0.00136 -0.00071
Rb1 0.00033 -0.00012 -0.00034
Rb2 -0.00085 -0.00110 -0.00044
Rb3 -0.00052 0.00039 -0.00082
Rb4 0.00044 0.00025 -0.00140
Rb5 0.00026 -0.00045 0.00026
Rb6 0.00198 0.00079 0.00079
Rb7 -0.00037 0.00061 -0.00011
Rb8 -0.00014 -0.00065 0.00038
Rb9 -0.00030 -0.00024 0.00080
Sn1 -0.00339 0.00037 -0.00590
Sn2 0.02789 -0.01069 0.01961
Sn3 -0.00117 0.00088 0.00270
Sn4 0.00057 -0.00163 -0.00226

H4 moved by -0.00015 -0.00341 0.01461
H1 0.00038 0.00111 0.00190
H2 -0.00139 0.00041 -0.00015
H3 -0.00031 0.00005 0.00118
H4 -0.05270 0.00355 -0.05977
H5 0.00097 0.00057 -0.00004
H6 0.00065 0.00755 -0.00318
H7 -0.00137 -0.00026 0.00022
H8 -0.00014 0.00123 -0.00066
H9 -0.00074 0.00069 -0.00140
H10 0.00031 -0.00026 0.00042
H11 -0.00009 0.00003 0.00025
H12 -0.00884 0.00013 -0.00524
H13 0.00007 0.00015 0.00004
H14 0.00047 -0.00092 -0.00021
H15 -0.00075 0.00053 0.00016
H16 -0.00014 -0.00001 0.00070
H17 -0.00021 0.00019 0.00049
H18 0.00007 0.00058 0.00089
H19 0.00023 -0.00748 0.00333
H20 0.00052 0.00014 0.00018
H21 -0.00009 0.00010 -0.00006
H22 0.00041 -0.00045 -0.00151
H23 0.00058 -0.00031 0.00097
H24 0.00012 -0.00044 0.00070
H25 0.00002 0.00000 0.00086
H26 -0.00036 -0.00001 0.00009
H27 -0.00071 -0.00047 0.00045
Ca1 0.00007 0.00142 0.00030
Ca2 0.00235 -0.00017 -0.00117
Ca3 -0.00284 -0.00204 0.00017
Ca4 0.00079 0.00222 -0.00160
Ca5 -0.00019 -0.00144 -0.00170
Rb1 0.00034 -0.00012 -0.00108
Rb2 -0.00128 -0.00088 0.00128
Rb3 -0.00106 0.00128 0.00081
Rb4 0.00067 0.00166 -0.00139
Rb5 0.00068 -0.00165 -0.00075
Rb6 0.00193 0.00094 0.00105
Rb7 -0.00086 0.00034 -0.00154
Rb8 -0.00014 -0.00067 -0.00038
Rb9 -0.00031 -0.00023 0.00013
Sn1 0.00227 -0.00325 -0.00105
Sn2 0.06103 -0.00304 0.06598
Sn3 -0.00124 0.00096 0.00267
Sn4 0.00084 -0.00176 -0.00233

H4 moved by 0.00015 0.00341 -0.01461
H1 0.00052 0.00125 0.00209
H2 -0.00126 0.00038 0.00146
H3 -0.00034 0.00013 -0.00028
H4 0.05217 -0.00386 0.05821
H5 0.00119 0.00046 -0.00045
H6 0.00071 0.00770 -0.00317
H7 -0.00131 -0.00030 0.00003
H8 -0.00054 -0.00053 0.00226
H9 0.00033 -0.00033 0.00115
H10 0.00029 -0.00009 -0.00058
H11 -0.00017 0.00029 0.00036
H12 0.00513 0.00054 0.00601
H13 0.00004 0.00020 -0.00097
H14 0.00041 -0.00095 -0.00038
H15 -0.00072 0.00053 -0.00067
H16 -0.00003 0.00007 0.00055
H17 -0.00084 -0.00069 -0.00081
H18 0.00005 0.00045 -0.00058
H19 0.00016 -0.00768 0.00329
H20 0.00038 0.00001 -0.00091
H21 0.00003 0.00001 -0.00152
H22 0.00025 -0.00028 -0.00247
H23 -0.00005 0.00044 -0.00092
H24 0.00000 -0.00041 -0.00047
H25 0.00009 -0.00005 -0.00048
H26 -0.00021 0.00013 -0.00108
H27 -0.00110 -0.00001 -0.00097
Ca1 0.00005 0.00124 0.00261
Ca2 0.00228 -0.00085 0.00035
Ca3 -0.00285 -0.00161 0.00143
Ca4 0.00093 0.00241 0.00116
Ca5 -0.00016 -0.00126 0.00047
Rb1 0.00031 -0.00009 0.00066
Rb2 0.00146 0.00120 -0.00249
Rb3 -0.00041 -0.00090 -0.00199
Rb4 -0.00016 -0.00066 -0.00059
Rb5 -0.00042 0.00090 0.00034
Rb6 0.00101 -0.00041 -0.00024
Rb7 0.00092 0.00251 -0.00015
Rb8 -0.00015 -0.00061 0.00150
Rb9 -0.00028 -0.00034 0.00168
Sn1 0.00344 0.00075 -0.00261
Sn2 -0.05985 0.00154 -0.06145
Sn3 -0.00085 0.00091 0.00237
Sn4 -0.00044 -0.00217 -0.00171

H5 moved by 0.01500 -0.00001 0.00001
H1 0.00020 0.00089 0.00196
H2 -0.00129 0.00040 0.00063
H3 0.00018 -0.00009 -0.00055
H4 0.00098 -0.00005 -0.00028
H5 -0.09116 0.01773 0.05962
H6 0.00024 0.00756 -0.00307
H7 -0.00173 -0.00062 0.00027
H8 -0.00035 0.00038 0.00072
H9 -0.00021 0.00005 -0.00032
H10 0.00028 -0.00023 -0.00032
H11 -0.00014 0.00015 0.00004
H12 -0.00169 0.00034 0.00019
H13 0.00007 0.00015 -0.00069
H14 0.00085 -0.00052 -0.00021
H15 -0.00072 0.00055 -0.00043
H16 -0.00008 0.00003 0.00039
H17 -0.00051 -0.00023 -0.00042
H18 0.00000 0.00064 -0.00005
H19 0.00083 -0.00754 0.00320
H20 0.00041 0.00010 -0.00053
H21 -0.00002 0.00010 -0.00105
H22 0.00047 -0.00054 -0.00136
H23 0.00027 0.00004 -0.00022
H24 -0.00002 -0.00035 -0.00011
H25 0.00017 0.00003 -0.00005
H26 -0.00021 0.00004 -0.00069
H27 0.00944 -0.00211 -0.00546
Ca1 0.00000 0.00124 0.00205
Ca2 0.00231 -0.00049 -0.00003
Ca3 -0.00283 -0.00180 0.00118
Ca4 0.00085 0.00228 0.00017
Ca5 -0.00016 -0.00142 -0.00025
Rb1 0.00028 0.00017 -0.00012
Rb2 0.00010 0.00020 -0.00011
Rb3 -0.00073 0.00016 -0.00032
Rb4 0.00024 0.00046 -0.00063
Rb5 0.00015 -0.00035 0.00015
Rb6 0.00032 0.00014 -0.00069
Rb7 0.00027 0.00127 -0.00133
Rb8 0.00087 -0.00072 0.00057
Rb9 0.00027 0.00054 -0.00025
Sn1 0.00277 -0.00159 -0.00190
Sn2 -0.00062 -0.00078 0.00161
Sn3 -0.00069 0.00104 0.00217
Sn4 0.08038 -0.01725 -0.05347

H5 moved by -0.01500 0.00001 -0.00001
H1 0.00070 0.00147 0.00203
H2 -0.00136 0.00039 0.00067
H3 -0.00083 0.00028 0.00147
H4 0.00112 -0.00003 -0.00006
H5 0.09002 -0.01561 -0.05659
H6 0.00113 0.00768 -0.00329
H7 -0.00095 0.00007 -0.00002
H8 -0.00033 0.00033 0.00087
H9 -0.00020 0.00028 0.00004
H10 0.00032 -0.00013 0.00017
H11 -0.00013 0.00016 0.00056
H12 -0.00185 0.00037 0.00057
H13 0.00004 0.00019 -0.00024
H14 0.00003 -0.00135 -0.00039
H15 -0.00075 0.00050 -0.00008
H16 -0.00009 0.00003 0.00086
H17 -0.00053 -0.00027 0.00010
H18 0.00012 0.00039 0.00037
H19 -0.00045 -0.00760 0.00343
H20 0.00049 0.00005 -0.00019
H21 -0.00004 0.00002 -0.00053
H22 0.00020 -0.00019 -0.00262
H23 0.00027 0.00008 0.00028
H24 0.00013 -0.00050 0.00034
H25 -0.00006 -0.00007 0.00045
H26 -0.00036 0.00008 -0.00029
H27 -0.01098 0.00159 0.00493
Ca1 0.00012 0.00143 0.00085
Ca2 0.00232 -0.00052 -0.00079
Ca3 -0.00286 -0.00184 0.00042
Ca4 0.00087 0.00235 -0.00062
Ca5 -0.00019 -0.00128 -0.00100
Rb1 0.00037 -0.00037 -0.00031
Rb2 0.00008 0.00010 -0.00107
Rb3 -0.00073 0.00023 -0.00084
Rb4 0.00024 0.00051 -0.00128
Rb5 0.00012 -0.00040 -0.00052
Rb6 0.00262 0.00040 0.00150
Rb7 -0.00020 0.00159 -0.00037
Rb8 -0.00116 -0.00056 0.00054
Rb9 -0.00089 -0.00115 0.00208
Sn1 0.00295 -0.00088 -0.00176
Sn2 -0.00098 -0.00094 0.00157
Sn3 -0.00142 0.00083 0.00286
Sn4 -0.07689 0.01231 0.04588

H5 moved by -0.00454 0.01430 -0.00001
H1 0.00076 0.00197 0.00162
H2 -0.00124 0.00033 0.00073
H3 -0.00064 -0.00010 0.00104
H4 0.00110 0.00001 -0.00007
H5 0.04415 -0.02178 -0.03143
H6 0.00094 0.00785 -0.00334
H7 -0.00196 0.00400 -0.00017
H8 -0.00037 0.00047 0.00102
H9 -0.00016 0.00019 0.00003
H10 0.00030 -0.00016 0.00007
H11 -0.00013 0.00015 0.00047
H12 -0.00176 0.00066 0.00031
H13 0.00006 0.00022 -0.00029
H14 0.00026 -0.00089 0.00017
H15 -0.00075 0.00053 -0.00015
H16 -0.00009 0.00002 0.00078
H17 -0.00052 -0.00025 -0.00005
H18 0.00014 0.00084 0.00033
H19 -0.00026 -0.00753 0.00362
H20 0.00047 0.00009 -0.00027
H21 -0.00003 0.00002 -0.00069
H22 0.00038 -0.00135 -0.00230
H23 0.00027 0.00007 0.00018
H24 0.00008 -0.00050 0.00013
H25 0.00004 -0.00006 0.00015
H26 -0.00030 0.00000 -0.00029
H27 -0.00285 0.00024 0.00014
Ca1 0.00004 0.00158 0.00117
Ca2 0.00233 -0.00052 -0.00068
Ca3 -0.00287 -0.00184 0.00058
Ca4 0.00085 0.00236 -0.00037
Ca5 -0.00016 -0.00146 -0.00073
Rb1 0.00040 -0.00057 -0.00038
Rb2 0.00012 0.00027 -0.00061
Rb3 -0.00075 0.00019 -0.00079
Rb4 0.00024 0.00048 -0.00117
Rb5 0.00013 -0.00037 -0.00035
Rb6 0.00166 0.00099 0.00007
Rb7 0.00015 0.00077 -0.00051
Rb8 -0.00047 -0.00007 0.00043
Rb9 0.00071 0.00132 0.00086
Sn1 0.00294 -0.00090 -0.00184
Sn2 -0.00070 -0.00137 0.00185
Sn3 -0.00788 0.00019 0.00741
Sn4 -0.03463 0.01391 0.02333

H5 moved by 0.00454 -0.01430 0.00001
H1 0.00015 0.00046 0.00239
H2 -0.00142 0.00046 0.00057
H3 -0.00002 0.00028 -0.00014
H4 0.00100 -0.00009 -0.00027
H5 -0.04244 0.02222 0.03149
H6 0.00042 0.00741 -0.00302
H7 -0.00070 -0.00458 0.00042
H8 -0.00031 0.00024 0.00057
H9 -0.00025 0.00014 -0.00030
H10 0.00029 -0.00020 -0.00023
H11 -0.00014 0.00017 0.00014
H12 -0.00178 0.00004 0.00045
H13 0.00005 0.00013 -0.00063
H14 0.00062 -0.00101 -0.00076
H15 -0.00072 0.00052 -0.00035
H16 -0.00009 0.00004 0.00048
H17 -0.00052 -0.00025 -0.00027
H18 -0.00002 0.00020 0.00000
H19 0.00064 -0.00762 0.00300
H20 0.00043 0.00006 -0.00045
H21 -0.00003 0.00009 -0.00089
H22 0.00028 0.00063 -0.00170
H23 0.00027 0.00005 -0.00011
H24 0.00004 -0.00034 0.00011
H25 0.00007 0.00001 0.00024
H26 -0.00027 0.00012 -0.00069
H27 0.00104 -0.00071 -0.00064
Ca1 0.00007 0.00110 0.00172
Ca2 0.00230 -0.00049 -0.00014
Ca3 -0.00283 -0.00180 0.00102
Ca4 0.00086 0.00227 -0.00008
Ca5 -0.00019 -0.00125 -0.00052
Rb1 0.00026 0.00037 -0.00005
Rb2 0.00007 0.00004 -0.00058
Rb3 -0.00072 0.00019 -0.00037
Rb4 0.00024 0.00048 -0.00075
Rb5 0.00014 -0.00037 -0.00002
Rb6 0.00129 -0.00045 0.00073
Rb7 -0.00009 0.00206 -0.00116
Rb8 0.00017 -0.00119 0.00066
Rb9 -0.00133 -0.00190 0.00096
Sn1 0.00278 -0.00157 -0.00181
Sn2 -0.00090 -0.00035 0.00133
Sn3 0.00582 0.00158 -0.00241
Sn4 0.03546 -0.01717 -0.02794

H5 moved by -0.00015 -0.00341 0.01461
H1 0.00049 0.00180 0.00199
H2 -0.00132 0.00040 0.00062
H3 -0.00104 0.00036 0.00178
H4 0.00117 -0.00002 0.00003
H5 0.05380 -0.00940 -0.05536
H6 0.00099 0.00775 -0.00328
H7 -0.00110 -0.00130 -0.00062
H8 -0.00030 0.00023 0.00089
H9 -0.00024 0.00031 0.00053
H10 0.00031 -0.00007 0.00047
H11 -0.00012 0.00018 0.00092
H12 -0.00196 0.00017 0.00098
H13 0.00008 0.00027 0.00013
H14 0.00046 -0.00144 -0.00018
H15 -0.00079 0.00049 0.00016
H16 -0.00009 0.00004 0.00118
H17 -0.00055 -0.00030 0.00047
H18 0.00017 0.00064 0.00050
H19 -0.00001 -0.00776 0.00340
H20 0.00054 0.00002 0.00002
H21 -0.00004 -0.00003 -0.00023
H22 -0.00001 0.00010 -0.00356
H23 0.00025 0.00009 0.00064
H24 0.00012 -0.00063 0.00065
H25 -0.00005 -0.00018 0.00063
H26 -0.00034 -0.00002 0.00018
H27 0.00617 -0.00218 -0.00513
Ca1 0.00011 0.00159 0.00014
Ca2 0.00236 -0.00059 -0.00140
Ca3 -0.00291 -0.00189 -0.00010
Ca4 0.00085 0.00247 -0.00114
Ca5 -0.00016 -0.00126 -0.00136
Rb1 0.00045 -0.00058 -0.00035
Rb2 0.00004 0.00001 -0.00174
Rb3 -0.00074 0.00023 -0.00118
Rb4 0.00023 0.00055 -0.00170
Rb5 0.00009 -0.00043 -0.00098
Rb6 0.00196 -0.00063 0.00034
Rb7 -0.00037 0.00195 0.00019
Rb8 -0.00046 -0.00091 -0.00016
Rb9 -0.00077 -0.00068 0.00231
Sn1 0.00312 -0.00074 -0.00159
Sn2 -0.00139 -0.00059 0.00135
Sn3 0.00085 0.00012 0.00275
Sn4 -0.05987 0.01183 0.05677

H5 moved by 0.00015 0.00341 -0.01461
H1 0.00041 0.00057 0.00199
H2 -0.00133 0.00038 0.00068
H3 0.00037 -0.00017 -0.00086
H4 0.00093 -0.00007 -0.00037
H5 -0.05364 0.01123 0.05541
H6 0.00038 0.00750 -0.00307
H7 -0.00158 0.00075 0.00087
H8 -0.00038 0.00048 0.00070
H9 -0.00017 0.00002 -0.00080
H10 0.00028 -0.00028 -0.00062
H11 -0.00014 0.00013 -0.00032
H12 -0.00158 0.00053 -0.00022
H13 0.00003 0.00008 -0.00104
H14 0.00042 -0.00043 -0.00041
H15 -0.00069 0.00056 -0.00066
H16 -0.00008 0.00002 0.00007
H17 -0.00050 -0.00020 -0.00079
H18 -0.00006 0.00040 -0.00019
H19 0.00040 -0.00740 0.00323
H20 0.00036 0.00013 -0.00074
H21 -0.00001 0.00015 -0.00134
H22 0.00067 -0.00085 -0.00044
H23 0.00029 0.00002 -0.00057
H24 0.00000 -0.00022 -0.00041
H25 0.00016 0.00013 -0.00024
H26 -0.00023 0.00014 -0.00116
H27 -0.00812 0.00176 0.00460
Ca1 0.00000 0.00108 0.00274
Ca2 0.00228 -0.00042 0.00057
Ca3 -0.00279 -0.00175 0.00169
Ca4 0.00086 0.00216 0.00068
Ca5 -0.00020 -0.00144 0.00011
Rb1 0.00021 0.00038 -0.00008
Rb2 0.00014 0.00030 0.00055
Rb3 -0.00073 0.00016 0.00002
Rb4 0.00025 0.00042 -0.00023
Rb5 0.00017 -0.00032 0.00060
Rb6 0.00098 0.00116 0.00045
Rb7 0.00044 0.00091 -0.00189
Rb8 0.00019 -0.00034 0.00136
Rb9 0.00013 0.00005 -0.00047
Sn1 0.00259 -0.00172 -0.00206
Sn2 -0.00021 -0.00113 0.00183
Sn3 -0.00297 0.00178 0.00230
Sn4 0.06245 -0.01660 -0.06146

H6 moved by 0.01500 -0.00001 0.00001
H1 0.00064 0.00108 0.00187
H2 -0.00132 0.00039 0.00065
H3 -0.00006 0.00029 0.00000
H4 0.00103 -0.00003 -0.00020
H5 0.00063 0.00065 0.00010
H6 -0.00512 0.00258 -0.00031
H7 -0.00150 -0.00051 0.00010
H8 -0.00034 0.00037 0.00077
H9 -0.00020 0.00016 -0.00017
H10 0.00029 -0.00019 -0.00013
H11 -0.00013 0.00015 0.00026
H12 -0.00176 0.00035 0.00035
H13 0.00006 0.00017 -0.00050
H14 0.00108 -0.00063 -0.00025
H15 -0.00073 0.00053 -0.00028
H16 -0.00009 0.00003 0.00059
H17 -0.00052 -0.00025 -0.00019
H18 0.00019 0.00049 0.00004
H19 0.00496 -0.00420 0.00199
H20 0.00043 0.00009 -0.00036
H21 -0.00002 0.00007 -0.00083
H22 0.00032 -0.00043 -0.00197
H23 0.00027 0.00006 0.00000
H24 0.00003 -0.00039 0.00010
H25 0.00008 0.00000 0.00019
H26 -0.00025 0.00005 -0.00050
H27 -0.00117 -0.00023 -0.00083
Ca1 0.00003 0.00125 0.00157
Ca2 0.00232 -0.00050 -0.00036
Ca3 -0.00285 -0.00180 0.00085
Ca4 0.00085 0.00230 -0.00018
Ca5 -0.00016 -0.00133 -0.00057
Rb1 0.00061 0.00036 0.00008
Rb2 0.00009 0.00016 -0.00054
Rb3 -0.00074 0.00019 -0.00054
Rb4 0.00024 0.00048 -0.00091
Rb5 0.00013 -0.00037 -0.00014
Rb6 0.00148 0.00029 0.00044
Rb7 -0.00033 0.00145 -0.00142
Rb8 0.00062 -0.00049 -0.00015
Rb9 -0.00037 -0.00038 0.00079
Sn1 0.00286 -0.00126 -0.00180
Sn2 -0.00081 -0.00087 0.00161
Sn3 -0.00179 0.00150 0.00252
Sn4 0.00101 -0.00164 -0.00174

H6 moved by -0.01500 0.00001 -0.00001
H1 0.00027 0.00129 0.00213
H2 -0.00134 0.00040 0.00065
H3 -0.00058 -0.00012 0.00092
H4 0.00106 -0.00005 -0.00014
H5 0.00152 0.00038 -0.00058
H6 0.00705 0.02193 -0.00936
H7 -0.00118 -0.00005 0.00015
H8 -0.00034 0.00034 0.00082
H9 -0.00020 0.00018 -0.00010
H10 0.00031 -0.00016 -0.00002
H11 -0.00013 0.00016 0.00034
H12 -0.00178 0.00035 0.00041
H13 0.00005 0.00018 -0.00042
H14 -0.00018 -0.00123 -0.00034
H15 -0.00074 0.00053 -0.00022
H16 -0.00009 0.00003 0.00066
H17 -0.00053 -0.00025 -0.00013
H18 -0.00008 0.00055 0.00028
H19 -0.00515 -0.02022 0.00785
H20 0.00047 0.00006 -0.00037
H21 -0.00003 0.00004 -0.00075
H22 0.00034 -0.00031 -0.00202
H23 0.00027 0.00006 0.00007
H24 0.00009 -0.00046 0.00013
H25 0.00003 -0.00005 0.00020
H26 -0.00032 0.00006 -0.00048
H27 -0.00065 -0.00024 0.00033
Ca1 0.00009 0.00142 0.00132
Ca2 0.00231 -0.00050 -0.00047
Ca3 -0.00285 -0.00184 0.00074
Ca4 0.00086 0.00233 -0.00028
Ca5 -0.00019 -0.00137 -0.00067
Rb1 0.00004 -0.00056 -0.00050
Rb2 0.00010 0.00014 -0.00065
Rb3 -0.00073 0.00019 -0.00062
Rb4 0.00024 0.00049 -0.00101
Rb5 0.00013 -0.00038 -0.00024
Rb6 0.00146 0.00024 0.00036
Rb7 0.00040 0.00141 -0.00027
Rb8 -0.00092 -0.00079 0.00129
Rb9 -0.00022 -0.00019 0.00102
Sn1 0.00286 -0.00121 -0.00185
Sn2 -0.00080 -0.00085 0.00158
Sn3 -0.00032 0.00032 0.00254
Sn4 -0.00060 -0.00228 -0.00230

H6 moved by -0.00454 0.01430 -0.00001
H1 -0.00021 0.00154 0.00225
H2 -0.00132 0.00036 0.00065
H3 -0.00035 0.00092 0.00067
H4 0.00102 -0.00003 -0.00024
H5 0.00115 0.00068 -0.00017
H6 -0.01056 -0.43182 0.15044
H7 -0.00094 -0.00007 0.00028
H8 -0.00027 0.00033 0.00060
H9 -0.00021 0.00016 -0.00029
H10 0.00029 -0.00016 -0.00015
H11 -0.00013 0.00017 0.00014
H12 -0.00174 0.00033 0.00033
H13 0.00005 0.00024 -0.00066
H14 0.00076 -0.00126 -0.00048
H15 -0.00073 0.00055 -0.00041
H16 -0.00009 0.00004 0.00048
H17 -0.00053 -0.00025 -0.00032
H18 0.00015 0.00012 -0.00017
H19 0.01078 0.42528 -0.14879
H20 0.00047 0.00000 -0.00060
H21 -0.00003 0.00002 -0.00088
H22 0.00031 -0.00110 -0.00152
H23 0.00027 0.00005 -0.00009
H24 0.00006 -0.00048 0.00010
H25 0.00004 -0.00016 0.00018
H26 -0.00029 0.00007 -0.00057
H27 -0.00099 0.00101 -0.00031
Ca1 0.00010 0.00137 0.00143
Ca2 0.00229 -0.00056 -0.00019
Ca3 -0.00283 -0.00188 0.00108
Ca4 0.00087 0.00237 -0.00006
Ca5 -0.00019 -0.00115 -0.00029
Rb1 0.00060 0.00085 0.00083
Rb2 0.00009 0.00013 -0.00040
Rb3 -0.00072 0.00020 -0.00043
Rb4 0.00024 0.00049 -0.00080
Rb5 0.00014 -0.00036 0.00000
Rb6 0.00149 0.00027 0.00058
Rb7 -0.00018 0.00180 -0.00162
Rb8 -0.00058 -0.00166 0.00104
Rb9 -0.00034 0.00037 0.00046
Sn1 0.00274 -0.00117 -0.00174
Sn2 -0.00081 -0.00082 0.00159
Sn3 -0.00080 0.00466 -0.00018
Sn4 0.00092 -0.00143 -0.00178

H6 moved by 0.00454 -0.01430 0.00001
H1 0.00113 0.00082 0.00173
H2 -0.00134 0.00043 0.00065
H3 -0.00030 -0.00076 0.00023
H4 0.00108 -0.00005 -0.00010
H5 0.00100 0.00035 -0.00031
H6 0.00536 0.41405 -0.13928
H7 -0.00174 -0.00049 -0.00003
H8 -0.00041 0.00038 0.00099
H9 -0.00020 0.00017 0.00002
H10 0.00030 -0.00020 0.00000
H11 -0.00013 0.00014 0.00046
H12 -0.00180 0.00038 0.00043
H13 0.00006 0.00011 -0.00027
H14 0.00011 -0.00061 -0.00010
H15 -0.00074 0.00051 -0.00009
H16 -0.00009 0.00001 0.00077
H17 -0.00052 -0.00025 0.00000
H18 -0.00003 0.00092 0.00050
H19 -0.00386 -0.40731 0.13789
H20 0.00043 0.00016 -0.00013
H21 -0.00003 0.00009 -0.00070
H22 0.00035 0.00038 -0.00248
H23 0.00027 0.00007 0.00016
H24 0.00006 -0.00036 0.00013
H25 0.00007 0.00012 0.00021
H26 -0.00028 0.00005 -0.00041
H27 -0.00078 -0.00148 -0.00019
Ca1 0.00002 0.00130 0.00147
Ca2 0.00234 -0.00045 -0.00064
Ca3 -0.00287 -0.00176 0.00052
Ca4 0.00084 0.00226 -0.00040
Ca5 -0.00017 -0.00156 -0.00095
Rb1 0.00005 -0.00107 -0.00129
Rb2 0.00010 0.00018 -0.00079
Rb3 -0.00074 0.00019 -0.00073
Rb4 0.00024 0.00048 -0.00112
Rb5 0.00013 -0.00038 -0.00037
Rb6 0.00145 0.00027 0.00022
Rb7 0.00026 0.00105 -0.00006
Rb8 0.00030 0.00040 0.00005
Rb9 -0.00026 -0.00095 0.00135
Sn1 0.00298 -0.00130 -0.00192
Sn2 -0.00079 -0.00089 0.00159
Sn3 -0.00130 -0.00287 0.00526
Sn4 -0.00054 -0.00250 -0.00228

H6 moved by -0.00015 -0.00341 0.01461
H1 0.00081 0.00098 0.00191
H2 -0.00133 0.00040 0.00065
H3 -0.00071 0.00011 -0.00038
H4 0.00105 -0.00004 -0.00016
H5 0.00121 0.00034 -0.00042
H6 0.00752 0.25342 -0.09919
H7 -0.00151 -0.00026 0.00001
H8 -0.00039 0.00036 0.00093
H9 -0.00020 0.00017 -0.00008
H10 0.00029 -0.00024 -0.00013
H11 -0.00014 0.00013 0.00037
H12 -0.00178 0.00037 0.00040
H13 0.00008 0.00005 -0.00034
H14 0.00016 -0.00076 -0.00014
H15 -0.00073 0.00050 -0.00013
H16 -0.00009 0.00001 0.00069
H17 -0.00051 -0.00024 -0.00007
H18 -0.00017 0.00078 0.00063
H19 -0.00504 -0.25062 0.09779
H20 0.00039 0.00019 -0.00012
H21 -0.00003 0.00015 -0.00077
H22 0.00020 -0.00004 -0.00249
H23 0.00027 0.00007 0.00007
H24 0.00003 -0.00024 0.00008
H25 0.00010 0.00023 0.00022
H26 -0.00024 0.00007 -0.00052
H27 -0.00115 -0.00098 -0.00036
Ca1 -0.00005 0.00112 0.00179
Ca2 0.00235 -0.00041 -0.00049
Ca3 -0.00287 -0.00171 0.00062
Ca4 0.00084 0.00220 -0.00030
Ca5 -0.00018 -0.00161 -0.00100
Rb1 0.00060 0.00072 0.00003
Rb2 0.00009 0.00017 -0.00068
Rb3 -0.00074 0.00019 -0.00064
Rb4 0.00024 0.00047 -0.00102
Rb5 0.00013 -0.00038 -0.00027
Rb6 0.00144 0.00037 0.00040
Rb7 -0.00034 0.00130 -0.00080
Rb8 -0.00068 -0.00016 0.00066
Rb9 -0.00031 -0.00070 0.00100
Sn1 0.00294 -0.00131 -0.00189
Sn2 -0.00079 -0.00088 0.00158
Sn3 -0.00066 -0.00244 0.00422
Sn4 -0.00010 -0.00186 -0.00163

H6 moved by 0.00015 0.00341 -0.01461
H1 0.00010 0.00138 0.00207
H2 -0.00132 0.00039 0.00065
H3 0.00004 0.00010 0.00124
H4 0.00104 -0.00004 -0.00018
H5 0.00095 0.00069 -0.00007
H6 -0.00626 -0.24788 0.08678
H7 -0.00117 -0.00030 0.00024
H8 -0.00028 0.00035 0.00066
H9 -0.00021 0.00017 -0.00019
H10 0.00030 -0.00012 -0.00003
H11 -0.00013 0.00018 0.00023
H12 -0.00176 0.00033 0.00036
H13 0.00003 0.00029 -0.00058
H14 0.00071 -0.00111 -0.00044
H15 -0.00074 0.00056 -0.00038
H16 -0.00008 0.00005 0.00056
H17 -0.00053 -0.00025 -0.00025
H18 0.00028 0.00026 -0.00029
H19 0.00557 0.24515 -0.08516
H20 0.00050 -0.00004 -0.00060
H21 -0.00003 -0.00003 -0.00081
H22 0.00046 -0.00069 -0.00150
H23 0.00027 0.00005 -0.00001
H24 0.00008 -0.00060 0.00015
H25 0.00002 -0.00027 0.00017
H26 -0.00032 0.00005 -0.00046
H27 -0.00068 0.00048 -0.00017
Ca1 0.00016 0.00154 0.00113
Ca2 0.00228 -0.00060 -0.00033
Ca3 -0.00283 -0.00193 0.00098
Ca4 0.00087 0.00243 -0.00015
Ca5 -0.00017 -0.00110 -0.00025
Rb1 0.00008 -0.00087 -0.00041
Rb2 0.00009 0.00013 -0.00051
Rb3 -0.00073 0.00019 -0.00051
Rb4 0.00025 0.00049 -0.00090
Rb5 0.00013 -0.00037 -0.00010
Rb6 0.00150 0.00016 0.00040
Rb7 0.00041 0.00156 -0.00088
Rb8 0.00036 -0.00111 0.00043
Rb9 -0.00028 0.00013 0.00080
Sn1 0.00278 -0.00117 -0.00176
Sn2 -0.00081 -0.00084 0.00161
Sn3 -0.00144 0.00425 0.00085
Sn4 0.00051 -0.00206 -0.00237

H7 moved by 0.01500 -0.00001 0.00001
H1 0.00017 0.00076 0.00177
H2 -0.00221 0.00043 -0.00019
H3 -0.00036 0.00019 0.00032
H4 0.00105 -0.00014 -0.00022
H5 0.00070 -0.00027 -0.00018
H6 0.00052 0.00799 -0.00327
H7 -0.12167 0.01441 0.02347
H8 -0.00073 0.00046 0.00066
H9 -0.00022 0.00020 -0.00036
H10 0.00029 -0.00019 -0.00018
H11 -0.00014 0.00017 0.00016
H12 -0.00174 0.00037 0.00029
H13 0.00005 0.00019 -0.00060
H14 0.00068 -0.00109 0.00021
H15 -0.00073 0.00055 -0.00036
H16 -0.00008 0.00004 0.00048
H17 -0.00052 -0.00024 -0.00029
H18 0.00032 0.00059 0.00000
H19 0.00036 -0.00807 0.00337
H20 0.00044 0.00007 -0.00049
H21 -0.00004 0.00005 -0.00091
H22 0.00064 0.00030 -0.00100
H23 0.00027 0.00004 -0.00010
H24 0.00007 -0.00043 0.00006
H25 0.00003 -0.00004 0.00004
H26 -0.00027 0.00005 -0.00059
H27 -0.00134 -0.00062 -0.00025
Ca1 0.00008 0.00133 0.00161
Ca2 0.00231 -0.00051 -0.00020
Ca3 -0.00284 -0.00184 0.00102
Ca4 0.00084 0.00233 -0.00002
Ca5 -0.00016 -0.00132 -0.00039
Rb1 0.00070 -0.00030 0.00012
Rb2 0.00009 0.00013 -0.00054
Rb3 -0.00081 0.00018 -0.00030
Rb4 0.00024 0.00049 -0.00078
Rb5 0.00014 -0.00037 -0.00003
Rb6 0.00086 -0.00026 0.00024
Rb7 0.00029 0.00014 -0.00222
Rb8 -0.00021 -0.00053 0.00072
Rb9 -0.00100 -0.00017 0.00169
Sn1 0.00425 -0.00148 -0.00165
Sn2 -0.00093 -0.00064 0.00166
Sn3 0.11887 -0.01200 -0.02040
Sn4 0.00174 -0.00097 -0.00237

H7 moved by -0.01500 0.00001 -0.00001
H1 0.00073 0.00161 0.00221
H2 -0.00045 0.00036 0.00150
H3 -0.00029 0.00001 0.00058
H4 0.00105 0.00006 -0.00012
H5 0.00147 0.00130 -0.00030
H6 0.00084 0.00726 -0.00308
H7 0.12694 -0.01585 -0.02504
H8 0.00005 0.00025 0.00094
H9 -0.00019 0.00013 0.00008
H10 0.00030 -0.00017 0.00003
H11 -0.00013 0.00015 0.00044
H12 -0.00180 0.00034 0.00047
H13 0.00006 0.00016 -0.00032
H14 0.00020 -0.00079 -0.00080
H15 -0.00074 0.00051 -0.00014
H16 -0.00009 0.00002 0.00077
H17 -0.00052 -0.00026 -0.00003
H18 -0.00021 0.00044 0.00033
H19 0.00003 -0.00709 0.00325
H20 0.00046 0.00008 -0.00024
H21 -0.00002 0.00006 -0.00066
H22 0.00003 -0.00104 -0.00301
H23 0.00027 0.00008 0.00016
H24 0.00005 -0.00042 0.00018
H25 0.00008 -0.00001 0.00035
H26 -0.00030 0.00007 -0.00040
H27 -0.00048 0.00014 -0.00026
Ca1 0.00004 0.00134 0.00129
Ca2 0.00232 -0.00050 -0.00062
Ca3 -0.00286 -0.00180 0.00058
Ca4 0.00087 0.00230 -0.00043
Ca5 -0.00019 -0.00139 -0.00086
Rb1 -0.00005 0.00009 -0.00054
Rb2 0.00009 0.00018 -0.00064
Rb3 -0.00065 0.00020 -0.00086
Rb4 0.00025 0.00047 -0.00114
Rb5 0.00013 -0.00038 -0.00034
Rb6 0.00209 0.00080 0.00056
Rb7 -0.00019 0.00266 0.00048
Rb8 -0.00009 -0.00075 0.00039
Rb9 0.00044 -0.00039 0.00015
Sn1 0.00147 -0.00100 -0.00201
Sn2 -0.00067 -0.00107 0.00152
Sn3 -0.12897 0.01482 0.02728
Sn4 -0.00135 -0.00297 -0.00167

H7 moved by -0.00454 0.01430 -0.00001
H1 0.00064 0.00193 0.00233
H2 -0.00097 0.00028 0.00109
H3 -0.00037 0.00015 0.00061
H4 0.00106 -0.00001 -0.00013
H5 0.00086 0.00495 -0.00028
H6 0.00051 0.00766 -0.00310
H7 0.05087 -0.01975 -0.01113
H8 -0.00018 0.00033 0.00061
H9 -0.00020 0.00017 -0.00024
H10 0.00030 -0.00016 -0.00004
H11 -0.00012 0.00015 0.00031
H12 -0.00181 0.00033 0.00045
H13 0.00004 0.00020 -0.00047
H14 0.00019 -0.00091 -0.00100
H15 -0.00074 0.00053 -0.00026
H16 -0.00009 0.00002 0.00064
H17 -0.00052 -0.00025 -0.00014
H18 0.00009 0.00048 -0.00014
H19 0.00034 -0.00778 0.00331
H20 0.00045 0.00005 -0.00037
H21 -0.00003 0.00004 -0.00075
H22 -0.00042 -0.00001 -0.00158
H23 0.00027 0.00006 0.00008
H24 0.00005 -0.00047 0.00020
H25 0.00007 -0.00009 0.00028
H26 -0.00029 0.00006 -0.00044
H27 -0.00079 -0.00157 -0.00003
Ca1 0.00007 0.00132 0.00132
Ca2 0.00231 -0.00053 -0.00045
Ca3 -0.00285 -0.00183 0.00079
Ca4 0.00086 0.00234 -0.00030
Ca5 -0.00017 -0.00123 -0.00057
Rb1 0.00031 -0.00010 -0.00007
Rb2 0.00009 0.00009 -0.00055
Rb3 -0.00071 0.00026 -0.00068
Rb4 0.00025 0.00049 -0.00102
Rb5 0.00013 -0.00039 -0.00022
Rb6 0.00177 0.00120 0.00051
Rb7 -0.00150 0.00417 0.00076
Rb8 -0.00027 -0.00100 0.00028
Rb9 -0.00003 0.00101 0.00104
Sn1 0.00219 -0.00118 -0.00160
Sn2 -0.00073 -0.00091 0.00149
Sn3 -0.04290 0.01176 0.00942
Sn4 -0.00803 -0.00189 0.00005

H7 moved by 0.00454 -0.01430 0.00001
H1 0.00025 0.00041 0.00167
H2 -0.00169 0.00051 0.00021
H3 -0.00029 0.00003 0.00029
H4 0.00104 -0.00007 -0.00020
H5 0.00128 -0.00389 -0.00018
H6 0.00085 0.00760 -0.00326
H7 -0.05318 0.02000 0.01139
H8 -0.00050 0.00038 0.00098
H9 -0.00021 0.00017 -0.00003
H10 0.00030 -0.00020 -0.00011
H11 -0.00014 0.00016 0.00028
H12 -0.00173 0.00037 0.00030
H13 0.00007 0.00014 -0.00046
H14 0.00071 -0.00097 0.00043
H15 -0.00074 0.00053 -0.00024
H16 -0.00008 0.00003 0.00061
H17 -0.00052 -0.00025 -0.00019
H18 0.00003 0.00055 0.00046
H19 0.00005 -0.00739 0.00331
H20 0.00045 0.00010 -0.00036
H21 -0.00003 0.00008 -0.00083
H22 0.00111 -0.00072 -0.00239
H23 0.00027 0.00005 -0.00001
H24 0.00007 -0.00038 0.00003
H25 0.00005 0.00005 0.00011
H26 -0.00028 0.00006 -0.00054
H27 -0.00102 0.00109 -0.00048
Ca1 0.00005 0.00135 0.00158
Ca2 0.00232 -0.00048 -0.00037
Ca3 -0.00285 -0.00181 0.00082
Ca4 0.00085 0.00229 -0.00015
Ca5 -0.00019 -0.00148 -0.00068
Rb1 0.00035 -0.00011 -0.00036
Rb2 0.00009 0.00022 -0.00063
Rb3 -0.00076 0.00012 -0.00047
Rb4 0.00024 0.00047 -0.00089
Rb5 0.00013 -0.00036 -0.00015
Rb6 0.00118 -0.00066 0.00027
Rb7 0.00168 -0.00147 -0.00258
Rb8 -0.00003 -0.00027 0.00083
Rb9 -0.00057 -0.00159 0.00076
Sn1 0.00353 -0.00130 -0.00204
Sn2 -0.00088 -0.00081 0.00170
Sn3 0.04033 -0.01063 -0.00430
Sn4 0.00838 -0.00194 -0.00410

H7 moved by -0.00015 -0.00341 0.01461
H1 0.00031 0.00083 0.00189
H2 -0.00055 0.00045 0.00214
H3 -0.00034 0.00018 0.00047
H4 0.00111 0.00008 -0.00005
H5 0.00130 -0.00074 -0.00103
H6 0.00071 0.00774 -0.00327
H7 0.01983 -0.00083 -0.02369
H8 0.00018 0.00044 0.00087
H9 -0.00023 0.00014 0.00028
H10 0.00031 -0.00016 0.00014
H11 -0.00012 0.00014 0.00063
H12 -0.00181 0.00039 0.00052
H13 0.00007 0.00011 -0.00018
H14 0.00066 -0.00111 0.00015
H15 -0.00075 0.00047 0.00001
H16 -0.00010 0.00001 0.00093
H17 -0.00053 -0.00028 0.00015
H18 -0.00009 0.00028 0.00062
H19 0.00020 -0.00759 0.00338
H20 0.00049 0.00005 -0.00008
H21 -0.00005 0.00009 -0.00049
H22 -0.01176 0.00118 0.00207
H23 0.00027 0.00011 0.00033
H24 0.00008 -0.00033 0.00050
H25 0.00006 0.00006 0.00051
H26 -0.00031 0.00011 -0.00030
H27 -0.00120 0.00013 -0.00087
Ca1 0.00010 0.00116 0.00102
Ca2 0.00233 -0.00049 -0.00086
Ca3 -0.00286 -0.00177 0.00032
Ca4 0.00084 0.00228 -0.00074
Ca5 -0.00015 -0.00131 -0.00129
Rb1 0.00033 0.00037 -0.00069
Rb2 0.00009 0.00023 -0.00085
Rb3 -0.00064 0.00019 -0.00103
Rb4 0.00025 0.00046 -0.00135
Rb5 0.00012 -0.00037 -0.00056
Rb6 0.00168 0.00041 0.00091
Rb7 -0.00054 0.00203 0.00058
Rb8 -0.00016 -0.00064 0.00058
Rb9 -0.00047 -0.00061 0.00241
Sn1 0.00142 -0.00125 -0.00181
Sn2 -0.00074 -0.00109 0.00158
Sn3 -0.01212 -0.00025 0.01820
Sn4 0.00279 -0.00131 -0.00198

H7 moved by 0.00015 0.00341 -0.01461
H1 0.00059 0.00152 0.00210
H2 -0.00211 0.00033 -0.00087
H3 -0.00032 0.00000 0.00042
H4 0.00099 -0.00016 -0.00029
H5 0.00085 0.00176 0.00056
H6 0.00065 0.00751 -0.00308
H7 -0.02304 0.00019 0.02428
H8 -0.00086 0.00026 0.00071
H9 -0.00018 0.00020 -0.00055
H10 0.00028 -0.00020 -0.00029
H11 -0.00014 0.00018 -0.00003
H12 -0.00173 0.00031 0.00024
H13 0.00004 0.00024 -0.00075
H14 0.00023 -0.00077 -0.00073
H15 -0.00072 0.00059 -0.00051
H16 -0.00007 0.00005 0.00032
H17 -0.00052 -0.00022 -0.00047
H18 0.00020 0.00075 -0.00030
H19 0.00020 -0.00757 0.00324
H20 0.00041 0.00010 -0.00065
H21 -0.00001 0.00003 -0.00109
H22 0.01232 -0.00185 -0.00593
H23 0.00027 0.00001 -0.00027
H24 0.00004 -0.00051 -0.00027
H25 0.00005 -0.00010 -0.00013
H26 -0.00026 0.00001 -0.00068
H27 -0.00061 -0.00061 0.00036
Ca1 0.00002 0.00150 0.00188
Ca2 0.00230 -0.00052 0.00005
Ca3 -0.00283 -0.00188 0.00129
Ca4 0.00088 0.00235 0.00029
Ca5 -0.00020 -0.00140 0.00005
Rb1 0.00033 -0.00057 0.00026
Rb2 0.00010 0.00008 -0.00034
Rb3 -0.00083 0.00020 -0.00012
Rb4 0.00024 0.00050 -0.00056
Rb5 0.00015 -0.00037 0.00019
Rb6 0.00128 0.00017 -0.00015
Rb7 0.00061 0.00082 -0.00227
Rb8 -0.00014 -0.00064 0.00053
Rb9 -0.00010 0.00007 -0.00054
Sn1 0.00431 -0.00121 -0.00185
Sn2 -0.00087 -0.00063 0.00161
Sn3 0.01059 0.00210 -0.01360
Sn4 -0.00236 -0.00260 -0.00206

H8 moved by 0.01500 -0.00001 0.00001
H1 0.00045 0.00115 0.00202
H2 -0.00058 -0.00279 0.01248
H3 -0.00034 0.00010 0.00020
H4 0.00115 -0.00013 0.00002
H5 0.00107 0.00048 -0.00021
H6 0.00068 0.00770 -0.00321
H7 -0.00173 -0.00023 0.00067
H8 -0.02425 -0.00390 0.01943
H9 0.00093 0.00088 -0.00001
H10 0.00026 -0.00025 -0.00033
H11 0.00004 0.00030 -0.00069
H12 -0.00211 0.00022 0.00147
H13 0.00005 0.00021 -0.00072
H14 0.00044 -0.00094 -0.00032
H15 -0.00070 0.00063 -0.00052
H16 0.00006 0.00009 0.00061
H17 -0.00055 -0.00017 -0.00036
H18 0.00006 0.00055 -0.00017
H19 0.00019 -0.00768 0.00333
H20 0.00042 0.00011 -0.00059
H21 -0.00001 0.00003 -0.00104
H22 -0.00066 -0.00088 -0.00323
H23 0.00031 -0.00009 -0.00029
H24 0.00004 -0.00044 -0.00014
H25 0.00005 -0.00005 -0.00012
H26 -0.00025 0.00002 -0.00072
H27 -0.00088 -0.00033 -0.00017
Ca1 0.00005 0.00141 0.00188
Ca2 0.00215 -0.00048 0.00016
Ca3 -0.00263 -0.00193 0.00126
Ca4 0.00085 0.00235 0.00019
Ca5 -0.00018 -0.00140 -0.00015
Rb1 0.00032 -0.00024 0.00022
Rb2 0.00068 -0.00079 -0.00075
Rb3 0.00231 -0.00028 -0.00113
Rb4 0.00055 0.00122 0.00001
Rb5 -0.00002 -0.00058 0.00004
Rb6 0.00112 0.00013 -0.00061
Rb7 -0.00059 0.00126 -0.00141
Rb8 -0.00015 -0.00060 0.00087
Rb9 -0.00038 -0.00014 0.00116
Sn1 0.02140 0.00699 -0.02998
Sn2 -0.00066 -0.00124 0.00056
Sn3 0.00093 0.00161 0.00231
Sn4 0.00010 -0.00187 -0.00199

H8 moved by -0.01500 0.00001 -0.00001
H1 0.00045 0.00121 0.00197
H2 -0.00204 0.00359 -0.01117
H3 -0.00032 0.00009 0.00070
H4 0.00095 0.00004 -0.00035
H5 0.00109 0.00055 -0.00027
H6 0.00068 0.00755 -0.00314
H7 -0.00095 -0.00032 -0.00041
H8 0.02297 0.00458 -0.01735
H9 -0.00133 -0.00052 -0.00025
H10 0.00033 -0.00011 0.00017
H11 -0.00030 0.00002 0.00128
H12 -0.00144 0.00048 -0.00070
H13 0.00006 0.00014 -0.00021
H14 0.00045 -0.00094 -0.00028
H15 -0.00077 0.00043 0.00001
H16 -0.00024 -0.00003 0.00063
H17 -0.00050 -0.00033 0.00004
H18 0.00006 0.00048 0.00048
H19 0.00021 -0.00748 0.00330
H20 0.00048 0.00005 -0.00014
H21 -0.00005 0.00008 -0.00054
H22 0.00132 0.00014 -0.00076
H23 0.00022 0.00020 0.00035
H24 0.00007 -0.00041 0.00037
H25 0.00006 0.00000 0.00051
H26 -0.00032 0.00010 -0.00027
H27 -0.00093 -0.00014 -0.00034
Ca1 0.00006 0.00127 0.00102
Ca2 0.00249 -0.00053 -0.00096
Ca3 -0.00306 -0.00172 0.00035
Ca4 0.00086 0.00228 -0.00063
Ca5 -0.00018 -0.00130 -0.00108
Rb1 0.00033 0.00004 -0.00064
Rb2 -0.00049 0.00107 -0.00045
Rb3 -0.00356 0.00059 -0.00011
Rb4 -0.00006 -0.00022 -0.00189
Rb5 0.00028 -0.00017 -0.00041
Rb6 0.00181 0.00041 0.00140
Rb7 0.00065 0.00158 -0.00028
Rb8 -0.00014 -0.00068 0.00025
Rb9 -0.00021 -0.00043 0.00065
Sn1 -0.01532 -0.00937 0.02590
Sn2 -0.00095 -0.00048 0.00261
Sn3 -0.00302 0.00026 0.00270
Sn4 0.00031 -0.00205 -0.00204

H8 moved by -0.00454 0.01430 -0.00001
H1 0.00046 0.00123 0.00200
H2 -0.00179 0.00199 -0.00274
H3 -0.00033 0.00008 0.00045
H4 0.00133 -0.00113 0.00039
H5 0.00111 0.00065 -0.00034
H6 0.00069 0.00758 -0.00316
H7 -0.00112 -0.00028 0.00006
H8 0.00272 -0.02158 0.01834
H9 -0.00007 0.00097 0.00080
H10 0.00027 -0.00028 -0.00002
H11 0.00018 -0.00003 -0.00008
H12 -0.00202 -0.00122 0.00072
H13 0.00006 0.00016 -0.00047
H14 0.00044 -0.00095 -0.00030
H15 -0.00072 0.00056 -0.00026
H16 -0.00033 -0.00013 0.00025
H17 -0.00052 -0.00008 -0.00017
H18 0.00006 0.00048 0.00021
H19 0.00019 -0.00752 0.00329
H20 0.00045 0.00011 -0.00032
H21 -0.00001 0.00019 -0.00058
H22 0.00099 -0.00019 -0.00053
H23 0.00024 0.00001 0.00028
H24 0.00005 -0.00039 0.00022
H25 0.00009 0.00001 0.00034
H26 -0.00029 0.00003 -0.00042
H27 -0.00099 -0.00021 -0.00045
Ca1 0.00005 0.00134 0.00125
Ca2 0.00235 -0.00027 -0.00048
Ca3 -0.00288 -0.00188 0.00105
Ca4 0.00083 0.00219 -0.00044
Ca5 -0.00016 -0.00142 -0.00077
Rb1 0.00034 0.00003 -0.00030
Rb2 -0.00017 0.00437 -0.00074
Rb3 -0.00232 0.00160 -0.00076
Rb4 0.00028 0.00258 0.00108
Rb5 0.00013 -0.00075 -0.00027
Rb6 0.00142 -0.00009 0.00124
Rb7 0.00009 0.00205 -0.00022
Rb8 -0.00015 -0.00065 0.00059
Rb9 -0.00025 -0.00043 0.00089
Sn1 0.00079 0.00750 -0.01296
Sn2 0.00036 0.00540 -0.00567
Sn3 -0.00193 0.00073 0.00104
Sn4 0.00011 -0.00236 -0.00200

H8 moved by 0.00454 -0.01430 0.00001
H1 0.00044 0.00114 0.00199
H2 -0.00085 -0.00119 0.00407
H3 -0.00033 0.00010 0.00044
H4 0.00078 0.00105 -0.00071
H5 0.00105 0.00038 -0.00014
H6 0.00067 0.00766 -0.00319
H7 -0.00156 -0.00027 0.00020
H8 -0.00344 0.02154 -0.01612
H9 -0.00035 -0.00061 -0.00106
H10 0.00032 -0.00008 -0.00014
H11 -0.00044 0.00034 0.00067
H12 -0.00152 0.00190 0.00005
H13 0.00005 0.00019 -0.00046
H14 0.00045 -0.00092 -0.00029
H15 -0.00075 0.00049 -0.00025
H16 0.00016 0.00019 0.00099
H17 -0.00052 -0.00041 -0.00016
H18 0.00005 0.00056 0.00011
H19 0.00020 -0.00764 0.00333
H20 0.00045 0.00004 -0.00041
H21 -0.00005 -0.00008 -0.00100
H22 -0.00033 -0.00055 -0.00346
H23 0.00030 0.00011 -0.00022
H24 0.00007 -0.00045 0.00001
H25 0.00003 -0.00005 0.00004
H26 -0.00028 0.00009 -0.00057
H27 -0.00082 -0.00026 -0.00006
Ca1 0.00007 0.00133 0.00165
Ca2 0.00229 -0.00073 -0.00033
Ca3 -0.00282 -0.00177 0.00057
Ca4 0.00088 0.00243 -0.00001
Ca5 -0.00020 -0.00129 -0.00046
Rb1 0.00032 -0.00023 -0.00012
Rb2 0.00035 -0.00373 -0.00045
Rb3 0.00089 -0.00119 -0.00041
Rb4 0.00019 -0.00163 -0.00307
Rb5 0.00013 0.00000 -0.00009
Rb6 0.00152 0.00062 -0.00046
Rb7 -0.00002 0.00080 -0.00147
Rb8 -0.00015 -0.00062 0.00053
Rb9 -0.00034 -0.00014 0.00092
Sn1 0.00493 -0.00951 0.00876
Sn2 -0.00196 -0.00719 0.00884
Sn3 -0.00015 0.00114 0.00399
Sn4 0.00029 -0.00156 -0.00203

H8 moved by -0.00015 -0.00341 0.01461
H1 0.00037 0.00118 0.00188
H2 -0.00248 -0.00018 0.00463
H3 -0.00032 0.00007 0.00149
H4 0.00032 -0.00010 -0.00186
H5 0.00100 0.00069 -0.00008
H6 0.00065 0.00742 -0.00309
H7 -0.00150 -0.00051 0.00013
H8 0.01965 0.03016 -0.12590
H9 -0.00024 -0.00120 -0.00194
H10 0.00034 -0.00004 0.00088
H11 -0.00123 -0.00034 0.00279
H12 -0.00092 0.00004 -0.00208
H13 0.00008 0.00003 0.00070
H14 0.00050 -0.00092 -0.00014
H15 -0.00087 0.00009 0.00060
H16 0.00065 -0.00042 0.00242
H17 -0.00051 -0.00066 0.00015
H18 0.00007 0.00045 0.00139
H19 0.00025 -0.00730 0.00330
H20 0.00056 -0.00008 0.00036
H21 0.00003 0.00048 0.00023
H22 0.00163 0.00103 0.00118
H23 0.00019 0.00057 0.00065
H24 0.00011 -0.00038 0.00103
H25 0.00008 0.00006 0.00131
H26 -0.00038 0.00026 0.00033
H27 -0.00084 0.00011 -0.00017
Ca1 0.00007 0.00110 -0.00036
Ca2 0.00241 -0.00077 -0.00229
Ca3 -0.00300 -0.00086 -0.00139
Ca4 0.00082 0.00212 -0.00153
Ca5 -0.00017 -0.00116 -0.00229
Rb1 0.00037 0.00026 -0.00177
Rb2 0.00012 0.00044 0.00095
Rb3 -0.00203 -0.00093 0.00227
Rb4 0.00035 0.00099 0.00150
Rb5 0.00020 0.00042 -0.00006
Rb6 0.00160 -0.00064 0.00179
Rb7 0.00057 0.00292 -0.00068
Rb8 -0.00015 -0.00077 -0.00078
Rb9 -0.00024 -0.00064 -0.00028
Sn1 -0.01422 -0.03002 0.11017
Sn2 -0.00108 -0.00002 0.00371
Sn3 -0.00315 -0.00070 0.00302
Sn4 0.00034 -0.00224 -0.00217

H8 moved by 0.00015 0.00341 -0.01461
H1 0.00053 0.00119 0.00211
H2 -0.00014 0.00094 -0.00319
H3 -0.00034 0.00011 -0.00059
H4 0.00178 0.00002 0.00152
H5 0.00116 0.00034 -0.00041
H6 0.00071 0.00783 -0.00326
H7 -0.00118 -0.00004 0.00014
H8 -0.01879 -0.02744 0.12023
H9 -0.00017 0.00154 0.00168
H10 0.00026 -0.00032 -0.00104
H11 0.00099 0.00065 -0.00221
H12 -0.00262 0.00067 0.00284
H13 0.00004 0.00032 -0.00162
H14 0.00038 -0.00096 -0.00045
H15 -0.00060 0.00097 -0.00111
H16 -0.00084 0.00048 -0.00119
H17 -0.00053 0.00016 -0.00046
H18 0.00005 0.00058 -0.00107
H19 0.00015 -0.00785 0.00332
H20 0.00034 0.00023 -0.00109
H21 -0.00009 -0.00037 -0.00181
H22 -0.00097 -0.00176 -0.00514
H23 0.00035 -0.00046 -0.00059
H24 0.00001 -0.00047 -0.00080
H25 0.00003 -0.00010 -0.00092
H26 -0.00019 -0.00014 -0.00131
H27 -0.00097 -0.00058 -0.00034
Ca1 0.00004 0.00157 0.00326
Ca2 0.00223 -0.00024 0.00147
Ca3 -0.00270 -0.00279 0.00300
Ca4 0.00089 0.00251 0.00107
Ca5 -0.00019 -0.00155 0.00105
Rb1 0.00028 -0.00046 0.00134
Rb2 0.00007 -0.00013 -0.00214
Rb3 0.00054 0.00131 -0.00345
Rb4 0.00013 -0.00014 -0.00356
Rb5 0.00006 -0.00116 -0.00032
Rb6 0.00134 0.00117 -0.00097
Rb7 -0.00051 -0.00005 -0.00101
Rb8 -0.00014 -0.00050 0.00190
Rb9 -0.00035 0.00006 0.00208
Sn1 0.01840 0.02564 -0.10654
Sn2 -0.00054 -0.00167 -0.00052
Sn3 0.00106 0.00258 0.00197
Sn4 0.00006 -0.00169 -0.00186

H9 moved by 0.01500 -0.00001 0.00001
H1 0.00045 0.00119 0.00199
H2 0.00010 0.00002 0.00021
H3 -0.00032 0.00009 0.00047
H4 0.00094 -0.00005 -0.00073
H5 0.00107 0.00056 -0.00027
H6 0.00068 0.00762 -0.00317
H7 -0.00135 -0.00028 0.00010
H8 0.00079 0.00085 0.00089
H9 -0.00794 -0.00036 -0.00075
H10 0.00033 -0.00014 0.00003
H11 -0.00006 0.00066 0.00138
H12 -0.00185 0.00031 0.00084
H13 0.00006 0.00018 -0.00054
H14 0.00044 -0.00094 -0.00029
H15 -0.00074 0.00047 -0.00022
H16 -0.00008 -0.00038 -0.00034
H17 -0.00041 -0.00023 -0.00018
H18 0.00005 0.00052 0.00018
H19 0.00020 -0.00757 0.00331
H20 0.00044 0.00007 -0.00034
H21 0.00005 0.00004 -0.00077
H22 0.00041 -0.00032 -0.00185
H23 0.00024 0.00006 0.00003
H24 0.00006 -0.00042 0.00014
H25 0.00006 -0.00002 0.00022
H26 -0.00029 0.00006 -0.00049
H27 -0.00092 -0.00023 -0.00027
Ca1 0.00004 0.00134 0.00143
Ca2 0.00277 -0.00052 -0.00048
Ca3 -0.00333 -0.00180 0.00079
Ca4 0.00088 0.00232 -0.00023
Ca5 -0.00017 -0.00138 -0.00069
Rb1 0.00032 -0.00009 -0.00025
Rb2 0.00197 0.00027 -0.00052
Rb3 0.00072 -0.00003 -0.00070
Rb4 0.00019 0.00050 -0.00092
Rb5 0.00085 -0.00029 0.00002
Rb6 0.00306 0.00014 0.00038
Rb7 0.00011 0.00146 -0.00083
Rb8 -0.00014 -0.00064 0.00054
Rb9 -0.00029 -0.00031 0.00089
Sn1 0.00164 -0.00062 -0.00077
Sn2 0.00000 -0.00099 0.00140
Sn3 -0.00125 0.00090 0.00236
Sn4 0.00024 -0.00201 -0.00201

H9 moved by -0.01500 0.00001 -0.00001
H1 0.00045 0.00118 0.00200
H2 -0.00274 0.00077 0.00110
H3 -0.00033 0.00010 0.00043
H4 0.00116 -0.00001 0.00038
H5 0.00108 0.00047 -0.00021
H6 0.00068 0.00763 -0.00318
H7 -0.00132 -0.00028 0.00015
H8 -0.00147 -0.00016 0.00071
H9 0.00752 0.00056 0.00049
H10 0.00026 -0.00022 -0.00018
H11 -0.00019 -0.00035 -0.00078
H12 -0.00169 0.00040 -0.00008
H13 0.00005 0.00016 -0.00038
H14 0.00044 -0.00094 -0.00030
H15 -0.00073 0.00059 -0.00028
H16 -0.00010 0.00043 0.00159
H17 -0.00063 -0.00026 -0.00016
H18 0.00006 0.00051 0.00014
H19 0.00020 -0.00759 0.00331
H20 0.00046 0.00008 -0.00039
H21 -0.00010 0.00007 -0.00081
H22 0.00025 -0.00041 -0.00213
H23 0.00030 0.00006 0.00004
H24 0.00006 -0.00042 0.00010
H25 0.00005 -0.00002 0.00017
H26 -0.00028 0.00006 -0.00050
H27 -0.00089 -0.00024 -0.00024
Ca1 0.00008 0.00133 0.00146
Ca2 0.00186 -0.00049 -0.00035
Ca3 -0.00236 -0.00184 0.00082
Ca4 0.00083 0.00231 -0.00022
Ca5 -0.00019 -0.00132 -0.00055
Rb1 0.00033 -0.00011 -0.00018
Rb2 -0.00177 0.00015 -0.00070
Rb3 -0.00219 0.00047 -0.00044
Rb4 0.00029 0.00047 -0.00099
Rb5 -0.00059 -0.00048 -0.00030
Rb6 -0.00012 0.00041 0.00038
Rb7 -0.00004 0.00139 -0.00087
Rb8 -0.00015 -0.00064 0.00057
Rb9 -0.00030 -0.00027 0.00092
Sn1 0.00407 -0.00186 -0.00290
Sn2 -0.00161 -0.00073 0.00177
Sn3 -0.00086 0.00097 0.00267
Sn4 0.00017 -0.00191 -0.00202

H9 moved by -0.00454 0.01430 -0.00001
H1 0.00044 0.00117 0.00199
H2 -0.00142 0.00157 0.00028
H3 -0.00033 0.00011 0.00056
H4 0.00073 0.00040 0.00060
H5 0.00097 0.00049 -0.00009
H6 0.00067 0.00762 -0.00318
H7 -0.00130 -0.00027 0.00011
H8 -0.00001 0.00120 -0.00034
H9 0.00173 -0.01899 0.00138
H10 0.00035 -0.00019 0.00014
H11 0.00029 -0.00046 0.00093
H12 -0.00138 0.00095 0.00083
H13 0.00009 0.00007 -0.00020
H14 0.00045 -0.00094 -0.00029
H15 -0.00090 0.00011 -0.00039
H16 -0.00034 -0.00033 0.00186
H17 -0.00054 -0.00030 -0.00066
H18 0.00007 0.00050 0.00023
H19 0.00020 -0.00758 0.00332
H20 0.00050 0.00000 -0.00043
H21 -0.00015 0.00047 -0.00106
H22 0.00025 -0.00049 -0.00205
H23 0.00031 0.00057 0.00085
H24 0.00009 -0.00038 0.00014
H25 0.00004 0.00001 0.00019
H26 -0.00035 0.00016 -0.00028
H27 -0.00085 -0.00026 0.00001
Ca1 0.00006 0.00112 0.00131
Ca2 0.00215 -0.00027 -0.00122
Ca3 -0.00270 -0.00100 0.00061
Ca4 0.00091 0.00183 -0.00018
Ca5 -0.00024 -0.00122 -0.00037
Rb1 0.00034 -0.00010 -0.00031
Rb2 -0.00045 0.00349 -0.00066
Rb3 -0.00099 0.00971 0.00209
Rb4 0.00020 -0.00036 -0.00120
Rb5 0.00006 0.00293 -0.00514
Rb6 0.00095 0.00200 0.00028
Rb7 0.00009 0.00093 -0.00099
Rb8 -0.00015 -0.00065 0.00042
Rb9 -0.00030 -0.00025 0.00085
Sn1 0.00226 0.00053 -0.00255
Sn2 -0.00116 -0.00320 0.00228
Sn3 -0.00090 0.00114 0.00249
Sn4 0.00028 -0.00188 -0.00212

H9 moved by 0.00454 -0.01430 0.00001
H1 0.00046 0.00120 0.00200
H2 -0.00122 -0.00078 0.00102
H3 -0.00033 0.00007 0.00034
H4 0.00136 -0.00047 -0.00092
H5 0.00119 0.00054 -0.00039
H6 0.00069 0.00763 -0.00317
H7 -0.00138 -0.00029 0.00015
H8 -0.00066 -0.00049 0.00192
H9 -0.00205 0.01985 -0.00135
H10 0.00024 -0.00017 -0.00029
H11 -0.00056 0.00078 -0.00032
H12 -0.00215 -0.00024 -0.00007
H13 0.00003 0.00028 -0.00072
H14 0.00044 -0.00093 -0.00030
H15 -0.00057 0.00095 -0.00011
H16 0.00017 0.00040 -0.00060
H17 -0.00050 -0.00020 0.00034
H18 0.00005 0.00053 0.00009
H19 0.00019 -0.00758 0.00330
H20 0.00040 0.00015 -0.00029
H21 0.00009 -0.00036 -0.00052
H22 0.00041 -0.00025 -0.00192
H23 0.00023 -0.00045 -0.00080
H24 0.00003 -0.00047 0.00010
H25 0.00008 -0.00006 0.00020
H26 -0.00022 -0.00004 -0.00070
H27 -0.00097 -0.00022 -0.00052
Ca1 0.00006 0.00155 0.00158
Ca2 0.00248 -0.00074 0.00040
Ca3 -0.00300 -0.00264 0.00098
Ca4 0.00080 0.00281 -0.00027
Ca5 -0.00011 -0.00149 -0.00087
Rb1 0.00031 -0.00011 -0.00013
Rb2 0.00057 -0.00316 -0.00052
Rb3 -0.00050 -0.00990 -0.00341
Rb4 0.00028 0.00133 -0.00070
Rb5 0.00023 -0.00367 0.00468
Rb6 0.00199 -0.00147 0.00049
Rb7 -0.00002 0.00192 -0.00071
Rb8 -0.00015 -0.00063 0.00069
Rb9 -0.00029 -0.00032 0.00095
Sn1 0.00343 -0.00293 -0.00110
Sn2 -0.00046 0.00137 0.00086
Sn3 -0.00120 0.00072 0.00254
Sn4 0.00013 -0.00204 -0.00192

H9 moved by -0.00015 -0.00341 0.01461
H1 0.00038 0.00115 0.00188
H2 -0.00175 -0.00084 0.00038
H3 -0.00033 0.00008 0.00140
H4 0.00050 -0.00069 -0.00172
H5 0.00093 0.00063 0.00042
H6 0.00064 0.00745 -0.00316
H7 -0.00156 -0.00046 0.00051
H8 -0.00039 0.00110 -0.00053
H9 -0.00060 0.00588 -0.02877
H10 0.00038 0.00018 0.00041
H11 0.00039 0.00142 0.00105
H12 -0.00132 -0.00052 -0.00152
H13 0.00004 0.00019 0.00032
H14 0.00050 -0.00096 -0.00016
H15 -0.00058 0.00084 0.00068
H16 -0.00053 0.00135 0.00143
H17 -0.00053 -0.00066 0.00032
H18 0.00006 0.00056 0.00114
H19 0.00024 -0.00741 0.00335
H20 0.00049 -0.00002 0.00033
H21 0.00010 -0.00093 0.00046
H22 0.00052 -0.00041 -0.00105
H23 0.00028 0.00004 -0.00029
H24 0.00008 -0.00051 0.00086
H25 0.00005 -0.00004 0.00107
H26 -0.00027 0.00009 -0.00001
H27 -0.00066 -0.00016 0.00042
Ca1 0.00013 0.00149 0.00015
Ca2 0.00233 -0.00134 -0.00137
Ca3 -0.00282 -0.00220 -0.00061
Ca4 0.00069 0.00289 -0.00131
Ca5 -0.00009 -0.00133 -0.00246
Rb1 0.00034 -0.00008 -0.00136
Rb2 0.00004 -0.00077 0.00346
Rb3 -0.00083 -0.00027 0.00269
Rb4 0.00027 0.00082 0.00007
Rb5 0.00002 -0.00482 0.01111
Rb6 0.00149 -0.00059 0.00944
Rb7 0.00001 0.00180 -0.00094
Rb8 -0.00017 -0.00073 -0.00063
Rb9 -0.00030 -0.00015 -0.00035
Sn1 0.00348 -0.00120 -0.00065
Sn2 -0.00063 0.00024 0.00427
Sn3 -0.00104 0.00100 0.00175
Sn4 0.00003 -0.00212 -0.00249

H9 moved by 0.00015 0.00341 -0.01461
H1 0.00052 0.00122 0.00211
H2 -0.00092 0.00162 0.00092
H3 -0.00033 0.00011 -0.00050
H4 0.00159 0.00061 0.00137
H5 0.00123 0.00040 -0.00090
H6 0.00071 0.00779 -0.00319
H7 -0.00112 -0.00010 -0.00025
H8 -0.00028 -0.00039 0.00210
H9 0.00020 -0.00586 0.02854
H10 0.00021 -0.00054 -0.00057
H11 -0.00066 -0.00111 -0.00044
H12 -0.00222 0.00122 0.00227
H13 0.00007 0.00015 -0.00124
H14 0.00039 -0.00091 -0.00043
H15 -0.00089 0.00021 -0.00119
H16 0.00036 -0.00130 -0.00018
H17 -0.00051 0.00016 -0.00063
H18 0.00005 0.00048 -0.00082
H19 0.00016 -0.00775 0.00327
H20 0.00041 0.00017 -0.00106
H21 -0.00016 0.00106 -0.00205
H22 0.00014 -0.00033 -0.00294
H23 0.00026 0.00008 0.00036
H24 0.00004 -0.00034 -0.00062
H25 0.00006 0.00000 -0.00069
H26 -0.00030 0.00003 -0.00097
H27 -0.00115 -0.00032 -0.00093
Ca1 -0.00001 0.00117 0.00274
Ca2 0.00231 0.00034 0.00054
Ca3 -0.00288 -0.00143 0.00221
Ca4 0.00102 0.00174 0.00086
Ca5 -0.00026 -0.00137 0.00122
Rb1 0.00031 -0.00013 0.00093
Rb2 0.00015 0.00108 -0.00465
Rb3 -0.00063 0.00071 -0.00384
Rb4 0.00022 0.00013 -0.00201
Rb5 0.00023 0.00438 -0.01211
Rb6 0.00145 0.00110 -0.00805
Rb7 0.00005 0.00106 -0.00074
Rb8 -0.00013 -0.00054 0.00174
Rb9 -0.00029 -0.00042 0.00215
Sn1 0.00224 -0.00129 -0.00298
Sn2 -0.00097 -0.00195 -0.00110
Sn3 -0.00106 0.00087 0.00328
Sn4 0.00037 -0.00181 -0.00155

H10 moved by 0.01500 -0.00001 0.00001
H1 0.00044 0.00117 0.00198
H2 -0.00132 0.00039 0.00067
H3 -0.00097 -0.00042 0.00098
H4 0.00109 -0.00005 -0.00016
H5 0.00106 0.00052 -0.00022
H6 0.00067 0.00762 -0.00319
H7 -0.00135 -0.00028 0.00014
H8 -0.00038 0.00032 0.00083
H9 -0.00017 0.00023 -0.00004
H10 -0.04967 -0.01041 -0.01866
H11 -0.00104 0.00106 0.00164
H12 -0.00180 0.00038 0.00031
H13 0.00505 -0.00261 -0.00037
H14 0.00045 -0.00092 -0.00029
H15 -0.00003 0.00298 0.00015
H16 0.00237 -0.00015 0.00099
H17 -0.00068 -0.00107 -0.00075
H18 0.00019 0.00049 0.00029
H19 0.00021 -0.00758 0.00332
H20 0.00030 -0.00034 -0.00017
H21 0.00012 0.00108 -0.00104
H22 0.00035 -0.00036 -0.00194
H23 0.00166 -0.00127 0.00129
H24 -0.00093 -0.00080 -0.00040
H25 0.00076 0.00057 0.00012
H26 0.00451 -0.00080 -0.00033
H27 -0.00089 -0.00025 -0.00027
Ca1 0.00987 0.01169 0.01055
Ca2 0.02334 0.00299 0.00606
Ca3 0.00441 -0.00538 -0.00025
Ca4 -0.00011 0.00427 0.00011
Ca5 -0.00067 -0.00099 -0.00069
Rb1 0.00074 -0.00007 -0.00035
Rb2 0.00014 0.00008 -0.00069
Rb3 -0.00080 0.00020 -0.00070
Rb4 0.00142 0.00046 -0.00095
Rb5 0.00004 -0.00041 -0.00012
Rb6 0.00147 0.00026 0.00036
Rb7 0.00003 0.00144 -0.00088
Rb8 -0.00084 -0.00063 0.00174
Rb9 -0.00027 -0.00033 0.00079
Sn1 0.00287 -0.00123 -0.00186
Sn2 -0.00082 -0.00083 0.00154
Sn3 -0.00106 0.00093 0.00249
Sn4 0.00021 -0.00196 -0.00202

H10 moved by -0.01500 0.00001 -0.00001
H1 0.00046 0.00120 0.00201
H2 -0.00133 0.00040 0.00064
H3 0.00032 0.00061 -0.00006
H4 0.00101 -0.00004 -0.00018
H5 0.00110 0.00051 -0.00026
H6 0.00069 0.00763 -0.00317
H7 -0.00133 -0.00028 0.00012
H8 -0.00030 0.00039 0.00076
H9 -0.00024 0.00010 -0.00024
H10 0.04855 0.00982 0.01816
H11 0.00074 -0.00078 -0.00109
H12 -0.00174 0.00032 0.00045
H13 -0.00495 0.00302 -0.00059
H14 0.00043 -0.00095 -0.00030
H15 -0.00147 -0.00193 -0.00067
H16 -0.00254 0.00024 0.00030
H17 -0.00037 0.00057 0.00042
H18 -0.00008 0.00054 0.00003
H19 0.00019 -0.00758 0.00330
H20 0.00060 0.00048 -0.00055
H21 -0.00017 -0.00096 -0.00054
H22 0.00031 -0.00037 -0.00204
H23 -0.00114 0.00138 -0.00123
H24 0.00105 -0.00005 0.00064
H25 -0.00065 -0.00061 0.00027
H26 -0.00509 0.00089 -0.00068
H27 -0.00092 -0.00022 -0.00024
Ca1 -0.00972 -0.00928 -0.00783
Ca2 -0.01692 -0.00364 -0.00633
Ca3 -0.01014 0.00182 0.00188
Ca4 0.00183 0.00038 -0.00057
Ca5 0.00032 -0.00172 -0.00055
Rb1 -0.00009 -0.00012 -0.00008
Rb2 0.00005 0.00023 -0.00049
Rb3 -0.00067 0.00018 -0.00046
Rb4 -0.00095 0.00049 -0.00095
Rb5 0.00023 -0.00034 -0.00025
Rb6 0.00147 0.00028 0.00044
Rb7 0.00004 0.00142 -0.00082
Rb8 0.00055 -0.00065 -0.00063
Rb9 -0.00033 -0.00024 0.00102
Sn1 0.00285 -0.00124 -0.00180
Sn2 -0.00078 -0.00089 0.00164
Sn3 -0.00104 0.00094 0.00254
Sn4 0.00019 -0.00196 -0.00202

H10 moved by -0.00454 0.01430 -0.00001
H1 0.00047 0.00120 0.00205
H2 -0.00131 0.00036 0.00067
H3 -0.00052 -0.00161 0.00124
H4 0.00105 0.00002 -0.00024
H5 0.00104 0.00052 -0.00014
H6 0.00067 0.00764 -0.00323
H7 -0.00134 -0.00026 0.00015
H8 -0.00039 0.00025 0.00089
H9 -0.00018 0.00015 0.00018
H10 0.00600 -0.04374 -0.01761
H11 0.00117 -0.00047 0.00237
H12 -0.00179 0.00043 0.00034
H13 -0.00359 0.00152 -0.00143
H14 0.00043 -0.00096 -0.00034
H15 0.00144 0.00397 0.00084
H16 -0.00141 -0.00108 0.00145
H17 -0.00026 0.00238 0.00065
H18 0.00007 0.00105 -0.00033
H19 0.00021 -0.00761 0.00335
H20 -0.00016 0.00228 -0.00149
H21 0.00081 0.00297 -0.00107
H22 0.00035 -0.00027 -0.00192
H23 -0.00241 0.00008 -0.00202
H24 -0.00008 0.00234 0.00132
H25 0.00046 0.00189 0.00029
H26 -0.00167 -0.00076 -0.00089
H27 -0.00087 -0.00023 -0.00014
Ca1 0.00638 0.01672 0.01146
Ca2 -0.00087 0.00728 -0.00110
Ca3 -0.00821 0.01296 0.00463
Ca4 0.00268 -0.00306 0.00048
Ca5 -0.00029 -0.00511 0.00045
Rb1 0.00036 -0.00103 0.00137
Rb2 0.00012 -0.00001 -0.00096
Rb3 -0.00077 0.00076 -0.00062
Rb4 -0.00018 0.00217 -0.00022
Rb5 0.00020 -0.00111 -0.00039
Rb6 0.00147 0.00026 0.00028
Rb7 0.00003 0.00145 -0.00089
Rb8 0.00002 0.00027 0.00002
Rb9 -0.00033 -0.00051 0.00047
Sn1 0.00288 -0.00122 -0.00191
Sn2 -0.00080 -0.00085 0.00157
Sn3 -0.00107 0.00093 0.00249
Sn4 0.00020 -0.00197 -0.00209

H10 moved by 0.00454 -0.01430 0.00001
H1 0.00043 0.00116 0.00194
H2 -0.00134 0.00043 0.00063
H3 -0.00012 0.00180 -0.00033
H4 0.00105 -0.00011 -0.00010
H5 0.00112 0.00051 -0.00034
H6 0.00069 0.00760 -0.00312
H7 -0.00133 -0.00030 0.00010
H8 -0.00029 0.00046 0.00069
H9 -0.00023 0.00018 -0.00046
H10 -0.00446 0.04238 0.01730
H11 -0.00144 0.00074 -0.00181
H12 -0.00175 0.00027 0.00042
H13 0.00369 -0.00120 0.00051
H14 0.00045 -0.00091 -0.00025
H15 -0.00289 -0.00292 -0.00134
H16 0.00123 0.00111 -0.00022
H17 -0.00078 -0.00286 -0.00096
H18 0.00005 -0.00002 0.00065
H19 0.00019 -0.00755 0.00327
H20 0.00106 -0.00213 0.00076
H21 -0.00087 -0.00286 -0.00051
H22 0.00031 -0.00046 -0.00206
H23 0.00298 0.00005 0.00211
H24 0.00018 -0.00320 -0.00111
H25 -0.00034 -0.00192 0.00010
H26 0.00113 0.00091 -0.00008
H27 -0.00094 -0.00024 -0.00037
Ca1 -0.00659 -0.01426 -0.00890
Ca2 0.00534 -0.00829 0.00023
Ca3 0.00205 -0.01538 -0.00250
Ca4 -0.00101 0.00773 -0.00092
Ca5 -0.00006 0.00242 -0.00169
Rb1 0.00029 0.00084 -0.00179
Rb2 0.00006 0.00032 -0.00022
Rb3 -0.00070 -0.00039 -0.00053
Rb4 0.00066 -0.00123 -0.00167
Rb5 0.00007 0.00037 0.00001
Rb6 0.00147 0.00028 0.00052
Rb7 0.00003 0.00141 -0.00081
Rb8 -0.00031 -0.00155 0.00108
Rb9 -0.00026 -0.00006 0.00133
Sn1 0.00283 -0.00125 -0.00174
Sn2 -0.00080 -0.00087 0.00162
Sn3 -0.00103 0.00094 0.00254
Sn4 0.00020 -0.00196 -0.00194

H10 moved by -0.00015 -0.00341 0.01461
H1 0.00041 0.00118 0.00199
H2 -0.00120 0.00037 0.00087
H3 0.00099 0.00157 0.00283
H4 0.00119 -0.00014 0.00033
H5 0.00085 0.00059 0.00029
H6 0.00063 0.00753 -0.00323
H7 -0.00144 -0.00028 0.00034
H8 -0.00057 0.00037 0.00172
H9 -0.00011 0.00042 0.00033
H10 -0.01472 -0.01241 -0.02779
H11 0.00182 0.00406 0.00303
H12 -0.00187 0.00026 0.00095
H13 0.00241 -0.00089 -0.00282
H14 0.00046 -0.00097 -0.00026
H15 -0.00148 -0.00136 -0.00322
H16 -0.00096 0.00127 0.00048
H17 -0.00051 -0.00023 -0.00083
H18 -0.00012 0.00010 0.00036
H19 0.00025 -0.00747 0.00338
H20 0.00025 0.00005 -0.00145
H21 -0.00042 -0.00107 -0.00253
H22 0.00058 -0.00031 -0.00113
H23 0.00211 -0.00079 -0.00010
H24 -0.00041 0.00040 -0.00065
H25 0.00065 0.00105 -0.00033
H26 -0.00126 0.00046 -0.00271
H27 -0.00068 -0.00015 0.00045
Ca1 0.00523 0.00833 0.01574
Ca2 0.00769 -0.00160 0.00953
Ca3 -0.00350 -0.00247 0.00912
Ca4 0.00035 0.00332 0.00264
Ca5 0.00014 -0.00022 0.00038
Rb1 -0.00002 0.00173 -0.00174
Rb2 0.00018 -0.00001 -0.00105
Rb3 -0.00080 0.00016 -0.00132
Rb4 0.00049 0.00085 -0.00016
Rb5 0.00011 -0.00045 0.00033
Rb6 0.00144 0.00024 -0.00018
Rb7 0.00006 0.00147 -0.00149
Rb8 0.00092 -0.00098 -0.00129
Rb9 -0.00030 -0.00058 0.00035
Sn1 0.00308 -0.00121 -0.00231
Sn2 -0.00084 -0.00096 0.00144
Sn3 -0.00131 0.00081 0.00210
Sn4 0.00020 -0.00204 -0.00236

H10 moved by 0.00015 0.00341 -0.01461
H1 0.00049 0.00119 0.00200
H2 -0.00145 0.00042 0.00043
H3 -0.00167 -0.00142 -0.00195
H4 0.00090 0.00006 -0.00067
H5 0.00131 0.00044 -0.00078
H6 0.00073 0.00772 -0.00312
H7 -0.00124 -0.00027 -0.00008
H8 -0.00011 0.00034 -0.00014
H9 -0.00029 -0.00008 -0.00060
H10 0.01552 0.01245 0.02750
H11 -0.00207 -0.00372 -0.00243
H12 -0.00166 0.00044 -0.00019
H13 -0.00230 0.00122 0.00193
H14 0.00042 -0.00090 -0.00033
H15 0.00000 0.00240 0.00273
H16 0.00078 -0.00121 0.00075
H17 -0.00053 -0.00028 0.00050
H18 0.00024 0.00093 -0.00003
H19 0.00014 -0.00769 0.00324
H20 0.00065 0.00009 0.00072
H21 0.00037 0.00118 0.00095
H22 0.00008 -0.00042 -0.00285
H23 -0.00157 0.00092 0.00016
H24 0.00053 -0.00124 0.00089
H25 -0.00054 -0.00110 0.00072
H26 0.00069 -0.00034 0.00175
H27 -0.00114 -0.00033 -0.00097
Ca1 -0.00524 -0.00590 -0.01284
Ca2 -0.00310 0.00061 -0.01042
Ca3 -0.00218 -0.00120 -0.00756
Ca4 0.00137 0.00130 -0.00310
Ca5 -0.00050 -0.00248 -0.00164
Rb1 0.00068 -0.00196 0.00132
Rb2 0.00001 0.00032 -0.00013
Rb3 -0.00066 0.00022 0.00018
Rb4 -0.00006 0.00001 -0.00154
Rb5 0.00015 -0.00029 -0.00069
Rb6 0.00150 0.00030 0.00099
Rb7 0.00001 0.00138 -0.00020
Rb8 -0.00124 -0.00029 0.00241
Rb9 -0.00029 0.00001 0.00145
Sn1 0.00263 -0.00126 -0.00134
Sn2 -0.00076 -0.00076 0.00175
Sn3 -0.00079 0.00106 0.00293
Sn4 0.00020 -0.00189 -0.00167

H11 moved by 0.01500 -0.00001 0.00001
H1 0.00045 0.00118 0.00200
H2 -0.00136 0.00040 0.00062
H3 -0.00026 0.00014 0.00054
H4 0.00112 -0.00009 -0.00014
H5 0.00107 0.00052 -0.00023
H6 0.00068 0.00762 -0.00318
H7 -0.00134 -0.00027 0.00014
H8 -0.00016 0.00074 -0.00025
H9 -0.00014 0.00063 0.00051
H10 -0.00058 0.00092 0.00218
H11 -0.03908 0.00692 -0.00277
H12 -0.00179 0.00038 0.00045
H13 0.00152 0.00100 -0.00037
H14 0.00044 -0.00094 -0.00030
H15 -0.00180 0.00172 -0.00228
H16 0.00851 0.00015 0.00073
H17 -0.00021 -0.00203 0.00009
H18 0.00010 0.00051 0.00012
H19 0.00020 -0.00758 0.00331
H20 0.00043 -0.00108 0.00066
H21 0.00011 0.00021 -0.00077
H22 0.00030 -0.00041 -0.00204
H23 0.00053 -0.00175 -0.00032
H24 0.00008 -0.00054 0.00014
H25 0.00011 -0.00007 0.00016
H26 0.00017 -0.00110 -0.00128
H27 -0.00090 -0.00024 -0.00024
Ca1 -0.00040 0.00110 0.00149
Ca2 0.01345 -0.00300 -0.00757
Ca3 0.01052 -0.00577 0.00870
Ca4 0.00126 0.00303 -0.00022
Ca5 -0.00069 -0.00148 -0.00062
Rb1 0.00037 -0.00007 -0.00024
Rb2 -0.00003 0.00091 0.00037
Rb3 0.00118 -0.00049 0.00024
Rb4 0.00212 0.00126 -0.00088
Rb5 0.00173 -0.00001 -0.00027
Rb6 0.00147 0.00025 0.00030
Rb7 0.00002 0.00143 -0.00092
Rb8 -0.00009 -0.00065 0.00060
Rb9 -0.00031 -0.00028 0.00090
Sn1 0.00277 -0.00125 -0.00132
Sn2 -0.00078 -0.00092 0.00151
Sn3 -0.00099 0.00098 0.00249
Sn4 0.00020 -0.00197 -0.00203

H11 moved by -0.01500 0.00001 -0.00001
H1 0.00045 0.00118 0.00199
H2 -0.00129 0.00039 0.00068
H3 -0.00040 0.00004 0.00037
H4 0.00098 0.00001 -0.00020
H5 0.00108 0.00051 -0.00025
H6 0.00068 0.00762 -0.00317
H7 -0.00133 -0.00028 0.00011
H8 -0.00051 -0.00003 0.00184
H9 -0.00027 -0.00030 -0.00079
H10 0.00119 -0.00126 -0.00229
H11 0.03889 -0.00666 0.00423
H12 -0.00175 0.00032 0.00031
H13 -0.00141 -0.00065 -0.00056
H14 0.00045 -0.00094 -0.00029
H15 0.00032 -0.00069 0.00183
H16 -0.00868 -0.00010 0.00048
H17 -0.00083 0.00154 -0.00041
H18 0.00002 0.00052 0.00021
H19 0.00020 -0.00758 0.00331
H20 0.00047 0.00125 -0.00139
H21 -0.00017 -0.00009 -0.00081
H22 0.00036 -0.00032 -0.00194
H23 -0.00001 0.00187 0.00039
H24 0.00003 -0.00031 0.00009
H25 0.00000 0.00003 0.00023
H26 -0.00074 0.00121 0.00029
H27 -0.00092 -0.00023 -0.00027
Ca1 0.00051 0.00156 0.00140
Ca2 -0.00848 0.00179 0.00629
Ca3 -0.01667 0.00243 -0.00762
Ca4 0.00045 0.00161 -0.00023
Ca5 0.00035 -0.00123 -0.00063
Rb1 0.00028 -0.00013 -0.00020
Rb2 0.00021 -0.00060 -0.00155
Rb3 -0.00261 0.00084 -0.00134
Rb4 -0.00168 -0.00037 -0.00102
Rb5 -0.00142 -0.00068 -0.00008
Rb6 0.00147 0.00029 0.00050
Rb7 0.00005 0.00143 -0.00078
Rb8 -0.00021 -0.00063 0.00051
Rb9 -0.00029 -0.00029 0.00090
Sn1 0.00294 -0.00123 -0.00233
Sn2 -0.00082 -0.00080 0.00167
Sn3 -0.00111 0.00088 0.00255
Sn4 0.00021 -0.00195 -0.00201

H11 moved by -0.00454 0.01430 -0.00001
H1 0.00047 0.00120 0.00203
H2 -0.00135 0.00034 0.00057
H3 -0.00027 0.00006 0.00066
H4 0.00101 0.00029 -0.00023
H5 0.00108 0.00050 -0.00022
H6 0.00068 0.00764 -0.00320
H7 -0.00133 -0.00028 0.00010
H8 -0.00025 0.00010 0.00059
H9 0.00025 -0.00045 0.00080
H10 0.00144 -0.00082 0.00300
H11 0.01817 -0.02899 0.00497
H12 -0.00177 0.00069 0.00040
H13 -0.00115 -0.00190 -0.00083
H14 0.00043 -0.00095 -0.00033
H15 0.00021 0.00077 -0.00381
H16 -0.00276 -0.00285 0.00057
H17 -0.00176 0.00311 -0.00146
H18 0.00009 0.00048 -0.00012
H19 0.00020 -0.00760 0.00332
H20 0.00015 0.00077 -0.00135
H21 -0.00015 0.00133 -0.00072
H22 0.00028 -0.00038 -0.00212
H23 -0.00129 0.00351 0.00153
H24 0.00007 0.00024 0.00020
H25 0.00011 0.00056 0.00015
H26 -0.00064 0.00064 0.00030
H27 -0.00091 -0.00024 -0.00023
Ca1 -0.00017 0.00077 0.00078
Ca2 -0.00276 0.00972 0.00451
Ca3 -0.01063 0.01001 -0.00585
Ca4 0.00064 -0.00062 -0.00020
Ca5 -0.00032 -0.00203 0.00011
Rb1 0.00039 0.00006 0.00004
Rb2 0.00087 -0.00047 -0.00276
Rb3 -0.00216 0.00296 -0.00115
Rb4 0.00056 0.00268 -0.00074
Rb5 0.00019 0.00153 -0.00047
Rb6 0.00148 0.00039 0.00032
Rb7 0.00003 0.00135 -0.00076
Rb8 -0.00010 -0.00051 0.00042
Rb9 -0.00030 -0.00035 0.00093
Sn1 0.00286 -0.00125 -0.00179
Sn2 -0.00080 -0.00105 0.00149
Sn3 -0.00099 0.00096 0.00258
Sn4 0.00020 -0.00193 -0.00202

H11 moved by 0.00454 -0.01430 0.00001
H1 0.00043 0.00117 0.00196
H2 -0.00130 0.00045 0.00074
H3 -0.00038 0.00012 0.00025
H4 0.00109 -0.00037 -0.00010
H5 0.00108 0.00053 -0.00026
H6 0.00068 0.00761 -0.00315
H7 -0.00135 -0.00028 0.00015
H8 -0.00042 0.00061 0.00099
H9 -0.00067 0.00077 -0.00108
H10 -0.00084 0.00049 -0.00311
H11 -0.01834 0.02927 -0.00384
H12 -0.00177 0.00002 0.00036
H13 0.00125 0.00225 -0.00009
H14 0.00045 -0.00092 -0.00026
H15 -0.00169 0.00025 0.00333
H16 0.00259 0.00291 0.00069
H17 0.00069 -0.00359 0.00111
H18 0.00002 0.00055 0.00044
H19 0.00020 -0.00756 0.00330
H20 0.00075 -0.00063 0.00063
H21 0.00009 -0.00122 -0.00087
H22 0.00038 -0.00036 -0.00186
H23 0.00185 -0.00342 -0.00149
H24 0.00005 -0.00108 0.00003
H25 0.00001 -0.00061 0.00024
H26 0.00008 -0.00051 -0.00128
H27 -0.00091 -0.00023 -0.00028
Ca1 0.00028 0.00189 0.00212
Ca2 0.00762 -0.01083 -0.00561
Ca3 0.00457 -0.01348 0.00706
Ca4 0.00107 0.00525 -0.00023
Ca5 -0.00002 -0.00066 -0.00135
Rb1 0.00026 -0.00026 -0.00048
Rb2 -0.00068 0.00079 0.00156
Rb3 0.00075 -0.00262 0.00008
Rb4 -0.00016 -0.00187 -0.00115
Rb5 0.00016 -0.00213 0.00013
Rb6 0.00146 0.00015 0.00048
Rb7 0.00004 0.00150 -0.00094
Rb8 -0.00020 -0.00077 0.00069
Rb9 -0.00029 -0.00022 0.00087
Sn1 0.00285 -0.00122 -0.00186
Sn2 -0.00081 -0.00067 0.00169
Sn3 -0.00111 0.00091 0.00245
Sn4 0.00021 -0.00200 -0.00202

H11 moved by -0.00015 -0.00341 0.01461
H1 0.00035 0.00113 0.00185
H2 -0.00108 0.00028 0.00099
H3 -0.00025 0.00029 0.00161
H4 0.00112 -0.00022 -0.00024
H5 0.00082 0.00061 0.00039
H6 0.00064 0.00744 -0.00314
H7 -0.00148 -0.00031 0.00045
H8 -0.00134 -0.00031 0.00326
H9 0.00074 0.00125 0.00056
H10 0.00142 0.00244 0.00236
H11 -0.00462 0.00998 -0.03998
H12 -0.00176 0.00016 0.00018
H13 0.00016 0.00033 0.00062
H14 0.00051 -0.00093 -0.00013
H15 -0.00172 -0.00276 0.00344
H16 -0.00039 0.00067 -0.00372
H17 -0.00038 -0.00095 -0.00246
H18 0.00000 0.00038 0.00143
H19 0.00025 -0.00737 0.00334
H20 0.00056 -0.00111 0.00000
H21 -0.00010 -0.00036 -0.00182
H22 0.00080 -0.00020 -0.00047
H23 0.00053 -0.00015 -0.00269
H24 0.00004 -0.00046 0.00047
H25 0.00007 -0.00019 0.00063
H26 -0.00034 0.00144 -0.00018
H27 -0.00066 -0.00015 0.00052
Ca1 -0.00012 0.00013 0.00118
Ca2 -0.00194 -0.00106 0.01370
Ca3 0.00322 -0.00687 0.01606
Ca4 0.00081 0.00315 0.00131
Ca5 0.00012 0.00006 -0.00124
Rb1 0.00027 0.00016 -0.00180
Rb2 0.00106 -0.00151 -0.00091
Rb3 0.00079 -0.00113 0.00344
Rb4 -0.00054 -0.00080 0.00269
Rb5 0.00041 -0.00041 0.00357
Rb6 0.00143 0.00009 -0.00045
Rb7 0.00010 0.00165 -0.00168
Rb8 -0.00010 -0.00091 -0.00093
Rb9 -0.00029 -0.00029 -0.00025
Sn1 0.00315 -0.00113 -0.00309
Sn2 -0.00091 -0.00074 0.00174
Sn3 -0.00156 0.00070 0.00180
Sn4 0.00022 -0.00205 -0.00241

H11 moved by 0.00015 0.00341 -0.01461
H1 0.00055 0.00124 0.00214
H2 -0.00157 0.00051 0.00031
H3 -0.00041 -0.00011 -0.00071
H4 0.00098 0.00014 -0.00011
H5 0.00133 0.00043 -0.00087
H6 0.00072 0.00781 -0.00321
H7 -0.00119 -0.00025 -0.00020
H8 0.00066 0.00101 -0.00166
H9 -0.00114 -0.00091 -0.00084
H10 -0.00084 -0.00281 -0.00249
H11 0.00443 -0.00961 0.04112
H12 -0.00178 0.00053 0.00056
H13 -0.00005 0.00001 -0.00154
H14 0.00038 -0.00094 -0.00046
H15 0.00025 0.00384 -0.00397
H16 0.00020 -0.00061 0.00499
H17 -0.00066 0.00044 0.00216
H18 0.00011 0.00066 -0.00110
H19 0.00015 -0.00779 0.00329
H20 0.00035 0.00126 -0.00072
H21 0.00005 0.00047 0.00025
H22 -0.00013 -0.00053 -0.00350
H23 0.00000 0.00029 0.00277
H24 0.00008 -0.00038 -0.00023
H25 0.00004 0.00014 -0.00024
H26 -0.00024 -0.00132 -0.00080
H27 -0.00115 -0.00033 -0.00103
Ca1 0.00023 0.00254 0.00169
Ca2 0.00696 -0.00017 -0.01489
Ca3 -0.00949 0.00356 -0.01492
Ca4 0.00090 0.00147 -0.00178
Ca5 -0.00047 -0.00277 -0.00001
Rb1 0.00038 -0.00037 0.00137
Rb2 -0.00087 0.00181 -0.00025
Rb3 -0.00210 0.00138 -0.00436
Rb4 0.00100 0.00173 -0.00459
Rb5 -0.00015 -0.00034 -0.00394
Rb6 0.00151 0.00044 0.00125
Rb7 -0.00004 0.00121 -0.00001
Rb8 -0.00020 -0.00037 0.00203
Rb9 -0.00030 -0.00028 0.00205
Sn1 0.00256 -0.00135 -0.00057
Sn2 -0.00070 -0.00097 0.00144
Sn3 -0.00054 0.00117 0.00323
Sn4 0.00019 -0.00187 -0.00162

H12 moved by 0.01500 -0.00001 0.00001
H1 0.00048 0.00121 0.00203
H2 -0.00174 0.00036 0.00092
H3 -0.00033 0.00011 0.00016
H4 0.01218 0.00019 -0.00714
H5 0.00115 0.00055 -0.00043
H6 0.00069 0.00766 -0.00318
H7 -0.00131 -0.00031 0.00008
H8 -0.00068 -0.00002 0.00158
H9 -0.00028 0.00055 0.00042
H10 0.00026 -0.00021 -0.00019
H11 -0.00015 0.00015 0.00031
H12 -0.06682 0.00232 0.05257
H13 0.00005 0.00018 -0.00067
H14 0.00042 -0.00094 -0.00034
H15 -0.00069 0.00053 -0.00039
H16 -0.00009 0.00005 0.00059
H17 -0.00027 -0.00057 -0.00079
H18 0.00005 0.00049 -0.00013
H19 0.00018 -0.00762 0.00330
H20 0.00041 0.00003 -0.00064
H21 -0.00001 0.00006 -0.00099
H22 0.00032 -0.00028 -0.00218
H23 0.00045 0.00031 -0.00052
H24 0.00002 -0.00041 -0.00012
H25 0.00009 -0.00003 -0.00007
H26 -0.00023 0.00011 -0.00076
H27 -0.00098 -0.00022 -0.00048
Ca1 0.00003 0.00129 0.00186
Ca2 0.00234 -0.00071 -0.00012
Ca3 -0.00285 -0.00156 0.00110
Ca4 0.00077 0.00230 0.00039
Ca5 -0.00014 -0.00133 -0.00021
Rb1 0.00031 -0.00009 0.00013
Rb2 0.00075 -0.00068 -0.00120
Rb3 -0.00129 -0.00084 -0.00103
Rb4 0.00129 -0.00023 -0.00056
Rb5 0.00085 -0.00017 -0.00019
Rb6 0.00159 -0.00009 0.00017
Rb7 -0.00057 0.00182 -0.00083
Rb8 -0.00014 -0.00063 0.00093
Rb9 -0.00029 -0.00031 0.00122
Sn1 0.00292 -0.00107 -0.00224
Sn2 0.05202 -0.00086 -0.04299
Sn3 -0.00104 0.00085 0.00256
Sn4 0.00029 -0.00193 -0.00193

H12 moved by -0.01500 0.00001 -0.00001
H1 0.00042 0.00116 0.00195
H2 -0.00092 0.00044 0.00039
H3 -0.00033 0.00008 0.00074
H4 -0.01035 -0.00026 0.00687
H5 0.00100 0.00048 -0.00005
H6 0.00067 0.00759 -0.00317
H7 -0.00137 -0.00024 0.00018
H8 -0.00001 0.00071 0.00002
H9 -0.00012 -0.00021 -0.00069
H10 0.00033 -0.00015 0.00004
H11 -0.00011 0.00016 0.00029
H12 0.06472 -0.00156 -0.05456
H13 0.00006 0.00017 -0.00026
H14 0.00046 -0.00093 -0.00025
H15 -0.00078 0.00053 -0.00011
H16 -0.00009 0.00000 0.00066
H17 -0.00078 0.00007 0.00045
H18 0.00006 0.00054 0.00045
H19 0.00021 -0.00754 0.00332
H20 0.00049 0.00012 -0.00009
H21 -0.00004 0.00005 -0.00059
H22 0.00034 -0.00045 -0.00180
H23 0.00009 -0.00019 0.00057
H24 0.00010 -0.00043 0.00036
H25 0.00003 -0.00001 0.00046
H26 -0.00034 0.00001 -0.00023
H27 -0.00083 -0.00026 -0.00004
Ca1 0.00008 0.00137 0.00103
Ca2 0.00230 -0.00030 -0.00070
Ca3 -0.00284 -0.00208 0.00051
Ca4 0.00095 0.00233 -0.00084
Ca5 -0.00022 -0.00138 -0.00103
Rb1 0.00034 -0.00011 -0.00056
Rb2 -0.00052 0.00094 0.00002
Rb3 -0.00017 0.00121 -0.00012
Rb4 -0.00079 0.00119 -0.00135
Rb5 -0.00059 -0.00058 -0.00018
Rb6 0.00135 0.00063 0.00063
Rb7 0.00063 0.00103 -0.00088
Rb8 -0.00016 -0.00065 0.00018
Rb9 -0.00030 -0.00027 0.00059
Sn1 0.00281 -0.00142 -0.00144
Sn2 -0.05485 -0.00083 0.04889
Sn3 -0.00105 0.00102 0.00248
Sn4 0.00012 -0.00199 -0.00210

H12 moved by -0.00454 0.01430 -0.00001
H1 0.00044 0.00120 0.00198
H2 -0.00074 -0.00113 0.00027
H3 -0.00033 0.00008 0.00055
H4 -0.00269 -0.00022 0.00173
H5 0.00104 0.00081 -0.00029
H6 0.00067 0.00759 -0.00316
H7 -0.00133 -0.00028 0.00017
H8 -0.00037 -0.00113 -0.00011
H9 -0.00023 0.00062 -0.00101
H10 0.00034 -0.00008 -0.00011
H11 -0.00010 0.00050 0.00020
H12 0.01972 -0.01418 -0.01492
H13 0.00005 0.00020 -0.00038
H14 0.00046 -0.00094 -0.00027
H15 -0.00072 0.00064 -0.00007
H16 -0.00013 0.00036 0.00061
H17 -0.00069 -0.00015 0.00040
H18 0.00006 0.00052 0.00030
H19 0.00021 -0.00753 0.00331
H20 0.00047 0.00010 -0.00017
H21 -0.00003 -0.00012 -0.00067
H22 0.00048 -0.00032 -0.00156
H23 0.00023 -0.00014 0.00002
H24 0.00007 -0.00045 0.00023
H25 0.00005 -0.00004 0.00033
H26 -0.00030 0.00003 -0.00043
H27 -0.00089 -0.00006 -0.00008
Ca1 0.00008 0.00138 0.00135
Ca2 0.00231 -0.00063 -0.00040
Ca3 -0.00285 -0.00223 0.00057
Ca4 0.00091 0.00257 -0.00055
Ca5 -0.00020 -0.00134 -0.00090
Rb1 0.00033 -0.00008 -0.00037
Rb2 -0.00118 0.00134 -0.00026
Rb3 -0.00083 0.00001 -0.00005
Rb4 -0.00074 0.00205 -0.00190
Rb5 -0.00008 -0.00013 -0.00045
Rb6 0.00181 -0.00019 0.00013
Rb7 0.00008 0.00221 -0.00092
Rb8 -0.00015 -0.00064 0.00044
Rb9 -0.00029 -0.00031 0.00075
Sn1 -0.00258 0.00380 0.00437
Sn2 -0.01161 0.00752 0.01158
Sn3 -0.00123 0.00123 0.00159
Sn4 0.00047 -0.00245 -0.00182

H12 moved by 0.00454 -0.01430 0.00001
H1 0.00046 0.00117 0.00201
H2 -0.00192 0.00191 0.00104
H3 -0.00033 0.00010 0.00035
H4 0.00479 0.00012 -0.00207
H5 0.00112 0.00022 -0.00019
H6 0.00069 0.00766 -0.00319
H7 -0.00134 -0.00027 0.00008
H8 -0.00032 0.00185 0.00172
H9 -0.00019 -0.00032 0.00075
H10 0.00025 -0.00028 -0.00005
H11 -0.00017 -0.00019 0.00040
H12 -0.02377 0.01538 0.01613
H13 0.00006 0.00014 -0.00055
H14 0.00043 -0.00094 -0.00032
H15 -0.00075 0.00042 -0.00043
H16 -0.00004 -0.00031 0.00064
H17 -0.00035 -0.00035 -0.00074
H18 0.00005 0.00052 0.00002
H19 0.00019 -0.00763 0.00331
H20 0.00043 0.00005 -0.00056
H21 -0.00003 0.00023 -0.00091
H22 0.00018 -0.00041 -0.00243
H23 0.00031 0.00026 0.00004
H24 0.00004 -0.00040 0.00000
H25 0.00006 -0.00001 0.00006
H26 -0.00027 0.00009 -0.00055
H27 -0.00092 -0.00042 -0.00043
Ca1 0.00004 0.00129 0.00156
Ca2 0.00232 -0.00038 -0.00041
Ca3 -0.00285 -0.00141 0.00104
Ca4 0.00081 0.00205 0.00010
Ca5 -0.00016 -0.00137 -0.00034
Rb1 0.00032 -0.00013 -0.00005
Rb2 0.00148 -0.00120 -0.00092
Rb3 -0.00064 0.00038 -0.00111
Rb4 0.00120 -0.00106 -0.00008
Rb5 0.00034 -0.00063 0.00008
Rb6 0.00113 0.00073 0.00066
Rb7 -0.00002 0.00065 -0.00077
Rb8 -0.00015 -0.00063 0.00068
Rb9 -0.00030 -0.00026 0.00106
Sn1 0.00827 -0.00622 -0.00800
Sn2 0.01049 -0.00960 -0.00880
Sn3 -0.00087 0.00064 0.00344
Sn4 -0.00006 -0.00147 -0.00221

H12 moved by -0.00015 -0.00341 0.01461
H1 0.00037 0.00110 0.00189
H2 -0.00122 0.00072 0.00019
H3 -0.00033 0.00004 0.00129
H4 0.00587 -0.00047 -0.00573
H5 0.00089 0.00031 0.00035
H6 0.00065 0.00757 -0.00318
H7 -0.00143 -0.00022 0.00027
H8 0.00075 0.00142 -0.00134
H9 0.00026 0.00064 -0.00171
H10 0.00023 -0.00026 0.00050
H11 -0.00007 0.00012 0.00015
H12 0.05233 0.00418 -0.07835
H13 0.00007 0.00015 0.00010
H14 0.00048 -0.00092 -0.00019
H15 -0.00076 0.00058 0.00026
H16 0.00001 -0.00021 0.00054
H17 -0.00095 0.00032 0.00066
H18 0.00007 0.00060 0.00100
H19 0.00024 -0.00751 0.00334
H20 0.00053 0.00014 0.00024
H21 0.00001 0.00013 0.00004
H22 0.00037 -0.00052 -0.00151
H23 -0.00006 -0.00033 0.00084
H24 0.00012 -0.00044 0.00078
H25 0.00001 0.00001 0.00096
H26 -0.00035 -0.00002 0.00015
H27 -0.00070 -0.00022 0.00021
Ca1 0.00008 0.00144 0.00008
Ca2 0.00231 -0.00016 -0.00120
Ca3 -0.00290 -0.00205 0.00007
Ca4 0.00093 0.00228 -0.00165
Ca5 -0.00017 -0.00147 -0.00185
Rb1 0.00035 -0.00013 -0.00120
Rb2 0.00147 -0.00126 0.00155
Rb3 -0.00006 0.00161 0.00095
Rb4 0.00087 0.00019 0.00105
Rb5 -0.00048 -0.00146 -0.00028
Rb6 0.00108 0.00130 0.00107
Rb7 0.00124 0.00015 -0.00134
Rb8 -0.00017 -0.00067 -0.00052
Rb9 -0.00030 -0.00021 0.00000
Sn1 0.00295 -0.00310 -0.00140
Sn2 -0.06322 -0.00260 0.08279
Sn3 -0.00109 0.00103 0.00254
Sn4 -0.00030 -0.00182 -0.00238

H12 moved by 0.00015 0.00341 -0.01461
H1 0.00053 0.00127 0.00210
H2 -0.00144 0.00008 0.00112
H3 -0.00033 0.00014 -0.00039
H4 -0.00360 0.00036 0.00538
H5 0.00126 0.00072 -0.00084
H6 0.00071 0.00768 -0.00317
H7 -0.00125 -0.00033 -0.00002
H8 -0.00143 -0.00070 0.00293
H9 -0.00066 -0.00028 0.00146
H10 0.00037 -0.00010 -0.00066
H11 -0.00019 0.00020 0.00046
H12 -0.05256 -0.00393 0.07665
H13 0.00004 0.00020 -0.00103
H14 0.00041 -0.00095 -0.00040
H15 -0.00071 0.00048 -0.00077
H16 -0.00019 0.00027 0.00071
H17 -0.00009 -0.00082 -0.00099
H18 0.00005 0.00044 -0.00068
H19 0.00016 -0.00766 0.00328
H20 0.00037 0.00000 -0.00097
H21 -0.00007 -0.00002 -0.00163
H22 0.00029 -0.00021 -0.00248
H23 0.00060 0.00045 -0.00079
H24 -0.00001 -0.00041 -0.00055
H25 0.00010 -0.00006 -0.00058
H26 -0.00022 0.00014 -0.00114
H27 -0.00112 -0.00026 -0.00073
Ca1 0.00003 0.00123 0.00283
Ca2 0.00232 -0.00086 0.00038
Ca3 -0.00279 -0.00160 0.00154
Ca4 0.00078 0.00236 0.00121
Ca5 -0.00018 -0.00123 0.00062
Rb1 0.00031 -0.00007 0.00078
Rb2 -0.00128 0.00157 -0.00276
Rb3 -0.00141 -0.00124 -0.00213
Rb4 -0.00046 0.00090 -0.00313
Rb5 0.00073 0.00071 -0.00014
Rb6 0.00185 -0.00076 -0.00025
Rb7 -0.00116 0.00270 -0.00034
Rb8 -0.00013 -0.00061 0.00164
Rb9 -0.00029 -0.00036 0.00181
Sn1 0.00278 0.00056 -0.00227
Sn2 0.05820 0.00128 -0.07690
Sn3 -0.00101 0.00084 0.00250
Sn4 0.00070 -0.00210 -0.00165

H13 moved by 0.01500 -0.00001 0.00001
H1 0.00037 0.00110 0.00183
H2 -0.00132 0.00040 0.00066
H3 -0.00006 -0.00079 -0.00044
H4 0.00106 -0.00004 -0.00016
H5 0.00109 0.00052 -0.00021
H6 0.00069 0.00762 -0.00315
H7 -0.00134 -0.00029 0.00014
H8 -0.00034 0.00036 0.00082
H9 -0.00020 0.00020 -0.00015
H10 0.00531 -0.00242 0.00189
H11 0.00133 -0.00064 0.00024
H12 -0.00178 0.00035 0.00039
H13 -0.03859 -0.01160 -0.00013
H14 0.00053 -0.00085 -0.00016
H15 0.00647 -0.00261 -0.00348
H16 -0.00165 -0.00013 0.00088
H17 -0.00020 0.00064 0.00018
H18 -0.00015 -0.00078 0.00203
H19 0.00018 -0.00758 0.00328
H20 0.00150 0.00506 0.00090
H21 -0.00016 -0.00066 -0.00089
H22 0.00031 -0.00028 -0.00210
H23 0.00032 0.00118 -0.00015
H24 -0.00039 -0.00072 -0.00009
H25 0.00041 -0.00053 0.00025
H26 -0.00143 0.00119 -0.00102
H27 -0.00093 -0.00023 -0.00019
Ca1 0.00013 0.00644 0.00225
Ca2 0.01419 0.00327 -0.00717
Ca3 0.00648 0.00035 0.00635
Ca4 -0.00021 0.00242 -0.00029
Ca5 0.00590 0.00160 -0.00135
Rb1 0.00020 -0.00055 0.00084
Rb2 0.00009 0.00016 -0.00067
Rb3 -0.00072 0.00021 -0.00050
Rb4 0.00023 0.00068 -0.00123
Rb5 0.00017 -0.00025 0.00038
Rb6 0.00147 0.00027 0.00038
Rb7 0.00005 0.00142 -0.00090
Rb8 0.00007 -0.00137 -0.00039
Rb9 -0.00029 -0.00005 0.00088
Sn1 0.00286 -0.00123 -0.00185
Sn2 -0.00080 -0.00086 0.00159
Sn3 -0.00106 0.00098 0.00257
Sn4 0.00020 -0.00194 -0.00205

H13 moved by -0.01500 0.00001 -0.00001
H1 0.00053 0.00127 0.00216
H2 -0.00133 0.00039 0.00064
H3 -0.00060 0.00096 0.00133
H4 0.00104 -0.00004 -0.00018
H5 0.00107 0.00051 -0.00027
H6 0.00067 0.00763 -0.00320
H7 -0.00134 -0.00026 0.00012
H8 -0.00034 0.00035 0.00077
H9 -0.00021 0.00013 -0.00013
H10 -0.00469 0.00204 -0.00201
H11 -0.00159 0.00094 0.00036
H12 -0.00176 0.00036 0.00037
H13 0.03861 0.01195 -0.00176
H14 0.00036 -0.00102 -0.00043
H15 -0.00796 0.00372 0.00303
H16 0.00146 0.00020 0.00031
H17 -0.00086 -0.00113 -0.00051
H18 0.00028 0.00182 -0.00170
H19 0.00021 -0.00758 0.00334
H20 -0.00067 -0.00494 -0.00161
H21 0.00010 0.00077 -0.00070
H22 0.00035 -0.00045 -0.00189
H23 0.00023 -0.00107 0.00021
H24 0.00051 -0.00013 0.00032
H25 -0.00030 0.00048 0.00014
H26 0.00089 -0.00104 0.00004
H27 -0.00089 -0.00025 -0.00032
Ca1 0.00002 -0.00376 0.00065
Ca2 -0.00995 -0.00464 0.00679
Ca3 -0.01164 -0.00380 -0.00421
Ca4 0.00193 0.00221 -0.00014
Ca5 -0.00635 -0.00420 0.00007
Rb1 0.00050 0.00036 -0.00130
Rb2 0.00010 0.00015 -0.00051
Rb3 -0.00075 0.00017 -0.00065
Rb4 0.00026 0.00028 -0.00068
Rb5 0.00008 -0.00049 -0.00074
Rb6 0.00147 0.00026 0.00043
Rb7 0.00002 0.00143 -0.00079
Rb8 -0.00038 0.00009 0.00149
Rb9 -0.00030 -0.00052 0.00092
Sn1 0.00285 -0.00124 -0.00181
Sn2 -0.00080 -0.00086 0.00160
Sn3 -0.00104 0.00088 0.00247
Sn4 0.00021 -0.00198 -0.00198

H13 moved by -0.00454 0.01430 -0.00001
H1 0.00056 0.00130 0.00225
H2 -0.00134 0.00040 0.00062
H3 -0.00104 0.00097 0.00179
H4 0.00104 -0.00001 -0.00019
H5 0.00106 0.00055 -0.00014
H6 0.00067 0.00768 -0.00329
H7 -0.00132 -0.00024 0.00007
H8 -0.00031 0.00035 0.00064
H9 -0.00020 0.00005 -0.00014
H10 -0.00387 0.00101 -0.00160
H11 0.00021 -0.00142 0.00006
H12 -0.00176 0.00038 0.00036
H13 0.00070 -0.02673 0.00621
H14 0.00035 -0.00107 -0.00051
H15 -0.00659 0.00087 0.00177
H16 0.00029 -0.00201 -0.00040
H17 -0.00051 -0.00025 0.00057
H18 -0.00050 0.00044 -0.00212
H19 0.00021 -0.00764 0.00338
H20 0.00502 0.00569 0.00007
H21 -0.00039 0.00205 -0.00038
H22 0.00026 -0.00034 -0.00226
H23 0.00018 0.00086 -0.00056
H24 0.00039 0.00217 0.00019
H25 -0.00094 0.00264 -0.00020
H26 0.00230 0.00677 -0.00120
H27 -0.00089 -0.00018 -0.00014
Ca1 0.00407 -0.00835 -0.00078
Ca2 0.00361 0.01072 -0.00288
Ca3 -0.00410 0.00776 -0.00084
Ca4 0.00084 -0.00203 -0.00066
Ca5 0.00081 -0.00107 0.00202
Rb1 -0.00016 0.00163 0.00073
Rb2 0.00010 0.00025 -0.00059
Rb3 -0.00075 0.00018 -0.00032
Rb4 0.00028 -0.00012 -0.00016
Rb5 0.00023 -0.00060 -0.00142
Rb6 0.00147 0.00025 0.00044
Rb7 0.00002 0.00145 -0.00074
Rb8 -0.00094 -0.00030 -0.00120
Rb9 -0.00030 -0.00086 0.00111
Sn1 0.00282 -0.00123 -0.00174
Sn2 -0.00080 -0.00084 0.00158
Sn3 -0.00098 0.00089 0.00271
Sn4 0.00020 -0.00199 -0.00207

H13 moved by 0.00454 -0.01430 0.00001
H1 0.00034 0.00107 0.00174
H2 -0.00132 0.00039 0.00069
H3 0.00038 -0.00077 -0.00089
H4 0.00106 -0.00007 -0.00014
H5 0.00110 0.00048 -0.00034
H6 0.00069 0.00756 -0.00306
H7 -0.00136 -0.00032 0.00019
H8 -0.00037 0.00036 0.00094
H9 -0.00021 0.00028 -0.00014
H10 0.00453 -0.00136 0.00147
H11 -0.00048 0.00174 0.00054
H12 -0.00178 0.00032 0.00040
H13 -0.00021 0.02642 -0.00693
H14 0.00054 -0.00081 -0.00008
H15 0.00509 0.00015 -0.00227
H16 -0.00047 0.00209 0.00162
H17 -0.00054 -0.00026 -0.00090
H18 0.00062 0.00056 0.00244
H19 0.00019 -0.00752 0.00324
H20 -0.00409 -0.00556 -0.00081
H21 0.00033 -0.00193 -0.00119
H22 0.00040 -0.00039 -0.00173
H23 0.00036 -0.00072 0.00063
H24 -0.00026 -0.00302 0.00004
H25 0.00103 -0.00268 0.00058
H26 -0.00292 -0.00671 0.00022
H27 -0.00092 -0.00029 -0.00037
Ca1 -0.00400 0.01107 0.00371
Ca2 0.00097 -0.01173 0.00206
Ca3 -0.00163 -0.01144 0.00238
Ca4 0.00087 0.00668 0.00018
Ca5 -0.00143 -0.00089 -0.00338
Rb1 0.00082 -0.00182 -0.00117
Rb2 0.00008 0.00006 -0.00059
Rb3 -0.00072 0.00019 -0.00083
Rb4 0.00020 0.00108 -0.00177
Rb5 0.00003 -0.00014 0.00105
Rb6 0.00147 0.00029 0.00036
Rb7 0.00005 0.00140 -0.00095
Rb8 0.00064 -0.00100 0.00230
Rb9 -0.00029 0.00029 0.00070
Sn1 0.00290 -0.00124 -0.00191
Sn2 -0.00081 -0.00088 0.00161
Sn3 -0.00112 0.00098 0.00233
Sn4 0.00020 -0.00193 -0.00196

H13 moved by -0.00015 -0.00341 0.01461
H1 0.00028 0.00103 0.00166
H2 -0.00119 0.00033 0.00096
H3 -0.00107 0.00165 0.00049
H4 0.00127 -0.00009 0.00033
H5 0.00086 0.00061 0.00034
H6 0.00065 0.00740 -0.00308
H7 -0.00148 -0.00033 0.00041
H8 -0.00059 0.00027 0.00197
H9 -0.00028 0.00044 0.00070
H10 0.00098 -0.00122 -0.00249
H11 -0.00024 0.00025 0.00135
H12 -0.00197 0.00037 0.00095
H13 0.00406 0.01452 -0.03317
H14 0.00057 -0.00082 0.00001
H15 -0.00190 0.00213 -0.00350
H16 0.00022 -0.00077 0.00621
H17 -0.00059 0.00121 -0.00068
H18 0.00181 -0.00291 0.00281
H19 0.00022 -0.00734 0.00329
H20 -0.00080 -0.00189 -0.00448
H21 0.00018 -0.00030 -0.00212
H22 0.00074 -0.00042 -0.00081
H23 0.00050 -0.00168 -0.00026
H24 -0.00033 -0.00109 -0.00094
H25 0.00060 -0.00089 -0.00073
H26 -0.00036 -0.00051 -0.00330
H27 -0.00072 -0.00018 0.00039
Ca1 0.00040 0.00121 0.00581
Ca2 -0.00446 -0.00595 0.01494
Ca3 0.00028 -0.00359 0.01296
Ca4 0.00092 0.00269 0.00206
Ca5 -0.00141 -0.00070 0.00773
Rb1 0.00168 0.00052 -0.00044
Rb2 0.00001 -0.00017 -0.00155
Rb3 -0.00059 0.00059 -0.00181
Rb4 0.00008 0.00148 -0.00149
Rb5 0.00048 -0.00165 -0.00095
Rb6 0.00143 0.00024 -0.00035
Rb7 0.00008 0.00148 -0.00170
Rb8 -0.00117 -0.00271 -0.00031
Rb9 -0.00028 0.00007 0.00044
Sn1 0.00317 -0.00119 -0.00246
Sn2 -0.00086 -0.00089 0.00130
Sn3 -0.00140 0.00083 0.00188
Sn4 0.00024 -0.00201 -0.00235

H13 moved by 0.00015 0.00341 -0.01461
H1 0.00062 0.00134 0.00233
H2 -0.00146 0.00046 0.00035
H3 0.00042 -0.00148 0.00042
H4 0.00083 0.00001 -0.00068
H5 0.00129 0.00042 -0.00082
H6 0.00071 0.00785 -0.00327
H7 -0.00120 -0.00022 -0.00016
H8 -0.00008 0.00044 -0.00038
H9 -0.00013 -0.00010 -0.00098
H10 -0.00041 0.00088 0.00230
H11 -0.00002 0.00007 -0.00076
H12 -0.00157 0.00034 -0.00019
H13 -0.00373 -0.01402 0.03178
H14 0.00032 -0.00105 -0.00060
H15 0.00049 -0.00110 0.00295
H16 -0.00039 0.00083 -0.00489
H17 -0.00045 -0.00170 0.00035
H18 -0.00172 0.00399 -0.00251
H19 0.00018 -0.00782 0.00334
H20 0.00166 0.00196 0.00376
H21 -0.00024 0.00041 0.00054
H22 -0.00007 -0.00031 -0.00317
H23 0.00004 0.00179 0.00031
H24 0.00045 0.00025 0.00119
H25 -0.00049 0.00085 0.00113
H26 -0.00020 0.00068 0.00230
H27 -0.00109 -0.00030 -0.00090
Ca1 -0.00026 0.00143 -0.00293
Ca2 0.00855 0.00455 -0.01533
Ca3 -0.00565 0.00003 -0.01107
Ca4 0.00079 0.00195 -0.00250
Ca5 0.00099 -0.00186 -0.00906
Rb1 -0.00098 -0.00069 -0.00008
Rb2 0.00017 0.00048 0.00037
Rb3 -0.00087 -0.00021 0.00066
Rb4 0.00040 -0.00050 -0.00042
Rb5 -0.00021 0.00089 0.00059
Rb6 0.00151 0.00030 0.00115
Rb7 -0.00002 0.00137 0.00001
Rb8 0.00087 0.00143 0.00137
Rb9 -0.00031 -0.00065 0.00135
Sn1 0.00254 -0.00128 -0.00119
Sn2 -0.00074 -0.00083 0.00188
Sn3 -0.00070 0.00103 0.00315
Sn4 0.00017 -0.00191 -0.00169

H14 moved by 0.01500 -0.00001 0.00001
H1 0.11102 0.16971 0.12324
H2 -0.00130 0.00038 0.00069
H3 -0.00033 0.00003 0.00057
H4 0.00107 -0.00004 -0.00014
H5 0.00149 0.00045 -0.00024
H6 0.00130 0.00815 -0.00332
H7 -0.00110 -0.00047 0.00031
H8 -0.00034 0.00034 0.00085
H9 -0.00020 0.00017 -0.00008
H10 0.00031 -0.00019 -0.00006
H11 -0.00013 0.00015 0.00036
H12 -0.00179 0.00036 0.00042
H13 0.00014 0.00010 -0.00035
H14 -0.11222 -0.17020 -0.12400
H15 -0.00077 0.00049 -0.00016
H16 -0.00009 0.00002 0.00069
H17 -0.00053 -0.00025 -0.00011
H18 -0.00010 0.00135 0.00212
H19 0.00088 -0.00788 0.00344
H20 0.00053 0.00005 -0.00039
H21 -0.00005 0.00010 -0.00074
H22 0.00054 -0.00040 -0.00193
H23 0.00027 0.00006 0.00008
H24 0.00010 -0.00034 0.00012
H25 -0.00002 0.00011 0.00022
H26 -0.00031 0.00008 -0.00052
H27 -0.00095 -0.00024 -0.00023
Ca1 0.00006 0.00129 0.00148
Ca2 0.00233 -0.00045 -0.00049
Ca3 -0.00285 -0.00182 0.00073
Ca4 0.00087 0.00230 -0.00030
Ca5 -0.00029 -0.00157 -0.00108
Rb1 -0.00021 -0.00019 0.00020
Rb2 0.00009 0.00015 -0.00066
Rb3 -0.00073 0.00020 -0.00065
Rb4 0.00024 0.00048 -0.00103
Rb5 0.00013 -0.00038 -0.00027
Rb6 0.00147 0.00030 0.00036
Rb7 0.00039 0.00180 -0.00164
Rb8 0.00016 -0.00072 0.00123
Rb9 -0.00020 -0.00030 0.00111
Sn1 0.00283 -0.00122 -0.00189
Sn2 -0.00081 -0.00088 0.00154
Sn3 -0.00135 0.00085 0.00228
Sn4 0.00044 -0.00196 -0.00179

H14 moved by -0.01500 0.00001 -0.00001
H1 -0.11610 -0.16219 -0.11546
H2 -0.00136 0.00041 0.00061
H3 -0.00033 0.00015 0.00033
H4 0.00103 -0.00005 -0.00020
H5 0.00067 0.00057 -0.00026
H6 0.00004 0.00707 -0.00302
H7 -0.00158 -0.00008 -0.00006
H8 -0.00033 0.00036 0.00073
H9 -0.00020 0.00016 -0.00019
H10 0.00029 -0.00017 -0.00010
H11 -0.00013 0.00017 0.00023
H12 -0.00175 0.00034 0.00034
H13 -0.00003 0.00024 -0.00058
H14 0.11920 0.16320 0.11964
H15 -0.00070 0.00057 -0.00034
H16 -0.00009 0.00004 0.00056
H17 -0.00052 -0.00025 -0.00022
H18 0.00020 -0.00033 -0.00182
H19 -0.00051 -0.00727 0.00318
H20 0.00036 0.00010 -0.00034
H21 -0.00001 0.00001 -0.00084
H22 0.00012 -0.00034 -0.00205
H23 0.00027 0.00006 -0.00001
H24 0.00001 -0.00051 0.00011
H25 0.00013 -0.00016 0.00017
H26 -0.00026 0.00004 -0.00047
H27 -0.00086 -0.00023 -0.00027
Ca1 0.00005 0.00138 0.00141
Ca2 0.00230 -0.00056 -0.00033
Ca3 -0.00284 -0.00183 0.00088
Ca4 0.00084 0.00233 -0.00016
Ca5 -0.00006 -0.00113 -0.00015
Rb1 0.00086 -0.00001 -0.00062
Rb2 0.00009 0.00016 -0.00052
Rb3 -0.00074 0.00018 -0.00050
Rb4 0.00024 0.00048 -0.00089
Rb5 0.00014 -0.00036 -0.00010
Rb6 0.00147 0.00023 0.00044
Rb7 -0.00034 0.00106 -0.00007
Rb8 -0.00048 -0.00057 -0.00012
Rb9 -0.00039 -0.00028 0.00068
Sn1 0.00289 -0.00125 -0.00177
Sn2 -0.00080 -0.00083 0.00164
Sn3 -0.00073 0.00102 0.00276
Sn4 -0.00006 -0.00196 -0.00224

H14 moved by -0.00454 0.01430 -0.00001
H1 0.12895 0.19344 0.14347
H2 -0.00131 0.00036 0.00066
H3 -0.00036 0.00027 0.00043
H4 0.00105 -0.00004 -0.00016
H5 0.00135 0.00071 -0.00068
H6 0.00078 0.00723 -0.00301
H7 -0.00156 -0.00023 -0.00010
H8 -0.00034 0.00035 0.00079
H9 -0.00020 0.00016 -0.00017
H10 0.00031 -0.00020 -0.00012
H11 -0.00013 0.00014 0.00028
H12 -0.00177 0.00035 0.00038
H13 0.00011 0.00009 -0.00041
H14 -0.12808 -0.19473 -0.14100
H15 -0.00075 0.00050 -0.00023
H16 -0.00009 0.00002 0.00062
H17 -0.00052 -0.00024 -0.00018
H18 0.00081 0.00027 0.00154
H19 0.00006 -0.00718 0.00322
H20 0.00049 0.00007 -0.00039
H21 -0.00005 0.00011 -0.00079
H22 0.00025 -0.00046 -0.00202
H23 0.00028 0.00006 0.00000
H24 0.00009 -0.00032 0.00011
H25 0.00002 0.00009 0.00022
H26 -0.00031 0.00011 -0.00066
H27 -0.00063 -0.00025 -0.00008
Ca1 0.00009 0.00123 0.00160
Ca2 0.00232 -0.00043 -0.00035
Ca3 -0.00285 -0.00181 0.00083
Ca4 0.00086 0.00225 -0.00021
Ca5 -0.00022 -0.00154 -0.00095
Rb1 0.00041 0.00049 0.00022
Rb2 0.00009 0.00015 -0.00055
Rb3 -0.00073 0.00020 -0.00057
Rb4 0.00024 0.00048 -0.00093
Rb5 0.00013 -0.00038 -0.00017
Rb6 0.00147 0.00030 0.00051
Rb7 0.00029 0.00148 -0.00145
Rb8 -0.00093 -0.00023 -0.00072
Rb9 -0.00033 -0.00053 0.00076
Sn1 0.00281 -0.00125 -0.00183
Sn2 -0.00078 -0.00087 0.00157
Sn3 -0.00080 0.00175 0.00231
Sn4 -0.00052 -0.00202 -0.00176

H14 moved by 0.00454 -0.01430 0.00001
H1 -0.11878 -0.19202 -0.13266
H2 -0.00134 0.00043 0.00064
H3 -0.00030 -0.00009 0.00048
H4 0.00105 -0.00005 -0.00018
H5 0.00081 0.00031 0.00022
H6 0.00059 0.00803 -0.00334
H7 -0.00112 -0.00031 0.00035
H8 -0.00034 0.00036 0.00080
H9 -0.00021 0.00017 -0.00009
H10 0.00028 -0.00016 -0.00003
H11 -0.00013 0.00017 0.00032
H12 -0.00177 0.00036 0.00038
H13 0.00000 0.00025 -0.00052
H14 0.11968 0.19386 0.13346
H15 -0.00072 0.00056 -0.00028
H16 -0.00008 0.00004 0.00064
H17 -0.00052 -0.00026 -0.00014
H18 -0.00070 0.00076 -0.00123
H19 0.00032 -0.00800 0.00341
H20 0.00041 0.00008 -0.00033
H21 -0.00001 0.00000 -0.00078
H22 0.00041 -0.00027 -0.00197
H23 0.00026 0.00006 0.00007
H24 0.00003 -0.00053 0.00012
H25 0.00010 -0.00014 0.00017
H26 -0.00026 0.00001 -0.00032
H27 -0.00119 -0.00024 -0.00043
Ca1 0.00003 0.00144 0.00129
Ca2 0.00231 -0.00058 -0.00048
Ca3 -0.00284 -0.00184 0.00077
Ca4 0.00085 0.00238 -0.00025
Ca5 -0.00013 -0.00116 -0.00028
Rb1 0.00025 -0.00071 -0.00066
Rb2 0.00009 0.00016 -0.00064
Rb3 -0.00073 0.00018 -0.00059
Rb4 0.00024 0.00048 -0.00099
Rb5 0.00013 -0.00037 -0.00020
Rb6 0.00147 0.00023 0.00028
Rb7 -0.00024 0.00135 -0.00020
Rb8 0.00066 -0.00108 0.00191
Rb9 -0.00027 -0.00006 0.00105
Sn1 0.00290 -0.00122 -0.00182
Sn2 -0.00082 -0.00085 0.00162
Sn3 -0.00131 0.00009 0.00273
Sn4 0.00095 -0.00186 -0.00228

H14 moved by -0.00015 -0.00341 0.01461
H1 0.07722 0.11926 0.09244
H2 -0.00127 0.00038 0.00072
H3 -0.00019 0.00021 0.00000
H4 0.00108 -0.00003 -0.00009
H5 0.00107 0.00096 0.00009
H6 0.00065 0.00750 -0.00310
H7 -0.00081 -0.00084 0.00048
H8 -0.00036 0.00035 0.00094
H9 -0.00020 0.00017 0.00001
H10 0.00030 -0.00022 -0.00005
H11 -0.00013 0.00013 0.00045
H12 -0.00181 0.00037 0.00048
H13 0.00017 0.00002 -0.00022
H14 -0.07901 -0.11922 -0.09869
H15 -0.00078 0.00045 -0.00005
H16 -0.00009 0.00001 0.00077
H17 -0.00053 -0.00024 -0.00002
H18 0.00153 0.00243 0.00293
H19 0.00044 -0.00742 0.00322
H20 0.00056 0.00010 -0.00022
H21 -0.00005 0.00017 -0.00069
H22 0.00039 -0.00030 -0.00219
H23 0.00027 0.00007 0.00014
H24 0.00010 -0.00021 0.00012
H25 -0.00003 0.00027 0.00023
H26 -0.00029 0.00007 -0.00047
H27 -0.00090 -0.00020 -0.00018
Ca1 0.00001 0.00122 0.00160
Ca2 0.00236 -0.00040 -0.00061
Ca3 -0.00287 -0.00176 0.00057
Ca4 0.00086 0.00224 -0.00039
Ca5 -0.00024 -0.00176 -0.00144
Rb1 0.00063 0.00021 0.00041
Rb2 0.00010 0.00015 -0.00074
Rb3 -0.00073 0.00021 -0.00074
Rb4 0.00024 0.00048 -0.00111
Rb5 0.00012 -0.00039 -0.00038
Rb6 0.00147 0.00032 0.00025
Rb7 -0.00115 0.00036 0.00074
Rb8 0.00096 -0.00124 0.00299
Rb9 -0.00026 -0.00026 0.00151
Sn1 0.00285 -0.00121 -0.00196
Sn2 -0.00082 -0.00091 0.00152
Sn3 -0.00160 0.00081 0.00317
Sn4 0.00075 -0.00229 -0.00244

H14 moved by 0.00015 0.00341 -0.01461
H1 -0.07660 -0.11587 -0.09539
H2 -0.00138 0.00041 0.00059
H3 -0.00046 -0.00002 0.00090
H4 0.00101 -0.00005 -0.00025
H5 0.00109 0.00004 -0.00058
H6 0.00070 0.00776 -0.00326
H7 -0.00186 0.00029 -0.00023
H8 -0.00032 0.00036 0.00065
H9 -0.00021 0.00016 -0.00028
H10 0.00029 -0.00014 -0.00011
H11 -0.00013 0.00018 0.00014
H12 -0.00173 0.00033 0.00027
H13 -0.00006 0.00033 -0.00071
H14 0.08009 0.11635 0.10510
H15 -0.00069 0.00061 -0.00046
H16 -0.00008 0.00005 0.00048
H17 -0.00052 -0.00025 -0.00031
H18 -0.00142 -0.00141 -0.00263
H19 -0.00005 -0.00775 0.00341
H20 0.00034 0.00005 -0.00050
H21 -0.00001 -0.00005 -0.00089
H22 0.00027 -0.00044 -0.00179
H23 0.00027 0.00005 -0.00008
H24 0.00001 -0.00063 0.00012
H25 0.00014 -0.00031 0.00016
H26 -0.00028 0.00005 -0.00051
H27 -0.00092 -0.00027 -0.00034
Ca1 0.00011 0.00145 0.00129
Ca2 0.00227 -0.00062 -0.00021
Ca3 -0.00283 -0.00188 0.00103
Ca4 0.00085 0.00239 -0.00006
Ca5 -0.00012 -0.00094 0.00021
Rb1 0.00000 -0.00040 -0.00084
Rb2 0.00009 0.00016 -0.00045
Rb3 -0.00073 0.00017 -0.00041
Rb4 0.00024 0.00048 -0.00080
Rb5 0.00014 -0.00035 0.00001
Rb6 0.00147 0.00022 0.00056
Rb7 0.00130 0.00253 -0.00258
Rb8 -0.00120 -0.00012 -0.00180
Rb9 -0.00033 -0.00031 0.00028
Sn1 0.00287 -0.00127 -0.00169
Sn2 -0.00078 -0.00081 0.00167
Sn3 -0.00049 0.00105 0.00185
Sn4 -0.00037 -0.00160 -0.00156

H15 moved by 0.01500 -0.00001 0.00001
H1 0.00048 0.00121 0.00206
H2 -0.00134 0.00039 0.00063
H3 -0.00013 0.00004 0.00041
H4 0.00102 -0.00002 -0.00018
H5 0.00110 0.00051 -0.00029
H6 0.00069 0.00763 -0.00317
H7 -0.00133 -0.00027 0.00011
H8 -0.00031 0.00038 0.00066
H9 -0.00021 -0.00001 -0.00002
H10 0.00103 0.00233 -0.00025
H11 -0.00118 0.00083 -0.00059
H12 -0.00173 0.00038 0.00036
H13 0.00729 -0.00369 -0.00255
H14 0.00041 -0.00096 -0.00035
H15 -0.05676 -0.01150 0.02235
H16 0.00211 0.00041 0.00005
H17 0.00065 -0.00150 -0.00121
H18 -0.00030 -0.00013 -0.00057
H19 0.00020 -0.00758 0.00331
H20 0.00647 -0.00171 0.00027
H21 -0.00057 0.00101 -0.00067
H22 0.00030 -0.00039 -0.00203
H23 0.00004 -0.00064 0.00055
H24 0.00080 0.00025 0.00059
H25 -0.00082 -0.00014 0.00046
H26 -0.00040 -0.00053 -0.00042
H27 -0.00092 -0.00024 -0.00031
Ca1 -0.00066 0.00164 0.00133
Ca2 0.00950 -0.00223 -0.00114
Ca3 0.01809 0.00247 -0.00584
Ca4 0.00030 0.00704 -0.00046
Ca5 0.01335 0.00686 -0.01157
Rb1 -0.00036 -0.00032 -0.00171
Rb2 0.00008 0.00018 -0.00046
Rb3 -0.00070 0.00016 -0.00043
Rb4 0.00013 0.00038 -0.00095
Rb5 0.00113 0.00013 0.00029
Rb6 0.00147 0.00027 0.00045
Rb7 0.00003 0.00142 -0.00078
Rb8 0.00010 -0.00057 0.00068
Rb9 -0.00027 -0.00036 0.00101
Sn1 0.00284 -0.00123 -0.00174
Sn2 -0.00080 -0.00086 0.00159
Sn3 -0.00102 0.00094 0.00253
Sn4 0.00020 -0.00196 -0.00198

H15 moved by -0.01500 0.00001 -0.00001
H1 0.00042 0.00116 0.00193
H2 -0.00131 0.00040 0.00068
H3 -0.00052 0.00015 0.00049
H4 0.00108 -0.00007 -0.00016
H5 0.00106 0.00052 -0.00019
H6 0.00067 0.00762 -0.00318
H7 -0.00134 -0.00028 0.00014
H8 -0.00037 0.00033 0.00093
H9 -0.00020 0.00034 -0.00025
H10 -0.00041 -0.00267 0.00008
H11 0.00095 -0.00048 0.00114
H12 -0.00181 0.00032 0.00039
H13 -0.00714 0.00398 0.00155
H14 0.00048 -0.00091 -0.00024
H15 0.05663 0.01273 -0.02295
H16 -0.00230 -0.00040 0.00123
H17 -0.00168 0.00101 0.00089
H18 0.00040 0.00115 0.00090
H19 0.00020 -0.00758 0.00331
H20 -0.00559 0.00187 -0.00101
H21 0.00050 -0.00091 -0.00091
H22 0.00036 -0.00034 -0.00195
H23 0.00050 0.00076 -0.00049
H24 -0.00068 -0.00109 -0.00035
H25 0.00092 0.00008 -0.00007
H26 -0.00018 0.00065 -0.00056
H27 -0.00089 -0.00023 -0.00020
Ca1 0.00077 0.00104 0.00157
Ca2 -0.00481 0.00112 0.00035
Ca3 -0.02545 -0.00655 0.00806
Ca4 0.00138 -0.00241 0.00001
Ca5 -0.01345 -0.00916 0.00987
Rb1 0.00100 0.00012 0.00127
Rb2 0.00010 0.00013 -0.00073
Rb3 -0.00077 0.00022 -0.00072
Rb4 0.00036 0.00059 -0.00097
Rb5 -0.00086 -0.00086 -0.00063
Rb6 0.00147 0.00027 0.00035
Rb7 0.00004 0.00143 -0.00091
Rb8 -0.00040 -0.00072 0.00042
Rb9 -0.00032 -0.00021 0.00079
Sn1 0.00288 -0.00124 -0.00191
Sn2 -0.00081 -0.00086 0.00160
Sn3 -0.00108 0.00093 0.00250
Sn4 0.00021 -0.00196 -0.00205

H15 moved by -0.00454 0.01430 -0.00001
H1 0.00048 0.00121 0.00206
H2 -0.00134 0.00041 0.00058
H3 -0.00029 0.00070 0.00074
H4 0.00104 0.00003 -0.00015
H5 0.00110 0.00053 -0.00026
H6 0.00068 0.00764 -0.00320
H7 -0.00132 -0.00027 0.00008
H8 -0.00025 0.00041 0.00042
H9 -0.00026 -0.00021 0.00003
H10 0.00241 0.00325 -0.00086
H11 0.00134 0.00060 -0.00252
H12 -0.00179 0.00045 0.00046
H13 -0.00515 0.00075 0.00157
H14 0.00042 -0.00097 -0.00036
H15 0.00451 -0.03055 0.00833
H16 -0.00131 -0.00070 -0.00032
H17 -0.00264 -0.00052 0.00140
H18 -0.00017 -0.00073 -0.00053
H19 0.00020 -0.00760 0.00332
H20 -0.00340 -0.00055 -0.00030
H21 0.00119 0.00491 -0.00081
H22 0.00026 -0.00042 -0.00224
H23 0.00029 0.00269 -0.00055
H24 0.00020 0.00082 -0.00021
H25 0.00023 0.00202 -0.00086
H26 -0.00107 0.00229 0.00035
H27 -0.00093 -0.00021 -0.00026
Ca1 -0.00008 -0.00231 0.00100
Ca2 -0.00082 0.00750 -0.00044
Ca3 -0.00579 0.00581 0.00095
Ca4 0.00516 -0.00683 -0.00064
Ca5 0.00476 0.00973 -0.00595
Rb1 0.00041 0.00122 0.00009
Rb2 0.00004 0.00051 -0.00064
Rb3 -0.00069 0.00006 -0.00007
Rb4 0.00026 -0.00049 -0.00088
Rb5 0.00003 0.00192 -0.00059
Rb6 0.00147 0.00029 0.00046
Rb7 0.00003 0.00141 -0.00077
Rb8 -0.00010 -0.00121 -0.00024
Rb9 -0.00032 -0.00044 0.00129
Sn1 0.00279 -0.00125 -0.00161
Sn2 -0.00078 -0.00088 0.00149
Sn3 -0.00098 0.00094 0.00265
Sn4 0.00020 -0.00196 -0.00200

H15 moved by 0.00454 -0.01430 0.00001
H1 0.00042 0.00116 0.00193
H2 -0.00131 0.00038 0.00072
H3 -0.00036 -0.00051 0.00016
H4 0.00106 -0.00012 -0.00019
H5 0.00106 0.00050 -0.00023
H6 0.00068 0.00760 -0.00315
H7 -0.00135 -0.00028 0.00018
H8 -0.00042 0.00030 0.00117
H9 -0.00015 0.00055 -0.00030
H10 -0.00184 -0.00361 0.00071
H11 -0.00160 -0.00024 0.00310
H12 -0.00175 0.00025 0.00030
H13 0.00525 -0.00037 -0.00249
H14 0.00047 -0.00090 -0.00023
H15 -0.00671 0.03272 -0.00901
H16 0.00115 0.00079 0.00156
H17 0.00158 0.00001 -0.00171
H18 0.00028 0.00176 0.00087
H19 0.00020 -0.00756 0.00330
H20 0.00426 0.00068 -0.00043
H21 -0.00122 -0.00476 -0.00077
H22 0.00040 -0.00031 -0.00174
H23 0.00024 -0.00258 0.00063
H24 -0.00009 -0.00169 0.00044
H25 -0.00011 -0.00207 0.00124
H26 0.00050 -0.00217 -0.00135
H27 -0.00089 -0.00026 -0.00025
Ca1 0.00019 0.00497 0.00191
Ca2 0.00589 -0.00966 -0.00010
Ca3 0.00028 -0.00944 0.00060
Ca4 -0.00338 0.01139 0.00019
Ca5 -0.00502 -0.01243 0.00465
Rb1 0.00024 -0.00142 -0.00054
Rb2 0.00015 -0.00020 -0.00055
Rb3 -0.00078 0.00032 -0.00109
Rb4 0.00023 0.00145 -0.00104
Rb5 0.00024 -0.00265 0.00023
Rb6 0.00146 0.00025 0.00034
Rb7 0.00004 0.00144 -0.00093
Rb8 -0.00020 -0.00007 0.00136
Rb9 -0.00027 -0.00013 0.00051
Sn1 0.00293 -0.00122 -0.00204
Sn2 -0.00082 -0.00084 0.00169
Sn3 -0.00112 0.00093 0.00238
Sn4 0.00021 -0.00196 -0.00203

H15 moved by -0.00015 -0.00341 0.01461
H1 0.00032 0.00109 0.00176
H2 -0.00119 0.00034 0.00086
H3 -0.00023 0.00026 0.00053
H4 0.00120 -0.00002 0.00025
H5 0.00090 0.00056 0.00018
H6 0.00065 0.00745 -0.00309
H7 -0.00145 -0.00032 0.00039
H8 -0.00062 0.00025 0.00173
H9 -0.00016 0.00014 0.00072
H10 0.00014 0.00005 -0.00256
H11 -0.00242 -0.00431 0.00374
H12 -0.00190 0.00047 0.00091
H13 -0.00249 0.00143 -0.00377
H14 0.00054 -0.00087 -0.00006
H15 0.02434 0.02469 -0.03568
H16 0.00066 -0.00089 0.00079
H17 -0.00159 0.00098 -0.00096
H18 -0.00075 0.00074 0.00231
H19 0.00023 -0.00739 0.00329
H20 0.00326 -0.00059 -0.00310
H21 0.00007 -0.00020 -0.00268
H22 0.00064 -0.00035 -0.00088
H23 0.00032 -0.00086 -0.00073
H24 -0.00056 -0.00239 -0.00042
H25 0.00030 -0.00227 0.00027
H26 0.00023 -0.00073 -0.00185
H27 -0.00073 -0.00021 0.00026
Ca1 -0.00006 0.00189 0.00285
Ca2 0.00290 -0.00274 0.00819
Ca3 -0.01112 -0.00624 0.01232
Ca4 0.00029 0.00478 0.00406
Ca5 -0.01263 -0.01176 0.01727
Rb1 -0.00101 -0.00062 -0.00261
Rb2 0.00016 -0.00002 -0.00138
Rb3 -0.00085 0.00055 -0.00113
Rb4 0.00027 0.00074 -0.00046
Rb5 0.00000 -0.00093 0.00172
Rb6 0.00144 0.00025 -0.00023
Rb7 0.00008 0.00146 -0.00154
Rb8 0.00002 -0.00124 0.00005
Rb9 -0.00028 0.00005 0.00007
Sn1 0.00308 -0.00122 -0.00228
Sn2 -0.00083 -0.00086 0.00127
Sn3 -0.00137 0.00087 0.00191
Sn4 0.00021 -0.00200 -0.00227

H15 moved by 0.00015 0.00341 -0.01461
H1 0.00058 0.00127 0.00223
H2 -0.00146 0.00046 0.00044
H3 -0.00043 -0.00008 0.00038
H4 0.00090 -0.00006 -0.00059
H5 0.00126 0.00047 -0.00066
H6 0.00071 0.00780 -0.00327
H7 -0.00122 -0.00023 -0.00014
H8 -0.00006 0.00046 -0.00014
H9 -0.00025 0.00019 -0.00099
H10 0.00046 -0.00038 0.00241
H11 0.00212 0.00457 -0.00312
H12 -0.00164 0.00024 -0.00015
H13 0.00255 -0.00105 0.00289
H14 0.00035 -0.00100 -0.00053
H15 -0.02648 -0.02412 0.03547
H16 -0.00083 0.00095 0.00044
H17 0.00056 -0.00148 0.00063
H18 0.00088 0.00029 -0.00200
H19 0.00016 -0.00777 0.00333
H20 -0.00235 0.00073 0.00240
H21 -0.00013 0.00028 0.00111
H22 0.00002 -0.00038 -0.00311
H23 0.00022 0.00099 0.00079
H24 0.00068 0.00156 0.00067
H25 -0.00018 0.00225 0.00013
H26 -0.00079 0.00086 0.00087
H27 -0.00108 -0.00026 -0.00077
Ca1 0.00018 0.00077 0.00002
Ca2 0.00179 0.00155 -0.00899
Ca3 0.00530 0.00258 -0.01077
Ca4 0.00140 -0.00013 -0.00454
Ca5 0.01299 0.00962 -0.01899
Rb1 0.00168 0.00043 0.00218
Rb2 0.00002 0.00033 0.00020
Rb3 -0.00062 -0.00017 -0.00001
Rb4 0.00021 0.00022 -0.00145
Rb5 0.00031 0.00024 -0.00193
Rb6 0.00150 0.00028 0.00104
Rb7 -0.00001 0.00140 -0.00015
Rb8 -0.00032 -0.00003 0.00106
Rb9 -0.00031 -0.00062 0.00173
Sn1 0.00263 -0.00125 -0.00137
Sn2 -0.00077 -0.00085 0.00191
Sn3 -0.00073 0.00100 0.00312
Sn4 0.00019 -0.00192 -0.00176

H16 moved by 0.01500 -0.00001 0.00001
H1 0.00045 0.00119 0.00200
H2 -0.00123 0.00040 0.00065
H3 -0.00037 0.00008 0.00045
H4 0.00100 -0.00004 -0.00023
H5 0.00108 0.00051 -0.00024
H6 0.00068 0.00762 -0.00318
H7 -0.00133 -0.00028 0.00011
H8 -0.00019 0.00014 0.00152
H9 -0.00019 -0.00010 -0.00065
H10 0.00275 -0.00079 -0.00109
H11 0.00846 0.00008 0.00006
H12 -0.00177 0.00030 0.00047
H13 -0.00149 0.00007 -0.00015
H14 0.00044 -0.00094 -0.00030
H15 0.00146 -0.00007 0.00040
H16 -0.04802 -0.01474 0.00216
H17 -0.00033 0.00140 -0.00010
H18 0.00004 0.00048 0.00014
H19 0.00020 -0.00758 0.00331
H20 0.00002 0.00080 -0.00118
H21 -0.00012 -0.00014 -0.00082
H22 0.00035 -0.00034 -0.00197
H23 0.00072 0.00186 0.00011
H24 0.00003 -0.00025 0.00009
H25 0.00002 0.00009 0.00018
H26 -0.00089 0.00079 0.00007
H27 -0.00091 -0.00023 -0.00026
Ca1 0.00026 0.00155 0.00186
Ca2 0.01729 0.00462 0.01117
Ca3 0.01436 0.00606 -0.01108
Ca4 0.00060 0.00148 -0.00024
Ca5 0.00006 -0.00108 -0.00093
Rb1 0.00031 -0.00007 -0.00013
Rb2 -0.00008 -0.00042 -0.00133
Rb3 0.00047 0.00031 -0.00061
Rb4 0.00202 -0.00019 -0.00097
Rb5 0.00150 -0.00028 -0.00021
Rb6 0.00147 0.00029 0.00048
Rb7 0.00005 0.00142 -0.00080
Rb8 -0.00019 -0.00064 0.00045
Rb9 -0.00029 -0.00030 0.00091
Sn1 0.00295 -0.00121 -0.00224
Sn2 -0.00074 -0.00082 0.00164
Sn3 -0.00108 0.00091 0.00254
Sn4 0.00021 -0.00196 -0.00201

H16 moved by -0.01500 0.00001 -0.00001
H1 0.00045 0.00118 0.00199
H2 -0.00142 0.00040 0.00065
H3 -0.00028 0.00010 0.00046
H4 0.00110 -0.00004 -0.00011
H5 0.00108 0.00052 -0.00024
H6 0.00068 0.00762 -0.00317
H7 -0.00134 -0.00028 0.00014
H8 -0.00049 0.00056 0.00007
H9 -0.00021 0.00043 0.00038
H10 -0.00216 0.00042 0.00094
H11 -0.00873 0.00023 0.00052
H12 -0.00177 0.00040 0.00029
H13 0.00162 0.00027 -0.00071
H14 0.00044 -0.00093 -0.00029
H15 -0.00294 0.00113 -0.00090
H16 0.04779 0.01471 0.00023
H17 -0.00073 -0.00190 -0.00022
H18 0.00007 0.00055 0.00019
H19 0.00020 -0.00758 0.00331
H20 0.00087 -0.00064 0.00045
H21 0.00006 0.00025 -0.00076
H22 0.00032 -0.00039 -0.00201
H23 -0.00016 -0.00174 -0.00004
H24 0.00008 -0.00060 0.00015
H25 0.00009 -0.00014 0.00020
H26 0.00034 -0.00067 -0.00106
H27 -0.00090 -0.00024 -0.00025
Ca1 -0.00014 0.00112 0.00104
Ca2 -0.01318 -0.00596 -0.01262
Ca3 -0.01947 -0.00924 0.01206
Ca4 0.00111 0.00315 -0.00022
Ca5 -0.00042 -0.00161 -0.00031
Rb1 0.00034 -0.00013 -0.00030
Rb2 0.00027 0.00073 0.00015
Rb3 -0.00196 0.00005 -0.00051
Rb4 -0.00149 0.00109 -0.00093
Rb5 -0.00127 -0.00042 -0.00015
Rb6 0.00147 0.00025 0.00033
Rb7 0.00002 0.00143 -0.00090
Rb8 -0.00011 -0.00064 0.00066
Rb9 -0.00030 -0.00027 0.00089
Sn1 0.00277 -0.00126 -0.00142
Sn2 -0.00086 -0.00090 0.00154
Sn3 -0.00102 0.00096 0.00249
Sn4 0.00020 -0.00197 -0.00202

H16 moved by -0.00454 0.01430 -0.00001
H1 0.00046 0.00119 0.00202
H2 -0.00127 0.00035 0.00043
H3 -0.00027 0.00003 0.00059
H4 0.00106 0.00027 -0.00012
H5 0.00108 0.00051 -0.00023
H6 0.00068 0.00764 -0.00319
H7 -0.00133 -0.00028 0.00011
H8 -0.00033 0.00028 0.00010
H9 -0.00059 -0.00025 0.00120
H10 -0.00062 -0.00114 0.00117
H11 -0.00262 -0.00267 0.00034
H12 -0.00175 0.00071 0.00020
H13 0.00037 -0.00191 -0.00180
H14 0.00043 -0.00095 -0.00032
H15 -0.00103 0.00008 -0.00150
H16 0.00034 -0.01971 0.00329
H17 0.00126 0.00233 -0.00121
H18 0.00005 0.00059 -0.00007
H19 0.00020 -0.00760 0.00332
H20 0.00049 0.00048 -0.00108
H21 -0.00005 0.00155 -0.00075
H22 0.00029 -0.00039 -0.00211
H23 0.00240 0.00259 0.00139
H24 0.00008 0.00006 0.00020
H25 0.00005 0.00039 0.00025
H26 -0.00012 0.00032 0.00031
H27 -0.00091 -0.00024 -0.00023
Ca1 0.00010 0.00056 -0.00018
Ca2 0.00243 0.00755 0.00099
Ca3 -0.00143 0.00676 -0.00202
Ca4 0.00087 -0.00025 -0.00020
Ca5 0.00006 -0.00256 0.00100
Rb1 0.00032 -0.00005 0.00000
Rb2 -0.00044 0.00003 -0.00211
Rb3 -0.00080 0.00247 -0.00017
Rb4 -0.00107 0.00272 -0.00085
Rb5 -0.00059 0.00089 -0.00024
Rb6 0.00147 0.00035 0.00028
Rb7 0.00003 0.00138 -0.00079
Rb8 -0.00008 -0.00049 0.00050
Rb9 -0.00030 -0.00033 0.00091
Sn1 0.00271 -0.00127 -0.00143
Sn2 -0.00084 -0.00102 0.00145
Sn3 -0.00099 0.00098 0.00256
Sn4 0.00020 -0.00194 -0.00202

H16 moved by 0.00454 -0.01430 0.00001
H1 0.00044 0.00117 0.00197
H2 -0.00138 0.00044 0.00087
H3 -0.00038 0.00016 0.00032
H4 0.00104 -0.00035 -0.00021
H5 0.00108 0.00052 -0.00025
H6 0.00068 0.00761 -0.00316
H7 -0.00135 -0.00028 0.00014
H8 -0.00035 0.00044 0.00148
H9 0.00019 0.00057 -0.00147
H10 0.00124 0.00080 -0.00133
H11 0.00235 0.00297 0.00026
H12 -0.00179 0.00000 0.00057
H13 -0.00026 0.00224 0.00092
H14 0.00045 -0.00092 -0.00027
H15 -0.00047 0.00097 0.00098
H16 -0.00060 0.01985 -0.00236
H17 -0.00228 -0.00283 0.00087
H18 0.00007 0.00044 0.00039
H19 0.00020 -0.00756 0.00330
H20 0.00042 -0.00034 0.00035
H21 -0.00001 -0.00144 -0.00084
H22 0.00038 -0.00035 -0.00187
H23 -0.00189 -0.00246 -0.00134
H24 0.00004 -0.00091 0.00003
H25 0.00007 -0.00044 0.00013
H26 -0.00045 -0.00019 -0.00130
H27 -0.00091 -0.00023 -0.00028
Ca1 0.00001 0.00210 0.00309
Ca2 0.00227 -0.00850 -0.00171
Ca3 -0.00428 -0.01049 0.00367
Ca4 0.00084 0.00488 -0.00024
Ca5 -0.00042 -0.00014 -0.00223
Rb1 0.00034 -0.00015 -0.00044
Rb2 0.00062 0.00030 0.00092
Rb3 -0.00067 -0.00210 -0.00097
Rb4 0.00173 -0.00205 -0.00101
Rb5 0.00072 -0.00138 -0.00008
Rb6 0.00147 0.00019 0.00053
Rb7 0.00004 0.00148 -0.00090
Rb8 -0.00022 -0.00079 0.00060
Rb9 -0.00030 -0.00024 0.00089
Sn1 0.00300 -0.00121 -0.00222
Sn2 -0.00076 -0.00069 0.00173
Sn3 -0.00111 0.00089 0.00247
Sn4 0.00021 -0.00198 -0.00202

H16 moved by -0.00015 -0.00341 0.01461
H1 0.00036 0.00113 0.00186
H2 -0.00129 0.00023 0.00123
H3 -0.00042 0.00040 0.00135
H4 0.00112 -0.00025 -0.00013
H5 0.00085 0.00060 0.00033
H6 0.00064 0.00746 -0.00314
H7 -0.00148 -0.00030 0.00043
H8 -0.00036 0.00001 0.00262
H9 -0.00106 0.00125 0.00061
H10 0.00065 0.00106 -0.00019
H11 -0.00012 0.00081 -0.00405
H12 -0.00181 0.00024 0.00032
H13 0.00038 -0.00027 0.00514
H14 0.00051 -0.00092 -0.00014
H15 -0.00142 -0.00046 -0.00011
H16 0.00464 0.00915 -0.03896
H17 -0.00065 -0.00099 -0.00242
H18 0.00021 0.00009 0.00137
H19 0.00024 -0.00740 0.00333
H20 0.00045 -0.00113 -0.00013
H21 -0.00010 -0.00027 -0.00170
H22 0.00070 -0.00027 -0.00072
H23 -0.00032 -0.00031 -0.00274
H24 0.00004 -0.00058 0.00031
H25 0.00011 -0.00013 0.00044
H26 -0.00033 0.00117 -0.00038
H27 -0.00069 -0.00016 0.00044
Ca1 0.00049 -0.00032 0.00100
Ca2 0.00894 0.00078 0.01655
Ca3 -0.01198 -0.00928 0.01855
Ca4 0.00087 0.00294 0.00115
Ca5 -0.00084 0.00118 -0.00165
Rb1 0.00057 0.00022 -0.00162
Rb2 -0.00080 -0.00135 -0.00111
Rb3 -0.00142 -0.00059 0.00175
Rb4 0.00083 -0.00043 0.00224
Rb5 0.00021 -0.00071 0.00300
Rb6 0.00143 0.00012 -0.00040
Rb7 0.00006 0.00160 -0.00163
Rb8 -0.00030 -0.00104 -0.00080
Rb9 -0.00029 -0.00025 -0.00005
Sn1 0.00340 -0.00099 -0.00307
Sn2 -0.00083 -0.00079 0.00163
Sn3 -0.00142 0.00079 0.00186
Sn4 0.00022 -0.00204 -0.00237

H16 moved by 0.00015 0.00341 -0.01461
H1 0.00054 0.00124 0.00213
H2 -0.00137 0.00056 0.00008
H3 -0.00023 -0.00022 -0.00045
H4 0.00097 0.00016 -0.00021
H5 0.00131 0.00043 -0.00081
H6 0.00072 0.00779 -0.00321
H7 -0.00120 -0.00025 -0.00018
H8 -0.00031 0.00069 -0.00102
H9 0.00064 -0.00091 -0.00088
H10 -0.00007 -0.00142 0.00004
H11 -0.00014 -0.00050 0.00465
H12 -0.00173 0.00046 0.00043
H13 -0.00027 0.00061 -0.00613
H14 0.00038 -0.00095 -0.00045
H15 -0.00004 0.00151 -0.00040
H16 -0.00497 -0.00907 0.04061
H17 -0.00041 0.00048 0.00211
H18 -0.00010 0.00095 -0.00104
H19 0.00016 -0.00776 0.00329
H20 0.00045 0.00128 -0.00059
H21 0.00004 0.00039 0.00013
H22 -0.00004 -0.00046 -0.00325
H23 0.00087 0.00045 0.00281
H24 0.00008 -0.00027 -0.00007
H25 0.00000 0.00009 -0.00005
H26 -0.00024 -0.00104 -0.00060
H27 -0.00112 -0.00031 -0.00095
Ca1 -0.00038 0.00299 0.00188
Ca2 -0.00468 -0.00201 -0.01762
Ca3 0.00691 0.00599 -0.01731
Ca4 0.00084 0.00168 -0.00162
Ca5 0.00049 -0.00390 0.00040
Rb1 0.00008 -0.00043 0.00118
Rb2 0.00098 0.00165 -0.00005
Rb3 -0.00017 0.00087 -0.00270
Rb4 -0.00032 0.00135 -0.00414
Rb5 0.00005 -0.00003 -0.00336
Rb6 0.00151 0.00041 0.00120
Rb7 0.00001 0.00126 -0.00007
Rb8 0.00000 -0.00023 0.00190
Rb9 -0.00030 -0.00032 0.00185
Sn1 0.00232 -0.00149 -0.00059
Sn2 -0.00077 -0.00093 0.00155
Sn3 -0.00069 0.00108 0.00317
Sn4 0.00019 -0.00188 -0.00167

H17 moved by 0.01500 -0.00001 0.00001
H1 0.00045 0.00119 0.00200
H2 -0.00132 0.00042 0.00064
H3 -0.00032 0.00012 0.00037
H4 0.00127 0.00001 0.00017
H5 0.00109 0.00052 -0.00026
H6 0.00068 0.00762 -0.00317
H7 -0.00134 -0.00028 0.00012
H8 -0.00036 0.00035 0.00080
H9 -0.00009 0.00018 -0.00013
H10 0.00014 0.00005 -0.00001
H11 0.00017 -0.00103 0.00017
H12 -0.00151 0.00025 -0.00008
H13 0.00039 0.00030 -0.00051
H14 0.00044 -0.00094 -0.00030
H15 0.00042 -0.00133 -0.00179
H16 0.00012 0.00194 0.00095
H17 -0.01341 -0.00102 0.00079
H18 0.00011 0.00056 0.00010
H19 0.00020 -0.00757 0.00331
H20 -0.00222 0.00062 0.00291
H21 0.00294 0.00047 -0.00126
H22 0.00033 -0.00037 -0.00200
H23 -0.00078 0.00021 0.00011
H24 0.00002 -0.00058 -0.00014
H25 0.00008 -0.00009 0.00019
H26 -0.00013 0.00027 -0.00052
H27 -0.00091 -0.00024 -0.00028
Ca1 0.00015 0.00134 0.00147
Ca2 0.00156 -0.00032 -0.00088
Ca3 0.00400 -0.00200 0.00139
Ca4 0.00647 0.00300 0.00002
Ca5 -0.00234 -0.00177 -0.00248
Rb1 0.00039 -0.00017 -0.00018
Rb2 0.00115 0.00019 -0.00061
Rb3 -0.00083 0.00016 -0.00059
Rb4 -0.00065 0.00091 -0.00094
Rb5 0.00163 -0.00060 -0.00086
Rb6 0.00149 0.00026 0.00042
Rb7 0.00001 0.00143 -0.00084
Rb8 -0.00015 -0.00064 0.00065
Rb9 -0.00029 -0.00027 0.00093
Sn1 0.00290 -0.00129 -0.00182
Sn2 -0.00109 -0.00083 0.00164
Sn3 -0.00105 0.00093 0.00252
Sn4 0.00021 -0.00196 -0.00200

H17 moved by -0.01500 0.00001 -0.00001
H1 0.00045 0.00118 0.00199
H2 -0.00133 0.00037 0.00066
H3 -0.00034 0.00006 0.00053
H4 0.00083 -0.00009 -0.00050
H5 0.00107 0.00052 -0.00022
H6 0.00068 0.00763 -0.00318
H7 -0.00134 -0.00028 0.00013
H8 -0.00031 0.00036 0.00078
H9 -0.00031 0.00015 -0.00012
H10 0.00044 -0.00040 -0.00014
H11 -0.00045 0.00134 0.00043
H12 -0.00203 0.00045 0.00084
H13 -0.00027 0.00005 -0.00042
H14 0.00045 -0.00093 -0.00029
H15 -0.00190 0.00236 0.00126
H16 -0.00028 -0.00190 0.00030
H17 0.01232 0.00048 -0.00134
H18 0.00000 0.00048 0.00022
H19 0.00020 -0.00758 0.00331
H20 0.00315 -0.00046 -0.00360
H21 -0.00301 -0.00034 -0.00034
H22 0.00033 -0.00036 -0.00198
H23 0.00131 -0.00012 -0.00004
H24 0.00011 -0.00027 0.00038
H25 0.00002 0.00004 0.00020
H26 -0.00045 -0.00016 -0.00046
H27 -0.00090 -0.00023 -0.00023
Ca1 -0.00003 0.00132 0.00143
Ca2 0.00308 -0.00067 0.00006
Ca3 -0.00968 -0.00155 0.00028
Ca4 -0.00474 0.00166 -0.00046
Ca5 0.00197 -0.00092 0.00128
Rb1 0.00027 -0.00003 -0.00026
Rb2 -0.00096 0.00011 -0.00058
Rb3 -0.00063 0.00023 -0.00056
Rb4 0.00113 0.00003 -0.00098
Rb5 -0.00136 -0.00018 0.00058
Rb6 0.00145 0.00027 0.00039
Rb7 0.00005 0.00142 -0.00086
Rb8 -0.00014 -0.00064 0.00045
Rb9 -0.00030 -0.00030 0.00087
Sn1 0.00281 -0.00118 -0.00183
Sn2 -0.00051 -0.00089 0.00154
Sn3 -0.00105 0.00094 0.00251
Sn4 0.00019 -0.00196 -0.00203

H17 moved by -0.00454 0.01430 -0.00001
H1 0.00044 0.00118 0.00198
H2 -0.00133 0.00047 0.00060
H3 -0.00031 0.00038 0.00046
H4 0.00120 -0.00010 0.00015
H5 0.00109 0.00052 -0.00028
H6 0.00068 0.00763 -0.00317
H7 -0.00133 -0.00028 0.00010
H8 -0.00025 0.00054 0.00043
H9 -0.00022 0.00012 -0.00055
H10 -0.00044 0.00212 0.00047
H11 -0.00192 0.00332 0.00029
H12 -0.00215 0.00038 0.00108
H13 0.00080 0.00041 0.00104
H14 0.00045 -0.00093 -0.00029
H15 -0.00228 0.00045 0.00125
H16 0.00143 0.00253 0.00054
H17 0.00261 -0.03628 -0.00535
H18 0.00009 0.00023 0.00032
H19 0.00020 -0.00758 0.00331
H20 0.00169 -0.00212 -0.00049
H21 -0.00033 -0.00009 -0.00149
H22 0.00029 -0.00041 -0.00213
H23 0.00108 0.00571 -0.00104
H24 -0.00043 -0.00070 -0.00067
H25 0.00057 -0.00038 -0.00066
H26 -0.00020 0.00152 -0.00099
H27 -0.00092 -0.00023 -0.00030
Ca1 -0.00028 -0.00033 0.00186
Ca2 0.00259 -0.00349 -0.00085
Ca3 -0.00464 0.01566 0.00686
Ca4 -0.00068 0.00958 -0.00151
Ca5 0.00030 0.00104 -0.00013
Rb1 0.00035 0.00012 -0.00052
Rb2 -0.00022 0.00145 0.00018
Rb3 -0.00072 -0.00087 -0.00056
Rb4 0.00085 -0.00193 -0.00148
Rb5 -0.00036 0.00301 -0.00007
Rb6 0.00147 0.00029 0.00056
Rb7 0.00004 0.00137 -0.00086
Rb8 -0.00014 -0.00093 0.00049
Rb9 -0.00030 -0.00027 0.00112
Sn1 0.00279 -0.00129 -0.00155
Sn2 -0.00073 -0.00082 0.00127
Sn3 -0.00101 0.00096 0.00258
Sn4 0.00020 -0.00197 -0.00199

H17 moved by 0.00454 -0.01430 0.00001
H1 0.00045 0.00119 0.00201
H2 -0.00132 0.00032 0.00071
H3 -0.00035 -0.00019 0.00044
H4 0.00089 0.00001 -0.00049
H5 0.00106 0.00051 -0.00020
H6 0.00068 0.00762 -0.00318
H7 -0.00135 -0.00028 0.00015
H8 -0.00042 0.00017 0.00116
H9 -0.00018 0.00022 0.00027
H10 0.00103 -0.00248 -0.00063
H11 0.00167 -0.00302 0.00030
H12 -0.00139 0.00032 -0.00031
H13 -0.00069 -0.00005 -0.00198
H14 0.00044 -0.00095 -0.00030
H15 0.00081 0.00062 -0.00175
H16 -0.00161 -0.00246 0.00071
H17 -0.00371 0.03653 0.00584
H18 0.00003 0.00081 0.00000
H19 0.00020 -0.00758 0.00332
H20 -0.00079 0.00229 -0.00014
H21 0.00026 0.00019 -0.00008
H22 0.00037 -0.00032 -0.00185
H23 -0.00052 -0.00554 0.00108
H24 0.00055 -0.00016 0.00090
H25 -0.00045 0.00032 0.00105
H26 -0.00037 -0.00141 0.00000
H27 -0.00089 -0.00024 -0.00021
Ca1 0.00040 0.00301 0.00104
Ca2 0.00204 0.00247 0.00004
Ca3 -0.00110 -0.02033 -0.00589
Ca4 0.00247 -0.00470 0.00080
Ca5 -0.00067 -0.00374 -0.00112
Rb1 0.00031 -0.00033 0.00009
Rb2 0.00040 -0.00115 -0.00135
Rb3 -0.00075 0.00125 -0.00061
Rb4 -0.00035 0.00289 -0.00045
Rb5 0.00063 -0.00377 -0.00029
Rb6 0.00147 0.00025 0.00024
Rb7 0.00003 0.00149 -0.00083
Rb8 -0.00015 -0.00035 0.00062
Rb9 -0.00029 -0.00031 0.00069
Sn1 0.00293 -0.00118 -0.00210
Sn2 -0.00088 -0.00090 0.00191
Sn3 -0.00109 0.00091 0.00245
Sn4 0.00020 -0.00195 -0.00204

H17 moved by -0.00015 -0.00341 0.01461
H1 0.00036 0.00113 0.00187
H2 -0.00115 0.00038 0.00079
H3 -0.00032 -0.00003 0.00118
H4 0.00148 0.00026 0.00045
H5 0.00082 0.00055 0.00041
H6 0.00065 0.00745 -0.00313
H7 -0.00147 -0.00029 0.00044
H8 -0.00055 0.00024 0.00117
H9 -0.00021 -0.00034 0.00031
H10 -0.00009 -0.00009 -0.00073
H11 0.00051 -0.00173 -0.00229
H12 -0.00231 0.00074 0.00116
H13 0.00019 0.00097 -0.00112
H14 0.00050 -0.00094 -0.00015
H15 -0.00149 0.00197 -0.00099
H16 -0.00041 -0.00176 -0.00190
H17 0.00077 0.00289 -0.02873
H18 0.00011 0.00080 0.00114
H19 0.00024 -0.00739 0.00333
H20 0.00091 0.00244 0.00652
H21 -0.00069 -0.00060 -0.00159
H22 0.00067 -0.00035 -0.00067
H23 0.00007 -0.00108 -0.00249
H24 0.00075 -0.00098 0.00117
H25 -0.00065 -0.00039 0.00138
H26 -0.00054 -0.00189 -0.00074
H27 -0.00066 -0.00021 0.00055
Ca1 0.00028 0.00242 0.00124
Ca2 0.00216 -0.00022 0.00235
Ca3 -0.00247 -0.00152 0.01292
Ca4 0.00176 0.00294 0.00939
Ca5 -0.00177 -0.00217 -0.00197
Rb1 0.00041 -0.00036 -0.00133
Rb2 0.00010 0.00048 -0.00016
Rb3 -0.00076 0.00048 0.00000
Rb4 0.00030 0.00032 0.00089
Rb5 0.00043 -0.00159 0.00429
Rb6 0.00143 0.00042 -0.00056
Rb7 0.00007 0.00134 -0.00170
Rb8 -0.00017 -0.00061 -0.00049
Rb9 -0.00031 -0.00019 -0.00034
Sn1 0.00301 -0.00150 -0.00202
Sn2 -0.00085 -0.00091 0.00077
Sn3 -0.00138 0.00089 0.00180
Sn4 0.00022 -0.00195 -0.00238

H17 moved by 0.00015 0.00341 -0.01461
H1 0.00054 0.00124 0.00212
H2 -0.00151 0.00041 0.00052
H3 -0.00034 0.00022 -0.00028
H4 0.00062 -0.00034 -0.00079
H5 0.00134 0.00048 -0.00088
H6 0.00071 0.00780 -0.00323
H7 -0.00121 -0.00026 -0.00018
H8 -0.00013 0.00047 0.00042
H9 -0.00019 0.00067 -0.00059
H10 0.00068 -0.00025 0.00059
H11 -0.00078 0.00206 0.00287
H12 -0.00124 -0.00004 -0.00040
H13 -0.00007 -0.00062 0.00022
H14 0.00039 -0.00093 -0.00044
H15 0.00001 -0.00091 0.00050
H16 0.00024 0.00184 0.00313
H17 -0.00194 -0.00383 0.02886
H18 0.00000 0.00023 -0.00081
H19 0.00015 -0.00777 0.00329
H20 -0.00001 -0.00232 -0.00731
H21 0.00063 0.00071 0.00003
H22 -0.00001 -0.00039 -0.00331
H23 0.00046 0.00117 0.00257
H24 -0.00064 0.00013 -0.00093
H25 0.00077 0.00034 -0.00099
H26 -0.00002 0.00204 -0.00023
H27 -0.00115 -0.00026 -0.00105
Ca1 -0.00017 0.00024 0.00164
Ca2 0.00247 -0.00079 -0.00318
Ca3 -0.00323 -0.00213 -0.01126
Ca4 0.00008 0.00219 -0.01053
Ca5 0.00142 -0.00052 0.00071
Rb1 0.00024 0.00016 0.00089
Rb2 0.00009 -0.00022 -0.00082
Rb3 -0.00071 -0.00010 -0.00114
Rb4 0.00018 0.00065 -0.00279
Rb5 -0.00017 0.00084 -0.00463
Rb6 0.00151 0.00012 0.00136
Rb7 0.00000 0.00151 0.00000
Rb8 -0.00013 -0.00067 0.00159
Rb9 -0.00028 -0.00038 0.00214
Sn1 0.00270 -0.00097 -0.00163
Sn2 -0.00075 -0.00081 0.00241
Sn3 -0.00072 0.00098 0.00323
Sn4 0.00018 -0.00197 -0.00165

H18 moved by 0.01500 -0.00001 0.00001
H1 0.00123 0.00090 0.00097
H2 -0.00133 0.00039 0.00066
H3 -0.00008 0.00001 0.00048
H4 0.00105 -0.00004 -0.00016
H5 0.00102 0.00058 -0.00011
H6 0.00081 0.00776 -0.00338
H7 -0.00107 -0.00016 0.00001
H8 -0.00034 0.00036 0.00081
H9 -0.00021 0.00017 -0.00013
H10 0.00043 -0.00013 -0.00025
H11 -0.00009 0.00020 0.00026
H12 -0.00178 0.00035 0.00039
H13 -0.00017 -0.00048 0.00119
H14 0.00030 -0.00019 0.00139
H15 -0.00108 0.00019 -0.00117
H16 -0.00010 0.00001 0.00078
H17 -0.00047 -0.00020 -0.00009
H18 -0.01544 0.00185 -0.00392
H19 0.00018 -0.00772 0.00341
H20 0.00084 0.00020 0.00028
H21 -0.00033 0.00031 -0.00081
H22 0.00102 -0.00055 -0.00217
H23 0.00028 0.00004 0.00003
H24 0.00005 0.00042 0.00106
H25 -0.00004 -0.00202 -0.00136
H26 -0.00023 -0.00017 -0.00068
H27 -0.00101 -0.00021 -0.00027
Ca1 0.00053 0.00168 0.00161
Ca2 0.00278 -0.00070 -0.00009
Ca3 -0.00342 -0.00188 0.00077
Ca4 0.00025 0.00226 0.00001
Ca5 0.00621 -0.00058 0.00127
Rb1 0.00514 -0.00054 0.00025
Rb2 0.00009 0.00015 -0.00061
Rb3 -0.00073 0.00020 -0.00061
Rb4 0.00023 0.00049 -0.00099
Rb5 0.00018 -0.00037 -0.00017
Rb6 0.00146 0.00026 0.00040
Rb7 0.00017 0.00151 -0.00097
Rb8 0.00102 -0.00081 0.00063
Rb9 0.00131 -0.00041 0.00088
Sn1 0.00286 -0.00124 -0.00182
Sn2 -0.00081 -0.00086 0.00159
Sn3 -0.00110 0.00078 0.00267
Sn4 0.00036 -0.00182 -0.00202

H18 moved by -0.01500 0.00001 -0.00001
H1 -0.00035 0.00147 0.00301
H2 -0.00133 0.00040 0.00065
H3 -0.00058 0.00016 0.00042
H4 0.00104 -0.00004 -0.00018
H5 0.00114 0.00045 -0.00037
H6 0.00055 0.00749 -0.00298
H7 -0.00160 -0.00039 0.00024
H8 -0.00034 0.00035 0.00078
H9 -0.00020 0.00016 -0.00014
H10 0.00016 -0.00023 0.00010
H11 -0.00017 0.00011 0.00034
H12 -0.00176 0.00035 0.00037
H13 0.00026 0.00083 -0.00212
H14 0.00060 -0.00168 -0.00199
H15 -0.00038 0.00088 0.00067
H16 -0.00007 0.00005 0.00047
H17 -0.00058 -0.00030 -0.00023
H18 0.01560 -0.00067 0.00441
H19 0.00022 -0.00744 0.00322
H20 0.00005 -0.00005 -0.00099
H21 0.00028 -0.00020 -0.00077
H22 -0.00036 -0.00018 -0.00183
H23 0.00026 0.00008 0.00003
H24 0.00006 -0.00127 -0.00082
H25 0.00017 0.00198 0.00175
H26 -0.00034 0.00029 -0.00031
H27 -0.00080 -0.00026 -0.00023
Ca1 -0.00041 0.00099 0.00128
Ca2 0.00185 -0.00032 -0.00072
Ca3 -0.00227 -0.00176 0.00083
Ca4 0.00146 0.00237 -0.00047
Ca5 -0.00661 -0.00220 -0.00269
Rb1 -0.00447 0.00027 -0.00067
Rb2 0.00010 0.00016 -0.00057
Rb3 -0.00074 0.00018 -0.00055
Rb4 0.00025 0.00047 -0.00092
Rb5 0.00008 -0.00038 -0.00019
Rb6 0.00148 0.00027 0.00040
Rb7 -0.00010 0.00135 -0.00073
Rb8 -0.00132 -0.00047 0.00048
Rb9 -0.00190 -0.00017 0.00093
Sn1 0.00285 -0.00123 -0.00184
Sn2 -0.00080 -0.00086 0.00160
Sn3 -0.00100 0.00109 0.00238
Sn4 0.00004 -0.00210 -0.00201

H18 moved by -0.00454 0.01430 -0.00001
H1 -0.00013 0.00226 0.00142
H2 -0.00132 0.00039 0.00065
H3 -0.00037 0.00186 0.00022
H4 0.00107 -0.00004 -0.00011
H5 0.00121 0.00085 -0.00008
H6 0.00061 0.00717 -0.00296
H7 -0.00135 -0.00033 -0.00007
H8 -0.00030 0.00032 0.00072
H9 -0.00020 0.00015 -0.00010
H10 0.00023 0.00033 -0.00031
H11 -0.00015 0.00011 0.00017
H12 -0.00179 0.00034 0.00045
H13 -0.00111 -0.00007 -0.00445
H14 0.00128 -0.00115 0.00108
H15 -0.00124 -0.00080 -0.00010
H16 -0.00011 0.00010 0.00017
H17 -0.00050 -0.00054 0.00003
H18 0.00592 -0.01910 -0.00853
H19 0.00019 -0.00705 0.00324
H20 0.00121 -0.00083 -0.00020
H21 -0.00007 0.00046 -0.00014
H22 -0.00004 -0.00045 -0.00281
H23 0.00023 0.00041 0.00012
H24 0.00074 0.00100 0.00099
H25 -0.00143 0.00311 0.00292
H26 -0.00052 0.00127 -0.00066
H27 -0.00106 0.00010 0.00008
Ca1 -0.00002 -0.00170 0.00166
Ca2 0.00178 -0.00118 0.00077
Ca3 -0.00219 -0.00098 0.00124
Ca4 0.00119 0.00212 -0.00165
Ca5 -0.00169 0.00978 0.00696
Rb1 -0.00121 0.00387 -0.00010
Rb2 0.00010 0.00017 -0.00064
Rb3 -0.00074 0.00016 -0.00057
Rb4 0.00025 0.00028 -0.00099
Rb5 0.00011 -0.00017 -0.00037
Rb6 0.00147 0.00016 0.00042
Rb7 0.00007 0.00168 -0.00129
Rb8 -0.00055 -0.00190 0.00074
Rb9 -0.00074 0.00095 0.00128
Sn1 0.00279 -0.00116 -0.00184
Sn2 -0.00079 -0.00084 0.00155
Sn3 -0.00096 0.00088 0.00326
Sn4 0.00014 -0.00200 -0.00214

H18 moved by 0.00454 -0.01430 0.00001
H1 0.00103 0.00010 0.00256
H2 -0.00134 0.00040 0.00065
H3 -0.00028 -0.00167 0.00068
H4 0.00103 -0.00004 -0.00023
H5 0.00095 0.00018 -0.00040
H6 0.00075 0.00807 -0.00340
H7 -0.00133 -0.00023 0.00032
H8 -0.00037 0.00039 0.00087
H9 -0.00021 0.00019 -0.00017
H10 0.00036 -0.00069 0.00016
H11 -0.00012 0.00020 0.00043
H12 -0.00175 0.00036 0.00031
H13 0.00122 0.00044 0.00354
H14 -0.00040 -0.00072 -0.00167
H15 -0.00023 0.00186 -0.00042
H16 -0.00006 -0.00004 0.00108
H17 -0.00054 0.00005 -0.00035
H18 -0.00587 0.02014 0.00883
H19 0.00021 -0.00811 0.00338
H20 -0.00032 0.00097 -0.00054
H21 0.00002 -0.00036 -0.00144
H22 0.00070 -0.00028 -0.00116
H23 0.00031 -0.00029 -0.00005
H24 -0.00062 -0.00186 -0.00075
H25 0.00153 -0.00315 -0.00249
H26 -0.00005 -0.00115 -0.00031
H27 -0.00075 -0.00058 -0.00060
Ca1 0.00014 0.00436 0.00121
Ca2 0.00286 0.00016 -0.00159
Ca3 -0.00351 -0.00267 0.00037
Ca4 0.00052 0.00253 0.00119
Ca5 0.00136 -0.01250 -0.00807
Rb1 0.00192 -0.00407 -0.00033
Rb2 0.00009 0.00014 -0.00055
Rb3 -0.00073 0.00022 -0.00058
Rb4 0.00024 0.00068 -0.00092
Rb5 0.00016 -0.00058 0.00001
Rb6 0.00147 0.00038 0.00038
Rb7 0.00000 0.00117 -0.00041
Rb8 0.00025 0.00045 0.00035
Rb9 0.00015 -0.00135 0.00043
Sn1 0.00292 -0.00132 -0.00182
Sn2 -0.00081 -0.00087 0.00163
Sn3 -0.00114 0.00099 0.00177
Sn4 0.00026 -0.00192 -0.00188

H18 moved by -0.00015 -0.00341 0.01461
H1 -0.00060 0.00004 0.00023
H2 -0.00113 0.00033 0.00100
H3 -0.00035 -0.00019 -0.00149
H4 0.00134 -0.00005 0.00055
H5 0.00085 0.00053 0.00008
H6 0.00057 0.00734 -0.00284
H7 -0.00152 -0.00063 0.00056
H8 -0.00066 0.00031 0.00202
H9 -0.00018 0.00025 0.00085
H10 0.00042 -0.00077 0.00008
H11 -0.00018 -0.00013 0.00153
H12 -0.00205 0.00041 0.00121
H13 0.00218 -0.00147 0.00263
H14 0.00215 0.00104 0.00248
H15 -0.00131 -0.00007 0.00171
H16 -0.00011 -0.00023 0.00187
H17 -0.00059 -0.00003 0.00079
H18 -0.00418 -0.00543 -0.03764
H19 0.00028 -0.00739 0.00300
H20 0.00195 0.00030 -0.00015
H21 -0.00060 0.00149 -0.00033
H22 0.00080 -0.00038 -0.00138
H23 0.00028 -0.00001 0.00071
H24 0.00053 0.00079 -0.00147
H25 -0.00024 0.00121 -0.00177
H26 -0.00039 -0.00024 -0.00086
H27 -0.00074 -0.00042 -0.00018
Ca1 -0.00023 0.00178 0.00322
Ca2 0.00272 0.00104 -0.00217
Ca3 -0.00307 -0.00161 -0.00088
Ca4 0.00082 0.00154 -0.00045
Ca5 0.00139 0.00381 0.02564
Rb1 -0.00024 -0.00068 0.00482
Rb2 0.00011 0.00012 -0.00166
Rb3 -0.00075 0.00031 -0.00170
Rb4 0.00023 0.00055 -0.00207
Rb5 0.00008 -0.00059 -0.00169
Rb6 0.00144 0.00036 -0.00049
Rb7 0.00023 0.00136 -0.00243
Rb8 0.00001 -0.00095 0.00435
Rb9 -0.00029 -0.00097 0.00398
Sn1 0.00314 -0.00123 -0.00251
Sn2 -0.00086 -0.00094 0.00114
Sn3 -0.00156 0.00130 0.00202
Sn4 0.00034 -0.00180 -0.00230

H18 moved by 0.00015 0.00341 -0.01461
H1 0.00153 0.00236 0.00378
H2 -0.00152 0.00046 0.00030
H3 -0.00031 0.00038 0.00240
H4 0.00076 -0.00003 -0.00089
H5 0.00131 0.00050 -0.00056
H6 0.00079 0.00790 -0.00351
H7 -0.00116 0.00008 -0.00030
H8 -0.00002 0.00040 -0.00044
H9 -0.00023 0.00009 -0.00113
H10 0.00017 0.00040 -0.00024
H11 -0.00009 0.00045 -0.00093
H12 -0.00149 0.00030 -0.00045
H13 -0.00205 0.00181 -0.00354
H14 -0.00131 -0.00298 -0.00313
H15 -0.00016 0.00113 -0.00221
H16 -0.00007 0.00029 -0.00062
H17 -0.00045 -0.00046 -0.00112
H18 0.00416 0.00577 0.03703
H19 0.00012 -0.00777 0.00362
H20 -0.00104 -0.00015 -0.00059
H21 0.00054 -0.00136 -0.00125
H22 -0.00013 -0.00035 -0.00259
H23 0.00026 0.00013 -0.00065
H24 -0.00041 -0.00164 0.00169
H25 0.00036 -0.00128 0.00212
H26 -0.00018 0.00036 -0.00013
H27 -0.00107 -0.00006 -0.00033
Ca1 0.00035 0.00090 -0.00031
Ca2 0.00192 -0.00203 0.00134
Ca3 -0.00263 -0.00204 0.00249
Ca4 0.00089 0.00308 0.00002
Ca5 -0.00161 -0.00591 -0.02578
Rb1 0.00090 0.00048 -0.00527
Rb2 0.00007 0.00019 0.00047
Rb3 -0.00072 0.00007 0.00054
Rb4 0.00026 0.00041 0.00016
Rb5 0.00019 -0.00015 0.00132
Rb6 0.00150 0.00018 0.00130
Rb7 -0.00017 0.00150 0.00075
Rb8 -0.00031 -0.00033 -0.00325
Rb9 -0.00031 0.00054 -0.00226
Sn1 0.00258 -0.00124 -0.00115
Sn2 -0.00074 -0.00077 0.00204
Sn3 -0.00054 0.00056 0.00300
Sn4 0.00006 -0.00212 -0.00174

H19 moved by 0.01500 -0.00001 0.00001
H1 0.00099 0.00112 0.00181
H2 -0.00133 0.00040 0.00066
H3 -0.00048 -0.00028 0.00106
H4 0.00107 -0.00004 -0.00013
H5 0.00172 0.00025 -0.00051
H6 0.00603 0.02097 -0.00796
H7 -0.00117 -0.00007 0.00018
H8 -0.00035 0.00035 0.00084
H9 -0.00021 0.00017 -0.00009
H10 0.00031 -0.00016 -0.00001
H11 -0.00013 0.00016 0.00035
H12 -0.00178 0.00036 0.00042
H13 0.00004 0.00018 -0.00044
H14 0.00115 -0.00086 -0.00002
H15 -0.00074 0.00053 -0.00022
H16 -0.00009 0.00003 0.00067
H17 -0.00052 -0.00025 -0.00011
H18 0.00004 0.00050 0.00023
H19 -0.00814 -0.02208 0.00509
H20 0.00045 0.00009 -0.00031
H21 -0.00003 0.00004 -0.00075
H22 0.00040 -0.00040 -0.00200
H23 0.00027 0.00006 0.00007
H24 0.00008 -0.00046 0.00013
H25 0.00004 -0.00004 0.00019
H26 -0.00032 0.00006 -0.00047
H27 -0.00018 0.00103 0.00044
Ca1 0.00010 0.00142 0.00132
Ca2 0.00231 -0.00051 -0.00047
Ca3 -0.00285 -0.00183 0.00073
Ca4 0.00085 0.00231 -0.00028
Ca5 -0.00017 -0.00136 -0.00065
Rb1 0.00045 -0.00012 0.00062
Rb2 0.00009 0.00015 -0.00065
Rb3 -0.00073 0.00019 -0.00062
Rb4 0.00024 0.00049 -0.00102
Rb5 0.00013 -0.00038 -0.00024
Rb6 0.00147 0.00028 0.00036
Rb7 0.00051 0.00143 -0.00023
Rb8 -0.00071 -0.00081 0.00112
Rb9 -0.00025 -0.00022 0.00104
Sn1 0.00286 -0.00121 -0.00189
Sn2 -0.00080 -0.00087 0.00157
Sn3 -0.00028 0.00095 0.00245
Sn4 -0.00034 -0.00157 -0.00226

H19 moved by -0.01500 0.00001 -0.00001
H1 -0.00008 0.00126 0.00219
H2 -0.00132 0.00039 0.00065
H3 -0.00018 0.00046 -0.00016
H4 0.00103 -0.00004 -0.00021
H5 0.00044 0.00078 0.00003
H6 -0.00409 0.00362 -0.00168
H7 -0.00150 -0.00048 0.00008
H8 -0.00033 0.00036 0.00075
H9 -0.00020 0.00016 -0.00018
H10 0.00029 -0.00019 -0.00014
H11 -0.00013 0.00016 0.00025
H12 -0.00175 0.00035 0.00034
H13 0.00007 0.00017 -0.00049
H14 -0.00023 -0.00102 -0.00058
H15 -0.00074 0.00053 -0.00028
H16 -0.00009 0.00003 0.00058
H17 -0.00052 -0.00025 -0.00021
H18 0.00007 0.00053 0.00008
H19 0.00792 -0.00243 0.00483
H20 0.00045 0.00007 -0.00041
H21 -0.00003 0.00008 -0.00083
H22 0.00027 -0.00034 -0.00198
H23 0.00027 0.00006 -0.00001
H24 0.00003 -0.00039 0.00011
H25 0.00007 -0.00001 0.00020
H26 -0.00025 0.00005 -0.00051
H27 -0.00163 -0.00151 -0.00095
Ca1 0.00002 0.00125 0.00158
Ca2 0.00233 -0.00050 -0.00035
Ca3 -0.00285 -0.00182 0.00087
Ca4 0.00086 0.00232 -0.00017
Ca5 -0.00018 -0.00134 -0.00060
Rb1 0.00019 -0.00007 -0.00104
Rb2 0.00009 0.00016 -0.00054
Rb3 -0.00073 0.00019 -0.00053
Rb4 0.00024 0.00048 -0.00090
Rb5 0.00013 -0.00037 -0.00013
Rb6 0.00147 0.00026 0.00045
Rb7 -0.00044 0.00143 -0.00148
Rb8 0.00042 -0.00047 -0.00002
Rb9 -0.00034 -0.00035 0.00076
Sn1 0.00285 -0.00126 -0.00176
Sn2 -0.00081 -0.00085 0.00161
Sn3 -0.00184 0.00091 0.00258
Sn4 0.00076 -0.00234 -0.00177

H19 moved by -0.00454 0.01430 -0.00001
H1 0.00069 0.00092 0.00182
H2 -0.00133 0.00042 0.00068
H3 -0.00036 -0.00009 -0.00018
H4 0.00109 -0.00003 -0.00008
H5 0.00092 0.00065 -0.00033
H6 0.00410 0.40708 -0.13865
H7 -0.00187 -0.00070 0.00002
H8 -0.00044 0.00038 0.00106
H9 -0.00019 0.00017 0.00002
H10 0.00030 -0.00021 0.00001
H11 -0.00014 0.00013 0.00049
H12 -0.00180 0.00038 0.00045
H13 0.00006 0.00011 -0.00024
H14 -0.00006 -0.00064 -0.00014
H15 -0.00074 0.00051 -0.00008
H16 -0.00009 0.00001 0.00079
H17 -0.00052 -0.00025 0.00002
H18 -0.00008 0.00102 0.00044
H19 -0.00403 -0.40827 0.13726
H20 0.00041 0.00018 -0.00009
H21 -0.00003 0.00010 -0.00069
H22 0.00018 -0.00015 -0.00252
H23 0.00027 0.00007 0.00017
H24 0.00005 -0.00036 0.00012
H25 0.00008 0.00014 0.00021
H26 -0.00027 0.00004 -0.00039
H27 0.00031 0.00039 0.00006
Ca1 0.00000 0.00133 0.00148
Ca2 0.00235 -0.00044 -0.00067
Ca3 -0.00287 -0.00176 0.00047
Ca4 0.00084 0.00225 -0.00041
Ca5 -0.00016 -0.00159 -0.00099
Rb1 0.00060 -0.00042 0.00030
Rb2 0.00010 0.00019 -0.00076
Rb3 -0.00075 0.00019 -0.00075
Rb4 0.00024 0.00048 -0.00114
Rb5 0.00013 -0.00038 -0.00039
Rb6 0.00146 0.00039 0.00028
Rb7 0.00039 0.00092 -0.00005
Rb8 0.00025 0.00033 0.00010
Rb9 -0.00034 -0.00041 0.00133
Sn1 0.00299 -0.00131 -0.00198
Sn2 -0.00080 -0.00094 0.00157
Sn3 -0.00067 0.00083 0.00403
Sn4 -0.00027 -0.00166 -0.00262

H19 moved by 0.00454 -0.01430 0.00001
H1 0.00021 0.00143 0.00216
H2 -0.00132 0.00038 0.00063
H3 -0.00029 0.00026 0.00110
H4 0.00101 -0.00005 -0.00026
H5 0.00125 0.00038 -0.00017
H6 -0.00926 -0.42510 0.14987
H7 -0.00084 0.00011 0.00023
H8 -0.00025 0.00033 0.00054
H9 -0.00021 0.00016 -0.00029
H10 0.00030 -0.00015 -0.00016
H11 -0.00013 0.00018 0.00012
H12 -0.00174 0.00032 0.00031
H13 0.00005 0.00024 -0.00067
H14 0.00093 -0.00123 -0.00044
H15 -0.00073 0.00055 -0.00042
H16 -0.00009 0.00005 0.00047
H17 -0.00053 -0.00025 -0.00033
H18 0.00018 0.00003 -0.00011
H19 0.01099 0.42653 -0.14834
H20 0.00049 -0.00002 -0.00063
H21 -0.00003 0.00001 -0.00088
H22 0.00049 -0.00054 -0.00149
H23 0.00027 0.00005 -0.00010
H24 0.00006 -0.00049 0.00012
H25 0.00004 -0.00018 0.00018
H26 -0.00030 0.00008 -0.00059
H27 -0.00214 -0.00090 -0.00059
Ca1 0.00012 0.00135 0.00141
Ca2 0.00229 -0.00057 -0.00016
Ca3 -0.00282 -0.00189 0.00111
Ca4 0.00087 0.00238 -0.00005
Ca5 -0.00019 -0.00112 -0.00027
Rb1 0.00005 0.00019 -0.00075
Rb2 0.00009 0.00012 -0.00043
Rb3 -0.00072 0.00019 -0.00041
Rb4 0.00024 0.00049 -0.00078
Rb5 0.00014 -0.00036 0.00001
Rb6 0.00148 0.00016 0.00052
Rb7 -0.00031 0.00192 -0.00161
Rb8 -0.00053 -0.00159 0.00100
Rb9 -0.00025 -0.00016 0.00049
Sn1 0.00273 -0.00117 -0.00169
Sn2 -0.00081 -0.00078 0.00161
Sn3 -0.00144 0.00090 0.00116
Sn4 0.00065 -0.00224 -0.00141

H19 moved by -0.00015 -0.00341 0.01461
H1 0.00019 0.00137 0.00219
H2 -0.00131 0.00039 0.00066
H3 0.00006 -0.00063 0.00166
H4 0.00105 -0.00005 -0.00017
H5 0.00095 0.00078 -0.00005
H6 -0.00436 -0.24412 0.08552
H7 -0.00117 -0.00018 0.00022
H8 -0.00030 0.00033 0.00072
H9 -0.00021 0.00017 -0.00013
H10 0.00030 -0.00013 -0.00002
H11 -0.00013 0.00017 0.00028
H12 -0.00177 0.00034 0.00039
H13 0.00003 0.00025 -0.00053
H14 0.00063 -0.00107 -0.00046
H15 -0.00073 0.00055 -0.00031
H16 -0.00009 0.00004 0.00061
H17 -0.00053 -0.00025 -0.00019
H18 0.00018 0.00036 -0.00023
H19 0.00295 0.24319 -0.08869
H20 0.00046 0.00003 -0.00046
H21 -0.00003 -0.00002 -0.00078
H22 0.00054 -0.00040 -0.00151
H23 0.00027 0.00006 0.00003
H24 0.00008 -0.00056 0.00015
H25 0.00003 -0.00019 0.00017
H26 -0.00033 0.00006 -0.00048
H27 -0.00076 0.00015 -0.00022
Ca1 0.00017 0.00152 0.00114
Ca2 0.00229 -0.00056 -0.00039
Ca3 -0.00284 -0.00188 0.00086
Ca4 0.00085 0.00238 -0.00022
Ca5 -0.00016 -0.00120 -0.00039
Rb1 0.00119 0.00035 0.00262
Rb2 0.00009 0.00013 -0.00059
Rb3 -0.00073 0.00019 -0.00056
Rb4 0.00024 0.00049 -0.00096
Rb5 0.00013 -0.00037 -0.00017
Rb6 0.00149 0.00012 0.00031
Rb7 0.00026 0.00171 -0.00100
Rb8 0.00018 -0.00086 0.00074
Rb9 -0.00024 -0.00019 0.00098
Sn1 0.00281 -0.00116 -0.00181
Sn2 -0.00080 -0.00083 0.00155
Sn3 -0.00150 0.00145 0.00186
Sn4 0.00057 -0.00196 -0.00233

H19 moved by 0.00015 0.00341 -0.01461
H1 0.00072 0.00099 0.00180
H2 -0.00134 0.00040 0.00065
H3 -0.00071 0.00080 -0.00074
H4 0.00105 -0.00003 -0.00017
H5 0.00121 0.00024 -0.00044
H6 0.00553 0.24966 -0.09790
H7 -0.00151 -0.00038 0.00003
H8 -0.00038 0.00038 0.00087
H9 -0.00020 0.00016 -0.00014
H10 0.00029 -0.00023 -0.00013
H11 -0.00014 0.00014 0.00032
H12 -0.00177 0.00037 0.00037
H13 0.00009 0.00010 -0.00040
H14 0.00025 -0.00080 -0.00013
H15 -0.00074 0.00051 -0.00019
H16 -0.00009 0.00002 0.00065
H17 -0.00052 -0.00024 -0.00013
H18 -0.00007 0.00068 0.00056
H19 -0.00237 -0.24857 0.10127
H20 0.00044 0.00012 -0.00027
H21 -0.00003 0.00013 -0.00080
H22 0.00011 -0.00035 -0.00249
H23 0.00027 0.00006 0.00004
H24 0.00003 -0.00029 0.00009
H25 0.00008 0.00014 0.00022
H26 -0.00024 0.00006 -0.00050
H27 -0.00105 -0.00064 -0.00030
Ca1 -0.00005 0.00115 0.00176
Ca2 0.00234 -0.00045 -0.00043
Ca3 -0.00286 -0.00177 0.00074
Ca4 0.00086 0.00226 -0.00024
Ca5 -0.00020 -0.00150 -0.00086
Rb1 -0.00050 -0.00052 -0.00299
Rb2 0.00009 0.00017 -0.00060
Rb3 -0.00074 0.00019 -0.00059
Rb4 0.00024 0.00048 -0.00096
Rb5 0.00013 -0.00037 -0.00021
Rb6 0.00145 0.00042 0.00049
Rb7 -0.00021 0.00114 -0.00070
Rb8 -0.00046 -0.00041 0.00035
Rb9 -0.00036 -0.00038 0.00083
Sn1 0.00291 -0.00131 -0.00185
Sn2 -0.00080 -0.00089 0.00163
Sn3 -0.00058 0.00031 0.00320
Sn4 -0.00018 -0.00195 -0.00170

H20 moved by 0.01500 -0.00001 0.00001
H1 0.00038 0.00112 0.00185
H2 -0.00131 0.00039 0.00069
H3 -0.00025 -0.00021 0.00061
H4 0.00109 -0.00005 -0.00010
H5 0.00104 0.00052 -0.00014
H6 0.00066 0.00763 -0.00323
H7 -0.00135 -0.00028 0.00016
H8 -0.00037 0.00034 0.00091
H9 -0.00021 0.00021 -0.00009
H10 0.00015 -0.00087 -0.00044
H11 -0.00016 -0.00017 0.00033
H12 -0.00181 0.00036 0.00046
H13 0.00117 0.00531 -0.00053
H14 0.00053 -0.00086 -0.00017
H15 0.00532 -0.00162 0.00224
H16 -0.00051 -0.00007 0.00060
H17 -0.00322 0.00020 0.00037
H18 0.00046 0.00144 0.00190
H19 0.00019 -0.00762 0.00331
H20 -0.04945 -0.00754 -0.01966
H21 0.00170 -0.00095 -0.00134
H22 0.00035 -0.00029 -0.00195
H23 0.00008 0.00050 0.00073
H24 0.00030 -0.00358 0.00162
H25 0.00307 0.00095 -0.00072
H26 0.00018 0.00099 -0.00130
H27 -0.00088 -0.00023 -0.00015
Ca1 -0.00021 0.00102 0.00151
Ca2 0.00144 0.00038 0.00047
Ca3 0.00514 -0.00510 0.00428
Ca4 0.00947 0.01370 0.00444
Ca5 0.02406 -0.00302 0.00651
Rb1 0.00177 -0.00074 -0.00173
Rb2 0.00008 0.00014 -0.00071
Rb3 -0.00074 0.00019 -0.00073
Rb4 0.00027 0.00068 -0.00085
Rb5 -0.00053 -0.00063 0.00052
Rb6 0.00147 0.00026 0.00031
Rb7 0.00005 0.00143 -0.00097
Rb8 -0.00015 -0.00063 0.00031
Rb9 -0.00044 -0.00020 0.00063
Sn1 0.00288 -0.00123 -0.00189
Sn2 -0.00081 -0.00086 0.00155
Sn3 -0.00109 0.00095 0.00251
Sn4 0.00021 -0.00196 -0.00209

H20 moved by -0.01500 0.00001 -0.00001
H1 0.00052 0.00125 0.00214
H2 -0.00134 0.00040 0.00062
H3 -0.00040 0.00040 0.00029
H4 0.00101 -0.00003 -0.00024
H5 0.00111 0.00051 -0.00034
H6 0.00070 0.00761 -0.00312
H7 -0.00133 -0.00027 0.00009
H8 -0.00030 0.00037 0.00068
H9 -0.00019 0.00012 -0.00019
H10 0.00044 0.00051 0.00029
H11 -0.00012 0.00048 0.00027
H12 -0.00173 0.00035 0.00029
H13 -0.00099 -0.00493 -0.00042
H14 0.00036 -0.00101 -0.00042
H15 -0.00673 0.00258 -0.00267
H16 0.00034 0.00013 0.00065
H17 0.00215 -0.00070 -0.00074
H18 -0.00033 -0.00042 -0.00161
H19 0.00020 -0.00754 0.00331
H20 0.05247 0.00737 0.01959
H21 -0.00176 0.00108 -0.00023
H22 0.00032 -0.00044 -0.00203
H23 0.00046 -0.00039 -0.00066
H24 -0.00013 0.00267 -0.00136
H25 -0.00296 -0.00093 0.00109
H26 -0.00075 -0.00087 0.00032
H27 -0.00093 -0.00024 -0.00036
Ca1 0.00032 0.00163 0.00138
Ca2 0.00319 -0.00137 -0.00128
Ca3 -0.01083 0.00152 -0.00273
Ca4 -0.00782 -0.00886 -0.00484
Ca5 -0.02661 0.00042 -0.00838
Rb1 -0.00112 0.00054 0.00129
Rb2 0.00011 0.00017 -0.00047
Rb3 -0.00073 0.00019 -0.00042
Rb4 0.00022 0.00029 -0.00107
Rb5 0.00079 -0.00011 -0.00090
Rb6 0.00147 0.00027 0.00049
Rb7 0.00002 0.00142 -0.00073
Rb8 -0.00015 -0.00065 0.00079
Rb9 -0.00015 -0.00037 0.00117
Sn1 0.00283 -0.00124 -0.00176
Sn2 -0.00080 -0.00086 0.00164
Sn3 -0.00101 0.00092 0.00252
Sn4 0.00019 -0.00196 -0.00195

H20 moved by -0.00454 0.01430 -0.00001
H1 0.00046 0.00122 0.00203
H2 -0.00134 0.00041 0.00062
H3 -0.00062 0.00133 0.00027
H4 0.00107 -0.00003 -0.00013
H5 0.00111 0.00054 -0.00032
H6 0.00070 0.00754 -0.00307
H7 -0.00134 -0.00030 0.00009
H8 -0.00030 0.00040 0.00062
H9 -0.00021 0.00007 -0.00026
H10 -0.00005 0.00211 0.00049
H11 -0.00123 0.00060 -0.00080
H12 -0.00180 0.00036 0.00042
H13 0.00448 0.00577 -0.00061
H14 0.00039 -0.00097 -0.00032
H15 -0.00426 0.00002 -0.00192
H16 0.00073 0.00069 -0.00039
H17 0.00079 -0.00243 0.00148
H18 0.00006 -0.00062 -0.00034
H19 0.00021 -0.00746 0.00329
H20 0.00841 -0.06385 0.00991
H21 0.00002 0.00020 -0.00021
H22 0.00033 -0.00056 -0.00206
H23 -0.00010 0.00183 0.00132
H24 -0.00303 0.00585 -0.00349
H25 -0.00007 -0.00077 -0.00037
H26 -0.00018 0.00256 -0.00074
H27 -0.00094 -0.00022 -0.00034
Ca1 0.00104 -0.00169 0.00097
Ca2 0.00211 -0.00317 -0.00023
Ca3 -0.00691 0.01701 -0.01055
Ca4 0.00717 0.02628 0.00722
Ca5 -0.00847 0.00776 -0.00370
Rb1 -0.00037 0.00236 0.00150
Rb2 0.00010 0.00038 -0.00049
Rb3 -0.00074 -0.00011 -0.00037
Rb4 0.00020 -0.00039 -0.00114
Rb5 0.00039 0.00047 -0.00051
Rb6 0.00147 0.00028 0.00047
Rb7 0.00003 0.00142 -0.00083
Rb8 -0.00040 -0.00158 0.00048
Rb9 -0.00014 -0.00012 0.00161
Sn1 0.00282 -0.00126 -0.00172
Sn2 -0.00080 -0.00086 0.00155
Sn3 -0.00102 0.00091 0.00254
Sn4 0.00020 -0.00197 -0.00194

H20 moved by 0.00454 -0.01430 0.00001
H1 0.00043 0.00115 0.00196
H2 -0.00132 0.00038 0.00069
H3 -0.00005 -0.00114 0.00063
H4 0.00102 -0.00005 -0.00021
H5 0.00104 0.00049 -0.00016
H6 0.00066 0.00770 -0.00329
H7 -0.00133 -0.00025 0.00016
H8 -0.00038 0.00031 0.00098
H9 -0.00020 0.00026 -0.00001
H10 0.00064 -0.00247 -0.00065
H11 0.00098 -0.00029 0.00140
H12 -0.00174 0.00034 0.00034
H13 -0.00440 -0.00540 -0.00030
H14 0.00049 -0.00090 -0.00027
H15 0.00280 0.00106 0.00144
H16 -0.00091 -0.00063 0.00164
H17 -0.00186 0.00193 -0.00189
H18 0.00006 0.00167 0.00067
H19 0.00019 -0.00769 0.00333
H20 -0.00815 0.06392 -0.01176
H21 -0.00007 -0.00010 -0.00138
H22 0.00034 -0.00018 -0.00192
H23 0.00063 -0.00171 -0.00125
H24 0.00312 -0.00664 0.00367
H25 0.00017 0.00069 0.00077
H26 -0.00039 -0.00245 -0.00024
H27 -0.00087 -0.00025 -0.00017
Ca1 -0.00093 0.00437 0.00193
Ca2 0.00251 0.00214 -0.00058
Ca3 0.00140 -0.02144 0.01306
Ca4 -0.00486 -0.02074 -0.00725
Ca5 0.00804 -0.01055 0.00243
Rb1 0.00104 -0.00258 -0.00202
Rb2 0.00009 -0.00008 -0.00069
Rb3 -0.00073 0.00050 -0.00078
Rb4 0.00028 0.00137 -0.00078
Rb5 -0.00013 -0.00122 0.00014
Rb6 0.00147 0.00026 0.00033
Rb7 0.00004 0.00143 -0.00086
Rb8 0.00010 0.00030 0.00063
Rb9 -0.00045 -0.00045 0.00019
Sn1 0.00290 -0.00121 -0.00194
Sn2 -0.00080 -0.00086 0.00163
Sn3 -0.00108 0.00096 0.00250
Sn4 0.00021 -0.00195 -0.00209

H20 moved by -0.00015 -0.00341 0.01461
H1 0.00039 0.00118 0.00192
H2 -0.00120 0.00036 0.00085
H3 -0.00010 0.00015 0.00021
H4 0.00131 0.00001 0.00038
H5 0.00091 0.00055 0.00016
H6 0.00068 0.00740 -0.00301
H7 -0.00145 -0.00031 0.00041
H8 -0.00056 0.00032 0.00154
H9 -0.00017 0.00012 0.00057
H10 0.00058 -0.00176 -0.00153
H11 0.00114 -0.00062 0.00077
H12 -0.00203 0.00046 0.00099
H13 0.00016 -0.00070 -0.00434
H14 0.00043 -0.00097 -0.00017
H15 0.00022 0.00110 -0.00275
H16 -0.00105 -0.00110 0.00086
H17 0.00256 0.00107 0.00656
H18 0.00063 0.00108 0.00045
H19 0.00024 -0.00732 0.00329
H20 -0.01661 0.02156 -0.04137
H21 -0.00018 0.00056 -0.00258
H22 0.00064 -0.00043 -0.00070
H23 0.00052 0.00012 -0.00091
H24 0.00275 -0.00597 -0.00096
H25 -0.00122 -0.00207 -0.00038
H26 -0.00015 -0.00004 -0.00215
H27 -0.00073 -0.00023 0.00022
Ca1 -0.00047 0.00275 0.00379
Ca2 0.00243 0.00040 0.00130
Ca3 -0.00028 -0.01597 0.02149
Ca4 0.00152 0.00277 0.01012
Ca5 0.00703 -0.00425 0.00781
Rb1 -0.00068 0.00117 0.00454
Rb2 0.00012 0.00035 -0.00166
Rb3 -0.00074 0.00038 -0.00114
Rb4 0.00028 0.00053 -0.00096
Rb5 0.00082 -0.00040 -0.00106
Rb6 0.00144 0.00030 -0.00025
Rb7 0.00007 0.00142 -0.00155
Rb8 0.00006 -0.00069 0.00072
Rb9 -0.00039 0.00002 0.00001
Sn1 0.00309 -0.00130 -0.00220
Sn2 -0.00086 -0.00089 0.00119
Sn3 -0.00138 0.00087 0.00176
Sn4 0.00021 -0.00199 -0.00223

H20 moved by 0.00015 0.00341 -0.01461
H1 0.00051 0.00118 0.00207
H2 -0.00146 0.00043 0.00046
H3 -0.00056 0.00002 0.00069
H4 0.00079 -0.00010 -0.00071
H5 0.00125 0.00048 -0.00064
H6 0.00068 0.00784 -0.00334
H7 -0.00122 -0.00024 -0.00015
H8 -0.00011 0.00038 0.00005
H9 -0.00023 0.00021 -0.00085
H10 0.00002 0.00140 0.00136
H11 -0.00139 0.00093 -0.00017
H12 -0.00151 0.00024 -0.00023
H13 0.00000 0.00113 0.00340
H14 0.00046 -0.00090 -0.00042
H15 -0.00172 -0.00002 0.00221
H16 0.00086 0.00116 0.00039
H17 -0.00357 -0.00155 -0.00683
H18 -0.00053 -0.00004 -0.00012
H19 0.00015 -0.00785 0.00333
H20 0.01710 -0.02014 0.04007
H21 0.00011 -0.00045 0.00100
H22 0.00002 -0.00030 -0.00328
H23 0.00002 -0.00001 0.00095
H24 -0.00265 0.00515 0.00125
H25 0.00134 0.00202 0.00079
H26 -0.00042 0.00015 0.00118
H27 -0.00108 -0.00025 -0.00073
Ca1 0.00059 -0.00007 -0.00090
Ca2 0.00220 -0.00141 -0.00210
Ca3 -0.00510 0.01124 -0.01908
Ca4 0.00013 0.00171 -0.01068
Ca5 -0.00737 0.00155 -0.00899
Rb1 0.00141 -0.00152 -0.00524
Rb2 0.00006 -0.00004 0.00047
Rb3 -0.00072 0.00001 -0.00001
Rb4 0.00021 0.00044 -0.00095
Rb5 -0.00055 -0.00035 0.00069
Rb6 0.00150 0.00023 0.00106
Rb7 0.00000 0.00144 -0.00015
Rb8 -0.00036 -0.00058 0.00038
Rb9 -0.00020 -0.00059 0.00179
Sn1 0.00262 -0.00117 -0.00145
Sn2 -0.00074 -0.00082 0.00199
Sn3 -0.00072 0.00100 0.00327
Sn4 0.00019 -0.00193 -0.00180

H21 moved by 0.01500 -0.00001 0.00001
H1 0.00047 0.00120 0.00203
H2 -0.00133 0.00040 0.00065
H3 -0.00033 0.00018 0.00035
H4 0.00100 -0.00003 -0.00023
H5 0.00109 0.00052 -0.00025
H6 0.00068 0.00763 -0.00318
H7 -0.00134 -0.00028 0.00011
H8 -0.00032 0.00038 0.00086
H9 -0.00013 0.00007 -0.00003
H10 0.00044 0.00074 -0.00027
H11 0.00001 0.00007 0.00020
H12 -0.00175 0.00036 0.00042
H13 -0.00007 -0.00025 -0.00035
H14 0.00043 -0.00096 -0.00032
H15 -0.00126 0.00163 0.00010
H16 -0.00018 -0.00002 0.00054
H17 0.00246 0.00038 -0.00065
H18 -0.00024 0.00038 -0.00046
H19 0.00019 -0.00758 0.00331
H20 0.00218 0.00066 -0.00037
H21 -0.02446 -0.00132 -0.00124
H22 0.00038 -0.00037 -0.00198
H23 0.00349 -0.00082 -0.00048
H24 0.00325 -0.00014 -0.00527
H25 -0.00011 0.00013 0.00513
H26 0.00084 -0.00158 0.00124
H27 -0.00091 -0.00023 -0.00023
Ca1 0.00693 0.00186 0.00013
Ca2 0.00171 0.00016 -0.00024
Ca3 -0.00333 -0.00201 0.00072
Ca4 0.00007 0.00090 0.00041
Ca5 0.00555 -0.00043 -0.00054
Rb1 0.00012 -0.00006 -0.00023
Rb2 0.00010 0.00014 -0.00054
Rb3 -0.00072 0.00026 -0.00046
Rb4 0.00148 0.00100 -0.00034
Rb5 0.00119 -0.00057 0.00021
Rb6 0.00147 0.00027 0.00041
Rb7 0.00003 0.00143 -0.00083
Rb8 -0.00035 -0.00071 0.00047
Rb9 0.00000 -0.00026 0.00089
Sn1 0.00287 -0.00122 -0.00183
Sn2 -0.00077 -0.00086 0.00160
Sn3 -0.00103 0.00093 0.00253
Sn4 0.00019 -0.00196 -0.00202

H21 moved by -0.01500 0.00001 -0.00001
H1 0.00043 0.00117 0.00196
H2 -0.00133 0.00040 0.00065
H3 -0.00033 0.00000 0.00057
H4 0.00109 -0.00005 -0.00011
H5 0.00107 0.00051 -0.00023
H6 0.00067 0.00762 -0.00318
H7 -0.00133 -0.00028 0.00015
H8 -0.00036 0.00033 0.00073
H9 -0.00028 0.00027 -0.00025
H10 0.00014 -0.00111 0.00011
H11 -0.00027 0.00024 0.00039
H12 -0.00179 0.00035 0.00034
H13 0.00018 0.00059 -0.00058
H14 0.00046 -0.00091 -0.00027
H15 -0.00020 -0.00055 -0.00060
H16 0.00000 0.00008 0.00071
H17 -0.00349 -0.00090 0.00035
H18 0.00036 0.00066 0.00078
H19 0.00020 -0.00758 0.00331
H20 -0.00128 -0.00054 -0.00038
H21 0.02550 0.00151 -0.00016
H22 0.00028 -0.00037 -0.00200
H23 -0.00294 0.00097 0.00057
H24 -0.00315 -0.00070 0.00542
H25 0.00027 -0.00017 -0.00467
H26 -0.00139 0.00172 -0.00223
H27 -0.00091 -0.00025 -0.00028
Ca1 -0.00680 0.00079 0.00279
Ca2 0.00293 -0.00118 -0.00058
Ca3 -0.00237 -0.00161 0.00088
Ca4 0.00041 0.00371 -0.00100
Ca5 -0.00585 -0.00233 -0.00075
Rb1 0.00053 -0.00015 -0.00020
Rb2 0.00008 0.00017 -0.00065
Rb3 -0.00075 0.00012 -0.00070
Rb4 -0.00100 -0.00004 -0.00159
Rb5 -0.00092 -0.00016 -0.00059
Rb6 0.00147 0.00027 0.00039
Rb7 0.00003 0.00142 -0.00087
Rb8 0.00005 -0.00057 0.00064
Rb9 -0.00059 -0.00031 0.00091
Sn1 0.00284 -0.00125 -0.00182
Sn2 -0.00084 -0.00086 0.00158
Sn3 -0.00107 0.00094 0.00250
Sn4 0.00022 -0.00196 -0.00202

H21 moved by -0.00454 0.01430 -0.00001
H1 0.00039 0.00113 0.00184
H2 -0.00132 0.00043 0.00070
H3 -0.00012 0.00084 -0.00157
H4 0.00105 -0.00017 -0.00014
H5 0.00111 0.00049 -0.00033
H6 0.00069 0.00759 -0.00309
H7 -0.00134 -0.00030 0.00016
H8 -0.00037 0.00047 0.00122
H9 -0.00024 0.00061 -0.00104
H10 0.00123 0.00276 -0.00036
H11 -0.00003 0.00150 0.00023
H12 -0.00177 0.00018 0.00040
H13 -0.00058 0.00208 -0.00044
H14 0.00049 -0.00086 -0.00016
H15 0.00034 0.00531 0.00061
H16 -0.00024 0.00148 0.00066
H17 -0.00103 -0.00045 -0.00065
H18 0.00039 0.00104 0.00185
H19 0.00018 -0.00754 0.00325
H20 -0.00103 -0.00026 0.00008
H21 0.00608 -0.02689 0.00251
H22 0.00038 -0.00039 -0.00180
H23 -0.00160 0.00048 0.00073
H24 -0.00071 -0.00273 0.00126
H25 0.00048 -0.00288 0.00072
H26 -0.00316 0.00155 -0.00261
H27 -0.00094 -0.00027 -0.00038
Ca1 -0.00191 0.00946 -0.00002
Ca2 0.00289 -0.00461 -0.00053
Ca3 -0.00330 -0.00492 0.00103
Ca4 0.00211 0.01195 -0.00046
Ca5 -0.00011 0.00181 -0.00310
Rb1 0.00035 -0.00053 -0.00056
Rb2 0.00008 0.00007 -0.00021
Rb3 -0.00077 -0.00031 -0.00101
Rb4 0.00014 0.00269 -0.00012
Rb5 -0.00008 0.00137 -0.00020
Rb6 0.00147 0.00027 0.00049
Rb7 0.00005 0.00142 -0.00088
Rb8 -0.00012 -0.00088 0.00087
Rb9 -0.00032 0.00004 0.00091
Sn1 0.00290 -0.00122 -0.00197
Sn2 -0.00081 -0.00081 0.00170
Sn3 -0.00111 0.00095 0.00240
Sn4 0.00021 -0.00195 -0.00196

H21 moved by 0.00454 -0.01430 0.00001
H1 0.00051 0.00124 0.00215
H2 -0.00133 0.00036 0.00060
H3 -0.00054 -0.00065 0.00245
H4 0.00105 0.00009 -0.00020
H5 0.00104 0.00054 -0.00015
H6 0.00066 0.00766 -0.00326
H7 -0.00133 -0.00025 0.00010
H8 -0.00031 0.00024 0.00037
H9 -0.00017 -0.00028 0.00077
H10 -0.00063 -0.00312 0.00020
H11 -0.00024 -0.00119 0.00037
H12 -0.00177 0.00053 0.00036
H13 0.00070 -0.00173 -0.00049
H14 0.00039 -0.00101 -0.00043
H15 -0.00183 -0.00429 -0.00113
H16 0.00007 -0.00142 0.00060
H17 0.00000 -0.00003 0.00033
H18 -0.00028 -0.00001 -0.00155
H19 0.00021 -0.00762 0.00337
H20 0.00195 0.00042 -0.00081
H21 -0.00631 0.02709 -0.00365
H22 0.00029 -0.00035 -0.00218
H23 0.00212 -0.00038 -0.00066
H24 0.00081 0.00189 -0.00096
H25 -0.00035 0.00284 -0.00023
H26 0.00255 -0.00143 0.00159
H27 -0.00087 -0.00020 -0.00013
Ca1 0.00209 -0.00643 0.00255
Ca2 0.00175 0.00359 -0.00031
Ca3 -0.00240 0.00127 0.00055
Ca4 -0.00043 -0.00732 0.00000
Ca5 -0.00011 -0.00492 0.00155
Rb1 0.00030 0.00032 0.00014
Rb2 0.00011 0.00024 -0.00098
Rb3 -0.00070 0.00069 -0.00014
Rb4 0.00037 -0.00167 -0.00172
Rb5 0.00034 -0.00218 -0.00008
Rb6 0.00147 0.00027 0.00032
Rb7 0.00002 0.00144 -0.00081
Rb8 -0.00018 -0.00038 0.00025
Rb9 -0.00027 -0.00061 0.00089
Sn1 0.00281 -0.00125 -0.00169
Sn2 -0.00079 -0.00091 0.00149
Sn3 -0.00099 0.00091 0.00263
Sn4 0.00019 -0.00198 -0.00207

H21 moved by -0.00015 -0.00341 0.01461
H1 0.00039 0.00114 0.00193
H2 -0.00118 0.00036 0.00086
H3 -0.00054 -0.00080 0.00213
H4 0.00126 -0.00001 0.00056
H5 0.00081 0.00055 0.00034
H6 0.00064 0.00753 -0.00320
H7 -0.00146 -0.00027 0.00042
H8 -0.00057 0.00046 0.00174
H9 -0.00018 -0.00020 0.00127
H10 -0.00018 -0.00132 -0.00182
H11 -0.00015 -0.00008 -0.00070
H12 -0.00196 0.00045 0.00122
H13 0.00013 0.00014 -0.00172
H14 0.00048 -0.00094 -0.00022
H15 -0.00084 -0.00067 -0.00238
H16 -0.00007 -0.00028 -0.00029
H17 -0.00110 -0.00112 -0.00103
H18 -0.00001 0.00107 0.00043
H19 0.00024 -0.00748 0.00336
H20 0.00012 0.00054 -0.00217
H21 -0.00006 0.00938 -0.03800
H22 0.00070 -0.00021 -0.00071
H23 -0.00047 0.00098 -0.00148
H24 -0.00238 -0.00008 0.00186
H25 0.00261 0.00108 0.00646
H26 0.00114 -0.00089 -0.00168
H27 -0.00065 -0.00022 0.00046
Ca1 -0.00001 -0.00127 0.01150
Ca2 0.00209 0.00017 0.00228
Ca3 -0.00255 -0.00060 0.00336
Ca4 0.00083 0.00001 0.01041
Ca5 0.00045 -0.00517 0.00638
Rb1 0.00031 -0.00052 -0.00031
Rb2 0.00012 0.00039 -0.00135
Rb3 -0.00078 0.00014 -0.00105
Rb4 0.00051 0.00144 0.00261
Rb5 0.00012 -0.00170 0.00213
Rb6 0.00143 0.00029 -0.00033
Rb7 0.00007 0.00141 -0.00158
Rb8 -0.00023 -0.00006 0.00004
Rb9 -0.00022 -0.00034 -0.00012
Sn1 0.00314 -0.00124 -0.00219
Sn2 -0.00087 -0.00091 0.00113
Sn3 -0.00136 0.00087 0.00185
Sn4 0.00021 -0.00200 -0.00239

H21 moved by 0.00015 0.00341 -0.01461
H1 0.00051 0.00122 0.00206
H2 -0.00147 0.00043 0.00044
H3 -0.00011 0.00099 -0.00124
H4 0.00084 -0.00007 -0.00090
H5 0.00134 0.00049 -0.00082
H6 0.00072 0.00772 -0.00315
H7 -0.00122 -0.00028 -0.00016
H8 -0.00010 0.00025 -0.00015
H9 -0.00022 0.00053 -0.00153
H10 0.00077 0.00096 0.00167
H11 -0.00012 0.00039 0.00128
H12 -0.00158 0.00025 -0.00046
H13 -0.00002 0.00021 0.00080
H14 0.00040 -0.00093 -0.00037
H15 -0.00063 0.00176 0.00187
H16 -0.00010 0.00033 0.00153
H17 0.00005 0.00062 0.00069
H18 0.00013 -0.00003 -0.00009
H19 0.00015 -0.00768 0.00326
H20 0.00077 -0.00038 0.00144
H21 -0.00021 -0.00968 0.03679
H22 -0.00003 -0.00053 -0.00326
H23 0.00101 -0.00086 0.00152
H24 0.00251 -0.00077 -0.00161
H25 -0.00253 -0.00115 -0.00612
H26 -0.00170 0.00100 0.00072
H27 -0.00117 -0.00026 -0.00097
Ca1 0.00021 0.00455 -0.00917
Ca2 0.00254 -0.00118 -0.00308
Ca3 -0.00315 -0.00305 -0.00174
Ca4 0.00094 0.00461 -0.01083
Ca5 -0.00076 0.00236 -0.00774
Rb1 0.00035 0.00032 -0.00013
Rb2 0.00007 -0.00008 0.00017
Rb3 -0.00069 0.00025 -0.00010
Rb4 -0.00001 -0.00038 -0.00442
Rb5 0.00016 0.00079 -0.00229
Rb6 0.00151 0.00024 0.00114
Rb7 0.00000 0.00144 -0.00012
Rb8 -0.00007 -0.00122 0.00106
Rb9 -0.00037 -0.00023 0.00191
Sn1 0.00257 -0.00123 -0.00146
Sn2 -0.00074 -0.00081 0.00205
Sn3 -0.00074 0.00100 0.00318
Sn4 0.00019 -0.00192 -0.00165

H22 moved by 0.01500 -0.00001 0.00001
H1 0.00022 0.00138 0.00192
H2 -0.00176 0.00044 0.00010
H3 -0.00029 0.00017 0.00060
H4 0.00107 -0.00004 -0.00008
H5 0.00122 0.00061 -0.00058
H6 0.00067 0.00761 -0.00331
H7 -0.00101 -0.00099 -0.01240
H8 -0.00133 0.00074 0.00221
H9 -0.00013 0.00011 0.00005
H10 0.00032 -0.00015 0.00019
H11 -0.00016 0.00010 0.00077
H12 -0.00178 0.00051 0.00046
H13 0.00004 0.00009 -0.00006
H14 0.00066 -0.00095 -0.00024
H15 -0.00076 0.00044 0.00005
H16 -0.00007 -0.00001 0.00100
H17 -0.00053 -0.00029 0.00018
H18 0.00075 0.00034 0.00061
H19 0.00026 -0.00772 0.00350
H20 0.00047 0.00008 -0.00004
H21 0.00002 0.00012 -0.00039
H22 -0.02132 -0.00282 -0.02128
H23 0.00026 0.00013 0.00038
H24 0.00016 -0.00041 0.00027
H25 0.00015 0.00014 0.00091
H26 -0.00035 0.00013 -0.00025
H27 -0.00123 -0.00031 -0.00133
Ca1 -0.00006 0.00114 0.00088
Ca2 0.00237 -0.00049 -0.00097
Ca3 -0.00290 -0.00174 0.00020
Ca4 0.00097 0.00227 -0.00083
Ca5 -0.00041 -0.00136 -0.00124
Rb1 0.00063 0.00062 -0.00118
Rb2 0.00012 0.00042 -0.00078
Rb3 -0.00087 0.00013 -0.00095
Rb4 0.00022 0.00039 -0.00141
Rb5 0.00012 -0.00035 -0.00059
Rb6 0.00082 0.00054 0.00100
Rb7 -0.00045 0.00126 -0.00010
Rb8 -0.00006 -0.00060 0.00047
Rb9 0.00109 0.00037 0.00136
Sn1 0.00480 -0.00216 -0.00154
Sn2 -0.00100 -0.00100 0.00151
Sn3 0.01863 0.00242 0.03227
Sn4 0.00046 -0.00128 -0.00133

H22 moved by -0.01500 0.00001 -0.00001
H1 0.00068 0.00099 0.00207
H2 -0.00090 0.00035 0.00120
H3 -0.00037 0.00002 0.00030
H4 0.00103 -0.00004 -0.00025
H5 0.00095 0.00042 0.00008
H6 0.00069 0.00764 -0.00304
H7 -0.00163 0.00043 0.01265
H8 0.00065 -0.00002 -0.00061
H9 -0.00028 0.00022 -0.00031
H10 0.00028 -0.00021 -0.00034
H11 -0.00010 0.00021 -0.00016
H12 -0.00176 0.00020 0.00031
H13 0.00007 0.00025 -0.00086
H14 0.00023 -0.00092 -0.00036
H15 -0.00071 0.00061 -0.00055
H16 -0.00010 0.00007 0.00026
H17 -0.00052 -0.00021 -0.00050
H18 -0.00063 0.00068 -0.00028
H19 0.00013 -0.00744 0.00312
H20 0.00043 0.00007 -0.00068
H21 -0.00008 0.00000 -0.00118
H22 0.02144 0.00192 0.01694
H23 0.00028 -0.00001 -0.00031
H24 -0.00004 -0.00043 -0.00002
H25 -0.00003 -0.00019 -0.00051
H26 -0.00022 -0.00001 -0.00073
H27 -0.00059 -0.00017 0.00081
Ca1 0.00017 0.00152 0.00200
Ca2 0.00227 -0.00052 0.00014
Ca3 -0.00280 -0.00190 0.00139
Ca4 0.00075 0.00236 0.00037
Ca5 0.00006 -0.00134 -0.00003
Rb1 0.00003 -0.00078 0.00072
Rb2 0.00006 -0.00011 -0.00041
Rb3 -0.00060 0.00025 -0.00021
Rb4 0.00027 0.00058 -0.00052
Rb5 0.00014 -0.00039 0.00021
Rb6 0.00211 0.00001 -0.00021
Rb7 0.00051 0.00159 -0.00159
Rb8 -0.00024 -0.00069 0.00064
Rb9 -0.00151 -0.00084 0.00050
Sn1 0.00093 -0.00033 -0.00210
Sn2 -0.00061 -0.00071 0.00167
Sn3 -0.02038 -0.00049 -0.02694
Sn4 -0.00006 -0.00265 -0.00268

H22 moved by -0.00454 0.01430 -0.00001
H1 0.00070 0.00098 0.00207
H2 -0.00126 0.00029 0.00081
H3 -0.00029 0.00050 0.00069
H4 0.00100 0.00009 -0.00025
H5 0.00088 -0.00055 0.00007
H6 0.00062 0.00688 -0.00300
H7 -0.00078 0.00052 0.00554
H8 -0.00053 0.00027 0.00174
H9 -0.00018 0.00008 -0.00025
H10 0.00029 -0.00009 -0.00008
H11 -0.00017 0.00015 0.00032
H12 -0.00169 0.00038 0.00023
H13 0.00014 0.00025 -0.00062
H14 0.00035 -0.00103 -0.00027
H15 -0.00075 0.00049 -0.00034
H16 -0.00007 0.00003 0.00061
H17 -0.00053 -0.00028 -0.00025
H18 -0.00032 0.00043 -0.00002
H19 0.00015 -0.00736 0.00327
H20 0.00051 -0.00009 -0.00056
H21 -0.00004 0.00002 -0.00075
H22 0.00450 -0.01473 0.00110
H23 0.00026 0.00010 0.00002
H24 -0.00004 -0.00048 0.00042
H25 0.00013 -0.00027 0.00034
H26 -0.00027 0.00010 -0.00042
H27 -0.00070 -0.00141 -0.00011
Ca1 0.00010 0.00115 0.00127
Ca2 0.00230 -0.00064 -0.00039
Ca3 -0.00285 -0.00182 0.00099
Ca4 0.00083 0.00241 -0.00031
Ca5 -0.00014 -0.00090 -0.00044
Rb1 0.00016 0.00369 -0.00393
Rb2 0.00009 0.00042 -0.00040
Rb3 -0.00073 0.00013 -0.00057
Rb4 0.00024 0.00038 -0.00094
Rb5 0.00014 -0.00032 -0.00008
Rb6 0.00164 0.00099 0.00064
Rb7 0.00020 0.00089 -0.00083
Rb8 -0.00009 -0.00159 0.00013
Rb9 0.00066 0.00076 0.00062
Sn1 0.00286 -0.00136 -0.00293
Sn2 -0.00069 -0.00123 0.00158
Sn3 -0.00611 0.00969 0.00471
Sn4 -0.00055 0.00211 -0.00940

H22 moved by 0.00454 -0.01430 0.00001
H1 0.00019 0.00138 0.00192
H2 -0.00139 0.00050 0.00049
H3 -0.00037 -0.00032 0.00021
H4 0.00110 -0.00017 -0.00009
H5 0.00129 0.00158 -0.00057
H6 0.00073 0.00838 -0.00336
H7 -0.00187 -0.00103 -0.00529
H8 -0.00015 0.00044 -0.00014
H9 -0.00022 0.00025 -0.00002
H10 0.00030 -0.00027 -0.00007
H11 -0.00010 0.00016 0.00029
H12 -0.00185 0.00033 0.00054
H13 -0.00003 0.00010 -0.00030
H14 0.00054 -0.00085 -0.00032
H15 -0.00072 0.00057 -0.00016
H16 -0.00011 0.00003 0.00065
H17 -0.00052 -0.00021 -0.00006
H18 0.00044 0.00060 0.00035
H19 0.00025 -0.00781 0.00336
H20 0.00038 0.00025 -0.00016
H21 -0.00002 0.00009 -0.00082
H22 -0.00394 0.01404 -0.00601
H23 0.00027 0.00002 0.00005
H24 0.00016 -0.00037 -0.00017
H25 -0.00002 0.00023 0.00006
H26 -0.00030 0.00002 -0.00056
H27 -0.00111 0.00096 -0.00043
Ca1 0.00001 0.00152 0.00162
Ca2 0.00233 -0.00037 -0.00044
Ca3 -0.00285 -0.00183 0.00060
Ca4 0.00088 0.00222 -0.00015
Ca5 -0.00022 -0.00180 -0.00082
Rb1 0.00047 -0.00400 0.00364
Rb2 0.00010 -0.00011 -0.00079
Rb3 -0.00074 0.00025 -0.00059
Rb4 0.00025 0.00059 -0.00098
Rb5 0.00012 -0.00043 -0.00030
Rb6 0.00130 -0.00045 0.00016
Rb7 -0.00013 0.00197 -0.00086
Rb8 -0.00021 0.00030 0.00098
Rb9 -0.00128 -0.00134 0.00119
Sn1 0.00286 -0.00112 -0.00071
Sn2 -0.00092 -0.00048 0.00160
Sn3 0.00412 -0.00785 0.00109
Sn4 0.00097 -0.00598 0.00538

H22 moved by -0.00015 -0.00341 0.01461
H1 0.00045 0.00137 0.00224
H2 -0.00123 0.00007 0.00049
H3 -0.00043 -0.00024 -0.00001
H4 0.00125 -0.00003 0.00033
H5 0.00173 0.00064 -0.00187
H6 0.00072 0.00830 -0.00359
H7 -0.00050 0.00031 0.00398
H8 -0.00142 0.00146 0.00386
H9 -0.00008 0.00017 0.00082
H10 0.00035 -0.00011 0.00078
H11 -0.00017 0.00001 0.00174
H12 -0.00198 0.00072 0.00098
H13 -0.00007 -0.00014 0.00065
H14 0.00051 -0.00092 -0.00051
H15 -0.00077 0.00028 0.00080
H16 -0.00008 -0.00008 0.00184
H17 -0.00053 -0.00038 0.00112
H18 -0.00007 -0.00035 0.00056
H19 0.00019 -0.00815 0.00367
H20 0.00047 0.00006 0.00094
H21 -0.00002 0.00026 0.00050
H22 -0.01674 0.00151 -0.11522
H23 0.00026 0.00029 0.00121
H24 -0.00011 0.00003 0.00146
H25 0.00072 0.00053 0.00198
H26 -0.00042 0.00035 0.00019
H27 -0.00167 -0.00001 -0.00255
Ca1 0.00004 0.00051 0.00019
Ca2 0.00242 -0.00042 -0.00219
Ca3 -0.00294 -0.00150 -0.00134
Ca4 0.00088 0.00207 -0.00250
Ca5 -0.00005 -0.00100 -0.00313
Rb1 0.00043 -0.00396 0.00466
Rb2 0.00015 0.00060 -0.00152
Rb3 -0.00085 0.00012 -0.00200
Rb4 0.00021 0.00032 -0.00251
Rb5 0.00008 -0.00038 -0.00168
Rb6 0.00103 0.00132 0.00049
Rb7 -0.00030 0.00036 -0.00013
Rb8 -0.00025 -0.00125 0.00125
Rb9 0.00033 -0.00165 0.00418
Sn1 0.00486 -0.00313 -0.00061
Sn2 -0.00113 -0.00105 0.00136
Sn3 0.01382 0.00530 0.09685
Sn4 0.00093 -0.00222 0.00223

H22 moved by 0.00015 0.00341 -0.01461
H1 0.00045 0.00100 0.00175
H2 -0.00142 0.00072 0.00081
H3 -0.00023 0.00042 0.00090
H4 0.00085 -0.00005 -0.00067
H5 0.00043 0.00037 0.00139
H6 0.00064 0.00694 -0.00276
H7 -0.00214 -0.00089 -0.00385
H8 0.00074 -0.00074 -0.00228
H9 -0.00033 0.00016 -0.00109
H10 0.00025 -0.00025 -0.00093
H11 -0.00009 0.00030 -0.00113
H12 -0.00156 -0.00002 -0.00022
H13 0.00018 0.00049 -0.00157
H14 0.00038 -0.00096 -0.00009
H15 -0.00070 0.00078 -0.00130
H16 -0.00010 0.00014 -0.00058
H17 -0.00052 -0.00012 -0.00144
H18 0.00018 0.00137 -0.00024
H19 0.00020 -0.00701 0.00295
H20 0.00043 0.00010 -0.00166
H21 -0.00004 -0.00014 -0.00207
H22 0.01888 -0.00111 0.11751
H23 0.00028 -0.00017 -0.00114
H24 0.00023 -0.00087 -0.00121
H25 -0.00060 -0.00057 -0.00158
H26 -0.00015 -0.00023 -0.00117
H27 -0.00014 -0.00049 0.00204
Ca1 0.00008 0.00215 0.00271
Ca2 0.00222 -0.00059 0.00136
Ca3 -0.00275 -0.00214 0.00293
Ca4 0.00083 0.00256 0.00204
Ca5 -0.00030 -0.00170 0.00187
Rb1 0.00021 0.00348 -0.00485
Rb2 0.00004 -0.00029 0.00032
Rb3 -0.00062 0.00026 0.00084
Rb4 0.00028 0.00065 0.00058
Rb5 0.00018 -0.00037 0.00130
Rb6 0.00190 -0.00078 0.00030
Rb7 0.00037 0.00251 -0.00157
Rb8 -0.00004 -0.00003 -0.00012
Rb9 -0.00095 0.00106 -0.00234
Sn1 0.00086 0.00064 -0.00301
Sn2 -0.00048 -0.00067 0.00182
Sn3 -0.01739 -0.00423 -0.09820
Sn4 -0.00054 -0.00169 -0.00632

H23 moved by 0.01500 -0.00001 0.00001
H1 0.00045 0.00118 0.00199
H2 -0.00136 0.00041 0.00067
H3 -0.00019 0.00016 0.00057
H4 0.00127 -0.00006 0.00016
H5 0.00108 0.00051 -0.00026
H6 0.00068 0.00762 -0.00318
H7 -0.00134 -0.00028 0.00013
H8 -0.00029 0.00034 0.00071
H9 -0.00024 0.00019 -0.00012
H10 0.00170 -0.00254 0.00127
H11 0.00014 -0.00141 0.00021
H12 -0.00159 0.00037 0.00005
H13 0.00010 0.00009 -0.00024
H14 0.00044 -0.00093 -0.00030
H15 -0.00096 0.00047 -0.00021
H16 0.00034 0.00243 0.00057
H17 -0.00157 0.00026 -0.00026
H18 0.00006 0.00047 0.00016
H19 0.00020 -0.00758 0.00331
H20 0.00026 -0.00036 -0.00021
H21 0.00319 -0.00089 -0.00175
H22 0.00032 -0.00038 -0.00200
H23 -0.01323 0.00178 0.00472
H24 0.00007 -0.00020 0.00037
H25 0.00022 -0.00029 0.00019
H26 -0.00205 0.00047 -0.00398
H27 -0.00090 -0.00025 -0.00027
Ca1 -0.00286 0.00093 0.00121
Ca2 0.00992 -0.00067 -0.00084
Ca3 -0.00378 -0.00146 0.00109
Ca4 0.00695 0.00293 -0.00172
Ca5 -0.00025 -0.00103 -0.00038
Rb1 0.00032 0.00000 -0.00031
Rb2 0.00006 0.00017 -0.00057
Rb3 0.00033 0.00021 -0.00058
Rb4 0.00079 -0.00004 -0.00136
Rb5 -0.00046 -0.00020 -0.00019
Rb6 0.00148 0.00027 0.00040
Rb7 0.00001 0.00142 -0.00085
Rb8 -0.00006 -0.00071 0.00061
Rb9 -0.00031 -0.00029 0.00088
Sn1 0.00287 -0.00128 -0.00181
Sn2 -0.00100 -0.00084 0.00163
Sn3 -0.00104 0.00094 0.00252
Sn4 0.00022 -0.00196 -0.00201

H23 moved by -0.01500 0.00001 -0.00001
H1 0.00045 0.00119 0.00200
H2 -0.00129 0.00038 0.00063
H3 -0.00046 0.00002 0.00033
H4 0.00082 -0.00003 -0.00049
H5 0.00108 0.00052 -0.00022
H6 0.00068 0.00762 -0.00317
H7 -0.00134 -0.00028 0.00013
H8 -0.00038 0.00037 0.00088
H9 -0.00017 0.00014 -0.00015
H10 -0.00110 0.00222 -0.00144
H11 -0.00039 0.00172 0.00039
H12 -0.00195 0.00033 0.00071
H13 0.00000 0.00025 -0.00068
H14 0.00044 -0.00094 -0.00029
H15 -0.00050 0.00057 -0.00029
H16 -0.00053 -0.00235 0.00067
H17 0.00053 -0.00074 -0.00007
H18 0.00005 0.00056 0.00016
H19 0.00020 -0.00758 0.00331
H20 0.00065 0.00052 -0.00052
H21 -0.00324 0.00097 0.00014
H22 0.00034 -0.00036 -0.00198
H23 0.01398 -0.00165 -0.00489
H24 0.00005 -0.00065 -0.00013
H25 -0.00012 0.00024 0.00020
H26 0.00143 -0.00035 0.00301
H27 -0.00091 -0.00023 -0.00024
Ca1 0.00299 0.00173 0.00175
Ca2 -0.00530 -0.00042 0.00009
Ca3 -0.00192 -0.00220 0.00051
Ca4 -0.00526 0.00172 0.00131
Ca5 -0.00011 -0.00166 -0.00086
Rb1 0.00033 -0.00020 -0.00012
Rb2 0.00012 0.00014 -0.00061
Rb3 -0.00179 0.00017 -0.00058
Rb4 -0.00046 0.00103 -0.00045
Rb5 0.00072 -0.00053 -0.00018
Rb6 0.00146 0.00027 0.00040
Rb7 0.00005 0.00143 -0.00084
Rb8 -0.00024 -0.00057 0.00050
Rb9 -0.00028 -0.00028 0.00092
Sn1 0.00285 -0.00119 -0.00185
Sn2 -0.00060 -0.00088 0.00156
Sn3 -0.00106 0.00093 0.00251
Sn4 0.00019 -0.00196 -0.00203

H23 moved by -0.00454 0.01430 -0.00001
H1 0.00045 0.00118 0.00199
H2 -0.00136 0.00030 0.00081
H3 -0.00035 -0.00023 0.00033
H4 0.00077 -0.00014 -0.00066
H5 0.00106 0.00052 -0.00020
H6 0.00068 0.00761 -0.00317
H7 -0.00136 -0.00028 0.00018
H8 -0.00049 0.00027 0.00130
H9 -0.00020 0.00067 -0.00004
H10 -0.00139 0.00014 -0.00143
H11 -0.00194 0.00356 0.00078
H12 -0.00159 0.00023 0.00007
H13 0.00112 0.00132 -0.00196
H14 0.00045 -0.00094 -0.00028
H15 -0.00133 0.00297 -0.00061
H16 0.00150 0.00236 0.00100
H17 -0.00005 0.00526 0.00009
H18 0.00004 0.00088 0.00017
H19 0.00020 -0.00757 0.00331
H20 0.00093 0.00212 0.00010
H21 -0.00184 0.00050 0.00042
H22 0.00040 -0.00031 -0.00175
H23 0.00596 -0.04173 0.00056
H24 0.00071 -0.00076 0.00115
H25 -0.00054 -0.00026 0.00115
H26 0.00067 -0.00202 -0.00047
H27 -0.00089 -0.00023 -0.00022
Ca1 0.00059 0.00378 0.00144
Ca2 0.00029 0.01718 -0.00702
Ca3 -0.00254 -0.00502 0.00119
Ca4 -0.00180 0.01202 0.00427
Ca5 -0.00035 -0.00345 -0.00106
Rb1 0.00029 -0.00049 -0.00010
Rb2 0.00010 -0.00070 -0.00031
Rb3 -0.00101 0.00145 -0.00147
Rb4 0.00002 0.00416 -0.00079
Rb5 0.00042 -0.00237 0.00042
Rb6 0.00146 0.00016 0.00026
Rb7 0.00004 0.00153 -0.00090
Rb8 -0.00015 -0.00039 0.00073
Rb9 -0.00030 -0.00027 0.00062
Sn1 0.00298 -0.00109 -0.00210
Sn2 -0.00072 -0.00082 0.00189
Sn3 -0.00113 0.00090 0.00238
Sn4 0.00020 -0.00198 -0.00205

H23 moved by 0.00454 -0.01430 0.00001
H1 0.00045 0.00119 0.00200
H2 -0.00129 0.00049 0.00050
H3 -0.00031 0.00041 0.00057
H4 0.00133 0.00006 0.00032
H5 0.00110 0.00051 -0.00028
H6 0.00068 0.00764 -0.00319
H7 -0.00132 -0.00028 0.00008
H8 -0.00019 0.00044 0.00029
H9 -0.00021 -0.00034 -0.00023
H10 0.00198 -0.00053 0.00127
H11 0.00167 -0.00322 -0.00017
H12 -0.00195 0.00048 0.00069
H13 -0.00099 -0.00098 0.00102
H14 0.00044 -0.00094 -0.00031
H15 -0.00014 -0.00191 0.00010
H16 -0.00167 -0.00233 0.00025
H17 -0.00101 -0.00579 -0.00042
H18 0.00007 0.00016 0.00015
H19 0.00020 -0.00759 0.00331
H20 -0.00003 -0.00196 -0.00083
H21 0.00181 -0.00038 -0.00201
H22 0.00026 -0.00043 -0.00223
H23 -0.00549 0.04132 0.00054
H24 -0.00059 -0.00007 -0.00091
H25 0.00066 0.00023 -0.00076
H26 -0.00127 0.00212 -0.00040
H27 -0.00093 -0.00024 -0.00029
Ca1 -0.00047 -0.00111 0.00144
Ca2 0.00439 -0.01715 0.00558
Ca3 -0.00315 0.00139 0.00042
Ca4 0.00356 -0.00788 -0.00524
Ca5 0.00000 0.00074 -0.00018
Rb1 0.00036 0.00029 -0.00033
Rb2 0.00009 0.00101 -0.00088
Rb3 -0.00046 -0.00105 0.00034
Rb4 0.00046 -0.00320 -0.00111
Rb5 -0.00017 0.00163 -0.00080
Rb6 0.00148 0.00038 0.00054
Rb7 0.00002 0.00132 -0.00080
Rb8 -0.00015 -0.00088 0.00038
Rb9 -0.00029 -0.00030 0.00119
Sn1 0.00274 -0.00139 -0.00155
Sn2 -0.00089 -0.00090 0.00130
Sn3 -0.00097 0.00097 0.00265
Sn4 0.00021 -0.00194 -0.00199

H23 moved by -0.00015 -0.00341 0.01461
H1 0.00038 0.00114 0.00192
H2 -0.00124 0.00040 0.00092
H3 -0.00043 -0.00003 0.00144
H4 0.00170 -0.00031 0.00081
H5 0.00084 0.00059 0.00037
H6 0.00064 0.00749 -0.00317
H7 -0.00146 -0.00027 0.00041
H8 -0.00062 0.00053 0.00133
H9 -0.00021 0.00089 -0.00029
H10 0.00181 -0.00178 -0.00038
H11 -0.00006 0.00090 -0.00221
H12 -0.00236 0.00020 0.00125
H13 -0.00038 -0.00076 -0.00056
H14 0.00049 -0.00096 -0.00019
H15 -0.00007 -0.00049 -0.00103
H16 -0.00043 0.00067 -0.00190
H17 -0.00048 -0.00266 -0.00300
H18 0.00006 0.00052 0.00086
H19 0.00024 -0.00743 0.00335
H20 0.00103 0.00115 -0.00105
H21 -0.00038 0.00058 -0.00237
H22 0.00065 -0.00029 -0.00084
H23 0.00467 0.01110 -0.03228
H24 0.00051 0.00035 0.00096
H25 -0.00033 0.00069 0.00078
H26 -0.00290 -0.00107 0.00589
H27 -0.00067 -0.00017 0.00053
Ca1 0.00041 0.00078 0.00037
Ca2 0.00157 -0.00877 0.01414
Ca3 -0.00276 -0.00080 0.00374
Ca4 -0.00078 0.00121 0.01133
Ca5 -0.00026 -0.00160 -0.00042
Rb1 0.00039 0.00002 -0.00115
Rb2 0.00010 0.00080 -0.00062
Rb3 -0.00057 -0.00059 0.00128
Rb4 -0.00109 -0.00007 0.00329
Rb5 0.00003 0.00066 0.00112
Rb6 0.00143 0.00023 -0.00031
Rb7 0.00006 0.00141 -0.00172
Rb8 -0.00026 -0.00050 -0.00080
Rb9 -0.00029 -0.00037 -0.00020
Sn1 0.00314 -0.00134 -0.00211
Sn2 -0.00096 -0.00089 0.00099
Sn3 -0.00135 0.00086 0.00192
Sn4 0.00021 -0.00203 -0.00241

H23 moved by 0.00015 0.00341 -0.01461
H1 0.00052 0.00122 0.00207
H2 -0.00141 0.00039 0.00038
H3 -0.00022 0.00021 -0.00054
H4 0.00040 0.00023 -0.00114
H5 0.00132 0.00044 -0.00085
H6 0.00071 0.00776 -0.00318
H7 -0.00121 -0.00028 -0.00016
H8 -0.00006 0.00018 0.00025
H9 -0.00020 -0.00055 0.00001
H10 -0.00122 0.00143 0.00023
H11 -0.00019 -0.00061 0.00280
H12 -0.00118 0.00050 -0.00049
H13 0.00048 0.00110 -0.00035
H14 0.00040 -0.00091 -0.00040
H15 -0.00141 0.00155 0.00052
H16 0.00025 -0.00065 0.00315
H17 -0.00057 0.00218 0.00266
H18 0.00006 0.00052 -0.00053
H19 0.00016 -0.00773 0.00328
H20 -0.00013 -0.00100 0.00032
H21 0.00031 -0.00045 0.00081
H22 0.00002 -0.00045 -0.00313
H23 -0.00423 -0.01141 0.03269
H24 -0.00039 -0.00120 -0.00072
H25 0.00044 -0.00074 -0.00038
H26 0.00237 0.00121 -0.00695
H27 -0.00114 -0.00031 -0.00104
Ca1 -0.00029 0.00190 0.00250
Ca2 0.00309 0.00838 -0.01521
Ca3 -0.00294 -0.00284 -0.00215
Ca4 0.00255 0.00317 -0.01200
Ca5 -0.00010 -0.00111 -0.00084
Rb1 0.00027 -0.00022 0.00072
Rb2 0.00009 -0.00048 -0.00056
Rb3 -0.00089 0.00104 -0.00227
Rb4 0.00157 0.00104 -0.00517
Rb5 0.00023 -0.00141 -0.00148
Rb6 0.00151 0.00031 0.00111
Rb7 0.00001 0.00144 0.00002
Rb8 -0.00004 -0.00077 0.00190
Rb9 -0.00030 -0.00020 0.00200
Sn1 0.00257 -0.00114 -0.00154
Sn2 -0.00064 -0.00082 0.00218
Sn3 -0.00075 0.00101 0.00311
Sn4 0.00019 -0.00190 -0.00163

H24 moved by 0.01500 -0.00001 0.00001
H1 0.00040 0.00115 0.00192
H2 -0.00131 0.00040 0.00068
H3 -0.00071 -0.00091 0.00139
H4 0.00109 -0.00004 -0.00011
H5 0.00100 0.00051 -0.00018
H6 0.00065 0.00762 -0.00321
H7 -0.00133 -0.00029 0.00015
H8 -0.00035 0.00034 0.00084
H9 -0.00020 0.00020 -0.00011
H10 -0.00068 -0.00064 -0.00067
H11 -0.00011 0.00018 0.00028
H12 -0.00181 0.00035 0.00045
H13 -0.00039 0.00038 -0.00083
H14 0.00049 -0.00089 -0.00024
H15 0.00001 0.00092 -0.00079
H16 -0.00011 0.00004 0.00061
H17 -0.00057 -0.00078 0.00043
H18 0.00005 0.00123 0.00081
H19 0.00022 -0.00758 0.00334
H20 0.00064 -0.00307 0.00167
H21 0.00319 0.00028 -0.00321
H22 0.00043 -0.00044 -0.00218
H23 0.00027 0.00075 0.00065
H24 -0.04449 0.01164 -0.00034
H25 0.00767 0.00048 -0.00077
H26 0.00409 0.00168 0.00063
H27 -0.00083 -0.00026 -0.00021
Ca1 0.01788 -0.01000 -0.00142
Ca2 0.00260 -0.00165 -0.00070
Ca3 -0.00321 -0.00123 0.00081
Ca4 0.00599 0.00152 0.00244
Ca5 0.00747 0.00041 -0.00061
Rb1 0.00010 0.00083 0.00025
Rb2 0.00009 0.00018 -0.00071
Rb3 -0.00073 0.00016 -0.00069
Rb4 0.00024 0.00055 -0.00089
Rb5 0.00016 -0.00043 -0.00007
Rb6 0.00147 0.00027 0.00031
Rb7 0.00004 0.00143 -0.00095
Rb8 -0.00044 -0.00179 0.00149
Rb9 -0.00017 -0.00033 -0.00050
Sn1 0.00286 -0.00123 -0.00187
Sn2 -0.00081 -0.00086 0.00155
Sn3 -0.00104 0.00092 0.00265
Sn4 0.00021 -0.00197 -0.00206

H24 moved by -0.01500 0.00001 -0.00001
H1 0.00050 0.00122 0.00207
H2 -0.00134 0.00040 0.00062
H3 0.00007 0.00109 -0.00049
H4 0.00101 -0.00004 -0.00023
H5 0.00115 0.00052 -0.00030
H6 0.00071 0.00763 -0.00315
H7 -0.00135 -0.00027 0.00011
H8 -0.00032 0.00037 0.00075
H9 -0.00020 0.00014 -0.00016
H10 0.00129 0.00027 0.00052
H11 -0.00016 0.00014 0.00032
H12 -0.00173 0.00035 0.00031
H13 0.00051 -0.00002 -0.00010
H14 0.00040 -0.00098 -0.00035
H15 -0.00148 0.00014 0.00028
H16 -0.00006 0.00002 0.00064
H17 -0.00048 0.00027 -0.00075
H18 0.00007 -0.00019 -0.00049
H19 0.00017 -0.00758 0.00328
H20 0.00021 0.00326 -0.00241
H21 -0.00321 -0.00017 0.00163
H22 0.00023 -0.00030 -0.00180
H23 0.00026 -0.00062 -0.00059
H24 0.04493 -0.01298 -0.00008
H25 -0.00757 -0.00053 0.00118
H26 -0.00465 -0.00155 -0.00160
H27 -0.00099 -0.00021 -0.00030
Ca1 -0.01841 0.01342 0.00450
Ca2 0.00205 0.00064 -0.00012
Ca3 -0.00249 -0.00241 0.00080
Ca4 -0.00385 0.00305 -0.00247
Ca5 -0.00795 -0.00334 -0.00061
Rb1 0.00056 -0.00103 -0.00068
Rb2 0.00009 0.00013 -0.00047
Rb3 -0.00074 0.00023 -0.00046
Rb4 0.00024 0.00042 -0.00102
Rb5 0.00011 -0.00032 -0.00030
Rb6 0.00147 0.00027 0.00050
Rb7 0.00003 0.00142 -0.00074
Rb8 0.00017 0.00052 -0.00039
Rb9 -0.00044 -0.00025 0.00230
Sn1 0.00285 -0.00124 -0.00178
Sn2 -0.00080 -0.00086 0.00164
Sn3 -0.00106 0.00095 0.00239
Sn4 0.00019 -0.00195 -0.00197

H24 moved by -0.00454 0.01430 -0.00001
H1 0.00037 0.00109 0.00174
H2 -0.00133 0.00039 0.00065
H3 -0.00153 0.00231 -0.00160
H4 0.00103 -0.00006 -0.00021
H5 0.00117 0.00046 -0.00048
H6 0.00072 0.00758 -0.00300
H7 -0.00135 -0.00032 0.00020
H8 -0.00035 0.00038 0.00083
H9 -0.00020 0.00021 -0.00022
H10 0.00024 0.00262 0.00153
H11 -0.00025 0.00078 0.00041
H12 -0.00175 0.00033 0.00034
H13 -0.00009 0.00262 -0.00043
H14 0.00051 -0.00082 -0.00008
H15 -0.00033 0.00187 -0.00167
H16 0.00009 0.00056 0.00061
H17 -0.00066 -0.00040 -0.00097
H18 0.00086 0.00199 0.00156
H19 0.00015 -0.00752 0.00318
H20 -0.00258 0.00631 -0.00518
H21 -0.00070 -0.00224 -0.00025
H22 0.00031 -0.00040 -0.00150
H23 0.00048 -0.00043 0.00053
H24 0.02602 -0.04661 0.00206
H25 -0.00134 -0.00270 0.00021
H26 0.00016 0.00007 0.00144
H27 -0.00099 -0.00033 -0.00056
Ca1 -0.01897 0.02436 0.00529
Ca2 0.00167 -0.00324 -0.00188
Ca3 -0.00258 -0.00443 0.00175
Ca4 -0.00015 0.01159 -0.00141
Ca5 -0.00067 0.00823 -0.00170
Rb1 0.00121 -0.00267 -0.00153
Rb2 0.00010 0.00013 -0.00045
Rb3 -0.00074 0.00013 -0.00060
Rb4 0.00029 0.00054 -0.00163
Rb5 0.00009 -0.00031 0.00013
Rb6 0.00147 0.00032 0.00047
Rb7 0.00005 0.00137 -0.00083
Rb8 -0.00118 -0.00205 0.00216
Rb9 -0.00040 0.00134 0.00098
Sn1 0.00287 -0.00127 -0.00182
Sn2 -0.00080 -0.00087 0.00164
Sn3 -0.00116 0.00102 0.00215
Sn4 0.00020 -0.00191 -0.00184

H24 moved by 0.00454 -0.01430 0.00001
H1 0.00053 0.00128 0.00225
H2 -0.00132 0.00040 0.00066
H3 0.00087 -0.00212 0.00248
H4 0.00107 -0.00002 -0.00013
H5 0.00099 0.00057 -0.00001
H6 0.00064 0.00767 -0.00335
H7 -0.00133 -0.00023 0.00006
H8 -0.00033 0.00033 0.00076
H9 -0.00021 0.00013 -0.00006
H10 0.00035 -0.00297 -0.00166
H11 -0.00001 -0.00046 0.00019
H12 -0.00179 0.00037 0.00042
H13 0.00020 -0.00227 -0.00050
H14 0.00038 -0.00105 -0.00051
H15 -0.00115 -0.00081 0.00118
H16 -0.00026 -0.00050 0.00065
H17 -0.00039 -0.00008 0.00064
H18 -0.00075 -0.00095 -0.00124
H19 0.00024 -0.00763 0.00344
H20 0.00350 -0.00621 0.00453
H21 0.00071 0.00235 -0.00136
H22 0.00035 -0.00034 -0.00248
H23 0.00006 0.00054 -0.00047
H24 -0.02447 0.04531 -0.00227
H25 0.00149 0.00265 0.00017
H26 -0.00076 0.00002 -0.00241
H27 -0.00083 -0.00014 0.00004
Ca1 0.01785 -0.02066 -0.00213
Ca2 0.00295 0.00222 0.00104
Ca3 -0.00311 0.00077 -0.00014
Ca4 0.00189 -0.00695 0.00099
Ca5 0.00002 -0.01146 0.00056
Rb1 -0.00056 0.00247 0.00111
Rb2 0.00009 0.00018 -0.00074
Rb3 -0.00073 0.00025 -0.00055
Rb4 0.00019 0.00043 -0.00029
Rb5 0.00018 -0.00044 -0.00049
Rb6 0.00147 0.00022 0.00033
Rb7 0.00002 0.00148 -0.00086
Rb8 0.00088 0.00078 -0.00105
Rb9 -0.00019 -0.00191 0.00081
Sn1 0.00284 -0.00120 -0.00183
Sn2 -0.00081 -0.00084 0.00155
Sn3 -0.00095 0.00085 0.00288
Sn4 0.00020 -0.00202 -0.00219

H24 moved by -0.00015 -0.00341 0.01461
H1 0.00046 0.00118 0.00206
H2 -0.00119 0.00036 0.00088
H3 0.00174 -0.00249 -0.00033
H4 0.00129 -0.00006 0.00042
H5 0.00084 0.00047 0.00032
H6 0.00066 0.00761 -0.00326
H7 -0.00139 -0.00020 0.00051
H8 -0.00058 0.00038 0.00170
H9 -0.00019 0.00019 0.00063
H10 -0.00012 0.00027 -0.00094
H11 -0.00008 0.00010 0.00065
H12 -0.00200 0.00040 0.00106
H13 -0.00007 -0.00041 -0.00150
H14 0.00043 -0.00097 -0.00036
H15 -0.00043 -0.00001 -0.00046
H16 -0.00016 -0.00002 0.00084
H17 -0.00074 -0.00105 0.00082
H18 0.00078 0.00129 -0.00151
H19 0.00022 -0.00759 0.00337
H20 0.00261 -0.00435 -0.00123
H21 -0.00536 0.00007 0.00084
H22 0.00047 -0.00001 -0.00068
H23 0.00046 0.00126 0.00097
H24 -0.00260 0.01183 -0.01968
H25 0.00151 0.00100 -0.00379
H26 0.00030 0.00086 -0.00237
H27 -0.00068 -0.00028 0.00034
Ca1 0.00061 -0.00149 0.01055
Ca2 0.00205 -0.00115 0.00022
Ca3 -0.00267 -0.00080 0.00076
Ca4 0.00190 -0.00044 0.00902
Ca5 -0.00076 -0.00403 0.00939
Rb1 0.00077 -0.00092 0.00101
Rb2 0.00011 0.00023 -0.00142
Rb3 -0.00075 0.00014 -0.00141
Rb4 0.00032 -0.00014 -0.00214
Rb5 0.00007 0.00002 -0.00124
Rb6 0.00144 0.00029 -0.00030
Rb7 0.00006 0.00139 -0.00144
Rb8 0.00121 0.00138 0.00079
Rb9 -0.00162 -0.00103 -0.00138
Sn1 0.00313 -0.00126 -0.00225
Sn2 -0.00086 -0.00090 0.00122
Sn3 -0.00143 0.00089 0.00172
Sn4 0.00023 -0.00199 -0.00239

H24 moved by 0.00015 0.00341 -0.01461
H1 0.00044 0.00119 0.00193
H2 -0.00146 0.00043 0.00043
H3 -0.00242 0.00270 0.00126
H4 0.00081 -0.00003 -0.00076
H5 0.00132 0.00056 -0.00080
H6 0.00070 0.00763 -0.00310
H7 -0.00128 -0.00036 -0.00026
H8 -0.00009 0.00033 -0.00012
H9 -0.00022 0.00015 -0.00090
H10 0.00070 -0.00064 0.00077
H11 -0.00018 0.00021 -0.00006
H12 -0.00154 0.00030 -0.00030
H13 0.00018 0.00076 0.00058
H14 0.00046 -0.00090 -0.00023
H15 -0.00103 0.00107 -0.00006
H16 -0.00002 0.00008 0.00040
H17 -0.00030 0.00055 -0.00115
H18 -0.00067 -0.00025 0.00185
H19 0.00018 -0.00757 0.00325
H20 -0.00170 0.00451 0.00046
H21 0.00524 0.00005 -0.00241
H22 0.00019 -0.00073 -0.00331
H23 0.00008 -0.00113 -0.00090
H24 0.00230 -0.01241 0.01973
H25 -0.00137 -0.00104 0.00419
H26 -0.00088 -0.00075 0.00136
H27 -0.00114 -0.00020 -0.00085
Ca1 -0.00035 0.00403 -0.00769
Ca2 0.00258 0.00014 -0.00103
Ca3 -0.00302 -0.00284 0.00086
Ca4 0.00021 0.00501 -0.00911
Ca5 0.00034 0.00122 -0.01064
Rb1 -0.00012 0.00071 -0.00146
Rb2 0.00008 0.00007 0.00024
Rb3 -0.00071 0.00024 0.00026
Rb4 0.00016 0.00110 0.00022
Rb5 0.00019 -0.00077 0.00087
Rb6 0.00150 0.00024 0.00110
Rb7 0.00001 0.00147 -0.00025
Rb8 -0.00151 -0.00265 0.00029
Rb9 0.00102 0.00047 0.00313
Sn1 0.00259 -0.00121 -0.00140
Sn2 -0.00074 -0.00081 0.00196
Sn3 -0.00067 0.00098 0.00331
Sn4 0.00017 -0.00193 -0.00165

H25 moved by 0.01500 -0.00001 0.00001
H1 0.00052 0.00123 0.00211
H2 -0.00134 0.00039 0.00063
H3 -0.00035 0.00103 -0.00012
H4 0.00102 -0.00004 -0.00021
H5 0.00119 0.00053 -0.00034
H6 0.00071 0.00762 -0.00314
H7 -0.00136 -0.00027 0.00013
H8 -0.00035 0.00038 0.00083
H9 -0.00020 0.00015 -0.00015
H10 0.00100 0.00046 0.00068
H11 -0.00008 0.00023 0.00033
H12 -0.00174 0.00035 0.00034
H13 0.00041 -0.00076 -0.00011
H14 0.00037 -0.00100 -0.00040
H15 -0.00161 0.00043 -0.00004
H16 -0.00012 0.00001 0.00067
H17 -0.00049 0.00030 -0.00075
H18 -0.00006 -0.00106 -0.00052
H19 0.00018 -0.00756 0.00329
H20 0.00346 0.00090 -0.00144
H21 -0.00024 0.00043 0.00190
H22 0.00042 -0.00026 -0.00129
H23 0.00044 -0.00051 -0.00050
H24 0.00769 0.00053 0.00192
H25 -0.03396 0.00300 -0.00360
H26 -0.00031 -0.00268 -0.00226
H27 -0.00099 -0.00022 -0.00033
Ca1 0.00864 0.00472 0.00241
Ca2 0.00191 -0.00014 -0.00048
Ca3 -0.00266 -0.00264 0.00082
Ca4 0.00455 0.00223 -0.00032
Ca5 0.01054 -0.00541 0.00200
Rb1 0.00012 -0.00156 -0.00089
Rb2 0.00010 0.00014 -0.00050
Rb3 -0.00074 0.00021 -0.00051
Rb4 0.00028 0.00045 -0.00104
Rb5 0.00013 -0.00032 -0.00027
Rb6 0.00146 0.00028 0.00050
Rb7 0.00002 0.00141 -0.00074
Rb8 -0.00038 0.00049 -0.00005
Rb9 0.00063 -0.00037 0.00140
Sn1 0.00289 -0.00127 -0.00180
Sn2 -0.00080 -0.00086 0.00162
Sn3 -0.00109 0.00097 0.00214
Sn4 0.00018 -0.00194 -0.00193

H25 moved by -0.01500 0.00001 -0.00001
H1 0.00038 0.00114 0.00187
H2 -0.00131 0.00040 0.00068
H3 -0.00031 -0.00086 0.00102
H4 0.00108 -0.00004 -0.00013
H5 0.00097 0.00050 -0.00014
H6 0.00065 0.00763 -0.00322
H7 -0.00132 -0.00028 0.00012
H8 -0.00033 0.00033 0.00076
H9 -0.00021 0.00019 -0.00013
H10 -0.00041 -0.00082 -0.00084
H11 -0.00019 0.00009 0.00027
H12 -0.00180 0.00035 0.00042
H13 -0.00030 0.00109 -0.00082
H14 0.00052 -0.00087 -0.00019
H15 0.00013 0.00063 -0.00047
H16 -0.00005 0.00005 0.00058
H17 -0.00056 -0.00080 0.00044
H18 0.00015 0.00210 0.00084
H19 0.00022 -0.00759 0.00333
H20 -0.00257 -0.00077 0.00073
H21 0.00013 -0.00033 -0.00355
H22 0.00024 -0.00048 -0.00270
H23 0.00010 0.00064 0.00056
H24 -0.00755 -0.00135 -0.00163
H25 0.03387 -0.00284 0.00345
H26 -0.00023 0.00277 0.00126
H27 -0.00082 -0.00025 -0.00018
Ca1 -0.00841 -0.00181 0.00055
Ca2 0.00272 -0.00087 -0.00034
Ca3 -0.00304 -0.00101 0.00078
Ca4 -0.00310 0.00243 0.00017
Ca5 -0.01049 0.00228 -0.00303
Rb1 0.00051 0.00134 0.00046
Rb2 0.00009 0.00017 -0.00068
Rb3 -0.00073 0.00017 -0.00064
Rb4 0.00020 0.00052 -0.00088
Rb5 0.00013 -0.00043 -0.00010
Rb6 0.00148 0.00025 0.00030
Rb7 0.00004 0.00144 -0.00095
Rb8 0.00007 -0.00176 0.00116
Rb9 -0.00120 -0.00020 0.00038
Sn1 0.00282 -0.00120 -0.00186
Sn2 -0.00080 -0.00085 0.00156
Sn3 -0.00101 0.00090 0.00290
Sn4 0.00023 -0.00199 -0.00210

H25 moved by -0.00454 0.01430 -0.00001
H1 0.00027 0.00105 0.00159
H2 -0.00132 0.00039 0.00068
H3 0.00071 0.00213 -0.00076
H4 0.00107 -0.00005 -0.00013
H5 0.00109 0.00049 -0.00036
H6 0.00069 0.00749 -0.00298
H7 -0.00134 -0.00035 0.00019
H8 -0.00036 0.00037 0.00087
H9 -0.00020 0.00021 -0.00014
H10 0.00064 0.00171 0.00124
H11 -0.00020 0.00070 0.00026
H12 -0.00179 0.00033 0.00042
H13 -0.00053 0.00296 -0.00084
H14 0.00059 -0.00076 0.00006
H15 -0.00058 0.00256 -0.00205
H16 0.00003 0.00048 0.00061
H17 -0.00059 -0.00078 -0.00043
H18 -0.00181 0.00351 0.00215
H19 0.00019 -0.00743 0.00319
H20 0.00044 -0.00061 -0.00213
H21 0.00014 -0.00288 -0.00123
H22 0.00046 -0.00060 -0.00171
H23 -0.00004 -0.00010 0.00082
H24 -0.00179 -0.00324 -0.00002
H25 0.01258 -0.03666 -0.00176
H26 -0.00223 0.00463 0.00378
H27 -0.00098 -0.00029 -0.00053
Ca1 0.00152 0.01261 0.00341
Ca2 0.00264 -0.00299 -0.00112
Ca3 -0.00302 -0.00353 0.00186
Ca4 0.00002 0.01138 -0.00026
Ca5 -0.00803 0.01159 -0.00339
Rb1 -0.00103 -0.00188 -0.00143
Rb2 0.00009 0.00015 -0.00058
Rb3 -0.00073 0.00012 -0.00068
Rb4 0.00017 0.00054 -0.00132
Rb5 0.00015 -0.00030 0.00019
Rb6 0.00147 0.00030 0.00038
Rb7 0.00006 0.00140 -0.00100
Rb8 0.00094 -0.00342 0.00219
Rb9 -0.00057 0.00187 0.00088
Sn1 0.00287 -0.00126 -0.00187
Sn2 -0.00081 -0.00087 0.00158
Sn3 -0.00113 0.00095 0.00227
Sn4 0.00024 -0.00193 -0.00187

H25 moved by 0.00454 -0.01430 0.00001
H1 0.00063 0.00132 0.00241
H2 -0.00134 0.00040 0.00063
H3 -0.00136 -0.00195 0.00166
H4 0.00103 -0.00003 -0.00021
H5 0.00107 0.00054 -0.00012
H6 0.00067 0.00776 -0.00338
H7 -0.00133 -0.00020 0.00007
H8 -0.00032 0.00034 0.00072
H9 -0.00020 0.00013 -0.00013
H10 -0.00006 -0.00207 -0.00138
H11 -0.00007 -0.00039 0.00034
H12 -0.00175 0.00037 0.00034
H13 0.00065 -0.00261 -0.00008
H14 0.00029 -0.00111 -0.00065
H15 -0.00090 -0.00151 0.00156
H16 -0.00021 -0.00042 0.00064
H17 -0.00045 0.00029 0.00010
H18 0.00194 -0.00249 -0.00185
H19 0.00021 -0.00773 0.00343
H20 0.00048 0.00079 0.00141
H21 -0.00025 0.00298 -0.00045
H22 0.00020 -0.00014 -0.00227
H23 0.00057 0.00020 -0.00075
H24 0.00187 0.00238 0.00023
H25 -0.01350 0.03687 0.00161
H26 0.00165 -0.00447 -0.00470
H27 -0.00084 -0.00019 0.00001
Ca1 -0.00108 -0.00944 -0.00034
Ca2 0.00200 0.00200 0.00029
Ca3 -0.00268 -0.00012 -0.00027
Ca4 0.00167 -0.00673 -0.00016
Ca5 0.00847 -0.01506 0.00252
Rb1 0.00169 0.00165 0.00101
Rb2 0.00009 0.00015 -0.00060
Rb3 -0.00074 0.00026 -0.00047
Rb4 0.00031 0.00043 -0.00060
Rb5 0.00011 -0.00045 -0.00056
Rb6 0.00147 0.00024 0.00042
Rb7 0.00001 0.00145 -0.00069
Rb8 -0.00123 0.00214 -0.00107
Rb9 -0.00003 -0.00244 0.00092
Sn1 0.00284 -0.00122 -0.00179
Sn2 -0.00080 -0.00084 0.00160
Sn3 -0.00097 0.00091 0.00276
Sn4 0.00017 -0.00199 -0.00216

H25 moved by -0.00015 -0.00341 0.01461
H1 0.00045 0.00114 0.00201
H2 -0.00118 0.00035 0.00091
H3 -0.00145 -0.00169 -0.00082
H4 0.00131 -0.00005 0.00050
H5 0.00082 0.00040 0.00020
H6 0.00067 0.00764 -0.00321
H7 -0.00149 -0.00022 0.00044
H8 -0.00064 0.00040 0.00190
H9 -0.00018 0.00016 0.00075
H10 0.00008 -0.00061 -0.00097
H11 -0.00016 -0.00004 0.00072
H12 -0.00202 0.00041 0.00115
H13 0.00022 -0.00080 -0.00142
H14 0.00044 -0.00094 -0.00033
H15 -0.00044 -0.00094 0.00000
H16 -0.00012 -0.00002 0.00088
H17 -0.00051 -0.00104 0.00093
H18 -0.00100 0.00222 -0.00167
H19 0.00020 -0.00760 0.00332
H20 -0.00068 -0.00069 -0.00066
H21 0.00474 0.00275 0.00591
H22 0.00098 0.00004 -0.00025
H23 0.00033 0.00112 0.00069
H24 -0.00111 -0.00012 -0.00407
H25 -0.00363 0.00576 -0.02731
H26 -0.00037 0.00105 -0.00269
H27 -0.00061 -0.00036 0.00039
Ca1 -0.00046 -0.00062 0.01091
Ca2 0.00231 -0.00044 0.00026
Ca3 -0.00263 -0.00052 0.00073
Ca4 0.00191 0.00030 0.00641
Ca5 0.00332 -0.00600 0.00968
Rb1 -0.00018 -0.00063 0.00184
Rb2 0.00011 0.00025 -0.00152
Rb3 -0.00076 0.00014 -0.00150
Rb4 0.00028 0.00002 -0.00169
Rb5 0.00011 0.00000 -0.00127
Rb6 0.00142 0.00033 -0.00039
Rb7 0.00006 0.00134 -0.00149
Rb8 -0.00109 0.00116 0.00116
Rb9 -0.00022 -0.00046 0.00146
Sn1 0.00320 -0.00130 -0.00230
Sn2 -0.00087 -0.00091 0.00118
Sn3 -0.00135 0.00095 0.00163
Sn4 0.00018 -0.00194 -0.00239

H25 moved by 0.00015 0.00341 -0.01461
H1 0.00045 0.00123 0.00198
H2 -0.00147 0.00044 0.00040
H3 0.00081 0.00189 0.00175
H4 0.00079 -0.00003 -0.00084
H5 0.00134 0.00063 -0.00068
H6 0.00069 0.00761 -0.00314
H7 -0.00119 -0.00034 -0.00019
H8 -0.00004 0.00030 -0.00031
H9 -0.00023 0.00017 -0.00102
H10 0.00051 0.00024 0.00080
H11 -0.00011 0.00035 -0.00013
H12 -0.00152 0.00029 -0.00039
H13 -0.00011 0.00115 0.00050
H14 0.00045 -0.00094 -0.00026
H15 -0.00102 0.00200 -0.00051
H16 -0.00005 0.00007 0.00036
H17 -0.00053 0.00054 -0.00125
H18 0.00110 -0.00118 0.00202
H19 0.00020 -0.00756 0.00330
H20 0.00157 0.00084 -0.00009
H21 -0.00474 -0.00260 -0.00744
H22 -0.00032 -0.00078 -0.00374
H23 0.00021 -0.00099 -0.00063
H24 0.00118 -0.00074 0.00430
H25 0.00382 -0.00566 0.02750
H26 -0.00019 -0.00097 0.00168
H27 -0.00120 -0.00011 -0.00090
Ca1 0.00053 0.00326 -0.00805
Ca2 0.00232 -0.00057 -0.00106
Ca3 -0.00307 -0.00312 0.00088
Ca4 -0.00051 0.00437 -0.00642
Ca5 -0.00350 0.00313 -0.01093
Rb1 0.00082 0.00041 -0.00229
Rb2 0.00007 0.00006 0.00034
Rb3 -0.00071 0.00024 0.00035
Rb4 0.00021 0.00094 -0.00021
Rb5 0.00015 -0.00074 0.00091
Rb6 0.00152 0.00020 0.00120
Rb7 0.00000 0.00152 -0.00021
Rb8 0.00080 -0.00244 -0.00007
Rb9 -0.00029 -0.00009 0.00015
Sn1 0.00251 -0.00117 -0.00135
Sn2 -0.00073 -0.00080 0.00200
Sn3 -0.00075 0.00092 0.00340
Sn4 0.00023 -0.00199 -0.00165

H26 moved by 0.01500 -0.00001 0.00001
H1 0.00048 0.00120 0.00203
H2 -0.00134 0.00040 0.00062
H3 0.00057 0.00111 -0.00135
H4 0.00099 -0.00003 -0.00024
H5 0.00115 0.00052 -0.00030
H6 0.00072 0.00763 -0.00313
H7 -0.00132 -0.00028 0.00010
H8 -0.00030 0.00036 0.00070
H9 -0.00021 0.00010 -0.00014
H10 0.00508 -0.00010 -0.00099
H11 0.00033 -0.00008 0.00020
H12 -0.00172 0.00035 0.00032
H13 -0.00111 0.00252 -0.00001
H14 0.00042 -0.00097 -0.00031
H15 -0.00085 -0.00033 0.00007
H16 -0.00070 0.00001 0.00057
H17 -0.00036 -0.00010 -0.00039
H18 0.00011 0.00029 0.00000
H19 0.00016 -0.00758 0.00326
H20 0.00091 0.00033 -0.00015
H21 0.00108 -0.00259 0.00007
H22 0.00027 -0.00037 -0.00214
H23 -0.00145 0.00052 -0.00259
H24 0.00442 0.00140 0.00120
H25 -0.00001 -0.00205 -0.00037
H26 -0.04890 0.00481 0.01709
H27 -0.00098 -0.00018 -0.00021
Ca1 0.02650 -0.00279 -0.00503
Ca2 0.00976 -0.00505 -0.00586
Ca3 -0.00345 -0.00201 0.00007
Ca4 0.00741 0.00682 -0.00228
Ca5 -0.00060 -0.00167 -0.00015
Rb1 0.00028 -0.00010 -0.00016
Rb2 0.00009 0.00015 -0.00050
Rb3 -0.00073 0.00024 -0.00036
Rb4 -0.00039 0.00035 -0.00214
Rb5 0.00017 -0.00019 -0.00040
Rb6 0.00147 0.00027 0.00048
Rb7 0.00004 0.00143 -0.00076
Rb8 0.00125 -0.00112 0.00167
Rb9 -0.00044 -0.00016 0.00110
Sn1 0.00282 -0.00122 -0.00177
Sn2 -0.00079 -0.00086 0.00163
Sn3 -0.00102 0.00095 0.00259
Sn4 0.00017 -0.00195 -0.00200

H26 moved by -0.01500 0.00001 -0.00001
H1 0.00042 0.00117 0.00196
H2 -0.00131 0.00039 0.00068
H3 -0.00124 -0.00091 0.00222
H4 0.00110 -0.00006 -0.00010
H5 0.00101 0.00051 -0.00018
H6 0.00064 0.00761 -0.00322
H7 -0.00136 -0.00028 0.00016
H8 -0.00037 0.00034 0.00089
H9 -0.00020 0.00024 -0.00013
H10 -0.00452 -0.00021 0.00088
H11 -0.00058 0.00039 0.00040
H12 -0.00182 0.00035 0.00044
H13 0.00121 -0.00220 -0.00093
H14 0.00047 -0.00090 -0.00028
H15 -0.00062 0.00139 -0.00057
H16 0.00053 0.00005 0.00068
H17 -0.00068 -0.00039 0.00006
H18 0.00000 0.00075 0.00032
H19 0.00023 -0.00758 0.00336
H20 -0.00001 -0.00018 -0.00056
H21 -0.00115 0.00270 -0.00164
H22 0.00040 -0.00037 -0.00185
H23 0.00204 -0.00040 0.00263
H24 -0.00432 -0.00234 -0.00098
H25 0.00007 0.00205 0.00077
H26 0.04621 -0.00444 -0.01755
H27 -0.00084 -0.00030 -0.00030
Ca1 -0.02424 0.00514 0.00739
Ca2 -0.00512 0.00411 0.00511
Ca3 -0.00223 -0.00166 0.00153
Ca4 -0.00568 -0.00217 0.00180
Ca5 0.00025 -0.00102 -0.00109
Rb1 0.00037 -0.00010 -0.00027
Rb2 0.00010 0.00016 -0.00068
Rb3 -0.00074 0.00014 -0.00080
Rb4 0.00088 0.00062 0.00021
Rb5 0.00010 -0.00055 0.00003
Rb6 0.00147 0.00027 0.00032
Rb7 0.00003 0.00143 -0.00094
Rb8 -0.00155 -0.00016 -0.00057
Rb9 -0.00015 -0.00041 0.00070
Sn1 0.00289 -0.00125 -0.00188
Sn2 -0.00082 -0.00086 0.00155
Sn3 -0.00108 0.00091 0.00244
Sn4 0.00024 -0.00197 -0.00203

H26 moved by -0.00454 0.01430 -0.00001
H1 0.00041 0.00115 0.00192
H2 -0.00132 0.00038 0.00069
H3 -0.00031 -0.00125 0.00103
H4 0.00103 -0.00006 -0.00022
H5 0.00104 0.00045 -0.00032
H6 0.00066 0.00763 -0.00318
H7 -0.00135 -0.00028 0.00018
H8 -0.00039 0.00031 0.00101
H9 -0.00020 0.00029 -0.00009
H10 -0.00198 -0.00130 0.00034
H11 -0.00137 0.00045 0.00173
H12 -0.00174 0.00033 0.00031
H13 0.00149 0.00655 0.00049
H14 0.00047 -0.00087 -0.00027
H15 -0.00126 0.00284 -0.00065
H16 0.00080 0.00051 0.00184
H17 -0.00037 0.00123 -0.00164
H18 -0.00017 0.00172 0.00018
H19 0.00021 -0.00760 0.00333
H20 0.00120 0.00278 0.00014
H21 -0.00193 0.00185 -0.00176
H22 0.00041 -0.00031 -0.00165
H23 0.00121 -0.00202 -0.00079
H24 0.00028 -0.00045 0.00071
H25 -0.00252 0.00431 0.00218
H26 0.01869 -0.05541 -0.01058
H27 -0.00085 -0.00035 -0.00042
Ca1 -0.00965 0.01056 0.00383
Ca2 -0.00312 0.01747 0.00954
Ca3 -0.00363 -0.00405 0.00022
Ca4 0.00136 0.01906 -0.00527
Ca5 0.00108 -0.00519 0.00001
Rb1 0.00005 -0.00107 0.00009
Rb2 0.00010 -0.00008 -0.00064
Rb3 -0.00072 0.00044 -0.00086
Rb4 0.00044 0.00138 -0.00053
Rb5 0.00015 -0.00118 -0.00004
Rb6 0.00147 0.00028 0.00036
Rb7 0.00003 0.00141 -0.00086
Rb8 -0.00074 0.00133 -0.00057
Rb9 -0.00018 -0.00016 0.00019
Sn1 0.00291 -0.00124 -0.00195
Sn2 -0.00081 -0.00086 0.00165
Sn3 -0.00111 0.00095 0.00231
Sn4 0.00022 -0.00195 -0.00197

H26 moved by 0.00454 -0.01430 0.00001
H1 0.00049 0.00122 0.00207
H2 -0.00134 0.00041 0.00062
H3 -0.00036 0.00143 -0.00012
H4 0.00107 -0.00002 -0.00012
H5 0.00112 0.00058 -0.00016
H6 0.00069 0.00762 -0.00318
H7 -0.00133 -0.00028 0.00007
H8 -0.00029 0.00040 0.00058
H9 -0.00021 0.00004 -0.00018
H10 0.00254 0.00092 -0.00049
H11 0.00110 -0.00015 -0.00112
H12 -0.00180 0.00037 0.00044
H13 -0.00135 -0.00618 -0.00139
H14 0.00042 -0.00101 -0.00032
H15 -0.00021 -0.00178 0.00015
H16 -0.00096 -0.00046 -0.00059
H17 -0.00068 -0.00173 0.00134
H18 0.00029 -0.00069 0.00014
H19 0.00018 -0.00756 0.00330
H20 -0.00030 -0.00264 -0.00087
H21 0.00189 -0.00174 0.00018
H22 0.00025 -0.00043 -0.00233
H23 -0.00063 0.00215 0.00076
H24 -0.00015 -0.00035 -0.00047
H25 0.00265 -0.00438 -0.00182
H26 -0.01884 0.05568 0.00848
H27 -0.00096 -0.00012 -0.00009
Ca1 0.00995 -0.00782 -0.00099
Ca2 0.00739 -0.01770 -0.00954
Ca3 -0.00207 0.00042 0.00138
Ca4 0.00002 -0.01544 0.00527
Ca5 -0.00143 0.00247 -0.00125
Rb1 0.00061 0.00087 -0.00051
Rb2 0.00009 0.00039 -0.00055
Rb3 -0.00075 -0.00005 -0.00029
Rb4 0.00005 -0.00042 -0.00138
Rb5 0.00011 0.00043 -0.00033
Rb6 0.00147 0.00026 0.00044
Rb7 0.00003 0.00144 -0.00083
Rb8 0.00043 -0.00261 0.00163
Rb9 -0.00041 -0.00042 0.00161
Sn1 0.00281 -0.00123 -0.00170
Sn2 -0.00080 -0.00086 0.00154
Sn3 -0.00099 0.00092 0.00272
Sn4 0.00018 -0.00197 -0.00207

H26 moved by -0.00015 -0.00341 0.01461
H1 0.00050 0.00123 0.00217
H2 -0.00121 0.00037 0.00087
H3 -0.00136 0.00013 0.00077
H4 0.00132 -0.00012 0.00041
H5 0.00089 0.00067 0.00048
H6 0.00067 0.00754 -0.00323
H7 -0.00143 -0.00025 0.00031
H8 -0.00055 0.00037 0.00157
H9 -0.00020 0.00036 0.00038
H10 0.00062 -0.00029 -0.00242
H11 -0.00064 0.00067 0.00040
H12 -0.00204 0.00034 0.00104
H13 -0.00070 -0.00244 -0.00373
H14 0.00041 -0.00113 -0.00032
H15 -0.00053 0.00094 -0.00133
H16 0.00030 0.00091 0.00068
H17 -0.00060 -0.00113 -0.00017
H18 -0.00007 0.00002 -0.00025
H19 0.00021 -0.00747 0.00335
H20 -0.00056 -0.00110 -0.00230
H21 0.00202 -0.00176 -0.00219
H22 0.00055 -0.00024 -0.00134
H23 -0.00324 -0.00060 0.00659
H24 0.00074 0.00176 -0.00142
H25 -0.00104 0.00291 -0.00154
H26 0.01627 0.00862 -0.03655
H27 -0.00075 -0.00004 0.00069
Ca1 -0.00702 0.00056 0.00997
Ca2 -0.00080 0.00285 0.01281
Ca3 -0.00247 -0.00202 0.00248
Ca4 -0.00092 -0.00680 0.01355
Ca5 -0.00040 -0.00109 0.00159
Rb1 0.00030 0.00052 0.00011
Rb2 0.00010 0.00023 -0.00121
Rb3 -0.00074 -0.00015 -0.00147
Rb4 -0.00059 0.00022 -0.00236
Rb5 0.00009 -0.00015 -0.00041
Rb6 0.00144 0.00022 -0.00023
Rb7 0.00007 0.00149 -0.00152
Rb8 0.00038 -0.00205 0.00463
Rb9 -0.00018 -0.00075 0.00036
Sn1 0.00308 -0.00121 -0.00222
Sn2 -0.00086 -0.00089 0.00125
Sn3 -0.00128 0.00082 0.00224
Sn4 0.00020 -0.00204 -0.00250

H26 moved by 0.00015 0.00341 -0.01461
H1 0.00040 0.00113 0.00181
H2 -0.00144 0.00042 0.00044
H3 0.00072 0.00005 0.00014
H4 0.00078 0.00003 -0.00075
H5 0.00127 0.00036 -0.00097
H6 0.00069 0.00771 -0.00313
H7 -0.00125 -0.00030 -0.00006
H8 -0.00013 0.00034 0.00002
H9 -0.00021 -0.00003 -0.00066
H10 -0.00001 -0.00009 0.00225
H11 0.00038 -0.00036 0.00019
H12 -0.00150 0.00037 -0.00028
H13 0.00081 0.00276 0.00282
H14 0.00047 -0.00074 -0.00027
H15 -0.00094 0.00012 0.00082
H16 -0.00048 -0.00086 0.00056
H17 -0.00044 0.00063 -0.00017
H18 0.00019 0.00103 0.00058
H19 0.00018 -0.00769 0.00327
H20 0.00146 0.00125 0.00156
H21 -0.00208 0.00188 0.00060
H22 0.00011 -0.00050 -0.00264
H23 0.00372 0.00071 -0.00646
H24 -0.00061 -0.00258 0.00167
H25 0.00114 -0.00294 0.00196
H26 -0.01637 -0.00836 0.03560
H27 -0.00106 -0.00044 -0.00121
Ca1 0.00703 0.00212 -0.00700
Ca2 0.00531 -0.00362 -0.01354
Ca3 -0.00322 -0.00162 -0.00086
Ca4 0.00250 0.01093 -0.01389
Ca5 0.00004 -0.00162 -0.00283
Rb1 0.00035 -0.00073 -0.00056
Rb2 0.00009 0.00008 0.00003
Rb3 -0.00073 0.00053 0.00032
Rb4 0.00107 0.00074 0.00045
Rb5 0.00017 -0.00059 0.00004
Rb6 0.00150 0.00032 0.00104
Rb7 0.00000 0.00136 -0.00017
Rb8 -0.00077 0.00090 -0.00391
Rb9 -0.00041 0.00019 0.00144
Sn1 0.00263 -0.00126 -0.00143
Sn2 -0.00074 -0.00083 0.00194
Sn3 -0.00082 0.00105 0.00278
Sn4 0.00021 -0.00188 -0.00153

H27 moved by 0.01500 -0.00001 0.00001
H1 0.00054 0.00119 0.00198
H2 -0.00132 0.00043 0.00067
H3 0.00022 0.00037 0.00129
H4 0.00113 -0.00009 0.00002
H5 0.01115 0.00172 0.00744
H6 0.00042 0.00742 -0.00347
H7 -0.00177 -0.00030 -0.00019
H8 -0.00031 0.00027 0.00084
H9 -0.00022 0.00023 0.00013
H10 0.00031 -0.00014 0.00017
H11 -0.00012 0.00016 0.00056
H12 -0.00184 0.00035 0.00059
H13 0.00004 0.00018 -0.00027
H14 0.00040 -0.00066 -0.00022
H15 -0.00075 0.00050 -0.00008
H16 -0.00009 0.00003 0.00085
H17 -0.00053 -0.00027 0.00009
H18 -0.00005 0.00032 0.00028
H19 0.00092 -0.00604 0.00383
H20 0.00048 0.00005 -0.00019
H21 -0.00003 0.00002 -0.00053
H22 0.00001 -0.00025 -0.00276
H23 0.00027 0.00008 0.00028
H24 0.00014 -0.00048 0.00035
H25 -0.00003 -0.00012 0.00048
H26 -0.00036 0.00010 -0.00033
H27 -0.07213 -0.00862 -0.05922
Ca1 0.00009 0.00140 0.00076
Ca2 0.00231 -0.00052 -0.00077
Ca3 -0.00286 -0.00184 0.00043
Ca4 0.00087 0.00233 -0.00063
Ca5 -0.00020 -0.00125 -0.00101
Rb1 0.00020 -0.00031 -0.00031
Rb2 0.00010 0.00011 -0.00096
Rb3 -0.00073 0.00022 -0.00083
Rb4 0.00025 0.00050 -0.00128
Rb5 0.00012 -0.00040 -0.00051
Rb6 0.00063 0.00029 0.00125
Rb7 0.00027 0.00161 -0.00049
Rb8 0.00142 -0.00137 -0.00103
Rb9 0.00082 -0.00159 0.00215
Sn1 0.00285 -0.00091 -0.00185
Sn2 -0.00075 -0.00090 0.00157
Sn3 -0.00062 0.00120 0.00319
Sn4 0.05876 0.00496 0.04772

H27 moved by -0.01500 0.00001 -0.00001
H1 0.00037 0.00117 0.00202
H2 -0.00133 0.00036 0.00063
H3 -0.00087 -0.00018 -0.00038
H4 0.00097 0.00000 -0.00036
H5 -0.00926 -0.00070 -0.00800
H6 0.00094 0.00780 -0.00289
H7 -0.00091 -0.00026 0.00044
H8 -0.00036 0.00044 0.00075
H9 -0.00019 0.00011 -0.00041
H10 0.00028 -0.00022 -0.00032
H11 -0.00014 0.00015 0.00004
H12 -0.00170 0.00036 0.00017
H13 0.00008 0.00017 -0.00066
H14 0.00048 -0.00122 -0.00037
H15 -0.00072 0.00055 -0.00043
H16 -0.00008 0.00003 0.00040
H17 -0.00051 -0.00023 -0.00041
H18 0.00016 0.00071 0.00004
H19 -0.00053 -0.00908 0.00280
H20 0.00042 0.00010 -0.00054
H21 -0.00003 0.00010 -0.00105
H22 0.00065 -0.00047 -0.00123
H23 0.00027 0.00004 -0.00021
H24 -0.00002 -0.00036 -0.00011
H25 0.00014 0.00008 -0.00009
H26 -0.00021 0.00002 -0.00066
H27 0.07186 0.00868 0.06168
Ca1 0.00002 0.00127 0.00213
Ca2 0.00232 -0.00049 -0.00005
Ca3 -0.00284 -0.00180 0.00117
Ca4 0.00084 0.00230 0.00017
Ca5 -0.00016 -0.00145 -0.00024
Rb1 0.00045 0.00010 -0.00013
Rb2 0.00008 0.00020 -0.00023
Rb3 -0.00073 0.00017 -0.00032
Rb4 0.00024 0.00046 -0.00064
Rb5 0.00014 -0.00035 0.00014
Rb6 0.00229 0.00025 -0.00043
Rb7 -0.00020 0.00125 -0.00120
Rb8 -0.00169 0.00009 0.00214
Rb9 -0.00135 0.00095 -0.00031
Sn1 0.00286 -0.00156 -0.00181
Sn2 -0.00085 -0.00082 0.00161
Sn3 -0.00147 0.00069 0.00185
Sn4 -0.05970 -0.00939 -0.05472

H27 moved by -0.00454 0.01430 -0.00001
H1 0.00047 0.00084 0.00181
H2 -0.00130 0.00035 0.00071
H3 -0.00044 -0.00016 0.00032
H4 0.00099 0.00026 -0.00038
H5 -0.00378 0.00004 -0.00453
H6 0.00076 0.00893 -0.00351
H7 -0.00157 -0.00172 0.00024
H8 -0.00044 0.00038 0.00112
H9 -0.00019 0.00013 -0.00014
H10 0.00028 -0.00019 -0.00006
H11 -0.00014 0.00015 0.00031
H12 -0.00173 0.00054 0.00038
H13 0.00007 0.00023 -0.00045
H14 0.00045 -0.00103 -0.00028
H15 -0.00074 0.00056 -0.00027
H16 -0.00008 0.00002 0.00063
H17 -0.00052 -0.00024 -0.00021
H18 0.00012 0.00092 0.00003
H19 0.00121 -0.00699 0.00380
H20 0.00045 0.00010 -0.00040
H21 -0.00002 0.00003 -0.00085
H22 0.00036 -0.00162 -0.00181
H23 0.00026 0.00005 0.00003
H24 0.00001 -0.00051 -0.00001
H25 0.00010 -0.00004 -0.00002
H26 -0.00020 -0.00005 -0.00036
H27 0.01228 -0.01383 0.00448
Ca1 0.00005 0.00156 0.00155
Ca2 0.00232 -0.00055 -0.00050
Ca3 -0.00286 -0.00184 0.00082
Ca4 0.00085 0.00237 -0.00011
Ca5 -0.00015 -0.00148 -0.00043
Rb1 0.00036 -0.00048 -0.00008
Rb2 0.00009 0.00033 -0.00030
Rb3 -0.00074 0.00017 -0.00062
Rb4 0.00023 0.00046 -0.00098
Rb5 0.00013 -0.00035 -0.00013
Rb6 0.00190 0.00093 -0.00023
Rb7 -0.00013 0.00072 -0.00097
Rb8 -0.00158 0.00035 0.00293
Rb9 -0.00202 0.00229 0.00001
Sn1 0.00300 -0.00098 -0.00245
Sn2 -0.00109 -0.00153 0.00186
Sn3 0.00428 0.00678 0.00709
Sn4 -0.01127 0.00408 -0.00798

H27 moved by 0.00454 -0.01430 0.00001
H1 0.00042 0.00153 0.00218
H2 -0.00135 0.00043 0.00060
H3 -0.00021 0.00034 0.00058
H4 0.00111 -0.00035 0.00004
H5 0.00592 0.00094 0.00407
H6 0.00060 0.00633 -0.00284
H7 -0.00111 0.00116 0.00001
H8 -0.00024 0.00033 0.00047
H9 -0.00021 0.00020 -0.00013
H10 0.00031 -0.00017 -0.00009
H11 -0.00013 0.00016 0.00029
H12 -0.00181 0.00016 0.00038
H13 0.00004 0.00012 -0.00047
H14 0.00044 -0.00084 -0.00030
H15 -0.00074 0.00050 -0.00023
H16 -0.00009 0.00003 0.00062
H17 -0.00052 -0.00026 -0.00011
H18 0.00000 0.00011 0.00030
H19 -0.00078 -0.00813 0.00283
H20 0.00045 0.00005 -0.00032
H21 -0.00004 0.00008 -0.00072
H22 0.00029 0.00086 -0.00217
H23 0.00028 0.00007 0.00004
H24 0.00011 -0.00034 0.00025
H25 0.00001 -0.00001 0.00041
H26 -0.00036 0.00017 -0.00062
H27 -0.01487 0.01350 -0.00584
Ca1 0.00006 0.00111 0.00134
Ca2 0.00231 -0.00046 -0.00033
Ca3 -0.00284 -0.00181 0.00078
Ca4 0.00087 0.00226 -0.00035
Ca5 -0.00020 -0.00123 -0.00082
Rb1 0.00029 0.00027 -0.00035
Rb2 0.00010 -0.00002 -0.00089
Rb3 -0.00073 0.00021 -0.00054
Rb4 0.00025 0.00051 -0.00094
Rb5 0.00014 -0.00039 -0.00024
Rb6 0.00103 -0.00040 0.00104
Rb7 0.00020 0.00212 -0.00071
Rb8 0.00127 -0.00163 -0.00177
Rb9 0.00154 -0.00297 0.00188
Sn1 0.00272 -0.00149 -0.00120
Sn2 -0.00051 -0.00019 0.00132
Sn3 -0.00636 -0.00494 -0.00203
Sn4 0.01234 -0.00795 0.00458

H27 moved by -0.00015 -0.00341 0.01461
H1 0.00044 0.00122 0.00193
H2 -0.00135 0.00043 0.00064
H3 0.00039 0.00035 0.00152
H4 0.00131 -0.00037 0.00052
H5 -0.00359 -0.00067 -0.00504
H6 0.00012 0.00708 -0.00323
H7 -0.00125 0.00029 -0.00044
H8 -0.00024 0.00018 0.00076
H9 -0.00022 0.00044 0.00058
H10 0.00028 -0.00007 0.00064
H11 -0.00012 0.00019 0.00106
H12 -0.00199 0.00041 0.00086
H13 0.00012 0.00030 0.00020
H14 0.00046 -0.00075 -0.00018
H15 -0.00079 0.00050 0.00025
H16 -0.00009 0.00005 0.00131
H17 -0.00055 -0.00030 0.00062
H18 0.00003 0.00078 0.00033
H19 0.00057 -0.00730 0.00332
H20 0.00055 0.00002 0.00010
H21 -0.00001 -0.00005 -0.00011
H22 -0.00069 -0.00027 -0.00433
H23 0.00026 0.00009 0.00081
H24 0.00010 -0.00069 0.00066
H25 -0.00002 -0.00031 0.00080
H26 -0.00026 -0.00008 0.00038
H27 -0.05549 -0.00928 -0.08125
Ca1 0.00000 0.00168 -0.00026
Ca2 0.00233 -0.00064 -0.00176
Ca3 -0.00291 -0.00193 -0.00030
Ca4 0.00090 0.00254 -0.00136
Ca5 -0.00021 -0.00124 -0.00147
Rb1 0.00027 -0.00065 -0.00031
Rb2 0.00015 -0.00010 -0.00206
Rb3 -0.00073 0.00028 -0.00131
Rb4 0.00025 0.00058 -0.00189
Rb5 0.00010 -0.00046 -0.00117
Rb6 0.00062 -0.00084 0.00064
Rb7 0.00044 0.00212 0.00047
Rb8 -0.00196 0.00114 0.00474
Rb9 0.00019 -0.00039 0.00224
Sn1 0.00298 -0.00047 -0.00147
Sn2 -0.00041 -0.00055 0.00127
Sn3 -0.00221 -0.00194 0.00272
Sn4 0.06220 0.00870 0.07858

H27 moved by 0.00015 0.00341 -0.01461
H1 0.00046 0.00115 0.00206
H2 -0.00130 0.00036 0.00067
H3 -0.00104 -0.00016 -0.00061
H4 0.00079 0.00029 -0.00086
H5 0.00589 0.00173 0.00458
H6 0.00124 0.00816 -0.00312
H7 -0.00143 -0.00085 0.00069
H8 -0.00044 0.00053 0.00083
H9 -0.00019 -0.00010 -0.00085
H10 0.00031 -0.00029 -0.00079
H11 -0.00015 0.00012 -0.00046
H12 -0.00155 0.00029 -0.00009
H13 0.00000 0.00005 -0.00112
H14 0.00042 -0.00112 -0.00041
H15 -0.00069 0.00055 -0.00075
H16 -0.00008 0.00001 -0.00005
H17 -0.00050 -0.00019 -0.00094
H18 0.00008 0.00026 -0.00002
H19 -0.00018 -0.00787 0.00329
H20 0.00035 0.00013 -0.00082
H21 -0.00005 0.00017 -0.00147
H22 0.00135 -0.00050 0.00033
H23 0.00028 0.00003 -0.00074
H24 0.00001 -0.00016 -0.00042
H25 0.00013 0.00026 -0.00041
H26 -0.00031 0.00019 -0.00136
H27 0.05677 0.00969 0.08268
Ca1 0.00011 0.00099 0.00314
Ca2 0.00230 -0.00037 0.00092
Ca3 -0.00279 -0.00171 0.00189
Ca4 0.00082 0.00210 0.00090
Ca5 -0.00015 -0.00146 0.00022
Rb1 0.00039 0.00044 -0.00011
Rb2 0.00004 0.00041 0.00087
Rb3 -0.00074 0.00011 0.00015
Rb4 0.00023 0.00038 -0.00003
Rb5 0.00016 -0.00029 0.00080
Rb6 0.00232 0.00137 0.00015
Rb7 -0.00037 0.00075 -0.00218
Rb8 0.00155 -0.00230 -0.00338
Rb9 -0.00073 -0.00022 -0.00040
Sn1 0.00273 -0.00200 -0.00219
Sn2 -0.00120 -0.00117 0.00191
Sn3 0.00014 0.00387 0.00234
Sn4 -0.06498 -0.01363 -0.08485

Ca1 moved by 0.01500 -0.00001 0.00001
H1 0.00044 0.00120 0.00200
H2 -0.00132 0.00039 0.00066
H3 0.00573 0.00133 -0.00168
H4 0.00106 -0.00003 -0.00016
H5 0.00102 0.00048 -0.00019
H6 0.00065 0.00765 -0.00328
H7 -0.00132 -0.00026 0.00017
H8 -0.00034 0.00034 0.00081
H9 -0.00022 0.00016 -0.00007
H10 0.01007 0.00987 0.00783
H11 -0.00058 -0.00022 0.00003
H12 -0.00179 0.00036 0.00041
H13 0.00009 0.00440 0.00086
H14 0.00045 -0.00091 -0.00034
H15 -0.00145 0.00017 -0.00047
H16 0.00011 0.00014 0.00111
H17 -0.00043 -0.00057 -0.00001
H18 0.00053 0.00058 -0.00012
H19 0.00024 -0.00763 0.00341
H20 0.00019 0.00103 -0.00067
H21 0.00683 0.00018 -0.00084
H22 0.00022 -0.00036 -0.00201
H23 -0.00265 -0.00032 0.00026
H24 0.01857 -0.01445 -0.00245
H25 0.00851 0.00393 0.00070
H26 0.02393 -0.00202 -0.00770
H27 -0.00087 -0.00023 -0.00031
Ca1 -0.09917 -0.00455 0.00755
Ca2 0.01105 0.00092 -0.00047
Ca3 -0.00458 -0.00084 0.00059
Ca4 0.01886 0.00725 -0.00478
Ca5 -0.00235 -0.00563 -0.00023
Rb1 0.00032 0.00041 -0.00028
Rb2 0.00007 0.00016 -0.00067
Rb3 -0.00072 0.00022 -0.00060
Rb4 -0.00110 0.00058 -0.00032
Rb5 0.00022 -0.00049 -0.00032
Rb6 0.00147 0.00026 0.00036
Rb7 0.00002 0.00143 -0.00087
Rb8 0.00905 -0.00110 0.00153
Rb9 -0.00200 -0.00069 0.00037
Sn1 0.00286 -0.00123 -0.00184
Sn2 -0.00080 -0.00085 0.00156
Sn3 -0.00108 0.00090 0.00250
Sn4 0.00022 -0.00198 -0.00203

Ca1 moved by -0.01500 0.00001 -0.00001
H1 0.00046 0.00117 0.00199
H2 -0.00133 0.00040 0.00064
H3 -0.00646 -0.00123 0.00276
H4 0.00103 -0.00005 -0.00018
H5 0.00114 0.00055 -0.00028
H6 0.00071 0.00759 -0.00307
H7 -0.00136 -0.00029 0.00008
H8 -0.00034 0.00037 0.00078
H9 -0.00018 0.00017 -0.00020
H10 -0.00952 -0.00996 -0.00777
H11 0.00033 0.00054 0.00058
H12 -0.00175 0.00034 0.00035
H13 -0.00002 -0.00411 -0.00180
H14 0.00044 -0.00097 -0.00025
H15 -0.00002 0.00090 -0.00003
H16 -0.00029 -0.00008 0.00015
H17 -0.00061 0.00009 -0.00032
H18 -0.00042 0.00044 0.00044
H19 0.00016 -0.00753 0.00321
H20 0.00071 -0.00088 -0.00003
H21 -0.00689 0.00002 -0.00080
H22 0.00045 -0.00038 -0.00197
H23 0.00320 0.00043 -0.00023
H24 -0.01771 0.01268 0.00250
H25 -0.00854 -0.00421 -0.00037
H26 -0.02681 0.00246 0.00725
H27 -0.00094 -0.00024 -0.00020
Ca1 0.10131 0.00793 -0.00541
Ca2 -0.00648 -0.00181 -0.00023
Ca3 -0.00110 -0.00285 0.00099
Ca4 -0.01726 -0.00295 0.00447
Ca5 0.00200 0.00300 -0.00103
Rb1 0.00033 -0.00061 -0.00014
Rb2 0.00011 0.00015 -0.00052
Rb3 -0.00075 0.00017 -0.00056
Rb4 0.00158 0.00039 -0.00162
Rb5 0.00005 -0.00025 -0.00005
Rb6 0.00147 0.00027 0.00044
Rb7 0.00005 0.00142 -0.00083
Rb8 -0.00933 -0.00011 -0.00054
Rb9 0.00140 0.00013 0.00146
Sn1 0.00285 -0.00124 -0.00181
Sn2 -0.00080 -0.00087 0.00163
Sn3 -0.00102 0.00096 0.00253
Sn4 0.00018 -0.00194 -0.00200

Ca1 moved by -0.00454 0.01430 -0.00001
H1 0.00049 0.00128 0.00219
H2 -0.00133 0.00042 0.00061
H3 -0.00052 0.01209 -0.00919
H4 0.00107 -0.00001 -0.00008
H5 0.00101 0.00074 0.00005
H6 0.00061 0.00762 -0.00335
H7 -0.00135 -0.00030 -0.00006
H8 -0.00027 0.00039 0.00056
H9 -0.00019 -0.00005 -0.00005
H10 0.00747 0.01560 0.00914
H11 -0.00021 -0.00035 -0.00095
H12 -0.00180 0.00038 0.00048
H13 0.00494 -0.00934 -0.00286
H14 0.00040 -0.00107 -0.00042
H15 -0.00023 -0.00291 -0.00047
H16 0.00006 -0.00071 -0.00131
H17 -0.00054 -0.00182 0.00047
H18 0.00025 -0.00243 0.00001
H19 0.00027 -0.00755 0.00346
H20 0.00023 -0.00335 0.00038
H21 -0.00161 0.00795 -0.00159
H22 0.00018 -0.00062 -0.00284
H23 0.00077 0.00250 -0.00004
H24 -0.01598 0.02211 0.00236
H25 0.00047 0.01050 0.00091
H26 -0.01189 0.00869 0.00287
H27 -0.00086 0.00001 0.00015
Ca1 0.02386 -0.09235 -0.00049
Ca2 -0.00276 -0.00058 0.00463
Ca3 -0.00062 0.00506 0.00520
Ca4 0.00160 0.00441 -0.00625
Ca5 -0.00371 0.02352 -0.00227
Rb1 0.00118 0.00514 -0.00193
Rb2 0.00011 0.00039 -0.00058
Rb3 -0.00077 -0.00004 -0.00033
Rb4 0.00071 -0.00166 -0.00047
Rb5 0.00005 0.00083 -0.00061
Rb6 0.00148 0.00018 0.00042
Rb7 0.00002 0.00155 -0.00092
Rb8 -0.00391 -0.00291 -0.00315
Rb9 0.00006 -0.00001 0.00559
Sn1 0.00277 -0.00117 -0.00170
Sn2 -0.00080 -0.00082 0.00150
Sn3 -0.00091 0.00076 0.00308
Sn4 0.00020 -0.00206 -0.00216

Ca1 moved by 0.00454 -0.01430 0.00001
H1 0.00041 0.00109 0.00180
H2 -0.00132 0.00037 0.00069
H3 -0.00006 -0.01191 0.00987
H4 0.00102 -0.00007 -0.00026
H5 0.00115 0.00029 -0.00053
H6 0.00075 0.00762 -0.00300
H7 -0.00132 -0.00026 0.00031
H8 -0.00041 0.00032 0.00102
H9 -0.00022 0.00038 -0.00022
H10 -0.00658 -0.01573 -0.00898
H11 -0.00005 0.00068 0.00155
H12 -0.00174 0.00032 0.00028
H13 -0.00474 0.00957 0.00187
H14 0.00048 -0.00081 -0.00017
H15 -0.00122 0.00397 -0.00005
H16 -0.00023 0.00077 0.00254
H17 -0.00051 0.00131 -0.00079
H18 -0.00012 0.00346 0.00034
H19 0.00013 -0.00761 0.00315
H20 0.00065 0.00347 -0.00110
H21 0.00152 -0.00822 0.00031
H22 0.00048 -0.00012 -0.00113
H23 -0.00024 -0.00238 0.00012
H24 0.01731 -0.02403 -0.00235
H25 -0.00061 -0.01105 -0.00064
H26 0.01101 -0.00864 -0.00378
H27 -0.00096 -0.00048 -0.00067
Ca1 -0.02485 0.09731 0.00326
Ca2 0.00726 -0.00050 -0.00540
Ca3 -0.00502 -0.00865 -0.00350
Ca4 0.00020 0.00028 0.00578
Ca5 0.00338 -0.02663 0.00103
Rb1 -0.00051 -0.00529 0.00146
Rb2 0.00008 -0.00008 -0.00060
Rb3 -0.00070 0.00042 -0.00082
Rb4 -0.00023 0.00262 -0.00148
Rb5 0.00021 -0.00157 0.00025
Rb6 0.00146 0.00036 0.00038
Rb7 0.00005 0.00130 -0.00078
Rb8 0.00359 0.00158 0.00425
Rb9 -0.00066 -0.00054 -0.00381
Sn1 0.00294 -0.00130 -0.00196
Sn2 -0.00080 -0.00089 0.00168
Sn3 -0.00119 0.00111 0.00195
Sn4 0.00021 -0.00186 -0.00187

Ca1 moved by -0.00015 -0.00341 0.01461
H1 0.00043 0.00109 0.00169
H2 -0.00158 0.00044 0.00021
H3 -0.00376 -0.01443 0.03406
H4 0.00062 0.00005 -0.00133
H5 0.00169 0.00037 -0.00162
H6 0.00083 0.00764 -0.00279
H7 -0.00118 -0.00035 -0.00028
H8 0.00007 0.00027 -0.00098
H9 -0.00022 0.00007 -0.00149
H10 0.00682 0.00865 0.01457
H11 -0.00003 -0.00037 0.00022
H12 -0.00136 0.00037 -0.00101
H13 -0.00033 0.00005 0.00389
H14 0.00049 -0.00074 -0.00007
H15 -0.00091 0.00088 0.00112
H16 0.00026 -0.00136 0.00025
H17 -0.00051 0.00058 -0.00042
H18 0.00013 0.00149 0.00204
H19 0.00005 -0.00758 0.00295
H20 0.00058 0.00034 0.00172
H21 -0.00159 -0.00398 0.00969
H22 -0.00017 -0.00066 -0.00313
H23 0.00013 -0.00058 -0.00106
H24 -0.00043 -0.00184 0.00953
H25 0.00015 -0.00068 0.00998
H26 -0.00563 -0.00127 0.00782
H27 -0.00159 -0.00040 -0.00207
Ca1 0.00875 0.02411 -0.09368
Ca2 0.00024 0.00422 -0.00193
Ca3 -0.00291 -0.00026 -0.00081
Ca4 -0.00505 -0.00701 -0.00331
Ca5 0.00112 -0.00679 -0.00769
Rb1 0.00005 -0.00303 -0.00116
Rb2 0.00008 0.00009 0.00076
Rb3 -0.00072 0.00046 0.00107
Rb4 0.00085 0.00186 0.00756
Rb5 0.00018 -0.00111 0.00113
Rb6 0.00153 0.00036 0.00173
Rb7 0.00000 0.00132 0.00044
Rb8 0.00221 -0.00365 0.00342
Rb9 -0.00056 0.00406 0.00599
Sn1 0.00239 -0.00133 -0.00100
Sn2 -0.00070 -0.00078 0.00221
Sn3 -0.00060 0.00119 0.00293
Sn4 0.00021 -0.00175 -0.00113

Ca1 moved by 0.00015 0.00341 -0.01461
H1 0.00047 0.00128 0.00230
H2 -0.00108 0.00035 0.00110
H3 0.00340 0.01570 -0.03512
H4 0.00148 -0.00013 0.00099
H5 0.00047 0.00066 0.00115
H6 0.00054 0.00760 -0.00356
H7 -0.00149 -0.00020 0.00054
H8 -0.00074 0.00043 0.00256
H9 -0.00019 0.00026 0.00122
H10 -0.00610 -0.00875 -0.01477
H11 -0.00023 0.00067 0.00040
H12 -0.00218 0.00034 0.00177
H13 0.00043 0.00033 -0.00482
H14 0.00040 -0.00114 -0.00052
H15 -0.00056 0.00018 -0.00161
H16 -0.00043 0.00139 0.00101
H17 -0.00054 -0.00107 0.00011
H18 -0.00002 -0.00046 -0.00174
H19 0.00034 -0.00757 0.00366
H20 0.00032 -0.00018 -0.00244
H21 0.00140 0.00335 -0.01060
H22 0.00083 -0.00008 -0.00085
H23 0.00041 0.00069 0.00112
H24 0.00039 0.00118 -0.00928
H25 0.00001 0.00071 -0.00957
H26 0.00519 0.00141 -0.00892
H27 -0.00022 -0.00007 0.00157
Ca1 -0.00888 -0.02234 0.09815
Ca2 0.00436 -0.00518 0.00101
Ca3 -0.00277 -0.00338 0.00236
Ca4 0.00676 0.01157 0.00275
Ca5 -0.00149 0.00412 0.00644
Rb1 0.00061 0.00284 0.00075
Rb2 0.00010 0.00022 -0.00195
Rb3 -0.00075 -0.00007 -0.00222
Rb4 -0.00035 -0.00088 -0.00936
Rb5 0.00008 0.00036 -0.00152
Rb6 0.00141 0.00017 -0.00093
Rb7 0.00007 0.00154 -0.00214
Rb8 -0.00254 0.00241 -0.00230
Rb9 -0.00002 -0.00469 -0.00424
Sn1 0.00332 -0.00115 -0.00265
Sn2 -0.00090 -0.00094 0.00097
Sn3 -0.00150 0.00068 0.00210
Sn4 0.00019 -0.00218 -0.00291

Ca2 moved by 0.01500 -0.00001 0.00001
H1 0.00044 0.00117 0.00196
H2 -0.00127 0.00041 0.00060
H3 -0.00117 0.00002 -0.00018
H4 0.00105 -0.00004 -0.00013
H5 0.00108 0.00053 -0.00020
H6 0.00069 0.00760 -0.00314
H7 -0.00134 -0.00028 0.00014
H8 -0.00051 0.00033 0.00088
H9 0.00025 0.00014 -0.00012
H10 0.01947 0.00279 0.00618
H11 0.01066 -0.00171 -0.00441
H12 -0.00175 0.00035 0.00037
H13 0.01233 0.00559 -0.00602
H14 0.00046 -0.00093 -0.00025
H15 0.00640 -0.00069 0.00010
H16 0.01544 0.00514 0.00926
H17 -0.00128 -0.00022 -0.00033
H18 0.00052 0.00010 0.00047
H19 0.00019 -0.00755 0.00329
H20 -0.00043 -0.00041 -0.00036
H21 -0.00063 0.00048 -0.00093
H22 0.00038 -0.00037 -0.00189
H23 0.00788 0.00035 -0.00062
H24 0.00033 -0.00100 -0.00028
H25 -0.00034 0.00018 0.00024
H26 0.00714 -0.00313 -0.00432
H27 -0.00091 -0.00024 -0.00024
Ca1 0.00881 -0.00120 -0.00123
Ca2 -0.11883 -0.00437 0.00377
Ca3 0.03077 -0.00381 0.00049
Ca4 -0.00068 0.00114 -0.00010
Ca5 -0.00202 0.00123 -0.00147
Rb1 0.00113 -0.00047 0.00011
Rb2 0.00059 0.00014 -0.00057
Rb3 -0.00205 0.00016 -0.00030
Rb4 0.00747 0.00117 -0.00170
Rb5 -0.00129 -0.00014 -0.00014
Rb6 0.00147 0.00027 0.00037
Rb7 0.00005 0.00143 -0.00090
Rb8 -0.00134 -0.00082 0.00052
Rb9 -0.00026 -0.00018 0.00087
Sn1 0.00281 -0.00127 -0.00183
Sn2 -0.00082 -0.00088 0.00161
Sn3 -0.00109 0.00093 0.00246
Sn4 0.00021 -0.00196 -0.00203

Ca2 moved by -0.01500 0.00001 -0.00001
H1 0.00046 0.00120 0.00203
H2 -0.00138 0.00038 0.00070
H3 0.00052 0.00017 0.00109
H4 0.00105 -0.00004 -0.00021
H5 0.00108 0.00050 -0.00028
H6 0.00067 0.00765 -0.00321
H7 -0.00133 -0.00027 0.00011
H8 -0.00017 0.00038 0.00071
H9 -0.00066 0.00019 -0.00014
H10 -0.02079 -0.00349 -0.00680
H11 -0.01126 0.00222 0.00539
H12 -0.00179 0.00035 0.00038
H13 -0.01181 -0.00484 0.00463
H14 0.00043 -0.00094 -0.00034
H15 -0.00792 0.00180 -0.00062
H16 -0.01503 -0.00472 -0.00737
H17 0.00024 -0.00030 -0.00001
H18 -0.00041 0.00094 -0.00016
H19 0.00021 -0.00761 0.00333
H20 0.00133 0.00056 -0.00035
H21 0.00059 -0.00034 -0.00064
H22 0.00028 -0.00037 -0.00209
H23 -0.00734 -0.00015 0.00064
H24 -0.00022 0.00017 0.00052
H25 0.00046 -0.00023 0.00016
H26 -0.00774 0.00319 0.00326
H27 -0.00090 -0.00024 -0.00027
Ca1 -0.00872 0.00374 0.00398
Ca2 0.12489 0.00232 -0.00457
Ca3 -0.03656 0.00070 0.00117
Ca4 0.00241 0.00353 -0.00035
Ca5 0.00166 -0.00397 0.00022
Rb1 -0.00049 0.00028 -0.00055
Rb2 -0.00041 0.00016 -0.00062
Rb3 0.00059 0.00023 -0.00088
Rb4 -0.00701 -0.00028 -0.00009
Rb5 0.00155 -0.00063 -0.00023
Rb6 0.00147 0.00027 0.00043
Rb7 0.00002 0.00143 -0.00079
Rb8 0.00105 -0.00046 0.00059
Rb9 -0.00033 -0.00039 0.00093
Sn1 0.00291 -0.00121 -0.00183
Sn2 -0.00078 -0.00083 0.00158
Sn3 -0.00101 0.00094 0.00257
Sn4 0.00019 -0.00197 -0.00200

Ca2 moved by -0.00454 0.01430 -0.00001
H1 0.00038 0.00112 0.00183
H2 -0.00137 0.00045 0.00067
H3 -0.00019 0.00100 0.00008
H4 0.00123 -0.00022 0.00011
H5 0.00110 0.00050 -0.00034
H6 0.00068 0.00757 -0.00311
H7 -0.00134 -0.00031 0.00013
H8 -0.00026 0.00060 0.00057
H9 -0.00035 0.00041 -0.00091
H10 -0.00255 0.00765 -0.00102
H11 -0.00584 0.01037 0.00368
H12 -0.00197 0.00016 0.00068
H13 0.00018 0.01102 -0.00107
H14 0.00049 -0.00085 -0.00018
H15 -0.00473 0.00958 -0.00074
H16 0.00029 0.00812 0.00172
H17 -0.00013 -0.00319 -0.00052
H18 -0.00027 -0.00009 0.00140
H19 0.00020 -0.00753 0.00328
H20 0.00155 -0.00216 -0.00002
H21 0.00079 -0.00395 -0.00098
H22 0.00033 -0.00050 -0.00197
H23 -0.00215 0.01656 -0.00391
H24 -0.00111 -0.00332 -0.00111
H25 0.00053 -0.00248 -0.00030
H26 -0.00671 0.01682 0.00719
H27 -0.00092 -0.00029 -0.00041
Ca1 -0.00129 0.00245 0.00689
Ca2 0.03620 -0.10364 -0.00895
Ca3 -0.01575 0.00217 0.00197
Ca4 -0.00069 0.02141 0.00278
Ca5 0.00259 0.00833 -0.00530
Rb1 -0.00018 0.00019 -0.00164
Rb2 -0.00007 0.00072 -0.00007
Rb3 -0.00035 -0.00184 -0.00211
Rb4 -0.00155 0.00086 -0.00482
Rb5 0.00084 0.00569 0.00404
Rb6 0.00147 0.00029 0.00050
Rb7 0.00003 0.00137 -0.00092
Rb8 -0.00001 -0.00196 0.00133
Rb9 -0.00029 0.00006 0.00119
Sn1 0.00287 -0.00128 -0.00167
Sn2 -0.00082 -0.00091 0.00149
Sn3 -0.00104 0.00096 0.00247
Sn4 0.00021 -0.00195 -0.00194

Ca2 moved by 0.00454 -0.01430 0.00001
H1 0.00052 0.00124 0.00216
H2 -0.00128 0.00034 0.00064
H3 -0.00046 -0.00082 0.00082
H4 0.00087 0.00013 -0.00046
H5 0.00106 0.00053 -0.00014
H6 0.00068 0.00767 -0.00325
H7 -0.00133 -0.00025 0.00012
H8 -0.00042 0.00011 0.00102
H9 -0.00005 -0.00007 0.00063
H10 0.00332 -0.00802 0.00091
H11 0.00535 -0.00992 -0.00282
H12 -0.00157 0.00054 0.00008
H13 -0.00006 -0.01066 0.00011
H14 0.00040 -0.00103 -0.00041
H15 0.00280 -0.00732 -0.00005
H16 -0.00056 -0.00816 -0.00056
H17 -0.00092 0.00269 0.00019
H18 0.00038 0.00112 -0.00107
H19 0.00020 -0.00763 0.00335
H20 -0.00065 0.00233 -0.00070
H21 -0.00086 0.00409 -0.00058
H22 0.00033 -0.00024 -0.00201
H23 0.00267 -0.01755 0.00452
H24 0.00124 0.00248 0.00137
H25 -0.00041 0.00242 0.00070
H26 0.00652 -0.01749 -0.00891
H27 -0.00090 -0.00019 -0.00011
Ca1 0.00143 0.00022 -0.00409
Ca2 -0.03114 0.10341 0.00853
Ca3 0.00978 -0.00582 -0.00035
Ca4 0.00241 -0.01713 -0.00330
Ca5 -0.00294 -0.01093 0.00397
Rb1 0.00082 -0.00040 0.00120
Rb2 0.00026 -0.00042 -0.00112
Rb3 -0.00112 0.00223 0.00093
Rb4 0.00208 0.00013 0.00295
Rb5 -0.00057 -0.00637 -0.00434
Rb6 0.00147 0.00024 0.00030
Rb7 0.00004 0.00149 -0.00078
Rb8 -0.00029 0.00068 -0.00021
Rb9 -0.00030 -0.00063 0.00061
Sn1 0.00285 -0.00119 -0.00199
Sn2 -0.00078 -0.00081 0.00169
Sn3 -0.00106 0.00090 0.00256
Sn4 0.00019 -0.00197 -0.00209

Ca2 moved by -0.00015 -0.00341 0.01461
H1 0.00059 0.00126 0.00218
H2 -0.00149 0.00051 0.00010
H3 -0.00059 -0.00061 -0.00083
H4 0.00067 0.00019 -0.00096
H5 0.00144 0.00036 -0.00124
H6 0.00073 0.00789 -0.00322
H7 -0.00113 -0.00025 -0.00033
H8 0.00020 0.00039 -0.00101
H9 -0.00027 -0.00075 -0.00111
H10 0.00538 -0.00107 0.00997
H11 -0.00667 0.00106 0.01508
H12 -0.00144 0.00049 -0.00045
H13 -0.00748 -0.00730 0.01385
H14 0.00036 -0.00092 -0.00052
H15 -0.00118 -0.00169 0.00825
H16 0.01035 0.00287 0.01819
H17 -0.00102 -0.00015 0.00257
H18 0.00040 0.00198 -0.00161
H19 0.00014 -0.00788 0.00328
H20 0.00111 0.00110 0.00137
H21 -0.00001 0.00092 0.00194
H22 -0.00021 -0.00049 -0.00383
H23 -0.00024 -0.01096 0.01437
H24 0.00004 -0.00126 0.00069
H25 -0.00008 -0.00020 0.00078
H26 -0.00459 0.00416 0.01283
H27 -0.00126 -0.00042 -0.00161
Ca1 -0.00046 0.00634 0.00010
Ca2 0.00805 0.01672 -0.09451
Ca3 -0.00311 -0.00103 -0.01140
Ca4 0.00138 0.00035 -0.00691
Ca5 -0.00117 -0.00938 0.00026
Rb1 0.00067 -0.00118 0.00171
Rb2 0.00001 0.00068 0.00034
Rb3 -0.00059 -0.00069 0.00834
Rb4 -0.00083 -0.00325 0.00034
Rb5 0.00014 0.00261 -0.00122
Rb6 0.00153 0.00040 0.00162
Rb7 -0.00003 0.00129 0.00046
Rb8 -0.00040 0.00105 0.00676
Rb9 -0.00030 -0.00025 0.00224
Sn1 0.00232 -0.00134 -0.00090
Sn2 -0.00069 -0.00085 0.00199
Sn3 -0.00050 0.00113 0.00344
Sn4 0.00021 -0.00184 -0.00139

Ca2 moved by 0.00015 0.00341 -0.01461
H1 0.00031 0.00111 0.00181
H2 -0.00116 0.00028 0.00121
H3 -0.00006 0.00080 0.00172
H4 0.00143 -0.00027 0.00062
H5 0.00071 0.00067 0.00076
H6 0.00062 0.00736 -0.00313
H7 -0.00155 -0.00031 0.00058
H8 -0.00088 0.00032 0.00260
H9 -0.00014 0.00106 0.00084
H10 -0.00474 0.00071 -0.01008
H11 0.00598 -0.00048 -0.01405
H12 -0.00210 0.00021 0.00122
H13 0.00819 0.00811 -0.01525
H14 0.00053 -0.00096 -0.00007
H15 -0.00033 0.00293 -0.00882
H16 -0.01009 -0.00257 -0.01666
H17 -0.00003 -0.00034 -0.00288
H18 -0.00030 -0.00098 0.00193
H19 0.00026 -0.00728 0.00335
H20 -0.00021 -0.00094 -0.00210
H21 -0.00005 -0.00081 -0.00351
H22 0.00087 -0.00025 -0.00016
H23 0.00078 0.01037 -0.01401
H24 0.00008 0.00042 -0.00047
H25 0.00020 0.00015 -0.00041
H26 0.00417 -0.00427 -0.01395
H27 -0.00056 -0.00005 0.00110
Ca1 0.00057 -0.00371 0.00286
Ca2 -0.00421 -0.01790 0.09325
Ca3 -0.00256 -0.00269 0.01299
Ca4 0.00033 0.00432 0.00646
Ca5 0.00086 0.00679 -0.00148
Rb1 -0.00003 0.00099 -0.00212
Rb2 0.00017 -0.00038 -0.00154
Rb3 -0.00088 0.00107 -0.00934
Rb4 0.00130 0.00419 -0.00229
Rb5 0.00012 -0.00335 0.00080
Rb6 0.00141 0.00014 -0.00081
Rb7 0.00010 0.00157 -0.00216
Rb8 0.00012 -0.00236 -0.00573
Rb9 -0.00029 -0.00033 -0.00043
Sn1 0.00339 -0.00114 -0.00276
Sn2 -0.00092 -0.00086 0.00119
Sn3 -0.00160 0.00074 0.00159
Sn4 0.00019 -0.00208 -0.00264

Ca3 moved by 0.01500 -0.00001 0.00001
H1 0.00046 0.00120 0.00202
H2 -0.00138 0.00039 0.00069
H3 0.00008 -0.00014 0.00064
H4 0.00106 -0.00002 -0.00016
H5 0.00110 0.00050 -0.00031
H6 0.00068 0.00765 -0.00319
H7 -0.00133 -0.00028 0.00011
H8 -0.00012 0.00039 0.00065
H9 -0.00069 0.00017 -0.00012
H10 0.00757 -0.00327 -0.00140
H11 0.01369 -0.00366 0.00636
H12 -0.00177 0.00035 0.00032
H13 0.00885 0.00165 0.00278
H14 0.00044 -0.00094 -0.00032
H15 0.02194 0.00448 -0.00786
H16 0.01649 0.00665 -0.00699
H17 0.00631 0.00001 0.00035
H18 -0.00052 0.00102 0.00005
H19 0.00020 -0.00761 0.00331
H20 0.00845 -0.00181 0.00179
H21 -0.00051 -0.00058 -0.00063
H22 0.00028 -0.00038 -0.00209
H23 -0.00066 0.00010 0.00012
H24 -0.00031 -0.00025 0.00034
H25 0.00025 -0.00014 0.00040
H26 -0.00090 -0.00094 -0.00033
H27 -0.00091 -0.00025 -0.00032
Ca1 -0.00168 0.00309 0.00175
Ca2 0.03603 -0.00345 -0.00100
Ca3 -0.12852 -0.00153 0.00029
Ca4 -0.00150 0.00558 -0.00095
Ca5 0.00828 -0.00654 0.00472
Rb1 -0.00102 -0.00018 -0.00088
Rb2 -0.00073 0.00018 -0.00059
Rb3 -0.00005 0.00025 -0.00080
Rb4 -0.00108 0.00046 -0.00080
Rb5 0.00867 -0.00004 0.00026
Rb6 0.00147 0.00028 0.00045
Rb7 0.00002 0.00141 -0.00078
Rb8 0.00037 -0.00041 0.00082
Rb9 -0.00029 -0.00030 0.00093
Sn1 0.00292 -0.00122 -0.00181
Sn2 -0.00080 -0.00087 0.00160
Sn3 -0.00100 0.00096 0.00256
Sn4 0.00020 -0.00196 -0.00198

Ca3 moved by -0.01500 0.00001 -0.00001
H1 0.00044 0.00117 0.00197
H2 -0.00127 0.00040 0.00062
H3 -0.00073 0.00032 0.00026
H4 0.00104 -0.00006 -0.00018
H5 0.00106 0.00053 -0.00017
H6 0.00068 0.00760 -0.00316
H7 -0.00135 -0.00028 0.00014
H8 -0.00055 0.00031 0.00094
H9 0.00028 0.00017 -0.00017
H10 -0.00698 0.00288 0.00123
H11 -0.01350 0.00366 -0.00529
H12 -0.00177 0.00035 0.00043
H13 -0.00927 -0.00151 -0.00425
H14 0.00045 -0.00093 -0.00028
H15 -0.02161 -0.00299 0.00681
H16 -0.01733 -0.00707 0.00882
H17 -0.00737 -0.00060 -0.00073
H18 0.00062 0.00001 0.00027
H19 0.00020 -0.00755 0.00331
H20 -0.00752 0.00188 -0.00250
H21 0.00045 0.00067 -0.00094
H22 0.00038 -0.00035 -0.00189
H23 0.00120 0.00004 -0.00007
H24 0.00042 -0.00059 -0.00010
H25 -0.00014 0.00009 0.00000
H26 0.00033 0.00108 -0.00063
H27 -0.00090 -0.00022 -0.00019
Ca1 0.00180 -0.00041 0.00113
Ca2 -0.03130 0.00194 0.00013
Ca3 0.12170 -0.00102 0.00147
Ca4 0.00316 -0.00097 0.00050
Ca5 -0.00864 0.00391 -0.00612
Rb1 0.00166 -0.00002 0.00045
Rb2 0.00092 0.00012 -0.00060
Rb3 -0.00141 0.00013 -0.00036
Rb4 0.00156 0.00054 -0.00112
Rb5 -0.00838 -0.00062 -0.00049
Rb6 0.00147 0.00025 0.00036
Rb7 0.00005 0.00144 -0.00091
Rb8 -0.00066 -0.00087 0.00028
Rb9 -0.00030 -0.00027 0.00088
Sn1 0.00280 -0.00125 -0.00184
Sn2 -0.00080 -0.00085 0.00159
Sn3 -0.00110 0.00091 0.00247
Sn4 0.00021 -0.00197 -0.00205

Ca3 moved by -0.00454 0.01430 -0.00001
H1 0.00043 0.00117 0.00193
H2 -0.00131 0.00035 0.00080
H3 -0.00072 -0.00035 -0.00074
H4 0.00086 -0.00030 -0.00045
H5 0.00110 0.00051 -0.00029
H6 0.00070 0.00757 -0.00308
H7 -0.00136 -0.00029 0.00018
H8 -0.00050 0.00026 0.00176
H9 -0.00004 0.00099 -0.00033
H10 -0.00508 0.01320 0.00247
H11 -0.00797 0.01167 -0.00398
H12 -0.00152 0.00002 0.00010
H13 -0.00067 0.00995 -0.00088
H14 0.00045 -0.00092 -0.00023
H15 -0.00313 0.00839 -0.00017
H16 0.00211 0.00895 -0.00184
H17 -0.00279 0.01814 0.00443
H18 0.00017 0.00119 0.00060
H19 0.00019 -0.00751 0.00327
H20 -0.00523 0.01927 -0.01053
H21 -0.00007 -0.00291 -0.00037
H22 0.00043 -0.00033 -0.00164
H23 0.00091 -0.00304 0.00028
H24 0.00072 -0.00289 0.00049
H25 -0.00078 -0.00194 0.00095
H26 -0.00026 -0.00193 -0.00126
H27 -0.00092 -0.00026 -0.00035
Ca1 0.00156 0.00794 0.00453
Ca2 -0.00990 0.00363 0.00132
Ca3 0.03434 -0.11541 0.01714
Ca4 0.00371 0.02048 -0.00486
Ca5 -0.00587 0.00067 -0.00783
Rb1 0.00063 -0.00162 -0.00046
Rb2 0.00036 -0.00100 0.00063
Rb3 -0.00088 0.00063 -0.00141
Rb4 0.00063 0.00836 -0.00529
Rb5 -0.00218 -0.00068 0.00367
Rb6 0.00146 0.00018 0.00043
Rb7 0.00005 0.00151 -0.00089
Rb8 -0.00055 -0.00058 0.00124
Rb9 -0.00030 -0.00002 0.00065
Sn1 0.00299 -0.00108 -0.00238
Sn2 -0.00079 -0.00089 0.00206
Sn3 -0.00117 0.00089 0.00232
Sn4 0.00021 -0.00198 -0.00199

Ca3 moved by 0.00454 -0.01430 0.00001
H1 0.00047 0.00120 0.00206
H2 -0.00134 0.00044 0.00051
H3 0.00007 0.00053 0.00164
H4 0.00124 0.00022 0.00010
H5 0.00106 0.00052 -0.00019
H6 0.00066 0.00768 -0.00327
H7 -0.00132 -0.00026 0.00007
H8 -0.00017 0.00045 -0.00018
H9 -0.00037 -0.00065 0.00006
H10 0.00618 -0.01483 -0.00313
H11 0.00807 -0.01155 0.00493
H12 -0.00202 0.00069 0.00066
H13 0.00085 -0.00956 -0.00002
H14 0.00044 -0.00096 -0.00036
H15 0.00145 -0.00734 -0.00027
H16 -0.00224 -0.00878 0.00305
H17 0.00176 -0.01752 -0.00420
H18 -0.00006 -0.00015 -0.00028
H19 0.00020 -0.00765 0.00335
H20 0.00588 -0.01829 0.00896
H21 0.00002 0.00302 -0.00119
H22 0.00024 -0.00040 -0.00235
H23 -0.00036 0.00317 -0.00023
H24 -0.00061 0.00206 -0.00025
H25 0.00089 0.00189 -0.00054
H26 -0.00029 0.00204 0.00030
H27 -0.00089 -0.00022 -0.00016
Ca1 -0.00142 -0.00532 -0.00170
Ca2 0.01480 -0.00462 -0.00215
Ca3 -0.04084 0.11095 -0.01499
Ca4 -0.00194 -0.01554 0.00431
Ca5 0.00546 -0.00336 0.00644
Rb1 0.00001 0.00142 0.00005
Rb2 -0.00017 0.00130 -0.00182
Rb3 -0.00059 -0.00025 0.00026
Rb4 -0.00015 -0.00748 0.00345
Rb5 0.00240 -0.00009 -0.00401
Rb6 0.00148 0.00035 0.00038
Rb7 0.00002 0.00134 -0.00080
Rb8 0.00025 -0.00069 -0.00013
Rb9 -0.00029 -0.00056 0.00115
Sn1 0.00273 -0.00139 -0.00127
Sn2 -0.00082 -0.00083 0.00112
Sn3 -0.00093 0.00098 0.00271
Sn4 0.00020 -0.00194 -0.00204

Ca3 moved by -0.00015 -0.00341 0.01461
H1 0.00059 0.00126 0.00221
H2 -0.00158 0.00054 0.00017
H3 -0.00034 -0.00088 -0.00056
H4 0.00080 -0.00005 -0.00075
H5 0.00144 0.00041 -0.00114
H6 0.00073 0.00794 -0.00330
H7 -0.00112 -0.00022 -0.00036
H8 0.00013 0.00077 -0.00154
H9 -0.00021 -0.00022 -0.00155
H10 -0.00002 0.00008 0.00848
H11 0.00893 -0.00657 0.01577
H12 -0.00154 0.00028 -0.00031
H13 0.00445 -0.00233 0.01124
H14 0.00037 -0.00093 -0.00054
H15 -0.00868 -0.00360 0.01135
H16 -0.01364 -0.00933 0.01836
H17 -0.00002 0.00217 0.01240
H18 0.00005 0.00074 -0.00152
H19 0.00013 -0.00794 0.00330
H20 0.00433 -0.01467 0.01910
H21 -0.00006 0.00104 0.00170
H22 -0.00027 -0.00036 -0.00421
H23 0.00048 0.00128 0.00303
H24 -0.00007 0.00113 0.00018
H25 0.00025 0.00153 0.00018
H26 -0.00095 -0.00020 0.00115
H27 -0.00126 -0.00033 -0.00135
Ca1 -0.00034 0.00398 0.00013
Ca2 0.00216 -0.00014 -0.01273
Ca3 -0.00163 0.04113 -0.09540
Ca4 0.00012 -0.00569 -0.00503
Ca5 0.00413 -0.00731 0.00191
Rb1 0.00000 -0.00105 0.00687
Rb2 0.00010 0.00206 0.00372
Rb3 -0.00077 -0.00094 0.00064
Rb4 0.00027 -0.00568 -0.00051
Rb5 0.00056 0.00367 -0.00113
Rb6 0.00153 0.00030 0.00167
Rb7 -0.00004 0.00133 0.00042
Rb8 -0.00005 0.00010 0.00203
Rb9 -0.00029 -0.00048 0.00241
Sn1 0.00229 -0.00133 -0.00051
Sn2 -0.00071 -0.00077 0.00191
Sn3 -0.00042 0.00116 0.00366
Sn4 0.00018 -0.00187 -0.00151

Ca3 moved by 0.00015 0.00341 -0.01461
H1 0.00031 0.00111 0.00178
H2 -0.00108 0.00025 0.00113
H3 -0.00032 0.00109 0.00145
H4 0.00130 -0.00004 0.00041
H5 0.00072 0.00062 0.00066
H6 0.00063 0.00731 -0.00305
H7 -0.00156 -0.00033 0.00061
H8 -0.00080 -0.00004 0.00310
H9 -0.00019 0.00056 0.00127
H10 0.00057 -0.00037 -0.00861
H11 -0.00853 0.00650 -0.01464
H12 -0.00200 0.00042 0.00108
H13 -0.00469 0.00260 -0.01251
H14 0.00052 -0.00094 -0.00005
H15 0.00735 0.00471 -0.01185
H16 0.01275 0.00900 -0.01671
H17 -0.00105 -0.00265 -0.01276
H18 0.00006 0.00029 0.00183
H19 0.00027 -0.00722 0.00332
H20 -0.00381 0.01594 -0.02071
H21 0.00000 -0.00092 -0.00327
H22 0.00093 -0.00038 0.00023
H23 0.00006 -0.00116 -0.00295
H24 0.00018 -0.00196 0.00004
H25 -0.00015 -0.00159 0.00020
H26 0.00038 0.00032 -0.00214
H27 -0.00055 -0.00015 0.00084
Ca1 0.00046 -0.00133 0.00280
Ca2 0.00246 -0.00077 0.01190
Ca3 -0.00328 -0.04538 0.09743
Ca4 0.00157 0.01034 0.00458
Ca5 -0.00451 0.00468 -0.00314
Rb1 0.00065 0.00087 -0.00739
Rb2 0.00009 -0.00172 -0.00483
Rb3 -0.00070 0.00131 -0.00181
Rb4 0.00022 0.00657 -0.00143
Rb5 -0.00030 -0.00440 0.00069
Rb6 0.00141 0.00023 -0.00086
Rb7 0.00011 0.00153 -0.00211
Rb8 -0.00024 -0.00138 -0.00090
Rb9 -0.00030 -0.00009 -0.00059
Sn1 0.00342 -0.00114 -0.00313
Sn2 -0.00089 -0.00095 0.00127
Sn3 -0.00167 0.00071 0.00137
Sn4 0.00022 -0.00205 -0.00252

Ca4 moved by 0.01500 -0.00001 0.00001
H1 0.00044 0.00117 0.00198
H2 -0.00133 0.00040 0.00066
H3 -0.00101 0.00015 0.00056
H4 0.00107 -0.00003 -0.00024
H5 0.00107 0.00051 -0.00024
H6 0.00068 0.00764 -0.00319
H7 -0.00135 -0.00028 0.00011
H8 -0.00034 0.00032 0.00075
H9 -0.00018 0.00023 -0.00030
H10 -0.00067 0.00143 -0.00023
H11 0.00028 0.00007 0.00023
H12 -0.00186 0.00037 0.00046
H13 -0.00102 -0.00018 -0.00049
H14 0.00046 -0.00093 -0.00029
H15 -0.00126 0.00487 0.00019
H16 -0.00034 -0.00003 0.00062
H17 0.00509 -0.00013 0.00079
H18 -0.00055 0.00068 0.00016
H19 0.00019 -0.00760 0.00330
H20 0.00913 0.00904 0.00251
H21 0.00050 0.00133 -0.00050
H22 0.00044 -0.00036 -0.00197
H23 0.00641 -0.00082 -0.00181
H24 0.00475 0.00007 0.00094
H25 0.00400 0.00032 0.00149
H26 0.00625 0.00278 -0.00151
H27 -0.00090 -0.00024 -0.00022
Ca1 0.01818 0.00791 -0.00305
Ca2 0.00078 -0.00267 -0.00038
Ca3 -0.00517 0.00043 0.00055
Ca4 -0.06887 -0.02536 -0.00109
Ca5 0.01810 0.00152 -0.00004
Rb1 -0.00039 -0.00011 -0.00018
Rb2 0.00009 0.00023 -0.00079
Rb3 -0.00069 0.00020 -0.00061
Rb4 0.00310 0.00060 -0.00111
Rb5 0.00261 -0.00106 0.00123
Rb6 0.00147 0.00028 0.00037
Rb7 0.00004 0.00141 -0.00086
Rb8 -0.00080 -0.00089 0.00076
Rb9 0.00032 -0.00013 0.00123
Sn1 0.00286 -0.00126 -0.00183
Sn2 -0.00077 -0.00086 0.00154
Sn3 -0.00101 0.00095 0.00254
Sn4 0.00019 -0.00195 -0.00203

Ca4 moved by -0.01500 0.00001 -0.00001
H1 0.00046 0.00120 0.00201
H2 -0.00132 0.00039 0.00065
H3 0.00035 0.00003 0.00036
H4 0.00103 -0.00005 -0.00010
H5 0.00109 0.00052 -0.00024
H6 0.00068 0.00761 -0.00317
H7 -0.00132 -0.00027 0.00015
H8 -0.00034 0.00038 0.00083
H9 -0.00022 0.00011 0.00002
H10 0.00126 -0.00183 0.00007
H11 -0.00054 0.00025 0.00036
H12 -0.00168 0.00033 0.00030
H13 0.00112 0.00053 -0.00043
H14 0.00043 -0.00094 -0.00030
H15 -0.00018 -0.00376 -0.00068
H16 0.00016 0.00009 0.00063
H17 -0.00612 -0.00038 -0.00112
H18 0.00066 0.00036 0.00017
H19 0.00020 -0.00756 0.00332
H20 -0.00815 -0.00903 -0.00333
H21 0.00083 -0.00121 -0.00099
H22 0.00022 -0.00038 -0.00202
H23 -0.00580 0.00093 0.00188
H24 -0.00509 -0.00090 -0.00114
H25 -0.00365 -0.00037 -0.00125
H26 -0.00684 -0.00274 0.00054
H27 -0.00092 -0.00023 -0.00029
Ca1 -0.01795 -0.00503 0.00567
Ca2 0.00387 0.00160 -0.00043
Ca3 -0.00051 -0.00399 0.00105
Ca4 0.06902 0.03020 0.00160
Ca5 -0.01841 -0.00445 -0.00144
Rb1 0.00104 -0.00008 -0.00024
Rb2 0.00009 0.00008 -0.00040
Rb3 -0.00077 0.00018 -0.00055
Rb4 -0.00261 0.00041 -0.00075
Rb5 -0.00234 0.00028 -0.00155
Rb6 0.00147 0.00026 0.00043
Rb7 0.00003 0.00144 -0.00084
Rb8 0.00050 -0.00039 0.00035
Rb9 -0.00091 -0.00044 0.00058
Sn1 0.00286 -0.00121 -0.00182
Sn2 -0.00084 -0.00086 0.00164
Sn3 -0.00109 0.00092 0.00249
Sn4 0.00021 -0.00198 -0.00201

Ca4 moved by -0.00454 0.01430 -0.00001
H1 0.00050 0.00122 0.00212
H2 -0.00130 0.00039 0.00060
H3 -0.00026 -0.00032 0.00129
H4 0.00102 0.00019 -0.00019
H5 0.00105 0.00055 -0.00008
H6 0.00067 0.00767 -0.00327
H7 -0.00132 -0.00025 0.00011
H8 -0.00031 0.00025 0.00059
H9 -0.00021 -0.00034 0.00036
H10 0.00247 -0.00551 -0.00014
H11 0.00042 -0.00253 0.00050
H12 -0.00176 0.00060 0.00037
H13 0.00046 -0.00405 -0.00108
H14 0.00042 -0.00101 -0.00039
H15 0.00387 -0.00840 0.00027
H16 -0.00081 -0.00277 0.00057
H17 -0.00161 0.00693 0.00174
H18 0.00019 0.00024 -0.00064
H19 0.00020 -0.00764 0.00336
H20 0.00830 0.02376 0.00545
H21 -0.00128 0.00888 -0.00098
H22 0.00025 -0.00029 -0.00222
H23 -0.00101 0.01071 0.00222
H24 -0.00217 0.00848 -0.00079
H25 -0.00117 0.00889 -0.00013
H26 0.00221 0.01839 -0.00469
H27 -0.00089 -0.00017 -0.00004
Ca1 -0.00062 0.00294 -0.00546
Ca2 0.00170 0.01919 0.00208
Ca3 0.00091 0.01639 -0.00245
Ca4 -0.00464 -0.10397 -0.00314
Ca5 -0.00624 -0.00075 0.00543
Rb1 0.00077 0.00146 0.00170
Rb2 0.00010 0.00038 -0.00133
Rb3 -0.00079 0.00098 0.00016
Rb4 0.00010 0.00094 0.00200
Rb5 -0.00141 0.00004 -0.00318
Rb6 0.00147 0.00029 0.00030
Rb7 0.00003 0.00143 -0.00083
Rb8 0.00000 0.00057 -0.00113
Rb9 -0.00051 -0.00063 0.00071
Sn1 0.00280 -0.00126 -0.00172
Sn2 -0.00079 -0.00084 0.00145
Sn3 -0.00102 0.00092 0.00266
Sn4 0.00020 -0.00197 -0.00212

Ca4 moved by 0.00454 -0.01430 0.00001
H1 0.00040 0.00115 0.00187
H2 -0.00135 0.00040 0.00071
H3 -0.00040 0.00052 -0.00039
H4 0.00108 -0.00027 -0.00015
H5 0.00111 0.00048 -0.00040
H6 0.00069 0.00757 -0.00308
H7 -0.00135 -0.00031 0.00014
H8 -0.00037 0.00046 0.00100
H9 -0.00020 0.00067 -0.00063
H10 -0.00181 0.00509 -0.00001
H11 -0.00068 0.00285 0.00007
H12 -0.00178 0.00010 0.00038
H13 -0.00037 0.00439 0.00019
H14 0.00046 -0.00087 -0.00020
H15 -0.00545 0.00958 -0.00078
H16 0.00064 0.00282 0.00066
H17 0.00050 -0.00768 -0.00186
H18 -0.00007 0.00078 0.00097
H19 0.00020 -0.00752 0.00327
H20 -0.00800 -0.02462 -0.00660
H21 0.00128 -0.00876 -0.00060
H22 0.00041 -0.00045 -0.00177
H23 0.00153 -0.01008 -0.00173
H24 0.00225 -0.00931 0.00097
H25 0.00132 -0.00896 0.00047
H26 -0.00243 -0.01717 0.00327
H27 -0.00092 -0.00030 -0.00047
Ca1 0.00059 -0.00036 0.00829
Ca2 0.00301 -0.01992 -0.00283
Ca3 -0.00677 -0.02028 0.00415
Ca4 0.00670 0.10819 0.00297
Ca5 0.00609 -0.00189 -0.00674
Rb1 -0.00013 -0.00166 -0.00216
Rb2 0.00009 -0.00007 0.00015
Rb3 -0.00068 -0.00061 -0.00130
Rb4 0.00037 0.00001 -0.00389
Rb5 0.00169 -0.00077 0.00284
Rb6 0.00147 0.00024 0.00050
Rb7 0.00004 0.00142 -0.00087
Rb8 -0.00029 -0.00185 0.00222
Rb9 -0.00008 0.00006 0.00110
Sn1 0.00291 -0.00121 -0.00193
Sn2 -0.00081 -0.00088 0.00173
Sn3 -0.00108 0.00094 0.00237
Sn4 0.00021 -0.00196 -0.00191

Ca4 moved by -0.00015 -0.00341 0.01461
H1 0.00054 0.00125 0.00211
H2 -0.00157 0.00043 0.00030
H3 -0.00031 0.00150 -0.00031
H4 0.00042 -0.00011 -0.00156
H5 0.00147 0.00048 -0.00119
H6 0.00073 0.00780 -0.00318
H7 -0.00114 -0.00030 -0.00039
H8 0.00006 0.00029 -0.00047
H9 -0.00021 0.00033 -0.00132
H10 0.00019 0.00177 0.00301
H11 -0.00030 0.00083 0.00181
H12 -0.00116 0.00015 -0.00109
H13 -0.00003 0.00076 0.00187
H14 0.00038 -0.00092 -0.00044
H15 -0.00203 0.00181 0.00378
H16 0.00009 0.00072 0.00203
H17 -0.00058 -0.00342 0.00940
H18 0.00031 -0.00081 -0.00020
H19 0.00015 -0.00777 0.00326
H20 0.00233 0.00246 0.01051
H21 0.00095 -0.00218 0.00986
H22 -0.00024 -0.00066 -0.00427
H23 -0.00144 0.00218 0.01251
H24 0.00235 -0.00302 0.00903
H25 -0.00002 -0.00231 0.00630
H26 -0.00330 -0.01014 0.01275
H27 -0.00130 -0.00025 -0.00145
Ca1 -0.00576 -0.00715 -0.00137
Ca2 0.00274 -0.00186 -0.00696
Ca3 -0.00428 -0.01131 -0.00436
Ca4 0.00663 0.02615 -0.06967
Ca5 -0.00029 0.00522 -0.00751
Rb1 0.00056 0.00229 0.00107
Rb2 0.00007 -0.00058 0.00126
Rb3 -0.00075 0.00061 0.00055
Rb4 0.00048 0.00369 -0.00011
Rb5 0.00177 -0.00347 0.00239
Rb6 0.00153 0.00019 0.00165
Rb7 -0.00002 0.00150 0.00041
Rb8 -0.00012 -0.00309 0.00296
Rb9 -0.00036 -0.00029 0.00350
Sn1 0.00242 -0.00110 -0.00126
Sn2 -0.00065 -0.00078 0.00251
Sn3 -0.00049 0.00100 0.00372
Sn4 0.00019 -0.00191 -0.00143

Ca4 moved by 0.00015 0.00341 -0.01461
H1 0.00036 0.00112 0.00188
H2 -0.00108 0.00036 0.00100
H3 -0.00034 -0.00131 0.00120
H4 0.00167 0.00003 0.00121
H5 0.00069 0.00055 0.00071
H6 0.00063 0.00745 -0.00317
H7 -0.00153 -0.00025 0.00064
H8 -0.00073 0.00042 0.00206
H9 -0.00020 0.00001 0.00105
H10 0.00040 -0.00213 -0.00317
H11 0.00003 -0.00051 -0.00120
H12 -0.00237 0.00055 0.00184
H13 0.00014 -0.00041 -0.00279
H14 0.00051 -0.00095 -0.00015
H15 0.00056 -0.00077 -0.00426
H16 -0.00027 -0.00066 -0.00077
H17 -0.00061 0.00230 -0.00899
H18 -0.00019 0.00184 0.00051
H19 0.00025 -0.00739 0.00336
H20 -0.00139 -0.00216 -0.01114
H21 -0.00105 0.00228 -0.01144
H22 0.00091 -0.00008 0.00030
H23 0.00192 -0.00178 -0.01219
H24 -0.00266 0.00224 -0.00918
H25 0.00050 0.00226 -0.00639
H26 0.00288 0.01083 -0.01390
H27 -0.00051 -0.00022 0.00093
Ca1 0.00594 0.00986 0.00432
Ca2 0.00191 0.00082 0.00612
Ca3 -0.00142 0.00762 0.00594
Ca4 -0.00490 -0.02194 0.06911
Ca5 -0.00008 -0.00790 0.00633
Rb1 0.00009 -0.00252 -0.00151
Rb2 0.00012 0.00087 -0.00244
Rb3 -0.00072 -0.00022 -0.00170
Rb4 0.00001 -0.00268 -0.00182
Rb5 -0.00148 0.00267 -0.00273
Rb6 0.00141 0.00034 -0.00084
Rb7 0.00009 0.00135 -0.00210
Rb8 -0.00018 0.00185 -0.00188
Rb9 -0.00023 -0.00028 -0.00169
Sn1 0.00330 -0.00137 -0.00239
Sn2 -0.00096 -0.00094 0.00068
Sn3 -0.00161 0.00087 0.00130
Sn4 0.00022 -0.00201 -0.00261

Ca5 moved by 0.01500 -0.00001 0.00001
H1 0.00056 0.00127 0.00214
H2 -0.00133 0.00039 0.00064
H3 0.00017 0.00037 0.00062
H4 0.00101 -0.00005 -0.00019
H5 0.00109 0.00054 -0.00022
H6 0.00069 0.00761 -0.00318
H7 -0.00132 -0.00026 0.00016
H8 -0.00034 0.00038 0.00081
H9 -0.00019 0.00010 -0.00006
H10 -0.00020 -0.00045 0.00018
H11 -0.00066 -0.00017 0.00052
H12 -0.00173 0.00034 0.00038
H13 0.00626 0.00329 -0.00089
H14 0.00033 -0.00102 -0.00038
H15 0.01254 0.00967 -0.01080
H16 0.00016 0.00036 0.00003
H17 -0.00269 -0.00042 -0.00189
H18 0.00650 0.00098 0.00193
H19 0.00020 -0.00756 0.00333
H20 0.02695 -0.00062 0.00747
H21 0.00565 0.00187 0.00032
H22 0.00010 -0.00040 -0.00187
H23 0.00020 -0.00015 -0.00010
H24 0.00787 0.00175 0.00013
H25 0.01034 -0.00505 0.00247
H26 -0.00070 0.00124 -0.00044
H27 -0.00093 -0.00022 -0.00028
Ca1 -0.00211 -0.00312 0.00173
Ca2 0.00048 0.00183 -0.00093
Ca3 0.00566 -0.00514 0.00464
Ca4 0.01913 0.00181 -0.00022
Ca5 -0.10472 -0.00605 -0.00352
Rb1 0.01139 -0.00083 -0.00135
Rb2 0.00010 0.00011 -0.00043
Rb3 -0.00077 0.00015 -0.00051
Rb4 0.00025 0.00030 -0.00087
Rb5 -0.00096 -0.00019 -0.00084
Rb6 0.00147 0.00026 0.00043
Rb7 0.00003 0.00144 -0.00081
Rb8 0.00004 -0.00048 0.00032
Rb9 -0.00170 -0.00074 0.00132
Sn1 0.00285 -0.00122 -0.00181
Sn2 -0.00079 -0.00086 0.00162
Sn3 -0.00112 0.00089 0.00240
Sn4 0.00022 -0.00197 -0.00200

Ca5 moved by -0.01500 0.00001 -0.00001
H1 0.00034 0.00110 0.00186
H2 -0.00133 0.00040 0.00066
H3 -0.00082 -0.00017 0.00028
H4 0.00109 -0.00003 -0.00015
H5 0.00106 0.00049 -0.00027
H6 0.00067 0.00763 -0.00317
H7 -0.00135 -0.00029 0.00010
H8 -0.00034 0.00033 0.00078
H9 -0.00021 0.00023 -0.00021
H10 0.00079 0.00009 -0.00034
H11 0.00038 0.00047 0.00008
H12 -0.00181 0.00036 0.00037
H13 -0.00599 -0.00296 -0.00002
H14 0.00055 -0.00086 -0.00022
H15 -0.01426 -0.00909 0.01081
H16 -0.00033 -0.00030 0.00123
H17 0.00162 -0.00007 0.00152
H18 -0.00632 0.00011 -0.00150
H19 0.00019 -0.00759 0.00329
H20 -0.02372 0.00063 -0.00759
H21 -0.00575 -0.00175 -0.00190
H22 0.00057 -0.00034 -0.00210
H23 0.00033 0.00026 0.00016
H24 -0.00755 -0.00240 0.00011
H25 -0.01069 0.00558 -0.00229
H26 0.00014 -0.00112 -0.00053
H27 -0.00089 -0.00026 -0.00023
Ca1 0.00224 0.00573 0.00116
Ca2 0.00416 -0.00279 0.00010
Ca3 -0.01126 0.00138 -0.00290
Ca4 -0.01737 0.00314 -0.00007
Ca5 0.10222 0.00307 0.00107
Rb1 -0.01074 0.00053 0.00078
Rb2 0.00008 0.00020 -0.00075
Rb3 -0.00069 0.00023 -0.00065
Rb4 0.00023 0.00067 -0.00104
Rb5 0.00122 -0.00056 0.00045
Rb6 0.00147 0.00028 0.00037
Rb7 0.00003 0.00141 -0.00088
Rb8 -0.00033 -0.00080 0.00079
Rb9 0.00111 0.00015 0.00051
Sn1 0.00287 -0.00126 -0.00185
Sn2 -0.00081 -0.00086 0.00157
Sn3 -0.00098 0.00097 0.00263
Sn4 0.00019 -0.00195 -0.00204

Ca5 moved by -0.00454 0.01430 -0.00001
H1 0.00068 0.00142 0.00247
H2 -0.00133 0.00037 0.00068
H3 -0.00011 -0.00302 0.00078
H4 0.00104 -0.00004 -0.00025
H5 0.00101 0.00039 -0.00019
H6 0.00069 0.00783 -0.00338
H7 -0.00131 -0.00015 0.00019
H8 -0.00039 0.00027 0.00096
H9 -0.00024 0.00031 -0.00011
H10 0.00079 -0.00376 0.00010
H11 -0.00010 -0.00047 0.00145
H12 -0.00176 0.00037 0.00027
H13 0.00112 -0.00037 0.00054
H14 0.00026 -0.00118 -0.00074
H15 0.00283 0.01120 -0.00418
H16 0.00009 -0.00120 0.00303
H17 -0.00027 0.00207 0.00007
H18 -0.00113 0.01177 0.00697
H19 0.00019 -0.00783 0.00340
H20 -0.00880 0.00891 -0.00347
H21 -0.00092 0.00336 -0.00384
H22 0.00039 0.00009 -0.00158
H23 0.00059 -0.00188 -0.00063
H24 -0.00035 0.00961 -0.00004
H25 -0.00716 0.01415 -0.00235
H26 -0.00047 -0.00422 -0.00117
H27 -0.00080 -0.00034 -0.00016
Ca1 -0.00341 0.02667 0.00153
Ca2 0.00535 0.00915 -0.00566
Ca3 -0.01034 -0.00041 -0.00612
Ca4 -0.00188 0.00400 0.00660
Ca5 0.02692 -0.08701 0.00539
Rb1 -0.00417 -0.00240 0.00396
Rb2 0.00007 -0.00007 -0.00081
Rb3 -0.00068 0.00057 -0.00080
Rb4 0.00029 0.00189 -0.00043
Rb5 0.00054 -0.00237 -0.00021
Rb6 0.00146 0.00028 0.00032
Rb7 0.00001 0.00139 -0.00066
Rb8 0.00037 0.00360 0.00164
Rb9 -0.00032 0.00011 -0.00349
Sn1 0.00293 -0.00126 -0.00193
Sn2 -0.00081 -0.00085 0.00163
Sn3 -0.00107 0.00096 0.00232
Sn4 0.00018 -0.00194 -0.00210

Ca5 moved by 0.00454 -0.01430 0.00001
H1 0.00023 0.00096 0.00152
H2 -0.00133 0.00042 0.00062
H3 -0.00055 0.00320 0.00013
H4 0.00105 -0.00004 -0.00009
H5 0.00115 0.00065 -0.00029
H6 0.00066 0.00741 -0.00298
H7 -0.00137 -0.00041 0.00006
H8 -0.00029 0.00044 0.00062
H9 -0.00017 0.00002 -0.00017
H10 -0.00020 0.00339 -0.00026
H11 -0.00017 0.00078 -0.00085
H12 -0.00178 0.00033 0.00049
H13 -0.00068 -0.00005 -0.00127
H14 0.00062 -0.00070 0.00014
H15 -0.00433 -0.01014 0.00373
H16 -0.00027 0.00126 -0.00179
H17 -0.00077 -0.00256 -0.00039
H18 0.00120 -0.01075 -0.00681
H19 0.00021 -0.00733 0.00323
H20 0.00981 -0.00873 0.00276
H21 0.00071 -0.00286 0.00246
H22 0.00027 -0.00083 -0.00240
H23 -0.00006 0.00200 0.00069
H24 0.00073 -0.00996 0.00021
H25 0.00654 -0.01339 0.00244
H26 -0.00010 0.00436 0.00019
H27 -0.00101 -0.00014 -0.00035
Ca1 0.00346 -0.02355 0.00137
Ca2 -0.00074 -0.01029 0.00493
Ca3 0.00475 -0.00325 0.00780
Ca4 0.00349 0.00065 -0.00703
Ca5 -0.02697 0.08300 -0.00667
Rb1 0.00487 0.00225 -0.00442
Rb2 0.00012 0.00038 -0.00037
Rb3 -0.00079 -0.00019 -0.00035
Rb4 0.00019 -0.00092 -0.00148
Rb5 -0.00027 0.00163 -0.00019
Rb6 0.00148 0.00026 0.00048
Rb7 0.00006 0.00147 -0.00104
Rb8 -0.00068 -0.00491 -0.00056
Rb9 -0.00027 -0.00069 0.00527
Sn1 0.00278 -0.00121 -0.00172
Sn2 -0.00079 -0.00087 0.00156
Sn3 -0.00103 0.00090 0.00271
Sn4 0.00022 -0.00198 -0.00193

Ca5 moved by -0.00015 -0.00341 0.01461
H1 0.00091 0.00161 0.00291
H2 -0.00158 0.00049 0.00022
H3 -0.00057 0.00037 0.00207
H4 0.00063 -0.00008 -0.00125
H5 0.00146 0.00055 -0.00098
H6 0.00072 0.00793 -0.00342
H7 -0.00112 -0.00018 -0.00052
H8 0.00012 0.00036 -0.00091
H9 -0.00026 0.00038 -0.00194
H10 0.00015 0.00176 0.00113
H11 -0.00009 0.00108 -0.00042
H12 -0.00137 0.00019 -0.00086
H13 -0.00135 0.00246 0.00837
H14 0.00004 -0.00136 -0.00114
H15 -0.01350 -0.01184 0.01779
H16 -0.00046 0.00187 -0.00056
H17 -0.00226 -0.00087 -0.00146
H18 0.00166 0.00577 0.02547
H19 0.00017 -0.00790 0.00343
H20 0.00780 -0.00282 0.00799
H21 -0.00025 -0.00311 0.00647
H22 -0.00025 -0.00047 -0.00459
H23 0.00043 0.00017 0.00033
H24 -0.00042 -0.00401 0.00987
H25 0.00318 -0.00504 0.01036
H26 0.00025 0.00177 0.00207
H27 -0.00130 -0.00014 -0.00111
Ca1 0.00145 -0.00586 -0.00599
Ca2 0.00089 -0.00806 0.00058
Ca3 0.00360 -0.00755 0.00339
Ca4 0.00067 0.00841 -0.00730
Ca5 0.00028 0.02528 -0.09161
Rb1 -0.00148 0.00461 -0.00048
Rb2 0.00006 0.00006 0.00111
Rb3 -0.00074 -0.00008 0.00078
Rb4 0.00031 0.00082 -0.00004
Rb5 -0.00080 -0.00078 0.00761
Rb6 0.00153 0.00020 0.00172
Rb7 -0.00007 0.00149 0.00059
Rb8 -0.00033 -0.00017 -0.00085
Rb9 0.00039 -0.00440 0.00740
Sn1 0.00236 -0.00119 -0.00102
Sn2 -0.00070 -0.00076 0.00231
Sn3 -0.00031 0.00093 0.00405
Sn4 0.00016 -0.00192 -0.00157

Ca5 moved by 0.00015 0.00341 -0.01461
H1 0.00000 0.00076 0.00109
H2 -0.00107 0.00030 0.00109
H3 -0.00009 -0.00020 -0.00120
H4 0.00146 0.00000 0.00091
H5 0.00070 0.00048 0.00050
H6 0.00064 0.00732 -0.00293
H7 -0.00156 -0.00037 0.00078
H8 -0.00080 0.00035 0.00250
H9 -0.00014 -0.00003 0.00166
H10 0.00044 -0.00212 -0.00127
H11 -0.00017 -0.00077 0.00105
H12 -0.00217 0.00051 0.00162
H13 0.00148 -0.00218 -0.00923
H14 0.00084 -0.00052 0.00053
H15 0.01133 0.01227 -0.01784
H16 0.00027 -0.00177 0.00182
H17 0.00117 0.00036 0.00113
H18 -0.00169 -0.00540 -0.02629
H19 0.00022 -0.00726 0.00319
H20 -0.00694 0.00295 -0.00882
H21 0.00011 0.00336 -0.00788
H22 0.00092 -0.00027 0.00063
H23 0.00010 -0.00004 -0.00025
H24 0.00060 0.00331 -0.00967
H25 -0.00323 0.00513 -0.01000
H26 -0.00082 -0.00165 -0.00305
H27 -0.00051 -0.00034 0.00059
Ca1 -0.00133 0.00851 0.00895
Ca2 0.00369 0.00695 -0.00142
Ca3 -0.00916 0.00382 -0.00184
Ca4 0.00103 -0.00377 0.00675
Ca5 0.00042 -0.02688 0.09099
Rb1 0.00214 -0.00486 0.00010
Rb2 0.00013 0.00024 -0.00229
Rb3 -0.00073 0.00046 -0.00194
Rb4 0.00018 0.00015 -0.00189
Rb5 0.00104 0.00003 -0.00787
Rb6 0.00141 0.00034 -0.00092
Rb7 0.00014 0.00137 -0.00228
Rb8 0.00003 -0.00110 0.00198
Rb9 -0.00100 0.00390 -0.00570
Sn1 0.00336 -0.00129 -0.00264
Sn2 -0.00091 -0.00096 0.00088
Sn3 -0.00179 0.00094 0.00097
Sn4 0.00025 -0.00200 -0.00247

Rb1 moved by 0.01500 -0.00001 0.00001
H1 0.00216 0.00109 0.00116
H2 -0.00132 0.00039 0.00067
H3 0.00084 -0.00022 0.00040
H4 0.00106 -0.00004 -0.00015
H5 0.00103 0.00057 -0.00010
H6 0.00097 0.00800 -0.00283
H7 -0.00096 -0.00018 0.00015
H8 -0.00034 0.00036 0.00084
H9 -0.00021 0.00018 -0.00012
H10 0.00072 -0.00001 -0.00039
H11 -0.00008 0.00024 0.00026
H12 -0.00178 0.00035 0.00040
H13 -0.00012 -0.00039 0.00078
H14 -0.00009 -0.00102 0.00001
H15 -0.00141 0.00040 -0.00167
H16 -0.00010 0.00001 0.00087
H17 -0.00046 -0.00021 -0.00006
H18 0.00484 0.00046 -0.00038
H19 0.00033 -0.00725 0.00426
H20 0.00189 -0.00021 -0.00148
H21 -0.00023 0.00002 -0.00082
H22 0.00063 -0.00045 -0.00187
H23 0.00027 0.00003 0.00008
H24 -0.00018 0.00043 0.00078
H25 -0.00013 -0.00151 -0.00067
H26 -0.00033 -0.00025 -0.00059
H27 -0.00103 -0.00024 -0.00032
Ca1 0.00006 0.00222 0.00137
Ca2 0.00312 -0.00077 -0.00010
Ca3 -0.00419 -0.00192 0.00042
Ca4 0.00014 0.00255 0.00006
Ca5 0.01089 -0.00254 -0.00261
Rb1 -0.02390 0.00225 0.00336
Rb2 0.00009 0.00015 -0.00063
Rb3 -0.00072 0.00020 -0.00064
Rb4 0.00023 0.00050 -0.00101
Rb5 0.00019 -0.00038 -0.00017
Rb6 0.00146 0.00028 0.00038
Rb7 0.00022 0.00146 -0.00098
Rb8 0.00382 -0.00142 0.00056
Rb9 0.00148 0.00007 0.00078
Sn1 0.00286 -0.00124 -0.00183
Sn2 -0.00081 -0.00086 0.00158
Sn3 -0.00135 0.00075 0.00218
Sn4 0.00047 -0.00183 -0.00192

Rb1 moved by -0.01500 0.00001 -0.00001
H1 -0.00123 0.00127 0.00278
H2 -0.00134 0.00041 0.00064
H3 -0.00150 0.00040 0.00049
H4 0.00104 -0.00004 -0.00019
H5 0.00113 0.00046 -0.00038
H6 0.00039 0.00725 -0.00354
H7 -0.00171 -0.00038 0.00010
H8 -0.00033 0.00035 0.00075
H9 -0.00020 0.00015 -0.00016
H10 -0.00012 -0.00035 0.00025
H11 -0.00018 0.00007 0.00034
H12 -0.00176 0.00035 0.00036
H13 0.00017 0.00073 -0.00169
H14 0.00099 -0.00084 -0.00059
H15 -0.00005 0.00066 0.00116
H16 -0.00007 0.00004 0.00038
H17 -0.00058 -0.00029 -0.00025
H18 -0.00477 0.00069 0.00074
H19 0.00007 -0.00792 0.00236
H20 -0.00099 0.00036 0.00076
H21 0.00017 0.00009 -0.00076
H22 0.00003 -0.00031 -0.00208
H23 0.00027 0.00009 -0.00002
H24 0.00029 -0.00128 -0.00054
H25 0.00026 0.00147 0.00105
H26 -0.00024 0.00037 -0.00040
H27 -0.00078 -0.00023 -0.00019
Ca1 0.00006 0.00046 0.00153
Ca2 0.00151 -0.00024 -0.00071
Ca3 -0.00150 -0.00172 0.00116
Ca4 0.00157 0.00207 -0.00052
Ca5 -0.01124 -0.00010 0.00146
Rb1 0.02456 -0.00255 -0.00387
Rb2 0.00010 0.00016 -0.00055
Rb3 -0.00074 0.00018 -0.00051
Rb4 0.00026 0.00046 -0.00090
Rb5 0.00008 -0.00036 -0.00020
Rb6 0.00148 0.00025 0.00042
Rb7 -0.00015 0.00140 -0.00072
Rb8 -0.00411 0.00008 0.00054
Rb9 -0.00207 -0.00062 0.00101
Sn1 0.00285 -0.00123 -0.00182
Sn2 -0.00079 -0.00086 0.00160
Sn3 -0.00075 0.00112 0.00287
Sn4 -0.00006 -0.00209 -0.00211

Rb1 moved by -0.00454 0.01430 -0.00001
H1 -0.00012 0.00071 0.00184
H2 -0.00133 0.00038 0.00067
H3 -0.00044 0.00132 0.00043
H4 0.00104 -0.00003 -0.00019
H5 0.00135 0.00011 -0.00083
H6 0.00103 0.00861 -0.00226
H7 -0.00164 -0.00036 0.00056
H8 -0.00047 0.00044 0.00115
H9 -0.00019 0.00017 -0.00012
H10 0.00019 -0.00116 0.00160
H11 -0.00012 0.00029 0.00061
H12 -0.00176 0.00038 0.00035
H13 -0.00033 0.00193 0.00012
H14 0.00053 -0.00034 0.00004
H15 -0.00073 0.00182 -0.00004
H16 -0.00005 0.00009 0.00088
H17 -0.00060 -0.00006 -0.00040
H18 -0.00181 0.00440 0.00066
H19 0.00014 -0.00799 0.00338
H20 -0.00061 0.00245 0.00186
H21 0.00008 -0.00034 -0.00129
H22 0.00092 0.00377 -0.00481
H23 0.00037 -0.00029 0.00005
H24 0.00102 -0.00298 -0.00142
H25 -0.00126 -0.00176 -0.00058
H26 -0.00027 -0.00082 -0.00008
H27 -0.00106 -0.00067 -0.00087
Ca1 0.00054 0.00642 -0.00013
Ca2 0.00172 -0.00024 -0.00152
Ca3 -0.00252 -0.00333 -0.00041
Ca4 0.00106 0.00379 0.00242
Ca5 -0.00421 -0.00355 0.00404
Rb1 0.00998 -0.01844 -0.00217
Rb2 0.00010 0.00019 -0.00058
Rb3 -0.00075 0.00020 -0.00067
Rb4 0.00028 0.00067 -0.00114
Rb5 0.00010 -0.00050 -0.00018
Rb6 0.00145 0.00050 0.00048
Rb7 0.00004 0.00104 -0.00042
Rb8 -0.00203 0.00328 0.00081
Rb9 -0.00064 0.00202 -0.00043
Sn1 0.00305 -0.00144 -0.00191
Sn2 -0.00081 -0.00092 0.00160
Sn3 -0.00129 0.00205 0.00051
Sn4 0.00008 -0.00181 -0.00160

Rb1 moved by 0.00454 -0.01430 0.00001
H1 0.00102 0.00166 0.00215
H2 -0.00133 0.00041 0.00064
H3 -0.00025 -0.00143 0.00048
H4 0.00106 -0.00005 -0.00015
H5 0.00080 0.00092 0.00036
H6 0.00032 0.00664 -0.00412
H7 -0.00104 -0.00019 -0.00031
H8 -0.00020 0.00027 0.00044
H9 -0.00022 0.00016 -0.00016
H10 0.00040 0.00080 -0.00177
H11 -0.00015 0.00001 -0.00001
H12 -0.00178 0.00032 0.00041
H13 0.00044 -0.00159 -0.00104
H14 0.00037 -0.00154 -0.00065
H15 -0.00073 -0.00077 -0.00045
H16 -0.00012 -0.00003 0.00037
H17 -0.00044 -0.00044 0.00008
H18 0.00186 -0.00337 -0.00034
H19 0.00026 -0.00717 0.00326
H20 0.00149 -0.00227 -0.00249
H21 -0.00013 0.00046 -0.00030
H22 -0.00024 -0.00439 0.00063
H23 0.00017 0.00041 0.00001
H24 -0.00089 0.00212 0.00163
H25 0.00138 0.00175 0.00098
H26 -0.00030 0.00094 -0.00091
H27 -0.00075 0.00020 0.00037
Ca1 -0.00045 -0.00379 0.00304
Ca2 0.00292 -0.00076 0.00071
Ca3 -0.00318 -0.00030 0.00198
Ca4 0.00066 0.00083 -0.00283
Ca5 0.00380 0.00077 -0.00527
Rb1 -0.00925 0.01847 0.00185
Rb2 0.00009 0.00012 -0.00061
Rb3 -0.00072 0.00018 -0.00048
Rb4 0.00020 0.00030 -0.00077
Rb5 0.00016 -0.00024 -0.00019
Rb6 0.00149 0.00003 0.00032
Rb7 0.00002 0.00181 -0.00127
Rb8 0.00179 -0.00458 0.00028
Rb9 0.00003 -0.00260 0.00222
Sn1 0.00266 -0.00103 -0.00175
Sn2 -0.00079 -0.00080 0.00159
Sn3 -0.00080 -0.00016 0.00454
Sn4 0.00033 -0.00210 -0.00245

Rb1 moved by -0.00015 -0.00341 0.01461
H1 -0.00081 0.00102 0.00206
H2 -0.00154 0.00048 0.00026
H3 -0.00043 -0.00030 0.00384
H4 0.00070 -0.00002 -0.00104
H5 0.00111 0.00047 -0.00028
H6 0.00084 0.00854 -0.00295
H7 -0.00098 -0.00002 -0.00039
H8 0.00011 0.00038 -0.00083
H9 -0.00024 0.00006 -0.00131
H10 0.00015 0.00162 -0.00162
H11 -0.00016 0.00038 -0.00130
H12 -0.00144 0.00029 -0.00062
H13 0.00118 0.00110 -0.00052
H14 0.00088 -0.00050 0.00035
H15 -0.00214 0.00009 -0.00263
H16 -0.00001 0.00027 -0.00080
H17 -0.00047 -0.00060 -0.00129
H18 0.00055 -0.00015 0.00520
H19 0.00099 -0.00676 0.00617
H20 -0.00094 0.00093 0.00453
H21 -0.00006 -0.00021 -0.00084
H22 -0.00076 -0.00537 0.00229
H23 0.00015 0.00023 -0.00089
H24 0.00031 -0.00108 0.00139
H25 -0.00027 -0.00093 0.00218
H26 -0.00023 0.00062 -0.00017
H27 -0.00095 -0.00003 -0.00018
Ca1 -0.00013 -0.00173 0.00046
Ca2 0.00272 -0.00189 0.00143
Ca3 -0.00348 -0.00191 0.00818
Ca4 0.00089 0.00392 0.00087
Ca5 -0.00117 0.00323 -0.00097
Rb1 0.00365 0.00297 -0.02525
Rb2 0.00006 0.00018 0.00068
Rb3 -0.00071 0.00005 0.00080
Rb4 0.00019 0.00027 0.00047
Rb5 0.00021 -0.00006 0.00135
Rb6 0.00153 0.00015 0.00135
Rb7 0.00000 0.00148 0.00048
Rb8 -0.00016 -0.00078 -0.00349
Rb9 -0.00047 -0.00226 -0.00055
Sn1 0.00241 -0.00114 -0.00097
Sn2 -0.00073 -0.00076 0.00213
Sn3 -0.00077 -0.00029 0.00419
Sn4 0.00037 -0.00193 -0.00181

Rb1 moved by 0.00015 0.00341 -0.01461
H1 0.00174 0.00132 0.00190
H2 -0.00111 0.00031 0.00105
H3 -0.00023 0.00047 -0.00294
H4 0.00140 -0.00006 0.00070
H5 0.00104 0.00056 -0.00021
H6 0.00050 0.00672 -0.00345
H7 -0.00170 -0.00054 0.00065
H8 -0.00079 0.00033 0.00242
H9 -0.00017 0.00027 0.00104
H10 0.00043 -0.00196 0.00146
H11 -0.00011 -0.00006 0.00190
H12 -0.00210 0.00042 0.00137
H13 -0.00111 -0.00076 -0.00031
H14 0.00003 -0.00137 -0.00096
H15 0.00064 0.00096 0.00212
H16 -0.00016 -0.00021 0.00205
H17 -0.00057 0.00010 0.00098
H18 -0.00043 0.00117 -0.00488
H19 -0.00064 -0.00850 0.00035
H20 0.00174 -0.00065 -0.00499
H21 0.00000 0.00033 -0.00074
H22 0.00143 0.00489 -0.00653
H23 0.00039 -0.00011 0.00096
H24 -0.00019 0.00024 -0.00115
H25 0.00039 0.00089 -0.00178
H26 -0.00034 -0.00049 -0.00081
H27 -0.00087 -0.00046 -0.00033
Ca1 0.00024 0.00436 0.00242
Ca2 0.00193 0.00088 -0.00225
Ca3 -0.00224 -0.00172 -0.00647
Ca4 0.00081 0.00071 -0.00133
Ca5 0.00081 -0.00591 -0.00032
Rb1 -0.00282 -0.00355 0.02484
Rb2 0.00012 0.00013 -0.00186
Rb3 -0.00076 0.00033 -0.00195
Rb4 0.00029 0.00069 -0.00239
Rb5 0.00006 -0.00069 -0.00172
Rb6 0.00141 0.00039 -0.00055
Rb7 0.00007 0.00137 -0.00218
Rb8 -0.00015 -0.00047 0.00460
Rb9 -0.00012 0.00170 0.00237
Sn1 0.00331 -0.00134 -0.00269
Sn2 -0.00088 -0.00095 0.00105
Sn3 -0.00132 0.00223 0.00083
Sn4 0.00003 -0.00199 -0.00224

Rb2 moved by 0.01500 -0.00001 0.00001
H1 0.00045 0.00118 0.00199
H2 -0.00080 0.00026 0.00043
H3 -0.00032 0.00009 0.00047
H4 0.00148 0.00109 -0.00131
H5 0.00109 0.00055 -0.00028
H6 0.00068 0.00762 -0.00318
H7 -0.00134 -0.00028 0.00012
H8 0.00024 0.00027 0.00081
H9 0.00166 0.00016 -0.00014
H10 0.00034 -0.00014 0.00002
H11 -0.00024 0.00093 0.00147
H12 -0.00116 -0.00082 0.00153
H13 0.00005 0.00018 -0.00054
H14 0.00044 -0.00094 -0.00029
H15 -0.00074 0.00047 -0.00019
H16 -0.00027 -0.00058 -0.00044
H17 0.00053 -0.00024 -0.00015
H18 0.00005 0.00052 0.00018
H19 0.00020 -0.00758 0.00331
H20 0.00044 0.00008 -0.00034
H21 -0.00002 0.00004 -0.00077
H22 0.00036 -0.00036 -0.00193
H23 0.00024 0.00006 0.00004
H24 0.00006 -0.00042 0.00013
H25 0.00006 -0.00002 0.00021
H26 -0.00029 0.00007 -0.00048
H27 -0.00090 -0.00024 -0.00020
Ca1 0.00004 0.00135 0.00144
Ca2 0.00282 -0.00052 -0.00049
Ca3 -0.00367 -0.00180 0.00081
Ca4 0.00086 0.00232 -0.00025
Ca5 -0.00017 -0.00138 -0.00066
Rb1 0.00032 -0.00010 -0.00024
Rb2 -0.01884 0.00014 -0.00009
Rb3 0.00107 0.00012 -0.00060
Rb4 0.00024 0.00046 -0.00089
Rb5 0.00793 -0.00021 -0.00071
Rb6 0.00387 0.00023 0.00042
Rb7 0.00010 0.00144 -0.00081
Rb8 -0.00014 -0.00064 0.00053
Rb9 -0.00030 -0.00029 0.00088
Sn1 0.00166 -0.00059 -0.00165
Sn2 0.00271 -0.00145 0.00145
Sn3 -0.00112 0.00095 0.00243
Sn4 0.00035 -0.00199 -0.00203

Rb2 moved by -0.01500 0.00001 -0.00001
H1 0.00045 0.00118 0.00200
H2 -0.00185 0.00054 0.00088
H3 -0.00034 0.00009 0.00043
H4 0.00066 -0.00112 0.00098
H5 0.00107 0.00048 -0.00020
H6 0.00068 0.00763 -0.00318
H7 -0.00134 -0.00028 0.00013
H8 -0.00092 0.00045 0.00079
H9 -0.00208 0.00004 -0.00010
H10 0.00025 -0.00022 -0.00017
H11 0.00000 -0.00062 -0.00088
H12 -0.00242 0.00158 -0.00075
H13 0.00006 0.00017 -0.00038
H14 0.00044 -0.00094 -0.00030
H15 -0.00072 0.00059 -0.00031
H16 0.00008 0.00064 0.00169
H17 -0.00158 -0.00025 -0.00019
H18 0.00006 0.00051 0.00014
H19 0.00020 -0.00758 0.00331
H20 0.00046 0.00007 -0.00040
H21 -0.00004 0.00007 -0.00081
H22 0.00030 -0.00037 -0.00205
H23 0.00030 0.00006 0.00002
H24 0.00006 -0.00043 0.00010
H25 0.00005 -0.00002 0.00017
H26 -0.00028 0.00005 -0.00050
H27 -0.00091 -0.00023 -0.00031
Ca1 0.00008 0.00132 0.00146
Ca2 0.00181 -0.00049 -0.00033
Ca3 -0.00202 -0.00184 0.00081
Ca4 0.00085 0.00231 -0.00020
Ca5 -0.00019 -0.00133 -0.00058
Rb1 0.00033 -0.00010 -0.00019
Rb2 0.01904 0.00004 -0.00106
Rb3 -0.00253 0.00024 -0.00055
Rb4 0.00025 0.00051 -0.00102
Rb5 -0.00766 -0.00052 0.00022
Rb6 -0.00093 0.00030 0.00041
Rb7 -0.00003 0.00142 -0.00089
Rb8 -0.00016 -0.00064 0.00058
Rb9 -0.00029 -0.00028 0.00092
Sn1 0.00406 -0.00186 -0.00202
Sn2 -0.00432 -0.00016 0.00173
Sn3 -0.00098 0.00092 0.00261
Sn4 0.00006 -0.00193 -0.00200

Rb2 moved by -0.00454 0.01430 -0.00001
H1 0.00046 0.00121 0.00200
H2 -0.00125 -0.00049 0.00138
H3 -0.00033 0.00006 0.00037
H4 0.00149 0.00107 -0.00050
H5 0.00112 0.00063 -0.00034
H6 0.00069 0.00761 -0.00316
H7 -0.00136 -0.00035 0.00018
H8 -0.00139 0.00399 0.00196
H9 -0.00067 0.00348 -0.00025
H10 0.00021 -0.00038 -0.00031
H11 0.00063 -0.00048 -0.00176
H12 -0.00280 0.00182 -0.00111
H13 0.00006 0.00027 -0.00073
H14 0.00044 -0.00094 -0.00030
H15 -0.00071 0.00091 -0.00036
H16 -0.00058 -0.00011 -0.00060
H17 -0.00080 0.00107 0.00047
H18 0.00005 0.00053 0.00012
H19 0.00019 -0.00755 0.00330
H20 0.00044 0.00030 -0.00014
H21 -0.00004 -0.00003 -0.00059
H22 0.00058 -0.00003 -0.00149
H23 0.00029 -0.00079 0.00046
H24 0.00008 -0.00044 0.00019
H25 0.00004 -0.00003 0.00028
H26 -0.00028 -0.00018 -0.00048
H27 -0.00095 -0.00008 -0.00048
Ca1 0.00007 0.00156 0.00144
Ca2 0.00215 0.00007 0.00026
Ca3 -0.00257 -0.00295 0.00239
Ca4 0.00093 0.00256 -0.00087
Ca5 -0.00022 -0.00158 -0.00075
Rb1 0.00032 -0.00007 -0.00018
Rb2 0.00591 -0.02176 0.00394
Rb3 -0.00130 0.00402 -0.00028
Rb4 0.00022 0.00233 -0.00107
Rb5 -0.00214 -0.00316 -0.00149
Rb6 0.00068 -0.00074 -0.00066
Rb7 0.00010 0.00269 0.00001
Rb8 -0.00015 -0.00062 0.00066
Rb9 -0.00028 -0.00036 0.00090
Sn1 0.00379 0.00599 -0.00601
Sn2 -0.00185 0.00245 0.00341
Sn3 -0.00136 0.00060 0.00220
Sn4 0.00012 -0.00209 -0.00202

Rb2 moved by 0.00454 -0.01430 0.00001
H1 0.00044 0.00116 0.00199
H2 -0.00140 0.00129 -0.00009
H3 -0.00032 0.00012 0.00053
H4 0.00066 -0.00108 0.00018
H5 0.00103 0.00040 -0.00014
H6 0.00067 0.00764 -0.00319
H7 -0.00131 -0.00020 0.00007
H8 0.00072 -0.00361 -0.00033
H9 0.00034 -0.00317 -0.00001
H10 0.00038 0.00002 0.00016
H11 -0.00089 0.00078 0.00237
H12 -0.00088 -0.00095 0.00189
H13 0.00005 0.00008 -0.00019
H14 0.00045 -0.00093 -0.00029
H15 -0.00076 0.00014 -0.00015
H16 0.00041 0.00015 0.00185
H17 -0.00024 -0.00155 -0.00082
H18 0.00006 0.00050 0.00020
H19 0.00020 -0.00761 0.00332
H20 0.00046 -0.00015 -0.00060
H21 -0.00001 0.00014 -0.00099
H22 0.00008 -0.00071 -0.00250
H23 0.00024 0.00091 -0.00039
H24 0.00004 -0.00040 0.00005
H25 0.00007 -0.00002 0.00011
H26 -0.00028 0.00030 -0.00051
H27 -0.00086 -0.00040 -0.00003
Ca1 0.00005 0.00110 0.00146
Ca2 0.00248 -0.00107 -0.00109
Ca3 -0.00313 -0.00067 -0.00077
Ca4 0.00079 0.00206 0.00042
Ca5 -0.00013 -0.00112 -0.00049
Rb1 0.00033 -0.00013 -0.00025
Rb2 -0.00563 0.02238 -0.00531
Rb3 -0.00015 -0.00365 -0.00088
Rb4 0.00026 -0.00138 -0.00085
Rb5 0.00239 0.00240 0.00115
Rb6 0.00227 0.00130 0.00145
Rb7 -0.00003 0.00017 -0.00170
Rb8 -0.00015 -0.00066 0.00045
Rb9 -0.00031 -0.00021 0.00090
Sn1 0.00189 -0.00870 0.00244
Sn2 0.00018 -0.00412 -0.00022
Sn3 -0.00074 0.00127 0.00284
Sn4 0.00029 -0.00182 -0.00202

Rb2 moved by -0.00015 -0.00341 0.01461
H1 0.00053 0.00123 0.00212
H2 -0.00131 0.00098 0.00069
H3 -0.00033 0.00010 -0.00061
H4 0.00161 -0.00033 0.00191
H5 0.00154 0.00062 -0.00133
H6 0.00073 0.00784 -0.00321
H7 -0.00128 -0.00020 -0.00013
H8 -0.00028 -0.00072 0.00202
H9 -0.00015 -0.00067 0.00393
H10 0.00022 -0.00054 -0.00058
H11 0.00063 -0.00166 -0.00008
H12 -0.00219 0.00027 0.00282
H13 -0.00002 0.00013 -0.00135
H14 0.00038 -0.00091 -0.00043
H15 -0.00061 0.00044 -0.00102
H16 -0.00067 -0.00166 0.00005
H17 -0.00056 0.00024 0.00008
H18 0.00004 0.00046 -0.00091
H19 0.00015 -0.00777 0.00328
H20 0.00034 0.00009 -0.00147
H21 0.00003 0.00049 -0.00150
H22 0.00010 -0.00030 -0.00300
H23 0.00029 0.00056 -0.00003
H24 -0.00006 -0.00031 -0.00071
H25 0.00015 0.00001 -0.00074
H26 -0.00019 0.00010 -0.00112
H27 -0.00125 -0.00009 -0.00163
Ca1 -0.00002 0.00126 0.00280
Ca2 0.00234 -0.00009 0.00050
Ca3 -0.00284 -0.00030 0.00497
Ca4 0.00065 0.00143 0.00159
Ca5 -0.00001 -0.00147 0.00107
Rb1 0.00029 -0.00010 0.00105
Rb2 0.00076 0.01034 -0.01357
Rb3 -0.00072 0.00002 -0.00313
Rb4 0.00032 0.00019 -0.00209
Rb5 -0.00047 -0.00114 0.00224
Rb6 0.00153 -0.00071 0.00298
Rb7 0.00005 0.00176 -0.00051
Rb8 -0.00013 -0.00053 0.00186
Rb9 -0.00028 -0.00043 0.00204
Sn1 0.00284 -0.00702 -0.00024
Sn2 -0.00133 -0.00002 -0.00003
Sn3 -0.00086 0.00100 0.00303
Sn4 0.00007 -0.00255 -0.00157

Rb2 moved by 0.00015 0.00341 -0.01461
H1 0.00037 0.00114 0.00187
H2 -0.00134 -0.00018 0.00062
H3 -0.00032 0.00008 0.00151
H4 0.00048 0.00024 -0.00225
H5 0.00062 0.00042 0.00084
H6 0.00062 0.00740 -0.00314
H7 -0.00139 -0.00035 0.00038
H8 -0.00040 0.00146 -0.00042
H9 -0.00026 0.00101 -0.00422
H10 0.00038 0.00018 0.00043
H11 -0.00090 0.00198 0.00066
H12 -0.00135 0.00043 -0.00206
H13 0.00013 0.00022 0.00043
H14 0.00051 -0.00096 -0.00016
H15 -0.00086 0.00062 0.00052
H16 0.00051 0.00173 0.00119
H17 -0.00049 -0.00069 -0.00062
H18 0.00008 0.00057 0.00123
H19 0.00025 -0.00739 0.00335
H20 0.00056 0.00006 0.00074
H21 -0.00009 -0.00038 -0.00007
H22 0.00057 -0.00043 -0.00098
H23 0.00025 -0.00045 0.00009
H24 0.00018 -0.00054 0.00095
H25 -0.00003 -0.00006 0.00113
H26 -0.00038 0.00002 0.00014
H27 -0.00056 -0.00039 0.00111
Ca1 0.00013 0.00140 0.00010
Ca2 0.00229 -0.00092 -0.00132
Ca3 -0.00285 -0.00335 -0.00342
Ca4 0.00106 0.00319 -0.00204
Ca5 -0.00034 -0.00123 -0.00232
Rb1 0.00036 -0.00010 -0.00148
Rb2 -0.00057 -0.00992 0.01267
Rb3 -0.00075 0.00038 0.00198
Rb4 0.00016 0.00079 0.00019
Rb5 0.00075 0.00040 -0.00262
Rb6 0.00141 0.00124 -0.00217
Rb7 0.00002 0.00110 -0.00119
Rb8 -0.00017 -0.00074 -0.00076
Rb9 -0.00031 -0.00014 -0.00024
Sn1 0.00286 0.00438 -0.00339
Sn2 -0.00027 -0.00172 0.00320
Sn3 -0.00124 0.00086 0.00200
Sn4 0.00033 -0.00137 -0.00246

Rb3 moved by 0.01500 -0.00001 0.00001
H1 0.00045 0.00118 0.00200
H2 -0.00121 0.00041 0.00015
H3 -0.00033 0.00010 0.00043
H4 0.00097 -0.00032 -0.00057
H5 0.00108 0.00050 -0.00025
H6 0.00068 0.00763 -0.00318
H7 -0.00142 -0.00028 0.00023
H8 0.00248 -0.00038 -0.00060
H9 0.00125 0.00034 -0.00018
H10 0.00023 -0.00024 -0.00016
H11 0.00173 -0.00075 0.00155
H12 -0.00234 0.00007 0.00101
H13 0.00007 0.00017 -0.00032
H14 0.00044 -0.00094 -0.00030
H15 -0.00070 0.00059 -0.00036
H16 0.00115 0.00036 0.00005
H17 -0.00062 -0.00026 -0.00019
H18 0.00006 0.00051 0.00014
H19 0.00020 -0.00759 0.00331
H20 0.00044 0.00007 -0.00038
H21 -0.00001 0.00003 -0.00084
H22 0.00020 -0.00041 -0.00212
H23 0.00133 0.00010 0.00022
H24 0.00006 -0.00042 0.00010
H25 0.00005 -0.00002 0.00017
H26 -0.00028 0.00007 -0.00050
H27 -0.00091 -0.00025 -0.00026
Ca1 0.00007 0.00131 0.00145
Ca2 0.00100 -0.00052 -0.00025
Ca3 -0.00217 -0.00175 0.00079
Ca4 0.00089 0.00227 -0.00025
Ca5 -0.00022 -0.00131 -0.00061
Rb1 0.00034 -0.00011 -0.00019
Rb2 0.00189 0.00013 -0.00057
Rb3 -0.02944 0.00259 -0.00153
Rb4 0.00858 0.00048 -0.00083
Rb5 -0.00051 -0.00042 -0.00013
Rb6 0.00106 0.00033 0.00030
Rb7 -0.00008 0.00136 -0.00086
Rb8 -0.00016 -0.00064 0.00057
Rb9 -0.00031 -0.00028 0.00091
Sn1 0.01465 -0.00144 -0.00006
Sn2 -0.00008 -0.00129 0.00154
Sn3 -0.00077 0.00096 0.00259
Sn4 0.00019 -0.00194 -0.00202

Rb3 moved by -0.01500 0.00001 -0.00001
H1 0.00045 0.00119 0.00199
H2 -0.00144 0.00038 0.00119
H3 -0.00032 0.00009 0.00047
H4 0.00115 0.00022 0.00024
H5 0.00108 0.00053 -0.00024
H6 0.00068 0.00761 -0.00317
H7 -0.00126 -0.00028 0.00003
H8 -0.00339 0.00113 0.00233
H9 -0.00166 -0.00006 -0.00010
H10 0.00036 -0.00012 0.00001
H11 -0.00205 0.00111 -0.00103
H12 -0.00122 0.00062 -0.00024
H13 0.00004 0.00018 -0.00061
H14 0.00044 -0.00094 -0.00029
H15 -0.00077 0.00047 -0.00015
H16 -0.00128 -0.00027 0.00115
H17 -0.00042 -0.00024 -0.00013
H18 0.00005 0.00052 0.00018
H19 0.00020 -0.00757 0.00331
H20 0.00045 0.00008 -0.00035
H21 -0.00004 0.00009 -0.00073
H22 0.00047 -0.00033 -0.00187
H23 -0.00079 0.00001 -0.00016
H24 0.00005 -0.00042 0.00014
H25 0.00006 -0.00003 0.00022
H26 -0.00029 0.00004 -0.00049
H27 -0.00091 -0.00023 -0.00026
Ca1 0.00004 0.00137 0.00144
Ca2 0.00364 -0.00049 -0.00052
Ca3 -0.00353 -0.00189 0.00081
Ca4 0.00082 0.00236 -0.00020
Ca5 -0.00014 -0.00140 -0.00063
Rb1 0.00032 -0.00009 -0.00024
Rb2 -0.00171 0.00020 -0.00061
Rb3 0.02817 -0.00219 0.00017
Rb4 -0.00810 0.00040 -0.00123
Rb5 0.00077 -0.00034 -0.00024
Rb6 0.00188 0.00020 0.00050
Rb7 0.00015 0.00150 -0.00084
Rb8 -0.00014 -0.00064 0.00054
Rb9 -0.00028 -0.00030 0.00089
Sn1 -0.00889 -0.00100 -0.00333
Sn2 -0.00152 -0.00043 0.00164
Sn3 -0.00133 0.00091 0.00244
Sn4 0.00021 -0.00198 -0.00202

Rb3 moved by -0.00454 0.01430 -0.00001
H1 0.00043 0.00116 0.00198
H2 -0.00124 0.00148 0.00076
H3 -0.00032 0.00013 0.00053
H4 0.00157 -0.00001 0.00102
H5 0.00104 0.00051 -0.00021
H6 0.00068 0.00763 -0.00318
H7 -0.00132 -0.00021 0.00011
H8 -0.00167 0.00184 0.00044
H9 -0.00087 0.01013 0.00176
H10 0.00033 0.00042 0.00006
H11 -0.00138 0.00306 -0.00078
H12 -0.00258 -0.00007 0.00146
H13 0.00007 0.00018 -0.00011
H14 0.00045 -0.00092 -0.00027
H15 -0.00077 0.00038 0.00010
H16 -0.00033 0.00227 0.00062
H17 -0.00053 -0.00131 -0.00011
H18 0.00006 0.00049 0.00028
H19 0.00020 -0.00758 0.00331
H20 0.00045 -0.00023 -0.00025
H21 0.00003 -0.00042 -0.00094
H22 0.00032 -0.00044 -0.00204
H23 -0.00003 0.00128 -0.00056
H24 0.00002 -0.00049 0.00006
H25 0.00008 -0.00009 0.00014
H26 -0.00024 0.00032 -0.00077
H27 -0.00088 -0.00025 -0.00017
Ca1 0.00007 0.00112 0.00165
Ca2 0.00268 -0.00255 -0.00177
Ca3 -0.00299 -0.00139 -0.00019
Ca4 0.00086 0.00313 0.00037
Ca5 -0.00020 -0.00100 -0.00081
Rb1 0.00033 -0.00009 -0.00036
Rb2 -0.00052 0.00398 0.00012
Rb3 0.01025 -0.02391 -0.00252
Rb4 -0.00210 -0.00059 0.00213
Rb5 0.00024 0.00393 -0.00180
Rb6 0.00159 0.00110 0.00204
Rb7 0.00003 0.00126 -0.00195
Rb8 -0.00015 -0.00068 0.00044
Rb9 -0.00029 -0.00027 0.00087
Sn1 -0.00101 -0.00277 -0.00150
Sn2 -0.00156 0.00042 -0.00047
Sn3 -0.00105 0.00103 0.00256
Sn4 0.00025 -0.00199 -0.00203

Rb3 moved by 0.00454 -0.01430 0.00001
H1 0.00047 0.00121 0.00201
H2 -0.00140 -0.00070 0.00053
H3 -0.00034 0.00005 0.00037
H4 0.00057 -0.00015 -0.00135
H5 0.00111 0.00052 -0.00027
H6 0.00068 0.00762 -0.00318
H7 -0.00135 -0.00034 0.00015
H8 0.00093 -0.00114 0.00117
H9 0.00048 -0.00920 -0.00184
H10 0.00027 -0.00078 -0.00021
H11 0.00104 -0.00268 0.00126
H12 -0.00096 0.00075 -0.00071
H13 0.00004 0.00017 -0.00081
H14 0.00044 -0.00095 -0.00032
H15 -0.00070 0.00069 -0.00060
H16 0.00016 -0.00220 0.00062
H17 -0.00052 0.00082 -0.00020
H18 0.00005 0.00054 0.00004
H19 0.00019 -0.00758 0.00331
H20 0.00045 0.00038 -0.00048
H21 -0.00009 0.00053 -0.00064
H22 0.00035 -0.00030 -0.00194
H23 0.00057 -0.00120 0.00057
H24 0.00009 -0.00035 0.00018
H25 0.00003 0.00004 0.00025
H26 -0.00033 -0.00020 -0.00022
H27 -0.00093 -0.00023 -0.00034
Ca1 0.00004 0.00155 0.00125
Ca2 0.00195 0.00153 0.00099
Ca3 -0.00270 -0.00227 0.00179
Ca4 0.00085 0.00151 -0.00084
Ca5 -0.00015 -0.00171 -0.00044
Rb1 0.00032 -0.00011 -0.00007
Rb2 0.00068 -0.00366 -0.00129
Rb3 -0.01173 0.02370 0.00131
Rb4 0.00265 0.00159 -0.00406
Rb5 0.00003 -0.00465 0.00140
Rb6 0.00135 -0.00056 -0.00123
Rb7 0.00004 0.00161 0.00026
Rb8 -0.00015 -0.00059 0.00067
Rb9 -0.00030 -0.00030 0.00093
Sn1 0.00671 0.00032 -0.00218
Sn2 -0.00002 -0.00217 0.00369
Sn3 -0.00106 0.00084 0.00248
Sn4 0.00016 -0.00194 -0.00201

Rb3 moved by -0.00015 -0.00341 0.01461
H1 0.00056 0.00126 0.00213
H2 -0.00340 0.00061 0.00435
H3 -0.00033 0.00009 -0.00065
H4 0.00149 0.00037 0.00109
H5 0.00134 0.00038 -0.00087
H6 0.00072 0.00778 -0.00320
H7 -0.00106 -0.00031 -0.00033
H8 -0.00076 -0.00028 0.00378
H9 -0.00029 0.00059 0.00334
H10 0.00018 -0.00040 -0.00087
H11 0.00070 -0.00078 0.00415
H12 -0.00197 0.00087 0.00170
H13 0.00012 0.00045 -0.00173
H14 0.00037 -0.00095 -0.00047
H15 -0.00059 0.00113 -0.00076
H16 -0.00013 -0.00009 0.00289
H17 -0.00053 0.00003 0.00041
H18 0.00003 0.00052 -0.00099
H19 0.00015 -0.00777 0.00328
H20 0.00030 0.00031 -0.00092
H21 0.00007 -0.00023 -0.00132
H22 -0.00001 -0.00046 -0.00342
H23 0.00025 -0.00119 0.00164
H24 -0.00005 -0.00047 -0.00072
H25 0.00011 -0.00010 -0.00073
H26 -0.00008 -0.00022 -0.00137
H27 -0.00116 -0.00036 -0.00103
Ca1 0.00003 0.00163 0.00310
Ca2 0.00261 -0.00147 0.00833
Ca3 -0.00308 -0.00286 0.00205
Ca4 0.00082 0.00286 0.00093
Ca5 -0.00010 -0.00165 0.00074
Rb1 0.00026 -0.00022 0.00116
Rb2 0.00006 -0.00046 -0.00325
Rb3 -0.00175 0.00338 -0.03320
Rb4 0.00033 0.00338 -0.00166
Rb5 0.00011 -0.00331 -0.00122
Rb6 0.00158 0.00201 0.00243
Rb7 0.00013 0.00051 0.00140
Rb8 -0.00012 -0.00054 0.00198
Rb9 -0.00029 -0.00027 0.00214
Sn1 0.00438 -0.00037 0.00183
Sn2 -0.00037 -0.00270 0.00204
Sn3 -0.00086 0.00100 0.00348
Sn4 0.00022 -0.00173 -0.00162

Rb3 moved by 0.00015 0.00341 -0.01461
H1 0.00034 0.00111 0.00186
H2 0.00061 0.00019 -0.00285
H3 -0.00033 0.00009 0.00155
H4 0.00062 -0.00046 -0.00142
H5 0.00082 0.00065 0.00039
H6 0.00064 0.00746 -0.00315
H7 -0.00161 -0.00024 0.00059
H8 0.00010 0.00098 -0.00219
H9 -0.00012 -0.00029 -0.00363
H10 0.00041 0.00004 0.00072
H11 -0.00110 0.00121 -0.00377
H12 -0.00157 -0.00017 -0.00094
H13 -0.00001 -0.00011 0.00080
H14 0.00051 -0.00092 -0.00012
H15 -0.00088 -0.00007 0.00025
H16 0.00005 0.00024 -0.00184
H17 -0.00052 -0.00052 -0.00073
H18 0.00009 0.00051 0.00131
H19 0.00024 -0.00739 0.00334
H20 0.00060 -0.00016 0.00019
H21 -0.00013 0.00035 -0.00026
H22 0.00068 -0.00028 -0.00056
H23 0.00028 0.00126 -0.00172
H24 0.00016 -0.00038 0.00096
H25 0.00000 0.00005 0.00112
H26 -0.00049 0.00035 0.00039
H27 -0.00065 -0.00012 0.00052
Ca1 0.00008 0.00104 -0.00020
Ca2 0.00202 0.00048 -0.00931
Ca3 -0.00261 -0.00079 -0.00044
Ca4 0.00089 0.00177 -0.00138
Ca5 -0.00026 -0.00105 -0.00198
Rb1 0.00039 0.00002 -0.00159
Rb2 0.00012 0.00076 0.00207
Rb3 0.00036 -0.00314 0.03239
Rb4 0.00015 -0.00243 -0.00023
Rb5 0.00015 0.00258 0.00085
Rb6 0.00136 -0.00145 -0.00162
Rb7 -0.00007 0.00233 -0.00308
Rb8 -0.00018 -0.00073 -0.00087
Rb9 -0.00030 -0.00030 -0.00033
Sn1 0.00141 -0.00208 -0.00538
Sn2 -0.00123 0.00095 0.00115
Sn3 -0.00124 0.00087 0.00155
Sn4 0.00018 -0.00219 -0.00241

Rb4 moved by 0.01500 -0.00001 0.00001
H1 0.00045 0.00118 0.00199
H2 -0.00128 0.00054 0.00079
H3 -0.00027 0.00013 0.00048
H4 0.00174 -0.00003 0.00027
H5 0.00108 0.00052 -0.00025
H6 0.00068 0.00762 -0.00318
H7 -0.00134 -0.00028 0.00013
H8 -0.00003 0.00049 0.00093
H9 -0.00025 0.00010 -0.00012
H10 0.00149 -0.00024 0.00021
H11 0.00180 0.00117 -0.00025
H12 -0.00073 -0.00035 0.00093
H13 0.00004 0.00021 -0.00062
H14 0.00044 -0.00094 -0.00030
H15 -0.00085 0.00051 -0.00023
H16 0.00164 -0.00084 0.00101
H17 -0.00141 0.00012 -0.00002
H18 0.00005 0.00052 0.00014
H19 0.00020 -0.00758 0.00331
H20 0.00048 0.00004 -0.00033
H21 0.00122 0.00034 -0.00043
H22 0.00031 -0.00038 -0.00203
H23 0.00098 0.00003 -0.00142
H24 0.00006 -0.00037 0.00021
H25 0.00010 -0.00009 0.00021
H26 -0.00092 0.00006 -0.00134
H27 -0.00090 -0.00025 -0.00025
Ca1 -0.00128 0.00141 0.00208
Ca2 0.00956 -0.00008 -0.00137
Ca3 -0.00417 -0.00186 0.00082
Ca4 0.00371 0.00308 0.00020
Ca5 -0.00017 -0.00130 -0.00054
Rb1 0.00031 -0.00007 -0.00026
Rb2 0.00009 0.00013 -0.00051
Rb3 0.00761 0.00041 -0.00029
Rb4 -0.02129 -0.00155 -0.00087
Rb5 -0.00086 0.00016 -0.00017
Rb6 0.00148 0.00029 0.00040
Rb7 -0.00003 0.00140 -0.00088
Rb8 -0.00011 -0.00067 0.00058
Rb9 -0.00030 -0.00029 0.00090
Sn1 0.00308 -0.00159 -0.00208
Sn2 -0.00158 -0.00072 0.00161
Sn3 -0.00101 0.00095 0.00255
Sn4 0.00023 -0.00195 -0.00202

Rb4 moved by -0.01500 0.00001 -0.00001
H1 0.00045 0.00118 0.00199
H2 -0.00137 0.00025 0.00052
H3 -0.00039 0.00005 0.00042
H4 0.00034 -0.00006 -0.00060
H5 0.00108 0.00052 -0.00023
H6 0.00068 0.00762 -0.00317
H7 -0.00133 -0.00028 0.00012
H8 -0.00065 0.00021 0.00064
H9 -0.00015 0.00021 -0.00015
H10 -0.00089 -0.00012 -0.00037
H11 -0.00201 -0.00078 0.00083
H12 -0.00281 0.00104 -0.00014
H13 0.00007 0.00014 -0.00031
H14 0.00044 -0.00094 -0.00029
H15 -0.00062 0.00055 -0.00028
H16 -0.00187 0.00098 0.00021
H17 0.00037 -0.00058 -0.00029
H18 0.00007 0.00052 0.00018
H19 0.00020 -0.00758 0.00331
H20 0.00042 0.00011 -0.00039
H21 -0.00127 -0.00021 -0.00113
H22 0.00036 -0.00035 -0.00195
H23 -0.00028 0.00009 0.00132
H24 0.00006 -0.00048 0.00002
H25 0.00002 0.00004 0.00018
H26 0.00035 0.00006 0.00037
H27 -0.00091 -0.00023 -0.00026
Ca1 0.00140 0.00126 0.00084
Ca2 -0.00491 -0.00086 0.00047
Ca3 -0.00152 -0.00182 0.00080
Ca4 -0.00199 0.00154 -0.00069
Ca5 -0.00019 -0.00141 -0.00070
Rb1 0.00034 -0.00014 -0.00018
Rb2 0.00010 0.00017 -0.00067
Rb3 -0.00907 0.00009 -0.00072
Rb4 0.02158 0.00221 -0.00094
Rb5 0.00113 -0.00088 -0.00020
Rb6 0.00146 0.00025 0.00041
Rb7 0.00010 0.00145 -0.00082
Rb8 -0.00019 -0.00061 0.00053
Rb9 -0.00029 -0.00029 0.00090
Sn1 0.00263 -0.00089 -0.00159
Sn2 -0.00002 -0.00100 0.00156
Sn3 -0.00109 0.00092 0.00248
Sn4 0.00018 -0.00197 -0.00202

Rb4 moved by -0.00454 0.01430 -0.00001
H1 0.00045 0.00118 0.00199
H2 -0.00140 0.00067 0.00022
H3 -0.00029 0.00032 0.00055
H4 0.00096 0.00022 0.00091
H5 0.00106 0.00051 -0.00018
H6 0.00068 0.00762 -0.00318
H7 -0.00133 -0.00026 0.00011
H8 0.00027 0.00266 0.00190
H9 -0.00017 -0.00066 0.00000
H10 -0.00007 0.00155 0.00064
H11 0.00011 0.00246 -0.00019
H12 -0.00275 0.00188 0.00022
H13 0.00025 -0.00038 0.00043
H14 0.00044 -0.00094 -0.00029
H15 -0.00080 -0.00046 -0.00024
H16 -0.00132 0.00266 0.00009
H17 0.00016 -0.00262 -0.00088
H18 0.00007 0.00032 0.00019
H19 0.00020 -0.00758 0.00332
H20 0.00063 -0.00074 -0.00051
H21 0.00008 0.00228 0.00050
H22 0.00025 -0.00050 -0.00217
H23 -0.00041 0.00360 0.00071
H24 0.00013 -0.00036 -0.00050
H25 0.00001 0.00004 -0.00025
H26 -0.00022 0.00092 -0.00029
H27 -0.00089 -0.00025 -0.00016
Ca1 0.00056 -0.00080 0.00213
Ca2 0.00080 -0.00004 -0.00363
Ca3 -0.00247 0.00613 -0.00339
Ca4 0.00010 0.00259 0.00286
Ca5 -0.00036 -0.00001 -0.00001
Rb1 0.00035 0.00008 -0.00036
Rb2 0.00007 0.00201 -0.00047
Rb3 -0.00325 -0.00095 0.00195
Rb4 0.00500 -0.02823 -0.00086
Rb5 0.00099 0.00682 -0.00057
Rb6 0.00148 0.00045 0.00046
Rb7 0.00004 0.00118 -0.00103
Rb8 -0.00013 -0.00077 0.00035
Rb9 -0.00029 -0.00027 0.00096
Sn1 0.00248 -0.00132 0.00021
Sn2 -0.00068 -0.00014 -0.00196
Sn3 -0.00092 0.00110 0.00251
Sn4 0.00019 -0.00195 -0.00203

Rb4 moved by 0.00454 -0.01430 0.00001
H1 0.00045 0.00119 0.00200
H2 -0.00125 0.00012 0.00109
H3 -0.00037 -0.00013 0.00034
H4 0.00114 -0.00032 -0.00124
H5 0.00110 0.00052 -0.00031
H6 0.00068 0.00762 -0.00317
H7 -0.00135 -0.00029 0.00015
H8 -0.00093 -0.00191 -0.00022
H9 -0.00023 0.00099 -0.00028
H10 0.00067 -0.00188 -0.00081
H11 -0.00029 -0.00198 0.00076
H12 -0.00077 -0.00122 0.00063
H13 -0.00014 0.00072 -0.00135
H14 0.00044 -0.00093 -0.00030
H15 -0.00067 0.00153 -0.00026
H16 0.00096 -0.00227 0.00107
H17 -0.00122 0.00214 0.00057
H18 0.00005 0.00071 0.00013
H19 0.00019 -0.00758 0.00331
H20 0.00027 0.00088 -0.00020
H21 -0.00016 -0.00224 -0.00217
H22 0.00042 -0.00024 -0.00181
H23 0.00098 -0.00346 -0.00066
H24 -0.00001 -0.00048 0.00073
H25 0.00010 -0.00009 0.00064
H26 -0.00035 -0.00080 -0.00070
H27 -0.00092 -0.00022 -0.00035
Ca1 -0.00044 0.00347 0.00081
Ca2 0.00379 -0.00098 0.00280
Ca3 -0.00322 -0.00969 0.00491
Ca4 0.00165 0.00207 -0.00333
Ca5 0.00000 -0.00268 -0.00124
Rb1 0.00030 -0.00028 -0.00007
Rb2 0.00012 -0.00169 -0.00070
Rb3 0.00172 0.00130 -0.00310
Rb4 -0.00436 0.02879 -0.00097
Rb5 -0.00076 -0.00771 0.00020
Rb6 0.00146 0.00009 0.00035
Rb7 0.00003 0.00168 -0.00067
Rb8 -0.00017 -0.00051 0.00076
Rb9 -0.00030 -0.00031 0.00084
Sn1 0.00324 -0.00115 -0.00387
Sn2 -0.00092 -0.00158 0.00516
Sn3 -0.00118 0.00077 0.00253
Sn4 0.00022 -0.00197 -0.00200

Rb4 moved by -0.00015 -0.00341 0.01461
H1 0.00055 0.00124 0.00212
H2 -0.00187 0.00030 0.00026
H3 -0.00039 0.00026 -0.00110
H4 0.00124 0.00041 -0.00072
H5 0.00140 0.00040 -0.00101
H6 0.00073 0.00781 -0.00319
H7 -0.00117 -0.00029 -0.00027
H8 0.00042 0.00226 0.00370
H9 -0.00017 0.00012 0.00082
H10 0.00033 0.00022 0.00047
H11 -0.00026 -0.00021 0.00415
H12 -0.00122 -0.00081 0.00237
H13 -0.00025 0.00103 -0.00103
H14 0.00038 -0.00093 -0.00045
H15 -0.00070 0.00085 0.00026
H16 0.00001 -0.00038 0.00392
H17 -0.00059 -0.00023 0.00172
H18 0.00002 0.00052 -0.00097
H19 0.00014 -0.00778 0.00326
H20 0.00051 0.00012 -0.00037
H21 0.00044 0.00045 0.00256
H22 -0.00008 -0.00046 -0.00352
H23 -0.00006 -0.00076 0.00421
H24 0.00010 -0.00110 -0.00108
H25 -0.00001 -0.00043 -0.00054
H26 -0.00138 -0.00007 -0.00186
H27 -0.00122 -0.00036 -0.00124
Ca1 0.00068 0.00254 0.00982
Ca2 0.00129 -0.00485 0.00076
Ca3 -0.00267 -0.00810 0.00122
Ca4 0.00064 0.00513 0.00056
Ca5 -0.00006 -0.00111 0.00029
Rb1 0.00027 -0.00035 0.00121
Rb2 0.00017 -0.00038 -0.00179
Rb3 -0.00063 0.00368 -0.00118
Rb4 0.00088 0.00746 -0.03499
Rb5 -0.00007 -0.00237 -0.00321
Rb6 0.00154 0.00039 0.00117
Rb7 -0.00003 0.00138 0.00039
Rb8 -0.00022 -0.00062 0.00222
Rb9 -0.00028 -0.00022 0.00229
Sn1 0.00266 -0.00089 -0.00016
Sn2 -0.00054 -0.00306 0.00709
Sn3 -0.00067 0.00099 0.00343
Sn4 0.00018 -0.00182 -0.00157

Rb4 moved by 0.00015 0.00341 -0.01461
H1 0.00035 0.00113 0.00187
H2 -0.00079 0.00049 0.00105
H3 -0.00027 -0.00009 0.00201
H4 0.00086 -0.00051 0.00042
H5 0.00076 0.00063 0.00053
H6 0.00063 0.00744 -0.00316
H7 -0.00151 -0.00026 0.00052
H8 -0.00109 -0.00146 -0.00198
H9 -0.00024 0.00021 -0.00108
H10 0.00035 -0.00045 -0.00086
H11 0.00001 0.00055 -0.00356
H12 -0.00229 0.00142 -0.00146
H13 0.00037 -0.00070 0.00011
H14 0.00051 -0.00094 -0.00014
H15 -0.00077 0.00021 -0.00077
H16 -0.00021 0.00049 -0.00267
H17 -0.00045 -0.00027 -0.00205
H18 0.00009 0.00051 0.00129
H19 0.00026 -0.00738 0.00336
H20 0.00039 0.00003 -0.00036
H21 -0.00052 -0.00045 -0.00426
H22 0.00074 -0.00028 -0.00046
H23 0.00060 0.00088 -0.00415
H24 0.00001 0.00027 0.00132
H25 0.00012 0.00038 0.00092
H26 0.00083 0.00019 0.00089
H27 -0.00059 -0.00012 0.00073
Ca1 -0.00056 0.00011 -0.00703
Ca2 0.00334 0.00388 -0.00156
Ca3 -0.00302 0.00451 0.00038
Ca4 0.00109 -0.00053 -0.00098
Ca5 -0.00031 -0.00159 -0.00152
Rb1 0.00038 0.00015 -0.00163
Rb2 0.00002 0.00069 0.00060
Rb3 -0.00083 -0.00327 -0.00002
Rb4 -0.00053 -0.00657 0.03299
Rb5 0.00034 0.00164 0.00281
Rb6 0.00140 0.00015 -0.00036
Rb7 0.00010 0.00147 -0.00208
Rb8 -0.00008 -0.00065 -0.00111
Rb9 -0.00032 -0.00036 -0.00049
Sn1 0.00307 -0.00155 -0.00345
Sn2 -0.00105 0.00124 -0.00373
Sn3 -0.00143 0.00087 0.00160
Sn4 0.00023 -0.00210 -0.00247

Rb5 moved by 0.01500 -0.00001 0.00001
H1 0.00045 0.00119 0.00200
H2 -0.00131 0.00053 0.00066
H3 -0.00034 0.00010 0.00039
H4 0.00173 0.00005 0.00043
H5 0.00109 0.00051 -0.00028
H6 0.00068 0.00763 -0.00318
H7 -0.00133 -0.00028 0.00011
H8 -0.00049 0.00031 0.00085
H9 0.00052 0.00032 -0.00023
H10 0.00020 -0.00014 -0.00009
H11 0.00142 0.00064 0.00071
H12 -0.00105 0.00036 -0.00023
H13 0.00010 0.00030 -0.00008
H14 0.00044 -0.00094 -0.00030
H15 0.00025 0.00073 -0.00036
H16 0.00132 -0.00025 0.00065
H17 0.00096 -0.00029 0.00008
H18 0.00011 0.00050 0.00010
H19 0.00019 -0.00759 0.00331
H20 -0.00021 0.00014 0.00036
H21 0.00103 0.00016 -0.00076
H22 0.00032 -0.00036 -0.00204
H23 -0.00032 0.00018 -0.00005
H24 0.00008 -0.00046 0.00005
H25 0.00005 0.00000 0.00018
H26 -0.00025 0.00009 -0.00052
H27 -0.00092 -0.00025 -0.00029
Ca1 0.00014 0.00128 0.00148
Ca2 0.00090 -0.00020 -0.00034
Ca3 0.00568 -0.00154 0.00136
Ca4 0.00333 0.00148 0.00126
Ca5 -0.00127 -0.00127 -0.00154
Rb1 0.00038 -0.00012 -0.00014
Rb2 0.00789 0.00024 -0.00104
Rb3 -0.00137 0.00010 -0.00063
Rb4 -0.00075 0.00107 -0.00104
Rb5 -0.02109 -0.00182 -0.00253
Rb6 0.00149 0.00027 0.00043
Rb7 0.00000 0.00143 -0.00083
Rb8 -0.00017 -0.00063 0.00062
Rb9 -0.00030 -0.00029 0.00096
Sn1 0.00305 -0.00143 -0.00189
Sn2 -0.00182 -0.00072 0.00185
Sn3 -0.00105 0.00092 0.00257
Sn4 0.00023 -0.00195 -0.00200

Rb5 moved by -0.01500 0.00001 -0.00001
H1 0.00044 0.00118 0.00199
H2 -0.00134 0.00026 0.00065
H3 -0.00032 0.00008 0.00051
H4 0.00036 -0.00013 -0.00076
H5 0.00106 0.00052 -0.00020
H6 0.00068 0.00762 -0.00318
H7 -0.00134 -0.00028 0.00014
H8 -0.00019 0.00041 0.00074
H9 -0.00092 0.00005 -0.00010
H10 0.00039 -0.00022 -0.00007
H11 -0.00173 -0.00040 -0.00014
H12 -0.00248 0.00035 0.00100
H13 0.00001 0.00005 -0.00085
H14 0.00045 -0.00094 -0.00029
H15 -0.00173 0.00032 -0.00016
H16 -0.00145 0.00025 0.00057
H17 -0.00203 -0.00019 -0.00055
H18 0.00001 0.00053 0.00022
H19 0.00020 -0.00757 0.00331
H20 0.00111 0.00001 -0.00107
H21 -0.00108 -0.00007 -0.00080
H22 0.00034 -0.00037 -0.00194
H23 0.00086 -0.00008 0.00012
H24 0.00003 -0.00038 0.00019
H25 0.00006 -0.00004 0.00021
H26 -0.00032 0.00002 -0.00046
H27 -0.00089 -0.00023 -0.00022
Ca1 -0.00003 0.00140 0.00141
Ca2 0.00374 -0.00078 -0.00046
Ca3 -0.01138 -0.00217 0.00015
Ca4 -0.00162 0.00316 -0.00174
Ca5 0.00090 -0.00143 0.00032
Rb1 0.00027 -0.00009 -0.00029
Rb2 -0.00770 0.00004 0.00000
Rb3 -0.00010 0.00030 -0.00053
Rb4 0.00123 -0.00012 -0.00087
Rb5 0.02141 0.00126 0.00232
Rb6 0.00145 0.00026 0.00038
Rb7 0.00007 0.00142 -0.00087
Rb8 -0.00013 -0.00065 0.00049
Rb9 -0.00030 -0.00028 0.00085
Sn1 0.00266 -0.00104 -0.00176
Sn2 0.00021 -0.00101 0.00132
Sn3 -0.00105 0.00095 0.00246
Sn4 0.00018 -0.00197 -0.00204

Rb5 moved by -0.00454 0.01430 -0.00001
H1 0.00046 0.00120 0.00201
H2 -0.00140 0.00010 0.00080
H3 -0.00032 -0.00011 0.00041
H4 0.00077 0.00000 -0.00157
H5 0.00110 0.00052 -0.00028
H6 0.00068 0.00763 -0.00318
H7 -0.00133 -0.00029 0.00013
H8 -0.00049 -0.00007 0.00144
H9 -0.00034 0.00345 -0.00380
H10 0.00029 -0.00094 -0.00033
H11 -0.00033 0.00185 0.00057
H12 -0.00179 0.00067 -0.00041
H13 0.00016 -0.00005 -0.00186
H14 0.00044 -0.00094 -0.00031
H15 -0.00057 0.00290 -0.00023
H16 -0.00037 0.00112 0.00051
H17 -0.00118 0.00310 -0.00068
H18 0.00005 0.00073 0.00001
H19 0.00019 -0.00759 0.00331
H20 0.00040 0.00082 -0.00043
H21 -0.00055 0.00177 -0.00166
H22 0.00035 -0.00031 -0.00196
H23 0.00061 -0.00194 0.00062
H24 0.00000 -0.00036 0.00054
H25 0.00011 0.00006 0.00058
H26 -0.00013 -0.00070 -0.00044
H27 -0.00093 -0.00022 -0.00033
Ca1 -0.00008 0.00251 0.00098
Ca2 0.00298 0.00549 0.00388
Ca3 -0.00514 -0.00211 0.00452
Ca4 -0.00054 0.00276 -0.00366
Ca5 0.00033 -0.00332 -0.00117
Rb1 0.00030 -0.00023 0.00004
Rb2 -0.00211 -0.00260 -0.00183
Rb3 -0.00058 0.00448 -0.00243
Rb4 0.00105 0.00780 -0.00116
Rb5 0.00506 -0.02585 0.00393
Rb6 0.00147 0.00016 0.00024
Rb7 0.00004 0.00164 -0.00064
Rb8 -0.00012 -0.00046 0.00075
Rb9 -0.00030 -0.00031 0.00089
Sn1 0.00289 -0.00093 -0.00237
Sn2 -0.00026 -0.00031 0.00407
Sn3 -0.00108 0.00089 0.00250
Sn4 0.00019 -0.00198 -0.00199

Rb5 moved by 0.00454 -0.01430 0.00001
H1 0.00044 0.00117 0.00198
H2 -0.00125 0.00070 0.00050
H3 -0.00033 0.00029 0.00049
H4 0.00132 -0.00005 0.00125
H5 0.00106 0.00051 -0.00020
H6 0.00068 0.00761 -0.00317
H7 -0.00134 -0.00026 0.00013
H8 -0.00019 0.00078 0.00014
H9 -0.00009 -0.00312 0.00361
H10 0.00030 0.00058 0.00017
H11 -0.00001 -0.00170 -0.00001
H12 -0.00175 0.00005 0.00119
H13 -0.00005 0.00040 0.00095
H14 0.00045 -0.00093 -0.00028
H15 -0.00091 -0.00185 -0.00029
H16 0.00033 -0.00135 0.00066
H17 0.00011 -0.00359 0.00034
H18 0.00007 0.00031 0.00031
H19 0.00020 -0.00757 0.00331
H20 0.00050 -0.00067 -0.00031
H21 0.00048 -0.00158 -0.00001
H22 0.00031 -0.00043 -0.00202
H23 -0.00006 0.00204 -0.00054
H24 0.00012 -0.00048 -0.00030
H25 0.00000 -0.00010 -0.00019
H26 -0.00045 0.00082 -0.00054
H27 -0.00089 -0.00025 -0.00018
Ca1 0.00020 0.00015 0.00191
Ca2 0.00165 -0.00655 -0.00477
Ca3 -0.00052 -0.00151 -0.00292
Ca4 0.00224 0.00185 0.00317
Ca5 -0.00069 0.00061 -0.00004
Rb1 0.00035 0.00003 -0.00047
Rb2 0.00231 0.00293 0.00063
Rb3 -0.00090 -0.00413 0.00131
Rb4 -0.00054 -0.00669 -0.00077
Rb5 -0.00485 0.02539 -0.00414
Rb6 0.00147 0.00038 0.00057
Rb7 0.00003 0.00122 -0.00106
Rb8 -0.00018 -0.00081 0.00036
Rb9 -0.00030 -0.00026 0.00091
Sn1 0.00282 -0.00155 -0.00128
Sn2 -0.00134 -0.00140 -0.00087
Sn3 -0.00102 0.00098 0.00254
Sn4 0.00022 -0.00194 -0.00204

Rb5 moved by -0.00015 -0.00341 0.01461
H1 0.00056 0.00125 0.00216
H2 -0.00158 0.00045 0.00055
H3 -0.00031 0.00017 -0.00066
H4 0.00112 -0.00049 -0.00052
H5 0.00140 0.00045 -0.00103
H6 0.00073 0.00782 -0.00322
H7 -0.00119 -0.00026 -0.00024
H8 -0.00007 0.00043 0.00076
H9 -0.00008 -0.00577 0.01152
H10 0.00037 -0.00018 0.00045
H11 -0.00032 -0.00064 0.00387
H12 -0.00183 0.00001 0.00050
H13 0.00057 -0.00086 -0.00117
H14 0.00036 -0.00094 -0.00049
H15 -0.00044 -0.00036 0.00142
H16 -0.00015 -0.00034 0.00380
H17 -0.00119 -0.00114 0.00436
H18 0.00007 0.00028 -0.00134
H19 0.00014 -0.00780 0.00328
H20 0.00120 -0.00021 -0.00130
H21 0.00038 -0.00021 0.00152
H22 -0.00006 -0.00039 -0.00349
H23 0.00023 0.00114 0.00134
H24 0.00019 -0.00008 -0.00095
H25 -0.00004 0.00031 -0.00091
H26 -0.00053 0.00032 -0.00071
H27 -0.00121 -0.00029 -0.00124
Ca1 -0.00005 0.00057 0.00277
Ca2 0.00232 0.00234 -0.00144
Ca3 -0.00263 0.00226 -0.00008
Ca4 0.00233 -0.00035 0.00241
Ca5 -0.00084 -0.00110 0.00722
Rb1 0.00034 -0.00006 0.00126
Rb2 -0.00049 -0.00069 0.00183
Rb3 -0.00067 -0.00245 -0.00154
Rb4 0.00015 -0.00170 -0.00400
Rb5 -0.00158 0.00932 -0.03724
Rb6 0.00152 0.00013 0.00139
Rb7 -0.00001 0.00149 0.00018
Rb8 -0.00011 -0.00051 0.00193
Rb9 -0.00029 -0.00038 0.00227
Sn1 0.00265 -0.00162 -0.00165
Sn2 -0.00046 0.00106 0.00460
Sn3 -0.00070 0.00095 0.00339
Sn4 0.00019 -0.00194 -0.00156

Rb5 moved by 0.00015 0.00341 -0.01461
H1 0.00034 0.00111 0.00183
H2 -0.00107 0.00034 0.00076
H3 -0.00035 0.00001 0.00155
H4 0.00098 0.00041 0.00020
H5 0.00076 0.00058 0.00055
H6 0.00063 0.00742 -0.00314
H7 -0.00149 -0.00030 0.00050
H8 -0.00060 0.00027 0.00083
H9 -0.00032 0.00577 -0.01115
H10 0.00022 -0.00018 -0.00061
H11 0.00006 0.00097 -0.00327
H12 -0.00171 0.00070 0.00029
H13 -0.00046 0.00122 0.00025
H14 0.00052 -0.00093 -0.00011
H15 -0.00110 0.00135 -0.00211
H16 -0.00003 0.00039 -0.00255
H17 0.00016 0.00066 -0.00469
H18 0.00005 0.00076 0.00167
H19 0.00025 -0.00736 0.00334
H20 -0.00032 0.00037 0.00058
H21 -0.00047 0.00049 -0.00333
H22 0.00072 -0.00034 -0.00049
H23 0.00031 -0.00103 -0.00128
H24 -0.00007 -0.00077 0.00118
H25 0.00015 -0.00036 0.00129
H26 -0.00004 -0.00020 -0.00028
H27 -0.00060 -0.00019 0.00072
Ca1 0.00016 0.00209 0.00014
Ca2 0.00231 -0.00334 0.00064
Ca3 -0.00306 -0.00591 0.00173
Ca4 -0.00063 0.00502 -0.00288
Ca5 0.00049 -0.00161 -0.00858
Rb1 0.00031 -0.00014 -0.00169
Rb2 0.00066 0.00099 -0.00299
Rb3 -0.00080 0.00282 0.00038
Rb4 0.00033 0.00264 0.00209
Rb5 0.00196 -0.00990 0.03659
Rb6 0.00142 0.00040 -0.00058
Rb7 0.00008 0.00136 -0.00188
Rb8 -0.00018 -0.00077 -0.00082
Rb9 -0.00030 -0.00019 -0.00047
Sn1 0.00306 -0.00086 -0.00199
Sn2 -0.00114 -0.00272 -0.00139
Sn3 -0.00140 0.00092 0.00164
Sn4 0.00021 -0.00199 -0.00247

Rb6 moved by 0.01500 -0.00001 0.00001
H1 0.00045 0.00117 0.00200
H2 -0.00149 0.00189 0.00143
H3 -0.00034 0.00010 0.00042
H4 0.00120 -0.00054 0.00019
H5 -0.00008 0.00034 0.00021
H6 0.00069 0.00765 -0.00321
H7 -0.00196 -0.00017 0.00036
H8 -0.00068 0.00020 0.00089
H9 0.00139 0.00013 -0.00008
H10 0.00030 -0.00018 -0.00011
H11 -0.00013 0.00016 0.00026
H12 -0.00165 0.00075 0.00008
H13 0.00006 0.00018 -0.00050
H14 0.00044 -0.00094 -0.00029
H15 -0.00073 0.00053 -0.00028
H16 -0.00009 0.00003 0.00058
H17 -0.00051 -0.00025 -0.00020
H18 0.00005 0.00052 0.00013
H19 0.00019 -0.00760 0.00333
H20 0.00045 0.00008 -0.00040
H21 -0.00003 0.00005 -0.00083
H22 -0.00032 -0.00039 -0.00246
H23 0.00027 0.00005 -0.00001
H24 0.00006 -0.00042 0.00009
H25 0.00005 -0.00003 0.00014
H26 -0.00028 0.00006 -0.00052
H27 -0.00173 -0.00004 -0.00109
Ca1 0.00006 0.00134 0.00151
Ca2 0.00232 -0.00050 -0.00035
Ca3 -0.00285 -0.00183 0.00087
Ca4 0.00085 0.00232 -0.00016
Ca5 -0.00017 -0.00136 -0.00056
Rb1 0.00032 -0.00013 -0.00016
Rb2 0.00249 0.00009 -0.00055
Rb3 -0.00114 0.00019 -0.00046
Rb4 0.00025 0.00050 -0.00088
Rb5 0.00015 -0.00037 -0.00013
Rb6 -0.01741 0.00030 0.00029
Rb7 -0.00015 0.00127 -0.00096
Rb8 -0.00015 -0.00063 0.00058
Rb9 -0.00042 -0.00027 0.00080
Sn1 0.00776 -0.00262 -0.00300
Sn2 -0.00046 -0.00055 0.00147
Sn3 0.00150 0.00081 0.00277
Sn4 0.01148 -0.00188 -0.00118

Rb6 moved by -0.01500 0.00001 -0.00001
H1 0.00045 0.00120 0.00199
H2 -0.00117 -0.00116 -0.00016
H3 -0.00032 0.00008 0.00048
H4 0.00090 0.00045 -0.00053
H5 0.00223 0.00069 -0.00069
H6 0.00067 0.00760 -0.00315
H7 -0.00073 -0.00040 -0.00009
H8 0.00000 0.00051 0.00070
H9 -0.00179 0.00021 -0.00016
H10 0.00030 -0.00018 -0.00005
H11 -0.00014 0.00015 0.00034
H12 -0.00189 -0.00004 0.00068
H13 0.00006 0.00017 -0.00042
H14 0.00045 -0.00094 -0.00030
H15 -0.00074 0.00052 -0.00022
H16 -0.00009 0.00003 0.00067
H17 -0.00054 -0.00025 -0.00012
H18 0.00007 0.00052 0.00019
H19 0.00020 -0.00756 0.00329
H20 0.00045 0.00007 -0.00033
H21 -0.00003 0.00006 -0.00075
H22 0.00098 -0.00034 -0.00154
H23 0.00026 0.00007 0.00007
H24 0.00006 -0.00042 0.00015
H25 0.00006 -0.00002 0.00024
H26 -0.00029 0.00006 -0.00046
H27 -0.00007 -0.00043 0.00058
Ca1 0.00006 0.00133 0.00139
Ca2 0.00231 -0.00051 -0.00047
Ca3 -0.00285 -0.00182 0.00074
Ca4 0.00086 0.00231 -0.00029
Ca5 -0.00018 -0.00135 -0.00068
Rb1 0.00033 -0.00008 -0.00027
Rb2 -0.00230 0.00023 -0.00068
Rb3 -0.00033 0.00020 -0.00068
Rb4 0.00024 0.00047 -0.00103
Rb5 0.00011 -0.00037 -0.00024
Rb6 0.02024 0.00031 0.00025
Rb7 0.00022 0.00160 -0.00074
Rb8 -0.00014 -0.00064 0.00053
Rb9 -0.00017 -0.00030 0.00100
Sn1 -0.00195 0.00003 -0.00072
Sn2 -0.00115 -0.00119 0.00174
Sn3 -0.00357 0.00103 0.00230
Sn4 -0.01106 -0.00189 -0.00255

Rb6 moved by -0.00454 0.01430 -0.00001
H1 0.00042 0.00123 0.00200
H2 -0.00025 0.00256 0.00124
H3 -0.00033 0.00011 0.00027
H4 0.00133 -0.00031 0.00029
H5 0.00131 0.00125 -0.00109
H6 0.00070 0.00762 -0.00306
H7 -0.00166 0.00044 0.00036
H8 -0.00037 0.00001 -0.00021
H9 -0.00081 0.00187 -0.00056
H10 0.00029 -0.00019 -0.00010
H11 -0.00015 0.00027 0.00017
H12 -0.00215 -0.00033 0.00135
H13 0.00006 0.00015 -0.00048
H14 0.00048 -0.00089 -0.00024
H15 -0.00074 0.00055 -0.00025
H16 -0.00007 0.00012 0.00052
H17 -0.00053 -0.00023 0.00000
H18 0.00005 0.00041 0.00023
H19 0.00021 -0.00746 0.00319
H20 0.00045 0.00008 -0.00032
H21 -0.00003 0.00006 -0.00075
H22 0.00077 0.00044 -0.00064
H23 0.00027 -0.00005 -0.00002
H24 0.00006 -0.00038 0.00016
H25 0.00007 0.00002 0.00028
H26 -0.00029 0.00007 -0.00053
H27 -0.00063 0.00037 -0.00093
Ca1 0.00005 0.00124 0.00150
Ca2 0.00232 -0.00048 -0.00030
Ca3 -0.00283 -0.00190 0.00080
Ca4 0.00087 0.00234 -0.00031
Ca5 -0.00019 -0.00134 -0.00071
Rb1 0.00034 0.00015 -0.00029
Rb2 -0.00067 -0.00086 -0.00181
Rb3 -0.00055 0.00104 0.00128
Rb4 0.00026 0.00066 -0.00082
Rb5 0.00013 -0.00048 -0.00036
Rb6 0.00716 -0.01798 0.00016
Rb7 -0.00009 0.00616 -0.00122
Rb8 -0.00014 -0.00061 0.00079
Rb9 -0.00022 -0.00085 0.00055
Sn1 0.00056 0.00147 0.00149
Sn2 -0.00081 0.00651 -0.00322
Sn3 -0.00141 0.00053 0.00051
Sn4 -0.00321 -0.00341 0.00111

Rb6 moved by 0.00454 -0.01430 0.00001
H1 0.00048 0.00114 0.00199
H2 -0.00248 -0.00186 0.00002
H3 -0.00033 0.00007 0.00063
H4 0.00077 0.00023 -0.00063
H5 0.00085 -0.00022 0.00062
H6 0.00066 0.00762 -0.00329
H7 -0.00102 -0.00102 -0.00009
H8 -0.00031 0.00070 0.00180
H9 0.00041 -0.00154 0.00033
H10 0.00030 -0.00017 -0.00005
H11 -0.00011 0.00004 0.00043
H12 -0.00139 0.00103 -0.00058
H13 0.00005 0.00020 -0.00044
H14 0.00041 -0.00098 -0.00035
H15 -0.00074 0.00051 -0.00025
H16 -0.00010 -0.00006 0.00073
H17 -0.00051 -0.00027 -0.00032
H18 0.00006 0.00063 0.00009
H19 0.00019 -0.00770 0.00343
H20 0.00045 0.00007 -0.00041
H21 -0.00003 0.00006 -0.00083
H22 -0.00011 -0.00118 -0.00335
H23 0.00027 0.00017 0.00008
H24 0.00006 -0.00047 0.00008
H25 0.00004 -0.00006 0.00011
H26 -0.00028 0.00005 -0.00045
H27 -0.00117 -0.00085 0.00042
Ca1 0.00006 0.00143 0.00140
Ca2 0.00231 -0.00053 -0.00052
Ca3 -0.00286 -0.00174 0.00081
Ca4 0.00084 0.00229 -0.00014
Ca5 -0.00016 -0.00136 -0.00054
Rb1 0.00031 -0.00035 -0.00014
Rb2 0.00085 0.00115 0.00063
Rb3 -0.00092 -0.00066 -0.00244
Rb4 0.00022 0.00030 -0.00110
Rb5 0.00013 -0.00027 -0.00001
Rb6 -0.00422 0.01853 0.00081
Rb7 0.00015 -0.00333 -0.00047
Rb8 -0.00015 -0.00067 0.00032
Rb9 -0.00037 0.00029 0.00125
Sn1 0.00531 -0.00403 -0.00521
Sn2 -0.00077 -0.00801 0.00625
Sn3 -0.00064 0.00134 0.00454
Sn4 0.00351 -0.00052 -0.00514

Rb6 moved by -0.00015 -0.00341 0.01461
H1 0.00049 0.00115 0.00211
H2 -0.00023 0.00029 0.00177
H3 -0.00032 0.00003 -0.00046
H4 0.00122 -0.00026 0.00026
H5 0.00004 -0.00033 -0.00029
H6 0.00071 0.00781 -0.00316
H7 -0.00138 -0.00041 0.00062
H8 -0.00128 0.00101 0.00252
H9 -0.00019 -0.00032 0.00838
H10 0.00026 -0.00031 -0.00069
H11 -0.00023 0.00001 -0.00055
H12 -0.00191 0.00015 0.00075
H13 0.00003 0.00021 -0.00120
H14 0.00039 -0.00085 -0.00044
H15 -0.00069 0.00060 -0.00087
H16 -0.00002 -0.00010 -0.00017
H17 -0.00051 -0.00008 -0.00111
H18 0.00006 0.00056 -0.00075
H19 0.00015 -0.00775 0.00322
H20 0.00036 0.00011 -0.00102
H21 -0.00002 0.00015 -0.00151
H22 0.00087 -0.00013 -0.00207
H23 0.00027 -0.00005 -0.00069
H24 -0.00003 -0.00039 -0.00058
H25 0.00015 -0.00002 -0.00061
H26 -0.00021 0.00004 -0.00112
H27 -0.00007 -0.00079 0.00014
Ca1 0.00002 0.00137 0.00276
Ca2 0.00228 -0.00042 0.00079
Ca3 -0.00281 -0.00176 0.00207
Ca4 0.00082 0.00220 0.00101
Ca5 -0.00014 -0.00143 0.00070
Rb1 0.00031 -0.00008 0.00077
Rb2 0.00008 -0.00067 0.00201
Rb3 -0.00084 0.00162 0.00137
Rb4 0.00023 0.00049 -0.00022
Rb5 0.00015 -0.00051 0.00080
Rb6 0.00169 0.00423 -0.02392
Rb7 0.00017 -0.00011 -0.00311
Rb8 -0.00010 -0.00051 0.00179
Rb9 -0.00030 -0.00088 0.00374
Sn1 0.00263 0.00026 -0.00212
Sn2 -0.00100 -0.00562 0.00475
Sn3 -0.00205 0.00015 0.00393
Sn4 0.00095 0.00134 0.00041

Rb6 moved by 0.00015 0.00341 -0.01461
H1 0.00041 0.00122 0.00188
H2 -0.00242 0.00051 -0.00046
H3 -0.00033 0.00015 0.00136
H4 0.00087 0.00018 -0.00060
H5 0.00210 0.00135 -0.00018
H6 0.00065 0.00743 -0.00320
H7 -0.00133 -0.00019 -0.00032
H8 0.00061 -0.00029 -0.00094
H9 -0.00021 0.00070 -0.00926
H10 0.00033 -0.00005 0.00053
H11 -0.00004 0.00030 0.00114
H12 -0.00162 0.00056 0.00000
H13 0.00008 0.00014 0.00028
H14 0.00049 -0.00103 -0.00015
H15 -0.00079 0.00046 0.00036
H16 -0.00016 0.00015 0.00142
H17 -0.00054 -0.00041 0.00079
H18 0.00006 0.00047 0.00107
H19 0.00024 -0.00741 0.00341
H20 0.00054 0.00004 0.00029
H21 -0.00004 -0.00003 -0.00007
H22 -0.00020 -0.00062 -0.00190
H23 0.00027 0.00017 0.00076
H24 0.00015 -0.00046 0.00081
H25 -0.00004 -0.00002 0.00100
H26 -0.00036 0.00008 0.00014
H27 -0.00172 0.00031 -0.00064
Ca1 0.00010 0.00130 0.00014
Ca2 0.00235 -0.00059 -0.00161
Ca3 -0.00289 -0.00188 -0.00047
Ca4 0.00089 0.00243 -0.00146
Ca5 -0.00021 -0.00128 -0.00194
Rb1 0.00035 -0.00012 -0.00120
Rb2 0.00011 0.00099 -0.00322
Rb3 -0.00062 -0.00125 -0.00254
Rb4 0.00025 0.00047 -0.00170
Rb5 0.00011 -0.00024 -0.00117
Rb6 0.00123 -0.00382 0.02530
Rb7 -0.00010 0.00296 0.00141
Rb8 -0.00020 -0.00076 -0.00068
Rb9 -0.00029 0.00030 -0.00191
Sn1 0.00308 -0.00274 -0.00150
Sn2 -0.00060 0.00403 -0.00162
Sn3 -0.00002 0.00171 0.00113
Sn4 -0.00055 -0.00524 -0.00447

Rb7 moved by 0.01500 -0.00001 0.00001
H1 0.00037 0.00092 0.00217
H2 -0.00094 -0.00096 0.00173
H3 -0.00038 0.00017 0.00037
H4 0.00026 0.00013 -0.00105
H5 0.00131 0.00072 -0.00061
H6 0.00032 0.00728 -0.00365
H7 -0.00111 -0.00184 -0.00081
H8 -0.00096 0.00021 0.00132
H9 -0.00013 0.00025 -0.00014
H10 0.00029 -0.00018 -0.00005
H11 -0.00015 0.00015 0.00037
H12 -0.00237 0.00021 0.00158
H13 0.00007 0.00016 -0.00041
H14 0.00082 -0.00054 -0.00145
H15 -0.00074 0.00052 -0.00021
H16 -0.00007 0.00003 0.00065
H17 -0.00054 -0.00025 -0.00012
H18 0.00019 0.00060 0.00039
H19 0.00068 -0.00706 0.00368
H20 0.00046 0.00007 -0.00033
H21 -0.00003 0.00007 -0.00075
H22 -0.00015 -0.00035 -0.00234
H23 0.00025 0.00006 0.00006
H24 0.00006 -0.00040 0.00015
H25 0.00004 0.00000 0.00023
H26 -0.00028 0.00006 -0.00046
H27 -0.00067 -0.00033 0.00014
Ca1 0.00005 0.00131 0.00141
Ca2 0.00233 -0.00050 -0.00047
Ca3 -0.00286 -0.00181 0.00073
Ca4 0.00086 0.00231 -0.00028
Ca5 -0.00018 -0.00138 -0.00073
Rb1 0.00051 -0.00003 -0.00024
Rb2 0.00016 0.00025 -0.00055
Rb3 -0.00085 0.00015 -0.00048
Rb4 0.00018 0.00047 -0.00103
Rb5 0.00010 -0.00038 -0.00023
Rb6 0.00129 0.00007 0.00050
Rb7 -0.01069 0.00140 0.00071
Rb8 -0.00029 -0.00058 0.00048
Rb9 -0.00042 -0.00041 0.00078
Sn1 0.00762 -0.00040 -0.00293
Sn2 0.00194 -0.00145 0.00012
Sn3 0.00412 0.00273 0.00404
Sn4 -0.00047 -0.00145 -0.00225

Rb7 moved by -0.01500 0.00001 -0.00001
H1 0.00052 0.00145 0.00182
H2 -0.00174 0.00180 -0.00048
H3 -0.00028 0.00002 0.00053
H4 0.00184 -0.00021 0.00072
H5 0.00085 0.00032 0.00013
H6 0.00104 0.00797 -0.00271
H7 -0.00159 0.00135 0.00110
H8 0.00028 0.00049 0.00029
H9 -0.00028 0.00009 -0.00013
H10 0.00030 -0.00018 -0.00010
H11 -0.00012 0.00016 0.00023
H12 -0.00117 0.00049 -0.00081
H13 0.00004 0.00019 -0.00051
H14 0.00008 -0.00133 0.00087
H15 -0.00073 0.00054 -0.00029
H16 -0.00010 0.00003 0.00060
H17 -0.00050 -0.00025 -0.00020
H18 -0.00008 0.00044 -0.00006
H19 -0.00028 -0.00810 0.00295
H20 0.00044 0.00008 -0.00040
H21 -0.00003 0.00004 -0.00082
H22 0.00081 -0.00039 -0.00164
H23 0.00029 0.00006 0.00001
H24 0.00005 -0.00044 0.00009
H25 0.00007 -0.00004 0.00016
H26 -0.00029 0.00006 -0.00052
H27 -0.00114 -0.00014 -0.00065
Ca1 0.00007 0.00135 0.00148
Ca2 0.00230 -0.00051 -0.00035
Ca3 -0.00283 -0.00183 0.00087
Ca4 0.00085 0.00232 -0.00017
Ca5 -0.00018 -0.00133 -0.00051
Rb1 0.00015 -0.00017 -0.00020
Rb2 0.00002 0.00007 -0.00063
Rb3 -0.00062 0.00023 -0.00067
Rb4 0.00031 0.00050 -0.00089
Rb5 0.00017 -0.00037 -0.00014
Rb6 0.00165 0.00045 0.00031
Rb7 0.01059 0.00116 -0.00229
Rb8 -0.00001 -0.00070 0.00062
Rb9 -0.00017 -0.00017 0.00102
Sn1 -0.00184 -0.00198 -0.00083
Sn2 -0.00351 -0.00031 0.00294
Sn3 -0.00613 -0.00075 0.00109
Sn4 0.00088 -0.00245 -0.00180

Rb7 moved by -0.00454 0.01430 -0.00001
H1 0.00027 0.00112 0.00233
H2 -0.00267 0.00321 -0.00125
H3 -0.00031 -0.00006 0.00072
H4 0.00108 0.00066 -0.00079
H5 0.00086 -0.00023 0.00021
H6 0.00081 0.00811 -0.00307
H7 -0.00268 0.00273 0.00163
H8 -0.00030 0.00098 0.00222
H9 -0.00020 -0.00034 0.00012
H10 0.00031 -0.00016 -0.00003
H11 -0.00013 0.00008 0.00048
H12 -0.00121 0.00129 -0.00102
H13 0.00005 0.00020 -0.00042
H14 0.00068 -0.00088 -0.00096
H15 -0.00074 0.00051 -0.00024
H16 -0.00010 -0.00002 0.00077
H17 -0.00051 -0.00031 -0.00027
H18 0.00009 0.00077 0.00009
H19 0.00005 -0.00824 0.00336
H20 0.00045 0.00007 -0.00038
H21 -0.00003 0.00004 -0.00082
H22 0.00032 -0.00097 -0.00308
H23 0.00027 0.00016 0.00004
H24 0.00006 -0.00048 0.00006
H25 0.00004 -0.00006 0.00009
H26 -0.00028 0.00004 -0.00044
H27 -0.00081 -0.00085 0.00014
Ca1 0.00007 0.00147 0.00138
Ca2 0.00231 -0.00057 -0.00054
Ca3 -0.00286 -0.00175 0.00074
Ca4 0.00084 0.00232 -0.00014
Ca5 -0.00016 -0.00138 -0.00054
Rb1 0.00030 -0.00050 -0.00024
Rb2 0.00008 0.00139 0.00001
Rb3 -0.00076 0.00001 -0.00154
Rb4 0.00024 0.00023 -0.00104
Rb5 0.00015 -0.00016 -0.00006
Rb6 0.00138 0.00503 -0.00004
Rb7 0.00348 -0.02026 0.00166
Rb8 -0.00008 -0.00051 0.00019
Rb9 -0.00034 0.00058 0.00163
Sn1 0.00208 -0.00102 -0.00461
Sn2 -0.00215 -0.00283 0.00447
Sn3 -0.00117 0.00310 0.00498
Sn4 0.00121 0.00747 -0.00577

Rb7 moved by 0.00454 -0.01430 0.00001
H1 0.00063 0.00124 0.00166
H2 -0.00009 -0.00232 0.00243
H3 -0.00035 0.00024 0.00018
H4 0.00102 -0.00074 0.00045
H5 0.00131 0.00128 -0.00070
H6 0.00055 0.00713 -0.00328
H7 -0.00014 -0.00311 -0.00125
H8 -0.00037 -0.00027 -0.00064
H9 -0.00021 0.00067 -0.00038
H10 0.00029 -0.00020 -0.00012
H11 -0.00014 0.00023 0.00012
H12 -0.00233 -0.00059 0.00177
H13 0.00006 0.00015 -0.00051
H14 0.00020 -0.00099 0.00036
H15 -0.00073 0.00054 -0.00026
H16 -0.00008 0.00008 0.00048
H17 -0.00053 -0.00019 -0.00005
H18 0.00002 0.00027 0.00023
H19 0.00034 -0.00692 0.00326
H20 0.00045 0.00008 -0.00034
H21 -0.00003 0.00007 -0.00076
H22 0.00034 0.00023 -0.00090
H23 0.00027 -0.00004 0.00003
H24 0.00006 -0.00036 0.00018
H25 0.00007 0.00001 0.00030
H26 -0.00028 0.00008 -0.00054
H27 -0.00101 0.00039 -0.00066
Ca1 0.00005 0.00120 0.00151
Ca2 0.00232 -0.00044 -0.00028
Ca3 -0.00284 -0.00190 0.00086
Ca4 0.00087 0.00231 -0.00032
Ca5 -0.00019 -0.00133 -0.00071
Rb1 0.00035 0.00030 -0.00019
Rb2 0.00010 -0.00108 -0.00121
Rb3 -0.00070 0.00037 0.00039
Rb4 0.00025 0.00073 -0.00087
Rb5 0.00012 -0.00058 -0.00031
Rb6 0.00157 -0.00447 0.00083
Rb7 -0.00316 0.02312 -0.00343
Rb8 -0.00022 -0.00077 0.00092
Rb9 -0.00026 -0.00116 0.00018
Sn1 0.00363 -0.00145 0.00095
Sn2 0.00058 0.00113 -0.00130
Sn3 -0.00092 -0.00122 0.00009
Sn4 -0.00086 -0.01173 0.00187

Rb7 moved by -0.00015 -0.00341 0.01461
H1 0.00039 0.00164 0.00295
H2 0.00090 -0.00198 0.00330
H3 -0.00034 0.00046 -0.00048
H4 0.00163 -0.00080 -0.00078
H5 0.00064 0.00087 0.00077
H6 0.00011 0.00656 -0.00336
H7 -0.00237 0.00045 0.00157
H8 -0.00084 0.00069 0.00067
H9 -0.00019 0.00014 -0.00033
H10 0.00027 -0.00023 -0.00074
H11 -0.00020 0.00024 -0.00057
H12 -0.00182 0.00007 0.00009
H13 0.00000 0.00026 -0.00131
H14 -0.00043 -0.00186 0.00147
H15 -0.00067 0.00064 -0.00093
H16 -0.00004 0.00011 -0.00017
H17 -0.00051 -0.00025 -0.00099
H18 -0.00008 -0.00004 -0.00155
H19 0.00081 -0.00647 0.00336
H20 0.00033 0.00005 -0.00107
H21 -0.00001 0.00003 -0.00152
H22 0.00110 0.00002 -0.00090
H23 0.00027 -0.00002 -0.00085
H24 -0.00005 -0.00043 -0.00047
H25 0.00016 -0.00014 -0.00045
H26 -0.00020 0.00008 -0.00118
H27 -0.00060 -0.00010 0.00095
Ca1 0.00004 0.00122 0.00274
Ca2 0.00226 -0.00058 0.00092
Ca3 -0.00278 -0.00187 0.00208
Ca4 0.00085 0.00233 0.00102
Ca5 -0.00015 -0.00114 0.00085
Rb1 0.00019 0.00039 0.00122
Rb2 0.00013 0.00074 -0.00019
Rb3 -0.00073 -0.00089 0.00161
Rb4 0.00022 0.00035 0.00025
Rb5 0.00015 -0.00020 0.00087
Rb6 0.00140 -0.00127 -0.00186
Rb7 0.00164 0.00962 -0.01692
Rb8 -0.00015 -0.00141 0.00208
Rb9 -0.00027 0.00032 0.00167
Sn1 0.00231 -0.00385 0.00050
Sn2 -0.00261 0.00159 0.00365
Sn3 -0.00054 0.00240 0.00354
Sn4 -0.00024 -0.00774 -0.00146

Rb7 moved by 0.00015 0.00341 -0.01461
H1 0.00046 0.00069 0.00109
H2 -0.00367 0.00289 -0.00208
H3 -0.00032 -0.00028 0.00138
H4 0.00045 0.00073 0.00043
H5 0.00151 0.00018 -0.00124
H6 0.00124 0.00868 -0.00299
H7 -0.00031 -0.00100 -0.00133
H8 0.00017 0.00003 0.00090
H9 -0.00021 0.00019 0.00006
H10 0.00033 -0.00012 0.00059
H11 -0.00006 0.00007 0.00117
H12 -0.00170 0.00063 0.00065
H13 0.00011 0.00009 0.00039
H14 0.00128 -0.00001 -0.00193
H15 -0.00080 0.00042 0.00042
H16 -0.00014 -0.00005 0.00142
H17 -0.00053 -0.00025 0.00067
H18 0.00019 0.00107 0.00186
H19 -0.00040 -0.00868 0.00327
H20 0.00057 0.00010 0.00034
H21 -0.00005 0.00008 -0.00006
H22 -0.00043 -0.00075 -0.00306
H23 0.00027 0.00014 0.00091
H24 0.00016 -0.00042 0.00071
H25 -0.00005 0.00010 0.00084
H26 -0.00037 0.00004 0.00019
H27 -0.00120 -0.00036 -0.00145
Ca1 0.00008 0.00144 0.00016
Ca2 0.00237 -0.00043 -0.00173
Ca3 -0.00291 -0.00178 -0.00048
Ca4 0.00087 0.00230 -0.00147
Ca5 -0.00021 -0.00156 -0.00209
Rb1 0.00046 -0.00058 -0.00165
Rb2 0.00006 -0.00044 -0.00099
Rb3 -0.00074 0.00129 -0.00278
Rb4 0.00027 0.00062 -0.00217
Rb5 0.00011 -0.00054 -0.00124
Rb6 0.00154 0.00181 0.00267
Rb7 -0.00148 -0.00683 0.01523
Rb8 -0.00015 0.00013 -0.00096
Rb9 -0.00033 -0.00089 0.00013
Sn1 0.00347 0.00142 -0.00419
Sn2 0.00103 -0.00332 -0.00047
Sn3 -0.00156 -0.00054 0.00147
Sn4 0.00064 0.00370 -0.00261

Rb8 moved by 0.01500 -0.00001 0.00001
H1 0.00041 0.00091 0.00205
H2 -0.00134 0.00040 0.00064
H3 0.00477 0.00009 0.00049
H4 0.00105 -0.00005 -0.00017
H5 0.00208 0.00050 -0.00058
H6 0.00145 0.00741 -0.00376
H7 -0.00140 -0.00042 0.00008
H8 -0.00034 0.00035 0.00079
H9 -0.00020 0.00016 -0.00016
H10 -0.00040 -0.00023 0.00101
H11 -0.00008 0.00023 0.00036
H12 -0.00176 0.00036 0.00036
H13 0.00030 -0.00058 -0.00168
H14 0.00077 -0.00166 0.00064
H15 -0.00049 0.00066 -0.00005
H16 -0.00013 0.00009 0.00048
H17 -0.00053 -0.00025 -0.00018
H18 0.00123 0.00048 0.00033
H19 -0.00036 -0.00735 0.00369
H20 0.00045 -0.00018 -0.00022
H21 -0.00023 0.00003 -0.00088
H22 0.00042 -0.00028 -0.00208
H23 0.00036 0.00009 -0.00007
H24 -0.00026 -0.00159 0.00124
H25 -0.00017 0.00105 -0.00053
H26 0.00112 -0.00011 0.00008
H27 0.00064 -0.00125 -0.00230
Ca1 0.00924 0.00030 0.00379
Ca2 0.00113 -0.00074 -0.00075
Ca3 -0.00233 -0.00208 0.00084
Ca4 0.00021 0.00227 -0.00022
Ca5 0.00001 -0.00075 -0.00067
Rb1 0.00429 -0.00082 -0.00035
Rb2 0.00010 0.00016 -0.00057
Rb3 -0.00074 0.00019 -0.00055
Rb4 0.00028 0.00052 -0.00102
Rb5 0.00011 -0.00035 -0.00014
Rb6 0.00146 0.00027 0.00045
Rb7 -0.00010 0.00145 -0.00084
Rb8 -0.02368 0.00436 -0.00071
Rb9 0.00205 -0.00051 0.00071
Sn1 0.00286 -0.00124 -0.00184
Sn2 -0.00077 -0.00086 0.00160
Sn3 -0.00071 0.00102 0.00267
Sn4 -0.00080 -0.00205 -0.00200

Rb8 moved by -0.01500 0.00001 -0.00001
H1 0.00050 0.00145 0.00195
H2 -0.00132 0.00039 0.00066
H3 -0.00544 -0.00001 0.00053
H4 0.00105 -0.00003 -0.00017
H5 0.00006 0.00053 0.00007
H6 -0.00008 0.00784 -0.00261
H7 -0.00128 -0.00013 0.00017
H8 -0.00033 0.00036 0.00080
H9 -0.00021 0.00017 -0.00011
H10 0.00099 -0.00014 -0.00117
H11 -0.00019 0.00008 0.00023
H12 -0.00178 0.00035 0.00040
H13 -0.00016 0.00093 0.00076
H14 0.00013 -0.00020 -0.00124
H15 -0.00099 0.00039 -0.00046
H16 -0.00005 -0.00003 0.00077
H17 -0.00052 -0.00025 -0.00014
H18 -0.00111 0.00057 -0.00001
H19 0.00077 -0.00781 0.00294
H20 0.00045 0.00033 -0.00052
H21 0.00017 0.00009 -0.00070
H22 0.00025 -0.00046 -0.00190
H23 0.00018 0.00003 0.00014
H24 0.00036 0.00075 -0.00100
H25 0.00029 -0.00109 0.00092
H26 -0.00169 0.00022 -0.00106
H27 -0.00247 0.00076 0.00174
Ca1 -0.00914 0.00232 -0.00082
Ca2 0.00351 -0.00028 -0.00009
Ca3 -0.00337 -0.00156 0.00076
Ca4 0.00150 0.00237 -0.00024
Ca5 -0.00037 -0.00196 -0.00058
Rb1 -0.00364 0.00068 -0.00007
Rb2 0.00008 0.00015 -0.00062
Rb3 -0.00073 0.00019 -0.00061
Rb4 0.00020 0.00045 -0.00090
Rb5 0.00015 -0.00039 -0.00023
Rb6 0.00148 0.00027 0.00035
Rb7 0.00017 0.00140 -0.00085
Rb8 0.02338 -0.00551 0.00173
Rb9 -0.00265 -0.00010 0.00108
Sn1 0.00285 -0.00123 -0.00182
Sn2 -0.00083 -0.00085 0.00158
Sn3 -0.00139 0.00084 0.00236
Sn4 0.00121 -0.00187 -0.00201

Rb8 moved by -0.00454 0.01430 -0.00001
H1 -0.00036 0.00332 0.00030
H2 -0.00132 0.00038 0.00065
H3 -0.00206 0.00356 0.00032
H4 0.00104 -0.00003 -0.00020
H5 0.00070 0.00106 -0.00030
H6 0.00059 0.00670 -0.00276
H7 -0.00122 -0.00056 0.00007
H8 -0.00030 0.00035 0.00067
H9 -0.00020 0.00016 -0.00023
H10 0.00051 0.00075 -0.00053
H11 -0.00016 0.00026 0.00004
H12 -0.00176 0.00035 0.00036
H13 -0.00071 0.00054 -0.00210
H14 0.00028 -0.00029 -0.00105
H15 -0.00074 -0.00006 -0.00104
H16 -0.00007 0.00016 0.00031
H17 -0.00052 -0.00054 -0.00019
H18 -0.00046 -0.00061 -0.00048
H19 0.00021 -0.00674 0.00319
H20 0.00046 -0.00078 -0.00068
H21 -0.00004 -0.00021 -0.00026
H22 0.00035 -0.00132 -0.00276
H23 0.00017 0.00028 0.00025
H24 -0.00096 -0.00184 0.00133
H25 0.00119 -0.00279 0.00161
H26 -0.00116 0.00193 -0.00166
H27 -0.00207 0.00084 0.00217
Ca1 -0.00318 -0.00073 -0.00278
Ca2 0.00250 -0.00182 0.00103
Ca3 -0.00279 -0.00162 0.00154
Ca4 0.00082 0.00347 -0.00237
Ca5 -0.00007 0.00278 0.00087
Rb1 -0.00162 0.00384 0.00054
Rb2 0.00009 0.00018 -0.00049
Rb3 -0.00073 0.00014 -0.00050
Rb4 0.00020 0.00033 -0.00096
Rb5 0.00014 -0.00020 -0.00003
Rb6 0.00148 0.00030 0.00052
Rb7 0.00014 0.00157 -0.00157
Rb8 0.01165 -0.01283 0.00237
Rb9 -0.00121 0.00251 0.00225
Sn1 0.00278 -0.00120 -0.00178
Sn2 -0.00081 -0.00088 0.00161
Sn3 -0.00113 0.00080 0.00300
Sn4 0.00033 -0.00151 -0.00026

Rb8 moved by 0.00454 -0.01430 0.00001
H1 0.00122 -0.00090 0.00358
H2 -0.00133 0.00041 0.00065
H3 0.00144 -0.00337 0.00058
H4 0.00106 -0.00005 -0.00014
H5 0.00146 -0.00003 -0.00018
H6 0.00076 0.00854 -0.00358
H7 -0.00146 0.00001 0.00019
H8 -0.00038 0.00036 0.00093
H9 -0.00020 0.00017 -0.00005
H10 0.00007 -0.00110 0.00039
H11 -0.00010 0.00006 0.00056
H12 -0.00178 0.00035 0.00040
H13 0.00082 -0.00017 0.00117
H14 0.00061 -0.00153 0.00043
H15 -0.00073 0.00111 0.00053
H16 -0.00010 -0.00010 0.00094
H17 -0.00052 0.00004 -0.00013
H18 0.00058 0.00182 0.00081
H19 0.00019 -0.00842 0.00343
H20 0.00044 0.00093 -0.00005
H21 -0.00002 0.00032 -0.00132
H22 0.00032 0.00060 -0.00119
H23 0.00036 -0.00016 -0.00018
H24 0.00107 0.00097 -0.00109
H25 -0.00109 0.00275 -0.00124
H26 0.00060 -0.00182 0.00073
H27 0.00026 -0.00131 -0.00276
Ca1 0.00333 0.00345 0.00568
Ca2 0.00213 0.00079 -0.00187
Ca3 -0.00291 -0.00203 0.00006
Ca4 0.00089 0.00116 0.00194
Ca5 -0.00027 -0.00545 -0.00209
Rb1 0.00221 -0.00402 -0.00096
Rb2 0.00009 0.00013 -0.00069
Rb3 -0.00073 0.00024 -0.00065
Rb4 0.00028 0.00063 -0.00096
Rb5 0.00012 -0.00054 -0.00034
Rb6 0.00146 0.00024 0.00029
Rb7 -0.00007 0.00129 -0.00013
Rb8 -0.01199 0.01114 -0.00114
Rb9 0.00064 -0.00308 -0.00047
Sn1 0.00293 -0.00127 -0.00188
Sn2 -0.00080 -0.00084 0.00157
Sn3 -0.00098 0.00108 0.00202
Sn4 0.00008 -0.00239 -0.00377

Rb8 moved by -0.00015 -0.00341 0.01461
H1 0.00093 -0.00076 0.00251
H2 -0.00155 0.00044 0.00026
H3 -0.00054 -0.00091 0.00528
H4 0.00067 0.00002 -0.00109
H5 0.00110 0.00026 -0.00101
H6 -0.00005 0.00815 -0.00306
H7 -0.00120 -0.00043 0.00012
H8 -0.00004 0.00048 -0.00048
H9 -0.00022 0.00003 -0.00133
H10 0.00147 -0.00057 -0.00194
H11 -0.00009 0.00000 -0.00115
H12 -0.00141 0.00034 -0.00069
H13 -0.00069 -0.00194 -0.00129
H14 0.00111 -0.00210 0.00190
H15 -0.00063 -0.00012 -0.00077
H16 -0.00019 -0.00009 -0.00066
H17 -0.00042 -0.00022 -0.00120
H18 0.00015 0.00104 0.00414
H19 0.00079 -0.00808 0.00344
H20 0.00021 0.00015 -0.00017
H21 -0.00009 0.00041 -0.00135
H22 0.00023 -0.00061 -0.00122
H23 0.00034 0.00020 -0.00131
H24 0.00124 0.00195 0.00046
H25 -0.00079 0.00204 0.00088
H26 0.00096 -0.00122 0.00404
H27 -0.00227 0.00144 0.00370
Ca1 0.00108 -0.00155 0.00433
Ca2 0.00234 0.00061 0.00573
Ca3 -0.00264 -0.00106 0.00227
Ca4 0.00112 0.00039 0.00234
Ca5 -0.00045 -0.00134 -0.00215
Rb1 0.00047 -0.00072 -0.00436
Rb2 0.00007 0.00025 0.00072
Rb3 -0.00072 0.00009 0.00080
Rb4 0.00027 0.00032 0.00066
Rb5 0.00019 -0.00020 0.00120
Rb6 0.00149 0.00051 0.00166
Rb7 -0.00005 0.00100 0.00074
Rb8 -0.00229 0.00332 -0.02646
Rb9 -0.00039 0.00037 -0.00191
Sn1 0.00264 -0.00140 -0.00101
Sn2 -0.00074 -0.00085 0.00213
Sn3 -0.00089 0.00103 0.00172
Sn4 -0.00055 -0.00066 0.00357

Rb8 moved by 0.00015 0.00341 -0.01461
H1 -0.00008 0.00318 0.00140
H2 -0.00110 0.00035 0.00104
H3 -0.00012 0.00110 -0.00440
H4 0.00143 -0.00010 0.00075
H5 0.00105 0.00074 0.00047
H6 0.00143 0.00711 -0.00330
H7 -0.00148 -0.00013 0.00013
H8 -0.00063 0.00023 0.00207
H9 -0.00019 0.00030 0.00105
H10 -0.00086 0.00021 0.00177
H11 -0.00018 0.00031 0.00175
H12 -0.00213 0.00036 0.00145
H13 0.00081 0.00227 0.00039
H14 -0.00024 0.00035 -0.00257
H15 -0.00084 0.00117 0.00026
H16 0.00001 0.00015 0.00190
H17 -0.00062 -0.00028 0.00088
H18 -0.00004 0.00001 -0.00384
H19 -0.00041 -0.00708 0.00317
H20 0.00069 0.00000 -0.00056
H21 0.00003 -0.00030 -0.00023
H22 0.00043 -0.00013 -0.00277
H23 0.00020 -0.00008 0.00138
H24 -0.00112 -0.00278 -0.00020
H25 0.00089 -0.00207 -0.00048
H26 -0.00141 0.00120 -0.00463
H27 0.00052 -0.00203 -0.00444
Ca1 -0.00097 0.00420 -0.00144
Ca2 0.00231 -0.00161 -0.00648
Ca3 -0.00306 -0.00257 -0.00067
Ca4 0.00060 0.00423 -0.00276
Ca5 0.00009 -0.00137 0.00089
Rb1 0.00018 0.00048 0.00393
Rb2 0.00012 0.00005 -0.00190
Rb3 -0.00075 0.00029 -0.00195
Rb4 0.00021 0.00065 -0.00258
Rb5 0.00007 -0.00055 -0.00157
Rb6 0.00145 0.00003 -0.00086
Rb7 0.00012 0.00186 -0.00245
Rb8 0.00182 -0.00441 0.02764
Rb9 -0.00020 -0.00093 0.00373
Sn1 0.00308 -0.00107 -0.00265
Sn2 -0.00087 -0.00087 0.00105
Sn3 -0.00121 0.00085 0.00331
Sn4 0.00097 -0.00331 -0.00773

Rb9 moved by 0.01500 -0.00001 0.00001
H1 0.00028 0.00132 0.00196
H2 -0.00138 0.00041 0.00059
H3 0.00122 -0.00007 0.00039
H4 0.00104 -0.00004 -0.00018
H5 0.00168 0.00179 -0.00042
H6 0.00060 0.00756 -0.00321
H7 -0.00206 -0.00023 -0.00006
H8 -0.00042 0.00037 0.00086
H9 -0.00020 0.00016 -0.00014
H10 0.00033 -0.00021 -0.00008
H11 -0.00014 0.00015 0.00030
H12 -0.00177 0.00036 0.00038
H13 0.00007 0.00017 -0.00044
H14 0.00054 -0.00094 -0.00026
H15 -0.00072 0.00051 -0.00024
H16 -0.00008 0.00003 0.00063
H17 -0.00052 -0.00025 -0.00018
H18 0.00166 0.00055 0.00020
H19 0.00024 -0.00761 0.00336
H20 0.00031 0.00019 -0.00044
H21 0.00027 0.00012 -0.00069
H22 0.00154 0.00101 -0.00103
H23 0.00025 0.00005 0.00004
H24 0.00020 -0.00049 -0.00125
H25 0.00096 -0.00002 0.00027
H26 -0.00043 0.00014 -0.00036
H27 0.00015 -0.00173 -0.00016
Ca1 -0.00164 0.00116 0.00110
Ca2 0.00235 -0.00049 -0.00041
Ca3 -0.00284 -0.00183 0.00081
Ca4 0.00147 0.00228 -0.00029
Ca5 -0.00159 -0.00182 -0.00005
Rb1 0.00210 0.00009 -0.00032
Rb2 0.00009 0.00017 -0.00057
Rb3 -0.00075 0.00019 -0.00057
Rb4 0.00024 0.00048 -0.00094
Rb5 0.00013 -0.00037 -0.00018
Rb6 0.00135 0.00030 0.00041
Rb7 -0.00009 0.00135 -0.00084
Rb8 0.00220 -0.00084 0.00044
Rb9 -0.01848 -0.00038 0.00252
Sn1 0.00303 -0.00127 -0.00177
Sn2 -0.00084 -0.00086 0.00158
Sn3 0.00752 0.00014 0.00133
Sn4 0.00214 -0.00162 -0.00207

Rb9 moved by -0.01500 0.00001 -0.00001
H1 0.00062 0.00105 0.00203
H2 -0.00127 0.00038 0.00072
H3 -0.00187 0.00027 0.00051
H4 0.00106 -0.00005 -0.00016
H5 0.00052 -0.00072 -0.00010
H6 0.00076 0.00769 -0.00314
H7 -0.00062 -0.00033 0.00030
H8 -0.00025 0.00034 0.00073
H9 -0.00021 0.00017 -0.00013
H10 0.00027 -0.00015 -0.00007
H11 -0.00012 0.00016 0.00030
H12 -0.00177 0.00035 0.00038
H13 0.00005 0.00018 -0.00048
H14 0.00035 -0.00093 -0.00034
H15 -0.00076 0.00055 -0.00026
H16 -0.00009 0.00003 0.00062
H17 -0.00053 -0.00025 -0.00014
H18 -0.00154 0.00047 0.00012
H19 0.00015 -0.00755 0.00326
H20 0.00059 -0.00005 -0.00029
H21 -0.00032 -0.00001 -0.00088
H22 -0.00106 -0.00184 -0.00304
H23 0.00029 0.00007 0.00003
H24 -0.00006 -0.00035 0.00150
H25 -0.00088 -0.00003 0.00017
H26 -0.00014 -0.00001 -0.00063
H27 -0.00203 0.00132 -0.00041
Ca1 0.00176 0.00148 0.00176
Ca2 0.00228 -0.00052 -0.00041
Ca3 -0.00285 -0.00181 0.00079
Ca4 0.00024 0.00235 -0.00017
Ca5 0.00122 -0.00087 -0.00123
Rb1 -0.00145 -0.00032 -0.00010
Rb2 0.00010 0.00014 -0.00062
Rb3 -0.00072 0.00020 -0.00058
Rb4 0.00025 0.00048 -0.00098
Rb5 0.00013 -0.00037 -0.00019
Rb6 0.00159 0.00023 0.00040
Rb7 0.00016 0.00151 -0.00086
Rb8 -0.00250 -0.00039 0.00069
Rb9 0.01809 -0.00013 -0.00034
Sn1 0.00269 -0.00120 -0.00188
Sn2 -0.00076 -0.00085 0.00160
Sn3 -0.00960 0.00163 0.00352
Sn4 -0.00174 -0.00227 -0.00199

Rb9 moved by -0.00454 0.01430 -0.00001
H1 0.00057 0.00191 0.00218
H2 -0.00136 0.00045 0.00060
H3 -0.00094 0.00068 0.00036
H4 0.00108 -0.00009 -0.00012
H5 0.00173 0.00202 -0.00012
H6 0.00061 0.00827 -0.00342
H7 -0.00101 0.00104 0.00016
H8 -0.00018 0.00024 0.00041
H9 -0.00022 0.00020 0.00000
H10 0.00025 -0.00041 -0.00041
H11 -0.00013 0.00009 0.00028
H12 -0.00179 0.00032 0.00044
H13 0.00028 -0.00033 -0.00023
H14 0.00041 -0.00117 -0.00034
H15 -0.00081 0.00036 0.00003
H16 -0.00011 -0.00002 0.00064
H17 -0.00051 -0.00022 -0.00006
H18 -0.00054 0.00152 -0.00027
H19 0.00024 -0.00767 0.00336
H20 0.00058 0.00023 0.00000
H21 -0.00009 0.00037 -0.00079
H22 0.00053 0.00043 -0.00333
H23 0.00027 0.00008 -0.00005
H24 -0.00002 0.00121 0.00018
H25 -0.00030 0.00210 0.00049
H26 -0.00012 0.00020 -0.00096
H27 -0.00252 0.00253 0.00009
Ca1 0.00019 0.00151 0.00586
Ca2 0.00240 -0.00014 -0.00028
Ca3 -0.00286 -0.00156 0.00067
Ca4 0.00082 0.00203 -0.00028
Ca5 -0.00018 -0.00094 -0.00480
Rb1 0.00012 0.00225 -0.00154
Rb2 0.00009 0.00007 -0.00076
Rb3 -0.00072 0.00021 -0.00056
Rb4 0.00025 0.00050 -0.00089
Rb5 0.00013 -0.00040 -0.00029
Rb6 0.00152 -0.00031 -0.00030
Rb7 -0.00004 0.00229 -0.00008
Rb8 -0.00107 0.00217 0.00187
Rb9 0.00512 -0.01885 0.00068
Sn1 0.00269 -0.00092 -0.00170
Sn2 -0.00081 -0.00075 0.00161
Sn3 -0.00330 0.00054 0.00619
Sn4 -0.00022 -0.00205 -0.00451

Rb9 moved by 0.00454 -0.01430 0.00001
H1 0.00032 0.00044 0.00181
H2 -0.00129 0.00034 0.00071
H3 0.00029 -0.00033 0.00063
H4 0.00102 0.00000 -0.00021
H5 0.00047 -0.00095 -0.00039
H6 0.00075 0.00697 -0.00292
H7 -0.00166 -0.00160 0.00008
H8 -0.00050 0.00047 0.00118
H9 -0.00018 0.00014 -0.00027
H10 0.00035 0.00005 0.00026
H11 -0.00014 0.00022 0.00032
H12 -0.00175 0.00039 0.00032
H13 -0.00016 0.00068 -0.00069
H14 0.00048 -0.00070 -0.00025
H15 -0.00066 0.00070 -0.00053
H16 -0.00007 0.00008 0.00061
H17 -0.00054 -0.00027 -0.00026
H18 0.00066 -0.00069 0.00072
H19 0.00015 -0.00748 0.00325
H20 0.00032 -0.00008 -0.00073
H21 0.00003 -0.00026 -0.00078
H22 0.00016 -0.00117 -0.00066
H23 0.00027 0.00004 0.00011
H24 0.00014 -0.00205 0.00006
H25 0.00041 -0.00215 -0.00011
H26 -0.00044 -0.00008 -0.00003
H27 0.00056 -0.00288 -0.00069
Ca1 -0.00006 0.00114 -0.00295
Ca2 0.00223 -0.00087 -0.00054
Ca3 -0.00283 -0.00209 0.00093
Ca4 0.00090 0.00260 -0.00018
Ca5 -0.00019 -0.00176 0.00356
Rb1 0.00054 -0.00245 0.00114
Rb2 0.00010 0.00024 -0.00042
Rb3 -0.00075 0.00017 -0.00060
Rb4 0.00024 0.00046 -0.00102
Rb5 0.00013 -0.00035 -0.00008
Rb6 0.00142 0.00084 0.00111
Rb7 0.00011 0.00057 -0.00164
Rb8 0.00075 -0.00344 -0.00074
Rb9 -0.00570 0.01815 0.00102
Sn1 0.00303 -0.00155 -0.00196
Sn2 -0.00079 -0.00096 0.00157
Sn3 0.00128 0.00134 -0.00117
Sn4 0.00061 -0.00186 0.00047

Rb9 moved by -0.00015 -0.00341 0.01461
H1 0.00017 0.00103 0.00138
H2 -0.00161 0.00039 0.00024
H3 -0.00042 -0.00068 0.00335
H4 0.00072 -0.00003 -0.00096
H5 -0.00022 -0.00033 0.00100
H6 0.00059 0.00698 -0.00313
H7 -0.00063 -0.00023 0.00167
H8 -0.00012 0.00045 -0.00028
H9 -0.00021 0.00010 -0.00143
H10 0.00019 -0.00060 -0.00066
H11 -0.00013 0.00021 -0.00084
H12 -0.00146 0.00030 -0.00055
H13 -0.00002 0.00049 -0.00092
H14 0.00065 -0.00096 0.00032
H15 -0.00061 0.00101 -0.00105
H16 -0.00007 0.00005 -0.00033
H17 -0.00049 -0.00002 -0.00137
H18 0.00004 0.00062 0.00354
H19 0.00032 -0.00708 0.00348
H20 0.00017 0.00067 -0.00119
H21 -0.00005 -0.00002 -0.00181
H22 0.00060 -0.00083 0.00147
H23 0.00025 -0.00024 -0.00112
H24 -0.00130 -0.00116 -0.00211
H25 0.00053 -0.00040 0.00091
H26 -0.00012 -0.00065 -0.00109
H27 0.00053 -0.00131 0.00082
Ca1 -0.00036 0.00596 0.00664
Ca2 0.00227 -0.00031 0.00096
Ca3 -0.00282 -0.00213 0.00227
Ca4 0.00114 0.00229 0.00237
Ca5 0.00033 -0.00579 0.00593
Rb1 0.00012 -0.00207 -0.00168
Rb2 0.00007 0.00017 0.00058
Rb3 -0.00073 0.00016 0.00065
Rb4 0.00024 0.00054 0.00043
Rb5 0.00019 -0.00036 0.00121
Rb6 0.00137 0.00002 0.00329
Rb7 -0.00006 0.00193 -0.00010
Rb8 -0.00030 0.00004 -0.00226
Rb9 0.00135 0.00445 -0.02391
Sn1 0.00275 -0.00146 -0.00108
Sn2 -0.00073 -0.00075 0.00202
Sn3 -0.00197 0.00285 0.00311
Sn4 -0.00015 -0.00329 0.00025

Rb9 moved by 0.00015 0.00341 -0.01461
H1 0.00073 0.00135 0.00261
H2 -0.00104 0.00040 0.00106
H3 -0.00024 0.00088 -0.00243
H4 0.00138 -0.00005 0.00062
H5 0.00245 0.00141 -0.00153
H6 0.00077 0.00827 -0.00322
H7 -0.00209 -0.00036 -0.00149
H8 -0.00055 0.00026 0.00187
H9 -0.00019 0.00023 0.00116
H10 0.00040 0.00024 0.00051
H11 -0.00013 0.00011 0.00143
H12 -0.00208 0.00040 0.00130
H13 0.00013 -0.00014 0.00000
H14 0.00023 -0.00092 -0.00091
H15 -0.00086 0.00005 0.00054
H16 -0.00010 0.00000 0.00158
H17 -0.00055 -0.00047 0.00104
H18 0.00007 0.00031 -0.00313
H19 0.00008 -0.00808 0.00314
H20 0.00073 -0.00052 0.00045
H21 -0.00001 0.00013 0.00024
H22 0.00007 0.00010 -0.00546
H23 0.00028 0.00036 0.00118
H24 0.00141 0.00031 0.00239
H25 -0.00048 0.00033 -0.00033
H26 -0.00045 0.00077 0.00010
H27 -0.00241 0.00088 -0.00136
Ca1 0.00047 -0.00324 -0.00369
Ca2 0.00237 -0.00070 -0.00178
Ca3 -0.00287 -0.00151 -0.00067
Ca4 0.00059 0.00234 -0.00282
Ca5 -0.00068 0.00302 -0.00706
Rb1 0.00053 0.00186 0.00123
Rb2 0.00011 0.00014 -0.00176
Rb3 -0.00074 0.00022 -0.00180
Rb4 0.00025 0.00043 -0.00235
Rb5 0.00008 -0.00039 -0.00158
Rb6 0.00157 0.00052 -0.00252
Rb7 0.00013 0.00092 -0.00159
Rb8 0.00000 -0.00133 0.00336
Rb9 -0.00190 -0.00493 0.02545
Sn1 0.00296 -0.00101 -0.00257
Sn2 -0.00087 -0.00097 0.00116
Sn3 -0.00009 -0.00102 0.00191
Sn4 0.00056 -0.00059 -0.00429

Sn1 moved by 0.01500 -0.00001 0.00001
H1 0.00049 0.00129 0.00199
H2 0.12889 -0.00171 0.01303
H3 -0.00032 0.00009 0.00070
H4 0.00199 0.00680 0.00082
H5 0.00099 0.00057 0.00005
H6 0.00068 0.00749 -0.00313
H7 0.00005 -0.00054 -0.00140
H8 0.01784 0.00392 -0.01445
H9 -0.00142 -0.00083 0.00027
H10 0.00031 -0.00015 0.00017
H11 -0.00022 0.00014 0.00060
H12 -0.00172 -0.00533 -0.00087
H13 0.00006 0.00013 -0.00015
H14 0.00041 -0.00099 -0.00032
H15 -0.00075 0.00045 -0.00004
H16 0.00000 -0.00010 0.00115
H17 -0.00048 -0.00031 -0.00001
H18 0.00006 0.00045 0.00043
H19 0.00021 -0.00744 0.00329
H20 0.00048 0.00004 -0.00013
H21 -0.00002 0.00011 -0.00048
H22 0.00226 0.00025 0.00024
H23 0.00028 0.00019 0.00035
H24 0.00006 -0.00040 0.00040
H25 0.00009 0.00001 0.00056
H26 -0.00032 0.00010 -0.00025
H27 -0.00091 -0.00009 -0.00009
Ca1 0.00006 0.00124 0.00094
Ca2 0.00227 -0.00051 -0.00097
Ca3 -0.00279 -0.00166 0.00026
Ca4 0.00086 0.00226 -0.00069
Ca5 -0.00019 -0.00128 -0.00112
Rb1 0.00033 0.00011 -0.00063
Rb2 -0.00110 0.00074 -0.00046
Rb3 0.01101 -0.00012 0.00083
Rb4 0.00047 0.00015 -0.00124
Rb5 0.00033 -0.00027 -0.00037
Rb6 0.00629 -0.00063 0.00004
Rb7 0.00473 0.00208 -0.00118
Rb8 -0.00014 -0.00072 0.00031
Rb9 -0.00013 -0.00041 0.00076
Sn1 -0.17373 -0.00350 -0.00089
Sn2 0.00829 -0.00028 0.00272
Sn3 -0.00596 0.00060 0.00100
Sn4 0.00041 -0.00195 -0.00202

Sn1 moved by -0.01500 0.00001 -0.00001
H1 0.00040 0.00108 0.00200
H2 -0.12325 0.00250 -0.01001
H3 -0.00033 0.00009 0.00021
H4 0.00009 -0.00688 -0.00120
H5 0.00116 0.00046 -0.00052
H6 0.00068 0.00775 -0.00323
H7 -0.00273 -0.00002 0.00167
H8 -0.01886 -0.00337 0.01675
H9 0.00102 0.00117 -0.00052
H10 0.00029 -0.00021 -0.00032
H11 -0.00004 0.00017 0.00001
H12 -0.00182 0.00603 0.00159
H13 0.00005 0.00021 -0.00077
H14 0.00047 -0.00088 -0.00027
H15 -0.00072 0.00061 -0.00046
H16 -0.00018 0.00015 0.00010
H17 -0.00057 -0.00019 -0.00031
H18 0.00005 0.00058 -0.00011
H19 0.00019 -0.00771 0.00333
H20 0.00042 0.00011 -0.00059
H21 -0.00004 0.00001 -0.00109
H22 -0.00161 -0.00098 -0.00419
H23 0.00026 -0.00007 -0.00029
H24 0.00005 -0.00044 -0.00016
H25 0.00002 -0.00005 -0.00017
H26 -0.00025 0.00002 -0.00073
H27 -0.00090 -0.00038 -0.00041
Ca1 0.00006 0.00142 0.00194
Ca2 0.00237 -0.00050 0.00014
Ca3 -0.00291 -0.00198 0.00134
Ca4 0.00086 0.00237 0.00023
Ca5 -0.00017 -0.00143 -0.00013
Rb1 0.00032 -0.00031 0.00019
Rb2 0.00129 -0.00047 -0.00070
Rb3 -0.01253 0.00049 -0.00232
Rb4 0.00002 0.00081 -0.00067
Rb5 -0.00006 -0.00047 -0.00001
Rb6 -0.00342 0.00128 0.00086
Rb7 -0.00473 0.00069 -0.00042
Rb8 -0.00016 -0.00056 0.00079
Rb9 -0.00047 -0.00016 0.00103
Sn1 0.17166 0.00096 -0.00504
Sn2 -0.00988 -0.00122 0.00059
Sn3 0.00389 0.00128 0.00388
Sn4 0.00000 -0.00198 -0.00201

Sn1 moved by -0.00454 0.01430 -0.00001
H1 0.00041 0.00113 0.00198
H2 -0.03645 0.00760 -0.00517
H3 -0.00033 0.00010 0.00051
H4 0.00041 -0.00379 -0.00280
H5 0.00076 0.00072 0.00020
H6 0.00066 0.00772 -0.00325
H7 -0.00199 -0.00021 0.00057
H8 0.00185 0.01002 -0.01879
H9 0.00078 0.00240 0.00026
H10 0.00029 -0.00017 -0.00012
H11 -0.00011 0.00015 0.00031
H12 -0.00161 0.00703 0.00011
H13 0.00006 0.00019 -0.00051
H14 0.00047 -0.00093 -0.00026
H15 -0.00073 0.00054 -0.00030
H16 -0.00009 0.00005 0.00070
H17 -0.00059 -0.00030 -0.00048
H18 0.00005 0.00061 0.00011
H19 0.00022 -0.00768 0.00337
H20 0.00045 0.00006 -0.00050
H21 -0.00002 0.00006 -0.00088
H22 -0.00112 -0.00093 -0.00460
H23 0.00022 0.00015 -0.00013
H24 0.00006 -0.00046 0.00000
H25 0.00001 -0.00006 0.00002
H26 -0.00026 0.00005 -0.00054
H27 -0.00059 0.00008 0.00052
Ca1 0.00006 0.00143 0.00153
Ca2 0.00230 -0.00056 -0.00035
Ca3 -0.00285 -0.00171 0.00091
Ca4 0.00083 0.00230 0.00004
Ca5 -0.00016 -0.00139 -0.00043
Rb1 0.00032 -0.00037 -0.00004
Rb2 0.00109 0.00762 -0.00453
Rb3 -0.00452 -0.00133 -0.00060
Rb4 -0.00016 0.00040 -0.00059
Rb5 -0.00011 -0.00016 -0.00046
Rb6 -0.00132 0.00293 0.00257
Rb7 -0.00064 0.00169 -0.00316
Rb8 -0.00015 -0.00058 0.00048
Rb9 -0.00038 0.00006 0.00079
Sn1 0.05309 -0.08118 0.01673
Sn2 -0.01207 0.04602 0.01359
Sn3 0.00135 0.00261 0.00504
Sn4 0.00050 -0.00189 -0.00182

Sn1 moved by 0.00454 -0.01430 0.00001
H1 0.00049 0.00124 0.00201
H2 0.03353 -0.00639 0.00655
H3 -0.00033 0.00008 0.00039
H4 0.00174 0.00377 0.00253
H5 0.00139 0.00031 -0.00069
H6 0.00070 0.00753 -0.00311
H7 -0.00069 -0.00035 -0.00030
H8 -0.00267 -0.00974 0.02093
H9 -0.00115 -0.00204 -0.00050
H10 0.00030 -0.00019 -0.00004
H11 -0.00015 0.00017 0.00028
H12 -0.00191 -0.00653 0.00058
H13 0.00005 0.00016 -0.00041
H14 0.00042 -0.00094 -0.00033
H15 -0.00075 0.00052 -0.00020
H16 -0.00008 0.00002 0.00054
H17 -0.00045 -0.00020 0.00016
H18 0.00006 0.00042 0.00022
H19 0.00018 -0.00748 0.00325
H20 0.00045 0.00009 -0.00023
H21 -0.00004 0.00005 -0.00069
H22 0.00179 0.00023 0.00063
H23 0.00032 -0.00004 0.00020
H24 0.00005 -0.00038 0.00024
H25 0.00010 0.00002 0.00038
H26 -0.00031 0.00007 -0.00044
H27 -0.00122 -0.00055 -0.00105
Ca1 0.00005 0.00124 0.00137
Ca2 0.00233 -0.00045 -0.00046
Ca3 -0.00285 -0.00194 0.00069
Ca4 0.00088 0.00233 -0.00050
Ca5 -0.00020 -0.00131 -0.00082
Rb1 0.00033 0.00017 -0.00039
Rb2 -0.00086 -0.00709 0.00316
Rb3 0.00303 0.00169 -0.00056
Rb4 0.00065 0.00059 -0.00131
Rb5 0.00038 -0.00060 0.00007
Rb6 0.00414 -0.00235 -0.00168
Rb7 0.00072 0.00119 0.00153
Rb8 -0.00015 -0.00069 0.00063
Rb9 -0.00021 -0.00064 0.00101
Sn1 -0.04710 0.08098 -0.02044
Sn2 0.01055 -0.05014 -0.01097
Sn3 -0.00346 -0.00082 -0.00001
Sn4 -0.00008 -0.00201 -0.00222

Sn1 moved by -0.00015 -0.00341 0.01461
H1 0.00054 0.00123 0.00208
H2 0.02119 -0.00401 0.01546
H3 -0.00034 0.00010 -0.00016
H4 0.00188 0.00468 0.00220
H5 0.00109 0.00043 -0.00014
H6 0.00071 0.00771 -0.00321
H7 -0.00112 0.00002 0.00025
H8 -0.02877 -0.02117 0.10655
H9 0.00069 -0.00066 0.00082
H10 0.00027 -0.00028 -0.00060
H11 0.00037 0.00035 -0.00096
H12 -0.00220 0.00540 0.00242
H13 0.00004 0.00025 -0.00110
H14 0.00038 -0.00096 -0.00045
H15 -0.00066 0.00078 -0.00066
H16 -0.00049 0.00031 -0.00063
H17 -0.00051 0.00005 -0.00024
H18 0.00007 0.00049 -0.00054
H19 0.00013 -0.00774 0.00328
H20 0.00039 0.00017 -0.00071
H21 -0.00004 -0.00009 -0.00120
H22 0.00079 -0.00135 -0.00058
H23 0.00030 -0.00025 -0.00031
H24 0.00001 -0.00043 -0.00031
H25 0.00009 -0.00005 -0.00028
H26 -0.00023 -0.00005 -0.00092
H27 -0.00100 -0.00098 -0.00024
Ca1 0.00004 0.00145 0.00234
Ca2 0.00232 -0.00033 0.00061
Ca3 -0.00284 -0.00243 0.00201
Ca4 0.00086 0.00243 0.00035
Ca5 -0.00017 -0.00145 0.00017
Rb1 0.00032 -0.00014 0.00063
Rb2 0.00014 -0.00586 0.00087
Rb3 0.00074 0.00143 0.00307
Rb4 0.00008 0.00254 0.00108
Rb5 0.00011 -0.00102 -0.00007
Rb6 0.00062 0.00277 0.00028
Rb7 -0.00124 -0.00188 0.00134
Rb8 -0.00016 -0.00060 0.00144
Rb9 -0.00024 -0.00021 0.00173
Sn1 0.00677 0.03685 -0.14625
Sn2 0.00007 -0.01837 0.00859
Sn3 -0.00069 0.00263 0.00444
Sn4 -0.00032 -0.00179 -0.00241

Sn1 moved by 0.00015 0.00341 -0.01461
H1 0.00036 0.00114 0.00191
H2 -0.02450 0.00490 -0.01462
H3 -0.00032 0.00008 0.00104
H4 0.00022 -0.00479 -0.00253
H5 0.00107 0.00060 -0.00034
H6 0.00065 0.00754 -0.00315
H7 -0.00155 -0.00055 0.00003
H8 0.02993 0.02366 -0.11242
H9 -0.00112 0.00106 -0.00109
H10 0.00033 -0.00008 0.00044
H11 -0.00063 -0.00003 0.00153
H12 -0.00134 -0.00470 -0.00164
H13 0.00008 0.00009 0.00016
H14 0.00050 -0.00092 -0.00015
H15 -0.00082 0.00028 0.00014
H16 0.00032 -0.00025 0.00186
H17 -0.00054 -0.00054 -0.00010
H18 0.00005 0.00054 0.00084
H19 0.00026 -0.00743 0.00335
H20 0.00051 -0.00002 -0.00003
H21 -0.00002 0.00020 -0.00039
H22 -0.00013 0.00057 -0.00337
H23 0.00024 0.00037 0.00036
H24 0.00010 -0.00042 0.00053
H25 0.00002 0.00000 0.00066
H26 -0.00034 0.00017 -0.00007
H27 -0.00081 0.00048 -0.00026
Ca1 0.00007 0.00122 0.00058
Ca2 0.00231 -0.00068 -0.00140
Ca3 -0.00286 -0.00122 -0.00038
Ca4 0.00085 0.00220 -0.00078
Ca5 -0.00019 -0.00125 -0.00139
Rb1 0.00033 -0.00007 -0.00103
Rb2 0.00005 0.00627 -0.00211
Rb3 -0.00230 -0.00105 -0.00432
Rb4 0.00041 -0.00157 -0.00302
Rb5 0.00016 0.00027 -0.00029
Rb6 0.00233 -0.00226 0.00044
Rb7 0.00127 0.00468 -0.00303
Rb8 -0.00014 -0.00068 -0.00030
Rb9 -0.00035 -0.00036 0.00010
Sn1 -0.00212 -0.04148 0.15075
Sn2 -0.00170 0.01685 -0.00547
Sn3 -0.00135 -0.00070 0.00062
Sn4 0.00070 -0.00212 -0.00164

Sn2 moved by 0.01500 -0.00001 0.00001
H1 0.00045 0.00117 0.00200
H2 0.00025 0.00807 0.00196
H3 -0.00031 0.00009 0.00037
H4 0.06705 -0.00881 0.05885
H5 0.00126 0.00068 -0.00080
H6 0.00067 0.00761 -0.00317
H7 -0.00147 -0.00024 0.00020
H8 -0.00020 0.00159 0.00082
H9 0.00060 0.00005 0.00003
H10 0.00028 -0.00018 -0.00012
H11 -0.00011 0.00017 0.00020
H12 0.05228 0.00574 -0.06149
H13 0.00006 0.00018 -0.00052
H14 0.00044 -0.00092 -0.00031
H15 -0.00073 0.00055 -0.00028
H16 -0.00003 0.00000 0.00059
H17 -0.00081 -0.00026 -0.00022
H18 0.00005 0.00052 0.00010
H19 0.00020 -0.00757 0.00331
H20 0.00044 0.00007 -0.00043
H21 0.00001 0.00006 -0.00086
H22 0.00013 -0.00031 -0.00232
H23 0.00007 0.00009 -0.00013
H24 0.00005 -0.00042 0.00005
H25 0.00006 -0.00003 0.00012
H26 -0.00027 0.00006 -0.00055
H27 -0.00086 -0.00052 0.00009
Ca1 0.00006 0.00134 0.00155
Ca2 0.00229 -0.00054 -0.00030
Ca3 -0.00285 -0.00180 0.00090
Ca4 0.00089 0.00233 -0.00006
Ca5 -0.00017 -0.00136 -0.00051
Rb1 0.00032 -0.00011 -0.00014
Rb2 0.00362 0.00017 -0.00112
Rb3 -0.00002 -0.00039 -0.00028
Rb4 -0.00054 0.00034 -0.00071
Rb5 -0.00089 -0.00012 0.00022
Rb6 0.00181 0.00037 0.00021
Rb7 0.00274 0.00089 -0.00275
Rb8 -0.00012 -0.00063 0.00062
Rb9 -0.00033 -0.00031 0.00097
Sn1 0.01193 -0.01037 -0.00292
Sn2 -0.13876 0.00395 0.00554
Sn3 -0.00078 0.00059 0.00328
Sn4 0.00121 -0.00179 -0.00197

Sn2 moved by -0.01500 0.00001 -0.00001
H1 0.00045 0.00120 0.00199
H2 -0.00287 -0.00727 -0.00065
H3 -0.00035 0.00009 0.00052
H4 -0.06751 0.00893 -0.06264
H5 0.00090 0.00035 0.00032
H6 0.00069 0.00764 -0.00318
H7 -0.00121 -0.00031 0.00005
H8 -0.00049 -0.00092 0.00078
H9 -0.00100 0.00027 -0.00027
H10 0.00032 -0.00017 -0.00003
H11 -0.00015 0.00014 0.00041
H12 -0.05461 -0.00501 0.05947
H13 0.00006 0.00017 -0.00040
H14 0.00045 -0.00096 -0.00028
H15 -0.00074 0.00051 -0.00023
H16 -0.00015 0.00005 0.00066
H17 -0.00023 -0.00024 -0.00011
H18 0.00006 0.00051 0.00022
H19 0.00019 -0.00759 0.00331
H20 0.00046 0.00008 -0.00030
H21 -0.00007 0.00005 -0.00072
H22 0.00053 -0.00043 -0.00167
H23 0.00047 0.00004 0.00019
H24 0.00006 -0.00042 0.00018
H25 0.00006 -0.00002 0.00027
H26 -0.00030 0.00006 -0.00043
H27 -0.00096 0.00004 -0.00059
Ca1 0.00006 0.00133 0.00135
Ca2 0.00234 -0.00048 -0.00052
Ca3 -0.00285 -0.00183 0.00071
Ca4 0.00082 0.00230 -0.00039
Ca5 -0.00019 -0.00135 -0.00072
Rb1 0.00033 -0.00009 -0.00029
Rb2 -0.00342 0.00006 -0.00013
Rb3 -0.00145 0.00078 -0.00090
Rb4 0.00103 0.00059 -0.00117
Rb5 0.00115 -0.00061 -0.00057
Rb6 0.00112 0.00021 0.00058
Rb7 -0.00271 0.00201 0.00120
Rb8 -0.00018 -0.00064 0.00049
Rb9 -0.00026 -0.00027 0.00084
Sn1 -0.00623 0.00766 -0.00075
Sn2 0.13850 -0.00563 0.00376
Sn3 -0.00132 0.00128 0.00176
Sn4 -0.00080 -0.00212 -0.00206

Sn2 moved by -0.00454 0.01430 -0.00001
H1 0.00047 0.00116 0.00199
H2 -0.00346 -0.00317 0.00064
H3 -0.00034 0.00009 0.00046
H4 -0.02116 0.01186 -0.01850
H5 0.00110 -0.00002 0.00008
H6 0.00067 0.00766 -0.00319
H7 -0.00109 -0.00027 -0.00012
H8 -0.00073 0.00625 0.00303
H9 -0.00057 -0.00208 0.00037
H10 0.00033 -0.00016 -0.00016
H11 -0.00019 -0.00006 0.00040
H12 -0.01813 0.00744 0.01899
H13 0.00005 0.00019 -0.00047
H14 0.00042 -0.00096 -0.00035
H15 -0.00074 0.00050 -0.00025
H16 -0.00007 -0.00011 0.00068
H17 -0.00041 -0.00020 -0.00018
H18 0.00006 0.00053 0.00010
H19 0.00019 -0.00766 0.00332
H20 0.00045 0.00007 -0.00038
H21 -0.00004 0.00010 -0.00081
H22 0.00025 -0.00080 -0.00218
H23 0.00035 0.00010 0.00006
H24 0.00006 -0.00044 0.00009
H25 0.00005 -0.00004 0.00016
H26 -0.00029 0.00006 -0.00050
H27 -0.00096 -0.00083 -0.00022
Ca1 0.00007 0.00137 0.00150
Ca2 0.00230 -0.00056 -0.00046
Ca3 -0.00286 -0.00186 0.00085
Ca4 0.00084 0.00233 -0.00019
Ca5 -0.00018 -0.00134 -0.00056
Rb1 0.00033 -0.00016 -0.00016
Rb2 -0.00155 0.00321 0.00107
Rb3 -0.00137 0.00152 -0.00220
Rb4 0.00062 0.00128 -0.00295
Rb5 0.00057 0.00015 0.00167
Rb6 0.00167 0.00751 -0.00247
Rb7 -0.00136 -0.00057 0.00166
Rb8 -0.00016 -0.00066 0.00054
Rb9 -0.00029 -0.00018 0.00101
Sn1 0.00063 0.05097 -0.00734
Sn2 0.04572 -0.08199 0.00414
Sn3 -0.00109 0.00078 0.00320
Sn4 -0.00018 -0.00105 -0.00236

Sn2 moved by 0.00454 -0.01430 0.00001
H1 0.00042 0.00121 0.00200
H2 0.00074 0.00394 0.00065
H3 -0.00032 0.00009 0.00044
H4 0.02355 -0.01230 0.01844
H5 0.00106 0.00105 -0.00057
H6 0.00069 0.00759 -0.00316
H7 -0.00158 -0.00028 0.00037
H8 0.00007 -0.00536 -0.00146
H9 0.00017 0.00250 -0.00059
H10 0.00026 -0.00020 0.00000
H11 -0.00007 0.00037 0.00021
H12 0.01424 -0.00642 -0.01780
H13 0.00006 0.00016 -0.00045
H14 0.00047 -0.00091 -0.00024
H15 -0.00073 0.00055 -0.00025
H16 -0.00011 0.00018 0.00058
H17 -0.00064 -0.00031 -0.00014
H18 0.00005 0.00050 0.00022
H19 0.00021 -0.00750 0.00330
H20 0.00045 0.00008 -0.00035
H21 -0.00002 0.00001 -0.00077
H22 0.00041 0.00007 -0.00181
H23 0.00019 0.00002 0.00000
H24 0.00006 -0.00041 0.00015
H25 0.00006 -0.00001 0.00023
H26 -0.00028 0.00006 -0.00048
H27 -0.00085 0.00037 -0.00030
Ca1 0.00005 0.00130 0.00139
Ca2 0.00233 -0.00046 -0.00037
Ca3 -0.00284 -0.00178 0.00075
Ca4 0.00087 0.00230 -0.00026
Ca5 -0.00018 -0.00136 -0.00069
Rb1 0.00033 -0.00004 -0.00027
Rb2 0.00181 -0.00293 -0.00232
Rb3 -0.00013 -0.00117 0.00102
Rb4 -0.00013 -0.00033 0.00103
Rb5 -0.00031 -0.00088 -0.00208
Rb6 0.00125 -0.00715 0.00343
Rb7 0.00138 0.00340 -0.00332
Rb8 -0.00014 -0.00062 0.00057
Rb9 -0.00030 -0.00040 0.00079
Sn1 0.00516 -0.05093 0.00395
Sn2 -0.04728 0.07779 -0.00201
Sn3 -0.00101 0.00109 0.00183
Sn4 0.00058 -0.00288 -0.00167

Sn2 moved by -0.00015 -0.00341 0.01461
H1 0.00050 0.00127 0.00206
H2 -0.00106 0.00262 0.00179
H3 -0.00033 0.00012 0.00003
H4 0.04518 -0.00624 0.06183
H5 0.00108 0.00090 -0.00045
H6 0.00070 0.00762 -0.00319
H7 -0.00132 -0.00037 0.00014
H8 -0.00125 -0.00884 0.00055
H9 -0.00036 0.00135 0.00258
H10 0.00024 -0.00022 -0.00023
H11 -0.00020 0.00008 0.00040
H12 -0.04560 -0.00566 0.07812
H13 0.00005 0.00015 -0.00076
H14 0.00040 -0.00097 -0.00037
H15 -0.00074 0.00043 -0.00059
H16 -0.00005 -0.00007 0.00062
H17 -0.00047 -0.00057 -0.00104
H18 0.00005 0.00047 -0.00029
H19 0.00018 -0.00759 0.00326
H20 0.00041 0.00002 -0.00077
H21 -0.00002 0.00015 -0.00122
H22 0.00029 -0.00030 -0.00217
H23 0.00030 0.00036 -0.00049
H24 0.00001 -0.00039 -0.00024
H25 0.00009 -0.00002 -0.00021
H26 -0.00025 0.00013 -0.00082
H27 -0.00092 0.00020 -0.00056
Ca1 0.00002 0.00122 0.00203
Ca2 0.00233 -0.00059 -0.00002
Ca3 -0.00284 -0.00133 0.00122
Ca4 0.00081 0.00215 0.00064
Ca5 -0.00015 -0.00131 0.00009
Rb1 0.00032 -0.00008 0.00031
Rb2 0.00007 0.00125 -0.00215
Rb3 -0.00070 -0.00223 -0.00028
Rb4 0.00024 -0.00328 0.00396
Rb5 0.00036 0.00207 0.00293
Rb6 0.00125 -0.00643 0.00317
Rb7 -0.00126 0.00449 0.00135
Rb8 -0.00014 -0.00061 0.00111
Rb9 -0.00030 -0.00029 0.00131
Sn1 0.00368 0.00005 0.00967
Sn2 0.00021 0.02157 -0.16290
Sn3 -0.00086 0.00124 0.00134
Sn4 0.00003 -0.00252 -0.00177

Sn2 moved by 0.00015 0.00341 -0.01461
H1 0.00040 0.00110 0.00193
H2 -0.00158 -0.00181 -0.00048
H3 -0.00033 0.00006 0.00086
H4 -0.04546 0.00602 -0.06349
H5 0.00108 0.00013 -0.00004
H6 0.00066 0.00763 -0.00317
H7 -0.00136 -0.00019 0.00011
H8 0.00059 0.00959 0.00102
H9 -0.00004 -0.00110 -0.00284
H10 0.00035 -0.00013 0.00006
H11 -0.00007 0.00023 0.00019
H12 0.04507 0.00610 -0.08005
H13 0.00006 0.00020 -0.00018
H14 0.00049 -0.00090 -0.00022
H15 -0.00073 0.00063 0.00008
H16 -0.00012 0.00013 0.00062
H17 -0.00057 0.00008 0.00071
H18 0.00006 0.00056 0.00060
H19 0.00021 -0.00757 0.00336
H20 0.00049 0.00013 0.00003
H21 -0.00004 -0.00004 -0.00037
H22 0.00037 -0.00043 -0.00183
H23 0.00024 -0.00024 0.00054
H24 0.00010 -0.00046 0.00046
H25 0.00002 -0.00003 0.00059
H26 -0.00032 -0.00001 -0.00018
H27 -0.00090 -0.00067 0.00004
Ca1 0.00009 0.00145 0.00089
Ca2 0.00230 -0.00042 -0.00078
Ca3 -0.00286 -0.00231 0.00040
Ca4 0.00091 0.00248 -0.00107
Ca5 -0.00020 -0.00139 -0.00131
Rb1 0.00034 -0.00012 -0.00073
Rb2 0.00012 -0.00090 0.00096
Rb3 -0.00078 0.00261 -0.00089
Rb4 0.00025 0.00435 -0.00607
Rb5 -0.00010 -0.00285 -0.00332
Rb6 0.00168 0.00683 -0.00236
Rb7 0.00129 -0.00158 -0.00305
Rb8 -0.00016 -0.00067 0.00001
Rb9 -0.00029 -0.00028 0.00051
Sn1 0.00202 -0.00289 -0.01330
Sn2 -0.00242 -0.02252 0.17031
Sn3 -0.00123 0.00062 0.00370
Sn4 0.00037 -0.00141 -0.00226

Sn3 moved by 0.01500 -0.00001 0.00001
H1 0.00084 0.00098 0.00244
H2 0.00012 0.00028 0.00226
H3 -0.00021 0.00003 0.00039
H4 0.00102 0.00007 -0.00034
H5 0.00143 -0.00656 0.00009
H6 -0.00006 0.00765 -0.00278
H7 0.12662 -0.00498 -0.01207
H8 0.00164 0.00005 -0.00144
H9 -0.00040 0.00026 -0.00011
H10 0.00028 -0.00021 -0.00035
H11 -0.00007 0.00023 -0.00021
H12 -0.00177 0.00017 0.00029
H13 0.00005 0.00024 -0.00080
H14 0.00014 -0.00077 -0.00083
H15 -0.00071 0.00061 -0.00056
H16 -0.00012 0.00008 0.00026
H17 -0.00052 -0.00020 -0.00049
H18 0.00000 0.00059 -0.00035
H19 0.00099 -0.00693 0.00300
H20 0.00041 0.00009 -0.00070
H21 -0.00001 0.00000 -0.00112
H22 0.01967 0.00044 0.01414
H23 0.00028 -0.00002 -0.00030
H24 0.00007 -0.00053 -0.00030
H25 0.00002 -0.00012 -0.00014
H26 -0.00025 0.00001 -0.00074
H27 -0.00048 0.00548 -0.00011
Ca1 0.00003 0.00147 0.00194
Ca2 0.00227 -0.00051 0.00016
Ca3 -0.00280 -0.00193 0.00142
Ca4 0.00090 0.00236 0.00036
Ca5 -0.00025 -0.00140 0.00013
Rb1 0.00002 -0.00046 -0.00002
Rb2 0.00002 -0.00019 -0.00048
Rb3 -0.00046 0.00028 -0.00035
Rb4 0.00028 0.00063 -0.00054
Rb5 0.00013 -0.00040 0.00017
Rb6 0.00399 0.00070 -0.00055
Rb7 0.00512 0.00288 0.00004
Rb8 0.00019 -0.00061 0.00073
Rb9 0.00825 0.00010 0.00022
Sn1 -0.00207 -0.00029 -0.00125
Sn2 -0.00053 -0.00081 0.00180
Sn3 -0.17388 0.00098 -0.00022
Sn4 0.00979 0.00021 -0.00271

Sn3 moved by -0.01500 0.00001 -0.00001
H1 0.00007 0.00138 0.00156
H2 -0.00277 0.00053 -0.00095
H3 -0.00044 0.00015 0.00051
H4 0.00108 -0.00016 0.00000
H5 0.00071 0.00758 -0.00054
H6 0.00141 0.00760 -0.00358
H7 -0.12122 0.00366 0.01072
H8 -0.00232 0.00067 0.00298
H9 -0.00001 0.00007 -0.00016
H10 0.00031 -0.00015 0.00019
H11 -0.00019 0.00008 0.00080
H12 -0.00177 0.00053 0.00047
H13 0.00006 0.00010 -0.00012
H14 0.00075 -0.00111 0.00023
H15 -0.00076 0.00044 0.00006
H16 -0.00005 -0.00002 0.00099
H17 -0.00052 -0.00029 0.00017
H18 0.00011 0.00044 0.00066
H19 -0.00058 -0.00823 0.00362
H20 0.00049 0.00006 -0.00003
H21 -0.00005 0.00011 -0.00046
H22 -0.01935 -0.00124 -0.01877
H23 0.00026 0.00014 0.00036
H24 0.00005 -0.00032 0.00054
H25 0.00009 0.00007 0.00052
H26 -0.00032 0.00011 -0.00025
H27 -0.00134 -0.00595 -0.00038
Ca1 0.00008 0.00120 0.00096
Ca2 0.00236 -0.00050 -0.00097
Ca3 -0.00290 -0.00171 0.00019
Ca4 0.00081 0.00227 -0.00081
Ca5 -0.00011 -0.00131 -0.00137
Rb1 0.00063 0.00025 -0.00042
Rb2 0.00016 0.00050 -0.00071
Rb3 -0.00101 0.00010 -0.00079
Rb4 0.00020 0.00033 -0.00138
Rb5 0.00013 -0.00034 -0.00054
Rb6 -0.00108 -0.00011 0.00129
Rb7 -0.00513 -0.00012 -0.00182
Rb8 -0.00049 -0.00067 0.00038
Rb9 -0.00887 -0.00054 0.00182
Sn1 0.00778 -0.00221 -0.00226
Sn2 -0.00108 -0.00090 0.00139
Sn3 0.16419 0.00197 0.00729
Sn4 -0.00939 -0.00445 -0.00136

Sn3 moved by -0.00454 0.01430 -0.00001
H1 -0.00013 0.00139 0.00140
H2 -0.00171 0.00044 0.00001
H3 -0.00034 0.00026 0.00001
H4 0.00115 0.00000 -0.00007
H5 0.00107 0.00202 -0.00130
H6 0.00145 0.01153 -0.00562
H7 -0.05139 0.00852 0.00385
H8 -0.00029 0.00044 -0.00014
H9 -0.00018 0.00034 -0.00003
H10 0.00029 -0.00018 -0.00012
H11 -0.00010 0.00017 0.00024
H12 -0.00185 0.00067 0.00056
H13 0.00011 0.00012 -0.00046
H14 0.00046 -0.00020 -0.00006
H15 -0.00074 0.00051 -0.00022
H16 -0.00010 0.00005 0.00060
H17 -0.00053 -0.00024 -0.00010
H18 -0.00008 0.00038 0.00065
H19 -0.00002 -0.00783 0.00397
H20 0.00047 0.00005 -0.00032
H21 -0.00004 0.00009 -0.00075
H22 -0.00431 0.00858 -0.00061
H23 0.00027 0.00005 0.00005
H24 0.00004 -0.00031 0.00022
H25 0.00010 0.00004 0.00032
H26 -0.00028 0.00010 -0.00052
H27 -0.00078 0.00401 -0.00176
Ca1 0.00004 0.00111 0.00151
Ca2 0.00232 -0.00047 -0.00038
Ca3 -0.00284 -0.00182 0.00082
Ca4 0.00086 0.00229 -0.00035
Ca5 -0.00019 -0.00132 -0.00085
Rb1 0.00025 0.00106 -0.00125
Rb2 0.00013 -0.00007 -0.00064
Rb3 -0.00079 0.00027 -0.00056
Rb4 0.00024 0.00060 -0.00099
Rb5 0.00011 -0.00041 -0.00029
Rb6 0.00058 -0.00030 -0.00020
Rb7 0.00015 0.00368 0.00095
Rb8 -0.00016 -0.00076 0.00057
Rb9 -0.00365 -0.00102 0.00290
Sn1 0.00403 0.00010 0.00003
Sn2 -0.00121 -0.00113 0.00177
Sn3 0.04934 -0.08725 -0.00090
Sn4 0.00826 0.05444 -0.00190

Sn3 moved by 0.00454 -0.01430 0.00001
H1 0.00104 0.00097 0.00261
H2 -0.00095 0.00035 0.00129
H3 -0.00031 -0.00007 0.00088
H4 0.00095 -0.00009 -0.00026
H5 0.00109 -0.00094 0.00082
H6 -0.00013 0.00366 -0.00069
H7 0.04916 -0.00837 -0.00379
H8 -0.00038 0.00025 0.00172
H9 -0.00023 0.00000 -0.00024
H10 0.00030 -0.00018 -0.00003
H11 -0.00016 0.00014 0.00036
H12 -0.00169 0.00002 0.00020
H13 0.00001 0.00023 -0.00046
H14 0.00044 -0.00170 -0.00052
H15 -0.00073 0.00055 -0.00028
H16 -0.00007 0.00001 0.00065
H17 -0.00052 -0.00026 -0.00022
H18 0.00019 0.00064 -0.00033
H19 0.00043 -0.00737 0.00267
H20 0.00042 0.00010 -0.00040
H21 -0.00002 0.00002 -0.00083
H22 0.00474 -0.00933 -0.00423
H23 0.00027 0.00007 0.00001
H24 0.00007 -0.00053 0.00002
H25 0.00001 -0.00008 0.00008
H26 -0.00029 0.00002 -0.00046
H27 -0.00102 -0.00439 0.00123
Ca1 0.00008 0.00155 0.00139
Ca2 0.00231 -0.00054 -0.00044
Ca3 -0.00285 -0.00182 0.00077
Ca4 0.00085 0.00233 -0.00011
Ca5 -0.00016 -0.00138 -0.00040
Rb1 0.00041 -0.00126 0.00085
Rb2 0.00006 0.00037 -0.00055
Rb3 -0.00067 0.00012 -0.00060
Rb4 0.00024 0.00036 -0.00093
Rb5 0.00015 -0.00033 -0.00008
Rb6 0.00232 0.00081 0.00098
Rb7 -0.00006 -0.00079 -0.00266
Rb8 -0.00013 -0.00052 0.00055
Rb9 0.00296 0.00042 -0.00107
Sn1 0.00169 -0.00254 -0.00367
Sn2 -0.00039 -0.00059 0.00141
Sn3 -0.05195 0.08579 0.00719
Sn4 -0.00746 -0.05573 -0.00241

Sn3 moved by -0.00015 -0.00341 0.01461
H1 0.00102 0.00105 0.00186
H2 -0.00135 0.00075 0.00105
H3 -0.00023 0.00002 0.00107
H4 0.00102 -0.00025 -0.00007
H5 0.00073 0.00566 0.00133
H6 0.00054 0.00386 -0.00158
H7 -0.02309 -0.00229 0.01595
H8 -0.00070 -0.00118 0.00135
H9 -0.00034 0.00005 -0.00094
H10 0.00027 -0.00021 -0.00045
H11 -0.00017 0.00020 -0.00034
H12 -0.00171 -0.00063 0.00015
H13 0.00010 0.00039 -0.00101
H14 0.00024 -0.00143 0.00029
H15 -0.00073 0.00066 -0.00079
H16 -0.00005 0.00007 0.00003
H17 -0.00051 -0.00019 -0.00084
H18 0.00023 0.00135 -0.00020
H19 0.00013 -0.00612 0.00285
H20 0.00044 0.00010 -0.00108
H21 -0.00001 -0.00006 -0.00145
H22 0.02948 0.00894 0.09992
H23 0.00027 -0.00006 -0.00056
H24 0.00019 -0.00077 -0.00073
H25 -0.00032 -0.00040 -0.00077
H26 -0.00022 -0.00013 -0.00077
H27 -0.00033 0.00314 0.00139
Ca1 0.00005 0.00195 0.00193
Ca2 0.00227 -0.00058 0.00043
Ca3 -0.00281 -0.00199 0.00183
Ca4 0.00088 0.00247 0.00098
Ca5 -0.00028 -0.00159 0.00083
Rb1 0.00004 -0.00252 0.00120
Rb2 0.00000 -0.00012 -0.00017
Rb3 -0.00067 0.00023 0.00037
Rb4 0.00027 0.00044 -0.00008
Rb5 0.00019 -0.00036 0.00067
Rb6 0.00169 -0.00160 0.00156
Rb7 0.00102 0.00373 0.00042
Rb8 -0.00002 -0.00007 -0.00013
Rb9 -0.00130 0.00329 0.00190
Sn1 0.00162 0.00047 0.00007
Sn2 0.00000 0.00012 0.00059
Sn3 -0.00337 0.01573 -0.13466
Sn4 -0.00446 -0.03213 0.00663

Sn3 moved by 0.00015 0.00341 -0.01461
H1 -0.00011 0.00131 0.00213
H2 -0.00131 0.00002 0.00022
H3 -0.00043 0.00017 -0.00016
H4 0.00109 0.00017 -0.00027
H5 0.00145 -0.00462 -0.00186
H6 0.00082 0.01131 -0.00477
H7 0.01973 0.00174 -0.01525
H8 0.00003 0.00195 0.00023
H9 -0.00006 0.00029 0.00069
H10 0.00032 -0.00015 0.00032
H11 -0.00009 0.00011 0.00096
H12 -0.00183 0.00136 0.00062
H13 0.00002 -0.00004 0.00011
H14 0.00065 -0.00046 -0.00087
H15 -0.00075 0.00039 0.00031
H16 -0.00012 -0.00001 0.00124
H17 -0.00053 -0.00031 0.00054
H18 -0.00012 -0.00032 0.00055
H19 0.00027 -0.00901 0.00379
H20 0.00046 0.00005 0.00038
H21 -0.00004 0.00018 -0.00010
H22 -0.02707 -0.00875 -0.09729
H23 0.00026 0.00018 0.00065
H24 -0.00007 -0.00007 0.00099
H25 0.00044 0.00036 0.00119
H26 -0.00035 0.00025 -0.00020
H27 -0.00151 -0.00365 -0.00196
Ca1 0.00007 0.00071 0.00094
Ca2 0.00237 -0.00043 -0.00128
Ca3 -0.00289 -0.00165 -0.00026
Ca4 0.00084 0.00216 -0.00147
Ca5 -0.00007 -0.00111 -0.00212
Rb1 0.00062 0.00230 -0.00161
Rb2 0.00018 0.00043 -0.00103
Rb3 -0.00080 0.00015 -0.00155
Rb4 0.00021 0.00052 -0.00186
Rb5 0.00007 -0.00038 -0.00107
Rb6 0.00124 0.00217 -0.00075
Rb7 -0.00095 -0.00087 -0.00205
Rb8 -0.00027 -0.00121 0.00123
Rb9 0.00066 -0.00384 -0.00006
Sn1 0.00417 -0.00300 -0.00375
Sn2 -0.00163 -0.00187 0.00262
Sn3 0.00022 -0.01493 0.13241
Sn4 0.00485 0.02841 -0.01047

Sn4 moved by 0.01500 -0.00001 0.00001
H1 0.00029 0.00141 0.00172
H2 -0.00146 0.00035 0.00060
H3 -0.00086 0.00015 0.00061
H4 0.00124 -0.00037 0.00041
H5 0.07817 -0.01078 -0.06313
H6 0.00149 0.00865 -0.00324
H7 0.00022 -0.00840 0.00089
H8 -0.00044 0.00023 0.00091
H9 -0.00017 0.00026 -0.00029
H10 0.00031 -0.00018 -0.00008
H11 -0.00014 0.00015 0.00031
H12 -0.00168 0.00066 -0.00006
H13 0.00005 0.00017 -0.00043
H14 0.00069 -0.00163 0.00012
H15 -0.00074 0.00052 -0.00024
H16 -0.00008 0.00003 0.00064
H17 -0.00051 -0.00025 -0.00014
H18 0.00022 0.00051 0.00030
H19 -0.00035 -0.00823 0.00354
H20 0.00046 0.00007 -0.00035
H21 -0.00004 0.00006 -0.00078
H22 0.00059 -0.00109 -0.00140
H23 0.00028 0.00006 0.00004
H24 0.00007 -0.00042 0.00015
H25 0.00003 0.00001 0.00018
H26 -0.00032 0.00007 -0.00049
H27 0.05899 0.00646 0.06872
Ca1 0.00008 0.00134 0.00145
Ca2 0.00233 -0.00049 -0.00040
Ca3 -0.00285 -0.00182 0.00078
Ca4 0.00084 0.00231 -0.00025
Ca5 -0.00016 -0.00137 -0.00067
Rb1 0.00059 -0.00015 -0.00005
Rb2 0.00024 0.00011 -0.00074
Rb3 -0.00075 0.00023 -0.00055
Rb4 0.00027 0.00048 -0.00099
Rb5 0.00016 -0.00038 -0.00020
Rb6 0.01273 0.00024 0.00113
Rb7 -0.00064 0.00226 -0.00109
Rb8 -0.00115 -0.00083 -0.00029
Rb9 0.00164 -0.00011 0.00063
Sn1 0.00306 -0.00087 -0.00227
Sn2 0.00020 -0.00094 0.00141
Sn3 0.00855 0.01230 0.00048
Sn4 -0.16144 -0.00077 -0.00690

Sn4 moved by -0.01500 0.00001 -0.00001
H1 0.00060 0.00098 0.00228
H2 -0.00119 0.00044 0.00071
H3 0.00020 0.00004 0.00030
H4 0.00085 0.00029 -0.00075
H5 -0.07912 0.01283 0.06635
H6 -0.00013 0.00660 -0.00311
H7 -0.00286 0.00784 -0.00064
H8 -0.00023 0.00048 0.00068
H9 -0.00024 0.00008 0.00002
H10 0.00029 -0.00018 -0.00007
H11 -0.00012 0.00016 0.00029
H12 -0.00185 0.00005 0.00082
H13 0.00006 0.00018 -0.00049
H14 0.00020 -0.00025 -0.00071
H15 -0.00073 0.00054 -0.00026
H16 -0.00009 0.00003 0.00061
H17 -0.00053 -0.00025 -0.00018
H18 -0.00010 0.00053 0.00002
H19 0.00075 -0.00692 0.00309
H20 0.00044 0.00008 -0.00037
H21 -0.00001 0.00005 -0.00080
H22 0.00007 0.00036 -0.00259
H23 0.00026 0.00006 0.00002
H24 0.00005 -0.00043 0.00008
H25 0.00008 -0.00005 0.00021
H26 -0.00025 0.00005 -0.00048
H27 -0.05946 -0.00645 -0.06620
Ca1 0.00004 0.00133 0.00143
Ca2 0.00231 -0.00052 -0.00043
Ca3 -0.00284 -0.00182 0.00082
Ca4 0.00087 0.00232 -0.00021
Ca5 -0.00019 -0.00134 -0.00058
Rb1 0.00006 -0.00006 -0.00038
Rb2 -0.00005 0.00020 -0.00046
Rb3 -0.00072 0.00015 -0.00061
Rb4 0.00022 0.00049 -0.00093
Rb5 0.00010 -0.00037 -0.00018
Rb6 -0.00980 0.00013 -0.00066
Rb7 0.00070 0.00054 -0.00058
Rb8 0.00085 -0.00045 0.00137
Rb9 -0.00223 -0.00048 0.00123
Sn1 0.00265 -0.00160 -0.00139
Sn2 -0.00181 -0.00078 0.00178
Sn3 -0.01064 -0.01021 0.00454
Sn4 0.16358 -0.00465 -0.00357

Sn4 moved by -0.00454 0.01430 -0.00001
H1 0.00039 0.00301 0.00343
H2 -0.00149 0.00048 0.00045
H3 -0.00021 0.00005 0.00018
H4 0.00098 -0.00028 -0.00022
H5 -0.03705 0.01481 0.03593
H6 0.00074 0.00794 -0.00291
H7 -0.00084 0.00248 0.00062
H8 -0.00022 0.00002 0.00041
H9 -0.00026 0.00020 -0.00023
H10 0.00029 -0.00018 -0.00015
H11 -0.00014 0.00019 0.00022
H12 -0.00177 -0.00023 0.00055
H13 0.00007 0.00015 -0.00053
H14 0.00037 -0.00081 -0.00078
H15 -0.00074 0.00053 -0.00029
H16 -0.00008 0.00005 0.00055
H17 -0.00052 -0.00026 -0.00016
H18 0.00014 0.00053 0.00028
H19 0.00074 -0.00697 0.00334
H20 0.00045 0.00007 -0.00040
H21 -0.00002 0.00007 -0.00083
H22 0.00091 0.00405 -0.00143
H23 0.00027 0.00004 -0.00004
H24 0.00005 -0.00037 0.00009
H25 0.00009 0.00000 0.00023
H26 -0.00026 0.00007 -0.00056
H27 -0.01233 0.00596 -0.00818
Ca1 0.00004 0.00123 0.00163
Ca2 0.00232 -0.00050 -0.00030
Ca3 -0.00284 -0.00184 0.00089
Ca4 0.00087 0.00232 -0.00017
Ca5 -0.00019 -0.00133 -0.00056
Rb1 0.00037 0.00009 -0.00019
Rb2 0.00002 0.00002 -0.00116
Rb3 -0.00071 0.00016 -0.00037
Rb4 0.00024 0.00050 -0.00081
Rb5 0.00013 -0.00038 -0.00016
Rb6 -0.00190 -0.00119 0.00299
Rb7 0.00075 0.01106 -0.00415
Rb8 0.00007 -0.00018 0.00219
Rb9 -0.00056 -0.00032 -0.00031
Sn1 0.00281 -0.00130 -0.00153
Sn2 -0.00095 0.00014 0.00132
Sn3 -0.00183 0.05202 -0.01320
Sn4 0.05182 -0.09210 -0.01566

Sn4 moved by 0.00454 -0.01430 0.00001
H1 0.00051 -0.00057 0.00061
H2 -0.00116 0.00031 0.00087
H3 -0.00045 0.00013 0.00074
H4 0.00112 0.00019 -0.00011
H5 0.03872 -0.01447 -0.03593
H6 0.00062 0.00730 -0.00345
H7 -0.00182 -0.00309 -0.00036
H8 -0.00046 0.00069 0.00119
H9 -0.00014 0.00013 -0.00005
H10 0.00030 -0.00017 0.00000
H11 -0.00012 0.00012 0.00039
H12 -0.00177 0.00092 0.00022
H13 0.00004 0.00020 -0.00039
H14 0.00052 -0.00107 0.00018
H15 -0.00074 0.00053 -0.00021
H16 -0.00009 0.00000 0.00070
H17 -0.00052 -0.00024 -0.00016
H18 -0.00002 0.00051 0.00004
H19 -0.00033 -0.00818 0.00329
H20 0.00045 0.00008 -0.00033
H21 -0.00003 0.00004 -0.00075
H22 -0.00025 -0.00489 -0.00255
H23 0.00027 0.00008 0.00010
H24 0.00007 -0.00047 0.00014
H25 0.00003 -0.00005 0.00016
H26 -0.00030 0.00005 -0.00041
H27 0.00990 -0.00651 0.00692
Ca1 0.00008 0.00144 0.00126
Ca2 0.00232 -0.00051 -0.00053
Ca3 -0.00286 -0.00180 0.00071
Ca4 0.00084 0.00231 -0.00028
Ca5 -0.00016 -0.00137 -0.00068
Rb1 0.00028 -0.00031 -0.00023
Rb2 0.00017 0.00028 -0.00002
Rb3 -0.00076 0.00023 -0.00079
Rb4 0.00024 0.00046 -0.00111
Rb5 0.00013 -0.00036 -0.00021
Rb6 0.00493 0.00173 -0.00224
Rb7 -0.00063 -0.00792 0.00233
Rb8 -0.00037 -0.00111 -0.00110
Rb9 -0.00001 -0.00022 0.00214
Sn1 0.00290 -0.00120 -0.00214
Sn2 -0.00065 -0.00184 0.00184
Sn3 -0.00056 -0.05275 0.01874
Sn4 -0.05020 0.09136 0.01147

Sn4 moved by -0.00015 -0.00341 0.01461
H1 0.00027 0.00097 0.00242
H2 -0.00131 0.00024 0.00061
H3 -0.00047 0.00004 -0.00038
H4 0.00098 0.00027 -0.00046
H5 -0.04565 0.00921 0.05796
H6 0.00087 0.00781 -0.00279
H7 -0.00192 0.00174 0.00046
H8 -0.00034 0.00046 0.00074
H9 -0.00019 0.00005 -0.00060
H10 0.00030 -0.00025 -0.00042
H11 -0.00014 0.00015 -0.00007
H12 -0.00169 0.00069 0.00006
H13 0.00002 0.00011 -0.00079
H14 0.00066 -0.00058 -0.00058
H15 -0.00070 0.00056 -0.00049
H16 -0.00008 0.00002 0.00029
H17 -0.00051 -0.00022 -0.00052
H18 0.00002 0.00038 -0.00019
H19 -0.00012 -0.00836 0.00281
H20 0.00038 0.00013 -0.00056
H21 -0.00003 0.00011 -0.00114
H22 0.00084 -0.00879 0.00043
H23 0.00028 0.00004 -0.00035
H24 0.00002 -0.00027 -0.00021
H25 0.00013 0.00014 -0.00014
H26 -0.00027 0.00011 -0.00094
H27 0.04811 0.00764 0.08151
Ca1 0.00004 0.00120 0.00225
Ca2 0.00230 -0.00043 0.00020
Ca3 -0.00281 -0.00178 0.00129
Ca4 0.00084 0.00220 0.00032
Ca5 -0.00016 -0.00144 -0.00020
Rb1 0.00039 0.00032 0.00010
Rb2 0.00008 0.00018 -0.00001
Rb3 -0.00074 0.00018 -0.00024
Rb4 0.00024 0.00046 -0.00055
Rb5 0.00015 -0.00033 0.00027
Rb6 0.00201 0.00398 0.00296
Rb7 -0.00029 -0.00483 -0.00040
Rb8 -0.00012 0.00110 0.00638
Rb9 -0.00044 -0.00285 0.00291
Sn1 0.00285 -0.00105 -0.00221
Sn2 -0.00081 -0.00143 0.00184
Sn3 -0.00236 -0.01241 0.01499
Sn4 -0.00065 0.00451 -0.16655

Sn4 moved by 0.00015 0.00341 -0.01461
H1 0.00062 0.00141 0.00158
H2 -0.00135 0.00055 0.00070
H3 -0.00019 0.00014 0.00128
H4 0.00112 -0.00035 0.00012
H5 0.04599 -0.00744 -0.05785
H6 0.00049 0.00745 -0.00358
H7 -0.00075 -0.00229 -0.00019
H8 -0.00035 0.00024 0.00086
H9 -0.00022 0.00029 0.00032
H10 0.00030 -0.00011 0.00027
H11 -0.00012 0.00017 0.00068
H12 -0.00185 0.00001 0.00069
H13 0.00009 0.00024 -0.00013
H14 0.00023 -0.00131 -0.00003
H15 -0.00077 0.00050 -0.00001
H16 -0.00009 0.00003 0.00096
H17 -0.00054 -0.00028 0.00020
H18 0.00010 0.00065 0.00051
H19 0.00052 -0.00680 0.00383
H20 0.00052 0.00002 -0.00017
H21 -0.00003 0.00001 -0.00044
H22 -0.00014 0.00791 -0.00435
H23 0.00026 0.00008 0.00042
H24 0.00010 -0.00057 0.00045
H25 -0.00002 -0.00019 0.00053
H26 -0.00030 0.00001 -0.00004
H27 -0.04710 -0.00724 -0.07984
Ca1 0.00007 0.00147 0.00063
Ca2 0.00233 -0.00058 -0.00103
Ca3 -0.00288 -0.00186 0.00030
Ca4 0.00087 0.00243 -0.00078
Ca5 -0.00020 -0.00127 -0.00105
Rb1 0.00027 -0.00052 -0.00052
Rb2 0.00010 0.00012 -0.00119
Rb3 -0.00073 0.00020 -0.00092
Rb4 0.00024 0.00050 -0.00137
Rb5 0.00011 -0.00041 -0.00065
Rb6 0.00091 -0.00351 -0.00213
Rb7 0.00037 0.00778 -0.00128
Rb8 -0.00018 -0.00230 -0.00512
Rb9 -0.00017 0.00226 -0.00107
Sn1 0.00287 -0.00141 -0.00145
Sn2 -0.00079 -0.00030 0.00134
Sn3 0.00025 0.01431 -0.01008
Sn4 0.00003 -0.01006 0.15957
```

### The modes' shifts

Each relaxed mode's eigenvector was applied to the two cells' dynamical matrices, which gives its frequency in each to first order and keeps the modes paired. The bulk modulus from the two cells is 0.3194/0.02400 = 13.3 GPa. For the highest mode the slope is (4226.38 − 4237.93)/0.3194 = -36.19 cm⁻¹ per GPa, and its Grüneisen parameter, the modulus times the slope over the frequency, is 13.3 × -36.19/4233.1 = -0.11. An error bar is half the difference between the slopes from squeezing and from stretching, so it holds both the noise and the curvature.

| cm⁻¹ | Symmetry | Squeezed | Stretched | Slope (cm⁻¹ per GPa) | Grüneisen parameter | Kinetic energy and motion |
| --- | --- | --- | --- | --- | --- | --- |
| 24.15 | A | 24.57 | 23.78 | 2.47 ± 0.14 | 1.36 | Rb 75%, Sn 21% |
| 27.01 | A | 27.79 | 26.50 | 4.03 ± 0.76 | 1.99 | Rb 49%, Ca 25%, Sn 24% |
| 27.89 | A | 28.27 | 28.00 | 0.83 ± 1.53 | 0.40 | Rb 64%, Sn 28% |
| 29.03 | A | 29.63 | 28.53 | 3.45 ± 0.22 | 1.58 | Sn 47%, Rb 37% |
| 30.18 | A | 30.79 | 29.69 | 3.45 ± 0.28 | 1.52 | Sn 47%, Rb 47% |
| 33.80 | A | 33.99 | 33.73 | 0.79 ± 0.38 | 0.31 | Rb 67%, Sn 30% |
| 35.66 | A | 36.63 | 34.84 | 5.62 ± 0.35 | 2.10 | Rb 57%, Sn 39% |
| 41.52 | A | 42.17 | 40.94 | 3.86 ± 0.16 | 1.24 | Rb 70%, Sn 26% |
| 44.39 | A | 45.37 | 43.59 | 5.57 ± 0.46 | 1.67 | Rb 72%, Sn 22% |
| 45.20 | A | 46.12 | 44.53 | 4.98 ± 0.66 | 1.47 | Rb 51%, Sn 42% |
| 47.26 | A | 48.23 | 46.35 | 5.87 ± 0.08 | 1.65 | Rb 49%, Sn 49% |
| 48.25 | A | 49.54 | 47.06 | 7.76 ± 0.12 | 2.14 | Rb 50%, Sn 45% |
| 52.00 | A | 53.25 | 50.83 | 7.57 ± 0.06 | 1.94 | Rb 84% |
| 52.69 | A | 53.99 | 51.48 | 7.87 ± 0.12 | 1.99 | Rb 72%, Sn 23% |
| 54.91 | A | 55.81 | 54.19 | 5.07 ± 0.44 | 1.23 | Rb 76%, Sn 18% |
| 57.10 | A | 58.26 | 56.15 | 6.60 ± 0.57 | 1.54 | Rb 70%, Sn 25% |
| 57.66 | A | 59.38 | 56.05 | 10.42 ± 0.12 | 2.40 | Rb 63%, Sn 29% |
| 60.79 | A | 62.09 | 59.62 | 7.72 ± 0.24 | 1.69 | Rb 76%, Sn 16% |
| 61.02 | A | 61.95 | 60.15 | 5.63 ± 0.05 | 1.23 | Rb 71%, Sn 23% |
| 63.23 | A | 64.55 | 61.99 | 8.03 ± 0.09 | 1.69 | Rb 73%, Sn 23% |
| 68.11 | A | 69.36 | 66.92 | 7.64 ± 0.06 | 1.49 | Rb 71%, Sn 26% |
| 69.55 | A | 71.00 | 68.19 | 8.81 ± 0.06 | 1.69 | Rb 73%, Sn 20% |
| 70.19 | A | 71.31 | 69.13 | 6.83 ± 0.03 | 1.29 | Rb 83% |
| 71.52 | A | 72.97 | 70.17 | 8.76 ± 0.18 | 1.63 | Rb 78%, Sn 17% |
| 72.65 | A | 74.52 | 70.91 | 11.32 ± 0.16 | 2.07 | Rb 68%, Sn 29% |
| 73.14 | A | 74.56 | 71.80 | 8.66 ± 0.05 | 1.57 | Rb 79%, Sn 16% |
| 76.16 | A | 77.96 | 74.53 | 10.76 ± 0.32 | 1.88 | Rb 75%, Sn 16% |
| 77.41 | A | 80.65 | 74.29 | 19.93 ± 0.03 | 3.43 | Rb 67%, Sn 30% |
| 80.25 | A | 81.49 | 79.06 | 7.59 ± 0.04 | 1.26 | Rb 77%, Ca 16% |
| 81.59 | A | 83.13 | 80.16 | 9.31 ± 0.17 | 1.52 | Rb 68%, Ca 18% |
| 83.47 | A | 84.96 | 82.07 | 9.03 ± 0.06 | 1.44 | Rb 82% |
| 85.96 | A | 86.85 | 85.16 | 5.29 ± 0.20 | 0.82 | Rb 66%, Ca 24% |
| 86.77 | A | 88.51 | 85.09 | 10.68 ± 0.04 | 1.64 | Rb 58%, Sn 34% |
| 88.11 | A | 89.37 | 86.88 | 7.77 ± 0.06 | 1.17 | Rb 84% |
| 89.45 | A | 90.86 | 88.07 | 8.75 ± 0.08 | 1.30 | Rb 65%, Sn 26% |
| 93.60 | A | 95.26 | 92.00 | 10.23 ± 0.06 | 1.45 | Rb 74%, Sn 24% |
| 97.40 | A | 100.83 | 96.02 | 15.07 ± 6.11 | 2.06 | H 80%; shifts H₂ groups |
| 112.50 | A | 111.86 | 113.26 | -4.37 ± 0.44 | -0.52 | Ca 83% |
| 116.66 | A | 118.29 | 115.16 | 9.80 ± 0.21 | 1.12 | Ca 58%, Rb 37% |
| 135.14 | A | 135.57 | 134.74 | 2.59 ± 0.05 | 0.26 | Ca 94% |
| 138.88 | A | 139.86 | 137.93 | 6.04 ± 0.06 | 0.58 | Sn 94% |
| 140.47 | A | 140.86 | 140.11 | 2.35 ± 0.08 | 0.22 | Ca 90% |
| 146.38 | A | 147.32 | 145.47 | 5.78 ± 0.03 | 0.53 | Ca 91% |
| 149.24 | A | 150.87 | 147.89 | 9.35 ± 0.71 | 0.83 | Sn 89% |
| 154.86 | A | 155.55 | 154.21 | 4.21 ± 0.01 | 0.36 | Ca 91% |
| 161.63 | A | 162.67 | 160.64 | 6.36 ± 0.03 | 0.52 | Ca 92% |
| 176.11 | A | 179.77 | 177.91 | 5.82 ± 16.98 | 0.44 | H 88%; shifts H₂ groups |
| 177.29 | A | 178.19 | 176.52 | 5.24 ± 0.26 | 0.39 | Ca 93% |
| 195.76 | A | 201.69 | 191.76 | 31.09 ± 5.37 | 2.11 | H 93%; shifts H₂ groups |
| 201.08 | A | 202.28 | 199.95 | 7.29 ± 0.07 | 0.48 | Ca 93% |
| 204.79 | A | 210.66 | 199.29 | 35.60 ± 0.44 | 2.31 | H 92% |
| 207.21 | A | 208.49 | 205.97 | 7.90 ± 0.03 | 0.51 | Ca 93% |
| 215.13 | A | 216.32 | 213.96 | 7.37 ± 0.10 | 0.46 | Ca 96% |
| 220.98 | A | 230.93 | 212.63 | 57.32 ± 3.81 | 3.45 | H 98%; shifts H₂ groups |
| 228.32 | A | 236.25 | 221.46 | 46.31 ± 2.34 | 2.70 | H 95% |
| 231.62 | A | 233.16 | 230.12 | 9.54 ± 0.06 | 0.55 | Ca 90% |
| 254.23 | A | 255.62 | 252.85 | 8.70 ± 0.16 | 0.46 | Ca 95% |
| 291.20 | A | 300.57 | 282.47 | 56.69 ± 0.80 | 2.59 | H 99%; shifts H₂ groups |
| 299.71 | A | 305.31 | 295.06 | 32.10 ± 2.29 | 1.43 | H 99%; shifts H₂ groups |
| 314.80 | A | 324.94 | 305.46 | 61.00 ± 1.17 | 2.58 | H 99% |
| 326.25 | A | 331.43 | 321.36 | 31.56 ± 0.26 | 1.29 | H 88% |
| 369.64 | A | 376.01 | 363.37 | 39.57 ± 0.56 | 1.42 | H 100% |
| 400.97 | A | 405.80 | 396.39 | 29.47 ± 0.15 | 0.98 | H 95% |
| 412.11 | A | 418.53 | 406.02 | 39.17 ± 0.20 | 1.26 | H 100% |
| 415.33 | A | 420.13 | 411.09 | 28.30 ± 1.13 | 0.91 | H 100% |
| 421.60 | A | 426.17 | 417.38 | 27.52 ± 0.49 | 0.87 | H 98% |
| 425.73 | A | 430.38 | 421.54 | 27.68 ± 0.82 | 0.87 | H 98% |
| 450.21 | A | 460.78 | 451.11 | 30.27 ± 35.29 | 0.89 | H 100%; turns H₂ groups |
| 457.77 | A | 464.83 | 455.02 | 30.73 ± 12.87 | 0.89 | H 99% |
| 464.00 | A | 476.01 | 455.96 | 62.78 ± 11.11 | 1.80 | H 99% |
| 469.43 | A | 476.88 | 463.67 | 41.35 ± 4.42 | 1.17 | H 98% |
| 488.35 | A | 494.24 | 483.44 | 33.82 ± 2.34 | 0.92 | H 99% |
| 490.69 | A | 497.97 | 486.45 | 36.09 ± 8.79 | 0.98 | H 99% |
| 505.76 | A | 511.49 | 500.98 | 32.92 ± 2.30 | 0.87 | H 99% |
| 511.88 | A | 517.44 | 506.84 | 33.19 ± 0.93 | 0.86 | H 99% |
| 528.48 | A | 536.40 | 523.49 | 40.42 ± 8.35 | 1.02 | H 99% |
| 535.20 | A | 550.47 | 533.66 | 52.64 ± 41.93 | 1.31 | H 99% |
| 549.77 | A | 555.04 | 545.25 | 30.66 ± 1.71 | 0.74 | H 99% |
| 562.76 | A | 570.38 | 559.04 | 35.50 ± 11.43 | 0.84 | H 99% |
| 564.45 | A | 569.57 | 559.50 | 31.53 ± 0.12 | 0.74 | H 97% |
| 569.31 | A | 572.95 | 565.83 | 22.31 ± 0.01 | 0.52 | H 99% |
| 573.59 | A | 577.97 | 569.56 | 26.31 ± 0.54 | 0.61 | H 98% |
| 581.97 | A | 586.02 | 578.36 | 24.00 ± 0.86 | 0.55 | H 99% |
| 586.17 | A | 590.22 | 582.51 | 24.14 ± 0.75 | 0.55 | H 98% |
| 598.84 | A | 602.06 | 595.74 | 19.78 ± 0.06 | 0.44 | H 99% |
| 614.13 | A | 617.41 | 610.95 | 20.23 ± 0.11 | 0.44 | H 99% |
| 616.57 | A | 628.82 | 605.92 | 71.70 ± 3.49 | 1.55 | H 100%; turns H₂ groups |
| 630.05 | A | 634.34 | 625.92 | 26.36 ± 0.08 | 0.56 | H 99% |
| 636.03 | A | 640.84 | 631.26 | 30.01 ± 0.52 | 0.63 | H 98% |
| 685.63 | A | 689.14 | 682.24 | 21.63 ± 0.07 | 0.42 | H 98% |
| 696.89 | A | 702.82 | 691.10 | 36.67 ± 0.34 | 0.70 | H 98% |
| 713.34 | A | 721.20 | 705.61 | 48.82 ± 0.65 | 0.91 | H 99% |
| 741.37 | A | 746.12 | 736.67 | 29.60 ± 0.43 | 0.53 | H 99% |
| 745.68 | A | 749.61 | 741.84 | 24.33 ± 0.26 | 0.43 | H 99% |
| 755.21 | A | 757.65 | 752.87 | 14.96 ± 0.02 | 0.26 | H 99% |
| 757.22 | A | 760.63 | 753.97 | 20.87 ± 0.10 | 0.37 | H 99% |
| 762.45 | A | 765.31 | 759.65 | 17.72 ± 0.18 | 0.31 | H 99% |
| 771.66 | A | 773.39 | 770.06 | 10.43 ± 0.23 | 0.18 | H 99% |
| 775.04 | A | 779.29 | 770.81 | 26.55 ± 0.48 | 0.46 | H 99% |
| 788.10 | A | 791.32 | 784.99 | 19.82 ± 0.09 | 0.33 | H 99% |
| 792.49 | A | 797.90 | 787.07 | 33.92 ± 0.75 | 0.57 | H 100% |
| 793.36 | A | 797.63 | 789.12 | 26.63 ± 0.49 | 0.45 | H 99% |
| 806.28 | A | 810.52 | 802.03 | 26.60 ± 0.59 | 0.44 | H 99% |
| 818.91 | A | 822.60 | 815.21 | 23.14 ± 0.54 | 0.38 | H 98% |
| 831.01 | A | 835.04 | 826.96 | 25.31 ± 0.61 | 0.41 | H 100% |
| 838.96 | A | 843.74 | 834.20 | 29.88 ± 0.61 | 0.47 | H 99% |
| 863.77 | A | 868.58 | 858.99 | 30.03 ± 0.59 | 0.46 | H 98% |
| 880.15 | A | 885.86 | 874.48 | 35.66 ± 0.61 | 0.54 | H 99% |
| 886.35 | A | 891.26 | 881.47 | 30.64 ± 0.57 | 0.46 | H 100% |
| 908.33 | A | 913.54 | 903.12 | 32.64 ± 0.69 | 0.48 | H 99% |
| 922.13 | A | 927.79 | 916.45 | 35.52 ± 0.86 | 0.51 | H 99% |
| 948.45 | A | 952.98 | 943.90 | 28.44 ± 0.68 | 0.40 | H 99% |
| 954.81 | A | 959.35 | 950.28 | 28.40 ± 0.61 | 0.40 | H 99% |
| 975.82 | A | 978.95 | 972.63 | 19.77 ± 0.60 | 0.27 | H 99% |
| 1012.74 | A | 1017.98 | 1007.49 | 32.84 ± 0.74 | 0.43 | H 99% |
| 1035.95 | A | 1042.71 | 1029.21 | 42.25 ± 0.86 | 0.54 | H 99% |
| 1069.37 | A | 1074.42 | 1064.27 | 31.78 ± 0.79 | 0.40 | H 99% |
| 1119.03 | A | 1125.19 | 1112.69 | 39.15 ± 1.38 | 0.47 | H 99% |
| 1121.93 | A | 1125.82 | 1117.99 | 24.52 ± 0.69 | 0.29 | H 99% |
| 1189.19 | A | 1192.09 | 1186.24 | 18.31 ± 0.55 | 0.20 | H 99% |
| 1207.06 | A | 1213.03 | 1200.96 | 37.78 ± 1.20 | 0.42 | H 100% |
| 1251.30 | A | 1257.21 | 1245.25 | 37.46 ± 1.23 | 0.40 | H 99% |
| 1488.68 | A | 1488.06 | 1487.86 | 0.60 ± 4.55 | 0.01 | H 99%; stretches Sn–H |
| 1499.04 | A | 1500.49 | 1497.50 | 9.34 ± 0.49 | 0.08 | H 99%; stretches Sn–H |
| 1520.78 | A | 1522.79 | 1518.56 | 13.24 ± 0.97 | 0.12 | H 99%; stretches Sn–H |
| 1550.18 | A | 1554.48 | 1545.78 | 27.23 ± 0.88 | 0.23 | H 99%; stretches Sn–H |
| 1557.58 | A | 1560.76 | 1554.23 | 20.44 ± 0.94 | 0.17 | H 99%; stretches Sn–H |
| 1580.58 | A | 1586.32 | 1574.86 | 35.88 ± 0.71 | 0.30 | H 99%; stretches Sn–H |
| 1588.87 | A | 1590.56 | 1586.80 | 11.77 ± 1.42 | 0.10 | H 99%; stretches Sn–H |
| 1617.92 | A | 1618.74 | 1616.54 | 6.86 ± 1.89 | 0.06 | H 99%; stretches Sn–H |
| 4214.37 | A | 4202.19 | 4217.39 | -47.59 ± 27.66 | -0.15 | H 100%; stretches H–H |
| 4233.12 | A | 4226.38 | 4237.93 | -36.19 ± 5.28 | -0.11 | H 100%; stretches H–H |

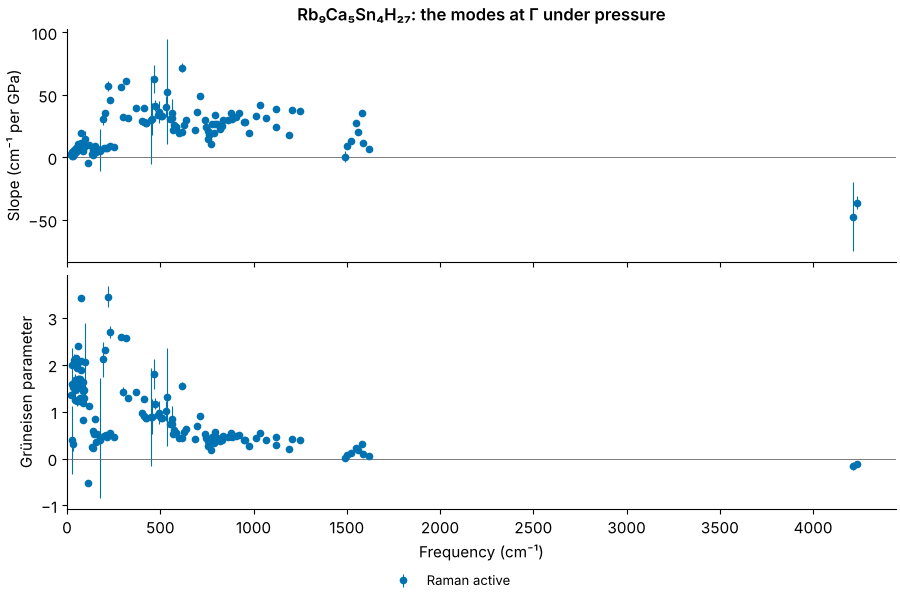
The slope with pressure (top) and the Grüneisen parameter (bottom) of each mode at Γ of polymorph S10 of Rb9Ca5Sn4H27. An error bar is half the difference between the slopes from squeezing and from stretching.

The error bars are numerical, and rounded up. They leave out the functional's own error, which is usually the larger, and all effects of temperature.

```
Our DFT code, r²SCAN+rVV10, the forces in the squeezed cell: 45 atoms (P1 at rest), 5×4×2 k-points, 500 eV, 6 s (median of 271 runs) on one NVIDIA H100 GPU
Our DFT code, r²SCAN+rVV10, the forces in the stretched cell: 45 atoms (P1 at rest), 5×4×2 k-points, 500 eV, 7 s (median of 271 runs) on one NVIDIA H100 GPU
```
